# Simulated properties of KTlV6Ag2Au2O18, polymorph F1 (part 3 of 6)

The nominal charges in KTlV6Ag2Au2O18 are K +1, Tl +1, V +5, Ag +1, Au +1 and O -2. A structure search gave the polymorphs and their orderings their names. Our DFT code, like VASP, is a plane-wave DFT code. These logs supplement a report on the compound, whose other calculations supply the inputs that aren't derived here.

F1-3, an ordering of polymorph F1, as relaxed in r²SCAN+rVV10 with no U, in fractional coordinates:
P1; a 8.612, b 9.819, c 10.633, α 110.7, β 104.2, γ 92.2
K 0.010 0.514 0.497
K 0.004 0.517 0.836
Tl 0.842 0.085 0.679
Tl 0.839 0.096 0.317
V 0.577 0.359 0.543
V 0.244 0.282 0.622
V 0.440 0.622 0.772
V 0.742 0.720 0.696
V 0.573 0.348 0.872
V 0.258 0.279 0.954
V 0.442 0.628 0.106
V 0.742 0.716 0.027
V 0.566 0.352 0.210
V 0.246 0.288 0.289
V 0.440 0.632 0.441
V 0.740 0.718 0.360
Ag 0.420 0.968 0.049
Ag 0.418 0.966 0.719
Ag 0.420 0.973 0.382
Ag 0.111 0.637 0.224
Au 0.905 0.368 0.095
Au 0.110 0.917 0.815
Au 0.105 0.921 0.158
Au 0.108 0.918 0.484
O 0.706 0.663 0.837
O 0.257 0.524 0.710
O 0.604 0.184 0.488
O 0.949 0.737 0.734
O 0.287 0.320 0.476
O 0.051 0.278 0.597
O 0.517 0.386 0.706
O 0.759 0.451 0.601
O 0.502 0.603 0.611
O 0.273 0.097 0.563
O 0.696 0.885 0.744
O 0.408 0.795 0.824
O 0.697 0.664 0.169
O 0.259 0.529 0.039
O 0.601 0.177 0.814
O 0.954 0.732 0.079
O 0.322 0.314 0.811
O 0.064 0.277 0.903
O 0.512 0.375 0.037
O 0.767 0.442 0.952
O 0.510 0.600 0.944
O 0.282 0.093 0.899
O 0.699 0.882 0.075
O 0.408 0.801 0.153
O 0.695 0.672 0.503
O 0.249 0.540 0.371
O 0.599 0.179 0.172
O 0.949 0.735 0.406
O 0.308 0.317 0.144
O 0.046 0.292 0.233
O 0.492 0.385 0.373
O 0.746 0.451 0.286
O 0.500 0.607 0.278
O 0.264 0.103 0.235
O 0.698 0.887 0.402
O 0.414 0.806 0.494
K has 9 O at 2.64–3.11 Å (uncounted ones from 3.18); Tl has 6 O at 2.61–3.08 Å; V has 4 or 5 O at 1.61–2.18 Å (uncounted ones from 2.20); Ag has 4 or 6 O at 2.24–2.65 Å; Au has 2 O at 1.98–2.05 Å.
By those neighbours, the K polyhedra share faces with one another and form isolated groups; the Tl polyhedra share faces with one another and form isolated groups; the V polyhedra share corners and edges with one another and form chains; the Ag polyhedra share edges with one another and form isolated groups and chains; no two Au share an anion. All the bonds between cations and anions together form a three-dimensional network.

F1-2, one ordering of polymorph F1, as relaxed in r²SCAN+rVV10 with no U, in fractional coordinates:
P1; a 8.594, b 9.846, c 10.639, α 110.8, β 104.2, γ 92.1
K 0.008 0.512 0.829
K 0.003 0.515 0.169
Tl 0.838 0.087 0.014
Tl 0.844 0.093 0.652
V 0.569 0.351 0.543
V 0.248 0.280 0.621
V 0.437 0.636 0.776
V 0.734 0.723 0.696
V 0.571 0.361 0.876
V 0.249 0.281 0.955
V 0.436 0.623 0.106
V 0.744 0.718 0.029
V 0.572 0.350 0.206
V 0.251 0.282 0.290
V 0.444 0.628 0.439
V 0.744 0.709 0.359
Ag 0.422 0.969 0.058
Ag 0.423 0.974 0.717
Ag 0.422 0.969 0.382
Ag 0.900 0.365 0.431
Au 0.103 0.634 0.562
Au 0.106 0.922 0.828
Au 0.110 0.918 0.144
Au 0.109 0.914 0.497
O 0.687 0.671 0.836
O 0.240 0.547 0.694
O 0.600 0.179 0.505
O 0.941 0.745 0.758
O 0.307 0.316 0.478
O 0.051 0.283 0.582
O 0.495 0.390 0.706
O 0.752 0.447 0.611
O 0.498 0.608 0.611
O 0.268 0.096 0.565
O 0.690 0.890 0.736
O 0.415 0.809 0.831
O 0.716 0.665 0.173
O 0.251 0.532 0.047
O 0.606 0.190 0.824
O 0.951 0.737 0.062
O 0.300 0.322 0.811
O 0.054 0.281 0.923
O 0.508 0.389 0.039
O 0.753 0.460 0.938
O 0.494 0.606 0.944
O 0.275 0.097 0.894
O 0.698 0.883 0.078
O 0.413 0.798 0.162
O 0.698 0.664 0.505
O 0.264 0.522 0.363
O 0.603 0.179 0.144
O 0.962 0.722 0.428
O 0.314 0.313 0.144
O 0.055 0.281 0.252
O 0.513 0.373 0.370
O 0.760 0.447 0.277
O 0.514 0.602 0.278
O 0.277 0.097 0.232
O 0.708 0.877 0.407
O 0.405 0.799 0.482
K has 8 or 9 O at 2.63–2.95 Å; Tl has 6 O at 2.66–3.15 Å; V has 4 or 5 O at 1.61–2.16 Å (uncounted ones from 2.19); Ag has 4 or 6 O at 2.20–2.63 Å; Au has 2 O at 1.98–2.08 Å.
By those neighbours, the K polyhedra share faces with one another and form isolated groups; the Tl polyhedra share faces with one another and form isolated groups; the V polyhedra share corners and edges with one another and form chains; the Ag polyhedra share edges with one another and form isolated groups and chains; the Au polyhedra share corners with one another and form isolated groups. All the bonds between cations and anions together form a three-dimensional network.

A calculation below may use another cell or other axes, or relax the structure again.

## Infrared spectrum and reflectivity: polymorph F1 of KTlV6Ag2Au2O18

Polymorph F1 of KTlV6Ag2Au2O18 has several orderings, and each that is calculated stands for those nearest to it. At 300 K, ordering F1-3 (P1) stands for 68% and ordering F1-2 (P1) stands for 32% of the polymorph.

### Ordering F1-3 (P1)

#### The lines

A vibration absorbs infrared light if it moves charge. Its dipole p is the sum over the atoms of the Born charge times the mass-weighted eigenvector over the root of the mass. The modes are from r²SCAN+rVV10 and the Born charges from r²SCAN, both in our DFT code. A line's strength, averaged over directions, is 974.88 |p|² in km/mol of cells, with p in e/√amu. For the strongest, at 499 cm⁻¹ (A), that is 974.88 × 14.23322 = 13875.7 km/mol, or 6937.8 for each of the cell's 2 formula units.

| cm⁻¹ | µm | Symmetry | Strength (km/mol per formula unit) | Share of all (%) | Share along x, y, z (%) | Kinetic energy and motion |
| --- | --- | --- | --- | --- | --- | --- |
| 28.8 | 347.6 | A | 13.6 | 0.0 | 17 31 52 | Tl 84% |
| 33.4 | 299.1 | A | 0.997 | 0.0 | 0 97 3 | Tl 47%, Au 27%, Ag 20% |
| 35.7 | 280.2 | A | 4.72 | 0.0 | 74 25 1 | Tl 55%, Au 34% |
| 37.2 | 268.6 | A | 2.27 | 0.0 | 50 2 48 | Au 47%, Ag 27%, Tl 19% |
| 39.8 | 251.4 | A | 27.2 | 0.1 | 57 42 1 | Tl 57%, Ag 15% |
| 42.1 | 237.6 | A | 4.87 | 0.0 | 2 48 50 | Tl 69%, Au 18% |
| 46.3 | 215.8 | A | 0.216 | 0.0 | 48 52 0 | Au 42%, Tl 27%, Ag 24% |
| 47.3 | 211.4 | A | 3.10 | 0.0 | 0 78 22 | Tl 55%, Au 25% |
| 52.8 | 189.6 | A | 10.9 | 0.0 | 2 30 69 | Tl 33%, Ag 31%, Au 21% |
| 54.4 | 183.7 | A | 12.3 | 0.0 | 56 8 36 | Tl 39%, Au 35%, Ag 16% |
| 55.6 | 179.8 | A | 7.36 | 0.0 | 14 77 8 | Au 50%, Ag 24% |
| 57.6 | 173.7 | A | 5.12 | 0.0 | 98 1 2 | Au 57%, Ag 19% |
| 59.2 | 169.0 | A | 3.38 | 0.0 | 1 87 12 | Ag 49%, Au 36% |
| 59.9 | 167.0 | A | 0.781 | 0.0 | 59 24 17 | Ag 52%, Au 20% |
| 63.5 | 157.5 | A | 4.36 | 0.0 | 27 64 9 | Ag 38%, Au 37% |
| 64.1 | 156.1 | A | 6.41 | 0.0 | 4 10 86 | Ag 43%, Au 37% |
| 66.3 | 150.9 | A | 11.0 | 0.0 | 78 0 22 | Ag 46%, Au 33% |
| 67.6 | 147.9 | A | 7.42 | 0.0 | 12 48 39 | Au 37%, Ag 37% |
| 71.3 | 140.2 | A | 3.51 | 0.0 | 85 14 2 | Ag 46%, Au 27% |
| 73.8 | 135.5 | A | 17.7 | 0.1 | 13 66 21 | Au 42%, Ag 30%, O 17% |
| 75.3 | 132.8 | A | 0.612 | 0.0 | 2 17 81 | Ag 39%, Au 37% |
| 79.2 | 126.3 | A | 7.84 | 0.0 | 89 0 11 | Ag 40%, Au 39% |
| 79.8 | 125.4 | A | 2.44 | 0.0 | 32 45 23 | Au 36%, Ag 33%, O 17% |
| 80.8 | 123.8 | A | 5.38 | 0.0 | 4 58 38 | Ag 40%, Au 30% |
| 85.5 | 117.0 | A | 0.808 | 0.0 | 80 13 7 | Ag 71% |
| 87.3 | 114.6 | A | 0.734 | 0.0 | 85 11 4 | Ag 46%, Au 32% |
| 91.8 | 108.9 | A | 12.6 | 0.0 | 28 71 1 | Ag 31%, Au 31%, O 21% |
| 95.1 | 105.2 | A | 91.4 | 0.3 | 3 77 20 | O 43%, Ag 22%, V 19% |
| 100.3 | 99.7 | A | 0.215 | 0.0 | 39 13 48 | O 27%, V 22%, K 17% |
| 102.8 | 97.3 | A | 26.9 | 0.1 | 22 46 33 | Ag 33%, O 25%, Au 19% |
| 106.3 | 94.1 | A | 19.6 | 0.1 | 10 74 16 | Ag 31%, Au 26%, K 18% |
| 108.3 | 92.3 | A | 4.33 | 0.0 | 52 14 34 | K 47%, O 26%, V 17% |
| 112.7 | 88.7 | A | 40.4 | 0.1 | 1 84 15 | O 32%, V 25%, K 23% |
| 113.2 | 88.4 | A | 16.7 | 0.1 | 19 81 0 | O 40%, K 27%, V 19% |
| 115.7 | 86.4 | A | 11.2 | 0.0 | 38 38 23 | O 41%, V 28% |
| 117.5 | 85.1 | A | 13.0 | 0.0 | 46 13 41 | O 43%, K 24%, V 19% |
| 120.5 | 83.0 | A | 31.4 | 0.1 | 88 3 9 | K 49%, O 25%, V 15% |
| 123.2 | 81.1 | A | 62.8 | 0.2 | 1 57 43 | O 39%, V 24%, Ag 19% |
| 125.2 | 79.9 | A | 16.8 | 0.1 | 87 11 2 | K 43%, O 27%, V 22% |
| 128.5 | 77.8 | A | 46.5 | 0.1 | 26 69 5 | O 42%, V 28% |
| 129.4 | 77.3 | A | 11.6 | 0.0 | 11 8 81 | O 39%, K 29%, V 18% |
| 137.5 | 72.7 | A | 24.8 | 0.1 | 54 43 3 | O 44%, V 27%, K 19% |
| 141.5 | 70.7 | A | 14.7 | 0.0 | 47 50 3 | O 53%, V 29% |
| 144.2 | 69.3 | A | 10.2 | 0.0 | 14 84 2 | O 40%, V 35%, K 18% |
| 148.9 | 67.2 | A | 6.36 | 0.0 | 1 98 1 | O 60%, V 30% |
| 153.7 | 65.0 | A | 29.9 | 0.1 | 1 42 57 | O 58%, V 30% |
| 155.0 | 64.5 | A | 14.7 | 0.0 | 80 15 5 | O 56%, V 32% |
| 155.9 | 64.1 | A | 52.8 | 0.2 | 26 67 7 | O 55%, V 34% |
| 156.9 | 63.7 | A | 33.8 | 0.1 | 17 37 46 | O 50%, V 36% |
| 161.4 | 62.0 | A | 35.5 | 0.1 | 1 0 99 | O 46%, V 36% |
| 163.3 | 61.2 | A | 12.0 | 0.0 | 42 37 21 | O 55%, V 25% |
| 166.7 | 60.0 | A | 20.2 | 0.1 | 5 65 30 | O 52%, V 38% |
| 169.9 | 58.8 | A | 74.9 | 0.2 | 73 11 17 | O 60%, V 27% |
| 172.6 | 57.9 | A | 48.6 | 0.1 | 97 1 2 | O 40%, V 29%, K 27% |
| 176.6 | 56.6 | A | 12.6 | 0.0 | 66 0 34 | O 63%, V 21% |
| 178.9 | 55.9 | A | 14.0 | 0.0 | 85 4 11 | O 53%, V 26%, K 18% |
| 182.3 | 54.9 | A | 15.8 | 0.0 | 28 5 67 | O 51%, V 39% |
| 187.7 | 53.3 | A | 26.5 | 0.1 | 44 3 53 | O 48%, V 43% |
| 189.6 | 52.7 | A | 0.486 | 0.0 | 87 12 1 | O 58%, V 34% |
| 192.1 | 52.0 | A | 44.3 | 0.1 | 35 13 52 | V 55%, O 39% |
| 194.4 | 51.4 | A | 10.3 | 0.0 | 27 3 70 | O 62%, V 31% |
| 200.1 | 50.0 | A | 1.13 | 0.0 | 26 73 1 | O 65%, V 21% |
| 203.3 | 49.2 | A | 14.2 | 0.0 | 96 0 4 | O 66%, V 26% |
| 209.1 | 47.8 | A | 42.8 | 0.1 | 0 21 79 | O 70%, V 25% |
| 211.6 | 47.3 | A | 3.25 | 0.0 | 28 37 34 | O 68%, V 27% |
| 212.4 | 47.1 | A | 3.44 | 0.0 | 12 7 82 | O 76%, V 17% |
| 216.4 | 46.2 | A | 1.25 | 0.0 | 0 99 0 | O 70%, V 25% |
| 217.6 | 46.0 | A | 6.36 | 0.0 | 16 45 39 | O 69%, V 26% |
| 222.3 | 45.0 | A | 8.26 | 0.0 | 24 5 71 | O 79%, V 17% |
| 225.4 | 44.4 | A | 11.7 | 0.0 | 66 22 12 | O 71%, V 25% |
| 227.3 | 44.0 | A | 13.9 | 0.0 | 2 17 81 | O 61%, V 37% |
| 230.5 | 43.4 | A | 3.75 | 0.0 | 1 95 5 | O 66%, V 31% |
| 233.3 | 42.9 | A | 0.812 | 0.0 | 6 34 60 | O 85% |
| 235.8 | 42.4 | A | 9.27 | 0.0 | 0 68 32 | O 67%, V 31% |
| 237.1 | 42.2 | A | 10.0 | 0.0 | 3 1 96 | O 70%, V 26% |
| 243.4 | 41.1 | A | 37.4 | 0.1 | 11 72 17 | O 76%, V 21% |
| 244.2 | 41.0 | A | 2.90 | 0.0 | 52 0 47 | O 77%, V 20% |
| 245.8 | 40.7 | A | 12.9 | 0.0 | 53 26 22 | O 77%, V 21% |
| 246.9 | 40.5 | A | 16.9 | 0.1 | 3 6 91 | O 80%, V 15% |
| 249.3 | 40.1 | A | 62.2 | 0.2 | 0 0 100 | O 76%, V 19% |
| 252.6 | 39.6 | A | 62.1 | 0.2 | 13 29 57 | O 82%, V 16% |
| 259.8 | 38.5 | A | 8.61 | 0.0 | 27 0 73 | O 76%, V 20% |
| 264.2 | 37.9 | A | 188 | 0.6 | 1 19 80 | O 76%, V 19% |
| 266.2 | 37.6 | A | 2.98 | 0.0 | 0 12 88 | O 82%, V 15% |
| 271.3 | 36.9 | A | 10.1 | 0.0 | 26 63 12 | O 76%, V 23% |
| 273.9 | 36.5 | A | 195 | 0.6 | 14 15 71 | O 77%, V 21% |
| 285.5 | 35.0 | A | 160 | 0.5 | 7 0 93 | O 86% |
| 290.4 | 34.4 | A | 275 | 0.8 | 1 1 99 | O 82%, V 16% |
| 296.1 | 33.8 | A | 1646 | 5.0 | 1 9 90 | O 80%, V 19% |
| 301.3 | 33.2 | A | 108 | 0.3 | 41 7 51 | O 83%, V 16% |
| 305.2 | 32.8 | A | 184 | 0.6 | 1 3 97 | O 84% |
| 308.6 | 32.4 | A | 104 | 0.3 | 31 30 39 | O 84% |
| 316.2 | 31.6 | A | 199 | 0.6 | 14 42 44 | O 66%, V 33% |
| 317.2 | 31.5 | A | 831 | 2.5 | 5 26 69 | O 77%, V 21% |
| 323.0 | 31.0 | A | 102 | 0.3 | 5 26 69 | O 64%, V 34% |
| 325.1 | 30.8 | A | 49.3 | 0.1 | 50 37 13 | O 83%, V 15% |
| 334.6 | 29.9 | A | 0.463 | 0.0 | 29 1 70 | O 71%, V 26% |
| 341.3 | 29.3 | A | 1.83 | 0.0 | 90 2 8 | O 86% |
| 347.1 | 28.8 | A | 42.3 | 0.1 | 15 42 43 | O 91% |
| 352.2 | 28.4 | A | 10.1 | 0.0 | 12 18 70 | O 89% |
| 364.1 | 27.5 | A | 62.5 | 0.2 | 13 0 87 | O 81%, V 18% |
| 366.0 | 27.3 | A | 10.6 | 0.0 | 9 86 5 | O 91% |
| 368.8 | 27.1 | A | 4.00 | 0.0 | 79 21 0 | O 86% |
| 371.0 | 27.0 | A | 60.9 | 0.2 | 3 43 54 | O 80%, V 18% |
| 373.9 | 26.7 | A | 3.39 | 0.0 | 0 88 12 | O 82%, V 17% |
| 376.8 | 26.5 | A | 35.9 | 0.1 | 22 52 26 | O 86% |
| 379.5 | 26.4 | A | 4.76 | 0.0 | 90 7 3 | O 92% |
| 384.5 | 26.0 | A | 9.85 | 0.0 | 0 13 87 | O 81%, V 18% |
| 386.3 | 25.9 | A | 77.7 | 0.2 | 0 68 32 | O 78%, V 21% |
| 393.5 | 25.4 | A | 49.5 | 0.1 | 10 29 61 | O 76%, V 24% |
| 396.0 | 25.3 | A | 65.4 | 0.2 | 25 40 35 | O 84%, V 15% |
| 397.2 | 25.2 | A | 14.8 | 0.0 | 26 9 65 | O 67%, V 33% |
| 399.8 | 25.0 | A | 19.2 | 0.1 | 0 26 73 | O 75%, V 24% |
| 404.1 | 24.7 | A | 337 | 1.0 | 10 74 16 | O 78%, V 20% |
| 405.1 | 24.7 | A | 533 | 1.6 | 17 69 15 | O 62%, V 38% |
| 410.4 | 24.4 | A | 180 | 0.5 | 29 42 29 | O 70%, V 29% |
| 412.4 | 24.3 | A | 170 | 0.5 | 3 84 13 | O 82%, V 17% |
| 417.7 | 23.9 | A | 63.6 | 0.2 | 37 47 16 | O 81%, V 18% |
| 419.0 | 23.9 | A | 105 | 0.3 | 70 6 23 | O 61%, V 39% |
| 420.2 | 23.8 | A | 117 | 0.4 | 3 80 16 | O 55%, V 43% |
| 423.5 | 23.6 | A | 46.2 | 0.1 | 0 67 32 | V 52%, O 48% |
| 429.0 | 23.3 | A | 31.2 | 0.1 | 5 77 19 | O 58%, V 41% |
| 432.7 | 23.1 | A | 5.40 | 0.0 | 20 32 49 | O 77%, V 22% |
| 436.1 | 22.9 | A | 88.9 | 0.3 | 41 2 57 | O 78%, V 18% |
| 439.9 | 22.7 | A | 184 | 0.6 | 54 0 46 | O 69%, V 31% |
| 442.2 | 22.6 | A | 39.8 | 0.1 | 6 14 80 | O 60%, V 39% |
| 444.1 | 22.5 | A | 159 | 0.5 | 3 7 90 | O 74%, V 25% |
| 447.5 | 22.3 | A | 94.7 | 0.3 | 94 1 5 | O 70%, V 28% |
| 452.5 | 22.1 | A | 409 | 1.2 | 0 61 39 | O 75%, V 24% |
| 453.4 | 22.1 | A | 217 | 0.7 | 16 44 40 | O 69%, V 28% |
| 464.3 | 21.5 | A | 133 | 0.4 | 17 21 62 | O 74%, V 23% |
| 466.4 | 21.4 | A | 52.7 | 0.2 | 11 29 60 | O 64%, V 35% |
| 470.6 | 21.2 | A | 133 | 0.4 | 46 24 30 | O 66%, V 32% |
| 473.9 | 21.1 | A | 38.4 | 0.1 | 53 25 22 | O 70%, V 30% |
| 474.8 | 21.1 | A | 47.6 | 0.1 | 3 36 62 | O 67%, V 29% |
| 480.0 | 20.8 | A | 115 | 0.3 | 97 0 3 | O 70%, V 26% |
| 481.5 | 20.8 | A | 403 | 1.2 | 49 1 50 | O 75%, V 23% |
| 484.9 | 20.6 | A | 688 | 2.1 | 59 8 34 | O 78%, V 20% |
| 494.0 | 20.2 | A | 1496 | 4.5 | 4 6 89 | O 86% |
| 499.4 | 20.0 | A | 6938 | 21.0 | 8 14 78 | O 85%; stretches V–O |
| 512.8 | 19.5 | A | 1827 | 5.5 | 8 11 81 | O 85% |
| 520.3 | 19.2 | A | 571 | 1.7 | 88 0 12 | O 87% |
| 524.1 | 19.1 | A | 567 | 1.7 | 14 10 76 | O 89%; stretches V–O |
| 652.0 | 15.3 | A | 53.2 | 0.2 | 3 53 44 | O 88%; stretches V–O |
| 666.0 | 15.0 | A | 73.3 | 0.2 | 23 21 56 | O 88%; stretches V–O |
| 671.1 | 14.9 | A | 122 | 0.4 | 80 5 15 | O 88%; stretches V–O |
| 685.0 | 14.6 | A | 116 | 0.4 | 45 3 52 | O 84%, V 15%; stretches V–O |
| 702.4 | 14.2 | A | 164 | 0.5 | 32 56 11 | O 86%; stretches V–O |
| 708.8 | 14.1 | A | 669 | 2.0 | 32 41 28 | O 86%; stretches V–O |
| 713.2 | 14.0 | A | 127 | 0.4 | 19 30 51 | O 94%; stretches V–O |
| 726.4 | 13.8 | A | 717 | 2.2 | 17 52 31 | O 86%; stretches V–O |
| 730.9 | 13.7 | A | 775 | 2.3 | 15 69 16 | O 85%; stretches V–O |
| 745.6 | 13.4 | A | 708 | 2.1 | 10 84 6 | O 85%; stretches V–O |
| 752.1 | 13.3 | A | 65.3 | 0.2 | 4 96 0 | O 87%; stretches V–O |
| 760.9 | 13.1 | A | 374 | 1.1 | 75 4 21 | O 85%, V 15%; stretches V–O |
| 777.8 | 12.9 | A | 38.4 | 0.1 | 31 6 63 | O 83%, V 16%; stretches V–O |
| 783.4 | 12.8 | A | 290 | 0.9 | 62 31 6 | O 89%; stretches V–O |
| 788.1 | 12.7 | A | 49.4 | 0.1 | 1 95 4 | O 87%; stretches V–O |
| 795.5 | 12.6 | A | 583 | 1.8 | 82 16 1 | O 84%, V 16%; stretches V–O |
| 812.2 | 12.3 | A | 769 | 2.3 | 87 1 12 | O 82%, V 18%; stretches V–O |
| 827.4 | 12.1 | A | 32.9 | 0.1 | 0 58 42 | O 80%, V 20%; stretches V–O |
| 846.7 | 11.8 | A | 469 | 1.4 | 16 80 4 | O 82%, V 18%; stretches V–O |
| 859.6 | 11.6 | A | 1310 | 4.0 | 0 91 9 | O 76%, V 24%; stretches V–O |
| 862.2 | 11.6 | A | 435 | 1.3 | 6 74 20 | O 72%, V 28%; stretches V–O |
| 876.0 | 11.4 | A | 1145 | 3.5 | 1 88 11 | O 73%, V 27%; stretches V–O |
| 882.3 | 11.3 | A | 292 | 0.9 | 65 35 0 | O 80%, V 19%; stretches V–O |
| 883.7 | 11.3 | A | 116 | 0.4 | 37 49 15 | O 74%, V 26%; stretches V–O |
| 894.5 | 11.2 | A | 100 | 0.3 | 69 31 0 | O 84%, V 16%; stretches V–O |
| 904.0 | 11.1 | A | 154 | 0.5 | 37 58 5 | O 82%, V 18%; stretches V–O |
| 909.0 | 11.0 | A | 415 | 1.3 | 82 12 6 | O 82%, V 18%; stretches V–O |
| 921.7 | 10.8 | A | 359 | 1.1 | 80 5 15 | O 81%, V 19%; stretches V–O |
| 922.6 | 10.8 | A | 34.6 | 0.1 | 58 13 29 | O 80%, V 20%; stretches V–O |
| 931.6 | 10.7 | A | 189 | 0.6 | 33 47 20 | O 78%, V 22%; stretches V–O |
| 934.0 | 10.7 | A | 352 | 1.1 | 53 42 5 | O 78%, V 22%; stretches V–O |
| 950.2 | 10.5 | A | 65.4 | 0.2 | 16 33 51 | O 78%, V 22%; stretches V–O |
| 962.3 | 10.4 | A | 34.0 | 0.1 | 63 31 6 | O 77%, V 23%; stretches V–O |
| 973.1 | 10.3 | A | 126 | 0.4 | 60 39 1 | O 76%, V 24%; stretches V–O |

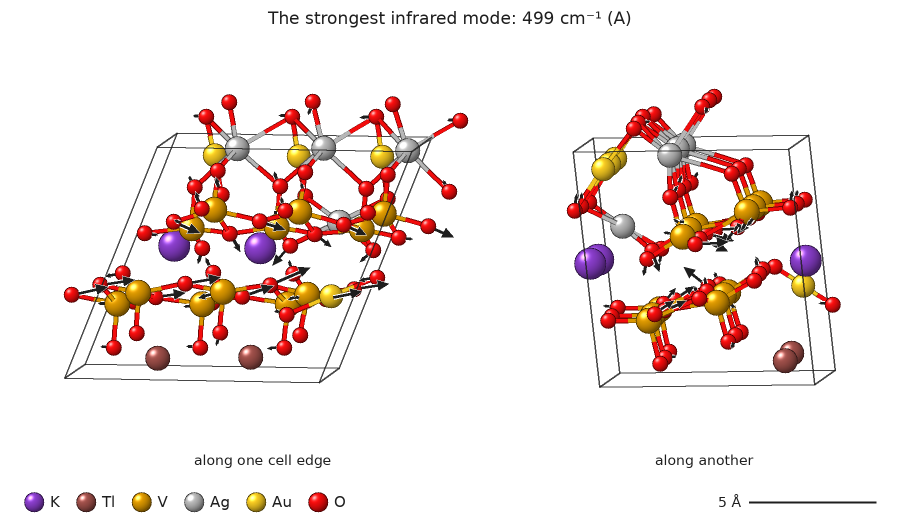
The strongest infrared mode of ordering F1-3 (P1), at 499 cm⁻¹ (A). Its kinetic energy and motion: O 85%; stretches V–O. The arrows give the atoms' displacements, much enlarged and seen along two edges of the cell. Those under 15% of the largest are left out.

#### The spectrum

A line's oscillator tensor is S(αβ) = 4π(e²/4πε₀) p(α) p(β)/V, with e²/4πε₀ = 14.400 eV Å and V = 807.51 Å³, times 521.47² to put it in cm⁻². With ε∞, from the permittivity's run, in the last row:

| cm⁻¹ | S xx | yy | zz | yz | xz | xy |
| --- | --- | --- | --- | --- | --- | --- |
| 28.8 | 294 | 524 | 880 | -679 | -509 | 393 |
| 33.4 | 0 | 121 | 3 | -20 | 1 | -4 |
| 35.7 | 437 | 150 | 4 | 24 | -42 | -256 |
| 37.2 | 143 | 6 | 135 | 27 | 139 | 28 |
| 39.8 | 1947 | 1423 | 35 | 224 | -262 | -1665 |
| 42.1 | 14 | 293 | 303 | -298 | 64 | -63 |
| 46.3 | 13 | 14 | 0 | 0 | 0 | 13 |
| 47.3 | 0 | 301 | 86 | 161 | 6 | 12 |
| 52.8 | 23 | 402 | 934 | 613 | -148 | -97 |
| 54.4 | 861 | 125 | 557 | 263 | 692 | 328 |
| 55.6 | 133 | 710 | 77 | 235 | 102 | 307 |
| 57.6 | 624 | 5 | 10 | 7 | -80 | -55 |
| 59.2 | 4 | 366 | 52 | 138 | 14 | 36 |
| 59.9 | 57 | 24 | 17 | 20 | -31 | -37 |
| 63.5 | 148 | 347 | 50 | -132 | 86 | -227 |
| 64.1 | 32 | 83 | 686 | 238 | 149 | 52 |
| 66.3 | 1078 | 4 | 297 | -35 | -566 | 67 |
| 67.6 | 116 | 448 | 364 | -404 | 205 | -228 |
| 71.3 | 372 | 60 | 7 | 20 | -50 | -149 |
| 73.8 | 295 | 1465 | 459 | 819 | 368 | 657 |
| 75.3 | 2 | 13 | 62 | 28 | -11 | -5 |
| 79.2 | 867 | 1 | 112 | -8 | 312 | -22 |
| 79.8 | 97 | 138 | 69 | -98 | -82 | 116 |
| 80.8 | 26 | 391 | 255 | 316 | -81 | -100 |
| 85.5 | 81 | 13 | 7 | 10 | -24 | -32 |
| 87.3 | 78 | 10 | 4 | -6 | 17 | -28 |
| 91.8 | 447 | 1108 | 16 | -135 | 86 | -703 |
| 95.1 | 345 | 8812 | 2266 | 4469 | -885 | -1745 |
| 100.3 | 10 | 3 | 13 | -7 | 12 | -6 |
| 102.8 | 725 | 1536 | 1106 | 1303 | 895 | 1055 |
| 106.3 | 245 | 1798 | 403 | 851 | -314 | -663 |
| 108.3 | 283 | 76 | 182 | -117 | -227 | 146 |
| 112.7 | 67 | 4221 | 765 | 1797 | -226 | -532 |
| 113.2 | 396 | 1681 | 9 | -120 | 58 | -816 |
| 115.7 | 538 | 541 | 327 | -421 | -419 | 539 |
| 117.5 | 740 | 215 | 669 | -379 | 703 | -399 |
| 120.5 | 3459 | 102 | 360 | 192 | -1116 | -595 |
| 123.2 | 48 | 4463 | 3339 | 3860 | -401 | -463 |
| 125.2 | 1837 | 221 | 42 | 96 | 277 | 637 |
| 128.5 | 1522 | 3985 | 302 | 1096 | 677 | 2463 |
| 129.4 | 158 | 117 | 1180 | 372 | -432 | -136 |
| 137.5 | 1685 | 1325 | 95 | 354 | -399 | -1494 |
| 141.5 | 861 | 913 | 61 | 237 | 230 | 887 |
| 144.2 | 182 | 1070 | 25 | 165 | -68 | -441 |
| 148.9 | 7 | 778 | 10 | -89 | -9 | 74 |
| 153.7 | 20 | 1577 | 2144 | -1839 | 209 | -179 |
| 155.0 | 1462 | 275 | 97 | 164 | -377 | -634 |
| 155.9 | 1720 | 4396 | 488 | 1464 | 916 | 2750 |
| 156.9 | 727 | 1563 | 1937 | -1740 | 1187 | -1066 |
| 161.4 | 37 | 15 | 4387 | 259 | 405 | 24 |
| 163.3 | 630 | 551 | 317 | 418 | -447 | -589 |
| 166.7 | 117 | 1651 | 758 | 1119 | -298 | -439 |
| 169.9 | 6790 | 1000 | 1571 | -1253 | -3266 | 2605 |
| 172.6 | 5874 | 79 | 120 | -97 | -841 | 681 |
| 176.6 | 1045 | 0 | 532 | -6 | 746 | -9 |
| 178.9 | 1484 | 75 | 194 | 120 | 536 | 333 |
| 182.3 | 557 | 93 | 1321 | -350 | 858 | -228 |
| 187.7 | 1464 | 88 | 1765 | -395 | 1607 | -360 |
| 189.6 | 53 | 8 | 1 | 2 | -5 | -20 |
| 192.1 | 1953 | 715 | 2875 | -1434 | -2370 | 1181 |
| 194.4 | 346 | 38 | 901 | -186 | -559 | 115 |
| 200.1 | 36 | 103 | 1 | -12 | -7 | 61 |
| 203.3 | 1704 | 6 | 64 | -19 | -331 | 97 |
| 209.1 | 13 | 1100 | 4239 | -2159 | 234 | -119 |
| 211.6 | 115 | 151 | 139 | 145 | 127 | 132 |
| 212.4 | 50 | 28 | 352 | -100 | -133 | 38 |
| 216.4 | 1 | 155 | 0 | -8 | 0 | 9 |
| 217.6 | 124 | 360 | 312 | 335 | 196 | 211 |
| 222.3 | 247 | 50 | 736 | -192 | -426 | 111 |
| 225.4 | 974 | 318 | 177 | -237 | -415 | 556 |
| 227.3 | 28 | 301 | 1403 | -650 | -199 | 92 |
| 230.5 | 3 | 443 | 22 | 100 | -8 | -35 |
| 233.3 | 6 | 35 | 61 | 46 | -19 | -15 |
| 235.8 | 4 | 788 | 366 | -537 | -38 | 55 |
| 237.1 | 41 | 8 | 1207 | -100 | -222 | 18 |
| 243.4 | 511 | 3358 | 810 | 1649 | 643 | 1310 |
| 244.2 | 190 | 1 | 172 | -10 | -181 | 10 |
| 245.8 | 848 | 414 | 347 | -379 | -543 | 593 |
| 246.9 | 58 | 122 | 1937 | 487 | -337 | -85 |
| 249.3 | 20 | 4 | 7753 | 182 | -397 | -9 |
| 252.6 | 1031 | 2266 | 4461 | -3179 | -2145 | 1529 |
| 259.8 | 286 | 0 | 790 | -14 | 475 | -8 |
| 264.2 | 246 | 4418 | 18867 | -9130 | -2153 | 1042 |
| 266.2 | 0 | 44 | 328 | -121 | 6 | -2 |
| 271.3 | 323 | 791 | 149 | 343 | 219 | 506 |
| 273.9 | 3363 | 3603 | 17403 | -7919 | -7650 | 3481 |
| 285.5 | 1447 | 37 | 18531 | -826 | -5179 | 231 |
| 290.4 | 224 | 205 | 33902 | -2634 | -2754 | 214 |
| 296.1 | 2266 | 17965 | 185491 | -57726 | -20501 | 6380 |
| 301.3 | 5625 | 959 | 6972 | -2585 | -6262 | 2322 |
| 305.2 | 131 | 653 | 22168 | 3805 | -1703 | -292 |
| 308.6 | 4053 | 3877 | 5118 | -4455 | -4555 | 3964 |
| 316.2 | 3433 | 10557 | 10869 | -10712 | -6109 | 6020 |
| 317.2 | 5526 | 26510 | 71799 | -43628 | -19918 | 12103 |
| 323.0 | 661 | 3299 | 8828 | -5397 | -2416 | 1477 |
| 325.1 | 3090 | 2250 | 819 | -1357 | -1590 | 2636 |
| 334.6 | 17 | 1 | 40 | 6 | -26 | -4 |
| 341.3 | 206 | 5 | 19 | 9 | 62 | 31 |
| 347.1 | 802 | 2197 | 2288 | 2242 | 1355 | 1328 |
| 352.2 | 155 | 224 | 883 | 445 | 370 | 186 |
| 364.1 | 1014 | 8 | 6787 | 232 | -2624 | -90 |
| 366.0 | 115 | 1146 | 64 | 272 | 86 | 363 |
| 368.8 | 396 | 104 | 0 | 2 | -4 | -203 |
| 371.0 | 248 | 3243 | 4119 | 3655 | 1011 | 897 |
| 373.9 | 1 | 374 | 49 | -136 | -7 | 19 |
| 376.8 | 1002 | 2329 | 1161 | -1644 | -1079 | 1528 |
| 379.5 | 538 | 40 | 18 | 27 | 98 | 147 |
| 384.5 | 4 | 156 | 1071 | -409 | 68 | -26 |
| 386.3 | 7 | 6562 | 3148 | 4545 | -143 | -207 |
| 393.5 | 640 | 1773 | 3775 | 2587 | 1554 | 1065 |
| 396.0 | 2043 | 3234 | 2901 | 3063 | 2435 | 2571 |
| 397.2 | 481 | 174 | 1193 | -456 | -757 | 290 |
| 399.8 | 5 | 633 | 1765 | 1056 | -96 | -57 |
| 404.1 | 4024 | 31292 | 6799 | 14586 | 5231 | 11222 |
| 405.1 | 11244 | 45715 | 9710 | 21069 | 10449 | 22672 |
| 410.4 | 6578 | 9478 | 6429 | 7806 | 6503 | 7896 |
| 412.4 | 621 | 17838 | 2743 | 6995 | 1305 | 3328 |
| 417.7 | 2935 | 3729 | 1289 | 2192 | 1945 | 3308 |
| 419.0 | 9240 | 835 | 3078 | -1603 | -5333 | 2777 |
| 420.2 | 494 | 11714 | 2374 | -5273 | -1083 | 2405 |
| 423.5 | 25 | 3884 | 1861 | 2689 | 216 | 312 |
| 429.0 | 181 | 2997 | 721 | 1470 | -361 | -736 |
| 432.7 | 134 | 213 | 328 | -265 | -210 | 169 |
| 436.1 | 4556 | 266 | 6298 | 1294 | 5356 | 1101 |
| 439.9 | 12380 | 69 | 10542 | -850 | 11424 | -921 |
| 442.2 | 279 | 711 | 3992 | -1685 | 1055 | -445 |
| 444.1 | 627 | 1311 | 17999 | -4858 | -3359 | 907 |
| 447.5 | 11157 | 95 | 587 | 236 | -2558 | -1030 |
| 452.5 | 103 | 30968 | 20079 | -24936 | -1441 | 1790 |
| 453.4 | 4231 | 11961 | 10964 | -11451 | -6811 | 7114 |
| 464.3 | 2909 | 3427 | 10299 | -5941 | -5473 | 3157 |
| 466.4 | 724 | 1879 | 3985 | -2736 | 1698 | -1166 |
| 470.6 | 7624 | 3932 | 5023 | -4444 | 6188 | -5475 |
| 473.9 | 2532 | 1201 | 1074 | -1135 | 1649 | -1744 |
| 474.8 | 167 | 2116 | 3663 | -2784 | 782 | -594 |
| 480.0 | 13917 | 22 | 388 | 92 | -2322 | -551 |
| 481.5 | 24621 | 414 | 25296 | -3235 | 24956 | -3192 |
| 484.9 | 50409 | 6556 | 29018 | -13792 | -38246 | 18179 |
| 494.0 | 8063 | 11679 | 167303 | -44202 | 36729 | -9704 |
| 499.4 | 69740 | 119873 | 677708 | -285024 | -217401 | 91433 |
| 512.8 | 18970 | 24534 | 184922 | -67356 | -59229 | 21573 |
| 520.3 | 63008 | 23 | 8395 | 440 | -22999 | -1205 |
| 524.1 | 10085 | 6877 | 53912 | -19255 | 23317 | -8328 |
| 652.0 | 186 | 3558 | 2912 | -3219 | 735 | -813 |
| 666.0 | 2100 | 1942 | 5120 | -3153 | 3279 | -2020 |
| 671.1 | 12172 | 793 | 2261 | -1339 | 5246 | -3107 |
| 685.0 | 6451 | 496 | 7544 | 1934 | 6976 | 1788 |
| 702.4 | 6648 | 11574 | 2329 | 5192 | 3935 | 8771 |
| 708.8 | 26491 | 34000 | 23133 | 28045 | 24755 | 30011 |
| 713.2 | 2960 | 4779 | 8086 | 6216 | 4892 | 3761 |
| 726.4 | 15084 | 46938 | 27556 | 35964 | 20387 | 26608 |
| 730.9 | 14924 | 66563 | 15385 | 32001 | 15152 | 31518 |
| 745.6 | 8972 | 74292 | 5271 | 19789 | 6877 | 25818 |
| 752.1 | 335 | 7804 | 23 | 426 | -88 | -1618 |
| 760.9 | 34975 | 2067 | 9667 | 4471 | 18388 | 8503 |
| 777.8 | 1477 | 275 | 3048 | -916 | 2122 | -637 |
| 783.4 | 22546 | 11341 | 2348 | 5160 | -7275 | -15991 |
| 788.1 | 50 | 5888 | 239 | 1185 | 110 | 545 |
| 795.5 | 60120 | 12023 | 772 | -3047 | 6813 | -26885 |
| 812.2 | 83583 | 579 | 11960 | 2631 | 31617 | 6954 |
| 827.4 | 9 | 2390 | 1710 | 2021 | 127 | 150 |
| 846.7 | 9567 | 46624 | 2455 | 10698 | 4846 | 21120 |
| 859.6 | 30 | 148481 | 15284 | 47638 | 673 | 2098 |
| 862.2 | 3438 | 40284 | 10659 | 20721 | 6054 | 11769 |
| 876.0 | 1277 | 126042 | 15761 | 44571 | -4486 | -12686 |
| 882.3 | 23649 | 12759 | 39 | -703 | 957 | -17370 |
| 883.7 | 5308 | 7097 | 2133 | 3891 | 3365 | 6138 |
| 894.5 | 8599 | 3911 | 6 | 155 | -230 | -5799 |
| 904.0 | 7118 | 11247 | 889 | 3163 | 2516 | 8948 |
| 909.0 | 42330 | 6243 | 3307 | -4544 | 11831 | -16257 |
| 921.7 | 35881 | 2258 | 6739 | 3900 | 15549 | 9000 |
| 922.6 | 2503 | 557 | 1267 | 840 | 1780 | 1181 |
| 931.6 | 7731 | 11190 | 4666 | 7226 | -6006 | -9301 |
| 934.0 | 23479 | 18355 | 2137 | 6262 | -7083 | -20759 |
| 950.2 | 1329 | 2678 | 4167 | 3341 | 2353 | 1887 |
| 962.3 | 2680 | 1300 | 266 | 588 | -844 | -1866 |
| 973.1 | 9407 | 6111 | 195 | -1091 | 1354 | -7582 |
| ε∞ | 5.588 | 5.830 | 6.121 | -0.106 | 0.107 | 0.194 |

Each line is a damped oscillator, which adds S/(ω₀² − ω² − iγω) to ε∞. A harmonic calculation gives no γ, so for drawing and tabulating the curves it is set to 3 cm⁻¹ plus 2% of ω₀, which is a setting and not a result. The peaks' heights rest on that, and their areas don't. With the complex index N = √ε, the reflectivity at normal incidence is |(N − 1)/(N + 1)|² and the absorption coefficient is 4πω Im N, with ω in cm⁻¹. Where a line is strong enough for its longitudinal frequency to lie well above it compared with the damping, the real part of the permittivity along its polarisation is negative over much of the range between the two, so light of that polarisation is strongly reflected there (a reststrahlen band), with a peak reflectivity that depends on the assumed damping. The permittivity has off-diagonal entries, which mix the polarisations, so these curves from its diagonal are approximate.

| cm⁻¹ | ε xx (real, imaginary) | ε yy (real, imaginary) | ε zz (real, imaginary) | Reflectivity along x, y, z (%) | Mean absorption (cm⁻¹) |
| --- | --- | --- | --- | --- | --- |
| 15 | 13.81, 0.16 | 16.75, 0.19 | 21.47, 0.19 | 33.2 36.9 41.6 | 4.14 |
| 30 | 14.59, 2.83 | 15.85, 4.22 | 17.01, 5.89 | 34.8 36.8 38.8 | 201 |
| 45 | 8.10, 2.15 | 12.69, 2.95 | 20.02, 1.48 | 24.1 32.3 40.4 | 179 |
| 60 | 9.03, 2.82 | 12.96, 3.15 | 18.90, 1.97 | 26.5 32.8 39.3 | 282 |
| 75 | 9.08, 2.17 | 12.90, 4.54 | 17.99, 2.02 | 26.0 33.6 38.4 | 383 |
| 90 | 10.31, 1.38 | 21.78, 5.92 | 20.90, 1.42 | 27.8 42.9 41.2 | 376 |
| 105 | 10.86, 2.01 | 11.03, 7.03 | 18.61, 2.78 | 29.1 33.9 39.2 | 720 |
| 120 | 11.20, 7.25 | 10.15, 5.78 | 20.44, 4.05 | 34.4 31.5 41.2 | 1184 |
| 135 | 8.92, 2.51 | 7.09, 3.13 | 17.81, 1.23 | 26.0 23.2 38.1 | 643 |
| 150 | 10.51, 1.76 | 9.83, 3.70 | 22.18, 2.21 | 28.4 28.7 42.4 | 682 |
| 165 | 11.86, 4.03 | 6.47, 3.04 | 17.46, 4.04 | 31.9 21.9 38.5 | 1133 |
| 180 | 4.07, 3.82 | 7.48, 0.70 | 20.05, 2.34 | 19.9 21.7 40.5 | 949 |
| 195 | 5.20, 1.98 | 8.66, 0.73 | 19.15, 3.03 | 17.2 24.4 39.8 | 731 |
| 210 | 6.40, 0.73 | 9.62, 1.16 | 21.24, 3.83 | 19.0 26.5 41.9 | 655 |
| 225 | 7.42, 0.97 | 10.55, 0.91 | 24.06, 2.34 | 21.7 28.1 43.9 | 525 |
| 240 | 8.34, 0.66 | 11.61, 1.80 | 28.29, 3.41 | 23.7 30.2 46.9 | 702 |
| 255 | 8.18, 0.83 | 10.87, 1.81 | 29.24, 6.85 | 23.4 29.0 48.1 | 1118 |
| 270 | 9.39, 1.30 | 11.44, 2.45 | 33.62, 11.30 | 26.1 30.2 51.2 | 1732 |
| 285 | 9.19, 1.34 | 13.21, 1.86 | 48.80, 25.41 | 25.7 32.6 59.1 | 2673 |
| 300 | 9.61, 3.23 | 10.36, 5.80 | -15.68, 51.38 | 27.9 31.8 72.5 | 9141 |
| 315 | 8.38, 3.78 | 12.80, 12.34 | 2.48, 31.33 | 26.5 41.2 59.5 | 7944 |
| 330 | 6.66, 1.22 | 4.95, 2.64 | -7.54, 6.64 | 20.0 18.0 66.3 | 5219 |
| 345 | 8.22, 0.68 | 8.83, 1.52 | 3.39, 3.11 | 23.4 25.1 16.7 | 1663 |
| 360 | 9.18, 0.65 | 10.96, 1.28 | 8.87, 3.07 | 25.4 28.9 26.4 | 1218 |
| 375 | 9.91, 0.94 | 12.74, 2.73 | 10.87, 3.02 | 26.9 32.3 29.7 | 1545 |
| 390 | 11.42, 1.37 | 15.76, 4.93 | 14.92, 3.80 | 29.7 37.1 35.6 | 2131 |
| 405 | 11.29, 5.20 | 11.34, 20.92 | 16.07, 7.04 | 32.2 49.5 38.7 | 6971 |
| 420 | 8.90, 4.18 | 1.80, 8.61 | 17.63, 5.03 | 27.8 36.1 39.0 | 5534 |
| 435 | 11.43, 3.93 | 5.61, 3.24 | 24.21, 7.10 | 31.2 20.7 45.0 | 3543 |
| 450 | 9.62, 4.49 | 9.27, 8.07 | 25.06, 11.31 | 29.2 33.9 47.1 | 5728 |
| 465 | 13.18, 4.43 | 5.96, 4.29 | 32.09, 11.42 | 33.9 23.6 50.6 | 4729 |
| 480 | 14.64, 13.99 | 9.70, 4.38 | 51.20, 25.14 | 43.6 29.2 59.6 | 8184 |
| 495 | 7.04, 13.33 | 12.76, 15.81 | 53.12, 104.02 | 41.5 44.8 72.9 | 19885 |
| 510 | 2.59, 9.39 | -2.94, 8.90 | -41.48, 57.77 | 36.8 48.6 80.7 | 25368 |
| 525 | -4.85, 9.23 | -1.45, 3.22 | -40.88, 22.28 | 54.8 37.9 86.8 | 24091 |
| 540 | -1.35, 1.89 | 1.19, 1.05 | -26.11, 6.20 | 40.9 4.7 91.7 | 15715 |
| 555 | 1.19, 0.83 | 2.86, 0.58 | -16.99, 2.96 | 3.2 7.1 92.5 | 10857 |
| 570 | 2.58, 0.51 | 3.93, 0.41 | -11.84, 1.79 | 5.9 11.0 92.3 | 8860 |
| 585 | 3.52, 0.37 | 4.74, 0.34 | -8.48, 1.22 | 9.4 13.8 91.6 | 7583 |
| 600 | 4.23, 0.31 | 5.41, 0.31 | -6.07, 0.91 | 12.0 15.9 90.2 | 6561 |
| 615 | 4.83, 0.28 | 6.03, 0.31 | -4.21, 0.73 | 14.1 17.8 87.4 | 5638 |
| 630 | 5.41, 0.31 | 6.67, 0.36 | -2.68, 0.66 | 15.9 19.6 80.9 | 4712 |
| 645 | 6.05, 0.41 | 7.39, 0.59 | -1.31, 0.78 | 17.9 21.5 58.8 | 3735 |
| 660 | 6.84, 0.89 | 7.84, 0.80 | -0.33, 1.08 | 20.2 22.6 25.4 | 3220 |
| 675 | 6.44, 1.66 | 8.68, 0.94 | 0.29, 1.25 | 19.9 24.5 12.6 | 3359 |
| 690 | 6.92, 1.53 | 10.30, 1.66 | 1.05, 1.50 | 20.9 27.9 8.3 | 3394 |
| 705 | 7.42, 3.19 | 11.24, 4.99 | 2.13, 2.96 | 24.0 31.9 15.5 | 6416 |
| 720 | 6.35, 2.78 | 10.75, 6.80 | 1.06, 3.38 | 21.2 33.4 19.9 | 7983 |
| 735 | 5.60, 2.74 | 4.83, 9.19 | -0.95, 2.83 | 19.6 34.7 32.7 | 11175 |
| 750 | 6.60, 2.58 | 1.31, 6.92 | -0.02, 1.43 | 21.4 32.6 18.3 | 9549 |
| 765 | 5.84, 3.44 | 2.83, 2.45 | 0.42, 1.21 | 21.5 13.4 10.6 | 6463 |
| 780 | 7.19, 3.73 | 4.98, 2.28 | 1.02, 0.88 | 24.4 17.2 3.8 | 5153 |
| 795 | 5.87, 6.30 | 5.17, 2.32 | 1.59, 0.68 | 28.2 17.8 2.9 | 6431 |
| 810 | 3.53, 6.79 | 6.45, 1.56 | 2.01, 1.09 | 29.3 19.8 5.7 | 7174 |
| 825 | 1.18, 2.74 | 8.57, 2.15 | 2.03, 0.73 | 16.0 25.0 4.3 | 5409 |
| 840 | 3.03, 1.53 | 11.23, 5.03 | 2.69, 0.74 | 10.1 32.0 6.8 | 4862 |
| 855 | 3.80, 1.34 | 10.00, 12.02 | 3.09, 1.60 | 11.9 39.8 10.6 | 8803 |
| 870 | 4.85, 1.58 | 1.53, 11.97 | 2.14, 1.70 | 15.5 43.0 8.9 | 11638 |
| 885 | 4.70, 2.74 | -3.38, 7.20 | 1.79, 1.04 | 17.7 49.5 5.0 | 12465 |
| 900 | 4.92, 3.12 | -1.20, 3.25 | 2.35, 0.62 | 19.1 35.5 5.2 | 9049 |
| 915 | 3.43, 4.04 | 0.12, 2.12 | 2.64, 0.75 | 20.2 19.2 6.6 | 8423 |
| 930 | 1.91, 3.39 | 0.98, 2.27 | 2.50, 0.80 | 17.9 13.8 6.2 | 8213 |
| 945 | 1.58, 1.55 | 0.80, 1.33 | 2.56, 0.51 | 7.7 8.1 5.8 | 5276 |
| 960 | 2.40, 0.91 | 1.53, 0.80 | 2.68, 0.30 | 6.2 3.3 6.0 | 2786 |
| 975 | 2.60, 0.81 | 1.92, 0.67 | 2.92, 0.16 | 6.6 3.8 6.9 | 2175 |
| 990 | 2.86, 0.37 | 2.29, 0.35 | 3.13, 0.11 | 6.8 4.5 7.7 | 1063 |
| 1005 | 3.21, 0.22 | 2.68, 0.23 | 3.30, 0.08 | 8.1 5.9 8.4 | 650 |
| 1020 | 3.47, 0.15 | 2.98, 0.18 | 3.45, 0.07 | 9.1 7.1 9.0 | 472 |
| 1035 | 3.66, 0.12 | 3.21, 0.14 | 3.57, 0.06 | 9.8 8.1 9.5 | 371 |
| 1050 | 3.82, 0.09 | 3.41, 0.12 | 3.69, 0.05 | 10.4 8.9 9.9 | 305 |
| 1065 | 3.94, 0.08 | 3.58, 0.10 | 3.79, 0.05 | 10.9 9.5 10.3 | 258 |
| 1080 | 4.05, 0.07 | 3.72, 0.09 | 3.88, 0.04 | 11.3 10.1 10.7 | 224 |
| 1095 | 4.15, 0.06 | 3.85, 0.07 | 3.97, 0.04 | 11.7 10.6 11.0 | 197 |
| 1110 | 4.23, 0.05 | 3.96, 0.07 | 4.05, 0.04 | 12.0 11.0 11.3 | 175 |
| 1125 | 4.31, 0.04 | 4.06, 0.06 | 4.13, 0.03 | 12.2 11.3 11.6 | 158 |

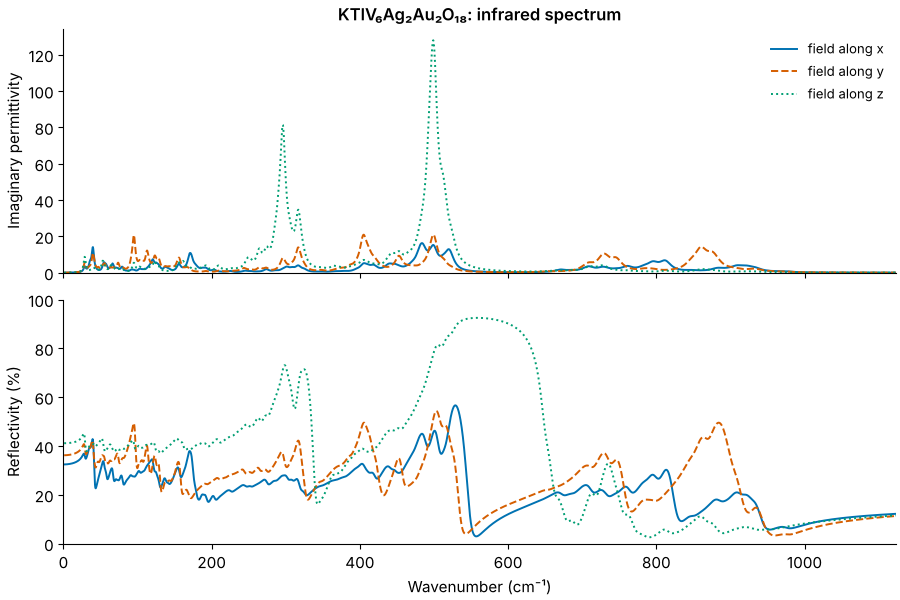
The imaginary permittivity (top) and the reflectivity at normal incidence (bottom) of ordering F1-3 (P1), for light polarised along each Cartesian axis. Each line has an assumed width of 3 cm⁻¹ plus 2% of its frequency.

Without damping, the widest bands of negative permittivity are 524–548 cm⁻¹ along x; 883–894 cm⁻¹ along y; 524–649 cm⁻¹ along z.

#### Error bars

The whole strength is 33044 ± 1383 km/mol per formula unit. Worked out again, it changes by 1382.9 with the Born charges raised by the program's estimate of their error.

The error bars are numerical, and rounded up. They leave out the functional's own error, which is usually the larger, and all effects of temperature.

### Ordering F1-2 (P1)

#### The lines

A vibration absorbs infrared light if it moves charge. Its dipole p is the sum over the atoms of the Born charge times the mass-weighted eigenvector over the root of the mass. The modes are from r²SCAN+rVV10 and the Born charges from r²SCAN, both in our DFT code. A line's strength, averaged over directions, is 974.88 |p|² in km/mol of cells, with p in e/√amu. For the strongest, at 495 cm⁻¹ (A), that is 974.88 × 12.10365 = 11799.6 km/mol, or 5899.8 for each of the cell's 2 formula units.

| cm⁻¹ | µm | Symmetry | Strength (km/mol per formula unit) | Share of all (%) | Share along x, y, z (%) | Kinetic energy and motion |
| --- | --- | --- | --- | --- | --- | --- |
| 30.1 | 332.5 | A | 15.7 | 0.0 | 20 20 60 | Tl 80% |
| 31.8 | 314.4 | A | 6.25 | 0.0 | 48 52 0 | Tl 39%, Au 29%, Ag 24% |
| 37.2 | 269.0 | A | 1.12 | 0.0 | 35 17 48 | Tl 65%, Au 25% |
| 39.8 | 251.5 | A | 28.1 | 0.1 | 59 40 1 | Tl 55%, Ag 16% |
| 40.0 | 249.8 | A | 3.41 | 0.0 | 32 0 68 | Tl 40%, Au 37%, Ag 18% |
| 42.9 | 232.9 | A | 4.89 | 0.0 | 1 98 1 | Tl 49%, Au 27%, Ag 19% |
| 47.1 | 212.3 | A | 0.970 | 0.0 | 1 57 42 | Tl 51%, Au 26%, Ag 18% |
| 49.5 | 202.0 | A | 4.69 | 0.0 | 43 57 0 | Tl 41%, Au 29%, Ag 23% |
| 52.4 | 190.7 | A | 8.56 | 0.0 | 15 16 69 | Tl 54%, Au 25% |
| 54.9 | 182.3 | A | 5.93 | 0.0 | 39 21 40 | Ag 31%, Au 29%, Tl 29% |
| 57.2 | 174.8 | A | 2.17 | 0.0 | 4 90 6 | Au 55%, Ag 23% |
| 58.5 | 171.1 | A | 1.67 | 0.0 | 87 0 13 | Au 44%, Ag 35% |
| 60.2 | 166.2 | A | 4.16 | 0.0 | 4 49 47 | Ag 51%, Au 36% |
| 63.3 | 157.9 | A | 5.59 | 0.0 | 21 27 52 | Au 42%, Ag 41% |
| 64.9 | 154.1 | A | 6.84 | 0.0 | 32 37 32 | Au 39%, Ag 38% |
| 65.5 | 152.7 | A | 2.76 | 0.0 | 31 61 8 | Au 52%, Ag 28% |
| 67.7 | 147.8 | A | 0.565 | 0.0 | 1 86 13 | Ag 57%, Au 24% |
| 70.9 | 141.0 | A | 8.22 | 0.0 | 15 68 17 | Au 41%, Ag 27%, O 16% |
| 73.5 | 136.0 | A | 5.30 | 0.0 | 35 10 55 | Ag 49%, Au 24% |
| 74.9 | 133.5 | A | 5.96 | 0.0 | 8 79 14 | Ag 39%, Au 38% |
| 77.4 | 129.2 | A | 4.57 | 0.0 | 90 9 1 | Ag 52%, Au 19% |
| 78.2 | 127.8 | A | 6.58 | 0.0 | 17 16 67 | Ag 38%, Au 34% |
| 80.3 | 124.5 | A | 1.98 | 0.0 | 1 62 38 | Au 48%, Ag 29% |
| 82.8 | 120.7 | A | 6.17 | 0.0 | 96 2 2 | Ag 67%, Au 17% |
| 84.1 | 118.9 | A | 8.49 | 0.0 | 16 81 3 | Au 39%, Ag 29%, O 17% |
| 88.1 | 113.5 | A | 35.6 | 0.1 | 21 62 17 | Ag 31%, Au 29%, O 22% |
| 92.2 | 108.5 | A | 1.81 | 0.0 | 0 90 10 | Ag 43%, Au 37% |
| 95.9 | 104.3 | A | 46.6 | 0.1 | 18 73 9 | O 33%, Ag 25%, K 15% |
| 102.3 | 97.7 | A | 20.1 | 0.1 | 7 35 58 | O 31%, Au 22%, V 21% |
| 104.8 | 95.4 | A | 3.72 | 0.0 | 21 79 1 | K 60% |
| 109.2 | 91.6 | A | 9.76 | 0.0 | 27 46 27 | O 47%, V 37% |
| 109.8 | 91.0 | A | 12.8 | 0.0 | 8 12 79 | O 38%, V 20%, Ag 17% |
| 112.8 | 88.7 | A | 5.91 | 0.0 | 27 62 11 | O 45%, Ag 23% |
| 115.7 | 86.4 | A | 33.9 | 0.1 | 8 75 17 | K 29%, O 26%, V 20% |
| 117.9 | 84.8 | A | 19.6 | 0.1 | 98 0 2 | K 43%, O 20% |
| 119.0 | 84.0 | A | 62.7 | 0.2 | 37 36 27 | K 32%, O 31%, V 21% |
| 122.9 | 81.4 | A | 22.9 | 0.1 | 3 88 8 | K 36%, O 32%, V 20% |
| 124.1 | 80.6 | A | 60.9 | 0.2 | 23 47 29 | O 26%, K 26%, V 24% |
| 126.9 | 78.8 | A | 62.2 | 0.2 | 11 66 22 | O 34%, V 27%, K 19% |
| 129.5 | 77.2 | A | 22.3 | 0.1 | 14 85 1 | O 41%, V 26%, K 20% |
| 133.3 | 75.0 | A | 33.5 | 0.1 | 31 5 64 | O 46%, V 24% |
| 139.4 | 71.7 | A | 10.2 | 0.0 | 55 45 0 | O 41%, V 27%, K 21% |
| 144.7 | 69.1 | A | 2.18 | 0.0 | 31 28 41 | O 46%, V 35% |
| 145.2 | 68.9 | A | 17.7 | 0.1 | 4 27 69 | O 47%, V 37% |
| 148.5 | 67.4 | A | 13.5 | 0.0 | 15 57 28 | O 69%, V 19% |
| 152.2 | 65.7 | A | 7.99 | 0.0 | 87 8 5 | O 48%, V 39% |
| 152.8 | 65.4 | A | 49.0 | 0.1 | 12 27 61 | O 60%, V 29% |
| 154.9 | 64.5 | A | 26.2 | 0.1 | 7 11 81 | O 61%, V 30% |
| 158.4 | 63.1 | A | 65.3 | 0.2 | 30 70 0 | O 42%, V 40% |
| 160.5 | 62.3 | A | 40.3 | 0.1 | 7 0 93 | O 50%, V 42% |
| 163.3 | 61.2 | A | 15.8 | 0.0 | 56 44 0 | O 57%, V 26% |
| 167.1 | 59.8 | A | 25.3 | 0.1 | 81 19 0 | O 51%, V 26%, K 19% |
| 170.4 | 58.7 | A | 30.2 | 0.1 | 91 0 9 | O 58%, V 22%, K 18% |
| 174.4 | 57.3 | A | 66.7 | 0.2 | 91 9 0 | O 41%, V 28%, K 26% |
| 175.8 | 56.9 | A | 9.75 | 0.0 | 53 4 43 | O 66%, V 25% |
| 180.9 | 55.3 | A | 3.60 | 0.0 | 28 1 72 | O 60%, V 26% |
| 184.5 | 54.2 | A | 5.01 | 0.0 | 5 30 65 | O 60%, V 32% |
| 186.7 | 53.6 | A | 10.5 | 0.0 | 47 1 52 | O 53%, V 38% |
| 188.9 | 52.9 | A | 23.6 | 0.1 | 37 5 58 | V 61%, O 33% |
| 190.8 | 52.4 | A | 2.69 | 0.0 | 85 14 1 | O 59%, V 33% |
| 196.8 | 50.8 | A | 5.41 | 0.0 | 63 10 27 | O 57%, V 32% |
| 198.1 | 50.5 | A | 5.68 | 0.0 | 58 15 27 | O 62%, V 22% |
| 203.7 | 49.1 | A | 11.6 | 0.0 | 2 54 44 | O 69%, V 25% |
| 204.3 | 48.9 | A | 4.55 | 0.0 | 59 16 24 | O 63%, V 23% |
| 207.1 | 48.3 | A | 3.38 | 0.0 | 94 2 5 | O 68%, V 27% |
| 212.1 | 47.1 | A | 22.3 | 0.1 | 3 12 86 | O 63%, V 34% |
| 215.0 | 46.5 | A | 21.4 | 0.1 | 45 21 34 | O 68%, V 28% |
| 218.6 | 45.7 | A | 3.12 | 0.0 | 89 6 4 | O 71%, V 22% |
| 221.8 | 45.1 | A | 5.98 | 0.0 | 7 48 45 | O 87% |
| 223.4 | 44.8 | A | 2.52 | 0.0 | 8 23 69 | O 67%, V 30% |
| 224.8 | 44.5 | A | 12.2 | 0.0 | 8 32 60 | O 73%, V 24% |
| 230.2 | 43.4 | A | 1.60 | 0.0 | 1 32 67 | O 74%, V 22% |
| 232.4 | 43.0 | A | 14.5 | 0.0 | 43 50 7 | O 65%, V 32% |
| 234.9 | 42.6 | A | 3.10 | 0.0 | 0 84 15 | O 72%, V 25% |
| 236.4 | 42.3 | A | 10.0 | 0.0 | 29 0 70 | O 81%, V 17% |
| 239.2 | 41.8 | A | 15.6 | 0.0 | 1 26 74 | O 75%, V 22% |
| 241.0 | 41.5 | A | 26.5 | 0.1 | 7 3 91 | O 74%, V 22% |
| 246.3 | 40.6 | A | 73.8 | 0.2 | 0 0 100 | O 81%, V 15% |
| 247.2 | 40.4 | A | 9.92 | 0.0 | 60 39 1 | O 75%, V 23% |
| 250.1 | 40.0 | A | 16.5 | 0.1 | 16 0 84 | O 79%, V 19% |
| 255.8 | 39.1 | A | 95.0 | 0.3 | 6 38 55 | O 75%, V 22% |
| 260.6 | 38.4 | A | 13.5 | 0.0 | 21 29 50 | O 79% |
| 262.4 | 38.1 | A | 46.5 | 0.1 | 32 53 14 | O 73%, V 23% |
| 270.5 | 37.0 | A | 237 | 0.7 | 8 11 81 | O 84% |
| 271.9 | 36.8 | A | 65.6 | 0.2 | 6 16 78 | O 85% |
| 276.6 | 36.2 | A | 206 | 0.6 | 7 13 80 | O 72%, V 26% |
| 282.5 | 35.4 | A | 18.1 | 0.1 | 1 0 99 | O 76%, V 22% |
| 285.3 | 35.0 | A | 298 | 0.9 | 2 1 97 | O 85% |
| 298.6 | 33.5 | A | 1301 | 4.0 | 1 8 92 | O 80%, V 18% |
| 303.7 | 32.9 | A | 76.9 | 0.2 | 24 0 76 | O 85% |
| 305.3 | 32.8 | A | 116 | 0.4 | 20 3 76 | O 86% |
| 307.8 | 32.5 | A | 671 | 2.0 | 8 9 82 | O 83% |
| 317.0 | 31.5 | A | 168 | 0.5 | 17 28 55 | O 72%, V 27% |
| 320.9 | 31.2 | A | 68.6 | 0.2 | 14 23 63 | O 67%, V 31% |
| 323.6 | 30.9 | A | 343 | 1.0 | 5 14 81 | O 73%, V 25% |
| 330.2 | 30.3 | A | 14.3 | 0.0 | 4 37 58 | O 73%, V 24% |
| 332.0 | 30.1 | A | 199 | 0.6 | 21 36 43 | O 74%, V 22% |
| 338.3 | 29.6 | A | 80.6 | 0.2 | 0 30 70 | O 78%, V 20% |
| 348.4 | 28.7 | A | 46.1 | 0.1 | 0 22 78 | O 86% |
| 350.7 | 28.5 | A | 17.6 | 0.1 | 41 52 7 | O 88% |
| 352.2 | 28.4 | A | 93.6 | 0.3 | 2 31 66 | O 88% |
| 357.6 | 28.0 | A | 32.6 | 0.1 | 99 0 0 | O 85% |
| 365.4 | 27.4 | A | 51.4 | 0.2 | 11 61 28 | O 76%, V 22% |
| 368.9 | 27.1 | A | 22.1 | 0.1 | 21 1 79 | O 88% |
| 371.8 | 26.9 | A | 10.5 | 0.0 | 4 4 91 | O 83%, V 17% |
| 377.7 | 26.5 | A | 18.8 | 0.1 | 52 19 29 | O 85% |
| 381.6 | 26.2 | A | 4.14 | 0.0 | 11 88 0 | O 88% |
| 382.9 | 26.1 | A | 16.5 | 0.1 | 38 36 26 | O 87% |
| 387.8 | 25.8 | A | 23.0 | 0.1 | 94 6 1 | O 85% |
| 392.5 | 25.5 | A | 86.1 | 0.3 | 10 72 18 | O 70%, V 30% |
| 395.5 | 25.3 | A | 29.7 | 0.1 | 11 23 66 | O 79%, V 21% |
| 397.2 | 25.2 | A | 120 | 0.4 | 14 75 11 | O 74%, V 25% |
| 400.7 | 25.0 | A | 536 | 1.6 | 29 66 5 | O 76%, V 21% |
| 402.3 | 24.9 | A | 70.0 | 0.2 | 10 0 90 | O 74%, V 25% |
| 403.4 | 24.8 | A | 617 | 1.9 | 12 68 20 | O 69%, V 29% |
| 410.2 | 24.4 | A | 66.4 | 0.2 | 0 100 0 | O 68%, V 31% |
| 411.0 | 24.3 | A | 46.4 | 0.1 | 43 56 1 | O 70%, V 29% |
| 413.3 | 24.2 | A | 154 | 0.5 | 1 59 40 | O 82%, V 17% |
| 418.6 | 23.9 | A | 49.9 | 0.2 | 29 42 29 | O 61%, V 39% |
| 419.9 | 23.8 | A | 16.1 | 0.0 | 23 3 75 | O 62%, V 37% |
| 425.9 | 23.5 | A | 30.9 | 0.1 | 90 0 9 | O 52%, V 47% |
| 427.5 | 23.4 | A | 71.6 | 0.2 | 1 0 99 | O 55%, V 45% |
| 432.1 | 23.1 | A | 83.7 | 0.3 | 3 20 77 | O 71%, V 28% |
| 435.8 | 22.9 | A | 189 | 0.6 | 1 51 49 | O 67%, V 32% |
| 437.1 | 22.9 | A | 21.8 | 0.1 | 12 71 17 | O 57%, V 41% |
| 440.9 | 22.7 | A | 207 | 0.6 | 26 0 74 | O 70%, V 28% |
| 445.2 | 22.5 | A | 132 | 0.4 | 25 28 47 | O 62%, V 36% |
| 447.8 | 22.3 | A | 76.3 | 0.2 | 14 51 35 | O 81%, V 17% |
| 452.5 | 22.1 | A | 20.3 | 0.1 | 88 1 11 | O 74%, V 25% |
| 455.3 | 22.0 | A | 194 | 0.6 | 45 22 33 | O 81%, V 18% |
| 457.6 | 21.9 | A | 26.9 | 0.1 | 4 7 88 | O 73%, V 23% |
| 468.5 | 21.3 | A | 10.7 | 0.0 | 8 92 0 | O 73%, V 27% |
| 471.2 | 21.2 | A | 355 | 1.1 | 60 12 27 | O 68%, V 31% |
| 474.9 | 21.1 | A | 591 | 1.8 | 15 5 80 | O 73%, V 26% |
| 476.7 | 21.0 | A | 344 | 1.0 | 72 21 7 | O 69%, V 30% |
| 478.8 | 20.9 | A | 8.76 | 0.0 | 65 10 25 | O 72%, V 24% |
| 480.9 | 20.8 | A | 279 | 0.9 | 49 14 36 | O 74%, V 25% |
| 495.1 | 20.2 | A | 5900 | 18.0 | 0 14 86 | O 85%; stretches V–O |
| 500.2 | 20.0 | A | 1260 | 3.9 | 33 14 54 | O 84% |
| 505.7 | 19.8 | A | 1397 | 4.3 | 21 1 77 | O 89% |
| 510.4 | 19.6 | A | 805 | 2.5 | 0 22 78 | O 84%, V 16% |
| 529.7 | 18.9 | A | 990 | 3.0 | 0 9 91 | O 88%; stretches V–O |
| 532.1 | 18.8 | A | 1101 | 3.4 | 60 7 32 | O 87%; stretches V–O |
| 638.8 | 15.7 | A | 359 | 1.1 | 57 1 42 | O 87%; stretches V–O |
| 662.5 | 15.1 | A | 4.28 | 0.0 | 19 60 21 | O 84%, V 15%; stretches V–O |
| 666.9 | 15.0 | A | 18.6 | 0.1 | 39 21 40 | O 95%; stretches V–O |
| 685.9 | 14.6 | A | 156 | 0.5 | 9 26 65 | O 85%; stretches V–O |
| 700.8 | 14.3 | A | 109 | 0.3 | 49 8 43 | O 86%; stretches V–O |
| 708.4 | 14.1 | A | 193 | 0.6 | 29 19 51 | O 92%; stretches V–O |
| 713.8 | 14.0 | A | 30.2 | 0.1 | 1 51 47 | O 86%; stretches V–O |
| 716.5 | 14.0 | A | 580 | 1.8 | 24 56 20 | O 88%; stretches V–O |
| 732.5 | 13.7 | A | 105 | 0.3 | 12 61 26 | O 85%; stretches V–O |
| 743.3 | 13.5 | A | 1493 | 4.6 | 9 79 12 | O 86%; stretches V–O |
| 755.3 | 13.2 | A | 97.1 | 0.3 | 8 92 0 | O 88%; stretches V–O |
| 772.1 | 13.0 | A | 206 | 0.6 | 100 0 0 | O 85%; stretches V–O |
| 781.4 | 12.8 | A | 89.9 | 0.3 | 63 3 35 | O 87%; stretches V–O |
| 784.5 | 12.7 | A | 45.0 | 0.1 | 1 70 29 | O 87%; stretches V–O |
| 803.1 | 12.5 | A | 537 | 1.6 | 82 12 6 | O 82%, V 18%; stretches V–O |
| 809.0 | 12.4 | A | 439 | 1.3 | 1 63 36 | O 80%, V 20%; stretches V–O |
| 815.3 | 12.3 | A | 205 | 0.6 | 7 72 21 | O 81%, V 19%; stretches V–O |
| 827.0 | 12.1 | A | 816 | 2.5 | 84 4 12 | O 81%, V 18%; stretches V–O |
| 849.4 | 11.8 | A | 1401 | 4.3 | 15 76 9 | O 76%, V 24%; stretches V–O |
| 862.0 | 11.6 | A | 977 | 3.0 | 8 77 16 | O 73%, V 27%; stretches V–O |
| 870.4 | 11.5 | A | 54.9 | 0.2 | 6 76 18 | O 72%, V 28%; stretches V–O |
| 877.2 | 11.4 | A | 1008 | 3.1 | 14 81 5 | O 77%, V 23%; stretches V–O |
| 884.9 | 11.3 | A | 203 | 0.6 | 12 75 13 | O 79%, V 21%; stretches V–O |
| 888.6 | 11.3 | A | 708 | 2.2 | 62 38 0 | O 78%, V 22%; stretches V–O |
| 893.2 | 11.2 | A | 43.9 | 0.1 | 83 15 2 | O 82%, V 18%; stretches V–O |
| 901.6 | 11.1 | A | 66.1 | 0.2 | 30 69 2 | O 83%, V 17%; stretches V–O |
| 911.3 | 11.0 | A | 433 | 1.3 | 96 4 0 | O 79%, V 20%; stretches V–O |
| 916.3 | 10.9 | A | 154 | 0.5 | 2 47 51 | O 80%, V 20%; stretches V–O |
| 920.1 | 10.9 | A | 220 | 0.7 | 75 25 0 | O 79%, V 21%; stretches V–O |
| 925.2 | 10.8 | A | 138 | 0.4 | 25 57 18 | O 82%, V 18%; stretches V–O |
| 930.4 | 10.7 | A | 84.9 | 0.3 | 79 1 21 | O 79%, V 21%; stretches V–O |
| 943.5 | 10.6 | A | 58.8 | 0.2 | 39 31 30 | O 78%, V 22%; stretches V–O |
| 953.2 | 10.5 | A | 7.27 | 0.0 | 32 40 28 | O 78%, V 22%; stretches V–O |
| 966.1 | 10.4 | A | 154 | 0.5 | 53 47 0 | O 76%, V 24%; stretches V–O |

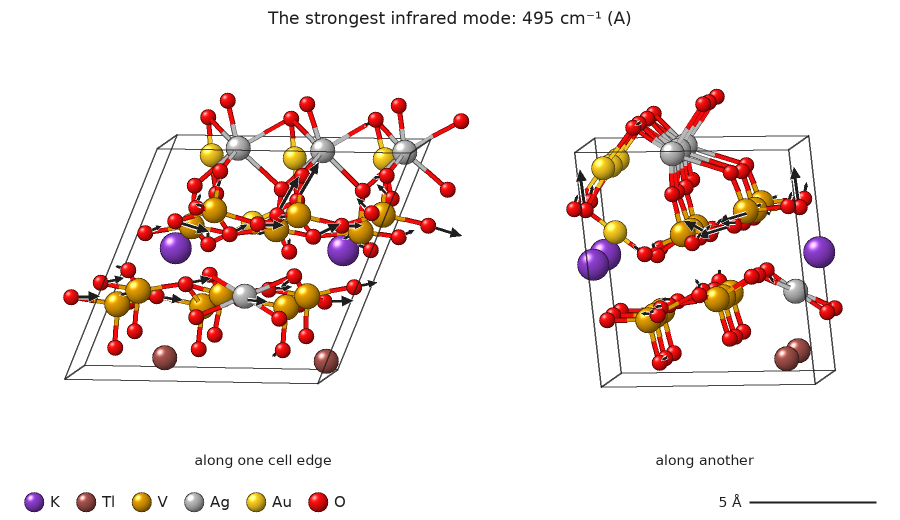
The strongest infrared mode of ordering F1-2 (P1), at 495 cm⁻¹ (A). Its kinetic energy and motion: O 85%; stretches V–O. The arrows give the atoms' displacements, much enlarged and seen along two edges of the cell. Those under 15% of the largest are left out.

#### The spectrum

A line's oscillator tensor is S(αβ) = 4π(e²/4πε₀) p(α) p(β)/V, with e²/4πε₀ = 14.400 eV Å and V = 807.62 Å³, times 521.47² to put it in cm⁻². With ε∞, from the permittivity's run, in the last row:

| cm⁻¹ | S xx | yy | zz | yz | xz | xy |
| --- | --- | --- | --- | --- | --- | --- |
| 30.1 | 403 | 387 | 1175 | -675 | -688 | 395 |
| 31.8 | 373 | 408 | 0 | -7 | 7 | -390 |
| 37.2 | 48 | 24 | 68 | -40 | -57 | 34 |
| 39.8 | 2082 | 1408 | 21 | 171 | -208 | -1712 |
| 40.0 | 137 | 0 | 289 | -5 | 199 | -4 |
| 42.9 | 4 | 601 | 6 | -62 | -5 | 49 |
| 47.1 | 2 | 69 | 51 | 59 | -9 | -11 |
| 49.5 | 252 | 333 | 1 | 16 | 14 | 290 |
| 52.4 | 160 | 168 | 742 | 353 | 345 | 164 |
| 54.9 | 290 | 156 | 295 | 215 | 292 | 212 |
| 57.2 | 11 | 245 | 15 | 61 | -13 | -53 |
| 58.5 | 181 | 1 | 27 | -4 | -70 | 10 |
| 60.2 | 23 | 255 | 242 | -248 | -75 | 77 |
| 63.3 | 148 | 186 | 365 | 260 | 232 | 166 |
| 64.9 | 272 | 314 | 270 | -291 | 271 | -292 |
| 65.5 | 106 | 211 | 28 | 77 | 54 | 150 |
| 67.7 | 1 | 61 | 9 | -24 | 2 | -6 |
| 70.9 | 156 | 696 | 175 | 349 | -165 | -330 |
| 73.5 | 231 | 67 | 364 | 157 | 290 | 125 |
| 74.9 | 56 | 586 | 103 | 245 | 76 | 181 |
| 77.4 | 516 | 49 | 6 | -18 | 57 | -158 |
| 78.2 | 140 | 134 | 550 | 271 | -277 | -137 |
| 80.3 | 2 | 152 | 94 | 119 | -12 | -16 |
| 82.8 | 738 | 16 | 18 | 17 | -115 | -107 |
| 84.1 | 174 | 855 | 32 | 165 | -74 | -386 |
| 88.1 | 951 | 2756 | 739 | 1427 | -838 | -1619 |
| 92.2 | 1 | 203 | 23 | 68 | -4 | -13 |
| 95.9 | 1023 | 4253 | 551 | 1531 | -751 | -2086 |
| 102.3 | 188 | 877 | 1449 | 1127 | 522 | 406 |
| 104.8 | 97 | 365 | 3 | -31 | 16 | -189 |
| 109.2 | 324 | 562 | 335 | 434 | 329 | 427 |
| 109.8 | 135 | 199 | 1265 | 502 | 413 | 164 |
| 112.8 | 201 | 459 | 80 | 191 | -126 | -303 |
| 115.7 | 353 | 3163 | 722 | 1511 | 505 | 1057 |
| 117.9 | 2396 | 8 | 51 | 20 | -349 | -134 |
| 119.0 | 2901 | 2841 | 2096 | 2441 | -2466 | -2871 |
| 122.9 | 96 | 2524 | 237 | 774 | -151 | -491 |
| 124.1 | 1786 | 3614 | 2217 | 2830 | 1990 | 2541 |
| 126.9 | 859 | 5170 | 1746 | 3005 | 1224 | 2107 |
| 129.5 | 381 | 2365 | 39 | 303 | 122 | 950 |
| 133.3 | 1281 | 222 | 2684 | -772 | -1854 | 533 |
| 139.4 | 698 | 571 | 1 | 19 | -21 | -631 |
| 144.7 | 84 | 77 | 112 | -93 | 97 | -80 |
| 145.2 | 94 | 601 | 1524 | -957 | 379 | -238 |
| 148.5 | 257 | 968 | 468 | -673 | 347 | -499 |
| 152.2 | 868 | 81 | 49 | -63 | 206 | -266 |
| 152.8 | 720 | 1654 | 3756 | 2492 | 1645 | 1092 |
| 154.9 | 236 | 372 | 2666 | -996 | -793 | 296 |
| 158.4 | 2428 | 5726 | 12 | 260 | -169 | -3729 |
| 160.5 | 367 | 10 | 4660 | -216 | -1309 | 61 |
| 163.3 | 1105 | 859 | 8 | -82 | -93 | 974 |
| 167.1 | 2574 | 589 | 0 | 2 | 4 | 1231 |
| 170.4 | 3424 | 6 | 340 | 47 | -1079 | -149 |
| 174.4 | 7556 | 770 | 8 | 78 | 244 | 2412 |
| 175.8 | 649 | 47 | 523 | 156 | 582 | 174 |
| 180.9 | 124 | 2 | 324 | 28 | 201 | 17 |
| 184.5 | 31 | 186 | 410 | -276 | 112 | -75 |
| 186.7 | 619 | 15 | 685 | 100 | 651 | 95 |
| 188.9 | 1101 | 136 | 1717 | -484 | -1375 | 387 |
| 190.8 | 287 | 46 | 3 | -12 | 30 | -115 |
| 196.8 | 426 | 66 | 183 | -110 | -280 | 168 |
| 198.1 | 412 | 107 | 191 | 143 | -280 | -210 |
| 203.7 | 28 | 784 | 640 | -708 | 133 | -147 |
| 204.3 | 337 | 93 | 139 | -114 | 216 | -177 |
| 207.1 | 397 | 7 | 19 | -12 | -88 | 52 |
| 212.1 | 72 | 324 | 2386 | -879 | -415 | 153 |
| 215.0 | 1203 | 552 | 914 | 710 | 1048 | 815 |
| 218.6 | 348 | 25 | 17 | 21 | -77 | -93 |
| 221.8 | 52 | 360 | 337 | -348 | 132 | -136 |
| 223.4 | 26 | 73 | 216 | -126 | 75 | -44 |
| 224.8 | 115 | 489 | 919 | -670 | -325 | 237 |
| 230.2 | 3 | 64 | 133 | -92 | -19 | 13 |
| 232.4 | 786 | 907 | 123 | -333 | 310 | -844 |
| 234.9 | 2 | 326 | 59 | -139 | -10 | 23 |
| 236.4 | 368 | 5 | 881 | -69 | 570 | -44 |
| 239.2 | 13 | 500 | 1441 | 849 | 137 | 81 |
| 241.0 | 217 | 87 | 3009 | 511 | -808 | -137 |
| 246.3 | 2 | 32 | 9186 | -541 | -144 | 8 |
| 247.2 | 744 | 484 | 12 | -76 | -94 | 600 |
| 250.1 | 330 | 0 | 1737 | 22 | -757 | -10 |
| 255.8 | 734 | 4568 | 6571 | -5478 | -2197 | 1831 |
| 260.6 | 356 | 488 | 840 | -640 | -547 | 417 |
| 262.4 | 1881 | 3094 | 840 | -1612 | -1257 | 2412 |
| 270.5 | 2440 | 3178 | 23953 | -8725 | -7645 | 2785 |
| 271.9 | 485 | 1346 | 6375 | -2929 | -1758 | 808 |
| 276.6 | 1719 | 3391 | 20671 | -8372 | -5961 | 2414 |
| 282.5 | 23 | 0 | 2245 | 3 | -227 | 0 |
| 285.3 | 692 | 305 | 36248 | -3327 | -5009 | 460 |
| 298.6 | 1029 | 12237 | 149393 | -42756 | -12396 | 3548 |
| 303.7 | 2328 | 0 | 7286 | -53 | -4119 | 30 |
| 305.3 | 2944 | 477 | 11112 | 2301 | 5720 | 1185 |
| 307.8 | 6862 | 7936 | 69036 | -23407 | -21766 | 7380 |
| 317.0 | 3669 | 5823 | 11491 | -8180 | -6493 | 4622 |
| 320.9 | 1233 | 1962 | 5378 | -3248 | -2575 | 1555 |
| 323.6 | 2028 | 5936 | 34959 | -14406 | -8421 | 3470 |
| 330.2 | 78 | 665 | 1041 | 832 | 284 | 227 |
| 332.0 | 5296 | 9017 | 10622 | -9787 | -7500 | 6911 |
| 338.3 | 18 | 3036 | 7018 | -4616 | -355 | 233 |
| 348.4 | 4 | 1263 | 4496 | -2383 | 138 | -73 |
| 350.7 | 903 | 1145 | 151 | 415 | 369 | 1017 |
| 352.2 | 265 | 3676 | 7756 | -5340 | -1434 | 987 |
| 357.6 | 4049 | 11 | 16 | -13 | -252 | 210 |
| 365.4 | 717 | 3914 | 1789 | 2646 | -1132 | -1675 |
| 368.9 | 569 | 21 | 2178 | 212 | 1113 | 108 |
| 371.8 | 58 | 59 | 1198 | -265 | 264 | -58 |
| 377.7 | 1221 | 446 | 687 | -554 | 916 | -738 |
| 381.6 | 59 | 458 | 1 | -20 | -7 | 164 |
| 382.9 | 779 | 742 | 541 | -634 | -649 | 760 |
| 387.8 | 2693 | 172 | 15 | 51 | 201 | 681 |
| 392.5 | 1089 | 7743 | 1924 | 3860 | 1448 | 2904 |
| 395.5 | 397 | 850 | 2461 | 1447 | 989 | 581 |
| 397.2 | 2098 | 11194 | 1690 | 4350 | 1883 | 4847 |
| 400.7 | 19687 | 44277 | 3069 | 11658 | 7774 | 29524 |
| 402.3 | 852 | 8 | 7885 | 245 | 2591 | 81 |
| 403.4 | 9288 | 52393 | 15402 | 28407 | 11961 | 22060 |
| 410.2 | 33 | 8262 | 0 | -20 | 1 | -524 |
| 411.0 | 2479 | 3273 | 44 | -379 | 330 | -2848 |
| 413.3 | 263 | 11348 | 7608 | 9292 | 1414 | 1727 |
| 418.6 | 1808 | 2608 | 1826 | 2182 | -1817 | -2172 |
| 419.9 | 455 | 57 | 1500 | 293 | -826 | -161 |
| 425.9 | 3495 | 16 | 353 | 75 | -1111 | -236 |
| 427.5 | 78 | 2 | 8867 | 117 | 830 | 11 |
| 432.1 | 263 | 2105 | 8091 | -4127 | 1458 | -744 |
| 435.8 | 157 | 11916 | 11514 | -11714 | -1344 | 1367 |
| 437.1 | 324 | 1935 | 471 | -955 | 391 | -792 |
| 440.9 | 6615 | 33 | 19242 | 797 | 11282 | 468 |
| 445.2 | 4099 | 4542 | 7804 | -5954 | -5656 | 4315 |
| 447.8 | 1382 | 4838 | 3314 | -4004 | 2140 | -2586 |
| 452.5 | 2228 | 29 | 282 | -91 | 792 | -255 |
| 455.3 | 10859 | 5350 | 8087 | -6578 | 9371 | -7622 |
| 457.6 | 145 | 250 | 2967 | -861 | 656 | -191 |
| 468.5 | 101 | 1232 | 1 | -28 | -8 | 353 |
| 471.2 | 26705 | 5513 | 12112 | -8172 | -17985 | 12134 |
| 474.9 | 11259 | 3792 | 58866 | -14940 | -25744 | 6534 |
| 476.7 | 30883 | 9028 | 3045 | -5243 | -9697 | 16698 |
| 478.8 | 717 | 108 | 270 | 171 | -440 | -279 |
| 480.9 | 17247 | 4965 | 12655 | -7926 | -14774 | 9254 |
| 495.1 | 105 | 103119 | 634220 | -255735 | 8163 | -3291 |
| 500.2 | 51804 | 21269 | 84455 | -42382 | -66144 | 33193 |
| 505.7 | 37250 | 2149 | 135237 | -17047 | -70976 | 8946 |
| 510.4 | 274 | 22090 | 78257 | -41577 | -4630 | 2460 |
| 529.7 | 15 | 10683 | 113049 | -34752 | -1322 | 406 |
| 532.1 | 83257 | 10007 | 44410 | -21081 | -60807 | 28864 |
| 638.8 | 25388 | 628 | 18837 | -3438 | 21869 | -3992 |
| 662.5 | 102 | 319 | 113 | 190 | -107 | -181 |
| 666.9 | 895 | 491 | 938 | -678 | -916 | 663 |
| 685.9 | 1662 | 5123 | 12676 | 8059 | 4589 | 2918 |
| 700.8 | 6612 | 1138 | 5883 | 2587 | 6237 | 2743 |
| 708.4 | 7096 | 4637 | 12411 | 7586 | 9384 | 5736 |
| 713.8 | 55 | 1942 | 1774 | -1856 | -312 | 326 |
| 716.5 | 17317 | 40854 | 14274 | 24149 | 15722 | 26598 |
| 732.5 | 1621 | 8025 | 3427 | 5244 | 2357 | 3607 |
| 743.3 | 16707 | 146690 | 23263 | 58416 | 19714 | 49505 |
| 755.3 | 930 | 11194 | 10 | 331 | 95 | 3226 |
| 772.1 | 25687 | 2 | 21 | -6 | -741 | 224 |
| 781.4 | 7043 | 297 | 3901 | -1077 | 5241 | -1447 |
| 784.5 | 30 | 3950 | 1640 | 2545 | -221 | -344 |
| 803.1 | 55293 | 8064 | 3716 | -5474 | 14335 | -21116 |
| 809.0 | 672 | 34583 | 19631 | 26056 | 3631 | 4819 |
| 815.3 | 1743 | 18510 | 5368 | 9968 | -3059 | -5680 |
| 827.0 | 85179 | 4113 | 12655 | 7215 | 32832 | 18718 |
| 849.4 | 25728 | 133261 | 16143 | 46382 | 20380 | 58554 |
| 862.0 | 9187 | 93740 | 19185 | 42407 | 13276 | 29346 |
| 870.4 | 440 | 5214 | 1203 | 2504 | 728 | 1515 |
| 877.2 | 17843 | 101687 | 6414 | 25539 | -10698 | -42596 |
| 884.9 | 3043 | 19057 | 3319 | 7953 | -3178 | -7616 |
| 888.6 | 54666 | 33666 | 125 | -2054 | 2618 | -42900 |
| 893.2 | 4585 | 819 | 87 | -267 | 632 | -1938 |
| 901.6 | 2453 | 5678 | 127 | 849 | -558 | -3732 |
| 911.3 | 51749 | 2351 | 0 | 7 | -33 | -11030 |
| 916.3 | 343 | 9009 | 9903 | 9446 | 1844 | 1759 |
| 920.1 | 20572 | 6821 | 49 | 579 | -1006 | -11846 |
| 925.2 | 4321 | 9822 | 3108 | 5525 | 3665 | 6515 |
| 930.4 | 8361 | 54 | 2198 | -344 | 4287 | -672 |
| 943.5 | 2877 | 2276 | 2193 | 2234 | 2512 | 2559 |
| 953.2 | 295 | 360 | 255 | 303 | -274 | -325 |
| 966.1 | 10131 | 9119 | 11 | 322 | -340 | -9612 |
| ε∞ | 5.519 | 5.834 | 6.117 | -0.056 | 0.092 | 0.170 |

Each line is a damped oscillator, which adds S/(ω₀² − ω² − iγω) to ε∞. A harmonic calculation gives no γ, so for drawing and tabulating the curves it is set to 3 cm⁻¹ plus 2% of ω₀, which is a setting and not a result. The peaks' heights rest on that, and their areas don't. With the complex index N = √ε, the reflectivity at normal incidence is |(N − 1)/(N + 1)|² and the absorption coefficient is 4πω Im N, with ω in cm⁻¹. Where a line is strong enough for its longitudinal frequency to lie well above it compared with the damping, the real part of the permittivity along its polarisation is negative over much of the range between the two, so light of that polarisation is strongly reflected there (a reststrahlen band), with a peak reflectivity that depends on the assumed damping. The permittivity has off-diagonal entries, which mix the polarisations, so these curves from its diagonal are approximate.

| cm⁻¹ | ε xx (real, imaginary) | ε yy (real, imaginary) | ε zz (real, imaginary) | Reflectivity along x, y, z (%) | Mean absorption (cm⁻¹) |
| --- | --- | --- | --- | --- | --- |
| 15 | 13.62, 0.18 | 16.20, 0.18 | 21.61, 0.19 | 32.9 36.2 41.7 | 4.18 |
| 30 | 16.30, 6.01 | 18.84, 5.94 | 21.02, 11.06 | 38.2 40.5 44.7 | 324 |
| 45 | 7.05, 2.26 | 10.47, 3.58 | 19.56, 1.02 | 22.0 29.5 39.9 | 204 |
| 60 | 9.65, 1.55 | 13.62, 2.57 | 19.30, 2.30 | 26.7 33.4 39.8 | 215 |
| 75 | 10.99, 2.15 | 13.73, 3.50 | 19.19, 2.19 | 29.4 34.0 39.7 | 327 |
| 90 | 9.11, 2.28 | 12.44, 6.44 | 19.34, 1.81 | 26.1 34.7 39.8 | 553 |
| 105 | 11.02, 1.39 | 11.71, 3.62 | 20.11, 2.66 | 29.1 31.4 40.6 | 452 |
| 120 | 7.75, 7.95 | 12.92, 10.60 | 20.05, 5.49 | 32.7 39.4 41.4 | 1649 |
| 135 | 7.30, 2.43 | 3.90, 3.01 | 16.79, 3.83 | 22.7 17.0 37.7 | 920 |
| 150 | 10.60, 2.36 | 8.95, 3.47 | 21.28, 4.81 | 28.8 27.0 42.2 | 910 |
| 165 | 10.50, 4.98 | 5.07, 2.61 | 15.31, 2.59 | 31.0 18.2 35.6 | 1134 |
| 180 | 3.31, 2.93 | 7.27, 0.68 | 19.22, 1.51 | 15.9 21.2 39.6 | 787 |
| 195 | 5.97, 1.26 | 8.77, 0.51 | 20.08, 1.36 | 18.2 24.6 40.4 | 403 |
| 210 | 7.07, 0.89 | 9.47, 0.73 | 22.84, 2.35 | 20.8 26.1 42.9 | 466 |
| 225 | 7.46, 0.60 | 10.00, 0.95 | 24.30, 2.23 | 21.6 27.1 44.0 | 457 |
| 240 | 8.06, 0.69 | 10.60, 1.01 | 28.79, 5.50 | 23.1 28.2 47.5 | 790 |
| 255 | 8.75, 1.07 | 11.89, 3.07 | 29.44, 7.31 | 24.7 31.3 48.3 | 1379 |
| 270 | 8.61, 1.96 | 10.84, 3.20 | 36.98, 19.32 | 24.9 29.8 54.6 | 2661 |
| 285 | 8.61, 0.98 | 10.98, 1.52 | 33.07, 25.58 | 24.4 29.1 55.5 | 2968 |
| 300 | 10.48, 2.32 | 10.90, 5.61 | 10.06, 63.41 | 28.6 32.2 68.5 | 8021 |
| 315 | 7.85, 2.72 | 10.55, 4.12 | -7.36, 20.01 | 24.2 30.2 61.7 | 6448 |
| 330 | 7.79, 2.31 | 9.56, 4.55 | -4.64, 11.73 | 23.6 29.2 54.6 | 5617 |
| 345 | 8.29, 0.88 | 9.66, 2.15 | 2.63, 5.17 | 23.7 27.1 24.7 | 2537 |
| 360 | 8.54, 1.58 | 11.04, 1.89 | 6.37, 3.04 | 24.5 29.3 21.7 | 1717 |
| 375 | 9.87, 1.22 | 13.60, 2.11 | 10.55, 2.51 | 27.0 33.2 28.8 | 1356 |
| 390 | 11.40, 2.76 | 19.64, 7.22 | 15.72, 3.35 | 30.3 41.8 36.3 | 2658 |
| 405 | 6.52, 5.90 | 1.73, 20.82 | 14.76, 7.68 | 27.8 53.0 38.0 | 8705 |
| 420 | 8.22, 2.21 | 0.99, 5.14 | 18.53, 5.22 | 24.4 27.7 39.9 | 4294 |
| 435 | 10.29, 2.29 | 5.58, 4.88 | 21.98, 9.34 | 28.3 24.6 44.4 | 4170 |
| 450 | 11.07, 3.94 | 6.06, 3.54 | 23.76, 8.18 | 30.7 22.1 45.1 | 3964 |
| 465 | 13.53, 5.90 | 9.04, 3.10 | 36.26, 11.51 | 35.4 26.8 52.4 | 4355 |
| 480 | 5.07, 11.14 | 10.46, 6.16 | 46.04, 28.39 | 38.5 32.3 59.1 | 9681 |
| 495 | 9.39, 8.45 | 7.06, 19.52 | 23.34, 117.12 | 34.5 48.9 75.4 | 22438 |
| 510 | 0.00, 7.98 | -2.01, 7.64 | -43.23, 48.22 | 38.4 44.3 81.9 | 24719 |
| 525 | 6.09, 6.93 | 1.06, 3.42 | -21.50, 23.40 | 29.8 20.1 75.7 | 16573 |
| 540 | -3.31, 5.54 | 0.71, 1.80 | -29.29, 11.21 | 49.7 12.1 88.2 | 19224 |
| 555 | 0.33, 1.33 | 2.65, 0.68 | -18.21, 3.69 | 12.5 6.5 91.6 | 12132 |
| 570 | 2.22, 0.66 | 3.80, 0.43 | -12.32, 2.01 | 4.8 10.6 91.9 | 9192 |
| 585 | 3.35, 0.45 | 4.62, 0.33 | -8.66, 1.33 | 8.8 13.4 91.1 | 7720 |
| 600 | 4.21, 0.39 | 5.27, 0.29 | -6.06, 1.01 | 12.0 15.5 89.2 | 6609 |
| 615 | 5.03, 0.49 | 5.86, 0.28 | -3.99, 0.91 | 14.8 17.3 83.7 | 5615 |
| 630 | 6.01, 1.36 | 6.42, 0.32 | -2.13, 1.44 | 18.4 18.9 58.3 | 4936 |
| 645 | 3.98, 1.78 | 6.94, 0.38 | -2.70, 1.70 | 13.5 20.3 61.7 | 6007 |
| 660 | 4.84, 0.62 | 7.62, 0.49 | -1.22, 0.86 | 14.3 22.0 54.4 | 3852 |
| 675 | 5.58, 0.54 | 8.43, 0.74 | 0.12, 1.05 | 16.6 23.9 14.5 | 2618 |
| 690 | 6.29, 0.85 | 9.18, 1.31 | 0.38, 1.78 | 18.7 25.7 14.6 | 3560 |
| 705 | 6.54, 1.79 | 10.77, 2.59 | 0.96, 2.34 | 20.2 29.3 14.4 | 4797 |
| 720 | 5.53, 1.98 | 9.39, 4.99 | 0.02, 2.15 | 18.0 29.5 20.4 | 6740 |
| 735 | 6.30, 1.51 | 11.25, 7.58 | 0.95, 1.82 | 19.3 34.8 10.9 | 6511 |
| 750 | 6.05, 1.63 | 1.42, 8.37 | 0.07, 1.59 | 18.8 36.1 17.4 | 9681 |
| 765 | 7.21, 2.02 | 3.07, 2.65 | 1.07, 0.71 | 22.0 14.5 2.6 | 4495 |
| 780 | 6.46, 2.53 | 5.60, 1.81 | 1.90, 0.90 | 21.1 17.9 4.6 | 3867 |
| 795 | 7.79, 3.25 | 7.54, 2.35 | 2.53, 1.08 | 24.7 23.1 7.2 | 4414 |
| 810 | 5.80, 4.26 | 7.40, 4.72 | 2.26, 2.18 | 23.3 26.4 11.5 | 7899 |
| 825 | 5.53, 6.28 | 7.61, 3.55 | 1.93, 1.69 | 28.0 24.8 8.6 | 8227 |
| 840 | 3.25, 3.45 | 10.77, 6.38 | 2.30, 1.33 | 17.9 32.9 7.5 | 7816 |
| 855 | 3.71, 2.89 | 5.62, 11.34 | 2.14, 1.86 | 16.3 38.6 9.8 | 11354 |
| 870 | 4.83, 2.75 | 2.09, 9.97 | 1.58, 1.43 | 18.0 38.6 7.0 | 11449 |
| 885 | 4.63, 4.59 | -2.01, 8.15 | 1.73, 0.89 | 22.9 44.9 4.1 | 13275 |
| 900 | 3.13, 3.71 | -1.78, 3.58 | 2.23, 0.55 | 18.9 40.7 4.6 | 10599 |
| 915 | 1.93, 4.30 | -0.14, 2.48 | 2.49, 0.84 | 22.1 23.3 6.3 | 9905 |
| 930 | 1.05, 2.30 | 0.17, 1.61 | 2.31, 0.62 | 13.7 16.1 5.0 | 7439 |
| 945 | 1.77, 1.09 | 1.10, 0.91 | 2.49, 0.36 | 5.2 3.8 5.3 | 3613 |
| 960 | 2.44, 0.85 | 1.78, 0.80 | 2.72, 0.19 | 6.1 3.9 6.1 | 2484 |
| 975 | 2.51, 0.58 | 1.94, 0.57 | 2.96, 0.12 | 5.7 3.6 7.0 | 1713 |
| 990 | 2.90, 0.29 | 2.39, 0.31 | 3.14, 0.09 | 6.9 4.8 7.8 | 872 |
| 1005 | 3.21, 0.19 | 2.75, 0.22 | 3.30, 0.08 | 8.1 6.2 8.4 | 583 |
| 1020 | 3.45, 0.14 | 3.04, 0.17 | 3.44, 0.07 | 9.0 7.4 9.0 | 441 |
| 1035 | 3.63, 0.11 | 3.26, 0.14 | 3.56, 0.06 | 9.7 8.3 9.5 | 354 |
| 1050 | 3.78, 0.09 | 3.46, 0.11 | 3.68, 0.05 | 10.3 9.0 9.9 | 295 |
| 1065 | 3.90, 0.07 | 3.62, 0.10 | 3.78, 0.05 | 10.8 9.7 10.3 | 252 |
| 1080 | 4.01, 0.06 | 3.76, 0.08 | 3.87, 0.04 | 11.1 10.2 10.6 | 219 |
| 1095 | 4.10, 0.06 | 3.89, 0.07 | 3.96, 0.04 | 11.5 10.7 10.9 | 194 |
| 1110 | 4.18, 0.05 | 4.00, 0.07 | 4.04, 0.04 | 11.8 11.1 11.2 | 173 |
| 1125 | 4.26, 0.04 | 4.09, 0.06 | 4.11, 0.03 | 12.0 11.5 11.5 | 156 |

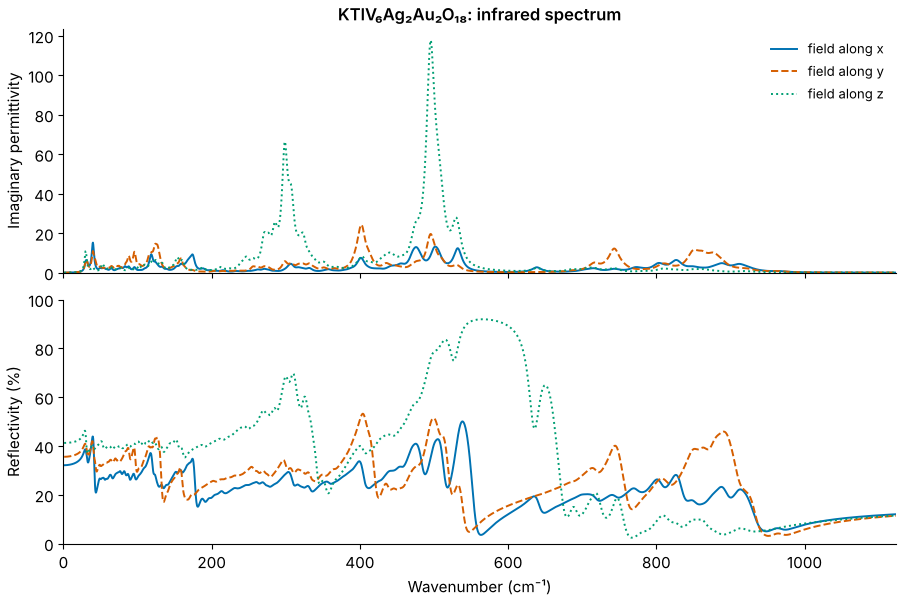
The imaginary permittivity (top) and the reflectivity at normal incidence (bottom) of ordering F1-2 (P1), for light polarised along each Cartesian axis. Each line has an assumed width of 3 cm⁻¹ plus 2% of its frequency.

Without damping, the widest bands of negative permittivity are 532–555 cm⁻¹ along x; 889–900 cm⁻¹ along y; 532–633 cm⁻¹ along z.

#### Error bars

The whole strength is 32734 ± 13 km/mol per formula unit. Worked out again, it changes by 12.4 with the Born charges raised by the program's estimate of their error.

The error bars are numerical, and rounded up. They leave out the functional's own error, which is usually the larger, and all effects of temperature.

### The polymorph's average

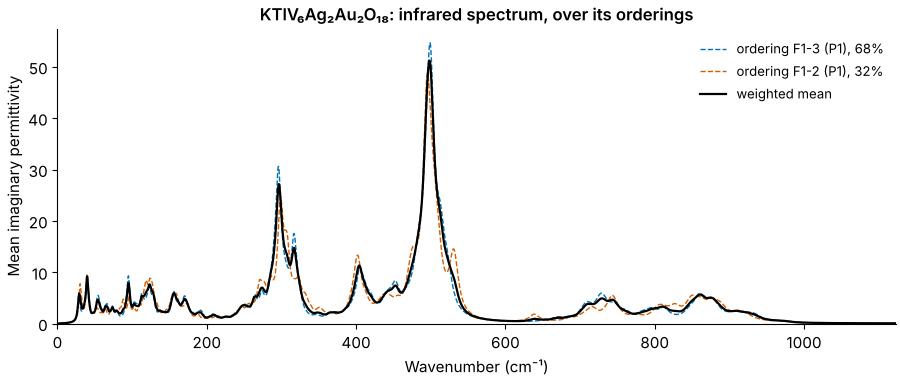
The infrared spectrum of each ordering that was calculated, with the share of the polymorph that it stands for at 300 K, and their mean, weighted by those shares alone. Real disorder would also widen the lines.

### Limits

Widths are assumed. Overtones, combinations, free carriers and the shifts that a powder's grains cause are left out.

## Raman spectrum: polymorph F1 of KTlV6Ag2Au2O18

Polymorph F1 of KTlV6Ag2Au2O18 has several orderings, and each that is calculated stands for those nearest to it. At 300 K, ordering F1-3 (P1) stands for 68% and ordering F1-2 (P1) stands for 32% of the polymorph.

### Ordering F1-3 (P1)

#### The Raman tensors

A vibration scatters light if it changes the polarisability. The modes are from r²SCAN+rVV10. Third-order perturbation theory in r²SCAN, in our DFT code, gives how a shift of each atom changes the cell's polarisability. It bounds its own error by the change between its k-meshes and by a sum rule.

It returned these slopes of the polarisability in Å², for a shift of each atom along each axis, and 1.45 Å² as its estimate of any one's error. They were then made to sum to zero over the atoms, and averaged over the symmetry.

| Atom | Shift | xx | yy | zz | yz | xz | xy |
| --- | --- | --- | --- | --- | --- | --- | --- |
| O1 | x | 1.3237 | 6.4742 | 2.4937 | -5.7404 | -3.8198 | 0.2973 |
| O1 | y | -0.7352 | 5.0087 | -4.0763 | -6.9459 | -5.6409 | 1.5388 |
| O1 | z | -9.0622 | -12.3483 | 17.1336 | 10.9678 | 6.5662 | -5.1093 |
| O2 | x | -12.8758 | -12.5935 | -8.5472 | -2.3409 | -3.2091 | -3.9034 |
| O2 | y | -6.3438 | -18.9664 | -8.8866 | -3.9196 | -1.3162 | -6.8028 |
| O2 | z | -3.2448 | -5.8708 | -13.2027 | -6.0772 | -4.5220 | -1.0818 |
| O3 | x | 9.4050 | 4.8449 | 3.9155 | -0.3940 | -2.2736 | -8.7943 |
| O3 | y | -15.9856 | -38.1992 | -18.9414 | -4.1493 | -0.6008 | 7.6625 |
| O3 | z | -5.6327 | -8.2901 | -10.1647 | -8.6645 | 2.2927 | 0.6651 |
| O4 | x | 28.0206 | 16.8849 | 14.8792 | 2.9960 | 8.9862 | 13.6335 |
| O4 | y | 10.4188 | 2.8215 | -0.9300 | 2.3604 | 3.6905 | 7.8529 |
| O4 | z | 8.4023 | 4.2597 | 5.7896 | 1.5199 | 6.1407 | 4.1171 |
| O5 | x | 3.8491 | -0.7292 | 3.7048 | 5.9020 | 3.0081 | -0.1083 |
| O5 | y | -2.1916 | -8.8640 | 5.3507 | 6.4271 | 6.4219 | -2.7707 |
| O5 | z | 6.9489 | 15.7973 | -21.8060 | -11.1066 | -8.6442 | 4.7334 |
| O6 | x | -23.1973 | -17.6900 | -21.1742 | -0.0484 | -2.6746 | -4.9357 |
| O6 | y | -1.5658 | -1.4121 | 0.2137 | -0.4528 | 0.7331 | -2.8662 |
| O6 | z | -3.1188 | -4.1415 | -7.8360 | 0.4578 | -5.7189 | 0.3326 |
| O7 | x | -0.6177 | 0.6206 | 8.8773 | -0.2641 | -3.7000 | -0.2358 |
| O7 | y | 5.0213 | 2.9572 | 2.2867 | 5.5619 | -0.4082 | 0.7844 |
| O7 | z | -9.0141 | 9.9088 | -1.5813 | -10.5239 | 4.8387 | -5.5802 |
| O8 | x | 12.4693 | 10.5706 | 10.5457 | 0.9731 | 3.1754 | 5.0842 |
| O8 | y | 3.6508 | 15.8550 | 9.5630 | 1.3489 | 0.5589 | 5.7804 |
| O8 | z | 2.1442 | 5.3294 | 12.1428 | 3.9465 | 3.0502 | 1.2623 |
| O9 | x | -0.2986 | -1.5859 | -8.0890 | 0.3194 | 4.5142 | -1.1479 |
| O9 | y | -3.3212 | -0.3571 | -2.7875 | -3.5704 | 4.9482 | -1.6165 |
| O9 | z | 5.3507 | -8.0694 | -2.2800 | 8.7922 | -11.2190 | 4.9807 |
| O10 | x | 5.4867 | 13.8635 | 15.3455 | -2.1015 | -6.1885 | -7.7732 |
| O10 | y | -14.0616 | -44.4005 | -31.4381 | -4.8811 | -0.4046 | -4.5971 |
| O10 | z | -5.3389 | -9.5663 | -14.1924 | -6.9240 | 0.2663 | -2.6601 |
| O11 | x | -12.1928 | -8.5243 | -7.9203 | 0.5533 | 2.3214 | 5.3990 |
| O11 | y | 21.4916 | 28.4125 | 17.5856 | -2.5105 | -0.6787 | 4.4458 |
| O11 | z | 5.1610 | 3.9178 | 7.6027 | 2.2132 | -1.6288 | 1.0319 |
| O12 | x | -9.8136 | -15.5451 | -5.5808 | -4.8191 | 2.5156 | 9.8930 |
| O12 | y | 17.1951 | 56.3078 | 25.7095 | 3.3338 | -5.9712 | -15.9894 |
| O12 | z | 5.9430 | 10.2088 | 14.9853 | 9.0689 | -5.4614 | -5.3618 |
| O13 | x | 1.9617 | 5.8585 | 0.0614 | -2.9905 | -7.0983 | 1.4932 |
| O13 | y | -1.6065 | 0.9633 | -5.9501 | -3.1092 | -6.8526 | 3.9671 |
| O13 | z | -9.2897 | -6.5024 | 17.0101 | 5.1071 | 11.6201 | -10.9111 |
| O14 | x | -31.8080 | -13.0058 | -12.6378 | 1.5248 | 0.7736 | -3.5403 |
| O14 | y | -10.0731 | -17.9647 | -10.5544 | -2.9005 | 0.3495 | -5.4548 |
| O14 | z | -0.7464 | -7.0574 | -10.7916 | -5.9318 | -4.8189 | -0.1254 |
| O15 | x | 15.2483 | 2.4366 | 8.8016 | 2.2038 | -1.7882 | -7.5661 |
| O15 | y | -23.4262 | -32.7413 | -24.0004 | -14.7332 | -4.4361 | -1.3706 |
| O15 | z | -10.6896 | -11.9463 | -16.8306 | -10.1356 | -1.3674 | 0.2608 |
| O16 | x | 32.8211 | 20.8179 | 20.9308 | 1.8773 | 13.8607 | 4.3229 |
| O16 | y | -0.1968 | -4.2533 | -3.9712 | 6.2624 | 0.5228 | 11.3064 |
| O16 | z | 12.7793 | 5.7913 | 7.6353 | 3.0347 | 9.0291 | 1.0549 |
| O17 | x | 4.0483 | 0.4269 | -2.8872 | 6.0590 | 5.1443 | -4.1947 |
| O17 | y | -1.9304 | -8.0893 | 1.6483 | 5.0401 | 3.8724 | -4.7636 |
| O17 | z | 6.3044 | 11.5233 | -16.7228 | -10.7023 | -8.4389 | 9.5664 |
| O18 | x | -64.6680 | -14.4348 | -35.9951 | -1.2519 | 5.1454 | 3.9204 |
| O18 | y | 4.5659 | 0.2242 | -0.1018 | -0.9403 | -0.5293 | -1.8492 |
| O18 | z | 3.3656 | -5.4496 | -7.8230 | -2.1011 | -9.8367 | -2.6625 |
| O19 | x | 0.9829 | 1.7148 | 2.5287 | -0.5933 | -11.6295 | -1.0986 |
| O19 | y | 5.6607 | 1.0906 | -2.3343 | 4.9079 | -6.4415 | 0.5229 |
| O19 | z | -4.9430 | 9.2669 | 12.6756 | -7.0496 | 17.6492 | -3.7145 |
| O20 | x | 41.4686 | 8.1753 | 26.2290 | -3.0334 | 20.6522 | -1.4921 |
| O20 | y | 1.3029 | 12.7529 | 4.0531 | 1.4181 | -2.5510 | 3.0874 |
| O20 | z | 23.4146 | 3.1194 | 21.9130 | 0.4798 | 14.1273 | -2.4967 |
| O21 | x | -2.1811 | -0.3931 | -5.6440 | 0.1934 | 5.7381 | 0.0817 |
| O21 | y | -4.2415 | -1.1229 | -1.4083 | -2.9661 | 5.0354 | -0.5458 |
| O21 | z | 7.4886 | -9.1147 | -4.3853 | 8.7230 | -9.4645 | 3.0548 |
| O22 | x | 6.4409 | 14.6720 | 13.0116 | -0.2370 | -8.6584 | -8.6912 |
| O22 | y | -14.8401 | -43.7008 | -27.6326 | -10.2490 | 2.4804 | -3.8744 |
| O22 | z | -5.5536 | -8.0703 | -11.3757 | -9.5949 | 0.9153 | -2.1596 |
| O23 | x | -12.3940 | -8.0333 | -7.5904 | 0.5675 | 0.0513 | 6.7568 |
| O23 | y | 19.3782 | 22.4667 | 22.3135 | 2.6230 | 3.9840 | -3.7130 |
| O23 | z | 6.3473 | 6.5426 | 10.0731 | 6.1332 | 0.8378 | -0.1252 |
| O24 | x | -10.6157 | -12.9582 | -3.8816 | -3.9140 | 3.2554 | 8.3196 |
| O24 | y | 17.7111 | 54.5971 | 18.5612 | 2.2657 | -6.6334 | -11.6859 |
| O24 | z | 4.9477 | 8.5870 | 11.1667 | 7.4294 | -4.8364 | -4.3756 |
| O25 | x | -0.2073 | 4.7566 | 2.0910 | -4.5888 | -4.9658 | 2.5962 |
| O25 | y | -1.9183 | 2.8482 | -6.0414 | -5.3107 | -4.9855 | 2.7957 |
| O25 | z | -7.5285 | -8.2218 | 17.5235 | 8.6591 | 7.0051 | -8.8471 |
| O26 | x | -32.6376 | -15.2785 | -20.4178 | -0.4276 | -12.8466 | -0.9448 |
| O26 | y | -2.4702 | -15.4628 | -4.2249 | -3.0032 | 1.9100 | -7.4439 |
| O26 | z | -18.2158 | -8.8386 | -19.4991 | -3.0170 | -11.7026 | 2.4869 |
| O27 | x | 8.2941 | 6.5433 | 1.7874 | -3.6212 | 0.8165 | -7.8695 |
| O27 | y | -17.2007 | -41.0617 | -10.3823 | -1.1683 | -4.2462 | 4.5902 |
| O27 | z | -1.7928 | -7.8834 | -5.7221 | -5.8071 | 0.5011 | -1.2690 |
| O28 | x | 39.0878 | 14.3729 | 15.3341 | 3.7613 | 3.7602 | 9.7238 |
| O28 | y | 5.4956 | 1.5856 | -0.9605 | 2.9374 | 4.7477 | 7.5548 |
| O28 | z | 2.3633 | 4.3679 | 4.3280 | 3.4328 | 6.1622 | 4.8944 |
| O29 | x | 2.3720 | 2.2275 | 2.4197 | 3.0786 | 10.7151 | -2.5676 |
| O29 | y | -4.1692 | -3.7110 | 1.3692 | 1.3179 | 8.3170 | -4.5425 |
| O29 | z | 14.0268 | 1.7973 | -21.5764 | -1.6246 | -16.1580 | 11.1170 |
| O30 | x | -41.0198 | -32.9138 | -25.9939 | 12.1846 | -7.8107 | 10.5261 |
| O30 | y | 7.3179 | 7.0990 | 3.9272 | -6.6735 | 4.0640 | -10.0501 |
| O30 | z | -17.9558 | -14.4899 | -10.4615 | 6.9657 | -8.1494 | 9.0500 |
| O31 | x | 2.0247 | 5.5241 | 7.2270 | -3.8032 | -5.8659 | -3.6140 |
| O31 | y | 5.4104 | 2.9967 | 0.6824 | 5.0530 | -4.1543 | 0.4745 |
| O31 | z | -9.5666 | 9.3397 | -0.5034 | -7.6188 | 7.8097 | -4.1539 |
| O32 | x | 51.9636 | 10.6762 | 20.0807 | -3.6461 | -5.7658 | 4.4718 |
| O32 | y | 14.2972 | 14.5931 | 11.9832 | 2.8633 | -3.1245 | 4.1891 |
| O32 | z | -2.7436 | 5.6915 | 8.3520 | 7.3350 | 5.5586 | -0.0112 |
| O33 | x | -1.2222 | -1.4946 | -4.3178 | 0.1483 | 7.0856 | -0.5455 |
| O33 | y | -4.7846 | -1.6677 | -1.1603 | -1.9521 | 5.2812 | -0.4807 |
| O33 | z | 6.7103 | -6.1996 | -6.2214 | 5.6164 | -13.4028 | 2.7462 |
| O34 | x | 5.3292 | 8.3015 | 11.3996 | -1.7200 | -5.1706 | -10.5762 |
| O34 | y | -15.0935 | -54.5057 | -21.6584 | -4.6637 | 0.5228 | -4.6923 |
| O34 | z | -6.6934 | -13.7468 | -9.1931 | -7.7441 | 0.3328 | -2.5550 |
| O35 | x | -10.7909 | -7.9900 | -7.0606 | -0.5403 | 2.3655 | 5.4836 |
| O35 | y | 22.0117 | 28.5749 | 19.7884 | 2.8390 | 0.3401 | 3.3313 |
| O35 | z | 6.0172 | 4.1568 | 11.2083 | 5.6726 | -0.0965 | 1.4938 |
| O36 | x | -10.6611 | -11.8828 | -6.5060 | -5.1075 | 1.1167 | 8.8044 |
| O36 | y | 18.4350 | 51.5521 | 24.1318 | 6.7538 | -3.9092 | -12.0964 |
| O36 | z | 5.6330 | 10.5573 | 18.1039 | 10.2892 | -4.3635 | -4.1215 |
| K1 | x | 0.5907 | -0.0775 | 0.4722 | -0.4425 | -0.1060 | -0.4059 |
| K1 | y | -1.3374 | -1.4695 | -0.9187 | -0.2493 | -0.6518 | -0.2532 |
| K1 | z | 1.7659 | -0.4227 | 1.3225 | -0.8685 | 0.3256 | -0.9785 |
| K2 | x | 1.3687 | 0.3597 | 1.6615 | -0.9860 | -0.5249 | -0.3423 |
| K2 | y | -0.2020 | -1.7075 | -0.2835 | -1.0308 | 0.2068 | -0.8117 |
| K2 | z | -1.8292 | -1.0202 | -1.4271 | -0.0333 | -0.7273 | 0.2503 |
| V1 | x | -17.3003 | -18.2282 | -10.1758 | -8.3952 | -2.1935 | -1.8275 |
| V1 | y | 4.2078 | 28.0838 | 7.9827 | -0.4074 | 0.7158 | -13.9889 |
| V1 | z | 10.6277 | -3.9328 | 0.5078 | 13.2354 | -11.9519 | 0.8916 |
| V2 | x | 15.6847 | -2.5418 | -6.5707 | -0.9333 | 6.8043 | 6.9817 |
| V2 | y | 20.4799 | 54.1163 | 21.8425 | 1.2636 | -5.7454 | 10.1291 |
| V2 | z | 0.3761 | 0.2156 | 43.2574 | 18.8769 | 15.1540 | -6.9800 |
| V3 | x | 20.0776 | 24.0485 | 6.2394 | 13.1573 | 1.7902 | 0.9692 |
| V3 | y | -2.9342 | -41.1104 | -14.0138 | -2.4659 | 0.4202 | 18.7304 |
| V3 | z | -7.6910 | -2.4165 | 0.6251 | -10.2355 | 20.5819 | 0.6115 |
| V4 | x | -20.7103 | -5.0786 | 7.2367 | -3.4528 | -8.6925 | -14.1712 |
| V4 | y | -20.8931 | -36.3415 | -7.9768 | 5.8526 | 6.7446 | -8.9483 |
| V4 | z | -1.1625 | 2.4492 | -31.7087 | -16.4773 | -14.1401 | 5.2994 |
| V5 | x | -53.2103 | -18.1184 | -18.3006 | -6.3380 | -11.2014 | 6.3329 |
| V5 | y | -0.8645 | 25.2122 | 8.8650 | 7.4743 | -1.6088 | -5.8516 |
| V5 | z | 0.3539 | -3.3070 | -5.6296 | 15.9063 | -23.1226 | 6.8311 |
| V6 | x | 51.2563 | -1.3694 | 6.5373 | -3.0796 | 1.0374 | 5.2359 |
| V6 | y | 17.0031 | 51.1975 | 25.1191 | 6.1591 | -9.9847 | 10.3939 |
| V6 | z | 5.1763 | 6.5235 | 37.9708 | 15.4879 | 20.7949 | -13.3435 |
| V7 | x | 36.0775 | 24.0936 | 10.8240 | 7.1487 | -2.9194 | -0.8473 |
| V7 | y | 2.5934 | -38.2347 | -9.1501 | -4.3829 | -0.1286 | 15.4217 |
| V7 | z | -3.8771 | -2.7610 | 3.1802 | -7.7574 | 20.5562 | 0.4544 |
| V8 | x | -25.2052 | -15.3252 | 3.1056 | -1.1317 | -10.6960 | -10.7525 |
| V8 | y | -15.7352 | -27.2492 | -12.1624 | -1.5065 | 3.8420 | -3.8317 |
| V8 | z | -1.9957 | 1.1571 | -29.7069 | -17.9482 | -18.4718 | 8.5153 |
| V9 | x | -48.7741 | -22.2086 | -16.5241 | -3.0001 | 5.4289 | 1.5208 |
| V9 | y | -9.4756 | 31.5080 | 2.2578 | -1.2319 | 11.9461 | -10.7894 |
| V9 | z | -5.5699 | -1.4243 | -6.2510 | 5.7807 | -19.5533 | 0.6107 |
| V10 | x | 33.4492 | 9.1807 | -0.5573 | -6.7812 | 5.6990 | 1.7193 |
| V10 | y | 15.5375 | 53.1521 | 17.0408 | 3.4638 | -10.5556 | 10.7984 |
| V10 | z | 9.4627 | 8.4359 | 37.6163 | 12.9476 | 22.1409 | -8.5876 |
| V11 | x | 40.1252 | 24.3775 | 13.8173 | 8.6074 | 7.9453 | -2.6059 |
| V11 | y | 3.5207 | -39.5879 | -12.1607 | -4.6491 | 2.7671 | 16.1030 |
| V11 | z | 0.7075 | -1.4966 | 6.0139 | -10.7669 | 25.8624 | -2.6289 |
| V12 | x | -32.5230 | -4.9656 | 4.6394 | -1.6128 | -5.7482 | -12.5961 |
| V12 | y | -17.8884 | -34.0186 | -12.0494 | -1.8840 | 4.7484 | -8.7733 |
| V12 | z | -2.7371 | 0.7627 | -28.0416 | -15.2392 | -15.8669 | 8.9300 |
| Ag1 | x | 1.2329 | 3.8475 | -3.4221 | 4.8371 | 3.0151 | 1.2261 |
| Ag1 | y | -3.0713 | -1.6373 | -1.5886 | 4.6298 | 1.9609 | 2.6195 |
| Ag1 | z | 0.5633 | 2.6986 | -6.1968 | 0.6455 | -0.9198 | 4.2327 |
| Ag2 | x | 1.9551 | 3.9771 | -2.1719 | 6.4462 | 3.8156 | 2.1327 |
| Ag2 | y | -1.2072 | -0.7714 | 1.1069 | 4.7675 | 4.2043 | 4.3328 |
| Ag2 | z | 1.9963 | 3.9962 | -5.8069 | 1.1974 | -1.1046 | 3.9940 |
| Ag3 | x | 2.8919 | 2.5638 | -2.0065 | 4.7477 | 1.8672 | 0.7711 |
| Ag3 | y | -2.7075 | 0.1447 | 0.3699 | 2.9104 | 2.2944 | 1.5982 |
| Ag3 | z | 0.8342 | 4.0111 | -2.5395 | 1.2457 | -0.1797 | 3.2430 |
| Ag4 | x | 2.7119 | -8.2218 | -2.3897 | -2.2566 | -0.5657 | 2.4564 |
| Ag4 | y | -4.1015 | -1.9608 | -2.8248 | -5.0573 | -7.3860 | -5.0726 |
| Ag4 | z | 0.6761 | -5.5016 | 3.5981 | 0.1503 | -0.2931 | -2.5058 |
| Au1 | x | -6.7093 | 14.5945 | 0.2287 | 1.1052 | -5.4562 | -4.0202 |
| Au1 | y | 5.9163 | 5.6450 | 7.5696 | 10.7085 | 10.2162 | 8.0154 |
| Au1 | z | -2.3441 | 14.7860 | -4.9216 | -2.4787 | -0.7092 | -1.2200 |
| Au2 | x | 3.3552 | 0.3567 | 0.2577 | 2.4837 | -1.8632 | -4.0866 |
| Au2 | y | -12.2036 | -1.3990 | 1.5429 | -0.5008 | -1.1836 | -0.6079 |
| Au2 | z | -6.3751 | -0.7242 | 2.4020 | -0.6091 | 2.4886 | -0.3429 |
| Au3 | x | 3.6228 | 8.9561 | -0.4959 | -1.5534 | 0.6135 | -2.1329 |
| Au3 | y | -5.1333 | 0.5903 | 0.5713 | 0.2359 | -5.2047 | 2.8987 |
| Au3 | z | -0.3189 | 6.2650 | -1.6354 | -1.2576 | 1.3642 | -2.1765 |
| Au4 | x | 2.6566 | 2.6446 | -1.2681 | 1.9183 | 0.8795 | -3.2856 |
| Au4 | y | -7.6367 | 1.8802 | 1.1362 | -2.8348 | -1.3233 | 0.8683 |
| Au4 | z | -1.0026 | -0.6477 | 3.0180 | -2.2972 | 0.6589 | 0.1084 |
| Tl1 | x | -4.6246 | -3.2027 | 1.8995 | -2.0650 | -0.0980 | 3.3113 |
| Tl1 | y | 2.3977 | -0.8274 | 0.6289 | -0.0814 | -1.1134 | -3.2372 |
| Tl1 | z | 0.8016 | -0.3545 | -4.3605 | 2.4140 | 1.5584 | -0.8325 |
| Tl2 | x | -3.3952 | -4.3721 | -0.4572 | 0.4173 | -0.3671 | 3.2083 |
| Tl2 | y | 0.5268 | -1.4421 | -4.6314 | -0.3980 | -0.0766 | -2.4223 |
| Tl2 | z | -0.6568 | -1.6476 | 3.2388 | -3.1399 | 0.6813 | 0.0971 |

Summing over the atoms with a mode's eigenvector, over the roots of the masses, gives its Raman tensor, in Å²/√amu. A degenerate mode has one for each partner.

| cm⁻¹ | Symmetry | xx | yy | zz | yz | xz | xy |
| --- | --- | --- | --- | --- | --- | --- | --- |
| 28.8 | A | 0.072 | 0.091 | 0.097 | -0.009 | -0.008 | -0.023 |
| 33.4 | A | -0.077 | 0.009 | 0.172 | -0.101 | 0.012 | -0.061 |
| 35.7 | A | -0.398 | -0.028 | 0.023 | 0.055 | 0.081 | 0.308 |
| 37.2 | A | 0.201 | -0.115 | -0.124 | -0.125 | 0.218 | -0.085 |
| 39.8 | A | 0.172 | -0.351 | -0.184 | -0.166 | -0.175 | -0.102 |
| 42.1 | A | -0.261 | -0.025 | 0.276 | -0.276 | 0.103 | -0.021 |
| 46.3 | A | -0.172 | -0.292 | -0.246 | -0.068 | 0.138 | -0.127 |
| 47.3 | A | -0.249 | 0.655 | -0.111 | 0.251 | 0.056 | 0.023 |
| 52.8 | A | -0.013 | -0.445 | 0.219 | -0.297 | -0.199 | 0.024 |
| 54.4 | A | -0.192 | 0.709 | 0.397 | -0.193 | -0.108 | -0.243 |
| 55.6 | A | 0.179 | -0.317 | 0.227 | 0.029 | -0.327 | 0.364 |
| 57.6 | A | 0.013 | -0.050 | 0.215 | -0.041 | -0.155 | -0.089 |
| 59.2 | A | 0.233 | -0.056 | -0.241 | 0.212 | -0.058 | 0.172 |
| 59.9 | A | 0.191 | 0.261 | -0.440 | 0.435 | 0.019 | -0.350 |
| 63.5 | A | 0.349 | 0.720 | 0.232 | 0.274 | 0.155 | -0.185 |
| 64.1 | A | 0.012 | 0.213 | -0.311 | 0.197 | -0.325 | -0.124 |
| 66.3 | A | -0.228 | -0.210 | 0.485 | 0.010 | -0.160 | -0.184 |
| 67.6 | A | -0.091 | -0.032 | -0.231 | 0.473 | -0.490 | -0.244 |
| 71.3 | A | 0.077 | -0.385 | 0.538 | -0.176 | -0.155 | -0.212 |
| 73.8 | A | -0.458 | 0.106 | -0.185 | 0.139 | 0.130 | -0.157 |
| 75.3 | A | 0.206 | -0.282 | -0.082 | -0.231 | -0.001 | 0.139 |
| 79.2 | A | 0.172 | 0.115 | 0.026 | -0.089 | 0.109 | -0.059 |
| 79.8 | A | 0.273 | 0.423 | -0.113 | -0.001 | -0.309 | -0.101 |
| 80.8 | A | -0.279 | -0.562 | -0.500 | 0.114 | 0.037 | 0.056 |
| 85.5 | A | 0.165 | -0.088 | 0.027 | 0.125 | 0.060 | 0.089 |
| 87.3 | A | -0.301 | -0.553 | 0.243 | 0.062 | -0.204 | 0.159 |
| 91.8 | A | 0.321 | 0.176 | -0.863 | 0.192 | -0.031 | 0.768 |
| 95.1 | A | -0.515 | 0.327 | 0.627 | 0.158 | 0.327 | -0.585 |
| 100.3 | A | -0.774 | -1.080 | 0.447 | 0.106 | 0.351 | 0.156 |
| 102.8 | A | -0.057 | 0.330 | -0.469 | 0.460 | 0.587 | 0.524 |
| 106.3 | A | -0.213 | -0.750 | -0.591 | -0.393 | -0.372 | 0.012 |
| 108.3 | A | -0.139 | 0.245 | -0.389 | -0.020 | -0.121 | 0.039 |
| 112.7 | A | 0.173 | -0.319 | -1.043 | -0.386 | -0.719 | 0.323 |
| 113.2 | A | -1.392 | -0.128 | 0.828 | 0.559 | 0.678 | -0.016 |
| 115.7 | A | 1.077 | -0.105 | -0.052 | -0.051 | -0.653 | 0.089 |
| 117.5 | A | 0.811 | 0.209 | 0.388 | -0.168 | 0.152 | -0.510 |
| 120.5 | A | 0.514 | -0.056 | -0.230 | -0.434 | -0.424 | -0.345 |
| 123.2 | A | 0.840 | 1.278 | 0.635 | 0.659 | -0.337 | 0.464 |
| 125.2 | A | 0.502 | -0.696 | -0.365 | -0.262 | -0.172 | -0.509 |
| 128.5 | A | 0.047 | 1.128 | 0.932 | -0.215 | -0.134 | 0.262 |
| 129.4 | A | -0.804 | 0.240 | -0.694 | 0.009 | 0.210 | -0.176 |
| 137.5 | A | -0.026 | -0.842 | -0.926 | -0.282 | 0.389 | 0.258 |
| 141.5 | A | 0.697 | 0.824 | 0.581 | 0.170 | 0.488 | -0.078 |
| 144.2 | A | 0.907 | -0.816 | -0.885 | -0.030 | 0.538 | -0.197 |
| 148.9 | A | -0.655 | -0.340 | -0.206 | 0.024 | -0.470 | -0.046 |
| 153.7 | A | -0.960 | -0.843 | 0.820 | 0.503 | 1.267 | -1.085 |
| 155.0 | A | -0.059 | -0.175 | 0.012 | 0.533 | -0.050 | 0.261 |
| 155.9 | A | -0.886 | 0.136 | -0.821 | -0.535 | 0.059 | -0.267 |
| 156.9 | A | -1.582 | 1.219 | -0.526 | 0.049 | 0.099 | 0.821 |
| 161.4 | A | -0.861 | -0.277 | 0.468 | -0.073 | 0.770 | 0.078 |
| 163.3 | A | -0.668 | -0.151 | -0.745 | 0.068 | -0.210 | 0.430 |
| 166.7 | A | -1.056 | -0.970 | 0.264 | -0.100 | -0.033 | -0.566 |
| 169.9 | A | -1.416 | 0.162 | -1.311 | -0.510 | 0.050 | 0.183 |
| 172.6 | A | 0.244 | -0.822 | -0.244 | -0.158 | 0.126 | -0.415 |
| 176.6 | A | -0.299 | 1.065 | 1.138 | -0.476 | 0.305 | -0.719 |
| 178.9 | A | 1.173 | -2.241 | -1.227 | -0.132 | -0.898 | 0.108 |
| 182.3 | A | 0.220 | 0.931 | 0.693 | 0.569 | -0.372 | 0.114 |
| 187.7 | A | -2.444 | -1.706 | 1.299 | 0.207 | 2.125 | -0.704 |
| 189.6 | A | -0.394 | -0.168 | 0.235 | -0.325 | 0.619 | -0.063 |
| 192.1 | A | -0.175 | 0.706 | -2.118 | -0.288 | -1.506 | 1.363 |
| 194.4 | A | 0.401 | 0.372 | -1.262 | -0.435 | -0.451 | 0.432 |
| 200.1 | A | -0.697 | -0.010 | 0.577 | 0.038 | 0.266 | -0.365 |
| 203.3 | A | -0.354 | -1.727 | -2.757 | 0.473 | 1.721 | 0.652 |
| 209.1 | A | -1.268 | 2.425 | -0.673 | -0.220 | 0.421 | 0.841 |
| 211.6 | A | 0.344 | 0.825 | -1.906 | -0.765 | -0.063 | 0.787 |
| 212.4 | A | 0.802 | -0.592 | 2.161 | 0.885 | -1.034 | -0.661 |
| 216.4 | A | 0.086 | 0.419 | -0.418 | -1.202 | -0.130 | 0.225 |
| 217.6 | A | 0.027 | 0.464 | 0.029 | 0.718 | 0.372 | 0.001 |
| 222.3 | A | 0.553 | 0.383 | 2.394 | 0.220 | -0.138 | -1.039 |
| 225.4 | A | 0.991 | 0.006 | 0.486 | -0.542 | -1.147 | 0.246 |
| 227.3 | A | -0.040 | -0.640 | 0.675 | 1.326 | 0.335 | 0.184 |
| 230.5 | A | -2.630 | 0.185 | -1.071 | 0.790 | 1.374 | 0.184 |
| 233.3 | A | -3.513 | -0.135 | 0.443 | -0.296 | 0.431 | -0.357 |
| 235.8 | A | -2.103 | -1.076 | 0.591 | 2.238 | 2.231 | -0.501 |
| 237.1 | A | 0.661 | -0.424 | -0.698 | -0.773 | -0.912 | 0.926 |
| 243.4 | A | -0.370 | -2.038 | 0.697 | 0.687 | -0.350 | -0.127 |
| 244.2 | A | -0.103 | -1.790 | 0.863 | 0.805 | -1.046 | 0.681 |
| 245.8 | A | -0.881 | 0.699 | -0.360 | -3.091 | 0.032 | 0.851 |
| 246.9 | A | 1.691 | 0.124 | -0.698 | -0.726 | -1.617 | 0.912 |
| 249.3 | A | 0.904 | -0.507 | 2.076 | 1.276 | -0.110 | -0.562 |
| 252.6 | A | -1.220 | -0.972 | 1.631 | 0.743 | 0.586 | -0.403 |
| 259.8 | A | -0.513 | -1.730 | 1.585 | 1.270 | -1.353 | -0.275 |
| 264.2 | A | -0.864 | -2.636 | 0.149 | 2.384 | -1.191 | 0.100 |
| 266.2 | A | -0.398 | 1.692 | -2.645 | -1.856 | -0.205 | 0.678 |
| 271.3 | A | -6.444 | -2.109 | 2.489 | 1.704 | 4.458 | -2.332 |
| 273.9 | A | -1.372 | -3.223 | 2.607 | 2.762 | 0.541 | -1.047 |
| 285.5 | A | -0.592 | 1.748 | -4.759 | -2.936 | -1.823 | 0.215 |
| 290.4 | A | -0.949 | 2.889 | -2.150 | -1.077 | -0.480 | 2.612 |
| 296.1 | A | 1.412 | -2.439 | -2.188 | -0.884 | -1.764 | -0.255 |
| 301.3 | A | -1.196 | -1.541 | -0.279 | -1.008 | 0.868 | -1.418 |
| 305.2 | A | 2.450 | -1.123 | 0.077 | -0.167 | -2.188 | -0.411 |
| 308.6 | A | -0.585 | -0.950 | 0.196 | -1.243 | 1.415 | -1.548 |
| 316.2 | A | 0.003 | 0.294 | -0.010 | 0.223 | -0.468 | 0.766 |
| 317.2 | A | 0.372 | -0.118 | -3.005 | 0.480 | -3.716 | 1.152 |
| 323.0 | A | 0.433 | 0.319 | -1.442 | -0.186 | -1.423 | 0.905 |
| 325.1 | A | 0.814 | 2.272 | 0.537 | 0.870 | -0.084 | 0.654 |
| 334.6 | A | -0.537 | 0.465 | -0.687 | 0.844 | -0.212 | 0.442 |
| 341.3 | A | 0.652 | -0.210 | -2.459 | 0.199 | -1.498 | 0.770 |
| 347.1 | A | -1.738 | -0.986 | 0.004 | 0.150 | 0.583 | -0.662 |
| 352.2 | A | 0.292 | -1.884 | -2.045 | -0.207 | -0.552 | -1.087 |
| 364.1 | A | 1.278 | 0.791 | -1.031 | -0.294 | -0.728 | 0.213 |
| 366.0 | A | -0.785 | -0.730 | -1.155 | 0.271 | 0.089 | 1.230 |
| 368.8 | A | 1.124 | 0.386 | 0.644 | -0.296 | 0.096 | -1.014 |
| 371.0 | A | -0.656 | -2.054 | -1.460 | -0.461 | 0.610 | -0.268 |
| 373.9 | A | -1.386 | -0.752 | -0.620 | 0.604 | 0.035 | 0.824 |
| 376.8 | A | 0.828 | -2.236 | -1.900 | 0.126 | 0.476 | -0.745 |
| 379.5 | A | 0.848 | 0.303 | 1.028 | -0.564 | -0.116 | -2.919 |
| 384.5 | A | 1.116 | -0.004 | -0.658 | -0.161 | -1.293 | -0.244 |
| 386.3 | A | -2.416 | -1.062 | -0.974 | 1.151 | 0.567 | 2.090 |
| 393.5 | A | -0.227 | 1.367 | 1.059 | 0.248 | -0.280 | 1.894 |
| 396.0 | A | 0.095 | -0.422 | -1.401 | 0.121 | 0.103 | -1.205 |
| 397.2 | A | 0.829 | 0.458 | -0.428 | -0.150 | 0.570 | 0.130 |
| 399.8 | A | 1.644 | -1.326 | -1.001 | 0.479 | 1.772 | -0.460 |
| 404.1 | A | -0.389 | -1.702 | -2.496 | -0.018 | 0.696 | 0.535 |
| 405.1 | A | 1.700 | 0.514 | 1.075 | 0.094 | 0.202 | 0.063 |
| 410.4 | A | 0.833 | -0.663 | -0.802 | -0.814 | -0.286 | -0.549 |
| 412.4 | A | 0.373 | -2.708 | -3.576 | 0.634 | 0.981 | 1.264 |
| 417.7 | A | 1.962 | -0.867 | -0.030 | 0.854 | 1.523 | 0.788 |
| 419.0 | A | 0.798 | -0.830 | -0.371 | 0.248 | -1.161 | 0.299 |
| 420.2 | A | 0.451 | 2.305 | 3.692 | -0.534 | -1.158 | -0.367 |
| 423.5 | A | 1.126 | 0.500 | 1.079 | -0.169 | -0.887 | -0.208 |
| 429.0 | A | -0.803 | -0.995 | -1.729 | 1.025 | -0.209 | 0.601 |
| 432.7 | A | 0.717 | -1.242 | -1.027 | -0.254 | 0.227 | -0.739 |
| 436.1 | A | 0.559 | 5.818 | 5.283 | 0.264 | -2.410 | -0.088 |
| 439.9 | A | -0.968 | -0.077 | 0.336 | -0.479 | -1.154 | -0.251 |
| 442.2 | A | 0.443 | 1.133 | -0.547 | -0.815 | -0.014 | -0.516 |
| 444.1 | A | 1.696 | 1.265 | 2.711 | 0.337 | -0.157 | -0.994 |
| 447.5 | A | -2.301 | -2.914 | -3.681 | 0.787 | 1.308 | 1.864 |
| 452.5 | A | 1.231 | -0.646 | 0.084 | -0.075 | 0.965 | -0.387 |
| 453.4 | A | -2.979 | 1.146 | -0.755 | 0.423 | -0.618 | 0.331 |
| 464.3 | A | 1.462 | 0.221 | -0.110 | -0.240 | -0.663 | -1.672 |
| 466.4 | A | -1.810 | -1.407 | -0.562 | 0.426 | 0.368 | 0.268 |
| 470.6 | A | -1.765 | 0.757 | 1.002 | -0.598 | -0.763 | -0.395 |
| 473.9 | A | 0.351 | -2.762 | -1.164 | -0.420 | 0.301 | -0.935 |
| 474.8 | A | -0.114 | -1.289 | 0.096 | 0.934 | 0.909 | 1.548 |
| 480.0 | A | 0.958 | -2.773 | -0.646 | 0.648 | 0.709 | 1.086 |
| 481.5 | A | -0.202 | -0.965 | -1.133 | -1.107 | 0.383 | 1.862 |
| 484.9 | A | -0.501 | -0.579 | 0.890 | -0.621 | -1.011 | -0.695 |
| 494.0 | A | 4.834 | 4.641 | -0.151 | -0.522 | 0.416 | -0.990 |
| 499.4 | A | 1.309 | 0.234 | 2.135 | 2.973 | 1.772 | -0.039 |
| 512.8 | A | 1.754 | -1.126 | -0.168 | -2.086 | -0.229 | -2.270 |
| 520.3 | A | -0.079 | 2.821 | -3.783 | -4.259 | -0.609 | 1.138 |
| 524.1 | A | -0.396 | -7.829 | 7.859 | 6.842 | 1.412 | -3.404 |
| 652.0 | A | 2.390 | 1.243 | -0.731 | 0.526 | -2.453 | 1.115 |
| 666.0 | A | 2.055 | 1.325 | 0.297 | 0.328 | -0.583 | 1.032 |
| 671.1 | A | -0.741 | -2.377 | -4.567 | 0.325 | -3.985 | 1.151 |
| 685.0 | A | 4.189 | 0.723 | -0.196 | -1.174 | 0.309 | -0.357 |
| 702.4 | A | 0.967 | 3.065 | 1.158 | -0.708 | -0.908 | 0.670 |
| 708.8 | A | -2.582 | 3.016 | -1.600 | 0.959 | -5.488 | 1.750 |
| 713.2 | A | 7.201 | -1.811 | -7.371 | 0.612 | -9.144 | 4.436 |
| 726.4 | A | 2.517 | -5.623 | -3.741 | -0.888 | -1.017 | 0.074 |
| 730.9 | A | 0.906 | 7.302 | 5.265 | 2.440 | -2.921 | 1.873 |
| 745.6 | A | -4.080 | -7.639 | -3.859 | -2.531 | 0.881 | -2.207 |
| 752.1 | A | 0.740 | -2.080 | -1.315 | -0.582 | -0.418 | -1.161 |
| 760.9 | A | 9.962 | 4.377 | 8.962 | 0.376 | 6.232 | 0.596 |
| 777.8 | A | 4.167 | 4.330 | 2.548 | -0.718 | 0.728 | -1.087 |
| 783.4 | A | 7.544 | 7.799 | 6.137 | 0.768 | 4.285 | 3.060 |
| 788.1 | A | 2.149 | -0.587 | 1.238 | -0.635 | 0.182 | 0.072 |
| 795.5 | A | -6.184 | -3.774 | -2.528 | -2.999 | 0.759 | -4.581 |
| 812.2 | A | 0.616 | -1.048 | -0.487 | -2.985 | 0.324 | -5.383 |
| 827.4 | A | -13.743 | -7.600 | -7.448 | 1.236 | -6.285 | -1.441 |
| 846.7 | A | 6.951 | -5.084 | 2.309 | 1.905 | 0.191 | 3.023 |
| 859.6 | A | 7.293 | 7.284 | 5.981 | -1.345 | -1.617 | -1.246 |
| 862.2 | A | -8.980 | 2.656 | -2.997 | 1.544 | -2.443 | -0.693 |
| 876.0 | A | -1.482 | -4.214 | -2.638 | 0.070 | 0.598 | 0.346 |
| 882.3 | A | -6.098 | -12.490 | -7.894 | -2.691 | 0.893 | 4.656 |
| 883.7 | A | 4.064 | -5.891 | -0.278 | -0.432 | 3.744 | 4.155 |
| 894.5 | A | 5.044 | 2.044 | 0.888 | -1.228 | 0.024 | 1.375 |
| 904.0 | A | 4.141 | 13.532 | 3.039 | 1.822 | -0.149 | -2.041 |
| 909.0 | A | 4.760 | -2.909 | 3.168 | 0.849 | 0.673 | 0.291 |
| 921.7 | A | -8.003 | 3.454 | -2.408 | -0.368 | 0.037 | -0.854 |
| 922.6 | A | -16.732 | -11.677 | -9.071 | 0.256 | 0.421 | 1.886 |
| 931.6 | A | 3.826 | 9.239 | 3.576 | -0.177 | -0.795 | -0.644 |
| 934.0 | A | -7.568 | -13.286 | -7.243 | -4.436 | 0.316 | 2.473 |
| 950.2 | A | 7.284 | 4.109 | 5.173 | 0.406 | 0.671 | 1.991 |
| 962.3 | A | 11.667 | 13.513 | 11.660 | 2.308 | 2.117 | -0.757 |
| 973.1 | A | 17.330 | 25.387 | 17.047 | 4.212 | 0.308 | -2.140 |

#### The lines of a powder

A powder sees only a tensor's mean a and its anisotropy γ, summed in squares over any partners. The activity, here for each primitive cell, is 45a² + 7γ², and the depolarisation ratio is 3γ²/(45a² + 4γ²), which is 0.75 unless the mode keeps the whole symmetry. For the strongest line, at 973 cm⁻¹ (A), a² = 396.8580 and γ² = 134.5241 Å⁴/amu, so 45a² + 7γ² = 18800.28. A line's area is the activity times (ν₀ − ν)⁴ (n + 1)/ν, where ν₀ is the laser's 18,797 cm⁻¹ and n is the mode's occupation, here 0.009 at 300 K. These modes include polar ones. Light that is sent straight back makes a wave along its own path, whose field mixes those modes and moves some of their scattering to other frequencies. So the waves were found for 300 directions, and each one's scattering was shared among the modes that it is made of, with a weight of 1/(1 + (Δ/15 cm⁻¹)⁴) for its distance Δ from each. That usually lowers a polar line's activity, and mixing can raise it. The depolarisation ratios are those of the plain tensors. For this line the activity that is seen becomes 18740.56. As the share of the light that is sent straight back, this line's is 1419 × 10⁻⁹ per cm and steradian.

| cm⁻¹ | Symmetry | a² | γ² | Activity (Å⁴/amu) | Activity seen | Depolarisation | Area (strongest = 100) | Kinetic energy and motion |
| --- | --- | --- | --- | --- | --- | --- | --- | --- |
| 28.8 | A | 0.0075 | 0.0025 | 0.356 | 0.412 | 0.02 | 0.7 | Tl 84% |
| 33.4 | A | 0.0012 | 0.0903 | 0.686 | 0.660 | 0.65 | 0.8 | Tl 47%, Au 27%, Ag 20% |
| 35.7 | A | 0.0180 | 0.472 | 4.12 | 3.93 | 0.52 | 4.4 | Tl 55%, Au 34% |
| 37.2 | A | 0.0002 | 0.314 | 2.20 | 2.35 | 0.75 | 2.4 | Au 47%, Ag 27%, Tl 19% |
| 39.8 | A | 0.0146 | 0.420 | 3.59 | 3.49 | 0.54 | 3.2 | Tl 57%, Ag 15% |
| 42.1 | A | 0 | 0.479 | 3.35 | 3.34 | 0.75 | 2.7 | Tl 69%, Au 18% |
| 46.3 | A | 0.0559 | 0.130 | 3.43 | 3.43 | 0.13 | 2.3 | Au 42%, Tl 27%, Ag 24% |
| 47.3 | A | 0.0097 | 0.912 | 6.82 | 6.82 | 0.67 | 4.5 | Tl 55%, Au 25% |
| 52.8 | A | 0.0064 | 0.724 | 5.36 | 5.62 | 0.68 | 3.0 | Tl 33%, Ag 31%, Au 21% |
| 54.4 | A | 0.0930 | 0.952 | 10.8 | 11.8 | 0.36 | 5.9 | Tl 39%, Au 35%, Ag 16% |
| 55.6 | A | 0.0009 | 0.992 | 6.98 | 5.91 | 0.74 | 2.9 | Au 50%, Ag 24% |
| 57.6 | A | 0.0035 | 0.159 | 1.27 | 1.74 | 0.60 | 0.8 | Au 57%, Ag 19% |
| 59.2 | A | 0.0005 | 0.404 | 2.85 | 2.67 | 0.74 | 1.1 | Ag 49%, Au 36% |
| 59.9 | A | 0 | 1.38 | 9.67 | 9.62 | 0.75 | 4.0 | Ag 52%, Au 20% |
| 63.5 | A | 0.188 | 0.594 | 12.6 | 11.6 | 0.16 | 4.4 | Ag 38%, Au 37% |
| 64.1 | A | 0.0008 | 0.689 | 4.86 | 5.72 | 0.74 | 2.1 | Ag 43%, Au 37% |
| 66.3 | A | 0.0002 | 0.676 | 4.74 | 5.09 | 0.75 | 1.8 | Ag 46%, Au 33% |
| 67.6 | A | 0.0139 | 1.60 | 11.8 | 11.9 | 0.68 | 4.0 | Au 37%, Ag 37% |
| 71.3 | A | 0.0059 | 0.937 | 6.82 | 7.25 | 0.70 | 2.2 | Ag 46%, Au 27% |
| 73.8 | A | 0.0321 | 0.421 | 4.39 | 5.69 | 0.40 | 1.6 | Au 42%, Ag 30%, O 17% |
| 75.3 | A | 0.0027 | 0.398 | 2.91 | 2.82 | 0.70 | 0.8 | Ag 39%, Au 37% |
| 79.2 | A | 0.0109 | 0.0856 | 1.09 | 1.84 | 0.31 | 0.5 | Ag 40%, Au 39% |
| 79.8 | A | 0.0378 | 0.545 | 5.52 | 5.00 | 0.42 | 1.2 | Au 36%, Ag 33%, O 17% |
| 80.8 | A | 0.200 | 0.119 | 9.82 | 8.71 | 0.04 | 2.1 | Ag 40%, Au 30% |
| 85.5 | A | 0.0012 | 0.129 | 0.960 | 0.913 | 0.68 | 0.2 | Ag 71% |
| 87.3 | A | 0.0414 | 0.709 | 6.82 | 6.70 | 0.45 | 1.4 | Ag 46%, Au 32% |
| 91.8 | A | 0.0148 | 3.13 | 22.6 | 24.8 | 0.71 | 4.7 | Ag 31%, Au 31%, O 21% |
| 95.1 | A | 0.0214 | 2.47 | 18.3 | 16.7 | 0.68 | 3.0 | O 43%, Ag 22%, V 19% |
| 100.3 | A | 0.220 | 2.44 | 27.0 | 26.7 | 0.37 | 4.3 | O 27%, V 22%, K 17% |
| 102.8 | A | 0.0042 | 2.97 | 21.0 | 20.3 | 0.74 | 3.2 | Ag 33%, O 25%, Au 19% |
| 106.3 | A | 0.268 | 1.11 | 19.8 | 22.3 | 0.20 | 3.3 | Ag 31%, Au 26%, K 18% |
| 108.3 | A | 0.0089 | 0.355 | 2.89 | 3.17 | 0.59 | 0.4 | K 47%, O 26%, V 17% |
| 112.7 | A | 0.157 | 3.43 | 31.1 | 36.0 | 0.50 | 4.8 | O 32%, V 25%, K 23% |
| 113.2 | A | 0.0533 | 6.03 | 44.6 | 38.8 | 0.68 | 5.1 | O 40%, K 27%, V 19% |
| 115.7 | A | 0.0940 | 2.65 | 22.8 | 20.4 | 0.54 | 2.6 | O 41%, V 28% |
| 117.5 | A | 0.220 | 1.22 | 18.5 | 20.6 | 0.25 | 2.5 | O 43%, K 24%, V 19% |
| 120.5 | A | 0.0058 | 1.92 | 13.7 | 14.8 | 0.73 | 1.7 | K 49%, O 25%, V 15% |
| 123.2 | A | 0.842 | 2.61 | 56.2 | 47.7 | 0.16 | 5.4 | O 39%, V 24%, Ag 19% |
| 125.2 | A | 0.0347 | 2.22 | 17.1 | 16.0 | 0.64 | 1.8 | K 43%, O 27%, V 22% |
| 128.5 | A | 0.493 | 1.39 | 32.0 | 30.5 | 0.15 | 3.2 | O 42%, V 28% |
| 129.4 | A | 0.176 | 1.21 | 16.4 | 19.0 | 0.29 | 2.0 | O 39%, K 29%, V 18% |
| 137.5 | A | 0.357 | 1.64 | 27.5 | 24.7 | 0.22 | 2.3 | O 44%, V 27%, K 19% |
| 141.5 | A | 0.491 | 0.862 | 28.1 | 30.2 | 0.10 | 2.7 | O 53%, V 29% |
| 144.2 | A | 0.0701 | 4.08 | 31.7 | 34.0 | 0.63 | 2.9 | O 40%, V 35%, K 18% |
| 148.9 | A | 0.160 | 0.830 | 13.0 | 12.2 | 0.24 | 1.0 | O 60%, V 30% |
| 153.7 | A | 0.108 | 12.1 | 89.4 | 82.6 | 0.68 | 6.3 | O 58%, V 30% |
| 155.0 | A | 0.0055 | 1.09 | 7.88 | 12.0 | 0.71 | 0.9 | O 56%, V 32% |
| 155.9 | A | 0.275 | 2.07 | 26.8 | 32.4 | 0.30 | 2.4 | O 55%, V 34% |
| 156.9 | A | 0.0878 | 8.06 | 60.4 | 58.2 | 0.67 | 4.3 | O 50%, V 36% |
| 161.4 | A | 0.0498 | 3.14 | 24.2 | 24.2 | 0.64 | 1.7 | O 46%, V 36% |
| 163.3 | A | 0.272 | 1.01 | 19.3 | 21.4 | 0.19 | 1.5 | O 55%, V 25% |
| 166.7 | A | 0.345 | 2.63 | 33.9 | 32.5 | 0.30 | 2.2 | O 52%, V 38% |
| 169.9 | A | 0.731 | 3.22 | 55.5 | 46.7 | 0.21 | 3.0 | O 60%, V 27% |
| 172.6 | A | 0.0751 | 1.49 | 13.8 | 21.9 | 0.48 | 1.4 | O 40%, V 29%, K 27% |
| 176.6 | A | 0.403 | 4.47 | 49.5 | 62.9 | 0.37 | 3.8 | O 63%, V 21% |
| 178.9 | A | 0.585 | 11.7 | 108 | 91.6 | 0.48 | 5.4 | O 53%, V 26%, K 18% |
| 182.3 | A | 0.378 | 1.82 | 29.7 | 28.8 | 0.22 | 1.7 | O 51%, V 39% |
| 187.7 | A | 0.903 | 27.0 | 229 | 231 | 0.54 | 12.7 | O 48%, V 43% |
| 189.6 | A | 0.0119 | 1.78 | 13.0 | 12.4 | 0.70 | 0.7 | O 58%, V 34% |
| 192.1 | A | 0.280 | 18.9 | 145 | 156 | 0.64 | 8.2 | V 55%, O 39% |
| 194.4 | A | 0.0266 | 4.46 | 32.4 | 24.9 | 0.70 | 1.3 | O 62%, V 31% |
| 200.1 | A | 0.0019 | 1.84 | 12.9 | 12.7 | 0.74 | 0.6 | O 65%, V 21% |
| 203.3 | A | 2.60 | 15.2 | 223 | 221 | 0.26 | 10.6 | O 66%, V 26% |
| 209.1 | A | 0.0260 | 14.6 | 103 | 95.4 | 0.74 | 4.4 | O 70%, V 25% |
| 211.6 | A | 0.0604 | 10.0 | 72.7 | 74.2 | 0.70 | 3.3 | O 68%, V 27% |
| 212.4 | A | 0.624 | 12.6 | 116 | 118 | 0.48 | 5.3 | O 76%, V 17% |
| 216.4 | A | 0.0008 | 5.07 | 35.5 | 35.4 | 0.75 | 1.5 | O 70%, V 25% |
| 217.6 | A | 0.0301 | 2.15 | 16.4 | 16.7 | 0.65 | 0.7 | O 69%, V 26% |
| 222.3 | A | 1.23 | 7.17 | 106 | 106 | 0.26 | 4.4 | O 79%, V 17% |
| 225.4 | A | 0.244 | 5.74 | 51.2 | 50.4 | 0.51 | 2.1 | O 71%, V 25% |
| 227.3 | A | 0 | 7.02 | 49.1 | 48.4 | 0.75 | 1.9 | O 61%, V 37% |
| 230.5 | A | 1.37 | 13.6 | 157 | 160 | 0.35 | 6.3 | O 66%, V 31% |
| 233.3 | A | 1.14 | 14.9 | 156 | 154 | 0.40 | 5.9 | O 85% |
| 235.8 | A | 0.744 | 36.3 | 287 | 281 | 0.61 | 10.7 | O 67%, V 31% |
| 237.1 | A | 0.0236 | 8.41 | 60.0 | 62.4 | 0.73 | 2.3 | O 70%, V 26% |
| 243.4 | A | 0.325 | 7.53 | 67.3 | 72.0 | 0.50 | 2.6 | O 76%, V 21% |
| 244.2 | A | 0.118 | 12.0 | 89.5 | 95.1 | 0.68 | 3.4 | O 77%, V 20% |
| 245.8 | A | 0.0327 | 32.8 | 231 | 227 | 0.74 | 8.1 | O 77%, V 21% |
| 246.9 | A | 0.139 | 16.3 | 121 | 113 | 0.68 | 4.0 | O 80%, V 15% |
| 249.3 | A | 0.679 | 10.9 | 107 | 104 | 0.44 | 3.6 | O 76%, V 19% |
| 252.6 | A | 0.0350 | 10.7 | 76.2 | 86.1 | 0.72 | 2.9 | O 82%, V 16% |
| 259.8 | A | 0.0482 | 19.0 | 135 | 139 | 0.73 | 4.5 | O 76%, V 20% |
| 264.2 | A | 1.25 | 27.3 | 247 | 256 | 0.50 | 8.1 | O 76%, V 19% |
| 266.2 | A | 0.203 | 26.0 | 191 | 216 | 0.69 | 6.8 | O 82%, V 15% |
| 271.3 | A | 4.09 | 145 | 1195 | 1193 | 0.57 | 36.3 | O 76%, V 23% |
| 273.9 | A | 0.439 | 53.7 | 395 | 363 | 0.69 | 10.9 | O 77%, V 21% |
| 285.5 | A | 1.44 | 68.6 | 545 | 574 | 0.61 | 16.1 | O 86% |
| 290.4 | A | 0.0049 | 45.4 | 318 | 288 | 0.75 | 7.9 | O 82%, V 16% |
| 296.1 | A | 1.15 | 25.8 | 232 | 218 | 0.50 | 5.8 | O 80%, V 19% |
| 301.3 | A | 1.01 | 12.6 | 134 | 192 | 0.39 | 5.0 | O 83%, V 16% |
| 305.2 | A | 0.219 | 24.9 | 184 | 224 | 0.68 | 5.7 | O 84% |
| 308.6 | A | 0.199 | 18.9 | 141 | 125 | 0.67 | 3.1 | O 84% |
| 316.2 | A | 0.0091 | 2.66 | 19.0 | 66.4 | 0.72 | 1.6 | O 66%, V 33% |
| 317.2 | A | 0.841 | 56.1 | 430 | 182 | 0.64 | 4.4 | O 77%, V 21% |
| 323.0 | A | 0.0530 | 11.9 | 86.0 | 90.4 | 0.71 | 2.1 | O 64%, V 34% |
| 325.1 | A | 1.46 | 6.18 | 109 | 142 | 0.21 | 3.3 | O 83%, V 15% |
| 334.6 | A | 0.0641 | 4.03 | 31.1 | 34.5 | 0.64 | 0.8 | O 71%, V 26% |
| 341.3 | A | 0.452 | 16.4 | 135 | 132 | 0.57 | 2.8 | O 86% |
| 347.1 | A | 0.822 | 4.69 | 69.8 | 58.8 | 0.25 | 1.2 | O 91% |
| 352.2 | A | 1.47 | 9.70 | 134 | 130 | 0.28 | 2.7 | O 89% |
| 364.1 | A | 0.120 | 6.43 | 50.4 | 49.3 | 0.62 | 1.0 | O 81%, V 18% |
| 366.0 | A | 0.793 | 4.94 | 70.2 | 75.1 | 0.27 | 1.5 | O 91% |
| 368.8 | A | 0.515 | 3.79 | 49.8 | 49.0 | 0.30 | 0.9 | O 86% |
| 371.0 | A | 1.93 | 3.44 | 111 | 129 | 0.10 | 2.5 | O 80%, V 18% |
| 373.9 | A | 0.845 | 3.64 | 63.5 | 60.2 | 0.21 | 1.1 | O 82%, V 17% |
| 376.8 | A | 1.22 | 10.9 | 131 | 125 | 0.33 | 2.3 | O 86% |
| 379.5 | A | 0.527 | 27.0 | 213 | 217 | 0.61 | 4.0 | O 92% |
| 384.5 | A | 0.0229 | 7.68 | 54.8 | 55.4 | 0.73 | 1.0 | O 81%, V 18% |
| 386.3 | A | 2.20 | 20.0 | 239 | 214 | 0.34 | 3.8 | O 78%, V 21% |
| 393.5 | A | 0.537 | 13.3 | 117 | 99.2 | 0.52 | 1.7 | O 76%, V 24% |
| 396.0 | A | 0.332 | 6.16 | 58.1 | 57.9 | 0.47 | 1.0 | O 84%, V 15% |
| 397.2 | A | 0.0820 | 2.34 | 20.1 | 21.6 | 0.54 | 0.4 | O 67%, V 33% |
| 399.8 | A | 0.0519 | 18.7 | 133 | 137 | 0.73 | 2.4 | O 75%, V 24% |
| 404.1 | A | 2.34 | 5.71 | 145 | 78.5 | 0.13 | 1.3 | O 78%, V 20% |
| 405.1 | A | 1.20 | 1.22 | 62.6 | 65.0 | 0.06 | 1.1 | O 62%, V 38% |
| 410.4 | A | 0.0444 | 5.60 | 41.2 | 77.4 | 0.69 | 1.3 | O 70%, V 29% |
| 412.4 | A | 3.88 | 21.8 | 327 | 231 | 0.25 | 3.8 | O 82%, V 17% |
| 417.7 | A | 0.126 | 17.3 | 127 | 130 | 0.69 | 2.1 | O 81%, V 18% |
| 419.0 | A | 0.0180 | 6.61 | 47.1 | 91.7 | 0.73 | 1.5 | O 61%, V 39% |
| 420.2 | A | 4.62 | 13.2 | 300 | 226 | 0.15 | 3.6 | O 55%, V 43% |
| 423.5 | A | 0.814 | 2.94 | 57.2 | 80.2 | 0.18 | 1.3 | V 52%, O 48% |
| 429.0 | A | 1.38 | 5.08 | 97.8 | 106 | 0.18 | 1.6 | O 58%, V 41% |
| 432.7 | A | 0.268 | 5.45 | 50.2 | 55.5 | 0.48 | 0.9 | O 77%, V 22% |
| 436.1 | A | 15.1 | 42.8 | 979 | 976 | 0.15 | 14.8 | O 78%, V 18% |
| 439.9 | A | 0.0558 | 6.21 | 46.0 | 118 | 0.68 | 1.8 | O 69%, V 31% |
| 442.2 | A | 0.117 | 4.93 | 39.8 | 52.6 | 0.59 | 0.8 | O 60%, V 39% |
| 444.1 | A | 3.57 | 5.03 | 196 | 215 | 0.08 | 3.2 | O 74%, V 25% |
| 447.5 | A | 8.79 | 18.8 | 528 | 478 | 0.12 | 7.0 | O 70%, V 28% |
| 452.5 | A | 0.0496 | 5.95 | 43.9 | 76.4 | 0.69 | 1.1 | O 75%, V 24% |
| 453.4 | A | 0.744 | 14.8 | 137 | 106 | 0.48 | 1.5 | O 69%, V 28% |
| 464.3 | A | 0.275 | 11.9 | 95.9 | 89.4 | 0.60 | 1.2 | O 74%, V 23% |
| 466.4 | A | 1.59 | 2.38 | 88.1 | 95.4 | 0.09 | 1.3 | O 64%, V 35% |
| 470.6 | A | 0 | 10.3 | 72.3 | 63.9 | 0.75 | 0.9 | O 66%, V 32% |
| 473.9 | A | 1.42 | 10.7 | 139 | 134 | 0.30 | 1.8 | O 70%, V 30% |
| 474.8 | A | 0.190 | 14.0 | 106 | 113 | 0.65 | 1.5 | O 67%, V 29% |
| 480.0 | A | 0.673 | 16.8 | 148 | 156 | 0.52 | 2.1 | O 70%, V 26% |
| 481.5 | A | 0.588 | 15.3 | 133 | 121 | 0.52 | 1.6 | O 75%, V 23% |
| 484.9 | A | 0.0040 | 7.73 | 54.3 | 94.4 | 0.75 | 1.2 | O 78%, V 20% |
| 494.0 | A | 9.66 | 28.2 | 632 | 545 | 0.15 | 7.0 | O 86% |
| 499.4 | A | 1.50 | 38.7 | 338 | 248 | 0.52 | 3.1 | O 85%; stretches V–O |
| 512.8 | A | 0.0234 | 35.1 | 247 | 388 | 0.74 | 4.7 | O 85% |
| 520.3 | A | 0.120 | 92.3 | 651 | 907 | 0.74 | 10.8 | O 87% |
| 524.1 | A | 0.0149 | 366 | 2562 | 2126 | 0.75 | 25.1 | O 89%; stretches V–O |
| 652.0 | A | 0.936 | 30.1 | 253 | 249 | 0.56 | 2.2 | O 88%; stretches V–O |
| 666.0 | A | 1.50 | 6.88 | 116 | 130 | 0.22 | 1.1 | O 88%; stretches V–O |
| 671.1 | A | 6.56 | 63.0 | 736 | 706 | 0.35 | 6.0 | O 88%; stretches V–O |
| 685.0 | A | 2.47 | 20.8 | 257 | 268 | 0.32 | 2.2 | O 84%, V 15%; stretches V–O |
| 702.4 | A | 2.99 | 9.36 | 200 | 191 | 0.16 | 1.5 | O 86%; stretches V–O |
| 708.8 | A | 0.151 | 129 | 911 | 1540 | 0.74 | 12.3 | O 86%; stretches V–O |
| 713.2 | A | 0.436 | 473 | 3332 | 2330 | 0.74 | 18.4 | O 94%; stretches V–O |
| 726.4 | A | 5.21 | 60.0 | 654 | 521 | 0.38 | 4.0 | O 86%; stretches V–O |
| 730.9 | A | 20.2 | 86.0 | 1510 | 1009 | 0.21 | 7.7 | O 85%; stretches V–O |
| 745.6 | A | 27.0 | 49.7 | 1561 | 1621 | 0.11 | 12.1 | O 85%; stretches V–O |
| 752.1 | A | 0.784 | 12.0 | 119 | 494 | 0.43 | 3.6 | O 87%; stretches V–O |
| 760.9 | A | 60.3 | 145 | 3727 | 3136 | 0.13 | 22.8 | O 85%, V 15%; stretches V–O |
| 777.8 | A | 13.6 | 9.59 | 677 | 700 | 0.04 | 5.0 | O 83%, V 16%; stretches V–O |
| 783.4 | A | 51.3 | 87.3 | 2918 | 2361 | 0.10 | 16.6 | O 89%; stretches V–O |
| 788.1 | A | 0.871 | 7.15 | 89.2 | 194 | 0.32 | 1.3 | O 87%; stretches V–O |
| 795.5 | A | 17.3 | 102 | 1494 | 1711 | 0.26 | 11.8 | O 84%, V 16%; stretches V–O |
| 812.2 | A | 0.0939 | 116 | 817 | 1266 | 0.74 | 8.5 | O 82%, V 18%; stretches V–O |
| 827.4 | A | 92.1 | 168 | 5321 | 5545 | 0.10 | 36.3 | O 80%, V 20%; stretches V–O |
| 846.7 | A | 1.94 | 149 | 1130 | 1125 | 0.65 | 7.2 | O 82%, V 18%; stretches V–O |
| 859.6 | A | 47.0 | 19.6 | 2251 | 1346 | 0.03 | 8.4 | O 76%, V 24%; stretches V–O |
| 862.2 | A | 9.65 | 128 | 1331 | 1535 | 0.41 | 9.5 | O 72%, V 28%; stretches V–O |
| 876.0 | A | 7.72 | 7.09 | 397 | 589 | 0.06 | 3.6 | O 73%, V 27%; stretches V–O |
| 882.3 | A | 77.9 | 122 | 4359 | 2820 | 0.09 | 17.0 | O 80%, V 19%; stretches V–O |
| 883.7 | A | 0.492 | 169 | 1206 | 1782 | 0.73 | 10.7 | O 74%, V 26%; stretches V–O |
| 894.5 | A | 7.07 | 24.0 | 486 | 549 | 0.17 | 3.3 | O 84%, V 16%; stretches V–O |
| 904.0 | A | 47.7 | 122 | 3001 | 2765 | 0.14 | 16.2 | O 82%, V 18%; stretches V–O |
| 909.0 | A | 2.80 | 52.9 | 496 | 626 | 0.47 | 3.6 | O 82%, V 18%; stretches V–O |
| 921.7 | A | 5.38 | 101 | 949 | 1939 | 0.47 | 11.1 | O 81%, V 19%; stretches V–O |
| 922.6 | A | 156 | 56.9 | 7422 | 6366 | 0.02 | 36.3 | O 80%, V 20%; stretches V–O |
| 931.6 | A | 30.8 | 34.0 | 1622 | 2838 | 0.07 | 16.0 | O 78%, V 22%; stretches V–O |
| 934.0 | A | 87.7 | 112 | 4734 | 3519 | 0.08 | 19.8 | O 78%, V 22%; stretches V–O |
| 950.2 | A | 30.5 | 21.6 | 1523 | 1705 | 0.04 | 9.4 | O 78%, V 22%; stretches V–O |
| 962.3 | A | 151 | 34.6 | 7028 | 5666 | 0.01 | 30.7 | O 77%, V 23%; stretches V–O |
| 973.1 | A | 397 | 135 | 18800 | 18741 | 0.02 | 100.0 | O 76%, V 24%; stretches V–O |

The Raman tensors are static ones, which hold for a laser well below the crystal's electronic transitions. On its k-mesh, r²SCAN+rVV10 gives a gap of 1.64 eV and a smallest direct gap of 1.66 eV. The r²SCAN run for the field gives a gap of 1.64 eV on its own mesh. The laser's 2.33 eV is above every gap calculated here, so the crystal is likely to absorb the light and scatter it resonantly.

These gaps are only a guide to where absorption starts, since semilocal functionals tend to make gaps too small, a k-mesh can miss the band edges, and excitons are left out. The modes' frequencies and symmetries don't depend on the laser, but the strengths are those of scattering far from resonance, and a spectrum measured with this laser may have different ones.

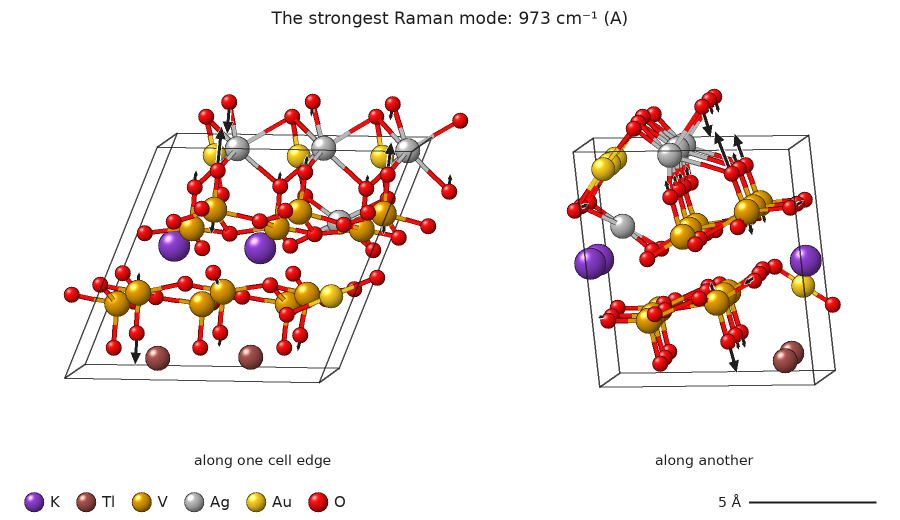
The strongest Raman mode of ordering F1-3 (P1), at 973 cm⁻¹ (A). Its kinetic energy and motion: O 76%, V 24%; stretches V–O. The arrows give the atoms' displacements, much enlarged and seen along two edges of the cell. Those under 15% of the largest are left out.

With each line a Lorentzian of 6 cm⁻¹, an assumed width, the spectrum's peaks are as follows, in % of the tallest.

| cm⁻¹ | Height |
| --- | --- |
| 37 | 10.1 |
| 47 | 10.9 |
| 55 | 14.8 |
| 60 | 12.7 |
| 64 | 13.1 |
| 80 | 6.3 |
| 92 | 8.6 |
| 102 | 9.8 |
| 106 | 9.0 |
| 113 | 14.5 |
| 123 | 11.2 |
| 143 | 7.3 |
| 155 | 13.6 |
| 170 | 8.1 |
| 178 | 11.9 |
| 188 | 18.4 |
| 204 | 14.8 |
| 212 | 14.4 |
| 235 | 21.1 |
| 246 | 20.9 |
| 272 | 46.4 |
| 286 | 21.6 |
| 296 | 11.8 |
| 302 | 11.1 |
| 305 | 11.3 |
| 317 | 8.3 |
| 324 | 6.8 |
| 335 | 2.6 |
| 341 | 4.2 |
| 348 | 3.3 |
| 352 | 4.0 |
| 372 | 5.8 |
| 379 | 7.4 |
| 386 | 6.6 |
| 400 | 5.2 |
| 404 | 5.0 |
| 412 | 7.1 |
| 420 | 8.7 |
| 436 | 17.4 |
| 447 | 10.8 |
| 466 | 3.9 |
| 474 | 5.3 |
| 481 | 5.5 |
| 494 | 8.6 |
| 514 | 8.4 |
| 524 | 29.3 |
| 652 | 2.6 |
| 671 | 6.7 |
| 685 | 3.2 |
| 713 | 22.8 |
| 731 | 10.5 |
| 746 | 14.3 |
| 752 | 8.8 |
| 761 | 24.0 |
| 784 | 19.3 |
| 796 | 13.8 |
| 812 | 10.6 |
| 828 | 36.5 |
| 847 | 9.3 |
| 861 | 16.6 |
| 883 | 27.9 |
| 894 | 7.8 |
| 904 | 19.7 |
| 922 | 49.8 |
| 933 | 35.1 |
| 950 | 14.3 |
| 962 | 38.2 |
| 973 | 100.0 |

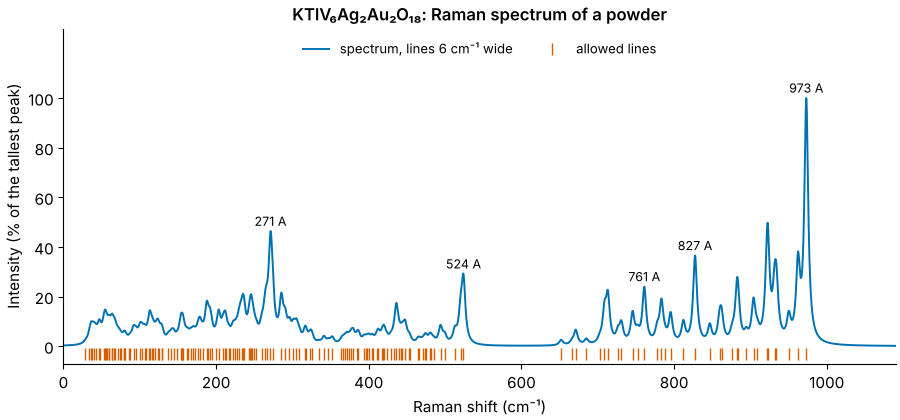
The Stokes Raman spectrum of a powder of ordering F1-3 (P1), for a laser at 532 nm and 300 K, with resonance left out, with an assumed width of 6 cm⁻¹. The ticks mark every real line that symmetry allows.

#### Error bars

The program's estimate of 1.45 Å² is 2% of the largest slope, 64.7 Å². An area goes as a slope's square, so the strongest lines' areas are within about 5%, and weak lines' less well.

The error bars are numerical, and rounded up. They leave out the functional's own error, which is usually the larger, and all effects of temperature.

### Ordering F1-2 (P1)

#### The Raman tensors

A vibration scatters light if it changes the polarisability. The modes are from r²SCAN+rVV10. Third-order perturbation theory in r²SCAN, in our DFT code, gives how a shift of each atom changes the cell's polarisability. It also gives an estimate of its own error.

It returned these slopes of the polarisability in Å², for a shift of each atom along each axis, and 0.519 Å² as its estimate of any one's error. They were then made to sum to zero over the atoms, and averaged over the symmetry.

| Atom | Shift | xx | yy | zz | yz | xz | xy |
| --- | --- | --- | --- | --- | --- | --- | --- |
| O1 | x | 0.9497 | 4.6644 | 4.7721 | -4.3074 | -3.8594 | 3.5754 |
| O1 | y | -1.8164 | 3.1213 | -4.6661 | -4.6889 | -5.0555 | 3.8123 |
| O1 | z | -7.0088 | -10.0428 | 13.5241 | 8.4170 | 6.5385 | -10.0694 |
| O2 | x | -38.3451 | -12.1637 | -22.8115 | 1.5978 | -14.5125 | 4.3863 |
| O2 | y | -2.2052 | -12.2220 | -4.0956 | -0.9774 | 2.9494 | -4.4767 |
| O2 | z | -20.8926 | -6.4134 | -16.5738 | -0.7233 | -10.0024 | 5.5776 |
| O3 | x | 8.0462 | 7.0639 | 2.1319 | -3.5977 | 1.2650 | -8.1432 |
| O3 | y | -17.0080 | -44.6303 | -13.6754 | -2.1771 | -4.2185 | 5.3921 |
| O3 | z | -1.6665 | -8.2013 | -6.3467 | -6.6285 | 0.4676 | -1.4104 |
| O4 | x | 52.9394 | 11.5242 | 20.4111 | 3.3259 | 3.2417 | 7.2545 |
| O4 | y | 3.3683 | 1.2962 | 0.7760 | 3.3449 | 5.6505 | 7.1059 |
| O4 | z | 2.6819 | 4.2034 | 5.5940 | 4.2240 | 8.0936 | 4.6479 |
| O5 | x | 0.9386 | 1.4571 | 0.3469 | 4.0915 | 8.0776 | -2.6783 |
| O5 | y | -4.9558 | -5.4201 | 0.2434 | 2.8394 | 7.1777 | -4.9648 |
| O5 | z | 12.1486 | 5.4068 | -15.3662 | -2.6570 | -12.1190 | 10.3486 |
| O6 | x | -40.9563 | -33.9030 | -24.2206 | 8.7921 | -8.2555 | 7.3115 |
| O6 | y | 8.6956 | 8.0611 | 5.8218 | -4.0015 | 5.3993 | -9.1305 |
| O6 | z | -14.0317 | -13.1176 | -10.4834 | 4.7839 | -7.5148 | 6.1210 |
| O7 | x | -0.5230 | 2.8950 | 5.6955 | -1.5756 | -6.1226 | -2.5008 |
| O7 | y | 3.3235 | 3.4287 | 0.1616 | 4.6978 | -4.0746 | -0.6022 |
| O7 | z | -7.6075 | 10.3178 | -0.4175 | -5.8242 | 6.9922 | -2.2747 |
| O8 | x | 39.3727 | 10.8093 | 13.2317 | -2.7545 | -0.5009 | 5.7047 |
| O8 | y | 10.1780 | 13.8555 | 8.5753 | 1.9081 | -1.8234 | 5.1475 |
| O8 | z | -0.9960 | 5.5386 | 7.5240 | 6.4557 | 5.0905 | 0.8314 |
| O9 | x | -2.6464 | -0.7304 | -3.4242 | -0.1516 | 8.5961 | 0.5388 |
| O9 | y | -5.0505 | -1.4941 | -0.5947 | -1.5643 | 5.3705 | -0.0688 |
| O9 | z | 4.8182 | -7.3672 | -10.8319 | 5.8229 | -14.2326 | 2.7698 |
| O10 | x | 5.2731 | 8.0338 | 11.7935 | -1.4844 | -5.0765 | -9.1783 |
| O10 | y | -12.3298 | -51.4255 | -17.9286 | -3.6128 | 2.2801 | -3.6970 |
| O10 | z | -5.0270 | -13.8177 | -7.8884 | -7.2848 | 1.9571 | -2.2732 |
| O11 | x | -13.0323 | -8.1374 | -6.5433 | -0.4219 | 2.7188 | 6.5462 |
| O11 | y | 25.1213 | 27.0717 | 19.2066 | 2.9791 | -0.2470 | 1.8059 |
| O11 | z | 7.0838 | 3.8250 | 9.8866 | 5.3695 | 0.0374 | 0.9611 |
| O12 | x | -13.7125 | -9.9878 | -8.0872 | -4.3007 | 0.4048 | 8.8273 |
| O12 | y | 23.3028 | 46.9724 | 26.8503 | 6.2819 | -1.4564 | -10.3654 |
| O12 | z | 6.9814 | 9.5182 | 20.6721 | 9.9461 | -2.2980 | -3.3181 |
| O13 | x | 0.7640 | 6.5312 | 4.5773 | -7.5376 | -4.0747 | -0.0836 |
| O13 | y | 0.9169 | 5.5944 | -0.2204 | -9.9989 | -5.4679 | 1.5986 |
| O13 | z | -15.3558 | -13.4792 | 6.0941 | 14.0383 | 3.3394 | -4.2456 |
| O14 | x | -13.7433 | -13.1413 | -10.2194 | -1.5139 | -3.3126 | -3.4111 |
| O14 | y | -6.8625 | -17.7530 | -9.4988 | -2.4755 | -1.4869 | -5.6025 |
| O14 | z | -3.9666 | -6.0932 | -12.5886 | -4.5875 | -4.1399 | -0.5424 |
| O15 | x | 10.2422 | 6.3620 | 3.8594 | 0.0338 | -1.9510 | -9.2141 |
| O15 | y | -16.6962 | -39.6831 | -15.9114 | -4.7097 | -0.5155 | 8.3193 |
| O15 | z | -5.6914 | -8.7797 | -8.9042 | -8.3089 | 2.6905 | 0.9051 |
| O16 | x | 31.3625 | 18.4330 | 16.8648 | 0.7015 | 9.0480 | 14.4706 |
| O16 | y | 11.3555 | 3.8830 | -1.7067 | 1.9555 | 3.7620 | 8.9707 |
| O16 | z | 9.5971 | 4.6896 | 6.0324 | 0.9036 | 5.8872 | 4.7989 |
| O17 | x | 2.8369 | -0.4066 | 2.8395 | 6.1033 | 3.6299 | -0.2559 |
| O17 | y | -1.6658 | -7.5564 | 4.6514 | 5.4076 | 5.7361 | -2.3312 |
| O17 | z | 5.3978 | 15.6683 | -18.9386 | -11.4055 | -9.4229 | 5.0540 |
| O18 | x | -21.1607 | -16.6571 | -19.8227 | -2.5659 | -4.3172 | -5.6363 |
| O18 | y | -1.9507 | 0.4081 | -0.4307 | -0.3507 | 0.9495 | -2.3002 |
| O18 | z | -3.5452 | -4.1715 | -8.6044 | -0.2797 | -6.4451 | -0.0803 |
| O19 | x | -0.6287 | 2.2521 | 8.7533 | -0.5252 | -4.7851 | -0.8695 |
| O19 | y | 2.0590 | 3.1250 | 0.5013 | 5.3796 | -2.3164 | 0.8978 |
| O19 | z | -5.1124 | 8.9388 | 1.4774 | -8.0418 | 7.0350 | -4.6350 |
| O20 | x | 11.3645 | 11.1131 | 8.7901 | 1.7440 | 2.8906 | 5.2224 |
| O20 | y | 2.2686 | 17.8968 | 8.3766 | 2.7212 | 0.0004 | 6.1995 |
| O20 | z | 1.0119 | 5.7081 | 12.0110 | 5.3946 | 2.9765 | 1.4543 |
| O21 | x | -0.1713 | -1.2286 | -9.0041 | 0.5612 | 3.7818 | -1.2276 |
| O21 | y | -5.7789 | -0.2626 | -4.1809 | -4.0104 | 3.5359 | -1.6590 |
| O21 | z | 8.7942 | -9.5873 | 0.6613 | 10.2232 | -10.6724 | 6.0729 |
| O22 | x | 4.9073 | 12.0530 | 12.9798 | -0.8383 | -6.7981 | -8.0637 |
| O22 | y | -12.2145 | -41.6108 | -30.6868 | -7.4099 | -0.2877 | -4.5084 |
| O22 | z | -5.1479 | -10.8234 | -13.9225 | -7.6409 | 0.0776 | -1.8660 |
| O23 | x | -12.4573 | -10.1089 | -8.4370 | 0.4230 | 2.5896 | 5.4195 |
| O23 | y | 23.3285 | 30.7577 | 18.7553 | -3.5258 | -0.4181 | 3.7357 |
| O23 | z | 5.6586 | 4.2286 | 8.3161 | 1.7056 | -1.8703 | 0.9824 |
| O24 | x | -8.7450 | -14.2540 | -5.4316 | -4.6495 | 2.3665 | 9.2505 |
| O24 | y | 15.8790 | 55.3149 | 28.2706 | 3.3010 | -6.4111 | -15.5886 |
| O24 | z | 5.5291 | 11.3340 | 17.2599 | 9.4688 | -5.3457 | -5.2252 |
| O25 | x | 3.0783 | 5.0175 | -0.5136 | -2.8554 | -9.6350 | 0.6854 |
| O25 | y | -2.6806 | 0.6577 | -5.3467 | -1.2815 | -7.7091 | 2.8552 |
| O25 | z | -9.7954 | -5.0187 | 19.9133 | 3.6166 | 16.0549 | -10.5844 |
| O26 | x | -36.1244 | -12.3943 | -17.0815 | -0.8093 | 3.1543 | -1.6209 |
| O26 | y | -10.8437 | -20.6512 | -14.9268 | -6.6028 | 0.3248 | -4.0585 |
| O26 | z | 0.3251 | -8.7086 | -12.9535 | -8.0877 | -5.5846 | 0.1036 |
| O27 | x | 13.2140 | 2.9151 | 7.4929 | 3.0517 | -3.8369 | -8.0101 |
| O27 | y | -19.6499 | -32.7188 | -20.4896 | -13.9290 | 0.9033 | 1.2106 |
| O27 | z | -9.2045 | -11.4752 | -13.9292 | -10.1676 | 1.9874 | 1.2930 |
| O28 | x | 26.7462 | 18.6929 | 20.9084 | -0.7088 | 8.7759 | 1.0839 |
| O28 | y | 0.6191 | -4.9626 | -2.5953 | 6.5983 | 1.7627 | 9.7381 |
| O28 | z | 12.6427 | 5.7119 | 7.0011 | 1.8565 | 8.1795 | -0.6585 |
| O29 | x | 4.1112 | 1.5844 | -1.0205 | 6.5997 | 5.7918 | -3.4572 |
| O29 | y | -3.1279 | -7.2363 | 1.4545 | 6.1624 | 4.0931 | -4.8032 |
| O29 | z | 8.7045 | 7.9701 | -17.2571 | -12.7281 | -8.8269 | 9.9965 |
| O30 | x | -44.8948 | -18.3662 | -30.5926 | -3.6681 | 1.2540 | 3.8755 |
| O30 | y | 1.8782 | 0.0487 | -1.1358 | -0.4327 | -0.6953 | -2.3913 |
| O30 | z | 1.6303 | -5.3782 | -7.6733 | -2.0076 | -7.7065 | -2.2535 |
| O31 | x | -0.2385 | 3.2406 | 4.7479 | 0.0621 | -9.1233 | -0.6692 |
| O31 | y | 4.6059 | 0.7280 | -1.6777 | 4.9593 | -6.5031 | 0.5849 |
| O31 | z | -6.9731 | 7.5259 | 6.7065 | -6.8194 | 16.0241 | -3.4818 |
| O32 | x | 35.4292 | 12.2165 | 24.2994 | 0.4796 | 18.0602 | 4.0254 |
| O32 | y | -0.0416 | 14.3437 | 4.1119 | 3.6358 | -1.6832 | 6.1640 |
| O32 | z | 21.1268 | 8.3471 | 25.2971 | 2.3487 | 15.4690 | -0.9828 |
| O33 | x | -5.1089 | -2.1184 | -8.0418 | 1.5394 | 4.5457 | 0.6603 |
| O33 | y | -5.3445 | -0.8539 | -2.8567 | -3.6259 | 4.5527 | -1.1825 |
| O33 | z | 6.2746 | -8.3256 | -5.9536 | 10.3484 | -10.2994 | 4.5773 |
| O34 | x | 5.3027 | 16.1667 | 14.0041 | 0.4185 | -8.6890 | -8.7094 |
| O34 | y | -13.6235 | -46.2674 | -30.2598 | -11.9156 | 0.8654 | -4.5818 |
| O34 | z | -4.5279 | -9.9652 | -11.5085 | -10.9353 | -0.2349 | -2.7087 |
| O35 | x | -11.8038 | -7.5789 | -7.3686 | -0.1244 | -0.4778 | 6.3667 |
| O35 | y | 22.6983 | 23.6005 | 27.3354 | 2.6313 | 6.7116 | -3.7417 |
| O35 | z | 8.9439 | 7.4923 | 13.0518 | 7.0885 | 3.0850 | -0.1555 |
| O36 | x | -12.7947 | -11.6983 | -4.3501 | -3.2202 | 3.1034 | 8.4425 |
| O36 | y | 18.8647 | 50.9989 | 18.0793 | 0.6981 | -6.3635 | -10.1770 |
| O36 | z | 4.2005 | 6.8220 | 9.9262 | 6.1806 | -4.3624 | -3.8710 |
| K1 | x | -0.0771 | 0.2564 | 0.3822 | -0.3521 | -0.1310 | -0.1503 |
| K1 | y | -1.3112 | -1.5622 | -1.2090 | -0.3506 | -0.8571 | -0.0824 |
| K1 | z | 1.6366 | -0.5976 | 1.7112 | -0.6458 | 0.6209 | -1.0160 |
| K2 | x | 0.6460 | 0.7174 | 1.4361 | -1.0551 | -0.6340 | -0.2367 |
| K2 | y | -0.1154 | -1.7959 | -0.4308 | -1.1061 | 0.1369 | -0.6157 |
| K2 | z | -2.0627 | -1.2772 | -0.9432 | -0.0582 | -0.7591 | 0.3572 |
| V1 | x | -38.7186 | -21.6131 | -10.4292 | -4.5952 | 1.5734 | 0.9235 |
| V1 | y | -3.5190 | 33.7561 | 7.1115 | -1.3346 | 9.8271 | -11.7809 |
| V1 | z | 1.0548 | -2.6177 | -1.5313 | 5.9882 | -18.0930 | -0.8516 |
| V2 | x | 31.4914 | 12.7832 | -1.0107 | -5.8721 | 6.9783 | 3.2978 |
| V2 | y | 14.4008 | 50.9873 | 13.6292 | 0.8987 | -10.6642 | 8.0330 |
| V2 | z | 2.2451 | 8.0061 | 31.0122 | 13.5240 | 17.8043 | -8.1218 |
| V3 | x | 49.8727 | 22.6446 | 13.5200 | 5.9682 | 7.6174 | -10.5341 |
| V3 | y | 2.5296 | -39.4849 | -13.2039 | -4.8366 | 0.7629 | 14.4727 |
| V3 | z | 0.8010 | 2.5336 | 4.2016 | -13.1080 | 25.0902 | -6.6121 |
| V4 | x | -44.6189 | -4.4725 | -0.1558 | -1.2934 | -4.3517 | -10.3011 |
| V4 | y | -21.2685 | -32.2927 | -13.3970 | -1.7864 | 5.4718 | -8.2884 |
| V4 | z | -9.2456 | 0.0589 | -27.1797 | -13.7529 | -20.3100 | 9.8465 |
| V5 | x | -15.6433 | -22.3140 | -7.0961 | -10.2618 | -1.0732 | -1.5120 |
| V5 | y | 7.0751 | 28.0263 | 7.0715 | 0.8646 | 2.4280 | -13.7497 |
| V5 | z | 10.0613 | -3.2616 | -0.1238 | 9.0988 | -13.8583 | -0.8179 |
| V6 | x | 14.9037 | -1.3310 | -8.0655 | 0.3301 | 6.8282 | 9.6792 |
| V6 | y | 20.0882 | 50.0791 | 23.5413 | 2.2214 | -7.2136 | 8.3593 |
| V6 | z | 0.1061 | 2.0065 | 37.6542 | 21.0566 | 16.0546 | -7.8974 |
| V7 | x | 21.6006 | 21.7512 | 9.1147 | 10.8811 | 2.6039 | 0.3142 |
| V7 | y | -0.5368 | -41.2254 | -14.5003 | -1.6135 | 2.1507 | 18.4610 |
| V7 | z | -6.0526 | -2.5845 | -0.2223 | -13.6754 | 20.1318 | -1.2281 |
| V8 | x | -24.4693 | -3.5941 | 1.9070 | -0.4795 | -10.2974 | -13.8309 |
| V8 | y | -22.2401 | -39.5938 | -11.4296 | 7.1037 | 5.9508 | -9.2718 |
| V8 | z | 0.3983 | 3.6239 | -28.0859 | -17.8880 | -12.8933 | 5.4310 |
| V9 | x | -41.8717 | -21.8964 | -19.0566 | -9.7618 | -10.3125 | 0.6009 |
| V9 | y | 0.5886 | 22.6858 | 8.6163 | 5.8244 | -4.3318 | -9.4776 |
| V9 | z | -0.3886 | -2.7696 | -7.7829 | 14.2928 | -25.1926 | 4.2097 |
| V10 | x | 35.3819 | -2.6522 | 0.9014 | -2.9334 | 3.8511 | 4.5855 |
| V10 | y | 17.3470 | 56.4452 | 29.3523 | 8.6732 | -7.2819 | 11.3944 |
| V10 | z | -0.8321 | 7.7028 | 34.9205 | 19.8055 | 17.3753 | -12.3218 |
| V11 | x | 39.3473 | 25.3727 | 16.9114 | 8.7585 | -3.8955 | -1.4555 |
| V11 | y | 5.1550 | -34.2201 | -5.0750 | -2.3419 | -0.9261 | 13.0437 |
| V11 | z | 0.6304 | -1.2965 | 6.6370 | -4.7967 | 20.7349 | -1.0490 |
| V12 | x | -20.3679 | -13.1475 | 2.9417 | 1.4862 | -4.6736 | -6.8908 |
| V12 | y | -16.3245 | -27.8764 | -17.3996 | -1.2988 | 3.5496 | -2.5707 |
| V12 | z | -1.7736 | 1.1168 | -22.7684 | -20.8318 | -19.8214 | 7.5135 |
| Ag1 | x | 2.9767 | 5.3110 | -1.4163 | 5.3342 | 3.2761 | 1.6219 |
| Ag1 | y | -3.1005 | -0.5572 | -0.5751 | 5.0759 | 2.6879 | 4.0044 |
| Ag1 | z | 1.3831 | 5.0531 | -5.8964 | 0.6915 | -1.5323 | 2.7714 |
| Ag2 | x | 5.5697 | 3.0337 | -2.5320 | 3.8216 | 1.8542 | -0.8705 |
| Ag2 | y | -3.9756 | 0.4315 | 0.7212 | 3.0682 | 1.0549 | 1.0833 |
| Ag2 | z | 1.9638 | 4.7098 | -1.9288 | 1.7463 | -0.8650 | 2.6131 |
| Ag3 | x | 1.9758 | 3.8252 | -2.5835 | 5.3862 | 3.1924 | 0.7824 |
| Ag3 | y | -2.7853 | -1.0686 | -2.9685 | 5.0376 | 2.2999 | 2.3866 |
| Ag3 | z | 0.3650 | 3.1298 | -6.7928 | 0.8478 | -0.7605 | 4.5369 |
| Ag4 | x | -1.7683 | 13.0445 | 4.4812 | 1.5044 | -1.8771 | -6.1472 |
| Ag4 | y | 3.2092 | 3.8005 | 5.7961 | 6.7934 | 8.0627 | 5.9688 |
| Ag4 | z | 0.0991 | 10.3423 | -4.8629 | -1.9774 | -0.5866 | 0.4027 |
| Au1 | x | 5.8838 | -12.8478 | -0.7755 | -1.6010 | 2.1603 | 1.7305 |
| Au1 | y | -7.8108 | 0.1508 | -4.2927 | -6.5020 | -10.5919 | -6.3723 |
| Au1 | z | 3.5374 | -10.3849 | 2.3644 | 0.7361 | -1.0064 | -2.7031 |
| Au2 | x | 1.5128 | 3.3446 | -1.9468 | 2.5782 | 0.5242 | -3.0609 |
| Au2 | y | -8.5888 | 2.0501 | -2.9249 | -3.5014 | -0.5988 | 1.9156 |
| Au2 | z | -2.2362 | -0.4058 | 2.8529 | -4.9434 | 0.9760 | 2.2894 |
| Au3 | x | 2.5193 | 0.3514 | 1.8766 | 3.1768 | -1.1864 | -3.8989 |
| Au3 | y | -12.5701 | -1.3555 | 3.9724 | 0.9827 | -0.7757 | -1.2795 |
| Au3 | z | -7.2032 | -0.1230 | -0.5762 | 0.2397 | 3.7559 | -1.1492 |
| Au4 | x | 3.7638 | 9.1514 | -0.9597 | -1.9341 | 0.7950 | -1.9675 |
| Au4 | y | -4.3930 | -2.6994 | 1.4043 | 0.0436 | -5.1756 | 3.0220 |
| Au4 | z | -0.4981 | 6.4026 | -1.7980 | 0.6260 | 0.1069 | -2.0455 |
| Tl1 | x | -5.4433 | -3.7152 | 1.1491 | -1.6319 | 0.2006 | 3.2496 |
| Tl1 | y | 1.9218 | -1.5867 | 0.2608 | 0.3962 | -1.0972 | -3.2611 |
| Tl1 | z | 0.8928 | 0.5490 | -3.4926 | 2.1061 | 2.1822 | -0.7602 |
| Tl2 | x | -4.2589 | -4.1547 | -0.1230 | 0.6316 | -0.9904 | 4.1525 |
| Tl2 | y | 1.6077 | 0.4900 | -4.3573 | -0.5219 | -0.1613 | -2.7015 |
| Tl2 | z | -1.8829 | -2.3976 | 1.8234 | -3.1462 | -0.0597 | 0.7437 |

Summing over the atoms with a mode's eigenvector, over the roots of the masses, gives its Raman tensor, in Å²/√amu. A degenerate mode has one for each partner.

| cm⁻¹ | Symmetry | xx | yy | zz | yz | xz | xy |
| --- | --- | --- | --- | --- | --- | --- | --- |
| 30.1 | A | -0.046 | -0.079 | 0.001 | 0.014 | -0.055 | 0.016 |
| 31.8 | A | -0.101 | 0.064 | -0.192 | 0.167 | 0.131 | 0.199 |
| 37.2 | A | 0.146 | 0.049 | 0.067 | 0.055 | -0.158 | -0.081 |
| 39.8 | A | -0.319 | 0.325 | 0.098 | 0.214 | 0.131 | 0.163 |
| 40.0 | A | -0.289 | -0.212 | 0.278 | -0.085 | -0.049 | 0.037 |
| 42.9 | A | -0.080 | 0.037 | -0.104 | -0.135 | 0.151 | -0.119 |
| 47.1 | A | 0.160 | -0.449 | 0.094 | -0.115 | 0.010 | 0.142 |
| 49.5 | A | 0.110 | -0.176 | -0.408 | -0.051 | 0.209 | -0.066 |
| 52.4 | A | 0.154 | 0.823 | 0.013 | 0.276 | 0.125 | -0.316 |
| 54.9 | A | 0.150 | -0.440 | -0.481 | 0.427 | 0.212 | -0.144 |
| 57.2 | A | 0.118 | 0.230 | -0.086 | 0.136 | 0.003 | 0.089 |
| 58.5 | A | 0.137 | 0.252 | -0.365 | 0.116 | -0.043 | -0.412 |
| 60.2 | A | 0.357 | 0.167 | -0.198 | 0.453 | -0.197 | 0.165 |
| 63.3 | A | -0.194 | 0.155 | -0.043 | -0.115 | 0.368 | 0.467 |
| 64.9 | A | 0.394 | 0.671 | -0.105 | 0.304 | -0.194 | -0.337 |
| 65.5 | A | 0.077 | 0.049 | -0.399 | -0.264 | 0.291 | 0.391 |
| 67.7 | A | 0.159 | 0.513 | -0.272 | 0.065 | 0.359 | 0.071 |
| 70.9 | A | 0.109 | 0.406 | -0.099 | 0.114 | -0.011 | -0.053 |
| 73.5 | A | -0.047 | -0.332 | 0.440 | 0.068 | -0.237 | -0.363 |
| 74.9 | A | -0.100 | -0.187 | -0.500 | -0.093 | -0.064 | 0.145 |
| 77.4 | A | 0.043 | -0.075 | 0.318 | -0.164 | -0.076 | 0.004 |
| 78.2 | A | -0.228 | 0.548 | 0.060 | -0.001 | -0.002 | -0.071 |
| 80.3 | A | 0.525 | 0.225 | -0.212 | 0.017 | -0.099 | 0.145 |
| 82.8 | A | -0.047 | -0.571 | 0.085 | -0.102 | -0.075 | 0.060 |
| 84.1 | A | -0.193 | 0.014 | 0.013 | 0.229 | 0.203 | -0.225 |
| 88.1 | A | -0.224 | -0.053 | 0.666 | -0.202 | 0.086 | -0.192 |
| 92.2 | A | 0.037 | 0.354 | 0.278 | -0.265 | 0.004 | -0.345 |
| 95.9 | A | 0.273 | -0.502 | 0.152 | -0.112 | -0.480 | 0.180 |
| 102.3 | A | 0.971 | 1.336 | 0.497 | 0.001 | -0.217 | -0.272 |
| 104.8 | A | -0.116 | -0.142 | -0.013 | 0.103 | 0.245 | 0.116 |
| 109.2 | A | 0.649 | -0.593 | -1.114 | -0.787 | -0.694 | 0.014 |
| 109.8 | A | -0.646 | 0.404 | 0.331 | 0.395 | 0.724 | -0.430 |
| 112.8 | A | -0.433 | -0.287 | -0.090 | 0.099 | 0.272 | -0.120 |
| 115.7 | A | -0.173 | 0.110 | -0.591 | 0.034 | 0.214 | 0.783 |
| 117.9 | A | 0.043 | 0.416 | -0.275 | 0.115 | 0.105 | 0.501 |
| 119.0 | A | 1.066 | 0.411 | 0.512 | 0.371 | 0.011 | 0.107 |
| 122.9 | A | 0.371 | -0.375 | -0.180 | 0.033 | -0.229 | -0.163 |
| 124.1 | A | 0.357 | -1.846 | -1.033 | -0.264 | -0.121 | -0.342 |
| 126.9 | A | 0.304 | 0.741 | 0.525 | 0.192 | -0.515 | 0.191 |
| 129.5 | A | 0.651 | 0.176 | 0.576 | -0.341 | 0.132 | -0.250 |
| 133.3 | A | 0.243 | 0.303 | 0.481 | 0.495 | 0.318 | 0.138 |
| 139.4 | A | 0.524 | -0.634 | -0.431 | -0.059 | 0.438 | 0.106 |
| 144.7 | A | 2.457 | -0.286 | -0.981 | -0.191 | -0.217 | -0.225 |
| 145.2 | A | -0.463 | -0.240 | -0.933 | -0.302 | 0.444 | -0.214 |
| 148.5 | A | -0.180 | -0.810 | -0.829 | -0.261 | -0.698 | 0.173 |
| 152.2 | A | 0.146 | -0.307 | -0.412 | -0.548 | -0.436 | -0.118 |
| 152.8 | A | -1.482 | 0.647 | -0.783 | -0.795 | 0.394 | 0.219 |
| 154.9 | A | 0.896 | 1.505 | -0.202 | 0.177 | -0.490 | 0.984 |
| 158.4 | A | -0.859 | -0.132 | -0.195 | -0.006 | 0.382 | 0.355 |
| 160.5 | A | 0.492 | -0.088 | -1.159 | -0.364 | -0.802 | 0.703 |
| 163.3 | A | 0.172 | -0.545 | -1.302 | -0.301 | -0.295 | 0.083 |
| 167.1 | A | 0.880 | 0.518 | -1.080 | -0.658 | -0.225 | 0.233 |
| 170.4 | A | -0.158 | -0.192 | -0.225 | -0.285 | -0.008 | -0.324 |
| 174.4 | A | 0.013 | 0.176 | 0.911 | 0.164 | 0.221 | -0.027 |
| 175.8 | A | -0.411 | 0.563 | 1.234 | -0.048 | 0.590 | -0.561 |
| 180.9 | A | 0.469 | 2.123 | 0.245 | 0.525 | -0.252 | 0.040 |
| 184.5 | A | 0.102 | 0.914 | 0.967 | 0.330 | -0.378 | -0.456 |
| 186.7 | A | 0.027 | -0.308 | 0.025 | -0.480 | 0.290 | -0.440 |
| 188.9 | A | 0.860 | 0.746 | -1.618 | -0.228 | -2.362 | 1.727 |
| 190.8 | A | 1.278 | 1.413 | -0.550 | 0.027 | -1.498 | 0.382 |
| 196.8 | A | -0.708 | 0.696 | -0.259 | -0.545 | -0.737 | 0.344 |
| 198.1 | A | 1.868 | -0.375 | -1.426 | -0.412 | -0.631 | -0.039 |
| 203.7 | A | -0.160 | -1.352 | -0.709 | 0.178 | -0.199 | -0.597 |
| 204.3 | A | 0.453 | -0.372 | -1.879 | -0.484 | 0.196 | 0.791 |
| 207.1 | A | 0.343 | 0.993 | 1.387 | -0.714 | -1.126 | -0.244 |
| 212.1 | A | 0.021 | -0.002 | -1.272 | 0.419 | 0.576 | 0.541 |
| 215.0 | A | -0.493 | 1.153 | 1.784 | -0.362 | -1.263 | -0.573 |
| 218.6 | A | -0.523 | 1.023 | -0.049 | 1.397 | 0.696 | -0.130 |
| 221.8 | A | 0.870 | 1.126 | -0.163 | -1.406 | -0.053 | 0.737 |
| 223.4 | A | 1.584 | -0.002 | 0.560 | -0.448 | -0.697 | -0.124 |
| 224.8 | A | -0.554 | -1.519 | -0.296 | 1.472 | -0.192 | 0.282 |
| 230.2 | A | -2.769 | -0.025 | 0.932 | 0.341 | 0.780 | -0.809 |
| 232.4 | A | -0.326 | 0.091 | -0.755 | 2.016 | 1.004 | -0.677 |
| 234.9 | A | -2.346 | -0.935 | -0.650 | 1.786 | 1.207 | 0.515 |
| 236.4 | A | -1.184 | 0.277 | -1.059 | -0.671 | 0.866 | -0.004 |
| 239.2 | A | -0.223 | -0.377 | 0.485 | 1.402 | 0.340 | -0.383 |
| 241.0 | A | 0.330 | 0.828 | -1.026 | -0.139 | 0.212 | -0.358 |
| 246.3 | A | -0.330 | -2.508 | 0.603 | 1.357 | -1.172 | 0.401 |
| 247.2 | A | 1.048 | 1.815 | -0.812 | -0.224 | 0.239 | -0.336 |
| 250.1 | A | -0.647 | 2.139 | -2.763 | -3.011 | 0.548 | 0.846 |
| 255.8 | A | 0.021 | -1.876 | 0.288 | 0.843 | -1.175 | 0.449 |
| 260.6 | A | 0.062 | -0.932 | -0.150 | 0.060 | -1.651 | 0.355 |
| 262.4 | A | 0.497 | -0.063 | 1.679 | -1.179 | 0.877 | -0.871 |
| 270.5 | A | -2.123 | 2.479 | -1.474 | -1.966 | 1.600 | 0.918 |
| 271.9 | A | 3.403 | 1.995 | -3.063 | -2.294 | -2.996 | 2.721 |
| 276.6 | A | 4.873 | 1.446 | -1.170 | -1.531 | -2.723 | 1.192 |
| 282.5 | A | -0.338 | 2.833 | -4.585 | -2.854 | -2.153 | 2.237 |
| 285.3 | A | 0.916 | 1.201 | -3.207 | -3.461 | -1.174 | -0.754 |
| 298.6 | A | 1.623 | -0.059 | -1.117 | -1.383 | -1.416 | 0.050 |
| 303.7 | A | -0.823 | 0.713 | 0.814 | -0.396 | 1.999 | -0.660 |
| 305.3 | A | 1.496 | 3.832 | 1.780 | 0.807 | -0.351 | 1.430 |
| 307.8 | A | 2.098 | -1.465 | -0.457 | 0.537 | -3.556 | 0.836 |
| 317.0 | A | -0.242 | 0.022 | 3.271 | -0.202 | 2.624 | -0.455 |
| 320.9 | A | -0.305 | -0.464 | 1.229 | -0.248 | 0.829 | -0.731 |
| 323.6 | A | 0.315 | -1.720 | 0.092 | -0.607 | 0.795 | -0.823 |
| 330.2 | A | -0.904 | -1.523 | -2.657 | 0.209 | -1.470 | 0.538 |
| 332.0 | A | -1.051 | 0.858 | -1.353 | 0.204 | -0.718 | 1.731 |
| 338.3 | A | 0.404 | 2.049 | -0.441 | 0.860 | -0.111 | 0.950 |
| 348.4 | A | 0.088 | 1.974 | -0.132 | -0.252 | -0.814 | 0.628 |
| 350.7 | A | 0.648 | 1.780 | 1.900 | 0.496 | 0.463 | 0.778 |
| 352.2 | A | 0.337 | 0.577 | 0.330 | -0.111 | -0.642 | 0.424 |
| 357.6 | A | -1.893 | 0.818 | 2.672 | 0.213 | 0.211 | 1.078 |
| 365.4 | A | 0.858 | 0.184 | 0.116 | -0.106 | 0.869 | -0.322 |
| 368.9 | A | -0.984 | 0.370 | 0.678 | -0.170 | 0.075 | 0.764 |
| 371.8 | A | 1.213 | -0.250 | -0.265 | -0.517 | -0.437 | -1.296 |
| 377.7 | A | -1.588 | -1.141 | -1.844 | 0.600 | -0.242 | 1.093 |
| 381.6 | A | -0.626 | 0.383 | 0.867 | 0.662 | 0.482 | 0.520 |
| 382.9 | A | -0.288 | 1.172 | 1.120 | -0.648 | -0.327 | -1.151 |
| 387.8 | A | 1.851 | -0.351 | 0.359 | -0.607 | -0.638 | -3.596 |
| 392.5 | A | -0.065 | 0.495 | -0.245 | -0.106 | -0.338 | -0.400 |
| 395.5 | A | 0.229 | 0.185 | 0.264 | 0.093 | 0.080 | -1.784 |
| 397.2 | A | -0.991 | -0.419 | -1.280 | 0.122 | -0.292 | 0.162 |
| 400.7 | A | -2.346 | 0.045 | 0.361 | -0.425 | -0.983 | -0.591 |
| 402.3 | A | -0.604 | 2.381 | 1.761 | 0.681 | 0.111 | -0.033 |
| 403.4 | A | -1.413 | -1.773 | -2.446 | 0.418 | -0.219 | 0.662 |
| 410.2 | A | 0.466 | 1.744 | 1.242 | -0.519 | -0.721 | -0.300 |
| 411.0 | A | -1.402 | 1.142 | 1.460 | 0.078 | -1.174 | -0.905 |
| 413.3 | A | -0.256 | 4.651 | 4.420 | -0.718 | -2.984 | -0.978 |
| 418.6 | A | 0.108 | -0.333 | -1.503 | 0.589 | -0.082 | -0.268 |
| 419.9 | A | -0.396 | -1.694 | -2.246 | 0.715 | -0.065 | 0.528 |
| 425.9 | A | 0.809 | 0.127 | 0.112 | -0.073 | -0.043 | -0.321 |
| 427.5 | A | -0.895 | -0.093 | 0.902 | -0.727 | 0.640 | -0.298 |
| 432.1 | A | 0.551 | -3.540 | -3.005 | -0.351 | 1.525 | 0.291 |
| 435.8 | A | 0.006 | -1.846 | -2.727 | -0.311 | 1.502 | -0.112 |
| 437.1 | A | 0.989 | 1.140 | 1.490 | -0.134 | -0.146 | 0.396 |
| 440.9 | A | 0.771 | 3.372 | 3.056 | 0.583 | -1.193 | -0.612 |
| 445.2 | A | 0.996 | -1.989 | -0.822 | 0.157 | 0.656 | -0.129 |
| 447.8 | A | 0.948 | 0.374 | 1.614 | 0.640 | 0.579 | -0.166 |
| 452.5 | A | 3.119 | 1.920 | 3.425 | -0.394 | -1.107 | -1.274 |
| 455.3 | A | 2.946 | -1.341 | -0.591 | -1.173 | 0.815 | -1.360 |
| 457.6 | A | 1.334 | 0.275 | -0.587 | -0.079 | -0.496 | -0.990 |
| 468.5 | A | 0.128 | 2.737 | 0.084 | -0.988 | -0.732 | -0.258 |
| 471.2 | A | -0.044 | 1.653 | -1.096 | -0.986 | -0.495 | 1.226 |
| 474.9 | A | 0.240 | 1.302 | 2.685 | 1.685 | 0.123 | -1.333 |
| 476.7 | A | 2.798 | 2.344 | 1.399 | 0.654 | 1.278 | 0.683 |
| 478.8 | A | -0.076 | -0.286 | 0.404 | 1.199 | 0.140 | 1.419 |
| 480.9 | A | 4.506 | 1.220 | 1.952 | 0.890 | 0.528 | -2.581 |
| 495.1 | A | 0.200 | -2.773 | -0.058 | 1.298 | 1.184 | 0.727 |
| 500.2 | A | 1.240 | 3.459 | -1.473 | 0.909 | 0.705 | 0.798 |
| 505.7 | A | -1.113 | -2.925 | 2.794 | 2.034 | -0.345 | -2.871 |
| 510.4 | A | 1.253 | 0.323 | -2.394 | -3.881 | -0.933 | -0.687 |
| 529.7 | A | 1.419 | 7.311 | -3.923 | -7.002 | -1.575 | 0.854 |
| 532.1 | A | -0.336 | -3.769 | 3.742 | 3.750 | 0.413 | -3.048 |
| 638.8 | A | -3.521 | -2.013 | -2.611 | -1.213 | -1.319 | -0.028 |
| 662.5 | A | -0.100 | -0.792 | -1.537 | -0.174 | -1.850 | 0.148 |
| 666.9 | A | 0.652 | 0.706 | -2.017 | 0.054 | -2.459 | 0.958 |
| 685.9 | A | 0.004 | 3.410 | 3.534 | 0.634 | 0.678 | -0.611 |
| 700.8 | A | 4.996 | 1.584 | -0.518 | -1.873 | -1.903 | 0.064 |
| 708.4 | A | -5.345 | 1.589 | 5.828 | -0.696 | 10.278 | -5.196 |
| 713.8 | A | 6.672 | 1.859 | 0.441 | -0.698 | 0.466 | 0.018 |
| 716.5 | A | -0.403 | 3.872 | 0.849 | 2.283 | -3.937 | 1.960 |
| 732.5 | A | 4.109 | -2.504 | -2.343 | -1.667 | 0.382 | -0.170 |
| 743.3 | A | 5.753 | 11.610 | 8.047 | 3.588 | -0.983 | 2.148 |
| 755.3 | A | 1.345 | 3.376 | 3.064 | 0.646 | 0.248 | 0.303 |
| 772.1 | A | -7.344 | -8.810 | -9.704 | 1.169 | -6.190 | -1.432 |
| 781.4 | A | 2.536 | -2.112 | 1.564 | -1.591 | 2.621 | -1.497 |
| 784.5 | A | 1.278 | -1.004 | 0.523 | 0.201 | 1.175 | -1.437 |
| 803.1 | A | -0.588 | -6.085 | -2.322 | -1.680 | 0.244 | -2.908 |
| 809.0 | A | 5.912 | -1.148 | 3.261 | -0.735 | 3.831 | -1.135 |
| 815.3 | A | 6.350 | 0.065 | 1.472 | 0.998 | -0.446 | -0.292 |
| 827.0 | A | 15.747 | 3.476 | 7.474 | 2.326 | 5.132 | 5.731 |
| 849.4 | A | -3.316 | 2.858 | -1.205 | -0.859 | 2.016 | -1.914 |
| 862.0 | A | 5.817 | -0.925 | 2.537 | 0.512 | 1.234 | -1.768 |
| 870.4 | A | 4.223 | -0.415 | 3.416 | 0.439 | 0.399 | 1.243 |
| 877.2 | A | 4.858 | 13.216 | 6.762 | -0.307 | -1.462 | -3.912 |
| 884.9 | A | -1.673 | 7.553 | 4.190 | 3.132 | -2.459 | -3.766 |
| 888.6 | A | 10.939 | 1.014 | 6.363 | -0.906 | 2.366 | 0.535 |
| 893.2 | A | 3.804 | 1.411 | 0.800 | -1.178 | -0.805 | 0.134 |
| 901.6 | A | -0.084 | 6.370 | -0.839 | -0.435 | -1.011 | -0.836 |
| 911.3 | A | 7.805 | 0.738 | 2.124 | -0.892 | 1.026 | 1.846 |
| 916.3 | A | -0.411 | -1.854 | 1.123 | 3.233 | -1.112 | -0.072 |
| 920.1 | A | -10.709 | -13.174 | -7.254 | -1.629 | -0.425 | 2.377 |
| 925.2 | A | 5.924 | 8.031 | 4.029 | 1.106 | 0.997 | -0.972 |
| 930.4 | A | 6.485 | 11.865 | 4.857 | 2.185 | -1.735 | -3.217 |
| 943.5 | A | -14.369 | -16.035 | -11.424 | -3.039 | -1.517 | -0.719 |
| 953.2 | A | -1.642 | -1.948 | -3.188 | -0.978 | -2.186 | 0.483 |
| 966.1 | A | -19.386 | -28.306 | -19.608 | -4.213 | -0.636 | 3.292 |

#### The lines of a powder

A powder sees only a tensor's mean a and its anisotropy γ, summed in squares over any partners. The activity, here for each primitive cell, is 45a² + 7γ², and the depolarisation ratio is 3γ²/(45a² + 4γ²), which is 0.75 unless the mode keeps the whole symmetry. For the strongest line, at 966 cm⁻¹ (A), a² = 503.2531 and γ² = 164.5912 Å⁴/amu, so 45a² + 7γ² = 23798.53. A line's area is the activity times (ν₀ − ν)⁴ (n + 1)/ν, where ν₀ is the laser's 18,797 cm⁻¹ and n is the mode's occupation, here 0.010 at 300 K. These modes include polar ones. Light that is sent straight back makes a wave along its own path, whose field mixes those modes and moves some of their scattering to other frequencies. So the waves were found for 300 directions, and each one's scattering was shared among the modes that it is made of, with a weight of 1/(1 + (Δ/15 cm⁻¹)⁴) for its distance Δ from each. That usually lowers a polar line's activity, and mixing can raise it. The depolarisation ratios are those of the plain tensors. For this line the activity that is seen becomes 22714.65. As the share of the light that is sent straight back, this line's is 1735 × 10⁻⁹ per cm and steradian.

| cm⁻¹ | Symmetry | a² | γ² | Activity (Å⁴/amu) | Activity seen | Depolarisation | Area (strongest = 100) | Kinetic energy and motion |
| --- | --- | --- | --- | --- | --- | --- | --- | --- |
| 30.1 | A | 0.0017 | 0.0151 | 0.181 | 0.394 | 0.33 | 0.5 | Tl 80% |
| 31.8 | A | 0.0058 | 0.304 | 2.39 | 1.94 | 0.62 | 2.2 | Tl 39%, Au 29%, Ag 24% |
| 37.2 | A | 0.0076 | 0.111 | 1.12 | 1.14 | 0.42 | 1.0 | Tl 65%, Au 25% |
| 39.8 | A | 0.0012 | 0.590 | 4.18 | 3.79 | 0.73 | 2.8 | Tl 55%, Ag 16% |
| 40.0 | A | 0.0055 | 0.317 | 2.46 | 2.68 | 0.63 | 2.0 | Tl 40%, Au 37%, Ag 18% |
| 42.9 | A | 0.0024 | 0.182 | 1.38 | 1.70 | 0.65 | 1.1 | Tl 49%, Au 27%, Ag 19% |
| 47.1 | A | 0.0042 | 0.435 | 3.24 | 3.25 | 0.68 | 1.8 | Tl 51%, Au 26%, Ag 18% |
| 49.5 | A | 0.0250 | 0.353 | 3.60 | 3.57 | 0.42 | 1.8 | Tl 41%, Au 29%, Ag 23% |
| 52.4 | A | 0.109 | 1.14 | 12.9 | 13.5 | 0.36 | 5.9 | Tl 54%, Au 25% |
| 54.9 | A | 0.0660 | 1.12 | 10.8 | 11.7 | 0.45 | 4.7 | Ag 31%, Au 29%, Tl 29% |
| 57.2 | A | 0.0077 | 0.157 | 1.44 | 1.55 | 0.48 | 0.6 | Au 55%, Ag 23% |
| 58.5 | A | 0.0001 | 0.879 | 6.15 | 6.09 | 0.75 | 2.2 | Au 44%, Ag 35% |
| 60.2 | A | 0.0118 | 1.05 | 7.89 | 7.65 | 0.67 | 2.6 | Ag 51%, Au 36% |
| 63.3 | A | 0.0008 | 1.19 | 8.37 | 8.29 | 0.74 | 2.6 | Au 42%, Ag 41% |
| 64.9 | A | 0.102 | 1.19 | 13.0 | 13.4 | 0.38 | 4.0 | Au 39%, Ag 38% |
| 65.5 | A | 0.0083 | 1.14 | 8.33 | 7.69 | 0.69 | 2.2 | Au 52%, Ag 28% |
| 67.7 | A | 0.0178 | 0.877 | 6.94 | 7.02 | 0.61 | 1.9 | Ag 57%, Au 24% |
| 70.9 | A | 0.0192 | 0.242 | 2.56 | 2.87 | 0.40 | 0.7 | Au 41%, Ag 27%, O 16% |
| 73.5 | A | 0.0004 | 1.03 | 7.25 | 7.61 | 0.75 | 1.8 | Ag 49%, Au 24% |
| 74.9 | A | 0.0689 | 0.234 | 4.74 | 3.89 | 0.17 | 0.9 | Ag 39%, Au 38% |
| 77.4 | A | 0.0091 | 0.220 | 1.95 | 2.21 | 0.51 | 0.5 | Ag 52%, Au 19% |
| 78.2 | A | 0.0161 | 0.476 | 4.06 | 3.97 | 0.54 | 0.8 | Ag 38%, Au 34% |
| 80.3 | A | 0.0322 | 0.506 | 4.99 | 5.21 | 0.44 | 1.0 | Au 48%, Ag 29% |
| 82.8 | A | 0.0315 | 0.420 | 4.36 | 4.54 | 0.41 | 0.9 | Ag 67%, Au 17% |
| 84.1 | A | 0.0030 | 0.474 | 3.46 | 3.80 | 0.70 | 0.7 | Au 39%, Ag 29%, O 17% |
| 88.1 | A | 0.0168 | 0.925 | 7.23 | 7.09 | 0.62 | 1.2 | Ag 31%, Au 29%, O 22% |
| 92.2 | A | 0.0498 | 0.651 | 6.80 | 7.67 | 0.40 | 1.2 | Ag 43%, Au 37% |
| 95.9 | A | 0.0007 | 1.35 | 9.46 | 11.6 | 0.75 | 1.7 | O 33%, Ag 25%, K 15% |
| 102.3 | A | 0.874 | 0.894 | 45.6 | 39.5 | 0.06 | 5.1 | O 31%, Au 22%, V 21% |
| 104.8 | A | 0.0082 | 0.266 | 2.23 | 2.38 | 0.56 | 0.3 | K 60% |
| 109.2 | A | 0.124 | 5.77 | 46.0 | 50.6 | 0.60 | 5.8 | O 47%, V 37% |
| 109.8 | A | 0.0009 | 3.63 | 25.4 | 20.3 | 0.75 | 2.3 | O 38%, V 20%, Ag 17% |
| 112.8 | A | 0.0729 | 0.383 | 5.96 | 6.73 | 0.24 | 0.7 | O 45%, Ag 23% |
| 115.7 | A | 0.0475 | 2.35 | 18.6 | 17.4 | 0.61 | 1.8 | K 29%, O 26%, V 20% |
| 117.9 | A | 0.0038 | 1.18 | 8.46 | 11.6 | 0.72 | 1.2 | K 43%, O 20% |
| 119.0 | A | 0.440 | 0.820 | 25.5 | 21.9 | 0.11 | 2.1 | K 32%, O 31%, V 21% |
| 122.9 | A | 0.0038 | 0.690 | 5.00 | 8.40 | 0.71 | 0.8 | K 36%, O 32%, V 20% |
| 124.1 | A | 0.707 | 4.33 | 62.1 | 45.2 | 0.26 | 4.1 | O 26%, K 26%, V 24% |
| 126.9 | A | 0.274 | 1.16 | 20.4 | 24.3 | 0.21 | 2.1 | O 34%, V 27%, K 19% |
| 129.5 | A | 0.219 | 0.784 | 15.3 | 19.0 | 0.18 | 1.6 | O 41%, V 26%, K 20% |
| 133.3 | A | 0.117 | 1.14 | 13.3 | 15.1 | 0.35 | 1.2 | O 46%, V 24% |
| 139.4 | A | 0.0325 | 1.77 | 13.8 | 13.2 | 0.62 | 1.0 | O 41%, V 27%, K 21% |
| 144.7 | A | 0.157 | 10.3 | 79.3 | 79.1 | 0.64 | 5.5 | O 46%, V 35% |
| 145.2 | A | 0.297 | 1.38 | 23.0 | 22.1 | 0.22 | 1.5 | O 47%, V 37% |
| 148.5 | A | 0.368 | 2.16 | 31.7 | 32.5 | 0.26 | 2.2 | O 69%, V 19% |
| 152.2 | A | 0.0365 | 1.78 | 14.1 | 17.3 | 0.61 | 1.1 | O 48%, V 39% |
| 152.8 | A | 0.291 | 6.04 | 55.4 | 56.4 | 0.49 | 3.6 | O 60%, V 29% |
| 154.9 | A | 0.537 | 5.96 | 65.9 | 62.8 | 0.37 | 3.9 | O 61%, V 30% |
| 158.4 | A | 0.156 | 1.30 | 16.2 | 23.7 | 0.32 | 1.4 | O 42%, V 40% |
| 160.5 | A | 0.0633 | 5.91 | 44.2 | 36.7 | 0.67 | 2.1 | O 50%, V 42% |
| 163.3 | A | 0.312 | 2.18 | 29.3 | 29.1 | 0.29 | 1.6 | O 57%, V 26% |
| 167.1 | A | 0.0112 | 4.88 | 34.6 | 36.9 | 0.73 | 2.0 | O 51%, V 26%, K 19% |
| 170.4 | A | 0.0368 | 0.562 | 5.59 | 10.1 | 0.43 | 0.5 | O 58%, V 22%, K 18% |
| 174.4 | A | 0.134 | 0.917 | 12.5 | 14.0 | 0.28 | 0.7 | O 41%, V 28%, K 26% |
| 175.8 | A | 0.214 | 4.05 | 37.9 | 32.0 | 0.47 | 1.6 | O 66%, V 25% |
| 180.9 | A | 0.894 | 4.18 | 69.5 | 71.8 | 0.22 | 3.4 | O 60%, V 26% |
| 184.5 | A | 0.437 | 2.08 | 34.2 | 32.3 | 0.22 | 1.5 | O 60%, V 32% |
| 186.7 | A | 0.0073 | 1.64 | 11.8 | 12.7 | 0.71 | 0.6 | O 53%, V 38% |
| 188.9 | A | 0 | 31.7 | 222 | 227 | 0.75 | 10.1 | V 61%, O 33% |
| 190.8 | A | 0.509 | 10.8 | 98.4 | 94.5 | 0.49 | 4.1 | O 59%, V 33% |
| 196.8 | A | 0.0082 | 4.42 | 31.3 | 33.0 | 0.73 | 1.4 | O 57%, V 32% |
| 198.1 | A | 0.0005 | 10.2 | 71.4 | 68.2 | 0.75 | 2.8 | O 62%, V 22% |
| 203.7 | A | 0.548 | 2.35 | 41.1 | 40.9 | 0.21 | 1.6 | O 69%, V 25% |
| 204.3 | A | 0.359 | 6.89 | 64.4 | 61.0 | 0.47 | 2.4 | O 63%, V 23% |
| 207.1 | A | 0.824 | 6.34 | 81.5 | 80.1 | 0.30 | 3.1 | O 68%, V 27% |
| 212.1 | A | 0.174 | 4.04 | 36.1 | 37.8 | 0.50 | 1.4 | O 63%, V 34% |
| 215.0 | A | 0.664 | 10.3 | 102 | 101 | 0.43 | 3.6 | O 68%, V 28% |
| 218.6 | A | 0.0225 | 9.24 | 65.7 | 67.5 | 0.73 | 2.4 | O 71%, V 22% |
| 221.8 | A | 0.373 | 8.97 | 79.5 | 76.0 | 0.51 | 2.6 | O 87% |
| 223.4 | A | 0.510 | 4.05 | 51.2 | 49.9 | 0.31 | 1.7 | O 67%, V 30% |
| 224.8 | A | 0.624 | 8.10 | 84.8 | 86.8 | 0.40 | 2.9 | O 73%, V 24% |
| 230.2 | A | 0.385 | 15.2 | 124 | 122 | 0.58 | 3.9 | O 74%, V 22% |
| 232.4 | A | 0.109 | 17.1 | 125 | 122 | 0.70 | 3.9 | O 65%, V 32% |
| 234.9 | A | 1.72 | 17.2 | 198 | 202 | 0.35 | 6.3 | O 72%, V 25% |
| 236.4 | A | 0.429 | 5.57 | 58.3 | 59.7 | 0.40 | 1.8 | O 81%, V 17% |
| 239.2 | A | 0.0015 | 7.32 | 51.3 | 51.7 | 0.75 | 1.6 | O 75%, V 22% |
| 241.0 | A | 0.0019 | 3.34 | 23.5 | 27.1 | 0.75 | 0.8 | O 74%, V 22% |
| 246.3 | A | 0.555 | 17.8 | 149 | 140 | 0.56 | 4.0 | O 81%, V 15% |
| 247.2 | A | 0.467 | 6.13 | 64.0 | 76.2 | 0.40 | 2.2 | O 75%, V 23% |
| 250.1 | A | 0.179 | 48.4 | 347 | 339 | 0.72 | 9.6 | O 79%, V 19% |
| 255.8 | A | 0.273 | 11.1 | 89.7 | 107 | 0.59 | 2.9 | O 75%, V 22% |
| 260.6 | A | 0.116 | 9.39 | 71.0 | 60.7 | 0.66 | 1.6 | O 79% |
| 262.4 | A | 0.496 | 11.1 | 100 | 97.6 | 0.50 | 2.6 | O 73%, V 23% |
| 270.5 | A | 0.139 | 40.4 | 289 | 378 | 0.72 | 9.4 | O 84% |
| 271.9 | A | 0.606 | 99.6 | 725 | 719 | 0.70 | 17.8 | O 85% |
| 276.6 | A | 2.95 | 61.1 | 560 | 460 | 0.49 | 11.1 | O 72%, V 26% |
| 282.5 | A | 0.485 | 94.9 | 686 | 729 | 0.71 | 17.0 | O 76%, V 22% |
| 285.3 | A | 0.132 | 60.0 | 426 | 394 | 0.73 | 9.1 | O 85% |
| 298.6 | A | 0.0221 | 17.5 | 123 | 132 | 0.74 | 2.8 | O 80%, V 18% |
| 303.7 | A | 0.0552 | 16.3 | 116 | 203 | 0.72 | 4.2 | O 85% |
| 305.3 | A | 5.61 | 13.3 | 346 | 317 | 0.13 | 6.6 | O 86% |
| 307.8 | A | 0.0035 | 51.0 | 357 | 287 | 0.75 | 5.9 | O 83% |
| 317.0 | A | 1.03 | 32.9 | 277 | 204 | 0.55 | 4.0 | O 72%, V 27% |
| 320.9 | A | 0.0235 | 6.47 | 46.4 | 58.7 | 0.72 | 1.1 | O 67%, V 31% |
| 323.6 | A | 0.192 | 8.78 | 70.1 | 95.1 | 0.60 | 1.8 | O 73%, V 25% |
| 330.2 | A | 2.87 | 9.85 | 198 | 202 | 0.18 | 3.7 | O 73%, V 24% |
| 332.0 | A | 0.266 | 15.0 | 117 | 96.2 | 0.63 | 1.8 | O 74%, V 22% |
| 338.3 | A | 0.450 | 9.77 | 88.7 | 73.7 | 0.49 | 1.3 | O 78%, V 20% |
| 348.4 | A | 0.414 | 7.38 | 70.3 | 66.4 | 0.46 | 1.1 | O 86% |
| 350.7 | A | 2.08 | 4.63 | 126 | 126 | 0.12 | 2.1 | O 88% |
| 352.2 | A | 0.172 | 1.87 | 20.8 | 26.5 | 0.37 | 0.4 | O 88% |
| 357.6 | A | 0.283 | 19.6 | 150 | 140 | 0.64 | 2.3 | O 85% |
| 365.4 | A | 0.149 | 3.11 | 28.5 | 30.6 | 0.49 | 0.5 | O 76%, V 22% |
| 368.9 | A | 0.0004 | 4.20 | 29.4 | 32.7 | 0.75 | 0.5 | O 88% |
| 371.8 | A | 0.0543 | 8.58 | 62.5 | 59.2 | 0.70 | 0.9 | O 83%, V 17% |
| 377.7 | A | 2.32 | 5.22 | 141 | 141 | 0.12 | 2.1 | O 85% |
| 381.6 | A | 0.0432 | 4.57 | 33.9 | 34.3 | 0.68 | 0.5 | O 88% |
| 382.9 | A | 0.446 | 7.62 | 73.4 | 73.2 | 0.45 | 1.1 | O 87% |
| 387.8 | A | 0.384 | 44.9 | 332 | 339 | 0.68 | 5.0 | O 85% |
| 392.5 | A | 0.0038 | 1.31 | 9.31 | 15.3 | 0.73 | 0.2 | O 70%, V 30% |
| 395.5 | A | 0.0512 | 9.60 | 69.5 | 79.0 | 0.71 | 1.1 | O 79%, V 21% |
| 397.2 | A | 0.804 | 0.956 | 42.9 | 24.4 | 0.07 | 0.3 | O 74%, V 25% |
| 400.7 | A | 0.419 | 11.1 | 96.3 | 124 | 0.53 | 1.7 | O 76%, V 21% |
| 402.3 | A | 1.39 | 8.88 | 125 | 98.6 | 0.27 | 1.4 | O 74%, V 25% |
| 403.4 | A | 3.52 | 2.81 | 178 | 133 | 0.05 | 1.8 | O 69%, V 29% |
| 410.2 | A | 1.32 | 3.88 | 86.8 | 121 | 0.15 | 1.6 | O 68%, V 31% |
| 411.0 | A | 0.160 | 14.0 | 105 | 124 | 0.66 | 1.7 | O 70%, V 29% |
| 413.3 | A | 8.63 | 54.1 | 767 | 564 | 0.27 | 7.5 | O 82%, V 17% |
| 418.6 | A | 0.332 | 3.36 | 38.4 | 82.6 | 0.36 | 1.1 | O 61%, V 39% |
| 419.9 | A | 2.09 | 5.09 | 130 | 139 | 0.13 | 1.8 | O 62%, V 37% |
| 425.9 | A | 0.122 | 0.807 | 11.1 | 20.8 | 0.28 | 0.3 | O 52%, V 47% |
| 427.5 | A | 0.0008 | 5.51 | 38.6 | 44.7 | 0.75 | 0.6 | O 55%, V 45% |
| 432.1 | A | 3.99 | 22.4 | 337 | 360 | 0.25 | 4.5 | O 71%, V 28% |
| 435.8 | A | 2.32 | 12.9 | 195 | 153 | 0.25 | 1.9 | O 67%, V 32% |
| 437.1 | A | 1.46 | 0.786 | 71.0 | 116 | 0.03 | 1.4 | O 57%, V 41% |
| 440.9 | A | 5.76 | 12.4 | 346 | 384 | 0.12 | 4.7 | O 70%, V 28% |
| 445.2 | A | 0.366 | 8.21 | 73.9 | 110 | 0.50 | 1.3 | O 62%, V 36% |
| 447.8 | A | 0.957 | 3.47 | 67.4 | 83.0 | 0.18 | 1.0 | O 81%, V 17% |
| 452.5 | A | 7.96 | 10.9 | 435 | 406 | 0.08 | 4.8 | O 74%, V 25% |
| 455.3 | A | 0.114 | 27.4 | 197 | 190 | 0.72 | 2.2 | O 81%, V 18% |
| 457.6 | A | 0.116 | 6.47 | 50.5 | 48.1 | 0.62 | 0.6 | O 73%, V 23% |
| 468.5 | A | 0.966 | 11.7 | 125 | 131 | 0.39 | 1.5 | O 73%, V 27% |
| 471.2 | A | 0.0292 | 13.9 | 98.8 | 94.2 | 0.73 | 1.0 | O 68%, V 31% |
| 474.9 | A | 1.99 | 18.4 | 218 | 182 | 0.34 | 2.0 | O 73%, V 26% |
| 476.7 | A | 4.75 | 9.11 | 278 | 216 | 0.11 | 2.4 | O 69%, V 30% |
| 478.8 | A | 0.0002 | 10.8 | 75.5 | 73.0 | 0.75 | 0.8 | O 72%, V 24% |
| 480.9 | A | 6.55 | 32.1 | 520 | 546 | 0.23 | 5.9 | O 74%, V 25% |
| 495.1 | A | 0.769 | 19.0 | 168 | 128 | 0.52 | 1.3 | O 85%; stretches V–O |
| 500.2 | A | 1.16 | 24.2 | 221 | 188 | 0.49 | 1.9 | O 84% |
| 505.7 | A | 0.172 | 63.1 | 450 | 356 | 0.73 | 3.6 | O 89% |
| 510.4 | A | 0.0743 | 60.0 | 423 | 353 | 0.74 | 3.5 | O 84%, V 16% |
| 529.7 | A | 2.57 | 251 | 1876 | 1550 | 0.67 | 14.7 | O 88%; stretches V–O |
| 532.1 | A | 0.0146 | 113 | 792 | 788 | 0.75 | 7.4 | O 87%; stretches V–O |
| 638.8 | A | 7.37 | 11.4 | 411 | 376 | 0.09 | 2.8 | O 87%; stretches V–O |
| 662.5 | A | 0.655 | 12.0 | 113 | 114 | 0.46 | 0.8 | O 84%, V 15%; stretches V–O |
| 666.9 | A | 0.0483 | 28.2 | 199 | 208 | 0.74 | 1.5 | O 95%; stretches V–O |
| 685.9 | A | 5.36 | 15.7 | 352 | 287 | 0.16 | 1.9 | O 85%; stretches V–O |
| 700.8 | A | 4.08 | 44.6 | 496 | 583 | 0.37 | 3.9 | O 86%; stretches V–O |
| 708.4 | A | 0.477 | 495 | 3485 | 3427 | 0.74 | 22.3 | O 92%; stretches V–O |
| 713.8 | A | 8.94 | 34.1 | 641 | 614 | 0.19 | 4.0 | O 86%; stretches V–O |
| 716.5 | A | 2.07 | 88.2 | 710 | 496 | 0.59 | 3.2 | O 88%; stretches V–O |
| 732.5 | A | 0.0606 | 51.6 | 364 | 374 | 0.74 | 2.3 | O 85%; stretches V–O |
| 743.3 | A | 71.7 | 81.5 | 3799 | 2637 | 0.07 | 16.2 | O 86%; stretches V–O |
| 755.3 | A | 6.73 | 5.30 | 340 | 1230 | 0.05 | 7.4 | O 88%; stretches V–O |
| 772.1 | A | 74.3 | 129 | 4249 | 3706 | 0.10 | 21.6 | O 85%; stretches V–O |
| 781.4 | A | 0.440 | 53.0 | 390 | 395 | 0.69 | 2.3 | O 87%; stretches V–O |
| 784.5 | A | 0.0707 | 14.5 | 105 | 107 | 0.71 | 0.6 | O 87%; stretches V–O |
| 803.1 | A | 8.99 | 57.7 | 809 | 692 | 0.27 | 3.8 | O 82%, V 18%; stretches V–O |
| 809.0 | A | 7.16 | 87.7 | 936 | 878 | 0.39 | 4.8 | O 80%, V 20%; stretches V–O |
| 815.3 | A | 6.91 | 36.5 | 566 | 700 | 0.24 | 3.8 | O 81%, V 19%; stretches V–O |
| 827.0 | A | 79.2 | 311 | 5743 | 5808 | 0.19 | 31.1 | O 81%, V 18%; stretches V–O |
| 849.4 | A | 0.307 | 54.9 | 398 | 537 | 0.71 | 2.8 | O 76%, V 24%; stretches V–O |
| 862.0 | A | 6.13 | 48.8 | 618 | 932 | 0.31 | 4.7 | O 73%, V 27%; stretches V–O |
| 870.4 | A | 5.80 | 24.1 | 430 | 672 | 0.20 | 3.4 | O 72%, V 28%; stretches V–O |
| 877.2 | A | 68.5 | 110 | 3855 | 2119 | 0.09 | 10.5 | O 77%, V 23%; stretches V–O |
| 884.9 | A | 11.3 | 156 | 1596 | 1645 | 0.41 | 8.1 | O 79%, V 21%; stretches V–O |
| 888.6 | A | 37.3 | 94.1 | 2336 | 1438 | 0.14 | 7.0 | O 78%, V 22%; stretches V–O |
| 893.2 | A | 4.02 | 13.7 | 277 | 399 | 0.17 | 1.9 | O 82%, V 18%; stretches V–O |
| 901.6 | A | 3.30 | 52.8 | 518 | 725 | 0.44 | 3.5 | O 83%, V 17%; stretches V–O |
| 911.3 | A | 12.6 | 57.8 | 974 | 1379 | 0.22 | 6.5 | O 79%, V 20%; stretches V–O |
| 916.3 | A | 0.145 | 41.7 | 299 | 1565 | 0.72 | 7.4 | O 80%, V 20%; stretches V–O |
| 920.1 | A | 108 | 52.0 | 5211 | 3493 | 0.03 | 16.4 | O 79%, V 21%; stretches V–O |
| 925.2 | A | 35.9 | 21.5 | 1768 | 1964 | 0.04 | 9.1 | O 82%, V 18%; stretches V–O |
| 930.4 | A | 59.8 | 94.8 | 3356 | 3615 | 0.09 | 16.7 | O 79%, V 21%; stretches V–O |
| 943.5 | A | 194 | 52.5 | 9116 | 8006 | 0.02 | 36.3 | O 78%, V 22%; stretches V–O |
| 953.2 | A | 5.10 | 19.9 | 369 | 281 | 0.19 | 1.3 | O 78%, V 22%; stretches V–O |
| 966.1 | A | 503 | 165 | 23799 | 22715 | 0.02 | 100.0 | O 76%, V 24%; stretches V–O |

The Raman tensors are static ones, which hold for a laser well below the crystal's electronic transitions. On its k-mesh, r²SCAN+rVV10 gives a gap of 1.59 eV and a smallest direct gap of 1.60 eV. The r²SCAN run for the field gives a gap of 1.59 eV on its own mesh. The laser's 2.33 eV is above every gap calculated here, so the crystal is likely to absorb the light and scatter it resonantly.

These gaps are only a guide to where absorption starts, since semilocal functionals tend to make gaps too small, a k-mesh can miss the band edges, and excitons are left out. The modes' frequencies and symmetries don't depend on the laser, but the strengths are those of scattering far from resonance, and a spectrum measured with this laser may have different ones.

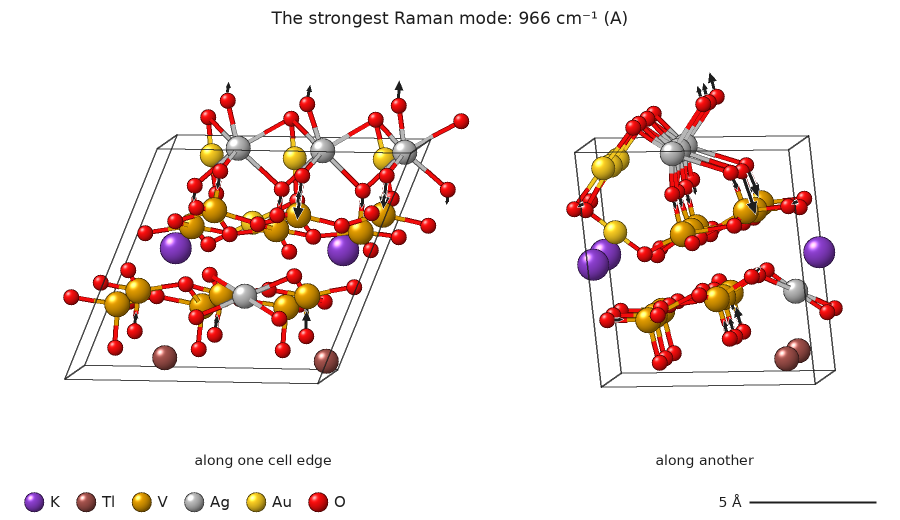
The strongest Raman mode of ordering F1-2 (P1), at 966 cm⁻¹ (A). Its kinetic energy and motion: O 76%, V 24%; stretches V–O. The arrows give the atoms' displacements, much enlarged and seen along two edges of the cell. Those under 15% of the largest are left out.

With each line a Lorentzian of 6 cm⁻¹, an assumed width, the spectrum's peaks are as follows, in % of the tallest.

| cm⁻¹ | Height |
| --- | --- |
| 32 | 4.1 |
| 40 | 7.5 |
| 54 | 12.7 |
| 64 | 12.1 |
| 73 | 5.9 |
| 88 | 3.6 |
| 96 | 4.4 |
| 103 | 7.8 |
| 110 | 10.6 |
| 118 | 7.3 |
| 124 | 8.4 |
| 145 | 10.0 |
| 154 | 10.4 |
| 189 | 15.6 |
| 198 | 7.7 |
| 205 | 8.3 |
| 215 | 8.1 |
| 224 | 9.8 |
| 234 | 14.0 |
| 250 | 15.2 |
| 262 | 9.2 |
| 272 | 31.3 |
| 283 | 26.7 |
| 306 | 15.2 |
| 317 | 6.8 |
| 330 | 6.6 |
| 350 | 4.3 |
| 357 | 3.6 |
| 372 | 2.6 |
| 378 | 3.8 |
| 388 | 6.5 |
| 402 | 6.2 |
| 413 | 10.9 |
| 432 | 7.3 |
| 436 | 7.1 |
| 441 | 7.6 |
| 453 | 7.6 |
| 480 | 8.4 |
| 501 | 4.0 |
| 506 | 5.8 |
| 510 | 5.5 |
| 530 | 19.6 |
| 639 | 3.0 |
| 667 | 2.1 |
| 686 | 2.8 |
| 708 | 24.3 |
| 733 | 4.5 |
| 743 | 17.2 |
| 755 | 9.3 |
| 772 | 22.4 |
| 804 | 6.1 |
| 809 | 7.6 |
| 815 | 7.2 |
| 827 | 31.7 |
| 850 | 4.2 |
| 862 | 6.5 |
| 871 | 6.9 |
| 877 | 13.4 |
| 886 | 13.6 |
| 902 | 6.6 |
| 920 | 24.6 |
| 925 | 20.2 |
| 930 | 23.3 |
| 944 | 39.4 |
| 966 | 100.0 |

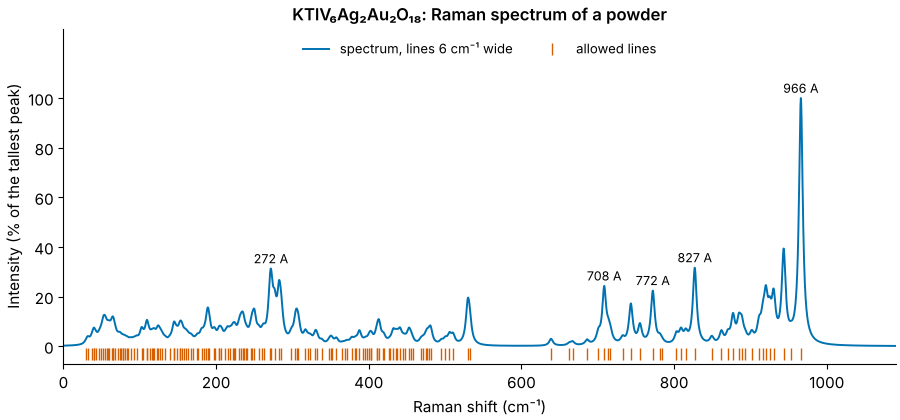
The Stokes Raman spectrum of a powder of ordering F1-2 (P1), for a laser at 532 nm and 300 K, with resonance left out, with an assumed width of 6 cm⁻¹. The ticks mark every real line that symmetry allows.

#### Error bars

The program's estimate of 0.519 Å² is 1% of the largest slope, 56.4 Å². An area goes as a slope's square, so the strongest lines' areas are within about 2%, and weak lines' less well.

The error bars are numerical, and rounded up. They leave out the functional's own error, which is usually the larger, and all effects of temperature.

### The polymorph's average

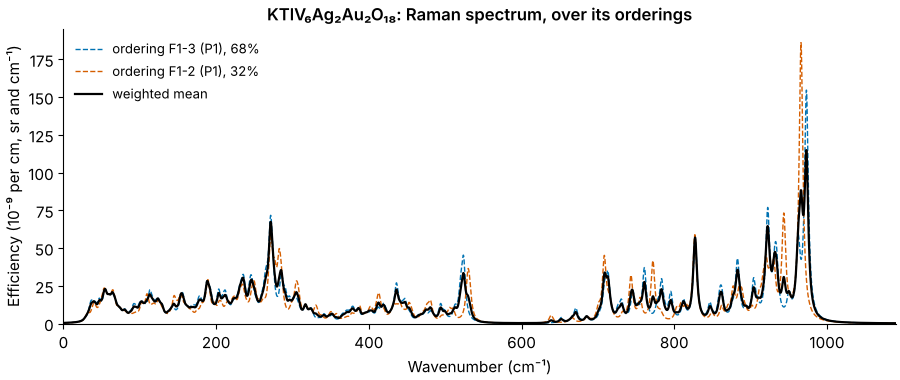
The Raman spectrum of each ordering that was calculated, with the share of the polymorph that it stands for at 300 K, and their mean, weighted by those shares alone. Real disorder would also widen the lines.

```
Our DFT code, r²SCAN, the Raman tensors by third-order perturbation theory: 60 atoms (P1 at rest), 3×3×3 k-points, 500 eV, 13.4 min on one NVIDIA GB200 GPU
Our DFT code, r²SCAN, the Raman tensors by third-order perturbation theory: 60 atoms (P1 at rest), 3×3×3 k-points, 500 eV, 34 s on one NVIDIA H100 GPU
```

### Limits

The polarisability is the static one. Widths are assumed, and overtones and longitudinal lines are left out.

## Raman spectra of a single crystal: polymorph F1 of KTlV6Ag2Au2O18

### Ordering F1-3 (P1)

It stands for 68% of the polymorph at 300 K. Its modes are its own, so what follows isn't averaged with other orderings.

The modes are from r²SCAN+rVV10, and the response to a field from r²SCAN, in our DFT code.

A single crystal shows a mode's Raman tensor entry by entry. With the laser polarised along i and the analyser along j, a line's area goes as the square of the entry ij, summed over a degenerate mode's partners, times (ν₀ − ν)⁴ (n + 1)/ν, as in a powder. The tensors are those calculated for the Raman spectrum, in the Cartesian axes of the relaxed cell, and are printed in its log.

The largest area is that of the mode at 973 cm⁻¹ (A) in the geometry yy, where the squared entry is 644.4960 Å⁴/amu. With that as 100, at 532 nm and 300 K, the areas are:

| cm⁻¹ | Symmetry | xx | yy | zz | yz | xz | xy |
| --- | --- | --- | --- | --- | --- | --- | --- |
| 28.8 | A | 0.3 | 0.4 | 0.5 | 0.0 | 0.0 | 0.0 |
| 33.4 | A | 0.2 | 0.0 | 1.1 | 0.4 | 0.0 | 0.1 |
| 35.7 | A | 5.2 | 0.0 | 0.0 | 0.1 | 0.2 | 3.1 |
| 37.2 | A | 1.2 | 0.4 | 0.5 | 0.5 | 1.4 | 0.2 |
| 39.8 | A | 0.8 | 3.3 | 0.9 | 0.7 | 0.8 | 0.3 |
| 42.1 | A | 1.6 | 0.0 | 1.8 | 1.8 | 0.3 | 0.0 |
| 46.3 | A | 0.6 | 1.7 | 1.2 | 0.1 | 0.4 | 0.3 |
| 47.3 | A | 1.2 | 8.2 | 0.2 | 1.2 | 0.1 | 0.0 |
| 52.8 | A | 0.0 | 3.1 | 0.7 | 1.4 | 0.6 | 0.0 |
| 54.4 | A | 0.5 | 7.4 | 2.3 | 0.5 | 0.2 | 0.9 |
| 55.6 | A | 0.5 | 1.4 | 0.7 | 0.0 | 1.5 | 1.9 |
| 57.6 | A | 0.0 | 0.0 | 0.6 | 0.0 | 0.3 | 0.1 |
| 59.2 | A | 0.7 | 0.0 | 0.7 | 0.6 | 0.0 | 0.4 |
| 59.9 | A | 0.4 | 0.8 | 2.4 | 2.3 | 0.0 | 1.5 |
| 63.5 | A | 1.3 | 5.7 | 0.6 | 0.8 | 0.3 | 0.4 |
| 64.1 | A | 0.0 | 0.5 | 1.0 | 0.4 | 1.1 | 0.2 |
| 66.3 | A | 0.5 | 0.4 | 2.4 | 0.0 | 0.3 | 0.3 |
| 67.6 | A | 0.1 | 0.0 | 0.5 | 2.2 | 2.3 | 0.6 |
| 71.3 | A | 0.1 | 1.3 | 2.5 | 0.3 | 0.2 | 0.4 |
| 73.8 | A | 1.7 | 0.1 | 0.3 | 0.2 | 0.1 | 0.2 |
| 75.3 | A | 0.3 | 0.6 | 0.1 | 0.4 | 0.0 | 0.2 |
| 79.2 | A | 0.2 | 0.1 | 0.0 | 0.1 | 0.1 | 0.0 |
| 79.8 | A | 0.5 | 1.3 | 0.1 | 0.0 | 0.7 | 0.1 |
| 80.8 | A | 0.5 | 2.2 | 1.8 | 0.1 | 0.0 | 0.0 |
| 85.5 | A | 0.2 | 0.0 | 0.0 | 0.1 | 0.0 | 0.0 |
| 87.3 | A | 0.6 | 1.9 | 0.4 | 0.0 | 0.3 | 0.2 |
| 91.8 | A | 0.6 | 0.2 | 4.1 | 0.2 | 0.0 | 3.3 |
| 95.1 | A | 1.4 | 0.6 | 2.0 | 0.1 | 0.6 | 1.8 |
| 100.3 | A | 2.8 | 5.5 | 0.9 | 0.1 | 0.6 | 0.1 |
| 102.8 | A | 0.0 | 0.5 | 1.0 | 1.0 | 1.6 | 1.2 |
| 106.3 | A | 0.2 | 2.4 | 1.5 | 0.7 | 0.6 | 0.0 |
| 108.3 | A | 0.1 | 0.2 | 0.6 | 0.0 | 0.1 | 0.0 |
| 112.7 | A | 0.1 | 0.4 | 4.2 | 0.6 | 2.0 | 0.4 |
| 113.2 | A | 7.4 | 0.1 | 2.6 | 1.2 | 1.7 | 0.0 |
| 115.7 | A | 4.3 | 0.0 | 0.0 | 0.0 | 1.6 | 0.0 |
| 117.5 | A | 2.3 | 0.2 | 0.5 | 0.1 | 0.1 | 0.9 |
| 120.5 | A | 0.9 | 0.0 | 0.2 | 0.6 | 0.6 | 0.4 |
| 123.2 | A | 2.3 | 5.3 | 1.3 | 1.4 | 0.4 | 0.7 |
| 125.2 | A | 0.8 | 1.5 | 0.4 | 0.2 | 0.1 | 0.8 |
| 128.5 | A | 0.0 | 3.9 | 2.6 | 0.1 | 0.1 | 0.2 |
| 129.4 | A | 1.9 | 0.2 | 1.5 | 0.0 | 0.1 | 0.1 |
| 137.5 | A | 0.0 | 1.9 | 2.3 | 0.2 | 0.4 | 0.2 |
| 141.5 | A | 1.3 | 1.7 | 0.9 | 0.1 | 0.6 | 0.0 |
| 144.2 | A | 2.0 | 1.7 | 2.0 | 0.0 | 0.7 | 0.1 |
| 148.9 | A | 1.0 | 0.3 | 0.1 | 0.0 | 0.5 | 0.0 |
| 153.7 | A | 2.1 | 1.6 | 1.5 | 0.6 | 3.6 | 2.6 |
| 155.0 | A | 0.0 | 0.1 | 0.0 | 0.6 | 0.0 | 0.1 |
| 155.9 | A | 1.7 | 0.0 | 1.5 | 0.6 | 0.0 | 0.2 |
| 156.9 | A | 5.4 | 3.2 | 0.6 | 0.0 | 0.0 | 1.5 |
| 161.4 | A | 1.5 | 0.2 | 0.5 | 0.0 | 1.2 | 0.0 |
| 163.3 | A | 0.9 | 0.0 | 1.1 | 0.0 | 0.1 | 0.4 |
| 166.7 | A | 2.2 | 1.8 | 0.1 | 0.0 | 0.0 | 0.6 |
| 169.9 | A | 3.8 | 0.0 | 3.2 | 0.5 | 0.0 | 0.1 |
| 172.6 | A | 0.1 | 1.2 | 0.1 | 0.0 | 0.0 | 0.3 |
| 176.6 | A | 0.2 | 2.0 | 2.3 | 0.4 | 0.2 | 0.9 |
| 178.9 | A | 2.4 | 8.7 | 2.6 | 0.0 | 1.4 | 0.0 |
| 182.3 | A | 0.1 | 1.5 | 0.8 | 0.5 | 0.2 | 0.0 |
| 187.7 | A | 9.5 | 4.6 | 2.7 | 0.1 | 7.2 | 0.8 |
| 189.6 | A | 0.2 | 0.0 | 0.1 | 0.2 | 0.6 | 0.0 |
| 192.1 | A | 0.0 | 0.8 | 6.9 | 0.1 | 3.5 | 2.9 |
| 194.4 | A | 0.2 | 0.2 | 2.4 | 0.3 | 0.3 | 0.3 |
| 200.1 | A | 0.7 | 0.0 | 0.5 | 0.0 | 0.1 | 0.2 |
| 203.3 | A | 0.2 | 4.2 | 10.6 | 0.3 | 4.1 | 0.6 |
| 209.1 | A | 2.1 | 7.9 | 0.6 | 0.1 | 0.2 | 0.9 |
| 211.6 | A | 0.2 | 0.9 | 4.8 | 0.8 | 0.0 | 0.8 |
| 212.4 | A | 0.8 | 0.5 | 6.1 | 1.0 | 1.4 | 0.6 |
| 216.4 | A | 0.0 | 0.2 | 0.2 | 1.8 | 0.0 | 0.1 |
| 217.6 | A | 0.0 | 0.3 | 0.0 | 0.6 | 0.2 | 0.0 |
| 222.3 | A | 0.4 | 0.2 | 6.9 | 0.1 | 0.0 | 1.3 |
| 225.4 | A | 1.2 | 0.0 | 0.3 | 0.3 | 1.6 | 0.1 |
| 227.3 | A | 0.0 | 0.5 | 0.5 | 2.1 | 0.1 | 0.0 |
| 230.5 | A | 7.9 | 0.0 | 1.3 | 0.7 | 2.2 | 0.0 |
| 233.3 | A | 13.8 | 0.0 | 0.2 | 0.1 | 0.2 | 0.1 |
| 235.8 | A | 4.9 | 1.3 | 0.4 | 5.5 | 5.5 | 0.3 |
| 237.1 | A | 0.5 | 0.2 | 0.5 | 0.7 | 0.9 | 0.9 |
| 243.4 | A | 0.1 | 4.4 | 0.5 | 0.5 | 0.1 | 0.0 |
| 244.2 | A | 0.0 | 3.3 | 0.8 | 0.7 | 1.1 | 0.5 |
| 245.8 | A | 0.8 | 0.5 | 0.1 | 9.9 | 0.0 | 0.7 |
| 246.9 | A | 2.9 | 0.0 | 0.5 | 0.5 | 2.7 | 0.9 |
| 249.3 | A | 0.8 | 0.3 | 4.3 | 1.6 | 0.0 | 0.3 |
| 252.6 | A | 1.5 | 0.9 | 2.6 | 0.5 | 0.3 | 0.2 |
| 259.8 | A | 0.2 | 2.8 | 2.4 | 1.5 | 1.7 | 0.1 |
| 264.2 | A | 0.7 | 6.4 | 0.0 | 5.2 | 1.3 | 0.0 |
| 266.2 | A | 0.1 | 2.6 | 6.4 | 3.1 | 0.0 | 0.4 |
| 271.3 | A | 36.7 | 3.9 | 5.5 | 2.6 | 17.6 | 4.8 |
| 273.9 | A | 1.6 | 9.0 | 5.9 | 6.6 | 0.3 | 1.0 |
| 285.5 | A | 0.3 | 2.5 | 18.5 | 7.0 | 2.7 | 0.0 |
| 290.4 | A | 0.7 | 6.6 | 3.7 | 0.9 | 0.2 | 5.4 |
| 296.1 | A | 1.5 | 4.6 | 3.7 | 0.6 | 2.4 | 0.1 |
| 301.3 | A | 1.1 | 1.8 | 0.1 | 0.8 | 0.6 | 1.5 |
| 305.2 | A | 4.4 | 0.9 | 0.0 | 0.0 | 3.5 | 0.1 |
| 308.6 | A | 0.2 | 0.7 | 0.0 | 1.1 | 1.5 | 1.7 |
| 316.2 | A | 0.0 | 0.1 | 0.0 | 0.0 | 0.2 | 0.4 |
| 317.2 | A | 0.1 | 0.0 | 6.3 | 0.2 | 9.6 | 0.9 |
| 323.0 | A | 0.1 | 0.1 | 1.4 | 0.0 | 1.4 | 0.6 |
| 325.1 | A | 0.4 | 3.5 | 0.2 | 0.5 | 0.0 | 0.3 |
| 334.6 | A | 0.2 | 0.1 | 0.3 | 0.5 | 0.0 | 0.1 |
| 341.3 | A | 0.3 | 0.0 | 3.8 | 0.0 | 1.4 | 0.4 |
| 347.1 | A | 1.8 | 0.6 | 0.0 | 0.0 | 0.2 | 0.3 |
| 352.2 | A | 0.1 | 2.1 | 2.5 | 0.0 | 0.2 | 0.7 |
| 364.1 | A | 0.9 | 0.4 | 0.6 | 0.0 | 0.3 | 0.0 |
| 366.0 | A | 0.3 | 0.3 | 0.8 | 0.0 | 0.0 | 0.9 |
| 368.8 | A | 0.7 | 0.1 | 0.2 | 0.0 | 0.0 | 0.6 |
| 371.0 | A | 0.2 | 2.3 | 1.2 | 0.1 | 0.2 | 0.0 |
| 373.9 | A | 1.1 | 0.3 | 0.2 | 0.2 | 0.0 | 0.4 |
| 376.8 | A | 0.4 | 2.7 | 2.0 | 0.0 | 0.1 | 0.3 |
| 379.5 | A | 0.4 | 0.0 | 0.6 | 0.2 | 0.0 | 4.6 |
| 384.5 | A | 0.7 | 0.0 | 0.2 | 0.0 | 0.9 | 0.0 |
| 386.3 | A | 3.1 | 0.6 | 0.5 | 0.7 | 0.2 | 2.3 |
| 393.5 | A | 0.0 | 1.0 | 0.6 | 0.0 | 0.0 | 1.8 |
| 396.0 | A | 0.0 | 0.1 | 1.0 | 0.0 | 0.0 | 0.7 |
| 397.2 | A | 0.3 | 0.1 | 0.1 | 0.0 | 0.2 | 0.0 |
| 399.8 | A | 1.3 | 0.9 | 0.5 | 0.1 | 1.6 | 0.1 |
| 404.1 | A | 0.1 | 1.4 | 3.1 | 0.0 | 0.2 | 0.1 |
| 405.1 | A | 1.4 | 0.1 | 0.6 | 0.0 | 0.0 | 0.0 |
| 410.4 | A | 0.3 | 0.2 | 0.3 | 0.3 | 0.0 | 0.1 |
| 412.4 | A | 0.1 | 3.5 | 6.1 | 0.2 | 0.5 | 0.8 |
| 417.7 | A | 1.8 | 0.4 | 0.0 | 0.3 | 1.1 | 0.3 |
| 419.0 | A | 0.3 | 0.3 | 0.1 | 0.0 | 0.6 | 0.0 |
| 420.2 | A | 0.1 | 2.5 | 6.3 | 0.1 | 0.6 | 0.1 |
| 423.5 | A | 0.6 | 0.1 | 0.5 | 0.0 | 0.4 | 0.0 |
| 429.0 | A | 0.3 | 0.4 | 1.3 | 0.5 | 0.0 | 0.2 |
| 432.7 | A | 0.2 | 0.7 | 0.5 | 0.0 | 0.0 | 0.2 |
| 436.1 | A | 0.1 | 14.9 | 12.3 | 0.0 | 2.6 | 0.0 |
| 439.9 | A | 0.4 | 0.0 | 0.0 | 0.1 | 0.6 | 0.0 |
| 442.2 | A | 0.1 | 0.6 | 0.1 | 0.3 | 0.0 | 0.1 |
| 444.1 | A | 1.2 | 0.7 | 3.2 | 0.0 | 0.0 | 0.4 |
| 447.5 | A | 2.3 | 3.6 | 5.8 | 0.3 | 0.7 | 1.5 |
| 452.5 | A | 0.6 | 0.2 | 0.0 | 0.0 | 0.4 | 0.1 |
| 453.4 | A | 3.7 | 0.5 | 0.2 | 0.1 | 0.2 | 0.0 |
| 464.3 | A | 0.9 | 0.0 | 0.0 | 0.0 | 0.2 | 1.1 |
| 466.4 | A | 1.3 | 0.8 | 0.1 | 0.1 | 0.1 | 0.0 |
| 470.6 | A | 1.2 | 0.2 | 0.4 | 0.1 | 0.2 | 0.1 |
| 473.9 | A | 0.0 | 3.0 | 0.5 | 0.1 | 0.0 | 0.3 |
| 474.8 | A | 0.0 | 0.7 | 0.0 | 0.3 | 0.3 | 0.9 |
| 480.0 | A | 0.4 | 3.0 | 0.2 | 0.2 | 0.2 | 0.5 |
| 481.5 | A | 0.0 | 0.4 | 0.5 | 0.5 | 0.1 | 1.3 |
| 484.9 | A | 0.1 | 0.1 | 0.3 | 0.1 | 0.4 | 0.2 |
| 494.0 | A | 8.7 | 8.0 | 0.0 | 0.1 | 0.1 | 0.4 |
| 499.4 | A | 0.6 | 0.0 | 1.7 | 3.2 | 1.1 | 0.0 |
| 512.8 | A | 1.1 | 0.4 | 0.0 | 1.5 | 0.0 | 1.8 |
| 520.3 | A | 0.0 | 2.8 | 5.0 | 6.3 | 0.1 | 0.4 |
| 524.1 | A | 0.1 | 21.0 | 21.2 | 16.1 | 0.7 | 4.0 |
| 652.0 | A | 1.5 | 0.4 | 0.1 | 0.1 | 1.6 | 0.3 |
| 666.0 | A | 1.1 | 0.4 | 0.0 | 0.0 | 0.1 | 0.3 |
| 671.1 | A | 0.1 | 1.4 | 5.2 | 0.0 | 3.9 | 0.3 |
| 685.0 | A | 4.2 | 0.1 | 0.0 | 0.3 | 0.0 | 0.0 |
| 702.4 | A | 0.2 | 2.2 | 0.3 | 0.1 | 0.2 | 0.1 |
| 708.8 | A | 1.5 | 2.1 | 0.6 | 0.2 | 7.0 | 0.7 |
| 713.2 | A | 11.9 | 0.8 | 12.5 | 0.1 | 19.2 | 4.5 |
| 726.4 | A | 1.4 | 7.1 | 3.1 | 0.2 | 0.2 | 0.0 |
| 730.9 | A | 0.2 | 11.9 | 6.2 | 1.3 | 1.9 | 0.8 |
| 745.6 | A | 3.6 | 12.7 | 3.2 | 1.4 | 0.2 | 1.1 |
| 752.1 | A | 0.1 | 0.9 | 0.4 | 0.1 | 0.0 | 0.3 |
| 760.9 | A | 21.0 | 4.1 | 17.0 | 0.0 | 8.2 | 0.1 |
| 777.8 | A | 3.6 | 3.9 | 1.3 | 0.1 | 0.1 | 0.2 |
| 783.4 | A | 11.6 | 12.4 | 7.7 | 0.1 | 3.7 | 1.9 |
| 788.1 | A | 0.9 | 0.1 | 0.3 | 0.1 | 0.0 | 0.0 |
| 795.5 | A | 7.7 | 2.8 | 1.3 | 1.8 | 0.1 | 4.2 |
| 812.2 | A | 0.1 | 0.2 | 0.0 | 1.7 | 0.0 | 5.6 |
| 827.4 | A | 36.0 | 11.0 | 10.6 | 0.3 | 7.5 | 0.4 |
| 846.7 | A | 8.9 | 4.8 | 1.0 | 0.7 | 0.0 | 1.7 |
| 859.6 | A | 9.6 | 9.6 | 6.5 | 0.3 | 0.5 | 0.3 |
| 862.2 | A | 14.6 | 1.3 | 1.6 | 0.4 | 1.1 | 0.1 |
| 876.0 | A | 0.4 | 3.1 | 1.2 | 0.0 | 0.1 | 0.0 |
| 882.3 | A | 6.5 | 27.4 | 10.9 | 1.3 | 0.1 | 3.8 |
| 883.7 | A | 2.9 | 6.1 | 0.0 | 0.0 | 2.5 | 3.0 |
| 894.5 | A | 4.4 | 0.7 | 0.1 | 0.3 | 0.0 | 0.3 |
| 904.0 | A | 2.9 | 31.2 | 1.6 | 0.6 | 0.0 | 0.7 |
| 909.0 | A | 3.8 | 1.4 | 1.7 | 0.1 | 0.1 | 0.0 |
| 921.7 | A | 10.6 | 2.0 | 1.0 | 0.0 | 0.0 | 0.1 |
| 922.6 | A | 46.5 | 22.6 | 13.7 | 0.0 | 0.0 | 0.6 |
| 931.6 | A | 2.4 | 14.0 | 2.1 | 0.0 | 0.1 | 0.1 |
| 934.0 | A | 9.4 | 28.8 | 8.6 | 3.2 | 0.0 | 1.0 |
| 950.2 | A | 8.5 | 2.7 | 4.3 | 0.0 | 0.1 | 0.6 |
| 962.3 | A | 21.4 | 28.7 | 21.4 | 0.8 | 0.7 | 0.1 |
| 973.1 | A | 46.6 | 100.0 | 45.1 | 2.8 | 0.0 | 0.7 |

The polar modes' values are for transverse waves, and a geometry that makes a longitudinal or an oblique wave would shift them.

The Raman tensors are static ones, which hold for a laser well below the crystal's electronic transitions. On its k-mesh, r²SCAN+rVV10 gives a gap of 1.64 eV and a smallest direct gap of 1.66 eV. The r²SCAN run for the field gives a gap of 1.64 eV on its own mesh. The laser's 2.33 eV is above every gap calculated here, so the crystal is likely to absorb the light and scatter it resonantly.

These gaps are only a guide to where absorption starts, since semilocal functionals tend to make gaps too small, a k-mesh can miss the band edges, and excitons are left out. The modes' frequencies and symmetries don't depend on the laser, but the strengths are those of scattering far from resonance, and a spectrum measured with this laser may have different ones.

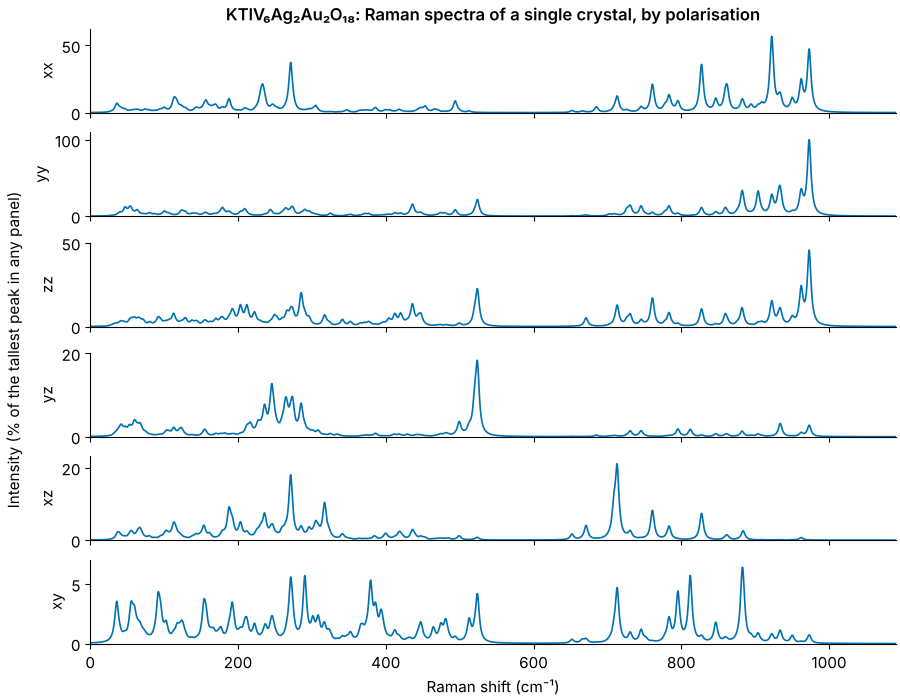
The Raman spectra of a single crystal of ordering F1-3 (P1) at 532 nm and 300 K, with resonance left out. Each panel's two letters are the Cartesian axes along which the incoming and the scattered light are polarised, and each has its own scale. Lines are drawn 6 cm⁻¹ wide.

### Ordering F1-2 (P1)

It stands for 32% of the polymorph at 300 K. Its modes are its own, so what follows isn't averaged with other orderings.

The modes are from r²SCAN+rVV10, and the response to a field from r²SCAN, in our DFT code.

A single crystal shows a mode's Raman tensor entry by entry. With the laser polarised along i and the analyser along j, a line's area goes as the square of the entry ij, summed over a degenerate mode's partners, times (ν₀ − ν)⁴ (n + 1)/ν, as in a powder. The tensors are those calculated for the Raman spectrum, in the Cartesian axes of the relaxed cell, and are printed in its log.

The largest area is that of the mode at 966 cm⁻¹ (A) in the geometry yy, where the squared entry is 801.2084 Å⁴/amu. With that as 100, at 532 nm and 300 K, the areas are:

| cm⁻¹ | Symmetry | xx | yy | zz | yz | xz | xy |
| --- | --- | --- | --- | --- | --- | --- | --- |
| 30.1 | A | 0.1 | 0.2 | 0.0 | 0.0 | 0.1 | 0.0 |
| 31.8 | A | 0.3 | 0.1 | 1.2 | 0.9 | 0.6 | 1.3 |
| 37.2 | A | 0.5 | 0.1 | 0.1 | 0.1 | 0.6 | 0.2 |
| 39.8 | A | 2.2 | 2.2 | 0.2 | 1.0 | 0.4 | 0.6 |
| 40.0 | A | 1.7 | 0.9 | 1.6 | 0.2 | 0.0 | 0.0 |
| 42.9 | A | 0.1 | 0.0 | 0.2 | 0.3 | 0.4 | 0.3 |
| 47.1 | A | 0.4 | 3.1 | 0.1 | 0.2 | 0.0 | 0.3 |
| 49.5 | A | 0.2 | 0.4 | 2.3 | 0.0 | 0.6 | 0.1 |
| 52.4 | A | 0.3 | 8.5 | 0.0 | 1.0 | 0.2 | 1.2 |
| 54.9 | A | 0.3 | 2.2 | 2.7 | 2.1 | 0.5 | 0.2 |
| 57.2 | A | 0.1 | 0.6 | 0.1 | 0.2 | 0.0 | 0.1 |
| 58.5 | A | 0.2 | 0.6 | 1.4 | 0.1 | 0.0 | 1.7 |
| 60.2 | A | 1.2 | 0.3 | 0.4 | 2.0 | 0.4 | 0.3 |
| 63.3 | A | 0.3 | 0.2 | 0.0 | 0.1 | 1.2 | 1.9 |
| 64.9 | A | 1.3 | 3.8 | 0.1 | 0.8 | 0.3 | 1.0 |
| 65.5 | A | 0.0 | 0.0 | 1.3 | 0.6 | 0.7 | 1.3 |
| 67.7 | A | 0.2 | 2.0 | 0.6 | 0.0 | 1.0 | 0.0 |
| 70.9 | A | 0.1 | 1.2 | 0.1 | 0.1 | 0.0 | 0.0 |
| 73.5 | A | 0.0 | 0.7 | 1.3 | 0.0 | 0.4 | 0.9 |
| 74.9 | A | 0.1 | 0.2 | 1.6 | 0.1 | 0.0 | 0.1 |
| 77.4 | A | 0.0 | 0.0 | 0.6 | 0.2 | 0.0 | 0.0 |
| 78.2 | A | 0.3 | 1.8 | 0.0 | 0.0 | 0.0 | 0.0 |
| 80.3 | A | 1.6 | 0.3 | 0.3 | 0.0 | 0.1 | 0.1 |
| 82.8 | A | 0.0 | 1.7 | 0.0 | 0.1 | 0.0 | 0.0 |
| 84.1 | A | 0.2 | 0.0 | 0.0 | 0.3 | 0.2 | 0.3 |
| 88.1 | A | 0.2 | 0.0 | 2.1 | 0.2 | 0.0 | 0.2 |
| 92.2 | A | 0.0 | 0.6 | 0.3 | 0.3 | 0.0 | 0.5 |
| 95.9 | A | 0.3 | 1.0 | 0.1 | 0.1 | 0.9 | 0.1 |
| 102.3 | A | 3.4 | 6.5 | 0.9 | 0.0 | 0.2 | 0.3 |
| 104.8 | A | 0.0 | 0.1 | 0.0 | 0.0 | 0.2 | 0.0 |
| 109.2 | A | 1.4 | 1.1 | 4.0 | 2.0 | 1.6 | 0.0 |
| 109.8 | A | 1.3 | 0.5 | 0.4 | 0.5 | 1.7 | 0.6 |
| 112.8 | A | 0.6 | 0.3 | 0.0 | 0.0 | 0.2 | 0.0 |
| 115.7 | A | 0.1 | 0.0 | 1.0 | 0.0 | 0.1 | 1.8 |
| 117.9 | A | 0.0 | 0.5 | 0.2 | 0.0 | 0.0 | 0.7 |
| 119.0 | A | 3.2 | 0.5 | 0.7 | 0.4 | 0.0 | 0.0 |
| 122.9 | A | 0.4 | 0.4 | 0.1 | 0.0 | 0.1 | 0.1 |
| 124.1 | A | 0.3 | 8.8 | 2.8 | 0.2 | 0.0 | 0.3 |
| 126.9 | A | 0.2 | 1.4 | 0.7 | 0.1 | 0.7 | 0.1 |
| 129.5 | A | 1.0 | 0.1 | 0.8 | 0.3 | 0.0 | 0.1 |
| 133.3 | A | 0.1 | 0.2 | 0.5 | 0.6 | 0.2 | 0.0 |
| 139.4 | A | 0.6 | 0.8 | 0.4 | 0.0 | 0.4 | 0.0 |
| 144.7 | A | 11.9 | 0.2 | 1.9 | 0.1 | 0.1 | 0.1 |
| 145.2 | A | 0.4 | 0.1 | 1.7 | 0.2 | 0.4 | 0.1 |
| 148.5 | A | 0.1 | 1.2 | 1.3 | 0.1 | 0.9 | 0.1 |
| 152.2 | A | 0.0 | 0.2 | 0.3 | 0.5 | 0.3 | 0.0 |
| 152.8 | A | 3.9 | 0.8 | 1.1 | 1.1 | 0.3 | 0.1 |
| 154.9 | A | 1.4 | 4.0 | 0.1 | 0.1 | 0.4 | 1.7 |
| 158.4 | A | 1.2 | 0.0 | 0.1 | 0.0 | 0.2 | 0.2 |
| 160.5 | A | 0.4 | 0.0 | 2.2 | 0.2 | 1.1 | 0.8 |
| 163.3 | A | 0.0 | 0.5 | 2.7 | 0.1 | 0.1 | 0.0 |
| 167.1 | A | 1.2 | 0.4 | 1.8 | 0.7 | 0.1 | 0.1 |
| 170.4 | A | 0.0 | 0.1 | 0.1 | 0.1 | 0.0 | 0.2 |
| 174.4 | A | 0.0 | 0.0 | 1.2 | 0.0 | 0.1 | 0.0 |
| 175.8 | A | 0.2 | 0.4 | 2.2 | 0.0 | 0.5 | 0.4 |
| 180.9 | A | 0.3 | 6.1 | 0.1 | 0.4 | 0.1 | 0.0 |
| 184.5 | A | 0.0 | 1.1 | 1.2 | 0.1 | 0.2 | 0.3 |
| 186.7 | A | 0.0 | 0.1 | 0.0 | 0.3 | 0.1 | 0.2 |
| 188.9 | A | 0.9 | 0.7 | 3.3 | 0.1 | 7.0 | 3.8 |
| 190.8 | A | 2.0 | 2.5 | 0.4 | 0.0 | 2.8 | 0.2 |
| 196.8 | A | 0.6 | 0.6 | 0.1 | 0.3 | 0.6 | 0.1 |
| 198.1 | A | 4.1 | 0.2 | 2.4 | 0.2 | 0.5 | 0.0 |
| 203.7 | A | 0.0 | 2.0 | 0.6 | 0.0 | 0.0 | 0.4 |
| 204.3 | A | 0.2 | 0.2 | 3.9 | 0.3 | 0.0 | 0.7 |
| 207.1 | A | 0.1 | 1.1 | 2.1 | 0.6 | 1.4 | 0.1 |
| 212.1 | A | 0.0 | 0.0 | 1.7 | 0.2 | 0.3 | 0.3 |
| 215.0 | A | 0.2 | 1.4 | 3.2 | 0.1 | 1.6 | 0.3 |
| 218.6 | A | 0.3 | 1.0 | 0.0 | 1.9 | 0.5 | 0.0 |
| 221.8 | A | 0.7 | 1.2 | 0.0 | 1.9 | 0.0 | 0.5 |
| 223.4 | A | 2.4 | 0.0 | 0.3 | 0.2 | 0.5 | 0.0 |
| 224.8 | A | 0.3 | 2.2 | 0.1 | 2.1 | 0.0 | 0.1 |
| 230.2 | A | 7.0 | 0.0 | 0.8 | 0.1 | 0.6 | 0.6 |
| 232.4 | A | 0.1 | 0.0 | 0.5 | 3.7 | 0.9 | 0.4 |
| 234.9 | A | 4.9 | 0.8 | 0.4 | 2.8 | 1.3 | 0.2 |
| 236.4 | A | 1.2 | 0.1 | 1.0 | 0.4 | 0.7 | 0.0 |
| 239.2 | A | 0.0 | 0.1 | 0.2 | 1.7 | 0.1 | 0.1 |
| 241.0 | A | 0.1 | 0.6 | 0.9 | 0.0 | 0.0 | 0.1 |
| 246.3 | A | 0.1 | 5.2 | 0.3 | 1.5 | 1.1 | 0.1 |
| 247.2 | A | 0.9 | 2.7 | 0.5 | 0.0 | 0.0 | 0.1 |
| 250.1 | A | 0.3 | 3.7 | 6.1 | 7.3 | 0.2 | 0.6 |
| 255.8 | A | 0.0 | 2.7 | 0.1 | 0.5 | 1.1 | 0.2 |
| 260.6 | A | 0.0 | 0.7 | 0.0 | 0.0 | 2.0 | 0.1 |
| 262.4 | A | 0.2 | 0.0 | 2.1 | 1.0 | 0.6 | 0.6 |
| 270.5 | A | 3.2 | 4.3 | 1.5 | 2.7 | 1.8 | 0.6 |
| 271.9 | A | 8.1 | 2.8 | 6.6 | 3.7 | 6.3 | 5.2 |
| 276.6 | A | 16.2 | 1.4 | 0.9 | 1.6 | 5.1 | 1.0 |
| 282.5 | A | 0.1 | 5.3 | 13.9 | 5.4 | 3.1 | 3.3 |
| 285.3 | A | 0.5 | 0.9 | 6.7 | 7.8 | 0.9 | 0.4 |
| 298.6 | A | 1.6 | 0.0 | 0.8 | 1.2 | 1.2 | 0.0 |
| 303.7 | A | 0.4 | 0.3 | 0.4 | 0.1 | 2.4 | 0.3 |
| 305.3 | A | 1.3 | 8.6 | 1.9 | 0.4 | 0.1 | 1.2 |
| 307.8 | A | 2.6 | 1.2 | 0.1 | 0.2 | 7.4 | 0.4 |
| 317.0 | A | 0.0 | 0.0 | 5.9 | 0.0 | 3.8 | 0.1 |
| 320.9 | A | 0.1 | 0.1 | 0.8 | 0.0 | 0.4 | 0.3 |
| 323.6 | A | 0.1 | 1.6 | 0.0 | 0.2 | 0.3 | 0.4 |
| 330.2 | A | 0.4 | 1.2 | 3.7 | 0.0 | 1.1 | 0.2 |
| 332.0 | A | 0.6 | 0.4 | 1.0 | 0.0 | 0.3 | 1.6 |
| 338.3 | A | 0.1 | 2.1 | 0.1 | 0.4 | 0.0 | 0.5 |
| 348.4 | A | 0.0 | 1.9 | 0.0 | 0.0 | 0.3 | 0.2 |
| 350.7 | A | 0.2 | 1.5 | 1.7 | 0.1 | 0.1 | 0.3 |
| 352.2 | A | 0.1 | 0.2 | 0.1 | 0.0 | 0.2 | 0.1 |
| 357.6 | A | 1.7 | 0.3 | 3.3 | 0.0 | 0.0 | 0.5 |
| 365.4 | A | 0.3 | 0.0 | 0.0 | 0.0 | 0.3 | 0.0 |
| 368.9 | A | 0.4 | 0.1 | 0.2 | 0.0 | 0.0 | 0.3 |
| 371.8 | A | 0.6 | 0.0 | 0.0 | 0.1 | 0.1 | 0.7 |
| 377.7 | A | 1.1 | 0.6 | 1.5 | 0.2 | 0.0 | 0.5 |
| 381.6 | A | 0.2 | 0.1 | 0.3 | 0.2 | 0.1 | 0.1 |
| 382.9 | A | 0.0 | 0.6 | 0.5 | 0.2 | 0.0 | 0.6 |
| 387.8 | A | 1.4 | 0.1 | 0.1 | 0.2 | 0.2 | 5.4 |
| 392.5 | A | 0.0 | 0.1 | 0.0 | 0.0 | 0.0 | 0.1 |
| 395.5 | A | 0.0 | 0.0 | 0.0 | 0.0 | 0.0 | 1.3 |
| 397.2 | A | 0.4 | 0.1 | 0.7 | 0.0 | 0.0 | 0.0 |
| 400.7 | A | 2.2 | 0.0 | 0.1 | 0.1 | 0.4 | 0.1 |
| 402.3 | A | 0.1 | 2.2 | 1.2 | 0.2 | 0.0 | 0.0 |
| 403.4 | A | 0.8 | 1.2 | 2.3 | 0.1 | 0.0 | 0.2 |
| 410.2 | A | 0.1 | 1.2 | 0.6 | 0.1 | 0.2 | 0.0 |
| 411.0 | A | 0.7 | 0.5 | 0.8 | 0.0 | 0.5 | 0.3 |
| 413.3 | A | 0.0 | 8.2 | 7.4 | 0.2 | 3.4 | 0.4 |
| 418.6 | A | 0.0 | 0.0 | 0.8 | 0.1 | 0.0 | 0.0 |
| 419.9 | A | 0.1 | 1.1 | 1.9 | 0.2 | 0.0 | 0.1 |
| 425.9 | A | 0.2 | 0.0 | 0.0 | 0.0 | 0.0 | 0.0 |
| 427.5 | A | 0.3 | 0.0 | 0.3 | 0.2 | 0.1 | 0.0 |
| 432.1 | A | 0.1 | 4.5 | 3.2 | 0.0 | 0.8 | 0.0 |
| 435.8 | A | 0.0 | 1.2 | 2.6 | 0.0 | 0.8 | 0.0 |
| 437.1 | A | 0.3 | 0.5 | 0.8 | 0.0 | 0.0 | 0.1 |
| 440.9 | A | 0.2 | 3.9 | 3.2 | 0.1 | 0.5 | 0.1 |
| 445.2 | A | 0.3 | 1.4 | 0.2 | 0.0 | 0.1 | 0.0 |
| 447.8 | A | 0.3 | 0.0 | 0.9 | 0.1 | 0.1 | 0.0 |
| 452.5 | A | 3.2 | 1.2 | 3.9 | 0.1 | 0.4 | 0.5 |
| 455.3 | A | 2.9 | 0.6 | 0.1 | 0.5 | 0.2 | 0.6 |
| 457.6 | A | 0.6 | 0.0 | 0.1 | 0.0 | 0.1 | 0.3 |
| 468.5 | A | 0.0 | 2.4 | 0.0 | 0.3 | 0.2 | 0.0 |
| 471.2 | A | 0.0 | 0.9 | 0.4 | 0.3 | 0.1 | 0.5 |
| 474.9 | A | 0.0 | 0.5 | 2.3 | 0.9 | 0.0 | 0.6 |
| 476.7 | A | 2.4 | 1.7 | 0.6 | 0.1 | 0.5 | 0.1 |
| 478.8 | A | 0.0 | 0.0 | 0.1 | 0.4 | 0.0 | 0.6 |
| 480.9 | A | 6.2 | 0.5 | 1.2 | 0.2 | 0.1 | 2.0 |
| 495.1 | A | 0.0 | 2.3 | 0.0 | 0.5 | 0.4 | 0.2 |
| 500.2 | A | 0.4 | 3.5 | 0.6 | 0.2 | 0.1 | 0.2 |
| 505.7 | A | 0.4 | 2.5 | 2.2 | 1.2 | 0.0 | 2.4 |
| 510.4 | A | 0.4 | 0.0 | 1.6 | 4.3 | 0.2 | 0.1 |
| 529.7 | A | 0.5 | 14.4 | 4.1 | 13.2 | 0.7 | 0.2 |
| 532.1 | A | 0.0 | 3.8 | 3.8 | 3.8 | 0.0 | 2.5 |
| 638.8 | A | 2.6 | 0.9 | 1.4 | 0.3 | 0.4 | 0.0 |
| 662.5 | A | 0.0 | 0.1 | 0.5 | 0.0 | 0.7 | 0.0 |
| 666.9 | A | 0.1 | 0.1 | 0.8 | 0.0 | 1.2 | 0.2 |
| 685.9 | A | 0.0 | 2.2 | 2.4 | 0.1 | 0.1 | 0.1 |
| 700.8 | A | 4.7 | 0.5 | 0.1 | 0.7 | 0.7 | 0.0 |
| 708.4 | A | 5.3 | 0.5 | 6.3 | 0.1 | 19.5 | 5.0 |
| 713.8 | A | 8.1 | 0.6 | 0.0 | 0.1 | 0.0 | 0.0 |
| 716.5 | A | 0.0 | 2.7 | 0.1 | 0.9 | 2.8 | 0.7 |
| 732.5 | A | 3.0 | 1.1 | 1.0 | 0.5 | 0.0 | 0.0 |
| 743.3 | A | 5.7 | 23.4 | 11.2 | 2.2 | 0.2 | 0.8 |
| 755.3 | A | 0.3 | 1.9 | 1.6 | 0.1 | 0.0 | 0.0 |
| 772.1 | A | 8.9 | 12.9 | 15.6 | 0.2 | 6.3 | 0.3 |
| 781.4 | A | 1.0 | 0.7 | 0.4 | 0.4 | 1.1 | 0.4 |
| 784.5 | A | 0.3 | 0.2 | 0.0 | 0.0 | 0.2 | 0.3 |
| 803.1 | A | 0.1 | 5.8 | 0.8 | 0.4 | 0.0 | 1.3 |
| 809.0 | A | 5.5 | 0.2 | 1.7 | 0.1 | 2.3 | 0.2 |
| 815.3 | A | 6.2 | 0.0 | 0.3 | 0.2 | 0.0 | 0.0 |
| 827.0 | A | 37.6 | 1.8 | 8.5 | 0.8 | 4.0 | 5.0 |
| 849.4 | A | 1.6 | 1.2 | 0.2 | 0.1 | 0.6 | 0.5 |
| 862.0 | A | 4.9 | 0.1 | 0.9 | 0.0 | 0.2 | 0.5 |
| 870.4 | A | 2.5 | 0.0 | 1.7 | 0.0 | 0.0 | 0.2 |
| 877.2 | A | 3.3 | 24.6 | 6.4 | 0.0 | 0.3 | 2.2 |
| 884.9 | A | 0.4 | 8.0 | 2.4 | 1.4 | 0.8 | 2.0 |
| 888.6 | A | 16.6 | 0.1 | 5.6 | 0.1 | 0.8 | 0.0 |
| 893.2 | A | 2.0 | 0.3 | 0.1 | 0.2 | 0.1 | 0.0 |
| 901.6 | A | 0.0 | 5.5 | 0.1 | 0.0 | 0.1 | 0.1 |
| 911.3 | A | 8.2 | 0.1 | 0.6 | 0.1 | 0.1 | 0.5 |
| 916.3 | A | 0.0 | 0.5 | 0.2 | 1.4 | 0.2 | 0.0 |
| 920.1 | A | 15.2 | 23.0 | 7.0 | 0.4 | 0.0 | 0.7 |
| 925.2 | A | 4.6 | 8.5 | 2.1 | 0.2 | 0.1 | 0.1 |
| 930.4 | A | 5.5 | 18.4 | 3.1 | 0.6 | 0.4 | 1.4 |
| 943.5 | A | 26.5 | 33.1 | 16.8 | 1.2 | 0.3 | 0.1 |
| 953.2 | A | 0.3 | 0.5 | 1.3 | 0.1 | 0.6 | 0.0 |
| 966.1 | A | 46.9 | 100.0 | 48.0 | 2.2 | 0.1 | 1.4 |

The polar modes' values are for transverse waves, and a geometry that makes a longitudinal or an oblique wave would shift them.

The Raman tensors are static ones, which hold for a laser well below the crystal's electronic transitions. On its k-mesh, r²SCAN+rVV10 gives a gap of 1.59 eV and a smallest direct gap of 1.60 eV. The r²SCAN run for the field gives a gap of 1.59 eV on its own mesh. The laser's 2.33 eV is above every gap calculated here, so the crystal is likely to absorb the light and scatter it resonantly.

These gaps are only a guide to where absorption starts, since semilocal functionals tend to make gaps too small, a k-mesh can miss the band edges, and excitons are left out. The modes' frequencies and symmetries don't depend on the laser, but the strengths are those of scattering far from resonance, and a spectrum measured with this laser may have different ones.

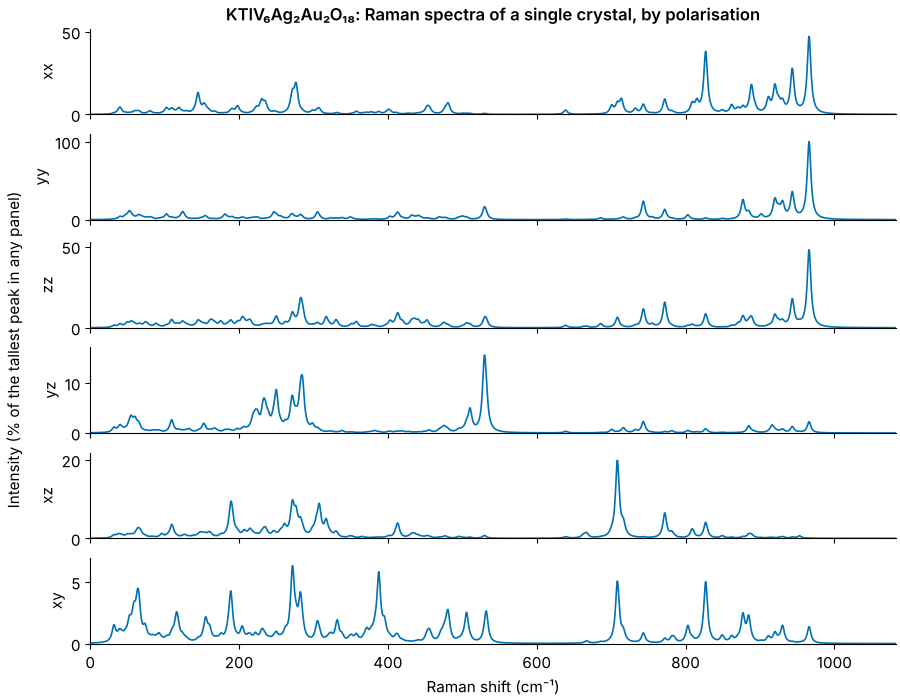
The Raman spectra of a single crystal of ordering F1-2 (P1) at 532 nm and 300 K, with resonance left out. Each panel's two letters are the Cartesian axes along which the incoming and the scattered light are polarised, and each has its own scale. Lines are drawn 6 cm⁻¹ wide.

## The vibrations under pressure: polymorph F1 of KTlV6Ag2Au2O18

### Ordering F1-3 (P1)

It stands for 68% of the polymorph at 300 K. Its modes are its own, so what follows isn't averaged with other orderings.

The modes are from r²SCAN+rVV10, in our DFT code.

Pressure shortens bonds and usually raises their frequencies, and a mode that falls instead may point to a coming distortion. The elastic constants and the atoms' shifts under strain, from strained cells, gave the cell and the atoms for a small pressure of each sign. Each of those cells then had its force constants calculated as the relaxed one had, by displacements of 0.015 Å in r²SCAN+rVV10, in our DFT code.

### The squeezed cell

Its vectors, as rows in Å, are:

```
 8.5527   0.0165   0.0099
-0.3538   9.7711  -0.0166
-2.5801  -3.8651   9.5498
```

It returned this stress in GPa, positive in tension:

```
-0.8651   0.0048   0.0049
 0.0048  -0.8702  -0.0019
 0.0049  -0.0019  -0.8609
```

So its pressure is +0.8675 GPa from the relaxed cell's -0.0021, at a volume -1.20% from it. The largest force left on an atom is 6.8 meV/Å. Its displaced cells returned these forces in eV/Å, with the shifts in Å:

```
at rest
O1 0.00154 0.00275 0.00088
O2 0.00309 0.00291 0.00146
O3 -0.00058 0.00170 0.00077
O4 0.00022 0.00099 0.00012
O5 -0.00275 0.00002 -0.00133
O6 0.00363 0.00015 0.00000
O7 0.00059 -0.00007 -0.00026
O8 -0.00266 -0.00190 -0.00081
O9 0.00086 -0.00024 0.00054
O10 0.00016 0.00186 0.00153
O11 0.00094 0.00061 -0.00009
O12 0.00145 -0.00106 -0.00009
O13 -0.00033 0.00027 0.00069
O14 0.00140 0.00046 -0.00028
O15 0.00035 0.00271 0.00022
O16 0.00006 -0.00041 0.00112
O17 0.00125 -0.00017 -0.00036
O18 0.00163 -0.00131 0.00126
O19 -0.00065 -0.00239 0.00130
O20 -0.00443 -0.00189 -0.00189
O21 -0.00011 0.00224 0.00034
O22 0.00091 0.00162 0.00130
O23 0.00089 0.00056 0.00138
O24 0.00081 -0.00122 0.00063
O25 -0.00286 -0.00007 -0.00135
O26 0.00172 0.00313 -0.00105
O27 0.00045 0.00195 0.00084
O28 0.00050 -0.00029 0.00051
O29 0.00126 -0.00115 -0.00155
O30 0.00420 -0.00258 0.00348
O31 0.00049 -0.00191 -0.00097
O32 0.00219 -0.00303 -0.00108
O33 -0.00039 0.00076 0.00010
O34 0.00004 0.00319 0.00148
O35 0.00041 0.00088 0.00060
O36 0.00058 -0.00072 -0.00060
K1 0.00003 -0.00058 -0.00071
K2 -0.00011 -0.00059 0.00060
V1 0.00153 -0.00037 0.00083
V2 -0.00337 -0.00380 -0.00289
V3 -0.00261 -0.00199 -0.00119
V4 -0.00086 -0.00051 0.00293
V5 0.00263 -0.00190 -0.00035
V6 -0.00362 -0.00094 -0.00217
V7 0.00176 0.00141 0.00078
V8 0.00022 -0.00034 -0.00159
V9 -0.00365 -0.00450 -0.00366
V10 -0.00333 -0.00237 -0.00104
V11 0.00116 0.00179 0.00187
V12 -0.00012 0.00377 0.00006
Ag1 0.00058 0.00083 -0.00154
Ag2 -0.00033 0.00026 -0.00008
Ag3 -0.00047 0.00047 -0.00050
Ag4 -0.00031 0.00000 0.00128
Au1 0.00049 -0.00016 -0.00106
Au2 -0.00160 0.00013 0.00013
Au3 -0.00153 0.00059 -0.00011
Au4 -0.00090 0.00032 0.00021
Tl1 -0.00107 0.00005 0.00040
Tl2 -0.00149 0.00007 -0.00104

O1 moved by 0.01500 0.00003 0.00002
O1 -0.12908 -0.03476 0.06084
O2 0.01883 0.02473 0.01330
O3 -0.00102 0.00055 0.00049
O4 0.02471 0.01397 -0.01216
O5 -0.00378 0.00014 0.00079
O6 0.00511 0.00190 0.00041
O7 0.00061 0.00880 0.00611
O8 -0.00714 -0.00996 -0.01271
O9 -0.00297 -0.00789 0.02816
O10 -0.00078 0.00460 0.00250
O11 -0.00886 0.01123 0.00263
O12 0.01270 -0.00968 0.00061
O13 0.00139 0.00179 -0.00219
O14 0.00385 0.00203 0.00030
O15 -0.00070 0.00476 0.00081
O16 0.00045 -0.00218 0.01879
O17 0.00168 0.00219 -0.00178
O18 0.00262 -0.00148 0.00220
O19 -0.00065 -0.00073 0.00065
O20 -0.00733 -0.00433 -0.00135
O21 0.03317 0.02881 -0.03554
O22 0.00184 0.00400 0.00248
O23 -0.00035 -0.00429 -0.00891
O24 0.00163 -0.00245 -0.00066
O25 -0.00268 0.00395 -0.02616
O26 0.00140 0.00248 -0.00125
O27 0.00052 0.00114 0.00041
O28 0.00174 -0.00001 -0.00026
O29 0.00104 -0.00075 -0.00110
O30 0.00438 -0.00261 0.00360
O31 0.00000 -0.00137 -0.00159
O32 0.00152 -0.00395 -0.00247
O33 -0.00231 0.00269 -0.00458
O34 0.00032 0.00376 0.00187
O35 -0.00016 0.00251 -0.00023
O36 0.00007 -0.00167 -0.00118
K1 -0.00179 0.00052 -0.00045
K2 -0.00299 0.00290 0.00028
V1 0.01187 0.00311 -0.00054
V2 -0.00057 -0.01239 -0.00635
V3 -0.01359 -0.02908 -0.02231
V4 0.04057 0.01462 0.00209
V5 0.00638 -0.00706 0.00114
V6 -0.00478 -0.00451 -0.00241
V7 -0.00165 -0.00185 0.01225
V8 0.03203 -0.00018 -0.01821
V9 -0.00310 -0.00401 -0.00188
V10 -0.00282 -0.00247 -0.00254
V11 0.00680 0.00622 -0.00003
V12 -0.00354 -0.00247 0.01047
Ag1 -0.00051 0.00193 -0.00071
Ag2 0.00050 0.00098 -0.00049
Ag3 -0.00023 0.00046 -0.00014
Ag4 -0.00155 0.00084 0.00107
Au1 0.00038 -0.00001 -0.00118
Au2 -0.00525 -0.00253 -0.00249
Au3 -0.00303 -0.00078 -0.00081
Au4 -0.00145 -0.00017 -0.00014
Tl1 -0.00199 -0.00226 0.00053
Tl2 -0.00147 0.00028 0.00002

O1 moved by -0.01500 -0.00003 -0.00002
O1 0.13547 0.04037 -0.05715
O2 -0.01321 -0.01966 -0.01074
O3 -0.00013 0.00285 0.00105
O4 -0.02349 -0.01158 0.01209
O5 -0.00168 -0.00008 -0.00350
O6 0.00214 -0.00166 -0.00044
O7 0.00064 -0.00903 -0.00665
O8 0.00179 0.00615 0.01109
O9 0.00497 0.00736 -0.02707
O10 0.00114 -0.00096 0.00054
O11 0.01057 -0.01011 -0.00261
O12 -0.01023 0.00792 -0.00075
O13 -0.00179 -0.00089 0.00315
O14 -0.00103 -0.00108 -0.00084
O15 0.00142 0.00069 -0.00036
O16 -0.00025 0.00132 -0.01641
O17 0.00085 -0.00255 0.00109
O18 0.00062 -0.00115 0.00033
O19 -0.00064 -0.00404 0.00197
O20 -0.00151 0.00070 -0.00245
O21 -0.03394 -0.02504 0.03704
O22 -0.00003 -0.00070 0.00016
O23 0.00226 0.00524 0.01154
O24 -0.00001 0.00003 0.00193
O25 -0.00294 -0.00402 0.02335
O26 0.00205 0.00377 -0.00086
O27 0.00039 0.00275 0.00127
O28 -0.00077 -0.00058 0.00124
O29 0.00149 -0.00156 -0.00197
O30 0.00400 -0.00255 0.00335
O31 0.00098 -0.00244 -0.00036
O32 0.00287 -0.00209 0.00031
O33 0.00158 -0.00116 0.00477
O34 -0.00024 0.00258 0.00107
O35 0.00099 -0.00077 0.00141
O36 0.00110 0.00020 -0.00005
K1 0.00186 -0.00169 -0.00092
K2 0.00308 -0.00420 0.00088
V1 -0.00884 -0.00388 0.00219
V2 -0.00631 0.00500 0.00066
V3 0.00546 0.02582 0.01923
V4 -0.04253 -0.01530 0.00293
V5 -0.00123 0.00321 -0.00190
V6 -0.00245 0.00260 -0.00199
V7 0.00506 0.00466 -0.01080
V8 -0.03175 -0.00093 0.01472
V9 -0.00422 -0.00500 -0.00545
V10 -0.00384 -0.00227 0.00051
V11 -0.00447 -0.00260 0.00377
V12 0.00330 0.00998 -0.01009
Ag1 0.00167 -0.00026 -0.00242
Ag2 -0.00118 -0.00048 0.00035
Ag3 -0.00071 0.00048 -0.00086
Ag4 0.00094 -0.00083 0.00150
Au1 0.00063 -0.00031 -0.00092
Au2 0.00200 0.00273 0.00265
Au3 -0.00001 0.00196 0.00060
Au4 -0.00034 0.00081 0.00057
Tl1 -0.00015 0.00235 0.00030
Tl2 -0.00151 -0.00010 -0.00205

O1 moved by -0.00054 0.01499 -0.00003
O1 -0.03188 -0.15481 0.09236
O2 0.00383 0.00367 0.00275
O3 -0.00144 0.00313 0.00083
O4 0.01971 0.00063 -0.00208
O5 -0.00229 -0.00030 -0.00123
O6 0.00470 0.00042 -0.00020
O7 0.00613 0.01012 0.00785
O8 -0.00447 -0.00248 0.00522
O9 -0.00711 -0.00674 -0.01017
O10 0.00032 0.00317 0.00205
O11 0.00189 0.03484 -0.01497
O12 -0.00328 -0.00516 -0.00093
O13 0.00362 0.00497 -0.00817
O14 0.00194 0.00172 -0.00056
O15 -0.00093 0.00750 0.00229
O16 -0.00816 -0.00227 -0.00452
O17 0.00330 0.00102 -0.00080
O18 0.00155 -0.00062 0.00206
O19 0.00097 -0.00108 -0.00057
O20 -0.00201 0.01394 -0.00778
O21 0.02560 0.00987 -0.01740
O22 0.00111 0.00530 0.00280
O23 0.00179 -0.00987 0.01563
O24 0.00143 -0.00209 -0.00025
O25 -0.00238 0.00494 -0.03456
O26 0.00004 0.00136 -0.00302
O27 0.00053 0.00148 0.00064
O28 0.00215 0.00021 -0.00111
O29 0.00117 -0.00133 -0.00069
O30 0.00350 -0.00266 0.00295
O31 0.00088 -0.00345 -0.00118
O32 0.00196 -0.00380 -0.00275
O33 -0.00079 0.00299 -0.00687
O34 0.00003 0.00206 0.00132
O35 0.00020 0.00281 -0.00077
O36 -0.00013 -0.00089 -0.00183
K1 -0.00051 0.00061 0.00016
K2 0.00166 0.00075 -0.00083
V1 0.00258 0.00211 -0.00383
V2 -0.00587 -0.00471 -0.00422
V3 -0.01467 0.01777 -0.01117
V4 0.01975 0.06896 -0.02422
V5 -0.00369 -0.01080 -0.00110
V6 -0.00370 -0.00538 -0.00325
V7 -0.00031 -0.00126 0.00914
V8 -0.00651 0.02524 0.00004
V9 -0.00353 -0.00439 -0.00176
V10 -0.00304 -0.00046 -0.00059
V11 0.00631 0.00315 0.00860
V12 -0.00599 -0.00457 0.01691
Ag1 0.00016 0.00146 -0.00233
Ag2 0.00130 -0.00113 0.00021
Ag3 -0.00035 -0.00006 0.00002
Ag4 -0.00016 -0.00033 0.00262
Au1 0.00195 -0.00067 0.00061
Au2 -0.00347 -0.00192 -0.00126
Au3 -0.00074 0.00167 -0.00062
Au4 -0.00109 -0.00012 -0.00012
Tl1 -0.00229 -0.00461 0.00057
Tl2 -0.00137 0.00007 0.00007

O1 moved by 0.00054 -0.01499 0.00003
O1 0.03346 0.15853 -0.08590
O2 0.00249 0.00232 0.00027
O3 0.00029 0.00029 0.00070
O4 -0.01880 0.00128 0.00238
O5 -0.00320 0.00036 -0.00143
O6 0.00257 -0.00009 0.00019
O7 -0.00511 -0.01049 -0.00856
O8 -0.00084 -0.00127 -0.00680
O9 0.00889 0.00604 0.01161
O10 0.00000 0.00056 0.00102
O11 0.00001 -0.03221 0.01416
O12 0.00613 0.00301 0.00076
O13 -0.00404 -0.00416 0.00919
O14 0.00088 -0.00076 0.00001
O15 0.00162 -0.00203 -0.00185
O16 0.00817 0.00151 0.00659
O17 -0.00079 -0.00133 0.00007
O18 0.00171 -0.00200 0.00049
O19 -0.00228 -0.00367 0.00319
O20 -0.00679 -0.01808 0.00421
O21 -0.02591 -0.00517 0.01810
O22 0.00071 -0.00202 -0.00017
O23 -0.00009 0.01103 -0.01287
O24 0.00020 -0.00036 0.00149
O25 -0.00329 -0.00494 0.03123
O26 0.00339 0.00487 0.00091
O27 0.00038 0.00240 0.00103
O28 -0.00113 -0.00079 0.00209
O29 0.00135 -0.00098 -0.00238
O30 0.00491 -0.00251 0.00403
O31 0.00010 -0.00036 -0.00076
O32 0.00242 -0.00226 0.00057
O33 0.00001 -0.00144 0.00700
O34 0.00005 0.00429 0.00162
O35 0.00062 -0.00103 0.00195
O36 0.00128 -0.00059 0.00061
K1 0.00054 -0.00176 -0.00157
K2 -0.00178 -0.00199 0.00202
V1 0.00043 -0.00292 0.00544
V2 -0.00083 -0.00299 -0.00158
V3 0.00916 -0.02209 0.00854
V4 -0.02000 -0.06842 0.02701
V5 0.00894 0.00686 0.00037
V6 -0.00355 0.00345 -0.00112
V7 0.00371 0.00405 -0.00753
V8 0.00679 -0.02642 -0.00365
V9 -0.00377 -0.00459 -0.00556
V10 -0.00364 -0.00425 -0.00149
V11 -0.00388 0.00052 -0.00487
V12 0.00568 0.01199 -0.01644
Ag1 0.00099 0.00022 -0.00076
Ag2 -0.00192 0.00165 -0.00037
Ag3 -0.00058 0.00099 -0.00101
Ag4 -0.00046 0.00032 -0.00004
Au1 -0.00098 0.00034 -0.00274
Au2 0.00022 0.00212 0.00149
Au3 -0.00230 -0.00048 0.00041
Au4 -0.00071 0.00075 0.00055
Tl1 0.00009 0.00460 0.00025
Tl2 -0.00162 0.00008 -0.00211

O1 moved by -0.00364 -0.00546 0.01349
O1 0.09979 0.14759 -0.36452
O2 0.00294 0.00488 0.00053
O3 -0.00137 0.00697 0.00378
O4 -0.03757 -0.00298 0.00129
O5 -0.00171 0.00028 0.00281
O6 0.00280 0.00000 0.00160
O7 0.00267 0.00340 -0.00779
O8 0.00195 0.01379 0.01786
O9 0.02934 -0.00564 0.04983
O10 0.00045 0.00187 0.00167
O11 0.01124 -0.04204 0.00020
O12 0.00150 0.00182 -0.00465
O13 -0.02602 -0.03073 0.04537
O14 -0.00107 -0.00419 -0.00221
O15 0.00190 -0.00387 -0.00383
O16 0.03512 -0.00462 0.02316
O17 -0.00041 -0.00138 -0.00156
O18 0.00094 -0.00202 -0.00043
O19 -0.00154 -0.00543 0.00122
O20 -0.00866 -0.01896 -0.00174
O21 -0.05025 -0.02356 0.02151
O22 0.00064 -0.00484 -0.00199
O23 -0.01518 0.03500 0.02498
O24 -0.00049 -0.00134 0.00184
O25 -0.00594 -0.01206 0.05928
O26 0.00568 0.00639 0.00410
O27 -0.00085 0.00556 0.00213
O28 -0.00126 -0.00197 0.00583
O29 0.00175 -0.00064 -0.00370
O30 0.00600 -0.00237 0.00453
O31 0.00073 -0.00190 0.00546
O32 0.00254 -0.00321 0.00213
O33 -0.00475 -0.00590 0.01750
O34 0.00001 0.00935 0.00377
O35 -0.00103 -0.00042 0.00569
O36 0.00220 -0.00204 0.00224
K1 0.00142 -0.00211 -0.00358
K2 -0.00011 -0.00338 0.00661
V1 -0.01138 -0.01327 -0.00449
V2 -0.00285 -0.00486 -0.00265
V3 -0.01349 -0.01780 0.03123
V4 -0.03719 -0.06038 0.04443
V5 0.00854 0.00747 0.01290
V6 -0.00379 0.00734 0.00243
V7 0.01258 0.01041 -0.01059
V8 -0.00101 0.00188 0.10464
V9 -0.00164 -0.00564 -0.00902
V10 -0.00508 -0.00897 -0.00682
V11 -0.00456 0.00591 -0.02137
V12 0.01359 0.02194 -0.04895
Ag1 0.00357 -0.00157 0.00023
Ag2 -0.00316 0.00232 -0.00023
Ag3 -0.00085 0.00061 -0.00284
Ag4 -0.00129 0.00190 -0.00210
Au1 -0.00114 0.00016 -0.00223
Au2 0.00200 0.00348 0.00403
Au3 -0.00496 -0.00332 -0.00102
Au4 -0.00151 0.00022 0.00060
Tl1 0.00163 0.00644 -0.00040
Tl2 -0.00149 -0.00355 -0.00867

O1 moved by 0.00364 0.00546 -0.01349
O1 -0.09835 -0.14892 0.36180
O2 0.00374 0.00169 0.00280
O3 0.00015 -0.00345 -0.00217
O4 0.03932 0.00496 -0.00067
O5 -0.00378 -0.00025 -0.00531
O6 0.00453 0.00038 -0.00154
O7 -0.00134 -0.00311 0.00748
O8 -0.00716 -0.01775 -0.01946
O9 -0.02845 0.00496 -0.04911
O10 -0.00015 0.00198 0.00145
O11 -0.01010 0.04459 0.00020
O12 0.00178 -0.00425 0.00446
O13 0.02499 0.03085 -0.04341
O14 0.00383 0.00508 0.00159
O15 -0.00123 0.00942 0.00429
O16 -0.03373 0.00372 -0.02061
O17 0.00297 0.00113 0.00076
O18 0.00230 -0.00058 0.00297
O19 0.00030 0.00070 0.00127
O20 -0.00014 0.01515 -0.00215
O21 0.04904 0.02774 -0.02110
O22 0.00120 0.00814 0.00462
O23 0.01636 -0.03245 -0.02204
O24 0.00211 -0.00115 -0.00061
O25 0.00025 0.01204 -0.06265
O26 -0.00228 -0.00015 -0.00625
O27 0.00172 -0.00158 -0.00044
O28 0.00237 0.00137 -0.00478
O29 0.00078 -0.00167 0.00059
O30 0.00241 -0.00279 0.00242
O31 0.00027 -0.00195 -0.00727
O32 0.00184 -0.00289 -0.00430
O33 0.00392 0.00740 -0.01732
O34 0.00007 -0.00289 -0.00078
O35 0.00179 0.00229 -0.00444
O36 -0.00105 0.00058 -0.00345
K1 -0.00141 0.00099 0.00212
K2 0.00007 0.00215 -0.00535
V1 0.01444 0.01238 0.00569
V2 -0.00385 -0.00312 -0.00331
V3 0.00577 0.01280 -0.03463
V4 0.04083 0.06771 -0.04954
V5 -0.00343 -0.01165 -0.01334
V6 -0.00348 -0.00928 -0.00670
V7 -0.00903 -0.00753 0.01238
V8 -0.00002 -0.00496 -0.09222
V9 -0.00561 -0.00339 0.00170
V10 -0.00160 0.00420 0.00463
V11 0.00698 -0.00215 0.02499
V12 -0.01382 -0.01445 0.04899
Ag1 -0.00235 0.00323 -0.00327
Ag2 0.00258 -0.00178 0.00006
Ag3 -0.00007 0.00030 0.00182
Ag4 0.00059 -0.00182 0.00464
Au1 0.00215 -0.00049 0.00016
Au2 -0.00530 -0.00333 -0.00389
Au3 0.00184 0.00439 0.00077
Au4 -0.00034 0.00038 -0.00020
Tl1 -0.00383 -0.00653 0.00119
Tl2 -0.00151 0.00358 0.00646

O2 moved by 0.01500 0.00003 0.00002
O1 0.01774 0.00401 0.00534
O2 -0.41044 -0.14850 -0.14165
O3 -0.00077 0.00067 -0.00016
O4 0.01031 -0.00378 -0.00014
O5 -0.00840 -0.00306 0.00405
O6 0.00372 0.02151 0.01021
O7 0.01936 -0.01474 -0.00178
O8 0.00218 -0.00191 -0.00026
O9 0.01971 0.01089 -0.02046
O10 -0.00591 0.01523 0.00565
O11 0.00323 0.00063 -0.00103
O12 -0.02599 0.03948 0.01074
O13 -0.00058 -0.00108 0.00417
O14 -0.00256 -0.00062 -0.00434
O15 -0.00014 0.00231 0.00002
O16 0.00454 -0.00137 0.00211
O17 -0.00328 0.00834 -0.00984
O18 0.00049 0.00037 0.00038
O19 -0.00172 -0.00372 0.00140
O20 -0.00252 -0.00234 -0.00205
O21 0.00031 -0.00667 0.02160
O22 -0.00025 0.00675 0.00209
O23 0.00220 0.00051 0.00330
O24 0.00033 -0.00230 0.00107
O25 -0.00061 0.00093 -0.00395
O26 -0.00227 0.00105 -0.00159
O27 0.00046 0.00275 0.00150
O28 0.00296 -0.00135 0.00186
O29 0.00019 -0.00167 -0.00158
O30 0.00404 -0.00252 0.00418
O31 0.00003 -0.00279 -0.00252
O32 0.00458 -0.00307 0.00095
O33 0.00064 0.00036 -0.00022
O34 -0.00050 0.00491 0.00294
O35 0.00069 0.00123 0.00079
O36 0.00000 0.00046 -0.00142
K1 0.00264 -0.00036 0.00207
K2 -0.00025 -0.00019 0.00178
V1 -0.00101 0.00146 0.00635
V2 0.03486 -0.04895 -0.01747
V3 0.35557 0.13500 0.12879
V4 -0.01749 -0.00284 0.00674
V5 0.00639 0.00309 -0.00238
V6 -0.00366 -0.00789 0.00365
V7 0.00972 0.00527 -0.00209
V8 -0.00639 0.00269 -0.01070
V9 -0.00459 -0.00542 -0.00451
V10 -0.00059 -0.00124 -0.00767
V11 0.00417 -0.00151 0.01182
V12 -0.00337 0.00400 -0.00173
Ag1 0.00186 -0.00017 -0.00415
Ag2 0.00003 -0.00307 0.00174
Ag3 0.00024 0.00011 -0.00108
Ag4 -0.00020 0.00034 0.00114
Au1 0.00017 -0.00019 -0.00126
Au2 -0.00111 0.00207 0.00048
Au3 -0.00161 0.00022 -0.00021
Au4 -0.00195 -0.00074 -0.00028
Tl1 -0.00247 -0.00177 0.00076
Tl2 -0.00279 -0.00083 -0.00316

O2 moved by -0.01500 -0.00003 -0.00002
O1 -0.01439 0.00148 -0.00349
O2 0.39708 0.14170 0.13393
O3 -0.00040 0.00273 0.00170
O4 -0.00992 0.00579 0.00037
O5 0.00279 0.00318 -0.00635
O6 0.00353 -0.02137 -0.01033
O7 -0.01793 0.01432 0.00122
O8 -0.00755 -0.00193 -0.00138
O9 -0.01777 -0.01122 0.02116
O10 0.00617 -0.01138 -0.00253
O11 -0.00135 0.00062 0.00084
O12 0.02763 -0.04057 -0.01080
O13 -0.00009 0.00161 -0.00276
O14 0.00535 0.00152 0.00376
O15 0.00083 0.00313 0.00041
O16 -0.00440 0.00056 0.00016
O17 0.00580 -0.00833 0.00890
O18 0.00277 -0.00299 0.00216
O19 0.00042 -0.00106 0.00118
O20 -0.00638 -0.00147 -0.00174
O21 -0.00075 0.01093 -0.02075
O22 0.00206 -0.00339 0.00054
O23 -0.00041 0.00061 -0.00050
O24 0.00128 -0.00016 0.00020
O25 -0.00510 -0.00105 0.00118
O26 0.00566 0.00516 -0.00052
O27 0.00045 0.00115 0.00018
O28 -0.00193 0.00076 -0.00084
O29 0.00231 -0.00066 -0.00150
O30 0.00438 -0.00265 0.00279
O31 0.00093 -0.00105 0.00060
O32 -0.00020 -0.00300 -0.00311
O33 -0.00142 0.00116 0.00041
O34 0.00057 0.00151 0.00005
O35 0.00012 0.00054 0.00042
O36 0.00115 -0.00189 0.00021
K1 -0.00284 -0.00065 -0.00393
K2 -0.00058 -0.00113 -0.00026
V1 0.00423 -0.00214 -0.00474
V2 -0.04184 0.04039 0.01127
V3 -0.33935 -0.12637 -0.12002
V4 0.01574 0.00181 -0.00079
V5 -0.00101 -0.00692 0.00182
V6 -0.00364 0.00590 -0.00789
V7 -0.00615 -0.00242 0.00366
V8 0.00683 -0.00332 0.00739
V9 -0.00269 -0.00358 -0.00282
V10 -0.00604 -0.00345 0.00537
V11 -0.00174 0.00510 -0.00801
V12 0.00311 0.00353 0.00185
Ag1 -0.00067 0.00181 0.00098
Ag2 -0.00070 0.00353 -0.00186
Ag3 -0.00117 0.00081 0.00007
Ag4 -0.00041 -0.00034 0.00142
Au1 0.00081 -0.00012 -0.00085
Au2 -0.00208 -0.00184 -0.00024
Au3 -0.00145 0.00094 -0.00002
Au4 0.00013 0.00135 0.00070
Tl1 0.00033 0.00184 0.00006
Tl2 -0.00020 0.00097 0.00107

O2 moved by -0.00054 0.01499 -0.00003
O1 0.02309 0.00422 0.00907
O2 -0.12857 -0.16948 -0.06651
O3 -0.00152 0.00100 0.00078
O4 0.00261 0.00161 0.00000
O5 -0.01163 -0.00172 0.02000
O6 0.01231 0.01769 0.01104
O7 -0.02012 0.00439 -0.00188
O8 -0.00351 -0.00517 -0.00179
O9 0.01595 0.00536 -0.01709
O10 -0.01090 0.02496 0.00847
O11 0.00181 0.00269 -0.00067
O12 0.02509 0.03302 0.02000
O13 -0.00086 -0.00136 0.00339
O14 -0.00037 -0.00178 -0.00267
O15 -0.00080 0.00359 -0.00022
O16 0.00371 -0.00097 0.00340
O17 -0.00358 0.02869 -0.02237
O18 0.00188 -0.00066 0.00132
O19 -0.00051 -0.00319 -0.00172
O20 -0.00565 -0.00393 -0.00376
O21 -0.00604 -0.00892 0.00998
O22 0.00039 0.00805 0.00191
O23 0.00177 0.00089 0.00333
O24 0.00042 -0.00167 0.00138
O25 -0.00131 0.00131 -0.00572
O26 0.00043 0.00114 -0.00257
O27 0.00044 0.00233 0.00129
O28 0.00298 0.00051 0.00130
O29 -0.00002 -0.00177 -0.00211
O30 0.00542 -0.00305 0.00383
O31 0.00046 -0.00400 -0.00066
O32 0.00209 -0.00364 -0.00193
O33 0.00074 0.00010 -0.00081
O34 -0.00041 0.00522 0.00361
O35 0.00041 0.00185 0.00091
O36 -0.00034 0.00192 -0.00083
K1 -0.00388 0.00275 -0.00586
K2 -0.00102 0.00195 0.00155
V1 0.00564 0.00721 -0.00214
V2 0.02602 -0.03170 -0.01494
V3 0.08405 0.10276 0.04913
V4 -0.00839 -0.00467 0.01072
V5 0.00837 -0.00103 0.00881
V6 -0.00778 -0.00876 0.00730
V7 0.00625 0.00539 -0.00189
V8 -0.00160 0.00362 -0.01396
V9 -0.00264 -0.00448 -0.00259
V10 -0.00229 0.00082 -0.00995
V11 0.00183 -0.00185 0.01177
V12 -0.00252 0.00276 0.00004
Ag1 0.00178 -0.00106 -0.00467
Ag2 0.00021 -0.00469 0.00157
Ag3 0.00070 -0.00031 -0.00154
Ag4 -0.00017 0.00025 0.00121
Au1 0.00024 -0.00025 -0.00098
Au2 -0.00094 -0.00261 -0.00142
Au3 -0.00190 -0.00025 -0.00050
Au4 -0.00340 -0.00196 -0.00093
Tl1 -0.00199 -0.00240 0.00069
Tl2 -0.00250 -0.00073 -0.00311

O2 moved by 0.00054 -0.01499 0.00003
O1 -0.02004 0.00133 -0.00733
O2 0.13062 0.17875 0.06844
O3 0.00036 0.00243 0.00078
O4 -0.00219 0.00036 0.00025
O5 0.00627 0.00193 -0.02290
O6 -0.00556 -0.01773 -0.01139
O7 0.02153 -0.00446 0.00138
O8 -0.00179 0.00141 0.00020
O9 -0.01435 -0.00595 0.01829
O10 0.01156 -0.02202 -0.00556
O11 0.00006 -0.00151 0.00048
O12 -0.02144 -0.03448 -0.01951
O13 0.00019 0.00192 -0.00206
O14 0.00318 0.00275 0.00212
O15 0.00153 0.00184 0.00065
O16 -0.00364 0.00016 -0.00119
O17 0.00629 -0.02995 0.02244
O18 0.00134 -0.00196 0.00119
O19 -0.00079 -0.00156 0.00436
O20 -0.00318 0.00019 0.00000
O21 0.00565 0.01344 -0.00954
O22 0.00143 -0.00491 0.00070
O23 0.00001 0.00019 -0.00058
O24 0.00121 -0.00077 -0.00014
O25 -0.00442 -0.00146 0.00306
O26 0.00301 0.00513 0.00048
O27 0.00045 0.00157 0.00038
O28 -0.00202 -0.00112 -0.00030
O29 0.00256 -0.00053 -0.00097
O30 0.00296 -0.00211 0.00313
O31 0.00052 0.00021 -0.00125
O32 0.00230 -0.00242 -0.00022
O33 -0.00153 0.00144 0.00099
O34 0.00050 0.00112 -0.00068
O35 0.00041 -0.00009 0.00029
O36 0.00152 -0.00340 -0.00036
K1 0.00386 -0.00398 0.00432
K2 0.00079 -0.00318 -0.00036
V1 -0.00257 -0.00804 0.00376
V2 -0.03311 0.02246 0.00819
V3 -0.08570 -0.10738 -0.05006
V4 0.00675 0.00371 -0.00493
V5 -0.00320 -0.00288 -0.00954
V6 0.00065 0.00700 -0.01182
V7 -0.00277 -0.00263 0.00357
V8 0.00211 -0.00431 0.01091
V9 -0.00467 -0.00452 -0.00476
V10 -0.00439 -0.00559 0.00796
V11 0.00050 0.00550 -0.00814
V12 0.00233 0.00478 0.00009
Ag1 -0.00061 0.00273 0.00156
Ag2 -0.00090 0.00523 -0.00174
Ag3 -0.00167 0.00125 0.00057
Ag4 -0.00045 -0.00025 0.00137
Au1 0.00075 -0.00006 -0.00113
Au2 -0.00225 0.00291 0.00169
Au3 -0.00115 0.00144 0.00028
Au4 0.00165 0.00264 0.00138
Tl1 -0.00012 0.00252 0.00012
Tl2 -0.00046 0.00089 0.00107

O2 moved by -0.00364 -0.00546 0.01349
O1 0.00023 0.00341 -0.00088
O2 0.03182 0.03904 -0.06379
O3 -0.00085 0.00216 0.00072
O4 -0.00143 0.00182 -0.00078
O5 -0.01092 0.00928 0.01798
O6 0.00463 0.00060 -0.00481
O7 0.00024 0.00264 -0.00485
O8 -0.00309 -0.00143 -0.00157
O9 -0.01750 -0.00807 0.00121
O10 0.00025 0.00125 0.00180
O11 0.00114 0.00009 -0.00027
O12 0.00314 -0.00198 -0.00251
O13 -0.00005 -0.00023 0.00296
O14 0.00273 0.00034 0.00208
O15 0.00106 0.00220 -0.00017
O16 0.00092 -0.00051 0.00178
O17 0.00551 -0.02057 0.00756
O18 0.00147 -0.00214 0.00140
O19 -0.00028 -0.00306 0.00297
O20 -0.00459 -0.00245 -0.00127
O21 0.01677 0.00482 0.01406
O22 0.00091 -0.00085 0.00137
O23 0.00052 0.00126 0.00155
O24 0.00039 -0.00006 0.00143
O25 -0.00379 -0.00096 -0.00037
O26 0.00051 0.00224 -0.00021
O27 0.00034 0.00220 0.00108
O28 0.00095 -0.00106 0.00099
O29 0.00045 -0.00229 0.00146
O30 0.00491 -0.00256 0.00427
O31 -0.00031 -0.00210 -0.00015
O32 0.00337 -0.00297 0.00035
O33 -0.00105 -0.00048 0.00330
O34 -0.00043 0.00496 0.00337
O35 0.00045 0.00071 0.00070
O36 0.00078 -0.00168 -0.00074
K1 0.00653 -0.00353 0.00893
K2 -0.00384 -0.00202 0.00349
V1 0.00351 -0.00215 0.00156
V2 -0.00815 -0.00717 0.01205
V3 -0.02662 -0.01989 0.01700
V4 0.00329 -0.00003 0.00561
V5 -0.00107 -0.00093 0.00015
V6 -0.00182 0.00422 -0.00837
V7 0.00115 0.00207 -0.00619
V8 -0.00336 -0.00183 -0.00208
V9 -0.00398 -0.00428 -0.00585
V10 -0.00152 -0.00109 -0.00969
V11 0.00371 0.00524 -0.00333
V12 -0.00057 0.00479 -0.00236
Ag1 0.00050 0.00040 -0.00167
Ag2 -0.00041 0.00084 0.00050
Ag3 -0.00049 0.00030 -0.00059
Ag4 -0.00013 0.00033 0.00034
Au1 0.00047 0.00018 -0.00168
Au2 -0.00144 0.00027 0.00053
Au3 -0.00183 0.00002 -0.00036
Au4 -0.00076 0.00054 0.00039
Tl1 -0.00088 0.00039 0.00085
Tl2 -0.00157 -0.00026 -0.00127

O2 moved by 0.00364 0.00546 -0.01349
O1 0.00255 0.00208 0.00256
O2 -0.02222 -0.03113 0.06817
O3 -0.00030 0.00124 0.00083
O4 0.00187 0.00016 0.00104
O5 0.00566 -0.00951 -0.02106
O6 0.00267 -0.00010 0.00488
O7 0.00075 -0.00268 0.00434
O8 -0.00226 -0.00238 -0.00004
O9 0.01968 0.00776 -0.00010
O10 0.00001 0.00258 0.00130
O11 0.00072 0.00113 0.00010
O12 -0.00011 -0.00046 0.00223
O13 -0.00060 0.00078 -0.00158
O14 0.00011 0.00058 -0.00261
O15 -0.00034 0.00322 0.00059
O16 -0.00082 -0.00031 0.00044
O17 -0.00287 0.01979 -0.00816
O18 0.00178 -0.00050 0.00112
O19 -0.00101 -0.00170 -0.00039
O20 -0.00429 -0.00134 -0.00251
O21 -0.01659 -0.00028 -0.01313
O22 0.00091 0.00403 0.00122
O23 0.00124 -0.00013 0.00120
O24 0.00122 -0.00237 -0.00018
O25 -0.00192 0.00084 -0.00232
O26 0.00296 0.00403 -0.00189
O27 0.00057 0.00168 0.00059
O28 0.00006 0.00049 0.00002
O29 0.00209 -0.00002 -0.00457
O30 0.00347 -0.00261 0.00269
O31 0.00130 -0.00171 -0.00176
O32 0.00099 -0.00309 -0.00253
O33 0.00027 0.00200 -0.00310
O34 0.00052 0.00136 -0.00045
O35 0.00036 0.00106 0.00051
O36 0.00038 0.00026 -0.00045
K1 -0.00692 0.00249 -0.01075
K2 0.00332 0.00077 -0.00217
V1 -0.00042 0.00144 0.00004
V2 0.00160 -0.00027 -0.01771
V3 0.01777 0.01400 -0.02064
V4 -0.00500 -0.00094 0.00011
V5 0.00629 -0.00288 -0.00078
V6 -0.00540 -0.00602 0.00400
V7 0.00234 0.00074 0.00772
V8 0.00376 0.00109 -0.00098
V9 -0.00330 -0.00470 -0.00147
V10 -0.00517 -0.00364 0.00771
V11 -0.00140 -0.00169 0.00707
V12 0.00034 0.00273 0.00248
Ag1 0.00065 0.00127 -0.00139
Ag2 -0.00025 -0.00029 -0.00067
Ag3 -0.00043 0.00064 -0.00042
Ag4 -0.00048 -0.00033 0.00222
Au1 0.00051 -0.00049 -0.00042
Au2 -0.00177 0.00000 -0.00027
Au3 -0.00122 0.00116 0.00013
Au4 -0.00106 0.00007 0.00002
Tl1 -0.00126 -0.00029 -0.00004
Tl2 -0.00141 0.00041 -0.00081

O3 moved by 0.01500 0.00003 0.00002
O1 0.00109 0.00187 -0.00046
O2 0.00292 0.00196 0.00072
O3 -0.10461 0.10285 0.02963
O4 -0.00086 -0.00002 -0.00053
O5 0.00380 -0.00328 0.00023
O6 0.00574 0.00052 0.00052
O7 0.00833 -0.00595 -0.01804
O8 -0.03587 0.02029 0.00211
O9 0.00004 -0.00096 0.00028
O10 0.00443 0.00303 -0.00031
O11 0.00047 -0.00111 -0.00043
O12 0.00191 -0.00279 -0.00077
O13 -0.00066 -0.00006 0.00029
O14 0.00127 0.00029 -0.00047
O15 -0.00068 0.00408 0.00049
O16 -0.00052 -0.00078 0.00082
O17 0.00223 0.00069 -0.00227
O18 0.00254 -0.00055 0.00232
O19 0.00024 -0.00215 0.00042
O20 -0.00540 -0.00221 -0.00289
O21 -0.00016 0.00165 -0.00146
O22 0.00129 0.00283 0.00171
O23 0.00048 -0.00136 -0.00023
O24 0.00170 -0.00176 -0.00008
O25 -0.00370 -0.00160 -0.00086
O26 0.00176 0.00234 -0.00091
O27 -0.00094 0.00477 0.00067
O28 0.00078 -0.00059 0.00053
O29 0.00096 -0.00174 0.00017
O30 0.00695 -0.00209 0.00424
O31 0.00079 -0.01084 0.00722
O32 0.00230 -0.00330 -0.00099
O33 -0.00092 -0.00011 0.00065
O34 0.00211 0.00315 0.00459
O35 0.00075 -0.00417 -0.00078
O36 0.00092 -0.00118 -0.00044
K1 0.00021 -0.00030 -0.00112
K2 0.00018 -0.00067 0.00127
V1 0.11290 -0.12211 -0.03468
V2 -0.00978 -0.00431 0.00007
V3 -0.00282 0.00265 0.00103
V4 -0.00053 0.00303 0.00462
V5 0.00353 -0.00635 0.00719
V6 -0.00468 -0.00216 -0.00250
V7 0.00183 0.00245 0.00146
V8 0.00078 0.00144 0.00039
V9 -0.00043 -0.00624 -0.00690
V10 -0.00697 -0.00071 -0.00737
V11 0.00127 0.00491 0.00237
V12 -0.00022 0.00701 0.00020
Ag1 0.00074 0.00084 -0.00142
Ag2 -0.00035 0.00001 0.00013
Ag3 0.01181 0.01762 0.00985
Ag4 -0.00047 0.00035 0.00121
Au1 0.00053 -0.00038 -0.00104
Au2 -0.00142 -0.00001 0.00051
Au3 -0.00165 -0.00017 -0.00081
Au4 -0.00156 -0.00060 -0.00019
Tl1 -0.00094 0.00152 -0.00238
Tl2 -0.00354 0.00042 0.00246

O3 moved by -0.01500 -0.00003 -0.00002
O1 0.00199 0.00363 0.00216
O2 0.00329 0.00386 0.00220
O3 0.10200 -0.09955 -0.02794
O4 0.00127 0.00198 0.00076
O5 -0.00941 0.00348 -0.00287
O6 0.00158 -0.00022 -0.00051
O7 -0.00700 0.00603 0.01742
O8 0.03062 -0.02416 -0.00365
O9 0.00178 0.00026 0.00072
O10 -0.00420 0.00068 0.00344
O11 0.00140 0.00228 0.00024
O12 0.00100 0.00064 0.00057
O13 -0.00002 0.00060 0.00109
O14 0.00153 0.00063 -0.00009
O15 0.00138 0.00136 -0.00005
O16 0.00060 -0.00005 0.00140
O17 0.00030 -0.00101 0.00155
O18 0.00072 -0.00207 0.00022
O19 -0.00152 -0.00263 0.00218
O20 -0.00347 -0.00158 -0.00090
O21 -0.00008 0.00283 0.00211
O22 0.00053 0.00043 0.00090
O23 0.00128 0.00243 0.00296
O24 -0.00009 -0.00071 0.00135
O25 -0.00204 0.00141 -0.00182
O26 0.00172 0.00391 -0.00118
O27 0.00181 -0.00081 0.00100
O28 0.00022 -0.00001 0.00048
O29 0.00159 -0.00056 -0.00324
O30 0.00147 -0.00307 0.00272
O31 0.00027 0.00686 -0.00885
O32 0.00208 -0.00278 -0.00117
O33 0.00012 0.00161 -0.00043
O34 -0.00205 0.00332 -0.00166
O35 0.00009 0.00585 0.00198
O36 0.00025 -0.00033 -0.00078
K1 -0.00015 -0.00087 -0.00031
K2 -0.00039 -0.00053 -0.00005
V1 -0.10839 0.12219 0.03641
V2 0.00294 -0.00335 -0.00592
V3 -0.00245 -0.00661 -0.00329
V4 -0.00117 -0.00393 0.00130
V5 0.00171 0.00249 -0.00777
V6 -0.00257 0.00026 -0.00185
V7 0.00169 0.00039 0.00009
V8 -0.00030 -0.00209 -0.00353
V9 -0.00678 -0.00275 -0.00054
V10 0.00019 -0.00412 0.00525
V11 0.00105 -0.00120 0.00129
V12 0.00001 0.00059 -0.00009
Ag1 0.00042 0.00083 -0.00166
Ag2 -0.00032 0.00053 -0.00030
Ag3 -0.01288 -0.01736 -0.01128
Ag4 -0.00015 -0.00033 0.00135
Au1 0.00045 0.00006 -0.00107
Au2 -0.00178 0.00029 -0.00025
Au3 -0.00141 0.00136 0.00060
Au4 -0.00025 0.00125 0.00062
Tl1 -0.00119 -0.00138 0.00315
Tl2 0.00062 -0.00027 -0.00450

O3 moved by -0.00054 0.01499 -0.00003
O1 0.00037 0.00416 0.00703
O2 0.00207 0.00218 0.00141
O3 0.11153 -0.48100 -0.15997
O4 0.00380 0.00413 0.00202
O5 -0.00921 -0.00243 -0.00338
O6 0.00432 -0.00200 -0.00012
O7 -0.01530 -0.01445 0.03041
O8 0.04160 0.03525 0.02532
O9 -0.00742 0.01480 0.00301
O10 0.00775 -0.00226 -0.00407
O11 0.00011 0.00614 0.00092
O12 -0.00025 0.00225 0.00184
O13 -0.00103 0.00004 0.00367
O14 0.00247 0.00105 0.00045
O15 0.00237 -0.00166 -0.00188
O16 0.00165 0.00011 0.00242
O17 -0.00151 -0.00179 0.00011
O18 -0.00014 -0.00280 -0.00099
O19 -0.00281 -0.00147 0.00046
O20 -0.00369 -0.00186 -0.00045
O21 -0.00056 0.00179 0.00446
O22 0.00024 0.00031 0.00062
O23 0.00097 0.00208 0.00305
O24 0.00065 0.00260 0.00259
O25 -0.00098 0.00650 -0.00705
O26 0.00081 0.00429 -0.00181
O27 0.00226 -0.00343 0.00048
O28 -0.00116 0.00079 0.00023
O29 -0.00051 -0.00100 -0.00529
O30 0.00292 -0.00289 0.00240
O31 -0.00785 0.02360 -0.03317
O32 0.00233 -0.00086 -0.00143
O33 0.00120 0.00370 -0.00181
O34 0.00378 -0.00488 0.00336
O35 -0.01115 0.02032 0.00521
O36 0.00046 0.00796 0.00063
K1 -0.00249 -0.00197 0.00070
K2 -0.00200 0.00020 -0.00246
V1 -0.13384 0.41631 0.13048
V2 -0.00074 0.00690 0.00074
V3 0.00259 -0.00589 -0.01061
V4 -0.00022 -0.01931 -0.00304
V5 0.00183 0.00802 -0.01086
V6 -0.00190 0.00010 -0.00044
V7 0.00208 -0.00254 -0.00158
V8 0.00005 -0.00065 -0.00821
V9 -0.01037 -0.00440 0.00918
V10 0.00419 0.00574 0.00692
V11 0.00249 -0.01393 0.00644
V12 0.00221 -0.01004 -0.00040
Ag1 0.00114 0.00107 -0.00261
Ag2 -0.00029 -0.00107 0.00086
Ag3 0.00339 0.00579 0.00368
Ag4 -0.00027 -0.00084 0.00102
Au1 0.00009 -0.00002 -0.00081
Au2 -0.00248 -0.00012 -0.00092
Au3 -0.00287 0.00023 -0.00101
Au4 -0.00175 -0.00076 0.00015
Tl1 0.00349 -0.00417 0.00897
Tl2 0.00549 0.00206 -0.00685

O3 moved by 0.00054 -0.01499 0.00003
O1 0.00266 0.00132 -0.00513
O2 0.00411 0.00362 0.00150
O3 -0.10060 0.45467 0.14919
O4 -0.00332 -0.00212 -0.00175
O5 0.00382 0.00235 0.00069
O6 0.00296 0.00228 0.00010
O7 0.01638 0.01366 -0.03057
O8 -0.04539 -0.03831 -0.02627
O9 0.00898 -0.01494 -0.00190
O10 -0.00737 0.00597 0.00710
O11 0.00173 -0.00480 -0.00109
O12 0.00312 -0.00434 -0.00200
O13 0.00036 0.00051 -0.00230
O14 0.00035 -0.00011 -0.00099
O15 -0.00166 0.00706 0.00232
O16 -0.00150 -0.00091 -0.00016
O17 0.00399 0.00144 -0.00085
O18 0.00338 0.00018 0.00351
O19 0.00148 -0.00332 0.00217
O20 -0.00514 -0.00192 -0.00330
O21 0.00033 0.00268 -0.00375
O22 0.00158 0.00295 0.00200
O23 0.00080 -0.00092 -0.00024
O24 0.00092 -0.00499 -0.00131
O25 -0.00472 -0.00659 0.00426
O26 0.00262 0.00196 -0.00032
O27 -0.00133 0.00719 0.00122
O28 0.00222 -0.00137 0.00079
O29 0.00301 -0.00133 0.00219
O30 0.00548 -0.00228 0.00456
O31 0.00873 -0.02711 0.03058
O32 0.00206 -0.00522 -0.00075
O33 -0.00197 -0.00216 0.00195
O34 -0.00361 0.01116 -0.00035
O35 0.01210 -0.01880 -0.00413
O36 0.00066 -0.00938 -0.00180
K1 0.00249 0.00079 -0.00209
K2 0.00174 -0.00136 0.00361
V1 0.12441 -0.38627 -0.11588
V2 -0.00608 -0.01443 -0.00636
V3 -0.00771 0.00193 0.00812
V4 -0.00142 0.01794 0.00879
V5 0.00340 -0.01174 0.01010
V6 -0.00533 -0.00199 -0.00392
V7 0.00147 0.00528 0.00311
V8 0.00039 -0.00006 0.00491
V9 0.00297 -0.00443 -0.01642
V10 -0.01086 -0.01025 -0.00903
V11 -0.00012 0.01736 -0.00259
V12 -0.00250 0.01754 0.00059
Ag1 0.00004 0.00059 -0.00052
Ag2 -0.00036 0.00158 -0.00101
Ag3 -0.00527 -0.00598 -0.00554
Ag4 -0.00034 0.00083 0.00155
Au1 0.00088 -0.00029 -0.00131
Au2 -0.00076 0.00040 0.00114
Au3 -0.00022 0.00092 0.00078
Au4 -0.00008 0.00136 0.00027
Tl1 -0.00567 0.00416 -0.00816
Tl2 -0.00835 -0.00201 0.00467

O3 moved by -0.00364 -0.00546 0.01349
O1 0.00182 0.00251 0.00190
O2 0.00268 0.00339 0.00137
O3 0.01307 0.00925 -0.04175
O4 -0.00059 0.00064 -0.00024
O5 -0.00236 0.00127 -0.00447
O6 0.00311 0.00050 -0.00057
O7 -0.00964 0.01510 0.01336
O8 -0.00033 -0.00222 -0.00416
O9 0.00084 0.00016 -0.00045
O10 -0.00227 0.00159 0.00176
O11 0.00070 -0.00042 -0.00034
O12 0.00182 -0.00038 0.00036
O13 -0.00032 0.00037 0.00068
O14 0.00184 0.00087 0.00024
O15 -0.00003 0.00377 0.00105
O16 0.00078 0.00001 0.00152
O17 0.00069 -0.00027 -0.00009
O18 0.00273 -0.00074 0.00243
O19 -0.00141 -0.00365 0.00506
O20 -0.00337 -0.00151 -0.00053
O21 -0.00047 0.00263 0.00239
O22 0.00115 0.00235 0.00204
O23 0.00099 0.00181 0.00236
O24 -0.00009 0.00028 0.00230
O25 -0.00291 0.00064 -0.00319
O26 0.00185 0.00216 -0.00148
O27 0.00073 -0.00063 0.00195
O28 0.00014 -0.00048 0.00017
O29 0.00135 -0.00181 0.00051
O30 0.00401 -0.00343 0.00366
O31 0.00692 -0.02126 0.00067
O32 0.00123 -0.00392 -0.00121
O33 -0.00020 -0.00017 0.00007
O34 0.00186 0.00135 0.00236
O35 0.00038 0.00210 -0.00043
O36 0.00062 -0.00366 -0.00067
K1 0.00020 -0.00029 -0.00013
K2 -0.00032 -0.00092 0.00023
V1 -0.01229 -0.00571 0.03811
V2 -0.00051 -0.00559 -0.00133
V3 -0.00252 -0.00538 -0.00242
V4 -0.00013 0.00041 0.00327
V5 0.00407 -0.00007 -0.00868
V6 -0.00426 -0.00127 -0.00493
V7 0.00208 0.00041 -0.00084
V8 -0.00038 -0.00174 -0.00342
V9 -0.00250 0.00028 -0.00903
V10 -0.00654 0.00005 -0.00047
V11 0.00098 0.00569 0.00508
V12 0.00006 0.00370 0.00141
Ag1 0.00042 0.00052 -0.00266
Ag2 -0.00016 0.00077 -0.00010
Ag3 -0.00042 0.00079 -0.00197
Ag4 -0.00035 -0.00011 0.00131
Au1 0.00060 0.00016 -0.00175
Au2 -0.00137 -0.00026 0.00055
Au3 -0.00194 0.00021 0.00003
Au4 -0.00066 0.00102 0.00031
Tl1 -0.00201 0.00052 0.00035
Tl2 0.00058 -0.00137 -0.00156

O3 moved by 0.00364 0.00546 -0.01349
O1 0.00127 0.00299 -0.00020
O2 0.00351 0.00244 0.00154
O3 -0.01531 -0.00281 0.04458
O4 0.00098 0.00131 0.00046
O5 -0.00305 -0.00122 0.00185
O6 0.00414 -0.00018 0.00057
O7 0.01065 -0.01490 -0.01371
O8 -0.00552 -0.00191 0.00232
O9 0.00104 -0.00093 0.00145
O10 0.00257 0.00213 0.00131
O11 0.00119 0.00159 0.00014
O12 0.00110 -0.00175 -0.00055
O13 -0.00035 0.00017 0.00072
O14 0.00096 0.00007 -0.00080
O15 0.00073 0.00169 -0.00058
O16 -0.00070 -0.00083 0.00070
O17 0.00183 -0.00004 -0.00066
O18 0.00052 -0.00186 0.00011
O19 0.00010 -0.00112 -0.00246
O20 -0.00548 -0.00226 -0.00325
O21 0.00025 0.00186 -0.00173
O22 0.00066 0.00091 0.00057
O23 0.00079 -0.00071 0.00039
O24 0.00172 -0.00273 -0.00105
O25 -0.00282 -0.00082 0.00053
O26 0.00160 0.00410 -0.00061
O27 0.00017 0.00463 -0.00033
O28 0.00083 -0.00012 0.00084
O29 0.00118 -0.00050 -0.00358
O30 0.00441 -0.00173 0.00331
O31 -0.00607 0.01777 -0.00256
O32 0.00318 -0.00214 -0.00092
O33 -0.00059 0.00169 0.00015
O34 -0.00180 0.00506 0.00059
O35 0.00039 -0.00026 0.00167
O36 0.00056 0.00219 -0.00052
K1 -0.00012 -0.00087 -0.00131
K2 0.00012 -0.00028 0.00101
V1 0.01696 0.00139 -0.03784
V2 -0.00624 -0.00208 -0.00444
V3 -0.00276 0.00134 0.00017
V4 -0.00157 -0.00123 0.00269
V5 0.00118 -0.00377 0.00801
V6 -0.00297 -0.00063 0.00059
V7 0.00143 0.00242 0.00240
V8 0.00084 0.00105 0.00028
V9 -0.00479 -0.00934 0.00165
V10 -0.00017 -0.00482 -0.00169
V11 0.00134 -0.00204 -0.00152
V12 -0.00026 0.00384 -0.00134
Ag1 0.00074 0.00116 -0.00042
Ag2 -0.00051 -0.00022 -0.00007
Ag3 -0.00031 0.00044 0.00113
Ag4 -0.00027 0.00011 0.00125
Au1 0.00038 -0.00048 -0.00036
Au2 -0.00182 0.00054 -0.00028
Au3 -0.00111 0.00098 -0.00026
Au4 -0.00114 -0.00038 0.00012
Tl1 -0.00013 -0.00044 0.00046
Tl2 -0.00357 0.00152 -0.00052

O4 moved by 0.01500 0.00003 0.00002
O1 0.02551 0.02257 -0.02681
O2 0.01314 0.00563 0.00346
O3 -0.00166 0.00524 0.00104
O4 -0.42444 -0.08164 -0.10951
O5 -0.00121 0.00110 -0.00047
O6 0.00422 -0.00048 -0.00044
O7 0.00217 0.00207 -0.00121
O8 0.00031 0.00642 0.00378
O9 0.02427 0.01132 0.00979
O10 0.00069 0.00201 0.00123
O11 0.02221 -0.04406 -0.00815
O12 0.00855 -0.00453 -0.00192
O13 0.00112 0.00176 0.00051
O14 0.00332 0.00286 0.00218
O15 0.00033 0.00067 0.00016
O16 -0.00579 -0.00087 -0.00057
O17 0.00386 0.00256 -0.00338
O18 0.00017 -0.00205 0.00117
O19 0.00090 -0.00142 0.00188
O20 -0.00507 -0.00060 -0.00216
O21 0.00212 0.00421 -0.00202
O22 -0.00207 0.02265 0.01073
O23 0.00152 -0.00082 -0.00049
O24 0.00151 -0.00195 0.00095
O25 -0.00212 -0.00806 0.03179
O26 0.00625 0.00617 0.00229
O27 0.00065 0.00272 0.00118
O28 -0.00466 0.00028 -0.00237
O29 0.00118 -0.00145 0.00402
O30 0.00404 -0.00245 0.00348
O31 0.00066 -0.00074 0.00168
O32 0.00199 -0.00145 0.00002
O33 -0.00108 0.00006 0.00475
O34 0.00000 0.00433 0.00260
O35 0.00027 -0.00176 -0.00018
O36 0.00203 -0.00150 0.00141
K1 0.00122 -0.00041 0.00114
K2 0.00232 0.00108 -0.00020
V1 -0.00061 -0.00765 -0.00244
V2 -0.00512 -0.00532 -0.00062
V3 -0.02177 -0.00854 0.00456
V4 0.28947 0.01357 0.06196
V5 0.00022 -0.00302 0.00076
V6 -0.00090 -0.01339 -0.00721
V7 -0.00217 0.00122 -0.00148
V8 0.00118 -0.00377 0.01593
V9 -0.00495 -0.00631 -0.00660
V10 -0.00265 -0.00437 -0.00543
V11 -0.00584 0.00249 -0.01226
V12 0.00932 0.01054 -0.00825
Ag1 -0.00124 0.00240 -0.00280
Ag2 -0.00523 0.00200 0.00135
Ag3 -0.00100 0.00120 -0.00089
Ag4 -0.00055 0.00023 0.00103
Au1 0.00123 -0.00023 -0.00106
Au2 0.06061 0.06176 0.03265
Au3 -0.00134 0.00083 0.00041
Au4 -0.00101 0.00073 -0.00097
Tl1 0.00436 0.00554 0.00039
Tl2 -0.00051 0.00062 -0.00035

O4 moved by -0.01500 -0.00003 -0.00002
O1 -0.02269 -0.01760 0.02943
O2 -0.00706 0.00009 -0.00057
O3 0.00050 -0.00182 0.00052
O4 0.45208 0.07972 0.11468
O5 -0.00428 -0.00107 -0.00218
O6 0.00302 0.00080 0.00045
O7 -0.00097 -0.00222 0.00065
O8 -0.00536 -0.01009 -0.00529
O9 -0.02318 -0.01218 -0.00901
O10 -0.00036 0.00170 0.00184
O11 -0.02094 0.04740 0.00852
O12 -0.00580 0.00245 0.00179
O13 -0.00181 -0.00124 0.00087
O14 -0.00056 -0.00195 -0.00278
O15 0.00038 0.00484 0.00029
O16 0.00605 0.00006 0.00283
O17 -0.00137 -0.00292 0.00266
O18 0.00304 -0.00055 0.00135
O19 -0.00222 -0.00337 0.00072
O20 -0.00376 -0.00319 -0.00160
O21 -0.00237 0.00023 0.00275
O22 0.00392 -0.01905 -0.00791
O23 0.00024 0.00198 0.00330
O24 0.00009 -0.00048 0.00030
O25 -0.00305 0.00812 -0.03510
O26 -0.00289 0.00005 -0.00445
O27 0.00025 0.00117 0.00049
O28 0.00576 -0.00090 0.00344
O29 0.00134 -0.00088 -0.00714
O30 0.00436 -0.00271 0.00348
O31 0.00033 -0.00311 -0.00360
O32 0.00241 -0.00464 -0.00218
O33 0.00032 0.00148 -0.00462
O34 0.00010 0.00201 0.00034
O35 0.00054 0.00359 0.00140
O36 -0.00089 0.00005 -0.00269
K1 -0.00104 -0.00087 -0.00278
K2 -0.00253 -0.00239 0.00146
V1 0.00351 0.00693 0.00408
V2 -0.00159 -0.00227 -0.00517
V3 0.01686 0.00468 -0.00711
V4 -0.32035 -0.01628 -0.06392
V5 0.00505 -0.00080 -0.00147
V6 -0.00636 0.01173 0.00294
V7 0.00576 0.00160 0.00307
V8 -0.00084 0.00310 -0.01942
V9 -0.00233 -0.00266 -0.00072
V10 -0.00402 -0.00032 0.00339
V11 0.00823 0.00107 0.01628
V12 -0.00974 -0.00310 0.00843
Ag1 0.00244 -0.00075 -0.00028
Ag2 0.00476 -0.00155 -0.00152
Ag3 0.00008 -0.00028 -0.00010
Ag4 -0.00005 -0.00024 0.00155
Au1 -0.00026 -0.00009 -0.00106
Au2 -0.06119 -0.05746 -0.03012
Au3 -0.00170 0.00036 -0.00065
Au4 -0.00079 -0.00010 0.00141
Tl1 -0.00666 -0.00557 0.00044
Tl2 -0.00249 -0.00049 -0.00173

O4 moved by -0.00054 0.01499 -0.00003
O1 0.01343 0.00219 0.00103
O2 -0.00201 0.00328 0.00120
O3 -0.00155 0.00466 0.00137
O4 -0.06818 -0.17159 -0.05496
O5 -0.00208 -0.00004 -0.00064
O6 0.00258 0.00120 0.00010
O7 0.00141 0.00049 -0.00186
O8 0.00883 0.00883 0.00707
O9 -0.00628 -0.00255 -0.00139
O10 0.00002 0.00299 0.00178
O11 -0.02100 -0.00753 -0.00610
O12 0.00345 -0.00330 -0.00027
O13 -0.00010 0.00069 -0.00092
O14 0.00031 0.00097 -0.00128
O15 -0.00024 0.00375 0.00064
O16 0.00015 -0.00086 0.00026
O17 0.00169 0.00082 -0.00144
O18 0.00064 -0.00141 0.00076
O19 -0.00024 -0.00201 0.00141
O20 -0.00330 -0.00111 -0.00217
O21 0.00051 0.00255 -0.00029
O22 0.00375 0.00193 0.00591
O23 0.00091 0.00039 0.00111
O24 0.00090 -0.00135 0.00039
O25 -0.00447 -0.00240 -0.00789
O26 0.00059 0.00248 -0.00163
O27 0.00038 0.00228 0.00110
O28 0.00053 -0.00069 0.00033
O29 0.00104 -0.00128 -0.00008
O30 0.00390 -0.00257 0.00378
O31 0.00088 -0.00296 0.00036
O32 0.00283 -0.00309 -0.00046
O33 -0.00030 0.00099 -0.00107
O34 0.00005 0.00347 0.00194
O35 0.00022 0.00060 0.00010
O36 0.00056 -0.00049 -0.00054
K1 0.00017 0.00119 -0.00083
K2 -0.00007 0.00726 -0.00139
V1 -0.00525 -0.00368 -0.00223
V2 -0.00188 -0.00591 -0.00257
V3 -0.00008 0.00123 -0.00385
V4 -0.00389 0.04646 0.00817
V5 0.00170 -0.00405 0.00020
V6 0.00041 -0.00660 -0.00308
V7 0.00251 0.00137 0.00225
V8 -0.00064 -0.00108 0.00193
V9 -0.00404 -0.00477 -0.00490
V10 -0.00288 -0.00195 -0.00256
V11 0.00224 0.00117 0.00501
V12 -0.00047 0.00361 0.00263
Ag1 0.00046 0.00152 -0.00168
Ag2 0.00035 0.00024 0.00034
Ag3 -0.00052 0.00023 -0.00050
Ag4 -0.00026 -0.00003 0.00173
Au1 0.00056 -0.00027 -0.00099
Au2 0.07719 0.12370 0.05628
Au3 -0.00135 0.00077 0.00043
Au4 -0.00072 0.00086 -0.00089
Tl1 -0.00215 -0.00037 0.00005
Tl2 -0.00127 -0.00024 -0.00117

O4 moved by 0.00054 -0.01499 0.00003
O1 -0.01039 0.00337 0.00079
O2 0.00828 0.00258 0.00172
O3 0.00039 -0.00126 0.00016
O4 0.06029 0.16910 0.05068
O5 -0.00341 0.00009 -0.00202
O6 0.00473 -0.00090 -0.00011
O7 -0.00024 -0.00062 0.00136
O8 -0.01436 -0.01287 -0.00887
O9 0.00833 0.00229 0.00265
O10 0.00031 0.00070 0.00128
O11 0.02240 0.00909 0.00620
O12 -0.00058 0.00119 0.00011
O13 -0.00057 -0.00015 0.00233
O14 0.00252 -0.00004 0.00074
O15 0.00095 0.00167 -0.00020
O16 -0.00005 0.00005 0.00199
O17 0.00082 -0.00115 0.00072
O18 0.00261 -0.00129 0.00177
O19 -0.00106 -0.00275 0.00120
O20 -0.00558 -0.00267 -0.00160
O21 -0.00072 0.00194 0.00095
O22 -0.00160 0.00142 -0.00303
O23 0.00086 0.00074 0.00167
O24 0.00072 -0.00108 0.00086
O25 -0.00119 0.00216 0.00542
O26 0.00287 0.00379 -0.00044
O27 0.00052 0.00162 0.00057
O28 0.00047 0.00011 0.00069
O29 0.00148 -0.00103 -0.00300
O30 0.00450 -0.00259 0.00318
O31 0.00009 -0.00083 -0.00230
O32 0.00155 -0.00296 -0.00169
O33 -0.00048 0.00053 0.00129
O34 0.00003 0.00289 0.00101
O35 0.00060 0.00113 0.00110
O36 0.00061 -0.00098 -0.00067
K1 -0.00008 -0.00239 -0.00068
K2 -0.00008 -0.00927 0.00294
V1 0.00842 0.00292 0.00391
V2 -0.00490 -0.00170 -0.00320
V3 -0.00523 -0.00529 0.00157
V4 0.00533 -0.04799 -0.00232
V5 0.00357 0.00026 -0.00090
V6 -0.00758 0.00472 -0.00126
V7 0.00098 0.00143 -0.00071
V8 0.00110 0.00039 -0.00513
V9 -0.00326 -0.00423 -0.00243
V10 -0.00379 -0.00280 0.00048
V11 0.00005 0.00247 -0.00142
V12 0.00025 0.00398 -0.00259
Ag1 0.00071 0.00015 -0.00139
Ag2 -0.00097 0.00030 -0.00051
Ag3 -0.00041 0.00072 -0.00049
Ag4 -0.00036 0.00003 0.00083
Au1 0.00043 -0.00004 -0.00113
Au2 -0.07542 -0.11807 -0.05252
Au3 -0.00171 0.00040 -0.00066
Au4 -0.00108 -0.00021 0.00130
Tl1 -0.00006 0.00054 0.00073
Tl2 -0.00171 0.00039 -0.00089

O4 moved by -0.00364 -0.00546 0.01349
O1 -0.01998 -0.00461 0.00502
O2 0.00218 0.00197 0.00002
O3 -0.00054 0.00141 0.00067
O4 0.03455 0.03291 -0.04557
O5 -0.00293 0.00019 -0.00161
O6 0.00385 0.00018 -0.00046
O7 0.00052 -0.00056 -0.00072
O8 -0.00233 -0.00145 -0.00253
O9 -0.00121 -0.00085 -0.00153
O10 0.00020 0.00105 0.00103
O11 0.00097 0.00511 -0.00499
O12 0.00080 -0.00032 -0.00019
O13 -0.00135 -0.00143 0.00505
O14 0.00214 0.00021 0.00048
O15 0.00057 0.00241 -0.00002
O16 0.00016 -0.00052 0.00201
O17 0.00112 -0.00019 -0.00095
O18 0.00242 -0.00191 0.00131
O19 -0.00077 -0.00275 0.00186
O20 -0.00522 -0.00267 -0.00165
O21 -0.00152 0.00121 0.00183
O22 0.00347 0.00453 -0.00888
O23 0.00057 0.00106 0.00219
O24 0.00081 -0.00129 0.00090
O25 0.01516 -0.00038 0.01460
O26 0.00172 0.00420 -0.00029
O27 0.00040 0.00239 0.00101
O28 0.00097 -0.00101 0.00171
O29 0.00166 -0.00110 -0.00177
O30 0.00381 -0.00235 0.00384
O31 0.00062 -0.00145 -0.00107
O32 0.00303 -0.00265 -0.00005
O33 0.00006 0.00017 0.00247
O34 0.00005 0.00409 0.00154
O35 0.00060 0.00009 0.00083
O36 0.00077 -0.00106 -0.00094
K1 -0.00121 0.00034 0.00276
K2 -0.00030 -0.00748 0.00376
V1 0.00141 -0.00017 0.00198
V2 -0.00373 -0.00285 -0.00151
V3 0.00157 -0.00083 0.00115
V4 -0.02136 -0.01261 0.02657
V5 0.00335 -0.00085 -0.00032
V6 -0.00495 0.00025 -0.00203
V7 0.00151 0.00204 -0.00155
V8 0.00284 0.00264 -0.01030
V9 -0.00420 -0.00512 -0.00464
V10 -0.00280 -0.00388 -0.00116
V11 -0.00261 -0.00082 0.00208
V12 0.00038 0.00692 -0.00779
Ag1 0.00099 0.00063 -0.00139
Ag2 -0.00019 0.00001 0.00000
Ag3 -0.00057 0.00061 -0.00069
Ag4 -0.00020 0.00035 0.00042
Au1 0.00051 0.00002 -0.00148
Au2 -0.01250 -0.01508 0.01732
Au3 -0.00225 -0.00013 0.00064
Au4 -0.00054 0.00040 0.00155
Tl1 -0.00103 0.00102 0.00099
Tl2 -0.00151 -0.00004 -0.00152

O4 moved by 0.00364 0.00546 -0.01349
O1 0.02281 0.01007 -0.00343
O2 0.00406 0.00389 0.00291
O3 -0.00062 0.00202 0.00089
O4 -0.03552 -0.02971 0.04614
O5 -0.00254 -0.00014 -0.00103
O6 0.00343 0.00011 0.00045
O7 0.00066 0.00045 0.00019
O8 -0.00297 -0.00229 0.00095
O9 0.00329 0.00052 0.00277
O10 0.00013 0.00265 0.00204
O11 0.00098 -0.00407 0.00479
O12 0.00207 -0.00177 0.00001
O13 0.00069 0.00198 -0.00368
O14 0.00069 0.00072 -0.00102
O15 0.00014 0.00300 0.00045
O16 -0.00011 -0.00030 0.00021
O17 0.00141 -0.00012 0.00019
O18 0.00080 -0.00072 0.00121
O19 -0.00052 -0.00202 0.00074
O20 -0.00366 -0.00111 -0.00213
O21 0.00130 0.00328 -0.00118
O22 -0.00144 -0.00101 0.01167
O23 0.00120 0.00006 0.00056
O24 0.00081 -0.00115 0.00035
O25 -0.02116 0.00012 -0.01730
O26 0.00177 0.00207 -0.00179
O27 0.00051 0.00151 0.00066
O28 -0.00002 0.00044 -0.00074
O29 0.00086 -0.00121 -0.00128
O30 0.00459 -0.00281 0.00312
O31 0.00036 -0.00235 -0.00083
O32 0.00135 -0.00341 -0.00210
O33 -0.00085 0.00134 -0.00225
O34 0.00004 0.00229 0.00141
O35 0.00021 0.00167 0.00038
O36 0.00040 -0.00040 -0.00025
K1 0.00138 -0.00165 -0.00437
K2 0.00016 0.00591 -0.00247
V1 0.00166 -0.00064 -0.00035
V2 -0.00303 -0.00478 -0.00425
V3 -0.00689 -0.00324 -0.00340
V4 0.02204 0.01189 -0.02043
V5 0.00189 -0.00295 -0.00035
V6 -0.00226 -0.00223 -0.00235
V7 0.00197 0.00078 0.00310
V8 -0.00236 -0.00334 0.00722
V9 -0.00310 -0.00388 -0.00270
V10 -0.00387 -0.00088 -0.00096
V11 0.00490 0.00447 0.00147
V12 -0.00053 0.00068 0.00784
Ag1 0.00015 0.00104 -0.00171
Ag2 -0.00050 0.00053 -0.00016
Ag3 -0.00037 0.00033 -0.00031
Ag4 -0.00042 -0.00035 0.00214
Au1 0.00048 -0.00033 -0.00063
Au2 0.00806 0.01421 -0.01766
Au3 -0.00080 0.00130 -0.00086
Au4 -0.00127 0.00023 -0.00113
Tl1 -0.00107 -0.00091 -0.00018
Tl2 -0.00146 0.00019 -0.00055

O5 moved by 0.01500 0.00003 0.00002
O1 0.00048 0.00317 0.00195
O2 -0.00243 -0.00625 -0.01294
O3 0.00615 -0.00470 0.00038
O4 0.00177 0.00173 0.00062
O5 -0.10593 -0.04043 0.07461
O6 0.02254 0.01093 -0.01609
O7 0.00123 -0.00634 0.02780
O8 0.00935 0.01126 0.00698
O9 0.00100 0.00596 0.00535
O10 -0.00822 0.01632 0.00276
O11 0.00064 0.00224 0.00019
O12 0.00109 -0.00196 -0.00001
O13 -0.00042 0.00044 0.00090
O14 0.00098 -0.00003 -0.00137
O15 0.00024 0.00087 -0.00061
O16 -0.00044 -0.00075 0.00130
O17 -0.00446 0.00460 -0.02557
O18 0.00319 -0.00097 0.00028
O19 -0.00302 -0.00024 -0.00374
O20 -0.00408 -0.00292 -0.00160
O21 -0.00085 0.00276 -0.00084
O22 0.00114 0.00296 0.00021
O23 0.00092 0.00107 0.00204
O24 0.00097 -0.00180 0.00022
O25 -0.00217 0.00183 -0.00202
O26 -0.00087 0.00268 -0.00043
O27 0.00175 -0.00075 0.00007
O28 0.00289 0.00011 0.00155
O29 0.00284 -0.00002 -0.00325
O30 -0.00001 -0.00704 0.01736
O31 0.03361 0.02431 -0.03482
O32 0.00403 -0.00156 -0.00061
O33 -0.00035 0.00242 -0.00059
O34 -0.00330 -0.00436 -0.00758
O35 0.00093 0.00092 0.00064
O36 -0.00049 0.00212 0.00035
K1 -0.00313 0.00290 -0.00090
K2 -0.00169 0.00018 0.00089
V1 -0.03254 -0.01848 -0.02031
V2 0.05446 0.01041 -0.01074
V3 0.00823 0.00001 -0.00236
V4 -0.00078 -0.00501 0.00051
V5 0.00893 0.00408 -0.00447
V6 -0.00840 -0.00603 0.00759
V7 0.00213 0.00139 0.00261
V8 0.00118 -0.00063 -0.00207
V9 -0.00672 -0.00657 0.00743
V10 0.03069 -0.00247 -0.00713
V11 0.00337 -0.00473 0.00174
V12 -0.00298 0.00214 -0.00017
Ag1 0.00041 0.00119 -0.00069
Ag2 0.00027 -0.00010 0.00022
Ag3 0.00091 0.00260 -0.00056
Ag4 -0.00021 -0.00013 0.00102
Au1 -0.00150 0.00122 -0.00125
Au2 -0.00184 -0.00008 -0.00015
Au3 -0.00086 0.00188 -0.00116
Au4 -0.00198 -0.00152 -0.00009
Tl1 -0.00338 -0.00055 0.00003
Tl2 -0.00542 -0.00029 -0.00350

O5 moved by -0.01500 -0.00003 -0.00002
O1 0.00258 0.00232 -0.00014
O2 0.00869 0.01206 0.01581
O3 -0.00708 0.00788 0.00113
O4 -0.00130 0.00029 -0.00036
O5 0.09966 0.04104 -0.07942
O6 -0.01590 -0.01102 0.01663
O7 -0.00026 0.00618 -0.02818
O8 -0.01427 -0.01455 -0.00833
O9 0.00072 -0.00632 -0.00424
O10 0.00870 -0.01254 0.00017
O11 0.00121 -0.00101 -0.00037
O12 0.00180 -0.00016 -0.00016
O13 -0.00025 0.00011 0.00047
O14 0.00182 0.00094 0.00082
O15 0.00047 0.00457 0.00106
O16 0.00057 -0.00006 0.00095
O17 0.00695 -0.00501 0.02512
O18 0.00008 -0.00167 0.00229
O19 0.00167 -0.00454 0.00636
O20 -0.00478 -0.00085 -0.00217
O21 0.00062 0.00171 0.00153
O22 0.00067 0.00030 0.00243
O23 0.00086 0.00004 0.00073
O24 0.00064 -0.00063 0.00103
O25 -0.00357 -0.00194 -0.00072
O26 0.00424 0.00335 -0.00165
O27 -0.00086 0.00461 0.00159
O28 -0.00188 -0.00069 -0.00053
O29 -0.00064 -0.00257 0.00058
O30 0.00828 0.00193 -0.01051
O31 -0.03201 -0.02743 0.03208
O32 0.00035 -0.00451 -0.00157
O33 -0.00045 -0.00089 0.00077
O34 0.00321 0.01088 0.01080
O35 -0.00011 0.00084 0.00056
O36 0.00164 -0.00358 -0.00156
K1 0.00300 -0.00400 -0.00048
K2 0.00146 -0.00137 0.00027
V1 0.03622 0.01711 0.02188
V2 -0.06144 -0.01875 0.00624
V3 -0.01338 -0.00396 -0.00004
V4 -0.00089 0.00388 0.00530
V5 -0.00370 -0.00789 0.00372
V6 0.00119 0.00422 -0.01221
V7 0.00141 0.00144 -0.00105
V8 -0.00075 -0.00004 -0.00115
V9 -0.00051 -0.00241 -0.01463
V10 -0.03686 -0.00198 0.00527
V11 -0.00091 0.00834 0.00208
V12 0.00273 0.00539 0.00033
Ag1 0.00077 0.00047 -0.00241
Ag2 -0.00093 0.00063 -0.00039
Ag3 -0.00180 -0.00165 -0.00041
Ag4 -0.00041 0.00014 0.00154
Au1 0.00249 -0.00156 -0.00086
Au2 -0.00137 0.00033 0.00040
Au3 -0.00219 -0.00071 0.00089
Au4 0.00019 0.00216 0.00050
Tl1 0.00125 0.00069 0.00076
Tl2 0.00241 0.00046 0.00148

O5 moved by -0.00054 0.01499 -0.00003
O1 0.00168 0.00240 0.00104
O2 0.00015 0.00124 0.01071
O3 -0.00416 -0.00057 0.00025
O4 0.00125 0.00094 0.00057
O5 -0.03906 -0.14513 0.08447
O6 0.02155 -0.00280 0.00017
O7 -0.00522 -0.00456 -0.00750
O8 -0.00218 -0.00290 -0.00012
O9 0.00443 0.00444 0.00583
O10 0.00067 0.04786 -0.00816
O11 0.00128 0.00188 0.00016
O12 0.00090 -0.00081 -0.00005
O13 0.00025 0.00036 0.00124
O14 0.00162 0.00047 -0.00169
O15 -0.00012 0.00170 -0.00112
O16 -0.00055 -0.00087 0.00104
O17 -0.00315 0.00630 -0.02819
O18 0.00275 -0.00068 -0.00086
O19 -0.00053 -0.00015 -0.00560
O20 -0.00687 -0.00322 -0.00395
O21 0.00037 0.00121 0.00002
O22 0.00166 0.00230 -0.00082
O23 0.00106 0.00099 0.00202
O24 0.00098 -0.00157 0.00034
O25 -0.00061 0.00105 -0.00131
O26 0.00991 0.02782 -0.00787
O27 0.00164 -0.00012 0.00073
O28 0.00346 0.00118 0.00221
O29 0.00998 0.00637 -0.01462
O30 -0.00565 -0.00200 -0.00329
O31 0.02214 0.00318 -0.01419
O32 0.00256 -0.00191 -0.00130
O33 0.00172 0.00234 -0.00198
O34 -0.00171 -0.00240 0.01724
O35 0.00049 0.00124 0.00088
O36 -0.00099 0.00520 0.00220
K1 0.00262 -0.00037 -0.00241
K2 -0.00051 0.00028 0.00162
V1 -0.00470 0.01654 -0.00566
V2 0.02144 0.04349 -0.02956
V3 -0.00189 0.00021 -0.00437
V4 -0.00353 -0.00068 0.00121
V5 0.00832 0.00011 0.00710
V6 -0.00972 -0.00672 0.01537
V7 0.00131 0.00092 0.00262
V8 0.00056 -0.00011 -0.00135
V9 -0.00616 -0.00575 0.00223
V10 -0.01155 0.01778 -0.00224
V11 -0.00908 -0.00716 -0.00287
V12 -0.00378 0.00198 -0.00057
Ag1 0.00100 0.00065 -0.00144
Ag2 0.00084 -0.00186 0.00082
Ag3 0.00254 -0.00250 -0.00290
Ag4 0.00061 -0.00121 0.00185
Au1 0.00136 -0.00131 -0.00072
Au2 -0.00151 0.00001 -0.00033
Au3 -0.00147 -0.00014 -0.00068
Au4 -0.00312 -0.00431 -0.00314
Tl1 -0.00251 -0.00148 0.00088
Tl2 -0.00286 0.00087 -0.00397

O5 moved by 0.00054 -0.01499 0.00003
O1 0.00139 0.00308 0.00074
O2 0.00602 0.00449 -0.00786
O3 0.00306 0.00400 0.00130
O4 -0.00080 0.00104 -0.00032
O5 0.03482 0.14664 -0.09000
O6 -0.01462 0.00324 -0.00029
O7 0.00630 0.00455 0.00667
O8 -0.00324 -0.00098 -0.00154
O9 -0.00260 -0.00481 -0.00462
O10 -0.00043 -0.04574 0.01164
O11 0.00059 -0.00067 -0.00034
O12 0.00200 -0.00133 -0.00012
O13 -0.00091 0.00020 0.00010
O14 0.00118 0.00045 0.00112
O15 0.00083 0.00377 0.00158
O16 0.00068 0.00007 0.00120
O17 0.00570 -0.00674 0.02770
O18 0.00049 -0.00195 0.00341
O19 -0.00078 -0.00464 0.00822
O20 -0.00199 -0.00055 0.00017
O21 -0.00059 0.00326 0.00065
O22 0.00015 0.00094 0.00346
O23 0.00072 0.00013 0.00075
O24 0.00063 -0.00086 0.00091
O25 -0.00510 -0.00120 -0.00139
O26 -0.00646 -0.02103 0.00548
O27 -0.00075 0.00402 0.00093
O28 -0.00250 -0.00178 -0.00124
O29 -0.00761 -0.00875 0.01177
O30 0.01403 -0.00315 0.01026
O31 -0.02110 -0.00721 0.01229
O32 0.00181 -0.00418 -0.00087
O33 -0.00248 -0.00083 0.00213
O34 0.00179 0.00886 -0.01427
O35 0.00033 0.00054 0.00033
O36 0.00216 -0.00666 -0.00339
K1 -0.00264 -0.00074 0.00100
K2 0.00030 -0.00148 -0.00042
V1 0.00814 -0.01711 0.00744
V2 -0.02946 -0.05167 0.02635
V3 -0.00324 -0.00410 0.00201
V4 0.00177 -0.00028 0.00463
V5 -0.00310 -0.00398 -0.00775
V6 0.00249 0.00488 -0.01986
V7 0.00221 0.00189 -0.00104
V8 -0.00013 -0.00059 -0.00183
V9 -0.00108 -0.00322 -0.00957
V10 0.00503 -0.02274 -0.00003
V11 0.01139 0.01088 0.00659
V12 0.00357 0.00555 0.00073
Ag1 0.00016 0.00101 -0.00165
Ag2 -0.00154 0.00244 -0.00103
Ag3 -0.00347 0.00339 0.00195
Ag4 -0.00122 0.00121 0.00074
Au1 -0.00038 0.00098 -0.00139
Au2 -0.00169 0.00026 0.00059
Au3 -0.00158 0.00131 0.00045
Au4 0.00138 0.00501 0.00369
Tl1 0.00039 0.00159 -0.00008
Tl2 -0.00011 -0.00072 0.00193

O5 moved by -0.00364 -0.00546 0.01349
O1 0.00368 0.00294 0.00514
O2 0.01014 0.02551 0.03043
O3 0.00030 0.00246 -0.00244
O4 0.00018 0.00145 -0.00001
O5 0.10835 0.14644 -0.34649
O6 -0.03890 -0.00188 -0.00114
O7 0.02466 -0.00312 0.03242
O8 -0.00495 -0.00110 -0.00325
O9 0.00279 0.00273 -0.00716
O10 0.00841 -0.05516 -0.00399
O11 0.00104 -0.00169 -0.00041
O12 0.00122 0.00513 0.00169
O13 -0.00039 0.00018 -0.00049
O14 0.00051 -0.00079 0.00289
O15 0.00115 0.00424 0.00303
O16 0.00563 0.00111 0.00346
O17 0.00814 -0.01493 0.06055
O18 -0.00101 -0.00326 0.00760
O19 -0.00427 -0.00893 0.01857
O20 0.00264 0.00098 0.00380
O21 0.00029 0.00129 0.00833
O22 -0.00131 0.00149 0.00759
O23 0.00080 0.00005 0.00079
O24 -0.00096 0.00201 0.00213
O25 -0.00488 -0.00092 -0.00390
O26 -0.00828 -0.02222 -0.00212
O27 -0.00251 0.00459 0.00049
O28 -0.00474 -0.00222 -0.00313
O29 -0.03171 -0.02851 0.04568
O30 0.03775 -0.00948 0.01629
O31 -0.03905 -0.02108 0.01349
O32 0.00106 -0.00678 -0.00274
O33 -0.00182 -0.00216 0.00036
O34 -0.01278 0.04204 0.03374
O35 0.00051 0.00123 -0.00006
O36 0.00288 -0.00944 -0.00531
K1 -0.00017 -0.00330 0.00501
K2 0.00163 -0.00184 -0.00276
V1 -0.00460 -0.01075 0.02821
V2 -0.05973 -0.05421 0.05609
V3 -0.02154 -0.01564 -0.00825
V4 -0.00180 0.00009 0.00534
V5 -0.00858 -0.00108 -0.02403
V6 0.01080 0.01540 -0.05005
V7 0.00467 0.00143 -0.00500
V8 -0.00575 -0.00074 -0.00749
V9 0.00571 0.00130 -0.01167
V10 0.00521 -0.00849 0.07001
V11 0.01189 0.01294 0.01706
V12 0.00521 0.00644 0.00366
Ag1 0.00224 -0.00022 -0.00432
Ag2 -0.00147 0.00212 -0.00134
Ag3 -0.00169 -0.00071 0.00441
Ag4 -0.00109 0.00177 0.00184
Au1 -0.00263 0.00165 -0.00158
Au2 -0.00194 -0.00083 0.00059
Au3 -0.00418 -0.00410 -0.00180
Au4 0.00234 0.00600 0.00546
Tl1 0.00162 0.00297 -0.00083
Tl2 -0.00081 -0.00239 0.00558

O5 moved by 0.00364 0.00546 -0.01349
O1 -0.00060 0.00257 -0.00351
O2 -0.00405 -0.01938 -0.02748
O3 -0.00174 0.00115 0.00400
O4 0.00018 0.00049 0.00021
O5 -0.11018 -0.14177 0.34715
O6 0.04448 0.00238 0.00056
O7 -0.02300 0.00321 -0.03325
O8 -0.00078 -0.00314 0.00138
O9 -0.00121 -0.00353 0.00808
O10 -0.00755 0.05762 0.00632
O11 0.00083 0.00283 0.00022
O12 0.00171 -0.00731 -0.00189
O13 -0.00029 0.00036 0.00188
O14 0.00233 0.00178 -0.00342
O15 -0.00043 0.00122 -0.00260
O16 -0.00562 -0.00194 -0.00127
O17 -0.00551 0.01437 -0.06045
O18 0.00412 0.00065 -0.00510
O19 0.00303 0.00416 -0.01594
O20 -0.01155 -0.00473 -0.00759
O21 -0.00054 0.00321 -0.00778
O22 0.00318 0.00159 -0.00504
O23 0.00097 0.00105 0.00196
O24 0.00260 -0.00447 -0.00088
O25 -0.00088 0.00071 0.00127
O26 0.01160 0.02852 0.00018
O27 0.00341 -0.00064 0.00122
O28 0.00566 0.00159 0.00411
O29 0.03483 0.02665 -0.04959
O30 -0.03087 0.00450 -0.00938
O31 0.04061 0.01725 -0.01492
O32 0.00337 0.00076 0.00062
O33 0.00097 0.00363 -0.00005
O34 0.01319 -0.03707 -0.03096
O35 0.00028 0.00054 0.00127
O36 -0.00168 0.00789 0.00410
K1 0.00001 0.00220 -0.00647
K2 -0.00183 0.00060 0.00397
V1 0.01008 0.01073 -0.02565
V2 0.04681 0.03858 -0.04884
V3 0.01637 0.01182 0.00633
V4 0.00016 -0.00094 0.00064
V5 0.01373 -0.00290 0.02358
V6 -0.01798 -0.01723 0.04582
V7 -0.00120 0.00140 0.00652
V8 0.00628 0.00003 0.00440
V9 -0.01305 -0.01031 0.00404
V10 -0.01031 0.00805 -0.08819
V11 -0.00935 -0.00896 -0.01349
V12 -0.00535 0.00113 -0.00361
Ag1 -0.00114 0.00192 0.00125
Ag2 0.00074 -0.00152 0.00115
Ag3 0.00069 0.00155 -0.00547
Ag4 0.00046 -0.00176 0.00069
Au1 0.00379 -0.00209 -0.00052
Au2 -0.00123 0.00114 -0.00032
Au3 0.00119 0.00534 0.00160
Au4 -0.00407 -0.00529 -0.00493
Tl1 -0.00364 -0.00281 0.00167
Tl2 -0.00210 0.00258 -0.00764

O6 moved by 0.01500 0.00003 0.00002
O1 0.00300 0.00387 0.00078
O2 0.00295 0.01177 0.00611
O3 0.00150 0.00245 0.00105
O4 0.00083 -0.00007 0.00009
O5 0.01648 0.01896 -0.03527
O6 -0.60535 0.01984 -0.08137
O7 0.01957 0.00557 0.00510
O8 0.01474 -0.00114 0.00282
O9 0.00249 0.00043 0.00167
O10 0.01402 -0.04536 -0.01414
O11 0.00327 0.00589 -0.00012
O12 0.00150 -0.00054 0.00037
O13 0.00045 0.00124 0.00051
O14 0.00040 0.00140 -0.00040
O15 0.00331 0.00127 -0.00028
O16 -0.00046 -0.00045 -0.00013
O17 -0.00078 -0.00925 0.02980
O18 -0.00324 0.00057 -0.00394
O19 -0.00100 -0.00303 0.00426
O20 -0.00097 0.00054 -0.00009
O21 0.00066 0.00332 0.00114
O22 -0.00019 -0.00034 0.00095
O23 0.00145 0.00522 0.00611
O24 0.00087 -0.00099 0.00046
O25 -0.00190 -0.00021 0.00040
O26 0.00161 0.00431 -0.00086
O27 0.00255 -0.00093 0.00150
O28 -0.00142 -0.00158 0.00031
O29 0.00377 0.00037 -0.00281
O30 0.00046 -0.00258 0.00271
O31 0.00244 -0.00125 -0.00151
O32 0.00271 -0.00305 0.00041
O33 0.00034 0.00116 -0.00011
O34 -0.00012 0.00061 -0.00069
O35 0.00068 0.00300 0.00144
O36 0.00150 -0.00258 -0.00100
K1 0.00188 0.00463 -0.00356
K2 -0.00104 0.00128 0.00561
V1 -0.01812 -0.00829 0.00226
V2 0.55949 -0.00226 0.08647
V3 -0.00321 -0.00492 -0.00285
V4 -0.00277 -0.00227 0.00107
V5 -0.00378 -0.00031 -0.00995
V6 0.00650 0.00316 -0.00598
V7 0.00136 0.00057 0.00073
V8 0.00027 -0.00484 -0.00194
V9 -0.00568 -0.00264 -0.00493
V10 -0.00428 -0.00579 0.01543
V11 -0.00098 0.00240 0.00132
V12 0.00152 0.00175 -0.00102
Ag1 0.00009 0.00091 -0.00169
Ag2 -0.00122 0.00161 -0.00085
Ag3 -0.00247 0.00085 0.00046
Ag4 -0.00020 -0.00025 0.00169
Au1 0.00033 0.00011 -0.00088
Au2 -0.00069 0.00058 0.00080
Au3 -0.00052 0.00138 0.00000
Au4 0.00165 0.00487 0.00176
Tl1 -0.00979 -0.00879 0.00331
Tl2 -0.00658 -0.00214 -0.01255

O6 moved by -0.01500 -0.00003 -0.00002
O1 0.00002 0.00163 0.00098
O2 0.00271 -0.00622 -0.00340
O3 -0.00266 0.00094 0.00047
O4 -0.00037 0.00203 0.00015
O5 -0.02196 -0.01852 0.03190
O6 0.56641 -0.01822 0.07286
O7 -0.01796 -0.00552 -0.00541
O8 -0.02007 -0.00254 -0.00442
O9 -0.00081 -0.00092 -0.00055
O10 -0.01382 0.04786 0.01674
O11 -0.00141 -0.00468 -0.00006
O12 0.00142 -0.00163 -0.00056
O13 -0.00112 -0.00068 0.00085
O14 0.00239 -0.00046 -0.00017
O15 -0.00258 0.00415 0.00071
O16 0.00056 -0.00037 0.00236
O17 0.00283 0.00874 -0.03001
O18 0.00642 -0.00317 0.00641
O19 -0.00031 -0.00174 -0.00163
O20 -0.00786 -0.00431 -0.00366
O21 -0.00089 0.00119 -0.00050
O22 0.00200 0.00357 0.00167
O23 0.00031 -0.00406 -0.00330
O24 0.00075 -0.00145 0.00079
O25 -0.00382 0.00008 -0.00311
O26 0.00182 0.00195 -0.00124
O27 -0.00161 0.00478 0.00019
O28 0.00235 0.00090 0.00068
O29 -0.00122 -0.00264 -0.00030
O30 0.00787 -0.00257 0.00424
O31 -0.00146 -0.00254 -0.00046
O32 0.00169 -0.00301 -0.00255
O33 -0.00112 0.00038 0.00030
O34 0.00021 0.00575 0.00362
O35 0.00015 -0.00120 -0.00022
O36 -0.00035 0.00112 -0.00020
K1 -0.00190 -0.00563 0.00205
K2 0.00069 -0.00238 -0.00424
V1 0.02107 0.00747 -0.00051
V2 -0.51926 -0.00627 -0.08332
V3 -0.00173 0.00101 0.00055
V4 0.00104 0.00124 0.00476
V5 0.00901 -0.00343 0.00910
V6 -0.01360 -0.00503 0.00165
V7 0.00216 0.00224 0.00086
V8 0.00020 0.00411 -0.00124
V9 -0.00164 -0.00633 -0.00239
V10 -0.00234 0.00101 -0.01740
V11 0.00332 0.00118 0.00239
V12 -0.00174 0.00576 0.00113
Ag1 0.00107 0.00076 -0.00140
Ag2 0.00055 -0.00104 0.00066
Ag3 0.00152 0.00011 -0.00143
Ag4 -0.00041 0.00025 0.00087
Au1 0.00064 -0.00042 -0.00124
Au2 -0.00252 -0.00030 -0.00055
Au3 -0.00254 -0.00019 -0.00021
Au4 -0.00338 -0.00403 -0.00126
Tl1 0.00767 0.00900 -0.00254
Tl2 0.00351 0.00231 0.01051

O6 moved by -0.00054 0.01499 -0.00003
O1 0.00327 0.00302 0.00129
O2 0.02464 0.02122 0.01509
O3 -0.00028 -0.00045 0.00038
O4 -0.00044 0.00206 0.00042
O5 0.00754 -0.00338 -0.00047
O6 0.04601 -0.07674 -0.00412
O7 -0.00576 -0.00226 -0.00078
O8 -0.01056 -0.00156 -0.00165
O9 0.00189 0.00060 -0.00138
O10 -0.02452 0.00573 0.00191
O11 0.00147 0.00432 -0.00004
O12 0.00048 0.00165 0.00082
O13 -0.00030 0.00013 0.00110
O14 0.00170 0.00010 0.00011
O15 0.00145 0.00180 -0.00065
O16 0.00014 -0.00048 0.00177
O17 -0.00148 -0.00202 -0.00617
O18 0.00117 -0.00178 0.00075
O19 -0.00067 -0.00232 0.00021
O20 -0.00556 -0.00269 -0.00252
O21 0.00025 0.00100 0.00231
O22 0.00063 0.00201 0.00116
O23 0.00100 0.00118 0.00200
O24 0.00069 -0.00113 0.00084
O25 -0.00292 0.00036 -0.00151
O26 0.00270 0.00364 -0.00138
O27 0.00123 0.00096 0.00097
O28 0.00007 -0.00043 -0.00017
O29 0.00130 -0.00100 -0.00314
O30 0.00402 -0.00295 0.00298
O31 0.00087 -0.00139 -0.00204
O32 0.00115 -0.00315 -0.00226
O33 -0.00026 0.00069 0.00015
O34 -0.00013 0.00286 0.00127
O35 0.00004 0.00112 0.00111
O36 -0.00019 0.00076 -0.00031
K1 0.00077 0.00204 -0.00051
K2 0.00005 0.00111 0.00057
V1 0.00510 0.00355 -0.00030
V2 -0.03464 0.04750 -0.00832
V3 -0.01111 -0.00540 -0.00486
V4 0.00023 -0.00355 0.00273
V5 0.00356 -0.00115 0.00227
V6 -0.00384 -0.00046 0.00027
V7 0.00186 0.00175 -0.00028
V8 -0.00002 -0.00021 -0.00280
V9 -0.00289 -0.00390 -0.00190
V10 -0.00301 -0.00250 0.00288
V11 0.00070 -0.00031 0.00235
V12 0.00072 0.00284 0.00015
Ag1 0.00067 0.00062 -0.00174
Ag2 -0.00006 -0.00080 0.00050
Ag3 0.00013 0.00062 -0.00110
Ag4 -0.00028 -0.00019 0.00105
Au1 0.00048 -0.00025 -0.00077
Au2 -0.00168 -0.00061 0.00002
Au3 -0.00142 0.00051 -0.00048
Au4 -0.00371 0.00393 0.00059
Tl1 -0.00127 0.00187 -0.00039
Tl2 -0.00102 0.00152 0.00202

O6 moved by 0.00054 -0.01499 0.00003
O1 -0.00018 0.00245 0.00050
O2 -0.01807 -0.01511 -0.01188
O3 -0.00088 0.00386 0.00117
O4 0.00089 -0.00007 -0.00016
O5 -0.01307 0.00322 -0.00198
O6 -0.03488 0.07570 0.00465
O7 0.00671 0.00201 0.00015
O8 0.00508 -0.00227 0.00002
O9 -0.00017 -0.00109 0.00243
O10 0.02539 -0.00210 0.00106
O11 0.00038 -0.00320 -0.00014
O12 0.00240 -0.00376 -0.00098
O13 -0.00037 0.00041 0.00028
O14 0.00110 0.00081 -0.00068
O15 -0.00080 0.00368 0.00111
O16 -0.00003 -0.00034 0.00048
O17 0.00401 0.00182 0.00518
O18 0.00211 -0.00084 0.00181
O19 -0.00064 -0.00245 0.00235
O20 -0.00333 -0.00112 -0.00128
O21 -0.00047 0.00345 -0.00162
O22 0.00119 0.00127 0.00144
O23 0.00078 -0.00008 0.00075
O24 0.00093 -0.00131 0.00041
O25 -0.00280 -0.00049 -0.00122
O26 0.00076 0.00261 -0.00073
O27 -0.00035 0.00297 0.00069
O28 0.00095 -0.00011 0.00119
O29 0.00121 -0.00132 0.00004
O30 0.00442 -0.00222 0.00397
O31 0.00009 -0.00244 0.00012
O32 0.00322 -0.00293 0.00008
O33 -0.00052 0.00084 0.00004
O34 0.00021 0.00352 0.00170
O35 0.00079 0.00064 0.00009
O36 0.00134 -0.00219 -0.00089
K1 -0.00074 -0.00273 -0.00108
K2 -0.00032 -0.00225 0.00072
V1 -0.00188 -0.00422 0.00188
V2 0.02355 -0.05422 0.00201
V3 0.00587 0.00146 0.00246
V4 -0.00195 0.00259 0.00315
V5 0.00176 -0.00270 -0.00283
V6 -0.00347 -0.00148 -0.00454
V7 0.00167 0.00108 0.00184
V8 0.00046 -0.00045 -0.00040
V9 -0.00438 -0.00511 -0.00542
V10 -0.00367 -0.00221 -0.00508
V11 0.00164 0.00390 0.00140
V12 -0.00098 0.00470 -0.00001
Ag1 0.00050 0.00104 -0.00135
Ag2 -0.00060 0.00133 -0.00067
Ag3 -0.00106 0.00032 0.00011
Ag4 -0.00033 0.00020 0.00152
Au1 0.00050 -0.00007 -0.00134
Au2 -0.00154 0.00087 0.00023
Au3 -0.00164 0.00067 0.00026
Au4 0.00198 -0.00339 -0.00020
Tl1 -0.00094 -0.00186 0.00126
Tl2 -0.00194 -0.00132 -0.00406

O6 moved by -0.00364 -0.00546 0.01349
O1 0.00090 0.00219 0.00237
O2 0.00444 0.00433 -0.00285
O3 -0.00076 0.00221 0.00037
O4 -0.00009 0.00095 -0.00051
O5 -0.02585 -0.00385 0.00203
O6 0.07168 0.01646 -0.03969
O7 -0.00207 -0.00016 -0.00340
O8 -0.00403 -0.00240 -0.00259
O9 0.00061 -0.00054 -0.00014
O10 -0.00047 0.00846 -0.00326
O11 0.00011 -0.00274 -0.00006
O12 0.00165 -0.00126 -0.00021
O13 0.00001 0.00049 0.00063
O14 0.00237 0.00092 0.00075
O15 -0.00044 0.00302 0.00055
O16 -0.00017 0.00009 0.00169
O17 0.01848 -0.00016 0.00674
O18 0.00413 -0.00290 0.00436
O19 -0.00017 -0.00277 0.00315
O20 -0.00429 -0.00118 -0.00105
O21 0.00024 0.00256 0.00047
O22 0.00124 0.00095 0.00127
O23 0.00094 0.00319 0.00422
O24 0.00064 -0.00066 0.00085
O25 -0.00275 0.00010 -0.00257
O26 0.00097 0.00251 -0.00105
O27 0.00115 0.00083 0.00134
O28 0.00107 -0.00052 0.00041
O29 0.00037 -0.00256 0.00270
O30 0.00497 -0.00274 0.00379
O31 -0.00074 -0.00280 0.00018
O32 0.00256 -0.00321 -0.00053
O33 -0.00032 0.00059 0.00044
O34 -0.00030 0.00338 0.00170
O35 0.00082 0.00137 -0.00048
O36 0.00052 -0.00095 -0.00075
K1 -0.00081 -0.00293 0.00091
K2 -0.00028 -0.00055 0.00213
V1 0.00574 0.00066 0.00278
V2 -0.06425 -0.02269 0.03488
V3 -0.00309 -0.00181 -0.00051
V4 -0.00062 0.00150 0.00421
V5 0.00023 -0.00448 -0.00015
V6 -0.00582 0.00110 -0.00871
V7 0.00076 0.00046 -0.00031
V8 0.00098 -0.00243 -0.00327
V9 -0.00410 -0.00351 -0.00552
V10 -0.00238 0.00083 -0.00989
V11 0.00194 0.00263 0.00246
V12 -0.00108 0.00386 0.00033
Ag1 0.00032 0.00087 -0.00194
Ag2 -0.00035 0.00059 0.00010
Ag3 -0.00009 0.00004 -0.00058
Ag4 -0.00017 0.00003 0.00101
Au1 0.00072 0.00021 -0.00184
Au2 -0.00171 0.00033 0.00033
Au3 -0.00147 0.00023 -0.00017
Au4 -0.00115 -0.00095 0.00173
Tl1 0.00192 0.00170 0.00107
Tl2 -0.00275 0.00114 0.00008

O6 moved by 0.00364 0.00546 -0.01349
O1 0.00215 0.00329 -0.00062
O2 0.00162 0.00131 0.00567
O3 -0.00041 0.00120 0.00119
O4 0.00053 0.00104 0.00075
O5 0.02089 0.00401 -0.00473
O6 -0.06044 -0.01614 0.03937
O7 0.00290 -0.00009 0.00274
O8 -0.00132 -0.00143 0.00099
O9 0.00110 0.00005 0.00122
O10 0.00069 -0.00431 0.00653
O11 0.00174 0.00391 -0.00012
O12 0.00125 -0.00089 0.00002
O13 -0.00069 0.00005 0.00076
O14 0.00045 0.00001 -0.00131
O15 0.00114 0.00242 -0.00012
O16 0.00028 -0.00091 0.00056
O17 -0.01567 -0.00019 -0.00728
O18 -0.00085 0.00022 -0.00171
O19 -0.00112 -0.00199 -0.00057
O20 -0.00460 -0.00260 -0.00274
O21 -0.00046 0.00191 0.00018
O22 0.00058 0.00228 0.00132
O23 0.00083 -0.00212 -0.00151
O24 0.00098 -0.00178 0.00040
O25 -0.00297 -0.00024 -0.00014
O26 0.00248 0.00374 -0.00105
O27 -0.00025 0.00309 0.00033
O28 -0.00006 -0.00006 0.00060
O29 0.00216 0.00026 -0.00579
O30 0.00343 -0.00244 0.00318
O31 0.00173 -0.00101 -0.00210
O32 0.00182 -0.00285 -0.00164
O33 -0.00046 0.00094 -0.00025
O34 0.00037 0.00299 0.00127
O35 -0.00001 0.00036 0.00169
O36 0.00063 -0.00047 -0.00044
K1 0.00083 0.00198 -0.00237
K2 0.00000 -0.00053 -0.00080
V1 -0.00262 -0.00136 -0.00129
V2 0.05341 0.01465 -0.04054
V3 -0.00209 -0.00210 -0.00183
V4 -0.00109 -0.00248 0.00166
V5 0.00501 0.00058 -0.00039
V6 -0.00149 -0.00296 0.00434
V7 0.00274 0.00236 0.00187
V8 -0.00053 0.00179 0.00011
V9 -0.00319 -0.00549 -0.00180
V10 -0.00426 -0.00558 0.00784
V11 0.00039 0.00094 0.00125
V12 0.00082 0.00369 -0.00021
Ag1 0.00085 0.00080 -0.00114
Ag2 -0.00030 -0.00006 -0.00026
Ag3 -0.00083 0.00090 -0.00044
Ag4 -0.00044 -0.00003 0.00155
Au1 0.00027 -0.00053 -0.00028
Au2 -0.00150 -0.00006 -0.00007
Au3 -0.00159 0.00095 -0.00006
Au4 -0.00068 0.00160 -0.00132
Tl1 -0.00401 -0.00158 -0.00025
Tl2 -0.00023 -0.00103 -0.00221

O7 moved by 0.01500 0.00003 0.00002
O1 0.00149 0.00836 0.00540
O2 0.02145 -0.01694 -0.00190
O3 0.00713 -0.01410 -0.01486
O4 0.00178 0.00189 0.00083
O5 -0.00190 -0.00567 0.02310
O6 0.02211 -0.00532 0.00007
O7 -0.15786 -0.01594 0.08090
O8 0.01954 0.01398 -0.01139
O9 -0.00542 0.00200 0.00405
O10 -0.00031 0.00874 0.00527
O11 -0.00031 0.00250 0.00032
O12 0.00176 -0.01169 -0.00401
O13 -0.00097 0.00073 -0.00030
O14 0.00152 0.00024 -0.00131
O15 -0.00285 -0.00014 0.00505
O16 -0.00016 -0.00024 0.00115
O17 0.03299 0.02562 -0.03376
O18 0.00351 -0.00097 0.00127
O19 -0.00342 -0.00155 0.00274
O20 -0.00185 -0.00660 0.00980
O21 0.00013 -0.00095 -0.01319
O22 0.00116 0.00317 0.00114
O23 0.00007 0.00101 0.00151
O24 0.00124 -0.00165 -0.00056
O25 -0.00302 0.00185 -0.00212
O26 0.00056 0.00353 -0.00099
O27 0.00117 0.00064 -0.00055
O28 0.00197 0.00017 0.00102
O29 -0.00120 -0.00105 -0.00746
O30 0.00452 -0.00228 0.00342
O31 -0.00947 0.00999 -0.02086
O32 0.00276 -0.00235 -0.00181
O33 -0.00076 0.00260 -0.00153
O34 -0.00066 0.00391 0.00168
O35 0.00115 0.00000 0.00027
O36 -0.00001 0.00058 0.00020
K1 -0.00225 -0.00036 -0.00135
K2 -0.00336 -0.00050 -0.00034
V1 0.06750 0.00213 -0.03169
V2 -0.03644 -0.00619 -0.01547
V3 0.01825 0.02076 0.00615
V4 0.00108 -0.00826 0.00114
V5 0.03424 -0.00704 -0.00141
V6 -0.00458 -0.00508 0.00991
V7 0.00088 -0.00077 0.00621
V8 0.00406 -0.00080 -0.00351
V9 -0.00810 -0.00546 0.00451
V10 0.00397 0.00021 -0.00510
V11 0.00271 -0.00200 0.00013
V12 -0.00199 0.00319 0.00136
Ag1 0.00053 0.00140 -0.00031
Ag2 0.00032 0.00050 -0.00044
Ag3 0.00110 0.00180 0.00018
Ag4 -0.00053 -0.00017 0.00129
Au1 -0.00162 0.00108 -0.00145
Au2 -0.00232 -0.00018 0.00002
Au3 -0.00150 0.00060 -0.00012
Au4 -0.00149 -0.00107 -0.00039
Tl1 -0.00407 0.00149 -0.00113
Tl2 -0.00436 0.00062 -0.00081

O7 moved by -0.01500 -0.00003 -0.00002
O1 0.00150 -0.00295 -0.00364
O2 -0.01587 0.02340 0.00491
O3 -0.00823 0.01709 0.01608
O4 -0.00136 0.00012 -0.00057
O5 -0.00339 0.00576 -0.02576
O6 -0.01547 0.00582 -0.00003
O7 0.16071 0.01431 -0.07778
O8 -0.02418 -0.01725 0.00943
O9 0.00709 -0.00269 -0.00285
O10 0.00067 -0.00513 -0.00223
O11 0.00215 -0.00126 -0.00049
O12 0.00112 0.00960 0.00387
O13 0.00030 -0.00017 0.00164
O14 0.00130 0.00067 0.00075
O15 0.00343 0.00571 -0.00468
O16 0.00024 -0.00059 0.00107
O17 -0.03100 -0.02654 0.03376
O18 -0.00026 -0.00165 0.00126
O19 0.00237 -0.00320 -0.00043
O20 -0.00701 0.00277 -0.01344
O21 -0.00022 0.00538 0.01377
O22 0.00066 0.00008 0.00147
O23 0.00171 0.00008 0.00123
O24 0.00039 -0.00083 0.00179
O25 -0.00272 -0.00195 -0.00059
O26 0.00289 0.00273 -0.00113
O27 -0.00027 0.00329 0.00220
O28 -0.00098 -0.00076 -0.00002
O29 0.00375 -0.00123 0.00433
O30 0.00387 -0.00289 0.00354
O31 0.01039 -0.01358 0.01853
O32 0.00164 -0.00370 -0.00038
O33 -0.00002 -0.00105 0.00168
O34 0.00073 0.00248 0.00127
O35 -0.00032 0.00174 0.00093
O36 0.00117 -0.00204 -0.00138
K1 0.00227 -0.00084 -0.00005
K2 0.00315 -0.00069 0.00149
V1 -0.06372 -0.00205 0.03071
V2 0.02908 -0.00212 0.00911
V3 -0.02392 -0.02417 -0.00847
V4 -0.00268 0.00719 0.00462
V5 -0.02962 0.00371 0.00055
V6 -0.00275 0.00315 -0.01429
V7 0.00261 0.00362 -0.00457
V8 -0.00358 0.00017 0.00043
V9 0.00075 -0.00365 -0.01160
V10 -0.01053 -0.00496 0.00302
V11 -0.00037 0.00556 0.00354
V12 0.00176 0.00435 -0.00119
Ag1 0.00063 0.00027 -0.00278
Ag2 -0.00100 0.00002 0.00027
Ag3 -0.00201 -0.00083 -0.00117
Ag4 -0.00008 0.00018 0.00128
Au1 0.00259 -0.00137 -0.00067
Au2 -0.00089 0.00044 0.00023
Au3 -0.00155 0.00058 -0.00010
Au4 -0.00030 0.00172 0.00082
Tl1 0.00195 -0.00135 0.00189
Tl2 0.00136 -0.00046 -0.00120

O7 moved by -0.00054 0.01499 -0.00003
O1 0.01053 0.01329 0.01113
O2 -0.01225 0.00749 0.00219
O3 -0.00680 -0.01206 0.01060
O4 0.00232 0.00159 0.00037
O5 -0.00899 -0.00462 -0.00929
O6 0.00852 -0.00161 0.00067
O7 -0.00805 -0.15857 0.09059
O8 0.00810 0.00247 -0.00458
O9 0.00380 0.03184 -0.01832
O10 0.00325 0.00489 0.00486
O11 0.00036 0.00420 0.00049
O12 -0.00053 0.01727 0.00733
O13 -0.00006 -0.00179 0.00093
O14 0.00061 -0.00194 -0.00152
O15 -0.00535 0.02794 -0.01452
O16 0.00181 -0.00191 0.00225
O17 0.02786 0.00764 -0.01596
O18 0.00169 -0.00123 0.00167
O19 0.01308 0.00052 -0.01773
O20 -0.01426 -0.00923 -0.00995
O21 -0.00275 0.00004 0.01579
O22 0.00071 0.00569 0.00207
O23 0.00125 0.00057 0.00216
O24 0.00048 -0.00257 0.00085
O25 -0.00107 0.00166 -0.00475
O26 -0.00040 0.00248 -0.00346
O27 0.00036 0.00406 0.00000
O28 0.00147 0.00002 0.00052
O29 0.00338 0.00079 -0.00708
O30 0.00261 -0.00251 0.00273
O31 0.00102 0.00107 -0.00972
O32 0.00345 -0.00335 -0.00373
O33 0.00164 0.00056 -0.00274
O34 -0.00018 0.00407 0.00120
O35 0.00087 0.00104 0.00073
O36 0.00004 0.00195 -0.00174
K1 0.00006 -0.00074 0.00050
K2 0.00029 0.00127 -0.00065
V1 0.01071 0.03610 -0.00787
V2 -0.01081 0.01551 -0.00925
V3 -0.00021 -0.02756 -0.02100
V4 -0.00635 -0.00815 0.00444
V5 -0.01281 0.05596 -0.01734
V6 -0.00699 -0.00514 0.00306
V7 0.00385 0.00791 0.00006
V8 -0.00279 0.00503 -0.00951
V9 -0.00592 -0.01067 0.00785
V10 -0.00182 -0.00448 0.00593
V11 0.00118 -0.00266 0.01425
V12 -0.00219 0.00347 0.00253
Ag1 0.00098 -0.00036 -0.00260
Ag2 -0.00096 -0.00405 -0.00053
Ag3 -0.00001 0.00015 -0.00121
Ag4 0.00013 0.00057 0.00187
Au1 0.00035 -0.00037 -0.00113
Au2 -0.00195 -0.00114 -0.00061
Au3 -0.00135 0.00050 -0.00015
Au4 -0.00111 -0.00103 -0.00017
Tl1 0.00101 -0.00159 -0.00185
Tl2 -0.00195 -0.00031 -0.00068

O7 moved by 0.00054 -0.01499 0.00003
O1 -0.00722 -0.00756 -0.00920
O2 0.01816 -0.00177 0.00070
O3 0.00564 0.01543 -0.00901
O4 -0.00186 0.00038 -0.00013
O5 0.00364 0.00453 0.00691
O6 -0.00119 0.00185 -0.00068
O7 0.01046 0.15824 -0.09509
O8 -0.01347 -0.00639 0.00285
O9 -0.00195 -0.03149 0.01887
O10 -0.00298 -0.00123 -0.00185
O11 0.00154 -0.00300 -0.00069
O12 0.00337 -0.01884 -0.00734
O13 -0.00061 0.00234 0.00048
O14 0.00220 0.00287 0.00096
O15 0.00632 -0.02358 0.01552
O16 -0.00168 0.00111 0.00000
O17 -0.02556 -0.00782 0.01526
O18 0.00154 -0.00139 0.00086
O19 -0.01455 -0.00540 0.02063
O20 0.00563 0.00566 0.00621
O21 0.00255 0.00432 -0.01517
O22 0.00108 -0.00242 0.00055
O23 0.00052 0.00055 0.00063
O24 0.00113 0.00014 0.00040
O25 -0.00463 -0.00181 0.00201
O26 0.00383 0.00373 0.00134
O27 0.00053 -0.00017 0.00169
O28 -0.00047 -0.00062 0.00049
O29 -0.00088 -0.00313 0.00408
O30 0.00583 -0.00268 0.00425
O31 0.00015 -0.00510 0.00813
O32 0.00094 -0.00273 0.00160
O33 -0.00240 0.00095 0.00292
O34 0.00027 0.00231 0.00177
O35 -0.00007 0.00076 0.00048
O36 0.00112 -0.00338 0.00051
K1 0.00001 -0.00041 -0.00192
K2 -0.00051 -0.00246 0.00188
V1 -0.00810 -0.03651 0.00954
V2 0.00352 -0.02312 0.00344
V3 -0.00568 0.02449 0.01886
V4 0.00455 0.00721 0.00148
V5 0.01804 -0.06086 0.01937
V6 -0.00019 0.00325 -0.00741
V7 -0.00033 -0.00513 0.00151
V8 0.00327 -0.00574 0.00628
V9 -0.00131 0.00175 -0.01539
V10 -0.00492 -0.00022 -0.00819
V11 0.00114 0.00630 -0.01036
V12 0.00196 0.00405 -0.00243
Ag1 0.00020 0.00203 -0.00053
Ag2 0.00033 0.00459 0.00041
Ag3 -0.00094 0.00077 0.00020
Ag4 -0.00075 -0.00058 0.00069
Au1 0.00060 0.00008 -0.00100
Au2 -0.00124 0.00140 0.00086
Au3 -0.00171 0.00067 -0.00007
Au4 -0.00070 0.00166 0.00060
Tl1 -0.00320 0.00166 0.00270
Tl2 -0.00103 0.00045 -0.00141

O7 moved by -0.00364 -0.00546 0.01349
O1 0.00387 0.00490 -0.00710
O2 0.00273 0.00466 -0.00356
O3 -0.01615 0.03683 0.02105
O4 -0.00178 -0.00092 -0.00141
O5 0.02422 -0.00234 0.03281
O6 0.00210 0.00187 -0.00216
O7 0.11303 0.14922 -0.33411
O8 -0.03454 -0.02418 -0.00896
O9 0.00406 -0.03133 0.00856
O10 0.00160 0.00330 -0.00158
O11 0.00353 -0.00426 -0.00193
O12 0.00211 -0.00228 -0.00158
O13 -0.00063 0.00135 0.00639
O14 0.00071 0.00233 0.00122
O15 0.01018 -0.03003 -0.00406
O16 0.00159 0.00180 0.00133
O17 -0.04684 -0.02407 0.01858
O18 0.00122 -0.00180 0.00006
O19 -0.02289 -0.01066 0.03633
O20 0.01997 0.00531 0.02035
O21 -0.00975 0.01902 0.02366
O22 -0.00009 -0.00316 0.00097
O23 0.00091 0.00288 0.00274
O24 -0.00075 0.00266 0.00358
O25 -0.00441 -0.00430 0.00143
O26 0.00458 0.00117 0.00200
O27 0.00004 -0.00097 0.00433
O28 -0.00026 -0.00058 0.00122
O29 -0.00275 -0.00683 0.01495
O30 0.00991 -0.00421 0.00652
O31 0.00891 -0.02191 0.03740
O32 -0.00099 -0.00459 0.00425
O33 -0.00244 -0.00208 0.00802
O34 0.00058 0.00324 0.00393
O35 -0.00164 0.00346 0.00144
O36 0.00117 -0.00392 -0.00023
K1 0.00205 0.00115 -0.00189
K2 0.00059 -0.00274 0.00500
V1 -0.06236 -0.01687 0.08366
V2 -0.01176 -0.01716 0.02840
V3 -0.00964 -0.00834 0.02231
V4 -0.00164 0.01323 0.01171
V5 0.01321 -0.05384 0.06329
V6 0.00265 0.00640 -0.01520
V7 0.00541 -0.00209 -0.01170
V8 -0.00332 -0.01020 -0.00193
V9 0.00659 0.00971 -0.03395
V10 -0.01037 0.00454 -0.02558
V11 0.00105 0.01224 -0.00872
V12 0.00308 0.00376 -0.00808
Ag1 0.00094 0.00089 -0.00246
Ag2 0.00037 0.00318 0.00206
Ag3 -0.00217 -0.00301 -0.00284
Ag4 -0.00096 -0.00076 -0.00049
Au1 -0.00049 0.00149 -0.00207
Au2 -0.00022 0.00176 0.00093
Au3 -0.00261 -0.00047 -0.00070
Au4 -0.00101 0.00008 0.00007
Tl1 -0.00206 -0.00141 0.00686
Tl2 0.00150 -0.00112 -0.00515

O7 moved by 0.00364 0.00546 -0.01349
O1 -0.00114 0.00022 0.00864
O2 0.00391 0.00074 0.00638
O3 0.01529 -0.03492 -0.01990
O4 0.00222 0.00294 0.00169
O5 -0.03025 0.00220 -0.03542
O6 0.00580 -0.00173 0.00215
O7 -0.11838 -0.14514 0.33509
O8 0.03035 0.02110 0.00798
O9 -0.00252 0.03113 -0.00723
O10 -0.00122 0.00070 0.00477
O11 -0.00167 0.00546 0.00176
O12 0.00082 -0.00048 0.00115
O13 -0.00004 -0.00074 -0.00507
O14 0.00210 -0.00136 -0.00180
O15 -0.00909 0.03430 0.00378
O16 -0.00152 -0.00258 0.00089
O17 0.04842 0.02342 -0.01953
O18 0.00203 -0.00081 0.00246
O19 0.02127 0.00574 -0.03318
O20 -0.02787 -0.00878 -0.02360
O21 0.00942 -0.01414 -0.02295
O22 0.00191 0.00635 0.00162
O23 0.00085 -0.00176 0.00000
O24 0.00237 -0.00507 -0.00234
O25 -0.00134 0.00418 -0.00408
O26 -0.00113 0.00510 -0.00407
O27 0.00089 0.00477 -0.00269
O28 0.00130 0.00001 -0.00018
O29 0.00522 0.00451 -0.01807
O30 -0.00148 -0.00094 0.00043
O31 -0.00801 0.01832 -0.03973
O32 0.00544 -0.00142 -0.00637
O33 0.00162 0.00365 -0.00783
O34 -0.00051 0.00313 -0.00097
O35 0.00248 -0.00173 -0.00025
O36 -0.00003 0.00249 -0.00094
K1 -0.00210 -0.00232 0.00043
K2 -0.00088 0.00154 -0.00379
V1 0.07274 0.01931 -0.09436
V2 0.00278 0.00913 -0.03477
V3 0.00434 0.00644 -0.02387
V4 0.00016 -0.01432 -0.00614
V5 -0.00774 0.04351 -0.05315
V6 -0.00987 -0.00834 0.01102
V7 -0.00189 0.00478 0.01336
V8 0.00385 0.00933 -0.00097
V9 -0.01396 -0.01862 0.02659
V10 0.00378 -0.00924 0.02330
V11 0.00135 -0.00867 0.01230
V12 -0.00337 0.00376 0.00819
Ag1 0.00023 0.00082 -0.00057
Ag2 -0.00096 -0.00254 -0.00219
Ag3 0.00134 0.00402 0.00187
Ag4 0.00033 0.00073 0.00304
Au1 0.00134 -0.00166 -0.00010
Au2 -0.00299 -0.00148 -0.00067
Au3 -0.00044 0.00165 0.00049
Au4 -0.00081 0.00048 0.00033
Tl1 -0.00023 0.00154 -0.00606
Tl2 -0.00461 0.00130 0.00311

O8 moved by 0.01500 0.00003 0.00002
O1 -0.00289 0.00075 0.00386
O2 0.00799 0.00225 0.00205
O3 -0.03317 0.04364 0.01179
O4 0.00302 0.01275 0.00601
O5 0.00903 0.00099 -0.00008
O6 0.02112 -0.00711 0.00029
O7 0.02236 0.01139 -0.02559
O8 -0.43538 -0.16210 -0.13970
O9 0.01379 -0.01229 -0.00165
O10 0.00268 0.00059 0.00012
O11 -0.00304 0.00721 0.00122
O12 0.00152 -0.00231 -0.00075
O13 -0.00124 -0.00025 0.00005
O14 0.00357 0.00007 0.00152
O15 -0.00018 0.00432 -0.00014
O16 0.00034 0.00002 0.00260
O17 0.00348 0.00065 -0.00154
O18 0.00265 -0.00271 0.00235
O19 0.00051 -0.00258 0.00051
O20 -0.00786 -0.00371 -0.00250
O21 -0.00025 0.00099 -0.00088
O22 0.00156 0.00326 0.00216
O23 0.00043 0.00122 0.00184
O24 0.00053 -0.00025 0.00122
O25 -0.00661 0.00660 -0.00887
O26 0.00380 0.00237 -0.00184
O27 -0.00001 0.00158 0.00136
O28 0.00033 0.00133 -0.00029
O29 0.00092 -0.00221 0.00180
O30 0.00740 -0.00401 0.00415
O31 0.00351 -0.01237 0.02115
O32 -0.00174 -0.00393 -0.00626
O33 -0.00134 -0.00081 0.00020
O34 0.00105 0.00310 0.00288
O35 -0.00162 0.00490 0.00092
O36 0.00028 -0.00120 -0.00095
K1 0.00152 0.00031 -0.00013
K2 0.00118 0.00070 0.00126
V1 0.39460 0.13890 0.13122
V2 -0.02385 -0.00310 -0.00040
V3 -0.00551 0.00165 0.00295
V4 0.02251 -0.02598 -0.00502
V5 0.00485 -0.00722 0.01146
V6 -0.00503 -0.00106 -0.00428
V7 0.00103 0.00058 -0.00021
V8 0.00202 0.00091 -0.00570
V9 0.00455 -0.00105 -0.00659
V10 -0.00993 0.00049 -0.00741
V11 0.00391 0.00677 0.00189
V12 0.00047 -0.00156 0.00563
Ag1 0.00074 0.00069 -0.00220
Ag2 -0.00012 -0.00034 0.00028
Ag3 -0.00181 -0.00181 -0.00166
Ag4 -0.00061 0.00006 0.00120
Au1 0.00016 0.00013 -0.00120
Au2 -0.00478 -0.00168 -0.00121
Au3 -0.00231 -0.00025 -0.00082
Au4 -0.00166 -0.00044 -0.00008
Tl1 0.00090 -0.00044 0.00235
Tl2 0.00057 0.00155 -0.00032

O8 moved by -0.01500 -0.00003 -0.00002
O1 0.00609 0.00469 -0.00237
O2 -0.00175 0.00362 0.00090
O3 0.03343 -0.04123 -0.01033
O4 -0.00263 -0.01073 -0.00573
O5 -0.01465 -0.00092 -0.00262
O6 -0.01373 0.00728 -0.00028
O7 -0.02140 -0.01170 0.02552
O8 0.45318 0.17249 0.14996
O9 -0.01215 0.01198 0.00276
O10 -0.00235 0.00308 0.00293
O11 0.00497 -0.00610 -0.00143
O12 0.00139 0.00020 0.00057
O13 0.00060 0.00081 0.00132
O14 -0.00076 0.00087 -0.00208
O15 0.00089 0.00110 0.00057
O16 -0.00027 -0.00084 -0.00039
O17 -0.00098 -0.00099 0.00086
O18 0.00060 0.00009 0.00018
O19 -0.00182 -0.00219 0.00209
O20 -0.00096 -0.00004 -0.00128
O21 0.00004 0.00351 0.00154
O22 0.00026 -0.00002 0.00046
O23 0.00136 -0.00015 0.00089
O24 0.00109 -0.00220 0.00003
O25 0.00088 -0.00704 0.00636
O26 -0.00030 0.00392 -0.00025
O27 0.00092 0.00232 0.00030
O28 0.00064 -0.00191 0.00130
O29 0.00161 -0.00009 -0.00491
O30 0.00100 -0.00114 0.00280
O31 -0.00235 0.00879 -0.02330
O32 0.00615 -0.00211 0.00415
O33 0.00056 0.00234 0.00001
O34 -0.00098 0.00327 0.00006
O35 0.00245 -0.00320 0.00028
O36 0.00090 -0.00027 -0.00024
K1 -0.00087 -0.00120 -0.00157
K2 -0.00122 -0.00193 0.00031
V1 -0.41670 -0.15386 -0.14192
V2 0.01710 -0.00447 -0.00542
V3 0.00013 -0.00572 -0.00527
V4 -0.02419 0.02583 0.01120
V5 0.00032 0.00344 -0.01224
V6 -0.00220 -0.00082 -0.00007
V7 0.00248 0.00224 0.00177
V8 -0.00159 -0.00163 0.00268
V9 -0.01191 -0.00798 -0.00074
V10 0.00327 -0.00528 0.00540
V11 -0.00168 -0.00315 0.00168
V12 -0.00065 0.00917 -0.00561
Ag1 0.00042 0.00097 -0.00088
Ag2 -0.00055 0.00088 -0.00044
Ag3 0.00093 0.00284 0.00071
Ag4 -0.00001 -0.00006 0.00137
Au1 0.00082 -0.00045 -0.00090
Au2 0.00157 0.00196 0.00147
Au3 -0.00073 0.00144 0.00060
Au4 -0.00014 0.00108 0.00051
Tl1 -0.00305 0.00059 -0.00159
Tl2 -0.00358 -0.00138 -0.00168

O8 moved by -0.00054 0.01499 -0.00003
O1 -0.00638 0.00189 0.01580
O2 0.00293 -0.00037 0.00064
O3 0.02233 0.03744 0.02107
O4 0.00846 0.01182 0.00720
O5 0.00972 -0.00051 0.00306
O6 0.00371 0.00078 -0.00021
O7 0.01549 0.00453 -0.01832
O8 -0.15086 -0.16074 -0.06387
O9 -0.01983 0.00612 -0.00074
O10 0.00140 0.00382 0.00131
O11 -0.00631 0.01367 0.00216
O12 0.00083 -0.00207 0.00047
O13 -0.00135 -0.00040 -0.00055
O14 0.00147 -0.00013 -0.00049
O15 -0.00015 0.00482 0.00032
O16 0.00176 -0.00049 0.00218
O17 0.00265 0.00090 -0.00329
O18 0.00147 -0.00149 0.00148
O19 0.00028 -0.00275 -0.00002
O20 -0.00554 -0.00321 -0.00296
O21 -0.00032 0.00006 0.00103
O22 0.00129 0.00399 0.00222
O23 0.00056 0.00183 0.00284
O24 0.00049 -0.00042 0.00099
O25 -0.00627 0.02392 -0.01971
O26 0.00104 0.00120 -0.00316
O27 0.00030 0.00168 0.00129
O28 0.00203 0.00059 0.00041
O29 0.00075 -0.00217 0.00049
O30 0.00612 -0.00340 0.00411
O31 -0.00547 -0.01322 0.00733
O32 0.00049 -0.00485 -0.00413
O33 -0.00020 -0.00006 -0.00258
O34 0.00075 0.00324 0.00299
O35 -0.00079 0.00596 0.00084
O36 -0.00030 0.00063 -0.00132
K1 0.00023 0.00146 -0.00007
K2 -0.00252 0.00159 -0.00336
V1 0.11892 0.11495 0.05720
V2 -0.00965 -0.00555 0.00182
V3 0.00180 0.00628 -0.00462
V4 0.01762 -0.03355 -0.01063
V5 0.00283 -0.00628 0.00898
V6 -0.00376 -0.00249 -0.00237
V7 0.00288 0.00135 0.00134
V8 0.00037 0.00193 -0.00791
V9 0.00047 -0.00161 -0.00488
V10 -0.00498 0.00130 -0.00835
V11 0.00577 0.00207 0.01142
V12 -0.00354 -0.00257 0.00911
Ag1 0.00082 0.00057 -0.00234
Ag2 0.00026 -0.00084 0.00014
Ag3 -0.00176 -0.00264 -0.00191
Ag4 -0.00040 0.00008 0.00156
Au1 0.00020 -0.00007 -0.00091
Au2 -0.00448 -0.00160 -0.00113
Au3 -0.00214 -0.00016 -0.00066
Au4 -0.00168 -0.00085 -0.00023
Tl1 -0.00033 -0.00494 0.00226
Tl2 0.00039 -0.00101 -0.00333

O8 moved by 0.00054 -0.01499 0.00003
O1 0.00938 0.00351 -0.01390
O2 0.00324 0.00616 0.00226
O3 -0.02432 -0.03465 -0.02017
O4 -0.00778 -0.00963 -0.00678
O5 -0.01517 0.00054 -0.00569
O6 0.00359 -0.00050 0.00020
O7 -0.01419 -0.00457 0.01765
O8 0.14977 0.15537 0.06437
O9 0.02124 -0.00660 0.00179
O10 -0.00108 -0.00007 0.00177
O11 0.00787 -0.01193 -0.00230
O12 0.00206 -0.00008 -0.00063
O13 0.00067 0.00095 0.00188
O14 0.00132 0.00104 -0.00008
O15 0.00085 0.00065 0.00011
O16 -0.00163 -0.00033 0.00007
O17 -0.00012 -0.00122 0.00254
O18 0.00178 -0.00113 0.00105
O19 -0.00157 -0.00203 0.00261
O20 -0.00332 -0.00058 -0.00084
O21 0.00011 0.00439 -0.00036
O22 0.00053 -0.00070 0.00041
O23 0.00121 -0.00070 -0.00006
O24 0.00112 -0.00202 0.00026
O25 0.00044 -0.02335 0.01643
O26 0.00238 0.00502 0.00103
O27 0.00060 0.00222 0.00040
O28 -0.00098 -0.00117 0.00061
O29 0.00177 -0.00015 -0.00356
O30 0.00229 -0.00177 0.00286
O31 0.00659 0.00938 -0.00917
O32 0.00390 -0.00126 0.00195
O33 -0.00058 0.00157 0.00273
O34 -0.00067 0.00316 -0.00004
O35 0.00160 -0.00411 0.00037
O36 0.00145 -0.00207 0.00011
K1 -0.00011 -0.00261 -0.00136
K2 0.00229 -0.00272 0.00455
V1 -0.11939 -0.11480 -0.05687
V2 0.00287 -0.00209 -0.00757
V3 -0.00700 -0.01015 0.00222
V4 -0.01896 0.03244 0.01660
V5 0.00241 0.00241 -0.00956
V6 -0.00348 0.00058 -0.00198
V7 0.00066 0.00148 0.00024
V8 0.00007 -0.00260 0.00469
V9 -0.00774 -0.00734 -0.00251
V10 -0.00172 -0.00604 0.00620
V11 -0.00340 0.00158 -0.00761
V12 0.00321 0.01003 -0.00885
Ag1 0.00035 0.00110 -0.00076
Ag2 -0.00090 0.00136 -0.00030
Ag3 0.00084 0.00361 0.00093
Ag4 -0.00022 -0.00007 0.00102
Au1 0.00078 -0.00024 -0.00120
Au2 0.00123 0.00185 0.00137
Au3 -0.00092 0.00133 0.00044
Au4 -0.00013 0.00147 0.00065
Tl1 -0.00184 0.00498 -0.00144
Tl2 -0.00335 0.00111 0.00122

O8 moved by -0.00364 -0.00546 0.01349
O1 -0.00526 0.00867 0.01260
O2 0.00242 0.00340 0.00062
O3 0.00191 0.00122 -0.00261
O4 0.00058 0.00138 -0.00161
O5 -0.00332 0.00085 -0.00330
O6 0.00241 0.00113 -0.00117
O7 -0.01998 -0.00847 0.00035
O8 0.03401 0.03457 -0.05751
O9 0.00092 0.00180 -0.00321
O10 0.00024 0.00131 0.00112
O11 0.00094 0.00035 -0.00021
O12 0.00126 -0.00052 -0.00014
O13 -0.00092 -0.00079 0.00329
O14 0.00257 0.00033 0.00097
O15 0.00048 0.00208 0.00036
O16 0.00061 -0.00017 0.00207
O17 -0.00001 -0.00113 0.00074
O18 0.00244 -0.00200 0.00185
O19 -0.00130 -0.00366 0.00458
O20 -0.00477 -0.00250 -0.00079
O21 -0.00082 0.00197 0.00106
O22 0.00094 0.00137 0.00152
O23 0.00051 0.00172 0.00268
O24 0.00070 -0.00104 0.00088
O25 0.00003 -0.01427 0.00366
O26 0.00123 0.00264 -0.00063
O27 0.00003 0.00298 0.00150
O28 -0.00009 -0.00113 0.00069
O29 0.00153 -0.00167 0.00044
O30 0.00457 -0.00305 0.00421
O31 0.01601 0.00134 0.00844
O32 0.00401 -0.00332 0.00201
O33 0.00001 0.00023 0.00147
O34 -0.00023 0.00401 0.00149
O35 0.00058 -0.00061 0.00057
O36 0.00101 -0.00127 -0.00095
K1 -0.00451 -0.00295 0.00226
K2 0.00532 -0.00137 0.00993
V1 -0.02824 -0.02198 0.02791
V2 0.00035 -0.00357 -0.00027
V3 -0.00035 -0.00389 -0.00049
V4 -0.00356 -0.00439 0.01304
V5 0.00436 0.00159 -0.00706
V6 -0.00448 0.00012 -0.00435
V7 0.00124 0.00153 -0.00121
V8 0.00163 0.00065 -0.00748
V9 -0.00501 -0.00403 -0.00980
V10 -0.00619 -0.00341 -0.00213
V11 -0.00127 0.00312 0.00248
V12 0.00121 0.00731 -0.00496
Ag1 0.00057 0.00057 -0.00183
Ag2 -0.00028 0.00036 0.00013
Ag3 -0.00050 0.00065 -0.00052
Ag4 -0.00024 0.00026 0.00067
Au1 0.00064 0.00026 -0.00213
Au2 -0.00145 0.00021 -0.00001
Au3 -0.00177 0.00024 -0.00021
Au4 -0.00061 0.00070 0.00036
Tl1 -0.00146 0.00175 0.00076
Tl2 -0.00072 -0.00148 -0.00213

O8 moved by 0.00364 0.00546 -0.01349
O1 0.00816 -0.00302 -0.01060
O2 0.00379 0.00243 0.00229
O3 -0.00326 0.00257 0.00430
O4 -0.00019 0.00055 0.00182
O5 -0.00196 -0.00081 0.00072
O6 0.00486 -0.00082 0.00116
O7 0.02069 0.00816 -0.00085
O8 -0.04318 -0.04087 0.05448
O9 0.00097 -0.00237 0.00426
O10 0.00011 0.00240 0.00193
O11 0.00096 0.00084 0.00003
O12 0.00163 -0.00159 -0.00004
O13 0.00024 0.00134 -0.00191
O14 0.00026 0.00060 -0.00151
O15 0.00024 0.00333 0.00006
O16 -0.00049 -0.00064 0.00018
O17 0.00250 0.00079 -0.00147
O18 0.00082 -0.00064 0.00068
O19 -0.00001 -0.00111 -0.00198
O20 -0.00410 -0.00129 -0.00299
O21 0.00059 0.00250 -0.00039
O22 0.00087 0.00187 0.00108
O23 0.00126 -0.00059 0.00010
O24 0.00091 -0.00139 0.00038
O25 -0.00583 0.01443 -0.00644
O26 0.00224 0.00362 -0.00148
O27 0.00088 0.00090 0.00017
O28 0.00110 0.00055 0.00033
O29 0.00098 -0.00064 -0.00353
O30 0.00383 -0.00211 0.00275
O31 -0.01535 -0.00519 -0.01056
O32 0.00034 -0.00273 -0.00424
O33 -0.00080 0.00129 -0.00127
O34 0.00032 0.00235 0.00148
O35 0.00021 0.00243 0.00065
O36 0.00015 -0.00017 -0.00024
K1 0.00489 0.00191 -0.00377
K2 -0.00518 0.00018 -0.00832
V1 0.03534 0.02311 -0.02523
V2 -0.00710 -0.00407 -0.00540
V3 -0.00489 -0.00012 -0.00184
V4 0.00181 0.00338 -0.00718
V5 0.00089 -0.00535 0.00634
V6 -0.00277 -0.00199 0.00001
V7 0.00227 0.00128 0.00275
V8 -0.00117 -0.00133 0.00425
V9 -0.00225 -0.00494 0.00250
V10 -0.00044 -0.00130 -0.00004
V11 0.00360 0.00047 0.00119
V12 -0.00144 0.00016 0.00510
Ag1 0.00061 0.00110 -0.00126
Ag2 -0.00038 0.00017 -0.00029
Ag3 -0.00044 0.00027 -0.00049
Ag4 -0.00038 -0.00026 0.00189
Au1 0.00033 -0.00057 0.00002
Au2 -0.00174 0.00006 0.00027
Au3 -0.00129 0.00093 -0.00001
Au4 -0.00120 -0.00008 0.00006
Tl1 -0.00067 -0.00163 0.00007
Tl2 -0.00225 0.00165 0.00005

O9 moved by 0.01500 0.00003 0.00002
O1 -0.00253 -0.00540 0.02868
O2 0.02146 0.01840 -0.00763
O3 -0.00143 -0.00651 -0.00291
O4 0.02426 -0.00553 0.00141
O5 -0.00255 0.00359 0.00236
O6 0.00530 0.00122 0.00060
O7 -0.00563 0.00274 0.00265
O8 0.01054 -0.02225 -0.00550
O9 -0.17432 -0.02848 0.05700
O10 -0.00107 0.00447 0.00249
O11 -0.00084 0.00942 0.00338
O12 0.00977 -0.01617 -0.01609
O13 -0.00266 -0.00022 -0.00565
O14 0.00241 0.00149 -0.00043
O15 -0.00032 0.00418 0.00105
O16 -0.00065 -0.00010 0.00135
O17 0.00087 0.00221 -0.00141
O18 0.00250 -0.00113 0.00191
O19 -0.00098 -0.00067 0.00005
O20 -0.00525 -0.00178 -0.00186
O21 -0.00731 0.01376 -0.02128
O22 0.00197 0.00258 0.00192
O23 -0.00061 0.00157 0.00142
O24 0.00140 -0.00172 -0.00124
O25 0.02933 0.02669 -0.03792
O26 0.00204 -0.00306 0.01316
O27 0.00072 0.00135 0.00008
O28 0.00290 0.00024 -0.00009
O29 0.00046 -0.00053 -0.00190
O30 0.00439 -0.00223 0.00336
O31 -0.00094 -0.00437 -0.01272
O32 0.00186 -0.00348 -0.00236
O33 -0.00542 0.00059 0.00306
O34 -0.00039 0.00400 0.00177
O35 0.00005 0.00238 -0.00006
O36 -0.00102 -0.00577 0.00233
K1 -0.00364 -0.00014 -0.00134
K2 -0.00223 0.00010 -0.00013
V1 0.02284 0.01884 0.00793
V2 -0.00137 -0.01437 -0.00546
V3 0.05929 0.00090 -0.02357
V4 -0.00669 0.01224 0.00141
V5 0.00446 -0.00470 -0.00190
V6 -0.00452 -0.00309 -0.00163
V7 -0.00293 0.00009 0.00814
V8 0.00774 0.00189 -0.00535
V9 -0.00408 -0.00592 0.00082
V10 -0.00033 -0.00395 -0.00383
V11 0.03650 0.00324 0.00142
V12 -0.00144 -0.00077 0.01477
Ag1 0.00024 0.00176 -0.00035
Ag2 0.00046 0.00251 -0.00009
Ag3 0.00038 0.00131 0.00005
Ag4 -0.00121 0.00092 0.00108
Au1 0.00022 -0.00026 -0.00098
Au2 -0.00424 -0.00123 -0.00078
Au3 -0.00175 0.00052 -0.00023
Au4 -0.00159 -0.00006 -0.00007
Tl1 -0.00215 -0.00126 -0.00040
Tl2 -0.00234 -0.00004 -0.00044

O9 moved by -0.01500 -0.00003 -0.00002
O1 0.00541 0.01085 -0.02698
O2 -0.01598 -0.01323 0.01084
O3 0.00027 0.00991 0.00443
O4 -0.02327 0.00737 -0.00120
O5 -0.00285 -0.00349 -0.00504
O6 0.00199 -0.00095 -0.00062
O7 0.00688 -0.00265 -0.00336
O8 -0.01544 0.01790 0.00379
O9 0.17238 0.02813 -0.06046
O10 0.00144 -0.00081 0.00056
O11 0.00260 -0.00795 -0.00351
O12 -0.00696 0.01449 0.01629
O13 0.00198 0.00074 0.00705
O14 0.00039 -0.00057 -0.00010
O15 0.00103 0.00128 -0.00062
O16 0.00077 -0.00072 0.00088
O17 0.00167 -0.00259 0.00071
O18 0.00075 -0.00150 0.00062
O19 -0.00032 -0.00412 0.00259
O20 -0.00361 -0.00201 -0.00190
O21 0.00708 -0.00951 0.02241
O22 -0.00016 0.00071 0.00072
O23 0.00240 -0.00047 0.00135
O24 0.00021 -0.00074 0.00253
O25 -0.03450 -0.02627 0.03444
O26 0.00135 0.00933 -0.01548
O27 0.00017 0.00258 0.00161
O28 -0.00192 -0.00083 0.00110
O29 0.00208 -0.00178 -0.00115
O30 0.00401 -0.00293 0.00361
O31 0.00177 0.00064 0.01100
O32 0.00250 -0.00258 0.00019
O33 0.00435 0.00088 -0.00255
O34 0.00047 0.00240 0.00119
O35 0.00075 -0.00060 0.00127
O36 0.00229 0.00414 -0.00348
K1 0.00370 -0.00103 -0.00003
K2 0.00204 -0.00126 0.00131
V1 -0.01935 -0.02016 -0.00633
V2 -0.00553 0.00695 -0.00019
V3 -0.06488 -0.00561 0.02342
V4 0.00765 -0.01155 0.00617
V5 0.00076 0.00090 0.00127
V6 -0.00271 0.00119 -0.00278
V7 0.00650 0.00286 -0.00685
V8 -0.00740 -0.00258 0.00220
V9 -0.00318 -0.00309 -0.00824
V10 -0.00638 -0.00086 0.00167
V11 -0.03327 0.00000 0.00270
V12 0.00132 0.00837 -0.01462
Ag1 0.00093 -0.00012 -0.00279
Ag2 -0.00113 -0.00203 -0.00004
Ag3 -0.00131 -0.00036 -0.00106
Ag4 0.00060 -0.00092 0.00148
Au1 0.00076 -0.00006 -0.00113
Au2 0.00098 0.00145 0.00101
Au3 -0.00131 0.00066 0.00000
Au4 -0.00022 0.00070 0.00050
Tl1 0.00001 0.00133 0.00123
Tl2 -0.00064 0.00018 -0.00163

O9 moved by -0.00054 0.01499 -0.00003
O1 -0.00601 -0.00352 -0.01103
O2 0.01347 0.00844 -0.00150
O3 -0.00119 0.01662 0.00726
O4 0.01106 -0.00073 0.00167
O5 0.00330 0.00468 0.00561
O6 0.00423 0.00099 0.00019
O7 0.00306 0.03116 -0.02134
O8 -0.01514 0.00479 0.00082
O9 -0.02169 -0.15669 0.10334
O10 -0.00072 0.00619 0.00293
O11 0.00802 0.00660 0.00511
O12 -0.00506 -0.00953 0.01019
O13 0.00174 0.00260 -0.00572
O14 0.00150 -0.00014 -0.00251
O15 -0.00045 0.00562 -0.00001
O16 -0.00091 -0.00031 0.00009
O17 0.00266 0.00161 -0.00236
O18 0.00172 -0.00129 0.00154
O19 0.00148 -0.00254 -0.00140
O20 -0.00627 -0.00234 -0.00390
O21 -0.00023 0.00602 -0.00997
O22 0.00138 0.00246 0.00148
O23 0.00053 0.00091 0.00117
O24 0.00092 0.00039 -0.00107
O25 0.02383 0.00890 -0.01970
O26 -0.00741 -0.00649 -0.00832
O27 -0.00007 0.00142 0.00105
O28 0.00243 -0.00008 0.00035
O29 0.00155 -0.00258 -0.00159
O30 0.00557 -0.00415 0.00392
O31 -0.00199 -0.00337 0.01754
O32 0.00184 -0.00545 -0.00270
O33 0.01260 0.00464 -0.01896
O34 0.00042 0.00301 0.00225
O35 0.00026 0.00374 0.00072
O36 -0.00559 0.02773 -0.01255
K1 0.00043 0.00127 -0.00156
K2 -0.00002 -0.00027 0.00144
V1 0.00377 -0.03059 -0.01969
V2 -0.00592 -0.01274 -0.00387
V3 0.01102 0.02993 -0.01224
V4 -0.00913 0.03057 0.00002
V5 0.00217 -0.00709 0.01163
V6 -0.00461 -0.00141 -0.00025
V7 -0.00003 -0.00340 0.01366
V8 0.00044 -0.00214 0.00452
V9 -0.00157 0.00081 -0.00462
V10 -0.00722 0.00403 -0.00647
V11 -0.01085 0.05408 -0.02684
V12 -0.00515 -0.00006 0.00787
Ag1 0.00060 0.00028 -0.00195
Ag2 0.00179 -0.00461 -0.00308
Ag3 -0.00103 -0.00272 -0.00045
Ag4 0.00023 0.00028 0.00257
Au1 0.00030 -0.00030 -0.00082
Au2 -0.00195 -0.00127 -0.00074
Au3 -0.00156 0.00030 -0.00022
Au4 -0.00114 -0.00097 -0.00027
Tl1 -0.00089 -0.00245 0.00038
Tl2 -0.00066 -0.00085 -0.00161

O9 moved by 0.00054 -0.01499 0.00003
O1 0.00898 0.00922 0.01247
O2 -0.00733 -0.00258 0.00452
O3 0.00004 -0.01369 -0.00589
O4 -0.01066 0.00279 -0.00143
O5 -0.00892 -0.00476 -0.00833
O6 0.00301 -0.00068 -0.00019
O7 -0.00199 -0.03214 0.02140
O8 0.01007 -0.00852 -0.00240
O9 0.02209 0.15592 -0.09941
O10 0.00103 -0.00246 0.00015
O11 -0.00594 -0.00519 -0.00513
O12 0.00795 0.00746 -0.01031
O13 -0.00239 -0.00201 0.00702
O14 0.00130 0.00107 0.00193
O15 0.00117 -0.00022 0.00046
O16 0.00098 -0.00050 0.00212
O17 -0.00016 -0.00194 0.00167
O18 0.00153 -0.00133 0.00098
O19 -0.00281 -0.00223 0.00402
O20 -0.00257 -0.00141 0.00014
O21 -0.00008 -0.00142 0.01034
O22 0.00043 0.00075 0.00112
O23 0.00124 0.00019 0.00158
O24 0.00070 -0.00283 0.00230
O25 -0.02935 -0.00919 0.01696
O26 0.01066 0.01256 0.00620
O27 0.00097 0.00247 0.00062
O28 -0.00143 -0.00051 0.00067
O29 0.00098 0.00028 -0.00153
O30 0.00282 -0.00102 0.00304
O31 0.00297 -0.00031 -0.01944
O32 0.00254 -0.00061 0.00054
O33 -0.01329 -0.00305 0.01899
O34 -0.00033 0.00335 0.00069
O35 0.00059 -0.00201 0.00048
O36 0.00655 -0.02813 0.01078
K1 -0.00038 -0.00245 0.00011
K2 -0.00021 -0.00093 -0.00024
V1 -0.00026 0.02935 0.02129
V2 -0.00077 0.00509 -0.00196
V3 -0.01602 -0.03399 0.00998
V4 0.00821 -0.03147 0.00612
V5 0.00310 0.00328 -0.01247
V6 -0.00263 -0.00045 -0.00407
V7 0.00346 0.00618 -0.01195
V8 0.00004 0.00143 -0.00756
V9 -0.00572 -0.00977 -0.00273
V10 0.00050 -0.00872 0.00443
V11 0.01322 -0.04988 0.02809
V12 0.00489 0.00761 -0.00774
Ag1 0.00057 0.00138 -0.00114
Ag2 -0.00243 0.00515 0.00284
Ag3 0.00011 0.00361 -0.00051
Ag4 -0.00083 -0.00029 0.00001
Au1 0.00068 -0.00001 -0.00129
Au2 -0.00125 0.00154 0.00099
Au3 -0.00149 0.00089 0.00000
Au4 -0.00065 0.00160 0.00070
Tl1 -0.00127 0.00257 0.00041
Tl2 -0.00233 0.00100 -0.00044

O9 moved by -0.00364 -0.00546 0.01349
O1 0.03051 -0.00158 0.05081
O2 -0.02466 -0.02011 -0.00644
O3 -0.00034 0.00077 -0.00068
O4 -0.00178 0.00189 -0.00128
O5 -0.00055 0.00233 -0.00925
O6 0.00396 -0.00214 -0.00133
O7 0.00451 -0.02898 0.00861
O8 -0.00353 -0.00015 -0.00489
O9 0.10957 0.15474 -0.37671
O10 0.00335 -0.00507 -0.00164
O11 0.00174 0.00181 -0.00339
O12 -0.01321 0.02871 0.01988
O13 -0.00435 -0.00618 0.01809
O14 -0.00015 -0.00058 0.00419
O15 0.00120 0.00013 0.00014
O16 0.00529 -0.00109 0.00519
O17 0.00049 -0.00406 0.00111
O18 0.00125 -0.00159 0.00135
O19 -0.00232 -0.00508 0.00852
O20 -0.00204 -0.00366 0.00111
O21 0.00478 -0.01718 0.03960
O22 -0.00083 0.00482 0.00265
O23 0.00183 0.00125 0.00389
O24 -0.00044 -0.00369 0.00615
O25 -0.05140 -0.02701 0.02112
O26 0.02278 0.01332 0.02040
O27 -0.00072 0.00534 0.00302
O28 -0.00264 -0.00086 0.00066
O29 0.00107 -0.00090 0.00491
O30 0.00412 -0.00078 0.00397
O31 -0.00808 0.01474 0.02293
O32 0.00115 -0.00119 0.00060
O33 -0.02267 -0.00844 0.03512
O34 -0.00036 0.00644 0.00230
O35 -0.00078 -0.00168 0.00094
O36 0.00821 -0.03293 -0.00249
K1 0.00072 -0.00264 0.00309
K2 0.00138 0.00053 -0.00015
V1 -0.00388 -0.00692 0.02125
V2 -0.00810 0.01419 0.00849
V3 -0.07070 -0.02046 0.09034
V4 -0.00710 -0.01384 0.03726
V5 0.00212 0.00679 -0.01048
V6 -0.00177 -0.00159 -0.00963
V7 0.01096 0.01411 -0.03108
V8 -0.00319 0.00603 -0.02473
V9 -0.00037 -0.00704 -0.01481
V10 -0.00432 -0.01534 -0.00356
V11 0.01671 -0.04843 0.07628
V12 0.00872 0.01013 -0.01639
Ag1 0.00143 -0.00046 -0.00450
Ag2 -0.00106 -0.00181 0.00406
Ag3 -0.00050 0.00264 -0.00140
Ag4 -0.00149 0.00055 -0.00183
Au1 0.00073 0.00043 -0.00225
Au2 -0.00061 -0.00062 -0.00003
Au3 -0.00230 -0.00014 -0.00067
Au4 -0.00059 0.00175 0.00082
Tl1 -0.00061 0.00079 0.00249
Tl2 -0.00125 -0.00002 -0.00178

O9 moved by 0.00364 0.00546 -0.01349
O1 -0.02655 0.00724 -0.04865
O2 0.02983 0.02521 0.00887
O3 -0.00081 0.00318 0.00246
O4 0.00139 0.00033 0.00148
O5 -0.00465 -0.00212 0.00671
O6 0.00325 0.00239 0.00130
O7 -0.00312 0.02862 -0.00943
O8 -0.00210 -0.00316 0.00342
O9 -0.10125 -0.15874 0.37733
O10 -0.00298 0.00879 0.00469
O11 0.00001 -0.00091 0.00307
O12 0.01572 -0.02938 -0.01959
O13 0.00374 0.00674 -0.01669
O14 0.00291 0.00145 -0.00480
O15 -0.00047 0.00527 0.00027
O16 -0.00512 0.00026 -0.00293
O17 0.00206 0.00366 -0.00183
O18 0.00197 -0.00105 0.00115
O19 0.00105 0.00027 -0.00592
O20 -0.00682 -0.00011 -0.00492
O21 -0.00494 0.02140 -0.03841
O22 0.00262 -0.00163 -0.00008
O23 -0.00002 -0.00013 -0.00112
O24 0.00204 0.00133 -0.00486
O25 0.04676 0.02726 -0.02366
O26 -0.02030 -0.00747 -0.02314
O27 0.00161 -0.00145 -0.00134
O28 0.00362 0.00026 0.00037
O29 0.00149 -0.00147 -0.00801
O30 0.00430 -0.00444 0.00299
O31 0.00914 -0.01895 -0.02478
O32 0.00323 -0.00489 -0.00273
O33 0.02222 0.01011 -0.03542
O34 0.00047 -0.00011 0.00067
O35 0.00159 0.00348 0.00030
O36 -0.00738 0.03276 0.00182
K1 -0.00058 0.00146 -0.00454
K2 -0.00151 -0.00175 0.00139
V1 0.00690 0.00419 -0.02038
V2 0.00114 -0.02157 -0.01403
V3 0.05830 0.01277 -0.08110
V4 0.00780 0.01311 -0.03079
V5 0.00305 -0.01059 0.00997
V6 -0.00547 -0.00017 0.00533
V7 -0.00741 -0.01132 0.03264
V8 0.00349 -0.00676 0.02171
V9 -0.00693 -0.00185 0.00735
V10 -0.00251 0.01088 0.00135
V11 -0.01512 0.05837 -0.08424
V12 -0.00894 -0.00250 0.01633
Ag1 -0.00024 0.00205 0.00132
Ag2 0.00034 0.00230 -0.00426
Ag3 -0.00049 -0.00184 0.00039
Ag4 0.00093 -0.00062 0.00445
Au1 0.00025 -0.00073 0.00015
Au2 -0.00249 0.00093 0.00031
Au3 -0.00075 0.00131 0.00045
Au4 -0.00120 -0.00114 -0.00040
Tl1 -0.00148 -0.00067 -0.00167
Tl2 -0.00169 0.00015 -0.00032

O10 moved by 0.01500 0.00003 0.00002
O1 0.00057 0.00288 0.00101
O2 -0.00296 -0.00867 -0.00472
O3 0.00379 0.00948 0.00237
O4 0.00076 0.00087 0.00025
O5 -0.01122 0.00024 0.00529
O6 0.01711 -0.02399 -0.00677
O7 0.00013 0.00310 0.00248
O8 -0.00016 -0.00055 0.00049
O9 -0.00040 -0.00115 0.00335
O10 -0.13210 -0.00516 -0.00703
O11 0.00147 0.00075 0.00002
O12 0.00146 -0.00136 -0.00101
O13 0.00002 0.00043 0.00056
O14 0.00111 0.00026 -0.00103
O15 0.00182 0.00680 0.00460
O16 -0.00035 -0.00052 0.00096
O17 -0.00352 0.00038 -0.01266
O18 0.00120 -0.00124 0.00091
O19 -0.00136 -0.00242 0.00108
O20 -0.00353 -0.00152 -0.00139
O21 -0.00047 0.00284 -0.00091
O22 0.00064 0.00260 0.00197
O23 0.00070 0.00115 0.00189
O24 0.00077 -0.00025 0.00208
O25 -0.00208 0.00015 -0.00103
O26 0.00045 0.00255 -0.00153
O27 0.00096 0.00136 0.00087
O28 -0.00334 0.00190 0.00306
O29 0.00121 -0.00094 -0.00285
O30 0.00341 -0.00287 0.00326
O31 0.00036 -0.00196 -0.00197
O32 0.00271 -0.00277 -0.00082
O33 0.00058 0.00122 -0.00134
O34 -0.00034 0.00552 0.00100
O35 -0.00020 0.00061 0.00014
O36 0.00106 -0.00926 -0.00220
K1 -0.00029 0.00036 -0.00131
K2 -0.00099 -0.00027 0.00137
V1 0.00199 -0.00702 -0.00060
V2 0.05216 -0.04458 -0.01670
V3 0.00707 0.00058 0.00047
V4 -0.00133 -0.00079 0.00188
V5 0.00603 -0.00485 -0.00373
V6 -0.00489 -0.00316 0.00229
V7 0.00179 0.00085 0.00273
V8 0.00101 -0.00100 -0.00127
V9 -0.00444 -0.00418 -0.00285
V10 -0.00202 -0.00246 -0.00262
V11 0.00045 0.00619 0.00249
V12 -0.00495 0.00548 -0.00040
Ag1 0.00046 0.00096 -0.00117
Ag2 -0.00248 0.00150 -0.00174
Ag3 0.00020 0.00041 -0.00459
Ag4 0.00001 0.00018 0.00156
Au1 0.00054 -0.00011 -0.00115
Au2 -0.00130 0.00051 -0.00044
Au3 -0.00180 0.00056 -0.00016
Au4 0.07768 0.07199 0.03764
Tl1 -0.00283 -0.00086 -0.00004
Tl2 -0.00239 -0.00074 -0.00201

O10 moved by -0.01500 -0.00003 -0.00002
O1 0.00248 0.00262 0.00076
O2 0.00900 0.01415 0.00747
O3 -0.00481 -0.00595 -0.00082
O4 -0.00030 0.00112 0.00000
O5 0.00565 -0.00044 -0.00791
O6 -0.01064 0.02497 0.00683
O7 0.00110 -0.00314 -0.00291
O8 -0.00516 -0.00322 -0.00209
O9 0.00210 0.00066 -0.00224
O10 0.13318 0.01270 0.01251
O11 0.00041 0.00042 -0.00020
O12 0.00142 -0.00077 0.00082
O13 -0.00068 0.00012 0.00083
O14 0.00170 0.00067 0.00046
O15 -0.00108 -0.00132 -0.00407
O16 0.00046 -0.00029 0.00128
O17 0.00607 -0.00084 0.01170
O18 0.00206 -0.00138 0.00163
O19 0.00004 -0.00235 0.00152
O20 -0.00532 -0.00225 -0.00237
O21 0.00024 0.00164 0.00158
O22 0.00117 0.00064 0.00063
O23 0.00107 -0.00005 0.00086
O24 0.00084 -0.00214 -0.00076
O25 -0.00363 -0.00027 -0.00169
O26 0.00298 0.00370 -0.00058
O27 -0.00007 0.00255 0.00079
O28 0.00441 -0.00274 -0.00219
O29 0.00132 -0.00136 -0.00028
O30 0.00498 -0.00229 0.00369
O31 0.00061 -0.00185 0.00003
O32 0.00167 -0.00330 -0.00134
O33 -0.00135 0.00033 0.00151
O34 0.00042 0.00087 0.00191
O35 0.00106 0.00117 0.00107
O36 0.00012 0.00767 0.00100
K1 0.00034 -0.00156 -0.00011
K2 0.00077 -0.00093 -0.00019
V1 0.00111 0.00619 0.00227
V2 -0.05757 0.03677 0.01095
V3 -0.01204 -0.00453 -0.00282
V4 -0.00040 -0.00022 0.00398
V5 -0.00071 0.00103 0.00297
V6 -0.00240 0.00126 -0.00654
V7 0.00174 0.00193 -0.00115
V8 -0.00056 0.00032 -0.00192
V9 -0.00286 -0.00483 -0.00447
V10 -0.00464 -0.00227 0.00050
V11 0.00188 -0.00259 0.00123
V12 0.00469 0.00197 0.00050
Ag1 0.00071 0.00071 -0.00192
Ag2 0.00180 -0.00096 0.00152
Ag3 -0.00091 0.00041 0.00320
Ag4 -0.00062 -0.00019 0.00099
Au1 0.00044 -0.00021 -0.00097
Au2 -0.00190 -0.00025 0.00070
Au3 -0.00125 0.00061 -0.00004
Au4 -0.08126 -0.07470 -0.03890
Tl1 0.00065 0.00100 0.00087
Tl2 -0.00061 0.00094 -0.00007

O10 moved by -0.00054 0.01499 -0.00003
O1 0.00436 0.00416 0.00213
O2 0.01664 0.02757 0.01432
O3 0.00042 -0.00275 -0.00093
O4 0.00036 0.00216 -0.00027
O5 0.01219 0.04785 -0.04189
O6 -0.04429 0.00303 -0.00453
O7 0.00757 0.00312 0.00432
O8 -0.00405 -0.00005 -0.00104
O9 0.00356 0.00422 -0.00478
O10 0.00292 -0.37428 -0.12519
O11 0.00080 0.00091 -0.00055
O12 0.00068 0.00316 0.00219
O13 0.00004 -0.00090 0.00724
O14 0.00285 0.00233 0.00282
O15 0.00046 -0.00403 -0.00431
O16 0.00179 -0.00036 0.00316
O17 0.00019 -0.00581 0.03908
O18 0.00114 -0.00245 0.00110
O19 0.00005 -0.00258 0.00467
O20 -0.00403 -0.00103 -0.00059
O21 0.00058 0.00210 0.00488
O22 0.00294 -0.00535 -0.00234
O23 0.00119 -0.00046 0.00116
O24 0.00052 -0.00086 0.00119
O25 -0.00093 0.00296 -0.00560
O26 0.00544 0.00900 -0.00016
O27 0.00202 0.00033 0.00159
O28 0.02038 0.00152 0.01011
O29 0.00386 0.00058 -0.00281
O30 0.00133 -0.00206 0.00243
O31 0.00191 0.00148 -0.00297
O32 0.00271 -0.00088 0.00011
O33 0.00060 0.00163 0.00394
O34 0.00153 -0.00430 -0.00237
O35 0.00034 -0.00169 0.00014
O36 -0.00750 0.01584 0.00588
K1 0.00141 -0.00513 0.00106
K2 0.00160 -0.00204 -0.00190
V1 -0.00620 -0.00082 0.00390
V2 -0.04749 0.20743 0.06456
V3 -0.02086 -0.01349 -0.00825
V4 -0.00194 -0.00415 0.00665
V5 -0.00661 0.00326 -0.00585
V6 0.00133 0.01024 -0.01343
V7 -0.00024 -0.00032 -0.00607
V8 -0.00149 0.00103 -0.00681
V9 -0.00524 -0.00470 -0.00449
V10 -0.00702 -0.00925 0.02848
V11 -0.00026 -0.01218 -0.00067
V12 -0.01420 0.00321 -0.00546
Ag1 0.00061 0.00072 -0.00190
Ag2 -0.00024 0.00158 -0.00163
Ag3 0.00122 0.00183 -0.00164
Ag4 0.00088 -0.00093 -0.00115
Au1 0.00071 -0.00026 -0.00117
Au2 -0.00024 0.00110 -0.00105
Au3 -0.00134 0.00059 0.00115
Au4 0.06462 0.09178 0.04032
Tl1 0.00080 0.00391 0.00125
Tl2 -0.00052 0.00250 0.00197

O10 moved by 0.00054 -0.01499 0.00003
O1 -0.00125 0.00136 -0.00037
O2 -0.01025 -0.02122 -0.01121
O3 -0.00163 0.00594 0.00243
O4 0.00009 -0.00016 0.00051
O5 -0.01718 -0.04666 0.03790
O6 0.04983 -0.00317 0.00413
O7 -0.00629 -0.00328 -0.00480
O8 -0.00136 -0.00375 -0.00060
O9 -0.00180 -0.00467 0.00581
O10 0.00925 0.36512 0.12421
O11 0.00103 0.00032 0.00038
O12 0.00220 -0.00512 -0.00232
O13 -0.00070 0.00146 -0.00587
O14 -0.00003 -0.00139 -0.00337
O15 0.00026 0.00933 0.00462
O16 -0.00166 -0.00046 -0.00091
O17 0.00242 0.00491 -0.03938
O18 0.00209 -0.00020 0.00143
O19 -0.00133 -0.00219 -0.00204
O20 -0.00484 -0.00276 -0.00318
O21 -0.00079 0.00237 -0.00416
O22 -0.00108 0.00846 0.00490
O23 0.00059 0.00157 0.00160
O24 0.00109 -0.00157 0.00006
O25 -0.00479 -0.00309 0.00291
O26 -0.00195 -0.00266 -0.00194
O27 -0.00110 0.00354 0.00008
O28 -0.01988 -0.00231 -0.00939
O29 -0.00126 -0.00285 -0.00035
O30 0.00699 -0.00311 0.00450
O31 -0.00089 -0.00527 0.00103
O32 0.00168 -0.00517 -0.00226
O33 -0.00138 -0.00011 -0.00374
O34 -0.00139 0.01044 0.00524
O35 0.00045 0.00352 0.00108
O36 0.00869 -0.01733 -0.00712
K1 -0.00134 0.00388 -0.00245
K2 -0.00179 0.00082 0.00305
V1 0.00921 0.00030 -0.00221
V2 0.03528 -0.19590 -0.06167
V3 0.01542 0.00929 0.00573
V4 0.00022 0.00308 -0.00079
V5 0.01177 -0.00688 0.00524
V6 -0.00855 -0.01195 0.00905
V7 0.00376 0.00312 0.00759
V8 0.00192 -0.00172 0.00360
V9 -0.00208 -0.00428 -0.00283
V10 0.00026 0.00457 -0.02995
V11 0.00260 0.01559 0.00436
V12 0.01386 0.00428 0.00553
Ag1 0.00056 0.00094 -0.00119
Ag2 -0.00024 -0.00153 0.00182
Ag3 -0.00197 -0.00101 0.00048
Ag4 -0.00149 0.00091 0.00370
Au1 0.00028 -0.00005 -0.00094
Au2 -0.00296 -0.00082 0.00130
Au3 -0.00171 0.00058 -0.00133
Au4 -0.07155 -0.09703 -0.04353
Tl1 -0.00289 -0.00373 -0.00044
Tl2 -0.00244 -0.00230 -0.00396

O10 moved by -0.00364 -0.00546 0.01349
O1 0.00163 0.00270 0.00095
O2 0.00329 0.00323 0.00213
O3 -0.00369 -0.00373 -0.00129
O4 -0.00024 0.00082 -0.00026
O5 -0.00476 -0.02601 0.00324
O6 0.00344 0.00513 -0.00540
O7 0.00154 0.00110 -0.00361
O8 -0.00407 -0.00316 -0.00190
O9 0.00106 -0.00037 -0.00062
O10 0.02595 0.02626 -0.05662
O11 0.00080 0.00011 -0.00023
O12 0.00205 0.00023 -0.00062
O13 -0.00023 0.00057 0.00086
O14 0.00185 0.00147 0.00127
O15 0.00290 0.00622 0.00332
O16 0.00079 -0.00001 0.00113
O17 0.00022 0.01398 0.02408
O18 0.00094 -0.00135 0.00104
O19 -0.00062 -0.00282 0.00349
O20 -0.00287 -0.00069 -0.00074
O21 0.00000 0.00297 0.00088
O22 -0.00044 0.00098 0.00314
O23 0.00103 0.00070 0.00154
O24 0.00046 -0.00093 -0.00021
O25 -0.00290 -0.00009 -0.00209
O26 0.00110 0.00167 -0.00082
O27 0.00038 0.00181 0.00116
O28 0.00236 0.00321 -0.00910
O29 -0.00033 -0.00318 0.00409
O30 0.00564 -0.00290 0.00419
O31 -0.00025 -0.00266 0.00027
O32 0.00219 -0.00311 -0.00074
O33 -0.00054 0.00047 0.00061
O34 0.00046 0.00146 0.00318
O35 0.00075 0.00121 0.00040
O36 0.00183 0.00103 -0.00486
K1 -0.00016 -0.00036 -0.00051
K2 0.00019 -0.00097 0.00065
V1 0.00233 0.00362 0.00439
V2 -0.01474 -0.01054 0.02992
V3 -0.00328 -0.00258 -0.00023
V4 -0.00053 0.00041 0.00389
V5 -0.00193 -0.00599 -0.00207
V6 0.00072 0.00238 -0.01241
V7 0.00114 0.00047 -0.00079
V8 -0.00078 -0.00109 -0.00221
V9 -0.00318 -0.00373 -0.00585
V10 -0.00206 0.00323 -0.01205
V11 0.00210 0.00221 0.00280
V12 0.00019 0.00319 0.00040
Ag1 0.00070 0.00105 -0.00213
Ag2 0.00082 -0.00290 0.00647
Ag3 -0.00512 -0.00037 0.00579
Ag4 -0.00032 0.00004 0.00117
Au1 0.00042 0.00008 -0.00146
Au2 -0.00231 -0.00006 0.00165
Au3 -0.00121 -0.00030 0.00214
Au4 -0.01238 -0.01431 0.00895
Tl1 -0.00048 0.00029 0.00121
Tl2 -0.00194 -0.00006 -0.00157

O10 moved by 0.00364 0.00546 -0.01349
O1 0.00142 0.00279 0.00081
O2 0.00269 0.00223 0.00059
O3 0.00261 0.00724 0.00288
O4 0.00069 0.00116 0.00050
O5 -0.00079 0.02628 -0.00556
O6 0.00405 -0.00487 0.00536
O7 -0.00040 -0.00125 0.00309
O8 -0.00124 -0.00063 0.00030
O9 0.00063 -0.00015 0.00178
O10 -0.02746 -0.02198 0.05997
O11 0.00105 0.00112 0.00005
O12 0.00085 -0.00239 0.00042
O13 -0.00043 -0.00001 0.00047
O14 0.00094 -0.00055 -0.00186
O15 -0.00212 -0.00068 -0.00280
O16 -0.00068 -0.00080 0.00111
O17 0.00232 -0.01388 -0.02479
O18 0.00230 -0.00125 0.00148
O19 -0.00069 -0.00195 -0.00092
O20 -0.00599 -0.00309 -0.00304
O21 -0.00022 0.00152 -0.00026
O22 0.00218 0.00234 -0.00044
O23 0.00074 0.00043 0.00123
O24 0.00117 -0.00151 0.00148
O25 -0.00282 -0.00006 -0.00058
O26 0.00231 0.00455 -0.00130
O27 0.00052 0.00210 0.00051
O28 -0.00155 -0.00402 0.00995
O29 0.00285 0.00089 -0.00719
O30 0.00276 -0.00226 0.00277
O31 0.00122 -0.00117 -0.00219
O32 0.00220 -0.00297 -0.00142
O33 -0.00023 0.00107 -0.00045
O34 -0.00043 0.00507 -0.00026
O35 0.00002 0.00061 0.00082
O36 -0.00068 -0.00256 0.00363
K1 0.00020 -0.00078 -0.00093
K2 -0.00044 -0.00021 0.00057
V1 0.00081 -0.00441 -0.00276
V2 0.00843 0.00130 -0.03634
V3 -0.00164 -0.00128 -0.00207
V4 -0.00119 -0.00142 0.00192
V5 0.00731 0.00215 0.00141
V6 -0.00801 -0.00441 0.00819
V7 0.00238 0.00236 0.00241
V8 0.00124 0.00039 -0.00093
V9 -0.00412 -0.00526 -0.00146
V10 -0.00457 -0.00799 0.00975
V11 0.00024 0.00144 0.00092
V12 -0.00036 0.00431 -0.00027
Ag1 0.00046 0.00062 -0.00095
Ag2 -0.00138 0.00317 -0.00644
Ag3 0.00455 0.00114 -0.00713
Ag4 -0.00029 -0.00002 0.00140
Au1 0.00056 -0.00040 -0.00065
Au2 -0.00090 0.00032 -0.00137
Au3 -0.00185 0.00148 -0.00240
Au4 0.01139 0.01618 -0.00804
Tl1 -0.00167 -0.00021 -0.00041
Tl2 -0.00104 0.00019 -0.00052

O11 moved by 0.01500 0.00003 0.00002
O1 -0.00812 0.00353 0.01026
O2 0.00538 0.00387 0.00269
O3 -0.00105 0.00091 0.00003
O4 0.02208 -0.02033 -0.00257
O5 -0.00302 0.00036 -0.00116
O6 0.00601 0.00080 -0.00002
O7 -0.00063 -0.00069 0.00203
O8 -0.00658 -0.00905 -0.00478
O9 -0.00084 0.00664 0.00380
O10 0.00070 0.00174 0.00150
O11 -0.13956 0.16876 0.06081
O12 0.00777 0.00880 -0.00271
O13 -0.00107 -0.00010 -0.00076
O14 0.00166 0.00047 -0.00017
O15 0.00096 -0.00954 -0.00395
O16 -0.00035 -0.00062 0.00108
O17 0.00209 0.00005 0.00003
O18 0.00241 -0.00154 0.00224
O19 0.00005 -0.00203 -0.00008
O20 -0.00616 -0.00278 -0.00283
O21 -0.00068 0.00211 -0.00119
O22 0.00058 0.00161 0.00154
O23 0.00035 0.00158 0.00162
O24 0.00088 -0.00149 0.00049
O25 -0.00601 0.00080 -0.01809
O26 0.00308 0.00399 -0.00067
O27 0.00049 0.00184 0.00044
O28 0.00094 -0.00024 0.00026
O29 0.00130 -0.00090 -0.00163
O30 0.00411 -0.00239 0.00336
O31 -0.00019 -0.00102 -0.00162
O32 0.00183 -0.00335 -0.00190
O33 -0.00200 0.00049 0.00036
O34 -0.00002 0.00381 0.00172
O35 -0.00028 0.00153 0.00073
O36 0.00141 0.00409 0.00940
K1 -0.00102 -0.00021 0.00020
K2 -0.00054 0.00043 -0.00024
V1 0.00806 0.00075 0.00172
V2 -0.00500 -0.00402 -0.00391
V3 -0.00180 -0.00915 -0.00118
V4 0.10840 -0.15604 -0.04787
V5 0.00173 0.00361 0.00143
V6 -0.00480 -0.00126 -0.00212
V7 0.00153 0.00161 0.00151
V8 0.00186 0.00045 -0.00306
V9 -0.00348 -0.00450 -0.00218
V10 -0.00283 -0.00357 -0.00125
V11 0.00568 -0.00293 -0.00221
V12 -0.00097 0.00155 0.00535
Ag1 -0.00024 0.00101 -0.00084
Ag2 0.00242 -0.00009 -0.00015
Ag3 -0.00031 0.00125 -0.00096
Ag4 -0.00050 0.00013 0.00121
Au1 0.00052 -0.00019 -0.00087
Au2 0.00102 -0.00244 -0.00049
Au3 -0.00162 0.00054 -0.00026
Au4 -0.00181 0.00029 -0.00021
Tl1 0.00766 0.01110 -0.00345
Tl2 -0.00155 -0.00001 -0.00042

O11 moved by -0.01500 -0.00003 -0.00002
O1 0.01128 0.00223 -0.00856
O2 0.00080 0.00194 0.00022
O3 -0.00012 0.00254 0.00150
O4 -0.02097 0.02159 0.00277
O5 -0.00246 -0.00032 -0.00151
O6 0.00130 -0.00048 0.00001
O7 0.00183 0.00055 -0.00256
O8 0.00136 0.00538 0.00324
O9 0.00259 -0.00725 -0.00281
O10 -0.00037 0.00193 0.00158
O11 0.14390 -0.16497 -0.05973
O12 -0.00509 -0.01121 0.00266
O13 0.00042 0.00065 0.00216
O14 0.00114 0.00045 -0.00040
O15 -0.00017 0.01506 0.00443
O16 0.00046 -0.00020 0.00115
O17 0.00041 -0.00040 -0.00074
O18 0.00087 -0.00110 0.00031
O19 -0.00136 -0.00275 0.00270
O20 -0.00269 -0.00098 -0.00093
O21 0.00048 0.00237 0.00190
O22 0.00121 0.00159 0.00102
O23 0.00143 -0.00048 0.00114
O24 0.00074 -0.00096 0.00077
O25 0.00020 -0.00087 0.01567
O26 0.00035 0.00226 -0.00144
O27 0.00041 0.00207 0.00123
O28 0.00005 -0.00035 0.00076
O29 0.00123 -0.00140 -0.00148
O30 0.00429 -0.00277 0.00360
O31 0.00118 -0.00280 -0.00031
O32 0.00256 -0.00271 -0.00023
O33 0.00124 0.00104 -0.00017
O34 0.00010 0.00256 0.00123
O35 0.00109 0.00019 0.00047
O36 -0.00026 -0.00561 -0.01086
K1 0.00108 -0.00096 -0.00162
K2 0.00033 -0.00162 0.00143
V1 -0.00512 -0.00155 -0.00009
V2 -0.00179 -0.00355 -0.00187
V3 -0.00351 0.00522 -0.00121
V4 -0.11243 0.15243 0.05266
V5 0.00352 -0.00742 -0.00214
V6 -0.00246 -0.00055 -0.00221
V7 0.00199 0.00121 0.00004
V8 -0.00145 -0.00116 -0.00002
V9 -0.00383 -0.00451 -0.00516
V10 -0.00384 -0.00117 -0.00081
V11 -0.00345 0.00654 0.00594
V12 0.00079 0.00607 -0.00536
Ag1 0.00141 0.00065 -0.00226
Ag2 -0.00380 0.00092 -0.00009
Ag3 -0.00062 -0.00031 -0.00004
Ag4 -0.00011 -0.00013 0.00136
Au1 0.00047 -0.00012 -0.00125
Au2 -0.00414 0.00260 0.00073
Au3 -0.00143 0.00064 0.00004
Au4 0.00001 0.00035 0.00065
Tl1 -0.00971 -0.01058 0.00411
Tl2 -0.00143 0.00016 -0.00164

O11 moved by -0.00054 0.01499 -0.00003
O1 0.01242 0.03632 -0.03069
O2 0.00304 0.00500 0.00170
O3 -0.00225 0.00712 0.00141
O4 -0.04577 -0.00788 -0.01084
O5 -0.00111 0.00135 -0.00288
O6 0.00884 0.00409 -0.00067
O7 0.00250 0.00363 -0.00375
O8 0.00407 0.01130 0.00609
O9 0.00952 0.00576 0.00679
O10 0.00031 0.00216 0.00114
O11 0.16618 -0.47763 -0.13973
O12 0.00093 -0.00681 0.00023
O13 0.00162 0.00225 0.00021
O14 0.00167 0.00149 0.00021
O15 -0.00534 0.02408 0.00687
O16 -0.00192 -0.00001 -0.00060
O17 0.00078 0.00010 0.00002
O18 0.00448 -0.00047 0.00493
O19 -0.00129 -0.00237 0.00426
O20 -0.00164 0.00169 -0.00026
O21 0.00153 0.00475 -0.00027
O22 0.00081 -0.00100 0.00081
O23 0.00204 -0.00435 -0.00063
O24 0.00101 -0.00102 0.00059
O25 -0.00635 -0.01094 0.03085
O26 0.00143 0.00304 -0.00031
O27 -0.00006 0.00271 0.00139
O28 -0.00202 -0.00139 0.00007
O29 0.00135 -0.00157 0.00024
O30 0.00456 -0.00249 0.00395
O31 0.00110 -0.00193 0.00106
O32 0.00290 -0.00183 0.00118
O33 0.00063 0.00098 0.00141
O34 0.00021 0.00215 0.00108
O35 0.00059 -0.00370 0.00020
O36 0.00059 -0.00741 -0.00859
K1 0.00133 -0.00164 -0.00220
K2 0.00081 -0.00407 0.00099
V1 -0.00792 -0.01000 -0.00307
V2 -0.00728 -0.00684 -0.00258
V3 -0.01086 -0.00089 0.00037
V4 -0.13485 0.44247 0.13352
V5 0.00371 -0.01474 -0.00452
V6 -0.00636 0.00060 -0.00471
V7 0.00060 0.00021 0.00040
V8 -0.00253 -0.00250 0.01749
V9 -0.00450 -0.00547 -0.00735
V10 -0.00453 -0.00177 -0.00131
V11 -0.00548 0.00943 -0.00057
V12 0.00546 0.01121 -0.00799
Ag1 0.00107 0.00112 -0.00203
Ag2 0.00961 -0.00240 0.00139
Ag3 -0.00063 -0.00018 0.00051
Ag4 -0.00029 -0.00024 0.00152
Au1 0.00101 -0.00036 -0.00188
Au2 0.00222 0.00430 0.00096
Au3 -0.00115 0.00120 -0.00006
Au4 -0.00044 0.00108 0.00112
Tl1 -0.00549 -0.00795 0.00222
Tl2 -0.00100 0.00030 0.00031

O11 moved by 0.00054 -0.01499 0.00003
O1 -0.00955 -0.03138 0.03311
O2 0.00320 0.00087 0.00125
O3 0.00112 -0.00376 0.00013
O4 0.04708 0.01056 0.01149
O5 -0.00437 -0.00129 0.00021
O6 -0.00154 -0.00376 0.00067
O7 -0.00134 -0.00374 0.00323
O8 -0.00945 -0.01531 -0.00780
O9 -0.00791 -0.00616 -0.00572
O10 0.00002 0.00154 0.00192
O11 -0.18006 0.51159 0.15260
O12 0.00203 0.00489 -0.00041
O13 -0.00230 -0.00170 0.00115
O14 0.00114 -0.00055 -0.00076
O15 0.00586 -0.01828 -0.00628
O16 0.00205 -0.00081 0.00284
O17 0.00172 -0.00042 -0.00074
O18 -0.00127 -0.00217 -0.00243
O19 -0.00002 -0.00241 -0.00164
O20 -0.00720 -0.00546 -0.00349
O21 -0.00177 -0.00025 0.00093
O22 0.00106 0.00432 0.00183
O23 -0.00029 0.00557 0.00341
O24 0.00061 -0.00141 0.00066
O25 0.00050 0.01135 -0.03360
O26 0.00204 0.00323 -0.00178
O27 0.00096 0.00119 0.00028
O28 0.00302 0.00079 0.00093
O29 0.00118 -0.00074 -0.00332
O30 0.00383 -0.00267 0.00300
O31 -0.00013 -0.00186 -0.00300
O32 0.00148 -0.00422 -0.00331
O33 -0.00142 0.00054 -0.00121
O34 -0.00013 0.00422 0.00187
O35 0.00023 0.00547 0.00101
O36 0.00060 0.00599 0.00748
K1 -0.00130 0.00047 0.00078
K2 -0.00104 0.00288 0.00019
V1 0.01107 0.00929 0.00477
V2 0.00052 -0.00079 -0.00321
V3 0.00558 -0.00342 -0.00278
V4 0.14866 -0.47742 -0.14150
V5 0.00155 0.01091 0.00380
V6 -0.00085 -0.00249 0.00035
V7 0.00291 0.00260 0.00115
V8 0.00301 0.00168 -0.02078
V9 -0.00281 -0.00352 0.00001
V10 -0.00214 -0.00299 -0.00077
V11 0.00775 -0.00595 0.00413
V12 -0.00567 -0.00364 0.00804
Ag1 0.00008 0.00056 -0.00103
Ag2 -0.01040 0.00310 -0.00156
Ag3 -0.00030 0.00114 -0.00151
Ag4 -0.00033 0.00024 0.00104
Au1 -0.00003 0.00005 -0.00024
Au2 -0.00561 -0.00416 -0.00074
Au3 -0.00190 -0.00002 -0.00015
Au4 -0.00139 -0.00043 -0.00068
Tl1 0.00353 0.00827 -0.00151
Tl2 -0.00199 -0.00015 -0.00234

O11 moved by -0.00364 -0.00546 0.01349
O1 0.00243 -0.02302 0.00547
O2 0.00169 0.00137 0.00042
O3 -0.00015 0.00087 0.00079
O4 0.00389 0.00385 -0.00444
O5 -0.00300 -0.00031 -0.00097
O6 0.00114 -0.00138 0.00029
O7 0.00058 -0.00070 -0.00112
O8 -0.00286 -0.00269 -0.00119
O9 0.00126 0.00055 -0.00305
O10 0.00008 0.00135 0.00140
O11 0.02965 0.00634 -0.06013
O12 -0.00148 -0.00511 0.00015
O13 -0.00166 -0.00157 0.00489
O14 0.00125 0.00012 -0.00025
O15 0.00036 0.00344 -0.00104
O16 0.00159 -0.00054 0.00221
O17 0.00084 -0.00037 -0.00075
O18 0.00005 -0.00180 -0.00089
O19 -0.00111 -0.00272 0.00170
O20 -0.00454 -0.00289 -0.00170
O21 -0.00101 0.00125 0.00153
O22 0.00017 0.00233 0.00107
O23 0.00085 0.00067 0.00176
O24 0.00078 -0.00146 0.00094
O25 -0.00906 0.01631 0.01849
O26 0.00272 0.00390 -0.00058
O27 0.00024 0.00270 0.00126
O28 0.00005 -0.00036 0.00071
O29 0.00140 -0.00099 -0.00184
O30 0.00436 -0.00255 0.00359
O31 0.00054 -0.00155 -0.00093
O32 0.00242 -0.00229 0.00011
O33 -0.00028 0.00047 0.00149
O34 0.00000 0.00371 0.00173
O35 0.00068 0.00005 -0.00035
O36 0.00192 0.00119 0.00289
K1 0.00032 -0.00072 -0.00039
K2 -0.00045 0.00034 0.00088
V1 0.00147 0.00060 0.00203
V2 -0.00164 -0.00230 -0.00201
V3 0.00046 0.00203 0.00189
V4 -0.02445 0.00531 0.05025
V5 0.00358 -0.00136 -0.00018
V6 -0.00212 -0.00127 -0.00164
V7 0.00255 0.00243 -0.00101
V8 0.00174 0.00272 -0.01213
V9 -0.00389 -0.00546 -0.00463
V10 -0.00348 -0.00316 -0.00149
V11 -0.00221 -0.00131 0.00161
V12 0.00237 0.00873 -0.00795
Ag1 0.00129 0.00061 -0.00215
Ag2 0.00087 -0.00060 0.00088
Ag3 -0.00063 0.00088 -0.00096
Ag4 -0.00037 0.00010 0.00084
Au1 0.00034 -0.00027 -0.00122
Au2 -0.00170 -0.00089 0.00169
Au3 -0.00196 0.00033 -0.00032
Au4 -0.00070 0.00021 0.00051
Tl1 -0.00577 -0.00526 0.00413
Tl2 -0.00149 0.00013 -0.00228

O11 moved by 0.00364 0.00546 -0.01349
O1 0.00067 0.02797 -0.00367
O2 0.00449 0.00446 0.00249
O3 -0.00101 0.00262 0.00079
O4 -0.00392 -0.00196 0.00459
O5 -0.00246 0.00036 -0.00169
O6 0.00617 0.00171 -0.00029
O7 0.00062 0.00058 0.00056
O8 -0.00235 -0.00081 -0.00026
O9 0.00055 -0.00098 0.00417
O10 0.00026 0.00236 0.00166
O11 -0.02627 -0.00871 0.05860
O12 0.00429 0.00294 -0.00032
O13 0.00098 0.00211 -0.00351
O14 0.00155 0.00080 -0.00031
O15 0.00037 0.00191 0.00144
O16 -0.00146 -0.00027 0.00003
O17 0.00167 0.00003 0.00003
O18 0.00324 -0.00081 0.00346
O19 -0.00019 -0.00205 0.00090
O20 -0.00433 -0.00090 -0.00208
O21 0.00080 0.00322 -0.00087
O22 0.00165 0.00089 0.00154
O23 0.00093 0.00043 0.00100
O24 0.00084 -0.00098 0.00031
O25 0.00347 -0.01685 -0.02165
O26 0.00071 0.00234 -0.00153
O27 0.00065 0.00121 0.00042
O28 0.00096 -0.00023 0.00032
O29 0.00112 -0.00131 -0.00126
O30 0.00405 -0.00262 0.00338
O31 0.00044 -0.00228 -0.00096
O32 0.00196 -0.00379 -0.00227
O33 -0.00050 0.00105 -0.00129
O34 0.00008 0.00266 0.00122
O35 0.00015 0.00174 0.00159
O36 -0.00082 -0.00268 -0.00417
K1 -0.00025 -0.00046 -0.00105
K2 0.00023 -0.00155 0.00034
V1 0.00139 -0.00147 -0.00046
V2 -0.00514 -0.00533 -0.00377
V3 -0.00570 -0.00601 -0.00422
V4 0.02131 -0.00195 -0.04258
V5 0.00168 -0.00244 -0.00048
V6 -0.00515 -0.00058 -0.00271
V7 0.00098 0.00041 0.00258
V8 -0.00130 -0.00342 0.00892
V9 -0.00339 -0.00353 -0.00272
V10 -0.00320 -0.00158 -0.00060
V11 0.00454 0.00493 0.00206
V12 -0.00263 -0.00124 0.00808
Ag1 -0.00010 0.00105 -0.00094
Ag2 -0.00135 0.00107 -0.00103
Ag3 -0.00031 0.00004 -0.00004
Ag4 -0.00024 -0.00009 0.00173
Au1 0.00064 -0.00005 -0.00089
Au2 -0.00153 0.00119 -0.00144
Au3 -0.00110 0.00085 0.00010
Au4 -0.00111 0.00042 -0.00008
Tl1 0.00378 0.00556 -0.00336
Tl2 -0.00149 0.00001 0.00021

O12 moved by 0.01500 0.00003 0.00002
O1 0.01311 -0.00168 0.00210
O2 -0.02371 0.02530 0.00504
O3 -0.00014 0.00006 0.00063
O4 0.00730 0.00324 0.00224
O5 -0.00310 -0.00054 -0.00189
O6 0.00368 -0.00080 -0.00015
O7 0.00083 -0.00185 -0.00020
O8 -0.00261 -0.00252 -0.00124
O9 0.00918 -0.00659 -0.01574
O10 0.00018 0.00112 0.00191
O11 0.00744 0.00030 -0.00173
O12 -0.10398 0.11823 0.04313
O13 -0.00087 -0.00041 0.00221
O14 0.00108 -0.00030 -0.00049
O15 0.00090 0.00265 0.00005
O16 0.00163 -0.00043 0.00191
O17 0.00013 -0.00192 0.00107
O18 0.00234 -0.00231 0.00132
O19 -0.00131 -0.00295 0.00129
O20 -0.00444 -0.00260 -0.00175
O21 -0.00112 -0.00551 0.00728
O22 0.00083 -0.00640 -0.00030
O23 0.00187 0.00017 0.00340
O24 0.00013 0.00124 -0.00001
O25 -0.00201 0.00056 -0.00225
O26 0.00119 0.00293 -0.00172
O27 0.00112 0.00271 0.00079
O28 0.00103 -0.00014 0.00084
O29 0.00130 -0.00085 -0.00352
O30 0.00436 -0.00262 0.00329
O31 0.00073 -0.00239 -0.00270
O32 0.00199 -0.00324 -0.00135
O33 0.00015 0.00102 -0.00123
O34 -0.00008 0.00299 0.00118
O35 0.00041 0.00139 0.00098
O36 -0.00002 0.00092 -0.00093
K1 0.00005 -0.00103 -0.00076
K2 -0.00045 -0.00059 0.00028
V1 0.00112 0.00346 0.00243
V2 -0.00350 -0.00096 -0.00260
V3 0.09748 -0.12289 -0.03719
V4 -0.01049 -0.00242 0.00508
V5 0.00295 0.00082 -0.00035
V6 -0.00367 0.00401 -0.00091
V7 0.00479 0.00131 -0.00118
V8 -0.00082 0.00078 -0.00691
V9 -0.00314 -0.00443 -0.00266
V10 -0.00358 -0.00215 0.00080
V11 0.00159 -0.00149 0.00864
V12 -0.00064 0.00333 -0.00038
Ag1 -0.00085 -0.00053 -0.00407
Ag2 -0.00037 0.00498 -0.00441
Ag3 -0.00042 0.00047 -0.00041
Ag4 -0.00035 0.00001 0.00129
Au1 0.00018 -0.00008 -0.00097
Au2 0.00740 -0.00294 0.00315
Au3 -0.00162 0.00036 -0.00024
Au4 -0.00090 0.00017 0.00030
Tl1 -0.00270 0.00103 -0.00106
Tl2 -0.00165 0.00000 -0.00134

O12 moved by -0.01500 -0.00003 -0.00002
O1 -0.00980 0.00692 -0.00030
O2 0.02981 -0.01950 -0.00223
O3 -0.00104 0.00338 0.00093
O4 -0.00702 -0.00131 -0.00205
O5 -0.00239 0.00059 -0.00073
O6 0.00359 0.00111 0.00016
O7 0.00023 0.00194 -0.00025
O8 -0.00274 -0.00128 -0.00037
O9 -0.00752 0.00588 0.01679
O10 0.00015 0.00261 0.00116
O11 -0.00546 0.00096 0.00149
O12 0.10849 -0.11955 -0.04287
O13 0.00019 0.00095 -0.00086
O14 0.00174 0.00124 -0.00006
O15 -0.00020 0.00283 0.00039
O16 -0.00153 -0.00038 0.00033
O17 0.00240 0.00162 -0.00182
O18 0.00090 -0.00028 0.00121
O19 0.00003 -0.00181 0.00129
O20 -0.00444 -0.00118 -0.00204
O21 0.00086 0.01014 -0.00682
O22 0.00103 0.00984 0.00298
O23 -0.00008 0.00094 -0.00058
O24 0.00150 -0.00372 0.00127
O25 -0.00372 -0.00070 -0.00049
O26 0.00225 0.00333 -0.00039
O27 -0.00022 0.00117 0.00087
O28 -0.00003 -0.00045 0.00017
O29 0.00123 -0.00145 0.00044
O30 0.00404 -0.00255 0.00367
O31 0.00026 -0.00143 0.00078
O32 0.00239 -0.00283 -0.00081
O33 -0.00094 0.00051 0.00142
O34 0.00016 0.00340 0.00179
O35 0.00041 0.00037 0.00022
O36 0.00119 -0.00237 -0.00031
K1 0.00000 -0.00012 -0.00066
K2 0.00023 -0.00058 0.00093
V1 0.00200 -0.00419 -0.00089
V2 -0.00328 -0.00674 -0.00321
V3 -0.10426 0.11830 0.03476
V4 0.00897 0.00144 0.00081
V5 0.00230 -0.00473 -0.00026
V6 -0.00358 -0.00598 -0.00344
V7 -0.00135 0.00150 0.00282
V8 0.00139 -0.00148 0.00374
V9 -0.00416 -0.00457 -0.00467
V10 -0.00308 -0.00260 -0.00291
V11 0.00074 0.00513 -0.00495
V12 0.00041 0.00420 0.00052
Ag1 0.00213 0.00217 0.00084
Ag2 -0.00041 -0.00464 0.00436
Ag3 -0.00052 0.00047 -0.00060
Ag4 -0.00027 -0.00001 0.00127
Au1 0.00081 -0.00024 -0.00114
Au2 -0.01082 0.00329 -0.00300
Au3 -0.00143 0.00082 0.00002
Au4 -0.00091 0.00046 0.00013
Tl1 0.00060 -0.00098 0.00191
Tl2 -0.00132 0.00015 -0.00074

O12 moved by -0.00054 0.01499 -0.00003
O1 -0.00768 -0.00141 0.00009
O2 0.04326 0.03701 0.02523
O3 -0.00230 0.00496 0.00237
O4 -0.00351 -0.00145 -0.00104
O5 -0.00363 0.00028 0.00541
O6 0.00416 0.00287 0.00104
O7 -0.00999 0.01745 0.00298
O8 -0.00390 -0.00290 -0.00095
O9 -0.01470 -0.00868 0.02541
O10 -0.00007 0.00590 0.00457
O11 0.01069 -0.00486 -0.00401
O12 0.11934 -0.45275 -0.12468
O13 -0.00108 0.00031 -0.00211
O14 0.00205 0.00285 -0.00035
O15 -0.00075 0.00929 -0.00008
O16 -0.00095 -0.00019 0.00043
O17 0.00377 0.00591 -0.00677
O18 -0.00064 0.00038 0.00080
O19 0.00098 0.00026 -0.00073
O20 -0.00567 -0.00084 -0.00293
O21 -0.00715 0.03009 -0.02881
O22 -0.00675 0.01934 0.00787
O23 0.00512 -0.00509 0.00239
O24 0.00235 -0.00523 -0.00003
O25 -0.00401 -0.00089 -0.00278
O26 0.00080 0.00256 -0.00042
O27 -0.00001 0.00452 0.00317
O28 0.00005 -0.00051 0.00007
O29 0.00061 -0.00193 0.00283
O30 0.00421 -0.00269 0.00399
O31 0.00070 -0.00301 0.00267
O32 0.00326 -0.00237 -0.00039
O33 -0.00091 0.00184 -0.00163
O34 0.00077 0.00375 0.00224
O35 0.00017 0.00077 0.00008
O36 0.00240 -0.00419 -0.00426
K1 -0.00127 0.00101 -0.00255
K2 -0.00190 -0.00101 0.00194
V1 0.00645 -0.00191 -0.00896
V2 -0.00028 -0.02479 -0.00855
V3 -0.12748 0.38006 0.11104
V4 0.00330 0.01221 0.00567
V5 0.00373 -0.01495 0.00590
V6 -0.00322 -0.01475 -0.00389
V7 -0.00555 -0.00182 0.01376
V8 0.00461 0.00697 0.00431
V9 -0.00392 -0.00767 -0.00546
V10 -0.00215 -0.00101 -0.00814
V11 0.00160 0.00829 -0.00475
V12 -0.00019 0.00353 0.00190
Ag1 0.00155 -0.00075 -0.00563
Ag2 0.00221 0.00909 -0.00671
Ag3 -0.00034 -0.00012 -0.00086
Ag4 -0.00038 0.00003 0.00150
Au1 0.00091 -0.00039 -0.00105
Au2 -0.00477 -0.00080 -0.00097
Au3 -0.00139 0.00060 -0.00014
Au4 -0.00151 -0.00025 -0.00051
Tl1 0.00038 -0.00265 0.00233
Tl2 -0.00142 -0.00033 -0.00186

O12 moved by 0.00054 -0.01499 0.00003
O1 0.01072 0.00710 0.00173
O2 -0.03846 -0.03177 -0.02287
O3 0.00117 -0.00162 -0.00085
O4 0.00396 0.00345 0.00130
O5 -0.00183 -0.00025 -0.00817
O6 0.00308 -0.00264 -0.00106
O7 0.01137 -0.01801 -0.00355
O8 -0.00140 -0.00087 -0.00065
O9 0.01650 0.00892 -0.02466
O10 0.00054 -0.00241 -0.00149
O11 -0.00887 0.00612 0.00387
O12 -0.12827 0.48004 0.13838
O13 0.00044 0.00025 0.00351
O14 0.00074 -0.00192 -0.00020
O15 0.00151 -0.00393 0.00045
O16 0.00105 -0.00064 0.00180
O17 -0.00126 -0.00629 0.00606
O18 0.00388 -0.00302 0.00171
O19 -0.00229 -0.00506 0.00336
O20 -0.00318 -0.00295 -0.00084
O21 0.00702 -0.02607 0.03036
O22 0.00845 -0.01589 -0.00515
O23 -0.00349 0.00632 0.00029
O24 -0.00076 0.00294 0.00126
O25 -0.00167 0.00077 0.00009
O26 0.00263 0.00371 -0.00170
O27 0.00095 -0.00064 -0.00150
O28 0.00095 -0.00008 0.00094
O29 0.00192 -0.00039 -0.00591
O30 0.00419 -0.00248 0.00297
O31 0.00028 -0.00080 -0.00462
O32 0.00112 -0.00370 -0.00178
O33 0.00016 -0.00031 0.00182
O34 -0.00065 0.00257 0.00067
O35 0.00064 0.00101 0.00114
O36 -0.00126 0.00285 0.00315
K1 0.00132 -0.00221 0.00114
K2 0.00169 -0.00019 -0.00077
V1 -0.00346 0.00118 0.01075
V2 -0.00656 0.01766 0.00292
V3 0.13506 -0.41532 -0.12652
V4 -0.00499 -0.01336 0.00003
V5 0.00148 0.01139 -0.00666
V6 -0.00401 0.01296 -0.00047
V7 0.00923 0.00450 -0.01234
V8 -0.00415 -0.00792 -0.00747
V9 -0.00339 -0.00127 -0.00185
V10 -0.00453 -0.00370 0.00615
V11 0.00080 -0.00490 0.00848
V12 -0.00005 0.00399 -0.00179
Ag1 -0.00055 0.00263 0.00279
Ag2 -0.00265 -0.00664 0.00548
Ag3 -0.00059 0.00107 -0.00014
Ag4 -0.00023 -0.00003 0.00107
Au1 0.00006 0.00008 -0.00107
Au2 0.00161 0.00103 0.00124
Au3 -0.00167 0.00058 -0.00007
Au4 -0.00031 0.00088 0.00092
Tl1 -0.00251 0.00278 -0.00152
Tl2 -0.00156 0.00050 -0.00018

O12 moved by -0.00364 -0.00546 0.01349
O1 0.00251 0.00465 -0.00383
O2 0.00497 0.00293 -0.00055
O3 -0.00068 0.00264 0.00122
O4 -0.00191 0.00106 -0.00064
O5 -0.00227 0.00010 -0.00179
O6 0.00384 0.00023 0.00000
O7 0.00075 0.00059 -0.00112
O8 -0.00282 -0.00091 -0.00066
O9 -0.01004 0.01304 0.01477
O10 -0.00055 0.00256 0.00043
O11 -0.00659 0.00287 0.00141
O12 0.02300 0.01845 -0.07159
O13 -0.00014 -0.00032 0.00279
O14 0.00025 -0.00060 -0.00070
O15 0.00100 0.00176 0.00085
O16 0.00177 -0.00030 0.00156
O17 0.00127 0.00066 -0.00161
O18 0.00158 -0.00143 0.00117
O19 -0.00037 -0.00392 0.00155
O20 -0.00420 -0.00267 -0.00214
O21 0.00663 -0.01814 0.00327
O22 0.00227 0.00345 -0.00351
O23 0.00719 -0.00336 0.00392
O24 0.00004 -0.00511 0.00403
O25 -0.00393 -0.00093 0.00031
O26 0.00265 0.00375 0.00007
O27 -0.00084 0.00163 0.00160
O28 0.00087 -0.00046 0.00086
O29 0.00113 -0.00135 -0.00131
O30 0.00422 -0.00250 0.00360
O31 -0.00020 -0.00115 0.00127
O32 0.00244 -0.00298 -0.00074
O33 -0.00190 -0.00151 0.00595
O34 0.00087 0.00351 0.00102
O35 0.00041 0.00063 0.00097
O36 -0.00013 -0.00078 0.00295
K1 -0.00046 -0.00099 -0.00111
K2 0.00039 -0.00044 0.00114
V1 0.00130 -0.00412 0.00005
V2 -0.00326 -0.00403 -0.00331
V3 -0.01701 -0.00538 0.03777
V4 0.00472 -0.00424 0.00461
V5 0.00204 0.00058 0.00246
V6 -0.00408 -0.00019 -0.00104
V7 0.00446 0.00701 -0.00663
V8 -0.00585 0.00199 -0.00017
V9 -0.00323 -0.00424 -0.00520
V10 -0.00354 -0.00323 -0.00186
V11 0.00250 0.00430 -0.00851
V12 0.00008 0.00477 -0.00293
Ag1 -0.00048 0.00469 0.01471
Ag2 -0.00517 -0.01566 0.01001
Ag3 -0.00036 0.00057 -0.00106
Ag4 -0.00019 0.00021 0.00063
Au1 0.00043 -0.00008 -0.00122
Au2 -0.00072 0.00166 -0.00289
Au3 -0.00167 0.00014 -0.00016
Au4 -0.00078 0.00037 0.00061
Tl1 -0.00068 0.00040 0.00052
Tl2 -0.00161 -0.00016 -0.00177

O12 moved by 0.00364 0.00546 -0.01349
O1 0.00045 0.00085 0.00556
O2 0.00170 0.00316 0.00367
O3 -0.00049 0.00077 0.00035
O4 0.00237 0.00090 0.00089
O5 -0.00323 -0.00007 -0.00079
O6 0.00343 0.00009 0.00002
O7 0.00024 -0.00043 0.00068
O8 -0.00251 -0.00291 -0.00095
O9 0.01207 -0.01401 -0.01399
O10 0.00089 0.00120 0.00269
O11 0.00865 -0.00168 -0.00160
O12 -0.01951 -0.02580 0.06937
O13 -0.00051 0.00088 -0.00143
O14 0.00253 0.00151 0.00011
O15 -0.00033 0.00364 -0.00049
O16 -0.00165 -0.00052 0.00067
O17 0.00127 -0.00094 0.00080
O18 0.00165 -0.00119 0.00135
O19 -0.00091 -0.00087 0.00102
O20 -0.00468 -0.00112 -0.00167
O21 -0.00661 0.02204 -0.00262
O22 -0.00054 -0.00008 0.00613
O23 -0.00525 0.00441 -0.00109
O24 0.00153 0.00249 -0.00261
O25 -0.00179 0.00079 -0.00300
O26 0.00077 0.00247 -0.00218
O27 0.00169 0.00221 0.00006
O28 0.00013 -0.00013 0.00016
O29 0.00139 -0.00098 -0.00175
O30 0.00418 -0.00266 0.00336
O31 0.00120 -0.00269 -0.00318
O32 0.00195 -0.00310 -0.00142
O33 0.00115 0.00301 -0.00575
O34 -0.00075 0.00287 0.00192
O35 0.00041 0.00114 0.00024
O36 0.00134 -0.00066 -0.00434
K1 0.00051 -0.00016 -0.00034
K2 -0.00062 -0.00075 0.00009
V1 0.00183 0.00349 0.00146
V2 -0.00347 -0.00379 -0.00255
V3 0.01019 0.00547 -0.03864
V4 -0.00643 0.00332 0.00121
V5 0.00318 -0.00437 -0.00292
V6 -0.00318 -0.00175 -0.00327
V7 -0.00097 -0.00405 0.00821
V8 0.00628 -0.00263 -0.00291
V9 -0.00408 -0.00471 -0.00212
V10 -0.00312 -0.00147 -0.00027
V11 -0.00019 -0.00062 0.01231
V12 -0.00035 0.00278 0.00304
Ag1 0.00147 -0.00252 -0.01680
Ag2 0.00470 0.01742 -0.01064
Ag3 -0.00057 0.00035 0.00004
Ag4 -0.00041 -0.00020 0.00194
Au1 0.00055 -0.00024 -0.00088
Au2 -0.00240 -0.00142 0.00315
Au3 -0.00138 0.00103 -0.00006
Au4 -0.00104 0.00025 -0.00020
Tl1 -0.00145 -0.00032 0.00028
Tl2 -0.00137 0.00029 -0.00031

O13 moved by 0.01500 0.00003 0.00002
O1 0.00322 0.00663 -0.02558
O2 0.00286 0.00237 0.00149
O3 -0.00089 0.00099 0.00042
O4 0.00167 0.00128 -0.00051
O5 -0.00283 0.00060 -0.00115
O6 0.00441 0.00021 0.00062
O7 -0.00004 0.00018 -0.00066
O8 -0.00358 -0.00293 -0.00213
O9 -0.00144 0.00173 -0.00378
O10 0.00051 0.00223 0.00189
O11 0.00019 0.00254 -0.00099
O12 0.00092 -0.00185 -0.00035
O13 -0.14957 -0.03276 0.05144
O14 0.02072 0.02551 0.01414
O15 -0.00020 0.00178 0.00019
O16 0.03014 0.01017 -0.00765
O17 -0.00035 -0.00004 0.00149
O18 0.00236 0.00054 0.00243
O19 -0.00137 0.00488 0.00627
O20 -0.00611 -0.01083 -0.01331
O21 -0.00680 -0.00467 0.02925
O22 0.00009 0.00445 0.00228
O23 -0.00891 0.01230 0.00439
O24 0.01289 -0.01263 0.00028
O25 -0.00267 0.00020 -0.00296
O26 0.00337 0.00493 -0.00186
O27 -0.00057 0.00405 0.00096
O28 0.00135 -0.00215 0.01903
O29 0.00194 0.00147 -0.00325
O30 0.00533 -0.00252 0.00364
O31 0.00071 -0.00015 -0.00207
O32 -0.00050 -0.00445 -0.00090
O33 0.03250 0.02601 -0.03667
O34 0.00076 0.00550 0.00240
O35 -0.00257 -0.00398 -0.00934
O36 0.00136 -0.00202 -0.00186
K1 -0.00027 -0.00046 -0.00071
K2 -0.00215 0.00066 0.00035
V1 0.00263 0.00005 0.00270
V2 -0.00365 -0.00394 -0.00419
V3 0.00242 0.00157 -0.00275
V4 -0.00391 -0.00748 0.01304
V5 0.01230 0.00039 -0.00114
V6 0.00009 -0.01019 -0.00565
V7 0.00914 -0.02759 -0.01714
V8 0.03631 0.01669 0.00066
V9 -0.00107 -0.00952 -0.00209
V10 -0.00489 -0.00617 -0.00062
V11 -0.00141 -0.00147 0.01473
V12 0.03442 0.00583 -0.01785
Ag1 0.00168 0.00169 -0.00213
Ag2 -0.00005 0.00014 0.00018
Ag3 -0.00147 0.00160 0.00064
Ag4 -0.00699 0.00276 0.00152
Au1 -0.00047 0.00044 -0.00145
Au2 -0.00223 -0.00034 -0.00033
Au3 -0.00475 -0.00209 -0.00267
Au4 -0.00264 -0.00063 -0.00041
Tl1 -0.00126 -0.00007 0.00099
Tl2 -0.00082 -0.00144 -0.00330

O13 moved by -0.01500 -0.00003 -0.00002
O1 -0.00001 -0.00106 0.02717
O2 0.00335 0.00345 0.00144
O3 -0.00026 0.00241 0.00113
O4 -0.00127 0.00071 0.00073
O5 -0.00266 -0.00056 -0.00146
O6 0.00284 0.00008 -0.00063
O7 0.00123 -0.00031 0.00013
O8 -0.00173 -0.00084 0.00051
O9 0.00322 -0.00221 0.00486
O10 -0.00019 0.00145 0.00116
O11 0.00170 -0.00134 0.00078
O12 0.00198 -0.00028 0.00016
O13 0.15417 0.03321 -0.04731
O14 -0.01863 -0.02541 -0.01509
O15 0.00092 0.00364 0.00023
O16 -0.02906 -0.01056 0.00962
O17 0.00288 -0.00029 -0.00225
O18 0.00087 -0.00322 0.00006
O19 0.00013 -0.00972 -0.00366
O20 -0.00280 0.00702 0.00946
O21 0.00685 0.00904 -0.02846
O22 0.00175 -0.00127 0.00031
O23 0.01046 -0.01129 -0.00140
O24 -0.01175 0.01066 0.00103
O25 -0.00272 0.00005 -0.00020
O26 0.00009 0.00136 -0.00023
O27 0.00148 -0.00010 0.00073
O28 -0.00025 0.00151 -0.01774
O29 0.00062 -0.00380 0.00017
O30 0.00305 -0.00265 0.00332
O31 0.00029 -0.00366 0.00014
O32 0.00495 -0.00140 -0.00125
O33 -0.03387 -0.02520 0.03776
O34 -0.00069 0.00094 0.00058
O35 0.00354 0.00549 0.01031
O36 -0.00020 0.00060 0.00068
K1 0.00033 -0.00072 -0.00070
K2 0.00195 -0.00185 0.00090
V1 0.00041 -0.00082 -0.00105
V2 -0.00309 -0.00366 -0.00158
V3 -0.00763 -0.00550 0.00036
V4 0.00220 0.00641 -0.00689
V5 -0.00705 -0.00420 0.00042
V6 -0.00747 0.00853 0.00138
V7 -0.01025 0.03122 0.01734
V8 -0.03605 -0.01694 -0.00487
V9 -0.00636 0.00044 -0.00531
V10 -0.00176 0.00138 -0.00150
V11 0.00359 0.00503 -0.01113
V12 -0.03501 0.00117 0.01767
Ag1 -0.00052 -0.00006 -0.00094
Ag2 -0.00063 0.00039 -0.00034
Ag3 0.00051 -0.00066 -0.00169
Ag4 0.00641 -0.00273 0.00095
Au1 0.00150 -0.00079 -0.00067
Au2 -0.00096 0.00061 0.00059
Au3 0.00167 0.00319 0.00235
Au4 0.00084 0.00127 0.00085
Tl1 -0.00086 0.00020 -0.00013
Tl2 -0.00214 0.00162 0.00121

O13 moved by -0.00054 0.01499 -0.00003
O1 0.00289 0.00725 -0.03055
O2 0.00175 0.00123 -0.00016
O3 -0.00090 0.00147 0.00071
O4 0.00168 0.00147 -0.00117
O5 -0.00258 0.00008 -0.00135
O6 0.00457 0.00004 0.00045
O7 0.00107 -0.00213 0.00020
O8 -0.00315 -0.00255 -0.00237
O9 0.00049 0.00199 -0.00575
O10 0.00031 0.00065 0.00140
O11 0.00059 0.00251 -0.00143
O12 0.00078 -0.00103 -0.00094
O13 -0.02843 -0.15045 0.08803
O14 0.00244 0.00141 0.00053
O15 -0.00007 0.00364 0.00062
O16 0.01897 -0.00090 0.00090
O17 0.00172 -0.00114 0.00084
O18 0.00207 -0.00183 0.00138
O19 0.00315 0.00544 0.00857
O20 -0.00705 -0.00094 0.00583
O21 -0.00822 -0.00555 -0.01229
O22 0.00103 0.00305 0.00195
O23 0.00450 0.03378 -0.01323
O24 -0.00475 -0.00510 -0.00074
O25 0.00113 0.00450 -0.00974
O26 0.00240 0.00439 -0.00146
O27 -0.00102 0.00779 0.00256
O28 -0.00784 -0.00281 -0.00370
O29 0.00341 -0.00011 -0.00192
O30 0.00351 -0.00196 0.00321
O31 0.00187 -0.00075 -0.00321
O32 0.00837 0.01647 -0.00524
O33 0.02317 0.00709 -0.01689
O34 0.00006 0.00653 0.00265
O35 0.00026 -0.00771 0.01746
O36 0.00118 -0.00149 -0.00140
K1 0.00046 -0.00130 0.00021
K2 -0.00062 0.00053 0.00113
V1 0.00209 -0.00044 0.00271
V2 -0.00475 -0.00174 -0.00275
V3 0.00138 -0.00129 0.00461
V4 -0.00565 -0.00936 0.01854
V5 0.00261 0.00105 -0.00638
V6 -0.00576 -0.00144 -0.00407
V7 -0.01080 0.02169 -0.00886
V8 0.01708 0.06411 -0.02081
V9 -0.01166 -0.01365 -0.00665
V10 -0.00325 -0.00642 -0.00106
V11 -0.00129 -0.00104 0.00996
V12 -0.00475 0.02745 -0.00021
Ag1 0.00200 -0.00056 -0.00165
Ag2 -0.00018 -0.00031 0.00036
Ag3 -0.00081 0.00098 -0.00102
Ag4 -0.00037 0.00149 -0.00025
Au1 0.00213 -0.00063 -0.00198
Au2 -0.00184 -0.00027 -0.00025
Au3 -0.00291 -0.00132 -0.00117
Au4 -0.00018 0.00143 -0.00009
Tl1 -0.00094 -0.00025 0.00084
Tl2 -0.00138 -0.00303 -0.00488

O13 moved by 0.00054 -0.01499 0.00003
O1 0.00025 -0.00162 0.03170
O2 0.00442 0.00458 0.00307
O3 -0.00026 0.00192 0.00084
O4 -0.00122 0.00053 0.00139
O5 -0.00291 -0.00004 -0.00129
O6 0.00270 0.00025 -0.00044
O7 0.00011 0.00199 -0.00072
O8 -0.00217 -0.00124 0.00075
O9 0.00124 -0.00244 0.00676
O10 0.00002 0.00304 0.00165
O11 0.00129 -0.00128 0.00122
O12 0.00210 -0.00111 0.00075
O13 0.02630 0.14957 -0.08256
O14 0.00052 -0.00027 -0.00097
O15 0.00079 0.00179 -0.00019
O16 -0.01842 0.00000 0.00139
O17 0.00078 0.00081 -0.00156
O18 0.00116 -0.00077 0.00115
O19 -0.00457 -0.01042 -0.00613
O20 -0.00180 -0.00281 -0.00967
O21 0.00806 0.00977 0.01342
O22 0.00077 0.00022 0.00066
O23 -0.00258 -0.03126 0.01532
O24 0.00628 0.00264 0.00198
O25 -0.00660 -0.00438 0.00670
O26 0.00106 0.00190 -0.00064
O27 0.00192 -0.00387 -0.00089
O28 0.00875 0.00227 0.00458
O29 -0.00089 -0.00217 -0.00119
O30 0.00489 -0.00320 0.00374
O31 -0.00089 -0.00304 0.00130
O32 -0.00401 -0.02300 0.00332
O33 -0.02400 -0.00534 0.01709
O34 0.00003 -0.00012 0.00031
O35 0.00048 0.00946 -0.01618
O36 -0.00001 0.00004 0.00020
K1 -0.00041 0.00011 -0.00163
K2 0.00038 -0.00170 0.00008
V1 0.00098 -0.00030 -0.00105
V2 -0.00200 -0.00585 -0.00304
V3 -0.00649 -0.00263 -0.00700
V4 0.00386 0.00821 -0.01233
V5 0.00261 -0.00490 0.00567
V6 -0.00141 -0.00053 -0.00028
V7 0.01420 -0.01928 0.01019
V8 -0.01537 -0.06355 0.01525
V9 0.00438 0.00451 -0.00066
V10 -0.00341 0.00163 -0.00103
V11 0.00351 0.00459 -0.00618
V12 0.00423 -0.02030 -0.00026
Ag1 -0.00079 0.00222 -0.00144
Ag2 -0.00048 0.00084 -0.00052
Ag3 -0.00013 -0.00003 0.00002
Ag4 -0.00026 -0.00147 0.00279
Au1 -0.00113 0.00029 -0.00012
Au2 -0.00136 0.00054 0.00050
Au3 -0.00018 0.00246 0.00094
Au4 -0.00161 -0.00079 0.00054
Tl1 -0.00121 0.00035 -0.00001
Tl2 -0.00162 0.00315 0.00271

O13 moved by -0.00364 -0.00546 0.01349
O1 -0.00176 -0.00760 0.05910
O2 0.00674 0.00620 0.00618
O3 -0.00077 0.00467 0.00186
O4 -0.00079 -0.00072 0.00449
O5 -0.00258 0.00038 -0.00230
O6 0.00296 0.00053 -0.00027
O7 -0.00030 0.00077 0.00532
O8 -0.00284 -0.00252 0.00209
O9 -0.00414 -0.00748 0.01734
O10 -0.00011 0.00813 0.00405
O11 -0.00009 -0.00099 0.00428
O12 0.00320 -0.00335 0.00177
O13 0.09210 0.13797 -0.37568
O14 0.00054 0.00204 -0.00015
O15 -0.00076 0.00722 0.00221
O16 -0.03772 -0.00419 -0.00255
O17 0.00320 0.00099 0.00198
O18 0.00289 0.00000 0.00295
O19 0.00111 0.00065 -0.00448
O20 -0.00479 0.01382 0.01241
O21 0.02981 -0.00386 0.06149
O22 0.00145 0.00124 0.00108
O23 0.00762 -0.04091 -0.00030
O24 0.00149 0.00092 -0.00346
O25 -0.02932 -0.03070 0.04269
O26 -0.00087 -0.00183 -0.00188
O27 0.00154 -0.00523 -0.00255
O28 0.03671 -0.00261 0.01896
O29 -0.00087 -0.00246 -0.00262
O30 0.00468 -0.00299 0.00304
O31 -0.00064 -0.00491 0.00027
O32 -0.00556 -0.02571 -0.00220
O33 -0.04995 -0.02319 0.02195
O34 0.00013 -0.00234 -0.00105
O35 -0.01462 0.03909 0.02626
O36 -0.00097 -0.00092 0.00042
K1 -0.00116 0.00237 -0.00229
K2 0.00110 -0.00205 -0.00136
V1 0.00338 -0.00059 -0.00488
V2 -0.00176 -0.01098 -0.00789
V3 -0.00562 0.00278 -0.02170
V4 0.01048 0.01930 -0.04380
V5 -0.00675 -0.01301 -0.00517
V6 -0.00447 -0.00226 -0.00062
V7 -0.00786 -0.01353 0.03274
V8 -0.02872 -0.05923 0.03459
V9 0.00492 0.00632 0.00831
V10 -0.00357 0.00508 0.00166
V11 0.01269 0.01098 -0.00963
V12 0.00077 0.00903 0.10758
Ag1 -0.00196 0.00300 -0.00104
Ag2 -0.00059 0.00089 -0.00204
Ag3 0.00245 -0.00183 0.00090
Ag4 -0.00136 -0.00145 0.00650
Au1 0.00072 -0.00180 0.00190
Au2 -0.00204 0.00004 0.00049
Au3 0.00128 0.00393 0.00302
Au4 -0.00452 -0.00417 -0.00127
Tl1 -0.00140 -0.00254 -0.00567
Tl2 -0.00283 -0.00040 0.00696

O13 moved by 0.00364 0.00546 -0.01349
O1 0.00489 0.01325 -0.05815
O2 -0.00057 -0.00043 -0.00328
O3 -0.00042 -0.00121 -0.00029
O4 0.00135 0.00269 -0.00421
O5 -0.00289 -0.00032 -0.00040
O6 0.00434 -0.00024 0.00029
O7 0.00148 -0.00097 -0.00568
O8 -0.00253 -0.00132 -0.00372
O9 0.00582 0.00697 -0.01632
O10 0.00045 -0.00433 -0.00094
O11 0.00191 0.00231 -0.00445
O12 -0.00033 0.00123 -0.00193
O13 -0.09496 -0.14375 0.37264
O14 0.00289 -0.00027 0.00007
O15 0.00142 -0.00170 -0.00172
O16 0.03915 0.00333 0.00516
O17 -0.00068 -0.00135 -0.00254
O18 0.00043 -0.00255 -0.00034
O19 -0.00231 -0.00506 0.00727
O20 -0.00398 -0.01776 -0.01610
O21 -0.03108 0.00815 -0.06163
O22 0.00034 0.00216 0.00159
O23 -0.00648 0.04335 0.00371
O24 0.00056 -0.00376 0.00466
O25 0.02326 0.03019 -0.04486
O26 0.00427 0.00805 -0.00031
O27 -0.00069 0.00927 0.00423
O28 -0.03442 0.00204 -0.01765
O29 0.00345 0.00024 -0.00057
O30 0.00369 -0.00215 0.00389
O31 0.00166 0.00114 -0.00230
O32 0.01001 0.01950 -0.00001
O33 0.04816 0.02443 -0.02199
O34 -0.00003 0.00881 0.00403
O35 0.01491 -0.03581 -0.02491
O36 0.00213 -0.00056 -0.00166
K1 0.00121 -0.00349 0.00088
K2 -0.00137 0.00093 0.00252
V1 -0.00024 -0.00016 0.00653
V2 -0.00503 0.00335 0.00199
V3 0.00047 -0.00662 0.01921
V4 -0.01221 -0.02040 0.04967
V5 0.01198 0.00912 0.00400
V6 -0.00271 0.00000 -0.00389
V7 0.00882 0.01526 -0.03228
V8 0.03473 0.06604 -0.04787
V9 -0.01235 -0.01569 -0.01546
V10 -0.00310 -0.00992 -0.00363
V11 -0.01036 -0.00735 0.01364
V12 -0.00204 -0.00365 -0.09223
Ag1 0.00321 -0.00131 -0.00207
Ag2 -0.00006 -0.00039 0.00186
Ag3 -0.00333 0.00276 -0.00185
Ag4 0.00066 0.00152 -0.00386
Au1 0.00036 0.00141 -0.00404
Au2 -0.00120 0.00019 -0.00026
Au3 -0.00440 -0.00285 -0.00334
Au4 0.00262 0.00466 0.00166
Tl1 -0.00076 0.00255 0.00633
Tl2 -0.00020 0.00043 -0.00910

O14 moved by 0.01500 0.00003 0.00002
O1 0.00399 0.00338 -0.00098
O2 -0.00090 0.00095 0.00107
O3 -0.00071 0.00276 0.00166
O4 0.00219 -0.00004 0.00104
O5 -0.00318 0.00022 -0.00235
O6 0.00264 0.00041 0.00091
O7 0.00070 -0.00088 -0.00131
O8 -0.00050 -0.00174 0.00113
O9 0.00188 -0.00012 -0.00083
O10 -0.00014 0.00331 0.00256
O11 0.00120 0.00090 -0.00007
O12 0.00111 -0.00041 -0.00119
O13 0.01954 0.00195 0.00544
O14 -0.37501 -0.14437 -0.15721
O15 0.00052 0.00188 -0.00015
O16 0.01455 -0.00854 0.00479
O17 -0.00083 -0.00296 -0.00021
O18 0.00240 0.01724 0.01042
O19 0.01630 -0.01760 -0.00085
O20 -0.00027 -0.00231 -0.00097
O21 0.02145 0.01287 -0.01855
O22 -0.00313 0.01150 0.00351
O23 0.00338 -0.00028 0.00028
O24 -0.02659 0.03962 0.01030
O25 -0.00364 -0.00148 0.00212
O26 -0.00418 0.00311 -0.00805
O27 0.00027 0.00177 0.00069
O28 0.00264 -0.00041 0.00324
O29 -0.00185 0.00685 -0.00982
O30 0.00313 -0.00112 0.00184
O31 -0.00115 -0.00323 -0.00060
O32 0.00247 -0.00451 -0.00117
O33 0.00033 -0.00861 0.02502
O34 -0.00117 0.00791 0.00229
O35 0.00162 0.00092 0.00267
O36 0.00061 -0.00231 -0.00059
K1 -0.00013 -0.00022 -0.00105
K2 0.00474 -0.00145 0.00615
V1 0.00062 -0.00169 -0.00024
V2 -0.00156 -0.00405 -0.00560
V3 0.00003 -0.00426 0.00853
V4 -0.00330 -0.00017 0.00112
V5 -0.00142 0.00048 0.00406
V6 0.02761 -0.03585 -0.00983
V7 0.32485 0.12796 0.12918
V8 -0.01909 -0.00374 0.00178
V9 0.00005 0.00016 -0.00514
V10 -0.00277 -0.00885 0.00493
V11 0.00916 0.00706 -0.00228
V12 -0.00475 0.00708 -0.00991
Ag1 0.00064 -0.00224 -0.00007
Ag2 0.00004 0.00001 -0.00034
Ag3 0.00067 -0.00062 -0.00323
Ag4 -0.00630 0.00334 0.00791
Au1 -0.00033 0.00114 0.00058
Au2 -0.00203 -0.00036 -0.00019
Au3 -0.00052 0.00163 0.00066
Au4 -0.00142 -0.00004 0.00027
Tl1 -0.00231 -0.00109 -0.00165
Tl2 -0.00226 -0.00087 -0.00170

O14 moved by -0.01500 -0.00003 -0.00002
O1 -0.00090 0.00214 0.00267
O2 0.00701 0.00481 0.00185
O3 -0.00044 0.00065 -0.00010
O4 -0.00171 0.00203 -0.00079
O5 -0.00233 -0.00019 -0.00027
O6 0.00464 -0.00012 -0.00090
O7 0.00047 0.00071 0.00081
O8 -0.00483 -0.00206 -0.00275
O9 -0.00015 -0.00038 0.00191
O10 0.00046 0.00043 0.00054
O11 0.00068 0.00034 -0.00011
O12 0.00177 -0.00170 0.00101
O13 -0.01992 -0.00142 -0.00397
O14 0.35960 0.13344 0.14615
O15 0.00018 0.00353 0.00057
O16 -0.01453 0.00781 -0.00260
O17 0.00319 0.00269 -0.00027
O18 0.00088 -0.01995 -0.00801
O19 -0.01743 0.01257 0.00343
O20 -0.00865 -0.00151 -0.00285
O21 -0.02139 -0.00823 0.01884
O22 0.00488 -0.00807 -0.00082
O23 -0.00161 0.00142 0.00250
O24 0.02697 -0.04099 -0.00903
O25 -0.00207 0.00134 -0.00482
O26 0.00758 0.00313 0.00592
O27 0.00062 0.00215 0.00097
O28 -0.00150 -0.00018 -0.00226
O29 0.00442 -0.00883 0.00649
O30 0.00529 -0.00406 0.00513
O31 0.00213 -0.00059 -0.00136
O32 0.00191 -0.00156 -0.00101
O33 -0.00139 0.00989 -0.02469
O34 0.00124 -0.00144 0.00068
O35 -0.00078 0.00084 -0.00143
O36 0.00054 0.00087 -0.00059
K1 0.00018 -0.00095 -0.00037
K2 -0.00532 0.00046 -0.00548
V1 0.00247 0.00095 0.00189
V2 -0.00517 -0.00352 -0.00038
V3 -0.00511 0.00030 -0.01083
V4 0.00155 -0.00088 0.00476
V5 0.00686 -0.00420 -0.00476
V6 -0.03496 0.03284 0.00510
V7 -0.30162 -0.11352 -0.11628
V8 0.01949 0.00306 -0.00488
V9 -0.00726 -0.00921 -0.00206
V10 -0.00397 0.00399 -0.00692
V11 -0.00673 -0.00344 0.00604
V12 0.00442 0.00051 0.00991
Ag1 0.00053 0.00383 -0.00297
Ag2 -0.00070 0.00050 0.00017
Ag3 -0.00159 0.00154 0.00216
Ag4 0.00536 -0.00333 -0.00503
Au1 0.00132 -0.00145 -0.00269
Au2 -0.00120 0.00061 0.00043
Au3 -0.00251 -0.00047 -0.00088
Au4 -0.00039 0.00067 0.00016
Tl1 0.00016 0.00118 0.00245
Tl2 -0.00073 0.00100 -0.00039

O14 moved by -0.00054 0.01499 -0.00003
O1 0.00300 0.00400 -0.00323
O2 0.00218 0.00069 0.00013
O3 -0.00074 0.00224 0.00137
O4 0.00252 0.00162 0.00069
O5 -0.00320 0.00000 -0.00283
O6 0.00459 -0.00018 0.00059
O7 0.00038 -0.00244 0.00080
O8 -0.00314 -0.00250 -0.00138
O9 0.00185 -0.00080 -0.00051
O10 -0.00003 0.00364 0.00330
O11 0.00093 0.00161 -0.00005
O12 0.00069 0.00126 -0.00047
O13 0.02434 0.00203 0.00936
O14 -0.12534 -0.16306 -0.07034
O15 -0.00062 0.00245 0.00059
O16 0.00275 0.00017 0.00150
O17 -0.00625 -0.00041 0.01364
O18 0.00958 0.01524 0.01360
O19 -0.02073 0.00478 0.00004
O20 -0.00483 -0.00479 -0.00229
O21 0.01263 0.00566 -0.01489
O22 -0.00658 0.02242 0.00678
O23 0.00169 0.00173 0.00129
O24 0.02353 0.03106 0.02135
O25 -0.00367 -0.00165 0.00101
O26 -0.00044 0.00161 -0.00414
O27 -0.00077 0.00368 0.00004
O28 0.00388 -0.00053 0.00262
O29 -0.00045 0.02558 -0.02276
O30 0.00506 -0.00203 0.00256
O31 0.00042 -0.00266 -0.00373
O32 0.00100 -0.00555 -0.00292
O33 -0.00767 -0.01065 0.00833
O34 -0.00029 0.00928 0.00204
O35 0.00123 0.00143 0.00257
O36 0.00028 -0.00116 -0.00028
K1 0.00003 -0.00023 -0.00044
K2 -0.00492 0.00257 -0.00504
V1 0.00286 -0.00035 0.00146
V2 -0.00407 -0.00158 -0.00875
V3 -0.00208 -0.00434 0.00722
V4 -0.00294 -0.00175 0.00303
V5 0.00714 0.00481 -0.00422
V6 0.01988 -0.03677 -0.01419
V7 0.08873 0.10793 0.05380
V8 -0.00800 -0.00456 0.00687
V9 0.00069 -0.00421 0.00502
V10 -0.00775 -0.00991 0.00939
V11 0.00556 0.00529 0.00004
V12 -0.00074 0.00790 -0.01280
Ag1 0.00100 -0.00389 -0.00024
Ag2 0.00064 -0.00056 -0.00083
Ag3 0.00059 -0.00121 -0.00346
Ag4 -0.00357 0.00274 0.00490
Au1 -0.00069 0.00028 -0.00024
Au2 -0.00382 -0.00145 -0.00101
Au3 -0.00100 -0.00150 -0.00131
Au4 -0.00143 -0.00040 0.00002
Tl1 -0.00224 -0.00105 -0.00180
Tl2 -0.00174 -0.00151 -0.00182

O14 moved by 0.00054 -0.01499 0.00003
O1 0.00006 0.00148 0.00505
O2 0.00400 0.00515 0.00281
O3 -0.00041 0.00117 0.00018
O4 -0.00213 0.00036 -0.00045
O5 -0.00228 0.00003 0.00023
O6 0.00266 0.00048 -0.00060
O7 0.00081 0.00232 -0.00130
O8 -0.00218 -0.00129 -0.00023
O9 -0.00014 0.00034 0.00156
O10 0.00037 0.00004 -0.00025
O11 0.00094 -0.00040 -0.00013
O12 0.00222 -0.00341 0.00030
O13 -0.02504 -0.00140 -0.00802
O14 0.12413 0.16689 0.06829
O15 0.00133 0.00299 -0.00015
O16 -0.00267 -0.00100 0.00074
O17 0.00886 0.00018 -0.01453
O18 -0.00670 -0.01811 -0.01145
O19 0.01969 -0.00954 0.00258
O20 -0.00403 0.00104 -0.00147
O21 -0.01297 -0.00127 0.01566
O22 0.00862 -0.01988 -0.00431
O23 0.00009 -0.00064 0.00147
O24 -0.02118 -0.03282 -0.01941
O25 -0.00205 0.00153 -0.00377
O26 0.00389 0.00469 0.00202
O27 0.00170 0.00022 0.00164
O28 -0.00292 -0.00005 -0.00162
O29 0.00306 -0.02875 0.02041
O30 0.00329 -0.00313 0.00440
O31 0.00057 -0.00113 0.00184
O32 0.00340 -0.00047 0.00078
O33 0.00674 0.01223 -0.00839
O34 0.00037 -0.00300 0.00091
O35 -0.00040 0.00029 -0.00138
O36 0.00089 -0.00028 -0.00093
K1 0.00002 -0.00094 -0.00098
K2 0.00463 -0.00383 0.00615
V1 0.00019 -0.00040 0.00018
V2 -0.00266 -0.00603 0.00300
V3 -0.00313 0.00041 -0.00969
V4 0.00125 0.00075 0.00284
V5 -0.00189 -0.00867 0.00349
V6 -0.02727 0.03386 0.00927
V7 -0.08185 -0.10594 -0.05071
V8 0.00853 0.00391 -0.01012
V9 -0.00804 -0.00487 -0.01238
V10 0.00120 0.00528 -0.01167
V11 -0.00329 -0.00176 0.00381
V12 0.00057 -0.00037 0.01304
Ag1 0.00014 0.00555 -0.00285
Ag2 -0.00133 0.00110 0.00069
Ag3 -0.00152 0.00215 0.00243
Ag4 0.00292 -0.00278 -0.00231
Au1 0.00170 -0.00059 -0.00188
Au2 0.00068 0.00174 0.00130
Au3 -0.00204 0.00271 0.00111
Au4 -0.00037 0.00104 0.00041
Tl1 0.00012 0.00116 0.00263
Tl2 -0.00124 0.00167 -0.00025

O14 moved by -0.00364 -0.00546 0.01349
O1 0.00089 0.00190 0.00100
O2 0.00082 0.00194 0.00248
O3 -0.00065 0.00187 0.00106
O4 0.00112 0.00021 0.00070
O5 -0.00345 -0.00132 0.00187
O6 0.00343 0.00055 0.00070
O7 -0.00028 -0.00015 0.00043
O8 -0.00144 -0.00184 0.00053
O9 0.00010 -0.00207 0.00492
O10 -0.00036 0.00358 0.00312
O11 0.00097 0.00061 0.00013
O12 0.00161 -0.00214 -0.00014
O13 -0.00144 0.00038 0.00018
O14 0.00650 0.02951 -0.06873
O15 -0.00022 0.00315 -0.00003
O16 -0.00413 0.00270 -0.00206
O17 -0.00637 0.00733 0.01205
O18 0.00283 0.00276 -0.00144
O19 -0.00118 -0.00001 -0.00286
O20 -0.00525 -0.00137 -0.00337
O21 -0.01928 -0.00533 0.00166
O22 0.00023 0.00257 0.00140
O23 0.00086 0.00030 0.00132
O24 0.00105 -0.00183 -0.00278
O25 -0.00216 -0.00076 0.00149
O26 0.00425 0.00177 0.00418
O27 0.00079 0.00141 0.00069
O28 0.00323 -0.00090 -0.00017
O29 0.00353 -0.01950 0.00554
O30 0.00422 -0.00322 0.00391
O31 0.00128 -0.00265 0.00048
O32 0.00265 -0.00336 -0.00113
O33 0.01687 0.00389 0.01748
O34 0.00006 0.00077 0.00147
O35 0.00017 0.00168 0.00072
O36 -0.00012 0.00088 0.00029
K1 0.00016 -0.00022 -0.00152
K2 0.00717 -0.00328 0.00986
V1 0.00089 -0.00006 -0.00131
V2 -0.00179 -0.00352 -0.01027
V3 0.00114 0.00180 -0.00651
V4 -0.00179 0.00046 0.00035
V5 0.00658 -0.00366 0.00122
V6 -0.00416 -0.00997 0.01117
V7 -0.00095 -0.00854 0.02062
V8 0.00551 0.00055 0.00256
V9 -0.00606 -0.00353 -0.00256
V10 -0.00174 0.00235 -0.00696
V11 0.00140 0.00175 -0.00639
V12 -0.00542 0.00243 -0.00035
Ag1 0.00059 0.00145 -0.00082
Ag2 -0.00024 0.00010 -0.00028
Ag3 -0.00052 0.00012 -0.00054
Ag4 -0.00427 -0.00086 0.00640
Au1 -0.00060 -0.00142 -0.00081
Au2 -0.00164 0.00028 0.00029
Au3 -0.00164 0.00073 0.00007
Au4 -0.00101 -0.00020 -0.00002
Tl1 -0.00127 -0.00029 0.00001
Tl2 -0.00152 0.00021 -0.00127

O14 moved by 0.00364 0.00546 -0.01349
O1 0.00219 0.00361 0.00077
O2 0.00541 0.00390 0.00043
O3 -0.00049 0.00152 0.00048
O4 -0.00066 0.00179 -0.00045
O5 -0.00203 0.00136 -0.00452
O6 0.00383 -0.00027 -0.00070
O7 0.00147 0.00000 -0.00093
O8 -0.00391 -0.00196 -0.00216
O9 0.00164 0.00158 -0.00383
O10 0.00070 0.00009 -0.00008
O11 0.00090 0.00061 -0.00031
O12 0.00127 0.00004 -0.00002
O13 0.00036 0.00017 0.00109
O14 -0.00040 -0.02660 0.06943
O15 0.00093 0.00227 0.00047
O16 0.00418 -0.00348 0.00427
O17 0.00907 -0.00787 -0.01303
O18 0.00045 -0.00520 0.00411
O19 -0.00033 -0.00464 0.00547
O20 -0.00362 -0.00242 -0.00041
O21 0.01946 0.00994 -0.00093
O22 0.00152 0.00080 0.00123
O23 0.00090 0.00083 0.00146
O24 0.00070 -0.00093 0.00393
O25 -0.00353 0.00064 -0.00421
O26 -0.00073 0.00443 -0.00614
O27 0.00012 0.00247 0.00097
O28 -0.00217 0.00030 0.00112
O29 -0.00091 0.01674 -0.00851
O30 0.00417 -0.00196 0.00305
O31 -0.00027 -0.00116 -0.00242
O32 0.00174 -0.00271 -0.00103
O33 -0.01716 -0.00226 -0.01695
O34 0.00003 0.00553 0.00146
O35 0.00064 0.00010 0.00047
O36 0.00128 -0.00230 -0.00148
K1 -0.00011 -0.00095 0.00011
K2 -0.00783 0.00220 -0.00899
V1 0.00219 -0.00066 0.00298
V2 -0.00495 -0.00407 0.00456
V3 -0.00638 -0.00581 0.00410
V4 0.00005 -0.00150 0.00552
V5 -0.00131 -0.00011 -0.00199
V6 -0.00289 0.00809 -0.01548
V7 0.00114 0.00952 -0.02060
V8 -0.00499 -0.00115 -0.00592
V9 -0.00127 -0.00549 -0.00470
V10 -0.00491 -0.00702 0.00485
V11 0.00087 0.00178 0.01009
V12 0.00506 0.00505 0.00064
Ag1 0.00059 0.00023 -0.00227
Ag2 -0.00042 0.00043 0.00011
Ag3 -0.00042 0.00083 -0.00044
Ag4 0.00329 0.00096 -0.00349
Au1 0.00155 0.00109 -0.00131
Au2 -0.00158 -0.00003 -0.00005
Au3 -0.00141 0.00046 -0.00029
Au4 -0.00078 0.00084 0.00045
Tl1 -0.00088 0.00039 0.00079
Tl2 -0.00145 -0.00005 -0.00079

O15 moved by 0.01500 0.00003 0.00002
O1 0.00047 0.00143 0.00182
O2 0.00263 0.00174 0.00163
O3 -0.00162 0.00370 0.00087
O4 0.00018 0.00039 0.00011
O5 -0.00285 -0.00044 -0.00067
O6 0.00658 0.00138 0.00042
O7 -0.00254 -0.00609 0.00728
O8 -0.00320 -0.00242 -0.00103
O9 0.00018 -0.00109 0.00095
O10 0.00161 0.00204 0.00476
O11 0.00150 -0.00496 -0.00219
O12 0.00201 -0.00218 0.00035
O13 -0.00089 -0.00017 -0.00088
O14 0.00158 -0.00051 -0.00127
O15 -0.11377 0.12416 0.03861
O16 -0.00012 -0.00070 0.00097
O17 0.01599 -0.00921 0.00086
O18 0.00204 -0.00112 0.00317
O19 0.00604 -0.00838 -0.01133
O20 -0.02417 0.01752 0.00240
O21 -0.00017 -0.00024 -0.00015
O22 0.00445 0.00363 -0.00013
O23 0.00073 0.00038 0.00141
O24 0.00096 -0.00231 0.00012
O25 -0.00316 -0.00039 -0.00229
O26 0.00162 0.00269 -0.00133
O27 -0.00037 0.00353 0.00087
O28 -0.00019 -0.00058 0.00018
O29 0.00203 -0.00064 -0.00310
O30 0.00493 -0.00297 0.00378
O31 0.00091 -0.00179 -0.00195
O32 0.00310 -0.00330 -0.00227
O33 -0.00031 0.00036 -0.00163
O34 0.00010 0.00384 0.00164
O35 0.00008 -0.00065 -0.00102
O36 0.00132 -0.00099 -0.00095
K1 -0.00002 -0.00032 -0.00057
K2 -0.00042 -0.00041 0.00029
V1 0.00483 -0.00130 -0.00136
V2 -0.00593 -0.00222 -0.01009
V3 -0.00218 0.00115 -0.00153
V4 -0.00092 0.00299 0.00337
V5 0.10427 -0.13427 -0.04704
V6 -0.00921 -0.00341 0.00134
V7 0.00166 0.00460 0.00316
V8 0.00126 0.00026 -0.00151
V9 -0.00383 -0.00763 0.00069
V10 -0.00382 -0.00287 -0.00072
V11 0.00145 0.00281 0.00296
V12 0.00032 0.00574 0.00243
Ag1 0.00062 0.00067 -0.00161
Ag2 0.01289 0.01855 0.00912
Ag3 -0.00021 0.00037 -0.00012
Ag4 -0.00066 0.00006 0.00164
Au1 -0.00048 0.00112 -0.00084
Au2 -0.00207 -0.00076 0.00025
Au3 -0.00157 0.00050 -0.00015
Au4 -0.00100 -0.00024 -0.00070
Tl1 -0.00145 -0.00046 0.00132
Tl2 -0.00131 -0.00055 -0.00029

O15 moved by -0.01500 -0.00003 -0.00002
O1 0.00258 0.00403 -0.00001
O2 0.00359 0.00410 0.00130
O3 0.00045 -0.00024 0.00067
O4 0.00024 0.00157 0.00013
O5 -0.00261 0.00051 -0.00199
O6 0.00070 -0.00107 -0.00042
O7 0.00373 0.00572 -0.00753
O8 -0.00214 -0.00139 -0.00059
O9 0.00152 0.00057 0.00014
O10 -0.00131 0.00177 -0.00175
O11 0.00040 0.00610 0.00200
O12 0.00090 0.00001 -0.00054
O13 0.00022 0.00072 0.00218
O14 0.00124 0.00144 0.00071
O15 0.11282 -0.11893 -0.03798
O16 0.00021 -0.00014 0.00126
O17 -0.01383 0.00925 -0.00153
O18 0.00122 -0.00151 -0.00063
O19 -0.00724 0.00378 0.01385
O20 0.01527 -0.02131 -0.00602
O21 0.00003 0.00449 0.00076
O22 -0.00275 -0.00034 0.00284
O23 0.00104 0.00072 0.00135
O24 0.00067 -0.00016 0.00111
O25 -0.00257 0.00024 -0.00043
O26 0.00182 0.00356 -0.00079
O27 0.00126 0.00040 0.00080
O28 0.00115 -0.00003 0.00081
O29 0.00052 -0.00165 0.00002
O30 0.00346 -0.00220 0.00319
O31 0.00010 -0.00203 0.00001
O32 0.00130 -0.00278 0.00009
O33 -0.00048 0.00117 0.00179
O34 -0.00002 0.00255 0.00131
O35 0.00073 0.00238 0.00219
O36 -0.00016 -0.00050 -0.00024
K1 0.00007 -0.00085 -0.00084
K2 0.00021 -0.00078 0.00091
V1 -0.00169 0.00057 0.00292
V2 -0.00091 -0.00546 0.00427
V3 -0.00305 -0.00501 -0.00094
V4 -0.00077 -0.00393 0.00248
V5 -0.09688 0.13132 0.04643
V6 0.00187 0.00147 -0.00573
V7 0.00180 -0.00177 -0.00147
V8 -0.00076 -0.00087 -0.00163
V9 -0.00348 -0.00140 -0.00793
V10 -0.00284 -0.00190 -0.00134
V11 0.00089 0.00082 0.00079
V12 -0.00053 0.00184 -0.00224
Ag1 0.00054 0.00100 -0.00149
Ag2 -0.01374 -0.01877 -0.00971
Ag3 -0.00073 0.00056 -0.00087
Ag4 0.00004 -0.00005 0.00095
Au1 0.00143 -0.00144 -0.00135
Au2 -0.00114 0.00105 0.00001
Au3 -0.00148 0.00069 -0.00007
Au4 -0.00082 0.00089 0.00112
Tl1 -0.00049 0.00054 -0.00057
Tl2 -0.00166 0.00068 -0.00175

O15 moved by -0.00054 0.01499 -0.00003
O1 0.00361 0.00763 -0.00404
O2 0.00269 0.00381 0.00112
O3 0.00084 -0.00273 0.00055
O4 -0.00183 0.00198 -0.00037
O5 -0.00459 -0.00107 -0.00061
O6 0.00209 -0.00089 -0.00047
O7 -0.00225 0.02599 -0.02703
O8 -0.00104 0.00026 -0.00019
O9 0.00233 0.00277 -0.00076
O10 0.00422 -0.00470 0.00373
O11 -0.01133 0.02138 0.00585
O12 0.00129 0.00561 0.00150
O13 -0.00127 0.00119 0.00585
O14 0.00056 0.00020 -0.00010
O15 0.13393 -0.51699 -0.17709
O16 0.00124 0.00114 0.00187
O17 -0.01167 -0.00198 -0.00464
O18 0.00384 -0.00272 -0.00029
O19 -0.01199 -0.01529 0.02192
O20 0.02728 0.01969 0.02360
O21 -0.00533 0.01449 0.00257
O22 0.00818 -0.00362 -0.00404
O23 0.00014 0.00363 0.00214
O24 0.00006 0.00064 0.00170
O25 -0.00357 -0.00038 0.00246
O26 0.00304 0.00418 0.00019
O27 0.00194 -0.00173 -0.00014
O28 0.00174 0.00024 0.00153
O29 -0.00052 -0.00168 -0.00237
O30 0.00469 -0.00245 0.00348
O31 -0.00114 -0.00103 -0.00081
O32 0.00089 -0.00283 0.00044
O33 -0.00090 0.00039 0.00342
O34 0.00016 0.00247 0.00130
O35 0.00040 0.00220 0.00237
O36 0.00049 0.00343 0.00237
K1 -0.00013 -0.00098 -0.00117
K2 -0.00144 -0.00156 0.00170
V1 -0.00524 -0.00096 0.01073
V2 0.00032 0.00315 0.00324
V3 -0.00153 -0.01457 0.00172
V4 0.00254 -0.01390 0.00084
V5 -0.14630 0.46184 0.15520
V6 -0.00215 0.00910 0.00087
V7 0.00546 -0.00099 -0.00611
V8 -0.00005 -0.01196 -0.00342
V9 -0.00325 0.00132 -0.00915
V10 -0.00445 -0.00184 -0.00175
V11 0.00088 -0.00259 -0.00145
V12 0.00017 0.00292 -0.00623
Ag1 0.00023 -0.00045 -0.00027
Ag2 0.00217 0.00385 0.00097
Ag3 -0.00019 0.00077 -0.00204
Ag4 -0.00045 -0.00025 0.00014
Au1 0.00205 0.00267 -0.00194
Au2 -0.00227 -0.00051 -0.00016
Au3 -0.00188 0.00028 -0.00028
Au4 -0.00198 -0.00027 -0.00026
Tl1 0.01116 0.00108 -0.00625
Tl2 -0.00198 0.00064 -0.00194

O15 moved by 0.00054 -0.01499 0.00003
O1 -0.00052 -0.00211 0.00578
O2 0.00348 0.00201 0.00179
O3 -0.00197 0.00603 0.00100
O4 0.00233 0.00001 0.00064
O5 -0.00091 0.00109 -0.00203
O6 0.00517 0.00118 0.00047
O7 0.00343 -0.02569 0.02583
O8 -0.00428 -0.00406 -0.00142
O9 -0.00060 -0.00323 0.00180
O10 -0.00380 0.00835 -0.00061
O11 0.01338 -0.02049 -0.00613
O12 0.00155 -0.00769 -0.00166
O13 0.00057 -0.00064 -0.00439
O14 0.00222 0.00072 -0.00046
O15 -0.11978 0.49163 0.16310
O16 -0.00109 -0.00193 0.00039
O17 0.01420 0.00136 0.00378
O18 -0.00058 0.00009 0.00280
O19 0.01055 0.00993 -0.01893
O20 -0.03502 -0.02325 -0.02668
O21 0.00501 -0.00968 -0.00183
O22 -0.00634 0.00682 0.00661
O23 0.00163 -0.00248 0.00065
O24 0.00155 -0.00305 -0.00044
O25 -0.00216 0.00026 -0.00518
O26 0.00040 0.00209 -0.00230
O27 -0.00103 0.00559 0.00181
O28 -0.00070 -0.00082 -0.00050
O29 0.00302 -0.00065 -0.00073
O30 0.00372 -0.00273 0.00350
O31 0.00209 -0.00278 -0.00110
O32 0.00352 -0.00322 -0.00257
O33 0.00010 0.00113 -0.00319
O34 -0.00008 0.00389 0.00165
O35 0.00041 -0.00040 -0.00113
O36 0.00064 -0.00483 -0.00356
K1 0.00017 -0.00019 -0.00025
K2 0.00120 0.00037 -0.00048
V1 0.00821 0.00032 -0.00898
V2 -0.00712 -0.01057 -0.00903
V3 -0.00365 0.01042 -0.00403
V4 -0.00430 0.01286 0.00504
V5 0.13807 -0.43330 -0.14088
V6 -0.00512 -0.01088 -0.00509
V7 -0.00187 0.00380 0.00755
V8 0.00048 0.01112 0.00018
V9 -0.00406 -0.01026 0.00173
V10 -0.00222 -0.00291 -0.00034
V11 0.00149 0.00610 0.00514
V12 -0.00042 0.00459 0.00627
Ag1 0.00095 0.00211 -0.00281
Ag2 -0.00380 -0.00445 -0.00184
Ag3 -0.00073 0.00016 0.00101
Ag4 -0.00016 0.00025 0.00241
Au1 -0.00110 -0.00293 -0.00034
Au2 -0.00096 0.00077 0.00040
Au3 -0.00117 0.00089 0.00006
Au4 0.00014 0.00088 0.00068
Tl1 -0.01320 -0.00111 0.00699
Tl2 -0.00101 -0.00049 -0.00015

O15 moved by -0.00364 -0.00546 0.01349
O1 0.00158 0.00317 -0.00070
O2 0.00318 0.00248 0.00096
O3 -0.00057 0.00093 0.00094
O4 0.00092 0.00115 0.00021
O5 -0.00280 -0.00070 0.00035
O6 0.00300 -0.00060 -0.00005
O7 0.00677 -0.02110 -0.00069
O8 -0.00343 -0.00247 -0.00087
O9 0.00124 -0.00130 0.00097
O10 0.00221 0.00034 0.00245
O11 0.00149 0.00022 -0.00165
O12 0.00120 -0.00346 -0.00023
O13 0.00013 0.00043 0.00129
O14 0.00134 0.00113 -0.00031
O15 0.01745 0.00481 -0.04558
O16 0.00004 0.00008 0.00093
O17 0.00066 0.00159 -0.00451
O18 0.00139 -0.00150 0.00002
O19 -0.01038 0.01101 0.01349
O20 -0.00070 0.00094 -0.00337
O21 -0.00047 0.00432 -0.00009
O22 -0.00164 0.00066 0.00145
O23 0.00100 0.00054 0.00166
O24 0.00072 -0.00016 0.00109
O25 -0.00278 -0.00004 -0.00086
O26 0.00261 0.00328 0.00000
O27 0.00068 0.00132 0.00134
O28 0.00104 0.00018 0.00110
O29 0.00055 -0.00149 -0.00108
O30 0.00446 -0.00237 0.00336
O31 0.00007 -0.00284 0.00203
O32 0.00216 -0.00294 -0.00002
O33 -0.00079 0.00108 0.00186
O34 0.00011 0.00261 0.00160
O35 0.00039 0.00171 0.00127
O36 -0.00037 0.00074 0.00129
K1 0.00007 -0.00050 -0.00112
K2 0.00005 -0.00054 0.00120
V1 0.00304 0.00264 -0.00470
V2 -0.00507 -0.00177 -0.00117
V3 -0.00336 0.00107 0.00212
V4 -0.00159 -0.00008 0.00365
V5 -0.01564 -0.00267 0.03996
V6 -0.00032 -0.00132 -0.00054
V7 0.00184 -0.00200 -0.00086
V8 0.00007 -0.00083 -0.00150
V9 -0.00216 -0.00164 -0.00974
V10 -0.00401 -0.00115 -0.00331
V11 0.00103 0.00075 -0.00045
V12 -0.00041 0.00240 -0.00159
Ag1 0.00098 0.00138 -0.00158
Ag2 -0.00077 -0.00074 -0.00255
Ag3 -0.00042 0.00016 -0.00143
Ag4 -0.00046 -0.00057 0.00067
Au1 0.00263 0.00037 0.00271
Au2 -0.00153 0.00097 0.00008
Au3 -0.00162 0.00048 -0.00014
Au4 -0.00124 -0.00032 0.00045
Tl1 -0.00200 -0.00041 0.00239
Tl2 -0.00168 0.00057 -0.00222

O15 moved by 0.00364 0.00546 -0.01349
O1 0.00149 0.00230 0.00251
O2 0.00300 0.00333 0.00198
O3 -0.00058 0.00252 0.00059
O4 -0.00049 0.00081 0.00003
O5 -0.00270 0.00075 -0.00302
O6 0.00427 0.00090 0.00005
O7 -0.00572 0.02139 0.00014
O8 -0.00188 -0.00132 -0.00073
O9 0.00047 0.00083 0.00012
O10 -0.00193 0.00340 0.00060
O11 0.00035 0.00106 0.00148
O12 0.00170 0.00130 0.00009
O13 -0.00078 0.00013 0.00002
O14 0.00147 -0.00020 -0.00027
O15 -0.01811 0.00390 0.04773
O16 0.00005 -0.00092 0.00129
O17 0.00200 -0.00195 0.00382
O18 0.00183 -0.00110 0.00254
O19 0.00886 -0.01549 -0.01061
O20 -0.00850 -0.00492 -0.00064
O21 0.00036 -0.00013 0.00069
O22 0.00340 0.00262 0.00119
O23 0.00078 0.00053 0.00109
O24 0.00091 -0.00229 0.00015
O25 -0.00294 -0.00010 -0.00185
O26 0.00082 0.00297 -0.00212
O27 0.00022 0.00260 0.00033
O28 -0.00006 -0.00078 -0.00010
O29 0.00198 -0.00081 -0.00203
O30 0.00391 -0.00279 0.00358
O31 0.00090 -0.00097 -0.00399
O32 0.00226 -0.00312 -0.00215
O33 0.00001 0.00047 -0.00169
O34 -0.00004 0.00377 0.00135
O35 0.00043 0.00005 -0.00007
O36 0.00153 -0.00219 -0.00249
K1 -0.00002 -0.00066 -0.00030
K2 -0.00026 -0.00064 -0.00002
V1 0.00002 -0.00342 0.00637
V2 -0.00166 -0.00586 -0.00471
V3 -0.00185 -0.00500 -0.00466
V4 -0.00011 -0.00092 0.00218
V5 0.02254 -0.00510 -0.04242
V6 -0.00692 -0.00064 -0.00376
V7 0.00162 0.00476 0.00254
V8 0.00041 0.00029 -0.00164
V9 -0.00515 -0.00736 0.00240
V10 -0.00262 -0.00361 0.00126
V11 0.00130 0.00285 0.00420
V12 0.00019 0.00514 0.00176
Ag1 0.00019 0.00031 -0.00152
Ag2 0.00035 0.00159 0.00250
Ag3 -0.00051 0.00078 0.00045
Ag4 -0.00015 0.00057 0.00190
Au1 -0.00165 -0.00069 -0.00478
Au2 -0.00167 -0.00070 0.00018
Au3 -0.00142 0.00070 -0.00008
Au4 -0.00057 0.00097 -0.00002
Tl1 -0.00012 0.00050 -0.00160
Tl2 -0.00131 -0.00042 0.00016

O16 moved by 0.01500 0.00003 0.00002
O1 0.00214 -0.00527 0.03565
O2 0.00751 0.00673 0.00515
O3 -0.00114 0.00325 0.00207
O4 -0.00563 0.00087 -0.00135
O5 -0.00325 -0.00061 0.00452
O6 0.00313 0.00021 -0.00035
O7 0.00039 0.00165 0.00213
O8 -0.00236 -0.00021 0.00058
O9 0.00016 -0.00119 0.00570
O10 -0.00024 0.00355 0.00292
O11 0.00053 -0.00136 0.00068
O12 0.00301 -0.00200 0.00183
O13 0.02904 0.01974 -0.02565
O14 0.01585 0.00364 0.00031
O15 0.00019 0.00388 0.00064
O16 -0.35200 -0.06109 -0.11155
O17 0.00306 0.00116 0.00060
O18 0.00181 -0.00157 0.00127
O19 0.00062 -0.00056 0.00101
O20 -0.00296 0.00688 0.00001
O21 0.02464 0.01605 0.00947
O22 0.00164 0.00162 0.00106
O23 0.02308 -0.03714 -0.01082
O24 0.00719 -0.00417 -0.00164
O25 -0.00192 0.00056 0.00047
O26 -0.00057 0.00899 -0.00366
O27 0.00047 0.00102 -0.00077
O28 -0.00692 -0.00103 -0.00031
O29 0.00391 0.00159 -0.00491
O30 0.00312 -0.00302 0.00361
O31 0.00195 -0.00097 -0.00023
O32 0.00257 -0.00138 -0.00111
O33 0.00162 0.00241 -0.00232
O34 -0.00565 0.02336 0.00996
O35 0.00096 -0.00123 -0.00102
O36 0.00147 -0.00189 -0.00006
K1 0.00016 -0.00078 -0.00116
K2 0.00191 -0.00115 0.00106
V1 0.00044 -0.00323 -0.00275
V2 -0.00177 -0.00649 -0.00785
V3 -0.00989 -0.00188 -0.01545
V4 0.00869 0.00716 -0.00839
V5 0.00152 -0.00789 -0.00197
V6 -0.00545 -0.00213 0.00050
V7 -0.01916 -0.00692 0.00559
V8 0.22006 -0.00663 0.05743
V9 -0.00633 -0.00578 -0.00350
V10 -0.00148 -0.01524 -0.00632
V11 -0.00142 0.00331 -0.00044
V12 0.00051 0.00155 0.01718
Ag1 -0.00327 0.00227 0.00003
Ag2 -0.00110 0.00116 -0.00076
Ag3 -0.00170 0.00179 -0.00133
Ag4 0.00413 -0.01042 0.00986
Au1 0.00164 -0.00113 -0.00020
Au2 -0.00162 0.00088 -0.00067
Au3 0.05591 0.06415 0.02665
Au4 -0.00132 0.00070 0.00236
Tl1 0.00012 0.00078 0.00063
Tl2 0.00194 0.00346 0.00562

O16 moved by -0.01500 -0.00003 -0.00002
O1 0.00146 0.01095 -0.03457
O2 -0.00140 -0.00096 -0.00230
O3 -0.00002 0.00013 -0.00053
O4 0.00620 0.00111 0.00164
O5 -0.00223 0.00064 -0.00721
O6 0.00416 0.00008 0.00038
O7 0.00081 -0.00183 -0.00265
O8 -0.00297 -0.00362 -0.00220
O9 0.00159 0.00073 -0.00472
O10 0.00059 0.00013 0.00012
O11 0.00134 0.00264 -0.00087
O12 -0.00015 -0.00012 -0.00207
O13 -0.03016 -0.01973 0.02788
O14 -0.01319 -0.00283 -0.00092
O15 0.00052 0.00155 -0.00020
O16 0.37347 0.05655 0.11903
O17 -0.00055 -0.00152 -0.00132
O18 0.00142 -0.00105 0.00125
O19 -0.00191 -0.00423 0.00156
O20 -0.00571 -0.01064 -0.00371
O21 -0.02553 -0.01198 -0.00904
O22 0.00017 0.00163 0.00155
O23 -0.02200 0.04016 0.01429
O24 -0.00570 0.00174 0.00293
O25 -0.00383 -0.00072 -0.00320
O26 0.00394 -0.00278 0.00154
O27 0.00043 0.00294 0.00248
O28 0.00814 0.00044 0.00131
O29 -0.00140 -0.00393 0.00182
O30 0.00525 -0.00211 0.00333
O31 -0.00100 -0.00286 -0.00171
O32 0.00182 -0.00470 -0.00105
O33 -0.00245 -0.00092 0.00259
O34 0.00573 -0.01662 -0.00688
O35 -0.00015 0.00305 0.00228
O36 -0.00031 0.00044 -0.00116
K1 -0.00012 -0.00040 -0.00025
K2 -0.00205 -0.00013 -0.00005
V1 0.00265 0.00252 0.00444
V2 -0.00500 -0.00105 0.00212
V3 0.00475 -0.00211 0.01337
V4 -0.01059 -0.00832 0.01439
V5 0.00360 0.00417 0.00125
V6 -0.00176 0.00028 -0.00485
V7 0.02305 0.00990 -0.00418
V8 -0.24224 0.00550 -0.06869
V9 -0.00093 -0.00323 -0.00383
V10 -0.00521 0.01070 0.00433
V11 0.00386 0.00027 0.00424
V12 -0.00092 0.00600 -0.01742
Ag1 0.00460 -0.00067 -0.00313
Ag2 0.00045 -0.00066 0.00062
Ag3 0.00079 -0.00087 0.00032
Ag4 -0.00432 0.00996 -0.00678
Au1 -0.00066 0.00087 -0.00189
Au2 -0.00158 -0.00063 0.00094
Au3 -0.05703 -0.05974 -0.02491
Au4 -0.00047 -0.00005 -0.00197
Tl1 -0.00228 -0.00070 0.00017
Tl2 -0.00502 -0.00338 -0.00790

O16 moved by -0.00054 0.01499 -0.00003
O1 -0.00019 0.00105 -0.00626
O2 0.00198 0.00218 0.00072
O3 -0.00093 0.00214 0.00130
O4 -0.00002 0.00053 -0.00026
O5 -0.00308 -0.00044 -0.00013
O6 0.00362 0.00007 0.00053
O7 0.00077 -0.00162 0.00152
O8 -0.00225 -0.00202 -0.00051
O9 0.00120 -0.00009 -0.00028
O10 0.00006 0.00183 0.00190
O11 0.00074 0.00107 -0.00017
O12 0.00136 -0.00080 0.00004
O13 0.00895 -0.00050 0.00027
O14 -0.00725 0.00064 0.00103
O15 0.00008 0.00418 0.00129
O16 -0.04929 -0.17676 -0.04080
O17 0.00286 -0.00044 0.00063
O18 0.00122 -0.00080 0.00093
O19 0.00034 -0.00193 -0.00012
O20 0.00600 0.00744 0.00574
O21 -0.00919 -0.00122 -0.00232
O22 0.00091 0.00302 0.00158
O23 -0.01886 -0.00747 -0.00640
O24 0.00338 -0.00394 0.00050
O25 -0.00194 0.00094 -0.00383
O26 0.00515 -0.00053 0.00348
O27 0.00019 0.00335 0.00048
O28 0.00272 0.00005 -0.00178
O29 0.00198 -0.00006 -0.00279
O30 0.00154 -0.00197 0.00159
O31 0.00099 -0.00167 -0.00116
O32 0.00254 -0.00267 -0.00097
O33 0.00071 0.00152 -0.00088
O34 0.00240 0.00696 0.00745
O35 0.00048 -0.00031 0.00016
O36 0.00058 -0.00038 -0.00074
K1 0.00018 -0.00070 -0.00053
K2 -0.00028 0.00129 0.00157
V1 0.00152 -0.00059 -0.00047
V2 -0.00332 -0.00268 -0.00448
V3 -0.00161 -0.00266 0.00216
V4 -0.00113 -0.00178 0.00637
V5 -0.00465 -0.00267 -0.00428
V6 -0.00306 -0.00334 -0.00161
V7 0.00500 0.00593 -0.00170
V8 -0.00503 0.04274 0.00726
V9 -0.00458 -0.00635 -0.00279
V10 0.00220 -0.00963 -0.00186
V11 -0.00105 -0.00018 0.00236
V12 -0.00228 0.00270 0.00432
Ag1 0.00118 0.00060 -0.00122
Ag2 -0.00044 -0.00001 -0.00010
Ag3 -0.00054 0.00109 -0.00056
Ag4 -0.00851 0.01956 -0.01673
Au1 0.00157 0.00128 0.00009
Au2 -0.00146 0.00051 -0.00083
Au3 0.06954 0.12379 0.05141
Au4 -0.00077 -0.00004 0.00072
Tl1 -0.00077 -0.00034 0.00017
Tl2 -0.00157 0.00013 -0.00103

O16 moved by 0.00054 -0.01499 0.00003
O1 0.00337 0.00437 0.00817
O2 0.00423 0.00366 0.00222
O3 -0.00023 0.00126 0.00026
O4 0.00047 0.00146 0.00051
O5 -0.00242 0.00048 -0.00251
O6 0.00366 0.00022 -0.00052
O7 0.00040 0.00151 -0.00205
O8 -0.00308 -0.00177 -0.00109
O9 0.00052 -0.00038 0.00136
O10 0.00027 0.00187 0.00116
O11 0.00113 0.00014 -0.00002
O12 0.00154 -0.00133 -0.00022
O13 -0.00965 0.00109 0.00114
O14 0.01015 0.00030 -0.00161
O15 0.00063 0.00122 -0.00087
O16 0.04100 0.17122 0.03734
O17 -0.00038 0.00012 -0.00135
O18 0.00203 -0.00182 0.00160
O19 -0.00166 -0.00284 0.00273
O20 -0.01510 -0.01148 -0.00973
O21 0.00918 0.00593 0.00313
O22 0.00091 0.00021 0.00103
O23 0.02027 0.00886 0.00932
O24 -0.00178 0.00151 0.00077
O25 -0.00379 -0.00108 0.00115
O26 -0.00171 0.00684 -0.00561
O27 0.00071 0.00053 0.00119
O28 -0.00175 -0.00064 0.00284
O29 0.00055 -0.00223 -0.00032
O30 0.00685 -0.00325 0.00536
O31 0.00000 -0.00213 -0.00076
O32 0.00183 -0.00340 -0.00119
O33 -0.00150 0.00000 0.00108
O34 -0.00199 -0.00039 -0.00422
O35 0.00033 0.00209 0.00106
O36 0.00059 -0.00107 -0.00046
K1 -0.00013 -0.00048 -0.00090
K2 0.00011 -0.00251 -0.00047
V1 0.00154 -0.00016 0.00211
V2 -0.00343 -0.00492 -0.00131
V3 -0.00365 -0.00129 -0.00464
V4 -0.00059 0.00081 -0.00056
V5 0.01002 -0.00113 0.00363
V6 -0.00418 0.00146 -0.00272
V7 -0.00153 -0.00315 0.00331
V8 0.00811 -0.04426 -0.00997
V9 -0.00270 -0.00265 -0.00454
V10 -0.00880 0.00486 -0.00021
V11 0.00340 0.00376 0.00138
V12 0.00205 0.00483 -0.00423
Ag1 0.00003 0.00107 -0.00187
Ag2 -0.00023 0.00054 -0.00006
Ag3 -0.00038 -0.00014 -0.00043
Ag4 0.00860 -0.02049 0.02046
Au1 -0.00059 -0.00159 -0.00220
Au2 -0.00174 -0.00024 0.00107
Au3 -0.06773 -0.11658 -0.04804
Au4 -0.00104 0.00067 -0.00030
Tl1 -0.00138 0.00045 0.00064
Tl2 -0.00146 0.00005 -0.00101

O16 moved by -0.00364 -0.00546 0.01349
O1 0.01775 0.00099 0.01889
O2 0.00325 0.00430 0.00255
O3 -0.00057 0.00230 0.00106
O4 0.00027 0.00036 0.00079
O5 -0.00234 0.00028 -0.00086
O6 0.00266 0.00070 0.00038
O7 0.00061 0.00107 -0.00087
O8 -0.00155 -0.00128 0.00045
O9 0.00112 -0.00095 0.00326
O10 0.00016 0.00325 0.00175
O11 0.00108 -0.00060 0.00020
O12 0.00179 -0.00151 -0.00023
O13 -0.01917 -0.00501 0.00142
O14 0.00421 0.00004 -0.00300
O15 0.00037 0.00254 -0.00023
O16 0.00487 0.04010 -0.05950
O17 0.00103 0.00015 -0.00070
O18 0.00117 -0.00090 0.00101
O19 -0.00094 -0.00260 0.00109
O20 -0.00488 -0.00043 -0.00461
O21 0.00273 0.00400 0.00017
O22 0.00093 0.00072 0.00080
O23 0.00260 0.00219 -0.00313
O24 -0.00007 0.00013 0.00043
O25 -0.00464 -0.00224 0.00387
O26 -0.00140 0.00656 -0.00608
O27 0.00031 0.00155 0.00081
O28 -0.00338 -0.00089 0.00403
O29 0.00122 -0.00084 -0.00242
O30 0.00613 -0.00334 0.00442
O31 0.00046 -0.00209 -0.00018
O32 0.00198 -0.00347 -0.00121
O33 -0.00222 -0.00039 0.00134
O34 0.00210 0.00469 -0.00860
O35 -0.00012 0.00176 0.00106
O36 0.00076 -0.00133 -0.00038
K1 0.00002 -0.00023 -0.00147
K2 -0.00127 0.00008 0.00461
V1 0.00052 -0.00144 -0.00029
V2 -0.00206 -0.00615 -0.00348
V3 -0.00644 -0.00387 -0.00274
V4 0.00061 0.00403 -0.00635
V5 0.00330 -0.00280 0.00167
V6 -0.00326 0.00006 -0.00067
V7 0.00400 0.00027 0.00416
V8 -0.00734 -0.01051 0.02015
V9 -0.00310 -0.00375 -0.00396
V10 -0.00577 -0.00183 -0.00181
V11 0.00353 0.00441 0.00036
V12 0.00594 0.00680 -0.00681
Ag1 0.00039 0.00091 -0.00135
Ag2 -0.00045 0.00060 -0.00032
Ag3 -0.00011 0.00035 -0.00029
Ag4 0.01016 -0.02527 0.02402
Au1 -0.00011 -0.00234 -0.00093
Au2 -0.00131 0.00022 0.00140
Au3 -0.01103 -0.00899 0.01510
Au4 -0.00209 0.00019 0.00245
Tl1 -0.00103 0.00015 0.00003
Tl2 -0.00144 -0.00070 -0.00125

O16 moved by 0.00364 0.00546 -0.01349
O1 -0.01497 0.00439 -0.01712
O2 0.00298 0.00154 0.00041
O3 -0.00059 0.00111 0.00050
O4 0.00012 0.00163 -0.00055
O5 -0.00315 -0.00025 -0.00175
O6 0.00461 -0.00040 -0.00038
O7 0.00057 -0.00120 0.00037
O8 -0.00378 -0.00251 -0.00206
O9 0.00058 0.00046 -0.00216
O10 0.00017 0.00046 0.00132
O11 0.00079 0.00181 -0.00037
O12 0.00111 -0.00062 0.00007
O13 0.01826 0.00554 -0.00031
O14 -0.00133 0.00091 0.00243
O15 0.00034 0.00289 0.00066
O16 -0.00690 -0.03850 0.06079
O17 0.00149 -0.00047 -0.00001
O18 0.00208 -0.00173 0.00152
O19 -0.00037 -0.00215 0.00151
O20 -0.00400 -0.00329 0.00082
O21 -0.00260 0.00067 0.00065
O22 0.00089 0.00251 0.00180
O23 -0.00073 -0.00123 0.00586
O24 0.00167 -0.00255 0.00082
O25 -0.00110 0.00210 -0.00657
O26 0.00484 -0.00026 0.00388
O27 0.00060 0.00233 0.00085
O28 0.00419 0.00029 -0.00288
O29 0.00132 -0.00144 -0.00072
O30 0.00225 -0.00184 0.00254
O31 0.00054 -0.00171 -0.00174
O32 0.00239 -0.00259 -0.00096
O33 0.00143 0.00192 -0.00118
O34 -0.00185 0.00190 0.01169
O35 0.00092 0.00001 0.00014
O36 0.00041 -0.00012 -0.00083
K1 0.00003 -0.00094 0.00004
K2 0.00119 -0.00145 -0.00365
V1 0.00255 0.00069 0.00193
V2 -0.00468 -0.00147 -0.00234
V3 0.00120 -0.00005 0.00017
V4 -0.00226 -0.00499 0.01213
V5 0.00199 -0.00106 -0.00237
V6 -0.00401 -0.00196 -0.00365
V7 -0.00059 0.00246 -0.00247
V8 0.00996 0.00975 -0.02264
V9 -0.00420 -0.00524 -0.00335
V10 -0.00090 -0.00296 -0.00028
V11 -0.00118 -0.00081 0.00338
V12 -0.00603 0.00073 0.00707
Ag1 0.00076 0.00077 -0.00173
Ag2 -0.00021 -0.00006 0.00015
Ag3 -0.00084 0.00059 -0.00073
Ag4 -0.00990 0.02412 -0.02051
Au1 0.00110 0.00201 -0.00117
Au2 -0.00190 0.00004 -0.00115
Au3 0.00697 0.00894 -0.01587
Au4 0.00028 0.00046 -0.00199
Tl1 -0.00110 -0.00005 0.00078
Tl2 -0.00152 0.00086 -0.00078

O17 moved by 0.01500 0.00003 0.00002
O1 0.00194 0.00482 -0.00006
O2 -0.00150 -0.00234 0.00283
O3 0.00040 -0.00105 -0.00072
O4 0.00284 0.00152 0.00089
O5 -0.00866 -0.00480 0.00310
O6 0.00172 -0.00261 0.01719
O7 0.03292 0.02820 -0.03382
O8 -0.00042 -0.00043 -0.00101
O9 0.00045 0.00116 0.00012
O10 -0.00472 0.00077 -0.00115
O11 0.00179 0.00015 -0.00051
O12 0.00030 0.00140 0.00060
O13 -0.00196 0.00069 0.00260
O14 -0.00057 -0.00716 -0.01247
O15 0.01562 -0.01003 -0.00160
O16 0.00187 0.00130 0.00204
O17 -0.18860 -0.03952 0.02900
O18 0.02466 0.00966 -0.01261
O19 -0.00656 -0.00896 0.03213
O20 0.01853 0.01766 0.01776
O21 -0.00022 0.00960 0.00455
O22 -0.00519 0.01883 0.00140
O23 0.00032 0.00186 0.00206
O24 0.00025 -0.00166 0.00077
O25 -0.00295 0.00015 -0.00124
O26 0.00127 0.00222 -0.00158
O27 0.00002 -0.00007 0.00028
O28 0.00067 -0.00031 0.00109
O29 -0.00204 0.00319 -0.02854
O30 0.00716 -0.00224 0.00228
O31 -0.00285 -0.00016 -0.00531
O32 0.00085 -0.00406 -0.00078
O33 -0.00111 0.00121 -0.00060
O34 0.00009 0.00461 0.00102
O35 0.00036 0.00131 0.00106
O36 0.00051 -0.00090 -0.00094
K1 -0.00045 -0.00045 -0.00097
K2 -0.00450 0.00186 0.00105
V1 -0.00103 -0.00337 0.01514
V2 0.04331 -0.00071 -0.00130
V3 0.00216 -0.00751 -0.00020
V4 -0.00372 -0.00189 0.00335
V5 0.02087 -0.02664 -0.02114
V6 0.06175 0.01425 -0.00680
V7 0.01111 0.00249 -0.00001
V8 0.00094 -0.00609 -0.00400
V9 0.00294 0.00098 -0.00654
V10 -0.00951 -0.00610 0.00558
V11 0.00178 0.00177 0.00306
V12 0.00029 0.00341 -0.00141
Ag1 0.00164 0.00043 -0.00115
Ag2 0.00199 0.00237 0.00029
Ag3 -0.00025 0.00064 0.00007
Ag4 -0.00130 -0.00017 0.00117
Au1 -0.00196 0.00159 -0.00209
Au2 -0.00243 -0.00146 -0.00051
Au3 -0.00207 0.00007 -0.00052
Au4 -0.00075 0.00084 -0.00093
Tl1 -0.00579 -0.00042 -0.00060
Tl2 -0.00233 0.00011 -0.00138

O17 moved by -0.01500 -0.00003 -0.00002
O1 0.00110 0.00070 0.00182
O2 0.00756 0.00780 0.00013
O3 -0.00155 0.00439 0.00223
O4 -0.00239 0.00047 -0.00063
O5 0.00278 0.00450 -0.00530
O6 0.00531 0.00298 -0.01758
O7 -0.03107 -0.02748 0.03236
O8 -0.00488 -0.00336 -0.00061
O9 0.00124 -0.00164 0.00097
O10 0.00488 0.00328 0.00467
O11 0.00010 0.00104 0.00031
O12 0.00258 -0.00356 -0.00079
O13 0.00127 -0.00013 -0.00118
O14 0.00341 0.00811 0.01189
O15 -0.01423 0.01481 0.00189
O16 -0.00174 -0.00208 0.00022
O17 0.18482 0.04000 -0.03409
O18 -0.02253 -0.01267 0.01563
O19 0.00502 0.00424 -0.02937
O20 -0.02667 -0.02084 -0.02102
O21 -0.00005 -0.00504 -0.00388
O22 0.00720 -0.01552 0.00105
O23 0.00144 -0.00071 0.00072
O24 0.00136 -0.00078 0.00049
O25 -0.00276 -0.00027 -0.00149
O26 0.00217 0.00403 -0.00051
O27 0.00090 0.00394 0.00140
O28 0.00038 -0.00026 -0.00006
O29 0.00445 -0.00561 0.02581
O30 0.00129 -0.00296 0.00474
O31 0.00378 -0.00364 0.00341
O32 0.00353 -0.00200 -0.00138
O33 0.00032 0.00033 0.00081
O34 -0.00001 0.00174 0.00196
O35 0.00046 0.00044 0.00014
O36 0.00063 -0.00052 -0.00025
K1 0.00048 -0.00072 -0.00046
K2 0.00420 -0.00307 0.00018
V1 0.00415 0.00264 -0.01330
V2 -0.04882 -0.00648 -0.00419
V3 -0.00712 0.00360 -0.00210
V4 0.00199 0.00088 0.00254
V5 -0.01043 0.02235 0.02186
V6 -0.06934 -0.01717 0.00435
V7 -0.00754 0.00033 0.00161
V8 -0.00041 0.00527 0.00078
V9 -0.01024 -0.00997 -0.00079
V10 0.00284 0.00152 -0.00808
V11 0.00056 0.00180 0.00065
V12 -0.00057 0.00413 0.00149
Ag1 -0.00046 0.00124 -0.00194
Ag2 -0.00258 -0.00183 -0.00042
Ag3 -0.00066 0.00030 -0.00108
Ag4 0.00068 0.00016 0.00138
Au1 0.00296 -0.00186 -0.00016
Au2 -0.00076 0.00173 0.00074
Au3 -0.00099 0.00110 0.00030
Au4 -0.00109 -0.00027 0.00134
Tl1 0.00360 0.00057 0.00151
Tl2 -0.00068 0.00005 -0.00070

O17 moved by -0.00054 0.01499 -0.00003
O1 0.00390 0.00393 0.00069
O2 0.01154 0.03312 -0.00698
O3 0.00024 0.00021 0.00028
O4 0.00285 0.00206 0.00123
O5 0.00222 0.00684 -0.01372
O6 -0.00535 -0.00200 -0.00396
O7 0.02564 0.00752 -0.01496
O8 -0.00193 -0.00087 -0.00121
O9 0.00329 0.00157 -0.00237
O10 0.00097 -0.00341 0.01504
O11 0.00114 0.00090 -0.00013
O12 -0.00030 0.00490 0.00276
O13 -0.00015 -0.00072 0.00156
O14 -0.00137 0.00032 0.00766
O15 -0.00930 0.00119 -0.00104
O16 0.00134 -0.00071 0.00170
O17 -0.03104 -0.14719 0.09176
O18 0.01378 -0.00398 0.00219
O19 -0.00689 -0.00846 -0.01379
O20 -0.00358 -0.00213 -0.00188
O21 0.00431 0.00918 0.00753
O22 0.00482 0.03985 -0.00802
O23 0.00108 0.00053 0.00133
O24 0.00033 -0.00077 0.00090
O25 -0.00226 0.00000 -0.00125
O26 0.00146 0.00287 -0.00237
O27 -0.00070 0.00309 -0.00001
O28 0.00003 -0.00055 0.00043
O29 0.00017 0.00356 -0.02610
O30 0.00387 -0.00163 0.00124
O31 0.00039 -0.00001 -0.00741
O32 0.00138 -0.00416 -0.00314
O33 0.00033 -0.00053 0.00017
O34 0.00038 0.00485 -0.00014
O35 0.00068 0.00093 0.00113
O36 0.00082 -0.00135 -0.00109
K1 0.00062 -0.00143 0.00030
K2 0.00214 -0.00073 -0.00055
V1 -0.00042 -0.00217 0.00880
V2 -0.01018 0.01740 -0.01308
V3 -0.01440 -0.01158 -0.00619
V4 -0.00450 -0.00234 0.00311
V5 -0.00544 0.02187 -0.00530
V6 0.02248 0.04094 -0.02040
V7 0.00186 0.00392 -0.00360
V8 -0.00343 0.00076 -0.00368
V9 -0.00185 -0.00528 0.00200
V10 -0.00765 -0.00868 0.01540
V11 0.00094 0.00149 0.00429
V12 -0.00024 0.00481 0.00019
Ag1 0.00189 -0.00128 -0.00091
Ag2 0.00208 -0.00343 -0.00263
Ag3 -0.00014 0.00030 -0.00046
Ag4 0.00007 0.00045 0.00137
Au1 0.00032 -0.00083 -0.00117
Au2 -0.00300 -0.00346 -0.00282
Au3 -0.00154 0.00032 -0.00042
Au4 -0.00074 0.00010 -0.00052
Tl1 -0.00214 0.00015 -0.00199
Tl2 -0.00089 -0.00020 0.00021

O17 moved by 0.00054 -0.01499 0.00003
O1 -0.00081 0.00155 0.00110
O2 -0.00538 -0.02653 0.00955
O3 -0.00140 0.00319 0.00126
O4 -0.00244 -0.00008 -0.00101
O5 -0.00788 -0.00694 0.01131
O6 0.01258 0.00229 0.00398
O7 -0.02429 -0.00782 0.01437
O8 -0.00341 -0.00295 -0.00041
O9 -0.00154 -0.00206 0.00339
O10 -0.00062 0.00724 -0.01203
O11 0.00074 0.00033 -0.00005
O12 0.00320 -0.00703 -0.00290
O13 -0.00051 0.00125 -0.00018
O14 0.00415 0.00058 -0.00821
O15 0.01022 0.00429 0.00149
O16 -0.00121 -0.00013 0.00054
O17 0.03466 0.14719 -0.09425
O18 -0.01081 0.00150 0.00028
O19 0.00551 0.00391 0.01601
O20 -0.00547 -0.00180 -0.00204
O21 -0.00440 -0.00452 -0.00667
O22 -0.00324 -0.03794 0.01107
O23 0.00070 0.00058 0.00144
O24 0.00129 -0.00169 0.00036
O25 -0.00345 -0.00013 -0.00149
O26 0.00197 0.00337 0.00025
O27 0.00161 0.00084 0.00170
O28 0.00099 -0.00003 0.00058
O29 0.00236 -0.00596 0.02320
O30 0.00452 -0.00354 0.00574
O31 0.00059 -0.00381 0.00549
O32 0.00302 -0.00191 0.00097
O33 -0.00111 0.00205 0.00002
O34 -0.00031 0.00153 0.00312
O35 0.00014 0.00084 0.00008
O36 0.00034 -0.00009 -0.00012
K1 -0.00057 0.00027 -0.00172
K2 -0.00236 -0.00044 0.00175
V1 0.00355 0.00145 -0.00717
V2 0.00379 -0.02525 0.00733
V3 0.00914 0.00777 0.00377
V4 0.00280 0.00133 0.00277
V5 0.01075 -0.02546 0.00476
V6 -0.03076 -0.04293 0.01761
V7 0.00171 -0.00102 0.00518
V8 0.00381 -0.00138 0.00047
V9 -0.00550 -0.00377 -0.00928
V10 0.00101 0.00397 -0.01765
V11 0.00140 0.00209 -0.00053
V12 -0.00001 0.00273 -0.00006
Ag1 -0.00076 0.00298 -0.00223
Ag2 -0.00276 0.00389 0.00251
Ag3 -0.00080 0.00063 -0.00054
Ag4 -0.00068 -0.00044 0.00120
Au1 0.00068 0.00050 -0.00095
Au2 -0.00016 0.00378 0.00319
Au3 -0.00151 0.00086 0.00020
Au4 -0.00106 0.00052 0.00096
Tl1 0.00002 -0.00005 0.00283
Tl2 -0.00209 0.00035 -0.00229

O17 moved by -0.00364 -0.00546 0.01349
O1 -0.00073 0.00131 -0.00045
O2 -0.00725 -0.02696 0.00151
O3 -0.00285 0.00332 0.00131
O4 -0.00417 -0.00061 -0.00223
O5 -0.02574 -0.02704 0.04572
O6 0.03355 -0.00246 0.00957
O7 -0.04650 -0.02494 0.01838
O8 -0.00458 -0.00530 -0.00086
O9 -0.00090 -0.00313 0.00220
O10 -0.00978 0.03843 0.03275
O11 0.00097 0.00098 -0.00012
O12 0.00371 -0.00963 -0.00446
O13 0.00170 0.00167 0.00300
O14 0.00287 0.01525 0.01760
O15 0.00092 0.00285 -0.00424
O16 -0.00006 0.00016 0.00091
O17 0.09285 0.14948 -0.35189
O18 -0.02991 -0.00296 -0.00355
O19 0.02684 -0.00861 0.05971
O20 -0.00830 -0.00230 -0.00436
O21 0.00116 0.00489 -0.00559
O22 0.00462 -0.04488 -0.00228
O23 0.00144 0.00145 0.00254
O24 0.00047 0.00338 0.00172
O25 -0.00306 0.00001 -0.00164
O26 0.00165 0.00252 0.00189
O27 0.00343 -0.00203 0.00283
O28 0.00561 0.00134 0.00224
O29 0.00170 -0.01172 0.04991
O30 0.00660 -0.00531 0.00897
O31 -0.00278 -0.00717 0.01440
O32 0.00523 -0.00074 0.00402
O33 -0.00101 0.00086 0.00621
O34 -0.00147 0.00055 0.00643
O35 0.00014 0.00119 0.00001
O36 -0.00113 0.00296 0.00107
K1 -0.00109 0.00192 -0.00223
K2 -0.00014 -0.00196 0.00423
V1 0.00855 0.00610 -0.01325
V2 0.01592 -0.01137 0.07201
V3 0.01007 0.01053 0.01240
V4 0.00407 0.00225 0.00418
V5 -0.00229 -0.01159 0.03296
V6 -0.06272 -0.04797 0.05519
V7 -0.00923 -0.00955 -0.00371
V8 -0.00031 -0.00220 0.00062
V9 -0.00479 0.00122 -0.02156
V10 0.00638 0.01482 -0.04731
V11 0.00354 0.00114 -0.00427
V12 -0.00452 0.00159 -0.00460
Ag1 -0.00087 0.00276 -0.00238
Ag2 -0.00124 -0.00124 0.00434
Ag3 0.00153 -0.00055 -0.00305
Ag4 0.00080 -0.00103 -0.00080
Au1 0.00101 0.00049 -0.00076
Au2 0.00023 0.00415 0.00456
Au3 -0.00157 0.00019 0.00027
Au4 -0.00412 -0.00579 0.00006
Tl1 -0.00024 -0.00102 0.00579
Tl2 -0.00431 0.00031 -0.00595

O17 moved by 0.00364 0.00546 -0.01349
O1 0.00377 0.00411 0.00229
O2 0.01335 0.03302 0.00157
O3 0.00169 0.00011 0.00026
O4 0.00452 0.00258 0.00245
O5 0.02058 0.02738 -0.04892
O6 -0.02767 0.00276 -0.00962
O7 0.04868 0.02515 -0.01870
O8 -0.00076 0.00154 -0.00073
O9 0.00256 0.00259 -0.00105
O10 0.01046 -0.03600 -0.03006
O11 0.00086 0.00025 -0.00005
O12 -0.00078 0.00744 0.00430
O13 -0.00235 -0.00113 -0.00176
O14 -0.00012 -0.01416 -0.01819
O15 -0.00070 0.00288 0.00473
O16 0.00008 -0.00104 0.00128
O17 -0.08386 -0.14647 0.35334
O18 0.03172 0.00049 0.00573
O19 -0.02716 0.00396 -0.05632
O20 -0.00127 -0.00208 -0.00001
O21 -0.00152 -0.00077 0.00610
O22 -0.00241 0.04701 0.00439
O23 0.00034 -0.00042 0.00016
O24 0.00118 -0.00590 -0.00050
O25 -0.00267 -0.00015 -0.00106
O26 0.00181 0.00378 -0.00400
O27 -0.00252 0.00597 -0.00118
O28 -0.00470 -0.00195 -0.00127
O29 0.00091 0.00924 -0.05230
O30 0.00168 0.00015 -0.00198
O31 0.00378 0.00338 -0.01632
O32 -0.00075 -0.00528 -0.00618
O33 0.00022 0.00070 -0.00613
O34 0.00156 0.00575 -0.00351
O35 0.00067 0.00055 0.00118
O36 0.00232 -0.00445 -0.00228
K1 0.00113 -0.00314 0.00081
K2 -0.00016 0.00079 -0.00309
V1 -0.00542 -0.00683 0.01473
V2 -0.02391 0.00720 -0.09084
V3 -0.01517 -0.01414 -0.01497
V4 -0.00567 -0.00325 0.00161
V5 0.01004 0.00874 -0.03241
V6 0.04869 0.03983 -0.04942
V7 0.01275 0.01253 0.00567
V8 0.00083 0.00172 -0.00371
V9 -0.00262 -0.01035 0.01433
V10 -0.01300 -0.01959 0.04526
V11 -0.00124 0.00246 0.00800
V12 0.00435 0.00594 0.00485
Ag1 0.00198 -0.00104 -0.00074
Ag2 0.00051 0.00167 -0.00456
Ag3 -0.00253 0.00152 0.00208
Ag4 -0.00141 0.00105 0.00341
Au1 0.00009 -0.00087 -0.00135
Au2 -0.00340 -0.00383 -0.00421
Au3 -0.00146 0.00103 -0.00047
Au4 0.00239 0.00654 0.00034
Tl1 -0.00172 0.00120 -0.00498
Tl2 0.00139 -0.00013 0.00400

O18 moved by 0.01500 0.00003 0.00002
O1 0.00254 0.00270 0.00039
O2 0.00195 0.00316 0.00108
O3 0.00035 -0.00005 0.00155
O4 -0.00124 -0.00009 0.00021
O5 -0.00120 0.00120 -0.00323
O6 -0.00129 -0.00051 0.00123
O7 0.00249 0.00010 -0.00019
O8 -0.00162 -0.00201 0.00033
O9 0.00174 -0.00011 0.00042
O10 -0.00026 0.00135 0.00045
O11 0.00171 0.00355 -0.00049
O12 0.00216 -0.00329 -0.00084
O13 0.00039 0.00075 0.00245
O14 0.00198 0.00857 0.00446
O15 0.00079 0.00491 0.00095
O16 0.00025 -0.00082 0.00050
O17 0.02496 0.01314 -0.02327
O18 -0.52094 0.05486 -0.15238
O19 0.02581 0.00628 0.00787
O20 0.01708 -0.00606 0.00619
O21 0.00146 0.00264 0.00017
O22 0.01360 -0.04582 -0.01069
O23 0.00165 -0.00029 0.00126
O24 0.00101 -0.00078 0.00101
O25 -0.00223 0.00072 -0.00100
O26 0.00163 0.00364 -0.00021
O27 0.00172 0.00192 0.00191
O28 0.00014 -0.00001 0.00053
O29 -0.00189 -0.01037 0.03081
O30 -0.00276 0.00093 -0.00541
O31 -0.00124 -0.00329 0.00180
O32 -0.00008 -0.00167 0.00389
O33 -0.00019 0.00165 0.00152
O34 -0.00100 0.00315 0.00268
O35 0.00025 0.00538 0.00585
O36 0.00061 -0.00013 -0.00048
K1 0.00002 -0.00044 -0.00101
K2 0.00017 0.00235 0.00002
V1 -0.00017 0.00108 -0.00075
V2 0.00090 -0.00656 0.00822
V3 -0.00359 -0.00028 -0.00030
V4 0.00010 -0.00232 0.00242
V5 -0.01843 -0.01204 0.00110
V6 0.47146 -0.03432 0.14014
V7 0.00107 -0.00161 -0.00043
V8 -0.00172 0.00139 -0.00063
V9 -0.00391 -0.00199 -0.01398
V10 0.00540 0.00269 -0.00672
V11 0.00043 0.00086 0.00066
V12 0.00083 -0.00175 -0.00251
Ag1 0.00013 0.00171 -0.00192
Ag2 -0.00204 0.00063 0.00102
Ag3 -0.00099 0.00053 -0.00111
Ag4 0.00010 -0.00016 0.00137
Au1 -0.00923 0.00333 0.00384
Au2 0.00086 0.00442 0.00149
Au3 -0.00103 0.00080 0.00015
Au4 -0.00032 0.00051 0.00014
Tl1 -0.00860 -0.00490 -0.01034
Tl2 -0.00181 0.00073 -0.00224

O18 moved by -0.01500 -0.00003 -0.00002
O1 0.00054 0.00279 0.00141
O2 0.00423 0.00269 0.00186
O3 -0.00148 0.00341 -0.00001
O4 0.00163 0.00199 0.00002
O5 -0.00430 -0.00116 0.00067
O6 0.00838 0.00079 -0.00117
O7 -0.00128 -0.00019 -0.00041
O8 -0.00367 -0.00177 -0.00192
O9 -0.00001 -0.00036 0.00065
O10 0.00060 0.00233 0.00259
O11 0.00018 -0.00227 0.00030
O12 0.00071 0.00117 0.00067
O13 -0.00110 -0.00021 -0.00109
O14 0.00041 -0.00789 -0.00528
O15 -0.00002 0.00046 -0.00057
O16 -0.00013 -0.00002 0.00173
O17 -0.02223 -0.01310 0.02191
O18 0.48533 -0.05254 0.14045
O19 -0.02654 -0.01083 -0.00503
O20 -0.02615 0.00252 -0.00997
O21 -0.00172 0.00185 0.00056
O22 -0.01200 0.04795 0.01291
O23 0.00012 0.00139 0.00150
O24 0.00062 -0.00171 0.00022
O25 -0.00347 -0.00085 -0.00173
O26 0.00181 0.00264 -0.00189
O27 -0.00080 0.00200 -0.00023
O28 0.00085 -0.00059 0.00046
O29 0.00377 0.00790 -0.03332
O30 0.01098 -0.00607 0.01242
O31 0.00225 -0.00051 -0.00373
O32 0.00487 -0.00429 -0.00612
O33 -0.00058 -0.00010 -0.00138
O34 0.00107 0.00317 0.00024
O35 0.00056 -0.00359 -0.00462
O36 0.00056 -0.00133 -0.00072
K1 0.00002 -0.00074 -0.00041
K2 -0.00048 -0.00340 0.00112
V1 0.00319 -0.00182 0.00244
V2 -0.00739 -0.00104 -0.01394
V3 -0.00161 -0.00373 -0.00212
V4 -0.00181 0.00126 0.00342
V5 0.02351 0.00824 -0.00169
V6 -0.43956 0.02796 -0.12932
V7 0.00272 0.00448 0.00208
V8 0.00216 -0.00209 -0.00260
V9 -0.00364 -0.00707 0.00638
V10 -0.01176 -0.00743 0.00458
V11 0.00189 0.00271 0.00311
V12 -0.00108 0.00926 0.00267
Ag1 0.00102 -0.00001 -0.00120
Ag2 0.00136 -0.00008 -0.00115
Ag3 0.00005 0.00042 0.00012
Ag4 -0.00071 0.00020 0.00124
Au1 0.01041 -0.00382 -0.00625
Au2 -0.00399 -0.00393 -0.00119
Au3 -0.00202 0.00039 -0.00035
Au4 -0.00149 0.00014 0.00029
Tl1 0.00631 0.00499 0.01122
Tl2 -0.00118 -0.00059 0.00018

O18 moved by -0.00054 0.01499 -0.00003
O1 0.00133 0.00344 0.00034
O2 0.00482 0.00361 0.00130
O3 0.00013 0.00033 0.00097
O4 -0.00046 0.00098 -0.00078
O5 -0.00245 0.00063 -0.00309
O6 0.00573 -0.00023 -0.00145
O7 0.00085 0.00000 -0.00067
O8 -0.00411 -0.00212 -0.00209
O9 0.00102 -0.00022 0.00030
O10 0.00025 0.00075 0.00108
O11 0.00068 0.00133 -0.00034
O12 0.00040 0.00070 0.00021
O13 0.00152 -0.00021 0.00235
O14 0.02006 0.01766 0.01617
O15 0.00052 0.00125 -0.00054
O16 -0.00022 0.00011 0.00174
O17 0.01155 -0.00307 0.00073
O18 0.07514 -0.09011 0.01224
O19 -0.01340 -0.00613 -0.00195
O20 -0.01135 -0.00135 -0.00215
O21 0.00065 0.00260 -0.00089
O22 -0.02496 0.01184 -0.00131
O23 0.00074 0.00109 0.00156
O24 0.00013 0.00099 0.00144
O25 -0.00265 0.00003 -0.00147
O26 0.00175 0.00306 -0.00094
O27 0.00025 0.00226 0.00054
O28 0.00053 -0.00049 0.00067
O29 -0.00278 -0.00130 -0.00869
O30 0.00433 -0.00272 0.00321
O31 0.00093 -0.00175 -0.00218
O32 0.00212 -0.00337 -0.00246
O33 -0.00008 -0.00051 0.00207
O34 -0.00024 0.00346 0.00114
O35 0.00045 0.00257 0.00265
O36 0.00051 -0.00056 -0.00043
K1 0.00003 -0.00089 -0.00022
K2 -0.00096 0.01102 -0.00146
V1 0.00243 0.00056 0.00259
V2 -0.00613 -0.00333 0.00014
V3 -0.00346 -0.00431 -0.00093
V4 0.00002 -0.00206 0.00383
V5 0.00648 0.00086 -0.00438
V6 -0.05813 0.05084 -0.01842
V7 -0.00671 -0.00042 -0.00355
V8 0.00074 -0.00124 -0.00191
V9 -0.00364 -0.00587 0.00042
V10 -0.00331 -0.00335 0.00261
V11 0.00127 0.00194 0.00116
V12 -0.00026 0.00315 -0.00151
Ag1 0.00106 -0.00032 -0.00084
Ag2 0.00036 0.00023 -0.00079
Ag3 -0.00059 0.00038 -0.00079
Ag4 0.00055 0.00014 0.00033
Au1 0.00174 -0.00157 -0.00280
Au2 -0.00425 0.00447 0.00028
Au3 -0.00178 0.00007 -0.00018
Au4 -0.00057 0.00050 -0.00012
Tl1 0.00263 0.00465 0.00835
Tl2 -0.00128 -0.00002 -0.00107

O18 moved by 0.00054 -0.01499 0.00003
O1 0.00174 0.00207 0.00143
O2 0.00139 0.00220 0.00162
O3 -0.00132 0.00312 0.00055
O4 0.00093 0.00107 0.00103
O5 -0.00304 -0.00058 0.00042
O6 0.00161 0.00053 0.00142
O7 0.00031 -0.00016 0.00018
O8 -0.00124 -0.00168 0.00045
O9 0.00071 -0.00026 0.00077
O10 0.00008 0.00296 0.00199
O11 0.00119 -0.00013 0.00017
O12 0.00248 -0.00279 -0.00038
O13 -0.00217 0.00075 -0.00098
O14 -0.01691 -0.01645 -0.01639
O15 0.00016 0.00420 0.00099
O16 0.00032 -0.00092 0.00051
O17 -0.00910 0.00256 -0.00123
O18 -0.06921 0.08444 -0.00822
O19 0.01190 0.00114 0.00447
O20 0.00239 -0.00246 -0.00160
O21 -0.00086 0.00187 0.00156
O22 0.02738 -0.00885 0.00389
O23 0.00103 0.00003 0.00121
O24 0.00147 -0.00341 -0.00019
O25 -0.00307 -0.00017 -0.00124
O26 0.00169 0.00318 -0.00118
O27 0.00063 0.00167 0.00113
O28 0.00049 -0.00010 0.00035
O29 0.00537 -0.00086 0.00532
O30 0.00411 -0.00245 0.00376
O31 0.00006 -0.00205 0.00019
O32 0.00224 -0.00273 0.00027
O33 -0.00070 0.00201 -0.00187
O34 0.00032 0.00293 0.00181
O35 0.00037 -0.00086 -0.00149
O36 0.00065 -0.00089 -0.00077
K1 0.00002 -0.00028 -0.00119
K2 0.00057 -0.01116 0.00239
V1 0.00069 -0.00133 -0.00091
V2 -0.00066 -0.00425 -0.00600
V3 -0.00176 0.00032 -0.00145
V4 -0.00176 0.00105 0.00203
V5 -0.00108 -0.00462 0.00358
V6 0.04747 -0.05062 0.01306
V7 0.01018 0.00329 0.00509
V8 -0.00027 0.00055 -0.00127
V9 -0.00360 -0.00315 -0.00760
V10 -0.00342 -0.00147 -0.00456
V11 0.00106 0.00166 0.00258
V12 0.00000 0.00445 0.00164
Ag1 0.00011 0.00199 -0.00226
Ag2 -0.00102 0.00030 0.00063
Ag3 -0.00034 0.00055 -0.00021
Ag4 -0.00116 -0.00014 0.00223
Au1 -0.00061 0.00132 0.00046
Au2 0.00114 -0.00432 -0.00003
Au3 -0.00128 0.00110 -0.00005
Au4 -0.00124 0.00013 0.00054
Tl1 -0.00483 -0.00443 -0.00763
Tl2 -0.00171 0.00016 -0.00098

O18 moved by -0.00364 -0.00546 0.01349
O1 0.00219 0.00325 0.00004
O2 0.00197 0.00263 0.00156
O3 -0.00012 0.00066 0.00111
O4 0.00078 0.00083 0.00027
O5 -0.00415 -0.00245 0.00516
O6 -0.00048 -0.00018 0.00168
O7 0.00002 0.00023 -0.00119
O8 -0.00143 -0.00155 0.00031
O9 0.00116 0.00000 0.00102
O10 -0.00008 0.00220 0.00160
O11 0.00169 0.00292 -0.00049
O12 0.00168 -0.00151 -0.00024
O13 -0.00014 0.00046 0.00161
O14 0.00268 0.00365 -0.00337
O15 0.00191 0.00132 -0.00105
O16 0.00011 -0.00080 0.00068
O17 -0.02101 -0.00209 -0.00278
O18 -0.02539 0.02044 -0.06184
O19 0.00493 0.00021 0.00288
O20 -0.00966 0.00173 -0.00873
O21 -0.00040 0.00262 0.00006
O22 0.00349 -0.00144 -0.00652
O23 0.00103 0.00040 0.00133
O24 0.00092 -0.00123 0.00067
O25 -0.00238 0.00026 -0.00079
O26 0.00196 0.00389 -0.00049
O27 0.00108 0.00074 0.00089
O28 0.00042 -0.00001 0.00068
O29 0.01554 -0.00353 0.00915
O30 0.00504 -0.00548 0.01056
O31 0.00158 -0.00188 0.00245
O32 0.00615 -0.00113 -0.00092
O33 -0.00013 0.00145 0.00037
O34 0.00039 0.00128 0.00110
O35 0.00027 0.00271 0.00322
O36 0.00058 -0.00017 -0.00041
K1 0.00021 -0.00058 -0.00133
K2 0.00026 -0.00629 0.00190
V1 -0.00010 0.00044 -0.00100
V2 0.00210 -0.00119 -0.00791
V3 -0.00218 -0.00163 -0.00087
V4 -0.00141 -0.00177 0.00219
V5 0.00531 0.00058 0.00760
V6 0.02317 -0.01949 0.05050
V7 0.00191 0.00056 0.00114
V8 -0.00014 -0.00080 -0.00125
V9 -0.00884 -0.00572 -0.00745
V10 -0.00299 0.00176 -0.01292
V11 0.00039 0.00057 0.00072
V12 0.00027 0.00143 -0.00148
Ag1 0.00022 0.00157 -0.00151
Ag2 -0.00030 0.00001 -0.00007
Ag3 -0.00074 0.00066 -0.00081
Ag4 -0.00007 0.00006 0.00163
Au1 -0.00224 -0.00266 0.00799
Au2 -0.00122 -0.00108 0.00128
Au3 -0.00137 0.00111 0.00017
Au4 -0.00072 0.00014 0.00040
Tl1 -0.00230 0.00121 0.00320
Tl2 -0.00150 0.00069 -0.00172

O18 moved by 0.00364 0.00546 -0.01349
O1 0.00088 0.00225 0.00174
O2 0.00424 0.00321 0.00138
O3 -0.00102 0.00273 0.00044
O4 -0.00031 0.00117 -0.00002
O5 -0.00133 0.00248 -0.00775
O6 0.00784 0.00050 -0.00178
O7 0.00116 -0.00036 0.00066
O8 -0.00390 -0.00224 -0.00192
O9 0.00056 -0.00047 0.00005
O10 0.00041 0.00147 0.00147
O11 0.00017 -0.00174 0.00031
O12 0.00119 -0.00057 0.00008
O13 -0.00054 0.00007 -0.00025
O14 0.00001 -0.00287 0.00268
O15 -0.00118 0.00405 0.00146
O16 0.00000 -0.00002 0.00157
O17 0.02395 0.00180 0.00217
O18 0.03224 -0.02414 0.06577
O19 -0.00664 -0.00513 -0.00042
O20 0.00064 -0.00539 0.00481
O21 0.00016 0.00185 0.00064
O22 -0.00180 0.00511 0.00926
O23 0.00073 0.00072 0.00143
O24 0.00070 -0.00124 0.00057
O25 -0.00334 -0.00039 -0.00193
O26 0.00148 0.00238 -0.00163
O27 -0.00018 0.00315 0.00077
O28 0.00058 -0.00059 0.00033
O29 -0.01246 0.00122 -0.01207
O30 0.00336 0.00015 -0.00327
O31 -0.00055 -0.00191 -0.00437
O32 -0.00167 -0.00490 -0.00131
O33 -0.00064 0.00008 -0.00021
O34 -0.00029 0.00505 0.00182
O35 0.00055 -0.00095 -0.00202
O36 0.00058 -0.00128 -0.00079
K1 -0.00016 -0.00060 -0.00009
K2 -0.00055 0.00537 -0.00071
V1 0.00316 -0.00118 0.00266
V2 -0.00890 -0.00638 0.00206
V3 -0.00304 -0.00240 -0.00155
V4 -0.00034 0.00075 0.00367
V5 0.00005 -0.00426 -0.00843
V6 -0.03413 0.01827 -0.05653
V7 0.00165 0.00233 0.00045
V8 0.00061 0.00010 -0.00197
V9 0.00140 -0.00341 0.00026
V10 -0.00379 -0.00643 0.01069
V11 0.00193 0.00300 0.00302
V12 -0.00050 0.00612 0.00163
Ag1 0.00095 0.00010 -0.00158
Ag2 -0.00036 0.00052 -0.00011
Ag3 -0.00019 0.00028 -0.00019
Ag4 -0.00054 -0.00004 0.00096
Au1 0.00314 0.00231 -0.00979
Au2 -0.00200 0.00134 -0.00102
Au3 -0.00168 0.00008 -0.00038
Au4 -0.00109 0.00050 0.00003
Tl1 0.00015 -0.00112 -0.00240
Tl2 -0.00148 -0.00054 -0.00033

O19 moved by 0.01500 0.00003 0.00002
O1 0.00152 0.00439 0.00053
O2 0.00202 0.00301 0.00162
O3 0.00031 -0.00041 -0.00070
O4 0.00177 0.00146 0.00059
O5 -0.00508 0.00005 -0.00599
O6 0.00330 0.00012 0.00043
O7 -0.00227 0.01373 -0.02023
O8 -0.00150 -0.00093 -0.00083
O9 0.00053 0.00190 -0.00058
O10 -0.00054 0.00253 0.00165
O11 0.00164 -0.00001 -0.00066
O12 0.00078 0.00054 0.00069
O13 -0.00112 0.00410 0.00395
O14 0.01806 -0.01889 -0.00409
O15 0.00702 -0.00851 -0.01325
O16 0.00131 0.00065 0.00157
O17 -0.00445 -0.00659 0.02570
O18 0.02745 -0.01288 0.00999
O19 -0.16530 -0.03084 0.04938
O20 0.02465 0.01024 -0.01047
O21 -0.00477 0.00491 0.00260
O22 0.00041 0.00939 0.00524
O23 0.00000 0.00188 0.00199
O24 0.00061 -0.00831 -0.00197
O25 -0.00312 0.00034 -0.00228
O26 0.00236 0.00286 -0.00143
O27 -0.00186 0.00057 0.00590
O28 0.00002 0.00003 0.00081
O29 0.03375 0.02113 -0.03309
O30 0.00688 -0.00200 0.00223
O31 -0.00396 -0.00115 0.00074
O32 0.00445 -0.01048 0.01135
O33 0.00086 -0.00177 -0.01048
O34 0.00050 0.00419 0.00100
O35 -0.00020 0.00162 0.00098
O36 0.00089 -0.00086 -0.00138
K1 -0.00033 -0.00061 -0.00096
K2 -0.00206 -0.00022 0.00020
V1 -0.00311 -0.00092 0.00891
V2 0.00142 -0.00198 -0.00487
V3 -0.00071 -0.00584 -0.00317
V4 -0.00288 -0.00140 0.00385
V5 0.04985 -0.00529 -0.01534
V6 -0.02040 0.01365 -0.01938
V7 0.01862 0.02057 0.00729
V8 0.00154 -0.00609 -0.00323
V9 0.02667 -0.00050 -0.01180
V10 -0.00643 -0.00610 0.01227
V11 -0.00014 -0.00066 0.00632
V12 0.00302 0.00315 -0.00141
Ag1 0.00147 0.00082 -0.00170
Ag2 0.00097 0.00122 0.00037
Ag3 -0.00044 0.00095 0.00049
Ag4 -0.00228 -0.00040 0.00171
Au1 -0.00022 0.00448 0.00099
Au2 -0.00187 -0.00151 -0.00047
Au3 -0.00212 0.00028 -0.00040
Au4 -0.00086 0.00028 0.00019
Tl1 -0.00470 -0.00016 -0.00035
Tl2 -0.00200 0.00026 -0.00102

O19 moved by -0.01500 -0.00003 -0.00002
O1 0.00153 0.00113 0.00126
O2 0.00417 0.00281 0.00130
O3 -0.00146 0.00382 0.00221
O4 -0.00135 0.00053 -0.00035
O5 -0.00040 0.00000 0.00336
O6 0.00398 0.00018 -0.00043
O7 0.00352 -0.01361 0.01932
O8 -0.00383 -0.00286 -0.00081
O9 0.00119 -0.00236 0.00161
O10 0.00086 0.00120 0.00141
O11 0.00024 0.00120 0.00047
O12 0.00212 -0.00268 -0.00085
O13 0.00036 -0.00362 -0.00257
O14 -0.01569 0.02033 0.00361
O15 -0.00628 0.01360 0.01342
O16 -0.00122 -0.00144 0.00068
O17 0.00711 0.00621 -0.02616
O18 -0.02496 0.01054 -0.00757
O19 0.16723 0.02566 -0.04322
O20 -0.03238 -0.01344 0.00643
O21 0.00449 -0.00063 -0.00178
O22 0.00147 -0.00629 -0.00266
O23 0.00175 -0.00073 0.00080
O24 0.00102 0.00585 0.00323
O25 -0.00259 -0.00046 -0.00050
O26 0.00111 0.00338 -0.00067
O27 0.00263 0.00356 -0.00431
O28 0.00096 -0.00063 0.00019
O29 -0.03177 -0.02393 0.03076
O30 0.00154 -0.00317 0.00473
O31 0.00523 -0.00266 -0.00297
O32 -0.00006 0.00443 -0.01335
O33 -0.00154 0.00325 0.01058
O34 -0.00041 0.00218 0.00194
O35 0.00102 0.00012 0.00020
O36 0.00028 -0.00062 0.00016
K1 0.00039 -0.00056 -0.00045
K2 0.00181 -0.00100 0.00102
V1 0.00616 0.00008 -0.00699
V2 -0.00808 -0.00561 -0.00096
V3 -0.00449 0.00184 0.00071
V4 0.00118 0.00039 0.00207
V5 -0.04429 0.00200 0.01267
V6 0.01084 -0.01705 0.01362
V7 -0.01546 -0.01717 -0.00565
V8 -0.00095 0.00534 -0.00007
V9 -0.03475 -0.00824 0.00426
V10 -0.00037 0.00132 -0.01440
V11 0.00243 0.00428 -0.00249
V12 -0.00324 0.00447 0.00163
Ag1 -0.00032 0.00082 -0.00141
Ag2 -0.00162 -0.00067 -0.00053
Ag3 -0.00050 0.00000 -0.00149
Ag4 0.00166 0.00039 0.00083
Au1 0.00128 -0.00468 -0.00319
Au2 -0.00134 0.00181 0.00073
Au3 -0.00094 0.00089 0.00018
Au4 -0.00093 0.00036 0.00024
Tl1 0.00254 0.00030 0.00123
Tl2 -0.00095 -0.00014 -0.00102

O19 moved by -0.00054 0.01499 -0.00003
O1 0.00320 0.00404 -0.00153
O2 0.00179 0.00202 -0.00002
O3 -0.00038 0.00271 -0.00013
O4 0.00114 0.00138 0.00013
O5 -0.00051 0.00233 -0.00690
O6 0.00301 0.00019 -0.00061
O7 0.00157 0.00234 -0.00712
O8 -0.00290 -0.00231 -0.00242
O9 0.00261 -0.00042 -0.00199
O10 0.00016 0.00164 0.00096
O11 0.00127 0.00067 -0.00033
O12 0.00089 0.00154 -0.00091
O13 0.00705 0.00844 0.00910
O14 -0.01446 0.00777 0.00103
O15 -0.00594 -0.00978 0.00860
O16 0.00185 0.00007 0.00156
O17 -0.00508 -0.00647 -0.01258
O18 0.00925 -0.00426 0.00489
O19 -0.02221 -0.13875 0.09183
O20 0.00968 0.00133 -0.00496
O21 0.00383 0.02978 -0.01463
O22 0.00541 0.00671 0.00571
O23 0.00049 0.00351 0.00245
O24 -0.00112 0.01293 0.00618
O25 -0.00231 -0.00169 -0.00168
O26 0.00119 0.00122 -0.00186
O27 -0.00416 0.02467 -0.01383
O28 0.00152 -0.00124 0.00100
O29 0.02545 0.00379 -0.01500
O30 0.00471 -0.00209 0.00264
O31 0.01125 -0.00021 -0.01608
O32 -0.00730 -0.01445 -0.00613
O33 -0.00265 -0.00033 0.01380
O34 0.00005 0.00618 0.00178
O35 0.00100 0.00133 0.00148
O36 0.00022 -0.00169 -0.00041
K1 0.00098 -0.00044 0.00049
K2 0.00009 -0.00044 0.00128
V1 0.00125 -0.00447 0.01106
V2 -0.00436 -0.00556 0.00196
V3 -0.00259 -0.00547 0.00834
V4 -0.00259 -0.00115 0.00507
V5 0.00749 0.03314 -0.00354
V6 -0.00570 0.02482 -0.00970
V7 0.00719 -0.02922 -0.01854
V8 -0.00588 -0.00616 -0.00119
V9 -0.01014 0.04962 -0.03222
V10 -0.00718 -0.00656 0.00565
V11 0.00273 0.00727 0.00089
V12 -0.00283 0.00945 -0.00603
Ag1 -0.00041 -0.00386 -0.00203
Ag2 0.00003 -0.00037 -0.00128
Ag3 -0.00022 -0.00058 -0.00133
Ag4 0.00063 0.00062 0.00034
Au1 -0.00257 0.00135 -0.00292
Au2 -0.00186 -0.00158 -0.00060
Au3 -0.00187 -0.00045 -0.00052
Au4 -0.00070 0.00039 0.00015
Tl1 -0.00184 -0.00030 0.00027
Tl2 0.00070 -0.00295 0.00038

O19 moved by 0.00054 -0.01499 0.00003
O1 -0.00011 0.00145 0.00326
O2 0.00437 0.00375 0.00292
O3 -0.00079 0.00070 0.00171
O4 -0.00070 0.00060 0.00012
O5 -0.00499 -0.00232 0.00433
O6 0.00428 0.00010 0.00062
O7 -0.00029 -0.00268 0.00693
O8 -0.00244 -0.00150 0.00082
O9 -0.00087 -0.00008 0.00305
O10 0.00017 0.00209 0.00213
O11 0.00059 0.00057 0.00015
O12 0.00199 -0.00363 0.00071
O13 -0.00753 -0.00768 -0.00758
O14 0.01694 -0.00688 -0.00161
O15 0.00661 0.01513 -0.00811
O16 -0.00172 -0.00090 0.00068
O17 0.00774 0.00591 0.01225
O18 -0.00593 0.00152 -0.00233
O19 0.02199 0.13337 -0.09215
O20 -0.01854 -0.00521 0.00114
O21 -0.00391 -0.02454 0.01485
O22 -0.00371 -0.00357 -0.00320
O23 0.00130 -0.00240 0.00032
O24 0.00267 -0.01493 -0.00480
O25 -0.00342 0.00156 -0.00099
O26 0.00226 0.00503 -0.00025
O27 0.00524 -0.02150 0.01603
O28 -0.00050 0.00066 0.00002
O29 -0.02306 -0.00592 0.01190
O30 0.00367 -0.00308 0.00432
O31 -0.01036 -0.00367 0.01432
O32 0.01185 0.00862 0.00396
O33 0.00186 0.00179 -0.01360
O34 0.00001 0.00023 0.00119
O35 -0.00019 0.00045 -0.00026
O36 0.00094 0.00025 -0.00078
K1 -0.00094 -0.00072 -0.00193
K2 -0.00030 -0.00073 -0.00007
V1 0.00191 0.00378 -0.00959
V2 -0.00241 -0.00200 -0.00788
V3 -0.00261 0.00154 -0.01057
V4 0.00087 0.00012 0.00077
V5 -0.00255 -0.03654 0.00267
V6 -0.00209 -0.02649 0.00527
V7 -0.00391 0.03238 0.02011
V8 0.00624 0.00551 -0.00195
V9 0.00265 -0.05912 0.02708
V10 0.00056 0.00180 -0.00773
V11 -0.00039 -0.00370 0.00284
V12 0.00263 -0.00195 0.00609
Ag1 0.00161 0.00554 -0.00102
Ag2 -0.00070 0.00089 0.00110
Ag3 -0.00070 0.00151 0.00030
Ag4 -0.00124 -0.00061 0.00222
Au1 0.00354 -0.00167 0.00080
Au2 -0.00135 0.00186 0.00085
Au3 -0.00117 0.00163 0.00030
Au4 -0.00111 0.00023 0.00027
Tl1 -0.00029 0.00038 0.00051
Tl2 -0.00374 0.00312 -0.00249

O19 moved by -0.00364 -0.00546 0.01349
O1 0.00033 0.00016 0.00100
O2 0.00394 0.00048 0.00258
O3 -0.00166 0.00103 0.00469
O4 0.00004 0.00086 0.00076
O5 -0.00753 -0.00718 0.01534
O6 0.00658 -0.00072 0.00235
O7 0.00242 -0.02146 0.03526
O8 -0.00356 -0.00318 0.00241
O9 -0.00085 -0.00317 0.00764
O10 0.00013 0.00478 0.00508
O11 -0.00061 0.00334 0.00125
O12 0.00181 -0.00424 -0.00045
O13 0.00151 0.00298 -0.00522
O14 0.00108 0.00136 -0.00501
O15 -0.01031 0.02742 0.01664
O16 -0.00116 -0.00214 0.00006
O17 0.03217 -0.00862 0.05759
O18 -0.00165 -0.00010 -0.00001
O19 0.08945 0.14021 -0.34460
O20 -0.03469 -0.01878 -0.00760
O21 0.00072 -0.02144 0.00439
O22 0.00148 0.00293 -0.00201
O23 0.00283 -0.00369 -0.00079
O24 0.00136 -0.00229 -0.00081
O25 -0.00396 0.00074 0.00505
O26 0.00020 0.00482 -0.00045
O27 0.00992 -0.03708 -0.00080
O28 0.00305 0.00128 0.00135
O29 -0.04855 -0.02285 0.01700
O30 0.00262 -0.00424 0.00511
O31 -0.01989 -0.00828 0.03005
O32 0.02881 0.01171 0.02365
O33 -0.00935 0.01409 0.01698
O34 -0.00120 0.00035 0.00209
O35 -0.00037 0.00289 0.00171
O36 -0.00070 0.00273 0.00208
K1 -0.00200 -0.00020 -0.00351
K2 0.00107 0.00060 0.00029
V1 0.00876 0.01084 -0.02977
V2 -0.00256 0.00283 -0.02334
V3 -0.00146 0.00729 -0.00599
V4 0.00112 -0.00043 -0.00382
V5 -0.04223 -0.00924 0.05907
V6 -0.01058 -0.01423 0.03213
V7 -0.00248 -0.00516 0.02121
V8 0.00038 0.00821 0.00686
V9 0.00458 -0.05574 0.08673
V10 0.00653 0.00504 -0.01763
V11 0.00554 -0.00146 -0.01002
V12 -0.00167 -0.00843 -0.00276
Ag1 0.00183 0.00433 0.00124
Ag2 -0.00130 -0.00219 -0.00162
Ag3 0.00006 0.00052 -0.00166
Ag4 0.00028 -0.00022 0.00231
Au1 -0.00223 -0.00124 0.00298
Au2 -0.00172 0.00029 0.00017
Au3 -0.00045 0.00174 0.00039
Au4 -0.00220 -0.00110 -0.00026
Tl1 0.00222 -0.00140 -0.00238
Tl2 -0.00597 0.00464 -0.00497

O19 moved by 0.00364 0.00546 -0.01349
O1 0.00271 0.00536 0.00083
O2 0.00225 0.00536 0.00039
O3 0.00054 0.00226 -0.00317
O4 0.00046 0.00115 -0.00048
O5 0.00199 0.00724 -0.01803
O6 0.00065 0.00102 -0.00233
O7 -0.00123 0.02168 -0.03635
O8 -0.00171 -0.00056 -0.00397
O9 0.00253 0.00274 -0.00656
O10 0.00018 -0.00107 -0.00202
O11 0.00251 -0.00216 -0.00145
O12 0.00106 0.00216 0.00032
O13 -0.00248 -0.00272 0.00638
O14 0.00213 -0.00091 0.00432
O15 0.01127 -0.02329 -0.01661
O16 0.00128 0.00133 0.00221
O17 -0.03065 0.00820 -0.05911
O18 0.00568 -0.00285 0.00284
O19 -0.09551 -0.14088 0.34621
O20 0.02703 0.01544 0.00427
O21 -0.00107 0.02609 -0.00348
O22 0.00040 0.00067 0.00478
O23 -0.00106 0.00475 0.00356
O24 0.00030 -0.00066 0.00186
O25 -0.00178 -0.00081 -0.00777
O26 0.00325 0.00146 -0.00169
O27 -0.00869 0.03960 0.00197
O28 -0.00209 -0.00183 -0.00034
O29 0.05009 0.02025 -0.02026
O30 0.00579 -0.00092 0.00181
O31 0.02058 0.00439 -0.03157
O32 -0.02334 -0.01716 -0.02514
O33 0.00851 -0.01230 -0.01693
O34 0.00130 0.00599 0.00084
O35 0.00116 -0.00110 -0.00052
O36 0.00187 -0.00415 -0.00329
K1 0.00200 -0.00098 0.00205
K2 -0.00136 -0.00177 0.00088
V1 -0.00579 -0.01154 0.03148
V2 -0.00412 -0.01044 0.01742
V3 -0.00369 -0.01134 0.00340
V4 -0.00289 -0.00060 0.00964
V5 0.05356 0.00822 -0.06987
V6 0.00098 0.01221 -0.03739
V7 0.00595 0.00984 -0.01890
V8 0.00025 -0.00888 -0.01024
V9 -0.01191 0.04060 -0.08192
V10 -0.01318 -0.00987 0.01575
V11 -0.00322 0.00492 0.01386
V12 0.00158 0.01569 0.00310
Ag1 -0.00057 -0.00258 -0.00427
Ag2 0.00072 0.00277 0.00146
Ag3 -0.00100 0.00046 0.00071
Ag4 -0.00096 0.00022 0.00030
Au1 0.00298 0.00108 -0.00510
Au2 -0.00149 -0.00011 0.00006
Au3 -0.00261 -0.00055 -0.00061
Au4 0.00040 0.00174 0.00069
Tl1 -0.00452 0.00151 0.00316
Tl2 0.00288 -0.00437 0.00285

O20 moved by 0.01500 0.00003 0.00002
O1 -0.00136 0.00492 -0.00363
O2 0.00504 0.00176 0.00135
O3 -0.00153 0.00238 0.00196
O4 -0.00045 0.00211 -0.00047
O5 -0.00240 -0.00240 0.00569
O6 0.00707 -0.00084 0.00069
O7 0.00326 -0.00977 0.02289
O8 -0.00609 -0.00312 -0.00260
O9 0.00005 -0.00210 0.00221
O10 0.00105 0.00229 0.00368
O11 -0.00079 0.00330 0.00042
O12 0.00145 -0.00230 -0.00032
O13 -0.00194 -0.00242 -0.00134
O14 0.00559 0.00022 -0.00014
O15 -0.01886 0.03280 0.01148
O16 0.00141 0.01024 0.00532
O17 0.02372 0.00160 0.00257
O18 0.02320 -0.00743 -0.00106
O19 0.02755 0.01257 -0.01894
O20 -0.29137 -0.05815 -0.12626
O21 0.01351 -0.01044 -0.00154
O22 0.00324 0.00040 -0.00023
O23 -0.00133 0.00414 0.00273
O24 0.00136 -0.00253 -0.00030
O25 -0.00336 -0.00061 -0.00096
O26 0.00425 0.00340 0.00119
O27 0.00001 0.00269 0.00109
O28 0.00025 0.00010 0.00140
O29 0.00408 0.00026 -0.00370
O30 0.00725 -0.00605 0.00786
O31 0.00225 -0.00275 0.00039
O32 -0.00194 -0.00460 -0.00209
O33 -0.00010 0.00025 -0.00108
O34 0.00136 0.00273 0.00187
O35 0.00004 0.00130 0.00091
O36 0.00037 0.00050 0.00060
K1 0.00008 -0.00046 -0.00106
K2 0.00202 0.00097 0.00077
V1 0.00787 0.00279 -0.00776
V2 -0.00879 -0.00022 -0.01309
V3 -0.00141 0.00348 -0.00270
V4 0.00077 -0.00327 0.00532
V5 0.20522 0.05715 0.09385
V6 -0.02587 -0.00180 0.00096
V7 -0.00217 0.00374 0.00590
V8 0.01856 -0.01310 -0.00250
V9 -0.00385 -0.00982 0.00613
V10 -0.01437 -0.00100 -0.00561
V11 -0.00055 0.00082 -0.00080
V12 0.00135 0.00413 -0.00198
Ag1 0.00064 0.00052 -0.00095
Ag2 -0.00111 -0.00086 -0.00058
Ag3 -0.00044 0.00030 -0.00129
Ag4 -0.00212 -0.00113 -0.00118
Au1 0.02541 -0.01644 0.01744
Au2 -0.00224 -0.00031 -0.00018
Au3 -0.00395 -0.00076 -0.00096
Au4 -0.00171 -0.00059 -0.00035
Tl1 0.00163 0.00148 0.00113
Tl2 -0.00090 -0.00009 -0.00213

O20 moved by -0.01500 -0.00003 -0.00002
O1 0.00447 0.00031 0.00563
O2 0.00118 0.00410 0.00159
O3 0.00040 0.00100 -0.00044
O4 0.00086 -0.00012 0.00072
O5 -0.00310 0.00245 -0.00834
O6 0.00016 0.00114 -0.00071
O7 -0.00189 0.00992 -0.02381
O8 0.00081 -0.00064 0.00101
O9 0.00168 0.00166 -0.00115
O10 -0.00074 0.00140 -0.00065
O11 0.00269 -0.00216 -0.00061
O12 0.00145 0.00020 0.00016
O13 0.00141 0.00294 0.00253
O14 -0.00279 0.00073 -0.00039
O15 0.02065 -0.02829 -0.01127
O16 -0.00133 -0.01104 -0.00306
O17 -0.02157 -0.00194 -0.00328
O18 -0.02007 0.00475 0.00364
O19 -0.02949 -0.01767 0.02214
O20 0.29642 0.06252 0.13044
O21 -0.01397 0.01520 0.00226
O22 -0.00145 0.00283 0.00285
O23 0.00318 -0.00316 -0.00002
O24 0.00027 0.00009 0.00156
O25 -0.00233 0.00050 -0.00177
O26 -0.00084 0.00287 -0.00334
O27 0.00090 0.00121 0.00058
O28 0.00073 -0.00070 -0.00041
O29 -0.00155 -0.00256 0.00061
O30 0.00117 0.00054 -0.00059
O31 -0.00125 -0.00104 -0.00236
O32 0.00653 -0.00135 -0.00009
O33 -0.00066 0.00130 0.00126
O34 -0.00127 0.00362 0.00106
O35 0.00079 0.00043 0.00026
O36 0.00080 -0.00197 -0.00182
K1 -0.00003 -0.00073 -0.00034
K2 -0.00173 -0.00188 0.00016
V1 -0.00491 -0.00359 0.00954
V2 0.00213 -0.00742 0.00738
V3 -0.00389 -0.00753 0.00022
V4 -0.00244 0.00233 0.00044
V5 -0.21505 -0.06795 -0.10376
V6 0.01887 -0.00007 -0.00533
V7 0.00560 -0.00097 -0.00437
V8 -0.01828 0.01321 -0.00046
V9 -0.00363 0.00080 -0.01367
V10 0.00767 -0.00376 0.00356
V11 0.00289 0.00277 0.00458
V12 -0.00163 0.00340 0.00227
Ag1 0.00052 0.00115 -0.00215
Ag2 0.00049 0.00147 0.00045
Ag3 -0.00050 0.00065 0.00030
Ag4 0.00150 0.00113 0.00373
Au1 -0.02391 0.01524 -0.01855
Au2 -0.00096 0.00058 0.00044
Au3 0.00091 0.00196 0.00076
Au4 -0.00007 0.00124 0.00078
Tl1 -0.00385 -0.00136 -0.00027
Tl2 -0.00208 0.00025 0.00010

O20 moved by -0.00054 0.01499 -0.00003
O1 -0.00091 0.01878 -0.01234
O2 0.00259 0.00086 -0.00011
O3 -0.00086 0.00169 0.00107
O4 0.00156 0.00178 -0.00004
O5 -0.00379 -0.00126 0.00075
O6 0.00593 -0.00051 0.00115
O7 -0.00419 -0.00733 0.00236
O8 -0.00437 -0.00325 -0.00247
O9 0.00101 -0.00063 -0.00167
O10 0.00049 0.00274 0.00325
O11 0.00009 0.00407 -0.00003
O12 0.00073 0.00002 -0.00071
O13 -0.00925 0.00097 0.01622
O14 0.00085 -0.00247 -0.00100
O15 0.02017 0.02352 0.01698
O16 0.00884 0.00909 0.00896
O17 0.01980 0.00026 0.00489
O18 -0.00339 -0.00069 0.00429
O19 0.01025 0.00079 -0.01228
O20 -0.05383 -0.16229 -0.00406
O21 -0.01762 0.00897 -0.00141
O22 0.00130 0.00424 0.00142
O23 -0.00460 0.01125 0.00588
O24 0.00022 -0.00175 0.00113
O25 -0.00377 -0.00076 -0.00218
O26 0.00101 0.00284 -0.00191
O27 -0.00029 0.00420 0.00092
O28 0.00207 -0.00029 0.00128
O29 0.00200 -0.00016 -0.00555
O30 0.00425 -0.01030 0.00336
O31 0.00177 -0.00190 -0.00247
O32 0.00279 -0.00378 -0.00329
O33 -0.00095 -0.00120 0.00123
O34 0.00019 0.00591 0.00220
O35 0.00016 0.00212 0.00208
O36 0.00035 -0.00030 -0.00042
K1 -0.00004 -0.00034 -0.00032
K2 -0.00003 0.00172 0.00096
V1 0.00447 0.00124 0.00075
V2 -0.00411 0.00075 -0.01185
V3 0.00038 -0.00197 0.00639
V4 -0.00307 -0.00523 0.00949
V5 0.05815 0.06470 0.05511
V6 -0.00641 -0.00397 0.00457
V7 0.00687 0.00767 -0.00229
V8 0.01491 -0.03304 -0.01531
V9 -0.00237 -0.00784 0.00257
V10 -0.00317 -0.00446 -0.00165
V11 0.00267 0.00215 0.00254
V12 -0.00025 0.00620 -0.00627
Ag1 0.00106 -0.00023 -0.00148
Ag2 -0.00119 -0.00224 -0.00102
Ag3 -0.00024 0.00024 -0.00117
Ag4 -0.00130 0.00090 -0.00026
Au1 -0.03852 0.07356 -0.06223
Au2 -0.00222 -0.00087 -0.00042
Au3 -0.00387 -0.00129 -0.00112
Au4 -0.00147 -0.00038 -0.00008
Tl1 0.00065 -0.00115 -0.00188
Tl2 -0.00161 -0.00132 -0.00247

O20 moved by 0.00054 -0.01499 0.00003
O1 0.00393 -0.01287 0.01374
O2 0.00358 0.00493 0.00302
O3 -0.00030 0.00172 0.00048
O4 -0.00108 0.00021 0.00029
O5 -0.00170 0.00130 -0.00339
O6 0.00134 0.00080 -0.00113
O7 0.00538 0.00715 -0.00284
O8 -0.00096 -0.00057 0.00085
O9 0.00072 0.00014 0.00272
O10 -0.00017 0.00101 -0.00016
O11 0.00178 -0.00281 -0.00015
O12 0.00215 -0.00213 0.00053
O13 0.00847 -0.00048 -0.01465
O14 0.00194 0.00336 0.00042
O15 -0.01993 -0.01859 -0.01710
O16 -0.00851 -0.00969 -0.00656
O17 -0.01695 -0.00069 -0.00547
O18 0.00678 -0.00194 -0.00183
O19 -0.01139 -0.00549 0.01484
O20 0.04419 0.15851 -0.00200
O21 0.01707 -0.00443 0.00206
O22 0.00050 -0.00095 0.00120
O23 0.00613 -0.00971 -0.00297
O24 0.00140 -0.00071 0.00013
O25 -0.00196 0.00062 -0.00055
O26 0.00242 0.00340 -0.00021
O27 0.00119 -0.00026 0.00074
O28 -0.00105 -0.00031 -0.00026
O29 0.00056 -0.00214 0.00242
O30 0.00418 0.00514 0.00380
O31 -0.00080 -0.00192 0.00053
O32 0.00157 -0.00232 0.00115
O33 0.00017 0.00270 -0.00103
O34 -0.00012 0.00053 0.00078
O35 0.00065 -0.00034 -0.00085
O36 0.00081 -0.00115 -0.00078
K1 0.00009 -0.00083 -0.00109
K2 -0.00009 -0.00286 0.00020
V1 -0.00138 -0.00195 0.00088
V2 -0.00260 -0.00834 0.00592
V3 -0.00557 -0.00198 -0.00871
V4 0.00129 0.00417 -0.00355
V5 -0.05427 -0.06678 -0.05673
V6 -0.00094 0.00202 -0.00883
V7 -0.00332 -0.00476 0.00383
V8 -0.01421 0.03232 0.01208
V9 -0.00492 -0.00118 -0.00979
V10 -0.00343 -0.00034 -0.00040
V11 -0.00032 0.00144 0.00121
V12 0.00001 0.00136 0.00634
Ag1 0.00013 0.00189 -0.00161
Ag2 0.00055 0.00280 0.00086
Ag3 -0.00069 0.00070 0.00016
Ag4 0.00068 -0.00086 0.00282
Au1 0.04162 -0.07609 0.06354
Au2 -0.00098 0.00113 0.00067
Au3 0.00078 0.00244 0.00090
Au4 -0.00034 0.00101 0.00050
Tl1 -0.00279 0.00120 0.00266
Tl2 -0.00138 0.00144 0.00037

O20 moved by -0.00364 -0.00546 0.01349
O1 0.00364 -0.00886 0.00495
O2 0.00265 0.00225 0.00196
O3 -0.00112 0.00276 0.00197
O4 -0.00034 0.00016 0.00040
O5 -0.00221 -0.00073 0.00113
O6 0.00352 0.00014 0.00049
O7 0.01196 -0.00172 0.01462
O8 -0.00171 -0.00206 0.00082
O9 0.00103 -0.00143 0.00319
O10 0.00025 0.00261 0.00212
O11 0.00082 0.00010 0.00030
O12 0.00184 -0.00206 -0.00037
O13 -0.00701 0.00741 0.00980
O14 0.00139 0.00126 -0.00144
O15 0.00181 0.01011 0.00002
O16 -0.00183 0.00043 -0.00223
O17 0.00641 -0.00008 -0.00013
O18 0.00522 0.00004 -0.00407
O19 -0.01972 -0.01052 0.00227
O20 -0.02907 0.06776 -0.12792
O21 0.00479 0.00098 -0.00361
O22 0.00155 0.00028 0.00027
O23 0.00157 -0.00054 0.00069
O24 0.00076 -0.00067 0.00021
O25 -0.00338 -0.00108 0.00186
O26 0.00391 0.00297 0.00131
O27 0.00104 -0.00025 0.00095
O28 0.00083 0.00011 0.00140
O29 -0.00017 -0.00201 -0.00011
O30 0.00790 0.00049 -0.00420
O31 -0.00019 -0.00374 0.00329
O32 -0.00379 -0.00576 0.00255
O33 -0.00103 0.00101 0.00044
O34 0.00043 0.00183 0.00164
O35 -0.00003 0.00217 0.00181
O36 0.00042 0.00006 0.00032
K1 0.00007 -0.00017 -0.00197
K2 -0.00336 -0.00306 0.00336
V1 0.00209 0.00163 -0.00846
V2 -0.00527 -0.00500 -0.00473
V3 -0.00401 0.00099 -0.00164
V4 0.00039 0.00224 -0.00245
V5 -0.00556 -0.00173 0.01414
V6 -0.00240 -0.00187 0.00297
V7 0.00277 -0.00132 0.00376
V8 -0.00312 0.00269 0.01213
V9 -0.00058 0.00095 -0.00651
V10 -0.00623 -0.00032 -0.00290
V11 -0.00032 0.00139 -0.00178
V12 0.00128 0.00383 -0.00542
Ag1 0.00059 0.00113 -0.00104
Ag2 -0.00058 0.00034 -0.00020
Ag3 -0.00045 0.00013 -0.00090
Ag4 -0.00019 -0.00108 0.00188
Au1 0.03805 -0.06439 0.08562
Au2 -0.00142 0.00065 0.00034
Au3 -0.00141 0.00093 -0.00034
Au4 -0.00132 -0.00023 -0.00009
Tl1 0.00036 -0.00163 -0.00069
Tl2 -0.00162 0.00049 -0.00176

O20 moved by 0.00364 0.00546 -0.01349
O1 -0.00063 0.01459 -0.00324
O2 0.00355 0.00357 0.00097
O3 -0.00002 0.00061 -0.00044
O4 0.00079 0.00184 -0.00015
O5 -0.00331 0.00077 -0.00380
O6 0.00375 0.00015 -0.00047
O7 -0.01108 0.00167 -0.01556
O8 -0.00363 -0.00173 -0.00243
O9 0.00068 0.00095 -0.00211
O10 0.00008 0.00110 0.00097
O11 0.00103 0.00115 -0.00047
O12 0.00105 -0.00005 0.00021
O13 0.00622 -0.00668 -0.00828
O14 0.00144 -0.00032 0.00088
O15 -0.00118 -0.00446 0.00052
O16 0.00187 -0.00132 0.00441
O17 -0.00346 -0.00025 -0.00052
O18 -0.00193 -0.00264 0.00654
O19 0.01791 0.00557 0.00029
O20 0.01500 -0.06909 0.11850
O21 -0.00481 0.00336 0.00434
O22 0.00028 0.00297 0.00232
O23 0.00025 0.00161 0.00205
O24 0.00086 -0.00177 0.00103
O25 -0.00235 0.00095 -0.00457
O26 -0.00044 0.00329 -0.00340
O27 -0.00013 0.00413 0.00071
O28 0.00018 -0.00069 -0.00038
O29 0.00268 -0.00029 -0.00301
O30 0.00080 -0.00585 0.01116
O31 0.00117 -0.00006 -0.00524
O32 0.00802 -0.00034 -0.00461
O33 0.00025 0.00053 -0.00026
O34 -0.00035 0.00451 0.00131
O35 0.00084 -0.00038 -0.00059
O36 0.00074 -0.00148 -0.00150
K1 -0.00003 -0.00100 0.00055
K2 0.00349 0.00204 -0.00227
V1 0.00097 -0.00237 0.01022
V2 -0.00138 -0.00255 -0.00120
V3 -0.00117 -0.00499 -0.00084
V4 -0.00210 -0.00331 0.00831
V5 0.01307 -0.00103 -0.01311
V6 -0.00483 -0.00010 -0.00714
V7 0.00071 0.00411 -0.00213
V8 0.00351 -0.00314 -0.01531
V9 -0.00665 -0.00989 -0.00072
V10 -0.00048 -0.00440 0.00086
V11 0.00263 0.00216 0.00550
V12 -0.00152 0.00369 0.00553
Ag1 0.00057 0.00054 -0.00204
Ag2 -0.00009 0.00019 0.00004
Ag3 -0.00048 0.00081 -0.00011
Ag4 -0.00042 0.00107 0.00069
Au1 -0.03425 0.06012 -0.08372
Au2 -0.00179 -0.00039 -0.00009
Au3 -0.00162 0.00026 0.00013
Au4 -0.00049 0.00085 0.00051
Tl1 -0.00249 0.00175 0.00149
Tl2 -0.00137 -0.00033 -0.00030

O21 moved by 0.01500 0.00003 0.00002
O1 0.03542 0.02999 -0.03485
O2 0.00360 -0.00289 0.01768
O3 -0.00063 0.00128 0.00020
O4 0.00247 0.00169 -0.00055
O5 -0.00348 0.00047 -0.00084
O6 0.00442 0.00054 0.00077
O7 0.00068 -0.00270 -0.01179
O8 -0.00282 -0.00212 -0.00172
O9 -0.00650 -0.00061 0.00400
O10 -0.00020 0.00255 0.00185
O11 0.00034 0.00225 -0.00059
O12 0.00053 -0.00826 0.00412
O13 -0.00723 -0.00811 0.02934
O14 0.02236 0.01371 -0.01041
O15 0.00026 -0.00241 -0.00234
O16 0.02541 -0.00875 0.00754
O17 0.00122 0.00425 0.00288
O18 0.00323 -0.00051 0.00170
O19 -0.00525 0.00147 0.00243
O20 0.00950 -0.01896 0.00034
O21 -0.19590 -0.03009 0.03751
O22 0.00028 0.00365 0.00190
O23 -0.00209 0.01060 0.00640
O24 0.00899 -0.01654 -0.01360
O25 -0.00540 -0.00069 -0.00688
O26 0.00264 0.00461 -0.00156
O27 -0.00010 0.00334 0.00114
O28 -0.00080 -0.00008 0.00113
O29 0.00137 0.00108 -0.00275
O30 0.00549 -0.00238 0.00397
O31 0.00010 0.00001 -0.00206
O32 0.00086 -0.00278 -0.00099
O33 -0.00516 0.01279 -0.02331
O34 0.00086 0.00421 0.00197
O35 -0.00125 0.00174 0.00080
O36 0.00108 -0.00155 -0.00201
K1 -0.00059 -0.00059 -0.00092
K2 -0.00335 -0.00005 0.00011
V1 0.00121 -0.00243 0.00481
V2 -0.00150 -0.00589 -0.00625
V3 0.03808 -0.00007 0.00033
V4 -0.00173 -0.00646 0.01727
V5 0.01665 0.01205 0.00468
V6 -0.00269 -0.00961 -0.00374
V7 0.06369 0.00129 -0.01926
V8 0.01238 0.02054 -0.00435
V9 -0.00214 -0.00767 -0.00400
V10 -0.00492 -0.00450 -0.00078
V11 -0.00371 0.00090 0.00890
V12 0.00752 0.00588 -0.00271
Ag1 0.00145 0.00343 -0.00124
Ag2 0.00034 0.00101 0.00023
Ag3 -0.00072 0.00137 0.00069
Ag4 -0.00346 0.00093 0.00122
Au1 -0.00009 0.00046 -0.00374
Au2 -0.00228 -0.00019 -0.00008
Au3 -0.00393 -0.00060 -0.00116
Au4 -0.00125 0.00023 0.00024
Tl1 -0.00190 -0.00015 0.00064
Tl2 -0.00147 -0.00067 -0.00232

O21 moved by -0.01500 -0.00003 -0.00002
O1 -0.03169 -0.02387 0.03570
O2 0.00254 0.00873 -0.01504
O3 -0.00055 0.00217 0.00138
O4 -0.00203 0.00030 0.00081
O5 -0.00201 -0.00044 -0.00174
O6 0.00287 -0.00023 -0.00074
O7 0.00034 0.00260 0.01145
O8 -0.00253 -0.00167 0.00011
O9 0.00790 0.00006 -0.00265
O10 0.00052 0.00119 0.00124
O11 0.00151 -0.00101 0.00042
O12 0.00250 0.00593 -0.00425
O13 0.00641 0.00863 -0.02803
O14 -0.02046 -0.01341 0.01016
O15 0.00044 0.00790 0.00279
O16 -0.02485 0.00782 -0.00527
O17 0.00138 -0.00451 -0.00359
O18 0.00004 -0.00214 0.00081
O19 0.00401 -0.00602 0.00000
O20 -0.01800 0.01474 -0.00411
O21 0.19105 0.03371 -0.04190
O22 0.00156 -0.00045 0.00068
O23 0.00369 -0.00915 -0.00351
O24 -0.00748 0.01453 0.01518
O25 -0.00033 0.00053 0.00419
O26 0.00081 0.00163 -0.00050
O27 0.00099 0.00060 0.00053
O28 0.00184 -0.00051 -0.00013
O29 0.00118 -0.00343 -0.00036
O30 0.00292 -0.00278 0.00300
O31 0.00089 -0.00385 0.00017
O32 0.00352 -0.00329 -0.00117
O33 0.00432 -0.01153 0.02400
O34 -0.00078 0.00220 0.00100
O35 0.00209 0.00002 0.00042
O36 0.00007 0.00011 0.00086
K1 0.00064 -0.00057 -0.00052
K2 0.00313 -0.00114 0.00114
V1 0.00189 0.00167 -0.00328
V2 -0.00526 -0.00178 0.00035
V3 -0.04215 -0.00420 -0.00232
V4 0.00011 0.00547 -0.01135
V5 -0.01110 -0.01646 -0.00547
V6 -0.00471 0.00788 -0.00047
V7 -0.06060 0.00099 0.02318
V8 -0.00809 -0.01900 0.00341
V9 -0.00517 -0.00133 -0.00326
V10 -0.00175 -0.00026 -0.00137
V11 0.00608 0.00279 -0.00548
V12 -0.00788 0.00166 0.00285
Ag1 -0.00029 -0.00182 -0.00181
Ag2 -0.00100 -0.00047 -0.00040
Ag3 -0.00021 -0.00045 -0.00175
Ag4 0.00291 -0.00092 0.00128
Au1 0.00108 -0.00079 0.00160
Au2 -0.00093 0.00045 0.00033
Au3 0.00084 0.00175 0.00092
Au4 -0.00056 0.00040 0.00018
Tl1 -0.00024 0.00024 0.00016
Tl2 -0.00151 0.00080 0.00021

O21 moved by -0.00054 0.01499 -0.00003
O1 0.02739 0.01018 -0.01569
O2 -0.00580 -0.00850 -0.00335
O3 -0.00116 0.00124 0.00087
O4 0.00213 0.00134 -0.00032
O5 -0.00218 -0.00100 -0.00270
O6 0.00466 -0.00106 0.00013
O7 -0.00257 -0.00217 0.01679
O8 -0.00391 -0.00411 -0.00230
O9 0.01281 0.00394 -0.01631
O10 0.00078 0.00170 0.00244
O11 0.00084 0.00303 -0.00020
O12 -0.00652 0.02751 -0.01373
O13 -0.00702 -0.00722 -0.01239
O14 0.01118 0.00386 -0.00393
O15 -0.00201 0.01467 0.00688
O16 0.01313 -0.00313 0.00528
O17 0.00845 0.00668 0.00746
O18 0.00196 -0.00095 0.00194
O19 0.00219 0.02436 -0.01317
O20 -0.01761 0.00495 -0.00420
O21 -0.02553 -0.15477 0.09784
O22 0.00039 0.00590 0.00244
O23 0.00840 0.00716 0.00773
O24 -0.00569 -0.00766 0.01058
O25 -0.00079 0.00220 -0.00693
O26 0.00084 0.00289 -0.00337
O27 -0.00032 0.00471 0.00040
O28 -0.00046 -0.00010 -0.00012
O29 0.00273 0.00017 -0.00340
O30 0.00377 -0.00249 0.00274
O31 0.00212 -0.00214 -0.00345
O32 0.00103 -0.00374 -0.00256
O33 -0.00002 0.00319 -0.00697
O34 0.00022 0.00459 0.00170
O35 0.00026 0.00097 0.00041
O36 0.00075 0.00031 -0.00217
K1 0.00089 -0.00059 0.00062
K2 0.00029 0.00110 -0.00012
V1 0.00408 0.00486 -0.00003
V2 -0.00710 0.00335 -0.00679
V3 -0.01572 0.05277 -0.03677
V4 -0.00538 -0.00481 0.01035
V5 0.01000 -0.02802 -0.02062
V6 -0.00729 -0.00791 -0.00250
V7 0.01138 0.03017 -0.00751
V8 -0.00386 0.03576 -0.00357
V9 -0.00429 -0.00819 0.00517
V10 -0.00356 -0.00373 0.00154
V11 0.00087 -0.00208 0.01342
V12 -0.00100 0.00214 0.00480
Ag1 0.00326 -0.00504 -0.00483
Ag2 -0.00071 -0.00272 0.00014
Ag3 -0.00046 0.00000 -0.00096
Ag4 -0.00117 0.00102 0.00159
Au1 0.00086 -0.00084 0.00078
Au2 -0.00168 -0.00107 -0.00060
Au3 -0.00169 -0.00097 -0.00074
Au4 -0.00102 0.00013 0.00025
Tl1 -0.00018 -0.00108 -0.00019
Tl2 -0.00105 -0.00077 -0.00176

O21 moved by 0.00054 -0.01499 0.00003
O1 -0.02412 -0.00486 0.01740
O2 0.01185 0.01413 0.00630
O3 0.00001 0.00216 0.00068
O4 -0.00169 0.00064 0.00056
O5 -0.00330 0.00105 0.00002
O6 0.00259 0.00135 -0.00014
O7 0.00375 0.00215 -0.01729
O8 -0.00142 0.00031 0.00069
O9 -0.01105 -0.00436 0.01729
O10 -0.00044 0.00199 0.00061
O11 0.00106 -0.00184 0.00000
O12 0.00915 -0.02866 0.01297
O13 0.00623 0.00800 0.01339
O14 -0.00841 -0.00288 0.00346
O15 0.00278 -0.00971 -0.00667
O16 -0.01303 0.00239 -0.00305
O17 -0.00613 -0.00723 -0.00832
O18 0.00128 -0.00166 0.00058
O19 -0.00361 -0.02990 0.01623
O20 0.00902 -0.00874 0.00047
O21 0.02389 0.15918 -0.09411
O22 0.00140 -0.00265 0.00017
O23 -0.00637 -0.00579 -0.00476
O24 0.00725 0.00524 -0.00922
O25 -0.00491 -0.00230 0.00416
O26 0.00262 0.00338 0.00125
O27 0.00123 -0.00084 0.00128
O28 0.00143 -0.00048 0.00110
O29 -0.00021 -0.00247 0.00034
O30 0.00463 -0.00267 0.00422
O31 -0.00116 -0.00166 0.00154
O32 0.00337 -0.00229 0.00042
O33 -0.00084 -0.00153 0.00685
O34 -0.00014 0.00176 0.00125
O35 0.00055 0.00078 0.00078
O36 0.00042 -0.00176 0.00095
K1 -0.00083 -0.00058 -0.00203
K2 -0.00051 -0.00229 0.00131
V1 -0.00101 -0.00558 0.00167
V2 0.00031 -0.01092 0.00107
V3 0.01053 -0.05637 0.03205
V4 0.00364 0.00381 -0.00446
V5 -0.00449 0.02382 0.01996
V6 0.00011 0.00600 -0.00189
V7 -0.00739 -0.02736 0.00881
V8 0.00517 -0.03637 0.00076
V9 -0.00302 -0.00082 -0.01263
V10 -0.00311 -0.00100 -0.00361
V11 0.00137 0.00563 -0.00957
V12 0.00079 0.00537 -0.00455
Ag1 -0.00206 0.00671 0.00168
Ag2 0.00006 0.00321 -0.00028
Ag3 -0.00048 0.00093 -0.00004
Ag4 0.00056 -0.00103 0.00098
Au1 0.00013 0.00053 -0.00290
Au2 -0.00151 0.00134 0.00086
Au3 -0.00135 0.00214 0.00052
Au4 -0.00078 0.00051 0.00018
Tl1 -0.00198 0.00118 0.00103
Tl2 -0.00193 0.00093 -0.00031

O21 moved by -0.00364 -0.00546 0.01349
O1 -0.04844 -0.02383 0.02155
O2 0.02471 0.01771 0.02131
O3 -0.00196 0.00561 0.00398
O4 -0.00319 0.00006 0.00113
O5 -0.00381 -0.00005 0.00666
O6 0.00378 0.00226 0.00081
O7 -0.01041 0.01473 0.02199
O8 -0.00327 -0.00046 0.00065
O9 -0.02115 -0.01139 0.03527
O10 -0.00108 0.00574 0.00302
O11 -0.00026 -0.00127 0.00067
O12 0.01077 -0.03520 -0.00206
O13 0.03025 -0.00526 0.06276
O14 -0.02493 -0.01891 -0.00550
O15 0.00081 0.00175 -0.00120
O16 -0.00325 0.00070 -0.00101
O17 0.00254 0.00279 -0.00615
O18 0.00090 -0.00277 0.00011
O19 0.00155 -0.02650 0.00538
O20 -0.00497 -0.00149 -0.00672
O21 0.09783 0.15248 -0.38609
O22 0.00320 -0.00463 -0.00128
O23 0.00173 0.00143 -0.00183
O24 -0.01155 0.02698 0.01590
O25 -0.00745 -0.00726 0.01609
O26 0.00225 0.00159 0.00358
O27 0.00102 -0.00013 0.00107
O28 0.00541 -0.00125 0.00413
O29 -0.00010 -0.00439 -0.00093
O30 0.00466 -0.00294 0.00427
O31 -0.00036 -0.00449 0.00626
O32 0.00407 -0.00495 -0.00010
O33 0.00237 -0.01772 0.03754
O34 -0.00125 0.00549 0.00284
O35 0.00087 0.00245 0.00327
O36 -0.00087 -0.00185 0.00486
K1 -0.00148 0.00033 -0.00368
K2 0.00044 -0.00252 0.00414
V1 0.00464 -0.00308 -0.01155
V2 -0.00063 -0.01900 -0.00817
V3 0.01776 -0.05457 0.08515
V4 0.00761 0.00751 -0.01403
V5 -0.00042 -0.01029 0.02079
V6 -0.00569 0.01292 0.00802
V7 -0.06438 -0.01132 0.08744
V8 -0.00560 -0.01309 0.03630
V9 -0.00225 0.00279 -0.01005
V10 -0.00232 -0.00166 -0.00934
V11 0.00793 0.01365 -0.03119
V12 -0.00043 0.01067 -0.02130
Ag1 -0.00082 -0.00015 0.00289
Ag2 -0.00042 0.00265 -0.00119
Ag3 0.00030 -0.00094 -0.00324
Ag4 0.00221 0.00024 -0.00052
Au1 0.00020 -0.00004 -0.00055
Au2 -0.00152 0.00168 0.00097
Au3 -0.00102 0.00021 0.00011
Au4 -0.00189 -0.00081 -0.00049
Tl1 -0.00077 0.00052 -0.00042
Tl2 -0.00195 -0.00074 -0.00232

O21 moved by 0.00364 0.00546 -0.01349
O1 0.05267 0.02970 -0.01967
O2 -0.01942 -0.01252 -0.01896
O3 0.00082 -0.00222 -0.00245
O4 0.00364 0.00193 -0.00088
O5 -0.00164 0.00005 -0.00938
O6 0.00347 -0.00202 -0.00085
O7 0.01172 -0.01525 -0.02254
O8 -0.00207 -0.00335 -0.00224
O9 0.02316 0.01106 -0.03467
O10 0.00144 -0.00207 0.00006
O11 0.00214 0.00252 -0.00083
O12 -0.00822 0.03438 0.00240
O13 -0.02984 0.00595 -0.06048
O14 0.02670 0.01922 0.00464
O15 -0.00015 0.00405 0.00183
O16 0.00250 -0.00125 0.00303
O17 0.00025 -0.00294 0.00562
O18 0.00231 0.00012 0.00240
O19 -0.00271 0.02151 -0.00296
O20 -0.00423 -0.00188 0.00290
O21 -0.09119 -0.15228 0.38728
O22 -0.00136 0.00791 0.00389
O23 -0.00005 -0.00064 0.00440
O24 0.01287 -0.02813 -0.01432
O25 0.00177 0.00713 -0.01879
O26 0.00116 0.00460 -0.00571
O27 -0.00010 0.00402 0.00059
O28 -0.00434 0.00066 -0.00312
O29 0.00265 0.00202 -0.00217
O30 0.00369 -0.00223 0.00266
O31 0.00137 0.00065 -0.00821
O32 0.00033 -0.00111 -0.00209
O33 -0.00313 0.01900 -0.03685
O34 0.00132 0.00083 0.00008
O35 -0.00002 -0.00068 -0.00206
O36 0.00202 0.00048 -0.00604
K1 0.00158 -0.00150 0.00231
K2 -0.00057 0.00134 -0.00296
V1 -0.00160 0.00242 0.01314
V2 -0.00626 0.01178 0.00234
V3 -0.02439 0.05660 -0.09939
V4 -0.00932 -0.00845 0.01975
V5 0.00580 0.00490 -0.02222
V6 -0.00172 -0.01465 -0.01220
V7 0.06084 0.01150 -0.07541
V8 0.00830 0.01264 -0.03873
V9 -0.00513 -0.01177 0.00282
V10 -0.00431 -0.00301 0.00734
V11 -0.00557 -0.01010 0.03494
V12 0.00007 -0.00314 0.02155
Ag1 0.00194 0.00177 -0.00603
Ag2 -0.00029 -0.00225 0.00105
Ag3 -0.00122 0.00181 0.00215
Ag4 -0.00269 -0.00028 0.00308
Au1 0.00080 -0.00030 -0.00147
Au2 -0.00167 -0.00145 -0.00073
Au3 -0.00194 0.00101 -0.00029
Au4 0.00009 0.00144 0.00091
Tl1 -0.00133 -0.00044 0.00121
Tl2 -0.00103 0.00091 0.00032

O22 moved by 0.01500 0.00003 0.00002
O1 0.00248 0.00300 0.00090
O2 0.00194 0.00236 0.00092
O3 -0.00020 0.00105 0.00088
O4 -0.00269 0.00344 0.00301
O5 -0.00250 0.00079 -0.00345
O6 0.00253 -0.00017 -0.00006
O7 0.00084 -0.00023 -0.00139
O8 -0.00201 -0.00149 -0.00043
O9 0.00194 0.00029 -0.00088
O10 -0.00011 0.00384 0.00079
O11 0.00064 0.00046 -0.00105
O12 0.00134 -0.00868 -0.00161
O13 -0.00117 0.00038 0.00112
O14 -0.00261 -0.00741 -0.00527
O15 0.00400 0.01017 0.00138
O16 0.00079 -0.00038 0.00135
O17 -0.00498 0.00362 0.00334
O18 0.01407 -0.02671 -0.00281
O19 -0.00114 0.00225 0.00366
O20 -0.00209 -0.00139 -0.00035
O21 -0.00076 0.00172 0.00249
O22 -0.13060 -0.00378 -0.01623
O23 0.00147 -0.00020 0.00153
O24 0.00111 -0.00010 -0.00010
O25 -0.00259 0.00008 -0.00122
O26 0.00138 0.00291 -0.00171
O27 0.00172 0.00590 0.00521
O28 -0.00004 -0.00039 0.00042
O29 -0.00157 -0.00237 -0.01597
O30 0.00434 -0.00262 0.00278
O31 -0.00022 -0.00200 -0.00111
O32 0.00292 -0.00242 -0.00055
O33 -0.00074 0.00125 -0.00069
O34 -0.00030 0.00424 0.00187
O35 0.00015 0.00162 0.00138
O36 0.00027 0.00090 0.00210
K1 0.00021 -0.00057 -0.00071
K2 -0.00034 0.00025 0.00026
V1 0.00063 -0.00003 0.00156
V2 -0.00267 -0.00446 -0.00243
V3 -0.00359 0.00177 -0.00039
V4 -0.00624 0.00101 0.00274
V5 0.00242 -0.00708 -0.00183
V6 0.04833 -0.04087 -0.01054
V7 0.00854 0.00267 0.00169
V8 -0.00087 0.00004 -0.00226
V9 -0.00052 -0.00765 -0.00624
V10 -0.00503 -0.00478 0.00473
V11 0.00137 0.00073 0.00343
V12 0.00081 0.00276 -0.00020
Ag1 -0.00174 -0.00166 -0.00085
Ag2 0.00214 0.00027 -0.00716
Ag3 -0.00056 0.00058 -0.00028
Ag4 -0.00075 0.00015 0.00169
Au1 -0.00104 0.00030 -0.00020
Au2 0.07725 0.06647 0.03902
Au3 -0.00125 0.00090 -0.00081
Au4 -0.00106 0.00037 0.00022
Tl1 -0.00195 -0.00140 -0.00036
Tl2 -0.00181 0.00031 -0.00133

O22 moved by -0.01500 -0.00003 -0.00002
O1 0.00060 0.00251 0.00086
O2 0.00423 0.00346 0.00200
O3 -0.00096 0.00237 0.00066
O4 0.00321 -0.00172 -0.00293
O5 -0.00298 -0.00074 0.00078
O6 0.00473 0.00047 0.00005
O7 0.00033 0.00010 0.00086
O8 -0.00332 -0.00230 -0.00118
O9 -0.00020 -0.00074 0.00194
O10 0.00043 -0.00013 0.00224
O11 0.00127 0.00075 0.00088
O12 0.00155 0.00646 0.00145
O13 0.00047 0.00018 0.00025
O14 0.00532 0.00800 0.00454
O15 -0.00317 -0.00459 -0.00093
O16 -0.00067 -0.00044 0.00089
O17 0.00737 -0.00414 -0.00407
O18 -0.01144 0.02473 0.00527
O19 -0.00009 -0.00688 -0.00096
O20 -0.00676 -0.00237 -0.00342
O21 0.00052 0.00275 -0.00178
O22 0.13329 0.01131 0.02184
O23 0.00032 0.00130 0.00123
O24 0.00050 -0.00235 0.00132
O25 -0.00313 -0.00022 -0.00148
O26 0.00207 0.00335 -0.00040
O27 -0.00078 -0.00199 -0.00347
O28 0.00105 -0.00020 0.00059
O29 0.00416 -0.00002 0.01267
O30 0.00406 -0.00253 0.00418
O31 0.00119 -0.00181 -0.00083
O32 0.00147 -0.00364 -0.00160
O33 -0.00005 0.00029 0.00086
O34 0.00038 0.00213 0.00106
O35 0.00066 0.00012 -0.00020
O36 0.00088 -0.00229 -0.00321
K1 -0.00016 -0.00061 -0.00072
K2 0.00012 -0.00147 0.00094
V1 0.00244 -0.00073 0.00010
V2 -0.00408 -0.00313 -0.00339
V3 -0.00161 -0.00577 -0.00202
V4 0.00448 -0.00209 0.00309
V5 0.00289 0.00321 0.00116
V6 -0.05437 0.03819 0.00608
V7 -0.00478 0.00017 -0.00008
V8 0.00132 -0.00073 -0.00094
V9 -0.00673 -0.00135 -0.00115
V10 -0.00169 0.00002 -0.00671
V11 0.00096 0.00280 0.00031
V12 -0.00105 0.00480 0.00033
Ag1 0.00286 0.00331 -0.00228
Ag2 -0.00253 0.00013 0.00649
Ag3 -0.00037 0.00037 -0.00071
Ag4 0.00012 -0.00015 0.00088
Au1 0.00204 -0.00061 -0.00194
Au2 -0.08248 -0.06948 -0.04063
Au3 -0.00180 0.00028 0.00060
Au4 -0.00074 0.00026 0.00022
Tl1 -0.00025 0.00157 0.00112
Tl2 -0.00118 -0.00015 -0.00073

O22 moved by -0.00054 0.01499 -0.00003
O1 0.00386 0.00648 -0.00417
O2 0.00822 0.00965 0.00285
O3 0.00062 0.00043 0.00137
O4 0.02094 0.00184 0.00901
O5 -0.00140 0.00073 -0.00067
O6 0.00170 0.00045 -0.00117
O7 0.00215 0.00406 -0.00345
O8 -0.00104 0.00051 0.00033
O9 0.00175 0.00063 0.00478
O10 0.00120 -0.00518 -0.00174
O11 0.00095 -0.00202 -0.00033
O12 -0.00670 0.01653 0.00673
O13 0.00257 0.00180 0.00154
O14 0.01134 0.02250 0.01232
O15 0.00221 -0.00282 -0.00248
O16 0.00002 0.00100 0.00068
O17 0.01887 0.03963 -0.03150
O18 -0.04660 0.00815 -0.01172
O19 0.00725 0.00287 0.00683
O20 -0.00577 0.00065 -0.00276
O21 0.00197 0.00661 -0.00440
O22 0.00451 -0.38789 -0.11778
O23 0.00093 0.00128 0.00063
O24 -0.00059 0.00215 0.00256
O25 -0.00263 -0.00155 0.00595
O26 0.00332 0.00495 0.00202
O27 -0.00042 -0.00626 -0.00355
O28 0.00167 -0.00028 0.00198
O29 -0.00344 -0.00561 0.03820
O30 0.00413 -0.00371 0.00579
O31 0.00125 -0.00204 0.00307
O32 0.00203 -0.00257 0.00039
O33 0.00003 0.00077 0.00434
O34 0.00174 -0.00488 -0.00203
O35 0.00065 -0.00020 0.00052
O36 0.00038 -0.00068 -0.00050
K1 0.00025 -0.00170 -0.00219
K2 0.00105 -0.00505 0.00223
V1 -0.00107 -0.00115 0.00028
V2 -0.00292 -0.00922 0.01903
V3 -0.00475 -0.01712 -0.00446
V4 -0.01544 -0.00188 -0.00155
V5 -0.00852 -0.00211 0.00370
V6 -0.04419 0.22707 0.06458
V7 -0.01361 -0.00968 -0.00603
V8 -0.00070 -0.00438 0.00276
V9 -0.01119 0.00180 -0.01081
V10 0.00159 0.00962 -0.01452
V11 -0.00112 0.00020 -0.00550
V12 -0.00122 0.00523 -0.00519
Ag1 0.00011 0.00802 -0.00735
Ag2 0.00031 0.00179 0.00016
Ag3 -0.00056 0.00043 -0.00070
Ag4 0.00080 -0.00125 -0.00013
Au1 0.00306 -0.00035 -0.00267
Au2 0.06167 0.08385 0.04006
Au3 -0.00079 0.00134 -0.00064
Au4 -0.00041 0.00111 0.00114
Tl1 0.00138 0.00444 0.00487
Tl2 -0.00145 0.00098 -0.00072

O22 moved by 0.00054 -0.01499 0.00003
O1 -0.00077 -0.00097 0.00595
O2 -0.00197 -0.00373 0.00010
O3 -0.00176 0.00294 0.00016
O4 -0.02089 0.00001 -0.00904
O5 -0.00405 -0.00067 -0.00199
O6 0.00552 -0.00016 0.00113
O7 -0.00092 -0.00416 0.00289
O8 -0.00426 -0.00427 -0.00192
O9 -0.00002 -0.00111 -0.00370
O10 -0.00081 0.00870 0.00475
O11 0.00090 0.00329 0.00016
O12 0.00960 -0.01866 -0.00694
O13 -0.00319 -0.00123 -0.00017
O14 -0.00840 -0.02108 -0.01267
O15 -0.00152 0.00801 0.00286
O16 0.00009 -0.00180 0.00155
O17 -0.01582 -0.03904 0.02969
O18 0.04802 -0.01096 0.01357
O19 -0.00842 -0.00764 -0.00414
O20 -0.00317 -0.00441 -0.00106
O21 -0.00217 -0.00210 0.00506
O22 0.00804 0.37607 0.11617
O23 0.00081 -0.00012 0.00215
O24 0.00221 -0.00444 -0.00126
O25 -0.00307 0.00142 -0.00864
O26 0.00015 0.00133 -0.00410
O27 0.00132 0.00998 0.00510
O28 -0.00065 -0.00032 -0.00096
O29 0.00599 0.00273 -0.04074
O30 0.00426 -0.00148 0.00122
O31 -0.00024 -0.00177 -0.00497
O32 0.00235 -0.00351 -0.00255
O33 -0.00080 0.00074 -0.00411
O34 -0.00162 0.01109 0.00492
O35 0.00016 0.00195 0.00068
O36 0.00078 -0.00076 -0.00072
K1 -0.00021 0.00051 0.00075
K2 -0.00126 0.00378 -0.00101
V1 0.00411 0.00042 0.00139
V2 -0.00381 0.00167 -0.02435
V3 -0.00046 0.01292 0.00202
V4 0.01353 0.00078 0.00734
V5 0.01366 -0.00145 -0.00434
V6 0.03190 -0.20819 -0.06051
V7 0.01694 0.01227 0.00745
V8 0.00114 0.00360 -0.00595
V9 0.00378 -0.01057 0.00353
V10 -0.00823 -0.01415 0.01235
V11 0.00345 0.00335 0.00918
V12 0.00095 0.00231 0.00529
Ag1 0.00145 -0.00716 0.00492
Ag2 -0.00078 -0.00141 -0.00050
Ag3 -0.00037 0.00051 -0.00030
Ag4 -0.00140 0.00123 0.00267
Au1 -0.00199 0.00005 0.00049
Au2 -0.06952 -0.08866 -0.04333
Au3 -0.00227 -0.00015 0.00042
Au4 -0.00139 -0.00047 -0.00068
Tl1 -0.00345 -0.00424 -0.00393
Tl2 -0.00151 -0.00082 -0.00131

O22 moved by -0.00364 -0.00546 0.01349
O1 0.00150 0.00269 0.00027
O2 0.00222 0.00118 0.00159
O3 -0.00074 0.00172 0.00111
O4 0.00165 0.00420 -0.01025
O5 -0.00429 -0.00237 0.00422
O6 0.00428 -0.00002 0.00026
O7 -0.00018 -0.00085 0.00110
O8 -0.00266 -0.00203 -0.00055
O9 0.00081 -0.00050 0.00092
O10 0.00046 0.00070 0.00352
O11 0.00122 0.00119 -0.00011
O12 0.00295 0.00023 -0.00506
O13 -0.00030 0.00031 0.00050
O14 0.00069 -0.00057 -0.00100
O15 -0.00253 -0.00198 -0.00127
O16 -0.00034 -0.00069 0.00075
O17 -0.00331 -0.02390 0.00318
O18 0.00508 -0.00099 -0.00491
O19 0.00015 -0.00134 -0.00206
O20 -0.00593 -0.00289 -0.00334
O21 -0.00016 0.00181 -0.00047
O22 0.01755 0.03709 -0.05952
O23 0.00059 0.00026 0.00132
O24 0.00182 0.00043 -0.00009
O25 -0.00280 0.00022 -0.00129
O26 0.00205 0.00403 0.00016
O27 0.00316 0.00651 0.00504
O28 0.00117 0.00003 0.00060
O29 -0.00182 0.01331 0.01856
O30 0.00337 -0.00249 0.00322
O31 0.00057 -0.00217 0.00080
O32 0.00398 -0.00138 -0.00017
O33 -0.00044 0.00144 0.00025
O34 -0.00119 0.00280 0.00308
O35 0.00044 0.00093 0.00076
O36 0.00050 -0.00096 -0.00239
K1 -0.00012 -0.00052 -0.00099
K2 -0.00025 -0.00021 0.00068
V1 0.00200 0.00029 -0.00137
V2 -0.00299 0.00143 -0.01229
V3 -0.00167 -0.00101 -0.00010
V4 -0.00017 -0.00118 0.00340
V5 0.00585 0.00099 0.00410
V6 -0.01038 -0.01523 0.03019
V7 0.00212 0.00123 0.00203
V8 0.00063 0.00038 -0.00078
V9 -0.00624 -0.00939 -0.00428
V10 0.00135 0.00063 -0.01115
V11 0.00053 0.00145 0.00074
V12 -0.00082 0.00295 -0.00026
Ag1 0.00293 -0.00825 0.00879
Ag2 -0.00744 -0.00078 0.00891
Ag3 -0.00033 0.00063 -0.00098
Ag4 -0.00017 -0.00013 0.00122
Au1 0.00044 -0.00042 -0.00073
Au2 -0.00865 -0.00864 0.01232
Au3 -0.00216 0.00044 0.00139
Au4 -0.00075 -0.00058 0.00213
Tl1 -0.00143 -0.00052 -0.00006
Tl2 -0.00189 0.00053 -0.00169

O22 moved by 0.00364 0.00546 -0.01349
O1 0.00157 0.00279 0.00154
O2 0.00394 0.00461 0.00132
O3 -0.00041 0.00169 0.00043
O4 -0.00139 -0.00243 0.01036
O5 -0.00120 0.00243 -0.00689
O6 0.00297 0.00032 -0.00025
O7 0.00136 0.00069 -0.00160
O8 -0.00267 -0.00177 -0.00107
O9 0.00093 0.00003 0.00012
O10 -0.00016 0.00314 -0.00050
O11 0.00061 0.00009 -0.00006
O12 -0.00006 -0.00244 0.00487
O13 -0.00039 0.00023 0.00087
O14 0.00197 0.00121 0.00026
O15 0.00331 0.00755 0.00175
O16 0.00046 -0.00013 0.00148
O17 0.00579 0.02387 -0.00366
O18 -0.00163 -0.00173 0.00754
O19 -0.00150 -0.00345 0.00464
O20 -0.00291 -0.00089 -0.00041
O21 -0.00008 0.00264 0.00121
O22 -0.01782 -0.03263 0.06203
O23 0.00116 0.00087 0.00145
O24 -0.00018 -0.00291 0.00131
O25 -0.00291 -0.00034 -0.00147
O26 0.00139 0.00222 -0.00229
O27 -0.00219 -0.00251 -0.00327
O28 -0.00018 -0.00062 0.00042
O29 0.00437 -0.01521 -0.02167
O30 0.00501 -0.00265 0.00371
O31 0.00041 -0.00165 -0.00277
O32 0.00041 -0.00468 -0.00200
O33 -0.00035 0.00010 -0.00012
O34 0.00120 0.00365 -0.00005
O35 0.00037 0.00085 0.00045
O36 0.00068 -0.00049 0.00122
K1 0.00017 -0.00064 -0.00042
K2 0.00002 -0.00095 0.00051
V1 0.00107 -0.00103 0.00303
V2 -0.00374 -0.00907 0.00635
V3 -0.00354 -0.00292 -0.00230
V4 -0.00148 0.00013 0.00245
V5 -0.00050 -0.00482 -0.00484
V6 0.00354 0.01138 -0.03510
V7 0.00162 0.00168 -0.00039
V8 -0.00018 -0.00106 -0.00245
V9 -0.00096 0.00035 -0.00300
V10 -0.00806 -0.00551 0.00920
V11 0.00180 0.00213 0.00305
V12 0.00059 0.00457 0.00042
Ag1 -0.00152 0.00935 -0.01151
Ag2 0.00722 0.00113 -0.00954
Ag3 -0.00061 0.00032 -0.00001
Ag4 -0.00046 0.00014 0.00136
Au1 0.00054 0.00010 -0.00137
Au2 0.00629 0.01012 -0.01148
Au3 -0.00090 0.00074 -0.00159
Au4 -0.00107 0.00121 -0.00173
Tl1 -0.00072 0.00059 0.00084
Tl2 -0.00109 -0.00038 -0.00038

O23 moved by 0.01500 0.00003 0.00002
O1 0.00018 0.00362 -0.01645
O2 0.00439 0.00384 0.00179
O3 -0.00099 0.00179 0.00082
O4 0.00085 0.00104 -0.00003
O5 -0.00271 0.00019 -0.00135
O6 0.00422 0.00028 0.00029
O7 -0.00022 0.00026 -0.00030
O8 -0.00312 -0.00223 -0.00147
O9 -0.00063 -0.00065 0.00100
O10 -0.00002 0.00214 0.00177
O11 0.00040 0.00173 0.00018
O12 0.00239 0.00326 0.00873
O13 -0.00995 0.00364 0.00710
O14 0.00388 0.00135 0.00072
O15 0.00021 0.00197 0.00000
O16 0.02287 -0.01949 0.00146
O17 0.00070 0.00000 0.00017
O18 0.00238 -0.00143 0.00159
O19 -0.00152 -0.00281 0.00303
O20 -0.00663 -0.00725 -0.00392
O21 -0.00300 0.00948 0.00346
O22 0.00147 0.00169 0.00118
O23 -0.12602 0.16596 0.04370
O24 0.00773 0.00896 -0.00232
O25 -0.00339 -0.00017 -0.00324
O26 0.00185 0.00331 -0.00116
O27 0.00113 -0.00864 -0.00377
O28 -0.00001 -0.00061 0.00061
O29 0.00203 -0.00079 -0.00165
O30 0.00442 -0.00280 0.00362
O31 0.00109 -0.00161 -0.00227
O32 0.00061 -0.00401 -0.00214
O33 -0.00069 0.00070 -0.00155
O34 -0.00081 0.00322 0.00151
O35 -0.00029 0.00163 0.00044
O36 0.00064 -0.00095 -0.00061
K1 -0.00006 -0.00051 -0.00066
K2 -0.00114 -0.00006 0.00139
V1 0.00210 -0.00062 0.00185
V2 -0.00343 -0.00466 -0.00344
V3 0.00128 -0.00622 -0.00501
V4 -0.00175 -0.00366 0.00845
V5 0.00725 -0.00108 0.00020
V6 -0.00424 -0.00085 -0.00293
V7 0.00258 -0.00559 0.00054
V8 0.10014 -0.15464 -0.04935
V9 -0.00462 0.00062 -0.00234
V10 -0.00426 -0.00304 -0.00078
V11 0.00082 0.00202 0.00236
V12 0.00126 0.00463 0.00049
Ag1 0.00238 0.00039 0.00002
Ag2 -0.00026 0.00088 -0.00067
Ag3 -0.00118 0.00069 0.00010
Ag4 -0.00142 0.00087 0.00045
Au1 0.00046 0.00002 -0.00180
Au2 -0.00240 0.00001 -0.00036
Au3 0.00312 -0.00110 0.00043
Au4 -0.00106 0.00042 -0.00005
Tl1 -0.00122 0.00001 0.00051
Tl2 0.00210 0.00487 0.00967

O23 moved by -0.01500 -0.00003 -0.00002
O1 0.00280 0.00191 0.01842
O2 0.00179 0.00197 0.00113
O3 -0.00018 0.00163 0.00075
O4 -0.00042 0.00095 0.00028
O5 -0.00278 -0.00015 -0.00131
O6 0.00306 0.00001 -0.00028
O7 0.00141 -0.00041 -0.00021
O8 -0.00220 -0.00156 -0.00012
O9 0.00238 0.00017 0.00007
O10 0.00035 0.00156 0.00130
O11 0.00148 -0.00053 -0.00036
O12 0.00047 -0.00544 -0.00913
O13 0.00939 -0.00285 -0.00578
O14 -0.00110 -0.00044 -0.00130
O15 0.00051 0.00346 0.00044
O16 -0.02211 0.01808 0.00081
O17 0.00182 -0.00034 -0.00089
O18 0.00086 -0.00119 0.00094
O19 0.00023 -0.00196 -0.00045
O20 -0.00216 0.00359 0.00021
O21 0.00276 -0.00514 -0.00288
O22 0.00033 0.00153 0.00144
O23 0.13065 -0.16236 -0.04016
O24 -0.00637 -0.01172 0.00370
O25 -0.00232 0.00004 0.00055
O26 0.00158 0.00295 -0.00096
O27 -0.00019 0.01268 0.00549
O28 0.00103 0.00002 0.00041
O29 0.00049 -0.00152 -0.00145
O30 0.00399 -0.00236 0.00333
O31 -0.00012 -0.00220 0.00034
O32 0.00380 -0.00203 -0.00001
O33 -0.00008 0.00081 0.00177
O34 0.00088 0.00314 0.00141
O35 0.00111 0.00009 0.00077
O36 0.00053 -0.00050 -0.00059
K1 0.00012 -0.00066 -0.00076
K2 0.00093 -0.00113 -0.00018
V1 0.00096 -0.00015 -0.00021
V2 -0.00333 -0.00293 -0.00234
V3 -0.00657 0.00226 0.00265
V4 0.00007 0.00269 -0.00270
V5 -0.00212 -0.00270 -0.00092
V6 -0.00300 -0.00100 -0.00140
V7 0.00084 0.00849 0.00101
V8 -0.10225 0.15178 0.04535
V9 -0.00267 -0.00966 -0.00498
V10 -0.00241 -0.00167 -0.00127
V11 0.00151 0.00157 0.00137
V12 -0.00153 0.00291 -0.00027
Ag1 -0.00177 0.00155 -0.00321
Ag2 -0.00040 -0.00036 0.00050
Ag3 0.00026 0.00024 -0.00112
Ag4 0.00079 -0.00086 0.00209
Au1 0.00052 -0.00034 -0.00030
Au2 -0.00080 0.00025 0.00062
Au3 -0.00606 0.00220 -0.00066
Au4 -0.00074 0.00022 0.00047
Tl1 -0.00092 0.00009 0.00029
Tl2 -0.00522 -0.00470 -0.01171

O23 moved by -0.00054 0.01499 -0.00003
O1 -0.00322 -0.00757 0.03321
O2 0.00300 0.00323 0.00235
O3 -0.00245 0.00312 0.00223
O4 -0.00118 0.00077 0.00021
O5 -0.00223 0.00046 -0.00156
O6 0.00822 0.00095 0.00450
O7 0.00108 -0.00004 0.00245
O8 -0.00197 -0.00059 0.00121
O9 0.00193 0.00017 0.00172
O10 0.00077 0.00085 0.00143
O11 0.00199 -0.00434 -0.00168
O12 0.00106 -0.00692 -0.00709
O13 0.01165 0.03278 -0.02954
O14 0.00048 0.00160 -0.00036
O15 0.00018 0.00578 0.00141
O16 -0.03896 -0.00902 -0.01107
O17 0.00255 -0.00015 0.00102
O18 0.00076 -0.00081 0.00105
O19 0.00067 0.00063 -0.00189
O20 -0.00074 0.00881 0.00225
O21 0.00974 0.00883 0.00678
O22 0.00013 0.00229 0.00103
O23 0.16316 -0.49081 -0.12654
O24 0.00012 -0.00875 0.00069
O25 -0.00124 0.00153 -0.00146
O26 0.00206 0.00376 -0.00083
O27 -0.00517 0.02043 0.00879
O28 -0.00111 -0.00054 -0.00109
O29 0.00074 -0.00074 -0.00218
O30 0.00533 -0.00145 0.00294
O31 -0.00035 -0.00158 0.00090
O32 0.00547 0.00139 0.00033
O33 0.00076 0.00292 -0.00059
O34 0.00002 0.00194 0.00117
O35 0.00118 -0.00478 -0.00117
O36 0.00100 -0.00095 -0.00085
K1 -0.00020 -0.00193 -0.00126
K2 0.00119 -0.00148 -0.00074
V1 0.00125 -0.00265 -0.00299
V2 -0.00774 -0.00345 -0.00456
V3 -0.00833 0.00499 -0.00370
V4 0.00278 0.00783 -0.00460
V5 -0.00462 -0.00805 -0.00461
V6 -0.00277 -0.00313 -0.00173
V7 -0.00644 0.00502 0.00340
V8 -0.13975 0.45759 0.13027
V9 -0.00273 -0.01724 -0.00620
V10 -0.00430 -0.00245 -0.00099
V11 0.00040 0.00093 0.00198
V12 -0.00191 0.00230 0.01799
Ag1 0.01171 -0.00209 -0.00112
Ag2 -0.00017 -0.00040 0.00096
Ag3 -0.00020 0.00087 -0.00100
Ag4 0.00044 -0.00076 0.00219
Au1 0.00115 -0.00163 0.00030
Au2 -0.00100 0.00033 0.00097
Au3 0.00087 0.00426 0.00084
Au4 -0.00074 0.00125 -0.00004
Tl1 -0.00042 0.00077 -0.00002
Tl2 -0.00400 -0.00406 -0.01513

O23 moved by 0.00054 -0.01499 0.00003
O1 0.00621 0.01368 -0.03176
O2 0.00320 0.00261 0.00057
O3 0.00131 0.00027 -0.00070
O4 0.00166 0.00122 0.00004
O5 -0.00326 -0.00042 -0.00109
O6 -0.00099 -0.00065 -0.00452
O7 0.00010 -0.00008 -0.00298
O8 -0.00336 -0.00320 -0.00281
O9 -0.00022 -0.00066 -0.00065
O10 -0.00044 0.00287 0.00163
O11 -0.00013 0.00558 0.00149
O12 0.00186 0.00485 0.00703
O13 -0.01256 -0.03280 0.03159
O14 0.00235 -0.00065 -0.00018
O15 0.00053 -0.00037 -0.00099
O16 0.03979 0.00876 0.01373
O17 -0.00006 -0.00018 -0.00174
O18 0.00250 -0.00181 0.00148
O19 -0.00199 -0.00539 0.00448
O20 -0.00814 -0.01281 -0.00607
O21 -0.01015 -0.00430 -0.00615
O22 0.00167 0.00094 0.00157
O23 -0.17681 0.52596 0.14223
O24 0.00157 0.00647 0.00055
O25 -0.00450 -0.00168 -0.00126
O26 0.00138 0.00250 -0.00129
O27 0.00592 -0.01624 -0.00698
O28 0.00211 -0.00005 0.00211
O29 0.00178 -0.00156 -0.00093
O30 0.00306 -0.00373 0.00403
O31 0.00132 -0.00223 -0.00281
O32 -0.00107 -0.00745 -0.00247
O33 -0.00156 -0.00138 0.00077
O34 0.00010 0.00449 0.00179
O35 -0.00039 0.00664 0.00240
O36 0.00016 -0.00049 -0.00035
K1 0.00024 0.00076 -0.00017
K2 -0.00143 0.00030 0.00195
V1 0.00180 0.00192 0.00465
V2 0.00104 -0.00417 -0.00122
V3 0.00312 -0.00911 0.00119
V4 -0.00453 -0.00887 0.01045
V5 0.00995 0.00427 0.00396
V6 -0.00447 0.00125 -0.00261
V7 0.00992 -0.00250 -0.00186
V8 0.15571 -0.49310 -0.14711
V9 -0.00455 0.00822 -0.00114
V10 -0.00235 -0.00229 -0.00108
V11 0.00194 0.00265 0.00175
V12 0.00170 0.00512 -0.01798
Ag1 -0.01059 0.00390 -0.00194
Ag2 -0.00049 0.00095 -0.00113
Ag3 -0.00074 0.00008 0.00002
Ag4 -0.00107 0.00077 0.00034
Au1 -0.00019 0.00133 -0.00243
Au2 -0.00221 -0.00007 -0.00071
Au3 -0.00408 -0.00319 -0.00108
Au4 -0.00107 -0.00061 0.00047
Tl1 -0.00172 -0.00067 0.00082
Tl2 0.00101 0.00432 0.01308

O23 moved by -0.00364 -0.00546 0.01349
O1 -0.00559 0.01872 0.01940
O2 0.00450 0.00438 0.00243
O3 -0.00123 0.00260 0.00141
O4 -0.00111 0.00075 0.00037
O5 -0.00235 0.00041 -0.00143
O6 0.00605 0.00055 0.00260
O7 0.00075 0.00053 0.00047
O8 -0.00238 -0.00097 0.00057
O9 0.00088 -0.00047 0.00243
O10 0.00046 0.00196 0.00172
O11 0.00091 0.00031 0.00012
O12 0.00310 0.00097 0.00356
O13 0.00037 -0.02554 0.00374
O14 0.00009 -0.00029 -0.00090
O15 0.00048 0.00249 0.00041
O16 -0.00283 0.00010 -0.00511
O17 0.00154 -0.00024 0.00036
O18 0.00164 -0.00131 0.00124
O19 -0.00037 -0.00239 0.00036
O20 -0.00395 -0.00028 -0.00154
O21 0.00150 0.00378 -0.00237
O22 0.00118 0.00068 0.00113
O23 0.01081 0.02191 -0.05757
O24 -0.00214 -0.00472 0.00101
O25 -0.00398 -0.00170 0.00315
O26 0.00195 0.00322 -0.00077
O27 0.00085 0.00227 -0.00025
O28 0.00143 -0.00030 0.00075
O29 0.00129 -0.00100 -0.00213
O30 0.00514 -0.00175 0.00296
O31 0.00046 -0.00189 -0.00053
O32 0.00152 -0.00393 -0.00123
O33 -0.00115 0.00033 0.00079
O34 0.00049 0.00370 0.00138
O35 0.00075 0.00126 0.00050
O36 0.00067 -0.00094 -0.00034
K1 -0.00016 -0.00115 -0.00128
K2 0.00041 -0.00112 0.00054
V1 0.00121 -0.00181 -0.00084
V2 -0.00554 -0.00482 -0.00429
V3 -0.00591 -0.00568 -0.00324
V4 0.00235 0.00409 -0.00614
V5 0.00104 -0.00243 -0.00015
V6 -0.00373 0.00002 -0.00156
V7 0.00385 0.00343 0.00416
V8 -0.00498 -0.02140 0.04193
V9 -0.00288 -0.00408 -0.00289
V10 -0.00410 -0.00277 -0.00091
V11 0.00139 0.00238 -0.00001
V12 0.00158 0.00568 -0.00917
Ag1 -0.00038 0.00087 -0.00094
Ag2 -0.00079 0.00090 -0.00077
Ag3 -0.00003 0.00036 -0.00074
Ag4 -0.00052 0.00034 0.00123
Au1 0.00043 -0.00015 -0.00049
Au2 -0.00134 0.00037 0.00042
Au3 -0.00268 0.00023 0.00086
Au4 -0.00126 0.00040 0.00023
Tl1 -0.00065 0.00067 -0.00053
Tl2 0.00086 0.00249 0.00589

O23 moved by 0.00364 0.00546 -0.01349
O1 0.00881 -0.01363 -0.01805
O2 0.00169 0.00144 0.00050
O3 0.00007 0.00081 0.00014
O4 0.00158 0.00124 -0.00010
O5 -0.00314 -0.00036 -0.00124
O6 0.00126 -0.00025 -0.00256
O7 0.00044 -0.00068 -0.00094
O8 -0.00296 -0.00284 -0.00219
O9 0.00084 -0.00002 -0.00135
O10 -0.00012 0.00174 0.00135
O11 0.00097 0.00090 -0.00030
O12 -0.00026 -0.00312 -0.00380
O13 -0.00105 0.02548 -0.00230
O14 0.00268 0.00121 0.00033
O15 0.00023 0.00300 0.00005
O16 0.00255 -0.00099 0.00718
O17 0.00100 -0.00010 -0.00105
O18 0.00161 -0.00131 0.00129
O19 -0.00092 -0.00237 0.00221
O20 -0.00485 -0.00325 -0.00214
O21 -0.00163 0.00075 0.00310
O22 0.00063 0.00257 0.00148
O23 -0.00753 -0.02453 0.05920
O24 0.00367 0.00221 0.00025
O25 -0.00176 0.00156 -0.00586
O26 0.00149 0.00303 -0.00134
O27 0.00006 0.00159 0.00189
O28 -0.00040 -0.00028 0.00026
O29 0.00124 -0.00130 -0.00098
O30 0.00328 -0.00339 0.00398
O31 0.00051 -0.00192 -0.00141
O32 0.00285 -0.00215 -0.00094
O33 0.00037 0.00120 -0.00062
O34 -0.00039 0.00267 0.00157
O35 0.00009 0.00049 0.00073
O36 0.00049 -0.00051 -0.00087
K1 0.00020 -0.00003 -0.00015
K2 -0.00063 -0.00006 0.00065
V1 0.00188 0.00107 0.00247
V2 -0.00125 -0.00279 -0.00152
V3 0.00070 0.00175 0.00078
V4 -0.00409 -0.00514 0.01201
V5 0.00406 -0.00144 -0.00064
V6 -0.00351 -0.00191 -0.00278
V7 -0.00036 -0.00061 -0.00253
V8 0.00406 0.02537 -0.04364
V9 -0.00440 -0.00492 -0.00440
V10 -0.00259 -0.00197 -0.00114
V11 0.00095 0.00121 0.00376
V12 -0.00183 0.00185 0.00924
Ag1 0.00172 0.00074 -0.00213
Ag2 0.00013 -0.00038 0.00061
Ag3 -0.00090 0.00058 -0.00027
Ag4 -0.00009 -0.00034 0.00135
Au1 0.00056 -0.00019 -0.00159
Au2 -0.00187 -0.00010 -0.00016
Au3 -0.00042 0.00098 -0.00108
Au4 -0.00054 0.00024 0.00019
Tl1 -0.00149 -0.00058 0.00132
Tl2 -0.00376 -0.00222 -0.00782

O24 moved by 0.01500 0.00003 0.00002
O1 0.00234 0.00339 -0.00009
O2 0.00262 0.00250 0.00071
O3 0.00031 0.00160 -0.00002
O4 0.00093 0.00111 0.00036
O5 -0.00258 0.00020 -0.00316
O6 0.00370 0.00003 -0.00022
O7 0.00102 -0.00039 -0.00198
O8 -0.00294 -0.00222 -0.00113
O9 0.00145 -0.00011 -0.00064
O10 0.00012 0.00158 0.00103
O11 0.00100 0.00081 -0.00002
O12 0.00076 0.00046 -0.00051
O13 0.01208 -0.00496 0.00248
O14 -0.02533 0.02197 0.00134
O15 0.00050 0.00198 -0.00014
O16 0.00640 0.00236 0.00301
O17 0.00070 -0.00067 -0.00108
O18 0.00182 -0.00196 0.00118
O19 -0.00090 -0.00417 0.00109
O20 -0.00390 -0.00247 -0.00203
O21 0.00808 -0.00408 -0.01345
O22 0.00121 0.00026 0.00194
O23 0.00802 0.00008 -0.00017
O24 -0.10413 0.11477 0.03808
O25 -0.00333 -0.00070 0.00007
O26 0.00121 0.00208 -0.00102
O27 0.00093 0.00159 0.00144
O28 0.00214 -0.00029 0.00114
O29 0.00007 -0.00282 -0.00009
O30 0.00519 -0.00330 0.00375
O31 -0.00014 -0.00255 -0.00082
O32 0.00212 -0.00378 -0.00108
O33 -0.00208 -0.00581 0.00761
O34 0.00009 -0.00412 -0.00013
O35 0.00122 0.00114 0.00263
O36 0.00004 0.00116 -0.00056
K1 -0.00005 -0.00041 -0.00054
K2 -0.00011 -0.00103 0.00050
V1 0.00167 0.00043 0.00210
V2 -0.00373 -0.00332 -0.00098
V3 -0.00200 -0.00472 0.00509
V4 -0.00163 -0.00071 0.00266
V5 0.00193 0.00093 0.00128
V6 -0.00369 0.00160 -0.00193
V7 0.10130 -0.11672 -0.02922
V8 -0.00934 -0.00228 0.00028
V9 -0.00323 -0.00167 -0.00384
V10 -0.00370 0.00300 0.00002
V11 0.00382 0.00246 -0.00036
V12 -0.00114 0.00439 -0.00573
Ag1 0.00021 0.00724 -0.00666
Ag2 -0.00019 0.00024 0.00000
Ag3 -0.00148 -0.00071 -0.00206
Ag4 0.00008 -0.00018 0.00126
Au1 0.00009 -0.00003 -0.00142
Au2 -0.00158 -0.00009 0.00020
Au3 0.00772 -0.00285 0.00017
Au4 -0.00100 0.00005 -0.00003
Tl1 -0.00129 -0.00008 0.00034
Tl2 -0.00350 -0.00023 -0.00065

O24 moved by -0.01500 -0.00003 -0.00002
O1 0.00071 0.00211 0.00183
O2 0.00357 0.00333 0.00221
O3 -0.00148 0.00180 0.00157
O4 -0.00049 0.00088 -0.00011
O5 -0.00291 -0.00016 0.00054
O6 0.00357 0.00027 0.00022
O7 0.00016 0.00024 0.00149
O8 -0.00239 -0.00158 -0.00048
O9 0.00026 -0.00037 0.00170
O10 0.00019 0.00215 0.00206
O11 0.00087 0.00041 -0.00016
O12 0.00213 -0.00259 0.00030
O13 -0.01252 0.00521 -0.00108
O14 0.02812 -0.02101 -0.00199
O15 0.00020 0.00345 0.00059
O16 -0.00645 -0.00326 -0.00082
O17 0.00181 0.00034 0.00039
O18 0.00143 -0.00065 0.00136
O19 -0.00047 -0.00042 0.00155
O20 -0.00498 -0.00132 -0.00175
O21 -0.00836 0.00832 0.01412
O22 0.00060 0.00302 0.00066
O23 -0.00611 0.00105 0.00288
O24 0.10715 -0.11620 -0.03644
O25 -0.00241 0.00056 -0.00280
O26 0.00225 0.00419 -0.00108
O27 -0.00004 0.00238 0.00024
O28 -0.00116 -0.00029 -0.00013
O29 0.00249 0.00056 -0.00306
O30 0.00318 -0.00183 0.00320
O31 0.00114 -0.00124 -0.00113
O32 0.00225 -0.00228 -0.00108
O33 0.00129 0.00753 -0.00770
O34 0.00001 0.01069 0.00315
O35 -0.00039 0.00061 -0.00138
O36 0.00113 -0.00264 -0.00063
K1 0.00010 -0.00076 -0.00088
K2 -0.00012 -0.00014 0.00071
V1 0.00140 -0.00118 -0.00045
V2 -0.00301 -0.00430 -0.00486
V3 -0.00322 0.00079 -0.00753
V4 -0.00008 -0.00032 0.00323
V5 0.00337 -0.00471 -0.00206
V6 -0.00358 -0.00359 -0.00245
V7 -0.09928 0.11873 0.03073
V8 0.01002 0.00163 -0.00346
V9 -0.00406 -0.00744 -0.00342
V10 -0.00297 -0.00786 -0.00210
V11 -0.00158 0.00109 0.00421
V12 0.00104 0.00312 0.00588
Ag1 0.00082 -0.00579 0.00369
Ag2 -0.00047 0.00029 -0.00016
Ag3 0.00065 0.00164 0.00095
Ag4 -0.00067 0.00021 0.00129
Au1 0.00089 -0.00028 -0.00068
Au2 -0.00162 0.00035 0.00005
Au3 -0.01099 0.00414 -0.00039
Au4 -0.00081 0.00058 0.00046
Tl1 -0.00084 0.00018 0.00047
Tl2 0.00057 0.00036 -0.00145

O24 moved by -0.00054 0.01499 -0.00003
O1 0.00030 0.00183 0.00011
O2 0.00204 0.00245 0.00228
O3 -0.00113 0.00547 0.00384
O4 -0.00054 0.00082 -0.00023
O5 -0.00334 -0.00036 0.00205
O6 0.00386 0.00025 0.00073
O7 0.00017 -0.00142 0.00342
O8 -0.00167 -0.00105 0.00001
O9 0.00037 0.00134 -0.00170
O10 0.00113 0.00223 0.00228
O11 0.00067 0.00079 -0.00036
O12 0.00394 -0.00504 -0.00518
O13 -0.01238 -0.00372 -0.00160
O14 0.04181 0.03280 0.02325
O15 -0.00073 0.00453 0.00184
O16 -0.00313 -0.00334 0.00059
O17 0.00083 0.00029 0.00485
O18 0.00207 0.00090 0.00228
O19 -0.00768 0.01117 0.00399
O20 -0.00575 -0.00243 -0.00185
O21 -0.01586 -0.00420 0.02420
O22 0.00209 0.00490 0.00481
O23 0.01095 -0.00663 -0.00252
O24 0.11517 -0.45545 -0.10134
O25 -0.00379 0.00006 -0.00400
O26 0.00207 0.00539 -0.00181
O27 0.00055 0.01211 0.00072
O28 -0.00051 0.00009 -0.00012
O29 0.00390 0.00441 -0.00760
O30 0.00196 -0.00089 0.00238
O31 0.00156 0.00090 -0.00281
O32 0.00157 -0.00128 -0.00104
O33 -0.00482 0.02923 -0.03084
O34 -0.00611 0.01856 0.00689
O35 0.00526 -0.00597 0.00174
O36 0.00221 -0.00488 -0.00182
K1 0.00001 -0.00087 -0.00075
K2 -0.00151 0.00089 -0.00118
V1 0.00208 -0.00429 -0.00155
V2 -0.00288 -0.00290 -0.00864
V3 -0.00301 0.00460 -0.00691
V4 -0.00035 -0.00086 0.00430
V5 0.00695 -0.00326 -0.00896
V6 -0.00152 -0.02014 -0.00683
V7 -0.12526 0.38382 0.09936
V8 0.00485 0.01301 0.00024
V9 -0.00268 -0.01886 0.00032
V10 -0.00244 -0.01634 -0.00182
V11 -0.00576 -0.00204 0.01604
V12 0.00403 0.01076 0.00741
Ag1 0.00070 0.01498 -0.01222
Ag2 -0.00027 -0.00033 -0.00033
Ag3 -0.00062 -0.00143 -0.00564
Ag4 -0.00115 0.00224 0.00297
Au1 0.00073 -0.00055 -0.00036
Au2 -0.00219 -0.00021 -0.00074
Au3 -0.00401 -0.00063 0.00074
Au4 -0.00082 0.00037 0.00038
Tl1 -0.00080 -0.00036 -0.00052
Tl2 -0.00118 -0.00147 -0.00275

O24 moved by 0.00054 -0.01499 0.00003
O1 0.00282 0.00369 0.00166
O2 0.00414 0.00338 0.00063
O3 0.00000 -0.00210 -0.00231
O4 0.00099 0.00116 0.00047
O5 -0.00215 0.00039 -0.00467
O6 0.00340 0.00004 -0.00074
O7 0.00102 0.00129 -0.00396
O8 -0.00365 -0.00275 -0.00162
O9 0.00139 -0.00183 0.00279
O10 -0.00076 0.00144 0.00076
O11 0.00120 0.00044 0.00018
O12 -0.00110 0.00307 0.00513
O13 0.01175 0.00450 0.00307
O14 -0.04048 -0.03245 -0.02439
O15 0.00145 0.00086 -0.00143
O16 0.00323 0.00253 0.00164
O17 0.00169 -0.00064 -0.00564
O18 0.00117 -0.00358 0.00022
O19 0.00650 -0.01629 -0.00144
O20 -0.00310 -0.00134 -0.00192
O21 0.01577 0.00934 -0.02394
O22 -0.00012 -0.00187 -0.00216
O23 -0.00925 0.00783 0.00534
O24 -0.12557 0.48256 0.11536
O25 -0.00189 -0.00018 0.00132
O26 0.00134 0.00085 -0.00029
O27 0.00042 -0.00830 0.00092
O28 0.00152 -0.00069 0.00113
O29 -0.00137 -0.00676 0.00449
O30 0.00643 -0.00427 0.00457
O31 -0.00057 -0.00474 0.00090
O32 0.00284 -0.00480 -0.00111
O33 0.00408 -0.02822 0.03201
O34 0.00612 -0.01206 -0.00387
O35 -0.00458 0.00787 -0.00061
O36 -0.00107 0.00356 0.00063
K1 0.00003 -0.00031 -0.00067
K2 0.00129 -0.00211 0.00238
V1 0.00097 0.00361 0.00323
V2 -0.00387 -0.00467 0.00292
V3 -0.00210 -0.00882 0.00453
V4 -0.00139 -0.00017 0.00154
V5 -0.00177 -0.00049 0.00838
V6 -0.00581 0.01873 0.00263
V7 0.14175 -0.41276 -0.10945
V8 -0.00439 -0.01388 -0.00357
V9 -0.00466 0.01012 -0.00768
V10 -0.00423 0.01167 -0.00026
V11 0.00824 0.00557 -0.01250
V12 -0.00428 -0.00348 -0.00729
Ag1 0.00073 -0.01090 0.00774
Ag2 -0.00039 0.00087 0.00016
Ag3 -0.00047 0.00256 0.00488
Ag4 0.00052 -0.00230 -0.00044
Au1 0.00026 0.00023 -0.00176
Au2 -0.00103 0.00046 0.00098
Au3 0.00103 0.00175 -0.00094
Au4 -0.00099 0.00026 0.00005
Tl1 -0.00133 0.00047 0.00135
Tl2 -0.00179 0.00164 0.00070

O24 moved by -0.00364 -0.00546 0.01349
O1 0.00062 0.00209 0.00200
O2 0.00398 0.00387 0.00254
O3 -0.00127 0.00207 0.00206
O4 0.00061 0.00082 0.00046
O5 -0.00294 -0.00016 -0.00076
O6 0.00338 0.00033 0.00005
O7 -0.00042 0.00066 0.00159
O8 -0.00241 -0.00178 -0.00049
O9 -0.00079 -0.00243 0.00606
O10 0.00112 0.00234 0.00111
O11 0.00089 0.00046 0.00026
O12 0.00015 -0.00057 0.00470
O13 0.00051 0.00183 -0.00359
O14 0.00216 0.00186 -0.00274
O15 0.00026 0.00318 0.00045
O16 -0.00247 -0.00027 0.00000
O17 0.00167 0.00003 -0.00081
O18 0.00177 -0.00120 0.00137
O19 -0.00042 -0.00194 0.00040
O20 -0.00493 -0.00113 -0.00233
O21 -0.00929 0.01453 0.01003
O22 -0.00020 0.00246 -0.00029
O23 -0.00721 0.00327 0.00284
O24 0.01818 0.04065 -0.06413
O25 -0.00281 -0.00074 0.00072
O26 0.00140 0.00251 -0.00112
O27 0.00040 -0.00072 0.00132
O28 0.00218 -0.00025 0.00087
O29 0.00134 -0.00044 -0.00267
O30 0.00438 -0.00281 0.00352
O31 0.00076 -0.00343 -0.00054
O32 0.00229 -0.00418 -0.00181
O33 0.00542 -0.01935 0.00264
O34 0.00104 0.00459 -0.00178
O35 0.00696 -0.00322 0.00329
O36 -0.00013 -0.00277 0.00146
K1 -0.00002 -0.00035 -0.00111
K2 -0.00067 -0.00106 0.00034
V1 0.00193 -0.00051 -0.00083
V2 -0.00285 -0.00505 -0.00381
V3 -0.00085 -0.00096 -0.01071
V4 -0.00067 0.00035 0.00034
V5 0.00309 -0.00476 -0.00069
V6 -0.00352 -0.00104 -0.00247
V7 -0.00597 -0.01910 0.03730
V8 0.00643 -0.00398 0.00054
V9 -0.00398 -0.00115 -0.00135
V10 -0.00371 -0.00164 -0.00034
V11 0.00402 0.00572 -0.00591
V12 -0.00541 0.00674 0.00147
Ag1 -0.00287 -0.01912 0.00970
Ag2 -0.00028 0.00054 -0.00052
Ag3 -0.00232 0.00322 0.01299
Ag4 -0.00102 -0.00053 0.00214
Au1 0.00049 -0.00017 -0.00076
Au2 -0.00149 0.00021 0.00074
Au3 -0.00277 0.00260 -0.00305
Au4 -0.00113 -0.00014 0.00003
Tl1 -0.00125 -0.00002 -0.00023
Tl2 -0.00145 0.00004 -0.00051

O24 moved by 0.00364 0.00546 -0.01349
O1 0.00245 0.00339 -0.00021
O2 0.00219 0.00191 0.00037
O3 0.00008 0.00130 -0.00051
O4 -0.00016 0.00116 -0.00022
O5 -0.00256 0.00019 -0.00186
O6 0.00388 -0.00003 -0.00005
O7 0.00161 -0.00083 -0.00209
O8 -0.00291 -0.00203 -0.00113
O9 0.00255 0.00193 -0.00499
O10 -0.00076 0.00138 0.00195
O11 0.00099 0.00076 -0.00044
O12 0.00279 -0.00155 -0.00509
O13 -0.00131 -0.00128 0.00492
O14 0.00110 -0.00071 0.00238
O15 0.00044 0.00224 -0.00001
O16 0.00261 -0.00057 0.00225
O17 0.00083 -0.00038 0.00014
O18 0.00149 -0.00140 0.00118
O19 -0.00100 -0.00262 0.00226
O20 -0.00394 -0.00266 -0.00144
O21 0.00935 -0.01049 -0.00959
O22 0.00204 0.00083 0.00295
O23 0.00916 -0.00217 -0.00008
O24 -0.01609 -0.04857 0.06397
O25 -0.00290 0.00061 -0.00345
O26 0.00201 0.00374 -0.00103
O27 0.00048 0.00462 0.00028
O28 -0.00118 -0.00034 0.00014
O29 0.00122 -0.00182 -0.00051
O30 0.00401 -0.00235 0.00343
O31 0.00024 -0.00040 -0.00141
O32 0.00208 -0.00191 -0.00038
O33 -0.00600 0.02028 -0.00242
O34 -0.00103 0.00189 0.00474
O35 -0.00599 0.00492 -0.00202
O36 0.00125 0.00121 -0.00254
K1 0.00007 -0.00082 -0.00031
K2 0.00044 -0.00011 0.00085
V1 0.00113 -0.00019 0.00249
V2 -0.00388 -0.00252 -0.00201
V3 -0.00439 -0.00292 0.00841
V4 -0.00107 -0.00136 0.00552
V5 0.00222 0.00105 -0.00012
V6 -0.00372 -0.00101 -0.00194
V7 0.00798 0.02604 -0.03472
V8 -0.00598 0.00337 -0.00378
V9 -0.00334 -0.00781 -0.00581
V10 -0.00297 -0.00317 -0.00171
V11 -0.00168 -0.00202 0.00964
V12 0.00515 0.00083 -0.00124
Ag1 0.00423 0.02229 -0.01328
Ag2 -0.00038 -0.00003 0.00034
Ag3 0.00122 -0.00190 -0.01312
Ag4 0.00039 0.00054 0.00047
Au1 0.00049 -0.00014 -0.00135
Au2 -0.00173 0.00005 -0.00051
Au3 -0.00021 -0.00143 0.00281
Au4 -0.00068 0.00076 0.00040
Tl1 -0.00089 0.00010 0.00103
Tl2 -0.00153 0.00010 -0.00156

O25 moved by 0.01500 0.00003 0.00002
O1 0.00179 0.00337 -0.00253
O2 0.00534 0.00456 0.00169
O3 -0.00141 0.00357 0.00126
O4 0.00075 -0.00063 0.01992
O5 -0.00203 0.00229 -0.00243
O6 0.00457 0.00012 0.00037
O7 0.00045 0.00171 -0.00130
O8 -0.00636 -0.00524 0.00002
O9 0.03251 0.02710 -0.03383
O10 0.00093 0.00385 0.00251
O11 -0.00208 -0.00304 -0.00938
O12 0.00230 -0.00219 -0.00150
O13 -0.00021 0.00414 -0.02708
O14 0.00062 -0.00037 -0.00006
O15 0.00006 0.00200 -0.00006
O16 0.00099 0.00055 -0.00023
O17 0.00116 0.00043 -0.00035
O18 0.00224 -0.00108 0.00205
O19 -0.00092 -0.00185 0.00024
O20 -0.00494 -0.00281 -0.00298
O21 -0.00263 0.00420 -0.00468
O22 0.00117 0.00184 0.00153
O23 0.00036 0.00216 0.00064
O24 0.00036 -0.00221 0.00015
O25 -0.15870 -0.03357 0.04776
O26 0.02367 0.02580 0.01611
O27 -0.00016 0.00088 0.00083
O28 0.02889 0.01161 -0.01113
O29 -0.00053 -0.00090 0.00004
O30 0.00564 -0.00055 0.00475
O31 0.00071 0.00494 0.00327
O32 -0.00040 -0.01264 -0.01532
O33 -0.00599 -0.00640 0.02915
O34 -0.00051 0.00601 0.00244
O35 -0.00863 0.01468 0.00221
O36 0.01651 -0.01254 0.00034
K1 -0.00502 0.00312 -0.00078
K2 -0.00038 -0.00036 0.00051
V1 0.00513 -0.00533 0.00187
V2 -0.00411 -0.00723 -0.00273
V3 -0.00566 -0.00606 0.01130
V4 0.03319 0.00001 -0.00487
V5 0.00309 -0.00166 0.00182
V6 -0.00355 -0.00111 -0.00308
V7 0.00826 0.00595 -0.00122
V8 -0.00334 -0.00701 0.00978
V9 0.00556 -0.00228 -0.00333
V10 -0.00103 -0.01112 -0.00465
V11 0.00654 -0.02719 -0.02068
V12 0.04179 0.02142 -0.00056
Ag1 0.00083 0.00078 -0.00120
Ag2 -0.00133 0.00139 0.00111
Ag3 0.00055 0.00136 -0.00113
Ag4 -0.00318 0.00146 0.00089
Au1 -0.00042 0.00004 -0.00094
Au2 -0.00360 -0.00119 -0.00084
Au3 -0.00207 0.00026 -0.00056
Au4 -0.00436 -0.00242 -0.00222
Tl1 -0.00035 -0.00096 -0.00194
Tl2 -0.00216 -0.00167 -0.00098

O25 moved by -0.01500 -0.00003 -0.00002
O1 0.00157 0.00252 0.00384
O2 0.00086 0.00129 0.00124
O3 0.00026 -0.00012 0.00032
O4 -0.00019 0.00258 -0.01947
O5 -0.00343 -0.00226 -0.00019
O6 0.00265 0.00017 -0.00037
O7 0.00075 -0.00184 0.00078
O8 0.00111 0.00169 -0.00163
O9 -0.03130 -0.02832 0.03574
O10 -0.00061 -0.00007 0.00060
O11 0.00413 0.00403 0.00896
O12 0.00058 0.00011 0.00135
O13 -0.00031 -0.00351 0.02827
O14 0.00219 0.00130 -0.00049
O15 0.00065 0.00342 0.00049
O16 -0.00092 -0.00136 0.00242
O17 0.00135 -0.00076 -0.00034
O18 0.00100 -0.00154 0.00046
O19 -0.00038 -0.00293 0.00235
O20 -0.00392 -0.00096 -0.00081
O21 0.00246 0.00028 0.00534
O22 0.00064 0.00137 0.00106
O23 0.00143 -0.00106 0.00210
O24 0.00127 -0.00025 0.00108
O25 0.15869 0.03332 -0.04744
O26 -0.02100 -0.02026 -0.01867
O27 0.00106 0.00303 0.00084
O28 -0.02691 -0.01184 0.01182
O29 0.00309 -0.00139 -0.00318
O30 0.00275 -0.00466 0.00218
O31 0.00032 -0.00884 -0.00520
O32 0.00474 0.00657 0.01319
O33 0.00545 0.00786 -0.02895
O34 0.00061 0.00030 0.00049
O35 0.00922 -0.01304 -0.00076
O36 -0.01600 0.01166 -0.00150
K1 0.00523 -0.00431 -0.00069
K2 0.00018 -0.00084 0.00070
V1 -0.00223 0.00449 -0.00030
V2 -0.00260 -0.00043 -0.00311
V3 0.00033 0.00205 -0.01379
V4 -0.03545 -0.00158 0.01045
V5 0.00216 -0.00215 -0.00250
V6 -0.00369 -0.00075 -0.00124
V7 -0.00473 -0.00309 0.00278
V8 0.00379 0.00626 -0.01262
V9 -0.01291 -0.00675 -0.00403
V10 -0.00577 0.00657 0.00264
V11 -0.00879 0.03134 0.02314
V12 -0.04227 -0.01335 -0.00056
Ag1 0.00033 0.00088 -0.00189
Ag2 0.00064 -0.00085 -0.00133
Ag3 -0.00150 -0.00046 0.00015
Ag4 0.00255 -0.00148 0.00178
Au1 0.00141 -0.00035 -0.00116
Au2 0.00040 0.00146 0.00111
Au3 -0.00097 0.00093 0.00035
Au4 0.00253 0.00299 0.00255
Tl1 -0.00175 0.00113 0.00274
Tl2 -0.00080 0.00181 -0.00108

O25 moved by -0.00054 0.01499 -0.00003
O1 0.00566 0.00797 -0.00950
O2 0.00401 0.00429 0.00130
O3 -0.00207 0.00814 0.00379
O4 -0.00795 -0.00149 -0.00422
O5 -0.00089 0.00114 -0.00120
O6 0.00345 0.00057 0.00031
O7 0.00249 0.00168 -0.00368
O8 0.00427 0.02184 -0.00517
O9 0.02617 0.00886 -0.01715
O10 0.00034 0.00484 0.00277
O11 0.00189 -0.01043 0.01435
O12 0.00205 -0.00182 -0.00115
O13 -0.00021 0.00460 -0.03067
O14 0.00001 -0.00116 -0.00212
O15 0.00005 0.00239 0.00004
O16 0.00066 0.00060 -0.00068
O17 0.00146 -0.00012 -0.00018
O18 0.00239 -0.00119 0.00186
O19 -0.00024 -0.00401 0.00164
O20 -0.00496 -0.00257 -0.00343
O21 -0.00062 0.00440 -0.00680
O22 0.00105 0.00011 0.00104
O23 0.00081 0.00210 0.00020
O24 0.00019 -0.00110 -0.00025
O25 -0.03112 -0.14841 0.09067
O26 0.00403 0.00475 0.00084
O27 -0.00068 0.00375 0.00090
O28 0.01900 -0.00048 -0.00086
O29 0.00170 -0.00185 -0.00060
O30 0.00557 -0.00270 0.00394
O31 0.00506 0.00398 0.00587
O32 -0.00060 -0.00183 0.00877
O33 -0.00773 -0.00678 -0.01007
O34 0.00019 0.00450 0.00210
O35 0.00367 0.03596 -0.01515
O36 -0.00771 -0.00391 -0.00169
K1 0.00240 -0.00006 -0.00201
K2 0.00034 -0.00132 0.00176
V1 -0.00828 -0.01041 -0.00354
V2 -0.00358 -0.00783 -0.00352
V3 -0.00499 -0.00510 0.00770
V4 -0.00641 0.02221 0.00108
V5 0.00310 -0.00249 0.00269
V6 -0.00467 0.00131 -0.00198
V7 0.00594 0.00253 0.00623
V8 -0.00481 -0.00842 0.01530
V9 -0.00351 -0.00298 -0.00917
V10 -0.00659 -0.00288 -0.00367
V11 -0.01304 0.02181 -0.00851
V12 0.02007 0.06250 -0.02084
Ag1 0.00066 0.00028 -0.00103
Ag2 -0.00075 0.00089 -0.00076
Ag3 0.00095 -0.00113 -0.00061
Ag4 -0.00113 0.00024 0.00217
Au1 0.00066 0.00002 -0.00129
Au2 -0.00085 0.00125 -0.00017
Au3 -0.00174 0.00020 -0.00043
Au4 -0.00251 -0.00179 -0.00096
Tl1 -0.00101 -0.00211 -0.00340
Tl2 -0.00173 -0.00337 -0.00084

O25 moved by 0.00054 -0.01499 0.00003
O1 -0.00238 -0.00224 0.01095
O2 0.00219 0.00156 0.00163
O3 0.00091 -0.00474 -0.00225
O4 0.00834 0.00354 0.00430
O5 -0.00460 -0.00108 -0.00146
O6 0.00381 -0.00027 -0.00030
O7 -0.00132 -0.00180 0.00320
O8 -0.00956 -0.02621 0.00380
O9 -0.02457 -0.00915 0.01830
O10 0.00000 -0.00110 0.00031
O11 -0.00007 0.01161 -0.01454
O12 0.00084 -0.00029 0.00097
O13 -0.00042 -0.00394 0.03152
O14 0.00277 0.00207 0.00155
O15 0.00065 0.00302 0.00039
O16 -0.00054 -0.00140 0.00289
O17 0.00104 -0.00022 -0.00053
O18 0.00087 -0.00143 0.00067
O19 -0.00107 -0.00075 0.00096
O20 -0.00390 -0.00121 -0.00036
O21 0.00039 0.00009 0.00743
O22 0.00077 0.00312 0.00156
O23 0.00097 -0.00098 0.00254
O24 0.00142 -0.00137 0.00148
O25 0.02406 0.14729 -0.08987
O26 -0.00039 0.00169 -0.00279
O27 0.00158 0.00018 0.00076
O28 -0.01757 -0.00021 0.00193
O29 0.00083 -0.00045 -0.00251
O30 0.00284 -0.00243 0.00302
O31 -0.00419 -0.00794 -0.00794
O32 0.00503 -0.00418 -0.01093
O33 0.00701 0.00808 0.01070
O34 -0.00011 0.00190 0.00085
O35 -0.00270 -0.03283 0.01565
O36 0.00875 0.00246 0.00049
K1 -0.00230 -0.00114 0.00058
K2 -0.00056 0.00012 -0.00055
V1 0.01137 0.00951 0.00522
V2 -0.00315 0.00019 -0.00228
V3 -0.00032 0.00108 -0.01004
V4 0.00436 -0.02356 0.00454
V5 0.00216 -0.00130 -0.00338
V6 -0.00258 -0.00317 -0.00236
V7 -0.00231 0.00038 -0.00468
V8 0.00519 0.00765 -0.01817
V9 -0.00385 -0.00610 0.00180
V10 -0.00003 -0.00197 0.00159
V11 0.01523 -0.01861 0.01199
V12 -0.01912 -0.05404 0.01867
Ag1 0.00051 0.00138 -0.00205
Ag2 0.00008 -0.00035 0.00058
Ag3 -0.00183 0.00206 -0.00039
Ag4 0.00048 -0.00023 0.00041
Au1 0.00032 -0.00033 -0.00082
Au2 -0.00234 -0.00098 0.00045
Au3 -0.00131 0.00098 0.00021
Au4 0.00067 0.00238 0.00137
Tl1 -0.00114 0.00222 0.00413
Tl2 -0.00128 0.00344 -0.00121

O25 moved by -0.00364 -0.00546 0.01349
O1 -0.02234 -0.02973 0.04836
O2 -0.00012 -0.00206 0.00016
O3 0.00060 -0.00612 -0.00423
O4 0.03375 -0.00254 0.01886
O5 -0.00415 -0.00091 -0.00388
O6 0.00504 -0.00007 -0.00103
O7 -0.00071 -0.00420 0.00254
O8 -0.01096 -0.02628 -0.00292
O9 -0.04956 -0.02848 0.02228
O10 0.00023 -0.00352 -0.00137
O11 -0.01418 0.03475 0.02461
O12 0.00022 -0.00183 0.00156
O13 -0.00166 -0.00956 0.05911
O14 0.00519 0.00351 0.00494
O15 -0.00032 0.00646 0.00201
O16 0.00130 -0.00318 0.00690
O17 0.00132 -0.00022 -0.00064
O18 0.00153 -0.00151 0.00148
O19 -0.00154 -0.00228 0.00758
O20 -0.00374 -0.00214 0.00198
O21 -0.00428 -0.00421 0.01821
O22 0.00089 0.00873 0.00414
O23 -0.00068 -0.00051 0.00600
O24 0.00244 -0.00338 0.00255
O25 0.08919 0.14165 -0.36967
O26 -0.00200 0.00285 -0.00344
O27 0.00085 0.00614 0.00180
O28 -0.03704 -0.00432 -0.00048
O29 0.00333 -0.00038 0.00188
O30 0.00227 -0.00254 0.00297
O31 0.00115 0.00059 -0.00814
O32 0.00303 0.01417 0.01850
O33 0.02708 -0.00363 0.05347
O34 0.00018 0.00285 0.00111
O35 0.00729 -0.04410 0.00102
O36 0.00081 0.00146 -0.00574
K1 -0.00016 -0.00250 0.00446
K2 -0.00130 0.00242 -0.00148
V1 0.01175 0.01162 0.01392
V2 -0.00517 0.00370 0.00064
V3 0.00772 0.00856 -0.01502
V4 0.00459 0.01003 0.09285
V5 0.00414 -0.00213 -0.00902
V6 -0.00291 -0.00831 -0.00833
V7 -0.00188 0.00517 -0.01938
V8 0.01201 0.01722 -0.05178
V9 -0.01474 -0.01485 -0.00814
V10 -0.00186 -0.00319 0.00232
V11 -0.00226 -0.00945 0.03748
V12 -0.03897 -0.05469 0.04664
Ag1 0.00033 0.00126 -0.00402
Ag2 0.00286 -0.00231 0.00155
Ag3 -0.00285 0.00263 0.00022
Ag4 0.00088 0.00002 -0.00055
Au1 0.00186 -0.00027 -0.00265
Au2 -0.00516 -0.00433 -0.00150
Au3 -0.00181 0.00052 0.00004
Au4 0.00225 0.00370 0.00371
Tl1 -0.00366 -0.00424 0.00702
Tl2 -0.00015 0.00395 -0.00146

O25 moved by 0.00364 0.00546 -0.01349
O1 0.02513 0.03485 -0.04604
O2 0.00628 0.00784 0.00272
O3 -0.00181 0.00966 0.00580
O4 -0.03204 0.00454 -0.01834
O5 -0.00128 0.00104 0.00113
O6 0.00224 0.00037 0.00102
O7 0.00196 0.00410 -0.00316
O8 0.00578 0.02243 0.00118
O9 0.05022 0.02757 -0.02134
O10 0.00013 0.00729 0.00445
O11 0.01547 -0.03205 -0.02451
O12 0.00268 -0.00033 -0.00175
O13 0.00099 0.01024 -0.05855
O14 -0.00243 -0.00263 -0.00550
O15 0.00100 -0.00095 -0.00155
O16 -0.00107 0.00238 -0.00464
O17 0.00120 -0.00011 -0.00009
O18 0.00174 -0.00112 0.00108
O19 0.00024 -0.00254 -0.00483
O20 -0.00513 -0.00168 -0.00575
O21 0.00401 0.00865 -0.01754
O22 0.00093 -0.00538 -0.00148
O23 0.00240 0.00172 -0.00320
O24 -0.00084 0.00091 -0.00129
O25 -0.09832 -0.14763 0.36444
O26 0.00611 0.00415 0.00189
O27 0.00000 -0.00211 -0.00010
O28 0.03937 0.00369 0.00182
O29 -0.00080 -0.00194 -0.00482
O30 0.00617 -0.00255 0.00404
O31 -0.00003 -0.00408 0.00636
O32 0.00146 -0.02039 -0.02053
O33 -0.02877 0.00493 -0.05381
O34 -0.00011 0.00367 0.00189
O35 -0.00707 0.04726 0.00073
O36 0.00087 -0.00326 0.00454
K1 0.00035 0.00129 -0.00582
K2 0.00108 -0.00356 0.00269
V1 -0.00886 -0.01276 -0.01211
V2 -0.00163 -0.01137 -0.00634
V3 -0.01297 -0.01249 0.01280
V4 -0.00694 -0.01349 -0.07315
V5 0.00115 -0.00170 0.00831
V6 -0.00435 0.00639 0.00385
V7 0.00552 -0.00217 0.02081
V8 -0.01158 -0.01797 0.04857
V9 0.00738 0.00569 0.00037
V10 -0.00479 -0.00191 -0.00455
V11 0.00200 0.01189 -0.03487
V12 0.04491 0.06987 -0.05768
Ag1 0.00084 0.00038 0.00090
Ag2 -0.00346 0.00283 -0.00164
Ag3 0.00199 -0.00167 -0.00124
Ag4 -0.00161 0.00004 0.00310
Au1 -0.00087 -0.00004 0.00050
Au2 0.00185 0.00444 0.00171
Au3 -0.00127 0.00063 -0.00029
Au4 -0.00414 -0.00318 -0.00337
Tl1 0.00146 0.00424 -0.00622
Tl2 -0.00285 -0.00395 -0.00061

O26 moved by 0.01500 0.00003 0.00002
O1 0.00121 0.00105 0.00458
O2 -0.00088 0.00145 -0.00157
O3 -0.00056 0.00081 0.00055
O4 0.00482 0.00002 0.00095
O5 -0.00529 0.00832 -0.00996
O6 0.00354 0.00111 -0.00048
O7 -0.00057 -0.00224 0.00172
O8 -0.00064 -0.00252 -0.00107
O9 0.00109 -0.00940 0.02112
O10 -0.00112 0.00558 0.00200
O11 0.00231 0.00035 0.00131
O12 0.00091 -0.00200 0.00045
O13 0.00132 0.00101 -0.00148
O14 -0.00455 -0.00196 -0.00005
O15 0.00024 0.00404 0.00173
O16 -0.00218 0.00298 -0.00163
O17 0.00079 -0.00044 -0.00067
O18 0.00154 -0.00128 0.00153
O19 -0.00004 -0.00292 -0.00043
O20 -0.00187 -0.00251 0.00098
O21 0.00081 0.00137 0.00086
O22 0.00055 0.00323 0.00224
O23 0.00102 0.00091 0.00182
O24 0.00028 -0.00087 0.00028
O25 0.01970 0.00297 0.00144
O26 -0.36442 -0.11137 -0.13456
O27 0.00081 0.00103 -0.00010
O28 0.01702 -0.00524 -0.00160
O29 -0.00150 -0.00372 -0.00009
O30 0.00390 0.01715 0.01372
O31 0.01884 -0.02048 -0.00224
O32 0.00498 -0.00397 -0.00063
O33 0.02391 0.01430 -0.02084
O34 -0.00305 0.01385 0.00403
O35 0.00285 0.00079 -0.00031
O36 -0.01984 0.03870 0.00967
K1 0.00249 0.00103 -0.00137
K2 -0.00024 -0.00025 0.00063
V1 0.00384 0.00428 -0.00184
V2 -0.00379 -0.00880 0.00245
V3 0.00455 0.00244 -0.00548
V4 -0.00724 0.00323 -0.00632
V5 0.00013 -0.00194 -0.00359
V6 -0.00230 -0.00132 -0.00546
V7 0.00391 -0.00119 0.01095
V8 -0.00096 0.00025 -0.00323
V9 -0.00583 -0.00235 0.00194
V10 0.02854 -0.03806 -0.00795
V11 0.29542 0.09597 0.12564
V12 -0.02042 -0.00022 0.00511
Ag1 0.00099 0.00065 -0.00194
Ag2 0.00078 -0.00071 -0.00249
Ag3 -0.00017 -0.00239 0.00104
Ag4 0.00340 0.00000 0.00321
Au1 0.00011 0.00117 -0.00268
Au2 -0.00176 -0.00025 0.00006
Au3 -0.00247 -0.00033 -0.00056
Au4 0.00000 0.00105 0.00003
Tl1 -0.00203 -0.00109 -0.00051
Tl2 -0.00299 -0.00126 -0.00090

O26 moved by -0.01500 -0.00003 -0.00002
O1 0.00186 0.00442 -0.00276
O2 0.00705 0.00434 0.00447
O3 -0.00060 0.00260 0.00099
O4 -0.00434 0.00197 -0.00068
O5 -0.00017 -0.00793 0.00707
O6 0.00375 -0.00082 0.00048
O7 0.00175 0.00208 -0.00224
O8 -0.00473 -0.00131 -0.00056
O9 0.00040 0.00865 -0.01976
O10 0.00143 -0.00176 0.00108
O11 -0.00041 0.00086 -0.00147
O12 0.00197 -0.00012 -0.00060
O13 -0.00197 -0.00044 0.00278
O14 0.00721 0.00281 -0.00049
O15 0.00046 0.00140 -0.00128
O16 0.00232 -0.00371 0.00382
O17 0.00169 0.00010 -0.00003
O18 0.00172 -0.00134 0.00102
O19 -0.00129 -0.00188 0.00304
O20 -0.00696 -0.00128 -0.00474
O21 -0.00103 0.00309 -0.00016
O22 0.00125 0.00006 0.00041
O23 0.00076 0.00021 0.00095
O24 0.00133 -0.00156 0.00096
O25 -0.02507 -0.00310 -0.00409
O26 0.35004 0.10806 0.12190
O27 0.00008 0.00286 0.00176
O28 -0.01603 0.00469 0.00261
O29 0.00390 0.00147 -0.00279
O30 0.00450 -0.02252 -0.00692
O31 -0.01758 0.01631 0.00028
O32 -0.00062 -0.00214 -0.00156
O33 -0.02429 -0.01255 0.02054
O34 0.00309 -0.00727 -0.00100
O35 -0.00202 0.00101 0.00151
O36 0.01992 -0.03905 -0.01075
K1 -0.00311 -0.00242 0.00033
K2 0.00002 -0.00093 0.00056
V1 -0.00069 -0.00501 0.00360
V2 -0.00301 0.00107 -0.00811
V3 -0.00969 -0.00636 0.00303
V4 0.00546 -0.00417 0.01207
V5 0.00512 -0.00187 0.00285
V6 -0.00491 -0.00055 0.00094
V7 -0.00023 0.00404 -0.00923
V8 0.00138 -0.00094 0.00003
V9 -0.00134 -0.00658 -0.00926
V10 -0.03534 0.03225 0.00544
V11 -0.27388 -0.08292 -0.11099
V12 0.02006 0.00775 -0.00488
Ag1 0.00018 0.00100 -0.00116
Ag2 -0.00142 0.00123 0.00225
Ag3 -0.00077 0.00325 -0.00199
Ag4 -0.00423 0.00025 -0.00090
Au1 0.00089 -0.00141 0.00063
Au2 -0.00146 0.00050 0.00019
Au3 -0.00061 0.00151 0.00032
Au4 -0.00178 -0.00045 0.00037
Tl1 -0.00013 0.00116 0.00130
Tl2 0.00000 0.00139 -0.00116

O26 moved by -0.00054 0.01499 -0.00003
O1 0.00091 0.00105 0.00347
O2 0.00120 0.00092 -0.00080
O3 -0.00136 0.00288 -0.00004
O4 0.00310 0.00049 0.00187
O5 -0.00300 0.02375 -0.01914
O6 0.00479 0.00067 -0.00013
O7 0.00104 -0.00060 -0.00265
O8 -0.00349 -0.00379 -0.00232
O9 -0.00539 -0.00960 0.00561
O10 -0.00037 0.00750 0.00211
O11 0.00175 0.00054 0.00093
O12 0.00127 -0.00160 0.00031
O13 0.00139 0.00155 -0.00370
O14 0.00162 -0.00098 -0.00240
O15 -0.00008 0.00369 0.00063
O16 0.00603 -0.00404 0.00521
O17 0.00038 -0.00044 -0.00139
O18 0.00212 -0.00135 0.00221
O19 -0.00094 -0.00427 0.00239
O20 -0.00426 -0.00213 -0.00222
O21 0.00135 0.00209 -0.00104
O22 0.00070 0.00335 0.00293
O23 0.00107 0.00118 0.00177
O24 -0.00022 0.00098 0.00057
O25 0.01917 0.00222 0.00496
O26 -0.09512 -0.15571 -0.04316
O27 -0.00062 0.00186 0.00117
O28 -0.00003 0.00073 0.00209
O29 -0.00662 -0.00051 0.01271
O30 0.01371 0.01163 0.01713
O31 -0.02212 0.00775 -0.00305
O32 0.00231 -0.00598 -0.00218
O33 0.01235 0.00445 -0.01493
O34 -0.00470 0.02359 0.00722
O35 0.00098 0.00318 0.00046
O36 0.02450 0.02602 0.01800
K1 0.00021 0.00182 -0.00053
K2 -0.00003 -0.00027 0.00078
V1 0.00411 -0.00041 0.00900
V2 -0.00674 -0.01098 0.00612
V3 0.00091 0.00133 -0.00218
V4 -0.00134 0.00434 -0.00761
V5 0.00336 -0.00255 -0.00001
V6 -0.00312 0.00110 -0.00837
V7 0.00278 -0.00176 0.00858
V8 -0.00399 -0.00177 -0.00232
V9 0.00077 0.00161 -0.00695
V10 0.01370 -0.04026 -0.01557
V11 0.06934 0.08520 0.05258
V12 -0.00642 -0.00001 0.00845
Ag1 0.00129 0.00019 -0.00222
Ag2 0.00062 -0.00113 -0.00276
Ag3 0.00000 -0.00371 0.00089
Ag4 -0.01695 0.03067 -0.02585
Au1 -0.00135 0.00050 -0.00381
Au2 -0.00204 -0.00057 -0.00017
Au3 -0.00388 0.00012 -0.00124
Au4 -0.00087 -0.00132 -0.00014
Tl1 -0.00165 -0.00150 -0.00044
Tl2 -0.00221 -0.00172 -0.00081

O26 moved by 0.00054 -0.01499 0.00003
O1 0.00217 0.00446 -0.00173
O2 0.00500 0.00495 0.00375
O3 0.00022 0.00053 0.00160
O4 -0.00268 0.00150 -0.00165
O5 -0.00247 -0.02445 0.01710
O6 0.00242 -0.00038 0.00012
O7 0.00015 0.00047 0.00216
O8 -0.00181 0.00004 0.00073
O9 0.00703 0.00920 -0.00470
O10 0.00071 -0.00386 0.00096
O11 0.00013 0.00064 -0.00112
O12 0.00162 -0.00050 -0.00048
O13 -0.00207 -0.00100 0.00511
O14 0.00118 0.00193 0.00184
O15 0.00079 0.00173 -0.00020
O16 -0.00592 0.00314 -0.00296
O17 0.00215 0.00010 0.00071
O18 0.00112 -0.00127 0.00032
O19 -0.00037 -0.00049 0.00021
O20 -0.00460 -0.00163 -0.00156
O21 -0.00156 0.00241 0.00171
O22 0.00112 -0.00013 -0.00034
O23 0.00072 -0.00008 0.00098
O24 0.00186 -0.00346 0.00068
O25 -0.02514 -0.00230 -0.00773
O26 0.09688 0.16409 0.04164
O27 0.00152 0.00205 0.00050
O28 0.00089 -0.00133 -0.00104
O29 0.00926 -0.00172 -0.01600
O30 -0.00563 -0.01697 -0.01050
O31 0.02347 -0.01161 0.00114
O32 0.00208 -0.00006 0.00005
O33 -0.01328 -0.00302 0.01523
O34 0.00493 -0.01796 -0.00444
O35 -0.00016 -0.00145 0.00075
O36 -0.02268 -0.02693 -0.01860
K1 -0.00019 -0.00300 -0.00089
K2 -0.00020 -0.00093 0.00042
V1 -0.00107 -0.00040 -0.00740
V2 0.00009 0.00347 -0.01208
V3 -0.00618 -0.00539 -0.00013
V4 -0.00036 -0.00537 0.01361
V5 0.00188 -0.00124 -0.00069
V6 -0.00412 -0.00299 0.00409
V7 0.00075 0.00462 -0.00711
V8 0.00442 0.00108 -0.00087
V9 -0.00808 -0.01068 -0.00039
V10 -0.02042 0.03462 0.01306
V11 -0.06500 -0.08301 -0.04791
V12 0.00632 0.00763 -0.00845
Ag1 -0.00015 0.00148 -0.00085
Ag2 -0.00127 0.00166 0.00258
Ag3 -0.00096 0.00465 -0.00189
Ag4 0.01548 -0.02942 0.02689
Au1 0.00233 -0.00083 0.00171
Au2 -0.00116 0.00085 0.00043
Au3 0.00092 0.00108 0.00106
Au4 -0.00094 0.00202 0.00060
Tl1 -0.00048 0.00162 0.00126
Tl2 -0.00076 0.00188 -0.00125

O26 moved by -0.00364 -0.00546 0.01349
O1 0.00169 0.00204 0.00341
O2 0.00434 0.00263 0.00321
O3 -0.00017 0.00083 0.00045
O4 0.00102 0.00100 0.00066
O5 -0.00139 -0.01701 0.00409
O6 0.00339 -0.00058 0.00010
O7 0.00080 -0.00147 0.00227
O8 -0.00360 -0.00296 -0.00073
O9 0.01609 -0.00052 0.01635
O10 0.00026 -0.00040 0.00164
O11 0.00063 0.00137 0.00001
O12 0.00104 -0.00006 0.00082
O13 -0.00210 -0.00077 0.00170
O14 -0.00338 -0.00137 0.00264
O15 0.00029 0.00312 0.00112
O16 -0.00384 0.00400 -0.00360
O17 0.00122 -0.00119 0.00243
O18 0.00221 -0.00117 0.00168
O19 -0.00106 -0.00231 0.00159
O20 -0.00312 -0.00232 0.00011
O21 -0.00134 0.00043 0.00437
O22 0.00048 0.00330 0.00263
O23 0.00071 0.00044 0.00147
O24 0.00135 -0.00279 0.00042
O25 -0.00127 0.00052 -0.00197
O26 0.01508 0.04702 -0.07576
O27 0.00032 0.00244 0.00038
O28 0.00148 0.00051 -0.00235
O29 -0.00480 0.00618 0.00892
O30 0.00339 0.00091 -0.00180
O31 0.00378 -0.00186 -0.00618
O32 0.00092 -0.00270 -0.00209
O33 -0.01989 -0.00730 0.00101
O34 -0.00008 0.00310 0.00134
O35 0.00071 0.00021 0.00025
O36 0.00177 0.00259 -0.00390
K1 -0.00551 -0.00298 0.00320
K2 -0.00010 -0.00013 -0.00030
V1 0.00068 0.00241 0.00113
V2 -0.00240 0.00111 -0.00868
V3 -0.00250 -0.00006 -0.00954
V4 -0.00446 -0.00195 0.00211
V5 0.00124 -0.00127 -0.00396
V6 -0.00252 -0.00130 -0.00843
V7 0.00474 0.00653 -0.00351
V8 0.00262 0.00120 -0.00340
V9 -0.00153 -0.00636 -0.00122
V10 -0.00564 -0.00350 0.01586
V11 -0.01509 -0.00781 0.01707
V12 0.00315 0.00321 0.00435
Ag1 0.00060 0.00074 -0.00176
Ag2 -0.00029 -0.00040 -0.00052
Ag3 -0.00059 0.00082 0.00016
Ag4 0.01486 -0.02640 0.02982
Au1 0.00237 0.00050 0.00121
Au2 -0.00193 -0.00051 -0.00016
Au3 -0.00176 0.00007 -0.00004
Au4 -0.00050 0.00011 0.00019
Tl1 -0.00106 -0.00004 0.00008
Tl2 -0.00138 0.00016 -0.00039

O26 moved by 0.00364 0.00546 -0.01349
O1 0.00141 0.00347 -0.00164
O2 0.00188 0.00320 -0.00028
O3 -0.00098 0.00256 0.00108
O4 -0.00059 0.00099 -0.00043
O5 -0.00403 0.01665 -0.00662
O6 0.00386 0.00087 -0.00010
O7 0.00040 0.00134 -0.00282
O8 -0.00174 -0.00084 -0.00088
O9 -0.01397 0.00007 -0.01501
O10 0.00008 0.00404 0.00141
O11 0.00123 -0.00015 -0.00021
O12 0.00185 -0.00205 -0.00099
O13 0.00146 0.00133 -0.00030
O14 0.00632 0.00234 -0.00329
O15 0.00042 0.00229 -0.00070
O16 0.00404 -0.00490 0.00597
O17 0.00130 0.00086 -0.00315
O18 0.00102 -0.00146 0.00084
O19 -0.00025 -0.00247 0.00103
O20 -0.00576 -0.00144 -0.00392
O21 0.00114 0.00406 -0.00370
O22 0.00134 -0.00009 -0.00004
O23 0.00108 0.00067 0.00130
O24 0.00026 0.00037 0.00084
O25 -0.00493 -0.00069 -0.00083
O26 -0.00780 -0.04041 0.07607
O27 0.00058 0.00145 0.00130
O28 -0.00054 -0.00112 0.00340
O29 0.00748 -0.00869 -0.01225
O30 0.00510 -0.00592 0.00892
O31 -0.00304 -0.00177 0.00421
O32 0.00345 -0.00336 -0.00007
O33 0.01957 0.00899 -0.00074
O34 0.00011 0.00337 0.00163
O35 0.00010 0.00155 0.00097
O36 -0.00055 -0.00431 0.00263
K1 0.00514 0.00168 -0.00446
K2 -0.00012 -0.00106 0.00150
V1 0.00237 -0.00316 0.00061
V2 -0.00433 -0.00863 0.00286
V3 -0.00274 -0.00393 0.00713
V4 0.00267 0.00087 0.00392
V5 0.00404 -0.00253 0.00331
V6 -0.00472 -0.00056 0.00415
V7 -0.00129 -0.00378 0.00503
V8 -0.00225 -0.00190 0.00018
V9 -0.00575 -0.00260 -0.00619
V10 -0.00090 -0.00132 -0.01788
V11 0.01447 0.00990 -0.01480
V12 -0.00334 0.00443 -0.00444
Ag1 0.00058 0.00092 -0.00134
Ag2 -0.00039 0.00094 0.00038
Ag3 -0.00034 0.00013 -0.00117
Ag4 -0.01653 0.02802 -0.02858
Au1 -0.00142 -0.00081 -0.00336
Au2 -0.00127 0.00078 0.00041
Au3 -0.00130 0.00111 -0.00018
Au4 -0.00130 0.00053 0.00024
Tl1 -0.00108 0.00015 0.00074
Tl2 -0.00160 -0.00001 -0.00168

O27 moved by 0.01500 0.00003 0.00002
O1 0.00160 0.00282 -0.00050
O2 0.00311 0.00291 0.00134
O3 -0.00196 0.00345 0.00142
O4 0.00043 0.00093 0.00009
O5 -0.00143 0.00127 -0.00376
O6 0.00571 0.00102 0.00169
O7 0.00132 -0.00013 -0.00055
O8 -0.00313 -0.00207 -0.00147
O9 0.00114 -0.00075 -0.00089
O10 0.00068 0.00345 0.00224
O11 0.00098 0.00009 -0.00052
O12 0.00211 -0.00151 -0.00147
O13 -0.00136 -0.00124 0.00103
O14 0.00124 -0.00078 -0.00046
O15 -0.00047 0.00417 0.00085
O16 0.00007 -0.00067 0.00085
O17 0.00082 -0.00134 0.00238
O18 0.00288 -0.00146 0.00225
O19 -0.00288 -0.00724 0.00918
O20 -0.00488 -0.00265 -0.00166
O21 -0.00066 0.00144 0.00049
O22 0.00216 0.00081 0.00427
O23 0.00154 -0.00497 -0.00024
O24 0.00130 -0.00116 0.00074
O25 -0.00347 -0.00123 -0.00152
O26 0.00209 0.00207 -0.00153
O27 -0.11138 0.11697 0.01246
O28 -0.00083 -0.00130 -0.00009
O29 0.01184 -0.00733 -0.00034
O30 0.00608 -0.00216 0.00389
O31 0.00892 -0.00972 -0.01610
O32 -0.02639 0.01786 -0.00539
O33 -0.00132 -0.00030 -0.00053
O34 0.00403 0.00478 0.00003
O35 -0.00040 -0.00171 0.00047
O36 0.00116 -0.00244 -0.00117
K1 0.00034 -0.00080 -0.00040
K2 -0.00013 -0.00042 0.00071
V1 0.00283 -0.00437 0.00581
V2 -0.00558 -0.00557 -0.00381
V3 -0.00282 -0.00109 -0.00019
V4 -0.00116 0.00012 0.00421
V5 0.00528 -0.00182 -0.00339
V6 -0.00498 0.00163 -0.00841
V7 0.00226 0.00412 0.00113
V8 0.00017 0.00330 -0.00028
V9 0.10344 -0.13275 -0.02111
V10 -0.01101 -0.00421 0.00313
V11 0.00086 0.00627 0.00366
V12 0.00100 0.00844 0.00140
Ag1 0.01241 0.01761 0.01086
Ag2 -0.00020 0.00026 -0.00017
Ag3 -0.00045 0.00022 -0.00036
Ag4 -0.00072 0.00036 0.00124
Au1 0.00031 -0.00058 -0.00028
Au2 -0.00193 -0.00038 -0.00019
Au3 -0.00204 -0.00005 -0.00062
Au4 -0.00098 -0.00008 0.00054
Tl1 -0.00075 0.00002 -0.00050
Tl2 0.00311 -0.00211 -0.00045

O27 moved by -0.01500 -0.00003 -0.00002
O1 0.00147 0.00267 0.00225
O2 0.00309 0.00292 0.00159
O3 0.00078 -0.00002 0.00015
O4 0.00001 0.00105 0.00015
O5 -0.00403 -0.00120 0.00111
O6 0.00157 -0.00071 -0.00168
O7 -0.00012 -0.00002 0.00006
O8 -0.00220 -0.00174 -0.00015
O9 0.00058 0.00027 0.00195
O10 -0.00034 0.00029 0.00084
O11 0.00089 0.00111 0.00032
O12 0.00077 -0.00061 0.00134
O13 0.00067 0.00175 0.00036
O14 0.00159 0.00170 -0.00010
O15 0.00116 0.00128 -0.00040
O16 0.00004 -0.00016 0.00138
O17 0.00171 0.00100 -0.00304
O18 0.00037 -0.00117 0.00029
O19 0.00160 0.00225 -0.00628
O20 -0.00400 -0.00115 -0.00211
O21 0.00043 0.00302 0.00019
O22 -0.00037 0.00249 -0.00171
O23 0.00025 0.00599 0.00297
O24 0.00033 -0.00137 0.00050
O25 -0.00225 0.00108 -0.00122
O26 0.00137 0.00419 -0.00058
O27 0.11079 -0.11311 -0.01085
O28 0.00180 0.00069 0.00109
O29 -0.00952 0.00532 -0.00277
O30 0.00237 -0.00300 0.00309
O31 -0.00787 0.00613 0.01416
O32 0.03080 -0.02400 0.00331
O33 0.00060 0.00164 0.00067
O34 -0.00405 0.00162 0.00298
O35 0.00120 0.00340 0.00073
O36 0.00002 0.00097 -0.00005
K1 -0.00028 -0.00038 -0.00101
K2 -0.00009 -0.00077 0.00050
V1 0.00024 0.00358 -0.00410
V2 -0.00117 -0.00207 -0.00201
V3 -0.00239 -0.00289 -0.00220
V4 -0.00056 -0.00113 0.00168
V5 0.00005 -0.00193 0.00256
V6 -0.00234 -0.00354 0.00404
V7 0.00125 -0.00117 0.00039
V8 0.00030 -0.00393 -0.00289
V9 -0.10909 0.12453 0.01377
V10 0.00423 -0.00059 -0.00523
V11 0.00142 -0.00267 0.00016
V12 -0.00120 -0.00077 -0.00123
Ag1 -0.01130 -0.01652 -0.01439
Ag2 -0.00047 0.00028 0.00001
Ag3 -0.00050 0.00073 -0.00064
Ag4 0.00009 -0.00035 0.00133
Au1 0.00064 0.00022 -0.00182
Au2 -0.00127 0.00065 0.00045
Au3 -0.00103 0.00125 0.00041
Au4 -0.00084 0.00073 -0.00012
Tl1 -0.00138 0.00008 0.00130
Tl2 -0.00592 0.00208 -0.00147

O27 moved by -0.00054 0.01499 -0.00003
O1 0.00072 0.00226 0.00449
O2 0.00390 0.00333 0.00214
O3 0.00229 -0.00359 -0.00353
O4 0.00101 0.00136 0.00098
O5 -0.00547 -0.00219 0.00006
O6 0.00070 -0.00100 -0.00255
O7 -0.00076 0.00201 -0.00297
O8 -0.00301 -0.00217 0.00016
O9 0.00023 -0.00077 0.00399
O10 -0.00044 0.00018 0.00053
O11 0.00082 0.00139 0.00104
O12 0.00216 0.00160 0.00093
O13 0.00178 0.00625 -0.00446
O14 0.00120 0.00223 -0.00023
O15 0.00196 -0.00099 -0.00156
O16 -0.00089 0.00097 0.00099
O17 -0.00074 0.00091 -0.00502
O18 0.00153 -0.00101 0.00001
O19 -0.00206 0.02090 -0.03305
O20 -0.00366 0.00039 -0.00323
O21 0.00128 0.00510 -0.00048
O22 0.00486 -0.00637 0.00409
O23 -0.00975 0.01861 0.00614
O24 0.00035 0.00898 0.00169
O25 -0.00394 0.00173 0.00371
O26 0.00079 0.00303 -0.00079
O27 0.12711 -0.50510 -0.12482
O28 0.00405 0.00241 0.00201
O29 -0.01238 -0.00399 -0.00513
O30 0.00554 -0.00522 0.00466
O31 -0.01253 -0.01129 0.02217
O32 0.04735 0.03287 0.02898
O33 -0.00734 0.01486 0.00204
O34 0.00695 -0.00427 -0.00358
O35 -0.00051 0.00734 0.00146
O36 -0.00093 0.00235 0.00094
K1 -0.00201 0.00030 -0.00327
K2 -0.00035 -0.00107 0.00044
V1 -0.00076 0.00908 -0.00388
V2 -0.00020 -0.00204 -0.00089
V3 -0.00224 -0.00504 -0.00401
V4 -0.00044 -0.00012 -0.00288
V5 -0.00397 -0.00462 0.01440
V6 0.00156 0.00496 0.00712
V7 0.00312 -0.01433 0.00440
V8 0.00223 -0.01358 -0.00348
V9 -0.15242 0.43924 0.08907
V10 -0.00040 0.01141 -0.00066
V11 0.00569 -0.00188 -0.00648
V12 -0.00060 -0.01706 -0.00465
Ag1 0.00347 0.00631 0.00361
Ag2 0.00012 0.00051 -0.00106
Ag3 -0.00057 -0.00106 0.00067
Ag4 -0.00023 -0.00138 0.00154
Au1 -0.00087 0.00159 0.00079
Au2 -0.00268 -0.00031 -0.00075
Au3 -0.00234 -0.00014 0.00007
Au4 -0.00128 0.00020 -0.00051
Tl1 -0.00219 -0.00005 0.00135
Tl2 0.00512 -0.00398 0.00727

O27 moved by 0.00054 -0.01499 0.00003
O1 0.00234 0.00324 -0.00271
O2 0.00231 0.00251 0.00079
O3 -0.00342 0.00696 0.00507
O4 -0.00053 0.00064 -0.00072
O5 -0.00003 0.00223 -0.00274
O6 0.00654 0.00129 0.00253
O7 0.00193 -0.00213 0.00244
O8 -0.00231 -0.00162 -0.00176
O9 0.00149 0.00027 -0.00288
O10 0.00078 0.00355 0.00255
O11 0.00105 -0.00016 -0.00120
O12 0.00068 -0.00365 -0.00106
O13 -0.00243 -0.00566 0.00577
O14 0.00157 -0.00132 -0.00036
O15 -0.00124 0.00633 0.00198
O16 0.00104 -0.00180 0.00125
O17 0.00322 -0.00127 0.00430
O18 0.00169 -0.00161 0.00253
O19 0.00079 -0.02543 0.03492
O20 -0.00516 -0.00417 -0.00056
O21 -0.00149 -0.00060 0.00112
O22 -0.00294 0.00951 -0.00139
O23 0.01166 -0.01768 -0.00349
O24 0.00122 -0.01140 -0.00040
O25 -0.00182 -0.00186 -0.00631
O26 0.00264 0.00321 -0.00134
O27 -0.11335 0.47585 0.11736
O28 -0.00300 -0.00297 -0.00099
O29 0.01492 0.00143 0.00193
O30 0.00287 0.00003 0.00229
O31 0.01347 0.00694 -0.02387
O32 -0.04134 -0.03820 -0.03032
O33 0.00642 -0.01301 -0.00179
O34 -0.00682 0.01062 0.00649
O35 0.00130 -0.00543 -0.00024
O36 0.00208 -0.00378 -0.00213
K1 0.00203 -0.00145 0.00181
K2 0.00013 -0.00012 0.00076
V1 0.00377 -0.00976 0.00557
V2 -0.00652 -0.00558 -0.00490
V3 -0.00295 0.00097 0.00158
V4 -0.00129 -0.00090 0.00865
V5 0.00911 0.00089 -0.01497
V6 -0.00880 -0.00660 -0.01148
V7 0.00044 0.01700 -0.00273
V8 -0.00180 0.01285 0.00034
V9 0.13151 -0.41380 -0.08674
V10 -0.00634 -0.01609 -0.00128
V11 -0.00327 0.00551 0.01011
V12 0.00043 0.02422 0.00468
Ag1 -0.00321 -0.00575 -0.00774
Ag2 -0.00078 0.00002 0.00085
Ag3 -0.00035 0.00199 -0.00167
Ag4 -0.00038 0.00138 0.00105
Au1 0.00181 -0.00186 -0.00287
Au2 -0.00055 0.00054 0.00099
Au3 -0.00075 0.00131 -0.00028
Au4 -0.00057 0.00047 0.00090
Tl1 0.00004 0.00015 -0.00057
Tl2 -0.00792 0.00379 -0.00915

O27 moved by -0.00364 -0.00546 0.01349
O1 0.00143 0.00272 0.00103
O2 0.00339 0.00320 0.00183
O3 -0.00143 0.00285 0.00319
O4 0.00020 0.00113 0.00018
O5 -0.00277 0.00040 -0.00182
O6 0.00475 0.00049 0.00121
O7 -0.00034 -0.00161 0.00367
O8 -0.00193 -0.00133 -0.00002
O9 0.00033 0.00026 0.00170
O10 0.00029 0.00275 0.00233
O11 0.00062 0.00094 0.00013
O12 0.00097 0.00020 0.00152
O13 -0.00074 0.00003 -0.00024
O14 0.00139 -0.00059 -0.00072
O15 0.00001 0.00281 0.00087
O16 -0.00107 -0.00123 0.00066
O17 0.00158 -0.00105 0.00221
O18 0.00230 -0.00162 0.00170
O19 0.00499 -0.02266 0.00616
O20 -0.00435 -0.00244 -0.00123
O21 -0.00020 0.00102 0.00076
O22 0.00304 0.00100 0.00323
O23 0.00042 0.00231 0.00066
O24 0.00139 -0.00503 0.00085
O25 -0.00232 -0.00036 -0.00219
O26 0.00114 0.00371 -0.00161
O27 -0.00446 0.04390 -0.03806
O28 -0.00051 -0.00086 -0.00004
O29 0.00406 0.00009 -0.00431
O30 0.00253 -0.00139 0.00221
O31 -0.00896 0.01270 0.00738
O32 -0.00436 -0.00364 -0.00718
O33 0.00050 -0.00141 -0.00121
O34 -0.00226 0.00519 0.00240
O35 0.00050 -0.00054 0.00042
O36 0.00107 -0.00063 -0.00062
K1 0.00011 -0.00098 -0.00039
K2 -0.00009 -0.00034 0.00028
V1 0.00302 -0.00074 -0.00528
V2 -0.00425 -0.00435 -0.00543
V3 -0.00232 -0.00255 -0.00250
V4 -0.00066 -0.00162 0.00264
V5 0.00462 0.00087 -0.00810
V6 -0.00733 0.00074 -0.00356
V7 0.00135 0.00678 0.00245
V8 0.00147 0.00000 -0.00098
V9 0.00297 -0.04215 0.02750
V10 0.00063 -0.00662 0.00203
V11 0.00058 -0.00088 0.00255
V12 0.00063 0.00713 0.00126
Ag1 0.00176 0.00405 -0.00181
Ag2 -0.00046 0.00003 -0.00109
Ag3 -0.00038 0.00136 -0.00060
Ag4 -0.00024 0.00068 0.00174
Au1 0.00020 -0.00045 -0.00093
Au2 -0.00190 -0.00061 -0.00008
Au3 -0.00118 0.00106 -0.00007
Au4 -0.00082 0.00008 0.00056
Tl1 -0.00076 0.00031 -0.00076
Tl2 0.00177 -0.00310 0.00355

O27 moved by 0.00364 0.00546 -0.01349
O1 0.00165 0.00278 0.00074
O2 0.00279 0.00263 0.00109
O3 0.00024 0.00058 -0.00154
O4 0.00024 0.00086 0.00006
O5 -0.00272 -0.00034 -0.00085
O6 0.00250 -0.00019 -0.00121
O7 0.00152 0.00146 -0.00416
O8 -0.00337 -0.00245 -0.00158
O9 0.00140 -0.00073 -0.00065
O10 0.00004 0.00097 0.00074
O11 0.00126 0.00027 -0.00032
O12 0.00193 -0.00233 -0.00171
O13 0.00006 0.00048 0.00167
O14 0.00141 0.00151 0.00017
O15 0.00069 0.00264 -0.00042
O16 0.00116 0.00039 0.00157
O17 0.00092 0.00071 -0.00290
O18 0.00096 -0.00101 0.00083
O19 -0.00643 0.01831 -0.00359
O20 -0.00449 -0.00134 -0.00252
O21 -0.00003 0.00346 -0.00006
O22 -0.00127 0.00227 -0.00064
O23 0.00132 -0.00118 0.00212
O24 0.00024 0.00258 0.00041
O25 -0.00339 0.00023 -0.00057
O26 0.00231 0.00256 -0.00050
O27 0.00439 -0.03657 0.03987
O28 0.00147 0.00024 0.00104
O29 -0.00141 -0.00239 0.00124
O30 0.00585 -0.00374 0.00473
O31 0.00976 -0.01626 -0.00916
O32 0.00831 -0.00266 0.00472
O33 -0.00118 0.00270 0.00133
O34 0.00230 0.00122 0.00057
O35 0.00033 0.00227 0.00078
O36 0.00011 -0.00082 -0.00060
K1 -0.00004 -0.00020 -0.00101
K2 -0.00013 -0.00084 0.00092
V1 0.00005 -0.00006 0.00692
V2 -0.00248 -0.00328 -0.00037
V3 -0.00290 -0.00142 0.00012
V4 -0.00107 0.00059 0.00326
V5 0.00062 -0.00467 0.00739
V6 0.00010 -0.00263 -0.00086
V7 0.00218 -0.00391 -0.00102
V8 -0.00099 -0.00066 -0.00223
V9 -0.00891 0.02921 -0.03514
V10 -0.00730 0.00180 -0.00405
V11 0.00169 0.00441 0.00129
V12 -0.00084 0.00058 -0.00107
Ag1 -0.00040 -0.00212 -0.00103
Ag2 -0.00020 0.00051 0.00094
Ag3 -0.00056 -0.00040 -0.00040
Ag4 -0.00037 -0.00067 0.00082
Au1 0.00079 0.00010 -0.00120
Au2 -0.00131 0.00089 0.00034
Au3 -0.00187 0.00013 -0.00015
Au4 -0.00099 0.00057 -0.00013
Tl1 -0.00138 -0.00021 0.00156
Tl2 -0.00465 0.00318 -0.00560

O28 moved by 0.01500 0.00003 0.00002
O1 0.00279 0.00442 -0.00012
O2 0.00551 0.00550 0.00364
O3 -0.00030 0.00006 -0.00020
O4 -0.00491 0.00083 -0.00081
O5 -0.00037 0.00308 -0.00523
O6 0.00173 -0.00035 -0.00009
O7 0.00205 0.00094 -0.00031
O8 -0.00280 -0.00040 -0.00090
O9 0.00325 0.00176 -0.00146
O10 -0.00375 0.02208 0.01085
O11 0.00138 -0.00188 -0.00148
O12 0.00197 -0.00148 0.00030
O13 0.00074 -0.00785 0.03682
O14 0.00337 0.00392 0.00468
O15 -0.00032 0.00391 0.00113
O16 -0.00739 0.00153 -0.00430
O17 0.00139 -0.00064 0.00522
O18 0.00128 -0.00130 0.00109
O19 -0.00113 -0.00140 0.00444
O20 -0.00466 -0.00035 -0.00096
O21 -0.00143 0.00125 0.00498
O22 0.00036 0.00276 0.00236
O23 0.00037 -0.00105 0.00161
O24 0.00244 -0.00218 0.00252
O25 0.02486 0.01894 -0.02810
O26 0.01819 0.00321 0.00457
O27 -0.00088 0.00544 0.00079
O28 -0.38946 -0.07417 -0.11658
O29 0.00349 0.00030 -0.00095
O30 0.00460 -0.00316 0.00360
O31 0.00287 -0.00051 -0.00159
O32 0.00671 0.00617 0.00373
O33 0.02510 0.01266 0.00891
O34 0.00068 0.00339 0.00125
O35 0.02321 -0.04398 -0.00850
O36 0.00620 -0.00222 -0.00242
K1 0.00215 -0.00048 -0.00050
K2 -0.00005 -0.00073 0.00022
V1 -0.00098 -0.00124 0.00148
V2 -0.00027 -0.01634 -0.00826
V3 -0.00634 -0.00249 -0.00338
V4 -0.00036 -0.00397 0.01984
V5 0.00190 -0.00448 -0.00349
V6 -0.00192 -0.00326 -0.00648
V7 -0.00406 0.00231 -0.01361
V8 0.01096 0.00693 -0.01041
V9 -0.00696 -0.01179 -0.00739
V10 -0.00618 -0.00375 0.00228
V11 -0.02203 -0.00811 0.00611
V12 0.25568 0.01033 0.05989
Ag1 0.00004 0.00161 -0.00210
Ag2 -0.00166 0.00171 -0.00103
Ag3 -0.00481 0.00238 0.00112
Ag4 -0.00393 -0.00100 0.00112
Au1 0.00105 -0.00100 -0.00164
Au2 -0.00172 0.00000 0.00118
Au3 -0.00154 0.00217 -0.00171
Au4 0.05930 0.06572 0.03380
Tl1 0.00164 0.00267 0.00494
Tl2 0.00284 0.00359 -0.00046

O28 moved by -0.01500 -0.00003 -0.00002
O1 0.00028 0.00105 0.00187
O2 0.00063 0.00031 -0.00076
O3 -0.00087 0.00342 0.00178
O4 0.00552 0.00115 0.00104
O5 -0.00513 -0.00305 0.00258
O6 0.00551 0.00067 0.00008
O7 -0.00089 -0.00110 -0.00020
O8 -0.00249 -0.00340 -0.00071
O9 -0.00156 -0.00228 0.00257
O10 0.00408 -0.01799 -0.00760
O11 0.00048 0.00314 0.00133
O12 0.00091 -0.00062 -0.00047
O13 -0.00083 0.00860 -0.03607
O14 -0.00076 -0.00305 -0.00525
O15 0.00103 0.00151 -0.00070
O16 0.00768 -0.00238 0.00660
O17 0.00112 0.00029 -0.00595
O18 0.00199 -0.00131 0.00146
O19 -0.00017 -0.00340 -0.00184
O20 -0.00418 -0.00346 -0.00282
O21 0.00122 0.00322 -0.00435
O22 0.00146 0.00047 0.00024
O23 0.00141 0.00221 0.00117
O24 -0.00086 -0.00028 -0.00134
O25 -0.03094 -0.01958 0.02622
O26 -0.01483 0.00291 -0.00671
O27 0.00177 -0.00153 0.00088
O28 0.41484 0.06910 0.12370
O29 -0.00096 -0.00262 -0.00216
O30 0.00377 -0.00199 0.00336
O31 -0.00189 -0.00332 -0.00037
O32 -0.00215 -0.01218 -0.00582
O33 -0.02656 -0.01149 -0.00897
O34 -0.00060 0.00299 0.00171
O35 -0.02298 0.04785 0.01027
O36 -0.00515 0.00079 0.00124
K1 -0.00210 -0.00079 -0.00088
K2 -0.00018 -0.00046 0.00098
V1 0.00406 0.00047 0.00016
V2 -0.00652 0.00892 0.00255
V3 0.00120 -0.00147 0.00101
V4 -0.00151 0.00297 -0.01425
V5 0.00336 0.00071 0.00279
V6 -0.00534 0.00141 0.00215
V7 0.00771 0.00054 0.01546
V8 -0.01078 -0.00772 0.00731
V9 -0.00044 0.00282 0.00006
V10 -0.00045 -0.00097 -0.00437
V11 0.02476 0.01179 -0.00248
V12 -0.28230 -0.00392 -0.06836
Ag1 0.00114 0.00003 -0.00098
Ag2 0.00102 -0.00120 0.00087
Ag3 0.00405 -0.00151 -0.00213
Ag4 0.00373 0.00097 0.00105
Au1 -0.00007 0.00069 -0.00049
Au2 -0.00147 0.00028 -0.00094
Au3 -0.00150 -0.00098 0.00150
Au4 -0.05857 -0.06112 -0.03121
Tl1 -0.00385 -0.00260 -0.00425
Tl2 -0.00592 -0.00353 -0.00159

O28 moved by -0.00054 0.01499 -0.00003
O1 0.00178 0.00320 -0.00065
O2 0.00197 0.00359 0.00056
O3 -0.00087 0.00283 0.00096
O4 0.00101 0.00063 -0.00063
O5 -0.00243 0.00140 -0.00259
O6 0.00246 -0.00007 -0.00067
O7 0.00101 0.00023 -0.00031
O8 -0.00105 -0.00102 -0.00092
O9 0.00132 -0.00007 0.00021
O10 0.00278 0.00319 0.00680
O11 0.00097 -0.00039 -0.00054
O12 0.00159 -0.00124 -0.00032
O13 -0.00218 -0.00208 -0.00470
O14 0.00122 0.00010 -0.00124
O15 0.00009 0.00320 0.00086
O16 -0.00041 -0.00015 0.00060
O17 0.00122 -0.00041 0.00116
O18 0.00194 -0.00149 0.00161
O19 -0.00031 -0.00335 0.00262
O20 -0.00403 -0.00192 -0.00136
O21 0.00015 0.00247 -0.00074
O22 0.00083 0.00159 0.00161
O23 0.00059 0.00035 0.00117
O24 0.00075 -0.00081 0.00075
O25 0.00787 -0.00044 -0.00152
O26 -0.00379 0.00399 -0.00135
O27 -0.00051 0.00447 0.00102
O28 -0.06006 -0.17106 -0.04400
O29 0.00250 -0.00137 -0.00070
O30 0.00315 -0.00185 0.00344
O31 0.00086 -0.00169 -0.00167
O32 0.01217 0.00613 0.00600
O33 -0.00826 -0.00113 -0.00165
O34 -0.00013 0.00436 0.00177
O35 -0.02217 -0.00495 -0.00560
O36 0.00239 -0.00255 -0.00081
K1 -0.00081 0.01154 -0.00398
K2 -0.00010 -0.00080 0.00109
V1 0.00032 -0.00239 0.00096
V2 0.00099 -0.01028 -0.00434
V3 -0.00199 -0.00200 0.00022
V4 -0.00246 -0.00093 0.00619
V5 0.00202 -0.00229 -0.00160
V6 -0.00379 0.00013 -0.00359
V7 0.00192 0.00029 0.00374
V8 0.00118 -0.00073 0.00088
V9 -0.00942 -0.00679 -0.00702
V10 -0.00198 -0.00444 -0.00061
V11 0.00333 0.00445 -0.00132
V12 -0.00697 0.04556 0.00393
Ag1 0.00050 0.00063 -0.00155
Ag2 -0.00039 0.00087 -0.00014
Ag3 0.00015 0.00036 -0.00011
Ag4 0.00231 -0.00072 -0.00128
Au1 0.00137 0.00017 -0.00159
Au2 -0.00149 0.00035 0.00109
Au3 -0.00130 0.00140 -0.00130
Au4 0.07484 0.12241 0.05187
Tl1 -0.00132 0.00038 0.00026
Tl2 -0.00142 -0.00086 -0.00094

O28 moved by 0.00054 -0.01499 0.00003
O1 0.00129 0.00229 0.00244
O2 0.00426 0.00224 0.00239
O3 -0.00027 0.00056 0.00058
O4 -0.00057 0.00137 0.00089
O5 -0.00305 -0.00136 -0.00007
O6 0.00480 0.00030 0.00067
O7 0.00018 -0.00037 -0.00019
O8 -0.00430 -0.00278 -0.00069
O9 0.00041 -0.00040 0.00083
O10 -0.00211 0.00066 -0.00347
O11 0.00090 0.00160 0.00036
O12 0.00130 -0.00086 0.00015
O13 0.00158 0.00253 0.00629
O14 0.00161 0.00085 0.00071
O15 0.00060 0.00224 -0.00042
O16 0.00052 -0.00066 0.00165
O17 0.00128 0.00007 -0.00186
O18 0.00133 -0.00112 0.00094
O19 -0.00101 -0.00140 -0.00003
O20 -0.00483 -0.00185 -0.00241
O21 -0.00037 0.00200 0.00145
O22 0.00098 0.00164 0.00099
O23 0.00119 0.00074 0.00159
O24 0.00087 -0.00166 0.00049
O25 -0.01358 0.00038 -0.00117
O26 0.00733 0.00230 -0.00077
O27 0.00140 -0.00058 0.00064
O28 0.05297 0.16627 0.04020
O29 0.00001 -0.00091 -0.00241
O30 0.00528 -0.00332 0.00351
O31 0.00012 -0.00210 -0.00026
O32 -0.00801 -0.01243 -0.00831
O33 0.00783 0.00291 0.00203
O34 0.00021 0.00199 0.00118
O35 0.02249 0.00714 0.00703
O36 -0.00124 0.00111 -0.00038
K1 0.00100 -0.01377 0.00297
K2 -0.00012 -0.00039 0.00010
V1 0.00276 0.00164 0.00070
V2 -0.00766 0.00268 -0.00146
V3 -0.00326 -0.00201 -0.00264
V4 0.00074 -0.00009 -0.00033
V5 0.00323 -0.00151 0.00089
V6 -0.00344 -0.00201 -0.00076
V7 0.00157 0.00260 -0.00233
V8 -0.00073 0.00010 -0.00416
V9 0.00223 -0.00223 -0.00028
V10 -0.00473 -0.00031 -0.00146
V11 -0.00111 -0.00093 0.00518
V12 0.00975 -0.03884 -0.00358
Ag1 0.00067 0.00104 -0.00153
Ag2 -0.00026 -0.00034 -0.00001
Ag3 -0.00104 0.00058 -0.00089
Ag4 -0.00299 0.00069 0.00394
Au1 -0.00039 -0.00048 -0.00050
Au2 -0.00172 -0.00009 -0.00084
Au3 -0.00175 -0.00021 0.00106
Au4 -0.07177 -0.11630 -0.04811
Tl1 -0.00087 -0.00026 0.00057
Tl2 -0.00158 0.00105 -0.00114

O28 moved by -0.00364 -0.00546 0.01349
O1 0.00045 0.00070 0.00622
O2 0.00411 0.00276 0.00236
O3 -0.00051 0.00146 0.00052
O4 -0.00138 0.00091 0.00106
O5 -0.00252 0.00033 -0.00261
O6 0.00436 -0.00028 -0.00013
O7 0.00054 -0.00041 0.00062
O8 -0.00393 -0.00272 -0.00080
O9 -0.00045 -0.00097 0.00109
O10 0.00272 0.00523 -0.00792
O11 0.00059 0.00122 0.00040
O12 0.00156 -0.00125 0.00018
O13 0.01647 0.00005 0.01489
O14 0.00340 0.00171 -0.00033
O15 0.00033 0.00314 0.00064
O16 0.00138 -0.00304 0.00503
O17 0.00174 -0.00001 -0.00044
O18 0.00164 -0.00110 0.00143
O19 -0.00039 -0.00183 0.00113
O20 -0.00371 -0.00155 -0.00091
O21 0.00069 0.00188 0.00313
O22 0.00099 0.00266 0.00152
O23 0.00121 -0.00039 0.00110
O24 0.00099 -0.00168 0.00039
O25 -0.02430 -0.00649 0.00097
O26 -0.00231 0.00411 -0.00521
O27 0.00060 0.00148 0.00063
O28 0.01546 0.03813 -0.04559
O29 0.00109 -0.00108 -0.00158
O30 0.00395 -0.00232 0.00276
O31 -0.00010 -0.00195 -0.00144
O32 0.00106 -0.00357 -0.00313
O33 -0.00034 0.00122 -0.00107
O34 0.00000 0.00258 0.00097
O35 0.00180 0.00411 -0.00403
O36 0.00068 -0.00114 -0.00106
K1 0.00072 -0.00935 0.00239
K2 0.00003 -0.00037 -0.00013
V1 0.00253 0.00045 0.00104
V2 -0.00446 -0.00364 -0.00265
V3 -0.00338 -0.00131 -0.00350
V4 0.00326 0.00264 -0.00443
V5 0.00173 -0.00241 -0.00172
V6 -0.00354 -0.00248 -0.00256
V7 -0.00270 -0.00098 -0.00005
V8 -0.00059 0.00297 -0.01089
V9 -0.00296 -0.00411 -0.00240
V10 -0.00316 -0.00200 0.00055
V11 0.00625 0.00463 0.00662
V12 0.00059 -0.00756 0.02914
Ag1 0.00046 0.00104 -0.00175
Ag2 -0.00010 0.00016 0.00003
Ag3 -0.00052 0.00036 -0.00033
Ag4 -0.00241 0.00109 0.00801
Au1 0.00082 0.00050 -0.00024
Au2 -0.00246 -0.00063 0.00093
Au3 -0.00118 0.00022 0.00138
Au4 -0.01453 -0.02090 0.01071
Tl1 -0.00091 -0.00115 -0.00057
Tl2 -0.00144 0.00096 -0.00037

O28 moved by 0.00364 0.00546 -0.01349
O1 0.00262 0.00480 -0.00448
O2 0.00210 0.00306 0.00058
O3 -0.00064 0.00193 0.00101
O4 0.00175 0.00107 -0.00080
O5 -0.00294 -0.00026 -0.00007
O6 0.00287 0.00056 0.00013
O7 0.00065 0.00027 -0.00114
O8 -0.00140 -0.00107 -0.00081
O9 0.00218 0.00051 -0.00004
O10 -0.00220 -0.00128 0.01115
O11 0.00129 0.00000 -0.00060
O12 0.00133 -0.00086 -0.00035
O13 -0.01751 0.00034 -0.01345
O14 -0.00062 -0.00078 -0.00016
O15 0.00037 0.00229 -0.00021
O16 -0.00136 0.00235 -0.00297
O17 0.00076 -0.00033 -0.00023
O18 0.00161 -0.00152 0.00110
O19 -0.00093 -0.00293 0.00150
O20 -0.00516 -0.00222 -0.00286
O21 -0.00093 0.00259 -0.00242
O22 0.00082 0.00059 0.00108
O23 0.00055 0.00150 0.00169
O24 0.00064 -0.00078 0.00087
O25 0.01840 0.00636 -0.00389
O26 0.00588 0.00213 0.00316
O27 0.00030 0.00244 0.00104
O28 -0.01603 -0.03740 0.04662
O29 0.00146 -0.00121 -0.00152
O30 0.00446 -0.00285 0.00420
O31 0.00109 -0.00184 -0.00051
O32 0.00336 -0.00243 0.00099
O33 -0.00007 0.00046 0.00141
O34 0.00008 0.00379 0.00198
O35 -0.00088 -0.00252 0.00521
O36 0.00045 -0.00026 -0.00014
K1 -0.00057 0.00776 -0.00375
K2 -0.00025 -0.00081 0.00133
V1 0.00053 -0.00119 0.00064
V2 -0.00226 -0.00402 -0.00316
V3 -0.00186 -0.00267 0.00110
V4 -0.00495 -0.00368 0.01042
V5 0.00353 -0.00139 0.00101
V6 -0.00369 0.00058 -0.00182
V7 0.00623 0.00389 0.00143
V8 0.00120 -0.00359 0.00766
V9 -0.00434 -0.00496 -0.00495
V10 -0.00354 -0.00276 -0.00259
V11 -0.00408 -0.00118 -0.00275
V12 0.00145 0.01520 -0.02847
Ag1 0.00070 0.00063 -0.00134
Ag2 -0.00058 0.00037 -0.00021
Ag3 -0.00045 0.00059 -0.00066
Ag4 0.00204 -0.00115 -0.00569
Au1 0.00016 -0.00084 -0.00189
Au2 -0.00074 0.00090 -0.00067
Au3 -0.00188 0.00097 -0.00162
Au4 0.01162 0.02044 -0.01077
Tl1 -0.00121 0.00125 0.00140
Tl2 -0.00151 -0.00080 -0.00170

O29 moved by 0.01500 0.00003 0.00002
O1 0.00132 0.00266 0.00131
O2 0.00204 0.00157 -0.00027
O3 -0.00089 -0.00007 0.00008
O4 0.00017 0.00077 0.00047
O5 -0.00104 0.00875 -0.03404
O6 0.00614 0.00028 -0.00026
O7 -0.00191 0.00196 -0.00453
O8 -0.00302 -0.00242 -0.00081
O9 0.00005 0.00001 0.00020
O10 0.00010 0.00441 0.00081
O11 0.00097 0.00070 0.00011
O12 0.00147 -0.00170 -0.00048
O13 0.00031 0.00246 -0.00068
O14 -0.00177 -0.00153 0.00058
O15 0.00111 0.00094 -0.00109
O16 0.00271 0.00040 0.00211
O17 -0.00220 -0.00157 -0.00104
O18 -0.00129 -0.00543 0.01423
O19 0.03242 0.02337 -0.03487
O20 -0.00164 -0.00108 -0.00240
O21 -0.00003 0.00371 -0.00058
O22 -0.00205 -0.00303 -0.00462
O23 0.00166 0.00005 0.00141
O24 -0.00041 0.00135 0.00140
O25 -0.00468 0.00031 0.00064
O26 -0.00093 -0.00490 -0.01183
O27 0.01134 -0.01159 0.00139
O28 0.00274 0.00105 0.00145
O29 -0.16372 -0.03790 0.05232
O30 0.03662 0.00235 -0.00975
O31 -0.00605 -0.00731 0.02506
O32 0.02286 0.02221 0.01681
O33 -0.00112 0.00755 0.00438
O34 -0.00587 0.02231 0.00029
O35 -0.00031 0.00290 0.00092
O36 -0.00013 -0.00117 -0.00039
K1 -0.00203 0.00043 -0.00117
K2 -0.00036 -0.00058 0.00057
V1 0.00524 0.00337 -0.00068
V2 -0.00879 -0.01047 0.00802
V3 -0.00107 -0.00140 0.00051
V4 -0.00036 -0.00011 0.00157
V5 -0.00071 -0.00540 0.01341
V6 0.03658 0.00340 -0.01465
V7 0.00435 -0.00442 0.00191
V8 -0.00316 -0.00143 -0.00126
V9 0.00422 -0.03250 -0.02359
V10 0.04701 0.00720 0.00263
V11 0.01102 0.00360 0.00078
V12 0.00080 -0.00421 -0.00265
Ag1 0.00268 0.00284 -0.00114
Ag2 -0.00033 0.00046 0.00068
Ag3 0.00056 -0.00016 -0.00014
Ag4 -0.00099 0.00081 0.00115
Au1 -0.00809 0.00581 0.00029
Au2 -0.00096 0.00113 -0.00074
Au3 -0.00234 -0.00108 -0.00136
Au4 -0.00146 -0.00033 -0.00036
Tl1 -0.00173 -0.00008 0.00035
Tl2 -0.00516 0.00073 -0.00249

O29 moved by -0.01500 -0.00003 -0.00002
O1 0.00176 0.00285 0.00044
O2 0.00415 0.00424 0.00321
O3 -0.00027 0.00349 0.00149
O4 0.00032 0.00122 -0.00020
O5 -0.00458 -0.00886 0.03186
O6 0.00115 0.00001 0.00027
O7 0.00305 -0.00210 0.00402
O8 -0.00233 -0.00137 -0.00080
O9 0.00167 -0.00049 0.00088
O10 0.00022 -0.00071 0.00230
O11 0.00090 0.00052 -0.00029
O12 0.00141 -0.00040 0.00031
O13 -0.00101 -0.00189 0.00202
O14 0.00448 0.00215 -0.00112
O15 -0.00041 0.00444 0.00150
O16 -0.00260 -0.00122 0.00013
O17 0.00433 0.00089 0.00076
O18 0.00434 0.00291 -0.01203
O19 -0.03310 -0.02743 0.03662
O20 -0.00726 -0.00272 -0.00141
O21 -0.00022 0.00077 0.00125
O22 0.00369 0.00655 0.00757
O23 0.00012 0.00104 0.00133
O24 0.00203 -0.00384 -0.00018
O25 -0.00106 -0.00045 -0.00330
O26 0.00442 0.01117 0.00972
O27 -0.01005 0.01498 0.00028
O28 -0.00171 -0.00161 -0.00042
O29 0.16192 0.03636 -0.05938
O30 -0.02962 -0.00784 0.01730
O31 0.00685 0.00361 -0.02717
O32 -0.01779 -0.02749 -0.01850
O33 0.00027 -0.00596 -0.00420
O34 0.00621 -0.01594 0.00252
O35 0.00109 -0.00111 0.00030
O36 0.00129 -0.00027 -0.00081
K1 0.00207 -0.00161 -0.00030
K2 0.00012 -0.00061 0.00063
V1 -0.00219 -0.00416 0.00233
V2 0.00203 0.00298 -0.01416
V3 -0.00413 -0.00258 -0.00291
V4 -0.00140 -0.00091 0.00426
V5 0.00608 0.00164 -0.01396
V6 -0.04303 -0.00487 0.01063
V7 -0.00065 0.00734 -0.00025
V8 0.00360 0.00076 -0.00189
V9 -0.00717 0.02274 0.01751
V10 -0.05417 -0.01276 -0.00305
V11 -0.00866 0.00000 0.00297
V12 -0.00094 0.01157 0.00273
Ag1 -0.00144 -0.00117 -0.00191
Ag2 -0.00031 0.00006 -0.00086
Ag3 -0.00149 0.00110 -0.00087
Ag4 0.00035 -0.00080 0.00143
Au1 0.00918 -0.00625 -0.00229
Au2 -0.00227 -0.00090 0.00097
Au3 -0.00070 0.00227 0.00112
Au4 -0.00035 0.00095 0.00079
Tl1 -0.00043 0.00019 0.00044
Tl2 0.00217 -0.00050 0.00038

O29 moved by -0.00054 0.01499 -0.00003
O1 0.00195 0.00259 0.00147
O2 0.00263 0.00231 -0.00014
O3 -0.00116 0.00193 -0.00002
O4 -0.00006 0.00086 0.00004
O5 -0.00152 0.00723 -0.02735
O6 0.00504 0.00036 -0.00107
O7 0.00078 0.00181 -0.00561
O8 -0.00372 -0.00294 -0.00210
O9 0.00152 -0.00166 0.00046
O10 0.00037 0.00349 0.00006
O11 0.00119 0.00020 -0.00002
O12 0.00175 -0.00180 -0.00051
O13 0.00228 0.00131 0.00041
O14 0.00933 0.02835 -0.00741
O15 0.00083 0.00228 -0.00018
O16 0.00270 0.00074 0.00262
O17 0.00572 0.00475 -0.00875
O18 -0.00743 -0.00172 -0.00459
O19 0.02076 0.00226 -0.01299
O20 -0.00313 -0.00089 -0.00202
O21 0.00215 0.00357 -0.00204
O22 -0.00013 -0.00242 0.01524
O23 0.00122 0.00100 0.00181
O24 -0.00085 0.00422 0.00316
O25 -0.00254 -0.00078 -0.00077
O26 -0.00080 0.00391 0.00710
O27 -0.00617 -0.00048 -0.00067
O28 0.00188 -0.00053 0.00087
O29 -0.02933 -0.13827 0.08376
O30 0.01730 -0.00598 0.00275
O31 -0.00572 -0.00860 -0.01470
O32 0.00269 -0.00389 -0.00153
O33 0.00324 0.00717 0.00648
O34 0.00637 0.04244 -0.01035
O35 0.00079 0.00150 0.00050
O36 0.00008 -0.00006 -0.00040
K1 -0.00014 0.00021 -0.00013
K2 0.00052 -0.00128 0.00130
V1 0.00361 -0.00090 0.00623
V2 -0.00790 -0.00996 0.01128
V3 -0.00252 -0.00172 0.00087
V4 -0.00105 0.00069 0.00296
V5 -0.00025 -0.00441 0.00593
V6 -0.00705 0.01945 -0.01043
V7 -0.00905 -0.00736 -0.00303
V8 -0.00367 -0.00181 -0.00201
V9 -0.01360 0.01773 -0.00978
V10 0.01606 0.03619 -0.01365
V11 0.00072 0.00436 -0.00291
V12 -0.00362 0.00426 -0.00167
Ag1 0.00291 -0.00269 -0.00363
Ag2 0.00015 -0.00009 -0.00027
Ag3 0.00074 -0.00148 0.00004
Ag4 0.00172 -0.00138 0.00063
Au1 0.00066 0.00013 -0.00184
Au2 -0.00168 -0.00049 -0.00021
Au3 -0.00252 -0.00283 -0.00353
Au4 -0.00092 -0.00007 -0.00025
Tl1 -0.00062 0.00020 0.00162
Tl2 -0.00262 -0.00107 -0.00104

O29 moved by 0.00054 -0.01499 0.00003
O1 0.00113 0.00291 0.00026
O2 0.00355 0.00349 0.00305
O3 0.00000 0.00150 0.00159
O4 0.00052 0.00112 0.00021
O5 -0.00398 -0.00730 0.02490
O6 0.00221 -0.00006 0.00108
O7 0.00040 -0.00197 0.00510
O8 -0.00162 -0.00086 0.00048
O9 0.00021 0.00117 0.00062
O10 -0.00005 0.00023 0.00304
O11 0.00069 0.00102 -0.00017
O12 0.00114 -0.00031 0.00033
O13 -0.00293 -0.00078 0.00098
O14 -0.00650 -0.02673 0.00651
O15 -0.00013 0.00315 0.00061
O16 -0.00263 -0.00158 -0.00043
O17 -0.00340 -0.00523 0.00826
O18 0.01071 -0.00092 0.00708
O19 -0.02202 -0.00724 0.01560
O20 -0.00575 -0.00292 -0.00175
O21 -0.00235 0.00089 0.00267
O22 0.00197 0.00574 -0.01275
O23 0.00056 0.00012 0.00095
O24 0.00247 -0.00667 -0.00189
O25 -0.00316 0.00063 -0.00193
O26 0.00422 0.00232 -0.00917
O27 0.00723 0.00442 0.00238
O28 -0.00087 -0.00007 0.00015
O29 0.03295 0.13635 -0.08867
O30 -0.00916 0.00092 0.00419
O31 0.00662 0.00499 0.01236
O32 0.00153 -0.00237 -0.00075
O33 -0.00391 -0.00548 -0.00612
O34 -0.00660 -0.03747 0.01379
O35 0.00003 0.00026 0.00071
O36 0.00108 -0.00139 -0.00080
K1 0.00020 -0.00138 -0.00129
K2 -0.00074 0.00010 -0.00009
V1 -0.00057 0.00011 -0.00454
V2 0.00115 0.00238 -0.01723
V3 -0.00269 -0.00225 -0.00323
V4 -0.00070 -0.00172 0.00291
V5 0.00557 0.00064 -0.00665
V6 0.00004 -0.02155 0.00643
V7 0.01253 0.01032 0.00457
V8 0.00414 0.00113 -0.00115
V9 0.00638 -0.02642 0.00260
V10 -0.02357 -0.04085 0.01279
V11 0.00165 -0.00071 0.00664
V12 0.00333 0.00336 0.00177
Ag1 -0.00174 0.00429 0.00058
Ag2 -0.00083 0.00062 0.00010
Ag3 -0.00170 0.00245 -0.00108
Ag4 -0.00232 0.00140 0.00193
Au1 0.00038 -0.00046 -0.00027
Au2 -0.00152 0.00075 0.00047
Au3 -0.00050 0.00407 0.00343
Au4 -0.00089 0.00070 0.00067
Tl1 -0.00152 -0.00011 -0.00082
Tl2 -0.00034 0.00122 -0.00104

O29 moved by -0.00364 -0.00546 0.01349
O1 0.00183 0.00360 -0.00116
O2 0.00352 0.00299 0.00530
O3 0.00126 -0.00122 0.00236
O4 0.00531 0.00259 0.00177
O5 -0.00541 -0.01687 0.05944
O6 0.00131 -0.00142 0.00378
O7 -0.00413 -0.00646 0.01578
O8 0.00083 0.00056 0.00325
O9 0.00048 0.00020 0.00694
O10 -0.00104 -0.00061 0.00710
O11 0.00076 0.00232 0.00016
O12 -0.00045 0.00324 0.00147
O13 -0.00301 -0.00109 -0.00041
O14 -0.00802 -0.02868 -0.00081
O15 -0.00142 0.00255 0.00050
O16 -0.00465 -0.00227 -0.00187
O17 -0.02379 -0.02451 0.03788
O18 0.03369 -0.00528 0.01613
O19 -0.04508 -0.02368 0.02139
O20 -0.00757 -0.00610 -0.00223
O21 -0.00206 -0.00038 0.00112
O22 -0.01078 0.03877 0.02846
O23 0.00046 -0.00003 0.00039
O24 0.00310 -0.00930 -0.00340
O25 -0.00105 0.00101 0.00195
O26 0.00448 0.01794 0.01486
O27 0.00104 0.00331 -0.00252
O28 -0.00008 0.00021 0.00055
O29 0.10697 0.13879 -0.35349
O30 -0.03220 -0.00158 0.00285
O31 0.02815 -0.00740 0.06051
O32 -0.00037 -0.00346 -0.00196
O33 0.00095 0.00319 -0.00600
O34 0.00142 -0.04595 0.00030
O35 0.00057 0.00040 0.00195
O36 0.00062 0.00373 0.00068
K1 0.00108 -0.00200 -0.00273
K2 -0.00143 0.00186 -0.00039
V1 -0.00087 0.00542 -0.01752
V2 0.00715 0.01519 -0.04744
V3 -0.00101 -0.00379 -0.00704
V4 -0.00535 -0.00399 -0.00152
V5 0.01364 0.00627 -0.01110
V6 0.00193 -0.01032 0.08101
V7 0.01362 0.01311 0.01365
V8 0.00612 0.00231 0.00149
V9 -0.00724 -0.01536 0.02658
V10 -0.05207 -0.04191 0.04134
V11 -0.01030 -0.00971 -0.00344
V12 -0.00001 0.00308 0.00202
Ag1 0.00019 -0.00034 0.00294
Ag2 0.00145 -0.00060 -0.00249
Ag3 -0.00172 0.00262 -0.00147
Ag4 -0.00097 -0.00046 0.00321
Au1 -0.00057 -0.00097 0.00039
Au2 -0.00453 -0.00492 -0.00053
Au3 -0.00039 0.00419 0.00517
Au4 -0.00101 0.00007 0.00098
Tl1 -0.00421 -0.00121 -0.00509
Tl2 0.00077 0.00236 -0.00105

O29 moved by 0.00364 0.00546 -0.01349
O1 0.00123 0.00189 0.00295
O2 0.00272 0.00290 -0.00235
O3 -0.00240 0.00464 -0.00084
O4 -0.00495 -0.00061 -0.00155
O5 -0.00011 0.01665 -0.06114
O6 0.00587 0.00173 -0.00382
O7 0.00534 0.00633 -0.01624
O8 -0.00613 -0.00433 -0.00485
O9 0.00123 -0.00064 -0.00600
O10 0.00140 0.00417 -0.00409
O11 0.00110 -0.00113 -0.00035
O12 0.00337 -0.00538 -0.00164
O13 0.00229 0.00156 0.00187
O14 0.01072 0.02976 0.00039
O15 0.00213 0.00291 -0.00001
O16 0.00468 0.00143 0.00407
O17 0.02671 0.02448 -0.03912
O18 -0.03200 0.00274 -0.01394
O19 0.04460 0.01904 -0.01844
O20 -0.00132 0.00237 -0.00147
O21 0.00177 0.00480 -0.00033
O22 0.01294 -0.03683 -0.02607
O23 0.00128 0.00117 0.00238
O24 -0.00143 0.00677 0.00464
O25 -0.00464 -0.00114 -0.00483
O26 -0.00106 -0.01155 -0.01704
O27 -0.00056 0.00101 0.00415
O28 0.00098 -0.00085 0.00042
O29 -0.10004 -0.13800 0.35418
O30 0.03909 -0.00329 0.00380
O31 -0.02618 0.00376 -0.06158
O32 0.00412 -0.00341 -0.00077
O33 -0.00182 -0.00202 0.00601
O34 -0.00095 0.05112 0.00206
O35 0.00026 0.00125 -0.00079
O36 0.00058 -0.00525 -0.00191
K1 -0.00099 0.00078 0.00135
K2 0.00121 -0.00310 0.00158
V1 0.00390 -0.00626 0.01930
V2 -0.01385 -0.02273 0.04160
V3 -0.00427 -0.00020 0.00461
V4 0.00370 0.00296 0.00750
V5 -0.00838 -0.01005 0.01006
V6 -0.00831 0.01189 -0.10027
V7 -0.00994 -0.00989 -0.01229
V8 -0.00554 -0.00298 -0.00476
V9 0.00256 0.00741 -0.03269
V10 0.03852 0.03133 -0.03319
V11 0.01262 0.01342 0.00763
V12 -0.00017 0.00477 -0.00176
Ag1 0.00092 0.00189 -0.00612
Ag2 -0.00219 0.00117 0.00236
Ag3 0.00073 -0.00162 0.00046
Ag4 0.00027 0.00056 -0.00062
Au1 0.00180 0.00051 -0.00256
Au2 0.00139 0.00527 0.00078
Au3 -0.00264 -0.00297 -0.00527
Au4 -0.00077 0.00061 -0.00053
Tl1 0.00217 0.00139 0.00601
Tl2 -0.00361 -0.00224 -0.00094

O30 moved by 0.01500 0.00003 0.00002
O1 0.00173 0.00205 0.00265
O2 0.00293 0.00416 0.00272
O3 0.00219 0.00050 0.00081
O4 0.00006 0.00068 -0.00048
O5 -0.00721 -0.01001 0.03192
O6 -0.00010 -0.00019 -0.00028
O7 0.00090 -0.00166 0.00551
O8 0.00055 0.00015 0.00131
O9 0.00105 0.00116 0.00103
O10 -0.00061 -0.00103 0.00176
O11 0.00084 0.00097 0.00020
O12 0.00160 -0.00104 -0.00001
O13 0.00081 -0.00038 0.00129
O14 0.00031 0.00132 -0.00020
O15 0.00109 0.00323 0.00094
O16 -0.00103 -0.00314 0.00189
O17 0.00418 -0.00039 0.00311
O18 -0.00538 -0.00146 0.00031
O19 0.00203 -0.00177 0.00049
O20 -0.00145 -0.00160 0.00273
O21 0.00117 0.00186 0.00108
O22 0.00104 0.00156 0.00040
O23 0.00110 0.00171 0.00295
O24 0.00182 -0.00344 0.00021
O25 -0.00143 0.00135 -0.00256
O26 0.00125 0.01275 0.00178
O27 0.00231 0.00335 0.00006
O28 0.00092 -0.00135 -0.00009
O29 0.03465 0.01342 -0.02674
O30 -0.40393 0.08156 -0.14330
O31 0.02417 0.00655 0.00644
O32 0.02334 0.00009 -0.00003
O33 0.00093 0.00156 0.00036
O34 0.01473 -0.03689 -0.00680
O35 0.00226 0.00431 0.00016
O36 0.00095 -0.00067 -0.00080
K1 0.00000 0.00004 0.00373
K2 0.00038 -0.00026 -0.00002
V1 -0.00370 0.00178 -0.01028
V2 0.00205 0.00372 -0.01539
V3 -0.00379 -0.00227 -0.00264
V4 -0.00072 -0.00177 0.00229
V5 -0.00835 -0.00403 -0.00678
V6 -0.00488 -0.00397 0.01198
V7 0.00042 0.00306 0.00095
V8 0.00084 0.00036 -0.00280
V9 -0.02491 -0.01489 -0.00305
V10 0.32313 -0.05091 0.10680
V11 0.00141 -0.00173 0.00238
V12 -0.00247 0.00240 0.00074
Ag1 -0.00112 0.00109 -0.00103
Ag2 -0.00067 0.00021 -0.00026
Ag3 -0.00146 0.00159 -0.00082
Ag4 0.00176 0.00330 0.00229
Au1 0.02176 -0.01791 0.01842
Au2 -0.00124 0.00052 0.00010
Au3 -0.00024 0.00540 -0.00034
Au4 0.00005 0.00139 0.00096
Tl1 -0.00078 0.00021 0.00003
Tl2 -0.00728 -0.00664 0.00190

O30 moved by -0.01500 -0.00003 -0.00002
O1 0.00135 0.00345 -0.00089
O2 0.00326 0.00170 0.00022
O3 -0.00331 0.00287 0.00074
O4 0.00039 0.00130 0.00072
O5 0.00110 0.00989 -0.03409
O6 0.00731 0.00048 0.00028
O7 0.00026 0.00152 -0.00603
O8 -0.00582 -0.00392 -0.00288
O9 0.00067 -0.00160 0.00001
O10 0.00094 0.00469 0.00130
O11 0.00103 0.00025 -0.00039
O12 0.00128 -0.00107 -0.00016
O13 -0.00147 0.00092 0.00010
O14 0.00247 -0.00039 -0.00036
O15 -0.00037 0.00220 -0.00048
O16 0.00110 0.00226 0.00034
O17 -0.00167 0.00004 -0.00377
O18 0.00838 -0.00118 0.00227
O19 -0.00332 -0.00300 0.00208
O20 -0.00752 -0.00187 -0.00690
O21 -0.00140 0.00262 -0.00039
O22 0.00076 0.00169 0.00220
O23 0.00068 -0.00058 -0.00016
O24 -0.00020 0.00096 0.00104
O25 -0.00433 -0.00148 -0.00016
O26 0.00179 -0.00667 -0.00404
O27 -0.00140 0.00055 0.00161
O28 0.00009 0.00075 0.00110
O29 -0.03156 -0.01536 0.02298
O30 0.38511 -0.08318 0.14079
O31 -0.02250 -0.01005 -0.00814
O32 -0.01880 -0.00598 -0.00212
O33 -0.00174 -0.00004 -0.00013
O34 -0.01470 0.04203 0.00940
O35 -0.00144 -0.00255 0.00105
O36 0.00022 -0.00081 -0.00042
K1 -0.00006 -0.00116 -0.00502
K2 -0.00061 -0.00091 0.00120
V1 0.00675 -0.00244 0.01174
V2 -0.00874 -0.01126 0.00951
V3 -0.00143 -0.00174 0.00027
V4 -0.00101 0.00072 0.00359
V5 0.01360 0.00034 0.00601
V6 -0.00210 0.00208 -0.01617
V7 0.00313 -0.00022 0.00059
V8 -0.00038 -0.00107 -0.00040
V9 0.01738 0.00572 -0.00419
V10 -0.30164 0.04138 -0.09737
V11 0.00118 0.00532 0.00144
V12 0.00221 0.00514 -0.00064
Ag1 0.00227 0.00058 -0.00204
Ag2 0.00000 0.00032 0.00009
Ag3 0.00052 -0.00060 -0.00021
Ag4 -0.00240 -0.00328 0.00025
Au1 -0.02172 0.01890 -0.02188
Au2 -0.00196 -0.00026 0.00014
Au3 -0.00275 -0.00403 0.00014
Au4 -0.00185 -0.00074 -0.00053
Tl1 -0.00136 -0.00010 0.00076
Tl2 0.00424 0.00685 -0.00400

O30 moved by -0.00054 0.01499 -0.00003
O1 0.00150 0.00270 0.00101
O2 0.00317 0.00240 0.00127
O3 -0.00020 0.00147 -0.00015
O4 0.00036 0.00102 0.00045
O5 -0.00711 0.00083 -0.01138
O6 0.00377 -0.00020 -0.00031
O7 0.00088 0.00009 -0.00218
O8 -0.00421 -0.00285 -0.00214
O9 0.00121 -0.00184 0.00203
O10 -0.00010 0.00248 0.00130
O11 0.00113 0.00069 0.00003
O12 0.00140 -0.00116 -0.00005
O13 -0.00031 0.00092 0.00046
O14 0.00291 0.00103 -0.00035
O15 -0.00006 0.00281 0.00037
O16 -0.00036 0.00033 0.00039
O17 0.00149 0.00080 -0.00302
O18 0.00537 -0.00132 -0.00088
O19 -0.00018 -0.00190 -0.00014
O20 -0.00802 -0.00971 -0.00282
O21 0.00004 0.00235 0.00001
O22 0.00086 0.00051 0.00097
O23 0.00066 0.00165 0.00264
O24 0.00004 0.00052 0.00086
O25 -0.00084 -0.00019 -0.00077
O26 0.02167 0.01795 0.01425
O27 0.00080 -0.00069 0.00123
O28 -0.00010 0.00046 0.00096
O29 0.00516 -0.00497 0.00039
O30 0.10268 -0.13827 0.06729
O31 -0.01146 -0.00848 -0.00550
O32 -0.01025 -0.00482 0.00103
O33 0.00057 0.00121 -0.00133
O34 -0.02154 0.01136 -0.00336
O35 0.00064 0.00396 0.00051
O36 0.00009 0.00123 0.00021
K1 0.00038 0.00067 -0.00098
K2 -0.00012 -0.00080 0.00100
V1 0.00299 -0.00094 0.00603
V2 -0.00411 -0.00527 0.00231
V3 -0.00233 -0.00132 -0.00142
V4 -0.00127 0.00029 0.00224
V5 0.00502 -0.00193 0.00181
V6 -0.00536 -0.00094 -0.00070
V7 0.00087 -0.00078 0.00099
V8 0.00100 -0.00206 -0.00159
V9 0.00212 0.00062 -0.00502
V10 -0.04798 0.05791 -0.00975
V11 -0.00764 0.00095 -0.00193
V12 0.00068 0.00113 -0.00018
Ag1 0.00116 0.00078 -0.00215
Ag2 -0.00025 0.00010 -0.00020
Ag3 -0.00023 -0.00075 -0.00006
Ag4 -0.00019 -0.00083 0.00194
Au1 -0.02708 0.06784 -0.05412
Au2 -0.00156 0.00013 0.00001
Au3 -0.00333 0.00207 -0.00074
Au4 -0.00100 -0.00035 0.00003
Tl1 -0.00100 -0.00024 0.00102
Tl2 -0.00254 0.00140 -0.00182

O30 moved by 0.00054 -0.01499 0.00003
O1 0.00158 0.00280 0.00076
O2 0.00302 0.00342 0.00165
O3 -0.00098 0.00195 0.00171
O4 0.00009 0.00097 -0.00019
O5 0.00159 -0.00070 0.00869
O6 0.00351 0.00050 0.00031
O7 0.00029 -0.00022 0.00165
O8 -0.00112 -0.00096 0.00054
O9 0.00052 0.00135 -0.00094
O10 0.00043 0.00124 0.00177
O11 0.00074 0.00052 -0.00021
O12 0.00149 -0.00095 -0.00011
O13 -0.00035 -0.00037 0.00091
O14 -0.00011 -0.00011 -0.00022
O15 0.00077 0.00259 0.00006
O16 0.00047 -0.00112 0.00186
O17 0.00098 -0.00115 0.00233
O18 -0.00217 -0.00131 0.00343
O19 -0.00116 -0.00289 0.00276
O20 -0.00122 0.00598 -0.00143
O21 -0.00026 0.00213 0.00067
O22 0.00095 0.00275 0.00165
O23 0.00112 -0.00054 0.00012
O24 0.00158 -0.00297 0.00039
O25 -0.00485 0.00004 -0.00193
O26 -0.01788 -0.01140 -0.01599
O27 0.00009 0.00463 0.00044
O28 0.00111 -0.00105 0.00006
O29 -0.00268 0.00259 -0.00343
O30 -0.09119 0.12881 -0.05630
O31 0.01265 0.00458 0.00358
O32 0.01472 -0.00123 -0.00320
O33 -0.00133 0.00031 0.00150
O34 0.02211 -0.00514 0.00635
O35 0.00016 -0.00224 0.00070
O36 0.00107 -0.00265 -0.00140
K1 -0.00036 -0.00182 -0.00038
K2 -0.00011 -0.00038 0.00021
V1 0.00012 0.00021 -0.00437
V2 -0.00264 -0.00236 -0.00809
V3 -0.00287 -0.00267 -0.00098
V4 -0.00046 -0.00130 0.00361
V5 0.00034 -0.00180 -0.00246
V6 -0.00180 -0.00092 -0.00372
V7 0.00266 0.00362 0.00058
V8 -0.00058 0.00138 -0.00160
V9 -0.00945 -0.00968 -0.00227
V10 0.03942 -0.06120 0.00676
V11 0.00991 0.00264 0.00565
V12 -0.00093 0.00645 0.00032
Ag1 0.00001 0.00088 -0.00093
Ag2 -0.00041 0.00043 0.00003
Ag3 -0.00071 0.00169 -0.00095
Ag4 -0.00042 0.00085 0.00062
Au1 0.02615 -0.06537 0.04875
Au2 -0.00165 0.00013 0.00024
Au3 0.00039 -0.00096 0.00051
Au4 -0.00081 0.00099 0.00039
Tl1 -0.00115 0.00034 -0.00023
Tl2 -0.00048 -0.00131 -0.00021

O30 moved by -0.00364 -0.00546 0.01349
O1 0.00162 0.00247 0.00127
O2 0.00374 0.00313 0.00231
O3 -0.00074 0.00116 0.00108
O4 0.00021 0.00133 0.00063
O5 0.01257 -0.00341 0.00811
O6 0.00384 -0.00011 0.00011
O7 0.00036 -0.00041 0.00173
O8 -0.00233 -0.00149 0.00026
O9 0.00058 0.00038 0.00047
O10 0.00027 0.00140 0.00183
O11 0.00078 0.00091 0.00004
O12 0.00125 -0.00057 0.00014
O13 -0.00049 -0.00003 0.00014
O14 -0.00034 -0.00084 -0.00060
O15 0.00059 0.00254 -0.00005
O16 0.00060 -0.00167 0.00147
O17 -0.00069 -0.00253 0.00412
O18 -0.00592 -0.00181 0.00673
O19 -0.00262 -0.00352 0.00305
O20 -0.00034 0.00095 -0.00956
O21 -0.00006 0.00165 0.00094
O22 0.00026 0.00407 0.00206
O23 0.00105 -0.00063 -0.00015
O24 0.00108 -0.00227 0.00037
O25 -0.00281 0.00006 -0.00129
O26 0.00379 0.00800 -0.00505
O27 0.00020 0.00364 0.00016
O28 0.00072 -0.00033 -0.00021
O29 -0.02040 -0.00450 -0.00001
O30 -0.05515 0.07314 -0.10625
O31 0.01031 0.00300 0.00186
O32 0.00792 -0.00204 -0.00581
O33 -0.00061 0.00074 -0.00077
O34 0.00341 0.00102 -0.00438
O35 0.00002 -0.00156 0.00091
O36 0.00074 -0.00057 -0.00075
K1 0.00031 -0.00135 0.00020
K2 -0.00008 -0.00003 -0.00014
V1 0.00005 0.00028 -0.00228
V2 -0.00148 -0.00060 -0.01003
V3 -0.00298 -0.00268 -0.00249
V4 -0.00049 -0.00123 0.00206
V5 0.00212 -0.00168 -0.00235
V6 0.00545 0.00063 -0.00865
V7 0.00338 0.00313 0.00181
V8 -0.00060 0.00131 -0.00129
V9 -0.00238 -0.00581 0.00112
V10 0.01267 -0.02546 0.04067
V11 0.00125 0.00046 0.00321
V12 -0.00050 0.00542 0.00142
Ag1 0.00084 0.00043 -0.00145
Ag2 -0.00027 0.00022 -0.00031
Ag3 -0.00054 0.00109 -0.00041
Ag4 -0.00032 -0.00027 0.00194
Au1 0.02521 -0.05646 0.07134
Au2 -0.00183 -0.00047 -0.00010
Au3 -0.00170 0.00074 0.00117
Au4 -0.00100 0.00051 0.00044
Tl1 -0.00139 0.00005 -0.00090
Tl2 0.00078 0.00047 0.00012

O30 moved by 0.00364 0.00546 -0.01349
O1 0.00146 0.00303 0.00049
O2 0.00247 0.00271 0.00063
O3 -0.00042 0.00226 0.00047
O4 0.00023 0.00066 -0.00038
O5 -0.01776 0.00328 -0.01018
O6 0.00341 0.00040 -0.00012
O7 0.00086 0.00025 -0.00220
O8 -0.00303 -0.00230 -0.00189
O9 0.00116 -0.00086 0.00058
O10 0.00007 0.00227 0.00122
O11 0.00109 0.00031 -0.00022
O12 0.00164 -0.00155 -0.00031
O13 -0.00018 0.00057 0.00124
O14 0.00316 0.00177 0.00004
O15 0.00014 0.00288 0.00050
O16 -0.00050 0.00085 0.00075
O17 0.00321 0.00218 -0.00475
O18 0.00934 -0.00082 -0.00439
O19 0.00134 -0.00126 -0.00045
O20 -0.00888 -0.00454 0.00575
O21 -0.00017 0.00283 -0.00025
O22 0.00156 -0.00084 0.00054
O23 0.00072 0.00173 0.00290
O24 0.00053 -0.00017 0.00089
O25 -0.00293 -0.00021 -0.00142
O26 -0.00047 -0.00188 0.00283
O27 0.00070 0.00028 0.00151
O28 0.00028 -0.00026 0.00122
O29 0.02370 0.00231 -0.00296
O30 0.06845 -0.08337 0.11881
O31 -0.00960 -0.00696 -0.00389
O32 -0.00346 -0.00396 0.00366
O33 -0.00017 0.00077 0.00098
O34 -0.00339 0.00557 0.00731
O35 0.00079 0.00329 0.00030
O36 0.00042 -0.00089 -0.00046
K1 -0.00031 0.00025 -0.00149
K2 -0.00014 -0.00116 0.00134
V1 0.00297 -0.00110 0.00402
V2 -0.00523 -0.00691 0.00407
V3 -0.00226 -0.00132 0.00010
V4 -0.00123 0.00021 0.00381
V5 0.00308 -0.00206 0.00160
V6 -0.01287 -0.00247 0.00428
V7 0.00013 -0.00030 -0.00027
V8 0.00104 -0.00198 -0.00191
V9 -0.00504 -0.00328 -0.00858
V10 -0.02185 0.02182 -0.04507
V11 0.00110 0.00317 0.00055
V12 0.00028 0.00215 -0.00128
Ag1 0.00033 0.00123 -0.00164
Ag2 -0.00040 0.00030 0.00015
Ag3 -0.00040 -0.00015 -0.00059
Ag4 -0.00030 0.00028 0.00063
Au1 -0.02677 0.05991 -0.07701
Au2 -0.00138 0.00074 0.00035
Au3 -0.00135 0.00046 -0.00135
Au4 -0.00080 0.00013 -0.00001
Tl1 -0.00074 0.00005 0.00171
Tl2 -0.00372 -0.00032 -0.00216

O31 moved by 0.01500 0.00003 0.00002
O1 0.00105 0.00312 0.00113
O2 0.00266 0.00286 0.00042
O3 -0.00039 -0.00644 0.00469
O4 0.00038 0.00139 0.00047
O5 0.02972 0.02250 -0.02717
O6 0.00558 0.00061 -0.00065
O7 -0.00921 0.00003 0.00638
O8 0.00029 -0.00786 0.01520
O9 -0.00041 -0.00280 -0.01047
O10 0.00005 0.00324 0.00124
O11 0.00026 0.00119 0.00002
O12 0.00169 -0.00086 -0.00073
O13 -0.00013 0.00167 0.00003
O14 -0.00024 0.00032 0.00008
O15 0.00077 0.00110 -0.00080
O16 0.00152 0.00014 0.00169
O17 -0.00205 -0.00038 -0.00499
O18 -0.00015 -0.00094 0.00214
O19 -0.00522 0.00832 -0.01833
O20 -0.00270 -0.00053 -0.00167
O21 -0.00051 0.00387 -0.00009
O22 0.00019 0.00234 0.00149
O23 0.00150 -0.00026 0.00119
O24 0.00017 -0.00019 0.00116
O25 -0.00269 0.00456 0.00125
O26 0.01970 -0.01870 -0.00130
O27 0.00890 -0.01096 -0.01254
O28 0.00287 0.00017 0.00068
O29 -0.00514 -0.00754 0.02442
O30 0.02729 -0.01371 0.01623
O31 -0.19777 -0.00959 0.03739
O32 0.02678 0.01045 -0.01367
O33 -0.00466 0.00468 0.00121
O34 -0.00101 0.01188 0.00501
O35 -0.00007 0.00199 0.00080
O36 0.00024 -0.00774 -0.00334
K1 -0.00267 -0.00047 -0.00077
K2 -0.00067 -0.00055 0.00011
V1 0.04539 -0.00164 0.00319
V2 -0.00349 -0.00903 0.01059
V3 -0.00266 -0.00534 0.00207
V4 0.00196 -0.00231 0.00033
V5 -0.00307 -0.00087 0.00338
V6 0.00384 0.00072 -0.00456
V7 0.00353 -0.00120 0.00004
V8 -0.00213 -0.00058 -0.00166
V9 0.06010 -0.00768 -0.02154
V10 -0.00659 0.01285 -0.02086
V11 0.02120 0.01470 0.00786
V12 -0.00068 -0.00273 -0.00042
Ag1 0.00183 0.00188 -0.00092
Ag2 -0.00023 0.00068 0.00082
Ag3 0.00056 0.00085 -0.00044
Ag4 -0.00073 0.00117 -0.00021
Au1 -0.00251 0.00019 -0.00312
Au2 -0.00170 0.00006 0.00019
Au3 -0.00134 -0.00113 -0.00060
Au4 -0.00132 0.00009 0.00002
Tl1 -0.00205 0.00048 0.00003
Tl2 -0.00593 0.00191 -0.00211

O31 moved by -0.01500 -0.00003 -0.00002
O1 0.00203 0.00239 0.00057
O2 0.00356 0.00296 0.00251
O3 -0.00091 0.01009 -0.00312
O4 0.00004 0.00059 -0.00023
O5 -0.03590 -0.02305 0.02531
O6 0.00167 -0.00031 0.00066
O7 0.01067 -0.00013 -0.00714
O8 -0.00556 0.00396 -0.01651
O9 0.00230 0.00225 0.01133
O10 0.00030 0.00045 0.00182
O11 0.00162 0.00001 -0.00021
O12 0.00122 -0.00129 0.00052
O13 -0.00056 -0.00110 0.00136
O14 0.00305 0.00060 -0.00064
O15 -0.00005 0.00430 0.00119
O16 -0.00143 -0.00096 0.00053
O17 0.00457 0.00007 0.00426
O18 0.00335 -0.00168 0.00041
O19 0.00395 -0.01287 0.02053
O20 -0.00620 -0.00322 -0.00220
O21 0.00028 0.00063 0.00073
O22 0.00161 0.00089 0.00111
O23 0.00029 0.00136 0.00157
O24 0.00145 -0.00228 0.00010
O25 -0.00310 -0.00476 -0.00394
O26 -0.01674 0.02557 -0.00080
O27 -0.00791 0.01448 0.01395
O28 -0.00189 -0.00074 0.00035
O29 0.00776 0.00524 -0.02747
O30 -0.01944 0.00872 -0.00950
O31 0.20295 0.00592 -0.03477
O32 -0.02142 -0.01593 0.01115
O33 0.00381 -0.00332 -0.00087
O34 0.00119 -0.00574 -0.00212
O35 0.00085 -0.00020 0.00042
O36 0.00093 0.00620 0.00212
K1 0.00273 -0.00070 -0.00069
K2 0.00045 -0.00065 0.00111
V1 -0.04333 0.00108 -0.00180
V2 -0.00334 0.00141 -0.01649
V3 -0.00261 0.00137 -0.00432
V4 -0.00365 0.00135 0.00563
V5 0.00829 -0.00301 -0.00375
V6 -0.01096 -0.00260 0.00022
V7 0.00000 0.00401 0.00145
V8 0.00261 -0.00012 -0.00147
V9 -0.06667 -0.00085 0.01181
V10 -0.00349 -0.01926 0.01707
V11 -0.01915 -0.01043 -0.00407
V12 0.00057 0.01020 0.00044
Ag1 -0.00065 -0.00019 -0.00215
Ag2 -0.00044 -0.00014 -0.00097
Ag3 -0.00152 0.00007 -0.00058
Ag4 0.00010 -0.00117 0.00278
Au1 0.00342 -0.00051 0.00115
Au2 -0.00150 0.00021 0.00007
Au3 -0.00173 0.00236 0.00038
Au4 -0.00049 0.00054 0.00040
Tl1 -0.00007 -0.00040 0.00081
Tl2 0.00297 -0.00172 -0.00001

O31 moved by -0.00054 0.01499 -0.00003
O1 0.00209 0.00121 0.00043
O2 0.00225 0.00077 0.00018
O3 -0.00931 0.02664 -0.01306
O4 0.00140 -0.00004 0.00052
O5 0.02190 0.00541 -0.01221
O6 0.00421 0.00068 -0.00057
O7 0.01274 0.00338 -0.01825
O8 -0.01326 -0.01329 -0.00537
O9 -0.00159 -0.00183 0.01827
O10 0.00010 0.00520 0.00207
O11 0.00184 0.00058 0.00055
O12 0.00096 -0.00219 0.00020
O13 0.00142 0.00143 -0.00171
O14 0.00013 -0.00037 -0.00182
O15 0.00045 0.00366 -0.00040
O16 0.00094 -0.00017 0.00124
O17 0.00312 0.00179 -0.00478
O18 0.00030 -0.00122 0.00093
O19 0.00031 -0.00108 -0.00402
O20 -0.00535 -0.00197 -0.00419
O21 0.00185 0.00200 -0.00207
O22 0.00084 0.00147 0.00094
O23 0.00116 0.00093 0.00162
O24 0.00017 0.00155 -0.00013
O25 0.00407 0.00606 0.00558
O26 -0.01755 0.01295 -0.00244
O27 -0.00773 -0.00701 0.01145
O28 0.00182 -0.00006 0.00093
O29 -0.00391 -0.00802 -0.01293
O30 0.01167 -0.00844 0.00829
O31 0.00066 -0.15451 0.08273
O32 0.01217 -0.00080 -0.00489
O33 0.00420 0.02852 -0.01613
O34 0.00466 0.00699 0.00488
O35 0.00014 0.00403 0.00126
O36 -0.00129 0.01757 0.00654
K1 0.00085 0.00102 -0.00155
K2 0.00083 -0.00050 0.00197
V1 -0.01596 0.05752 -0.02992
V2 -0.00644 -0.00837 0.00339
V3 -0.00055 0.00457 -0.00218
V4 -0.00458 0.00543 -0.00179
V5 0.00226 -0.00717 0.01109
V6 -0.00408 -0.00211 0.00213
V7 0.00109 -0.00216 0.01109
V8 -0.00142 -0.00121 0.00029
V9 0.00071 0.02720 -0.00763
V10 -0.00353 0.03070 -0.00876
V11 0.00319 -0.02601 -0.01774
V12 -0.00587 -0.00131 0.00074
Ag1 0.00081 0.00028 -0.00222
Ag2 0.00000 -0.00073 -0.00124
Ag3 -0.00134 -0.00450 -0.00079
Ag4 0.00050 -0.00082 0.00274
Au1 0.00015 0.00107 -0.00102
Au2 -0.00146 0.00020 0.00000
Au3 -0.00149 -0.00094 -0.00051
Au4 -0.00117 -0.00074 -0.00017
Tl1 -0.00015 -0.00225 0.00139
Tl2 -0.00005 -0.00098 -0.00296

O31 moved by 0.00054 -0.01499 0.00003
O1 0.00098 0.00429 0.00136
O2 0.00395 0.00505 0.00274
O3 0.00849 -0.02409 0.01513
O4 -0.00094 0.00203 -0.00026
O5 -0.02754 -0.00521 0.00959
O6 0.00306 -0.00039 0.00057
O7 -0.01162 -0.00361 0.01787
O8 0.00812 0.00970 0.00375
O9 0.00331 0.00123 -0.01720
O10 0.00021 -0.00145 0.00101
O11 0.00002 0.00064 -0.00072
O12 0.00193 0.00008 -0.00038
O13 -0.00207 -0.00089 0.00306
O14 0.00264 0.00124 0.00124
O15 0.00025 0.00179 0.00085
O16 -0.00083 -0.00065 0.00099
O17 -0.00062 -0.00216 0.00412
O18 0.00296 -0.00140 0.00164
O19 -0.00153 -0.00387 0.00692
O20 -0.00351 -0.00182 0.00043
O21 -0.00205 0.00246 0.00273
O22 0.00098 0.00181 0.00170
O23 0.00061 0.00020 0.00115
O24 0.00144 -0.00397 0.00136
O25 -0.00963 -0.00603 -0.00819
O26 0.02056 -0.00668 0.00027
O27 0.00865 0.01091 -0.00978
O28 -0.00081 -0.00054 0.00008
O29 0.00657 0.00549 0.01020
O30 -0.00322 0.00318 -0.00129
O31 0.00130 0.14960 -0.08815
O32 -0.00778 -0.00537 0.00264
O33 -0.00483 -0.02626 0.01585
O34 -0.00469 -0.00076 -0.00204
O35 0.00070 -0.00226 -0.00005
O36 0.00237 -0.01842 -0.00755
K1 -0.00081 -0.00219 0.00015
K2 -0.00106 -0.00068 -0.00078
V1 0.01921 -0.05879 0.03401
V2 -0.00029 0.00074 -0.00919
V3 -0.00467 -0.00856 -0.00019
V4 0.00290 -0.00648 0.00760
V5 0.00306 0.00342 -0.01195
V6 -0.00317 0.00025 -0.00659
V7 0.00244 0.00502 -0.00937
V8 0.00187 0.00052 -0.00349
V9 -0.00842 -0.03590 0.00037
V10 -0.00372 -0.03516 0.00654
V11 -0.00132 0.03049 0.02168
V12 0.00554 0.00890 -0.00057
Ag1 0.00035 0.00136 -0.00088
Ag2 -0.00065 0.00126 0.00103
Ag3 0.00043 0.00545 -0.00018
Ag4 -0.00111 0.00083 -0.00015
Au1 0.00083 -0.00138 -0.00110
Au2 -0.00176 0.00006 0.00025
Au3 -0.00156 0.00215 0.00029
Au4 -0.00063 0.00137 0.00059
Tl1 -0.00202 0.00237 -0.00063
Tl2 -0.00293 0.00109 0.00093

O31 moved by -0.00364 -0.00546 0.01349
O1 0.00089 0.00303 0.00712
O2 0.00212 0.00393 0.00269
O3 0.01003 -0.03443 -0.00329
O4 0.00211 0.00257 0.00093
O5 -0.05067 -0.02088 0.01010
O6 0.00246 -0.00116 0.00099
O7 -0.01913 -0.01004 0.03506
O8 0.02087 0.01227 0.01520
O9 -0.00868 0.01748 0.02447
O10 -0.00067 -0.00156 0.00165
O11 0.00017 0.00228 0.00022
O12 -0.00001 0.00254 0.00308
O13 -0.00202 -0.00255 0.00192
O14 0.00261 -0.00170 0.00074
O15 -0.00067 0.00286 0.00350
O16 0.00004 -0.00078 0.00184
O17 -0.00250 -0.00675 0.01434
O18 0.00500 -0.00240 0.00487
O19 0.00185 -0.01909 0.03385
O20 -0.00327 -0.00348 0.00298
O21 -0.00174 -0.00035 0.00737
O22 0.00097 0.00511 0.00460
O23 -0.00054 0.00224 0.00212
O24 0.00134 -0.00416 0.00057
O25 -0.00173 0.00280 -0.00826
O26 0.00306 0.00306 -0.00678
O27 -0.01226 0.02816 0.01303
O28 -0.00112 -0.00115 -0.00056
O29 0.02779 -0.00831 0.05828
O30 0.00240 -0.00160 0.00170
O31 0.08093 0.13499 -0.34758
O32 -0.02133 -0.02012 -0.00701
O33 0.00014 -0.02444 0.00574
O34 0.00042 0.00572 -0.00089
O35 0.00235 -0.00270 -0.00087
O36 0.00091 -0.00258 -0.00248
K1 -0.00016 -0.00239 0.00248
K2 -0.00165 0.00011 -0.00250
V1 0.02663 -0.05762 0.09386
V2 0.00146 0.00512 -0.01791
V3 0.00151 -0.00422 -0.01391
V4 -0.00235 -0.01089 0.00061
V5 0.00859 0.00978 -0.03261
V6 -0.00197 0.00383 -0.02215
V7 0.00348 0.00950 -0.00648
V8 0.00200 0.00057 -0.00843
V9 -0.05492 -0.00900 0.05923
V10 -0.01699 -0.01799 0.03303
V11 -0.00255 -0.00267 0.02575
V12 0.00048 0.01284 0.00804
Ag1 -0.00036 -0.00171 -0.00360
Ag2 0.00018 -0.00008 -0.00083
Ag3 0.00068 0.00398 0.00184
Ag4 -0.00052 0.00082 0.00175
Au1 0.00194 0.00076 -0.00224
Au2 -0.00266 -0.00146 -0.00051
Au3 -0.00152 0.00038 -0.00008
Au4 0.00009 0.00154 0.00066
Tl1 -0.00317 0.00243 -0.00256
Tl2 -0.00043 -0.00246 0.00529

O31 moved by 0.00364 0.00546 -0.01349
O1 0.00216 0.00250 -0.00533
O2 0.00407 0.00191 0.00020
O3 -0.01088 0.03664 0.00431
O4 -0.00169 -0.00055 -0.00069
O5 0.04420 0.02064 -0.01291
O6 0.00482 0.00144 -0.00098
O7 0.02008 0.00977 -0.03517
O8 -0.02531 -0.01547 -0.01638
O9 0.01029 -0.01751 -0.02331
O10 0.00101 0.00523 0.00140
O11 0.00167 -0.00104 -0.00042
O12 0.00290 -0.00462 -0.00324
O13 0.00133 0.00312 -0.00051
O14 0.00017 0.00262 -0.00126
O15 0.00139 0.00251 -0.00309
O16 0.00012 -0.00001 0.00043
O17 0.00501 0.00643 -0.01506
O18 -0.00182 -0.00021 -0.00232
O19 -0.00316 0.01449 -0.03160
O20 -0.00552 -0.00025 -0.00671
O21 0.00149 0.00485 -0.00667
O22 0.00083 -0.00187 -0.00200
O23 0.00233 -0.00116 0.00064
O24 0.00026 0.00172 0.00070
O25 -0.00424 -0.00310 0.00538
O26 0.00077 0.00274 0.00467
O27 0.01339 -0.02535 -0.01157
O28 0.00215 0.00057 0.00158
O29 -0.02619 0.00593 -0.06247
O30 0.00667 -0.00388 0.00560
O31 -0.08725 -0.13471 0.34553
O32 0.02667 0.01462 0.00512
O33 -0.00102 0.02630 -0.00542
O34 -0.00029 0.00095 0.00395
O35 -0.00154 0.00443 0.00208
O36 0.00027 0.00064 0.00107
K1 0.00012 0.00120 -0.00388
K2 0.00139 -0.00130 0.00364
V1 -0.02132 0.05124 -0.08181
V2 -0.00823 -0.01278 0.01222
V3 -0.00670 0.00014 0.01157
V4 0.00076 0.00962 0.00535
V5 -0.00343 -0.01351 0.03182
V6 -0.00522 -0.00575 0.01774
V7 0.00010 -0.00669 0.00795
V8 -0.00161 -0.00124 0.00519
V9 0.05382 0.00183 -0.07545
V10 0.00838 0.01314 -0.03614
V11 0.00495 0.00788 -0.02133
V12 -0.00061 -0.00536 -0.00807
Ag1 0.00159 0.00344 0.00054
Ag2 -0.00084 0.00064 0.00071
Ag3 -0.00153 -0.00295 -0.00280
Ag4 -0.00011 -0.00078 0.00076
Au1 -0.00107 -0.00105 0.00009
Au2 -0.00055 0.00172 0.00077
Au3 -0.00153 0.00073 -0.00016
Au4 -0.00190 -0.00089 -0.00023
Tl1 0.00098 -0.00224 0.00333
Tl2 -0.00271 0.00265 -0.00736

O32 moved by 0.01500 0.00003 0.00002
O1 0.00087 0.00250 0.00099
O2 0.00549 0.00290 0.00343
O3 -0.00047 0.00183 -0.00022
O4 0.00000 0.00163 0.00125
O5 -0.00092 0.00046 -0.00191
O6 0.00414 -0.00087 0.00014
O7 0.00116 0.00123 -0.00320
O8 -0.00656 -0.00372 -0.00058
O9 0.00055 -0.00059 -0.00087
O10 0.00069 0.00239 0.00189
O11 0.00058 0.00130 0.00034
O12 0.00124 0.00000 0.00057
O13 -0.00309 0.00627 -0.00619
O14 0.00167 -0.00074 -0.00017
O15 0.00129 0.00141 -0.00013
O16 0.00042 -0.00005 0.00114
O17 -0.00011 -0.00104 0.00228
O18 -0.00104 -0.00144 0.00495
O19 0.00176 -0.01173 0.02707
O20 -0.00861 -0.00144 -0.00942
O21 -0.00144 0.00103 0.00158
O22 0.00162 0.00150 0.00343
O23 -0.00071 0.00375 0.00151
O24 0.00075 -0.00188 0.00047
O25 -0.00539 -0.00299 -0.00240
O26 0.00454 0.00336 -0.00162
O27 -0.02758 0.04488 0.00375
O28 0.00491 0.01003 0.00461
O29 0.02154 0.00019 0.00197
O30 0.02541 -0.01445 0.01079
O31 0.02442 0.00883 -0.01659
O32 -0.34649 -0.13073 -0.16257
O33 0.01581 -0.01469 -0.00120
O34 0.00243 0.00155 -0.00022
O35 -0.00290 0.00735 0.00206
O36 0.00081 -0.00210 -0.00149
K1 0.00509 -0.00022 0.00594
K2 -0.00032 -0.00028 0.00004
V1 0.00487 -0.00200 0.01004
V2 -0.00392 -0.00327 -0.00431
V3 -0.00354 -0.00369 -0.00299
V4 0.00078 -0.00035 0.00025
V5 0.00815 0.00124 -0.00502
V6 -0.00374 0.00155 -0.00995
V7 0.00529 0.00596 -0.00107
V8 0.00006 -0.00441 0.00133
V9 0.29489 0.10706 0.13437
V10 -0.02463 -0.00328 0.00036
V11 -0.00085 0.00413 0.00756
V12 0.01914 -0.02124 -0.00494
Ag1 -0.00058 -0.00091 -0.00305
Ag2 -0.00007 0.00031 -0.00062
Ag3 -0.00032 0.00008 0.00005
Ag4 -0.00168 -0.00001 0.00251
Au1 -0.00853 0.00555 0.00295
Au2 -0.00242 -0.00078 -0.00058
Au3 -0.00199 0.00030 -0.00027
Au4 -0.00339 -0.00091 -0.00074
Tl1 -0.00157 -0.00040 -0.00020
Tl2 0.00235 -0.00035 0.00291

O32 moved by -0.01500 -0.00003 -0.00002
O1 0.00223 0.00301 0.00078
O2 0.00071 0.00294 -0.00049
O3 -0.00068 0.00154 0.00177
O4 0.00042 0.00036 -0.00102
O5 -0.00460 -0.00043 -0.00069
O6 0.00311 0.00117 -0.00013
O7 0.00004 -0.00131 0.00262
O8 0.00134 -0.00001 -0.00104
O9 0.00119 0.00015 0.00191
O10 -0.00035 0.00131 0.00118
O11 0.00131 -0.00011 -0.00055
O12 0.00165 -0.00212 -0.00073
O13 0.00238 -0.00596 0.00775
O14 0.00111 0.00166 -0.00037
O15 -0.00052 0.00397 0.00053
O16 -0.00033 -0.00079 0.00110
O17 0.00258 0.00070 -0.00297
O18 0.00391 -0.00115 -0.00230
O19 -0.00272 0.00724 -0.02457
O20 -0.00014 -0.00232 0.00565
O21 0.00121 0.00346 -0.00086
O22 0.00017 0.00176 -0.00083
O23 0.00250 -0.00270 0.00125
O24 0.00088 -0.00060 0.00079
O25 -0.00020 0.00280 -0.00053
O26 -0.00106 0.00294 -0.00049
O27 0.02973 -0.04199 -0.00181
O28 -0.00395 -0.01055 -0.00355
O29 -0.01922 -0.00246 -0.00512
O30 -0.01676 0.00900 -0.00376
O31 -0.02379 -0.01284 0.01508
O32 0.36901 0.13618 0.17214
O33 -0.01673 0.01650 0.00139
O34 -0.00235 0.00478 0.00315
O35 0.00378 -0.00572 -0.00088
O36 0.00038 0.00065 0.00028
K1 -0.00468 -0.00101 -0.00680
K2 0.00011 -0.00089 0.00115
V1 -0.00197 0.00123 -0.00845
V2 -0.00280 -0.00432 -0.00151
V3 -0.00170 -0.00032 0.00059
V4 -0.00253 -0.00071 0.00577
V5 -0.00315 -0.00509 0.00429
V6 -0.00322 -0.00348 0.00572
V7 -0.00181 -0.00308 0.00248
V8 0.00041 0.00380 -0.00460
V9 -0.32136 -0.12746 -0.15505
V10 0.01800 -0.00148 -0.00249
V11 0.00298 -0.00062 -0.00374
V12 -0.01929 0.02968 0.00533
Ag1 0.00179 0.00267 0.00000
Ag2 -0.00060 0.00023 0.00046
Ag3 -0.00062 0.00088 -0.00105
Ag4 0.00107 0.00004 0.00009
Au1 0.00928 -0.00574 -0.00490
Au2 -0.00078 0.00105 0.00084
Au3 -0.00105 0.00089 0.00006
Au4 0.00158 0.00156 0.00118
Tl1 -0.00058 0.00051 0.00100
Tl2 -0.00538 0.00057 -0.00504

O32 moved by -0.00054 0.01499 -0.00003
O1 0.00063 0.00195 0.00010
O2 0.00297 0.00229 0.00119
O3 -0.00085 0.00390 0.00063
O4 0.00183 0.00096 0.00093
O5 -0.00133 0.00119 -0.00463
O6 0.00359 0.00008 -0.00026
O7 0.00125 -0.00041 -0.00185
O8 -0.00341 -0.00366 -0.00214
O9 0.00043 -0.00268 0.00153
O10 0.00041 0.00401 0.00239
O11 0.00063 0.00177 0.00112
O12 0.00124 -0.00044 0.00017
O13 -0.00181 0.02001 -0.01693
O14 -0.00009 -0.00211 -0.00211
O15 0.00006 0.00295 0.00034
O16 0.00172 0.00001 0.00125
O17 0.00028 -0.00130 0.00134
O18 0.00303 -0.00158 0.00348
O19 -0.00813 -0.01386 0.00969
O20 -0.00591 -0.00272 -0.00539
O21 0.00019 0.00156 -0.00208
O22 0.00149 0.00214 0.00343
O23 -0.00005 0.00486 0.00190
O24 0.00005 0.00054 -0.00014
O25 -0.01241 0.00082 0.01570
O26 0.00071 0.00011 -0.00213
O27 0.02191 0.03638 0.02016
O28 0.00960 0.00904 0.00616
O29 0.02536 -0.00109 0.00508
O30 0.00649 -0.00385 0.00441
O31 0.01290 0.00049 -0.01507
O32 -0.11540 -0.15139 -0.08126
O33 -0.02461 0.01070 -0.00220
O34 0.00111 0.00506 0.00103
O35 -0.00744 0.01634 0.00389
O36 -0.00022 -0.00126 0.00004
K1 -0.00290 0.00107 -0.00441
K2 -0.00011 -0.00017 0.00077
V1 0.00213 -0.00275 0.00811
V2 -0.00360 -0.00544 -0.00277
V3 -0.00129 -0.00176 -0.00080
V4 -0.00110 0.00230 -0.00343
V5 0.00644 -0.00019 -0.00164
V6 -0.00319 0.00323 -0.01270
V7 0.00576 0.00123 0.01065
V8 -0.00332 -0.00555 0.00592
V9 0.08680 0.10820 0.05783
V10 -0.01211 -0.00591 0.00694
V11 0.00697 0.00950 -0.00215
V12 0.01684 -0.03247 -0.01159
Ag1 -0.00066 -0.00212 -0.00328
Ag2 0.00001 -0.00002 -0.00088
Ag3 0.00005 -0.00079 -0.00033
Ag4 -0.00108 0.00043 0.00229
Au1 -0.00432 0.00080 0.00275
Au2 -0.00232 -0.00072 -0.00046
Au3 -0.00205 -0.00035 -0.00053
Au4 -0.00334 -0.00133 -0.00088
Tl1 -0.00159 -0.00131 -0.00108
Tl2 0.00168 -0.00666 0.00192

O32 moved by 0.00054 -0.01499 0.00003
O1 0.00243 0.00354 0.00163
O2 0.00321 0.00352 0.00172
O3 -0.00032 -0.00044 0.00092
O4 -0.00136 0.00102 -0.00068
O5 -0.00414 -0.00113 0.00195
O6 0.00367 0.00022 0.00025
O7 -0.00006 0.00025 0.00134
O8 -0.00191 -0.00015 0.00051
O9 0.00130 0.00216 -0.00046
O10 -0.00007 -0.00025 0.00070
O11 0.00124 -0.00054 -0.00130
O12 0.00164 -0.00168 -0.00034
O13 0.00109 -0.01887 0.01775
O14 0.00287 0.00299 0.00152
O15 0.00064 0.00249 0.00011
O16 -0.00157 -0.00082 0.00100
O17 0.00224 0.00095 -0.00201
O18 0.00025 -0.00106 -0.00093
O19 0.00694 0.00902 -0.00685
O20 -0.00298 -0.00110 0.00161
O21 -0.00041 0.00290 0.00271
O22 0.00033 0.00114 -0.00080
O23 0.00183 -0.00367 0.00088
O24 0.00156 -0.00298 0.00138
O25 0.00659 -0.00107 -0.01821
O26 0.00272 0.00611 0.00000
O27 -0.02184 -0.03304 -0.01921
O28 -0.00836 -0.00944 -0.00500
O29 -0.02275 -0.00129 -0.00813
O30 0.00195 -0.00132 0.00252
O31 -0.01177 -0.00422 0.01301
O32 0.12385 0.14366 0.08156
O33 0.02338 -0.00913 0.00235
O34 -0.00103 0.00136 0.00193
O35 0.00789 -0.01396 -0.00258
O36 0.00138 -0.00021 -0.00123
K1 0.00292 -0.00218 0.00295
K2 -0.00011 -0.00101 0.00044
V1 0.00094 0.00195 -0.00635
V2 -0.00313 -0.00220 -0.00302
V3 -0.00390 -0.00221 -0.00157
V4 -0.00064 -0.00331 0.00926
V5 -0.00112 -0.00355 0.00081
V6 -0.00411 -0.00509 0.00823
V7 -0.00219 0.00168 -0.00899
V8 0.00368 0.00480 -0.00896
V9 -0.09726 -0.11636 -0.06698
V10 0.00534 0.00113 -0.00895
V11 -0.00464 -0.00580 0.00586
V12 -0.01660 0.04009 0.01177
Ag1 0.00185 0.00380 0.00021
Ag2 -0.00067 0.00055 0.00071
Ag3 -0.00096 0.00171 -0.00067
Ag4 0.00045 -0.00042 0.00029
Au1 0.00527 -0.00108 -0.00482
Au2 -0.00089 0.00098 0.00071
Au3 -0.00101 0.00151 0.00031
Au4 0.00150 0.00194 0.00129
Tl1 -0.00056 0.00138 0.00185
Tl2 -0.00467 0.00672 -0.00397

O32 moved by -0.00364 -0.00546 0.01349
O1 0.00078 0.00157 0.00340
O2 0.00436 0.00244 0.00271
O3 -0.00042 0.00055 0.00083
O4 0.00069 0.00143 0.00107
O5 -0.00330 -0.00069 -0.00161
O6 0.00484 -0.00057 0.00056
O7 -0.00044 -0.00267 0.00520
O8 -0.00608 -0.00370 0.00033
O9 -0.00005 -0.00076 0.00127
O10 0.00017 0.00201 0.00197
O11 0.00038 0.00202 0.00116
O12 0.00132 -0.00093 0.00019
O13 0.00102 -0.01203 0.00611
O14 0.00179 0.00003 -0.00038
O15 -0.00083 0.00427 0.00156
O16 -0.00066 -0.00055 0.00098
O17 0.00221 -0.00137 0.00279
O18 0.00616 -0.00223 0.00056
O19 0.01235 0.00005 0.01723
O20 -0.00372 -0.00369 0.00374
O21 0.00020 0.00145 0.00138
O22 0.00097 0.00282 0.00159
O23 0.00067 -0.00057 0.00125
O24 0.00110 -0.00167 0.00025
O25 -0.01168 0.00889 0.01229
O26 0.00179 0.00318 -0.00183
O27 -0.00420 0.00491 -0.00330
O28 0.00035 0.00027 -0.00082
O29 0.00334 -0.00130 -0.00103
O30 -0.00104 0.00275 -0.00237
O31 -0.02151 -0.00940 -0.00244
O32 -0.01406 0.00484 -0.08739
O33 0.00137 0.00187 -0.00423
O34 0.00012 0.00345 0.00138
O35 0.00051 0.00083 0.00063
O36 0.00011 0.00009 -0.00065
K1 0.00715 -0.00112 0.00788
K2 -0.00001 -0.00014 -0.00006
V1 0.00620 0.00354 -0.00374
V2 -0.00472 -0.00255 -0.00524
V3 -0.00305 -0.00141 -0.00302
V4 0.00065 0.00068 -0.00374
V5 0.00496 -0.00048 -0.00969
V6 -0.00989 -0.00115 -0.00449
V7 -0.00034 0.00300 0.00170
V8 0.00200 0.00223 -0.00550
V9 0.02708 -0.00497 0.03776
V10 0.00124 -0.00289 0.00541
V11 0.00400 -0.00006 0.00312
V12 -0.00206 -0.00207 0.01028
Ag1 0.00056 0.00076 -0.00164
Ag2 -0.00026 -0.00009 -0.00035
Ag3 -0.00034 0.00053 -0.00028
Ag4 -0.00067 -0.00047 0.00172
Au1 -0.00367 -0.00315 0.00616
Au2 -0.00199 -0.00040 -0.00016
Au3 -0.00146 0.00061 -0.00012
Au4 -0.00097 0.00013 -0.00010
Tl1 -0.00102 -0.00037 -0.00020
Tl2 -0.00209 0.00229 -0.00003

O32 moved by 0.00364 0.00546 -0.01349
O1 0.00228 0.00393 -0.00162
O2 0.00185 0.00339 0.00023
O3 -0.00072 0.00281 0.00070
O4 -0.00023 0.00056 -0.00082
O5 -0.00220 0.00074 -0.00105
O6 0.00242 0.00086 -0.00057
O7 0.00161 0.00256 -0.00576
O8 0.00070 -0.00012 -0.00189
O9 0.00176 0.00029 -0.00022
O10 0.00016 0.00168 0.00109
O11 0.00148 -0.00077 -0.00132
O12 0.00157 -0.00117 -0.00035
O13 -0.00177 0.01293 -0.00486
O14 0.00100 0.00089 -0.00017
O15 0.00155 0.00113 -0.00114
O16 0.00079 -0.00027 0.00127
O17 0.00027 0.00103 -0.00351
O18 -0.00310 -0.00036 0.00205
O19 -0.01414 -0.00494 -0.01497
O20 -0.00516 -0.00001 -0.00770
O21 -0.00043 0.00302 -0.00068
O22 0.00084 0.00042 0.00105
O23 0.00109 0.00173 0.00152
O24 0.00051 -0.00078 0.00102
O25 0.00578 -0.00877 -0.01476
O26 0.00165 0.00309 -0.00030
O27 0.00496 -0.00066 0.00500
O28 0.00060 -0.00094 0.00179
O29 -0.00045 -0.00100 -0.00198
O30 0.00953 -0.00804 0.00943
O31 0.02208 0.00547 0.00045
O32 0.01566 -0.01293 0.08317
O33 -0.00194 -0.00048 0.00443
O34 -0.00001 0.00290 0.00154
O35 0.00034 0.00087 0.00057
O36 0.00105 -0.00154 -0.00056
K1 -0.00674 -0.00006 -0.00902
K2 -0.00021 -0.00104 0.00125
V1 -0.00310 -0.00425 0.00545
V2 -0.00201 -0.00503 -0.00054
V3 -0.00217 -0.00260 0.00061
V4 -0.00236 -0.00171 0.00954
V5 0.00030 -0.00329 0.00903
V6 0.00288 -0.00071 0.00005
V7 0.00390 -0.00015 -0.00021
V8 -0.00157 -0.00296 0.00233
V9 -0.03127 -0.00249 -0.04297
V10 -0.00797 -0.00192 -0.00733
V11 -0.00168 0.00363 0.00070
V12 0.00173 0.00971 -0.01014
Ag1 0.00061 0.00089 -0.00146
Ag2 -0.00040 0.00062 0.00018
Ag3 -0.00060 0.00041 -0.00072
Ag4 0.00008 0.00050 0.00086
Au1 0.00476 0.00283 -0.00853
Au2 -0.00122 0.00066 0.00040
Au3 -0.00159 0.00056 -0.00010
Au4 -0.00082 0.00051 0.00054
Tl1 -0.00113 0.00047 0.00102
Tl2 -0.00087 -0.00213 -0.00199

O33 moved by 0.01500 0.00003 0.00002
O1 -0.00041 0.00225 -0.00465
O2 0.00413 0.00408 0.00149
O3 -0.00110 0.00329 0.00149
O4 -0.00047 0.00106 0.00046
O5 -0.00269 0.00211 -0.00203
O6 0.00436 0.00030 0.00034
O7 0.00022 0.00192 -0.00178
O8 -0.00363 -0.00175 -0.00055
O9 -0.00404 0.01237 -0.02036
O10 0.00112 0.00291 0.00205
O11 -0.00067 0.00157 -0.00001
O12 0.00199 -0.00158 -0.00182
O13 0.03315 0.02529 -0.03536
O14 0.00224 -0.00672 0.01588
O15 0.00042 0.00224 -0.00039
O16 0.00209 0.00076 0.00012
O17 0.00054 0.00052 -0.00092
O18 0.00183 -0.00099 0.00174
O19 0.00050 -0.00458 -0.00909
O20 -0.00416 -0.00244 -0.00274
O21 -0.00502 0.00246 0.00238
O22 0.00056 0.00204 0.00133
O23 0.00056 0.00172 0.00093
O24 -0.00081 -0.00582 0.00468
O25 -0.00865 -0.00764 0.02506
O26 0.02531 0.01647 -0.01082
O27 -0.00051 -0.00492 -0.00130
O28 0.02666 -0.00749 0.00445
O29 0.00062 0.00245 0.00124
O30 0.00555 -0.00159 0.00399
O31 -0.00371 0.00260 0.00019
O32 0.01870 -0.02675 -0.00433
O33 -0.18308 -0.02949 0.04653
O34 -0.00066 0.00565 0.00235
O35 -0.00065 0.01047 0.00515
O36 0.00760 -0.01520 -0.01436
K1 -0.00199 -0.00005 -0.00137
K2 -0.00062 -0.00057 0.00051
V1 0.00307 -0.00374 -0.00011
V2 -0.00395 -0.00602 -0.00232
V3 -0.00695 -0.00390 0.00619
V4 0.00559 0.00138 0.00037
V5 0.00186 -0.00356 0.00446
V6 -0.00125 -0.00243 -0.00396
V7 0.03525 0.00623 -0.00146
V8 -0.00117 -0.00464 0.01227
V9 0.01490 0.01210 0.00324
V10 -0.00229 -0.01123 -0.00364
V11 0.05627 0.00253 -0.01747
V12 -0.00244 0.02096 -0.00504
Ag1 0.00128 0.00156 -0.00105
Ag2 -0.00063 0.00100 0.00104
Ag3 0.00039 0.00233 -0.00062
Ag4 -0.00327 0.00216 0.00145
Au1 -0.00125 0.00013 -0.00039
Au2 -0.00183 0.00017 0.00016
Au3 -0.00205 0.00031 -0.00041
Au4 -0.00333 -0.00135 -0.00082
Tl1 -0.00111 -0.00041 -0.00065
Tl2 -0.00248 -0.00051 -0.00172

O33 moved by -0.01500 -0.00003 -0.00002
O1 0.00347 0.00322 0.00642
O2 0.00207 0.00174 0.00146
O3 -0.00006 0.00014 0.00006
O4 0.00092 0.00093 -0.00023
O5 -0.00278 -0.00210 -0.00063
O6 0.00290 -0.00001 -0.00034
O7 0.00096 -0.00208 0.00131
O8 -0.00171 -0.00206 -0.00106
O9 0.00573 -0.01309 0.02184
O10 -0.00080 0.00085 0.00104
O11 0.00257 -0.00037 -0.00017
O12 0.00089 -0.00054 0.00169
O13 -0.03321 -0.02420 0.03585
O14 0.00052 0.00761 -0.01668
O15 0.00026 0.00322 0.00085
O16 -0.00198 -0.00159 0.00213
O17 0.00197 -0.00086 0.00026
O18 0.00144 -0.00162 0.00081
O19 -0.00191 -0.00014 0.01182
O20 -0.00472 -0.00133 -0.00103
O21 0.00448 0.00198 -0.00139
O22 0.00125 0.00123 0.00129
O23 0.00119 -0.00059 0.00184
O24 0.00257 0.00315 -0.00339
O25 0.00277 0.00749 -0.02795
O26 -0.02287 -0.01087 0.00902
O27 0.00139 0.00886 0.00294
O28 -0.02507 0.00674 -0.00346
O29 0.00200 -0.00470 -0.00435
O30 0.00288 -0.00359 0.00295
O31 0.00477 -0.00620 -0.00228
O32 -0.01388 0.02007 0.00213
O33 0.17827 0.03093 -0.05073
O34 0.00077 0.00068 0.00058
O35 0.00138 -0.00840 -0.00386
O36 -0.00650 0.01416 0.01348
K1 0.00207 -0.00110 -0.00007
K2 0.00040 -0.00062 0.00068
V1 0.00000 0.00300 0.00182
V2 -0.00278 -0.00161 -0.00353
V3 0.00176 0.00003 -0.00884
V4 -0.00742 -0.00240 0.00554
V5 0.00344 -0.00027 -0.00526
V6 -0.00600 0.00047 -0.00048
V7 -0.03078 -0.00370 0.00344
V8 0.00173 0.00401 -0.01540
V9 -0.02187 -0.02169 -0.01062
V10 -0.00454 0.00664 0.00170
V11 -0.05422 0.00051 0.02330
V12 0.00527 -0.01153 0.00706
Ag1 -0.00010 0.00012 -0.00205
Ag2 -0.00003 -0.00049 -0.00125
Ag3 -0.00134 -0.00143 -0.00035
Ag4 0.00262 -0.00221 0.00119
Au1 0.00224 -0.00045 -0.00171
Au2 -0.00137 0.00009 0.00009
Au3 -0.00101 0.00088 0.00019
Au4 0.00148 0.00195 0.00122
Tl1 -0.00104 0.00049 0.00143
Tl2 -0.00049 0.00064 -0.00032

O33 moved by -0.00054 0.01499 -0.00003
O1 0.00355 0.00507 -0.00492
O2 0.00267 0.00219 -0.00031
O3 -0.00142 0.00453 0.00066
O4 -0.00049 0.00120 -0.00066
O5 -0.00110 0.00159 -0.00339
O6 0.00400 0.00008 -0.00013
O7 0.00243 -0.00027 -0.00295
O8 -0.00419 -0.00275 -0.00217
O9 0.00085 0.00322 -0.00770
O10 0.00058 0.00269 0.00166
O11 0.00072 0.00077 -0.00041
O12 0.00169 0.00004 -0.00205
O13 0.02418 0.00643 -0.01470
O14 -0.00795 -0.01118 -0.00474
O15 -0.00005 0.00234 0.00031
O16 0.00165 0.00037 0.00065
O17 0.00173 -0.00147 -0.00067
O18 0.00249 -0.00255 0.00174
O19 -0.00320 -0.00342 0.01516
O20 -0.00496 -0.00384 -0.00253
O21 0.01230 0.00504 -0.01583
O22 0.00141 0.00163 0.00218
O23 0.00085 0.00265 0.00177
O24 -0.00595 0.02795 -0.01215
O25 -0.00985 -0.00738 -0.01239
O26 0.01426 0.00690 -0.00437
O27 -0.00050 0.01587 0.00395
O28 0.01159 -0.00157 0.00340
O29 0.00794 0.00520 0.00567
O30 0.00494 -0.00213 0.00385
O31 0.00453 0.02509 -0.01676
O32 -0.01382 0.00717 -0.00006
O33 -0.02456 -0.15075 0.10204
O34 -0.00046 0.00742 0.00258
O35 0.00792 0.00724 0.00652
O36 -0.00634 -0.00773 0.00986
K1 0.00020 -0.00024 -0.00005
K2 0.00081 -0.00052 0.00185
V1 0.00247 -0.00406 0.00966
V2 -0.00447 -0.00440 -0.00084
V3 -0.00327 -0.00577 0.01040
V4 -0.00146 -0.00238 0.00772
V5 0.00414 0.00262 -0.00127
V6 -0.00682 0.00547 -0.00686
V7 -0.00684 0.05536 -0.03645
V8 -0.00450 -0.00408 0.00511
V9 -0.00103 -0.03597 -0.02106
V10 -0.00812 -0.01001 -0.00173
V11 0.01170 0.03111 -0.00395
V12 -0.00543 0.03527 -0.00538
Ag1 -0.00006 -0.00228 -0.00147
Ag2 -0.00031 -0.00032 -0.00056
Ag3 0.00165 -0.00466 -0.00362
Ag4 -0.00162 0.00189 -0.00031
Au1 0.00119 0.00023 -0.00219
Au2 -0.00163 -0.00008 0.00002
Au3 -0.00163 -0.00065 -0.00062
Au4 -0.00116 -0.00130 -0.00052
Tl1 -0.00076 -0.00042 -0.00015
Tl2 -0.00055 -0.00244 -0.00082

O33 moved by 0.00054 -0.01499 0.00003
O1 -0.00046 0.00046 0.00663
O2 0.00353 0.00365 0.00322
O3 0.00027 -0.00116 0.00090
O4 0.00090 0.00079 0.00089
O5 -0.00440 -0.00155 0.00077
O6 0.00326 0.00021 0.00013
O7 -0.00126 0.00013 0.00245
O8 -0.00111 -0.00100 0.00058
O9 0.00079 -0.00357 0.00847
O10 -0.00025 0.00100 0.00140
O11 0.00115 0.00043 0.00022
O12 0.00121 -0.00216 0.00186
O13 -0.02472 -0.00607 0.01608
O14 0.01062 0.01189 0.00421
O15 0.00076 0.00308 0.00012
O16 -0.00154 -0.00118 0.00158
O17 0.00079 0.00113 -0.00008
O18 0.00075 -0.00007 0.00078
O19 0.00190 -0.00128 -0.01258
O20 -0.00391 0.00006 -0.00124
O21 -0.01246 -0.00051 0.01639
O22 0.00042 0.00160 0.00041
O23 0.00095 -0.00157 0.00099
O24 0.00737 -0.02941 0.01276
O25 0.00403 0.00746 0.00933
O26 -0.01089 -0.00059 0.00232
O27 0.00143 -0.01243 -0.00236
O28 -0.01063 0.00106 -0.00240
O29 -0.00556 -0.00768 -0.00889
O30 0.00344 -0.00302 0.00310
O31 -0.00370 -0.02967 0.01531
O32 0.01857 -0.01324 -0.00206
O33 0.02248 0.15212 -0.09892
O34 0.00053 -0.00104 0.00038
O35 -0.00687 -0.00525 -0.00514
O36 0.00748 0.00632 -0.01095
K1 -0.00015 -0.00095 -0.00137
K2 -0.00102 -0.00067 -0.00063
V1 0.00057 0.00329 -0.00814
V2 -0.00227 -0.00319 -0.00495
V3 -0.00203 0.00174 -0.01266
V4 -0.00024 0.00133 -0.00175
V5 0.00111 -0.00639 0.00056
V6 -0.00046 -0.00730 0.00257
V7 0.01049 -0.05212 0.03574
V8 0.00492 0.00341 -0.00829
V9 -0.00602 0.02677 0.01370
V10 0.00152 0.00525 -0.00038
V11 -0.00899 -0.02756 0.00757
V12 0.00593 -0.02771 0.00576
Ag1 0.00123 0.00390 -0.00158
Ag2 -0.00037 0.00084 0.00040
Ag3 -0.00256 0.00560 0.00255
Ag4 0.00100 -0.00189 0.00287
Au1 -0.00020 -0.00054 0.00009
Au2 -0.00157 0.00035 0.00024
Au3 -0.00141 0.00183 0.00040
Au4 -0.00063 0.00193 0.00094
Tl1 -0.00137 0.00053 0.00096
Tl2 -0.00246 0.00261 -0.00127

O33 moved by -0.00364 -0.00546 0.01349
O1 -0.00287 -0.00433 0.01810
O2 0.00268 0.00202 0.00487
O3 0.00036 -0.00143 0.00004
O4 0.00488 0.00000 0.00345
O5 -0.00395 -0.00299 -0.00112
O6 0.00311 0.00017 0.00026
O7 -0.00141 -0.00312 0.00761
O8 -0.00177 -0.00400 0.00004
O9 0.00465 -0.02182 0.03825
O10 -0.00153 0.00467 0.00291
O11 0.00168 0.00149 0.00194
O12 0.00002 -0.00287 0.00597
O13 -0.05059 -0.02465 0.02174
O14 0.02635 0.01456 0.02349
O15 -0.00106 0.00590 0.00288
O16 -0.00323 -0.00196 0.00184
O17 0.00064 0.00015 0.00592
O18 0.00256 0.00085 0.00234
O19 -0.00952 0.01045 0.01825
O20 -0.00537 -0.00006 -0.00096
O21 -0.02450 -0.00571 0.03408
O22 0.00012 0.00528 0.00251
O23 -0.00051 -0.00116 0.00141
O24 0.01041 -0.03782 -0.00253
O25 0.02769 -0.00364 0.05344
O26 -0.02816 -0.01626 -0.00745
O27 0.00050 0.00052 -0.00043
O28 -0.00258 0.00077 -0.00125
O29 0.00299 0.00150 -0.00744
O30 0.00379 -0.00428 0.00187
O31 0.00110 -0.02745 0.00447
O32 0.00255 -0.00255 -0.00605
O33 0.10143 0.15283 -0.38401
O34 0.00203 -0.00294 -0.00109
O35 0.00067 0.00211 -0.00315
O36 -0.01141 0.02780 0.01654
K1 0.00132 0.00041 -0.00103
K2 -0.00196 0.00020 -0.00228
V1 0.00210 0.00841 -0.00506
V2 -0.00181 -0.00409 -0.00981
V3 0.00516 0.01049 -0.03344
V4 -0.00207 0.00719 -0.01696
V5 0.00657 -0.00493 -0.01276
V6 -0.00207 -0.01574 -0.00659
V7 0.01871 -0.05224 0.09029
V8 0.01035 0.00651 -0.01779
V9 -0.00764 -0.00979 0.01498
V10 -0.00449 0.01162 0.01026
V11 -0.06211 -0.01010 0.08545
V12 -0.00569 -0.01060 0.03924
Ag1 0.00089 0.00312 -0.00272
Ag2 0.00057 -0.00070 -0.00274
Ag3 -0.00156 -0.00053 0.00415
Ag4 -0.00176 -0.00135 0.00727
Au1 0.00076 -0.00076 -0.00004
Au2 -0.00258 -0.00088 -0.00048
Au3 -0.00144 0.00196 0.00046
Au4 -0.00016 0.00001 0.00048
Tl1 -0.00185 -0.00125 -0.00081
Tl2 -0.00113 0.00103 0.00120

O33 moved by 0.00364 0.00546 -0.01349
O1 0.00600 0.00984 -0.01631
O2 0.00346 0.00373 -0.00200
O3 -0.00150 0.00481 0.00149
O4 -0.00439 0.00199 -0.00320
O5 -0.00151 0.00298 -0.00156
O6 0.00413 0.00011 -0.00028
O7 0.00264 0.00293 -0.00812
O8 -0.00356 0.00020 -0.00169
O9 -0.00287 0.02102 -0.03661
O10 0.00184 -0.00101 0.00013
O11 0.00023 -0.00027 -0.00213
O12 0.00286 0.00084 -0.00611
O13 0.05105 0.02554 -0.02022
O14 -0.02457 -0.01425 -0.02467
O15 0.00177 -0.00048 -0.00245
O16 0.00338 0.00112 0.00044
O17 0.00190 -0.00055 -0.00663
O18 0.00070 -0.00354 0.00017
O19 0.00827 -0.01549 -0.01549
O20 -0.00350 -0.00373 -0.00279
O21 0.02464 0.01031 -0.03392
O22 0.00173 -0.00206 0.00012
O23 0.00228 0.00230 0.00140
O24 -0.00918 0.03680 0.00438
O25 -0.03242 0.00369 -0.05548
O26 0.03046 0.02197 0.00486
O27 0.00040 0.00388 0.00223
O28 0.00268 -0.00111 0.00213
O29 -0.00015 -0.00359 0.00452
O30 0.00457 -0.00092 0.00506
O31 0.00000 0.02340 -0.00662
O32 0.00143 -0.00292 0.00400
O33 -0.09619 -0.15578 0.38521
O34 -0.00193 0.00934 0.00402
O35 0.00000 -0.00068 0.00418
O36 0.01227 -0.02784 -0.01734
K1 -0.00119 -0.00160 -0.00035
K2 0.00179 -0.00139 0.00352
V1 0.00090 -0.00911 0.00686
V2 -0.00495 -0.00341 0.00407
V3 -0.01032 -0.01448 0.03105
V4 0.00023 -0.00823 0.02296
V5 -0.00132 0.00124 0.01195
V6 -0.00533 0.01420 0.00211
V7 -0.01566 0.06153 -0.10176
V8 -0.00994 -0.00713 0.01443
V9 0.00029 -0.00106 -0.02301
V10 -0.00236 -0.01624 -0.01210
V11 0.05763 0.01058 -0.07060
V12 0.00802 0.01835 -0.03836
Ag1 0.00023 -0.00161 -0.00038
Ag2 -0.00122 0.00117 0.00248
Ag3 0.00058 0.00142 -0.00519
Ag4 0.00123 0.00128 -0.00474
Au1 0.00028 0.00044 -0.00211
Au2 -0.00062 0.00113 0.00072
Au3 -0.00159 -0.00081 -0.00069
Au4 -0.00155 0.00069 -0.00002
Tl1 -0.00029 0.00136 0.00168
Tl2 -0.00179 -0.00090 -0.00326

O34 moved by 0.01500 0.00003 0.00002
O1 0.00182 0.00275 0.00094
O2 0.00256 0.00244 0.00060
O3 0.00152 0.00548 0.00493
O4 0.00017 0.00101 0.00012
O5 -0.00594 -0.00190 -0.01738
O6 0.00347 -0.00003 -0.00049
O7 -0.00011 -0.00032 0.00006
O8 -0.00164 -0.00114 -0.00052
O9 0.00043 0.00013 0.00010
O10 -0.00022 0.00329 0.00249
O11 0.00088 0.00077 -0.00008
O12 0.00132 -0.00033 0.00109
O13 0.00040 0.00033 0.00098
O14 0.00020 0.00009 -0.00074
O15 0.00042 0.00283 0.00036
O16 -0.00553 0.00148 0.00252
O17 0.00131 0.00019 -0.00190
O18 0.00058 -0.00163 0.00123
O19 -0.00020 -0.00234 0.00004
O20 -0.00314 -0.00168 -0.00103
O21 0.00072 0.00246 -0.00078
O22 0.00056 0.00329 0.00054
O23 0.00006 0.00049 0.00161
O24 0.00085 -0.00737 -0.00069
O25 -0.00343 0.00007 -0.00129
O26 -0.00138 -0.00197 -0.00405
O27 0.00456 0.00905 0.00224
O28 0.00115 -0.00043 0.00058
O29 -0.00483 0.00509 0.00062
O30 0.01854 -0.02362 0.00249
O31 -0.00053 0.00280 0.00107
O32 0.00458 -0.00186 0.00011
O33 -0.00112 0.00025 0.00191
O34 -0.11484 -0.01764 -0.01570
O35 0.00094 0.00102 0.00067
O36 0.00075 0.00022 -0.00108
K1 -0.00073 -0.00021 -0.00003
K2 0.00006 -0.00047 0.00055
V1 0.00375 -0.00378 -0.00185
V2 -0.00417 -0.00666 0.00242
V3 -0.00204 -0.00203 0.00031
V4 -0.00064 -0.00093 0.00296
V5 0.00099 -0.00189 -0.00062
V6 -0.00278 -0.00152 -0.00097
V7 0.00104 0.00502 0.00148
V8 -0.00317 0.00119 -0.00232
V9 -0.00374 -0.01045 -0.00452
V10 0.04102 -0.04324 -0.01185
V11 0.00609 0.00256 0.00233
V12 -0.00097 0.00351 -0.00067
Ag1 -0.00072 0.00193 -0.00321
Ag2 -0.00037 0.00027 0.00018
Ag3 -0.00276 -0.00014 -0.00044
Ag4 0.00032 0.00085 0.00125
Au1 -0.00125 0.00079 -0.00269
Au2 -0.00180 0.00026 0.00010
Au3 0.07118 0.07205 0.03854
Au4 -0.00056 0.00065 -0.00051
Tl1 -0.00119 0.00008 0.00018
Tl2 -0.00254 -0.00109 -0.00218

O34 moved by -0.01500 -0.00003 -0.00002
O1 0.00126 0.00276 0.00083
O2 0.00362 0.00338 0.00230
O3 -0.00263 -0.00204 -0.00330
O4 0.00027 0.00098 0.00012
O5 0.00058 0.00187 0.01453
O6 0.00381 0.00033 0.00049
O7 0.00127 0.00018 -0.00058
O8 -0.00367 -0.00264 -0.00107
O9 0.00128 -0.00059 0.00095
O10 0.00055 0.00043 0.00055
O11 0.00099 0.00044 -0.00010
O12 0.00157 -0.00175 -0.00121
O13 -0.00106 0.00023 0.00039
O14 0.00259 0.00082 0.00018
O15 0.00030 0.00258 0.00006
O16 0.00576 -0.00254 -0.00042
O17 0.00119 -0.00051 0.00116
O18 0.00265 -0.00099 0.00130
O19 -0.00112 -0.00242 0.00255
O20 -0.00576 -0.00210 -0.00278
O21 -0.00093 0.00204 0.00144
O22 0.00124 -0.00002 0.00203
O23 0.00175 0.00063 0.00114
O24 0.00078 0.00480 0.00193
O25 -0.00232 -0.00020 -0.00142
O26 0.00469 0.00780 0.00176
O27 -0.00350 -0.00499 -0.00056
O28 -0.00013 -0.00015 0.00044
O29 0.00721 -0.00759 -0.00368
O30 -0.01081 0.01898 0.00426
O31 0.00164 -0.00651 -0.00290
O32 -0.00018 -0.00418 -0.00226
O33 0.00030 0.00127 -0.00167
O34 0.11531 0.02847 0.02103
O35 -0.00012 0.00071 0.00054
O36 0.00040 -0.00168 -0.00016
K1 0.00076 -0.00097 -0.00141
K2 -0.00029 -0.00072 0.00065
V1 -0.00065 0.00301 0.00343
V2 -0.00263 -0.00097 -0.00811
V3 -0.00316 -0.00199 -0.00268
V4 -0.00108 -0.00010 0.00290
V5 0.00429 -0.00190 -0.00005
V6 -0.00443 -0.00036 -0.00344
V7 0.00248 -0.00218 0.00006
V8 0.00359 -0.00194 -0.00088
V9 -0.00349 0.00135 -0.00276
V10 -0.04654 0.03746 0.00960
V11 -0.00346 0.00104 0.00147
V12 0.00073 0.00403 0.00078
Ag1 0.00197 -0.00031 -0.00006
Ag2 -0.00030 0.00027 -0.00033
Ag3 0.00179 0.00106 -0.00058
Ag4 -0.00096 -0.00088 0.00130
Au1 0.00230 -0.00107 0.00067
Au2 -0.00139 0.00001 0.00017
Au3 -0.07568 -0.07394 -0.04033
Au4 -0.00124 -0.00002 0.00094
Tl1 -0.00096 0.00003 0.00063
Tl2 -0.00051 0.00128 0.00014

O34 moved by -0.00054 0.01499 -0.00003
O1 0.00212 0.00167 0.00739
O2 0.00481 0.00506 0.00481
O3 -0.00072 -0.00654 -0.00478
O4 0.00139 0.00132 0.00158
O5 -0.01025 -0.00613 0.03899
O6 0.00105 -0.00028 -0.00064
O7 0.00135 0.00086 0.00033
O8 -0.00279 -0.00190 0.00010
O9 0.00168 -0.00040 0.00437
O10 0.00255 -0.00556 -0.00286
O11 0.00156 -0.00041 0.00025
O12 0.00124 -0.00049 0.00040
O13 0.00192 0.00367 -0.00351
O14 0.00613 0.00683 0.00091
O15 0.00100 0.00201 -0.00055
O16 0.01995 0.00379 0.00963
O17 0.00270 0.00154 -0.00215
O18 0.00164 -0.00104 -0.00075
O19 0.00034 0.00063 -0.00031
O20 -0.00495 0.00078 -0.00247
O21 0.00085 0.00369 0.00383
O22 0.00202 -0.00649 -0.00210
O23 0.00095 -0.00068 0.00146
O24 -0.00664 0.01407 0.00626
O25 0.00003 0.00134 -0.00047
O26 0.01242 0.02475 0.01041
O27 0.00188 -0.00582 0.00043
O28 0.00068 0.00091 0.00037
O29 0.02087 0.03969 -0.03460
O30 -0.03648 0.00496 -0.00723
O31 0.00940 0.00209 0.00574
O32 0.00047 -0.00128 -0.00053
O33 0.00213 0.00511 -0.00439
O34 -0.01205 -0.41666 -0.12574
O35 0.00027 0.00209 -0.00023
O36 -0.00009 0.00327 0.00172
K1 0.00177 -0.00163 -0.00287
K2 0.00009 -0.00212 -0.00040
V1 -0.00517 0.00771 -0.00347
V2 0.00289 0.00806 -0.01427
V3 -0.00538 -0.00442 -0.00761
V4 -0.00260 0.00112 -0.00169
V5 0.00378 -0.00307 0.00175
V6 -0.00724 -0.00430 0.02136
V7 -0.00062 -0.01319 -0.00171
V8 -0.01391 -0.00299 -0.00794
V9 -0.01324 -0.00219 -0.00198
V10 -0.04154 0.24961 0.07454
V11 -0.01457 -0.00855 -0.00556
V12 -0.00102 -0.00070 0.00339
Ag1 0.00311 0.00187 -0.00310
Ag2 -0.00017 0.00035 -0.00029
Ag3 -0.00075 0.00260 -0.00308
Ag4 0.00060 -0.00545 0.00366
Au1 0.00175 -0.00129 0.00105
Au2 -0.00110 0.00062 0.00134
Au3 0.06546 0.09557 0.04207
Au4 0.00038 0.00106 -0.00123
Tl1 -0.00119 0.00104 0.00171
Tl2 -0.00084 0.00382 -0.00135

O34 moved by 0.00054 -0.01499 0.00003
O1 0.00097 0.00384 -0.00564
O2 0.00140 0.00078 -0.00187
O3 -0.00043 0.00980 0.00620
O4 -0.00092 0.00066 -0.00132
O5 0.00478 0.00547 -0.04110
O6 0.00616 0.00056 0.00062
O7 -0.00014 -0.00098 -0.00088
O8 -0.00255 -0.00191 -0.00171
O9 0.00006 -0.00010 -0.00327
O10 -0.00216 0.00912 0.00587
O11 0.00032 0.00163 -0.00043
O12 0.00165 -0.00161 -0.00058
O13 -0.00258 -0.00312 0.00492
O14 -0.00327 -0.00582 -0.00145
O15 -0.00028 0.00339 0.00096
O16 -0.02035 -0.00487 -0.00774
O17 -0.00016 -0.00185 0.00138
O18 0.00158 -0.00159 0.00323
O19 -0.00162 -0.00538 0.00290
O20 -0.00395 -0.00454 -0.00134
O21 -0.00107 0.00079 -0.00314
O22 -0.00016 0.00951 0.00464
O23 0.00081 0.00186 0.00134
O24 0.00822 -0.01645 -0.00501
O25 -0.00571 -0.00145 -0.00223
O26 -0.00881 -0.01795 -0.01231
O27 -0.00102 0.00945 0.00124
O28 0.00033 -0.00149 0.00065
O29 -0.01772 -0.04106 0.03027
O30 0.04343 -0.01020 0.01353
O31 -0.00823 -0.00596 -0.00757
O32 0.00386 -0.00479 -0.00164
O33 -0.00288 -0.00354 0.00455
O34 0.02362 0.40725 0.12450
O35 0.00051 -0.00028 0.00145
O36 0.00125 -0.00456 -0.00287
K1 -0.00170 0.00044 0.00140
K2 -0.00032 0.00092 0.00159
V1 0.00817 -0.00821 0.00521
V2 -0.00958 -0.01547 0.00846
V3 0.00018 0.00040 0.00519
V4 0.00083 -0.00215 0.00753
V5 0.00151 -0.00070 -0.00237
V6 -0.00005 0.00253 -0.02524
V7 0.00416 0.01582 0.00321
V8 0.01425 0.00220 0.00468
V9 0.00584 -0.00653 -0.00533
V10 0.02968 -0.23140 -0.06738
V11 0.01668 0.01192 0.00915
V12 0.00078 0.00815 -0.00328
Ag1 -0.00175 -0.00035 -0.00016
Ag2 -0.00049 0.00018 0.00012
Ag3 0.00012 -0.00224 0.00249
Ag4 -0.00121 0.00536 -0.00108
Au1 -0.00074 0.00091 -0.00305
Au2 -0.00210 -0.00035 -0.00104
Au3 -0.07402 -0.10110 -0.04627
Au4 -0.00218 -0.00043 0.00165
Tl1 -0.00094 -0.00092 -0.00087
Tl2 -0.00214 -0.00360 -0.00075

O34 moved by -0.00364 -0.00546 0.01349
O1 0.00162 0.00303 0.00080
O2 0.00389 0.00423 0.00351
O3 0.00177 0.00553 0.00411
O4 0.00082 0.00132 0.00012
O5 -0.00748 0.01678 0.02396
O6 0.00267 0.00009 -0.00006
O7 0.00068 -0.00059 0.00183
O8 -0.00162 -0.00068 -0.00029
O9 0.00094 0.00044 0.00041
O10 -0.00103 0.00076 0.00313
O11 0.00095 0.00060 -0.00005
O12 0.00128 -0.00075 -0.00080
O13 -0.00053 0.00009 0.00029
O14 0.00070 -0.00123 -0.00018
O15 0.00025 0.00279 0.00056
O16 0.00163 0.00289 -0.00838
O17 0.00029 -0.00235 0.00493
O18 0.00296 -0.00159 0.00184
O19 -0.00155 -0.00325 0.00282
O20 -0.00422 -0.00227 -0.00138
O21 -0.00023 0.00188 0.00093
O22 0.00095 0.00107 0.00310
O23 0.00111 0.00078 0.00111
O24 0.00202 -0.00048 -0.00282
O25 -0.00290 -0.00002 -0.00161
O26 0.00083 0.00182 -0.00189
O27 -0.00239 -0.00159 -0.00065
O28 0.00007 -0.00044 0.00008
O29 -0.00521 -0.02819 0.00428
O30 0.00779 -0.00456 -0.00219
O31 0.00074 -0.00135 -0.00416
O32 0.00070 -0.00443 -0.00226
O33 -0.00033 0.00032 -0.00063
O34 0.01914 0.04593 -0.05345
O35 0.00015 0.00060 0.00060
O36 0.00126 0.00003 -0.00127
K1 0.00031 -0.00098 -0.00033
K2 -0.00018 -0.00049 0.00031
V1 0.00001 -0.00458 0.00023
V2 0.00032 0.00112 -0.01416
V3 -0.00385 -0.00293 -0.00248
V4 -0.00159 -0.00124 0.00278
V5 0.00263 -0.00123 -0.00288
V6 -0.00216 0.00387 -0.01319
V7 0.00268 0.00248 0.00138
V8 0.00099 -0.00043 -0.00119
V9 -0.00084 -0.00154 -0.00067
V10 -0.01013 -0.01841 0.03145
V11 0.00166 0.00178 0.00342
V12 0.00035 0.00458 0.00084
Ag1 -0.00132 -0.00108 0.00157
Ag2 -0.00023 0.00040 -0.00057
Ag3 0.00197 -0.00415 0.00615
Ag4 -0.00048 0.00037 0.00139
Au1 0.00047 0.00090 -0.00113
Au2 -0.00163 -0.00078 0.00188
Au3 -0.01293 -0.01543 0.00729
Au4 -0.00153 0.00023 0.00195
Tl1 -0.00127 0.00032 -0.00024
Tl2 -0.00103 0.00002 -0.00013

O34 moved by 0.00364 0.00546 -0.01349
O1 0.00146 0.00248 0.00092
O2 0.00228 0.00158 -0.00062
O3 -0.00288 -0.00203 -0.00249
O4 -0.00039 0.00066 0.00012
O5 0.00204 -0.01627 -0.02656
O6 0.00460 0.00022 0.00006
O7 0.00050 0.00044 -0.00236
O8 -0.00371 -0.00311 -0.00133
O9 0.00079 -0.00091 0.00062
O10 0.00129 0.00303 0.00002
O11 0.00092 0.00063 -0.00014
O12 0.00162 -0.00137 0.00064
O13 -0.00015 0.00043 0.00113
O14 0.00206 0.00211 -0.00039
O15 0.00046 0.00264 -0.00013
O16 -0.00173 -0.00396 0.01043
O17 0.00222 0.00202 -0.00564
O18 0.00026 -0.00102 0.00071
O19 0.00024 -0.00155 -0.00022
O20 -0.00464 -0.00153 -0.00239
O21 0.00002 0.00260 -0.00028
O22 0.00083 0.00232 -0.00053
O23 0.00063 0.00038 0.00166
O24 -0.00040 -0.00207 0.00405
O25 -0.00285 -0.00012 -0.00111
O26 0.00249 0.00418 -0.00036
O27 0.00336 0.00562 0.00236
O28 0.00094 -0.00015 0.00093
O29 0.00770 0.02622 -0.00711
O30 0.00077 -0.00065 0.00919
O31 0.00020 -0.00249 0.00220
O32 0.00371 -0.00164 0.00010
O33 -0.00047 0.00117 0.00089
O34 -0.02049 -0.03894 0.05619
O35 0.00064 0.00117 0.00061
O36 -0.00008 -0.00151 0.00005
K1 -0.00027 -0.00018 -0.00107
K2 -0.00004 -0.00069 0.00090
V1 0.00314 0.00379 0.00146
V2 -0.00712 -0.00885 0.00851
V3 -0.00134 -0.00104 0.00015
V4 -0.00013 0.00021 0.00312
V5 0.00261 -0.00256 0.00217
V6 -0.00503 -0.00578 0.00866
V7 0.00086 0.00042 0.00018
V8 -0.00044 -0.00027 -0.00197
V9 -0.00636 -0.00750 -0.00666
V10 0.00371 0.01168 -0.03404
V11 0.00088 0.00189 0.00039
V12 -0.00058 0.00296 -0.00076
Ag1 0.00262 0.00268 -0.00480
Ag2 -0.00044 0.00013 0.00041
Ag3 -0.00274 0.00481 -0.00700
Ag4 -0.00014 -0.00032 0.00115
Au1 0.00051 -0.00121 -0.00098
Au2 -0.00158 0.00105 -0.00165
Au3 0.01067 0.01792 -0.00699
Au4 -0.00028 0.00040 -0.00150
Tl1 -0.00087 -0.00022 0.00105
Tl2 -0.00195 0.00010 -0.00195

O35 moved by 0.01500 0.00003 0.00002
O1 0.00097 0.00252 -0.00092
O2 0.00338 0.00292 0.00159
O3 -0.00020 -0.00983 -0.00380
O4 0.00008 0.00080 0.00022
O5 -0.00222 0.00012 -0.00101
O6 0.00391 -0.00022 0.00039
O7 0.00133 0.00042 -0.00214
O8 -0.00468 -0.00314 -0.00166
O9 0.00053 -0.00042 -0.00094
O10 -0.00047 0.00176 0.00172
O11 0.00026 0.00073 0.00007
O12 0.00145 -0.00129 -0.00018
O13 -0.00344 0.00005 -0.01640
O14 0.00260 0.00132 0.00013
O15 0.00002 0.00271 0.00011
O16 0.00060 -0.00032 0.00073
O17 0.00121 0.00010 -0.00056
O18 0.00149 -0.00127 0.00109
O19 -0.00126 -0.00181 0.00053
O20 -0.00480 -0.00214 -0.00256
O21 -0.00177 0.00203 0.00031
O22 0.00065 0.00185 0.00137
O23 0.00019 0.00128 0.00186
O24 0.00158 0.00369 0.00992
O25 -0.01171 0.00298 0.00527
O26 0.00414 0.00379 0.00020
O27 -0.00037 0.00106 0.00033
O28 0.02387 -0.02218 -0.00049
O29 0.00058 -0.00080 -0.00142
O30 0.00607 -0.00226 0.00367
O31 0.00004 -0.00220 0.00094
O32 -0.00105 -0.01071 -0.00497
O33 -0.00139 0.00808 0.00315
O34 0.00058 0.00307 0.00132
O35 -0.12205 0.14875 0.03713
O36 0.00629 0.00916 -0.00336
K1 -0.00033 0.00039 -0.00149
K2 -0.00022 -0.00050 0.00070
V1 0.00064 0.00525 0.00265
V2 -0.00408 -0.00404 -0.00280
V3 -0.00286 -0.00191 -0.00043
V4 0.00004 0.00097 0.00301
V5 0.00301 -0.00231 0.00146
V6 -0.00299 -0.00185 -0.00216
V7 0.00648 -0.00325 -0.00289
V8 -0.00039 -0.00303 0.00407
V9 0.00249 -0.00342 -0.00218
V10 -0.00503 -0.00215 -0.00224
V11 0.00167 -0.00469 0.00181
V12 0.09181 -0.12796 -0.03501
Ag1 0.00077 0.00164 -0.00204
Ag2 -0.00095 0.00046 0.00054
Ag3 0.00245 0.00019 0.00030
Ag4 -0.00211 0.00022 0.00224
Au1 -0.00001 -0.00013 -0.00064
Au2 -0.00180 0.00020 -0.00014
Au3 -0.00242 0.00058 -0.00048
Au4 0.00252 -0.00258 -0.00002
Tl1 0.00107 0.00190 0.00708
Tl2 0.00376 0.00542 -0.00297

O35 moved by -0.01500 -0.00003 -0.00002
O1 0.00211 0.00298 0.00271
O2 0.00281 0.00290 0.00133
O3 -0.00088 0.01334 0.00540
O4 0.00037 0.00119 0.00002
O5 -0.00327 -0.00009 -0.00163
O6 0.00336 0.00051 -0.00039
O7 -0.00015 -0.00056 0.00164
O8 -0.00063 -0.00062 0.00005
O9 0.00122 -0.00007 0.00203
O10 0.00079 0.00192 0.00131
O11 0.00162 0.00044 -0.00026
O12 0.00144 -0.00083 0.00001
O13 0.00267 0.00055 0.01806
O14 0.00019 -0.00040 -0.00069
O15 0.00068 0.00273 0.00034
O16 -0.00050 -0.00050 0.00151
O17 0.00130 -0.00043 -0.00017
O18 0.00177 -0.00135 0.00144
O19 -0.00004 -0.00297 0.00208
O20 -0.00406 -0.00163 -0.00119
O21 0.00157 0.00244 0.00038
O22 0.00116 0.00139 0.00124
O23 0.00159 -0.00021 0.00090
O24 0.00001 -0.00622 -0.00891
O25 0.00611 -0.00285 -0.00805
O26 -0.00071 0.00246 -0.00232
O27 0.00124 0.00290 0.00133
O28 -0.02221 0.02088 0.00151
O29 0.00197 -0.00151 -0.00169
O30 0.00236 -0.00289 0.00328
O31 0.00095 -0.00161 -0.00288
O32 0.00556 0.00481 0.00291
O33 0.00063 -0.00669 -0.00303
O34 -0.00049 0.00327 0.00165
O35 0.12547 -0.14529 -0.03532
O36 -0.00533 -0.01091 0.00229
K1 0.00039 -0.00157 0.00006
K2 0.00000 -0.00069 0.00050
V1 0.00242 -0.00602 -0.00101
V2 -0.00268 -0.00352 -0.00298
V3 -0.00235 -0.00206 -0.00197
V4 -0.00180 -0.00200 0.00296
V5 0.00224 -0.00150 -0.00218
V6 -0.00426 -0.00002 -0.00217
V7 -0.00306 0.00612 0.00444
V8 0.00090 0.00242 -0.00738
V9 -0.00993 -0.00562 -0.00521
V10 -0.00167 -0.00257 0.00017
V11 0.00055 0.00834 0.00193
V12 -0.09442 0.13398 0.03453
Ag1 0.00040 0.00002 -0.00104
Ag2 0.00030 0.00007 -0.00071
Ag3 -0.00406 0.00104 -0.00138
Ag4 0.00149 -0.00022 0.00033
Au1 0.00101 -0.00019 -0.00148
Au2 -0.00140 0.00007 0.00039
Au3 -0.00063 0.00060 0.00027
Au4 -0.00424 0.00311 0.00044
Tl1 -0.00330 -0.00179 -0.00626
Tl2 -0.00667 -0.00507 0.00085

O35 moved by -0.00054 0.01499 -0.00003
O1 0.00319 0.00474 0.00068
O2 0.00343 0.00390 0.00176
O3 -0.00573 0.02168 0.00881
O4 -0.00243 0.00064 -0.00162
O5 -0.00272 0.00037 -0.00079
O6 0.00570 0.00047 0.00124
O7 -0.00031 0.00002 0.00252
O8 0.00146 0.00333 0.00074
O9 0.00235 0.00270 -0.00070
O10 -0.00006 -0.00073 0.00074
O11 0.00163 -0.00392 -0.00269
O12 0.00195 -0.00114 -0.00027
O13 -0.00501 -0.00815 0.03799
O14 0.00140 0.00101 0.00083
O15 -0.00114 0.00395 0.00123
O16 -0.00210 -0.00169 0.00101
O17 0.00169 -0.00012 0.00015
O18 0.00607 0.00057 0.00523
O19 0.00012 -0.00193 0.00393
O20 -0.00399 -0.00063 0.00018
O21 0.00080 0.00237 0.00236
O22 0.00166 0.00057 0.00112
O23 0.00170 -0.00514 -0.00030
O24 0.00108 -0.00831 -0.00692
O25 0.01116 0.03445 -0.03418
O26 0.00155 0.00543 -0.00093
O27 -0.00208 0.00826 0.00115
O28 -0.04574 -0.00690 -0.01108
O29 0.00329 -0.00047 -0.00122
O30 0.00758 0.00065 0.00300
O31 0.00159 0.00130 -0.00341
O32 0.00877 0.01251 0.00698
O33 0.00899 0.00712 0.00673
O34 0.00018 0.00438 0.00169
O35 0.14601 -0.45847 -0.10553
O36 0.00012 -0.00777 -0.00026
K1 0.00085 -0.00389 -0.00039
K2 -0.00015 -0.00144 0.00020
V1 0.00165 -0.01333 -0.00344
V2 -0.00586 -0.00263 -0.00366
V3 -0.00390 -0.00303 -0.00135
V4 -0.00152 -0.00477 0.02226
V5 0.00212 -0.00347 -0.00454
V6 -0.00741 -0.00089 -0.00387
V7 -0.00571 0.00915 -0.00300
V8 0.00588 0.00905 -0.01047
V9 -0.01331 -0.01476 -0.00974
V10 -0.00567 -0.00539 -0.00208
V11 -0.00939 0.00325 0.00368
V12 -0.11492 0.42360 0.10310
Ag1 0.00049 0.00020 -0.00062
Ag2 -0.00019 0.00061 -0.00029
Ag3 0.00924 -0.00218 -0.00001
Ag4 0.00128 0.00014 -0.00016
Au1 0.00197 -0.00106 -0.00144
Au2 -0.00137 0.00134 0.00012
Au3 -0.00125 0.00102 0.00102
Au4 0.00341 0.00427 0.00131
Tl1 -0.00362 -0.00211 -0.01051
Tl2 -0.00485 -0.00874 0.00368

O35 moved by 0.00054 -0.01499 0.00003
O1 -0.00013 0.00075 0.00109
O2 0.00277 0.00193 0.00117
O3 0.00440 -0.01793 -0.00712
O4 0.00289 0.00135 0.00188
O5 -0.00277 -0.00033 -0.00185
O6 0.00153 -0.00020 -0.00124
O7 0.00148 -0.00017 -0.00301
O8 -0.00676 -0.00711 -0.00233
O9 -0.00065 -0.00316 0.00175
O10 0.00044 0.00449 0.00235
O11 0.00022 0.00522 0.00253
O12 0.00093 -0.00096 0.00010
O13 0.00425 0.00929 -0.03679
O14 0.00142 -0.00007 -0.00138
O15 0.00187 0.00146 -0.00081
O16 0.00221 0.00087 0.00122
O17 0.00082 -0.00022 -0.00086
O18 -0.00288 -0.00319 -0.00277
O19 -0.00143 -0.00282 -0.00135
O20 -0.00488 -0.00314 -0.00395
O21 -0.00104 0.00209 -0.00168
O22 0.00015 0.00269 0.00149
O23 0.00008 0.00627 0.00305
O24 0.00058 0.00590 0.00828
O25 -0.01713 -0.03506 0.03216
O26 0.00195 0.00085 -0.00115
O27 0.00299 -0.00440 0.00053
O28 0.04760 0.00698 0.01248
O29 -0.00077 -0.00182 -0.00190
O30 0.00087 -0.00578 0.00395
O31 -0.00062 -0.00508 0.00148
O32 -0.00445 -0.01883 -0.00923
O33 -0.00988 -0.00551 -0.00656
O34 -0.00009 0.00199 0.00126
O35 -0.15918 0.49392 0.11756
O36 0.00110 0.00653 -0.00096
K1 -0.00082 0.00272 -0.00105
K2 -0.00008 0.00026 0.00100
V1 0.00143 0.01255 0.00506
V2 -0.00086 -0.00497 -0.00214
V3 -0.00132 -0.00097 -0.00105
V4 -0.00019 0.00366 -0.01649
V5 0.00312 -0.00030 0.00384
V6 0.00022 -0.00101 -0.00045
V7 0.00920 -0.00645 0.00438
V8 -0.00541 -0.00970 0.00722
V9 0.00609 0.00579 0.00247
V10 -0.00103 0.00063 -0.00001
V11 0.01166 0.00001 0.00005
V12 0.12866 -0.45091 -0.11462
Ag1 0.00069 0.00148 -0.00247
Ag2 -0.00049 -0.00008 0.00014
Ag3 -0.01029 0.00330 -0.00098
Ag4 -0.00192 -0.00015 0.00273
Au1 -0.00100 0.00073 -0.00065
Au2 -0.00183 -0.00106 0.00013
Au3 -0.00182 0.00017 -0.00123
Au4 -0.00538 -0.00374 -0.00092
Tl1 0.00149 0.00231 0.01139
Tl2 0.00187 0.00892 -0.00577

O35 moved by -0.00364 -0.00546 0.01349
O1 0.00034 0.00084 0.00578
O2 0.00307 0.00283 0.00158
O3 -0.00006 0.00158 -0.00067
O4 0.00052 0.00070 0.00057
O5 -0.00285 0.00012 -0.00216
O6 0.00357 0.00061 -0.00123
O7 0.00044 -0.00013 0.00003
O8 -0.00336 -0.00326 -0.00102
O9 -0.00019 -0.00118 0.00154
O10 0.00000 0.00237 0.00127
O11 0.00099 0.00188 -0.00027
O12 0.00160 -0.00143 0.00027
O13 -0.00670 0.01815 0.02052
O14 0.00293 0.00189 0.00058
O15 -0.00047 0.00379 0.00077
O16 -0.00078 -0.00042 0.00115
O17 0.00152 0.00023 -0.00077
O18 0.00477 0.00005 0.00460
O19 -0.00043 -0.00190 0.00210
O20 -0.00421 -0.00095 -0.00065
O21 0.00015 0.00208 0.00227
O22 0.00141 0.00190 0.00169
O23 0.00065 0.00082 0.00106
O24 0.00229 0.00120 0.00454
O25 -0.00436 -0.02756 0.00395
O26 0.00035 0.00197 -0.00207
O27 0.00146 0.00069 0.00096
O28 0.00291 0.00171 -0.00435
O29 0.00100 -0.00157 -0.00028
O30 0.00212 -0.00392 0.00375
O31 0.00039 -0.00239 -0.00177
O32 0.00201 -0.00361 -0.00134
O33 0.00052 0.00200 -0.00348
O34 -0.00008 0.00203 0.00115
O35 0.01011 0.03550 -0.05356
O36 -0.00184 -0.00419 -0.00031
K1 -0.00024 0.00021 -0.00031
K2 -0.00023 -0.00085 0.00018
V1 0.00245 0.00073 0.00183
V2 -0.00306 -0.00432 -0.00219
V3 -0.00222 -0.00105 -0.00335
V4 0.00138 0.00232 -0.00729
V5 0.00239 -0.00339 -0.00200
V6 -0.00586 -0.00195 -0.00407
V7 -0.00187 -0.00276 -0.00049
V8 0.00363 0.00377 -0.01093
V9 -0.00415 -0.00330 -0.00292
V10 -0.00172 -0.00079 -0.00006
V11 0.00501 0.00430 0.00569
V12 -0.00675 -0.02803 0.03767
Ag1 0.00020 0.00151 -0.00227
Ag2 0.00009 0.00013 -0.00039
Ag3 -0.00138 0.00049 0.00019
Ag4 -0.00013 -0.00021 0.00165
Au1 0.00080 -0.00013 -0.00166
Au2 -0.00204 0.00023 0.00010
Au3 -0.00124 0.00069 0.00013
Au4 -0.00156 -0.00024 0.00161
Tl1 -0.00074 -0.00069 0.00283
Tl2 -0.00263 0.00090 -0.00011

O35 moved by 0.00364 0.00546 -0.01349
O1 0.00273 0.00466 -0.00402
O2 0.00312 0.00299 0.00134
O3 -0.00107 0.00175 0.00219
O4 -0.00007 0.00129 -0.00034
O5 -0.00264 -0.00007 -0.00050
O6 0.00373 -0.00031 0.00124
O7 0.00075 -0.00001 -0.00055
O8 -0.00198 -0.00055 -0.00060
O9 0.00192 0.00070 -0.00050
O10 0.00034 0.00132 0.00179
O11 0.00091 -0.00065 0.00008
O12 0.00129 -0.00069 -0.00045
O13 0.00615 -0.01803 -0.01950
O14 -0.00013 -0.00096 -0.00114
O15 0.00117 0.00164 -0.00033
O16 0.00090 -0.00040 0.00112
O17 0.00099 -0.00056 0.00005
O18 -0.00145 -0.00264 -0.00200
O19 -0.00087 -0.00288 0.00056
O20 -0.00465 -0.00284 -0.00313
O21 -0.00037 0.00238 -0.00157
O22 0.00041 0.00134 0.00093
O23 0.00116 0.00027 0.00169
O24 -0.00073 -0.00369 -0.00336
O25 -0.00137 0.02683 -0.00663
O26 0.00308 0.00429 -0.00005
O27 -0.00057 0.00330 0.00074
O28 -0.00241 -0.00236 0.00521
O29 0.00156 -0.00073 -0.00279
O30 0.00632 -0.00122 0.00320
O31 0.00061 -0.00140 -0.00019
O32 0.00249 -0.00210 -0.00063
O33 -0.00121 -0.00040 0.00372
O34 0.00017 0.00436 0.00181
O35 -0.00816 -0.03700 0.05421
O36 0.00292 0.00269 -0.00090
K1 0.00030 -0.00141 -0.00110
K2 0.00000 -0.00034 0.00103
V1 0.00063 -0.00147 -0.00014
V2 -0.00372 -0.00327 -0.00359
V3 -0.00299 -0.00293 0.00098
V4 -0.00312 -0.00336 0.01313
V5 0.00288 -0.00041 0.00128
V6 -0.00144 0.00007 -0.00031
V7 0.00537 0.00563 0.00198
V8 -0.00322 -0.00445 0.00773
V9 -0.00336 -0.00583 -0.00454
V10 -0.00499 -0.00398 -0.00202
V11 -0.00271 -0.00074 -0.00188
V12 0.00561 0.03965 -0.03665
Ag1 0.00097 0.00015 -0.00081
Ag2 -0.00075 0.00040 0.00023
Ag3 0.00061 0.00039 -0.00119
Ag4 -0.00047 0.00022 0.00090
Au1 0.00020 -0.00019 -0.00046
Au2 -0.00117 0.00005 0.00016
Au3 -0.00181 0.00049 -0.00035
Au4 -0.00028 0.00091 -0.00118
Tl1 -0.00138 0.00082 -0.00190
Tl2 -0.00030 -0.00073 -0.00197

O36 moved by 0.01500 0.00003 0.00002
O1 0.00101 0.00202 0.00225
O2 0.00253 0.00197 0.00115
O3 -0.00025 0.00166 0.00087
O4 0.00168 0.00103 0.00074
O5 -0.00379 -0.00155 0.00023
O6 0.00455 -0.00056 -0.00010
O7 0.00002 -0.00062 0.00001
O8 -0.00298 -0.00278 -0.00077
O9 -0.00081 -0.00623 0.00610
O10 0.00065 -0.00608 -0.00017
O11 0.00180 0.00061 0.00170
O12 0.00085 0.00072 -0.00032
O13 0.00044 0.00089 -0.00059
O14 0.00143 0.00016 -0.00117
O15 0.00108 0.00267 -0.00065
O16 0.00094 -0.00038 0.00157
O17 0.00120 0.00007 -0.00217
O18 0.00166 -0.00138 0.00125
O19 -0.00034 -0.00275 -0.00017
O20 -0.00464 -0.00213 -0.00221
O21 0.00038 0.00242 -0.00106
O22 0.00060 0.00143 0.00105
O23 0.00094 0.00098 0.00167
O24 0.00027 0.00038 0.00034
O25 0.01358 -0.00790 -0.00009
O26 -0.01811 0.02605 0.00410
O27 0.00101 0.00049 0.00093
O28 0.00610 0.00170 0.00295
O29 0.00056 -0.00168 -0.00191
O30 0.00457 -0.00305 0.00357
O31 0.00009 -0.00358 -0.00141
O32 0.00239 -0.00383 -0.00187
O33 0.00661 -0.00603 -0.01379
O34 0.00021 0.00255 0.00200
O35 0.00629 0.00060 -0.00063
O36 -0.09943 0.10529 0.03782
K1 -0.00052 -0.00053 -0.00090
K2 -0.00019 -0.00042 0.00071
V1 0.00208 0.00194 0.00096
V2 -0.00392 0.00095 -0.00151
V3 0.00000 -0.00153 -0.00249
V4 -0.00093 0.00051 -0.00287
V5 0.00303 -0.00129 0.00084
V6 -0.00396 -0.00047 -0.00065
V7 0.00154 -0.00127 0.00675
V8 -0.00062 -0.00075 -0.00183
V9 -0.00371 -0.00116 -0.00215
V10 -0.00275 -0.00176 -0.00177
V11 0.08528 -0.10024 -0.02844
V12 -0.00838 0.00125 0.00289
Ag1 0.00063 0.00079 -0.00144
Ag2 -0.00045 -0.00151 -0.00444
Ag3 -0.00075 0.00450 -0.00486
Ag4 -0.00013 0.00035 0.00112
Au1 0.00011 -0.00031 -0.00119
Au2 -0.00161 0.00000 -0.00017
Au3 -0.00150 0.00022 0.00000
Au4 0.00885 -0.00229 0.00178
Tl1 -0.00260 -0.00076 0.00061
Tl2 -0.00266 0.00058 -0.00217

O36 moved by -0.01500 -0.00003 -0.00002
O1 0.00205 0.00347 -0.00050
O2 0.00367 0.00387 0.00178
O3 -0.00092 0.00180 0.00069
O4 -0.00124 0.00096 -0.00049
O5 -0.00167 0.00164 -0.00292
O6 0.00270 0.00089 0.00011
O7 0.00119 0.00050 -0.00054
O8 -0.00236 -0.00102 -0.00084
O9 0.00251 0.00593 -0.00526
O10 -0.00029 0.01001 0.00330
O11 0.00009 0.00059 -0.00183
O12 0.00205 -0.00288 0.00016
O13 -0.00112 -0.00035 0.00194
O14 0.00137 0.00077 0.00061
O15 -0.00039 0.00274 0.00108
O16 -0.00083 -0.00044 0.00067
O17 0.00132 -0.00040 0.00148
O18 0.00160 -0.00124 0.00129
O19 -0.00096 -0.00203 0.00279
O20 -0.00422 -0.00166 -0.00156
O21 -0.00062 0.00205 0.00173
O22 0.00120 0.00184 0.00159
O23 0.00083 0.00013 0.00109
O24 0.00136 -0.00284 0.00087
O25 -0.01891 0.00741 -0.00259
O26 0.02155 -0.01988 -0.00637
O27 -0.00013 0.00344 0.00075
O28 -0.00523 -0.00235 -0.00200
O29 0.00197 -0.00063 -0.00116
O30 0.00384 -0.00210 0.00340
O31 0.00081 0.00002 -0.00046
O32 0.00197 -0.00224 -0.00029
O33 -0.00746 0.00735 0.01399
O34 -0.00013 0.00385 0.00095
O35 -0.00537 0.00119 0.00178
O36 0.10205 -0.10663 -0.03896
K1 0.00057 -0.00064 -0.00052
K2 -0.00003 -0.00077 0.00049
V1 0.00100 -0.00280 0.00078
V2 -0.00283 -0.00866 -0.00429
V3 -0.00529 -0.00248 0.00019
V4 -0.00067 -0.00154 0.00874
V5 0.00222 -0.00251 -0.00155
V6 -0.00328 -0.00143 -0.00373
V7 0.00199 0.00415 -0.00524
V8 0.00107 0.00006 -0.00133
V9 -0.00353 -0.00783 -0.00527
V10 -0.00398 -0.00306 -0.00034
V11 -0.08465 0.10399 0.03240
V12 0.00836 0.00631 -0.00274
Ag1 0.00053 0.00088 -0.00165
Ag2 -0.00005 0.00204 0.00417
Ag3 -0.00029 -0.00375 0.00397
Ag4 -0.00047 -0.00034 0.00149
Au1 0.00087 0.00000 -0.00093
Au2 -0.00160 0.00026 0.00043
Au3 -0.00155 0.00096 -0.00022
Au4 -0.01091 0.00299 -0.00141
Tl1 0.00049 0.00084 0.00016
Tl2 -0.00030 -0.00047 0.00014

O36 moved by -0.00054 0.01499 -0.00003
O1 0.00064 0.00260 -0.00094
O2 0.00428 0.00565 0.00181
O3 -0.00100 0.01032 0.00088
O4 -0.00061 0.00121 -0.00039
O5 0.00014 0.00609 -0.00781
O6 0.00173 0.00158 -0.00020
O7 0.00192 0.00265 -0.00236
O8 -0.00311 -0.00053 -0.00100
O9 -0.00402 0.02744 -0.02586
O10 -0.00843 0.01854 0.00795
O11 0.00567 -0.00584 0.00063
O12 0.00311 -0.00450 -0.00110
O13 -0.00165 -0.00055 -0.00015
O14 -0.00020 -0.00003 0.00088
O15 0.00009 0.00682 0.00347
O16 -0.00113 -0.00012 0.00025
O17 0.00107 -0.00081 0.00353
O18 0.00222 -0.00112 0.00211
O19 -0.00078 -0.00334 0.00474
O20 -0.00319 -0.00141 -0.00050
O21 -0.00093 0.00324 -0.00073
O22 0.00252 0.00170 0.00151
O23 0.00066 0.00030 0.00098
O24 0.00273 -0.00538 -0.00271
O25 -0.01555 -0.00329 -0.00345
O26 0.04053 0.03005 0.02402
O27 -0.00127 0.00498 0.00168
O28 -0.00121 -0.00226 -0.00123
O29 0.00084 -0.00049 0.00356
O30 0.00424 -0.00064 0.00444
O31 -0.00644 0.01568 0.00252
O32 0.00082 -0.00357 -0.00074
O33 -0.01524 -0.00620 0.02428
O34 0.00103 0.00707 0.00418
O35 0.01022 -0.00587 -0.00319
O36 0.10596 -0.44657 -0.12373
K1 -0.00152 -0.00121 0.00048
K2 -0.00006 -0.00078 0.00045
V1 0.00319 -0.01396 0.00513
V2 -0.00272 -0.01750 -0.00486
V3 -0.00960 -0.00615 0.01070
V4 0.00219 0.00628 0.00953
V5 0.00188 -0.00582 -0.00340
V6 -0.00292 -0.00019 -0.00804
V7 0.00282 0.00749 -0.00608
V8 0.00071 -0.00014 -0.00044
V9 0.00074 -0.00670 -0.01200
V10 -0.00364 -0.02047 -0.00518
V11 -0.11144 0.38265 0.10933
V12 0.00343 0.01644 0.00179
Ag1 0.00057 0.00026 -0.00176
Ag2 -0.00157 -0.00147 -0.00541
Ag3 0.00024 0.00797 -0.00603
Ag4 -0.00028 0.00276 0.00126
Au1 0.00071 0.00025 -0.00177
Au2 -0.00166 -0.00003 0.00024
Au3 -0.00215 0.00058 -0.00082
Au4 -0.00279 -0.00073 0.00059
Tl1 -0.00160 -0.00109 -0.00166
Tl2 -0.00027 -0.00181 0.00064

O36 moved by 0.00054 -0.01499 0.00003
O1 0.00247 0.00292 0.00273
O2 0.00189 0.00016 0.00112
O3 -0.00010 -0.00698 0.00062
O4 0.00104 0.00077 0.00063
O5 -0.00562 -0.00607 0.00515
O6 0.00550 -0.00129 0.00019
O7 -0.00074 -0.00281 0.00187
O8 -0.00220 -0.00326 -0.00060
O9 0.00581 -0.02844 0.02779
O10 0.00861 -0.01459 -0.00477
O11 -0.00395 0.00719 -0.00088
O12 -0.00024 0.00253 0.00093
O13 0.00102 0.00112 0.00153
O14 0.00299 0.00095 -0.00146
O15 0.00065 -0.00142 -0.00305
O16 0.00126 -0.00072 0.00201
O17 0.00145 0.00046 -0.00422
O18 0.00102 -0.00151 0.00040
O19 -0.00052 -0.00143 -0.00216
O20 -0.00567 -0.00237 -0.00328
O21 0.00075 0.00124 0.00140
O22 -0.00068 0.00149 0.00108
O23 0.00112 0.00082 0.00179
O24 -0.00113 0.00304 0.00403
O25 0.00979 0.00341 0.00084
O26 -0.03841 -0.02406 -0.02680
O27 0.00220 -0.00113 -0.00002
O28 0.00219 0.00167 0.00226
O29 0.00171 -0.00183 -0.00673
O30 0.00414 -0.00456 0.00249
O31 0.00754 -0.01992 -0.00452
O32 0.00358 -0.00248 -0.00141
O33 0.01459 0.00839 -0.02447
O34 -0.00083 -0.00088 -0.00121
O35 -0.00945 0.00769 0.00443
O36 -0.11538 0.47500 0.13630
K1 0.00159 0.00002 -0.00192
K2 -0.00016 -0.00041 0.00075
V1 -0.00018 0.01344 -0.00352
V2 -0.00402 0.00995 -0.00094
V3 0.00452 0.00209 -0.01324
V4 -0.00387 -0.00756 -0.00365
V5 0.00336 0.00208 0.00271
V6 -0.00432 -0.00163 0.00376
V7 0.00074 -0.00484 0.00767
V8 -0.00029 -0.00057 -0.00276
V9 -0.00812 -0.00225 0.00478
V10 -0.00306 0.01610 0.00323
V11 0.12534 -0.41089 -0.11843
V12 -0.00364 -0.00902 -0.00183
Ag1 0.00060 0.00141 -0.00133
Ag2 0.00076 0.00222 0.00546
Ag3 -0.00101 -0.00524 0.00399
Ag4 -0.00032 -0.00285 0.00137
Au1 0.00027 -0.00056 -0.00033
Au2 -0.00155 0.00030 0.00002
Au3 -0.00092 0.00059 0.00058
Au4 0.00106 0.00133 -0.00014
Tl1 -0.00053 0.00122 0.00248
Tl2 -0.00271 0.00198 -0.00271

O36 moved by -0.00364 -0.00546 0.01349
O1 0.00150 0.00188 0.00345
O2 0.00207 0.00191 0.00096
O3 -0.00036 -0.00033 0.00108
O4 0.00200 0.00103 0.00035
O5 -0.00265 0.00079 -0.00286
O6 0.00371 0.00006 -0.00006
O7 0.00098 -0.00191 0.00058
O8 -0.00274 -0.00283 -0.00146
O9 0.00581 -0.01953 0.00319
O10 0.00166 0.00374 -0.00261
O11 0.00818 -0.00396 0.00242
O12 0.00070 -0.00364 0.00264
O13 -0.00119 -0.00035 0.00175
O14 0.00195 0.00100 0.00052
O15 -0.00007 0.00387 0.00214
O16 0.00076 -0.00063 0.00164
O17 0.00103 -0.00045 0.00013
O18 0.00151 -0.00121 0.00124
O19 -0.00137 -0.00182 0.00299
O20 -0.00374 -0.00181 -0.00102
O21 -0.00121 0.00038 0.00561
O22 0.00282 0.00183 0.00019
O23 0.00095 0.00032 0.00163
O24 0.00030 -0.00120 0.00340
O25 -0.00166 0.00216 -0.00622
O26 0.00179 0.00430 -0.00552
O27 0.00042 0.00258 0.00091
O28 -0.00196 -0.00036 -0.00050
O29 0.00179 -0.00108 -0.00188
O30 0.00392 -0.00245 0.00321
O31 0.00059 -0.00152 -0.00200
O32 0.00184 -0.00210 -0.00103
O33 -0.00918 0.01384 0.01179
O34 -0.00075 0.00398 0.00044
O35 -0.00711 0.00363 0.00199
O36 0.02136 0.02125 -0.07412
K1 0.00047 -0.00039 -0.00015
K2 -0.00011 -0.00037 0.00017
V1 0.00115 0.00297 0.00355
V2 -0.00369 -0.00314 -0.00186
V3 0.00038 0.00310 -0.00907
V4 -0.00640 0.00271 0.00454
V5 0.00277 -0.00216 -0.00282
V6 -0.00342 -0.00161 -0.00302
V7 0.00313 0.00378 -0.00776
V8 -0.00008 0.00056 -0.00471
V9 -0.00400 -0.00743 -0.00394
V10 -0.00317 -0.00225 -0.00094
V11 -0.01080 -0.00759 0.04076
V12 0.00505 -0.00028 0.00247
Ag1 0.00071 0.00094 -0.00202
Ag2 -0.00612 0.00403 0.02028
Ag3 -0.00438 -0.01504 0.00925
Ag4 0.00069 -0.00077 0.00385
Au1 0.00064 -0.00016 -0.00121
Au2 -0.00200 -0.00047 0.00001
Au3 -0.00127 0.00070 0.00034
Au4 -0.00088 0.00161 -0.00292
Tl1 -0.00122 -0.00031 0.00090
Tl2 -0.00118 0.00020 -0.00069

O36 moved by 0.00364 0.00546 -0.01349
O1 0.00159 0.00362 -0.00170
O2 0.00411 0.00389 0.00193
O3 -0.00082 0.00373 0.00040
O4 -0.00154 0.00095 -0.00011
O5 -0.00281 -0.00069 0.00012
O6 0.00354 0.00024 0.00005
O7 0.00023 0.00175 -0.00111
O8 -0.00260 -0.00098 -0.00018
O9 -0.00390 0.01849 -0.00213
O10 -0.00140 0.00008 0.00570
O11 -0.00612 0.00510 -0.00253
O12 0.00215 0.00140 -0.00267
O13 0.00052 0.00089 -0.00035
O14 0.00081 -0.00011 -0.00109
O15 0.00076 0.00153 -0.00168
O16 -0.00065 -0.00018 0.00060
O17 0.00148 0.00010 -0.00081
O18 0.00174 -0.00141 0.00129
O19 0.00008 -0.00299 -0.00038
O20 -0.00512 -0.00198 -0.00275
O21 0.00102 0.00408 -0.00491
O22 -0.00095 0.00142 0.00239
O23 0.00083 0.00080 0.00114
O24 0.00136 -0.00124 -0.00231
O25 -0.00422 -0.00227 0.00347
O26 0.00206 0.00214 0.00363
O27 0.00047 0.00132 0.00077
O28 0.00299 -0.00025 0.00151
O29 0.00073 -0.00124 -0.00117
O30 0.00449 -0.00270 0.00376
O31 0.00026 -0.00199 0.00014
O32 0.00254 -0.00399 -0.00112
O33 0.00868 -0.01276 -0.01192
O34 0.00086 0.00243 0.00256
O35 0.00811 -0.00190 -0.00080
O36 -0.01959 -0.02796 0.07073
K1 -0.00042 -0.00078 -0.00125
K2 -0.00010 -0.00082 0.00104
V1 0.00190 -0.00369 -0.00170
V2 -0.00307 -0.00453 -0.00391
V3 -0.00560 -0.00696 0.00666
V4 0.00464 -0.00368 0.00144
V5 0.00246 -0.00160 0.00213
V6 -0.00382 -0.00022 -0.00136
V7 0.00038 -0.00088 0.00941
V8 0.00050 -0.00124 0.00151
V9 -0.00324 -0.00147 -0.00351
V10 -0.00354 -0.00266 -0.00118
V11 0.01180 0.01517 -0.03569
V12 -0.00528 0.00792 -0.00242
Ag1 0.00046 0.00070 -0.00108
Ag2 0.00509 -0.00298 -0.01912
Ag3 0.00363 0.01719 -0.01074
Ag4 -0.00131 0.00080 -0.00131
Au1 0.00034 -0.00015 -0.00091
Au2 -0.00121 0.00072 0.00025
Au3 -0.00179 0.00048 -0.00058
Au4 -0.00086 -0.00099 0.00333
Tl1 -0.00091 0.00041 -0.00009
Tl2 -0.00179 -0.00007 -0.00138

K1 moved by 0.01500 0.00003 0.00002
O1 -0.00028 0.00216 0.00172
O2 0.00595 -0.00092 0.00837
O3 -0.00039 -0.00078 0.00000
O4 0.00131 0.00119 -0.00090
O5 -0.00575 0.00253 -0.00124
O6 0.00555 0.00099 -0.00007
O7 -0.00166 -0.00012 0.00142
O8 -0.00174 -0.00182 -0.00547
O9 -0.00282 0.00003 0.00036
O10 -0.00015 0.00322 0.00180
O11 -0.00012 0.00188 0.00045
O12 0.00147 -0.00235 -0.00114
O13 -0.00064 0.00069 -0.00054
O14 0.00125 0.00046 -0.00017
O15 0.00031 0.00256 0.00019
O16 0.00019 -0.00024 0.00122
O17 0.00079 0.00041 -0.00147
O18 0.00163 -0.00130 0.00147
O19 -0.00101 -0.00144 -0.00064
O20 -0.00437 -0.00195 -0.00184
O21 -0.00072 0.00308 -0.00119
O22 0.00109 0.00186 0.00129
O23 0.00080 0.00033 0.00106
O24 0.00074 -0.00123 0.00055
O25 -0.00801 0.00209 -0.00214
O26 0.00484 0.00354 -0.00628
O27 0.00077 -0.00006 0.00019
O28 0.00261 -0.00112 0.00146
O29 -0.00079 -0.00139 -0.00105
O30 0.00427 -0.00221 0.00398
O31 -0.00221 -0.00117 -0.00155
O32 0.00693 -0.00572 0.00660
O33 -0.00243 0.00087 0.00099
O34 -0.00071 0.00490 0.00229
O35 0.00005 0.00170 0.00054
O36 0.00004 -0.00231 -0.00089
K1 -0.05065 0.00854 -0.01011
K2 -0.00104 0.00008 -0.00122
V1 0.01319 0.00475 0.00276
V2 -0.00106 -0.01316 0.00196
V3 0.00546 -0.00095 0.00456
V4 0.00873 -0.00338 -0.00332
V5 0.00272 -0.00177 -0.00020
V6 -0.00329 -0.00131 -0.00179
V7 0.00214 0.00118 0.00127
V8 0.00042 -0.00028 -0.00142
V9 0.00344 -0.00197 0.00191
V10 0.00619 -0.00716 -0.00901
V11 0.01469 0.00601 0.00338
V12 0.00271 -0.00483 0.00560
Ag1 0.00075 0.00115 -0.00118
Ag2 -0.00014 0.00072 0.00019
Ag3 0.00002 0.00082 -0.00045
Ag4 -0.00050 0.00132 -0.00035
Au1 -0.00068 0.00014 -0.00104
Au2 -0.00265 -0.00046 -0.00014
Au3 -0.00162 0.00040 -0.00023
Au4 -0.00155 0.00030 -0.00013
Tl1 -0.00150 0.00004 0.00005
Tl2 -0.00265 0.00149 -0.00044

K1 moved by -0.01500 -0.00003 -0.00002
O1 0.00336 0.00333 0.00004
O2 0.00046 0.00661 -0.00504
O3 -0.00076 0.00421 0.00156
O4 -0.00096 0.00085 0.00121
O5 0.00038 -0.00251 -0.00142
O6 0.00177 -0.00067 0.00007
O7 0.00286 -0.00001 -0.00195
O8 -0.00416 -0.00224 0.00416
O9 0.00452 -0.00052 0.00067
O10 0.00049 0.00050 0.00126
O11 0.00199 -0.00066 -0.00064
O12 0.00142 0.00023 0.00097
O13 -0.00003 -0.00015 0.00191
O14 0.00155 0.00046 -0.00039
O15 0.00040 0.00287 0.00024
O16 -0.00008 -0.00057 0.00102
O17 0.00172 -0.00075 0.00076
O18 0.00163 -0.00132 0.00106
O19 -0.00029 -0.00334 0.00324
O20 -0.00449 -0.00184 -0.00194
O21 0.00051 0.00140 0.00187
O22 0.00072 0.00139 0.00132
O23 0.00098 0.00078 0.00170
O24 0.00088 -0.00122 0.00070
O25 0.00223 -0.00224 -0.00056
O26 -0.00077 0.00294 0.00381
O27 0.00014 0.00396 0.00148
O28 -0.00164 0.00048 -0.00044
O29 0.00331 -0.00091 -0.00204
O30 0.00419 -0.00296 0.00296
O31 0.00319 -0.00264 -0.00037
O32 -0.00285 -0.00028 -0.00931
O33 0.00164 0.00065 -0.00079
O34 0.00079 0.00148 0.00067
O35 0.00076 0.00007 0.00067
O36 0.00112 0.00084 -0.00032
K1 0.05073 -0.00955 0.00889
K2 0.00084 -0.00126 0.00240
V1 -0.01022 -0.00556 -0.00110
V2 -0.00577 0.00547 -0.00770
V3 -0.01067 -0.00306 -0.00688
V4 -0.01048 0.00244 0.00933
V5 0.00254 -0.00203 -0.00048
V6 -0.00395 -0.00057 -0.00256
V7 0.00138 0.00165 0.00029
V8 0.00003 -0.00040 -0.00175
V9 -0.01074 -0.00701 -0.00927
V10 -0.01282 0.00233 0.00679
V11 -0.01228 -0.00239 0.00032
V12 -0.00286 0.01248 -0.00554
Ag1 0.00042 0.00052 -0.00191
Ag2 -0.00053 -0.00018 -0.00036
Ag3 -0.00095 0.00012 -0.00055
Ag4 -0.00013 -0.00131 0.00292
Au1 0.00166 -0.00046 -0.00105
Au2 -0.00056 0.00071 0.00038
Au3 -0.00143 0.00078 0.00001
Au4 -0.00027 0.00032 0.00055
Tl1 -0.00064 0.00006 0.00077
Tl2 -0.00031 -0.00133 -0.00162

K1 moved by -0.00054 0.01499 -0.00003
O1 0.00270 0.00399 -0.00007
O2 0.00314 0.00643 -0.00074
O3 -0.00029 0.00040 0.00064
O4 0.00036 0.00281 0.00211
O5 0.00081 0.00020 -0.00332
O6 0.00871 0.00244 -0.00021
O7 0.00091 -0.00023 0.00162
O8 -0.00200 0.00014 -0.00230
O9 0.00145 0.00163 -0.00087
O10 0.00115 -0.00267 0.00021
O11 0.00135 -0.00047 -0.00058
O12 0.00099 0.00059 0.00002
O13 -0.00019 -0.00044 0.00376
O14 0.00178 0.00083 0.00037
O15 0.00062 0.00233 0.00022
O16 -0.00014 -0.00053 0.00142
O17 0.00140 -0.00103 0.00218
O18 0.00177 -0.00161 0.00119
O19 -0.00067 -0.00228 0.00185
O20 -0.00430 -0.00164 -0.00129
O21 -0.00009 0.00220 0.00142
O22 0.00092 0.00051 0.00093
O23 0.00097 -0.00077 0.00026
O24 0.00098 -0.00150 0.00083
O25 0.00106 0.00056 -0.00217
O26 0.00336 0.00558 -0.00201
O27 0.00024 0.00288 0.00072
O28 0.00046 0.01295 -0.00413
O29 0.00235 -0.00031 -0.00251
O30 0.00482 -0.00134 0.00321
O31 0.00070 -0.00033 -0.00226
O32 0.00242 -0.00130 -0.00116
O33 0.00021 0.00114 0.00147
O34 0.00045 0.00210 0.00069
O35 0.00141 -0.00242 0.00045
O36 0.00065 -0.00127 -0.00060
K1 0.01103 -0.04559 0.01617
K2 0.00061 -0.00093 -0.00210
V1 0.00374 0.00010 0.00132
V2 -0.01746 0.00744 -0.00972
V3 -0.00589 -0.00602 -0.00242
V4 -0.00687 -0.00262 0.00698
V5 0.00199 -0.00130 -0.00201
V6 -0.00362 0.00011 -0.00276
V7 0.00119 0.00147 -0.00105
V8 0.00021 0.00096 -0.00240
V9 -0.00495 -0.00664 -0.00374
V10 -0.00940 -0.00354 0.00504
V11 0.00214 0.00024 0.00177
V12 -0.01281 0.01127 -0.00802
Ag1 0.00065 0.00091 -0.00135
Ag2 -0.00040 0.00065 0.00014
Ag3 -0.00061 0.00120 -0.00044
Ag4 0.00111 0.00091 -0.00118
Au1 0.00104 -0.00078 -0.00073
Au2 -0.00100 0.00155 0.00134
Au3 -0.00140 0.00096 0.00003
Au4 0.00097 0.00405 0.00143
Tl1 -0.00085 0.00164 0.00051
Tl2 0.00005 0.00433 0.00184

K1 moved by 0.00054 -0.01499 0.00003
O1 0.00037 0.00150 0.00185
O2 0.00307 -0.00059 0.00366
O3 -0.00085 0.00297 0.00090
O4 0.00000 -0.00078 -0.00174
O5 -0.00631 -0.00024 0.00071
O6 -0.00140 -0.00264 0.00041
O7 0.00027 0.00008 -0.00212
O8 -0.00342 -0.00396 0.00070
O9 0.00029 -0.00211 0.00193
O10 -0.00082 0.00638 0.00286
O11 0.00052 0.00170 0.00039
O12 0.00190 -0.00270 -0.00018
O13 -0.00047 0.00099 -0.00236
O14 0.00103 0.00009 -0.00093
O15 0.00009 0.00309 0.00021
O16 0.00025 -0.00028 0.00083
O17 0.00110 0.00070 -0.00292
O18 0.00147 -0.00101 0.00134
O19 -0.00064 -0.00249 0.00074
O20 -0.00456 -0.00214 -0.00249
O21 -0.00012 0.00227 -0.00072
O22 0.00089 0.00273 0.00168
O23 0.00081 0.00189 0.00252
O24 0.00063 -0.00095 0.00043
O25 -0.00674 -0.00064 -0.00056
O26 0.00013 0.00067 -0.00011
O27 0.00068 0.00099 0.00095
O28 0.00035 -0.01243 0.00467
O29 0.00017 -0.00199 -0.00061
O30 0.00364 -0.00384 0.00370
O31 0.00028 -0.00349 0.00034
O32 0.00201 -0.00479 -0.00092
O33 -0.00098 0.00040 -0.00129
O34 -0.00037 0.00426 0.00226
O35 -0.00059 0.00419 0.00076
O36 0.00050 -0.00016 -0.00059
K1 -0.01089 0.04383 -0.01746
K2 -0.00083 -0.00024 0.00330
V1 -0.00064 -0.00078 0.00035
V2 0.01094 -0.01520 0.00407
V3 0.00063 0.00203 -0.00002
V4 0.00517 0.00157 -0.00110
V5 0.00327 -0.00249 0.00132
V6 -0.00362 -0.00200 -0.00157
V7 0.00233 0.00135 0.00261
V8 0.00023 -0.00165 -0.00082
V9 -0.00229 -0.00231 -0.00354
V10 0.00272 -0.00115 -0.00715
V11 0.00013 0.00329 0.00195
V12 0.01238 -0.00364 0.00803
Ag1 0.00052 0.00076 -0.00174
Ag2 -0.00026 -0.00012 -0.00030
Ag3 -0.00033 -0.00027 -0.00057
Ag4 -0.00170 -0.00092 0.00372
Au1 -0.00006 0.00046 -0.00135
Au2 -0.00221 -0.00129 -0.00108
Au3 -0.00165 0.00022 -0.00025
Au4 -0.00277 -0.00336 -0.00101
Tl1 -0.00130 -0.00155 0.00030
Tl2 -0.00307 -0.00424 -0.00398

K1 moved by -0.00364 -0.00546 0.01349
O1 0.00179 0.00323 -0.00145
O2 0.00528 -0.00195 0.00951
O3 -0.00110 0.00405 0.00201
O4 0.00156 0.00037 0.00385
O5 -0.00343 -0.00224 0.00445
O6 -0.00121 -0.00092 0.00120
O7 0.00047 0.00106 -0.00225
O8 -0.00276 -0.00216 0.00447
O9 0.00101 -0.00176 0.00443
O10 -0.00066 0.00472 0.00265
O11 0.00188 -0.00063 -0.00003
O12 0.00156 -0.00299 -0.00091
O13 -0.00031 0.00125 -0.00137
O14 0.00099 0.00056 -0.00136
O15 0.00039 0.00248 -0.00032
O16 -0.00031 -0.00026 0.00018
O17 0.00109 0.00090 -0.00222
O18 0.00129 -0.00078 0.00071
O19 -0.00078 -0.00159 -0.00082
O20 -0.00481 -0.00163 -0.00332
O21 -0.00013 0.00321 -0.00222
O22 0.00086 0.00065 0.00063
O23 0.00093 0.00061 0.00112
O24 0.00091 -0.00115 0.00020
O25 -0.00303 -0.00199 0.00380
O26 -0.00013 0.00236 0.00416
O27 0.00073 -0.00015 0.00051
O28 0.00006 -0.00760 0.00367
O29 0.00100 -0.00089 -0.00328
O30 0.00793 -0.00328 0.00521
O31 0.00107 -0.00343 0.00252
O32 0.00640 -0.00605 0.00552
O33 -0.00067 0.00117 -0.00091
O34 0.00071 0.00125 0.00132
O35 -0.00056 0.00215 0.00100
O36 0.00051 0.00096 0.00041
K1 0.00050 0.02800 -0.05295
K2 -0.00189 -0.00331 0.00704
V1 -0.00548 -0.00386 -0.00388
V2 0.00836 -0.01125 -0.00332
V3 0.00495 0.00125 0.00208
V4 -0.01033 0.00297 0.00127
V5 0.00335 -0.00287 0.00309
V6 -0.00350 -0.00116 0.00096
V7 0.00182 0.00064 0.00341
V8 0.00036 -0.00142 0.00203
V9 0.00227 -0.00123 -0.00104
V10 -0.01366 0.00382 -0.00280
V11 -0.00595 -0.00016 -0.00327
V12 0.00957 -0.00076 0.00110
Ag1 0.00063 0.00110 -0.00093
Ag2 -0.00032 0.00054 -0.00049
Ag3 -0.00055 0.00003 -0.00072
Ag4 -0.00196 -0.00238 0.00428
Au1 -0.00019 -0.00079 0.00249
Au2 -0.00056 0.00205 0.00121
Au3 -0.00140 0.00083 0.00003
Au4 -0.00212 -0.00179 -0.00062
Tl1 -0.00122 -0.00027 0.00023
Tl2 -0.00130 0.00057 -0.00229

K1 moved by 0.00364 0.00546 -0.01349
O1 0.00129 0.00226 0.00323
O2 0.00132 0.00761 -0.00618
O3 -0.00006 -0.00065 -0.00046
O4 -0.00125 0.00175 -0.00338
O5 -0.00204 0.00227 -0.00712
O6 0.00849 0.00101 -0.00112
O7 0.00071 -0.00121 0.00175
O8 -0.00292 -0.00177 -0.00595
O9 0.00073 0.00127 -0.00336
O10 0.00099 -0.00100 0.00042
O11 0.00000 0.00185 -0.00015
O12 0.00132 0.00087 0.00075
O13 -0.00035 -0.00070 0.00273
O14 0.00180 0.00037 0.00078
O15 0.00032 0.00295 0.00075
O16 0.00044 -0.00056 0.00206
O17 0.00142 -0.00123 0.00151
O18 0.00194 -0.00184 0.00181
O19 -0.00052 -0.00318 0.00340
O20 -0.00403 -0.00214 -0.00044
O21 -0.00008 0.00126 0.00290
O22 0.00095 0.00261 0.00198
O23 0.00085 0.00050 0.00164
O24 0.00070 -0.00130 0.00105
O25 -0.00272 0.00187 -0.00651
O26 0.00401 0.00401 -0.00647
O27 0.00018 0.00405 0.00116
O28 0.00084 0.00744 -0.00276
O29 0.00152 -0.00141 0.00016
O30 0.00052 -0.00194 0.00158
O31 -0.00009 -0.00039 -0.00445
O32 -0.00239 0.00001 -0.00798
O33 -0.00011 0.00036 0.00108
O34 -0.00063 0.00513 0.00163
O35 0.00137 -0.00038 0.00021
O36 0.00065 -0.00241 -0.00162
K1 -0.00046 -0.02934 0.05141
K2 0.00163 0.00208 -0.00571
V1 0.00852 0.00312 0.00550
V2 -0.01504 0.00363 -0.00251
V3 -0.01014 -0.00522 -0.00450
V4 0.00857 -0.00394 0.00455
V5 0.00188 -0.00092 -0.00379
V6 -0.00372 -0.00073 -0.00530
V7 0.00171 0.00218 -0.00184
V8 0.00006 0.00075 -0.00522
V9 -0.00956 -0.00776 -0.00624
V10 0.00705 -0.00862 0.00077
V11 0.00830 0.00374 0.00704
V12 -0.00985 0.00830 -0.00093
Ag1 0.00054 0.00057 -0.00216
Ag2 -0.00034 -0.00001 0.00032
Ag3 -0.00039 0.00091 -0.00028
Ag4 0.00139 0.00244 -0.00176
Au1 0.00118 0.00047 -0.00466
Au2 -0.00264 -0.00178 -0.00096
Au3 -0.00165 0.00036 -0.00024
Au4 0.00031 0.00243 0.00104
Tl1 -0.00092 0.00036 0.00058
Tl2 -0.00168 -0.00040 0.00024

K2 moved by 0.01500 0.00003 0.00002
O1 -0.00161 0.00440 0.00062
O2 0.00355 0.00208 -0.00300
O3 -0.00028 -0.00017 -0.00015
O4 0.00262 0.00108 0.00057
O5 -0.00432 -0.00043 -0.00002
O6 0.00281 0.00030 -0.00034
O7 -0.00265 0.00022 -0.00018
O8 -0.00154 -0.00424 0.00425
O9 -0.00127 -0.00022 0.00159
O10 -0.00072 0.00352 0.00232
O11 0.00050 0.00151 -0.00021
O12 0.00111 -0.00287 -0.00035
O13 -0.00239 -0.00030 0.00127
O14 0.00659 -0.00420 0.00784
O15 0.00004 0.00139 -0.00023
O16 0.00200 -0.00051 0.00027
O17 -0.00310 0.00195 -0.00067
O18 0.00197 -0.00202 0.00151
O19 -0.00259 -0.00225 0.00218
O20 -0.00278 -0.00191 -0.00503
O21 -0.00335 0.00252 0.00013
O22 0.00068 0.00277 0.00155
O23 -0.00015 0.00182 0.00219
O24 0.00082 -0.00262 -0.00056
O25 -0.00314 0.00037 -0.00257
O26 0.00159 0.00321 -0.00104
O27 0.00043 0.00171 0.00075
O28 0.00056 -0.00028 0.00068
O29 0.00102 -0.00054 -0.00283
O30 0.00469 -0.00257 0.00365
O31 -0.00007 -0.00098 -0.00243
O32 0.00198 -0.00304 -0.00103
O33 -0.00090 0.00166 -0.00177
O34 0.00022 0.00340 0.00153
O35 0.00030 0.00084 0.00043
O36 0.00050 -0.00068 -0.00061
K1 -0.00093 0.00009 -0.00263
K2 -0.04727 0.01199 -0.00730
V1 0.00824 0.00179 0.00586
V2 0.00581 -0.00806 -0.00903
V3 0.01074 0.00266 0.00023
V4 0.00168 -0.00943 0.00879
V5 0.01361 0.00204 0.00076
V6 -0.00012 -0.00874 0.00176
V7 0.01011 0.00279 0.00680
V8 0.01074 -0.00378 -0.00977
V9 -0.00334 -0.00455 -0.00310
V10 -0.00340 -0.00254 -0.00119
V11 0.00144 0.00152 0.00228
V12 0.00016 0.00359 0.00038
Ag1 0.00080 0.00133 -0.00126
Ag2 0.00005 0.00053 -0.00011
Ag3 -0.00030 0.00079 -0.00016
Ag4 -0.00156 0.00012 0.00124
Au1 0.00009 0.00144 -0.00291
Au2 -0.00220 0.00028 -0.00005
Au3 -0.00246 0.00001 -0.00038
Au4 -0.00104 0.00008 0.00014
Tl1 -0.00213 0.00106 0.00064
Tl2 -0.00193 0.00005 -0.00127

K2 moved by -0.01500 -0.00003 -0.00002
O1 0.00445 0.00118 0.00116
O2 0.00320 0.00388 0.00560
O3 -0.00087 0.00357 0.00170
O4 -0.00222 0.00086 -0.00030
O5 -0.00117 0.00048 -0.00262
O6 0.00452 -0.00002 0.00031
O7 0.00386 -0.00035 -0.00030
O8 -0.00394 0.00047 -0.00619
O9 0.00299 -0.00027 -0.00050
O10 0.00104 0.00020 0.00075
O11 0.00137 -0.00030 0.00003
O12 0.00178 0.00073 0.00017
O13 0.00172 0.00084 0.00010
O14 -0.00348 0.00496 -0.00787
O15 0.00067 0.00406 0.00067
O16 -0.00196 -0.00027 0.00202
O17 0.00560 -0.00224 -0.00005
O18 0.00130 -0.00055 0.00104
O19 0.00129 -0.00251 0.00041
O20 -0.00655 -0.00212 0.00150
O21 0.00313 0.00195 0.00053
O22 0.00114 0.00048 0.00105
O23 0.00193 -0.00071 0.00057
O24 0.00079 0.00017 0.00181
O25 -0.00258 -0.00050 -0.00014
O26 0.00185 0.00305 -0.00106
O27 0.00047 0.00219 0.00092
O28 0.00044 -0.00031 0.00033
O29 0.00150 -0.00177 -0.00027
O30 0.00370 -0.00259 0.00331
O31 0.00105 -0.00283 0.00050
O32 0.00240 -0.00302 -0.00113
O33 0.00012 -0.00013 0.00196
O34 -0.00014 0.00298 0.00142
O35 0.00052 0.00093 0.00078
O36 0.00066 -0.00077 -0.00059
K1 0.00096 -0.00127 0.00123
K2 0.04711 -0.01312 0.00828
V1 -0.00516 -0.00251 -0.00425
V2 -0.01255 0.00039 0.00311
V3 -0.01587 -0.00659 -0.00263
V4 -0.00332 0.00853 -0.00299
V5 -0.00841 -0.00588 -0.00143
V6 -0.00720 0.00678 -0.00607
V7 -0.00658 0.00000 -0.00517
V8 -0.01037 0.00319 0.00675
V9 -0.00395 -0.00445 -0.00422
V10 -0.00326 -0.00220 -0.00089
V11 0.00089 0.00207 0.00144
V12 -0.00039 0.00394 -0.00025
Ag1 0.00037 0.00034 -0.00183
Ag2 -0.00072 0.00000 -0.00005
Ag3 -0.00064 0.00015 -0.00084
Ag4 0.00095 -0.00012 0.00130
Au1 0.00091 -0.00177 0.00081
Au2 -0.00102 -0.00003 0.00030
Au3 -0.00060 0.00116 0.00015
Au4 -0.00076 0.00055 0.00029
Tl1 0.00001 -0.00095 0.00018
Tl2 -0.00105 0.00009 -0.00079

K2 moved by -0.00054 0.01499 -0.00003
O1 0.00520 0.00423 -0.00064
O2 0.00357 0.00553 0.00123
O3 -0.00066 0.00254 0.00074
O4 0.00180 0.00975 -0.00371
O5 -0.00191 0.00094 -0.00215
O6 0.00552 0.00186 0.00114
O7 0.00080 0.00178 -0.00186
O8 -0.00140 0.00038 -0.00060
O9 0.00163 0.00012 0.00209
O10 0.00053 0.00038 0.00060
O11 0.00199 -0.00286 -0.00015
O12 0.00145 -0.00139 -0.00007
O13 0.00100 0.00145 -0.00017
O14 0.00026 0.00382 -0.00261
O15 0.00055 0.00179 -0.00005
O16 -0.00057 0.00150 0.00267
O17 0.00386 -0.00031 -0.00123
O18 0.00457 0.00938 0.00023
O19 -0.00020 -0.00223 0.00276
O20 -0.00314 0.00042 -0.00325
O21 0.00056 0.00394 -0.00096
O22 0.00178 -0.00281 0.00016
O23 0.00146 -0.00035 0.00056
O24 0.00036 0.00032 0.00062
O25 -0.00261 -0.00080 0.00180
O26 0.00206 0.00347 -0.00030
O27 0.00063 0.00149 0.00097
O28 0.00037 -0.00051 0.00063
O29 0.00128 -0.00186 0.00097
O30 0.00451 -0.00278 0.00410
O31 0.00056 -0.00185 -0.00008
O32 0.00250 -0.00260 -0.00033
O33 -0.00035 0.00080 0.00110
O34 0.00016 0.00167 0.00100
O35 0.00051 0.00004 0.00002
O36 0.00075 -0.00090 -0.00037
K1 0.00074 -0.00094 -0.00359
K2 0.01430 -0.04889 0.01586
V1 -0.00043 -0.00296 0.00085
V2 -0.00993 -0.00484 0.00114
V3 -0.00236 -0.00389 -0.00164
V4 -0.01444 0.00756 -0.00528
V5 0.00502 -0.00205 0.00060
V6 -0.01657 0.00826 -0.00876
V7 -0.00114 -0.00224 -0.00033
V8 -0.00641 -0.00239 0.00384
V9 -0.00416 -0.00414 -0.00535
V10 -0.00386 -0.00108 -0.00188
V11 0.00041 0.00177 -0.00005
V12 -0.00004 0.00469 -0.00094
Ag1 0.00048 0.00128 -0.00126
Ag2 -0.00047 0.00096 -0.00012
Ag3 -0.00049 0.00055 -0.00031
Ag4 0.00004 -0.00100 0.00094
Au1 0.00212 0.00110 -0.00365
Au2 0.00036 0.00368 0.00168
Au3 -0.00097 0.00208 0.00100
Au4 -0.00063 0.00077 0.00030
Tl1 0.00046 0.00482 0.00246
Tl2 -0.00150 0.00056 -0.00036

K2 moved by 0.00054 -0.01499 0.00003
O1 -0.00212 0.00135 0.00237
O2 0.00266 0.00030 0.00170
O3 -0.00049 0.00084 0.00080
O4 -0.00147 -0.00689 0.00356
O5 -0.00358 -0.00090 -0.00051
O6 0.00183 -0.00163 -0.00125
O7 0.00037 -0.00193 0.00136
O8 -0.00393 -0.00420 -0.00096
O9 0.00012 -0.00059 -0.00103
O10 -0.00020 0.00332 0.00246
O11 -0.00011 0.00408 -0.00003
O12 0.00143 -0.00070 -0.00009
O13 -0.00166 -0.00090 0.00157
O14 0.00256 -0.00286 0.00204
O15 0.00017 0.00362 0.00048
O16 0.00061 -0.00228 -0.00032
O17 -0.00139 -0.00005 0.00053
O18 -0.00110 -0.01306 0.00262
O19 -0.00111 -0.00255 -0.00015
O20 -0.00584 -0.00425 -0.00048
O21 -0.00077 0.00053 0.00164
O22 0.00003 0.00605 0.00244
O23 0.00031 0.00148 0.00221
O24 0.00126 -0.00275 0.00064
O25 -0.00310 0.00066 -0.00449
O26 0.00138 0.00278 -0.00181
O27 0.00027 0.00241 0.00070
O28 0.00064 -0.00008 0.00039
O29 0.00124 -0.00044 -0.00410
O30 0.00389 -0.00238 0.00285
O31 0.00042 -0.00196 -0.00187
O32 0.00188 -0.00347 -0.00183
O33 -0.00043 0.00072 -0.00089
O34 -0.00008 0.00471 0.00194
O35 0.00031 0.00173 0.00121
O36 0.00041 -0.00054 -0.00082
K1 -0.00069 -0.00025 0.00218
K2 -0.01440 0.04790 -0.01462
V1 0.00355 0.00226 0.00085
V2 0.00317 -0.00272 -0.00695
V3 -0.00291 -0.00016 -0.00077
V4 0.01250 -0.00848 0.01102
V5 0.00027 -0.00169 -0.00129
V6 0.00948 -0.01022 0.00452
V7 0.00461 0.00505 0.00185
V8 0.00687 0.00167 -0.00700
V9 -0.00313 -0.00484 -0.00197
V10 -0.00280 -0.00367 -0.00017
V11 0.00191 0.00180 0.00377
V12 -0.00020 0.00284 0.00104
Ag1 0.00069 0.00038 -0.00182
Ag2 -0.00019 -0.00043 -0.00005
Ag3 -0.00044 0.00039 -0.00069
Ag4 -0.00065 0.00101 0.00160
Au1 -0.00118 -0.00142 0.00156
Au2 -0.00355 -0.00336 -0.00142
Au3 -0.00209 -0.00091 -0.00121
Au4 -0.00117 -0.00014 0.00012
Tl1 -0.00264 -0.00478 -0.00170
Tl2 -0.00148 -0.00041 -0.00171

K2 moved by -0.00364 -0.00546 0.01349
O1 0.00070 0.00053 0.00689
O2 0.00396 0.00312 0.00600
O3 -0.00002 -0.00084 -0.00031
O4 -0.00177 -0.00383 0.00339
O5 -0.00236 0.00073 -0.00429
O6 0.00764 -0.00047 0.00227
O7 0.00052 -0.00198 0.00402
O8 -0.00317 -0.00563 0.00540
O9 0.00049 0.00036 -0.00095
O10 0.00096 -0.00024 0.00101
O11 -0.00008 0.00197 0.00016
O12 0.00123 0.00074 0.00091
O13 -0.00054 0.00044 -0.00096
O14 0.00597 -0.00447 0.00761
O15 0.00008 0.00436 0.00136
O16 0.00018 -0.00004 0.00558
O17 0.00182 -0.00167 0.00339
O18 0.00007 -0.00708 0.00212
O19 -0.00069 -0.00189 0.00039
O20 -0.00530 -0.00249 0.00257
O21 0.00002 0.00088 0.00402
O22 0.00034 0.00438 0.00224
O23 0.00166 -0.00062 0.00114
O24 0.00088 -0.00303 0.00001
O25 -0.00296 0.00112 -0.00389
O26 0.00165 0.00314 -0.00216
O27 0.00049 0.00204 0.00046
O28 0.00020 0.00021 -0.00023
O29 0.00129 -0.00043 -0.00287
O30 0.00341 -0.00217 0.00245
O31 0.00016 -0.00095 -0.00362
O32 0.00164 -0.00306 -0.00210
O33 -0.00035 0.00162 -0.00225
O34 -0.00009 0.00280 0.00096
O35 0.00049 0.00084 0.00032
O36 0.00064 -0.00080 -0.00114
K1 -0.00160 -0.00309 0.00570
K2 -0.00019 0.02712 -0.05311
V1 0.00922 0.00395 0.00422
V2 -0.01362 0.00113 -0.00256
V3 -0.00945 -0.00464 -0.00574
V4 0.00993 -0.00550 0.00419
V5 -0.00418 -0.00373 -0.00607
V6 0.00480 -0.00674 -0.00206
V7 0.00849 0.00442 0.00352
V8 -0.00941 0.00399 -0.00372
V9 -0.00367 -0.00515 -0.00120
V10 -0.00245 -0.00299 0.00278
V11 0.00151 0.00089 0.00495
V12 -0.00006 0.00273 0.00345
Ag1 0.00063 0.00097 -0.00199
Ag2 -0.00035 -0.00014 -0.00014
Ag3 -0.00038 0.00081 0.00009
Ag4 -0.00061 -0.00036 0.00609
Au1 -0.00101 -0.00239 0.00204
Au2 -0.00290 -0.00210 -0.00091
Au3 -0.00060 0.00225 0.00072
Au4 -0.00076 0.00063 0.00037
Tl1 -0.00093 -0.00014 -0.00078
Tl2 -0.00162 0.00047 0.00025

K2 moved by 0.00364 0.00546 -0.01349
O1 0.00235 0.00498 -0.00511
O2 0.00255 0.00276 -0.00324
O3 -0.00113 0.00425 0.00185
O4 0.00215 0.00621 -0.00326
O5 -0.00313 -0.00068 0.00162
O6 -0.00030 0.00068 -0.00243
O7 0.00066 0.00183 -0.00453
O8 -0.00249 0.00189 -0.00742
O9 0.00124 -0.00084 0.00201
O10 -0.00063 0.00395 0.00205
O11 0.00196 -0.00076 -0.00034
O12 0.00166 -0.00286 -0.00109
O13 -0.00013 0.00009 0.00235
O14 -0.00274 0.00527 -0.00781
O15 0.00063 0.00108 -0.00092
O16 -0.00021 -0.00061 -0.00306
O17 0.00072 0.00133 -0.00412
O18 0.00328 0.00419 0.00044
O19 -0.00061 -0.00289 0.00222
O20 -0.00390 -0.00146 -0.00618
O21 -0.00023 0.00359 -0.00334
O22 0.00148 -0.00114 0.00037
O23 0.00012 0.00174 0.00164
O24 0.00073 0.00058 0.00125
O25 -0.00275 -0.00125 0.00116
O26 0.00177 0.00311 0.00004
O27 0.00042 0.00186 0.00121
O28 0.00082 -0.00081 0.00124
O29 0.00123 -0.00188 -0.00021
O30 0.00497 -0.00298 0.00450
O31 0.00082 -0.00286 0.00168
O32 0.00276 -0.00301 -0.00005
O33 -0.00043 -0.00010 0.00246
O34 0.00017 0.00359 0.00199
O35 0.00033 0.00092 0.00089
O36 0.00052 -0.00065 -0.00006
K1 0.00168 0.00197 -0.00724
K2 0.00002 -0.02837 0.05429
V1 -0.00617 -0.00471 -0.00254
V2 0.00691 -0.00877 -0.00319
V3 0.00427 0.00066 0.00339
V4 -0.01171 0.00450 0.00173
V5 0.00941 -0.00006 0.00533
V6 -0.01205 0.00488 -0.00233
V7 -0.00497 -0.00159 -0.00200
V8 0.00981 -0.00462 0.00048
V9 -0.00363 -0.00384 -0.00613
V10 -0.00419 -0.00178 -0.00486
V11 0.00083 0.00270 -0.00120
V12 -0.00020 0.00481 -0.00334
Ag1 0.00054 0.00070 -0.00110
Ag2 -0.00032 0.00067 -0.00002
Ag3 -0.00056 0.00013 -0.00110
Ag4 0.00000 0.00037 -0.00343
Au1 0.00195 0.00202 -0.00410
Au2 -0.00031 0.00238 0.00116
Au3 -0.00245 -0.00107 -0.00094
Au4 -0.00104 0.00001 0.00006
Tl1 -0.00120 0.00026 0.00160
Tl2 -0.00137 -0.00033 -0.00232

V1 moved by 0.01500 0.00003 0.00002
O1 0.01189 0.00411 -0.01018
O2 0.00045 0.00689 0.00451
O3 0.11024 -0.12391 -0.03596
O4 -0.00183 -0.00596 -0.00338
O5 -0.03731 -0.00759 -0.02168
O6 -0.01603 0.00297 0.00047
O7 0.06582 0.01141 -0.05110
O8 0.41699 0.14055 0.13463
O9 0.02206 0.00230 0.00140
O10 0.00057 -0.00574 -0.00059
O11 0.00748 -0.00861 -0.00201
O12 0.00101 0.00384 0.00147
O13 0.00077 0.00088 0.00322
O14 0.00046 0.00176 -0.00074
O15 0.00362 -0.00390 0.00009
O16 -0.00105 -0.00046 -0.00034
O17 -0.00130 -0.00218 0.00577
O18 -0.00006 -0.00049 -0.00067
O19 -0.00528 -0.00284 0.00787
O20 0.00197 0.00130 0.00169
O21 -0.00047 0.00481 0.00470
O22 0.00001 -0.00100 0.00050
O23 0.00146 0.00029 0.00105
O24 0.00094 -0.00067 0.00132
O25 0.00081 -0.00982 0.00723
O26 0.00395 0.00579 -0.00027
O27 0.00177 -0.00029 0.00190
O28 -0.00199 -0.00161 0.00042
O29 0.00492 0.00107 -0.00239
O30 -0.00107 -0.00131 0.00095
O31 0.04513 -0.01748 0.03100
O32 0.00570 -0.00228 0.00540
O33 0.00113 0.00183 0.00158
O34 0.00221 -0.00338 -0.00231
O35 -0.00045 0.00090 0.00139
O36 0.00112 0.00097 -0.00016
K1 0.01177 0.00208 -0.00431
K2 0.00662 -0.00233 0.01035
V1 -0.66782 -0.02204 -0.06036
V2 0.04283 0.01900 -0.02882
V3 -0.00066 -0.02338 -0.01514
V4 -0.02625 0.04498 0.01964
V5 0.00268 0.01103 -0.02964
V6 0.00072 0.00145 -0.00241
V7 0.00189 0.00045 -0.00199
V8 -0.00175 -0.00415 0.00341
V9 -0.01005 -0.00139 -0.01429
V10 -0.00589 -0.01435 0.04524
V11 -0.00595 -0.00732 0.00317
V12 0.00335 0.00672 -0.00829
Ag1 0.00018 0.00092 -0.00181
Ag2 -0.00077 0.00096 -0.00001
Ag3 -0.00608 -0.00196 -0.00258
Ag4 -0.00009 -0.00054 0.00118
Au1 0.00158 -0.00069 -0.00131
Au2 0.00092 0.00204 0.00114
Au3 -0.00092 0.00188 0.00075
Au4 0.00022 0.00224 0.00131
Tl1 0.00180 -0.00462 0.00451
Tl2 0.00589 -0.00312 -0.00658

V1 moved by -0.01500 -0.00003 -0.00002
O1 -0.00885 0.00126 0.01185
O2 0.00570 -0.00116 -0.00171
O3 -0.11108 0.12451 0.03721
O4 0.00229 0.00789 0.00361
O5 0.03146 0.00777 0.01942
O6 0.02321 -0.00261 -0.00050
O7 -0.06539 -0.01213 0.05382
O8 -0.39440 -0.12869 -0.12286
O9 -0.02021 -0.00314 -0.00026
O10 -0.00031 0.00965 0.00369
O11 -0.00576 0.00997 0.00184
O12 0.00190 -0.00602 -0.00168
O13 -0.00143 -0.00032 -0.00187
O14 0.00232 -0.00083 0.00016
O15 -0.00292 0.00930 0.00031
O16 0.00117 -0.00036 0.00256
O17 0.00386 0.00195 -0.00670
O18 0.00330 -0.00211 0.00320
O19 0.00398 -0.00188 -0.00538
O20 -0.01078 -0.00504 -0.00555
O21 0.00023 -0.00029 -0.00408
O22 0.00181 0.00426 0.00210
O23 0.00032 0.00081 0.00171
O24 0.00067 -0.00178 -0.00009
O25 -0.00654 0.00959 -0.00991
O26 -0.00058 0.00043 -0.00179
O27 -0.00082 0.00412 -0.00030
O28 0.00305 0.00101 0.00061
O29 -0.00252 -0.00338 -0.00088
O30 0.00940 -0.00381 0.00602
O31 -0.04355 0.01422 -0.03335
O32 -0.00113 -0.00375 -0.00740
O33 -0.00193 -0.00019 -0.00142
O34 -0.00220 0.00981 0.00534
O35 0.00131 0.00081 -0.00020
O36 0.00003 -0.00240 -0.00101
K1 -0.01167 -0.00315 0.00284
K2 -0.00679 0.00115 -0.00903
V1 0.64379 0.00871 0.04546
V2 -0.05018 -0.02725 0.02355
V3 -0.00451 0.01964 0.01317
V4 0.02481 -0.04607 -0.01378
V5 0.00238 -0.01489 0.02928
V6 -0.00798 -0.00340 -0.00180
V7 0.00165 0.00235 0.00363
V8 0.00218 0.00345 -0.00653
V9 0.00220 -0.00777 0.00743
V10 -0.00026 0.00976 -0.04816
V11 0.00849 0.01076 0.00022
V12 -0.00368 0.00085 0.00838
Ag1 0.00100 0.00076 -0.00125
Ag2 0.00012 -0.00041 -0.00015
Ag3 0.00540 0.00318 0.00173
Ag4 -0.00053 0.00054 0.00138
Au1 -0.00061 0.00038 -0.00079
Au2 -0.00411 -0.00176 -0.00087
Au3 -0.00213 -0.00070 -0.00098
Au4 -0.00204 -0.00163 -0.00090
Tl1 -0.00406 0.00476 -0.00381
Tl2 -0.00898 0.00323 0.00450

V1 moved by -0.00054 0.01499 -0.00003
O1 0.00466 0.00537 -0.01100
O2 0.00499 0.01052 0.00295
O3 -0.12141 0.38684 0.11889
O4 -0.00702 -0.00231 -0.00291
O5 -0.01927 0.01634 -0.01092
O6 -0.00353 0.00364 0.00043
O7 0.00023 0.03543 -0.00293
O8 0.13057 0.11275 0.05793
O9 0.01966 -0.02945 -0.01236
O10 -0.00640 0.00129 0.00393
O11 0.00184 -0.00863 -0.00246
O12 0.00530 -0.00258 -0.00391
O13 0.00005 0.00019 0.00051
O14 0.00013 0.00041 -0.00027
O15 -0.00065 0.00215 0.00302
O16 -0.00277 -0.00072 -0.00091
O17 -0.00177 -0.00206 0.00508
O18 0.00312 -0.00035 0.00301
O19 -0.00105 -0.00653 0.01182
O20 -0.00142 -0.00027 0.00183
O21 -0.00219 0.00733 -0.00132
O22 0.00129 0.00092 0.00185
O23 0.00064 -0.00172 -0.00118
O24 0.00160 -0.00515 -0.00092
O25 -0.00793 -0.00987 0.00644
O26 0.00634 0.00320 0.00338
O27 -0.00362 0.01125 0.00315
O28 -0.00028 -0.00229 0.00037
O29 0.00488 -0.00159 0.00585
O30 0.00649 -0.00312 0.00471
O31 -0.00258 0.05701 -0.04100
O32 0.00045 -0.00544 0.00164
O33 -0.00384 -0.00310 0.00742
O34 -0.00340 0.01123 -0.00078
O35 0.00605 -0.01179 -0.00181
O36 0.00296 -0.01441 -0.00177
K1 0.00472 -0.00009 -0.00281
K2 0.00176 -0.00307 0.00458
V1 0.00345 -0.65869 -0.10615
V2 0.02013 -0.01032 -0.01120
V3 -0.02368 -0.02283 0.03170
V4 0.01147 0.03472 0.02431
V5 0.00659 0.00759 -0.02936
V6 -0.00315 0.00084 -0.00869
V7 0.00146 0.00669 -0.00064
V8 0.00051 -0.00197 0.00703
V9 0.00670 -0.00047 -0.03461
V10 -0.02438 -0.02161 -0.00039
V11 -0.00713 0.04595 -0.02854
V12 0.00161 0.01984 -0.00526
Ag1 -0.00019 0.00076 0.00010
Ag2 -0.00072 0.00401 -0.00050
Ag3 0.01186 0.02379 0.01237
Ag4 -0.00067 0.00103 0.00074
Au1 0.00123 -0.00003 -0.00233
Au2 -0.00014 0.00143 0.00163
Au3 -0.00009 0.00157 0.00080
Au4 0.00057 0.00311 0.00120
Tl1 -0.01078 0.01298 -0.01113
Tl2 -0.01327 0.00023 0.00939

V1 moved by 0.00054 -0.01499 0.00003
O1 -0.00160 0.00021 0.01268
O2 0.00125 -0.00459 -0.00003
O3 0.13280 -0.41589 -0.13067
O4 0.00738 0.00431 0.00313
O5 0.01375 -0.01657 0.00806
O6 0.01080 -0.00336 -0.00042
O7 0.00081 -0.03650 0.00322
O8 -0.13127 -0.11784 -0.05852
O9 -0.01790 0.02923 0.01324
O10 0.00684 0.00233 -0.00092
O11 -0.00002 0.00991 0.00225
O12 -0.00239 0.00057 0.00371
O13 -0.00074 0.00036 0.00095
O14 0.00270 0.00055 -0.00025
O15 0.00146 0.00304 -0.00269
O16 0.00287 -0.00008 0.00315
O17 0.00411 0.00164 -0.00569
O18 0.00010 -0.00229 -0.00052
O19 -0.00035 0.00172 -0.00905
O20 -0.00734 -0.00347 -0.00549
O21 0.00191 -0.00278 0.00201
O22 0.00053 0.00227 0.00075
O23 0.00113 0.00285 0.00396
O24 -0.00001 0.00274 0.00222
O25 0.00213 0.00966 -0.00915
O26 -0.00279 0.00307 -0.00539
O27 0.00449 -0.00748 -0.00140
O28 0.00125 0.00171 0.00065
O29 -0.00236 -0.00070 -0.00899
O30 0.00186 -0.00201 0.00224
O31 0.00350 -0.06032 0.03627
O32 0.00395 -0.00055 -0.00374
O33 0.00300 0.00457 -0.00708
O34 0.00356 -0.00492 0.00374
O35 -0.00532 0.01369 0.00307
O36 -0.00180 0.01297 0.00060
K1 -0.00472 -0.00114 0.00139
K2 -0.00203 0.00186 -0.00343
V1 -0.01698 0.69164 0.12290
V2 -0.02673 0.00294 0.00556
V3 0.01826 0.01826 -0.03365
V4 -0.01273 -0.03573 -0.01811
V5 -0.00146 -0.01081 0.02801
V6 -0.00404 -0.00267 0.00430
V7 0.00208 -0.00393 0.00206
V8 -0.00003 0.00120 -0.01024
V9 -0.01401 -0.00834 0.02700
V10 0.01760 0.01681 -0.00162
V11 0.00928 -0.04177 0.03173
V12 -0.00172 -0.01238 0.00522
Ag1 0.00136 0.00090 -0.00320
Ag2 0.00005 -0.00346 0.00037
Ag3 -0.01296 -0.02317 -0.01360
Ag4 0.00004 -0.00104 0.00180
Au1 -0.00026 -0.00027 0.00021
Au2 -0.00308 -0.00113 -0.00139
Au3 -0.00300 -0.00040 -0.00101
Au4 -0.00239 -0.00249 -0.00078
Tl1 0.00873 -0.01292 0.01207
Tl2 0.01035 -0.00003 -0.01148

V1 moved by -0.00364 -0.00546 0.01349
O1 -0.00358 -0.00281 0.00096
O2 0.00815 -0.00340 0.00122
O3 -0.01594 -0.00164 0.03893
O4 0.00044 0.00115 0.00135
O5 -0.00652 -0.01048 0.02671
O6 0.01262 -0.00278 0.00170
O7 -0.04806 -0.02652 0.09877
O8 -0.03324 -0.02278 0.02725
O9 -0.00496 -0.00883 0.02006
O10 0.00114 0.00677 0.00556
O11 -0.00033 0.00290 0.00132
O12 0.00169 -0.01060 -0.00300
O13 0.00091 0.00188 -0.00445
O14 0.00115 0.00067 -0.00234
O15 -0.00203 0.01334 -0.00334
O16 -0.00187 -0.00156 -0.00027
O17 0.01585 0.00871 -0.01142
O18 0.00008 -0.00035 -0.00045
O19 0.00786 0.00871 -0.02899
O20 -0.01486 -0.00363 -0.01572
O21 0.00438 -0.00094 -0.01188
O22 0.00167 0.00210 -0.00089
O23 0.00176 -0.00196 -0.00038
O24 0.00164 -0.00207 -0.00120
O25 -0.00106 0.00214 0.00524
O26 -0.00293 0.00964 -0.00031
O27 0.00604 -0.00498 -0.00682
O28 0.00203 0.00091 0.00100
O29 -0.00232 0.00319 -0.02086
O30 -0.00517 0.00160 -0.00038
O31 -0.00833 -0.04467 0.07620
O32 0.01029 0.00448 -0.00330
O33 -0.00044 0.00981 -0.00588
O34 -0.00163 -0.00197 0.00041
O35 0.00025 0.00170 0.00119
O36 -0.00036 0.00766 0.00395
K1 -0.00303 -0.00097 -0.00302
K2 0.00198 0.00094 0.00128
V1 0.12656 0.14173 -0.36539
V2 -0.04754 -0.00863 -0.02402
V3 -0.00968 0.04279 0.01077
V4 0.00389 -0.00073 -0.00942
V5 -0.00958 -0.04254 0.09543
V6 -0.00699 -0.00723 0.01646
V7 -0.00123 -0.00116 0.01240
V8 0.00141 0.00417 0.00782
V9 -0.02910 -0.03136 0.06810
V10 0.05056 0.00458 0.01404
V11 0.00891 -0.03579 -0.01742
V12 -0.00278 -0.00326 0.00227
Ag1 0.00062 0.00271 0.00116
Ag2 -0.00084 -0.00129 -0.00116
Ag3 0.00040 0.00101 -0.00180
Ag4 0.00026 -0.00068 0.00255
Au1 0.00031 -0.00179 0.00242
Au2 -0.00199 0.00030 0.00003
Au3 -0.00083 0.00267 0.00042
Au4 -0.00177 -0.00170 -0.00049
Tl1 0.00232 -0.00381 -0.00126
Tl2 -0.00626 0.00465 -0.00111

V1 moved by 0.00364 0.00546 -0.01349
O1 0.00643 0.00826 0.00096
O2 -0.00181 0.00910 0.00168
O3 0.01291 0.00729 -0.03641
O4 -0.00001 0.00093 -0.00107
O5 0.00179 0.01065 -0.02904
O6 -0.00513 0.00306 -0.00173
O7 0.04179 0.02316 -0.08609
O8 0.02482 0.01822 -0.02906
O9 0.00668 0.00756 -0.01922
O10 -0.00085 -0.00297 -0.00240
O11 0.00209 -0.00160 -0.00149
O12 0.00123 0.00841 0.00276
O13 -0.00161 -0.00136 0.00578
O14 0.00166 0.00022 0.00179
O15 0.00275 -0.00794 0.00368
O16 0.00196 0.00074 0.00251
O17 -0.01316 -0.00896 0.01059
O18 0.00319 -0.00227 0.00304
O19 -0.00908 -0.01355 0.03165
O20 0.00608 -0.00012 0.01196
O21 -0.00459 0.00535 0.01240
O22 0.00016 0.00121 0.00353
O23 -0.00001 0.00306 0.00314
O24 -0.00001 -0.00043 0.00242
O25 -0.00477 -0.00216 -0.00810
O26 0.00647 -0.00352 -0.00183
O27 -0.00518 0.00890 0.00849
O28 -0.00101 -0.00150 0.00001
O29 0.00490 -0.00552 0.01784
O30 0.01362 -0.00679 0.00739
O31 0.00766 0.04713 -0.08920
O32 -0.00583 -0.01053 0.00112
O33 -0.00038 -0.00840 0.00611
O34 0.00169 0.00851 0.00254
O35 0.00063 -0.00001 0.00000
O36 0.00152 -0.00924 -0.00514
K1 0.00293 -0.00024 0.00166
K2 -0.00228 -0.00209 -0.00020
V1 -0.10860 -0.14667 0.36433
V2 0.03991 0.00066 0.01805
V3 0.00425 -0.04609 -0.01277
V4 -0.00514 -0.00092 0.01509
V5 0.01440 0.03832 -0.09501
V6 -0.00031 0.00530 -0.02083
V7 0.00473 0.00406 -0.01079
V8 -0.00087 -0.00478 -0.01102
V9 0.02188 0.02273 -0.07636
V10 -0.05794 -0.00957 -0.01669
V11 -0.00661 0.04005 0.02122
V12 0.00253 0.01090 -0.00201
Ag1 0.00055 -0.00105 -0.00424
Ag2 0.00019 0.00185 0.00099
Ag3 -0.00118 0.00018 0.00094
Ag4 -0.00089 0.00071 0.00001
Au1 0.00062 0.00152 -0.00455
Au2 -0.00124 -0.00007 0.00022
Au3 -0.00220 -0.00151 -0.00063
Au4 -0.00003 0.00232 0.00090
Tl1 -0.00454 0.00402 0.00191
Tl2 0.00315 -0.00451 -0.00081

V2 moved by 0.01500 0.00003 0.00002
O1 0.00438 0.00030 0.00119
O2 0.04083 0.03333 0.01858
O3 -0.00696 0.00419 0.00327
O4 -0.00156 0.00241 -0.00017
O5 0.05505 0.02824 -0.03482
O6 0.51857 -0.00870 0.07211
O7 -0.03178 -0.00829 -0.02056
O8 -0.02304 -0.00894 -0.00500
O9 0.00294 -0.00284 -0.00499
O10 0.05415 -0.03729 -0.01248
O11 -0.00066 -0.00336 -0.00018
O12 0.00133 0.00199 0.00123
O13 -0.00061 -0.00110 0.00186
O14 0.00321 -0.00014 0.00173
O15 -0.00213 0.00637 -0.00091
O16 0.00164 -0.00029 0.00303
O17 0.04654 -0.00557 0.03243
O18 0.00565 -0.00385 0.00736
O19 0.00416 -0.00319 0.00318
O20 -0.00985 -0.00281 -0.00593
O21 0.00179 -0.00138 0.00241
O22 0.00162 0.00201 0.00209
O23 0.00085 -0.00383 -0.00278
O24 0.00046 -0.00074 0.00129
O25 -0.00362 -0.00034 -0.00359
O26 0.00135 -0.00028 -0.00146
O27 -0.00176 0.00504 0.00051
O28 0.00353 0.00411 0.00190
O29 -0.00409 -0.00583 0.00682
O30 0.00954 -0.00312 0.00685
O31 0.00039 -0.00504 0.00329
O32 0.00165 -0.00329 -0.00282
O33 -0.00097 -0.00036 0.00124
O34 -0.00074 0.00936 0.00790
O35 -0.00028 -0.00162 -0.00023
O36 0.00005 -0.00012 -0.00084
K1 0.00239 -0.01458 0.00717
K2 0.00903 -0.00678 -0.01074
V1 0.04827 0.02486 -0.02538
V2 -0.72123 0.00013 -0.05356
V3 -0.03462 0.00628 -0.00203
V4 0.00105 0.00284 0.00701
V5 0.00026 -0.02105 0.04672
V6 -0.00597 0.00525 -0.01899
V7 0.00125 0.00175 -0.00257
V8 -0.00153 0.00518 -0.00262
V9 0.00092 -0.00500 -0.00559
V10 0.00489 0.00707 -0.03462
V11 0.00385 0.00313 0.00419
V12 -0.00284 0.00628 0.00051
Ag1 0.00135 0.00037 -0.00247
Ag2 0.00060 -0.00511 0.00223
Ag3 0.00336 -0.00381 -0.00463
Ag4 -0.00023 0.00049 0.00082
Au1 0.00086 -0.00047 -0.00130
Au2 -0.00218 -0.00025 -0.00064
Au3 -0.00293 -0.00102 -0.00023
Au4 -0.00204 -0.00693 -0.00206
Tl1 0.01507 0.01275 -0.00281
Tl2 0.00870 0.00356 0.01807

V2 moved by -0.01500 -0.00003 -0.00002
O1 -0.00133 0.00515 0.00050
O2 -0.03550 -0.02850 -0.01625
O3 0.00577 -0.00075 -0.00164
O4 0.00198 -0.00047 0.00040
O5 -0.06081 -0.02688 0.02987
O6 -0.56025 0.01013 -0.08084
O7 0.03369 0.00841 0.02003
O8 0.01787 0.00508 0.00343
O9 -0.00120 0.00223 0.00611
O10 -0.05557 0.04048 0.01505
O11 0.00254 0.00458 0.00000
O12 0.00155 -0.00418 -0.00143
O13 -0.00005 0.00165 -0.00048
O14 -0.00040 0.00114 -0.00223
O15 0.00291 -0.00094 0.00127
O16 -0.00156 -0.00053 -0.00083
O17 -0.04553 0.00490 -0.03256
O18 -0.00265 0.00130 -0.00503
O19 -0.00534 -0.00160 -0.00046
O20 0.00106 -0.00088 0.00214
O21 -0.00197 0.00587 -0.00184
O22 0.00021 0.00104 0.00049
O23 0.00092 0.00498 0.00558
O24 0.00117 -0.00169 -0.00004
O25 -0.00210 0.00017 0.00092
O26 0.00213 0.00658 -0.00062
O27 0.00268 -0.00114 0.00119
O28 -0.00264 -0.00474 -0.00090
O29 0.00674 0.00358 -0.00978
O30 -0.00124 -0.00206 0.00019
O31 0.00054 0.00111 -0.00496
O32 0.00276 -0.00277 0.00071
O33 0.00020 0.00188 -0.00101
O34 0.00085 -0.00310 -0.00499
O35 0.00111 0.00344 0.00145
O36 0.00112 -0.00133 -0.00035
K1 -0.00234 0.01362 -0.00869
K2 -0.00935 0.00570 0.01216
V1 -0.04474 -0.02527 0.02652
V2 0.76619 -0.00954 0.05919
V3 0.02950 -0.01004 -0.00018
V4 -0.00275 -0.00377 -0.00116
V5 0.00459 0.01688 -0.04679
V6 -0.00065 -0.00672 0.01413
V7 0.00219 0.00101 0.00411
V8 0.00201 -0.00591 -0.00048
V9 -0.00824 -0.00399 -0.00190
V10 -0.01160 -0.01175 0.03244
V11 -0.00156 0.00050 -0.00056
V12 0.00263 0.00121 -0.00044
Ag1 -0.00020 0.00130 -0.00062
Ag2 -0.00132 0.00568 -0.00241
Ag3 -0.00434 0.00471 0.00360
Ag4 -0.00038 -0.00049 0.00174
Au1 0.00011 0.00015 -0.00080
Au2 -0.00101 0.00055 0.00092
Au3 -0.00011 0.00222 0.00002
Au4 0.00054 0.00793 0.00263
Tl1 -0.01725 -0.01273 0.00369
Tl2 -0.01165 -0.00341 -0.02024

V2 moved by -0.00054 0.01499 -0.00003
O1 -0.00731 0.00165 -0.00295
O2 -0.04335 -0.02627 -0.02659
O3 -0.00088 0.01226 0.00291
O4 -0.00124 -0.00123 -0.00009
O5 0.01027 0.04722 -0.02946
O6 -0.01246 0.05058 -0.00272
O7 -0.00035 0.01940 -0.00712
O8 -0.00126 -0.00335 -0.00089
O9 -0.00998 -0.00949 0.01406
O10 -0.03940 0.19268 0.06089
O11 0.00075 -0.00234 0.00031
O12 0.00439 -0.02234 -0.00805
O13 -0.00046 0.00238 -0.00655
O14 0.00109 0.00275 0.00081
O15 0.00207 0.00951 0.00575
O16 -0.00273 0.00061 -0.00189
O17 0.00248 0.02118 -0.00256
O18 -0.00133 -0.00087 0.00334
O19 0.00101 -0.00404 0.00849
O20 -0.00062 0.00288 -0.00021
O21 -0.00227 0.00947 -0.01470
O22 0.00022 -0.00403 0.00472
O23 0.00002 0.00101 0.00026
O24 0.00131 -0.00031 -0.00030
O25 -0.00626 -0.00420 0.00454
O26 -0.00323 -0.00424 0.00010
O27 -0.00124 0.00356 0.00047
O28 -0.01224 -0.00747 -0.00557
O29 -0.00525 -0.00738 0.01495
O30 0.01146 -0.00374 0.00845
O31 -0.00479 -0.00654 0.00561
O32 0.00274 -0.00461 -0.00012
O33 -0.00259 0.00012 -0.00117
O34 -0.00282 0.01460 0.01079
O35 0.00017 0.00214 0.00045
O36 0.00541 -0.01428 -0.00399
K1 -0.00952 0.01099 -0.00742
K2 -0.00466 -0.00164 0.00488
V1 0.02318 -0.00709 0.00054
V2 0.02358 -0.40377 0.00847
V3 0.07155 0.04501 0.03778
V4 0.00487 0.00575 -0.00149
V5 -0.01408 -0.02380 -0.00443
V6 0.00772 0.01156 -0.03527
V7 -0.00091 -0.00195 0.00904
V8 0.00490 -0.00398 0.00826
V9 -0.00147 -0.00286 -0.01023
V10 0.00732 0.01532 -0.06637
V11 0.00581 0.02016 -0.00289
V12 0.01265 0.00563 0.00378
Ag1 -0.00006 0.00216 -0.00034
Ag2 -0.00827 0.01759 -0.00902
Ag3 -0.01345 0.00293 0.01096
Ag4 -0.00141 0.00143 0.00331
Au1 0.00001 0.00050 -0.00176
Au2 -0.00121 0.00270 0.00189
Au3 -0.00224 -0.00027 0.00014
Au4 0.01341 0.04025 0.01898
Tl1 0.00126 -0.00065 -0.00004
Tl2 -0.00041 -0.00323 -0.00074

V2 moved by 0.00054 -0.01499 0.00003
O1 0.01026 0.00383 0.00465
O2 0.04850 0.03343 0.02971
O3 -0.00033 -0.00885 -0.00135
O4 0.00168 0.00320 0.00032
O5 -0.01460 -0.04699 0.02448
O6 0.02292 -0.05195 0.00224
O7 0.00140 -0.01968 0.00629
O8 -0.00411 -0.00042 -0.00072
O9 0.01147 0.00887 -0.01279
O10 0.04699 -0.21056 -0.06675
O11 0.00109 0.00344 -0.00049
O12 -0.00149 0.02013 0.00783
O13 -0.00021 -0.00180 0.00787
O14 0.00175 -0.00175 -0.00134
O15 -0.00134 -0.00407 -0.00534
O16 0.00281 -0.00141 0.00409
O17 0.00014 -0.02210 0.00178
O18 0.00454 -0.00178 -0.00078
O19 -0.00227 -0.00068 -0.00579
O20 -0.00823 -0.00658 -0.00354
O21 0.00196 -0.00488 0.01505
O22 0.00159 0.00701 -0.00211
O23 0.00174 0.00004 0.00242
O24 0.00032 -0.00210 0.00155
O25 0.00048 0.00402 -0.00719
O26 0.00659 0.01035 -0.00211
O27 0.00210 0.00038 0.00119
O28 0.01317 0.00673 0.00653
O29 0.00785 0.00510 -0.01791
O30 -0.00315 -0.00142 -0.00144
O31 0.00568 0.00272 -0.00738
O32 0.00165 -0.00143 -0.00199
O33 0.00176 0.00142 0.00140
O34 0.00290 -0.00835 -0.00778
O35 0.00064 -0.00037 0.00075
O36 -0.00429 0.01287 0.00281
K1 0.00932 -0.01201 0.00585
K2 0.00443 0.00034 -0.00370
V1 -0.01979 0.00628 0.00106
V2 -0.04178 0.41855 -0.00215
V3 -0.07530 -0.04820 -0.03936
V4 -0.00648 -0.00667 0.00733
V5 0.01912 0.01976 0.00381
V6 -0.01484 -0.01319 0.03056
V7 0.00435 0.00467 -0.00739
V8 -0.00436 0.00329 -0.01128
V9 -0.00584 -0.00615 0.00278
V10 -0.01387 -0.01992 0.06349
V11 -0.00331 -0.01651 0.00646
V12 -0.01289 0.00188 -0.00370
Ag1 0.00122 -0.00045 -0.00274
Ag2 0.00771 -0.01727 0.00896
Ag3 0.01255 -0.00203 -0.01202
Ag4 0.00079 -0.00143 -0.00077
Au1 0.00098 -0.00081 -0.00037
Au2 -0.00197 -0.00239 -0.00161
Au3 -0.00081 0.00144 -0.00031
Au4 -0.01549 -0.03981 -0.01877
Tl1 -0.00332 0.00088 0.00086
Tl2 -0.00246 0.00344 -0.00114

V2 moved by -0.00364 -0.00546 0.01349
O1 0.00081 0.00243 0.00111
O2 -0.00292 -0.00562 0.01393
O3 0.00379 0.00062 0.00300
O4 0.00324 0.00179 0.00234
O5 -0.02675 -0.04521 0.05024
O6 -0.05051 -0.01748 0.03866
O7 -0.00234 -0.01129 0.03325
O8 0.00420 0.00471 0.00522
O9 0.00180 0.00274 0.00735
O10 -0.01059 -0.00402 0.03483
O11 0.00047 0.00288 0.00052
O12 0.00068 0.00064 0.00004
O13 -0.00139 -0.00006 -0.00227
O14 -0.00128 -0.00562 -0.01149
O15 -0.00615 0.00467 0.00068
O16 -0.00384 -0.00240 -0.00072
O17 -0.00947 -0.01743 0.07705
O18 0.01148 0.00233 -0.00212
O19 -0.00422 0.00278 -0.02095
O20 -0.01364 -0.01172 -0.00914
O21 -0.00280 -0.00314 -0.00240
O22 0.00141 0.02303 -0.00148
O23 0.00071 -0.00007 0.00065
O24 0.00248 -0.00684 -0.00173
O25 -0.00130 0.00091 0.00043
O26 0.00829 0.01490 -0.00243
O27 0.00078 0.00242 -0.00099
O28 -0.00061 -0.00038 0.00064
O29 0.01501 0.01545 -0.04619
O30 -0.01116 0.00225 -0.00749
O31 0.01447 0.00656 -0.01358
O32 0.00089 -0.00234 -0.00366
O33 0.00108 0.00313 -0.00580
O34 0.00606 -0.01271 -0.01764
O35 0.00075 0.00037 0.00132
O36 0.00022 0.00225 0.00134
K1 0.00712 -0.00720 -0.00198
K2 -0.00631 0.00480 0.00217
V1 -0.04111 -0.01274 -0.02326
V2 0.12004 0.14331 -0.36579
V3 0.00421 0.00173 -0.01170
V4 -0.00358 -0.00390 -0.00220
V5 0.06488 0.02041 0.01623
V6 -0.03816 -0.05228 0.10129
V7 0.00681 0.00912 0.01296
V8 0.00485 0.00296 0.00195
V9 -0.00757 -0.01098 0.01418
V10 -0.02728 -0.04473 0.13730
V11 -0.00837 -0.00778 -0.00080
V12 0.00034 0.00297 0.00302
Ag1 0.00016 0.00032 0.00110
Ag2 0.00162 -0.00418 -0.00377
Ag3 -0.00250 0.00589 0.00042
Ag4 -0.00052 -0.00047 0.00296
Au1 0.00193 -0.00214 0.00144
Au2 -0.00305 -0.00252 -0.00296
Au3 0.00063 0.00482 0.00082
Au4 -0.00061 0.00301 -0.00338
Tl1 -0.00611 -0.00325 -0.00332
Tl2 0.00280 0.00229 0.00078

V2 moved by 0.00364 0.00546 -0.01349
O1 0.00218 0.00300 0.00061
O2 0.00904 0.01025 -0.01161
O3 -0.00504 0.00296 -0.00141
O4 -0.00281 0.00019 -0.00209
O5 0.02744 0.05416 -0.06626
O6 0.06032 0.01861 -0.03914
O7 0.00241 0.01078 -0.03430
O8 -0.00972 -0.00857 -0.00682
O9 -0.00018 -0.00337 -0.00620
O10 0.01137 0.00996 -0.03092
O11 0.00137 -0.00176 -0.00070
O12 0.00219 -0.00291 -0.00027
O13 0.00071 0.00060 0.00352
O14 0.00406 0.00645 0.01074
O15 0.00673 0.00090 -0.00018
O16 0.00391 0.00158 0.00293
O17 0.01244 0.01372 -0.06413
O18 -0.00844 -0.00490 0.00462
O19 0.00290 -0.00751 0.02337
O20 0.00468 0.00790 0.00525
O21 0.00253 0.00752 0.00292
O22 0.00049 -0.01977 0.00403
O23 0.00105 0.00108 0.00200
O24 -0.00085 0.00433 0.00295
O25 -0.00448 -0.00112 -0.00308
O26 -0.00494 -0.00886 0.00037
O27 0.00005 0.00161 0.00263
O28 0.00144 -0.00033 0.00027
O29 -0.01249 -0.01774 0.04299
O30 0.01930 -0.00739 0.01450
O31 -0.01370 -0.01054 0.01188
O32 0.00350 -0.00375 0.00146
O33 -0.00190 -0.00162 0.00593
O34 -0.00596 0.01897 0.02066
O35 0.00006 0.00135 -0.00012
O36 0.00098 -0.00388 -0.00259
K1 -0.00723 0.00604 0.00060
K2 0.00602 -0.00599 -0.00104
V1 0.04530 0.01213 0.02485
V2 -0.13676 -0.15839 0.36007
V3 -0.00896 -0.00540 0.00949
V4 0.00193 0.00301 0.00803
V5 -0.05856 -0.02432 -0.01622
V6 0.03073 0.05000 -0.10428
V7 -0.00321 -0.00615 -0.01114
V8 -0.00434 -0.00355 -0.00497
V9 0.00034 0.00189 -0.02151
V10 0.02105 0.04073 -0.14094
V11 0.01084 0.01169 0.00454
V12 -0.00039 0.00466 -0.00279
Ag1 0.00098 0.00137 -0.00416
Ag2 -0.00228 0.00468 0.00348
Ag3 0.00154 -0.00505 -0.00139
Ag4 -0.00012 0.00051 -0.00036
Au1 -0.00088 0.00176 -0.00355
Au2 -0.00017 0.00278 0.00322
Au3 -0.00367 -0.00363 -0.00105
Au4 -0.00128 -0.00198 0.00395
Tl1 0.00409 0.00346 0.00406
Tl2 -0.00566 -0.00214 -0.00264

V3 moved by 0.01500 0.00003 0.00002
O1 -0.00669 -0.00953 -0.01718
O2 0.33839 0.09405 0.10429
O3 -0.00078 0.00689 0.00296
O4 -0.01915 0.00283 0.00037
O5 0.00814 0.00113 -0.01911
O6 0.00283 -0.00836 -0.00421
O7 0.02161 0.00363 -0.00096
O8 -0.00547 0.00249 0.00279
O9 0.06311 0.01584 -0.04940
O10 0.00988 -0.01612 -0.00404
O11 0.00184 -0.00768 0.00026
O12 0.10222 -0.12641 -0.03908
O13 0.00477 0.00441 0.00038
O14 0.00389 0.00108 0.00480
O15 0.00079 0.00378 -0.00009
O16 -0.00724 0.00033 -0.00483
O17 0.00592 -0.01176 0.01029
O18 0.00061 -0.00219 0.00110
O19 0.00126 -0.00236 0.00310
O20 -0.00316 0.00118 -0.00194
O21 0.03953 -0.00946 0.02996
O22 -0.00008 -0.00054 0.00120
O23 0.00488 -0.00508 -0.00354
O24 0.00139 -0.00163 0.00263
O25 -0.00588 -0.00255 0.00849
O26 0.00880 0.00692 0.00260
O27 0.00024 0.00229 0.00125
O28 -0.00328 0.00019 -0.00116
O29 0.00280 -0.00102 0.00076
O30 0.00300 -0.00235 0.00285
O31 0.00047 0.00015 0.00447
O32 0.00129 -0.00175 -0.00128
O33 -0.00474 -0.00004 0.00728
O34 0.00061 0.00040 -0.00090
O35 0.00016 -0.00043 0.00044
O36 0.00324 -0.00768 0.00065
K1 0.00805 -0.00355 0.00860
K2 0.01317 0.00011 -0.00312
V1 0.00343 -0.02146 -0.01503
V2 -0.03578 0.06876 0.02508
V3 -0.60368 0.00308 -0.03778
V4 0.05344 0.03266 -0.03220
V5 -0.00691 -0.01109 0.00457
V6 -0.00092 0.00472 -0.01089
V7 0.00011 0.00463 -0.01462
V8 -0.00625 -0.01484 0.05998
V9 -0.00361 -0.00513 -0.00699
V10 -0.00646 -0.00588 0.00807
V11 0.00116 0.01289 -0.02806
V12 0.00622 0.00673 -0.00133
Ag1 0.00114 -0.00342 -0.00799
Ag2 -0.00385 -0.00402 0.00256
Ag3 -0.00153 0.00089 -0.00059
Ag4 0.00012 -0.00059 0.00132
Au1 0.00136 -0.00033 -0.00080
Au2 0.00344 -0.00258 0.00027
Au3 -0.00036 0.00201 0.00048
Au4 0.00068 0.00188 0.00090
Tl1 0.00170 0.00242 0.00110
Tl2 0.00015 0.00142 0.00124

V3 moved by -0.01500 -0.00003 -0.00002
O1 0.01245 0.01502 0.01932
O2 -0.35673 -0.10220 -0.11360
O3 -0.00041 -0.00337 -0.00134
O4 0.01951 -0.00093 -0.00013
O5 -0.01352 -0.00094 0.01644
O6 0.00428 0.00872 0.00421
O7 -0.02066 -0.00325 0.00037
O8 0.00018 -0.00615 -0.00423
O9 -0.06104 -0.01566 0.04744
O10 -0.00934 0.01957 0.00704
O11 0.00012 0.00871 -0.00044
O12 -0.09956 0.12704 0.03914
O13 -0.00528 -0.00383 0.00113
O14 -0.00125 -0.00019 -0.00548
O15 -0.00008 0.00167 0.00048
O16 0.00744 -0.00117 0.00703
O17 -0.00335 0.01148 -0.01096
O18 0.00258 -0.00041 0.00139
O19 -0.00250 -0.00252 -0.00049
O20 -0.00565 -0.00488 -0.00191
O21 -0.04066 0.01367 -0.02914
O22 0.00186 0.00390 0.00144
O23 -0.00298 0.00610 0.00623
O24 0.00017 -0.00077 -0.00127
O25 0.00011 0.00230 -0.01095
O26 -0.00542 -0.00072 -0.00460
O27 0.00066 0.00162 0.00044
O28 0.00426 -0.00081 0.00218
O29 -0.00026 -0.00131 -0.00380
O30 0.00537 -0.00281 0.00412
O31 0.00054 -0.00401 -0.00628
O32 0.00314 -0.00430 -0.00083
O33 0.00398 0.00148 -0.00694
O34 -0.00053 0.00596 0.00384
O35 0.00066 0.00217 0.00077
O36 -0.00207 0.00624 -0.00181
K1 -0.00808 0.00238 -0.01016
K2 -0.01346 -0.00139 0.00437
V1 -0.00043 0.02043 0.01615
V2 0.02868 -0.07621 -0.03081
V3 0.62071 0.00300 0.05017
V4 -0.05427 -0.03281 0.03745
V5 0.01186 0.00727 -0.00483
V6 -0.00625 -0.00664 0.00652
V7 0.00393 -0.00164 0.01570
V8 0.00607 0.01399 -0.06218
V9 -0.00370 -0.00386 -0.00043
V10 -0.00021 0.00113 -0.01018
V11 0.00140 -0.00915 0.03133
V12 -0.00644 0.00090 0.00129
Ag1 0.00011 0.00499 0.00468
Ag2 0.00314 0.00430 -0.00261
Ag3 0.00058 0.00003 -0.00042
Ag4 -0.00072 0.00060 0.00124
Au1 -0.00036 0.00001 -0.00130
Au2 -0.00665 0.00291 -0.00002
Au3 -0.00268 -0.00083 -0.00070
Au4 -0.00246 -0.00123 -0.00047
Tl1 -0.00379 -0.00233 -0.00027
Tl2 -0.00312 -0.00127 -0.00331

V3 moved by -0.00054 0.01499 -0.00003
O1 -0.02549 0.02245 -0.01512
O2 0.11821 0.10981 0.05762
O3 0.00405 -0.00226 -0.00329
O4 -0.00566 0.00394 0.00087
O5 -0.00111 0.00216 -0.01448
O6 0.00072 -0.00309 -0.00192
O7 0.02241 -0.02575 -0.01259
O8 0.00106 0.00626 0.00135
O9 0.00192 0.03162 -0.00286
O10 0.00243 -0.00881 -0.00286
O11 -0.00637 0.00199 0.00288
O12 -0.13012 0.41341 0.12850
O13 0.00301 0.00091 0.00725
O14 -0.00100 -0.00207 0.00212
O15 0.00344 -0.00974 -0.00061
O16 0.00049 -0.00114 -0.00100
O17 -0.00440 -0.00960 0.00748
O18 0.00339 -0.00354 0.00125
O19 -0.00453 -0.00600 0.00902
O20 0.00097 -0.00180 0.00296
O21 0.00030 0.05716 -0.03876
O22 0.00477 -0.01320 -0.00263
O23 -0.00357 0.00774 -0.00093
O24 -0.00199 0.00552 0.00357
O25 -0.00677 -0.00317 0.00755
O26 0.00582 0.00648 0.00354
O27 0.00137 -0.00106 -0.00077
O28 0.00014 -0.00032 0.00119
O29 0.00181 -0.00089 -0.00336
O30 0.00398 -0.00194 0.00295
O31 -0.00285 0.00442 -0.00186
O32 0.00054 -0.00294 -0.00082
O33 -0.00216 -0.00304 0.01162
O34 0.00002 0.00088 -0.00047
O35 0.00049 -0.00008 0.00127
O36 0.00094 -0.00446 0.00340
K1 0.00080 -0.00446 0.00122
K2 0.00406 -0.00230 -0.00164
V1 -0.01991 -0.02067 0.03611
V2 0.00564 0.04045 0.02106
V3 0.02989 -0.69670 -0.11729
V4 0.03120 -0.00425 -0.00903
V5 -0.00496 0.04113 -0.03289
V6 -0.00219 0.01695 -0.00543
V7 0.01234 0.00797 -0.03151
V8 -0.01792 -0.02306 0.01007
V9 -0.00321 0.00034 -0.00537
V10 -0.00518 -0.00574 0.00825
V11 0.00374 0.01167 -0.03270
V12 0.00249 0.00606 -0.00795
Ag1 -0.00700 0.01256 0.02262
Ag2 -0.00026 0.03267 -0.00870
Ag3 -0.00051 0.00210 -0.00008
Ag4 -0.00018 -0.00041 0.00004
Au1 0.00003 0.00053 -0.00169
Au2 -0.00934 0.00531 0.00184
Au3 -0.00151 0.00102 0.00009
Au4 -0.00026 0.00189 0.00079
Tl1 -0.00253 0.00548 -0.00083
Tl2 -0.00160 0.00154 0.00098

V3 moved by 0.00054 -0.01499 0.00003
O1 0.02861 -0.01630 0.01719
O2 -0.11660 -0.10269 -0.05591
O3 -0.00524 0.00559 0.00485
O4 0.00618 -0.00197 -0.00064
O5 -0.00432 -0.00218 0.01188
O6 0.00656 0.00336 0.00192
O7 -0.02106 0.02489 0.01210
O8 -0.00647 -0.01015 -0.00295
O9 -0.00006 -0.03142 0.00313
O10 -0.00204 0.01249 0.00594
O11 0.00807 -0.00061 -0.00294
O12 0.12027 -0.38242 -0.11505
O13 -0.00368 -0.00039 -0.00585
O14 0.00376 0.00291 -0.00275
O15 -0.00274 0.01511 0.00099
O16 -0.00032 0.00030 0.00330
O17 0.00702 0.00927 -0.00816
O18 -0.00014 0.00090 0.00128
O19 0.00328 0.00129 -0.00656
O20 -0.00993 -0.00199 -0.00683
O21 -0.00080 -0.05294 0.04184
O22 -0.00290 0.01641 0.00524
O23 0.00520 -0.00646 0.00368
O24 0.00361 -0.00776 -0.00237
O25 0.00117 0.00312 -0.01037
O26 -0.00245 -0.00030 -0.00576
O27 -0.00046 0.00491 0.00242
O28 0.00088 -0.00026 -0.00017
O29 0.00074 -0.00143 0.00022
O30 0.00441 -0.00325 0.00401
O31 0.00389 -0.00831 -0.00007
O32 0.00383 -0.00317 -0.00139
O33 0.00149 0.00456 -0.01156
O34 0.00009 0.00548 0.00341
O35 0.00032 0.00188 -0.00005
O36 0.00018 0.00328 -0.00464
K1 -0.00072 0.00329 -0.00262
K2 -0.00423 0.00116 0.00284
V1 0.02318 0.02044 -0.03490
V2 -0.01276 -0.04805 -0.02716
V3 -0.01814 0.65821 0.10065
V4 -0.03295 0.00285 0.01485
V5 0.01039 -0.04553 0.03274
V6 -0.00514 -0.01875 0.00121
V7 -0.00876 -0.00529 0.03335
V8 0.01859 0.02239 -0.01356
V9 -0.00409 -0.00926 -0.00184
V10 -0.00153 0.00110 -0.01028
V11 -0.00134 -0.00840 0.03695
V12 -0.00279 0.00143 0.00812
Ag1 0.00809 -0.01091 -0.02558
Ag2 -0.00040 -0.03177 0.00835
Ag3 -0.00043 -0.00119 -0.00092
Ag4 -0.00042 0.00042 0.00254
Au1 0.00095 -0.00085 -0.00041
Au2 0.00613 -0.00508 -0.00160
Au3 -0.00156 0.00014 -0.00032
Au4 -0.00155 -0.00129 -0.00036
Tl1 0.00041 -0.00541 0.00162
Tl2 -0.00136 -0.00141 -0.00305

V3 moved by -0.00364 -0.00546 0.01349
O1 -0.00546 -0.01072 0.03525
O2 -0.01568 -0.01169 0.02186
O3 -0.00028 -0.00650 -0.00240
O4 0.01244 -0.00280 0.00258
O5 -0.00699 -0.00397 -0.00089
O6 0.00335 0.00014 0.00066
O7 -0.00621 -0.00890 0.02227
O8 0.00031 -0.00886 -0.00199
O9 -0.03318 -0.02462 0.08345
O10 -0.00155 0.00398 0.00332
O11 0.00338 0.00359 0.00236
O12 -0.01072 -0.00902 0.03733
O13 -0.00424 0.00414 -0.02043
O14 0.01028 0.00913 -0.00224
O15 -0.00116 0.00960 0.00493
O16 -0.01124 0.00227 -0.00053
O17 0.00308 0.00172 0.00628
O18 0.00203 -0.00001 0.00197
O19 -0.00144 0.00743 -0.00377
O20 -0.00811 0.00412 -0.00169
O21 -0.00906 -0.04900 0.09365
O22 0.00046 0.00475 0.00292
O23 -0.00193 -0.00300 -0.00042
O24 0.00738 -0.00853 -0.01094
O25 0.01054 0.01002 -0.01452
O26 -0.00544 -0.00018 -0.01345
O27 0.00108 0.00049 -0.00074
O28 -0.00040 0.00080 -0.00168
O29 0.00224 0.00060 -0.00608
O30 0.00326 -0.00313 0.00208
O31 0.00461 -0.00553 -0.01419
O32 0.00142 -0.00309 -0.00325
O33 0.00812 0.01293 -0.03207
O34 0.00128 -0.00100 -0.00049
O35 0.00114 0.00145 -0.00162
O36 -0.00142 0.01317 -0.00626
K1 0.00287 0.00067 0.00056
K2 -0.00366 -0.00050 -0.00201
V1 -0.00383 0.04112 0.01171
V2 0.00043 -0.00330 -0.01543
V3 0.10033 0.14634 -0.36336
V4 -0.05711 -0.00639 -0.02104
V5 0.01345 -0.03704 -0.02105
V6 -0.00402 -0.01137 -0.00191
V7 -0.02874 -0.03049 0.08344
V8 0.06196 0.01155 0.01161
V9 -0.00647 -0.00666 0.00745
V10 -0.00306 0.00532 0.00940
V11 -0.01269 -0.03609 0.09337
V12 -0.00446 -0.00353 0.02178
Ag1 -0.00135 0.00777 -0.00101
Ag2 0.00259 -0.00588 -0.00382
Ag3 -0.00065 0.00007 0.00217
Ag4 -0.00074 -0.00110 0.00509
Au1 0.00094 -0.00095 0.00063
Au2 -0.00305 -0.00101 -0.00072
Au3 -0.00079 0.00198 0.00063
Au4 -0.00042 -0.00002 0.00032
Tl1 -0.00189 -0.00138 -0.00066
Tl2 -0.00160 0.00110 0.00161

V3 moved by 0.00364 0.00546 -0.01349
O1 0.00733 0.01610 -0.03392
O2 0.02457 0.01827 -0.01853
O3 -0.00091 0.00999 0.00403
O4 -0.01225 0.00480 -0.00231
O5 0.00178 0.00399 -0.00209
O6 0.00389 0.00012 -0.00068
O7 0.00727 0.00976 -0.02250
O8 -0.00579 0.00520 0.00041
O9 0.04193 0.02774 -0.09492
O10 0.00201 -0.00044 -0.00031
O11 -0.00143 -0.00250 -0.00261
O12 0.01529 0.00406 -0.03853
O13 0.00353 -0.00355 0.02163
O14 -0.00750 -0.00819 0.00166
O15 0.00187 -0.00406 -0.00451
O16 0.01121 -0.00304 0.00269
O17 -0.00039 -0.00224 -0.00683
O18 0.00117 -0.00261 0.00055
O19 0.00020 -0.01205 0.00632
O20 -0.00085 -0.00775 -0.00207
O21 0.00950 0.04685 -0.08080
O22 0.00127 -0.00137 -0.00027
O23 0.00376 0.00396 0.00317
O24 -0.00573 0.00599 0.01226
O25 -0.01642 -0.01025 0.01192
O26 0.00882 0.00639 0.01136
O27 -0.00019 0.00347 0.00244
O28 0.00133 -0.00139 0.00264
O29 0.00033 -0.00291 0.00307
O30 0.00511 -0.00204 0.00486
O31 -0.00363 0.00178 0.01248
O32 0.00296 -0.00293 0.00110
O33 -0.00897 -0.01137 0.03224
O34 -0.00117 0.00733 0.00340
O35 -0.00033 0.00029 0.00281
O36 0.00265 -0.01464 0.00500
K1 -0.00272 -0.00189 -0.00188
K2 0.00359 -0.00067 0.00316
V1 0.00709 -0.04248 -0.01050
V2 -0.00757 -0.00331 0.01002
V3 -0.11852 -0.14649 0.36138
V4 0.05664 0.00595 0.02719
V5 -0.00821 0.03252 0.02032
V6 -0.00320 0.00936 -0.00262
V7 0.03198 0.03286 -0.08074
V8 -0.06043 -0.01186 -0.01407
V9 -0.00082 -0.00243 -0.01485
V10 -0.00369 -0.01012 -0.01137
V11 0.01539 0.04019 -0.09083
V12 0.00429 0.01109 -0.02161
Ag1 0.00251 -0.00601 -0.00223
Ag2 -0.00335 0.00635 0.00380
Ag3 -0.00030 0.00083 -0.00319
Ag4 0.00015 0.00108 -0.00251
Au1 0.00007 0.00063 -0.00272
Au2 -0.00002 0.00123 0.00099
Au3 -0.00224 -0.00078 -0.00084
Au4 -0.00136 0.00067 0.00011
Tl1 -0.00020 0.00147 0.00151
Tl2 -0.00136 -0.00094 -0.00368

V4 moved by 0.01500 0.00003 0.00002
O1 0.04357 0.02388 -0.02182
O2 -0.01359 -0.00526 -0.00173
O3 -0.00026 0.00237 0.00191
O4 0.32069 0.00789 0.06483
O5 -0.00266 -0.00262 -0.00345
O6 0.00175 0.00121 0.00016
O7 0.00248 -0.00538 -0.00296
O8 0.02088 0.01758 0.01045
O9 -0.00782 -0.00963 -0.01378
O10 -0.00029 0.00077 0.00133
O11 0.11257 -0.13414 -0.05008
O12 -0.00833 0.00281 0.00502
O13 -0.00343 -0.00460 0.01043
O14 -0.00103 -0.00174 -0.00287
O15 0.00026 0.00614 0.00075
O16 0.00977 -0.00030 0.00531
O17 -0.00159 -0.00390 0.00276
O18 0.00258 -0.00040 0.00131
O19 -0.00268 -0.00419 0.00223
O20 -0.00283 -0.00402 -0.00094
O21 -0.00098 -0.00226 0.00755
O22 -0.00434 -0.01306 -0.00533
O23 -0.00007 0.00426 0.00622
O24 0.00003 -0.00073 0.00083
O25 0.03205 -0.00409 0.01312
O26 -0.00469 0.00235 -0.00706
O27 0.00015 0.00235 0.00115
O28 0.00119 -0.00189 0.00464
O29 0.00178 -0.00132 -0.00650
O30 0.00435 -0.00298 0.00377
O31 0.00329 -0.00555 -0.00335
O32 0.00384 -0.00324 0.00094
O33 0.00609 0.00038 0.00041
O34 0.00027 0.00147 0.00004
O35 0.00131 0.00034 0.00309
O36 0.00041 0.00232 -0.00553
K1 0.00972 -0.00633 -0.01105
K2 0.00241 -0.01409 0.00795
V1 -0.02411 0.01073 0.00340
V2 -0.00150 0.00189 -0.00313
V3 0.05101 0.03172 -0.03607
V4 -0.59505 0.08134 -0.00651
V5 0.00540 -0.00116 -0.00214
V6 -0.00527 0.01251 0.00213
V7 0.00788 0.00305 -0.00106
V8 0.00271 0.00861 -0.03470
V9 -0.00427 -0.00445 -0.00423
V10 -0.00467 0.00138 0.00456
V11 -0.00478 -0.01752 0.05983
V12 0.00301 0.01139 -0.02086
Ag1 0.00384 -0.00114 -0.00125
Ag2 0.01171 -0.00740 -0.00125
Ag3 -0.00053 -0.00104 -0.00005
Ag4 0.00047 -0.00028 0.00140
Au1 -0.00029 -0.00007 -0.00147
Au2 0.04139 0.03017 0.02105
Au3 -0.00185 0.00015 0.00039
Au4 0.00090 0.00150 0.00113
Tl1 -0.01096 -0.00501 0.00217
Tl2 -0.00197 -0.00076 -0.00310

V4 moved by -0.01500 -0.00003 -0.00002
O1 -0.03953 -0.01900 0.02511
O2 0.01960 0.01110 0.00463
O3 -0.00091 0.00124 -0.00032
O4 -0.28919 -0.00533 -0.05703
O5 -0.00276 0.00270 0.00085
O6 0.00557 -0.00083 -0.00016
O7 -0.00126 0.00543 0.00230
O8 -0.02563 -0.02057 -0.01160
O9 0.00640 0.00813 0.01379
O10 0.00064 0.00297 0.00174
O11 -0.10817 0.13920 0.05165
O12 0.01116 -0.00485 -0.00521
O13 0.00269 0.00510 -0.00919
O14 0.00380 0.00265 0.00226
O15 0.00041 -0.00064 -0.00031
O16 -0.00951 -0.00048 -0.00315
O17 0.00412 0.00360 -0.00352
O18 0.00068 -0.00224 0.00125
O19 0.00138 -0.00058 0.00035
O20 -0.00604 0.00022 -0.00285
O21 0.00085 0.00682 -0.00710
O22 0.00630 0.01635 0.00799
O23 0.00178 -0.00301 -0.00338
O24 0.00158 -0.00172 0.00041
O25 -0.03656 0.00407 -0.01514
O26 0.00801 0.00382 0.00489
O27 0.00074 0.00154 0.00053
O28 0.00002 0.00125 -0.00353
O29 0.00073 -0.00100 0.00345
O30 0.00407 -0.00218 0.00321
O31 -0.00233 0.00173 0.00160
O32 0.00054 -0.00291 -0.00315
O33 -0.00693 0.00112 -0.00023
O34 -0.00018 0.00490 0.00293
O35 -0.00053 0.00157 -0.00190
O36 0.00068 -0.00377 0.00434
K1 -0.00952 0.00506 0.00938
K2 -0.00261 0.01264 -0.00663
V1 0.02677 -0.01184 -0.00200
V2 -0.00529 -0.00962 -0.00265
V3 -0.05669 -0.03623 0.03393
V4 0.56072 -0.08562 0.00131
V5 -0.00012 -0.00276 0.00156
V6 -0.00198 -0.01428 -0.00643
V7 -0.00426 -0.00020 0.00278
V8 -0.00229 -0.00943 0.03162
V9 -0.00294 -0.00449 -0.00313
V10 -0.00204 -0.00608 -0.00673
V11 0.00743 0.02129 -0.05645
V12 -0.00354 -0.00409 0.02133
Ag1 -0.00265 0.00279 -0.00183
Ag2 -0.01233 0.00803 0.00109
Ag3 -0.00038 0.00194 -0.00095
Ag4 -0.00109 0.00027 0.00118
Au1 0.00126 -0.00025 -0.00065
Au2 -0.04444 -0.02941 -0.02054
Au3 -0.00121 0.00103 -0.00066
Au4 -0.00272 -0.00088 -0.00069
Tl1 0.00865 0.00486 -0.00134
Tl2 -0.00102 0.00085 0.00100

V4 moved by -0.00054 0.01499 -0.00003
O1 0.01416 0.07051 -0.03571
O2 0.00140 -0.00108 -0.00027
O3 0.00291 -0.01669 -0.00485
O4 0.00328 0.04908 0.00786
O5 -0.00714 -0.00024 -0.00200
O6 0.00194 -0.00301 0.00046
O7 -0.00710 -0.00775 0.00976
O8 -0.02900 -0.03640 -0.02601
O9 0.01273 0.03164 0.00201
O10 -0.00009 -0.00171 0.00102
O11 -0.16680 0.47785 0.15493
O12 -0.00011 0.01152 0.00015
O13 -0.00717 -0.00855 0.01675
O14 0.00183 -0.00070 0.00048
O15 0.00388 -0.01073 -0.00378
O16 0.00746 -0.00142 0.00764
O17 0.00000 -0.00190 0.00142
O18 -0.00022 -0.00298 -0.00129
O19 -0.00145 -0.00299 0.00082
O20 -0.00728 -0.00658 -0.00158
O21 -0.00600 -0.00213 0.00545
O22 0.00264 0.00099 0.00075
O23 -0.00228 0.00874 0.00875
O24 0.00064 -0.00158 0.00137
O25 -0.00334 0.02368 0.02006
O26 0.00562 0.00811 0.00059
O27 0.00108 0.00235 -0.00006
O28 -0.00292 -0.00077 0.00271
O29 0.00165 0.00005 -0.00461
O30 0.00296 -0.00183 0.00264
O31 -0.00142 0.00404 -0.01027
O32 0.00230 -0.00023 0.00136
O33 0.00122 -0.00100 0.00834
O34 -0.00038 0.00489 0.00128
O35 0.00183 -0.00311 0.00242
O36 0.00161 0.00618 0.00628
K1 -0.00323 -0.00252 0.00183
K2 -0.00908 0.00754 -0.00448
V1 0.04730 0.03576 0.02771
V2 -0.00019 0.00229 -0.00326
V3 0.02794 -0.00554 0.00109
V4 0.11541 -0.69890 -0.09307
V5 0.00399 0.01529 -0.00313
V6 -0.00182 0.00113 -0.00034
V7 0.00472 0.00407 -0.00606
V8 0.01097 0.01542 -0.05417
V9 -0.00641 -0.00715 0.00008
V10 0.00032 -0.00649 0.00240
V11 -0.01595 -0.02199 -0.00260
V12 0.01046 0.02104 -0.03504
Ag1 0.00058 0.00028 -0.00018
Ag2 -0.02113 0.00959 -0.00119
Ag3 -0.00033 0.00348 -0.00127
Ag4 -0.00038 0.00054 -0.00042
Au1 -0.00009 0.00031 -0.00092
Au2 0.00103 0.00254 0.00500
Au3 -0.00247 -0.00057 0.00010
Au4 -0.00027 0.00136 0.00034
Tl1 0.01293 0.03527 -0.00580
Tl2 -0.00289 0.00097 -0.00151

V4 moved by 0.00054 -0.01499 0.00003
O1 -0.01259 -0.06634 0.04087
O2 0.00484 0.00691 0.00322
O3 -0.00410 0.02036 0.00649
O4 -0.00410 -0.04595 -0.00702
O5 0.00174 0.00028 -0.00059
O6 0.00529 0.00333 -0.00047
O7 0.00846 0.00775 -0.01042
O8 0.02425 0.03289 0.02488
O9 -0.01139 -0.03191 -0.00074
O10 0.00043 0.00548 0.00208
O11 0.15187 -0.44079 -0.14075
O12 0.00310 -0.01364 -0.00031
O13 0.00652 0.00916 -0.01577
O14 0.00095 0.00161 -0.00109
O15 -0.00311 0.01604 0.00418
O16 -0.00733 0.00060 -0.00548
O17 0.00257 0.00160 -0.00219
O18 0.00341 0.00033 0.00379
O19 0.00019 -0.00178 0.00171
O20 -0.00157 0.00289 -0.00229
O21 0.00590 0.00661 -0.00493
O22 -0.00085 0.00245 0.00190
O23 0.00407 -0.00751 -0.00614
O24 0.00097 -0.00085 -0.00013
O25 -0.00232 -0.02251 -0.02373
O26 -0.00224 -0.00197 -0.00276
O27 -0.00019 0.00154 0.00174
O28 0.00413 0.00022 -0.00170
O29 0.00088 -0.00238 0.00155
O30 0.00546 -0.00336 0.00432
O31 0.00244 -0.00798 0.00856
O32 0.00206 -0.00590 -0.00356
O33 -0.00208 0.00253 -0.00842
O34 0.00047 0.00150 0.00169
O35 -0.00108 0.00522 -0.00115
O36 -0.00043 -0.00752 -0.00735
K1 0.00327 0.00147 -0.00324
K2 0.00909 -0.00882 0.00581
V1 -0.04528 -0.03719 -0.02672
V2 -0.00661 -0.00997 -0.00252
V3 -0.03371 0.00159 -0.00363
V4 -0.09654 0.66140 0.08068
V5 0.00112 -0.01915 0.00265
V6 -0.00536 -0.00307 -0.00396
V7 -0.00120 -0.00127 0.00782
V8 -0.01074 -0.01648 0.05199
V9 -0.00083 -0.00177 -0.00744
V10 -0.00706 0.00180 -0.00459
V11 0.01875 0.02570 0.00635
V12 -0.01110 -0.01415 0.03594
Ag1 0.00057 0.00140 -0.00291
Ag2 0.02033 -0.00903 0.00103
Ag3 -0.00060 -0.00257 0.00026
Ag4 -0.00024 -0.00054 0.00302
Au1 0.00108 -0.00064 -0.00117
Au2 -0.00454 -0.00290 -0.00497
Au3 -0.00058 0.00174 -0.00033
Au4 -0.00158 -0.00076 0.00004
Tl1 -0.01490 -0.03483 0.00647
Tl2 -0.00007 -0.00087 -0.00056

V4 moved by -0.00364 -0.00546 0.01349
O1 -0.01704 -0.05528 0.06432
O2 0.01139 0.01367 0.00946
O3 -0.00046 0.00314 0.00113
O4 -0.02376 -0.01180 0.02315
O5 -0.00325 -0.00078 0.00059
O6 0.00311 0.00082 0.00051
O7 0.00142 0.00551 0.00575
O8 -0.00613 -0.00629 0.00889
O9 -0.00320 -0.01208 0.03619
O10 -0.00057 0.00677 0.00384
O11 -0.01478 -0.01090 0.04206
O12 0.00647 -0.00409 0.00180
O13 0.01193 0.01889 -0.04625
O14 0.00024 0.00149 -0.00290
O15 -0.00052 0.00495 0.00165
O16 -0.01528 0.00266 -0.01328
O17 0.00285 0.00164 -0.00041
O18 0.00160 -0.00015 0.00167
O19 0.00098 0.00026 -0.00446
O20 -0.00160 0.00639 -0.00465
O21 0.01523 0.01215 -0.01403
O22 0.00154 0.00180 0.00210
O23 0.00726 -0.00984 -0.01294
O24 0.00082 0.00000 -0.00186
O25 -0.01778 -0.00781 0.06047
O26 -0.00628 -0.00833 -0.00719
O27 0.00143 -0.00341 -0.00098
O28 0.01696 0.00374 -0.00320
O29 -0.00021 -0.00159 -0.00391
O30 0.00404 -0.00339 0.00243
O31 -0.00186 -0.00744 -0.00160
O32 -0.00071 -0.00976 -0.01204
O33 -0.00493 0.00561 -0.02181
O34 0.00017 -0.00112 0.00009
O35 -0.00043 0.02001 -0.00379
O36 -0.00494 0.00168 0.00058
K1 -0.00691 0.00502 -0.00076
K2 0.00793 -0.00728 0.00036
V1 0.00600 0.00293 -0.01011
V2 -0.00140 -0.01140 -0.00833
V3 -0.05946 -0.02141 -0.03049
V4 0.10902 0.15187 -0.33824
V5 -0.00362 -0.01147 0.00118
V6 -0.00343 -0.00296 0.00071
V7 -0.00237 -0.00619 0.02124
V8 -0.02426 -0.03796 0.12192
V9 0.00140 0.00283 0.00720
V10 -0.00338 0.00537 0.00108
V11 0.06427 0.02655 0.01947
V12 -0.03697 -0.04651 0.10695
Ag1 -0.00157 0.00254 -0.00023
Ag2 -0.00045 0.00166 -0.00335
Ag3 0.00115 -0.00177 0.00089
Ag4 -0.00013 -0.00160 0.00551
Au1 0.00064 -0.00075 0.00120
Au2 -0.00450 0.00048 -0.00512
Au3 0.00153 0.00343 0.00109
Au4 -0.00316 -0.00231 -0.00229
Tl1 -0.00185 -0.00829 -0.00471
Tl2 -0.00231 0.00008 0.00343

V4 moved by 0.00364 0.00546 -0.01349
O1 0.01490 0.05170 -0.05075
O2 -0.00508 -0.00776 -0.00656
O3 -0.00075 0.00050 0.00045
O4 0.02208 0.01249 -0.02332
O5 -0.00215 0.00089 -0.00325
O6 0.00424 -0.00047 -0.00052
O7 -0.00012 -0.00548 -0.00630
O8 0.00095 0.00330 -0.01015
O9 0.00632 0.01203 -0.03450
O10 0.00091 -0.00303 -0.00079
O11 0.01708 0.00893 -0.04360
O12 -0.00352 0.00179 -0.00196
O13 -0.01257 -0.01832 0.04772
O14 0.00259 -0.00052 0.00239
O15 0.00118 0.00070 -0.00114
O16 0.01550 -0.00348 0.01545
O17 -0.00027 -0.00189 -0.00039
O18 0.00166 -0.00246 0.00092
O19 -0.00226 -0.00501 0.00714
O20 -0.00722 -0.01002 0.00087
O21 -0.01528 -0.00756 0.01456
O22 0.00039 0.00175 0.00065
O23 -0.00559 0.01114 0.01570
O24 0.00081 -0.00248 0.00311
O25 0.01338 0.01030 -0.07727
O26 0.00980 0.01467 0.00520
O27 -0.00055 0.00739 0.00269
O28 -0.01593 -0.00439 0.00425
O29 0.00275 -0.00073 0.00100
O30 0.00436 -0.00176 0.00454
O31 0.00291 0.00371 -0.00021
O32 0.00514 0.00383 0.01010
O33 0.00422 -0.00415 0.02226
O34 -0.00009 0.00752 0.00288
O35 0.00112 -0.01817 0.00510
O36 0.00619 -0.00326 -0.00191
K1 0.00704 -0.00620 -0.00057
K2 -0.00801 0.00610 0.00080
V1 -0.00333 -0.00400 0.01159
V2 -0.00546 0.00368 0.00262
V3 0.05301 0.01726 0.02805
V4 -0.10442 -0.14273 0.34769
V5 0.00879 0.00733 -0.00190
V6 -0.00382 0.00078 -0.00524
V7 0.00581 0.00906 -0.01974
V8 0.02442 0.03659 -0.12388
V9 -0.00882 -0.01199 -0.01480
V10 -0.00332 -0.01017 -0.00329
V11 -0.06319 -0.02297 -0.01634
V12 0.03718 0.05440 -0.10833
Ag1 0.00273 -0.00085 -0.00290
Ag2 0.00002 -0.00124 0.00323
Ag3 -0.00209 0.00271 -0.00188
Ag4 -0.00053 0.00163 -0.00295
Au1 0.00039 0.00042 -0.00333
Au2 0.00069 -0.00032 0.00525
Au3 -0.00457 -0.00226 -0.00131
Au4 0.00136 0.00294 0.00272
Tl1 -0.00040 0.00814 0.00564
Tl2 -0.00065 0.00003 -0.00551

V5 moved by 0.01500 0.00003 0.00002
O1 0.00532 -0.00347 0.00613
O2 0.00673 0.00876 0.00081
O3 0.00037 0.00088 0.00227
O4 -0.00216 -0.00004 -0.00012
O5 0.00351 0.00594 -0.00965
O6 -0.00280 0.00083 -0.00411
O7 0.03293 -0.01411 0.01415
O8 -0.00031 -0.00155 0.00190
O9 0.00267 -0.00057 0.00036
O10 0.00350 -0.00717 -0.00629
O11 0.00008 0.00160 0.00112
O12 0.00177 0.00006 -0.00015
O13 0.00932 0.00058 -0.00704
O14 -0.00272 0.00478 0.00466
O15 0.10059 -0.13597 -0.04952
O16 -0.00100 -0.00778 -0.00144
O17 0.01448 -0.00779 -0.00665
O18 -0.01938 0.00172 -0.00026
O19 0.04640 0.00413 -0.03511
O20 0.21484 0.06643 0.07592
O21 0.01384 0.00962 0.00374
O22 0.00066 -0.00936 0.00030
O23 0.00554 -0.00654 -0.00190
O24 0.00010 0.00306 0.00263
O25 -0.00239 0.00043 0.00060
O26 -0.00077 0.00378 -0.00302
O27 0.00307 -0.00450 0.00113
O28 -0.00023 -0.00093 -0.00095
O29 -0.00209 -0.00411 0.00845
O30 -0.00676 -0.00068 0.00077
O31 -0.00520 -0.00246 0.00385
O32 0.00788 0.00098 0.00462
O33 -0.00119 0.00229 0.00479
O34 -0.00160 0.00425 0.00147
O35 0.00079 0.00039 0.00023
O36 0.00099 -0.00145 -0.00062
K1 0.00011 -0.00122 -0.00013
K2 0.01091 0.00221 -0.00287
V1 0.00146 0.00360 -0.01052
V2 -0.00538 -0.02031 0.05791
V3 -0.01180 -0.00998 0.00480
V4 0.00187 0.00106 -0.00263
V5 -0.49951 0.07839 -0.01690
V6 0.05356 0.02815 -0.03855
V7 0.00367 -0.01646 -0.01521
V8 -0.02327 0.03593 0.00929
V9 0.00257 0.00762 -0.03116
V10 0.01137 -0.00319 0.00175
V11 0.00307 0.00214 0.00072
V12 -0.00138 0.00028 0.00380
Ag1 0.00003 0.00161 -0.00173
Ag2 -0.00754 -0.00269 -0.00236
Ag3 -0.00120 0.00061 -0.00063
Ag4 0.00333 0.00208 0.00425
Au1 0.02297 -0.02554 0.02928
Au2 -0.00045 0.00225 0.00139
Au3 0.00060 0.00211 0.00073
Au4 0.00039 0.00257 0.00117
Tl1 0.00949 -0.00437 -0.00566
Tl2 -0.00178 0.00113 0.00019

V5 moved by -0.01500 -0.00003 -0.00002
O1 -0.00227 0.00892 -0.00429
O2 -0.00066 -0.00311 0.00218
O3 -0.00145 0.00236 -0.00083
O4 0.00267 0.00202 0.00039
O5 -0.00914 -0.00594 0.00700
O6 0.01000 -0.00051 0.00413
O7 -0.03091 0.01421 -0.01484
O8 -0.00483 -0.00215 -0.00341
O9 -0.00101 0.00022 0.00071
O10 -0.00328 0.01100 0.00953
O11 0.00184 -0.00044 -0.00134
O12 0.00111 -0.00218 0.00002
O13 -0.01006 -0.00009 0.00835
O14 0.00556 -0.00399 -0.00541
O15 -0.10061 0.13908 0.04977
O16 0.00108 0.00699 0.00365
O17 -0.01670 0.00723 0.00466
O18 0.02261 -0.00432 0.00277
O19 -0.04772 -0.00934 0.04022
O20 -0.20552 -0.06213 -0.06912
O21 -0.01395 -0.00578 -0.00311
O22 0.00110 0.01285 0.00231
O23 -0.00387 0.00774 0.00470
O24 0.00155 -0.00560 -0.00144
O25 -0.00332 -0.00055 -0.00335
O26 0.00423 0.00248 0.00092
O27 -0.00217 0.00837 0.00048
O28 0.00125 0.00035 0.00197
O29 0.00471 0.00193 -0.01178
O30 0.01522 -0.00456 0.00621
O31 0.00616 -0.00127 -0.00594
O32 -0.00340 -0.00702 -0.00683
O33 0.00040 -0.00071 -0.00472
O34 0.00170 0.00209 0.00147
O35 0.00002 0.00137 0.00097
O36 0.00017 0.00002 -0.00058
K1 -0.00007 0.00005 -0.00131
K2 -0.01113 -0.00333 0.00406
V1 0.00116 -0.00441 0.01274
V2 -0.00100 0.01296 -0.06488
V3 0.00697 0.00594 -0.00758
V4 -0.00366 -0.00207 0.00845
V5 0.49168 -0.08671 0.00400
V6 -0.06176 -0.03077 0.03488
V7 -0.00010 0.01956 0.01728
V8 0.02403 -0.03664 -0.01246
V9 -0.01009 -0.01677 0.02445
V10 -0.01807 -0.00157 -0.00368
V11 -0.00077 0.00139 0.00309
V12 0.00114 0.00726 -0.00362
Ag1 0.00117 0.00008 -0.00135
Ag2 0.00714 0.00347 0.00232
Ag3 0.00028 0.00036 -0.00034
Ag4 -0.00398 -0.00210 -0.00168
Au1 -0.02195 0.02522 -0.03118
Au2 -0.00277 -0.00202 -0.00114
Au3 -0.00366 -0.00093 -0.00095
Au4 -0.00220 -0.00196 -0.00076
Tl1 -0.01177 0.00442 0.00647
Tl2 -0.00123 -0.00097 -0.00226

V5 moved by -0.00054 0.01499 -0.00003
O1 -0.00377 -0.00607 0.00628
O2 0.00801 0.00382 0.00440
O3 -0.00508 0.01142 0.00557
O4 -0.00082 -0.00116 0.00012
O5 0.00302 0.00208 0.00257
O6 0.00540 0.00096 -0.00191
O7 -0.00593 0.05916 -0.03446
O8 -0.00806 -0.00642 -0.00028
O9 -0.00203 -0.00556 0.00740
O10 -0.00286 0.00714 -0.00150
O11 0.00646 -0.01200 -0.00311
O12 0.00424 -0.01420 -0.00187
O13 0.00163 0.00337 -0.00953
O14 0.00388 0.00719 0.00096
O15 -0.13020 0.43332 0.13859
O16 -0.00598 -0.00114 -0.00181
O17 -0.02348 0.02257 -0.00904
O18 -0.00779 0.00098 0.00219
O19 -0.00625 0.03151 0.00658
O20 0.05096 0.06292 0.03958
O21 0.01369 -0.02333 -0.01480
O22 -0.00419 0.00142 0.00295
O23 0.00153 -0.00533 -0.00132
O24 0.00367 -0.00262 -0.00245
O25 -0.00264 -0.00067 -0.00178
O26 0.00177 0.00246 -0.00055
O27 0.00046 -0.00074 0.00277
O28 -0.00206 -0.00075 -0.00091
O29 -0.00225 -0.00374 0.00523
O30 0.00241 -0.00283 0.00317
O31 0.00170 -0.00716 0.01011
O32 0.00519 -0.00132 0.00196
O33 -0.00205 0.00520 -0.00214
O34 0.00011 0.00193 0.00174
O35 -0.00001 -0.00069 -0.00179
O36 0.00118 -0.00462 -0.00231
K1 0.00014 0.00003 -0.00156
K2 0.00344 -0.00076 -0.00025
V1 0.01456 0.00926 -0.03665
V2 -0.02232 -0.02574 0.00558
V3 -0.01162 0.04163 -0.02539
V4 -0.00012 0.01666 -0.00022
V5 0.09709 -0.65176 -0.13608
V6 0.02323 -0.00505 -0.01043
V7 -0.01763 -0.01527 0.03079
V8 0.01646 0.02415 0.01717
V9 0.00097 0.00742 -0.03003
V10 -0.00148 0.00057 -0.00764
V11 0.00013 0.00778 0.00042
V12 0.00077 0.00236 0.00715
Ag1 0.00052 0.00470 -0.00214
Ag2 0.01328 0.02617 0.01365
Ag3 -0.00127 -0.00007 0.00131
Ag4 -0.00017 -0.00048 0.00278
Au1 0.00551 -0.00700 0.00678
Au2 -0.00040 0.00247 0.00157
Au3 -0.00082 0.00163 0.00037
Au4 0.00028 0.00145 0.00057
Tl1 -0.01954 0.00199 0.01227
Tl2 -0.00098 0.00075 -0.00061

V5 moved by 0.00054 -0.01499 0.00003
O1 0.00675 0.01150 -0.00448
O2 -0.00173 0.00206 -0.00140
O3 0.00389 -0.00813 -0.00395
O4 0.00122 0.00315 0.00014
O5 -0.00848 -0.00200 -0.00522
O6 0.00177 -0.00064 0.00190
O7 0.00726 -0.05825 0.03069
O8 0.00278 0.00270 -0.00125
O9 0.00369 0.00500 -0.00617
O10 0.00326 -0.00347 0.00453
O11 -0.00467 0.01333 0.00300
O12 -0.00134 0.01206 0.00172
O13 -0.00228 -0.00271 0.01077
O14 -0.00105 -0.00615 -0.00151
O15 0.14480 -0.46216 -0.15391
O16 0.00599 0.00030 0.00401
O17 0.02657 -0.02352 0.00807
O18 0.01097 -0.00357 0.00028
O19 0.00453 -0.03744 -0.00262
O20 -0.05798 -0.06836 -0.04292
O21 -0.01390 0.02801 0.01524
O22 0.00608 0.00167 -0.00036
O23 0.00022 0.00642 0.00405
O24 -0.00202 0.00025 0.00367
O25 -0.00310 0.00055 -0.00085
O26 0.00166 0.00383 -0.00156
O27 0.00053 0.00434 -0.00118
O28 0.00306 0.00017 0.00191
O29 0.00459 0.00134 -0.00815
O30 0.00598 -0.00239 0.00384
O31 -0.00083 0.00332 -0.01184
O32 -0.00073 -0.00463 -0.00396
O33 0.00121 -0.00358 0.00232
O34 -0.00003 0.00439 0.00120
O35 0.00082 0.00246 0.00300
O36 -0.00003 0.00319 0.00114
K1 -0.00012 -0.00121 0.00011
K2 -0.00368 -0.00048 0.00144
V1 -0.01149 -0.00975 0.03788
V2 0.01552 0.01794 -0.01118
V3 0.00619 -0.04497 0.02247
V4 -0.00146 -0.01772 0.00591
V5 -0.10725 0.68347 0.15393
V6 -0.03014 0.00340 0.00623
V7 0.02092 0.01756 -0.02878
V8 -0.01565 -0.02464 -0.01997
V9 -0.00835 -0.01591 0.02201
V10 -0.00510 -0.00528 0.00550
V11 0.00223 -0.00423 0.00318
V12 -0.00098 0.00506 -0.00703
Ag1 0.00064 -0.00299 -0.00091
Ag2 -0.01414 -0.02595 -0.01404
Ag3 0.00033 0.00102 -0.00231
Ag4 -0.00045 0.00046 -0.00021
Au1 -0.00488 0.00698 -0.00943
Au2 -0.00282 -0.00219 -0.00132
Au3 -0.00222 -0.00043 -0.00057
Au4 -0.00211 -0.00081 -0.00014
Tl1 0.01746 -0.00181 -0.01147
Tl2 -0.00202 -0.00056 -0.00145

V5 moved by -0.00364 -0.00546 0.01349
O1 0.00376 0.00693 0.01080
O2 -0.00148 0.00921 0.00383
O3 0.00756 -0.01092 -0.01160
O4 0.00221 0.00257 0.00069
O5 -0.01007 0.00425 -0.02267
O6 -0.00394 0.00167 0.00039
O7 -0.00609 -0.03077 0.05334
O8 0.00937 0.00841 -0.00191
O9 -0.00003 0.01248 -0.00811
O10 -0.00259 -0.00276 0.00004
O11 0.00078 0.00121 -0.00023
O12 0.00030 0.00902 0.00556
O13 -0.00430 -0.00636 -0.00060
O14 0.00561 -0.00647 -0.00070
O15 -0.01869 0.00809 0.04336
O16 0.00103 -0.00184 0.00299
O17 -0.01202 -0.01167 0.02977
O18 0.01180 -0.00644 0.00820
O19 -0.02659 -0.02126 0.07452
O20 0.00975 0.01132 0.02293
O21 -0.00407 -0.00887 0.02021
O22 0.00146 0.00813 0.00656
O23 -0.00007 0.00070 0.00204
O24 0.00149 -0.00958 -0.00182
O25 -0.00113 0.00281 -0.00871
O26 -0.00054 0.00339 -0.00506
O27 -0.00290 0.01757 -0.00318
O28 -0.00121 -0.00119 -0.00123
O29 0.01574 0.00668 -0.01141
O30 0.00193 -0.00122 0.00138
O31 0.00475 0.01055 -0.03330
O32 -0.00467 -0.00593 -0.01458
O33 0.00479 -0.00192 -0.01184
O34 0.00018 0.00521 -0.00046
O35 0.00209 -0.00213 -0.00113
O36 0.00134 -0.00185 -0.00325
K1 0.00007 -0.00213 0.00230
K2 -0.00329 -0.00039 -0.00326
V1 -0.02967 -0.03117 0.09402
V2 0.04582 0.00612 0.00482
V3 0.00730 -0.04474 -0.02548
V4 -0.00346 -0.00974 0.00550
V5 0.08864 0.08518 -0.31309
V6 -0.05660 -0.00334 -0.03584
V7 -0.00418 0.04147 0.01085
V8 0.00320 0.00518 -0.01649
V9 -0.02307 -0.04523 0.07949
V10 -0.00262 -0.01137 0.02263
V11 -0.00021 -0.00195 0.01736
V12 -0.00118 0.00939 0.01145
Ag1 0.00009 -0.00134 -0.00305
Ag2 0.00130 0.00129 -0.00142
Ag3 -0.00016 0.00304 0.00275
Ag4 -0.00050 0.00140 0.00275
Au1 0.00431 -0.00448 -0.00409
Au2 -0.00229 -0.00249 -0.00095
Au3 -0.00144 0.00070 0.00007
Au4 0.00040 0.00269 0.00116
Tl1 -0.00732 0.00444 -0.00048
Tl2 -0.00080 -0.00151 0.00417

V5 moved by 0.00364 0.00546 -0.01349
O1 -0.00082 -0.00145 -0.00910
O2 0.00777 -0.00350 -0.00095
O3 -0.00874 0.01421 0.01314
O4 -0.00176 -0.00059 -0.00045
O5 0.00468 -0.00423 0.02021
O6 0.01122 -0.00137 -0.00033
O7 0.00724 0.03780 -0.06561
O8 -0.01469 -0.01220 0.00040
O9 0.00171 -0.01311 0.00924
O10 0.00291 0.00665 0.00302
O11 0.00115 -0.00010 0.00000
O12 0.00260 -0.01127 -0.00571
O13 0.00345 0.00694 0.00203
O14 -0.00265 0.00727 0.00011
O15 0.01770 -0.00005 -0.04184
O16 -0.00096 0.00107 -0.00076
O17 0.01645 0.01162 -0.03010
O18 -0.00828 0.00381 -0.00572
O19 0.01910 0.01363 -0.06102
O20 -0.02008 -0.01521 -0.02849
O21 0.00393 0.01251 -0.01983
O22 0.00032 -0.00481 -0.00385
O23 0.00179 0.00046 0.00074
O24 0.00015 0.00709 0.00301
O25 -0.00461 -0.00296 0.00598
O26 0.00400 0.00283 0.00296
O27 0.00380 -0.01378 0.00476
O28 0.00219 0.00060 0.00224
O29 -0.01308 -0.00890 0.00822
O30 0.00651 -0.00380 0.00542
O31 -0.00368 -0.01443 0.03140
O32 0.00872 -0.00013 0.01249
O33 -0.00556 0.00341 0.01186
O34 -0.00010 0.00119 0.00343
O35 -0.00130 0.00390 0.00233
O36 -0.00017 0.00036 0.00204
K1 -0.00004 0.00098 -0.00374
K2 0.00297 -0.00083 0.00450
V1 0.03291 0.03106 -0.09352
V2 -0.05307 -0.01400 -0.01104
V3 -0.01263 0.04150 0.02312
V4 0.00176 0.00887 0.00041
V5 -0.07399 -0.09581 0.31420
V6 0.04843 0.00107 0.03123
V7 0.00753 -0.03813 -0.00889
V8 -0.00243 -0.00621 0.01326
V9 0.01555 0.03596 -0.08550
V10 -0.00408 0.00660 -0.02474
V11 0.00252 0.00563 -0.01360
V12 0.00103 -0.00183 -0.01133
Ag1 0.00109 0.00303 -0.00004
Ag2 -0.00181 -0.00047 0.00140
Ag3 -0.00076 -0.00210 -0.00373
Ag4 -0.00016 -0.00140 -0.00019
Au1 -0.00388 0.00416 0.00155
Au2 -0.00090 0.00275 0.00120
Au3 -0.00162 0.00046 -0.00029
Au4 -0.00220 -0.00208 -0.00074
Tl1 0.00496 -0.00432 0.00145
Tl2 -0.00219 0.00165 -0.00625

V6 moved by 0.01500 0.00003 0.00002
O1 0.00036 0.00260 0.00039
O2 0.00309 -0.00130 0.00177
O3 -0.00164 0.00340 0.00045
O4 0.00288 0.00505 0.00101
O5 -0.00754 -0.00626 0.01100
O6 0.01359 0.00031 0.00045
O7 -0.00033 -0.00352 0.00513
O8 -0.00407 -0.00209 -0.00220
O9 -0.00005 -0.00126 0.00194
O10 -0.00109 0.00674 0.00803
O11 -0.00023 -0.00217 0.00016
O12 0.00141 -0.00071 -0.00043
O13 0.00340 -0.00179 -0.00014
O14 0.03226 0.02460 0.01705
O15 -0.00517 0.00400 0.00294
O16 -0.00181 0.00007 0.00123
O17 0.06674 0.02958 -0.03411
O18 0.43674 -0.03519 0.13398
O19 -0.01500 -0.00432 -0.00998
O20 -0.02674 -0.00544 -0.00803
O21 0.00087 -0.00152 -0.00301
O22 0.05156 -0.03392 -0.00716
O23 0.00026 0.00137 0.00143
O24 0.00075 0.00081 0.00154
O25 -0.00278 -0.00110 -0.00099
O26 0.00303 0.00372 0.00077
O27 -0.00085 0.00712 -0.00160
O28 0.00219 -0.00041 0.00099
O29 0.04044 -0.00344 0.01461
O30 0.00260 -0.00442 0.01257
O31 0.00795 -0.00208 0.00278
O32 0.00203 -0.00253 -0.00807
O33 0.00201 -0.00232 0.00118
O34 0.00089 -0.00049 0.00184
O35 0.00105 -0.00292 -0.00323
O36 0.00025 -0.00004 -0.00020
K1 0.00036 -0.00058 -0.00049
K2 0.00341 -0.01338 0.00566
V1 0.00588 0.00020 -0.00152
V2 -0.00585 0.00742 -0.03758
V3 0.00005 -0.00036 -0.00037
V4 -0.00246 0.00120 0.00338
V5 0.06061 0.02703 -0.03174
V6 -0.67940 0.01399 -0.09224
V7 -0.02692 0.01198 -0.00051
V8 0.00337 0.00007 0.00017
V9 -0.01375 -0.02570 0.04615
V10 0.00284 0.01055 -0.03189
V11 0.00019 0.00134 -0.00084
V12 -0.00290 0.01013 0.00118
Ag1 0.00075 -0.00412 0.00044
Ag2 0.00330 -0.00495 -0.00466
Ag3 0.00021 0.00021 -0.00117
Ag4 0.00169 -0.00141 -0.00152
Au1 0.03173 -0.00778 -0.01965
Au2 -0.00406 -0.00555 -0.00146
Au3 -0.00169 0.00084 0.00004
Au4 -0.00209 -0.00108 0.00055
Tl1 0.01589 0.01082 0.02424
Tl2 -0.00030 -0.00099 -0.00027

V6 moved by -0.01500 -0.00003 -0.00002
O1 0.00270 0.00286 0.00142
O2 0.00311 0.00715 0.00121
O3 0.00048 0.00003 0.00110
O4 -0.00251 -0.00312 -0.00077
O5 0.00206 0.00625 -0.01330
O6 -0.00651 -0.00005 -0.00031
O7 0.00148 0.00333 -0.00553
O8 -0.00122 -0.00169 0.00063
O9 0.00177 0.00078 -0.00083
O10 0.00143 -0.00310 -0.00497
O11 0.00211 0.00342 -0.00033
O12 0.00148 -0.00143 0.00029
O13 -0.00412 0.00229 0.00144
O14 -0.03002 -0.02471 -0.01831
O15 0.00592 0.00138 -0.00246
O16 0.00187 -0.00092 0.00098
O17 -0.06433 -0.02844 0.03074
O18 -0.47428 0.03707 -0.14698
O19 0.01618 0.00034 0.01316
O20 0.01798 0.00168 0.00422
O21 -0.00114 0.00586 0.00376
O22 -0.05112 0.03736 0.00939
O23 0.00151 -0.00028 0.00133
O24 0.00086 -0.00339 -0.00035
O25 -0.00292 0.00098 -0.00174
O26 0.00044 0.00263 -0.00279
O27 0.00180 -0.00319 0.00320
O28 -0.00122 -0.00019 0.00000
O29 -0.03911 0.00065 -0.01675
O30 0.00538 -0.00079 -0.00558
O31 -0.00684 -0.00173 -0.00465
O32 0.00255 -0.00340 0.00592
O33 -0.00274 0.00386 -0.00115
O34 -0.00078 0.00661 0.00108
O35 -0.00023 0.00468 0.00443
O36 0.00093 -0.00141 -0.00101
K1 -0.00031 -0.00061 -0.00093
K2 -0.00369 0.01239 -0.00455
V1 -0.00284 -0.00097 0.00307
V2 -0.00055 -0.01483 0.03144
V3 -0.00526 -0.00358 -0.00214
V4 0.00077 -0.00224 0.00242
V5 -0.05471 -0.03042 0.03075
V6 0.71246 -0.02247 0.10584
V7 0.03077 -0.00881 0.00236
V8 -0.00285 -0.00069 -0.00338
V9 0.00595 0.01633 -0.05299
V10 -0.00887 -0.01473 0.02899
V11 0.00204 0.00217 0.00459
V12 0.00268 -0.00261 -0.00094
Ag1 0.00035 0.00587 -0.00357
Ag2 -0.00401 0.00545 0.00446
Ag3 -0.00116 0.00075 0.00018
Ag4 -0.00231 0.00143 0.00415
Au1 -0.03067 0.00743 0.01762
Au2 0.00104 0.00623 0.00185
Au3 -0.00134 0.00037 -0.00022
Au4 0.00030 0.00173 -0.00012
Tl1 -0.01813 -0.01074 -0.02362
Tl2 -0.00265 0.00114 -0.00176

V6 moved by -0.00054 0.01499 -0.00003
O1 -0.00200 -0.00180 0.00738
O2 -0.00382 -0.00513 0.00204
O3 -0.00177 0.00267 0.00050
O4 -0.01243 -0.00535 -0.00441
O5 -0.00771 -0.00576 0.01275
O6 0.00734 0.00081 0.00362
O7 -0.00354 -0.00427 0.00494
O8 -0.00271 -0.00341 -0.00021
O9 -0.00126 -0.00076 -0.00107
O10 -0.00203 0.01267 0.00897
O11 0.00062 0.00223 0.00006
O12 0.00644 -0.01471 -0.00338
O13 -0.00987 -0.00045 -0.00345
O14 -0.03436 -0.03664 -0.03512
O15 -0.00194 0.01255 0.00309
O16 -0.00109 -0.00288 0.00091
O17 0.01495 0.04116 -0.02733
O18 -0.04503 0.04819 -0.01324
O19 0.01534 0.02363 0.00160
O20 -0.00449 -0.00479 -0.00413
O21 -0.00897 -0.00494 0.01054
O22 -0.03766 0.20742 0.05914
O23 0.00098 -0.00167 0.00158
O24 0.00346 -0.02067 -0.00656
O25 -0.00304 0.00220 -0.00870
O26 0.00131 0.00518 -0.00079
O27 0.00311 0.00761 0.00585
O28 -0.00190 0.00070 -0.00145
O29 0.00397 0.01930 -0.00517
O30 0.00114 -0.00266 0.00404
O31 0.00190 -0.00300 0.00431
O32 0.00473 0.00127 0.00135
O33 -0.00195 0.00725 -0.01456
O34 -0.00057 -0.00031 0.00528
O35 -0.00053 0.00100 -0.00067
O36 0.00108 0.00001 -0.00095
K1 -0.00036 0.00045 -0.00066
K2 -0.00811 0.00887 -0.00457
V1 0.00379 0.00143 -0.00474
V2 0.00281 0.00842 -0.05225
V3 0.00303 0.01601 -0.00399
V4 0.01255 0.00201 0.00545
V5 0.03022 -0.00612 0.00513
V6 0.03555 -0.40093 0.00926
V7 0.06760 0.04321 0.03834
V8 0.00565 0.00517 -0.00642
V9 -0.01639 -0.02356 -0.00812
V10 0.00813 0.00852 -0.03098
V11 -0.00109 -0.00117 0.01032
V12 0.00400 -0.00040 0.00950
Ag1 -0.00877 0.01942 -0.01149
Ag2 -0.01380 0.00415 0.01266
Ag3 -0.00078 0.00163 0.00049
Ag4 -0.00537 0.00083 0.00642
Au1 -0.00260 -0.00035 0.00307
Au2 0.01195 0.03835 0.01872
Au3 -0.00072 0.00307 0.00071
Au4 -0.00182 -0.00127 0.00096
Tl1 -0.00131 -0.00535 -0.00262
Tl2 -0.00194 0.00097 -0.00196

V6 moved by 0.00054 -0.01499 0.00003
O1 0.00503 0.00726 -0.00553
O2 0.00995 0.01085 0.00097
O3 0.00058 0.00079 0.00102
O4 0.01283 0.00719 0.00463
O5 0.00223 0.00577 -0.01518
O6 -0.00013 -0.00049 -0.00364
O7 0.00465 0.00417 -0.00535
O8 -0.00259 -0.00036 -0.00137
O9 0.00294 0.00029 0.00218
O10 0.00237 -0.00907 -0.00587
O11 0.00124 -0.00105 -0.00021
O12 -0.00361 0.01267 0.00324
O13 0.00908 0.00099 0.00471
O14 0.03632 0.03834 0.03438
O15 0.00259 -0.00716 -0.00263
O16 0.00118 0.00204 0.00131
O17 -0.01162 -0.04172 0.02507
O18 0.05055 -0.05361 0.01583
O19 -0.01637 -0.02898 0.00081
O20 -0.00440 0.00105 0.00035
O21 0.00856 0.00931 -0.00973
O22 0.04625 -0.22760 -0.06521
O23 0.00077 0.00278 0.00117
O24 -0.00183 0.01816 0.00776
O25 -0.00269 -0.00232 0.00595
O26 0.00217 0.00113 -0.00131
O27 -0.00214 -0.00376 -0.00422
O28 0.00287 -0.00128 0.00244
O29 -0.00139 -0.02218 0.00199
O30 0.00714 -0.00254 0.00298
O31 -0.00088 -0.00077 -0.00613
O32 -0.00032 -0.00725 -0.00349
O33 0.00111 -0.00561 0.01444
O34 0.00065 0.00638 -0.00233
O35 0.00134 0.00066 0.00175
O36 0.00009 -0.00143 -0.00025
K1 0.00041 -0.00164 -0.00079
K2 0.00769 -0.00998 0.00566
V1 -0.00075 -0.00221 0.00629
V2 -0.00946 -0.01590 0.04588
V3 -0.00809 -0.01998 0.00145
V4 -0.01431 -0.00303 0.00034
V5 -0.02460 0.00223 -0.00575
V6 -0.05320 0.42585 -0.00265
V7 -0.06284 -0.03976 -0.03603
V8 -0.00506 -0.00583 0.00320
V9 0.00883 0.01443 0.00072
V10 -0.01458 -0.01296 0.02839
V11 0.00335 0.00466 -0.00651
V12 -0.00417 0.00797 -0.00920
Ag1 0.01005 -0.01800 0.00854
Ag2 0.01321 -0.00365 -0.01292
Ag3 -0.00017 -0.00066 -0.00147
Ag4 0.00466 -0.00083 -0.00377
Au1 0.00381 0.00008 -0.00537
Au2 -0.01544 -0.03830 -0.01867
Au3 -0.00231 -0.00185 -0.00091
Au4 0.00001 0.00191 -0.00049
Tl1 -0.00068 0.00559 0.00359
Tl2 -0.00103 -0.00079 -0.00006

V6 moved by -0.00364 -0.00546 0.01349
O1 0.00289 0.00343 0.00283
O2 0.01071 0.01556 -0.00002
O3 -0.00019 0.00252 -0.00127
O4 -0.00052 0.00119 0.00002
O5 0.00917 0.01977 -0.04844
O6 -0.00377 0.00189 -0.00804
O7 0.01310 0.00739 -0.01156
O8 -0.00418 -0.00155 -0.00346
O9 0.00236 0.00193 -0.00590
O10 0.00531 -0.01335 -0.01604
O11 0.00139 -0.00157 -0.00057
O12 0.00079 0.00224 0.00200
O13 -0.00104 -0.00079 0.00240
O14 -0.00042 -0.00347 0.01479
O15 0.00572 0.00164 0.00208
O16 0.00333 0.00094 0.00354
O17 -0.02251 -0.03671 0.05622
O18 0.02453 -0.02052 0.05375
O19 -0.01801 -0.01892 0.03178
O20 0.00394 0.00619 0.00870
O21 0.00128 0.00538 0.00712
O22 -0.00448 -0.01126 0.03452
O23 0.00031 0.00152 0.00187
O24 0.00011 0.00099 0.00104
O25 -0.00364 -0.00049 -0.00511
O26 -0.00131 -0.00352 -0.01106
O27 -0.00582 0.00679 0.00008
O28 -0.00296 -0.00205 -0.00091
O29 -0.02208 -0.01765 0.08794
O30 0.01831 -0.00033 -0.00130
O31 -0.00406 0.00239 -0.02294
O32 -0.00574 -0.01444 -0.00833
O33 -0.00201 -0.00514 -0.00151
O34 0.00118 0.02627 -0.00221
O35 0.00059 0.00023 -0.00051
O36 0.00189 -0.00644 -0.00316
K1 0.00042 -0.00149 0.00222
K2 0.00534 -0.00659 -0.00012
V1 -0.00065 -0.00704 0.01964
V2 -0.01965 -0.04068 0.10960
V3 -0.01304 -0.01205 -0.00350
V4 -0.00140 -0.00005 0.00665
V5 -0.05420 -0.01633 -0.04015
V6 0.06623 0.14451 -0.38035
V7 0.00438 0.00486 -0.01108
V8 -0.00313 -0.00270 -0.00719
V9 0.05397 0.01485 0.01747
V10 -0.04502 -0.05785 0.11534
V11 0.00639 0.00965 0.01468
V12 0.00322 0.00859 0.00259
Ag1 0.00288 -0.00511 -0.00531
Ag2 -0.00216 0.00639 0.00091
Ag3 -0.00108 -0.00020 0.00204
Ag4 -0.00201 0.00288 0.00198
Au1 -0.00612 0.00322 -0.00471
Au2 -0.00106 0.00127 -0.00303
Au3 -0.00274 -0.00240 -0.00345
Au4 0.00154 0.00486 0.00038
Tl1 0.00397 0.00352 0.00435
Tl2 -0.00033 -0.00222 0.00266

V6 moved by 0.00364 0.00546 -0.01349
O1 0.00012 0.00199 -0.00098
O2 -0.00464 -0.00997 0.00298
O3 -0.00100 0.00096 0.00280
O4 0.00080 0.00069 0.00013
O5 -0.01474 -0.01983 0.04592
O6 0.01094 -0.00159 0.00805
O7 -0.01210 -0.00762 0.01112
O8 -0.00119 -0.00227 0.00181
O9 -0.00067 -0.00243 0.00691
O10 -0.00494 0.01705 0.01920
O11 0.00047 0.00274 0.00039
O12 0.00215 -0.00454 -0.00222
O13 0.00030 0.00128 -0.00106
O14 0.00323 0.00347 -0.01572
O15 -0.00511 0.00388 -0.00165
O16 -0.00324 -0.00177 -0.00130
O17 0.03099 0.04290 -0.06745
O18 -0.01880 0.01735 -0.04949
O19 0.01525 0.01346 -0.02950
O20 -0.01316 -0.01004 -0.01266
O21 -0.00162 -0.00106 -0.00640
O22 0.00667 0.01657 -0.03105
O23 0.00145 -0.00041 0.00090
O24 0.00152 -0.00356 0.00016
O25 -0.00209 0.00036 0.00226
O26 0.00475 0.00968 0.00879
O27 0.00663 -0.00276 0.00163
O28 0.00392 0.00145 0.00191
O29 0.02312 0.01216 -0.07537
O30 -0.00988 -0.00492 0.00836
O31 0.00501 -0.00613 0.02071
O32 0.00999 0.00825 0.00601
O33 0.00119 0.00657 0.00156
O34 -0.00098 -0.01996 0.00501
O35 0.00022 0.00148 0.00165
O36 -0.00072 0.00495 0.00195
K1 -0.00037 0.00032 -0.00364
K2 -0.00565 0.00537 0.00133
V1 0.00380 0.00624 -0.01796
V2 0.01332 0.03387 -0.11691
V3 0.00799 0.00841 0.00113
V4 -0.00014 -0.00088 -0.00071
V5 0.06112 0.01288 0.03973
V6 -0.08127 -0.15019 0.36799
V7 -0.00052 -0.00176 0.01280
V8 0.00367 0.00207 0.00393
V9 -0.06004 -0.02382 -0.02401
V10 0.03768 0.05270 -0.11596
V11 -0.00400 -0.00594 -0.01069
V12 -0.00340 -0.00099 -0.00234
Ag1 -0.00172 0.00673 0.00209
Ag2 0.00148 -0.00598 -0.00103
Ag3 0.00012 0.00116 -0.00303
Ag4 0.00131 -0.00284 0.00060
Au1 0.00712 -0.00343 0.00253
Au2 -0.00219 -0.00067 0.00348
Au3 -0.00032 0.00357 0.00326
Au4 -0.00335 -0.00423 0.00003
Tl1 -0.00597 -0.00333 -0.00330
Tl2 -0.00263 0.00236 -0.00471

V7 moved by 0.01500 0.00003 0.00002
O1 -0.00184 0.00058 0.01126
O2 0.01098 0.00769 0.00494
O3 -0.00050 0.00201 0.00128
O4 -0.00376 0.00161 -0.00095
O5 -0.00239 -0.00041 0.00189
O6 0.00322 0.00022 -0.00118
O7 -0.00027 0.00198 0.00444
O8 -0.00337 -0.00080 -0.00112
O9 -0.00384 -0.00220 0.00879
O10 0.00020 -0.00016 0.00004
O11 0.00072 -0.00057 0.00025
O12 0.00453 -0.00834 0.00084
O13 0.01140 -0.01181 -0.01041
O14 0.30335 0.09126 0.11634
O15 0.00027 0.00641 0.00182
O16 -0.02112 0.00206 -0.00104
O17 0.01063 0.00027 -0.00992
O18 0.00077 -0.00979 -0.00226
O19 0.01638 0.00399 0.00371
O20 -0.00834 0.00316 0.00027
O21 0.06226 0.01411 -0.04930
O22 0.00768 -0.01357 -0.00274
O23 0.00181 -0.00770 0.00067
O24 0.10110 -0.12863 -0.03214
O25 0.00373 0.00434 -0.00193
O26 0.00367 0.00421 0.00327
O27 0.00096 0.00331 0.00105
O28 -0.00531 -0.00036 -0.00611
O29 0.00379 -0.01186 0.00795
O30 0.00280 -0.00352 0.00453
O31 0.00228 -0.00258 0.00116
O32 0.00579 0.00114 -0.00082
O33 0.03220 -0.00671 0.02518
O34 -0.00069 0.00079 0.00132
O35 0.00527 -0.00648 -0.00515
O36 0.00033 0.00034 0.00135
K1 0.00040 -0.00115 -0.00077
K2 0.00820 -0.00316 0.00926
V1 0.00165 -0.00067 -0.00262
V2 -0.00383 -0.00644 0.00150
V3 -0.00439 0.00852 -0.03145
V4 0.00521 0.00270 0.00125
V5 0.00449 -0.02124 -0.01428
V6 -0.03277 0.06353 0.01877
V7 -0.59540 0.01082 -0.04122
V8 0.06188 0.03330 -0.03949
V9 -0.01239 -0.01172 -0.00113
V10 -0.00041 0.00323 -0.01011
V11 0.00546 0.00459 -0.01642
V12 -0.00941 -0.01121 0.06714
Ag1 -0.00339 -0.00408 0.00121
Ag2 -0.00116 0.00084 -0.00029
Ag3 -0.00013 -0.00344 -0.00690
Ag4 0.02344 -0.00310 -0.01514
Au1 0.00423 -0.00129 -0.00160
Au2 -0.00031 0.00105 0.00071
Au3 0.00277 -0.00111 0.00032
Au4 0.00057 0.00169 0.00069
Tl1 0.00076 0.00155 0.00263
Tl2 -0.00028 0.00279 0.00060

V7 moved by -0.01500 -0.00003 -0.00002
O1 0.00487 0.00481 -0.00926
O2 -0.00487 -0.00193 -0.00191
O3 -0.00065 0.00140 0.00029
O4 0.00418 0.00036 0.00120
O5 -0.00311 0.00044 -0.00448
O6 0.00402 0.00007 0.00118
O7 0.00147 -0.00218 -0.00483
O8 -0.00191 -0.00298 -0.00046
O9 0.00559 0.00161 -0.00753
O10 0.00013 0.00386 0.00303
O11 0.00117 0.00177 -0.00042
O12 -0.00163 0.00621 -0.00097
O13 -0.00791 0.01249 0.01274
O14 -0.32323 -0.10337 -0.12949
O15 0.00041 -0.00090 -0.00133
O16 0.02112 -0.00296 0.00324
O17 -0.00804 -0.00052 0.00923
O18 0.00240 0.00720 0.00477
O19 -0.01776 -0.00821 -0.00110
O20 -0.00056 -0.00679 -0.00393
O21 -0.06202 -0.00912 0.04664
O22 -0.00571 0.01659 0.00530
O23 0.00006 0.00860 0.00210
O24 -0.09953 0.12932 0.03353
O25 -0.00927 -0.00441 -0.00072
O26 -0.00048 0.00200 -0.00547
O27 -0.00006 0.00065 0.00059
O28 0.00647 -0.00026 0.00707
O29 -0.00122 0.00957 -0.01101
O30 0.00551 -0.00163 0.00240
O31 -0.00125 -0.00136 -0.00307
O32 -0.00131 -0.00709 -0.00136
O33 -0.03378 0.00803 -0.02486
O34 0.00073 0.00570 0.00167
O35 -0.00429 0.00810 0.00625
O36 0.00079 -0.00174 -0.00243
K1 -0.00035 -0.00003 -0.00065
K2 -0.00849 0.00197 -0.00816
V1 0.00141 -0.00006 0.00417
V2 -0.00289 -0.00117 -0.00734
V3 -0.00058 -0.01231 0.02860
V4 -0.00693 -0.00364 0.00448
V5 0.00072 0.01722 0.01310
V6 0.02519 -0.06521 -0.02309
V7 0.61706 0.00058 0.05763
V8 -0.06042 -0.03312 0.03561
V9 0.00478 0.00274 -0.00588
V10 -0.00615 -0.00802 0.00800
V11 -0.00266 -0.00082 0.01952
V12 0.00845 0.01856 -0.06589
Ag1 0.00450 0.00546 -0.00418
Ag2 0.00048 -0.00033 0.00011
Ag3 -0.00072 0.00428 0.00566
Ag4 -0.02404 0.00310 0.01790
Au1 -0.00317 0.00095 -0.00050
Au2 -0.00287 -0.00078 -0.00046
Au3 -0.00582 0.00238 -0.00049
Au4 -0.00235 -0.00104 -0.00027
Tl1 -0.00288 -0.00145 -0.00183
Tl2 -0.00267 -0.00262 -0.00264

V7 moved by -0.00054 0.01499 -0.00003
O1 -0.00155 0.00010 0.00842
O2 0.00661 0.00684 0.00475
O3 0.00046 -0.00221 -0.00167
O4 0.00020 0.00094 0.00080
O5 -0.00277 -0.00046 -0.00164
O6 0.00281 0.00044 -0.00112
O7 -0.00157 0.00625 -0.00220
O8 -0.00348 -0.00205 -0.00094
O9 -0.00031 -0.00502 0.01204
O10 -0.00036 0.00019 -0.00031
O11 0.00114 -0.00051 0.00060
O12 0.00121 -0.00383 0.00473
O13 -0.03003 0.02055 -0.01486
O14 0.10787 0.10901 0.06207
O15 0.00353 0.00028 -0.00364
O16 -0.00757 0.00373 -0.00060
O17 0.00201 0.00227 -0.01092
O18 -0.00136 -0.00296 -0.00118
O19 0.01757 -0.03276 -0.01410
O20 -0.00198 0.00419 -0.00179
O21 -0.00224 0.03092 0.00063
O22 0.00195 -0.00874 -0.00286
O23 -0.00630 0.00446 0.00324
O24 -0.12803 0.41431 0.11031
O25 0.00141 0.00100 0.00451
O26 -0.00099 -0.00025 0.00245
O27 0.00309 -0.01368 0.00115
O28 0.00167 -0.00144 -0.00215
O29 -0.00465 -0.00979 0.00561
O30 0.00589 -0.00469 0.00491
O31 -0.00214 -0.00554 0.00569
O32 0.00653 -0.00326 0.00181
O33 0.00313 0.05481 -0.03974
O34 0.00372 -0.01111 -0.00222
O35 -0.00452 0.00888 -0.00204
O36 -0.00215 0.00542 0.00364
K1 -0.00021 -0.00050 -0.00160
K2 0.00098 -0.00408 0.00255
V1 0.00058 0.00496 -0.00002
V2 -0.00300 -0.00694 0.00419
V3 0.00069 0.00422 -0.03162
V4 0.00051 0.00207 -0.00395
V5 -0.01530 -0.01801 0.03237
V6 0.00757 0.03848 0.02030
V7 0.03950 -0.68140 -0.10061
V8 0.03285 -0.00378 -0.01261
V9 -0.00937 0.03794 -0.02991
V10 -0.00231 0.01595 -0.00536
V11 0.01044 0.01144 -0.03314
V12 -0.01956 -0.01909 0.01181
Ag1 0.00229 0.03414 -0.00921
Ag2 -0.00025 0.00177 -0.00010
Ag3 -0.00673 0.01124 0.02280
Ag4 0.00605 -0.00687 -0.00307
Au1 -0.00021 -0.00020 -0.00131
Au2 -0.00127 0.00134 0.00093
Au3 -0.00860 0.00465 0.00021
Au4 -0.00049 0.00052 0.00015
Tl1 -0.00137 0.00152 0.00248
Tl2 -0.00169 0.00435 0.00133

V7 moved by 0.00054 -0.01499 0.00003
O1 0.00477 0.00549 -0.00680
O2 -0.00049 -0.00113 -0.00195
O3 -0.00161 0.00557 0.00318
O4 0.00029 0.00106 -0.00055
O5 -0.00269 0.00049 -0.00105
O6 0.00445 -0.00017 0.00111
O7 0.00280 -0.00648 0.00170
O8 -0.00188 -0.00179 -0.00072
O9 0.00215 0.00453 -0.01107
O10 0.00072 0.00352 0.00337
O11 0.00073 0.00177 -0.00078
O12 0.00161 0.00199 -0.00491
O13 0.02937 -0.01915 0.01659
O14 -0.10954 -0.10657 -0.06388
O15 -0.00285 0.00509 0.00409
O16 0.00774 -0.00456 0.00281
O17 0.00051 -0.00269 0.01031
O18 0.00465 0.00035 0.00376
O19 -0.01902 0.02790 0.01697
O20 -0.00693 -0.00805 -0.00197
O21 0.00199 -0.02581 -0.00055
O22 -0.00011 0.01201 0.00551
O23 0.00786 -0.00314 -0.00033
O24 0.11658 -0.38308 -0.09675
O25 -0.00714 -0.00118 -0.00720
O26 0.00442 0.00641 -0.00462
O27 -0.00222 0.01757 0.00045
O28 -0.00058 0.00082 0.00321
O29 0.00728 0.00751 -0.00873
O30 0.00251 -0.00048 0.00203
O31 0.00319 0.00180 -0.00778
O32 -0.00224 -0.00282 -0.00404
O33 -0.00431 -0.05354 0.04241
O34 -0.00359 0.01747 0.00516
O35 0.00520 -0.00693 0.00322
O36 0.00331 -0.00667 -0.00488
K1 0.00029 -0.00065 0.00020
K2 -0.00119 0.00291 -0.00133
V1 0.00250 -0.00562 0.00181
V2 -0.00378 -0.00054 -0.00996
V3 -0.00581 -0.00852 0.02973
V4 -0.00231 -0.00316 0.00987
V5 0.02078 0.01472 -0.03352
V6 -0.01508 -0.04053 -0.02500
V7 -0.01815 0.64814 0.08873
V8 -0.03249 0.00260 0.00941
V9 0.00219 -0.04753 0.02311
V10 -0.00447 -0.02065 0.00343
V11 -0.00807 -0.00800 0.03723
V12 0.01953 0.02668 -0.01209
Ag1 -0.00111 -0.03206 0.00594
Ag2 -0.00041 -0.00128 -0.00007
Ag3 0.00571 -0.01033 -0.02365
Ag4 -0.00656 0.00696 0.00554
Au1 0.00121 -0.00011 -0.00081
Au2 -0.00195 -0.00112 -0.00069
Au3 0.00556 -0.00350 -0.00042
Au4 -0.00134 0.00010 0.00027
Tl1 -0.00077 -0.00144 -0.00169
Tl2 -0.00126 -0.00422 -0.00338

V7 moved by -0.00364 -0.00546 0.01349
O1 0.01382 0.01210 -0.00998
O2 -0.00280 -0.00235 -0.00930
O3 -0.00036 0.00099 -0.00075
O4 -0.00083 0.00211 -0.00223
O5 -0.00116 0.00200 -0.00662
O6 0.00397 -0.00094 -0.00079
O7 0.00646 -0.00339 -0.01206
O8 -0.00307 -0.00165 -0.00271
O9 0.00923 0.01372 -0.03101
O10 0.00212 -0.00313 -0.00101
O11 0.00158 0.00100 -0.00218
O12 -0.00105 0.01352 -0.00530
O13 -0.00835 -0.01297 0.03379
O14 -0.00695 -0.01211 0.01691
O15 0.00130 -0.00341 -0.00235
O16 0.01246 -0.00462 0.00592
O17 -0.00201 -0.00517 -0.00062
O18 0.00179 -0.00247 0.00152
O19 -0.00585 -0.00973 0.02117
O20 0.00021 -0.00791 0.00068
O21 -0.03111 -0.01773 0.07972
O22 -0.00033 0.00317 0.00283
O23 0.00304 0.00358 0.00514
O24 -0.00695 -0.02152 0.03749
O25 -0.00790 0.00325 -0.02209
O26 0.01127 0.01142 -0.00226
O27 -0.00032 0.01059 0.00377
O28 -0.01152 0.00240 -0.00025
O29 0.00383 0.00128 0.00536
O30 0.00406 -0.00138 0.00384
O31 0.00040 0.00883 -0.00767
O32 -0.00198 0.00488 0.00189
O33 -0.01245 -0.05312 0.09758
O34 -0.00050 0.00688 0.00277
O35 -0.00230 -0.00366 -0.00051
O36 0.00706 -0.00920 -0.01213
K1 0.00047 -0.00210 0.00172
K2 0.00278 0.00054 0.00160
V1 -0.00068 -0.00355 0.01238
V2 -0.00644 0.00532 0.00760
V3 -0.01676 -0.03631 0.08348
V4 -0.00464 -0.00854 0.02336
V5 -0.00589 0.03503 0.00754
V6 -0.00182 0.00201 -0.01442
V7 0.09721 0.15738 -0.35529
V8 -0.05925 -0.00697 -0.03116
V9 0.00283 -0.04299 -0.02077
V10 -0.00464 -0.01357 -0.00034
V11 -0.02974 -0.03101 0.09070
V12 0.06337 0.01519 0.01261
Ag1 0.00318 -0.00630 -0.00509
Ag2 -0.00066 -0.00061 0.00245
Ag3 -0.00260 0.00709 -0.00008
Ag4 -0.00696 0.00159 -0.00166
Au1 0.00077 0.00040 -0.00363
Au2 -0.00092 -0.00025 0.00004
Au3 -0.00256 -0.00001 -0.00088
Au4 -0.00011 0.00199 0.00108
Tl1 -0.00097 0.00082 0.00267
Tl2 -0.00084 -0.00040 -0.00246

V7 moved by 0.00364 0.00546 -0.01349
O1 -0.01090 -0.00667 0.01181
O2 0.00898 0.00813 0.01226
O3 -0.00081 0.00250 0.00234
O4 0.00120 -0.00012 0.00244
O5 -0.00430 -0.00196 0.00405
O6 0.00328 0.00123 0.00077
O7 -0.00530 0.00329 0.01171
O8 -0.00225 -0.00211 0.00110
O9 -0.00757 -0.01417 0.03212
O10 -0.00178 0.00680 0.00406
O11 0.00029 0.00020 0.00199
O12 0.00402 -0.01567 0.00504
O13 0.00601 0.01343 -0.03287
O14 0.01247 0.01389 -0.01647
O15 -0.00061 0.00886 0.00283
O16 -0.01270 0.00385 -0.00372
O17 0.00475 0.00481 -0.00025
O18 0.00142 -0.00016 0.00102
O19 0.00455 0.00563 -0.01828
O20 -0.00921 0.00425 -0.00447
O21 0.03768 0.02472 -0.09053
O22 0.00223 -0.00004 -0.00025
O23 -0.00122 -0.00257 -0.00241
O24 0.01003 0.01640 -0.03665
O25 0.00212 -0.00334 0.01911
O26 -0.00775 -0.00522 0.00021
O27 0.00122 -0.00653 -0.00211
O28 0.01241 -0.00296 0.00114
O29 -0.00115 -0.00377 -0.00831
O30 0.00427 -0.00378 0.00311
O31 0.00065 -0.01249 0.00567
O32 0.00627 -0.01073 -0.00399
O33 0.01159 0.04753 -0.08411
O34 0.00051 -0.00039 0.00022
O35 0.00318 0.00525 0.00169
O36 -0.00587 0.00774 0.01102
K1 -0.00040 0.00092 -0.00314
K2 -0.00291 -0.00176 -0.00031
V1 0.00376 0.00271 -0.01079
V2 -0.00033 -0.01296 -0.01335
V3 0.01192 0.03277 -0.08703
V4 0.00296 0.00753 -0.01743
V5 0.01130 -0.03930 -0.00860
V6 -0.00571 -0.00309 0.01034
V7 -0.10526 -0.14897 0.35410
V8 0.06108 0.00684 0.02826
V9 -0.01014 0.03317 0.01331
V10 -0.00200 0.00872 -0.00191
V11 0.03161 0.03399 -0.08579
V12 -0.06247 -0.00728 -0.01174
Ag1 -0.00214 0.00790 0.00216
Ag2 -0.00002 0.00110 -0.00264
Ag3 0.00166 -0.00610 -0.00109
Ag4 0.00665 -0.00152 0.00400
Au1 0.00026 -0.00074 0.00153
Au2 -0.00225 0.00052 0.00021
Au3 -0.00038 0.00118 0.00068
Au4 -0.00167 -0.00134 -0.00066
Tl1 -0.00114 -0.00071 -0.00185
Tl2 -0.00213 0.00053 0.00038

V8 moved by 0.01500 0.00003 0.00002
O1 0.03396 -0.00260 0.00723
O2 -0.00356 0.00075 -0.00518
O3 -0.00006 0.00155 0.00019
O4 0.00135 0.00016 0.00299
O5 -0.00177 0.00039 -0.00762
O6 0.00371 -0.00009 0.00079
O7 0.00440 -0.00297 -0.00430
O8 -0.00087 -0.00172 0.00129
O9 0.00841 0.00022 -0.00095
O10 0.00097 0.00017 -0.00005
O11 0.00257 -0.00201 0.00094
O12 0.00030 0.00330 -0.00535
O13 0.03630 0.01753 -0.01679
O14 -0.01799 -0.00850 -0.00327
O15 0.00137 0.00251 0.00022
O16 0.24356 0.00145 0.05871
O17 0.00197 -0.00376 -0.00222
O18 -0.00031 -0.00086 0.00051
O19 0.00061 -0.00833 -0.00075
O20 0.01410 0.01361 0.00570
O21 0.00799 -0.00258 -0.00701
O22 -0.00018 0.00068 0.00108
O23 0.10326 -0.14068 -0.03322
O24 -0.00893 0.00311 0.00664
O25 -0.00647 -0.00521 0.00864
O26 0.00055 -0.00114 -0.00039
O27 0.00037 0.00398 0.00299
O28 0.01147 0.00106 0.00297
O29 -0.00211 -0.00516 0.00237
O30 0.00481 -0.00177 0.00304
O31 -0.00188 -0.00363 -0.00032
O32 0.00200 -0.00656 -0.00057
O33 -0.00180 -0.00395 0.00896
O34 -0.00325 -0.01099 -0.00438
O35 -0.00030 0.00658 0.00656
O36 -0.00027 -0.00026 -0.00098
K1 0.00021 -0.00059 -0.00049
K2 0.01054 -0.00693 -0.00990
V1 -0.00037 -0.00014 0.00164
V2 -0.00521 0.00081 0.00356
V3 -0.00862 -0.02033 0.05764
V4 0.00154 0.01022 -0.01881
V5 -0.02113 0.01328 0.00246
V6 -0.00053 0.00448 -0.00291
V7 0.06265 0.03601 -0.03548
V8 -0.52886 0.09896 -0.00660
V9 0.00035 -0.00263 -0.00483
V10 -0.00368 0.01093 0.00371
V11 0.00796 0.00265 0.00113
V12 0.00209 0.01262 -0.03752
Ag1 0.01088 -0.00661 -0.00317
Ag2 -0.00013 -0.00122 0.00087
Ag3 0.00242 -0.00127 -0.00052
Ag4 0.01435 -0.01404 0.01449
Au1 0.00013 -0.00249 0.00113
Au2 0.00036 0.00079 0.00101
Au3 0.03200 0.02740 0.01794
Au4 -0.00100 -0.00049 -0.00028
Tl1 -0.00156 -0.00048 -0.00122
Tl2 -0.00874 -0.00522 -0.01232

V8 moved by -0.01500 -0.00003 -0.00002
O1 -0.02979 0.00827 -0.00473
O2 0.00964 0.00498 0.00802
O3 -0.00115 0.00188 0.00140
O4 -0.00068 0.00181 -0.00266
O5 -0.00371 -0.00035 0.00497
O6 0.00365 0.00039 -0.00070
O7 -0.00326 0.00282 0.00399
O8 -0.00448 -0.00215 -0.00296
O9 -0.00673 -0.00073 0.00203
O10 -0.00061 0.00354 0.00314
O11 -0.00075 0.00338 -0.00114
O12 0.00253 -0.00541 0.00520
O13 -0.03608 -0.01768 0.01994
O14 0.02055 0.00944 0.00271
O15 -0.00065 0.00301 0.00026
O16 -0.21877 -0.00246 -0.04863
O17 0.00063 0.00344 0.00159
O18 0.00356 -0.00173 0.00203
O19 -0.00188 0.00373 0.00325
O20 -0.02262 -0.01671 -0.00918
O21 -0.01259 0.00555 0.00614
O22 0.00200 0.00260 0.00153
O23 -0.09906 0.14517 0.03784
O24 0.01047 -0.00552 -0.00540
O25 0.00066 0.00502 -0.01148
O26 0.00288 0.00736 -0.00174
O27 0.00050 0.00000 -0.00133
O28 -0.01027 -0.00165 -0.00200
O29 0.00465 0.00290 -0.00553
O30 0.00358 -0.00339 0.00387
O31 0.00285 -0.00017 -0.00164
O32 0.00235 0.00046 -0.00161
O33 0.00109 0.00555 -0.00898
O34 0.00344 0.01747 0.00736
O35 0.00103 -0.00471 -0.00527
O36 0.00142 -0.00120 -0.00025
K1 -0.00018 -0.00059 -0.00093
K2 -0.01059 0.00563 0.01084
V1 0.00357 -0.00057 -0.00005
V2 -0.00165 -0.00836 -0.00944
V3 0.00368 0.01651 -0.06033
V4 -0.00343 -0.01154 0.02501
V5 0.02607 -0.01728 -0.00341
V6 -0.00672 -0.00647 -0.00143
V7 -0.05964 -0.03366 0.03722
V8 0.50443 -0.10106 -0.00772
V9 -0.00760 -0.00648 -0.00236
V10 -0.00297 -0.01562 -0.00570
V11 -0.00550 0.00095 0.00279
V12 -0.00233 -0.00518 0.03777
Ag1 -0.00967 0.00838 0.00008
Ag2 -0.00051 0.00171 -0.00103
Ag3 -0.00334 0.00220 -0.00048
Ag4 -0.01484 0.01389 -0.01172
Au1 0.00087 0.00221 -0.00315
Au2 -0.00358 -0.00055 -0.00075
Au3 -0.03484 -0.02587 -0.01785
Au4 -0.00081 0.00113 0.00065
Tl1 -0.00059 0.00053 0.00197
Tl2 0.00570 0.00522 0.00997

V8 moved by -0.00054 0.01499 -0.00003
O1 0.00075 0.02949 0.01440
O2 0.00632 0.00703 0.00251
O3 0.00116 0.00148 -0.00037
O4 -0.00318 0.00017 0.00207
O5 -0.00307 0.00023 -0.00150
O6 -0.00084 0.00010 -0.00360
O7 -0.00002 0.00534 -0.00882
O8 -0.00149 0.00039 0.00149
O9 0.00278 -0.00195 0.00752
O10 -0.00052 0.00328 0.00115
O11 0.00163 -0.00121 0.00273
O12 0.00263 0.00633 0.00609
O13 0.01440 0.06362 -0.03621
O14 -0.00127 -0.00359 -0.00190
O15 0.00091 -0.00873 -0.00488
O16 -0.01495 0.04349 0.00394
O17 -0.00438 0.00081 -0.00361
O18 0.00342 -0.00216 0.00093
O19 -0.00634 -0.00815 0.00684
O20 -0.01802 -0.03544 -0.01575
O21 0.01874 0.03931 0.00640
O22 0.00135 -0.00230 0.00062
O23 -0.16538 0.49402 0.13220
O24 -0.00078 0.01201 0.00120
O25 -0.00938 -0.00814 0.01260
O26 0.00235 0.00188 0.00021
O27 0.00412 -0.01123 -0.00322
O28 0.00743 -0.00048 0.00599
O29 0.00032 -0.00250 0.00031
O30 0.00486 -0.00431 0.00482
O31 0.00037 -0.00272 -0.00043
O32 -0.00187 -0.00820 -0.00151
O33 -0.00464 -0.00298 0.00458
O34 0.00173 0.00129 0.00103
O35 -0.00232 0.01002 0.00792
O36 0.00020 -0.00054 0.00038
K1 0.00007 0.00073 -0.00137
K2 -0.00397 -0.00247 0.00396
V1 -0.00217 -0.00206 0.00402
V2 0.00221 -0.00738 0.00055
V3 -0.01663 -0.02460 -0.00362
V4 0.00797 0.01505 -0.02852
V5 0.03926 0.02306 0.02579
V6 -0.00340 0.00436 -0.00245
V7 0.03255 -0.00179 0.00253
V8 0.13073 -0.69153 -0.11155
V9 -0.00186 0.01106 -0.00507
V10 -0.00409 0.00114 -0.00144
V11 0.00361 0.00401 -0.00472
V12 0.01017 0.01739 -0.04654
Ag1 -0.01959 0.01015 -0.00152
Ag2 -0.00079 0.00276 -0.00134
Ag3 -0.00022 -0.00014 0.00070
Ag4 -0.00430 -0.00082 0.00031
Au1 -0.00455 0.00754 -0.00756
Au2 -0.00086 0.00134 0.00033
Au3 0.00054 0.00207 0.00191
Au4 -0.00170 -0.00103 0.00044
Tl1 -0.00222 0.00141 0.00082
Tl2 0.00208 0.01403 0.02821

V8 moved by 0.00054 -0.01499 0.00003
O1 0.00239 -0.02263 -0.01351
O2 -0.00017 -0.00131 0.00034
O3 -0.00232 0.00191 0.00191
O4 0.00383 0.00183 -0.00184
O5 -0.00241 -0.00020 -0.00115
O6 0.00811 0.00018 0.00359
O7 0.00122 -0.00560 0.00849
O8 -0.00389 -0.00425 -0.00314
O9 -0.00115 0.00148 -0.00672
O10 0.00087 0.00045 0.00194
O11 0.00013 0.00278 -0.00280
O12 0.00031 -0.00834 -0.00609
O13 -0.01643 -0.06390 0.04049
O14 0.00413 0.00451 0.00138
O15 -0.00020 0.01431 0.00538
O16 0.01423 -0.04288 -0.00124
O17 0.00701 -0.00117 0.00299
O18 -0.00020 -0.00046 0.00162
O19 0.00517 0.00348 -0.00430
O20 0.00944 0.03197 0.01226
O21 -0.01983 -0.03457 -0.00574
O22 0.00048 0.00561 0.00202
O23 0.15059 -0.45587 -0.11532
O24 0.00249 -0.01443 0.00006
O25 0.00366 0.00805 -0.01566
O26 0.00106 0.00437 -0.00238
O27 -0.00317 0.01508 0.00483
O28 -0.00644 -0.00010 -0.00501
O29 0.00227 0.00022 -0.00346
O30 0.00346 -0.00086 0.00211
O31 0.00065 -0.00110 -0.00158
O32 0.00631 0.00223 -0.00071
O33 0.00394 0.00449 -0.00449
O34 -0.00165 0.00532 0.00198
O35 0.00315 -0.00818 -0.00686
O36 0.00095 -0.00090 -0.00159
K1 -0.00002 -0.00189 -0.00002
K2 0.00373 0.00140 -0.00275
V1 0.00531 0.00141 -0.00237
V2 -0.00900 -0.00017 -0.00642
V3 0.01184 0.02061 0.00132
V4 -0.00999 -0.01679 0.03510
V5 -0.03479 -0.02728 -0.02708
V6 -0.00391 -0.00629 -0.00189
V7 -0.02954 0.00465 -0.00125
V8 -0.10981 0.65228 0.09109
V9 -0.00558 -0.02010 -0.00213
V10 -0.00250 -0.00599 -0.00058
V11 -0.00126 -0.00045 0.00863
V12 -0.01062 -0.01016 0.04757
Ag1 0.02063 -0.00845 -0.00156
Ag2 0.00013 -0.00225 0.00116
Ag3 -0.00072 0.00109 -0.00169
Ag4 0.00362 0.00099 0.00214
Au1 0.00566 -0.00802 0.00559
Au2 -0.00238 -0.00111 -0.00012
Au3 -0.00381 -0.00147 -0.00239
Au4 -0.00012 0.00165 0.00001
Tl1 0.00010 -0.00137 -0.00004
Tl2 -0.00503 -0.01388 -0.03006

V8 moved by -0.00364 -0.00546 0.01349
O1 -0.02019 -0.00287 0.08099
O2 -0.00447 -0.00953 -0.00458
O3 0.00040 -0.00398 -0.00236
O4 0.01714 0.00523 -0.00421
O5 -0.00328 0.00004 -0.00556
O6 0.00498 -0.00086 -0.00106
O7 -0.00188 -0.00843 0.00016
O8 -0.00728 -0.00856 -0.01134
O9 -0.00513 0.00550 -0.02352
O10 0.00053 -0.00289 -0.00035
O11 -0.00123 0.01925 -0.00527
O12 -0.00345 0.00024 0.00115
O13 -0.01547 -0.04756 0.06016
O14 0.01037 0.01206 0.00925
O15 -0.00005 0.00541 0.00154
O16 0.00189 -0.00710 0.02660
O17 0.00105 -0.00153 0.00216
O18 0.00234 -0.00136 0.00208
O19 -0.00027 0.00166 0.00806
O20 -0.00506 -0.00549 0.00987
O21 -0.01248 -0.01185 0.03587
O22 0.00043 0.00722 0.00387
O23 -0.01030 -0.01387 0.04591
O24 0.00559 -0.00544 0.00221
O25 0.01055 0.01956 -0.05025
O26 0.00034 0.00400 -0.00417
O27 0.00029 0.00466 0.00203
O28 -0.01280 0.00140 -0.01277
O29 0.00280 0.00005 -0.00025
O30 0.00271 -0.00219 0.00309
O31 0.00109 0.00053 -0.00746
O32 0.00642 0.00665 -0.00151
O33 0.01407 0.00984 -0.01406
O34 -0.00031 0.00200 0.00113
O35 0.00670 -0.01158 -0.01470
O36 0.00072 0.00011 -0.00361
K1 0.00011 -0.00177 0.00285
K2 -0.00879 0.00629 -0.00017
V1 0.00780 0.00807 0.01315
V2 -0.00598 0.00507 0.00084
V3 0.05845 0.02362 0.01711
V4 -0.03438 -0.05756 0.11452
V5 0.00483 0.00196 -0.01612
V6 -0.00292 -0.00861 -0.00870
V7 -0.05958 -0.01763 -0.03401
V8 0.09262 0.13095 -0.36196
V9 -0.01125 -0.01361 -0.00419
V10 -0.00220 -0.00322 0.00331
V11 -0.00220 -0.00667 0.02449
V12 -0.02800 -0.03281 0.12115
Ag1 0.00103 0.00187 -0.00509
Ag2 0.00157 -0.00233 0.00164
Ag3 -0.00233 0.00227 0.00099
Ag4 0.00574 -0.00146 0.00192
Au1 0.00302 -0.00270 -0.00332
Au2 -0.00445 -0.00272 -0.00259
Au3 0.00076 0.00214 -0.00247
Au4 0.00237 0.00342 0.00121
Tl1 -0.00236 -0.00218 0.00415
Tl2 -0.00069 0.00729 0.00219

V8 moved by 0.00364 0.00546 -0.01349
O1 0.02541 0.01078 -0.09564
O2 0.01070 0.01540 0.00760
O3 -0.00161 0.00747 0.00397
O4 -0.01665 -0.00329 0.00455
O5 -0.00220 0.00001 0.00306
O6 0.00236 0.00118 0.00114
O7 0.00313 0.00841 -0.00055
O8 0.00200 0.00486 0.00988
O9 0.00694 -0.00605 0.02487
O10 -0.00019 0.00662 0.00344
O11 0.00296 -0.01788 0.00518
O12 0.00642 -0.00246 -0.00141
O13 0.00952 0.04021 -0.04796
O14 -0.00740 -0.01100 -0.00984
O15 0.00076 0.00014 -0.00106
O16 -0.00348 0.00560 -0.02542
O17 0.00154 0.00123 -0.00282
O18 0.00090 -0.00125 0.00045
O19 -0.00095 -0.00626 -0.00547
O20 -0.00384 0.00243 -0.01348
O21 0.01390 0.01697 -0.03458
O22 0.00139 -0.00394 -0.00127
O23 0.01257 0.01181 -0.04448
O24 -0.00391 0.00282 -0.00095
O25 -0.01619 -0.01964 0.04760
O26 0.00314 0.00233 0.00207
O27 0.00055 -0.00053 -0.00031
O28 0.01373 -0.00196 0.01376
O29 -0.00020 -0.00226 -0.00295
O30 0.00568 -0.00296 0.00385
O31 -0.00006 -0.00432 0.00559
O32 -0.00195 -0.01252 -0.00063
O33 -0.01466 -0.00822 0.01409
O34 0.00047 0.00464 0.00196
O35 -0.00597 0.01350 0.01586
O36 0.00046 -0.00158 0.00242
K1 -0.00005 0.00058 -0.00429
K2 0.00869 -0.00753 0.00145
V1 -0.00481 -0.00899 -0.01177
V2 -0.00083 -0.01273 -0.00678
V3 -0.06474 -0.02759 -0.02004
V4 0.03306 0.05692 -0.11005
V5 0.00017 -0.00599 0.01529
V6 -0.00437 0.00662 0.00442
V7 0.06168 0.02026 0.03541
V8 -0.08731 -0.12338 0.36679
V9 0.00385 0.00425 -0.00316
V10 -0.00448 -0.00182 -0.00550
V11 0.00438 0.01028 -0.02081
V12 0.02745 0.03958 -0.11957
Ag1 0.00037 -0.00031 0.00203
Ag2 -0.00223 0.00285 -0.00179
Ag3 0.00137 -0.00131 -0.00202
Ag4 -0.00631 0.00151 0.00051
Au1 -0.00195 0.00232 0.00126
Au2 0.00126 0.00298 0.00283
Au3 -0.00431 -0.00098 0.00198
Au4 -0.00418 -0.00279 -0.00077
Tl1 0.00025 0.00224 -0.00338
Tl2 -0.00231 -0.00725 -0.00455

V9 moved by 0.01500 0.00003 0.00002
O1 0.00210 0.00290 0.00327
O2 0.00213 0.00390 0.00121
O3 0.00259 -0.00484 0.00025
O4 -0.00108 0.00055 -0.00103
O5 -0.00583 -0.00257 0.00710
O6 0.00162 0.00083 -0.00077
O7 -0.00382 -0.00246 0.00886
O8 0.00560 0.00255 0.00162
O9 0.00041 0.00186 0.00483
O10 -0.00061 0.00025 0.00119
O11 0.00112 -0.00024 -0.00067
O12 0.00195 -0.00130 0.00042
O13 0.00230 -0.00768 0.00784
O14 0.00498 0.00491 -0.00011
O15 0.00019 0.00307 0.00194
O16 -0.00261 -0.00146 0.00059
O17 0.00776 0.00189 0.00100
O18 0.00136 -0.00131 -0.00445
O19 0.03023 -0.00743 0.01643
O20 -0.00435 -0.00057 0.00204
O21 0.00138 0.00172 0.00211
O22 0.00397 -0.00570 -0.00373
O23 -0.00005 0.00137 0.00231
O24 0.00122 -0.00025 0.00080
O25 0.00636 0.00036 -0.01101
O26 -0.00054 0.00743 0.00237
O27 0.10659 -0.13681 -0.01919
O28 -0.00276 -0.00627 -0.00203
O29 0.00496 -0.01099 -0.00984
O30 -0.01703 0.00245 0.00125
O31 0.06341 0.00473 -0.03989
O32 0.32105 0.10726 0.16432
O33 0.01804 0.00363 0.00193
O34 -0.00010 -0.00623 0.00065
O35 0.00657 -0.00856 -0.00198
O36 0.00050 0.00365 0.00071
K1 0.00714 -0.00164 0.00740
K2 0.00020 -0.00109 0.00046
V1 -0.00470 0.00960 -0.02486
V2 0.00118 -0.00150 -0.00503
V3 -0.00256 -0.00157 -0.00409
V4 -0.00154 -0.00332 0.00735
V5 0.00863 0.00285 -0.01777
V6 -0.01314 -0.01379 0.05291
V7 -0.00667 -0.00466 0.00299
V8 0.00415 0.00170 -0.00811
V9 -0.61292 0.01248 -0.10283
V10 0.05556 0.02419 -0.03614
V11 0.00045 -0.01827 -0.01093
V12 -0.02145 0.04968 0.01379
Ag1 -0.00559 -0.00113 -0.00422
Ag2 -0.00108 0.00023 -0.00039
Ag3 -0.00106 0.00135 -0.00040
Ag4 0.00248 -0.00024 0.00102
Au1 0.02670 -0.00363 -0.01978
Au2 -0.00068 0.00152 0.00072
Au3 -0.00071 0.00240 0.00128
Au4 0.00120 0.00182 0.00117
Tl1 -0.00015 0.00138 0.00143
Tl2 0.00483 -0.00900 0.00368

V9 moved by -0.01500 -0.00003 -0.00002
O1 0.00098 0.00261 -0.00154
O2 0.00404 0.00193 0.00169
O3 -0.00377 0.00825 0.00128
O4 0.00155 0.00144 0.00128
O5 0.00038 0.00270 -0.00996
O6 0.00566 -0.00052 0.00079
O7 0.00503 0.00244 -0.00961
O8 -0.01085 -0.00628 -0.00332
O9 0.00132 -0.00230 -0.00386
O10 0.00096 0.00348 0.00187
O11 0.00076 0.00145 0.00048
O12 0.00093 -0.00080 -0.00060
O13 -0.00300 0.00820 -0.00646
O14 -0.00233 -0.00411 -0.00041
O15 0.00054 0.00225 -0.00161
O16 0.00279 0.00063 0.00167
O17 -0.00542 -0.00225 -0.00181
O18 0.00163 -0.00125 0.00704
O19 -0.03114 0.00294 -0.01425
O20 -0.00411 -0.00312 -0.00570
O21 -0.00164 0.00287 -0.00146
O22 -0.00227 0.00906 0.00646
O23 0.00188 -0.00033 0.00044
O24 0.00039 -0.00222 0.00047
O25 -0.01214 -0.00061 0.00826
O26 0.00396 -0.00129 -0.00463
O27 -0.10599 0.13748 0.02121
O28 0.00378 0.00565 0.00303
O29 -0.00632 0.00856 0.00589
O30 0.02531 -0.00762 0.00566
O31 -0.06335 -0.00898 0.04094
O32 -0.29522 -0.10063 -0.15148
O33 -0.01878 -0.00256 -0.00174
O34 0.00013 0.01286 0.00229
O35 -0.00591 0.01046 0.00322
O36 0.00069 -0.00519 -0.00196
K1 -0.00705 0.00048 -0.00875
K2 -0.00043 -0.00009 0.00073
V1 0.00755 -0.01054 0.02694
V2 -0.00796 -0.00619 -0.00063
V3 -0.00265 -0.00246 0.00179
V4 -0.00021 0.00230 -0.00144
V5 -0.00403 -0.00685 0.01781
V6 0.00661 0.01206 -0.05823
V7 0.01051 0.00741 -0.00170
V8 -0.00381 -0.00235 0.00493
V9 0.59012 -0.02995 0.07810
V10 -0.06308 -0.02965 0.03475
V11 0.00194 0.02213 0.01507
V12 0.02157 -0.04228 -0.01370
Ag1 0.00700 0.00305 0.00131
Ag2 0.00042 0.00032 0.00025
Ag3 0.00015 -0.00039 -0.00060
Ag4 -0.00312 0.00032 0.00157
Au1 -0.02612 0.00323 0.01750
Au2 -0.00253 -0.00126 -0.00046
Au3 -0.00235 -0.00124 -0.00152
Au4 -0.00300 -0.00119 -0.00074
Tl1 -0.00202 -0.00128 -0.00064
Tl2 -0.00802 0.00920 -0.00589

V9 moved by -0.00054 0.01499 -0.00003
O1 0.00199 0.00286 -0.00023
O2 0.00223 0.00288 0.00148
O3 -0.00238 0.00175 0.00559
O4 -0.00155 0.00068 -0.00114
O5 -0.00481 -0.00128 0.00381
O6 0.00551 0.00078 0.00188
O7 -0.00021 -0.00622 0.01249
O8 0.00053 0.00098 0.00182
O9 -0.00058 0.00497 -0.00075
O10 0.00053 0.00169 0.00241
O11 0.00093 -0.00033 -0.00153
O12 0.00150 -0.00423 -0.00109
O13 -0.00544 -0.00870 0.00756
O14 0.00599 0.00080 0.00229
O15 -0.00278 0.00833 0.00483
O16 -0.00114 -0.00227 0.00085
O17 0.00650 -0.00078 0.00730
O18 0.00414 -0.00256 0.00036
O19 0.00230 0.05254 -0.03109
O20 -0.00976 -0.00541 0.00115
O21 -0.00336 -0.00158 0.00606
O22 -0.00232 0.00792 -0.00232
O23 0.00605 -0.01193 -0.00184
O24 0.00371 -0.01565 -0.00070
O25 -0.00094 0.00158 -0.01121
O26 0.00393 0.00926 -0.00019
O27 -0.12627 0.41071 0.09256
O28 -0.00673 -0.00262 -0.00195
O29 -0.02651 0.01988 -0.01305
O30 -0.00536 0.00200 0.00131
O31 -0.00520 0.02887 0.00640
O32 0.10975 0.10899 0.07122
O33 0.01597 -0.03013 -0.01285
O34 -0.00579 0.00540 0.00399
O35 0.00128 -0.00900 -0.00175
O36 0.00394 -0.00294 -0.00392
K1 0.00227 -0.00263 0.00245
K2 -0.00018 -0.00023 -0.00001
V1 0.00490 0.00354 -0.02611
V2 -0.00398 -0.00222 -0.00951
V3 -0.00326 0.00273 -0.00178
V4 -0.00081 -0.00313 0.00991
V5 0.01464 0.01013 -0.03698
V6 -0.02438 -0.02027 0.00373
V7 -0.00529 0.04439 -0.02667
V8 0.00206 0.01518 -0.00451
V9 0.03203 -0.68154 -0.09603
V10 0.02414 -0.00834 -0.01074
V11 -0.01917 -0.01383 0.03387
V12 0.01376 0.03805 0.01889
Ag1 0.01374 0.02512 0.01376
Ag2 -0.00107 0.00007 0.00161
Ag3 -0.00051 0.00456 -0.00115
Ag4 -0.00130 0.00054 0.00085
Au1 0.01022 -0.00596 -0.00553
Au2 -0.00023 0.00143 0.00112
Au3 -0.00036 0.00303 0.00069
Au4 -0.00011 0.00141 0.00116
Tl1 0.00023 0.00093 -0.00011
Tl2 -0.02305 0.01982 -0.01862

V9 moved by 0.00054 -0.01499 0.00003
O1 0.00106 0.00264 0.00207
O2 0.00399 0.00298 0.00149
O3 0.00134 0.00140 -0.00417
O4 0.00198 0.00132 0.00139
O5 -0.00084 0.00122 -0.00629
O6 0.00168 -0.00050 -0.00192
O7 0.00131 0.00608 -0.01288
O8 -0.00579 -0.00469 -0.00332
O9 0.00226 -0.00536 0.00182
O10 -0.00018 0.00197 0.00065
O11 0.00093 0.00155 0.00135
O12 0.00138 0.00215 0.00097
O13 0.00470 0.00920 -0.00618
O14 -0.00310 0.00016 -0.00278
O15 0.00348 -0.00304 -0.00435
O16 0.00120 0.00145 0.00138
O17 -0.00395 0.00049 -0.00802
O18 -0.00098 -0.00002 0.00214
O19 -0.00310 -0.05684 0.03106
O20 0.00088 0.00173 -0.00490
O21 0.00308 0.00599 -0.00523
O22 0.00422 -0.00477 0.00492
O23 -0.00436 0.01322 0.00465
O24 -0.00208 0.01321 0.00199
O25 -0.00476 -0.00165 0.00836
O26 -0.00042 -0.00289 -0.00192
O27 0.14073 -0.44297 -0.10096
O28 0.00761 0.00203 0.00293
O29 0.02904 -0.02296 0.00965
O30 0.01372 -0.00719 0.00569
O31 0.00628 -0.03351 -0.00781
O32 -0.10096 -0.11653 -0.07177
O33 -0.01660 0.03159 0.01279
O34 0.00600 0.00080 -0.00108
O35 -0.00051 0.01078 0.00292
O36 -0.00274 0.00157 0.00269
K1 -0.00223 0.00143 -0.00389
K2 -0.00006 -0.00097 0.00119
V1 -0.00201 -0.00383 0.02736
V2 -0.00266 -0.00530 0.00365
V3 -0.00197 -0.00680 -0.00077
V4 -0.00088 0.00203 -0.00404
V5 -0.00941 -0.01371 0.03587
V6 0.01701 0.01826 -0.00779
V7 0.00866 -0.04098 0.02765
V8 -0.00145 -0.01596 0.00118
V9 -0.05772 0.71115 0.09994
V10 -0.03059 0.00395 0.00866
V11 0.02121 0.01689 -0.02966
V12 -0.01358 -0.03039 -0.01843
Ag1 -0.01277 -0.02381 -0.01713
Ag2 0.00041 0.00047 -0.00178
Ag3 -0.00043 -0.00360 0.00017
Ag4 0.00066 -0.00056 0.00172
Au1 -0.00934 0.00556 0.00353
Au2 -0.00299 -0.00118 -0.00088
Au3 -0.00270 -0.00184 -0.00090
Au4 -0.00170 -0.00073 -0.00074
Tl1 -0.00237 -0.00079 0.00094
Tl2 0.02035 -0.01986 0.01680

V9 moved by -0.00364 -0.00546 0.01349
O1 0.00282 0.00443 -0.00355
O2 0.00291 0.00361 -0.00049
O3 -0.00362 0.01474 -0.00237
O4 -0.00144 0.00001 -0.00129
O5 0.00875 0.00683 -0.00822
O6 0.00233 0.00128 -0.00202
O7 0.00930 0.01346 -0.03129
O8 -0.00856 -0.00523 -0.00971
O9 0.00559 -0.00339 -0.01044
O10 0.00098 0.00162 -0.00098
O11 0.00224 -0.00209 -0.00133
O12 0.00220 -0.00145 -0.00180
O13 0.00222 0.00299 0.00749
O14 -0.00255 0.00690 0.00257
O15 0.00541 -0.00429 -0.00887
O16 0.00133 0.00133 0.00141
O17 -0.00486 0.00447 -0.02000
O18 -0.00841 0.00241 -0.00188
O19 -0.01654 -0.04446 0.07392
O20 0.00638 0.00501 -0.00215
O21 0.00030 0.01168 -0.00544
O22 -0.00098 -0.00525 0.00002
O23 0.00046 0.00262 0.00248
O24 -0.00055 0.00730 0.00470
O25 -0.00568 -0.00569 -0.00140
O26 0.00661 -0.00302 0.00045
O27 0.00515 -0.03828 0.02942
O28 0.00061 -0.00107 0.00114
O29 -0.00787 -0.01258 0.02686
O30 0.01377 -0.00682 0.00940
O31 -0.03159 -0.02003 0.07315
O32 0.01326 -0.00997 0.03168
O33 -0.00482 -0.00445 0.01860
O34 0.00141 0.00631 0.00417
O35 -0.00019 0.00151 0.00111
O36 0.00082 -0.00856 -0.00263
K1 0.00235 0.00053 0.00001
K2 0.00033 -0.00209 0.00285
V1 -0.00810 -0.03246 0.07601
V2 -0.00598 -0.01086 0.01504
V3 -0.00534 -0.00548 0.00943
V4 -0.00120 0.00457 0.01147
V5 -0.02817 -0.03138 0.08288
V6 0.05052 0.00693 0.01304
V7 0.00868 -0.03599 -0.01593
V8 -0.00255 -0.00784 -0.00020
V9 0.05861 0.14836 -0.32659
V10 -0.05499 -0.00272 -0.03406
V11 -0.00485 0.04117 0.00983
V12 0.00132 0.00877 -0.01145
Ag1 0.00018 0.00026 -0.00396
Ag2 -0.00039 0.00218 0.00219
Ag3 -0.00109 -0.00186 -0.00143
Ag4 -0.00041 -0.00023 -0.00100
Au1 -0.00513 0.00019 -0.00348
Au2 -0.00072 0.00236 0.00094
Au3 -0.00217 -0.00142 -0.00079
Au4 -0.00082 0.00052 0.00025
Tl1 -0.00112 0.00010 0.00445
Tl2 0.00376 -0.00544 -0.00217

V9 moved by 0.00364 0.00546 -0.01349
O1 0.00023 0.00106 0.00526
O2 0.00329 0.00219 0.00341
O3 0.00242 -0.01131 0.00390
O4 0.00188 0.00197 0.00154
O5 -0.01410 -0.00675 0.00558
O6 0.00497 -0.00098 0.00205
O7 -0.00801 -0.01362 0.03063
O8 0.00319 0.00145 0.00808
O9 -0.00385 0.00286 0.01138
O10 -0.00063 0.00213 0.00406
O11 -0.00037 0.00332 0.00115
O12 0.00069 -0.00072 0.00160
O13 -0.00300 -0.00234 -0.00627
O14 0.00544 -0.00613 -0.00319
O15 -0.00473 0.00957 0.00926
O16 -0.00120 -0.00215 0.00083
O17 0.00746 -0.00484 0.01955
O18 0.01169 -0.00507 0.00453
O19 0.01562 0.04648 -0.08386
O20 -0.01532 -0.00870 -0.00175
O21 -0.00058 -0.00734 0.00616
O22 0.00278 0.00865 0.00258
O23 0.00137 -0.00162 0.00025
O24 0.00217 -0.00988 -0.00346
O25 -0.00022 0.00560 -0.00114
O26 -0.00304 0.00915 -0.00258
O27 -0.00555 0.04472 -0.02822
O28 0.00040 0.00050 -0.00012
O29 0.01180 0.01040 -0.02970
O30 -0.00503 0.00152 -0.00232
O31 0.02697 0.01428 -0.06567
O32 -0.01174 0.00328 -0.03571
O33 0.00398 0.00545 -0.01869
O34 -0.00134 0.00013 -0.00116
O35 0.00091 0.00033 0.00013
O36 0.00036 0.00706 0.00138
K1 -0.00242 -0.00169 -0.00153
K2 -0.00056 0.00091 -0.00165
V1 0.01082 0.03131 -0.07320
V2 -0.00079 0.00324 -0.02090
V3 0.00013 0.00157 -0.01178
V4 -0.00048 -0.00552 -0.00565
V5 0.03386 0.02818 -0.08455
V6 -0.05865 -0.00908 -0.01797
V7 -0.00521 0.03959 0.01767
V8 0.00298 0.00726 -0.00287
V9 -0.05603 -0.16403 0.32533
V10 0.04720 -0.00234 0.03153
V11 0.00710 -0.03701 -0.00579
V12 -0.00127 -0.00181 0.01143
Ag1 0.00115 0.00167 0.00106
Ag2 -0.00027 -0.00165 -0.00234
Ag3 0.00017 0.00281 0.00042
Ag4 -0.00025 0.00024 0.00357
Au1 0.00579 -0.00066 0.00147
Au2 -0.00248 -0.00211 -0.00068
Au3 -0.00086 0.00259 0.00056
Au4 -0.00100 0.00010 0.00018
Tl1 -0.00103 -0.00002 -0.00365
Tl2 -0.00693 0.00579 -0.00012

V10 moved by 0.01500 0.00003 0.00002
O1 0.00205 0.00307 -0.00083
O2 0.00584 0.00412 0.00475
O3 -0.00416 0.00916 -0.00076
O4 0.00088 0.00147 0.00107
O5 0.03024 -0.00721 0.01385
O6 0.00257 0.00046 0.00086
O7 0.00788 0.00176 -0.00548
O8 -0.00923 -0.00376 -0.00653
O9 0.00391 -0.00399 -0.00132
O10 0.00150 -0.00185 0.00181
O11 0.00144 -0.00058 -0.00060
O12 0.00121 0.00012 0.00008
O13 -0.00192 0.00026 0.00006
O14 0.00201 -0.00400 -0.00014
O15 -0.00012 0.00157 -0.00114
O16 0.00185 0.00512 0.00115
O17 -0.00487 -0.00470 0.00702
O18 0.01006 -0.00093 0.00420
O19 -0.00373 -0.00641 0.00996
O20 -0.01555 -0.00209 -0.00828
O21 -0.00170 0.00195 0.00091
O22 -0.00077 0.00646 0.00805
O23 -0.00003 -0.00043 -0.00010
O24 0.00047 -0.00039 0.00048
O25 -0.00054 -0.00329 -0.00042
O26 0.03329 0.02069 0.01198
O27 -0.00720 0.00470 0.00432
O28 -0.00239 0.00096 0.00045
O29 0.05171 0.02112 -0.03070
O30 0.30117 -0.03264 0.08830
O31 0.00081 -0.00129 -0.01492
O32 -0.01896 -0.01255 -0.00558
O33 0.00071 -0.00413 -0.00264
O34 0.04322 -0.03003 -0.00800
O35 -0.00127 -0.00151 0.00101
O36 0.00119 -0.00112 -0.00038
K1 0.00948 -0.00628 -0.01186
K2 -0.00018 -0.00113 0.00134
V1 -0.00133 -0.02154 0.05212
V2 0.00494 0.00727 -0.02337
V3 -0.00581 -0.00397 -0.00242
V4 -0.00215 0.00313 0.00410
V5 0.01733 0.00046 0.00534
V6 0.00234 0.01066 -0.04211
V7 0.00464 0.00269 0.00049
V8 -0.00006 -0.00115 -0.00074
V9 0.05601 0.02512 -0.03264
V10 -0.53817 0.03293 -0.05104
V11 -0.02563 0.01947 0.00318
V12 0.00463 0.00778 0.00151
Ag1 0.00398 -0.00368 -0.00556
Ag2 0.00022 0.00036 -0.00083
Ag3 0.00028 -0.00432 0.00130
Ag4 -0.00254 -0.00666 0.00242
Au1 0.03333 -0.02434 0.02854
Au2 -0.00258 -0.00128 0.00036
Au3 -0.00284 -0.00600 -0.00013
Au4 -0.00129 0.00011 0.00011
Tl1 -0.00088 -0.00046 0.00120
Tl2 0.01465 0.01071 -0.00381

V10 moved by -0.01500 -0.00003 -0.00002
O1 0.00104 0.00244 0.00256
O2 0.00041 0.00183 -0.00169
O3 0.00303 -0.00570 0.00224
O4 -0.00047 0.00051 -0.00086
O5 -0.03727 0.00680 -0.01612
O6 0.00449 -0.00015 -0.00095
O7 -0.00663 -0.00186 0.00490
O8 0.00397 0.00001 0.00497
O9 -0.00214 0.00350 0.00217
O10 -0.00112 0.00529 0.00120
O11 0.00043 0.00178 0.00039
O12 0.00170 -0.00223 -0.00026
O13 0.00123 0.00024 0.00138
O14 0.00081 0.00492 -0.00038
O15 0.00085 0.00386 0.00160
O16 -0.00181 -0.00600 0.00108
O17 0.00748 0.00436 -0.00748
O18 -0.00710 -0.00168 -0.00161
O19 0.00232 0.00152 -0.00710
O20 0.00648 -0.00152 0.00428
O21 0.00147 0.00252 -0.00019
O22 0.00261 -0.00328 -0.00542
O23 0.00181 0.00158 0.00289
O24 0.00117 -0.00210 0.00079
O25 -0.00525 0.00311 -0.00236
O26 -0.03034 -0.01561 -0.01467
O27 0.00806 -0.00076 -0.00257
O28 0.00334 -0.00159 0.00054
O29 -0.04947 -0.02222 0.02500
O30 -0.32359 0.03188 -0.09302
O31 0.00386 -0.00147 0.01402
O32 0.02362 0.00646 0.00335
O33 -0.00153 0.00548 0.00292
O34 -0.04431 0.03681 0.01078
O35 0.00208 0.00327 0.00020
O36 -0.00004 -0.00051 -0.00088
K1 -0.00956 0.00518 0.01065
K2 -0.00005 -0.00006 -0.00014
V1 0.00427 0.02058 -0.05006
V2 -0.01150 -0.01438 0.01700
V3 0.00043 -0.00010 0.00007
V4 0.00047 -0.00417 0.00188
V5 -0.01210 -0.00422 -0.00616
V6 -0.00940 -0.01233 0.03732
V7 -0.00110 0.00025 0.00093
V8 0.00058 0.00044 -0.00247
V9 -0.06260 -0.03380 0.02520
V10 0.56128 -0.04490 0.06305
V11 0.02841 -0.01552 0.00088
V12 -0.00478 -0.00014 -0.00142
Ag1 -0.00284 0.00530 0.00243
Ag2 -0.00091 0.00019 0.00068
Ag3 -0.00128 0.00532 -0.00233
Ag4 0.00187 0.00670 0.00006
Au1 -0.03227 0.02434 -0.03092
Au2 -0.00061 0.00156 -0.00011
Au3 -0.00015 0.00773 -0.00007
Au4 -0.00049 0.00057 0.00035
Tl1 -0.00123 0.00057 -0.00037
Tl2 -0.01768 -0.01064 0.00183

V10 moved by -0.00054 0.01499 -0.00003
O1 0.00143 0.00464 -0.00565
O2 0.00413 0.00617 0.00440
O3 0.00124 0.00945 0.00722
O4 -0.00183 0.00133 -0.00199
O5 -0.00425 0.02025 -0.00306
O6 0.00016 -0.00013 0.00250
O7 0.00293 -0.00216 0.00755
O8 0.00047 0.00198 0.00058
O9 -0.00081 0.00626 -0.01195
O10 0.00004 -0.00514 0.00493
O11 -0.00029 0.00121 -0.00106
O12 0.00168 0.00029 -0.00045
O13 -0.00408 -0.00389 0.00637
O14 -0.00506 -0.00727 0.00006
O15 -0.00011 0.00326 0.00171
O16 -0.01298 -0.00837 -0.00490
O17 -0.00233 -0.00648 0.01504
O18 0.00635 -0.00210 0.00679
O19 -0.00433 -0.00656 0.00662
O20 -0.00269 -0.00383 0.00016
O21 -0.00220 0.00081 -0.00005
O22 -0.00146 0.01322 0.00863
O23 0.00024 0.00049 0.00076
O24 0.00626 -0.01504 -0.00262
O25 -0.01183 -0.00073 -0.00483
O26 -0.03484 -0.03587 -0.02792
O27 -0.00113 0.01552 0.00107
O28 -0.00078 -0.00247 -0.00032
O29 0.00963 0.03667 -0.02341
O30 -0.05316 0.05545 -0.01523
O31 0.01690 0.03140 0.00011
O32 0.00211 -0.00621 -0.00318
O33 -0.00944 -0.00705 0.01011
O34 -0.03912 0.23073 0.06603
O35 0.00067 -0.00207 0.00120
O36 0.00124 -0.01899 -0.00759
K1 -0.00507 -0.00180 0.00477
K2 -0.00029 0.00070 0.00036
V1 -0.01050 -0.01923 -0.00448
V2 0.00587 0.01392 -0.04027
V3 -0.00604 -0.00553 0.00504
V4 0.00293 -0.00467 0.01097
V5 0.00130 0.00093 -0.00967
V6 0.00895 0.00990 -0.05471
V7 0.00733 0.01989 -0.00268
V8 0.01346 0.00372 0.00278
V9 0.02129 -0.01078 0.00257
V10 0.05209 -0.44102 0.00493
V11 0.06749 0.03797 0.03912
V12 0.00500 0.00978 -0.00402
Ag1 -0.01159 0.00369 0.00885
Ag2 -0.00098 0.00118 0.00073
Ag3 -0.00996 0.01805 -0.00956
Ag4 -0.00482 0.01238 -0.00528
Au1 -0.00973 0.00359 -0.00718
Au2 -0.00247 -0.00085 0.00021
Au3 0.01088 0.04188 0.01927
Au4 -0.00003 0.00347 0.00181
Tl1 -0.00073 0.00051 -0.00144
Tl2 0.00274 -0.00243 0.00026

V10 moved by 0.00054 -0.01499 0.00003
O1 0.00165 0.00090 0.00736
O2 0.00212 -0.00028 -0.00147
O3 -0.00239 -0.00612 -0.00574
O4 0.00225 0.00066 0.00222
O5 -0.00126 -0.02078 0.00038
O6 0.00696 0.00043 -0.00252
O7 -0.00172 0.00204 -0.00798
O8 -0.00577 -0.00572 -0.00211
O9 0.00249 -0.00663 0.01278
O10 0.00031 0.00852 -0.00189
O11 0.00215 -0.00001 0.00085
O12 0.00122 -0.00236 0.00029
O13 0.00336 0.00441 -0.00493
O14 0.00780 0.00810 -0.00055
O15 0.00083 0.00214 -0.00129
O16 0.01301 0.00747 0.00707
O17 0.00487 0.00612 -0.01555
O18 -0.00314 -0.00057 -0.00427
O19 0.00291 0.00179 -0.00389
O20 -0.00627 0.00017 -0.00397
O21 0.00192 0.00368 0.00078
O22 0.00330 -0.01009 -0.00601
O23 0.00154 0.00062 0.00199
O24 -0.00468 0.01264 0.00390
O25 0.00599 0.00059 0.00207
O26 0.03751 0.04292 0.02581
O27 0.00200 -0.01166 0.00061
O28 0.00179 0.00185 0.00130
O29 -0.00654 -0.03949 0.01911
O30 0.06201 -0.06260 0.02217
O31 -0.01519 -0.03563 -0.00198
O32 0.00236 0.00023 0.00096
O33 0.00848 0.00846 -0.00978
O34 0.04597 -0.24981 -0.07254
O35 0.00011 0.00376 0.00001
O36 -0.00010 0.01752 0.00638
K1 0.00508 0.00052 -0.00621
K2 0.00005 -0.00192 0.00081
V1 0.01345 0.01857 0.00598
V2 -0.01247 -0.02133 0.03407
V3 0.00077 0.00143 -0.00739
V4 -0.00460 0.00359 -0.00501
V5 0.00398 -0.00466 0.00891
V6 -0.01606 -0.01158 0.04980
V7 -0.00365 -0.01703 0.00408
V8 -0.01307 -0.00445 -0.00603
V9 -0.02836 0.00164 -0.00963
V10 -0.06746 0.46492 0.00408
V11 -0.06398 -0.03395 -0.03473
V12 -0.00514 -0.00220 0.00411
Ag1 0.01280 -0.00206 -0.01200
Ag2 0.00030 -0.00061 -0.00089
Ag3 0.00916 -0.01732 0.00867
Ag4 0.00411 -0.01223 0.00772
Au1 0.01088 -0.00426 0.00510
Au2 -0.00073 0.00113 0.00010
Au3 -0.01415 -0.04106 -0.01972
Au4 -0.00175 -0.00279 -0.00135
Tl1 -0.00139 -0.00036 0.00226
Tl2 -0.00565 0.00270 -0.00231

V10 moved by -0.00364 -0.00546 0.01349
O1 0.00008 0.00234 -0.00234
O2 -0.00380 -0.00688 -0.01417
O3 -0.00606 0.00401 0.00073
O4 -0.00318 -0.00076 -0.00115
O5 -0.01756 -0.00880 0.08123
O6 0.01975 0.00432 -0.00445
O7 -0.00581 0.00644 -0.02481
O8 -0.00787 -0.00958 -0.00517
O9 -0.00179 -0.00665 0.00029
O10 -0.00152 0.03141 -0.00053
O11 0.00104 0.00044 -0.00023
O12 0.00311 -0.00823 -0.00292
O13 0.00178 0.00176 0.00159
O14 0.00884 0.01393 -0.00097
O15 0.00093 0.00217 -0.00245
O16 -0.00057 0.00008 0.00079
O17 0.01024 0.01826 -0.04624
O18 -0.00737 0.00187 -0.01342
O19 0.01332 0.00652 -0.01353
O20 -0.00649 -0.00184 -0.00431
O21 0.00129 0.00514 -0.00701
O22 0.00740 -0.01584 -0.01663
O23 0.00157 0.00089 0.00218
O24 -0.00011 0.00284 0.00250
O25 -0.00353 -0.00152 0.00119
O26 0.00071 -0.00076 0.01511
O27 0.00667 -0.00319 0.00409
O28 0.00467 0.00065 0.00339
O29 -0.00913 -0.02933 0.04119
O30 0.03702 -0.02034 0.05446
O31 -0.02265 -0.02194 0.02921
O32 0.00889 0.00772 0.01040
O33 0.00012 0.00404 0.00746
O34 -0.00543 -0.01085 0.03502
O35 -0.00036 0.00154 0.00058
O36 -0.00045 0.00212 0.00026
K1 -0.00773 0.00655 -0.00145
K2 -0.00017 -0.00171 0.00398
V1 0.04897 0.01398 0.01738
V2 -0.03912 -0.07252 0.12345
V3 0.00766 0.00849 0.01309
V4 0.00319 0.00339 0.00470
V5 0.00187 -0.00929 0.02358
V6 -0.03675 -0.03488 0.12322
V7 -0.00902 -0.00969 -0.00106
V8 -0.00018 -0.00183 0.00209
V9 -0.05898 -0.01966 -0.04368
V10 0.06233 0.14945 -0.37030
V11 0.00263 0.00649 -0.01226
V12 -0.00355 0.00039 -0.00567
Ag1 -0.00091 0.00619 -0.00051
Ag2 -0.00093 -0.00022 0.00258
Ag3 0.00210 -0.00505 -0.00407
Ag4 0.00181 -0.00405 -0.00082
Au1 0.01336 -0.00747 0.00271
Au2 0.00079 0.00480 0.00079
Au3 -0.00078 -0.00005 -0.00298
Au4 -0.00317 -0.00402 -0.00379
Tl1 -0.00039 -0.00115 0.00487
Tl2 -0.00687 -0.00012 -0.00717

V10 moved by 0.00364 0.00546 -0.01349
O1 0.00299 0.00317 0.00397
O2 0.00997 0.01262 0.01686
O3 0.00480 -0.00047 0.00089
O4 0.00360 0.00275 0.00138
O5 0.01000 0.00477 -0.06662
O6 -0.01271 -0.00394 0.00426
O7 0.00688 -0.00652 0.02400
O8 0.00250 0.00578 0.00353
O9 0.00347 0.00611 0.00068
O10 0.00197 -0.02783 0.00346
O11 0.00082 0.00078 0.00003
O12 -0.00022 0.00608 0.00273
O13 -0.00251 -0.00127 -0.00014
O14 -0.00614 -0.01326 0.00044
O15 -0.00023 0.00325 0.00288
O16 0.00048 -0.00099 0.00131
O17 -0.00785 -0.01869 0.04563
O18 0.01062 -0.00454 0.01597
O19 -0.01483 -0.01141 0.01634
O20 -0.00260 -0.00201 0.00053
O21 -0.00156 -0.00068 0.00763
O22 -0.00555 0.01897 0.01933
O23 0.00018 0.00022 0.00057
O24 0.00178 -0.00546 -0.00130
O25 -0.00226 0.00132 -0.00392
O26 0.00272 0.00606 -0.01751
O27 -0.00588 0.00724 -0.00242
O28 -0.00370 -0.00126 -0.00238
O29 0.01782 0.03317 -0.05498
O30 -0.02811 0.01413 -0.04475
O31 0.02238 0.01738 -0.03136
O32 -0.00462 -0.01390 -0.01264
O33 -0.00100 -0.00270 -0.00724
O34 0.00579 0.01970 -0.03103
O35 0.00115 0.00013 0.00063
O36 0.00162 -0.00370 -0.00151
K1 0.00766 -0.00767 -0.00004
K2 -0.00006 0.00051 -0.00275
V1 -0.04506 -0.01481 -0.01536
V2 0.03204 0.06446 -0.12777
V3 -0.01275 -0.01234 -0.01521
V4 -0.00487 -0.00441 0.00127
V5 0.00359 0.00552 -0.02421
V6 0.03019 0.03387 -0.12924
V7 0.01270 0.01285 0.00262
V8 0.00085 0.00118 -0.00517
V9 0.05303 0.01082 0.03673
V10 -0.07459 -0.15631 0.35803
V11 0.00003 -0.00265 0.01618
V12 0.00341 0.00729 0.00575
Ag1 0.00206 -0.00464 -0.00254
Ag2 0.00022 0.00079 -0.00273
Ag3 -0.00305 0.00597 0.00296
Ag4 -0.00252 0.00410 0.00334
Au1 -0.01207 0.00723 -0.00479
Au2 -0.00399 -0.00453 -0.00054
Au3 -0.00231 0.00147 0.00296
Au4 0.00137 0.00466 0.00425
Tl1 -0.00172 0.00127 -0.00405
Tl2 0.00401 0.00035 0.00507

V11 moved by 0.01500 0.00003 0.00002
O1 0.00725 0.00809 -0.00187
O2 0.00597 0.00367 0.00536
O3 -0.00047 0.00302 0.00113
O4 -0.00678 0.00182 -0.00564
O5 -0.00059 -0.01013 0.00699
O6 0.00145 -0.00040 0.00005
O7 0.00216 -0.00004 0.00003
O8 0.00018 0.00288 -0.00088
O9 0.03526 -0.01103 0.02335
O10 -0.00056 0.00043 0.00180
O11 0.00559 -0.00590 -0.00528
O12 0.00184 -0.00061 0.00174
O13 -0.00286 -0.00226 0.01197
O14 0.00927 0.00516 0.00412
O15 0.00064 0.00241 0.00002
O16 -0.00259 -0.00274 0.00209
O17 0.00186 -0.00038 0.00240
O18 0.00088 -0.00124 0.00024
O19 -0.00195 -0.00088 0.00649
O20 -0.00615 -0.00045 -0.00342
O21 -0.00497 0.00178 0.00641
O22 0.00112 -0.00068 -0.00028
O23 0.00055 -0.00023 0.00122
O24 0.00352 -0.00813 0.00176
O25 0.00683 -0.01382 -0.00670
O26 0.27523 0.07586 0.08504
O27 0.00015 0.00647 0.00196
O28 -0.02298 0.00103 0.00049
O29 0.01117 -0.00125 -0.01172
O30 0.00431 -0.01137 0.00005
O31 0.02057 0.00138 0.00154
O32 0.00027 0.00281 0.00399
O33 0.05488 0.01334 -0.04785
O34 0.00491 -0.01243 -0.00309
O35 0.00102 -0.00974 0.00083
O36 0.08567 -0.11428 -0.03660
K1 0.01350 0.00085 -0.00438
K2 0.00017 -0.00134 0.00076
V1 -0.00585 -0.00880 0.00418
V2 -0.00064 0.00085 -0.01098
V3 -0.00252 0.00058 -0.01605
V4 -0.00729 -0.01816 0.06569
V5 0.00455 -0.00287 -0.00177
V6 -0.00455 -0.00318 0.00246
V7 0.00596 0.01085 -0.02866
V8 0.00694 0.00237 -0.00241
V9 -0.00444 -0.02489 -0.01887
V10 -0.03064 0.06264 0.01935
V11 -0.54623 0.03710 -0.03605
V12 0.06177 0.03966 -0.04370
Ag1 -0.00008 0.00125 -0.00173
Ag2 -0.00018 -0.00328 -0.00653
Ag3 -0.00432 -0.00330 0.00234
Ag4 0.01252 -0.01933 0.02336
Au1 0.00313 -0.00016 0.00131
Au2 -0.00018 0.00155 0.00078
Au3 0.00007 0.00149 0.00055
Au4 0.00394 -0.00139 0.00081
Tl1 0.00050 0.00347 0.00234
Tl2 0.00113 0.00188 -0.00054

V11 moved by -0.01500 -0.00003 -0.00002
O1 -0.00401 -0.00253 0.00367
O2 0.00006 0.00210 -0.00255
O3 -0.00070 0.00044 0.00039
O4 0.00731 0.00015 0.00585
O5 -0.00486 0.01023 -0.00965
O6 0.00575 0.00071 -0.00007
O7 -0.00090 -0.00021 -0.00054
O8 -0.00540 -0.00652 -0.00078
O9 -0.03448 0.01030 -0.02217
O10 0.00085 0.00341 0.00132
O11 -0.00356 0.00700 0.00499
O12 0.00099 -0.00144 -0.00181
O13 0.00214 0.00269 -0.01033
O14 -0.00661 -0.00429 -0.00456
O15 0.00007 0.00302 0.00042
O16 0.00268 0.00190 0.00015
O17 0.00065 0.00003 -0.00305
O18 0.00235 -0.00139 0.00229
O19 0.00064 -0.00394 -0.00375
O20 -0.00270 -0.00332 -0.00035
O21 0.00481 0.00261 -0.00559
O22 0.00070 0.00392 0.00289
O23 0.00123 0.00134 0.00155
O24 -0.00190 0.00567 -0.00045
O25 -0.00839 0.01387 0.00507
O26 -0.29420 -0.08021 -0.09920
O27 0.00071 -0.00245 -0.00025
O28 0.02385 -0.00172 0.00052
O29 -0.00854 -0.00099 0.00862
O30 0.00405 0.00621 0.00693
O31 -0.01983 -0.00448 -0.00345
O32 0.00411 -0.00871 -0.00594
O33 -0.05560 -0.01132 0.04514
O34 -0.00471 0.01858 0.00598
O35 -0.00012 0.01127 0.00041
O36 -0.08433 0.11454 0.03514
K1 -0.01349 -0.00211 0.00299
K2 -0.00038 0.00015 0.00045
V1 0.00859 0.00803 -0.00215
V2 -0.00606 -0.00850 0.00518
V3 -0.00227 -0.00440 0.01315
V4 0.00494 0.01690 -0.05873
V5 0.00071 -0.00092 0.00098
V6 -0.00269 0.00130 -0.00685
V7 -0.00216 -0.00783 0.02973
V8 -0.00651 -0.00299 -0.00091
V9 -0.00295 0.01561 0.01103
V10 0.02363 -0.06725 -0.02143
V11 0.56713 -0.02613 0.05431
V12 -0.06098 -0.03119 0.04301
Ag1 0.00123 0.00040 -0.00137
Ag2 -0.00039 0.00371 0.00609
Ag3 0.00333 0.00400 -0.00323
Ag4 -0.01318 0.01948 -0.02099
Au1 -0.00212 -0.00013 -0.00343
Au2 -0.00301 -0.00128 -0.00053
Au3 -0.00309 -0.00031 -0.00076
Au4 -0.00575 0.00210 -0.00036
Tl1 -0.00261 -0.00333 -0.00151
Tl2 -0.00406 -0.00175 -0.00151

V11 moved by -0.00054 0.01499 -0.00003
O1 0.00573 0.00401 0.00729
O2 -0.00035 -0.00097 0.00270
O3 0.00249 -0.01389 -0.00043
O4 0.00124 0.00032 -0.00264
O5 -0.00928 -0.00883 0.00501
O6 0.00432 -0.00192 0.00025
O7 -0.00320 -0.00465 0.00839
O8 0.00215 -0.00166 0.00214
O9 0.00102 0.05190 -0.03691
O10 0.00463 -0.01181 -0.00240
O11 -0.00403 0.00843 -0.00162
O12 -0.00190 0.00552 0.00429
O13 -0.00344 -0.00252 0.00835
O14 0.00632 0.00396 0.00242
O15 0.00135 -0.00160 -0.00243
O16 0.00171 -0.00225 0.00364
O17 0.00123 -0.00048 -0.00132
O18 0.00073 -0.00122 -0.00025
O19 -0.00306 0.00291 -0.00088
O20 -0.00534 -0.00164 -0.00240
O21 -0.00082 -0.00163 0.01147
O22 -0.00012 0.00010 0.00005
O23 0.00113 -0.00025 0.00177
O24 0.00138 -0.00464 0.00353
O25 -0.03261 0.01997 -0.01309
O26 0.07895 0.08861 0.04480
O27 0.00492 -0.00176 -0.00235
O28 -0.00860 0.00197 0.00199
O29 0.00272 0.00140 -0.01245
O30 0.00071 -0.00323 0.00077
O31 0.01246 -0.03014 -0.01477
O32 0.00459 0.00446 0.00046
O33 -0.00131 0.03005 0.00193
O34 0.00066 -0.00644 -0.00233
O35 -0.00621 0.00274 0.00224
O36 -0.11136 0.41345 0.12611
K1 0.00376 -0.00199 -0.00216
K2 -0.00038 -0.00059 -0.00048
V1 -0.00722 0.04316 -0.02599
V2 -0.00224 0.01443 -0.00557
V3 0.00849 0.00826 -0.03582
V4 -0.01999 -0.02435 0.01286
V5 0.00291 0.00418 -0.00193
V6 -0.00402 -0.00372 0.00501
V7 0.00439 0.01075 -0.02943
V8 0.00078 0.00178 -0.00986
V9 -0.02370 -0.01962 0.02811
V10 0.01486 0.03179 0.02265
V11 0.06173 -0.65397 -0.10792
V12 0.03170 0.00129 -0.01195
Ag1 0.00082 0.00216 -0.00141
Ag2 -0.00678 0.01069 0.02523
Ag3 0.00069 0.03192 -0.00935
Ag4 -0.00139 -0.00925 0.00132
Au1 0.00071 -0.00081 0.00027
Au2 -0.00122 0.00047 0.00027
Au3 -0.00098 0.00175 0.00059
Au4 -0.00867 0.00548 0.00106
Tl1 0.00007 0.00375 0.00323
Tl2 -0.00322 0.00419 -0.00205

V11 moved by 0.00054 -0.01499 0.00003
O1 -0.00266 0.00145 -0.00553
O2 0.00649 0.00671 0.00014
O3 -0.00368 0.01730 0.00194
O4 -0.00075 0.00165 0.00293
O5 0.00392 0.00891 -0.00767
O6 0.00294 0.00221 -0.00027
O7 0.00446 0.00460 -0.00909
O8 -0.00756 -0.00214 -0.00382
O9 0.00042 -0.05291 0.04062
O10 -0.00425 0.01554 0.00549
O11 0.00578 -0.00708 0.00142
O12 0.00480 -0.00743 -0.00453
O13 0.00292 0.00316 -0.00711
O14 -0.00359 -0.00315 -0.00312
O15 -0.00064 0.00699 0.00283
O16 -0.00153 0.00141 -0.00138
O17 0.00131 0.00012 0.00058
O18 0.00251 -0.00143 0.00278
O19 0.00181 -0.00777 0.00351
O20 -0.00353 -0.00217 -0.00140
O21 0.00074 0.00611 -0.01095
O22 0.00196 0.00314 0.00255
O23 0.00065 0.00140 0.00101
O24 0.00019 0.00246 -0.00232
O25 0.02637 -0.01934 0.01063
O26 -0.07814 -0.08040 -0.04750
O27 -0.00405 0.00561 0.00405
O28 0.00961 -0.00261 -0.00097
O29 -0.00017 -0.00380 0.00944
O30 0.00775 -0.00192 0.00624
O31 -0.01130 0.02563 0.01291
O32 -0.00024 -0.01061 -0.00261
O33 0.00071 -0.02783 -0.00250
O34 -0.00056 0.01283 0.00530
O35 0.00687 -0.00079 -0.00093
O36 0.10094 -0.38100 -0.11373
K1 -0.00366 0.00087 0.00074
K2 0.00019 -0.00059 0.00171
V1 0.01044 -0.04453 0.02813
V2 -0.00460 -0.02201 -0.00009
V3 -0.01368 -0.01243 0.03381
V4 0.01848 0.02341 -0.00723
V5 0.00232 -0.00792 0.00139
V6 -0.00325 0.00198 -0.00934
V7 -0.00083 -0.00822 0.03158
V8 -0.00045 -0.00253 0.00673
V9 0.01659 0.01110 -0.03590
V10 -0.02187 -0.03664 -0.02509
V11 -0.04514 0.62196 0.09617
V12 -0.03202 0.00594 0.01194
Ag1 0.00035 -0.00053 -0.00168
Ag2 0.00603 -0.01019 -0.02524
Ag3 -0.00162 -0.03064 0.00816
Ag4 0.00100 0.00905 0.00158
Au1 0.00026 0.00052 -0.00239
Au2 -0.00200 -0.00022 -0.00002
Au3 -0.00207 -0.00060 -0.00081
Au4 0.00685 -0.00488 -0.00062
Tl1 -0.00218 -0.00367 -0.00241
Tl2 0.00026 -0.00408 -0.00003

V11 moved by -0.00364 -0.00546 0.01349
O1 -0.00316 0.00691 -0.02209
O2 0.01248 0.01339 0.00090
O3 -0.00127 0.01121 0.00619
O4 -0.01122 0.00347 0.00039
O5 -0.00098 0.00155 0.00780
O6 0.00342 0.00146 0.00053
O7 0.00007 0.01269 -0.01005
O8 -0.00511 0.00547 0.00229
O9 -0.00864 -0.04477 0.08503
O10 -0.00075 0.00504 0.00312
O11 -0.00207 -0.00290 -0.00036
O12 0.00871 -0.00929 -0.01319
O13 0.01300 0.00956 -0.01030
O14 -0.00609 -0.00391 -0.01241
O15 0.00089 0.00145 -0.00201
O16 -0.00198 0.00118 -0.00196
O17 0.00221 0.00219 -0.00563
O18 0.00104 -0.00205 0.00036
O19 0.00452 -0.00545 -0.01027
O20 -0.00608 -0.00183 -0.00541
O21 0.00787 0.01431 -0.03233
O22 0.00266 -0.00381 -0.00127
O23 0.00133 0.00117 -0.00043
O24 -0.00214 0.01460 -0.00392
O25 -0.01472 -0.01369 0.03110
O26 0.00749 0.00184 0.02363
O27 0.00046 -0.00522 -0.00019
O28 0.01349 -0.00426 0.00460
O29 -0.00265 -0.00643 -0.00257
O30 0.00589 -0.00350 0.00544
O31 -0.00366 -0.00952 0.02154
O32 0.00682 -0.01057 -0.00169
O33 -0.02931 -0.01720 0.07596
O34 -0.00098 0.00401 0.00296
O35 0.00261 0.00451 0.00437
O36 -0.00959 -0.01578 0.03641
K1 -0.00334 -0.00048 -0.00406
K2 0.00031 -0.00212 0.00346
V1 0.00804 -0.04168 -0.02007
V2 -0.00234 -0.01585 -0.00366
V3 -0.03347 -0.03887 0.08768
V4 0.06043 0.01076 0.01486
V5 0.00097 -0.00517 0.01529
V6 -0.00574 0.00818 0.00908
V7 -0.01626 -0.03633 0.08953
V8 -0.00246 -0.00780 0.02166
V9 -0.00782 0.03417 0.00433
V10 -0.00229 0.00215 -0.01532
V11 0.07911 0.13472 -0.34462
V12 -0.05860 -0.00087 -0.02987
Ag1 0.00012 0.00029 0.00136
Ag2 -0.00313 0.00827 0.00120
Ag3 0.00210 -0.00597 -0.00451
Ag4 0.00684 0.00001 0.00085
Au1 -0.00049 -0.00011 -0.00048
Au2 -0.00095 0.00194 0.00115
Au3 -0.00117 0.00000 -0.00006
Au4 -0.00208 -0.00126 -0.00106
Tl1 -0.00039 0.00078 -0.00064
Tl2 -0.00203 -0.00057 -0.00263

V11 moved by 0.00364 0.00546 -0.01349
O1 0.00616 -0.00136 0.02359
O2 -0.00628 -0.00755 0.00194
O3 0.00009 -0.00764 -0.00464
O4 0.01154 -0.00144 -0.00023
O5 -0.00436 -0.00163 -0.01035
O6 0.00378 -0.00115 -0.00054
O7 0.00116 -0.01263 0.00940
O8 -0.00030 -0.00909 -0.00384
O9 0.01061 0.03730 -0.07181
O10 0.00098 -0.00118 0.00000
O11 0.00402 0.00393 0.00015
O12 -0.00578 0.00713 0.01308
O13 -0.01383 -0.00911 0.01181
O14 0.00903 0.00479 0.01181
O15 -0.00021 0.00403 0.00247
O16 0.00205 -0.00207 0.00422
O17 0.00033 -0.00253 0.00498
O18 0.00220 -0.00058 0.00216
O19 -0.00586 0.00071 0.01309
O20 -0.00280 -0.00191 0.00161
O21 -0.00815 -0.00978 0.03297
O22 -0.00082 0.00701 0.00386
O23 0.00044 -0.00007 0.00319
O24 0.00383 -0.01703 0.00511
O25 0.00714 0.01330 -0.03425
O26 -0.00172 0.00497 -0.02468
O27 0.00040 0.00920 0.00192
O28 -0.01284 0.00366 -0.00354
O29 0.00539 0.00409 -0.00063
O30 0.00253 -0.00169 0.00155
O31 0.00458 0.00671 -0.02305
O32 -0.00258 0.00469 -0.00043
O33 0.03525 0.02169 -0.08774
O34 0.00112 0.00227 -0.00004
O35 -0.00173 -0.00286 -0.00322
O36 0.01211 0.01153 -0.03847
K1 0.00351 -0.00068 0.00259
K2 -0.00052 0.00091 -0.00224
V1 -0.00490 0.04010 0.02167
V2 -0.00438 0.00806 -0.00227
V3 0.02795 0.03427 -0.08878
V4 -0.06114 -0.01143 -0.00828
V5 0.00432 0.00124 -0.01599
V6 -0.00155 -0.01004 -0.01342
V7 0.02005 0.03957 -0.08931
V8 0.00295 0.00714 -0.02477
V9 0.00066 -0.04371 -0.01211
V10 -0.00476 -0.00619 0.01347
V11 -0.08772 -0.12565 0.34725
V12 0.05974 0.00902 0.03015
Ag1 0.00104 0.00133 -0.00448
Ag2 0.00244 -0.00763 -0.00152
Ag3 -0.00314 0.00685 0.00364
Ag4 -0.00731 -0.00009 0.00207
Au1 0.00147 -0.00021 -0.00164
Au2 -0.00223 -0.00165 -0.00089
Au3 -0.00185 0.00118 -0.00015
Au4 0.00039 0.00189 0.00152
Tl1 -0.00174 -0.00068 0.00144
Tl2 -0.00089 0.00070 0.00059

V12 moved by 0.01500 0.00003 0.00002
O1 -0.00191 -0.00321 0.01268
O2 -0.00016 0.00036 -0.00098
O3 -0.00071 0.00405 0.00186
O4 0.00983 0.00099 0.00314
O5 -0.00559 -0.00373 0.00222
O6 0.00526 0.00105 -0.00025
O7 -0.00128 -0.00221 0.00194
O8 -0.00210 -0.00526 -0.00055
O9 -0.00047 -0.00526 0.00783
O10 -0.00454 -0.01233 -0.00518
O11 0.00001 0.00620 0.00471
O12 0.00091 -0.00114 -0.00004
O13 0.03489 -0.00279 0.01076
O14 -0.00324 -0.00043 -0.00772
O15 0.00077 0.00303 0.00013
O16 0.00090 -0.00253 0.00713
O17 0.00169 -0.00028 -0.00521
O18 0.00262 -0.00140 0.00194
O19 0.00247 -0.00502 -0.00066
O20 -0.00295 -0.00201 0.00000
O21 0.00755 0.00161 0.00189
O22 0.00185 0.00057 0.00035
O23 0.00226 -0.00111 0.00294
O24 -0.00032 0.00290 -0.00385
O25 0.03966 0.02068 -0.02704
O26 -0.01859 -0.00396 -0.00578
O27 0.00154 0.00153 0.00177
O28 0.28372 0.00127 0.07774
O29 0.00218 -0.00458 -0.00258
O30 0.00188 -0.00184 0.00271
O31 -0.00012 -0.00757 -0.00287
O32 0.02155 0.01474 0.00924
O33 -0.00589 -0.00556 -0.01139
O34 -0.00080 0.00228 0.00139
O35 0.09477 -0.11520 -0.02792
O36 -0.00785 0.00258 0.00419
K1 0.00284 -0.01319 0.00584
K2 0.00016 -0.00051 0.00079
V1 0.00506 0.00139 -0.00040
V2 -0.00613 0.00892 0.00195
V3 0.00377 0.00088 -0.00310
V4 0.00237 0.01027 -0.03289
V5 0.00141 -0.00105 -0.00158
V6 -0.00646 0.00309 0.00233
V7 -0.00696 -0.01826 0.06016
V8 0.00230 0.00993 -0.02736
V9 -0.02526 0.00831 -0.00292
V10 0.00134 0.00281 -0.00153
V11 0.06226 0.03556 -0.03352
V12 -0.55539 0.06654 -0.02003
Ag1 0.00051 -0.00059 -0.00096
Ag2 0.00244 -0.00163 0.00010
Ag3 0.00952 -0.00671 -0.00204
Ag4 0.02149 -0.00318 -0.01085
Au1 0.00249 -0.00083 -0.00297
Au2 -0.00167 -0.00007 0.00031
Au3 0.00002 0.00074 0.00091
Au4 0.03894 0.02835 0.01954
Tl1 -0.00696 -0.00360 -0.00646
Tl2 -0.00794 -0.00360 0.00014

V12 moved by -0.01500 -0.00003 -0.00002
O1 0.00493 0.00867 -0.01108
O2 0.00632 0.00546 0.00385
O3 -0.00048 -0.00059 -0.00032
O4 -0.00923 0.00101 -0.00301
O5 0.00012 0.00383 -0.00493
O6 0.00201 -0.00077 0.00025
O7 0.00246 0.00207 -0.00248
O8 -0.00324 0.00145 -0.00108
O9 0.00228 0.00486 -0.00696
O10 0.00502 0.01613 0.00831
O11 0.00179 -0.00490 -0.00486
O12 0.00197 -0.00098 -0.00015
O13 -0.03448 0.00355 -0.00878
O14 0.00592 0.00125 0.00709
O15 -0.00011 0.00242 0.00033
O16 -0.00057 0.00174 -0.00484
O17 0.00082 -0.00007 0.00452
O18 0.00072 -0.00121 0.00066
O19 -0.00380 0.00023 0.00344
O20 -0.00592 -0.00185 -0.00383
O21 -0.00784 0.00283 -0.00120
O22 -0.00001 0.00267 0.00228
O23 -0.00054 0.00237 -0.00019
O24 0.00187 -0.00537 0.00511
O25 -0.04441 -0.02164 0.02633
O26 0.02185 0.01027 0.00367
O27 -0.00068 0.00257 -0.00006
O28 -0.25428 -0.00184 -0.06802
O29 0.00046 0.00231 -0.00044
O30 0.00655 -0.00327 0.00425
O31 0.00113 0.00392 0.00085
O32 -0.01669 -0.01996 -0.01091
O33 0.00171 0.00597 0.01052
O34 0.00090 0.00415 0.00157
O35 -0.09139 0.11954 0.03056
O36 0.00892 -0.00395 -0.00540
K1 -0.00274 0.01178 -0.00714
K2 -0.00039 -0.00068 0.00042
V1 -0.00195 -0.00225 0.00216
V2 -0.00062 -0.01647 -0.00767
V3 -0.00891 -0.00485 0.00086
V4 -0.00420 -0.01141 0.03896
V5 0.00394 -0.00271 0.00083
V6 -0.00087 -0.00491 -0.00679
V7 0.01086 0.02136 -0.05902
V8 -0.00208 -0.01089 0.02455
V9 0.01759 -0.01768 -0.00474
V10 -0.00806 -0.00768 -0.00054
V11 -0.06048 -0.03251 0.03749
V12 0.52548 -0.06042 0.00810
Ag1 0.00068 0.00222 -0.00213
Ag2 -0.00309 0.00215 -0.00026
Ag3 -0.01040 0.00774 0.00104
Ag4 -0.02189 0.00314 0.01325
Au1 -0.00148 0.00054 0.00082
Au2 -0.00154 0.00036 -0.00010
Au3 -0.00310 0.00042 -0.00112
Au4 -0.04057 -0.02726 -0.01892
Tl1 0.00476 0.00361 0.00707
Tl2 0.00490 0.00357 -0.00217

V12 moved by -0.00054 0.01499 -0.00003
O1 -0.00458 -0.00553 0.01547
O2 0.00344 0.00199 0.00234
O3 0.00269 -0.01208 -0.00402
O4 0.00672 0.00106 0.00534
O5 -0.00424 -0.00166 0.00027
O6 0.00156 -0.00090 -0.00086
O7 0.00011 -0.00032 -0.00064
O8 -0.00800 -0.00822 -0.00095
O9 -0.00364 -0.00408 0.00441
O10 0.00208 0.00200 0.00147
O11 -0.00132 0.00782 0.00760
O12 0.00103 -0.00130 0.00080
O13 0.00073 0.02501 0.01732
O14 0.00483 0.00471 0.00112
O15 0.00228 0.00195 -0.00108
O16 -0.00215 -0.00145 0.00321
O17 0.00089 0.00085 -0.00225
O18 -0.00390 -0.00217 -0.00319
O19 -0.00142 0.00331 -0.00976
O20 -0.00414 0.00053 -0.00079
O21 0.00168 0.00073 0.00782
O22 -0.00014 0.00310 0.00076
O23 0.00167 -0.00063 0.00317
O24 0.00148 0.00582 0.00719
O25 0.01232 0.05777 -0.03973
O26 -0.00150 -0.00061 -0.00423
O27 0.00503 -0.01836 -0.00256
O28 -0.00294 0.04285 0.00437
O29 -0.00657 -0.00087 -0.00448
O30 0.00291 -0.00531 0.00385
O31 -0.00586 -0.00698 0.00524
O32 -0.02354 -0.04080 -0.02965
O33 0.01568 0.03325 0.00178
O34 -0.00017 -0.00118 0.00053
O35 -0.14250 0.45623 0.10942
O36 -0.00162 0.01181 -0.00090
K1 -0.00863 0.00698 -0.00537
K2 -0.00030 0.00033 -0.00023
V1 0.00424 0.01574 0.00042
V2 -0.00073 -0.00233 -0.00252
V3 0.00009 0.00032 -0.00744
V4 0.00671 0.01683 -0.04232
V5 -0.00079 -0.00337 0.00433
V6 0.00282 -0.00502 0.00303
V7 -0.01263 -0.02126 -0.00242
V8 0.00892 0.01312 -0.03263
V9 0.04242 0.03062 0.02873
V10 0.00038 0.00354 -0.00128
V11 0.03414 -0.00043 0.00680
V12 0.09380 -0.65208 -0.06994
Ag1 0.00072 0.00380 -0.00216
Ag2 -0.00005 -0.00024 0.00097
Ag3 -0.02029 0.01012 -0.00042
Ag4 -0.00012 -0.00186 0.00209
Au1 -0.00363 0.00018 0.00279
Au2 -0.00241 -0.00138 0.00014
Au3 -0.00085 0.00181 -0.00018
Au4 0.00068 0.00362 0.00377
Tl1 0.00147 0.00718 0.02313
Tl2 0.00503 0.02543 -0.00770

V12 moved by 0.00054 -0.01499 0.00003
O1 0.00765 0.01106 -0.01404
O2 0.00273 0.00380 0.00054
O3 -0.00381 0.01546 0.00554
O4 -0.00624 0.00093 -0.00515
O5 -0.00120 0.00175 -0.00299
O6 0.00567 0.00118 0.00084
O7 0.00113 0.00016 0.00005
O8 0.00275 0.00456 -0.00073
O9 0.00544 0.00356 -0.00344
O10 -0.00177 0.00189 0.00164
O11 0.00321 -0.00651 -0.00789
O12 0.00185 -0.00081 -0.00099
O13 -0.00135 -0.02320 -0.01635
O14 -0.00208 -0.00391 -0.00173
O15 -0.00158 0.00348 0.00152
O16 0.00241 0.00070 -0.00098
O17 0.00163 -0.00121 0.00157
O18 0.00714 -0.00047 0.00571
O19 0.00012 -0.00822 0.01265
O20 -0.00475 -0.00437 -0.00300
O21 -0.00198 0.00374 -0.00740
O22 0.00197 0.00017 0.00189
O23 0.00005 0.00205 -0.00033
O24 0.00016 -0.00818 -0.00582
O25 -0.01926 -0.05840 0.03976
O26 0.00500 0.00684 0.00217
O27 -0.00418 0.02255 0.00429
O28 0.00263 -0.04194 -0.00308
O29 0.00925 -0.00144 0.00146
O30 0.00547 0.00016 0.00310
O31 0.00702 0.00327 -0.00729
O32 0.02852 0.03491 0.02804
O33 -0.01688 -0.03133 -0.00139
O34 0.00027 0.00762 0.00245
O35 0.12825 -0.41727 -0.09623
O36 0.00288 -0.01324 -0.00029
K1 0.00890 -0.00823 0.00408
K2 0.00008 -0.00150 0.00146
V1 -0.00133 -0.01658 0.00137
V2 -0.00599 -0.00534 -0.00324
V3 -0.00529 -0.00432 0.00521
V4 -0.00864 -0.01811 0.04897
V5 0.00612 -0.00034 -0.00510
V6 -0.01010 0.00319 -0.00751
V7 0.01660 0.02422 0.00402
V8 -0.00885 -0.01437 0.03011
V9 -0.05078 -0.04026 -0.03683
V10 -0.00716 -0.00835 -0.00076
V11 -0.03235 0.00406 -0.00323
V12 -0.07525 0.62061 0.05466
Ag1 0.00045 -0.00215 -0.00095
Ag2 -0.00061 0.00078 -0.00114
Ag3 0.01923 -0.00915 -0.00057
Ag4 -0.00062 0.00188 0.00055
Au1 0.00468 -0.00049 -0.00498
Au2 -0.00081 0.00164 0.00012
Au3 -0.00223 -0.00066 -0.00009
Au4 -0.00275 -0.00358 -0.00357
Tl1 -0.00359 -0.00713 -0.02225
Tl2 -0.00791 -0.02516 0.00554

V12 moved by -0.00364 -0.00546 0.01349
O1 0.01392 0.02259 -0.04780
O2 0.00222 0.00383 -0.00111
O3 -0.00161 0.00578 0.00350
O4 -0.01204 0.00304 -0.01161
O5 -0.00165 0.00107 0.00045
O6 0.00300 0.00033 0.00040
O7 0.00242 0.00285 -0.00759
O8 0.00423 0.00966 -0.00116
O9 0.01617 0.00998 -0.01260
O10 0.00034 0.00065 0.00159
O11 0.00679 -0.01040 -0.01373
O12 0.00134 0.00068 -0.00285
O13 -0.02476 -0.00698 0.07949
O14 -0.00751 -0.01280 -0.00657
O15 0.00163 -0.00260 -0.00261
O16 0.01621 0.00495 -0.00214
O17 -0.00001 -0.00046 -0.00340
O18 0.00112 -0.00246 -0.00002
O19 -0.00250 -0.00927 0.00046
O20 -0.00681 -0.00846 -0.01103
O21 -0.00520 0.00699 -0.02313
O22 0.00083 -0.00337 -0.00054
O23 0.00049 0.01774 -0.00217
O24 -0.00434 0.00154 0.00190
O25 -0.02239 -0.04846 0.07088
O26 0.01265 0.01413 0.01008
O27 -0.00035 0.00550 0.00167
O28 -0.01079 -0.01106 0.02673
O29 0.00157 -0.00198 0.00040
O30 0.00591 -0.00195 0.00498
O31 0.00265 0.00208 0.00540
O32 0.00223 -0.00389 0.01175
O33 -0.01003 -0.01440 0.03785
O34 -0.00032 0.00803 0.00367
O35 -0.00571 -0.03255 0.03817
O36 0.00610 -0.00446 0.00213
K1 0.00759 -0.00718 -0.00115
K2 0.00017 -0.00183 0.00397
V1 -0.00792 -0.01188 -0.00059
V2 -0.00321 -0.00436 0.00006
V3 -0.00645 -0.01079 0.02003
V4 -0.02366 -0.04249 0.11872
V5 0.00749 0.00488 0.01304
V6 -0.00437 0.00796 0.00080
V7 0.06845 0.02774 0.01989
V8 -0.03718 -0.05123 0.10942
V9 -0.00301 -0.00368 -0.01709
V10 -0.00463 -0.00955 -0.00760
V11 -0.06627 -0.01847 -0.03639
V12 0.09894 0.16631 -0.36203
Ag1 0.00214 -0.00180 -0.00002
Ag2 -0.00244 0.00183 0.00112
Ag3 0.00044 0.00105 -0.00396
Ag4 -0.00531 0.00202 -0.00208
Au1 -0.00186 0.00249 -0.00102
Au2 0.00158 0.00336 0.00138
Au3 -0.00374 -0.00211 -0.00229
Au4 -0.00076 0.00084 -0.00395
Tl1 0.00049 0.00846 0.00422
Tl2 -0.00233 -0.00746 -0.00593

V12 moved by 0.00364 0.00546 -0.01349
O1 -0.01079 -0.01701 0.04955
O2 0.00402 0.00204 0.00407
O3 0.00043 -0.00216 -0.00188
O4 0.01253 -0.00104 0.01178
O5 -0.00377 -0.00093 -0.00320
O6 0.00427 -0.00003 -0.00039
O7 -0.00121 -0.00295 0.00711
O8 -0.00945 -0.01323 -0.00046
O9 -0.01425 -0.01035 0.01355
O10 0.00008 0.00332 0.00163
O11 -0.00499 0.01176 0.01347
O12 0.00157 -0.00282 0.00268
O13 0.02593 0.00976 -0.09407
O14 0.01040 0.01381 0.00614
O15 -0.00098 0.00811 0.00310
O16 -0.01616 -0.00573 0.00436
O17 0.00254 0.00012 0.00283
O18 0.00223 -0.00012 0.00265
O19 0.00124 0.00459 0.00231
O20 -0.00205 0.00479 0.00738
O21 0.00503 -0.00259 0.02407
O22 0.00099 0.00661 0.00317
O23 0.00116 -0.01649 0.00503
O24 0.00604 -0.00410 -0.00075
O25 0.01088 0.04027 -0.06172
O26 -0.00899 -0.00778 -0.01215
O27 0.00119 -0.00133 0.00003
O28 0.00986 0.00952 -0.02646
O29 0.00108 -0.00028 -0.00346
O30 0.00253 -0.00317 0.00198
O31 -0.00156 -0.00576 -0.00735
O32 0.00229 -0.00119 -0.01338
O33 0.01086 0.01644 -0.03708
O34 0.00041 -0.00161 -0.00072
O35 0.00672 0.03124 -0.03773
O36 -0.00488 0.00287 -0.00329
K1 -0.00740 0.00603 -0.00031
K2 -0.00039 0.00063 -0.00277
V1 0.01085 0.01078 0.00221
V2 -0.00353 -0.00353 -0.00599
V3 0.00112 0.00684 -0.02246
V4 0.02161 0.04069 -0.11153
V5 -0.00228 -0.00884 -0.01399
V6 -0.00295 -0.00988 -0.00530
V7 -0.06618 -0.02489 -0.01903
V8 0.03813 0.05088 -0.11391
V9 -0.00474 -0.00570 0.00948
V10 -0.00215 0.00469 0.00558
V11 0.06711 0.02179 0.03999
V12 -0.09269 -0.15007 0.36751
Ag1 -0.00097 0.00345 -0.00306
Ag2 0.00176 -0.00127 -0.00131
Ag3 -0.00118 -0.00022 0.00298
Ag4 0.00465 -0.00206 0.00481
Au1 0.00293 -0.00285 -0.00111
Au2 -0.00478 -0.00310 -0.00112
Au3 0.00069 0.00329 0.00206
Au4 -0.00159 -0.00027 0.00416
Tl1 -0.00264 -0.00839 -0.00361
Tl2 -0.00067 0.00743 0.00398

Ag1 moved by 0.01500 0.00003 0.00002
O1 0.00044 0.00231 0.00370
O2 0.00435 0.00414 0.00221
O3 -0.00042 0.00225 0.00086
O4 -0.00162 0.00080 0.00001
O5 -0.00293 0.00043 0.00067
O6 0.00313 0.00021 -0.00041
O7 0.00055 0.00031 0.00027
O8 -0.00251 -0.00166 -0.00069
O9 0.00052 -0.00024 0.00137
O10 0.00004 0.00187 0.00164
O11 0.00011 0.00109 0.00065
O12 -0.00012 -0.00006 -0.00109
O13 0.00077 0.00171 -0.00130
O14 0.00145 0.00088 -0.00009
O15 0.00040 0.00235 0.00052
O16 -0.00385 0.00003 0.00004
O17 0.00230 0.00120 -0.00112
O18 0.00118 -0.00086 0.00092
O19 0.00024 -0.00336 0.00246
O20 -0.00436 -0.00143 -0.00167
O21 0.00077 0.00491 0.00013
O22 -0.00138 0.00090 0.00284
O23 0.00330 0.01174 0.00540
O24 0.00055 -0.00124 -0.00346
O25 -0.00261 0.00002 -0.00153
O26 0.00212 0.00386 -0.00064
O27 0.01243 0.00604 0.00702
O28 -0.00004 -0.00040 0.00019
O29 0.00330 0.00122 -0.00043
O30 0.00250 -0.00208 0.00351
O31 0.00173 -0.00164 -0.00159
O32 0.00102 -0.00433 -0.00195
O33 0.00030 0.00014 0.00039
O34 -0.00139 0.00561 0.00002
O35 0.00060 0.00080 0.00019
O36 0.00063 -0.00074 -0.00046
K1 0.00019 -0.00052 -0.00059
K2 0.00010 -0.00069 0.00067
V1 0.00112 -0.00115 0.00044
V2 -0.00259 -0.00441 -0.00337
V3 -0.00211 -0.00947 -0.00621
V4 0.00238 -0.00040 0.00146
V5 0.00205 -0.00197 -0.00108
V6 -0.00339 -0.01031 -0.00338
V7 -0.00222 0.00309 0.00331
V8 0.01057 -0.02029 -0.00650
V9 -0.00999 0.00858 -0.00062
V10 0.00009 -0.01437 -0.00660
V11 0.00051 0.00200 0.00126
V12 -0.00021 0.00389 0.00182
Ag1 -0.02793 -0.00100 -0.00736
Ag2 -0.00140 0.00139 -0.00026
Ag3 -0.00127 0.00161 -0.00284
Ag4 -0.00008 0.00019 0.00124
Au1 0.00106 -0.00018 -0.00115
Au2 0.00360 0.00224 0.00532
Au3 0.00478 0.00452 0.00131
Au4 -0.00078 0.00052 0.00019
Tl1 -0.00045 -0.00004 0.00081
Tl2 0.00235 -0.00005 0.00356

Ag1 moved by -0.01500 -0.00003 -0.00002
O1 0.00262 0.00321 -0.00192
O2 0.00184 0.00167 0.00070
O3 -0.00073 0.00114 0.00068
O4 0.00206 0.00118 0.00023
O5 -0.00256 -0.00040 -0.00332
O6 0.00412 0.00008 0.00040
O7 0.00064 -0.00045 -0.00080
O8 -0.00282 -0.00214 -0.00092
O9 0.00121 -0.00024 -0.00030
O10 0.00029 0.00183 0.00142
O11 0.00176 0.00014 -0.00082
O12 0.00288 -0.00204 0.00103
O13 -0.00143 -0.00115 0.00268
O14 0.00135 0.00004 -0.00046
O15 0.00032 0.00307 -0.00009
O16 0.00401 -0.00082 0.00223
O17 0.00021 -0.00152 0.00037
O18 0.00206 -0.00177 0.00161
O19 -0.00154 -0.00139 0.00010
O20 -0.00449 -0.00236 -0.00210
O21 -0.00098 -0.00045 0.00054
O22 0.00322 0.00238 -0.00024
O23 -0.00080 -0.01071 -0.00246
O24 0.00114 -0.00120 0.00467
O25 -0.00311 -0.00015 -0.00117
O26 0.00132 0.00239 -0.00147
O27 -0.01135 -0.00155 -0.00490
O28 0.00105 -0.00019 0.00083
O29 -0.00081 -0.00356 -0.00268
O30 0.00589 -0.00310 0.00344
O31 -0.00076 -0.00219 -0.00031
O32 0.00339 -0.00171 -0.00019
O33 -0.00108 0.00139 -0.00021
O34 0.00130 0.00086 0.00320
O35 0.00022 0.00098 0.00103
O36 0.00053 -0.00071 -0.00074
K1 -0.00014 -0.00065 -0.00083
K2 -0.00032 -0.00050 0.00053
V1 0.00194 0.00043 0.00121
V2 -0.00414 -0.00319 -0.00239
V3 -0.00315 0.00550 0.00383
V4 -0.00411 -0.00064 0.00438
V5 0.00319 -0.00182 0.00042
V6 -0.00382 0.00846 -0.00097
V7 0.00569 -0.00013 -0.00173
V8 -0.01003 0.01919 0.00318
V9 0.00267 -0.01763 -0.00673
V10 -0.00677 0.00978 0.00460
V11 0.00182 0.00157 0.00246
V12 -0.00003 0.00362 -0.00170
Ag1 0.02877 0.00228 0.00349
Ag2 0.00073 -0.00087 0.00013
Ag3 0.00035 -0.00069 0.00185
Ag4 -0.00053 -0.00020 0.00132
Au1 -0.00008 -0.00013 -0.00096
Au2 -0.00698 -0.00192 -0.00535
Au3 -0.00810 -0.00348 -0.00147
Au4 -0.00102 0.00011 0.00024
Tl1 -0.00170 0.00014 0.00000
Tl2 -0.00529 0.00021 -0.00554

Ag1 moved by -0.00054 0.01499 -0.00003
O1 0.00268 0.00342 -0.00133
O2 0.00206 0.00094 -0.00010
O3 -0.00058 0.00192 0.00052
O4 0.00188 0.00175 0.00063
O5 -0.00238 -0.00017 -0.00254
O6 0.00372 -0.00006 -0.00001
O7 0.00116 -0.00125 -0.00055
O8 -0.00281 -0.00218 -0.00125
O9 0.00182 -0.00076 -0.00083
O10 0.00029 0.00175 0.00176
O11 0.00115 0.00088 -0.00020
O12 0.00019 -0.00283 0.00275
O13 0.00050 -0.00112 0.00284
O14 -0.00164 -0.00438 -0.00239
O15 0.00019 0.00143 0.00023
O16 0.00167 -0.00060 0.00156
O17 0.00082 -0.00237 0.00080
O18 0.00249 -0.00245 0.00188
O19 -0.00068 -0.00707 0.00317
O20 -0.00475 -0.00298 -0.00209
O21 0.00252 -0.00360 -0.00238
O22 -0.00172 0.00941 -0.00651
O23 0.00033 -0.00288 -0.00006
O24 0.00712 0.01081 -0.01450
O25 -0.00292 -0.00062 -0.00108
O26 0.00154 0.00245 -0.00148
O27 0.01753 0.00890 0.01183
O28 0.00131 -0.00046 0.00090
O29 0.00318 -0.00468 -0.00368
O30 0.00452 -0.00264 0.00309
O31 0.00148 -0.00243 -0.00373
O32 0.00049 -0.00599 -0.00281
O33 0.00030 -0.00228 0.00170
O34 0.00117 0.00429 0.00023
O35 0.00121 0.00028 0.00135
O36 0.00053 -0.00129 -0.00071
K1 0.00033 -0.00050 -0.00031
K2 0.00038 -0.00013 0.00107
V1 0.00162 -0.00040 0.00291
V2 -0.00386 -0.00249 -0.00307
V3 -0.00683 0.00984 0.01009
V4 -0.00296 -0.00115 0.00408
V5 0.00341 0.00200 -0.00097
V6 -0.00869 0.01811 -0.00260
V7 -0.00294 0.03405 0.00487
V8 -0.00762 0.00939 0.00142
V9 -0.00552 0.01950 0.00482
V10 -0.00797 0.00075 0.00509
V11 0.00161 0.00315 0.00195
V12 -0.00152 0.00666 -0.00212
Ag1 -0.00004 -0.08229 -0.00186
Ag2 0.00137 -0.00112 -0.00206
Ag3 0.00049 -0.00083 -0.00406
Ag4 0.00018 0.00049 0.00089
Au1 0.00061 0.00012 -0.00128
Au2 -0.00598 -0.00415 -0.00467
Au3 -0.00011 -0.00161 -0.00053
Au4 -0.00097 0.00018 0.00010
Tl1 -0.00127 -0.00019 -0.00009
Tl2 -0.00019 -0.00251 -0.00067

Ag1 moved by 0.00054 -0.01499 0.00003
O1 0.00041 0.00208 0.00309
O2 0.00412 0.00489 0.00302
O3 -0.00058 0.00148 0.00103
O4 -0.00140 0.00025 -0.00037
O5 -0.00312 0.00020 -0.00009
O6 0.00353 0.00036 0.00000
O7 0.00002 0.00112 0.00005
O8 -0.00252 -0.00162 -0.00036
O9 -0.00009 0.00028 0.00192
O10 0.00004 0.00196 0.00131
O11 0.00073 0.00034 0.00002
O12 0.00277 0.00069 -0.00314
O13 -0.00118 0.00169 -0.00147
O14 0.00441 0.00531 0.00181
O15 0.00052 0.00398 0.00020
O16 -0.00154 -0.00021 0.00069
O17 0.00169 0.00202 -0.00153
O18 0.00073 -0.00018 0.00066
O19 -0.00063 0.00226 -0.00061
O20 -0.00412 -0.00081 -0.00169
O21 -0.00268 0.00815 0.00301
O22 0.00311 -0.00563 0.00849
O23 0.00162 0.00397 0.00284
O24 -0.00594 -0.01552 0.01711
O25 -0.00280 0.00049 -0.00161
O26 0.00191 0.00380 -0.00063
O27 -0.01564 -0.00413 -0.00919
O28 -0.00031 -0.00012 0.00012
O29 -0.00070 0.00233 0.00056
O30 0.00388 -0.00252 0.00387
O31 -0.00050 -0.00140 0.00180
O32 0.00396 -0.00003 0.00068
O33 -0.00109 0.00380 -0.00144
O34 -0.00118 0.00215 0.00277
O35 -0.00040 0.00150 -0.00014
O36 0.00063 -0.00014 -0.00048
K1 -0.00028 -0.00067 -0.00112
K2 -0.00060 -0.00107 0.00013
V1 0.00145 -0.00033 -0.00127
V2 -0.00288 -0.00511 -0.00273
V3 0.00166 -0.01383 -0.01266
V4 0.00120 0.00012 0.00178
V5 0.00186 -0.00575 0.00029
V6 0.00138 -0.01966 -0.00184
V7 0.00646 -0.03173 -0.00323
V8 0.00814 -0.01011 -0.00463
V9 -0.00170 -0.02831 -0.01198
V10 0.00126 -0.00553 -0.00710
V11 0.00072 0.00043 0.00175
V12 0.00129 0.00083 0.00224
Ag1 0.00087 0.08486 -0.00273
Ag2 -0.00201 0.00163 0.00187
Ag3 -0.00145 0.00179 0.00310
Ag4 -0.00080 -0.00049 0.00168
Au1 0.00037 -0.00044 -0.00083
Au2 0.00275 0.00436 0.00489
Au3 -0.00297 0.00282 0.00032
Au4 -0.00084 0.00046 0.00033
Tl1 -0.00087 0.00029 0.00090
Tl2 -0.00279 0.00266 -0.00140

Ag1 moved by -0.00364 -0.00546 0.01349
O1 0.00217 0.00195 0.00264
O2 0.00084 0.00042 -0.00011
O3 -0.00051 0.00053 -0.00063
O4 -0.00103 0.00060 -0.00024
O5 -0.00205 0.00010 -0.00391
O6 0.00360 0.00002 -0.00040
O7 0.00152 -0.00064 -0.00130
O8 -0.00325 -0.00260 -0.00141
O9 0.00172 -0.00037 -0.00195
O10 0.00049 0.00157 0.00079
O11 0.00171 -0.00003 -0.00084
O12 0.00022 -0.00483 0.01210
O13 -0.00145 0.00031 0.00076
O14 0.00377 0.00334 0.00200
O15 0.00035 0.00440 0.00054
O16 0.00192 -0.00010 0.00196
O17 0.00150 0.00089 -0.00108
O18 0.00108 -0.00040 0.00132
O19 -0.00100 -0.00091 0.00284
O20 -0.00380 -0.00154 -0.00120
O21 -0.00100 0.00077 0.00472
O22 0.00276 -0.00597 0.01149
O23 0.00203 -0.00065 0.00205
O24 -0.00625 -0.01605 0.01422
O25 -0.00258 0.00058 -0.00359
O26 0.00134 0.00255 -0.00156
O27 0.00258 0.00398 0.00024
O28 -0.00016 -0.00024 0.00010
O29 0.00038 -0.00237 0.00281
O30 0.00497 -0.00323 0.00361
O31 0.00037 -0.00239 -0.00196
O32 0.00175 -0.00324 -0.00134
O33 -0.00037 0.00207 -0.00155
O34 -0.00164 0.00091 0.00473
O35 -0.00039 0.00195 -0.00008
O36 0.00068 -0.00068 -0.00111
K1 0.00020 -0.00044 -0.00010
K2 -0.00008 -0.00048 0.00014
V1 0.00134 0.00133 0.00340
V2 -0.00424 -0.00306 0.00013
V3 -0.00693 0.01704 0.00373
V4 -0.00069 0.00092 0.00479
V5 0.00232 -0.00382 -0.00170
V6 -0.00002 -0.01432 -0.00853
V7 0.00694 -0.01772 -0.00707
V8 -0.00104 0.00114 -0.00542
V9 -0.00385 -0.00273 -0.00510
V10 -0.00616 0.00888 0.00197
V11 0.00101 0.00135 0.00490
V12 0.00094 0.00215 0.00184
Ag1 0.00401 0.03265 -0.05582
Ag2 -0.00313 -0.00283 0.00550
Ag3 -0.00068 -0.00046 0.00526
Ag4 -0.00067 -0.00036 0.00159
Au1 0.00057 -0.00007 -0.00146
Au2 0.00826 0.00194 0.00672
Au3 -0.00847 -0.00211 -0.00106
Au4 -0.00082 0.00037 0.00033
Tl1 -0.00077 -0.00046 0.00131
Tl2 -0.00042 0.00036 -0.00004

Ag1 moved by 0.00364 0.00546 -0.01349
O1 0.00091 0.00356 -0.00089
O2 0.00533 0.00539 0.00301
O3 -0.00065 0.00286 0.00217
O4 0.00148 0.00139 0.00049
O5 -0.00343 -0.00007 0.00126
O6 0.00367 0.00027 0.00040
O7 -0.00032 0.00048 0.00077
O8 -0.00209 -0.00121 -0.00020
O9 0.00003 -0.00009 0.00297
O10 -0.00016 0.00212 0.00226
O11 0.00016 0.00126 0.00067
O12 0.00295 0.00208 -0.01349
O13 0.00079 0.00024 0.00065
O14 -0.00100 -0.00242 -0.00257
O15 0.00036 0.00100 -0.00012
O16 -0.00176 -0.00071 0.00029
O17 0.00101 -0.00122 0.00034
O18 0.00214 -0.00224 0.00119
O19 -0.00030 -0.00390 -0.00024
O20 -0.00507 -0.00225 -0.00258
O21 0.00082 0.00370 -0.00404
O22 -0.00147 0.01008 -0.00938
O23 -0.00030 0.00177 0.00069
O24 0.00763 0.01176 -0.01244
O25 -0.00313 -0.00071 0.00088
O26 0.00210 0.00370 -0.00054
O27 -0.00193 -0.00036 0.00112
O28 0.00116 -0.00036 0.00092
O29 0.00216 0.00005 -0.00589
O30 0.00342 -0.00194 0.00334
O31 0.00062 -0.00145 0.00001
O32 0.00261 -0.00284 -0.00083
O33 -0.00041 -0.00058 0.00180
O34 0.00135 0.00565 -0.00151
O35 0.00120 -0.00017 0.00129
O36 0.00048 -0.00074 -0.00009
K1 -0.00015 -0.00073 -0.00132
K2 -0.00013 -0.00071 0.00106
V1 0.00172 -0.00205 -0.00172
V2 -0.00251 -0.00452 -0.00590
V3 0.00174 -0.02115 -0.00606
V4 -0.00105 -0.00196 0.00107
V5 0.00293 0.00008 0.00102
V6 -0.00723 0.01251 0.00422
V7 -0.00338 0.02050 0.00855
V8 0.00141 -0.00180 0.00223
V9 -0.00345 -0.00623 -0.00222
V10 -0.00053 -0.01352 -0.00402
V11 0.00132 0.00221 -0.00118
V12 -0.00119 0.00538 -0.00175
Ag1 -0.00121 -0.02920 0.05420
Ag2 0.00255 0.00343 -0.00581
Ag3 -0.00025 0.00137 -0.00613
Ag4 0.00006 0.00035 0.00098
Au1 0.00041 -0.00025 -0.00065
Au2 -0.01178 -0.00167 -0.00669
Au3 0.00519 0.00322 0.00085
Au4 -0.00099 0.00026 0.00009
Tl1 -0.00137 0.00056 -0.00050
Tl2 -0.00257 -0.00021 -0.00205

Ag2 moved by 0.01500 0.00003 0.00002
O1 0.00238 0.00439 -0.00142
O2 0.00346 0.00347 0.00170
O3 -0.00058 0.00173 0.00097
O4 -0.00475 0.00148 -0.00085
O5 -0.00214 0.00123 -0.00191
O6 0.00274 0.00037 -0.00017
O7 0.00126 -0.00069 0.00040
O8 -0.00245 -0.00132 -0.00046
O9 0.00167 0.00188 0.00082
O10 -0.00197 0.00180 0.00214
O11 0.00446 0.01065 0.00619
O12 0.00151 0.00135 -0.00462
O13 -0.00004 0.00044 0.00054
O14 0.00177 0.00146 0.00032
O15 0.01386 0.00656 0.00482
O16 -0.00071 -0.00054 0.00072
O17 0.00353 0.00232 0.00028
O18 -0.00008 -0.00069 0.00108
O19 0.00063 -0.00198 0.00071
O20 -0.00521 -0.00279 -0.00274
O21 0.00056 0.00188 0.00031
O22 0.00305 0.00236 -0.00565
O23 0.00096 0.00072 0.00096
O24 0.00095 -0.00116 0.00075
O25 -0.00385 -0.00050 0.00173
O26 0.00281 0.00411 -0.00031
O27 0.00059 0.00240 0.00091
O28 -0.00084 -0.00041 0.00037
O29 0.00125 -0.00067 0.00066
O30 0.00386 -0.00251 0.00348
O31 0.00059 -0.00158 -0.00024
O32 0.00245 -0.00268 -0.00078
O33 -0.00068 0.00078 0.00102
O34 0.00001 0.00334 0.00165
O35 -0.00022 0.00102 0.00096
O36 0.00028 -0.00195 -0.00733
K1 0.00022 -0.00065 -0.00067
K2 0.00028 -0.00072 0.00064
V1 0.00109 -0.00076 -0.00002
V2 -0.00239 -0.01173 -0.00368
V3 -0.00614 -0.00193 0.00115
V4 0.01124 -0.02101 -0.00236
V5 -0.00478 0.01162 0.00485
V6 0.00006 -0.01426 -0.00855
V7 0.00094 0.00146 0.00022
V8 0.00041 -0.00080 0.00038
V9 -0.00440 -0.00526 -0.00424
V10 -0.00277 -0.00299 -0.00176
V11 0.00126 -0.00455 -0.00376
V12 0.00265 0.00414 -0.00138
Ag1 -0.00047 0.00246 -0.00432
Ag2 -0.04232 -0.00365 0.01185
Ag3 -0.00124 0.00145 -0.00083
Ag4 -0.00040 0.00016 0.00140
Au1 0.00075 -0.00019 -0.00082
Au2 0.00870 0.00601 0.00041
Au3 -0.00138 0.00082 -0.00011
Au4 0.00394 0.00186 0.00537
Tl1 0.00459 0.00224 -0.00009
Tl2 -0.00102 0.00001 -0.00070

Ag2 moved by -0.01500 -0.00003 -0.00002
O1 0.00070 0.00113 0.00318
O2 0.00273 0.00235 0.00122
O3 -0.00056 0.00166 0.00057
O4 0.00523 0.00052 0.00112
O5 -0.00334 -0.00118 -0.00077
O6 0.00450 -0.00009 0.00017
O7 -0.00007 0.00057 -0.00095
O8 -0.00287 -0.00248 -0.00116
O9 0.00007 -0.00238 0.00023
O10 0.00231 0.00194 0.00091
O11 -0.00170 -0.00960 -0.00613
O12 0.00146 -0.00351 0.00442
O13 -0.00062 0.00012 0.00085
O14 0.00104 -0.00053 -0.00088
O15 -0.01285 -0.00041 -0.00395
O16 0.00083 -0.00027 0.00152
O17 -0.00104 -0.00267 -0.00103
O18 0.00332 -0.00195 0.00142
O19 -0.00196 -0.00280 0.00193
O20 -0.00362 -0.00097 -0.00102
O21 -0.00078 0.00261 0.00037
O22 -0.00162 0.00111 0.00888
O23 0.00082 0.00040 0.00181
O24 0.00067 -0.00129 0.00051
O25 -0.00188 0.00038 -0.00441
O26 0.00063 0.00215 -0.00180
O27 0.00032 0.00149 0.00076
O28 0.00184 -0.00019 0.00064
O29 0.00128 -0.00165 -0.00376
O30 0.00454 -0.00265 0.00347
O31 0.00039 -0.00224 -0.00169
O32 0.00193 -0.00338 -0.00137
O33 -0.00010 0.00074 -0.00082
O34 0.00008 0.00302 0.00130
O35 0.00103 0.00076 0.00026
O36 0.00068 0.00044 0.00614
K1 -0.00017 -0.00053 -0.00075
K2 -0.00050 -0.00047 0.00056
V1 0.00197 0.00003 0.00170
V2 -0.00433 0.00415 -0.00208
V3 0.00087 -0.00193 -0.00352
V4 -0.01286 0.01959 0.00809
V5 0.00999 -0.01544 -0.00557
V6 -0.00730 0.01248 0.00430
V7 0.00258 0.00135 0.00132
V8 0.00003 0.00009 -0.00357
V9 -0.00290 -0.00372 -0.00309
V10 -0.00390 -0.00175 -0.00030
V11 0.00104 0.00817 0.00749
V12 -0.00288 0.00338 0.00147
Ag1 0.00166 -0.00082 0.00125
Ag2 0.04154 0.00376 -0.01306
Ag3 0.00030 -0.00052 -0.00015
Ag4 -0.00021 -0.00016 0.00117
Au1 0.00023 -0.00012 -0.00129
Au2 -0.01241 -0.00598 -0.00001
Au3 -0.00167 0.00036 -0.00011
Au4 -0.00591 -0.00116 -0.00524
Tl1 -0.00667 -0.00206 0.00087
Tl2 -0.00196 0.00014 -0.00137

Ag2 moved by -0.00054 0.01499 -0.00003
O1 0.00223 0.00133 0.00289
O2 -0.00022 -0.00219 -0.00088
O3 -0.00084 0.00035 0.00070
O4 0.00219 0.00101 0.00037
O5 -0.00313 -0.00219 -0.00025
O6 0.00499 -0.00088 0.00032
O7 0.00081 -0.00436 0.00120
O8 -0.00328 -0.00305 -0.00134
O9 0.00316 -0.00511 -0.00312
O10 0.00137 0.00359 -0.00105
O11 0.00044 -0.00255 -0.00250
O12 0.00610 0.00598 -0.01323
O13 -0.00047 -0.00031 0.00115
O14 0.00115 -0.00041 -0.00089
O15 0.01904 0.00790 0.00612
O16 0.00099 -0.00064 0.00165
O17 0.00327 -0.00386 -0.00293
O18 0.00204 -0.00135 0.00107
O19 0.00024 -0.00301 -0.00141
O20 -0.00553 -0.00441 -0.00310
O21 0.00060 -0.00068 0.00210
O22 0.00082 0.00324 0.00120
O23 0.00150 -0.00009 0.00202
O24 0.00078 -0.00182 0.00069
O25 -0.00170 0.00061 -0.00376
O26 0.00072 0.00166 -0.00266
O27 0.00044 0.00217 0.00066
O28 0.00202 0.00038 0.00107
O29 0.00146 -0.00152 -0.00269
O30 0.00416 -0.00276 0.00335
O31 0.00089 -0.00289 -0.00166
O32 0.00222 -0.00333 -0.00158
O33 0.00037 0.00021 -0.00099
O34 0.00005 0.00326 0.00166
O35 0.00062 0.00123 0.00064
O36 -0.00115 -0.00260 0.00216
K1 0.00046 -0.00018 -0.00013
K2 0.00014 0.00012 0.00052
V1 0.00224 0.00343 0.00083
V2 -0.00889 0.01390 -0.00230
V3 -0.00671 0.02985 0.00381
V4 -0.00900 0.00926 0.00630
V5 -0.00022 0.02368 0.01017
V6 -0.00899 0.00321 0.00507
V7 0.00237 0.00295 0.00061
V8 -0.00125 0.00211 -0.00396
V9 -0.00366 -0.00466 -0.00162
V10 -0.00327 -0.00145 -0.00120
V11 -0.00234 0.01235 0.01403
V12 -0.00212 0.00317 0.00108
Ag1 0.00175 -0.00055 -0.00515
Ag2 -0.00274 -0.07223 -0.00667
Ag3 0.00100 -0.00052 -0.00218
Ag4 -0.00005 0.00002 0.00142
Au1 0.00048 -0.00013 -0.00076
Au2 0.00055 -0.00246 -0.00092
Au3 -0.00157 0.00038 -0.00024
Au4 -0.00523 -0.00351 -0.00404
Tl1 0.00031 -0.00152 -0.00013
Tl2 -0.00170 -0.00012 -0.00153

Ag2 moved by 0.00054 -0.01499 0.00003
O1 0.00083 0.00417 -0.00112
O2 0.00638 0.00802 0.00379
O3 -0.00032 0.00303 0.00084
O4 -0.00172 0.00097 -0.00011
O5 -0.00236 0.00222 -0.00240
O6 0.00227 0.00117 -0.00031
O7 0.00036 0.00421 -0.00175
O8 -0.00206 -0.00076 -0.00028
O9 -0.00135 0.00464 0.00414
O10 -0.00124 0.00039 0.00381
O11 0.00164 0.00373 0.00232
O12 -0.00354 -0.00989 0.01417
O13 -0.00020 0.00086 0.00024
O14 0.00165 0.00134 0.00032
O15 -0.01724 -0.00150 -0.00496
O16 -0.00088 -0.00017 0.00059
O17 -0.00078 0.00350 0.00213
O18 0.00121 -0.00127 0.00146
O19 -0.00156 -0.00178 0.00403
O20 -0.00326 0.00065 -0.00063
O21 -0.00083 0.00516 -0.00138
O22 0.00083 0.00008 0.00151
O23 0.00026 0.00122 0.00075
O24 0.00084 -0.00061 0.00057
O25 -0.00401 -0.00074 0.00103
O26 0.00272 0.00459 0.00055
O27 0.00047 0.00172 0.00101
O28 -0.00099 -0.00095 -0.00003
O29 0.00106 -0.00079 -0.00040
O30 0.00424 -0.00241 0.00361
O31 0.00008 -0.00091 -0.00025
O32 0.00216 -0.00274 -0.00057
O33 -0.00115 0.00131 0.00119
O34 0.00004 0.00310 0.00130
O35 0.00020 0.00053 0.00057
O36 0.00237 0.00110 -0.00354
K1 -0.00042 -0.00099 -0.00130
K2 -0.00037 -0.00131 0.00069
V1 0.00085 -0.00412 0.00084
V2 0.00204 -0.02118 -0.00355
V3 0.00150 -0.03434 -0.00613
V4 0.00733 -0.01028 -0.00045
V5 0.00553 -0.02722 -0.01071
V6 0.00169 -0.00517 -0.00932
V7 0.00115 -0.00014 0.00092
V8 0.00170 -0.00282 0.00076
V9 -0.00363 -0.00432 -0.00572
V10 -0.00340 -0.00328 -0.00089
V11 0.00470 -0.00870 -0.01047
V12 0.00186 0.00436 -0.00097
Ag1 -0.00060 0.00225 0.00210
Ag2 0.00140 0.07329 0.00503
Ag3 -0.00191 0.00143 0.00116
Ag4 -0.00056 -0.00002 0.00114
Au1 0.00050 -0.00017 -0.00136
Au2 -0.00376 0.00278 0.00118
Au3 -0.00148 0.00080 0.00002
Au4 0.00340 0.00409 0.00443
Tl1 -0.00244 0.00161 0.00094
Tl2 -0.00129 0.00027 -0.00054

Ag2 moved by -0.00364 -0.00546 0.01349
O1 0.00069 0.00309 0.00061
O2 0.00580 0.00618 0.00389
O3 -0.00029 0.00302 0.00112
O4 0.00210 0.00130 0.00089
O5 -0.00248 0.00135 -0.00241
O6 0.00267 0.00096 0.00013
O7 0.00002 0.00120 0.00090
O8 -0.00218 -0.00143 -0.00033
O9 -0.00016 -0.00167 0.00486
O10 -0.00137 -0.00005 0.00752
O11 0.00030 0.00049 0.00069
O12 -0.00435 -0.01096 0.01331
O13 -0.00012 0.00085 -0.00116
O14 0.00117 -0.00016 -0.00075
O15 -0.00134 0.00153 -0.00257
O16 -0.00071 -0.00033 0.00061
O17 0.00026 -0.00176 0.00399
O18 0.00288 -0.00206 0.00141
O19 -0.00090 -0.00334 0.00058
O20 -0.00428 -0.00160 -0.00182
O21 -0.00025 0.00358 -0.00122
O22 -0.00622 0.00117 0.01112
O23 0.00011 0.00168 0.00081
O24 0.00085 -0.00123 0.00008
O25 -0.00192 -0.00075 0.00039
O26 -0.00033 0.00093 -0.00270
O27 0.00035 0.00088 -0.00051
O28 -0.00055 -0.00060 0.00020
O29 0.00189 -0.00130 -0.00399
O30 0.00414 -0.00264 0.00321
O31 0.00113 -0.00263 -0.00186
O32 0.00163 -0.00375 -0.00167
O33 0.00046 0.00057 -0.00226
O34 0.00028 0.00293 0.00087
O35 0.00105 0.00056 0.00027
O36 -0.00242 -0.00509 0.01591
K1 0.00006 -0.00051 -0.00119
K2 -0.00033 -0.00085 0.00055
V1 0.00147 -0.00201 -0.00015
V2 0.00046 -0.01612 -0.00919
V3 0.00215 -0.02128 -0.00991
V4 -0.00206 0.00011 -0.00096
V5 0.00343 -0.00223 -0.00245
V6 -0.00675 0.01236 0.00132
V7 0.00157 0.00081 0.00346
V8 0.00156 -0.00222 0.00025
V9 -0.00374 -0.00270 -0.00145
V10 -0.00419 -0.00183 0.00197
V11 -0.00330 0.02202 0.00779
V12 0.00005 0.00483 0.00169
Ag1 0.00025 -0.00086 0.00547
Ag2 0.02331 0.02364 -0.05712
Ag3 -0.00287 -0.00249 0.00410
Ag4 -0.00021 0.00005 0.00212
Au1 0.00043 -0.00011 -0.00089
Au2 -0.01214 -0.00397 -0.00035
Au3 -0.00149 0.00068 0.00002
Au4 0.00812 0.00200 0.00606
Tl1 -0.00272 0.00006 -0.00111
Tl2 -0.00106 -0.00027 -0.00013

Ag2 moved by 0.00364 0.00546 -0.01349
O1 0.00239 0.00241 0.00118
O2 0.00036 -0.00036 -0.00098
O3 -0.00087 0.00036 0.00041
O4 -0.00161 0.00069 -0.00063
O5 -0.00300 -0.00131 -0.00026
O6 0.00457 -0.00068 -0.00013
O7 0.00117 -0.00138 -0.00141
O8 -0.00316 -0.00239 -0.00129
O9 0.00193 0.00118 -0.00378
O10 0.00142 0.00426 -0.00476
O11 0.00150 0.00073 -0.00088
O12 0.00705 0.00728 -0.01294
O13 -0.00054 -0.00030 0.00254
O14 0.00163 0.00110 0.00019
O15 0.00176 0.00360 0.00291
O16 0.00082 -0.00049 0.00163
O17 0.00227 0.00143 -0.00472
O18 0.00035 -0.00057 0.00110
O19 -0.00040 -0.00146 0.00201
O20 -0.00460 -0.00218 -0.00197
O21 0.00004 0.00087 0.00195
O22 0.00727 0.00246 -0.00790
O23 0.00166 -0.00055 0.00196
O24 0.00075 -0.00120 0.00118
O25 -0.00378 0.00064 -0.00311
O26 0.00375 0.00533 0.00057
O27 0.00056 0.00300 0.00217
O28 0.00156 0.00001 0.00082
O29 0.00064 -0.00102 0.00090
O30 0.00425 -0.00252 0.00375
O31 -0.00014 -0.00120 -0.00009
O32 0.00275 -0.00232 -0.00050
O33 -0.00121 0.00097 0.00240
O34 -0.00019 0.00343 0.00208
O35 -0.00024 0.00122 0.00094
O36 0.00397 0.00293 -0.01870
K1 -0.00001 -0.00066 -0.00023
K2 0.00011 -0.00034 0.00066
V1 0.00161 0.00132 0.00183
V2 -0.00723 0.00861 0.00346
V3 -0.00732 0.01725 0.00741
V4 0.00026 -0.00110 0.00681
V5 0.00183 -0.00155 0.00176
V6 -0.00049 -0.01417 -0.00564
V7 0.00195 0.00199 -0.00191
V8 -0.00112 0.00152 -0.00346
V9 -0.00356 -0.00626 -0.00585
V10 -0.00248 -0.00289 -0.00403
V11 0.00565 -0.01859 -0.00402
V12 -0.00030 0.00268 -0.00158
Ag1 0.00092 0.00248 -0.00838
Ag2 -0.02221 -0.02125 0.05801
Ag3 0.00201 0.00350 -0.00521
Ag4 -0.00040 -0.00006 0.00044
Au1 0.00055 -0.00020 -0.00123
Au2 0.00860 0.00415 0.00061
Au3 -0.00156 0.00050 -0.00024
Au4 -0.01023 -0.00136 -0.00585
Tl1 0.00057 0.00004 0.00193
Tl2 -0.00192 0.00042 -0.00194

Ag3 moved by 0.01500 0.00003 0.00002
O1 0.00178 0.00287 0.00057
O2 0.00380 0.00412 0.00211
O3 0.01192 0.00685 0.00622
O4 -0.00031 0.00092 -0.00016
O5 -0.00140 0.00305 -0.00106
O6 0.00163 0.00067 0.00008
O7 0.00214 0.00044 -0.00157
O8 -0.00402 -0.00325 -0.00175
O9 0.00171 -0.00078 0.00054
O10 0.00056 0.00354 -0.00279
O11 0.00110 0.00045 -0.00029
O12 0.00149 -0.00093 0.00009
O13 -0.00133 -0.00009 0.00349
O14 0.00253 0.00156 0.00041
O15 0.00062 0.00299 0.00045
O16 -0.00119 -0.00054 0.00113
O17 0.00146 0.00017 0.00209
O18 0.00110 -0.00146 0.00075
O19 -0.00063 -0.00215 0.00199
O20 -0.00440 -0.00166 -0.00177
O21 -0.00036 0.00224 0.00111
O22 0.00081 0.00152 0.00139
O23 0.00017 0.00081 0.00178
O24 -0.00033 -0.00135 -0.00162
O25 -0.00183 0.00137 -0.00319
O26 0.00202 0.00361 -0.00092
O27 0.00049 0.00183 0.00090
O28 -0.00390 0.00015 -0.00054
O29 0.00229 0.00010 -0.00214
O30 0.00320 -0.00238 0.00322
O31 0.00153 -0.00275 0.00019
O32 0.00234 -0.00253 -0.00069
O33 0.00048 0.00288 0.00000
O34 -0.00222 0.00271 0.00325
O35 0.00407 0.01068 0.00445
O36 0.00039 -0.00011 -0.00490
K1 0.00051 -0.00071 -0.00072
K2 0.00006 -0.00061 0.00074
V1 -0.00425 0.01188 0.00510
V2 0.00049 -0.01659 -0.00924
V3 -0.00367 -0.00207 -0.00170
V4 -0.00095 -0.00038 0.00475
V5 0.00189 -0.00272 -0.00055
V6 -0.00293 -0.00122 -0.00275
V7 0.00204 -0.00476 -0.00399
V8 0.00310 0.00000 -0.00274
V9 -0.00425 -0.00455 -0.00454
V10 -0.00253 -0.01186 -0.00181
V11 -0.00270 0.00292 0.00416
V12 0.00989 -0.01582 -0.00425
Ag1 -0.00023 0.00176 -0.00161
Ag2 -0.00109 0.00168 -0.00242
Ag3 -0.03767 -0.00213 -0.00091
Ag4 -0.00058 0.00024 0.00145
Au1 0.00068 -0.00023 -0.00105
Au2 -0.00151 0.00032 0.00010
Au3 0.00467 0.00205 0.00672
Au4 0.00717 0.00556 0.00076
Tl1 0.00123 0.00012 0.00354
Tl2 0.00284 0.00157 -0.00183

Ag3 moved by -0.01500 -0.00003 -0.00002
O1 0.00129 0.00263 0.00121
O2 0.00239 0.00170 0.00081
O3 -0.01283 -0.00275 -0.00422
O4 0.00076 0.00107 0.00041
O5 -0.00411 -0.00304 -0.00161
O6 0.00562 -0.00038 -0.00010
O7 -0.00097 -0.00059 0.00109
O8 -0.00128 -0.00053 0.00016
O9 0.00001 0.00031 0.00053
O10 -0.00055 0.00033 0.00635
O11 0.00078 0.00077 0.00011
O12 0.00140 -0.00118 -0.00026
O13 0.00065 0.00065 -0.00210
O14 0.00028 -0.00063 -0.00098
O15 0.00009 0.00243 -0.00002
O16 0.00130 -0.00029 0.00110
O17 0.00105 -0.00052 -0.00281
O18 0.00214 -0.00117 0.00176
O19 -0.00068 -0.00262 0.00060
O20 -0.00446 -0.00211 -0.00200
O21 0.00015 0.00224 -0.00043
O22 0.00100 0.00172 0.00121
O23 0.00161 0.00032 0.00100
O24 0.00180 -0.00110 0.00294
O25 -0.00388 -0.00148 0.00048
O26 0.00143 0.00263 -0.00119
O27 0.00044 0.00206 0.00077
O28 0.00495 -0.00071 0.00158
O29 0.00025 -0.00240 -0.00099
O30 0.00518 -0.00279 0.00374
O31 -0.00055 -0.00104 -0.00215
O32 0.00205 -0.00354 -0.00147
O33 -0.00125 -0.00137 0.00018
O34 0.00233 0.00373 -0.00034
O35 -0.00240 -0.00910 -0.00309
O36 0.00083 -0.00134 0.00367
K1 -0.00046 -0.00046 -0.00070
K2 -0.00028 -0.00058 0.00046
V1 0.00730 -0.01266 -0.00347
V2 -0.00724 0.00913 0.00354
V3 -0.00155 -0.00192 -0.00069
V4 -0.00079 -0.00066 0.00110
V5 0.00337 -0.00106 -0.00016
V6 -0.00430 -0.00066 -0.00157
V7 0.00144 0.00759 0.00555
V8 -0.00266 -0.00070 -0.00047
V9 -0.00305 -0.00444 -0.00275
V10 -0.00412 0.00716 -0.00025
V11 0.00498 0.00078 -0.00041
V12 -0.01008 0.02298 0.00426
Ag1 0.00140 -0.00010 -0.00146
Ag2 0.00044 -0.00116 0.00227
Ag3 0.03653 0.00255 -0.00089
Ag4 -0.00003 -0.00025 0.00111
Au1 0.00030 -0.00009 -0.00106
Au2 -0.00169 -0.00005 0.00016
Au3 -0.00799 -0.00080 -0.00733
Au4 -0.00930 -0.00509 -0.00024
Tl1 -0.00335 -0.00001 -0.00267
Tl2 -0.00579 -0.00137 -0.00027

Ag3 moved by -0.00054 0.01499 -0.00003
O1 0.00152 0.00222 0.00086
O2 0.00273 0.00207 0.00083
O3 0.01695 0.00851 0.00854
O4 0.00098 0.00078 0.00041
O5 -0.00067 -0.00298 -0.00321
O6 0.00407 0.00029 -0.00031
O7 0.00185 -0.00037 -0.00385
O8 -0.00490 -0.00503 -0.00247
O9 0.00166 -0.00335 0.00200
O10 0.00009 0.00324 0.00146
O11 0.00171 -0.00001 0.00034
O12 0.00144 -0.00166 -0.00021
O13 0.00083 0.00083 -0.00145
O14 0.00029 -0.00130 -0.00169
O15 0.00025 0.00301 -0.00004
O16 0.00144 0.00027 0.00162
O17 0.00141 -0.00034 -0.00161
O18 0.00170 -0.00139 0.00148
O19 -0.00018 -0.00342 0.00103
O20 -0.00461 -0.00213 -0.00241
O21 0.00081 0.00180 -0.00114
O22 0.00102 0.00159 0.00149
O23 0.00114 0.00095 0.00147
O24 -0.00029 -0.00327 0.00228
O25 -0.00200 -0.00167 0.00071
O26 -0.00111 -0.00117 -0.00318
O27 0.00020 0.00040 0.00112
O28 0.00261 -0.00035 0.00093
O29 0.00060 -0.00319 -0.00015
O30 0.00532 -0.00377 0.00399
O31 0.00085 -0.00685 0.00092
O32 0.00178 -0.00433 -0.00165
O33 0.00151 -0.00436 -0.00255
O34 -0.00063 0.00576 -0.00296
O35 -0.00002 -0.00225 -0.00070
O36 0.00457 0.00516 -0.01398
K1 0.00035 0.00017 -0.00081
K2 0.00020 -0.00050 0.00109
V1 -0.00086 0.02264 0.00996
V2 -0.00779 -0.00106 0.00324
V3 -0.00214 -0.00033 -0.00082
V4 -0.00235 0.00244 0.00117
V5 0.00278 -0.00240 0.00231
V6 -0.00391 0.00021 -0.00253
V7 -0.00212 0.01227 0.01145
V8 -0.00163 -0.00103 -0.00031
V9 -0.00276 -0.00036 -0.00432
V10 -0.00825 0.01565 -0.00138
V11 -0.00242 0.03268 0.00631
V12 -0.00768 0.01384 0.00276
Ag1 0.00178 -0.00047 -0.00277
Ag2 0.00067 -0.00072 -0.00343
Ag3 -0.00166 -0.06799 -0.00409
Ag4 0.00037 -0.00003 0.00193
Au1 0.00037 0.00001 -0.00112
Au2 -0.00166 -0.00002 -0.00002
Au3 -0.00574 -0.00371 -0.00435
Au4 0.00062 -0.00204 -0.00058
Tl1 -0.00084 -0.00181 0.00023
Tl2 -0.00034 -0.00114 -0.00186

Ag3 moved by 0.00054 -0.01499 0.00003
O1 0.00156 0.00328 0.00092
O2 0.00347 0.00375 0.00209
O3 -0.01705 -0.00419 -0.00618
O4 -0.00054 0.00121 -0.00016
O5 -0.00483 0.00298 0.00052
O6 0.00318 0.00000 0.00031
O7 -0.00068 0.00020 0.00336
O8 -0.00036 0.00129 0.00089
O9 0.00005 0.00288 -0.00089
O10 0.00011 0.00052 0.00168
O11 0.00016 0.00124 -0.00052
O12 0.00145 -0.00045 0.00004
O13 -0.00150 -0.00028 0.00281
O14 0.00251 0.00222 0.00112
O15 0.00046 0.00242 0.00048
O16 -0.00130 -0.00107 0.00063
O17 0.00109 0.00001 0.00091
O18 0.00155 -0.00123 0.00105
O19 -0.00113 -0.00135 0.00158
O20 -0.00425 -0.00165 -0.00136
O21 -0.00103 0.00267 0.00183
O22 0.00080 0.00165 0.00112
O23 0.00064 0.00016 0.00130
O24 0.00197 0.00078 -0.00123
O25 -0.00374 0.00155 -0.00342
O26 0.00453 0.00744 0.00106
O27 0.00070 0.00347 0.00055
O28 -0.00159 -0.00024 0.00009
O29 0.00193 0.00088 -0.00296
O30 0.00305 -0.00140 0.00296
O31 0.00012 0.00300 -0.00289
O32 0.00259 -0.00175 -0.00051
O33 -0.00221 0.00592 0.00270
O34 0.00041 0.00093 0.00554
O35 0.00104 0.00398 0.00191
O36 -0.00371 -0.00827 0.01390
K1 -0.00030 -0.00134 -0.00061
K2 -0.00043 -0.00069 0.00010
V1 0.00397 -0.02323 -0.00817
V2 0.00101 -0.00663 -0.00896
V3 -0.00307 -0.00366 -0.00159
V4 0.00063 -0.00350 0.00469
V5 0.00248 -0.00138 -0.00303
V6 -0.00333 -0.00208 -0.00183
V7 0.00567 -0.00943 -0.01005
V8 0.00205 0.00035 -0.00288
V9 -0.00452 -0.00859 -0.00299
V10 0.00152 -0.02009 -0.00076
V11 0.00474 -0.02958 -0.00250
V12 0.00752 -0.00632 -0.00265
Ag1 -0.00059 0.00212 -0.00033
Ag2 -0.00136 0.00127 0.00330
Ag3 0.00009 0.06951 0.00168
Ag4 -0.00099 0.00002 0.00063
Au1 0.00061 -0.00033 -0.00099
Au2 -0.00154 0.00028 0.00027
Au3 0.00268 0.00482 0.00410
Au4 -0.00245 0.00271 0.00102
Tl1 -0.00130 0.00191 0.00058
Tl2 -0.00264 0.00128 -0.00021

Ag3 moved by -0.00364 -0.00546 0.01349
O1 0.00181 0.00338 -0.00107
O2 0.00254 0.00194 0.00091
O3 -0.00057 0.00252 -0.00051
O4 -0.00027 0.00107 -0.00020
O5 -0.00392 -0.00186 0.00332
O6 0.00482 -0.00056 0.00004
O7 0.00034 -0.00072 -0.00105
O8 -0.00256 -0.00172 -0.00079
O9 0.00085 0.00106 -0.00071
O10 -0.00378 0.00001 0.00805
O11 0.00020 0.00178 -0.00040
O12 0.00152 -0.00118 -0.00074
O13 0.00055 -0.00025 0.00222
O14 -0.00090 -0.00192 -0.00176
O15 0.00067 0.00117 -0.00115
O16 -0.00086 -0.00071 0.00092
O17 0.00166 -0.00014 -0.00293
O18 0.00118 -0.00153 0.00074
O19 0.00006 -0.00278 -0.00001
O20 -0.00509 -0.00249 -0.00257
O21 0.00073 0.00202 -0.00189
O22 0.00108 0.00148 0.00071
O23 0.00153 -0.00008 0.00099
O24 0.00025 -0.00549 0.01079
O25 -0.00402 0.00003 -0.00110
O26 0.00402 0.00587 0.00124
O27 0.00067 0.00358 0.00107
O28 0.00236 0.00002 0.00136
O29 0.00157 -0.00022 -0.00259
O30 0.00375 -0.00181 0.00353
O31 0.00016 -0.00019 0.00027
O32 0.00279 -0.00253 -0.00055
O33 -0.00139 -0.00068 0.00458
O34 0.00070 0.00020 0.00801
O35 0.00050 -0.00006 0.00119
O36 -0.00493 -0.00871 0.01289
K1 -0.00017 -0.00076 -0.00085
K2 0.00004 -0.00044 0.00114
V1 0.00193 -0.00024 -0.00077
V2 -0.00648 0.00873 0.00056
V3 -0.00258 -0.00220 0.00160
V4 0.00010 -0.00230 0.00431
V5 0.00263 0.00014 0.00260
V6 -0.00430 -0.00041 0.00084
V7 -0.00258 0.01968 0.00545
V8 0.00013 0.00089 0.00017
V9 -0.00372 -0.00655 -0.00432
V10 -0.00011 -0.01454 -0.00707
V11 0.00601 -0.01763 -0.00692
V12 -0.00133 0.00510 -0.00367
Ag1 -0.00171 -0.00219 0.00266
Ag2 -0.00082 -0.00126 0.00577
Ag3 0.01028 0.02425 -0.04829
Ag4 -0.00002 0.00039 0.00003
Au1 0.00049 -0.00024 -0.00090
Au2 -0.00152 0.00026 0.00020
Au3 0.00774 0.00217 0.00604
Au4 -0.00930 -0.00344 -0.00054
Tl1 -0.00014 0.00027 0.00141
Tl2 -0.00268 -0.00018 -0.00226

Ag3 moved by 0.00364 0.00546 -0.01349
O1 0.00127 0.00212 0.00284
O2 0.00365 0.00389 0.00202
O3 -0.00084 0.00061 0.00186
O4 0.00072 0.00091 0.00045
O5 -0.00157 0.00189 -0.00597
O6 0.00242 0.00084 -0.00005
O7 0.00085 0.00057 0.00052
O8 -0.00278 -0.00208 -0.00083
O9 0.00088 -0.00157 0.00183
O10 0.00351 0.00396 -0.00453
O11 0.00167 -0.00055 0.00022
O12 0.00137 -0.00091 0.00058
O13 -0.00121 0.00082 -0.00086
O14 0.00369 0.00284 0.00119
O15 0.00004 0.00425 0.00158
O16 0.00098 -0.00011 0.00132
O17 0.00085 -0.00020 0.00222
O18 0.00207 -0.00109 0.00179
O19 -0.00136 -0.00201 0.00260
O20 -0.00378 -0.00129 -0.00121
O21 -0.00093 0.00247 0.00253
O22 0.00073 0.00175 0.00190
O23 0.00024 0.00121 0.00178
O24 0.00159 0.00249 -0.01062
O25 -0.00170 -0.00017 -0.00159
O26 -0.00060 0.00038 -0.00336
O27 0.00024 0.00030 0.00059
O28 -0.00130 -0.00061 -0.00033
O29 0.00095 -0.00209 -0.00053
O30 0.00463 -0.00336 0.00342
O31 0.00083 -0.00366 -0.00220
O32 0.00158 -0.00356 -0.00162
O33 0.00064 0.00221 -0.00440
O34 -0.00097 0.00667 -0.00532
O35 0.00027 0.00181 0.00000
O36 0.00590 0.00576 -0.01353
K1 0.00022 -0.00040 -0.00057
K2 -0.00026 -0.00075 0.00007
V1 0.00114 -0.00050 0.00241
V2 -0.00026 -0.01625 -0.00634
V3 -0.00263 -0.00179 -0.00400
V4 -0.00184 0.00128 0.00153
V5 0.00263 -0.00391 -0.00327
V6 -0.00294 -0.00145 -0.00516
V7 0.00612 -0.01699 -0.00386
V8 0.00031 -0.00159 -0.00335
V9 -0.00357 -0.00240 -0.00298
V10 -0.00656 0.00988 0.00504
V11 -0.00362 0.02115 0.01055
V12 0.00102 0.00247 0.00378
Ag1 0.00294 0.00393 -0.00586
Ag2 0.00015 0.00175 -0.00580
Ag3 -0.00947 -0.02159 0.04801
Ag4 -0.00061 -0.00040 0.00253
Au1 0.00048 -0.00007 -0.00121
Au2 -0.00168 0.00000 0.00006
Au3 -0.01110 -0.00100 -0.00645
Au4 0.00723 0.00400 0.00097
Tl1 -0.00200 -0.00017 -0.00061
Tl2 -0.00031 0.00033 0.00020

Ag4 moved by 0.01500 0.00003 0.00002
O1 0.00030 0.00286 -0.00048
O2 0.00320 0.00305 0.00175
O3 -0.00074 0.00173 0.00070
O4 -0.00002 0.00103 0.00019
O5 -0.00265 0.00093 -0.00178
O6 0.00373 0.00018 0.00019
O7 0.00037 0.00036 -0.00086
O8 -0.00296 -0.00200 -0.00085
O9 -0.00003 0.00025 -0.00083
O10 0.00047 0.00304 0.00208
O11 0.00074 0.00062 -0.00021
O12 0.00140 -0.00114 -0.00001
O13 -0.00703 -0.00004 -0.00232
O14 -0.00427 -0.00305 -0.00770
O15 0.00000 0.00256 -0.00012
O16 0.00410 -0.00847 0.00970
O17 0.00026 0.00017 0.00074
O18 0.00203 -0.00044 0.00199
O19 -0.00263 -0.00152 0.00181
O20 -0.00624 -0.00295 -0.00267
O21 -0.00330 0.00125 0.00182
O22 0.00047 0.00271 0.00179
O23 -0.00022 0.00129 0.00115
O24 0.00120 -0.00201 -0.00041
O25 -0.00570 -0.00096 -0.00113
O26 0.00562 -0.01317 0.01122
O27 0.00005 0.00202 0.00083
O28 -0.00344 0.00223 -0.00184
O29 0.00060 0.00085 -0.00162
O30 0.00628 -0.00238 0.00409
O31 0.00008 -0.00112 -0.00100
O32 0.00083 -0.00384 -0.00219
O33 -0.00324 -0.00067 -0.00296
O34 0.00068 0.00411 0.00183
O35 -0.00139 0.00242 0.00092
O36 0.00075 -0.00066 0.00060
K1 -0.00016 0.00080 -0.00206
K2 -0.00137 -0.00030 0.00005
V1 0.00175 -0.00071 0.00139
V2 -0.00329 -0.00488 -0.00354
V3 -0.00218 -0.00185 -0.00153
V4 -0.00010 -0.00056 0.00336
V5 0.00628 -0.00162 0.00055
V6 -0.00160 -0.00591 -0.00548
V7 0.02559 0.00860 0.00248
V8 0.01487 -0.00369 0.00759
V9 -0.00086 -0.00539 -0.00335
V10 -0.00555 -0.00688 -0.00105
V11 0.01387 0.00097 0.01293
V12 0.02139 0.00478 0.00085
Ag1 0.00081 0.00133 -0.00169
Ag2 -0.00042 0.00051 0.00010
Ag3 -0.00075 0.00115 0.00003
Ag4 -0.05136 0.01996 -0.02553
Au1 0.00611 0.01373 0.00686
Au2 -0.00182 0.00000 0.00003
Au3 -0.00502 -0.00395 -0.00104
Au4 -0.00323 -0.00484 -0.00457
Tl1 -0.00107 -0.00008 0.00026
Tl2 -0.00129 -0.00040 -0.00107

Ag4 moved by -0.01500 -0.00003 -0.00002
O1 0.00278 0.00265 0.00220
O2 0.00298 0.00276 0.00117
O3 -0.00042 0.00167 0.00085
O4 0.00048 0.00095 0.00005
O5 -0.00285 -0.00091 -0.00086
O6 0.00353 0.00012 -0.00019
O7 0.00082 -0.00051 0.00035
O8 -0.00236 -0.00180 -0.00076
O9 0.00177 -0.00075 0.00195
O10 -0.00015 0.00065 0.00098
O11 0.00113 0.00060 0.00003
O12 0.00148 -0.00098 -0.00016
O13 0.00635 0.00056 0.00378
O14 0.00733 0.00387 0.00663
O15 0.00070 0.00288 0.00055
O16 -0.00435 0.00828 -0.00805
O17 0.00225 -0.00051 -0.00145
O18 0.00123 -0.00218 0.00055
O19 0.00132 -0.00324 0.00080
O20 -0.00261 -0.00083 -0.00109
O21 0.00306 0.00320 -0.00111
O22 0.00134 0.00055 0.00083
O23 0.00199 -0.00015 0.00164
O24 0.00045 -0.00037 0.00163
O25 0.00002 0.00085 -0.00162
O26 -0.00205 0.01889 -0.01272
O27 0.00085 0.00190 0.00085
O28 0.00423 -0.00279 0.00313
O29 0.00194 -0.00313 -0.00150
O30 0.00211 -0.00276 0.00284
O31 0.00092 -0.00270 -0.00095
O32 0.00357 -0.00221 0.00005
O33 0.00264 0.00217 0.00309
O34 -0.00060 0.00226 0.00111
O35 0.00222 -0.00065 0.00028
O36 0.00041 -0.00073 -0.00174
K1 0.00022 -0.00198 0.00065
K2 0.00114 -0.00089 0.00117
V1 0.00131 -0.00002 0.00027
V2 -0.00345 -0.00270 -0.00226
V3 -0.00301 -0.00211 -0.00088
V4 -0.00166 -0.00047 0.00253
V5 -0.00103 -0.00217 -0.00128
V6 -0.00562 0.00398 0.00111
V7 -0.02181 -0.00571 -0.00097
V8 -0.01428 0.00315 -0.01093
V9 -0.00645 -0.00364 -0.00397
V10 -0.00114 0.00218 -0.00098
V11 -0.01179 0.00243 -0.00914
V12 -0.02194 0.00271 -0.00061
Ag1 0.00036 0.00034 -0.00140
Ag2 -0.00024 0.00001 -0.00026
Ag3 -0.00019 -0.00020 -0.00102
Ag4 0.05092 -0.01952 0.02847
Au1 -0.00521 -0.01456 -0.00925
Au2 -0.00138 0.00027 0.00023
Au3 0.00194 0.00502 0.00081
Au4 0.00148 0.00553 0.00506
Tl1 -0.00108 0.00018 0.00055
Tl2 -0.00169 0.00055 -0.00100

Ag4 moved by -0.00054 0.01499 -0.00003
O1 0.00242 0.00246 0.00310
O2 0.00342 0.00316 0.00201
O3 -0.00023 0.00087 0.00041
O4 0.00048 0.00097 0.00057
O5 -0.00288 -0.00123 0.00011
O6 0.00337 -0.00006 -0.00012
O7 0.00042 0.00047 -0.00087
O8 -0.00259 -0.00182 -0.00047
O9 0.00181 0.00003 0.00166
O10 0.00034 0.00091 0.00123
O11 0.00108 0.00038 -0.00004
O12 0.00145 -0.00102 0.00016
O13 0.00264 0.00186 0.00053
O14 0.00494 0.00346 0.00103
O15 0.00042 0.00248 -0.00049
O16 -0.01087 0.02003 -0.02225
O17 0.00112 0.00025 -0.00142
O18 0.00143 -0.00121 0.00130
O19 -0.00098 -0.00182 0.00117
O20 -0.00546 -0.00102 -0.00299
O21 0.00093 0.00333 0.00125
O22 0.00107 0.00036 0.00068
O23 0.00179 -0.00018 0.00172
O24 0.00060 0.00108 0.00093
O25 -0.00128 0.00026 -0.00086
O26 0.00186 0.03307 -0.01883
O27 0.00082 0.00058 0.00112
O28 -0.00038 -0.00112 0.00127
O29 0.00209 -0.00259 -0.00244
O30 0.00737 -0.00332 0.00374
O31 0.00168 -0.00272 -0.00009
O32 0.00221 -0.00259 -0.00142
O33 0.00191 0.00278 0.00008
O34 0.00090 -0.00220 -0.00009
O35 0.00069 0.00099 0.00048
O36 0.00090 0.00213 -0.00028
K1 0.00134 0.00033 -0.00258
K2 0.00006 -0.00160 -0.00016
V1 0.00099 0.00067 0.00031
V2 -0.00288 -0.00232 -0.00269
V3 -0.00320 -0.00242 -0.00274
V4 -0.00119 0.00002 0.00124
V5 0.00456 -0.00230 0.00157
V6 -0.00510 0.00002 0.00103
V7 -0.00219 -0.00589 -0.00122
V8 -0.01424 -0.00164 -0.00794
V9 -0.00402 -0.00391 -0.00378
V10 -0.00988 0.00981 -0.00244
V11 -0.01871 -0.00801 -0.00776
V12 -0.00401 0.00173 0.00067
Ag1 0.00077 0.00131 -0.00168
Ag2 -0.00017 0.00028 0.00002
Ag3 -0.00021 0.00042 -0.00001
Ag4 0.02195 -0.08165 0.04090
Au1 0.01457 0.01760 0.01242
Au2 -0.00142 0.00039 0.00023
Au3 0.00206 0.01449 -0.00038
Au4 -0.00087 0.00193 0.00280
Tl1 -0.00146 0.00033 0.00106
Tl2 -0.00235 0.00144 -0.00078

Ag4 moved by 0.00054 -0.01499 0.00003
O1 0.00066 0.00304 -0.00136
O2 0.00275 0.00265 0.00090
O3 -0.00092 0.00253 0.00113
O4 -0.00001 0.00101 -0.00032
O5 -0.00261 0.00127 -0.00279
O6 0.00388 0.00035 0.00012
O7 0.00076 -0.00063 0.00037
O8 -0.00274 -0.00198 -0.00115
O9 -0.00009 -0.00057 -0.00050
O10 -0.00001 0.00282 0.00185
O11 0.00080 0.00085 -0.00014
O12 0.00143 -0.00109 -0.00032
O13 -0.00332 -0.00133 0.00087
O14 -0.00211 -0.00254 -0.00156
O15 0.00028 0.00296 0.00093
O16 0.00987 -0.01987 0.02298
O17 0.00139 -0.00060 0.00071
O18 0.00182 -0.00142 0.00122
O19 -0.00032 -0.00297 0.00142
O20 -0.00334 -0.00277 -0.00073
O21 -0.00114 0.00114 -0.00058
O22 0.00074 0.00290 0.00194
O23 -0.00002 0.00134 0.00107
O24 0.00103 -0.00350 0.00033
O25 -0.00443 -0.00039 -0.00185
O26 0.00249 -0.02820 0.01839
O27 0.00008 0.00332 0.00054
O28 0.00131 0.00053 -0.00024
O29 0.00042 0.00027 -0.00064
O30 0.00095 -0.00185 0.00321
O31 -0.00069 -0.00111 -0.00186
O32 0.00217 -0.00349 -0.00075
O33 -0.00266 -0.00125 0.00003
O34 -0.00081 0.00863 0.00305
O35 0.00012 0.00080 0.00074
O36 0.00023 -0.00350 -0.00089
K1 -0.00131 -0.00150 0.00119
K2 -0.00028 0.00042 0.00137
V1 0.00209 -0.00138 0.00136
V2 -0.00386 -0.00529 -0.00308
V3 -0.00199 -0.00154 0.00033
V4 -0.00058 -0.00104 0.00460
V5 0.00066 -0.00150 -0.00229
V6 -0.00211 -0.00188 -0.00542
V7 0.00564 0.00867 0.00278
V8 0.01475 0.00095 0.00474
V9 -0.00325 -0.00506 -0.00353
V10 0.00336 -0.01467 0.00047
V11 0.02103 0.01167 0.01140
V12 0.00384 0.00578 -0.00053
Ag1 0.00041 0.00035 -0.00141
Ag2 -0.00050 0.00024 -0.00019
Ag3 -0.00072 0.00051 -0.00097
Ag4 -0.02153 0.08242 -0.03777
Au1 -0.01450 -0.01893 -0.01539
Au2 -0.00179 -0.00013 0.00002
Au3 -0.00507 -0.01261 -0.00001
Au4 -0.00099 -0.00128 -0.00225
Tl1 -0.00069 -0.00024 -0.00026
Tl2 -0.00065 -0.00130 -0.00129

Ag4 moved by -0.00364 -0.00546 0.01349
O1 0.00135 0.00402 -0.00253
O2 0.00281 0.00270 0.00018
O3 -0.00072 0.00175 0.00084
O4 -0.00002 0.00138 -0.00082
O5 -0.00296 0.00073 -0.00102
O6 0.00406 0.00002 -0.00025
O7 0.00071 0.00014 -0.00143
O8 -0.00268 -0.00166 -0.00145
O9 0.00057 0.00065 -0.00220
O10 0.00028 -0.00028 0.00058
O11 0.00088 0.00090 -0.00045
O12 0.00146 -0.00086 -0.00077
O13 0.00053 -0.00159 0.00624
O14 0.00764 0.00363 0.00874
O15 0.00073 0.00183 -0.00038
O16 0.00956 -0.02122 0.02417
O17 0.00146 -0.00033 -0.00235
O18 0.00165 -0.00242 0.00107
O19 0.00036 -0.00364 0.00199
O20 -0.00579 -0.00341 -0.00188
O21 0.00029 0.00235 -0.00207
O22 0.00132 0.00057 0.00093
O23 0.00009 0.00148 0.00141
O24 0.00078 -0.00029 0.00222
O25 -0.00308 0.00083 -0.00322
O26 0.00341 -0.02850 0.02356
O27 0.00038 0.00265 0.00127
O28 0.00161 -0.00293 0.00696
O29 0.00101 -0.00172 0.00043
O30 0.00341 -0.00174 0.00439
O31 -0.00117 -0.00056 -0.00065
O32 0.00363 -0.00204 0.00044
O33 -0.00034 -0.00101 0.00631
O34 -0.00046 0.00705 0.00293
O35 0.00163 -0.00081 0.00066
O36 0.00025 -0.00175 0.00156
K1 -0.00190 -0.00356 0.00206
K2 0.00011 -0.00059 0.00560
V1 0.00158 -0.00113 0.00193
V2 -0.00398 -0.00223 -0.00051
V3 -0.00244 -0.00298 0.00280
V4 -0.00088 -0.00223 0.00707
V5 0.00364 -0.00037 0.00150
V6 -0.00613 0.00445 -0.00068
V7 -0.01760 -0.00221 -0.00751
V8 0.01358 0.00062 0.00208
V9 -0.00447 -0.00489 -0.00621
V10 0.00072 -0.01148 -0.00464
V11 0.02507 0.00610 0.00746
V12 -0.01514 0.00452 -0.00662
Ag1 0.00043 0.00018 -0.00130
Ag2 -0.00026 0.00032 0.00075
Ag3 -0.00034 0.00090 -0.00178
Ag4 -0.01956 0.05919 -0.07625
Au1 0.00109 0.00194 -0.00474
Au2 -0.00147 0.00024 0.00020
Au3 -0.00443 -0.01023 -0.00126
Au4 0.00033 0.00707 0.00568
Tl1 -0.00131 0.00040 0.00124
Tl2 -0.00136 0.00004 -0.00225

Ag4 moved by 0.00364 0.00546 -0.01349
O1 0.00174 0.00148 0.00428
O2 0.00336 0.00312 0.00273
O3 -0.00043 0.00165 0.00070
O4 0.00049 0.00060 0.00107
O5 -0.00253 -0.00070 -0.00162
O6 0.00319 0.00028 0.00025
O7 0.00047 -0.00029 0.00091
O8 -0.00263 -0.00213 -0.00015
O9 0.00116 -0.00116 0.00333
O10 0.00004 0.00398 0.00248
O11 0.00101 0.00031 0.00027
O12 0.00143 -0.00126 0.00060
O13 -0.00124 0.00212 -0.00484
O14 -0.00437 -0.00290 -0.00981
O15 -0.00002 0.00359 0.00081
O16 -0.01081 0.02185 -0.02301
O17 0.00104 0.00000 0.00163
O18 0.00159 -0.00019 0.00146
O19 -0.00168 -0.00113 0.00061
O20 -0.00308 -0.00037 -0.00191
O21 -0.00054 0.00211 0.00274
O22 0.00049 0.00269 0.00167
O23 0.00166 -0.00032 0.00139
O24 0.00085 -0.00211 -0.00099
O25 -0.00261 -0.00095 0.00050
O26 0.00138 0.03281 -0.02411
O27 0.00052 0.00125 0.00040
O28 -0.00103 0.00243 -0.00558
O29 0.00152 -0.00057 -0.00354
O30 0.00499 -0.00343 0.00259
O31 0.00216 -0.00326 -0.00129
O32 0.00078 -0.00402 -0.00259
O33 -0.00041 0.00256 -0.00615
O34 0.00054 -0.00068 0.00002
O35 -0.00081 0.00258 0.00054
O36 0.00091 0.00042 -0.00264
K1 0.00190 0.00232 -0.00342
K2 -0.00034 -0.00060 -0.00450
V1 0.00147 0.00039 -0.00028
V2 -0.00274 -0.00536 -0.00527
V3 -0.00274 -0.00100 -0.00519
V4 -0.00090 0.00121 -0.00121
V5 0.00163 -0.00342 -0.00218
V6 -0.00108 -0.00638 -0.00366
V7 0.02135 0.00501 0.00918
V8 -0.01304 -0.00130 -0.00524
V9 -0.00283 -0.00411 -0.00111
V10 -0.00738 0.00673 0.00257
V11 -0.02265 -0.00264 -0.00388
V12 0.01475 0.00301 0.00669
Ag1 0.00075 0.00149 -0.00179
Ag2 -0.00039 0.00021 -0.00092
Ag3 -0.00059 0.00003 0.00078
Ag4 0.01861 -0.05912 0.07818
Au1 -0.00001 -0.00210 0.00272
Au2 -0.00174 0.00003 0.00006
Au3 0.00138 0.01166 0.00106
Au4 -0.00216 -0.00623 -0.00506
Tl1 -0.00084 -0.00030 -0.00043
Tl2 -0.00163 0.00011 0.00017

Au1 moved by 0.01500 0.00003 0.00002
O1 0.00142 0.00422 -0.00038
O2 0.00277 0.00265 0.00125
O3 -0.00052 0.00130 0.00074
O4 0.00097 0.00108 0.00037
O5 -0.00476 0.00078 -0.00504
O6 0.00345 0.00014 0.00021
O7 -0.00152 -0.00021 -0.00205
O8 -0.00297 -0.00218 -0.00084
O9 0.00060 -0.00042 0.00063
O10 0.00021 0.00206 0.00155
O11 0.00097 0.00112 -0.00004
O12 0.00112 -0.00063 -0.00006
O13 -0.00133 0.00186 0.00128
O14 0.00055 -0.00078 -0.00221
O15 -0.00057 0.00419 0.00289
O16 0.00122 0.00069 0.00123
O17 -0.00126 -0.00046 -0.00057
O18 -0.00835 -0.00048 -0.00413
O19 -0.00164 -0.00547 -0.00292
O20 0.01999 -0.04014 0.02808
O21 -0.00072 0.00260 0.00001
O22 -0.00066 0.00413 0.00184
O23 0.00085 0.00123 0.00158
O24 0.00041 -0.00102 0.00060
O25 -0.00377 0.00008 -0.00005
O26 0.00133 0.00130 0.00020
O27 0.00027 0.00060 -0.00007
O28 0.00106 0.00060 0.00137
O29 -0.00721 -0.00129 -0.00538
O30 0.02638 -0.02930 0.02893
O31 -0.00242 -0.00231 -0.00030
O32 -0.00654 -0.00808 -0.01007
O33 -0.00212 0.00139 0.00014
O34 -0.00173 0.00432 0.00143
O35 -0.00010 0.00234 0.00139
O36 0.00020 -0.00052 -0.00047
K1 -0.00114 -0.00009 -0.00157
K2 -0.00053 0.00106 -0.00052
V1 0.00258 0.00039 0.00132
V2 -0.00294 -0.00424 -0.00146
V3 -0.00174 -0.00246 -0.00066
V4 -0.00165 -0.00113 0.00263
V5 0.02533 0.00425 0.01275
V6 0.02795 -0.00303 -0.00197
V7 0.00549 0.00087 0.00182
V8 -0.00014 -0.00548 -0.00106
V9 0.02247 0.00610 0.00164
V10 0.02926 -0.01154 0.01831
V11 0.00379 0.00211 0.00165
V12 0.00185 -0.00028 -0.00368
Ag1 0.00115 0.00097 -0.00124
Ag2 -0.00007 0.00027 -0.00008
Ag3 -0.00028 0.00036 -0.00049
Ag4 0.00540 0.01509 0.00958
Au1 -0.12238 0.05237 -0.07472
Au2 -0.00180 -0.00043 0.00002
Au3 -0.00168 -0.00014 -0.00026
Au4 -0.00116 -0.00011 0.00001
Tl1 -0.00220 -0.00056 -0.00154
Tl2 -0.00321 0.00028 -0.00162

Au1 moved by -0.01500 -0.00003 -0.00002
O1 0.00167 0.00131 0.00217
O2 0.00341 0.00319 0.00169
O3 -0.00061 0.00208 0.00079
O4 -0.00051 0.00090 -0.00012
O5 -0.00077 -0.00079 0.00254
O6 0.00377 0.00016 -0.00020
O7 0.00268 0.00019 0.00128
O8 -0.00232 -0.00159 -0.00076
O9 0.00113 -0.00002 0.00041
O10 0.00011 0.00162 0.00151
O11 0.00092 0.00008 -0.00015
O12 0.00176 -0.00146 -0.00010
O13 0.00065 -0.00133 0.00013
O14 0.00218 0.00168 0.00162
O15 0.00134 0.00109 -0.00261
O16 -0.00108 -0.00157 0.00105
O17 0.00365 0.00008 -0.00005
O18 0.01126 -0.00209 0.00648
O19 -0.00019 0.00072 0.00577
O20 -0.02938 0.03799 -0.03393
O21 0.00045 0.00190 0.00072
O22 0.00243 -0.00081 0.00078
O23 0.00092 -0.00011 0.00120
O24 0.00121 -0.00146 0.00065
O25 -0.00194 -0.00020 -0.00270
O26 0.00210 0.00501 -0.00231
O27 0.00060 0.00329 0.00177
O28 -0.00005 -0.00120 -0.00039
O29 0.01001 -0.00093 0.00206
O30 -0.01710 0.02213 -0.01969
O31 0.00352 -0.00142 -0.00168
O32 0.01120 0.00219 0.00825
O33 0.00137 0.00013 0.00004
O34 0.00182 0.00195 0.00147
O35 0.00093 -0.00059 -0.00018
O36 0.00097 -0.00094 -0.00075
K1 0.00121 -0.00110 0.00017
K2 0.00029 -0.00221 0.00167
V1 0.00040 -0.00117 0.00045
V2 -0.00369 -0.00331 -0.00441
V3 -0.00347 -0.00160 -0.00175
V4 -0.00010 0.00009 0.00326
V5 -0.01950 -0.00781 -0.01332
V6 -0.03439 0.00112 -0.00241
V7 -0.00191 0.00202 -0.00028
V8 0.00058 0.00474 -0.00224
V9 -0.03025 -0.01537 -0.00913
V10 -0.03630 0.00665 -0.02031
V11 -0.00146 0.00146 0.00215
V12 -0.00214 0.00789 0.00386
Ag1 0.00001 0.00069 -0.00185
Ag2 -0.00059 0.00027 -0.00008
Ag3 -0.00066 0.00059 -0.00051
Ag4 -0.00591 -0.01453 -0.00669
Au1 0.12278 -0.05289 0.07212
Au2 -0.00140 0.00068 0.00023
Au3 -0.00135 0.00134 0.00005
Au4 -0.00063 0.00076 0.00042
Tl1 0.00001 0.00066 0.00233
Tl2 0.00025 -0.00013 -0.00043

Au1 moved by -0.00054 0.01499 -0.00003
O1 0.00170 0.00220 0.00114
O2 0.00307 0.00283 0.00180
O3 -0.00079 0.00184 0.00112
O4 0.00012 0.00087 0.00024
O5 -0.00130 -0.00112 0.00090
O6 0.00389 0.00007 0.00045
O7 0.00189 -0.00020 0.00174
O8 -0.00235 -0.00179 -0.00022
O9 0.00077 -0.00036 0.00108
O10 0.00021 0.00173 0.00176
O11 0.00090 0.00038 -0.00031
O12 0.00154 -0.00130 -0.00007
O13 0.00031 -0.00020 -0.00114
O14 0.00271 0.00099 -0.00106
O15 0.00170 0.00542 0.00217
O16 -0.00099 0.00096 -0.00103
O17 0.00306 -0.00077 0.00065
O18 0.00556 -0.00268 -0.00087
O19 0.00393 -0.00063 0.00215
O20 -0.02262 0.07518 -0.04873
O21 0.00053 0.00156 0.00041
O22 0.00141 0.00135 0.00104
O23 0.00108 -0.00095 0.00084
O24 0.00095 -0.00163 0.00049
O25 -0.00263 0.00012 -0.00141
O26 0.00298 0.00393 0.00021
O27 0.00004 0.00372 0.00113
O28 -0.00036 -0.00004 0.00110
O29 0.00765 -0.00058 -0.00048
O30 -0.01371 0.06290 -0.03841
O31 0.00099 -0.00063 0.00061
O32 0.00816 -0.00167 -0.00214
O33 -0.00004 0.00114 -0.00033
O34 0.00104 0.00202 0.00244
O35 0.00046 -0.00007 0.00025
O36 0.00045 -0.00034 -0.00050
K1 0.00037 -0.00122 -0.00154
K2 0.00153 0.00068 -0.00087
V1 0.00094 -0.00031 -0.00112
V2 -0.00366 -0.00312 -0.00497
V3 -0.00281 -0.00131 -0.00187
V4 -0.00074 -0.00001 0.00251
V5 -0.02346 -0.00996 -0.01563
V6 -0.01236 -0.00134 -0.00073
V7 0.00051 0.00136 0.00103
V8 -0.00219 0.00763 -0.00195
V9 -0.00796 -0.01076 -0.00665
V10 -0.02900 0.00100 -0.01528
V11 0.00108 0.00111 0.00169
V12 -0.00091 0.00422 0.00313
Ag1 0.00053 0.00111 -0.00135
Ag2 -0.00038 0.00029 -0.00003
Ag3 -0.00055 0.00065 -0.00055
Ag4 0.01403 0.01879 0.01508
Au1 0.05733 -0.16667 0.10324
Au2 -0.00144 0.00018 0.00009
Au3 -0.00141 0.00101 0.00022
Au4 -0.00091 0.00031 0.00010
Tl1 -0.00065 -0.00019 0.00033
Tl2 -0.00030 0.00231 -0.00195

Au1 moved by 0.00054 -0.01499 0.00003
O1 0.00139 0.00331 0.00065
O2 0.00311 0.00300 0.00113
O3 -0.00035 0.00155 0.00041
O4 0.00032 0.00111 0.00001
O5 -0.00422 0.00112 -0.00340
O6 0.00335 0.00023 -0.00045
O7 -0.00071 0.00014 -0.00240
O8 -0.00295 -0.00199 -0.00138
O9 0.00096 -0.00009 -0.00004
O10 0.00012 0.00196 0.00129
O11 0.00098 0.00083 0.00012
O12 0.00135 -0.00081 -0.00010
O13 -0.00100 0.00079 0.00250
O14 0.00007 -0.00006 0.00050
O15 -0.00091 -0.00017 -0.00179
O16 0.00110 -0.00175 0.00323
O17 -0.00057 0.00041 -0.00131
O18 -0.00229 0.00002 0.00345
O19 -0.00526 -0.00421 0.00060
O20 0.01112 -0.07621 0.04069
O21 -0.00078 0.00293 0.00030
O22 0.00039 0.00190 0.00156
O23 0.00071 0.00205 0.00191
O24 0.00067 -0.00083 0.00077
O25 -0.00309 -0.00024 -0.00132
O26 0.00037 0.00236 -0.00243
O27 0.00084 0.00021 0.00051
O28 0.00138 -0.00056 -0.00010
O29 -0.00502 -0.00163 -0.00278
O30 0.02491 -0.07086 0.04956
O31 0.00008 -0.00314 -0.00255
O32 -0.00374 -0.00431 -0.00009
O33 -0.00074 0.00040 0.00053
O34 -0.00096 0.00424 0.00045
O35 0.00036 0.00182 0.00095
O36 0.00072 -0.00112 -0.00072
K1 -0.00032 0.00003 0.00015
K2 -0.00172 -0.00184 0.00202
V1 0.00208 -0.00045 0.00282
V2 -0.00301 -0.00444 -0.00088
V3 -0.00241 -0.00271 -0.00053
V4 -0.00098 -0.00101 0.00336
V5 0.02892 0.00637 0.01506
V6 0.00503 -0.00050 -0.00363
V7 0.00302 0.00148 0.00050
V8 0.00252 -0.00816 -0.00130
V9 0.00071 0.00178 -0.00063
V10 0.02209 -0.00572 0.01319
V11 0.00130 0.00247 0.00211
V12 0.00061 0.00331 -0.00296
Ag1 0.00063 0.00056 -0.00174
Ag2 -0.00029 0.00025 -0.00013
Ag3 -0.00039 0.00030 -0.00045
Ag4 -0.01371 -0.01769 -0.01165
Au1 -0.05744 0.16484 -0.10603
Au2 -0.00176 0.00008 0.00016
Au3 -0.00161 0.00020 -0.00042
Au4 -0.00088 0.00033 0.00033
Tl1 -0.00150 0.00029 0.00048
Tl2 -0.00269 -0.00217 -0.00010

Au1 moved by -0.00364 -0.00546 0.01349
O1 0.00140 0.00409 0.00052
O2 0.00299 0.00308 0.00074
O3 -0.00049 0.00197 0.00004
O4 0.00007 0.00107 -0.00039
O5 -0.00295 0.00051 -0.00153
O6 0.00371 0.00045 -0.00085
O7 0.00031 0.00001 -0.00176
O8 -0.00280 -0.00172 -0.00205
O9 0.00104 0.00009 -0.00080
O10 0.00005 0.00172 0.00097
O11 0.00112 -0.00018 -0.00044
O12 0.00157 -0.00106 -0.00024
O13 -0.00065 -0.00083 0.00374
O14 0.00257 0.00137 0.00146
O15 0.00038 0.00050 0.00222
O16 0.00090 -0.00015 0.00263
O17 0.00033 -0.00002 -0.00064
O18 0.00735 -0.00236 0.01274
O19 -0.00029 -0.00387 0.00609
O20 0.00964 -0.07290 0.07053
O21 -0.00261 0.00397 0.00087
O22 0.00189 -0.00030 0.00123
O23 0.00015 0.00214 0.00238
O24 0.00053 -0.00053 0.00114
O25 -0.00259 -0.00037 -0.00333
O26 -0.00016 0.00079 -0.00100
O27 0.00134 0.00332 0.00196
O28 0.00016 -0.00114 0.00054
O29 0.00242 -0.00193 0.00047
O30 0.02589 -0.06815 0.07589
O31 -0.00077 -0.00226 -0.00340
O32 0.00566 0.00147 0.01162
O33 0.00053 -0.00053 0.00103
O34 -0.00137 0.00499 0.00132
O35 0.00091 0.00050 -0.00011
O36 0.00062 -0.00158 -0.00113
K1 0.00020 -0.00020 0.00356
K2 -0.00224 -0.00383 0.00302
V1 0.00119 -0.00175 0.00440
V2 -0.00353 -0.00454 -0.00037
V3 -0.00253 -0.00272 0.00041
V4 -0.00109 -0.00044 0.00537
V5 0.03356 0.00796 0.00986
V6 -0.02501 0.00289 -0.00952
V7 0.00078 0.00134 -0.00241
V8 0.00310 -0.00773 -0.00580
V9 -0.02582 -0.00970 -0.01293
V10 0.02414 -0.00578 0.00828
V11 0.00266 0.00323 0.00369
V12 -0.00210 0.00811 0.00092
Ag1 0.00037 0.00049 -0.00220
Ag2 -0.00017 0.00054 0.00024
Ag3 -0.00049 0.00039 -0.00035
Ag4 0.00039 0.00230 -0.00230
Au1 -0.05497 0.13800 -0.19067
Au2 -0.00146 0.00044 0.00019
Au3 -0.00185 -0.00002 -0.00028
Au4 -0.00051 0.00064 0.00034
Tl1 -0.00107 0.00152 0.00367
Tl2 -0.00250 -0.00330 0.00042

Au1 moved by 0.00364 0.00546 -0.01349
O1 0.00168 0.00142 0.00127
O2 0.00318 0.00276 0.00219
O3 -0.00065 0.00142 0.00149
O4 0.00038 0.00091 0.00063
O5 -0.00256 -0.00050 -0.00099
O6 0.00350 -0.00014 0.00084
O7 0.00087 -0.00007 0.00110
O8 -0.00248 -0.00205 0.00046
O9 0.00070 -0.00054 0.00185
O10 0.00027 0.00196 0.00209
O11 0.00076 0.00139 0.00026
O12 0.00132 -0.00105 0.00007
O13 0.00002 0.00132 -0.00235
O14 0.00018 -0.00045 -0.00203
O15 0.00039 0.00473 -0.00197
O16 -0.00079 -0.00070 -0.00039
O17 0.00212 -0.00032 -0.00007
O18 -0.00386 -0.00036 -0.01073
O19 -0.00107 -0.00095 -0.00336
O20 -0.02247 0.07391 -0.07891
O21 0.00238 0.00051 -0.00016
O22 -0.00010 0.00355 0.00138
O23 0.00163 -0.00102 0.00039
O24 0.00110 -0.00194 0.00012
O25 -0.00311 0.00025 0.00059
O26 0.00357 0.00549 -0.00111
O27 -0.00041 0.00057 -0.00027
O28 0.00085 0.00053 0.00046
O29 0.00030 -0.00032 -0.00365
O30 -0.01334 0.05834 -0.06491
O31 0.00188 -0.00150 0.00149
O32 -0.00157 -0.00730 -0.01327
O33 -0.00130 0.00207 -0.00084
O34 0.00147 0.00122 0.00156
O35 -0.00008 0.00125 0.00131
O36 0.00055 0.00012 -0.00009
K1 -0.00015 -0.00097 -0.00488
K2 0.00207 0.00273 -0.00189
V1 0.00180 0.00099 -0.00272
V2 -0.00312 -0.00304 -0.00545
V3 -0.00269 -0.00130 -0.00282
V4 -0.00065 -0.00059 0.00049
V5 -0.02831 -0.01146 -0.01036
V6 0.01814 -0.00483 0.00538
V7 0.00274 0.00150 0.00395
V8 -0.00268 0.00710 0.00254
V9 0.01800 0.00063 0.00544
V10 -0.03109 0.00108 -0.01043
V11 -0.00033 0.00034 0.00007
V12 0.00180 -0.00052 -0.00074
Ag1 0.00079 0.00117 -0.00089
Ag2 -0.00049 0.00001 -0.00040
Ag3 -0.00045 0.00057 -0.00065
Ag4 -0.00106 -0.00239 0.00481
Au1 0.05604 -0.13851 0.18922
Au2 -0.00174 -0.00017 0.00006
Au3 -0.00117 0.00123 0.00008
Au4 -0.00128 0.00001 0.00009
Tl1 -0.00110 -0.00144 -0.00291
Tl2 -0.00050 0.00340 -0.00246

Au2 moved by 0.01500 0.00003 0.00002
O1 -0.00210 0.00076 0.00320
O2 0.00356 0.00359 0.00204
O3 -0.00039 0.00084 0.00072
O4 0.05997 0.07742 0.03572
O5 -0.00298 0.00010 -0.00175
O6 0.00455 0.00011 0.00011
O7 -0.00012 -0.00044 0.00094
O8 -0.00584 -0.00489 -0.00271
O9 -0.00175 -0.00069 0.00071
O10 0.00046 0.00322 0.00136
O11 0.00329 0.00477 0.00213
O12 0.01076 -0.00408 0.00218
O13 -0.00097 0.00001 -0.00006
O14 0.00100 -0.00180 -0.00134
O15 -0.00010 0.00203 -0.00011
O16 0.00004 -0.00026 0.00151
O17 0.00043 -0.00160 0.00080
O18 0.00389 -0.00386 0.00125
O19 -0.00090 -0.00264 0.00100
O20 -0.00508 -0.00253 -0.00212
O21 -0.00078 0.00213 0.00019
O22 0.08195 0.07304 0.04391
O23 0.00008 0.00114 0.00170
O24 0.00083 -0.00180 0.00053
O25 -0.00484 0.00061 -0.00556
O26 0.00157 0.00268 -0.00164
O27 0.00013 0.00086 -0.00002
O28 0.00039 -0.00018 -0.00042
O29 0.00191 -0.00122 -0.00464
O30 0.00456 -0.00253 0.00335
O31 0.00039 -0.00176 -0.00211
O32 0.00137 -0.00378 -0.00203
O33 -0.00062 0.00072 -0.00107
O34 -0.00017 0.00366 0.00158
O35 0.00021 0.00111 0.00016
O36 0.00058 -0.00078 -0.00107
K1 -0.00103 -0.00002 0.00039
K2 -0.00071 0.00133 -0.00022
V1 0.00406 0.00120 0.00173
V2 -0.00396 -0.00345 -0.00448
V3 0.00253 -0.00966 -0.00461
V4 0.04214 0.00369 0.01335
V5 0.00378 -0.00065 -0.00029
V6 -0.00606 0.01251 0.00328
V7 0.00303 0.00178 0.00202
V8 0.00219 0.00048 -0.00392
V9 -0.00273 -0.00307 -0.00187
V10 -0.00431 -0.00325 0.00098
V11 0.00259 0.00224 0.00313
V12 -0.00021 0.00296 0.00326
Ag1 0.00598 -0.00336 0.00955
Ag2 0.01049 0.00289 -0.00787
Ag3 -0.00037 0.00041 -0.00041
Ag4 -0.00053 0.00017 0.00144
Au1 0.00030 0.00000 -0.00089
Au2 -0.20834 -0.14442 -0.09483
Au3 -0.00188 -0.00056 0.00091
Au4 -0.00164 -0.00075 0.00075
Tl1 0.00062 -0.00425 0.00096
Tl2 -0.00130 -0.00019 -0.00082

Au2 moved by -0.01500 -0.00003 -0.00002
O1 0.00516 0.00472 -0.00137
O2 0.00260 0.00226 0.00087
O3 -0.00076 0.00256 0.00082
O4 -0.06173 -0.08038 -0.03814
O5 -0.00251 -0.00005 -0.00090
O6 0.00271 0.00019 -0.00012
O7 0.00130 0.00032 -0.00146
O8 0.00051 0.00108 0.00109
O9 0.00348 0.00021 0.00039
O10 -0.00014 0.00048 0.00166
O11 -0.00184 -0.00328 -0.00233
O12 -0.00746 0.00165 -0.00229
O13 0.00030 0.00054 0.00144
O14 0.00182 0.00274 0.00078
O15 0.00083 0.00338 0.00052
O16 0.00009 -0.00054 0.00074
O17 0.00211 0.00133 -0.00162
O18 -0.00099 0.00133 0.00117
O19 -0.00036 -0.00210 0.00162
O20 -0.00379 -0.00124 -0.00166
O21 0.00056 0.00236 0.00047
O22 -0.07775 -0.06457 -0.03831
O23 0.00169 -0.00002 0.00107
O24 0.00079 -0.00064 0.00072
O25 -0.00085 -0.00073 0.00280
O26 0.00187 0.00358 -0.00046
O27 0.00079 0.00302 0.00169
O28 0.00065 -0.00040 0.00146
O29 0.00059 -0.00111 0.00165
O30 0.00384 -0.00264 0.00361
O31 0.00059 -0.00205 0.00019
O32 0.00301 -0.00228 -0.00012
O33 -0.00016 0.00081 0.00127
O34 0.00024 0.00267 0.00135
O35 0.00061 0.00066 0.00105
O36 0.00059 -0.00067 -0.00015
K1 0.00107 -0.00117 -0.00183
K2 0.00048 -0.00255 0.00142
V1 -0.00098 -0.00193 -0.00007
V2 -0.00278 -0.00418 -0.00123
V3 -0.00759 0.00544 0.00216
V4 -0.04381 -0.00506 -0.00763
V5 0.00145 -0.00316 -0.00037
V6 -0.00087 -0.01491 -0.00768
V7 0.00048 0.00099 -0.00046
V8 -0.00176 -0.00118 0.00071
V9 -0.00458 -0.00591 -0.00549
V10 -0.00233 -0.00144 -0.00309
V11 -0.00025 0.00136 0.00058
V12 -0.00008 0.00456 -0.00314
Ag1 -0.00462 0.00499 -0.01225
Ag2 -0.01065 -0.00215 0.00746
Ag3 -0.00056 0.00053 -0.00059
Ag4 -0.00008 -0.00018 0.00112
Au1 0.00070 -0.00031 -0.00122
Au2 0.20420 0.14510 0.09504
Au3 -0.00118 0.00175 -0.00111
Au4 -0.00016 0.00139 -0.00035
Tl1 -0.00288 0.00452 -0.00024
Tl2 -0.00169 0.00034 -0.00124

Au2 moved by -0.00054 0.01499 -0.00003
O1 -0.00098 0.00067 0.00310
O2 0.00503 0.00021 0.00104
O3 -0.00072 0.00145 0.00018
O4 0.05409 0.11825 0.04615
O5 -0.00294 -0.00012 -0.00252
O6 0.00402 -0.00058 0.00003
O7 0.00031 -0.00133 0.00090
O8 -0.00438 -0.00361 -0.00188
O9 -0.00041 -0.00170 -0.00128
O10 0.00053 0.00278 0.00181
O11 -0.00175 0.00478 -0.00028
O12 -0.00203 -0.00190 0.00032
O13 -0.00079 -0.00014 0.00033
O14 0.00094 -0.00106 -0.00085
O15 -0.00052 0.00207 0.00063
O16 0.00082 -0.00001 0.00158
O17 -0.00030 -0.00378 0.00207
O18 0.00553 0.00349 0.00287
O19 -0.00228 -0.00415 0.00037
O20 -0.00485 -0.00288 -0.00183
O21 -0.00041 0.00103 0.00150
O22 0.06831 0.09020 0.04543
O23 0.00079 0.00074 0.00169
O24 0.00058 -0.00153 0.00052
O25 -0.00409 0.00099 -0.00609
O26 0.00135 0.00241 -0.00215
O27 -0.00004 0.00153 -0.00029
O28 0.00038 -0.00008 -0.00025
O29 0.00226 -0.00176 -0.00705
O30 0.00458 -0.00257 0.00293
O31 0.00042 -0.00185 -0.00269
O32 0.00131 -0.00390 -0.00224
O33 -0.00034 0.00055 -0.00107
O34 0.00018 0.00364 0.00066
O35 0.00047 0.00210 0.00123
O36 0.00045 -0.00089 -0.00135
K1 -0.00053 0.00079 0.00177
K2 0.00005 0.00284 -0.00039
V1 0.00335 0.00095 0.00208
V2 -0.00374 -0.00129 -0.00484
V3 -0.00547 0.00333 -0.00103
V4 0.02749 0.00303 0.01254
V5 0.00471 0.00047 -0.00170
V6 -0.00932 0.03674 0.01264
V7 0.00262 0.00264 0.00106
V8 0.00082 0.00087 -0.00404
V9 -0.00230 -0.00317 -0.00032
V10 -0.00472 -0.00335 0.00327
V11 0.00254 0.00218 0.00438
V12 -0.00036 0.00226 0.00289
Ag1 0.00248 -0.00318 -0.00106
Ag2 0.00533 -0.00224 -0.00369
Ag3 -0.00028 0.00033 -0.00037
Ag4 -0.00043 0.00024 0.00146
Au1 -0.00005 -0.00013 -0.00086
Au2 -0.13759 -0.24632 -0.10644
Au3 -0.00240 -0.00009 0.00094
Au4 -0.00147 -0.00050 0.00028
Tl1 -0.00477 0.00082 -0.00124
Tl2 -0.00155 -0.00025 -0.00085

Au2 moved by 0.00054 -0.01499 0.00003
O1 0.00401 0.00474 -0.00116
O2 0.00114 0.00563 0.00189
O3 -0.00041 0.00192 0.00136
O4 -0.06003 -0.12208 -0.05018
O5 -0.00255 0.00016 -0.00014
O6 0.00321 0.00087 -0.00004
O7 0.00086 0.00120 -0.00141
O8 -0.00098 -0.00024 0.00024
O9 0.00207 0.00119 0.00235
O10 -0.00020 0.00092 0.00124
O11 0.00349 -0.00320 0.00022
O12 0.00485 -0.00006 -0.00044
O13 0.00012 0.00068 0.00105
O14 0.00188 0.00200 0.00030
O15 0.00125 0.00336 -0.00021
O16 -0.00069 -0.00081 0.00068
O17 0.00281 0.00345 -0.00286
O18 -0.00261 -0.00580 -0.00036
O19 0.00100 -0.00061 0.00224
O20 -0.00402 -0.00090 -0.00194
O21 0.00018 0.00345 -0.00083
O22 -0.06125 -0.08224 -0.03910
O23 0.00098 0.00040 0.00110
O24 0.00103 -0.00088 0.00074
O25 -0.00160 -0.00108 0.00321
O26 0.00208 0.00383 0.00003
O27 0.00095 0.00234 0.00195
O28 0.00066 -0.00050 0.00129
O29 0.00026 -0.00058 0.00398
O30 0.00382 -0.00260 0.00403
O31 0.00056 -0.00197 0.00075
O32 0.00307 -0.00218 0.00007
O33 -0.00044 0.00098 0.00123
O34 -0.00009 0.00270 0.00226
O35 0.00034 -0.00030 -0.00001
O36 0.00070 -0.00055 0.00014
K1 0.00058 -0.00197 -0.00322
K2 -0.00029 -0.00407 0.00160
V1 -0.00025 -0.00164 -0.00039
V2 -0.00298 -0.00631 -0.00090
V3 0.00041 -0.00741 -0.00142
V4 -0.02883 -0.00428 -0.00676
V5 0.00054 -0.00425 0.00103
V6 0.00245 -0.03848 -0.01675
V7 0.00089 0.00014 0.00049
V8 -0.00037 -0.00156 0.00075
V9 -0.00500 -0.00578 -0.00700
V10 -0.00195 -0.00134 -0.00534
V11 -0.00018 0.00141 -0.00060
V12 0.00006 0.00522 -0.00272
Ag1 -0.00129 0.00485 -0.00201
Ag2 -0.00590 0.00276 0.00349
Ag3 -0.00065 0.00061 -0.00063
Ag4 -0.00018 -0.00025 0.00111
Au1 0.00104 -0.00018 -0.00125
Au2 0.13539 0.24705 0.10723
Au3 -0.00064 0.00125 -0.00114
Au4 -0.00033 0.00114 0.00011
Tl1 0.00239 -0.00055 0.00193
Tl2 -0.00143 0.00040 -0.00123

Au2 moved by -0.00364 -0.00546 0.01349
O1 0.00109 0.00268 0.00235
O2 0.00261 0.00233 0.00139
O3 -0.00022 0.00107 0.00114
O4 -0.00799 -0.01276 0.01848
O5 -0.00287 -0.00038 -0.00057
O6 0.00385 0.00034 0.00029
O7 0.00078 -0.00018 -0.00049
O8 -0.00246 -0.00172 -0.00088
O9 0.00117 -0.00042 0.00043
O10 -0.00054 0.00010 0.00238
O11 0.00065 -0.00098 0.00119
O12 0.00305 -0.00086 -0.00343
O13 -0.00042 0.00014 0.00114
O14 0.00141 0.00057 -0.00012
O15 0.00091 0.00288 0.00002
O16 -0.00094 -0.00148 0.00159
O17 0.00146 -0.00121 0.00155
O18 0.00059 -0.00215 0.00217
O19 -0.00050 -0.00233 0.00137
O20 -0.00440 -0.00186 -0.00192
O21 -0.00001 0.00205 0.00049
O22 -0.00748 -0.00849 0.01275
O23 0.00068 0.00109 0.00167
O24 0.00095 -0.00172 0.00103
O25 -0.00274 -0.00092 -0.00057
O26 0.00184 0.00323 -0.00092
O27 0.00044 0.00157 0.00086
O28 0.00154 0.00050 0.00243
O29 -0.00004 -0.00127 0.00026
O30 0.00395 -0.00271 0.00345
O31 0.00060 -0.00207 -0.00071
O32 0.00209 -0.00308 -0.00109
O33 -0.00032 0.00075 0.00018
O34 0.00001 0.00396 0.00395
O35 0.00020 0.00039 0.00040
O36 0.00036 -0.00056 -0.00038
K1 0.00025 -0.00015 -0.00044
K2 -0.00018 -0.00095 0.00065
V1 0.00115 0.00018 0.00088
V2 -0.00378 -0.00325 -0.00440
V3 -0.00272 -0.00045 -0.00060
V4 -0.00329 0.00212 -0.00132
V5 0.00271 -0.00174 -0.00007
V6 -0.00222 -0.00151 -0.00581
V7 0.00163 0.00159 0.00071
V8 0.00028 -0.00078 -0.00255
V9 -0.00384 -0.00441 -0.00403
V10 -0.00236 -0.00170 -0.00239
V11 0.00090 0.00169 0.00188
V12 0.00013 0.00451 -0.00047
Ag1 0.00341 -0.00075 0.00185
Ag2 -0.00482 -0.00041 0.00239
Ag3 -0.00058 0.00040 -0.00056
Ag4 -0.00029 -0.00004 0.00126
Au1 0.00065 -0.00024 -0.00115
Au2 0.01569 0.02750 -0.03065
Au3 -0.00078 0.00199 -0.00442
Au4 -0.00067 0.00158 -0.00221
Tl1 0.00069 -0.00181 0.00081
Tl2 -0.00133 0.00012 -0.00124

Au2 moved by 0.00364 0.00546 -0.01349
O1 0.00203 0.00282 -0.00054
O2 0.00362 0.00348 0.00153
O3 -0.00092 0.00229 0.00041
O4 0.00853 0.01503 -0.01818
O5 -0.00263 0.00041 -0.00208
O6 0.00340 -0.00006 -0.00030
O7 0.00040 0.00004 -0.00004
O8 -0.00291 -0.00213 -0.00076
O9 0.00054 -0.00008 0.00062
O10 0.00089 0.00363 0.00064
O11 0.00116 0.00249 -0.00129
O12 -0.00032 -0.00120 0.00325
O13 -0.00024 0.00041 0.00026
O14 0.00141 0.00039 -0.00042
O15 -0.00018 0.00255 0.00040
O16 0.00104 0.00065 0.00067
O17 0.00102 0.00085 -0.00230
O18 0.00238 -0.00048 0.00026
O19 -0.00076 -0.00241 0.00125
O20 -0.00447 -0.00191 -0.00186
O21 -0.00020 0.00243 0.00019
O22 0.00916 0.01177 -0.00997
O23 0.00109 0.00004 0.00111
O24 0.00066 -0.00072 0.00024
O25 -0.00292 0.00080 -0.00215
O26 0.00161 0.00303 -0.00120
O27 0.00048 0.00231 0.00083
O28 -0.00052 -0.00110 -0.00145
O29 0.00256 -0.00106 -0.00337
O30 0.00445 -0.00246 0.00352
O31 0.00038 -0.00174 -0.00122
O32 0.00230 -0.00299 -0.00107
O33 -0.00046 0.00078 0.00001
O34 0.00007 0.00240 -0.00095
O35 0.00062 0.00140 0.00082
O36 0.00080 -0.00089 -0.00084
K1 -0.00021 -0.00102 -0.00097
K2 -0.00004 -0.00022 0.00054
V1 0.00195 -0.00086 0.00081
V2 -0.00296 -0.00433 -0.00136
V3 -0.00253 -0.00352 -0.00180
V4 0.00185 -0.00331 0.00717
V5 0.00255 -0.00206 -0.00059
V6 -0.00478 -0.00067 0.00145
V7 0.00186 0.00120 0.00083
V8 0.00014 0.00008 -0.00068
V9 -0.00345 -0.00457 -0.00333
V10 -0.00430 -0.00301 0.00030
V11 0.00143 0.00189 0.00187
V12 -0.00043 0.00298 0.00058
Ag1 -0.00210 0.00243 -0.00488
Ag2 0.00429 0.00095 -0.00253
Ag3 -0.00035 0.00053 -0.00044
Ag4 -0.00032 0.00004 0.00130
Au1 0.00034 -0.00007 -0.00097
Au2 -0.01915 -0.02747 0.03071
Au3 -0.00225 -0.00078 0.00411
Au4 -0.00113 -0.00097 0.00267
Tl1 -0.00292 0.00194 0.00000
Tl2 -0.00167 0.00004 -0.00084

Au3 moved by 0.01500 0.00003 0.00002
O1 0.00004 0.00348 -0.00303
O2 0.00301 0.00254 0.00095
O3 -0.00069 0.00035 -0.00026
O4 0.00041 0.00118 -0.00055
O5 -0.00209 0.00008 -0.00405
O6 0.00463 0.00029 0.00040
O7 0.00062 0.00011 -0.00138
O8 -0.00345 -0.00254 -0.00154
O9 0.00064 -0.00028 -0.00041
O10 -0.00012 0.00201 0.00187
O11 0.00084 0.00098 -0.00045
O12 0.00135 -0.00092 -0.00023
O13 -0.00355 -0.00121 0.00241
O14 0.00239 0.00103 0.00008
O15 0.00031 0.00235 -0.00005
O16 0.05578 0.06854 0.03407
O17 0.00071 -0.00020 -0.00058
O18 0.00212 -0.00154 0.00147
O19 -0.00125 -0.00275 0.00219
O20 -0.00687 -0.00432 -0.00342
O21 -0.00249 0.00198 0.00012
O22 0.00118 0.00237 0.00096
O23 0.00525 0.00334 0.00244
O24 0.01035 -0.00353 0.00084
O25 -0.00341 -0.00030 -0.00190
O26 0.00080 0.00070 -0.00254
O27 -0.00004 0.00111 0.00075
O28 0.00049 -0.00007 0.00098
O29 0.00046 -0.00217 -0.00099
O30 0.00531 -0.00436 0.00283
O31 0.00071 -0.00185 -0.00088
O32 0.00172 -0.00357 -0.00135
O33 -0.00091 0.00064 -0.00003
O34 0.07436 0.07846 0.03884
O35 -0.00049 0.00115 0.00079
O36 0.00060 -0.00133 -0.00055
K1 -0.00007 -0.00047 -0.00056
K2 -0.00105 -0.00007 0.00159
V1 0.00213 0.00112 0.00234
V2 -0.00477 -0.00454 -0.00121
V3 -0.00144 -0.00192 -0.00006
V4 -0.00120 -0.00146 0.00586
V5 0.00478 -0.00111 0.00066
V6 -0.00380 -0.00015 -0.00321
V7 0.00614 -0.00564 -0.00210
V8 0.03377 0.00291 0.01158
V9 -0.00283 -0.00329 -0.00367
V10 -0.00460 0.00994 0.00450
V11 0.00274 0.00237 0.00291
V12 0.00144 0.00451 -0.00170
Ag1 0.00717 0.00255 -0.00682
Ag2 -0.00019 0.00023 -0.00002
Ag3 0.00599 -0.00353 0.01031
Ag4 -0.00382 0.00346 -0.00152
Au1 0.00033 -0.00006 -0.00143
Au2 -0.00195 -0.00076 0.00048
Au3 -0.18580 -0.14320 -0.08313
Au4 -0.00151 -0.00022 -0.00020
Tl1 -0.00110 -0.00016 0.00058
Tl2 0.00083 -0.00226 -0.00298

Au3 moved by -0.01500 -0.00003 -0.00002
O1 0.00306 0.00203 0.00478
O2 0.00318 0.00330 0.00199
O3 -0.00045 0.00302 0.00181
O4 0.00006 0.00081 0.00082
O5 -0.00343 -0.00006 0.00153
O6 0.00262 0.00000 -0.00040
O7 0.00057 -0.00025 0.00087
O8 -0.00187 -0.00126 -0.00006
O9 0.00108 -0.00019 0.00148
O10 0.00044 0.00165 0.00117
O11 0.00103 0.00023 0.00026
O12 0.00154 -0.00120 0.00004
O13 0.00288 0.00176 -0.00099
O14 0.00040 -0.00007 -0.00065
O15 0.00040 0.00307 0.00048
O16 -0.05710 -0.07354 -0.03392
O17 0.00180 -0.00013 -0.00014
O18 0.00113 -0.00108 0.00104
O19 -0.00006 -0.00201 0.00040
O20 -0.00202 0.00052 -0.00038
O21 0.00229 0.00250 0.00060
O22 0.00063 0.00086 0.00160
O23 -0.00392 -0.00198 0.00032
O24 -0.00836 0.00084 0.00040
O25 -0.00230 0.00018 -0.00081
O26 0.00266 0.00557 0.00044
O27 0.00097 0.00275 0.00092
O28 0.00053 -0.00051 0.00004
O29 0.00211 -0.00007 -0.00223
O30 0.00278 -0.00072 0.00400
O31 0.00033 -0.00193 -0.00102
O32 0.00265 -0.00249 -0.00081
O33 0.00013 0.00091 0.00020
O34 -0.07250 -0.06697 -0.03340
O35 0.00130 0.00064 0.00043
O36 0.00056 -0.00010 -0.00065
K1 0.00012 -0.00071 -0.00088
K2 0.00082 -0.00113 -0.00040
V1 0.00092 -0.00184 -0.00073
V2 -0.00194 -0.00301 -0.00462
V3 -0.00377 -0.00206 -0.00236
V4 -0.00056 0.00044 0.00000
V5 0.00051 -0.00268 -0.00134
V6 -0.00345 -0.00175 -0.00105
V7 -0.00249 0.00821 0.00361
V8 -0.03318 -0.00393 -0.01492
V9 -0.00448 -0.00570 -0.00362
V10 -0.00182 -0.01522 -0.00663
V11 -0.00042 0.00116 0.00082
V12 -0.00169 0.00301 0.00179
Ag1 -0.00573 -0.00075 0.00357
Ag2 -0.00047 0.00031 -0.00015
Ag3 -0.00668 0.00443 -0.01087
Ag4 0.00316 -0.00347 0.00407
Au1 0.00067 -0.00025 -0.00065
Au2 -0.00125 0.00103 -0.00024
Au3 0.18186 0.14421 0.08254
Au4 -0.00028 0.00085 0.00064
Tl1 -0.00104 0.00027 0.00023
Tl2 -0.00399 0.00251 0.00100

Au3 moved by -0.00054 0.01499 -0.00003
O1 0.00024 0.00376 -0.00328
O2 0.00274 0.00206 0.00040
O3 -0.00133 0.00136 0.00001
O4 0.00046 0.00118 -0.00050
O5 -0.00147 -0.00070 -0.00636
O6 0.00437 0.00009 -0.00023
O7 0.00061 -0.00017 -0.00144
O8 -0.00348 -0.00266 -0.00171
O9 0.00081 -0.00053 -0.00038
O10 0.00016 0.00182 0.00050
O11 0.00089 0.00121 -0.00014
O12 0.00121 -0.00106 -0.00064
O13 -0.00287 -0.00168 0.00294
O14 0.00244 -0.00161 -0.00069
O15 0.00026 0.00241 -0.00005
O16 0.05639 0.11617 0.05378
O17 0.00076 -0.00046 -0.00109
O18 0.00182 -0.00181 0.00167
O19 -0.00093 -0.00342 0.00203
O20 -0.00571 -0.00374 -0.00261
O21 -0.00121 0.00064 -0.00106
O22 0.00121 0.00235 0.00153
O23 -0.00099 0.00429 0.00203
O24 -0.00306 -0.00237 0.00143
O25 -0.00317 -0.00046 -0.00165
O26 0.00086 0.00271 -0.00201
O27 -0.00017 0.00122 0.00089
O28 0.00206 0.00056 0.00086
O29 -0.00036 -0.00461 0.00047
O30 0.00872 -0.00071 0.00558
O31 -0.00124 -0.00352 -0.00227
O32 0.00191 -0.00396 -0.00150
O33 -0.00065 -0.00048 0.00105
O34 0.07299 0.10462 0.04414
O35 0.00042 0.00131 0.00088
O36 0.00021 -0.00069 -0.00058
K1 -0.00016 -0.00022 -0.00036
K2 -0.00066 0.00085 0.00284
V1 0.00278 0.00065 0.00387
V2 -0.00494 -0.00464 0.00094
V3 -0.00122 -0.00150 0.00090
V4 -0.00132 -0.00166 0.00541
V5 0.00408 -0.00083 0.00061
V6 -0.00338 0.00150 -0.00436
V7 -0.00010 0.00561 0.00134
V8 0.02581 0.00216 0.00793
V9 -0.00187 -0.00202 -0.00438
V10 -0.01011 0.03849 0.01284
V11 0.00198 0.00295 0.00189
V12 0.00000 0.00497 -0.00237
Ag1 0.00439 -0.00130 -0.00410
Ag2 -0.00011 0.00006 0.00000
Ag3 0.00074 -0.00359 -0.00043
Ag4 -0.00463 0.01291 -0.00645
Au1 -0.00023 0.00022 -0.00177
Au2 -0.00275 -0.00054 0.00105
Au3 -0.13771 -0.26498 -0.10576
Au4 -0.00146 -0.00075 -0.00027
Tl1 -0.00131 -0.00022 0.00036
Tl2 -0.00280 -0.00119 -0.00174

Au3 moved by 0.00054 -0.01499 0.00003
O1 0.00287 0.00178 0.00491
O2 0.00344 0.00375 0.00252
O3 0.00019 0.00201 0.00151
O4 0.00002 0.00081 0.00076
O5 -0.00402 0.00067 0.00379
O6 0.00288 0.00020 0.00022
O7 0.00058 0.00002 0.00091
O8 -0.00186 -0.00115 0.00009
O9 0.00092 0.00006 0.00143
O10 0.00019 0.00184 0.00252
O11 0.00099 0.00003 -0.00005
O12 0.00167 -0.00105 0.00046
O13 0.00216 0.00217 -0.00143
O14 0.00041 0.00255 0.00013
O15 0.00045 0.00300 0.00047
O16 -0.06275 -0.12353 -0.05618
O17 0.00175 0.00012 0.00035
O18 0.00144 -0.00081 0.00085
O19 -0.00038 -0.00135 0.00057
O20 -0.00317 -0.00008 -0.00119
O21 0.00094 0.00382 0.00174
O22 0.00061 0.00088 0.00106
O23 0.00266 -0.00285 0.00087
O24 0.00460 0.00010 -0.00011
O25 -0.00255 0.00033 -0.00106
O26 0.00263 0.00356 -0.00006
O27 0.00109 0.00265 0.00080
O28 -0.00109 -0.00115 0.00018
O29 0.00291 0.00232 -0.00369
O30 -0.00060 -0.00423 0.00131
O31 0.00226 -0.00030 0.00036
O32 0.00246 -0.00212 -0.00066
O33 -0.00013 0.00201 -0.00087
O34 -0.06705 -0.09206 -0.03717
O35 0.00038 0.00049 0.00034
O36 0.00095 -0.00070 -0.00061
K1 0.00021 -0.00095 -0.00107
K2 0.00043 -0.00206 -0.00166
V1 0.00027 -0.00132 -0.00220
V2 -0.00180 -0.00289 -0.00672
V3 -0.00397 -0.00248 -0.00326
V4 -0.00046 0.00060 0.00048
V5 0.00120 -0.00294 -0.00128
V6 -0.00385 -0.00337 0.00007
V7 0.00372 -0.00291 0.00015
V8 -0.02492 -0.00309 -0.01116
V9 -0.00543 -0.00694 -0.00293
V10 0.00371 -0.04302 -0.01468
V11 0.00030 0.00058 0.00181
V12 -0.00021 0.00255 0.00241
Ag1 -0.00313 0.00296 0.00096
Ag2 -0.00056 0.00046 -0.00016
Ag3 -0.00165 0.00453 -0.00054
Ag4 0.00411 -0.01359 0.00929
Au1 0.00123 -0.00052 -0.00031
Au2 -0.00046 0.00081 -0.00081
Au3 0.13481 0.26672 0.10563
Au4 -0.00034 0.00139 0.00075
Tl1 -0.00083 0.00032 0.00046
Tl2 -0.00029 0.00135 -0.00031

Au3 moved by -0.00364 -0.00546 0.01349
O1 0.00180 0.00172 0.00211
O2 0.00316 0.00296 0.00156
O3 -0.00089 0.00132 0.00095
O4 0.00058 0.00139 0.00160
O5 -0.00430 -0.00032 -0.00093
O6 0.00319 -0.00020 -0.00019
O7 0.00057 -0.00012 -0.00016
O8 -0.00280 -0.00198 -0.00077
O9 0.00084 -0.00022 0.00048
O10 0.00019 0.00291 0.00454
O11 0.00085 0.00034 -0.00022
O12 0.00143 -0.00113 0.00004
O13 -0.00084 0.00033 0.00164
O14 0.00148 0.00001 -0.00029
O15 0.00037 0.00275 0.00027
O16 -0.01304 -0.01643 0.01248
O17 0.00120 -0.00035 0.00009
O18 0.00165 -0.00112 0.00137
O19 -0.00066 -0.00229 0.00107
O20 -0.00414 -0.00157 -0.00208
O21 -0.00006 0.00228 0.00061
O22 0.00010 0.00067 0.00240
O23 0.00084 -0.00041 0.00242
O24 -0.00001 0.00056 -0.00223
O25 -0.00301 -0.00016 -0.00117
O26 0.00190 0.00288 -0.00076
O27 0.00036 0.00255 0.00082
O28 -0.00151 -0.00179 0.00095
O29 0.00095 -0.00280 0.00115
O30 0.00185 -0.00332 0.00377
O31 0.00067 -0.00170 -0.00071
O32 0.00226 -0.00294 -0.00106
O33 -0.00042 0.00078 0.00010
O34 -0.00896 -0.01016 0.01081
O35 0.00029 0.00169 0.00102
O36 0.00081 -0.00118 -0.00037
K1 0.00001 -0.00063 -0.00073
K2 0.00008 -0.00027 0.00070
V1 0.00170 -0.00024 0.00039
V2 -0.00254 -0.00305 -0.00373
V3 -0.00287 -0.00199 -0.00127
V4 -0.00018 0.00034 0.00270
V5 0.00234 -0.00201 -0.00036
V6 -0.00354 -0.00129 -0.00409
V7 0.00170 0.00194 0.00072
V8 -0.00131 0.00026 -0.00533
V9 -0.00325 -0.00494 -0.00341
V10 -0.00045 -0.00300 -0.00334
V11 0.00103 0.00183 0.00203
V12 0.00034 0.00310 -0.00058
Ag1 -0.00116 0.00084 -0.00005
Ag2 -0.00045 0.00023 -0.00004
Ag3 0.00387 -0.00058 0.00330
Ag4 0.00135 -0.00597 0.00338
Au1 0.00066 -0.00003 -0.00078
Au2 -0.00020 0.00155 -0.00389
Au3 0.02087 0.03622 -0.02584
Au4 -0.00039 0.00115 -0.00124
Tl1 -0.00092 0.00010 0.00035
Tl2 -0.00344 0.00147 -0.00016

Au3 moved by 0.00364 0.00546 -0.01349
O1 0.00132 0.00379 -0.00035
O2 0.00303 0.00286 0.00135
O3 -0.00024 0.00205 0.00059
O4 -0.00011 0.00060 -0.00138
O5 -0.00119 0.00032 -0.00172
O6 0.00406 0.00049 0.00017
O7 0.00061 -0.00002 -0.00037
O8 -0.00252 -0.00182 -0.00084
O9 0.00089 -0.00025 0.00059
O10 0.00015 0.00076 -0.00143
O11 0.00103 0.00089 0.00003
O12 0.00146 -0.00099 -0.00023
O13 0.00020 0.00022 -0.00021
O14 0.00135 0.00091 -0.00028
O15 0.00035 0.00266 0.00015
O16 0.01309 0.01589 -0.01046
O17 0.00130 0.00001 -0.00084
O18 0.00160 -0.00150 0.00115
O19 -0.00065 -0.00248 0.00152
O20 -0.00477 -0.00226 -0.00174
O21 -0.00019 0.00219 0.00006
O22 0.00173 0.00259 0.00017
O23 0.00088 0.00178 0.00046
O24 0.00148 -0.00297 0.00354
O25 -0.00270 0.00004 -0.00153
O26 0.00158 0.00342 -0.00132
O27 0.00057 0.00133 0.00087
O28 0.00250 0.00118 0.00011
O29 0.00156 0.00046 -0.00430
O30 0.00632 -0.00184 0.00308
O31 0.00037 -0.00210 -0.00118
O32 0.00211 -0.00312 -0.00110
O33 -0.00035 0.00074 0.00010
O34 0.00889 0.01651 -0.00772
O35 0.00053 0.00012 0.00020
O36 0.00035 -0.00023 -0.00081
K1 0.00004 -0.00055 -0.00070
K2 -0.00031 -0.00092 0.00052
V1 0.00136 -0.00045 0.00124
V2 -0.00418 -0.00448 -0.00203
V3 -0.00234 -0.00200 -0.00109
V4 -0.00160 -0.00139 0.00317
V5 0.00297 -0.00174 -0.00028
V6 -0.00371 -0.00057 -0.00020
V7 0.00179 0.00089 0.00082
V8 0.00213 -0.00112 0.00214
V9 -0.00404 -0.00406 -0.00388
V10 -0.00606 -0.00199 0.00130
V11 0.00127 0.00170 0.00165
V12 -0.00061 0.00440 0.00065
Ag1 0.00238 0.00082 -0.00303
Ag2 -0.00021 0.00030 -0.00012
Ag3 -0.00464 0.00154 -0.00425
Ag4 -0.00196 0.00582 -0.00085
Au1 0.00032 -0.00028 -0.00131
Au2 -0.00303 -0.00132 0.00423
Au3 -0.02400 -0.03500 0.02554
Au4 -0.00139 -0.00051 0.00165
Tl1 -0.00123 0.00001 0.00047
Tl2 0.00038 -0.00129 -0.00195

Au4 moved by 0.01500 0.00003 0.00002
O1 0.00098 0.00254 0.00000
O2 0.00207 0.00034 0.00031
O3 -0.00123 0.00083 0.00051
O4 0.00012 0.00118 0.00058
O5 -0.00381 -0.00223 0.00096
O6 0.00599 -0.00255 -0.00071
O7 0.00001 -0.00028 -0.00061
O8 -0.00343 -0.00270 -0.00101
O9 0.00018 -0.00050 0.00057
O10 0.08070 0.07577 0.03996
O11 0.00002 0.00106 0.00007
O12 0.00145 -0.00166 -0.00018
O13 -0.00206 0.00093 -0.00353
O14 0.00088 -0.00009 -0.00077
O15 0.00027 0.00164 -0.00061
O16 -0.00033 -0.00029 -0.00024
O17 0.00143 -0.00002 -0.00382
O18 0.00221 -0.00096 0.00177
O19 -0.00062 -0.00218 -0.00005
O20 -0.00525 -0.00249 -0.00281
O21 -0.00045 0.00211 -0.00091
O22 0.00074 0.00209 0.00163
O23 0.00073 0.00072 0.00100
O24 0.00071 -0.00115 0.00037
O25 -0.00632 -0.00179 0.00061
O26 0.00258 0.00321 -0.00035
O27 0.00038 0.00159 0.00077
O28 0.05839 0.07317 0.03132
O29 0.00071 -0.00119 -0.00185
O30 0.00515 -0.00264 0.00360
O31 0.00007 -0.00218 -0.00009
O32 -0.00029 -0.00556 -0.00286
O33 -0.00280 0.00041 0.00009
O34 0.00038 0.00447 0.00137
O35 0.00356 0.00555 0.00263
O36 0.01068 -0.00243 0.00145
K1 -0.00062 0.00125 -0.00149
K2 -0.00025 -0.00033 0.00082
V1 0.00265 0.00115 0.00079
V2 -0.00455 0.01047 0.00294
V3 -0.00105 -0.00131 0.00004
V4 0.00095 0.00021 0.00117
V5 0.00391 -0.00064 0.00194
V6 -0.00481 -0.00187 -0.00018
V7 0.00323 0.00190 0.00223
V8 0.00009 -0.00114 0.00171
V9 -0.00154 -0.00361 -0.00264
V10 -0.00373 -0.00153 -0.00328
V11 0.00612 -0.00590 -0.00128
V12 0.03973 0.00678 0.01250
Ag1 0.00071 0.00077 -0.00144
Ag2 0.00469 -0.00389 0.00999
Ag3 0.00794 0.00236 -0.00683
Ag4 -0.00269 -0.00003 0.00201
Au1 0.00022 -0.00018 -0.00071
Au2 -0.00234 -0.00047 -0.00005
Au3 -0.00215 0.00000 0.00004
Au4 -0.19892 -0.14525 -0.08540
Tl1 -0.00016 -0.00188 -0.00093
Tl2 -0.00133 -0.00154 -0.00110

Au4 moved by -0.01500 -0.00003 -0.00002
O1 0.00210 0.00296 0.00178
O2 0.00414 0.00549 0.00262
O3 0.00009 0.00255 0.00103
O4 0.00035 0.00082 -0.00033
O5 -0.00164 0.00236 -0.00376
O6 0.00092 0.00295 0.00067
O7 0.00121 0.00017 0.00012
O8 -0.00191 -0.00109 -0.00060
O9 0.00155 0.00004 0.00048
O10 -0.07822 -0.06680 -0.03420
O11 0.00185 0.00018 -0.00025
O12 0.00144 -0.00045 0.00001
O13 0.00142 -0.00037 0.00486
O14 0.00192 0.00102 0.00022
O15 0.00044 0.00378 0.00105
O16 0.00050 -0.00053 0.00253
O17 0.00107 -0.00034 0.00323
O18 0.00104 -0.00167 0.00076
O19 -0.00069 -0.00259 0.00267
O20 -0.00360 -0.00129 -0.00095
O21 0.00024 0.00237 0.00159
O22 0.00106 0.00112 0.00097
O23 0.00105 0.00039 0.00176
O24 0.00091 -0.00131 0.00087
O25 0.00059 0.00165 -0.00326
O26 0.00080 0.00308 -0.00177
O27 0.00053 0.00230 0.00090
O28 -0.05943 -0.07845 -0.03274
O29 0.00182 -0.00111 -0.00125
O30 0.00324 -0.00251 0.00335
O31 0.00090 -0.00161 -0.00185
O32 0.00466 -0.00052 0.00069
O33 0.00203 0.00112 0.00013
O34 -0.00030 0.00188 0.00153
O35 -0.00318 -0.00351 -0.00144
O36 -0.00908 0.00071 -0.00260
K1 0.00066 -0.00245 0.00007
K2 0.00003 -0.00087 0.00037
V1 0.00039 -0.00190 0.00089
V2 -0.00188 -0.01857 -0.00884
V3 -0.00419 -0.00272 -0.00243
V4 -0.00268 -0.00123 0.00466
V5 0.00131 -0.00315 -0.00268
V6 -0.00241 0.00004 -0.00421
V7 0.00030 0.00094 -0.00069
V8 0.00029 0.00044 -0.00490
V9 -0.00574 -0.00537 -0.00468
V10 -0.00294 -0.00324 0.00131
V11 -0.00361 0.00926 0.00497
V12 -0.03989 0.00041 -0.01251
Ag1 0.00046 0.00090 -0.00165
Ag2 -0.00517 0.00438 -0.00977
Ag3 -0.00857 -0.00128 0.00565
Ag4 0.00206 0.00001 0.00049
Au1 0.00076 -0.00014 -0.00141
Au2 -0.00086 0.00073 0.00033
Au3 -0.00091 0.00117 -0.00026
Au4 0.19642 0.14609 0.08569
Tl1 -0.00206 0.00203 0.00179
Tl2 -0.00167 0.00174 -0.00098

Au4 moved by -0.00054 0.01499 -0.00003
O1 0.00107 0.00230 0.00051
O2 0.00211 0.00067 0.00054
O3 -0.00147 0.00063 0.00087
O4 0.00065 0.00154 0.00054
O5 -0.00453 -0.00460 0.00240
O6 0.00780 0.00420 0.00138
O7 -0.00077 -0.00146 -0.00140
O8 -0.00340 -0.00306 -0.00105
O9 0.00051 -0.00153 0.00151
O10 0.07318 0.09910 0.04415
O11 0.00094 0.00136 0.00009
O12 0.00130 -0.00159 -0.00028
O13 -0.00120 0.00134 -0.00396
O14 0.00106 -0.00025 -0.00123
O15 -0.00019 0.00214 -0.00087
O16 0.00046 -0.00074 0.00098
O17 0.00181 -0.00040 -0.00699
O18 0.00179 -0.00113 0.00117
O19 -0.00069 -0.00232 -0.00021
O20 -0.00531 -0.00260 -0.00300
O21 -0.00018 0.00205 -0.00098
O22 0.00097 0.00237 0.00061
O23 0.00099 0.00149 0.00189
O24 0.00055 -0.00118 0.00008
O25 -0.00546 -0.00221 0.00085
O26 0.00246 0.00147 -0.00177
O27 0.00006 0.00180 0.00039
O28 0.05830 0.11562 0.04058
O29 0.00065 -0.00156 -0.00219
O30 0.00522 -0.00321 0.00371
O31 0.00028 -0.00296 -0.00013
O32 0.00104 -0.00464 -0.00225
O33 -0.00196 -0.00091 -0.00140
O34 0.00036 0.00389 0.00177
O35 -0.00262 0.00478 0.00076
O36 -0.00247 -0.00172 -0.00037
K1 0.00002 0.00302 -0.00153
K2 -0.00034 -0.00016 0.00105
V1 0.00342 0.00245 0.00028
V2 -0.01068 0.03554 0.01383
V3 -0.00112 -0.00039 -0.00054
V4 0.00025 0.00056 0.00081
V5 0.00483 -0.00070 0.00332
V6 -0.00499 -0.00251 0.00177
V7 0.00308 0.00167 0.00307
V8 -0.00061 -0.00170 0.00099
V9 -0.00221 -0.00339 -0.00259
V10 -0.00355 0.00072 -0.00454
V11 -0.00071 0.00712 0.00180
V12 0.02636 0.00814 0.00957
Ag1 0.00079 0.00070 -0.00148
Ag2 0.00100 -0.00332 0.00032
Ag3 0.00460 -0.00179 -0.00387
Ag4 -0.00536 0.00139 0.00772
Au1 0.00007 -0.00018 -0.00084
Au2 -0.00264 -0.00071 0.00093
Au3 -0.00203 -0.00048 0.00021
Au4 -0.13846 -0.25317 -0.10462
Tl1 -0.00154 -0.00147 -0.00035
Tl2 -0.00358 -0.00002 -0.00201

Au4 moved by 0.00054 -0.01499 0.00003
O1 0.00201 0.00320 0.00125
O2 0.00410 0.00516 0.00239
O3 0.00032 0.00276 0.00068
O4 -0.00019 0.00045 -0.00028
O5 -0.00094 0.00465 -0.00516
O6 -0.00089 -0.00365 -0.00132
O7 0.00197 0.00132 0.00090
O8 -0.00194 -0.00074 -0.00056
O9 0.00121 0.00105 -0.00044
O10 -0.06714 -0.08984 -0.03728
O11 0.00093 -0.00012 -0.00026
O12 0.00159 -0.00050 0.00011
O13 0.00056 -0.00075 0.00520
O14 0.00172 0.00117 0.00066
O15 0.00092 0.00325 0.00128
O16 -0.00032 -0.00005 0.00126
O17 0.00070 0.00001 0.00632
O18 0.00146 -0.00150 0.00136
O19 -0.00061 -0.00246 0.00280
O20 -0.00355 -0.00119 -0.00078
O21 -0.00004 0.00243 0.00163
O22 0.00085 0.00083 0.00196
O23 0.00079 -0.00036 0.00088
O24 0.00106 -0.00126 0.00116
O25 -0.00031 0.00201 -0.00342
O26 0.00102 0.00476 -0.00032
O27 0.00085 0.00208 0.00127
O28 -0.06360 -0.12216 -0.04367
O29 0.00188 -0.00074 -0.00093
O30 0.00317 -0.00195 0.00324
O31 0.00069 -0.00085 -0.00180
O32 0.00331 -0.00147 0.00007
O33 0.00114 0.00242 0.00160
O34 -0.00028 0.00247 0.00116
O35 0.00333 -0.00269 0.00057
O36 0.00352 0.00043 -0.00078
K1 0.00001 -0.00424 0.00011
K2 0.00013 -0.00103 0.00015
V1 -0.00035 -0.00318 0.00138
V2 0.00427 -0.04293 -0.01943
V3 -0.00411 -0.00363 -0.00186
V4 -0.00199 -0.00159 0.00497
V5 0.00041 -0.00304 -0.00401
V6 -0.00226 0.00069 -0.00611
V7 0.00047 0.00117 -0.00147
V8 0.00100 0.00097 -0.00413
V9 -0.00506 -0.00557 -0.00471
V10 -0.00312 -0.00545 0.00253
V11 0.00316 -0.00366 0.00187
V12 -0.02623 -0.00087 -0.00950
Ag1 0.00039 0.00096 -0.00160
Ag2 -0.00166 0.00385 -0.00047
Ag3 -0.00545 0.00272 0.00283
Ag4 0.00483 -0.00146 -0.00534
Au1 0.00091 -0.00013 -0.00127
Au2 -0.00055 0.00097 -0.00066
Au3 -0.00101 0.00166 -0.00046
Au4 0.13699 0.25380 0.10535
Tl1 -0.00066 0.00157 0.00118
Tl2 0.00049 0.00025 -0.00012

Au4 moved by -0.00364 -0.00546 0.01349
O1 0.00153 0.00265 0.00144
O2 0.00330 0.00335 0.00174
O3 -0.00044 0.00224 0.00077
O4 -0.00097 -0.00029 0.00051
O5 -0.00208 -0.00079 0.00054
O6 0.00261 -0.00017 0.00171
O7 0.00072 0.00014 -0.00016
O8 -0.00247 -0.00167 -0.00075
O9 0.00092 -0.00014 0.00054
O10 -0.01148 -0.01174 0.01089
O11 0.00078 0.00103 0.00032
O12 0.00157 -0.00134 0.00019
O13 -0.00011 -0.00057 0.00168
O14 0.00170 0.00069 -0.00011
O15 -0.00023 0.00273 0.00066
O16 0.00197 0.00022 0.00446
O17 -0.00002 -0.00086 0.00226
O18 0.00135 -0.00177 0.00122
O19 -0.00067 -0.00253 0.00169
O20 -0.00440 -0.00176 -0.00179
O21 0.00004 0.00237 0.00046
O22 0.00093 0.00203 0.00375
O23 0.00066 -0.00005 0.00116
O24 0.00070 -0.00111 0.00069
O25 -0.00316 0.00002 -0.00010
O26 0.00108 0.00336 -0.00118
O27 0.00092 0.00145 0.00118
O28 -0.00765 -0.01676 0.01416
O29 0.00111 -0.00143 -0.00081
O30 0.00425 -0.00248 0.00371
O31 0.00050 -0.00180 -0.00124
O32 0.00236 -0.00284 -0.00118
O33 -0.00014 0.00076 0.00036
O34 -0.00080 0.00129 0.00238
O35 0.00038 -0.00050 0.00184
O36 0.00049 0.00046 -0.00377
K1 -0.00013 -0.00129 -0.00069
K2 -0.00006 -0.00075 0.00054
V1 0.00155 -0.00087 0.00100
V2 -0.00232 -0.00501 -0.00787
V3 -0.00295 -0.00224 -0.00128
V4 -0.00094 -0.00093 0.00189
V5 0.00236 -0.00228 -0.00097
V6 -0.00251 0.00058 -0.00360
V7 0.00134 0.00115 0.00056
V8 0.00009 0.00051 -0.00242
V9 -0.00383 -0.00421 -0.00367
V10 -0.00326 -0.00229 -0.00261
V11 0.00115 0.00256 0.00184
V12 -0.00243 0.00516 -0.00442
Ag1 0.00046 0.00079 -0.00152
Ag2 0.00277 -0.00099 0.00305
Ag3 -0.00392 0.00012 0.00141
Ag4 -0.00217 0.00156 0.00372
Au1 0.00052 -0.00025 -0.00119
Au2 -0.00052 0.00068 -0.00239
Au3 -0.00155 0.00065 -0.00200
Au4 0.02311 0.03247 -0.02775
Tl1 -0.00163 0.00135 0.00027
Tl2 -0.00046 -0.00067 -0.00114

Au4 moved by 0.00364 0.00546 -0.01349
O1 0.00155 0.00285 0.00034
O2 0.00292 0.00251 0.00120
O3 -0.00070 0.00116 0.00077
O4 0.00142 0.00225 -0.00023
O5 -0.00341 0.00081 -0.00325
O6 0.00436 0.00046 -0.00178
O7 0.00050 -0.00025 -0.00033
O8 -0.00286 -0.00212 -0.00086
O9 0.00082 -0.00034 0.00054
O10 0.01165 0.01549 -0.00758
O11 0.00110 0.00021 -0.00049
O12 0.00131 -0.00076 -0.00034
O13 -0.00051 0.00113 -0.00031
O14 0.00109 0.00024 -0.00046
O15 0.00095 0.00269 -0.00022
O16 -0.00184 -0.00104 -0.00227
O17 0.00251 0.00048 -0.00298
O18 0.00190 -0.00086 0.00131
O19 -0.00064 -0.00225 0.00091
O20 -0.00445 -0.00202 -0.00197
O21 -0.00025 0.00211 0.00022
O22 0.00089 0.00119 -0.00110
O23 0.00112 0.00118 0.00161
O24 0.00091 -0.00133 0.00055
O25 -0.00252 -0.00016 -0.00256
O26 0.00237 0.00288 -0.00093
O27 0.00000 0.00241 0.00049
O28 0.00865 0.01640 -0.01327
O29 0.00141 -0.00088 -0.00231
O30 0.00415 -0.00269 0.00324
O31 0.00048 -0.00201 -0.00070
O32 0.00198 -0.00327 -0.00102
O33 -0.00067 0.00075 -0.00018
O34 0.00090 0.00510 0.00052
O35 0.00037 0.00255 -0.00053
O36 0.00050 -0.00188 0.00259
K1 0.00017 0.00013 -0.00074
K2 -0.00016 -0.00045 0.00065
V1 0.00151 0.00011 0.00068
V2 -0.00416 -0.00285 0.00205
V3 -0.00229 -0.00178 -0.00114
V4 -0.00082 -0.00010 0.00393
V5 0.00289 -0.00150 0.00023
V6 -0.00472 -0.00240 -0.00075
V7 0.00218 0.00166 0.00102
V8 0.00029 -0.00123 -0.00077
V9 -0.00343 -0.00474 -0.00363
V10 -0.00341 -0.00243 0.00060
V11 0.00118 0.00105 0.00187
V12 0.00253 0.00221 0.00453
Ag1 0.00071 0.00087 -0.00157
Ag2 -0.00328 0.00153 -0.00315
Ag3 0.00306 0.00082 -0.00239
Ag4 0.00158 -0.00167 -0.00125
Au1 0.00045 -0.00006 -0.00092
Au2 -0.00265 -0.00042 0.00262
Au3 -0.00149 0.00052 0.00179
Au4 -0.02507 -0.03187 0.02813
Tl1 -0.00056 -0.00122 0.00052
Tl2 -0.00258 0.00084 -0.00091

Tl1 moved by 0.01500 0.00003 0.00002
O1 0.00060 0.00151 0.00320
O2 0.00169 0.00191 0.00089
O3 -0.00052 0.00635 0.00157
O4 0.00575 0.00013 0.00131
O5 -0.00507 -0.00152 0.00037
O6 -0.00512 -0.00031 0.00074
O7 -0.00242 0.00189 -0.00125
O8 -0.00070 -0.00108 -0.00038
O9 -0.00023 -0.00010 0.00079
O10 -0.00157 0.00366 0.00246
O11 0.00959 -0.00376 -0.00472
O12 -0.00021 0.00032 0.00045
O13 -0.00053 0.00040 0.00029
O14 0.00016 -0.00077 -0.00134
O15 -0.00037 0.01482 0.00406
O16 0.00126 -0.00006 0.00163
O17 -0.00344 -0.00143 -0.00132
O18 -0.00586 0.00218 -0.00067
O19 -0.00427 -0.00329 0.00368
O20 -0.00172 -0.00009 0.00116
O21 -0.00094 0.00309 0.00077
O22 0.00006 0.00404 0.00165
O23 0.00073 0.00120 0.00207
O24 0.00058 -0.00097 0.00046
O25 -0.00218 -0.00001 -0.00398
O26 0.00077 0.00250 -0.00156
O27 0.00077 0.00085 0.00082
O28 0.00328 -0.00043 0.00136
O29 0.00062 -0.00073 -0.00512
O30 0.00449 -0.00249 0.00323
O31 -0.00050 -0.00101 -0.00318
O32 0.00169 -0.00358 -0.00138
O33 -0.00044 0.00106 -0.00066
O34 -0.00007 0.00307 0.00118
O35 0.00262 -0.00168 0.00051
O36 -0.00097 -0.00131 -0.00142
K1 -0.00041 -0.00037 -0.00091
K2 -0.00119 0.00092 0.00107
V1 0.00450 -0.01000 0.00151
V2 0.01288 -0.00087 -0.00306
V3 0.00015 -0.00334 -0.00195
V4 -0.01068 0.01314 0.00493
V5 0.01324 -0.01985 -0.01153
V6 0.01347 -0.00062 0.00817
V7 0.00359 0.00119 0.00130
V8 -0.00027 -0.00152 -0.00365
V9 -0.00271 -0.00316 -0.00290
V10 -0.00316 -0.00204 -0.00012
V11 0.00274 0.00297 0.00352
V12 -0.00603 0.00622 0.00124
Ag1 0.00121 0.00066 -0.00111
Ag2 0.00526 0.00181 0.00025
Ag3 0.00183 0.00078 0.00127
Ag4 -0.00030 -0.00038 0.00087
Au1 -0.00062 0.00022 -0.00118
Au2 0.00018 -0.00347 0.00123
Au3 -0.00156 0.00035 -0.00004
Au4 0.00007 -0.00012 -0.00033
Tl1 -0.02637 -0.00747 -0.00314
Tl2 -0.00347 0.00056 -0.00307

Tl1 moved by -0.01500 -0.00003 -0.00002
O1 0.00245 0.00397 -0.00141
O2 0.00449 0.00389 0.00203
O3 -0.00075 -0.00283 -0.00012
O4 -0.00530 0.00183 -0.00105
O5 -0.00044 0.00155 -0.00299
O6 0.01237 0.00065 -0.00074
O7 0.00360 -0.00209 0.00079
O8 -0.00464 -0.00272 -0.00124
O9 0.00194 -0.00039 0.00028
O10 0.00192 0.00008 0.00063
O11 -0.00785 0.00469 0.00463
O12 0.00310 -0.00244 -0.00063
O13 -0.00013 0.00015 0.00103
O14 0.00263 0.00169 0.00077
O15 0.00064 -0.00952 -0.00343
O16 -0.00114 -0.00076 0.00061
O17 0.00594 0.00108 0.00057
O18 0.00911 -0.00477 0.00327
O19 0.00298 -0.00148 -0.00112
O20 -0.00719 -0.00374 -0.00496
O21 0.00072 0.00137 -0.00010
O22 0.00178 -0.00075 0.00097
O23 0.00104 -0.00009 0.00069
O24 0.00103 -0.00148 0.00079
O25 -0.00357 -0.00015 0.00128
O26 0.00267 0.00375 -0.00055
O27 0.00013 0.00305 0.00085
O28 -0.00223 -0.00018 -0.00035
O29 0.00191 -0.00157 0.00200
O30 0.00392 -0.00267 0.00373
O31 0.00148 -0.00280 0.00124
O32 0.00268 -0.00250 -0.00079
O33 -0.00036 0.00046 0.00085
O34 0.00016 0.00332 0.00178
O35 -0.00178 0.00331 0.00062
O36 0.00212 -0.00011 0.00024
K1 0.00045 -0.00079 -0.00051
K2 0.00095 -0.00212 0.00012
V1 -0.00139 0.00928 0.00011
V2 -0.01946 -0.00663 -0.00276
V3 -0.00535 -0.00061 -0.00044
V4 0.00900 -0.01411 0.00088
V5 -0.00809 0.01640 0.01103
V6 -0.02063 -0.00122 -0.01235
V7 -0.00006 0.00165 0.00029
V8 0.00070 0.00084 0.00047
V9 -0.00458 -0.00584 -0.00439
V10 -0.00351 -0.00271 -0.00197
V11 -0.00038 0.00058 0.00020
V12 0.00573 0.00149 -0.00102
Ag1 -0.00004 0.00101 -0.00198
Ag2 -0.00600 -0.00134 -0.00042
Ag3 -0.00275 0.00015 -0.00229
Ag4 -0.00031 0.00039 0.00169
Au1 0.00160 -0.00054 -0.00094
Au2 -0.00332 0.00356 -0.00088
Au3 -0.00150 0.00083 -0.00018
Au4 -0.00182 0.00071 0.00068
Tl1 0.02476 0.00768 0.00348
Tl2 0.00046 -0.00044 0.00103

Tl1 moved by -0.00054 0.01499 -0.00003
O1 -0.00072 -0.00186 0.00546
O2 0.00134 0.00042 0.00035
O3 0.00083 -0.00252 -0.00005
O4 0.00552 0.00075 0.00252
O5 -0.00328 -0.00148 0.00104
O6 -0.00494 0.00179 -0.00001
O7 0.00214 -0.00171 -0.00215
O8 -0.00320 -0.00691 -0.00107
O9 -0.00037 -0.00280 -0.00004
O10 -0.00071 0.00559 0.00306
O11 0.01125 -0.00713 -0.00602
O12 0.00252 -0.00379 -0.00052
O13 -0.00045 -0.00004 -0.00228
O14 0.00032 -0.00063 -0.00139
O15 -0.00018 0.00342 -0.00009
O16 0.00075 -0.00079 0.00126
O17 0.00093 -0.00003 -0.00169
O18 -0.00297 0.00291 0.00313
O19 -0.00075 -0.00270 -0.00059
O20 -0.00308 -0.00306 -0.00394
O21 -0.00027 0.00108 0.00034
O22 -0.00054 0.00581 0.00202
O23 0.00085 0.00126 0.00234
O24 0.00069 -0.00165 0.00036
O25 -0.00391 -0.00227 -0.00710
O26 0.00064 0.00155 -0.00209
O27 0.00041 0.00189 0.00108
O28 0.00302 0.00011 0.00003
O29 0.00115 -0.00102 -0.00282
O30 0.00435 -0.00287 0.00342
O31 0.00097 -0.00423 0.00092
O32 0.00176 -0.00438 -0.00220
O33 -0.00083 0.00026 -0.00164
O34 0.00007 0.00417 0.00219
O35 0.00218 -0.00117 -0.00060
O36 -0.00015 -0.00189 -0.00166
K1 0.00003 0.00100 -0.00042
K2 0.00093 0.00421 0.00261
V1 -0.00337 0.01279 0.00032
V2 0.00884 -0.00424 -0.00328
V3 -0.00036 0.00358 0.00013
V4 -0.00551 0.03355 0.00648
V5 -0.00216 0.00039 0.00443
V6 0.00645 -0.00602 0.00208
V7 0.00318 0.00295 0.00263
V8 -0.00027 0.00106 -0.00354
V9 -0.00236 -0.00363 -0.00292
V10 -0.00386 -0.00196 -0.00241
V11 0.00446 0.00558 0.00507
V12 -0.00352 0.01071 0.01117
Ag1 0.00047 0.00060 -0.00225
Ag2 0.00161 -0.00126 -0.00010
Ag3 -0.00048 -0.00140 -0.00105
Ag4 -0.00044 0.00030 0.00176
Au1 -0.00007 -0.00043 0.00032
Au2 -0.00594 0.00073 -0.00289
Au3 -0.00174 0.00032 -0.00023
Au4 -0.00287 -0.00125 0.00048
Tl1 -0.00750 -0.03266 -0.00520
Tl2 -0.00096 -0.00102 -0.00475

Tl1 moved by 0.00054 -0.01499 0.00003
O1 0.00383 0.00741 -0.00376
O2 0.00484 0.00541 0.00257
O3 -0.00209 0.00607 0.00150
O4 -0.00518 0.00119 -0.00233
O5 -0.00221 0.00152 -0.00367
O6 0.01222 -0.00134 -0.00004
O7 -0.00093 0.00159 0.00159
O8 -0.00205 0.00311 -0.00049
O9 0.00213 0.00233 0.00112
O10 0.00104 -0.00185 0.00002
O11 -0.00985 0.00804 0.00607
O12 0.00038 0.00168 0.00034
O13 -0.00020 0.00060 0.00366
O14 0.00249 0.00157 0.00083
O15 0.00079 0.00212 0.00060
O16 -0.00064 -0.00003 0.00097
O17 0.00157 -0.00028 0.00093
O18 0.00636 -0.00554 -0.00044
O19 -0.00056 -0.00207 0.00322
O20 -0.00573 -0.00069 0.00017
O21 0.00006 0.00341 0.00033
O22 0.00239 -0.00258 0.00061
O23 0.00093 -0.00014 0.00043
O24 0.00093 -0.00079 0.00089
O25 -0.00180 0.00215 0.00452
O26 0.00281 0.00471 -0.00001
O27 0.00049 0.00201 0.00059
O28 -0.00203 -0.00072 0.00099
O29 0.00137 -0.00129 -0.00025
O30 0.00406 -0.00229 0.00354
O31 0.00002 0.00041 -0.00283
O32 0.00262 -0.00169 0.00005
O33 0.00006 0.00126 0.00185
O34 0.00001 0.00220 0.00076
O35 -0.00134 0.00290 0.00181
O36 0.00133 0.00043 0.00047
K1 0.00003 -0.00217 -0.00101
K2 -0.00113 -0.00535 -0.00136
V1 0.00629 -0.01351 0.00126
V2 -0.01546 -0.00343 -0.00248
V3 -0.00487 -0.00759 -0.00251
V4 0.00378 -0.03524 -0.00067
V5 0.00739 -0.00438 -0.00515
V6 -0.01379 0.00414 -0.00647
V7 0.00033 -0.00014 -0.00107
V8 0.00071 -0.00177 0.00040
V9 -0.00494 -0.00536 -0.00445
V10 -0.00282 -0.00278 0.00030
V11 -0.00219 -0.00200 -0.00138
V12 0.00329 -0.00313 -0.01119
Ag1 0.00069 0.00107 -0.00083
Ag2 -0.00229 0.00182 -0.00007
Ag3 -0.00045 0.00234 0.00006
Ag4 -0.00018 -0.00030 0.00081
Au1 0.00106 0.00011 -0.00244
Au2 0.00295 -0.00057 0.00330
Au3 -0.00131 0.00086 0.00001
Au4 0.00109 0.00190 -0.00007
Tl1 0.00564 0.03347 0.00573
Tl2 -0.00202 0.00114 0.00268

Tl1 moved by -0.00364 -0.00546 0.01349
O1 0.00270 0.00489 -0.00207
O2 0.00440 0.00433 0.00264
O3 -0.00365 0.00969 0.00314
O4 -0.00320 0.00097 -0.00062
O5 -0.00228 0.00138 -0.00378
O6 0.01162 -0.00089 0.00089
O7 -0.00055 -0.00207 0.00592
O8 -0.00121 0.00143 0.00070
O9 0.00086 0.00061 0.00254
O10 0.00052 0.00080 0.00175
O11 -0.00870 0.00585 0.00681
O12 0.00015 0.00126 0.00037
O13 0.00027 0.00075 -0.00382
O14 0.00028 -0.00087 -0.00132
O15 0.00143 -0.00657 -0.00074
O16 -0.00030 -0.00056 0.00054
O17 0.00163 -0.00208 0.00457
O18 -0.00437 0.00318 0.00420
O19 -0.00039 -0.00217 -0.00162
O20 -0.00498 -0.00395 -0.00365
O21 0.00039 0.00190 -0.00074
O22 0.00100 0.00343 0.00194
O23 0.00104 -0.00022 -0.00018
O24 0.00086 -0.00197 -0.00022
O25 -0.00475 -0.00273 0.00606
O26 0.00155 0.00307 -0.00142
O27 -0.00041 0.00307 -0.00029
O28 0.00298 -0.00041 0.00059
O29 0.00143 -0.00023 -0.00526
O30 0.00373 -0.00195 0.00239
O31 0.00022 -0.00041 -0.00375
O32 0.00194 -0.00374 -0.00189
O33 -0.00115 0.00033 -0.00079
O34 -0.00014 0.00401 0.00106
O35 0.00516 -0.00735 0.00106
O36 0.00145 -0.00200 -0.00021
K1 -0.00019 -0.00113 -0.00099
K2 -0.00001 -0.00086 -0.00062
V1 0.00628 -0.01293 -0.00388
V2 -0.01479 -0.00492 -0.00736
V3 -0.00352 -0.00475 -0.00284
V4 0.00501 -0.02205 -0.00587
V5 -0.00386 0.01239 0.00260
V6 0.00981 -0.00119 0.00243
V7 0.00276 0.00285 0.00355
V8 -0.00091 -0.00022 0.00314
V9 -0.00344 -0.00557 -0.00003
V10 -0.00247 -0.00423 0.00320
V11 0.00128 0.00271 0.00075
V12 -0.00348 0.02074 0.00612
Ag1 0.00082 0.00054 -0.00058
Ag2 -0.00292 -0.00008 -0.00200
Ag3 0.00173 0.00101 0.00098
Ag4 -0.00039 0.00058 0.00225
Au1 -0.00076 -0.00028 0.00124
Au2 0.00013 -0.00063 0.00099
Au3 -0.00128 0.00071 -0.00012
Au4 -0.00162 0.00026 -0.00051
Tl1 0.00509 0.00909 -0.02363
Tl2 -0.00286 -0.00284 0.00636

Tl1 moved by 0.00364 0.00546 -0.01349
O1 0.00037 0.00059 0.00388
O2 0.00178 0.00148 0.00027
O3 0.00248 -0.00631 -0.00169
O4 0.00356 0.00099 0.00084
O5 -0.00320 -0.00134 0.00113
O6 -0.00436 0.00129 -0.00094
O7 0.00174 0.00193 -0.00646
O8 -0.00415 -0.00526 -0.00234
O9 0.00086 -0.00110 -0.00149
O10 -0.00019 0.00293 0.00132
O11 0.01026 -0.00496 -0.00688
O12 0.00275 -0.00339 -0.00055
O13 -0.00094 -0.00020 0.00523
O14 0.00253 0.00182 0.00078
O15 -0.00091 0.01198 0.00127
O16 0.00041 -0.00025 0.00170
O17 0.00090 0.00177 -0.00534
O18 0.00782 -0.00565 -0.00141
O19 -0.00090 -0.00260 0.00424
O20 -0.00389 0.00016 -0.00011
O21 -0.00060 0.00258 0.00143
O22 0.00084 -0.00016 0.00070
O23 0.00074 0.00137 0.00297
O24 0.00076 -0.00047 0.00148
O25 -0.00097 0.00261 -0.00881
O26 0.00189 0.00319 -0.00069
O27 0.00134 0.00080 0.00197
O28 -0.00203 -0.00019 0.00041
O29 0.00109 -0.00209 0.00222
O30 0.00464 -0.00322 0.00456
O31 0.00076 -0.00342 0.00183
O32 0.00245 -0.00232 -0.00026
O33 0.00038 0.00120 0.00099
O34 0.00022 0.00236 0.00189
O35 -0.00446 0.00915 -0.00003
O36 -0.00029 0.00055 -0.00100
K1 0.00024 -0.00003 -0.00042
K2 -0.00021 -0.00036 0.00182
V1 -0.00325 0.01231 0.00561
V2 0.00816 -0.00271 0.00164
V3 -0.00170 0.00078 0.00045
V4 -0.00661 0.02089 0.01168
V5 0.00908 -0.01611 -0.00329
V6 -0.01710 -0.00073 -0.00685
V7 0.00074 -0.00005 -0.00202
V8 0.00137 -0.00048 -0.00638
V9 -0.00387 -0.00340 -0.00733
V10 -0.00416 -0.00050 -0.00530
V11 0.00105 0.00088 0.00299
V12 0.00331 -0.01342 -0.00604
Ag1 0.00034 0.00113 -0.00252
Ag2 0.00223 0.00061 0.00183
Ag3 -0.00269 -0.00008 -0.00199
Ag4 -0.00021 -0.00058 0.00032
Au1 0.00174 -0.00003 -0.00335
Au2 -0.00329 0.00085 -0.00069
Au3 -0.00177 0.00047 -0.00010
Au4 -0.00015 0.00037 0.00093
Tl1 -0.00691 -0.00870 0.02452
Tl2 -0.00008 0.00307 -0.00861

Tl2 moved by 0.01500 0.00003 0.00002
O1 0.00156 0.00288 0.00091
O2 0.00180 0.00184 0.00058
O3 -0.00279 0.00852 0.00533
O4 0.00122 0.00125 0.00047
O5 -0.00667 -0.00150 -0.00230
O6 -0.00141 0.00042 -0.00265
O7 -0.00226 -0.00063 0.00211
O8 -0.00061 0.00002 0.00137
O9 0.00001 0.00056 0.00087
O10 -0.00072 0.00280 0.00116
O11 0.00087 0.00110 0.00009
O12 0.00128 -0.00100 -0.00025
O13 0.00030 0.00039 -0.00053
O14 0.00064 0.00018 -0.00064
O15 0.00052 0.00223 -0.00014
O16 0.00359 -0.00034 0.00213
O17 0.00043 0.00040 -0.00354
O18 0.00131 -0.00111 0.00126
O19 -0.00117 -0.00020 -0.00287
O20 -0.00385 -0.00199 -0.00191
O21 -0.00010 0.00267 0.00000
O22 0.00059 0.00164 0.00079
O23 0.00461 -0.00193 0.00394
O24 -0.00124 -0.00098 0.00022
O25 -0.00355 -0.00033 -0.00012
O26 0.00022 0.00233 -0.00166
O27 0.00474 0.00884 0.00812
O28 0.00491 -0.00006 0.00184
O29 -0.00241 -0.00243 -0.00060
O30 -0.00156 -0.00381 0.00392
O31 -0.00396 -0.00065 -0.00038
O32 0.00605 0.00027 0.00062
O33 -0.00139 0.00167 0.00056
O34 -0.00096 0.00382 0.00197
O35 0.00559 -0.00243 -0.00054
O36 -0.00060 0.00045 -0.00011
K1 -0.00116 0.00094 -0.00020
K2 -0.00055 -0.00062 0.00034
V1 0.00896 -0.01183 -0.00700
V2 0.00681 -0.00239 0.00520
V3 -0.00096 -0.00204 -0.00089
V4 -0.00134 -0.00193 0.00132
V5 0.00236 -0.00138 0.00058
V6 -0.00244 -0.00135 -0.00075
V7 0.00298 0.00124 0.00175
V8 -0.00709 0.00312 -0.00122
V9 0.00280 -0.02589 -0.00468
V10 0.01292 0.00248 -0.00080
V11 0.00378 0.00016 0.00127
V12 -0.00656 0.01011 -0.00009
Ag1 0.00440 0.00226 0.00125
Ag2 0.00014 0.00008 0.00045
Ag3 0.00383 0.00175 -0.00012
Ag4 -0.00011 -0.00084 0.00115
Au1 -0.00126 0.00098 -0.00219
Au2 -0.00141 0.00008 0.00035
Au3 0.00096 -0.00064 -0.00213
Au4 -0.00074 -0.00175 0.00062
Tl1 -0.00303 0.00050 -0.00150
Tl2 -0.02838 0.00205 -0.01272

Tl2 moved by -0.01500 -0.00003 -0.00002
O1 0.00152 0.00262 0.00080
O2 0.00439 0.00398 0.00233
O3 0.00140 -0.00519 -0.00369
O4 -0.00076 0.00074 -0.00022
O5 0.00116 0.00154 -0.00040
O6 0.00871 -0.00013 0.00265
O7 0.00346 0.00049 -0.00266
O8 -0.00476 -0.00386 -0.00300
O9 0.00171 -0.00105 0.00018
O10 0.00107 0.00092 0.00189
O11 0.00100 0.00011 -0.00028
O12 0.00161 -0.00112 0.00007
O13 -0.00100 0.00013 0.00191
O14 0.00217 0.00074 0.00008
O15 0.00018 0.00320 0.00057
O16 -0.00339 -0.00049 0.00011
O17 0.00207 -0.00073 0.00281
O18 0.00195 -0.00151 0.00129
O19 -0.00013 -0.00458 0.00547
O20 -0.00502 -0.00180 -0.00187
O21 -0.00014 0.00180 0.00067
O22 0.00122 0.00161 0.00183
O23 -0.00276 0.00287 -0.00128
O24 0.00283 -0.00143 0.00105
O25 -0.00219 0.00017 -0.00256
O26 0.00321 0.00390 -0.00046
O27 -0.00424 -0.00456 -0.00687
O28 -0.00386 -0.00053 -0.00081
O29 0.00491 0.00011 -0.00248
O30 0.00998 -0.00133 0.00304
O31 0.00494 -0.00320 -0.00154
O32 -0.00167 -0.00635 -0.00280
O33 0.00060 -0.00016 -0.00038
O34 0.00108 0.00258 0.00100
O35 -0.00488 0.00394 0.00180
O36 0.00176 -0.00190 -0.00109
K1 0.00118 -0.00212 -0.00123
K2 0.00033 -0.00057 0.00087
V1 -0.00594 0.01127 0.00878
V2 -0.01357 -0.00520 -0.01087
V3 -0.00424 -0.00193 -0.00147
V4 -0.00040 0.00092 0.00456
V5 0.00291 -0.00241 -0.00125
V6 -0.00480 -0.00053 -0.00361
V7 0.00058 0.00156 -0.00020
V8 0.00741 -0.00359 -0.00186
V9 -0.01011 0.01704 -0.00266
V10 -0.01943 -0.00709 -0.00129
V11 -0.00142 0.00345 0.00247
V12 0.00631 -0.00246 0.00019
Ag1 -0.00324 -0.00061 -0.00438
Ag2 -0.00080 0.00045 -0.00061
Ag3 -0.00479 -0.00085 -0.00087
Ag4 -0.00052 0.00084 0.00142
Au1 0.00221 -0.00129 0.00007
Au2 -0.00180 0.00018 -0.00010
Au3 -0.00386 0.00171 0.00176
Au4 -0.00108 0.00232 -0.00017
Tl1 0.00091 -0.00040 0.00228
Tl2 0.02595 -0.00221 0.01102

Tl2 moved by -0.00054 0.01499 -0.00003
O1 0.00173 0.00274 -0.00302
O2 0.00225 0.00212 0.00054
O3 -0.00020 0.00355 -0.00004
O4 0.00074 0.00069 0.00001
O5 -0.00296 0.00087 -0.00387
O6 0.00166 0.00147 0.00129
O7 0.00124 -0.00041 -0.00167
O8 -0.00125 -0.00296 -0.00263
O9 0.00079 -0.00120 0.00002
O10 -0.00063 0.00417 0.00214
O11 0.00085 0.00080 0.00003
O12 0.00138 -0.00148 -0.00052
O13 -0.00187 -0.00286 -0.00138
O14 0.00050 -0.00115 -0.00103
O15 -0.00027 0.00328 0.00084
O16 0.00332 -0.00026 0.00120
O17 0.00131 -0.00047 -0.00008
O18 0.00230 -0.00138 0.00210
O19 -0.00043 -0.00549 0.00531
O20 -0.00462 -0.00327 -0.00203
O21 -0.00084 0.00134 -0.00111
O22 0.00115 0.00253 0.00226
O23 0.00551 -0.00336 0.00349
O24 0.00060 -0.00281 -0.00011
O25 -0.00456 -0.00350 0.00109
O26 0.00046 0.00131 -0.00204
O27 -0.00197 -0.00215 -0.00524
O28 0.00386 -0.00113 0.00204
O29 0.00202 -0.00222 0.00069
O30 -0.00232 -0.00135 0.00250
O31 0.00248 -0.00292 -0.00376
O32 0.00164 -0.00988 -0.00150
O33 -0.00091 -0.00181 -0.00003
O34 -0.00111 0.00685 0.00258
O35 0.00537 -0.00771 -0.00048
O36 0.00116 -0.00265 -0.00109
K1 0.00147 0.00372 0.00197
K2 -0.00012 -0.00011 0.00124
V1 -0.00191 -0.00002 0.00533
V2 -0.00036 -0.00706 -0.00111
V3 -0.00134 -0.00047 0.00090
V4 -0.00165 0.00043 0.00317
V5 0.00368 -0.00123 -0.00161
V6 -0.00473 -0.00009 -0.00474
V7 0.00438 0.00580 0.00271
V8 -0.00475 0.01326 0.01052
V9 -0.01314 0.01584 -0.00449
V10 0.00680 -0.00476 0.00073
V11 0.00286 0.00605 0.00338
V12 -0.00351 0.02851 0.00100
Ag1 0.00032 -0.00181 -0.00241
Ag2 -0.00041 0.00008 -0.00058
Ag3 0.00085 -0.00071 -0.00086
Ag4 -0.00078 0.00138 0.00167
Au1 0.00077 0.00206 -0.00379
Au2 -0.00187 -0.00020 -0.00005
Au3 -0.00397 -0.00071 0.00029
Au4 -0.00251 0.00018 -0.00113
Tl1 -0.00049 -0.00101 -0.00311
Tl2 0.00194 -0.02844 -0.00554

Tl2 moved by 0.00054 -0.01499 0.00003
O1 0.00135 0.00276 0.00479
O2 0.00395 0.00372 0.00239
O3 -0.00102 -0.00007 0.00165
O4 -0.00029 0.00129 0.00023
O5 -0.00251 -0.00080 0.00117
O6 0.00571 -0.00118 -0.00120
O7 -0.00005 0.00027 0.00118
O8 -0.00404 -0.00081 0.00103
O9 0.00094 0.00073 0.00104
O10 0.00099 -0.00049 0.00093
O11 0.00102 0.00040 -0.00022
O12 0.00151 -0.00064 0.00035
O13 0.00121 0.00343 0.00285
O14 0.00231 0.00208 0.00047
O15 0.00098 0.00215 -0.00040
O16 -0.00323 -0.00058 0.00104
O17 0.00120 0.00012 -0.00060
O18 0.00095 -0.00124 0.00043
O19 -0.00087 0.00072 -0.00268
O20 -0.00424 -0.00051 -0.00173
O21 0.00062 0.00313 0.00181
O22 0.00067 0.00071 0.00035
O23 -0.00376 0.00445 -0.00087
O24 0.00104 0.00035 0.00137
O25 -0.00113 0.00341 -0.00385
O26 0.00298 0.00495 -0.00006
O27 0.00251 0.00630 0.00665
O28 -0.00293 0.00053 -0.00107
O29 0.00052 -0.00008 -0.00379
O30 0.01076 -0.00367 0.00440
O31 -0.00148 -0.00088 0.00179
O32 0.00283 0.00378 -0.00060
O33 0.00016 0.00335 0.00023
O34 0.00119 -0.00044 0.00038
O35 -0.00478 0.00936 0.00179
O36 0.00001 0.00121 -0.00011
K1 -0.00140 -0.00484 -0.00334
K2 -0.00011 -0.00108 -0.00004
V1 0.00496 -0.00086 -0.00370
V2 -0.00652 -0.00054 -0.00471
V3 -0.00389 -0.00352 -0.00329
V4 -0.00008 -0.00146 0.00273
V5 0.00156 -0.00256 0.00087
V6 -0.00251 -0.00179 0.00037
V7 -0.00091 -0.00298 -0.00119
V8 0.00520 -0.01397 -0.01389
V9 0.00561 -0.02479 -0.00296
V10 -0.01338 -0.00005 -0.00276
V11 -0.00055 -0.00248 0.00036
V12 0.00329 -0.02139 -0.00088
Ag1 0.00086 0.00348 -0.00067
Ag2 -0.00025 0.00046 0.00042
Ag3 -0.00179 0.00168 -0.00014
Ag4 0.00018 -0.00138 0.00089
Au1 0.00023 -0.00235 0.00165
Au2 -0.00133 0.00047 0.00030
Au3 0.00096 0.00191 -0.00053
Au4 0.00078 0.00043 0.00162
Tl1 -0.00165 0.00115 0.00393
Tl2 -0.00443 0.02864 0.00386

Tl2 moved by -0.00364 -0.00546 0.01349
O1 0.00240 0.00373 -0.00463
O2 0.00184 0.00152 0.00049
O3 0.00291 -0.00582 -0.00177
O4 0.00040 0.00093 -0.00028
O5 -0.00390 -0.00262 0.00475
O6 -0.00473 0.00198 -0.00042
O7 0.00127 0.00052 -0.00431
O8 -0.00310 -0.00405 -0.00245
O9 0.00165 -0.00061 -0.00016
O10 -0.00019 0.00341 0.00172
O11 0.00153 0.00164 -0.00079
O12 0.00124 -0.00169 -0.00100
O13 -0.00198 -0.00209 0.00786
O14 0.00133 0.00039 -0.00062
O15 0.00120 0.00184 -0.00125
O16 0.00401 -0.00028 0.00231
O17 0.00114 0.00090 -0.00426
O18 0.00036 -0.00142 -0.00007
O19 -0.00060 -0.00053 -0.00248
O20 -0.00551 -0.00269 -0.00336
O21 -0.00099 0.00176 -0.00096
O22 0.00063 0.00154 0.00047
O23 0.00781 -0.00982 0.00421
O24 0.00177 -0.00226 0.00100
O25 -0.00201 0.00142 -0.00291
O26 0.00268 0.00420 0.00022
O27 0.00042 0.00928 0.00868
O28 -0.00137 0.00006 0.00044
O29 0.00064 -0.00048 -0.00304
O30 0.01073 -0.00325 0.00528
O31 -0.00004 -0.00364 0.00525
O32 0.00499 0.00139 0.00171
O33 -0.00057 0.00165 0.00216
O34 -0.00031 0.00143 0.00147
O35 -0.00458 0.00894 0.00352
O36 -0.00037 0.00115 0.00011
K1 0.00032 0.00009 -0.00188
K2 -0.00022 -0.00016 0.00191
V1 -0.00414 0.01171 0.00344
V2 0.01018 -0.00216 0.00107
V3 -0.00145 -0.00064 0.00194
V4 -0.00230 -0.00099 0.00704
V5 0.00340 -0.00184 0.00556
V6 -0.00284 -0.00197 0.00194
V7 0.00194 0.00204 -0.00032
V8 -0.00615 0.01965 0.00501
V9 0.00243 -0.02217 -0.00934
V10 -0.01364 -0.00172 -0.00811
V11 0.00031 -0.00024 -0.00039
V12 0.00386 -0.01291 -0.00735
Ag1 0.00378 0.00190 0.00036
Ag2 -0.00012 -0.00005 0.00077
Ag3 -0.00277 -0.00020 -0.00221
Ag4 -0.00021 -0.00005 0.00004
Au1 0.00030 -0.00209 0.00116
Au2 -0.00137 0.00045 0.00006
Au3 -0.00301 0.00065 0.00035
Au4 -0.00039 0.00002 0.00014
Tl1 -0.00264 -0.00311 0.00786
Tl2 -0.00608 0.00535 -0.02596

Tl2 moved by 0.00364 0.00546 -0.01349
O1 0.00068 0.00178 0.00636
O2 0.00435 0.00429 0.00243
O3 -0.00414 0.00915 0.00337
O4 0.00004 0.00105 0.00053
O5 -0.00159 0.00266 -0.00736
O6 0.01195 -0.00163 0.00054
O7 -0.00008 -0.00067 0.00378
O8 -0.00225 0.00022 0.00083
O9 0.00009 0.00012 0.00123
O10 0.00052 0.00032 0.00136
O11 0.00035 -0.00039 0.00061
O12 0.00164 -0.00043 0.00083
O13 0.00129 0.00263 -0.00645
O14 0.00146 0.00053 0.00005
O15 -0.00048 0.00357 0.00167
O16 -0.00397 -0.00056 -0.00010
O17 0.00137 -0.00123 0.00353
O18 0.00286 -0.00121 0.00258
O19 -0.00070 -0.00424 0.00506
O20 -0.00336 -0.00110 -0.00042
O21 0.00076 0.00272 0.00162
O22 0.00118 0.00170 0.00214
O23 -0.00618 0.01078 -0.00179
O24 -0.00015 -0.00021 0.00025
O25 -0.00370 -0.00155 0.00021
O26 0.00077 0.00207 -0.00232
O27 0.00022 -0.00519 -0.00719
O28 0.00234 -0.00065 0.00056
O29 0.00189 -0.00181 -0.00009
O30 -0.00228 -0.00179 0.00162
O31 0.00102 -0.00018 -0.00716
O32 -0.00060 -0.00745 -0.00388
O33 -0.00020 -0.00013 -0.00195
O34 0.00042 0.00502 0.00152
O35 0.00524 -0.00729 -0.00223
O36 0.00153 -0.00258 -0.00131
K1 -0.00028 -0.00129 0.00043
K2 0.00000 -0.00102 -0.00069
V1 0.00717 -0.01232 -0.00178
V2 -0.01678 -0.00544 -0.00688
V3 -0.00376 -0.00334 -0.00431
V4 0.00058 -0.00006 -0.00117
V5 0.00184 -0.00193 -0.00622
V6 -0.00438 0.00009 -0.00625
V7 0.00157 0.00081 0.00189
V8 0.00668 -0.02044 -0.00817
V9 -0.00976 0.01318 0.00206
V10 0.00704 -0.00309 0.00603
V11 0.00201 0.00381 0.00410
V12 -0.00403 0.02031 0.00739
Ag1 -0.00263 -0.00025 -0.00344
Ag2 -0.00055 0.00058 -0.00094
Ag3 0.00180 0.00113 0.00118
Ag4 -0.00040 0.00007 0.00252
Au1 0.00068 0.00180 -0.00329
Au2 -0.00184 -0.00018 0.00020
Au3 0.00001 0.00051 -0.00060
Au4 -0.00139 0.00060 0.00029
Tl1 0.00046 0.00313 -0.00688
Tl2 0.00358 -0.00500 0.02412
```

### The stretched cell

Its vectors, as rows in Å, are:

```
 8.6782  -0.0183  -0.0097
-0.3990   9.8461   0.0171
-2.6241  -3.8515   9.5614
```

It returned this stress in GPa, positive in tension:

```
 0.8153   0.0044   0.0042
 0.0044   0.8105  -0.0018
 0.0042  -0.0018   0.8188
```

So its pressure is -0.8128 GPa from the relaxed cell's -0.0021, at a volume +1.20% from it. The largest force left on an atom is 6.8 meV/Å. Its displaced cells returned these forces in eV/Å, with the shifts in Å:

```
at rest
O1 0.00177 0.00279 0.00079
O2 0.00290 0.00282 0.00148
O3 -0.00047 0.00174 0.00083
O4 0.00058 0.00100 0.00020
O5 -0.00289 -0.00002 -0.00117
O6 0.00352 0.00028 0.00012
O7 0.00064 -0.00016 -0.00018
O8 -0.00253 -0.00168 -0.00074
O9 0.00082 -0.00021 0.00052
O10 0.00027 0.00173 0.00146
O11 0.00082 0.00047 -0.00025
O12 0.00134 -0.00120 -0.00021
O13 -0.00010 0.00029 0.00056
O14 0.00130 0.00044 -0.00019
O15 0.00044 0.00274 0.00028
O16 0.00045 -0.00049 0.00127
O17 0.00110 -0.00019 -0.00027
O18 0.00170 -0.00117 0.00128
O19 -0.00060 -0.00223 0.00139
O20 -0.00399 -0.00171 -0.00164
O21 -0.00008 0.00219 0.00030
O22 0.00098 0.00149 0.00125
O23 0.00074 0.00037 0.00115
O24 0.00075 -0.00137 0.00047
O25 -0.00259 0.00005 -0.00149
O26 0.00149 0.00308 -0.00112
O27 0.00056 0.00200 0.00090
O28 0.00081 -0.00029 0.00059
O29 0.00114 -0.00115 -0.00140
O30 0.00392 -0.00241 0.00327
O31 0.00048 -0.00191 -0.00083
O32 0.00210 -0.00252 -0.00082
O33 -0.00044 0.00073 0.00001
O34 0.00029 0.00310 0.00127
O35 0.00034 0.00060 0.00038
O36 0.00049 -0.00083 -0.00069
K1 0.00004 -0.00059 -0.00061
K2 0.00000 -0.00057 0.00051
V1 0.00178 -0.00072 0.00070
V2 -0.00356 -0.00402 -0.00319
V3 -0.00298 -0.00157 -0.00112
V4 -0.00110 -0.00022 0.00318
V5 0.00272 -0.00222 -0.00046
V6 -0.00389 -0.00111 -0.00231
V7 0.00142 0.00153 0.00090
V8 -0.00007 -0.00001 -0.00147
V9 -0.00337 -0.00454 -0.00384
V10 -0.00340 -0.00267 -0.00110
V11 0.00091 0.00214 0.00195
V12 -0.00028 0.00366 0.00021
Ag1 0.00039 0.00083 -0.00137
Ag2 -0.00030 0.00028 -0.00007
Ag3 -0.00050 0.00048 -0.00047
Ag4 -0.00020 -0.00009 0.00122
Au1 0.00035 -0.00015 -0.00112
Au2 -0.00142 0.00008 0.00018
Au3 -0.00142 0.00066 -0.00004
Au4 -0.00090 0.00035 0.00028
Tl1 -0.00091 0.00006 0.00031
Tl2 -0.00138 0.00009 -0.00099

O1 moved by 0.01500 -0.00003 -0.00002
O1 -0.12287 -0.03279 0.06100
O2 0.01787 0.02367 0.01293
O3 -0.00091 0.00061 0.00053
O4 0.02502 0.01407 -0.01190
O5 -0.00394 0.00010 0.00094
O6 0.00486 0.00195 0.00052
O7 0.00050 0.00817 0.00583
O8 -0.00713 -0.00934 -0.01180
O9 -0.00334 -0.00780 0.02749
O10 -0.00061 0.00441 0.00241
O11 -0.00911 0.01104 0.00274
O12 0.01186 -0.00945 0.00052
O13 0.00197 0.00207 -0.00273
O14 0.00384 0.00205 0.00037
O15 -0.00060 0.00470 0.00088
O16 0.00039 -0.00198 0.01845
O17 0.00155 0.00217 -0.00170
O18 0.00272 -0.00132 0.00217
O19 -0.00054 -0.00060 0.00078
O20 -0.00680 -0.00389 -0.00122
O21 0.03317 0.02812 -0.03520
O22 0.00193 0.00405 0.00252
O23 -0.00030 -0.00482 -0.00943
O24 0.00160 -0.00269 -0.00082
O25 -0.00217 0.00415 -0.02600
O26 0.00119 0.00243 -0.00130
O27 0.00066 0.00118 0.00048
O28 0.00198 0.00002 -0.00021
O29 0.00093 -0.00076 -0.00088
O30 0.00406 -0.00243 0.00337
O31 0.00003 -0.00137 -0.00145
O32 0.00142 -0.00336 -0.00214
O33 -0.00235 0.00271 -0.00481
O34 0.00056 0.00367 0.00164
O35 -0.00021 0.00224 -0.00047
O36 -0.00003 -0.00179 -0.00129
K1 -0.00174 0.00050 -0.00034
K2 -0.00339 0.00313 0.00009
V1 0.01181 0.00262 -0.00055
V2 -0.00086 -0.01237 -0.00654
V3 -0.01716 -0.02760 -0.02300
V4 0.03998 0.01296 0.00348
V5 0.00631 -0.00726 0.00098
V6 -0.00507 -0.00483 -0.00263
V7 -0.00212 -0.00162 0.01221
V8 0.03216 -0.00034 -0.01834
V9 -0.00289 -0.00407 -0.00209
V10 -0.00287 -0.00275 -0.00262
V11 0.00640 0.00646 0.00028
V12 -0.00365 -0.00268 0.01090
Ag1 -0.00079 0.00195 -0.00060
Ag2 0.00049 0.00102 -0.00050
Ag3 -0.00028 0.00050 -0.00007
Ag4 -0.00145 0.00071 0.00107
Au1 0.00027 0.00002 -0.00124
Au2 -0.00505 -0.00269 -0.00253
Au3 -0.00286 -0.00070 -0.00066
Au4 -0.00143 -0.00015 -0.00009
Tl1 -0.00176 -0.00228 0.00045
Tl2 -0.00135 0.00035 0.00014

O1 moved by -0.01500 0.00003 0.00002
O1 0.12930 0.03843 -0.05777
O2 -0.01262 -0.01876 -0.01031
O3 -0.00001 0.00287 0.00112
O4 -0.02311 -0.01168 0.01198
O5 -0.00182 -0.00013 -0.00333
O6 0.00218 -0.00144 -0.00032
O7 0.00083 -0.00859 -0.00621
O8 0.00204 0.00598 0.01032
O9 0.00524 0.00732 -0.02641
O10 0.00117 -0.00102 0.00047
O11 0.01058 -0.01019 -0.00303
O12 -0.00956 0.00739 -0.00091
O13 -0.00191 -0.00114 0.00344
O14 -0.00122 -0.00115 -0.00073
O15 0.00148 0.00079 -0.00030
O16 0.00059 0.00096 -0.01578
O17 0.00067 -0.00258 0.00119
O18 0.00066 -0.00102 0.00039
O19 -0.00063 -0.00385 0.00201
O20 -0.00115 0.00061 -0.00207
O21 -0.03387 -0.02442 0.03661
O22 0.00002 -0.00103 0.00001
O23 0.00191 0.00541 0.01160
O24 -0.00010 -0.00003 0.00179
O25 -0.00290 -0.00398 0.02292
O26 0.00180 0.00372 -0.00094
O27 0.00047 0.00282 0.00133
O28 -0.00041 -0.00060 0.00135
O29 0.00134 -0.00155 -0.00188
O30 0.00376 -0.00239 0.00316
O31 0.00093 -0.00244 -0.00022
O32 0.00278 -0.00165 0.00050
O33 0.00152 -0.00125 0.00483
O34 0.00003 0.00251 0.00089
O35 0.00091 -0.00107 0.00119
O36 0.00101 0.00012 -0.00012
K1 0.00185 -0.00169 -0.00083
K2 0.00366 -0.00435 0.00088
V1 -0.00828 -0.00408 0.00193
V2 -0.00639 0.00455 0.00025
V3 0.00856 0.02517 0.02017
V4 -0.04236 -0.01306 0.00205
V5 -0.00097 0.00277 -0.00196
V6 -0.00270 0.00258 -0.00204
V7 0.00485 0.00467 -0.01052
V8 -0.03245 -0.00009 0.01519
V9 -0.00387 -0.00502 -0.00560
V10 -0.00392 -0.00257 0.00046
V11 -0.00457 -0.00215 0.00362
V12 0.00307 0.00998 -0.01021
Ag1 0.00155 -0.00029 -0.00217
Ag2 -0.00110 -0.00050 0.00037
Ag3 -0.00072 0.00045 -0.00086
Ag4 0.00105 -0.00088 0.00138
Au1 0.00044 -0.00032 -0.00099
Au2 0.00217 0.00278 0.00280
Au3 0.00003 0.00203 0.00060
Au4 -0.00035 0.00086 0.00065
Tl1 -0.00005 0.00238 0.00018
Tl2 -0.00140 -0.00014 -0.00207

O1 moved by -0.00061 0.01499 0.00003
O1 -0.02955 -0.14983 0.08628
O2 0.00361 0.00353 0.00274
O3 -0.00135 0.00326 0.00094
O4 0.01982 0.00054 -0.00189
O5 -0.00243 -0.00033 -0.00105
O6 0.00453 0.00047 -0.00007
O7 0.00584 0.00940 0.00747
O8 -0.00407 -0.00207 0.00501
O9 -0.00698 -0.00671 -0.00973
O10 0.00040 0.00302 0.00195
O11 0.00181 0.03412 -0.01500
O12 -0.00300 -0.00532 -0.00104
O13 0.00383 0.00480 -0.00820
O14 0.00187 0.00163 -0.00048
O15 -0.00080 0.00739 0.00230
O16 -0.00770 -0.00241 -0.00466
O17 0.00315 0.00101 -0.00078
O18 0.00170 -0.00049 0.00205
O19 0.00104 -0.00096 -0.00043
O20 -0.00147 0.01266 -0.00660
O21 0.02510 0.00910 -0.01689
O22 0.00123 0.00521 0.00276
O23 0.00158 -0.01023 0.01564
O24 0.00137 -0.00228 -0.00038
O25 -0.00187 0.00507 -0.03406
O26 -0.00023 0.00136 -0.00308
O27 0.00064 0.00157 0.00074
O28 0.00250 0.00023 -0.00097
O29 0.00101 -0.00135 -0.00045
O30 0.00322 -0.00245 0.00274
O31 0.00084 -0.00342 -0.00097
O32 0.00186 -0.00327 -0.00236
O33 -0.00087 0.00295 -0.00694
O34 0.00025 0.00198 0.00112
O35 0.00010 0.00255 -0.00092
O36 -0.00022 -0.00095 -0.00189
K1 -0.00049 0.00058 0.00024
K2 0.00214 0.00050 -0.00084
V1 0.00262 0.00151 -0.00406
V2 -0.00597 -0.00494 -0.00442
V3 -0.01479 0.01807 -0.01094
V4 0.01755 0.06740 -0.02142
V5 -0.00358 -0.01104 -0.00108
V6 -0.00407 -0.00548 -0.00343
V7 -0.00063 -0.00106 0.00913
V8 -0.00742 0.02685 0.00157
V9 -0.00325 -0.00443 -0.00203
V10 -0.00305 -0.00079 -0.00074
V11 0.00606 0.00347 0.00856
V12 -0.00615 -0.00471 0.01675
Ag1 -0.00008 0.00145 -0.00216
Ag2 0.00125 -0.00106 0.00017
Ag3 -0.00038 -0.00006 0.00006
Ag4 -0.00001 -0.00049 0.00258
Au1 0.00178 -0.00063 0.00046
Au2 -0.00332 -0.00204 -0.00119
Au3 -0.00057 0.00179 -0.00052
Au4 -0.00111 -0.00011 -0.00009
Tl1 -0.00208 -0.00458 0.00044
Tl2 -0.00127 0.00009 0.00008

O1 moved by 0.00061 -0.01499 -0.00003
O1 0.03167 0.15363 -0.08013
O2 0.00231 0.00227 0.00032
O3 0.00041 0.00025 0.00071
O4 -0.01822 0.00137 0.00234
O5 -0.00335 0.00030 -0.00130
O6 0.00253 0.00011 0.00030
O7 -0.00472 -0.00994 -0.00801
O8 -0.00098 -0.00124 -0.00645
O9 0.00866 0.00606 0.01114
O10 0.00012 0.00046 0.00096
O11 -0.00015 -0.03181 0.01388
O12 0.00565 0.00290 0.00063
O13 -0.00379 -0.00396 0.00896
O14 0.00076 -0.00072 0.00010
O15 0.00166 -0.00188 -0.00173
O16 0.00850 0.00149 0.00703
O17 -0.00095 -0.00137 0.00023
O18 0.00171 -0.00185 0.00054
O19 -0.00223 -0.00347 0.00323
O20 -0.00646 -0.01638 0.00349
O21 -0.02532 -0.00447 0.01749
O22 0.00073 -0.00219 -0.00025
O23 -0.00018 0.01101 -0.01334
O24 0.00013 -0.00047 0.00131
O25 -0.00325 -0.00482 0.03047
O26 0.00320 0.00477 0.00083
O27 0.00048 0.00242 0.00106
O28 -0.00088 -0.00081 0.00211
O29 0.00126 -0.00095 -0.00232
O30 0.00463 -0.00237 0.00381
O31 0.00012 -0.00039 -0.00070
O32 0.00234 -0.00176 0.00072
O33 0.00000 -0.00148 0.00689
O34 0.00034 0.00419 0.00141
O35 0.00058 -0.00135 0.00165
O36 0.00119 -0.00073 0.00047
K1 0.00056 -0.00175 -0.00145
K2 -0.00205 -0.00168 0.00183
V1 0.00089 -0.00301 0.00542
V2 -0.00110 -0.00317 -0.00197
V3 0.00852 -0.02153 0.00847
V4 -0.01835 -0.06633 0.02484
V5 0.00903 0.00647 0.00014
V6 -0.00373 0.00321 -0.00122
V7 0.00335 0.00408 -0.00727
V8 0.00712 -0.02738 -0.00492
V9 -0.00349 -0.00463 -0.00564
V10 -0.00376 -0.00451 -0.00146
V11 -0.00413 0.00090 -0.00465
V12 0.00551 0.01192 -0.01598
Ag1 0.00084 0.00023 -0.00058
Ag2 -0.00181 0.00161 -0.00031
Ag3 -0.00061 0.00101 -0.00098
Ag4 -0.00040 0.00030 -0.00013
Au1 -0.00110 0.00033 -0.00272
Au2 0.00044 0.00213 0.00152
Au3 -0.00225 -0.00046 0.00046
Au4 -0.00069 0.00081 0.00065
Tl1 0.00020 0.00459 0.00019
Tl2 -0.00149 0.00010 -0.00203

O1 moved by -0.00370 -0.00543 0.01348
O1 0.09845 0.14144 -0.35142
O2 0.00283 0.00475 0.00050
O3 -0.00109 0.00681 0.00374
O4 -0.03747 -0.00328 0.00123
O5 -0.00187 0.00023 0.00289
O6 0.00278 0.00020 0.00164
O7 0.00268 0.00322 -0.00761
O8 0.00241 0.01322 0.01651
O9 0.02894 -0.00552 0.04883
O10 0.00055 0.00179 0.00167
O11 0.01138 -0.04229 -0.00029
O12 0.00144 0.00172 -0.00463
O13 -0.02602 -0.03031 0.04541
O14 -0.00143 -0.00416 -0.00206
O15 0.00195 -0.00362 -0.00366
O16 0.03595 -0.00488 0.02390
O17 -0.00058 -0.00146 -0.00125
O18 0.00096 -0.00187 -0.00043
O19 -0.00147 -0.00512 0.00120
O20 -0.00832 -0.01719 -0.00220
O21 -0.05005 -0.02267 0.02083
O22 0.00058 -0.00513 -0.00213
O23 -0.01543 0.03545 0.02438
O24 -0.00060 -0.00130 0.00168
O25 -0.00609 -0.01211 0.05896
O26 0.00558 0.00625 0.00404
O27 -0.00077 0.00555 0.00210
O28 -0.00095 -0.00200 0.00583
O29 0.00171 -0.00057 -0.00375
O30 0.00569 -0.00229 0.00434
O31 0.00077 -0.00183 0.00539
O32 0.00239 -0.00265 0.00219
O33 -0.00497 -0.00602 0.01766
O34 0.00033 0.00942 0.00360
O35 -0.00105 -0.00074 0.00535
O36 0.00214 -0.00225 0.00211
K1 0.00143 -0.00212 -0.00343
K2 0.00011 -0.00333 0.00635
V1 -0.01078 -0.01324 -0.00457
V2 -0.00308 -0.00499 -0.00314
V3 -0.01405 -0.01743 0.03124
V4 -0.03572 -0.05629 0.04151
V5 0.00852 0.00694 0.01244
V6 -0.00394 0.00714 0.00231
V7 0.01248 0.01044 -0.01045
V8 -0.00156 0.00214 0.09928
V9 -0.00140 -0.00568 -0.00891
V10 -0.00529 -0.00934 -0.00669
V11 -0.00484 0.00624 -0.02120
V12 0.01362 0.02190 -0.04897
Ag1 0.00341 -0.00155 0.00046
Ag2 -0.00311 0.00226 -0.00018
Ag3 -0.00092 0.00062 -0.00288
Ag4 -0.00136 0.00210 -0.00228
Au1 -0.00122 0.00006 -0.00221
Au2 0.00228 0.00367 0.00416
Au3 -0.00494 -0.00346 -0.00111
Au4 -0.00146 0.00027 0.00073
Tl1 0.00175 0.00654 -0.00044
Tl2 -0.00128 -0.00362 -0.00851

O1 moved by 0.00370 0.00543 -0.01348
O1 -0.09629 -0.14264 0.34863
O2 0.00345 0.00160 0.00286
O3 0.00009 -0.00321 -0.00202
O4 0.03992 0.00527 -0.00046
O5 -0.00391 -0.00028 -0.00508
O6 0.00433 0.00044 -0.00135
O7 -0.00127 -0.00314 0.00744
O8 -0.00737 -0.01671 -0.01795
O9 -0.02812 0.00489 -0.04809
O10 -0.00004 0.00181 0.00130
O11 -0.01048 0.04455 0.00039
O12 0.00161 -0.00441 0.00420
O13 0.02547 0.03048 -0.04372
O14 0.00400 0.00500 0.00161
O15 -0.00112 0.00922 0.00425
O16 -0.03377 0.00382 -0.02105
O17 0.00283 0.00117 0.00063
O18 0.00243 -0.00046 0.00300
O19 0.00035 0.00072 0.00148
O20 0.00040 0.01378 -0.00121
O21 0.04894 0.02679 -0.02051
O22 0.00139 0.00817 0.00465
O23 0.01633 -0.03328 -0.02194
O24 0.00210 -0.00148 -0.00076
O25 0.00094 0.01233 -0.06258
O26 -0.00264 -0.00011 -0.00633
O27 0.00186 -0.00147 -0.00027
O28 0.00267 0.00141 -0.00462
O29 0.00057 -0.00173 0.00095
O30 0.00216 -0.00253 0.00220
O31 0.00022 -0.00202 -0.00694
O32 0.00180 -0.00241 -0.00383
O33 0.00404 0.00744 -0.01765
O34 0.00026 -0.00312 -0.00101
O35 0.00168 0.00204 -0.00455
O36 -0.00119 0.00057 -0.00350
K1 -0.00138 0.00099 0.00219
K2 0.00007 0.00215 -0.00529
V1 0.01434 0.01165 0.00552
V2 -0.00399 -0.00339 -0.00341
V3 0.00561 0.01331 -0.03447
V4 0.03875 0.06400 -0.04596
V5 -0.00322 -0.01175 -0.01311
V6 -0.00388 -0.00943 -0.00686
V7 -0.00962 -0.00733 0.01248
V8 -0.00017 -0.00451 -0.08689
V9 -0.00531 -0.00342 0.00124
V10 -0.00152 0.00398 0.00437
V11 0.00675 -0.00179 0.02498
V12 -0.01417 -0.01464 0.04931
Ag1 -0.00259 0.00320 -0.00315
Ag2 0.00258 -0.00168 0.00002
Ag3 -0.00006 0.00031 0.00192
Ag4 0.00087 -0.00220 0.00469
Au1 0.00195 -0.00037 0.00001
Au2 -0.00521 -0.00364 -0.00392
Au3 0.00204 0.00467 0.00101
Au4 -0.00037 0.00039 -0.00019
Tl1 -0.00363 -0.00661 0.00104
Tl2 -0.00150 0.00369 0.00639

O2 moved by 0.01500 -0.00003 -0.00002
O1 0.01709 0.00404 0.00515
O2 -0.40331 -0.14953 -0.14237
O3 -0.00067 0.00071 -0.00009
O4 0.01004 -0.00322 -0.00003
O5 -0.00850 -0.00307 0.00424
O6 0.00317 0.02104 0.01001
O7 0.01853 -0.01461 -0.00163
O8 0.00208 -0.00173 -0.00025
O9 0.01939 0.01076 -0.02010
O10 -0.00557 0.01496 0.00555
O11 0.00305 0.00055 -0.00112
O12 -0.02714 0.03960 0.01016
O13 -0.00036 -0.00104 0.00410
O14 -0.00282 -0.00073 -0.00436
O15 -0.00008 0.00244 0.00011
O16 0.00491 -0.00143 0.00242
O17 -0.00325 0.00809 -0.00957
O18 0.00061 0.00044 0.00040
O19 -0.00173 -0.00353 0.00145
O20 -0.00229 -0.00223 -0.00173
O21 0.00008 -0.00662 0.02142
O22 -0.00018 0.00647 0.00206
O23 0.00198 0.00038 0.00302
O24 0.00030 -0.00249 0.00093
O25 -0.00033 0.00109 -0.00416
O26 -0.00261 0.00100 -0.00176
O27 0.00057 0.00285 0.00160
O28 0.00341 -0.00134 0.00194
O29 0.00005 -0.00166 -0.00146
O30 0.00382 -0.00239 0.00396
O31 -0.00005 -0.00283 -0.00236
O32 0.00445 -0.00253 0.00112
O33 0.00060 0.00034 -0.00034
O34 -0.00025 0.00487 0.00273
O35 0.00061 0.00099 0.00057
O36 -0.00003 0.00025 -0.00158
K1 0.00196 -0.00003 0.00086
K2 -0.00264 -0.00088 0.00281
V1 -0.00047 0.00120 0.00613
V2 0.03347 -0.04764 -0.01726
V3 0.35564 0.13557 0.12985
V4 -0.01721 -0.00253 0.00690
V5 0.00666 0.00263 -0.00240
V6 -0.00393 -0.00788 0.00338
V7 0.00954 0.00542 -0.00178
V8 -0.00660 0.00288 -0.01054
V9 -0.00426 -0.00545 -0.00465
V10 -0.00070 -0.00158 -0.00763
V11 0.00404 -0.00101 0.01191
V12 -0.00362 0.00381 -0.00156
Ag1 0.00180 -0.00020 -0.00402
Ag2 0.00013 -0.00316 0.00180
Ag3 0.00023 0.00007 -0.00102
Ag4 -0.00009 0.00025 0.00105
Au1 -0.00002 -0.00012 -0.00136
Au2 -0.00099 0.00174 0.00045
Au3 -0.00155 0.00024 -0.00019
Au4 -0.00197 -0.00072 -0.00024
Tl1 -0.00231 -0.00166 0.00057
Tl2 -0.00269 -0.00081 -0.00306

O2 moved by -0.01500 0.00003 0.00002
O1 -0.01330 0.00153 -0.00349
O2 0.38968 0.14249 0.13472
O3 -0.00027 0.00277 0.00175
O4 -0.00893 0.00523 0.00041
O5 0.00260 0.00310 -0.00624
O6 0.00387 -0.02063 -0.00988
O7 -0.01704 0.01402 0.00124
O8 -0.00719 -0.00166 -0.00125
O9 -0.01755 -0.01104 0.02080
O10 0.00605 -0.01137 -0.00259
O11 -0.00141 0.00041 0.00061
O12 0.02857 -0.04100 -0.01049
O13 0.00015 0.00161 -0.00296
O14 0.00541 0.00159 0.00395
O15 0.00094 0.00305 0.00046
O16 -0.00398 0.00045 0.00015
O17 0.00545 -0.00814 0.00883
O18 0.00280 -0.00278 0.00217
O19 0.00054 -0.00093 0.00129
O20 -0.00573 -0.00121 -0.00158
O21 -0.00045 0.01079 -0.02066
O22 0.00212 -0.00339 0.00045
O23 -0.00048 0.00035 -0.00070
O24 0.00119 -0.00026 0.00003
O25 -0.00483 -0.00097 0.00112
O26 0.00553 0.00511 -0.00049
O27 0.00055 0.00116 0.00022
O28 -0.00178 0.00076 -0.00076
O29 0.00219 -0.00066 -0.00131
O30 0.00404 -0.00244 0.00258
O31 0.00100 -0.00101 0.00071
O32 -0.00025 -0.00251 -0.00276
O33 -0.00147 0.00110 0.00036
O34 0.00082 0.00138 -0.00014
O35 0.00007 0.00022 0.00019
O36 0.00100 -0.00190 0.00017
K1 -0.00212 -0.00100 -0.00249
K2 0.00220 -0.00034 -0.00157
V1 0.00419 -0.00257 -0.00478
V2 -0.04083 0.03868 0.01048
V3 -0.34040 -0.12608 -0.12087
V4 0.01499 0.00208 -0.00045
V5 -0.00110 -0.00712 0.00162
V6 -0.00392 0.00556 -0.00791
V7 -0.00665 -0.00233 0.00358
V8 0.00645 -0.00283 0.00749
V9 -0.00247 -0.00362 -0.00303
V10 -0.00606 -0.00371 0.00521
V11 -0.00212 0.00531 -0.00794
V12 0.00303 0.00349 0.00200
Ag1 -0.00100 0.00184 0.00122
Ag2 -0.00075 0.00364 -0.00190
Ag3 -0.00122 0.00087 0.00008
Ag4 -0.00032 -0.00043 0.00138
Au1 0.00071 -0.00017 -0.00089
Au2 -0.00183 -0.00162 -0.00012
Au3 -0.00129 0.00107 0.00011
Au4 0.00016 0.00140 0.00079
Tl1 0.00049 0.00175 0.00006
Tl2 -0.00008 0.00098 0.00107

O2 moved by -0.00061 0.01499 0.00003
O1 0.02236 0.00423 0.00876
O2 -0.12952 -0.16582 -0.06719
O3 -0.00139 0.00115 0.00088
O4 0.00330 0.00145 0.00009
O5 -0.01165 -0.00159 0.01988
O6 0.01164 0.01718 0.01078
O7 -0.01971 0.00452 -0.00187
O8 -0.00349 -0.00483 -0.00171
O9 0.01532 0.00513 -0.01654
O10 -0.00965 0.02384 0.00825
O11 0.00170 0.00247 -0.00079
O12 0.02514 0.03312 0.02004
O13 -0.00060 -0.00128 0.00330
O14 -0.00057 -0.00181 -0.00258
O15 -0.00073 0.00377 -0.00004
O16 0.00413 -0.00103 0.00360
O17 -0.00331 0.02741 -0.02130
O18 0.00208 -0.00057 0.00129
O19 -0.00044 -0.00296 -0.00171
O20 -0.00531 -0.00368 -0.00352
O21 -0.00609 -0.00885 0.00981
O22 0.00046 0.00775 0.00194
O23 0.00155 0.00074 0.00303
O24 0.00037 -0.00179 0.00124
O25 -0.00103 0.00140 -0.00571
O26 0.00012 0.00115 -0.00270
O27 0.00054 0.00246 0.00139
O28 0.00338 0.00048 0.00138
O29 -0.00014 -0.00177 -0.00192
O30 0.00518 -0.00291 0.00362
O31 0.00039 -0.00400 -0.00048
O32 0.00194 -0.00315 -0.00162
O33 0.00067 0.00007 -0.00087
O34 -0.00016 0.00521 0.00339
O35 0.00032 0.00158 0.00069
O36 -0.00038 0.00164 -0.00098
K1 -0.00346 0.00269 -0.00506
K2 -0.00146 0.00186 0.00160
V1 0.00599 0.00657 -0.00233
V2 0.02436 -0.03513 -0.01682
V3 0.08567 0.10518 0.05021
V4 -0.00866 -0.00428 0.01066
V5 0.00846 -0.00169 0.00868
V6 -0.00800 -0.00868 0.00675
V7 0.00598 0.00544 -0.00162
V8 -0.00189 0.00373 -0.01358
V9 -0.00231 -0.00455 -0.00273
V10 -0.00236 0.00044 -0.00994
V11 0.00164 -0.00125 0.01156
V12 -0.00273 0.00267 0.00010
Ag1 0.00172 -0.00111 -0.00450
Ag2 0.00030 -0.00473 0.00159
Ag3 0.00063 -0.00035 -0.00145
Ag4 -0.00005 0.00015 0.00115
Au1 0.00011 -0.00025 -0.00105
Au2 -0.00095 -0.00236 -0.00126
Au3 -0.00182 -0.00020 -0.00045
Au4 -0.00346 -0.00183 -0.00084
Tl1 -0.00178 -0.00226 0.00051
Tl2 -0.00236 -0.00071 -0.00297

O2 moved by 0.00061 -0.01499 -0.00003
O1 -0.01886 0.00138 -0.00722
O2 0.13120 0.17456 0.06900
O3 0.00046 0.00236 0.00080
O4 -0.00217 0.00053 0.00031
O5 0.00600 0.00171 -0.02246
O6 -0.00507 -0.01694 -0.01087
O7 0.02121 -0.00478 0.00153
O8 -0.00156 0.00151 0.00026
O9 -0.01381 -0.00566 0.01771
O10 0.01049 -0.02111 -0.00550
O11 -0.00007 -0.00157 0.00029
O12 -0.02171 -0.03484 -0.01979
O13 0.00040 0.00189 -0.00222
O14 0.00318 0.00273 0.00220
O15 0.00163 0.00171 0.00061
O16 -0.00326 0.00006 -0.00109
O17 0.00568 -0.02867 0.02150
O18 0.00129 -0.00177 0.00126
O19 -0.00074 -0.00148 0.00452
O20 -0.00263 0.00030 0.00025
O21 0.00578 0.01328 -0.00943
O22 0.00150 -0.00487 0.00054
O23 -0.00007 -0.00003 -0.00076
O24 0.00113 -0.00094 -0.00031
O25 -0.00416 -0.00131 0.00278
O26 0.00286 0.00501 0.00047
O27 0.00058 0.00155 0.00042
O28 -0.00182 -0.00108 -0.00022
O29 0.00243 -0.00053 -0.00084
O30 0.00265 -0.00190 0.00291
O31 0.00058 0.00021 -0.00117
O32 0.00227 -0.00188 0.00000
O33 -0.00156 0.00139 0.00087
O34 0.00076 0.00096 -0.00087
O35 0.00036 -0.00039 0.00006
O36 0.00137 -0.00333 -0.00041
K1 0.00347 -0.00394 0.00373
K2 0.00145 -0.00303 -0.00060
V1 -0.00243 -0.00809 0.00369
V2 -0.03181 0.02574 0.00965
V3 -0.08805 -0.10899 -0.05099
V4 0.00654 0.00389 -0.00437
V5 -0.00310 -0.00286 -0.00963
V6 0.00032 0.00658 -0.01153
V7 -0.00318 -0.00245 0.00353
V8 0.00181 -0.00374 0.01077
V9 -0.00444 -0.00452 -0.00497
V10 -0.00445 -0.00579 0.00781
V11 0.00018 0.00559 -0.00776
V12 0.00220 0.00465 0.00034
Ag1 -0.00093 0.00278 0.00175
Ag2 -0.00093 0.00529 -0.00174
Ag3 -0.00165 0.00131 0.00054
Ag4 -0.00036 -0.00034 0.00130
Au1 0.00059 -0.00004 -0.00119
Au2 -0.00187 0.00254 0.00163
Au3 -0.00101 0.00154 0.00038
Au4 0.00173 0.00257 0.00143
Tl1 -0.00002 0.00240 0.00010
Tl2 -0.00037 0.00090 0.00103

O2 moved by -0.00370 -0.00543 0.01348
O1 0.00063 0.00344 -0.00099
O2 0.03070 0.03767 -0.06018
O3 -0.00071 0.00219 0.00078
O4 -0.00112 0.00179 -0.00063
O5 -0.01066 0.00899 0.01728
O6 0.00458 0.00067 -0.00459
O7 0.00033 0.00248 -0.00465
O8 -0.00295 -0.00125 -0.00143
O9 -0.01721 -0.00796 0.00079
O10 0.00037 0.00116 0.00160
O11 0.00100 -0.00003 -0.00042
O12 0.00304 -0.00204 -0.00276
O13 0.00015 -0.00020 0.00273
O14 0.00266 0.00033 0.00223
O15 0.00110 0.00226 -0.00009
O16 0.00139 -0.00064 0.00192
O17 0.00500 -0.01944 0.00705
O18 0.00154 -0.00196 0.00142
O19 -0.00021 -0.00287 0.00298
O20 -0.00401 -0.00219 -0.00106
O21 0.01660 0.00512 0.01354
O22 0.00099 -0.00085 0.00124
O23 0.00039 0.00106 0.00131
O24 0.00033 -0.00023 0.00128
O25 -0.00351 -0.00081 -0.00052
O26 0.00028 0.00220 -0.00030
O27 0.00046 0.00226 0.00114
O28 0.00125 -0.00103 0.00105
O29 0.00031 -0.00226 0.00157
O30 0.00465 -0.00241 0.00400
O31 -0.00032 -0.00208 -0.00006
O32 0.00320 -0.00244 0.00049
O33 -0.00111 -0.00049 0.00319
O34 -0.00011 0.00484 0.00307
O35 0.00039 0.00043 0.00047
O36 0.00067 -0.00179 -0.00081
K1 0.00531 -0.00314 0.00737
K2 -0.00144 -0.00142 0.00248
V1 0.00372 -0.00242 0.00140
V2 -0.00830 -0.00761 0.01146
V3 -0.02748 -0.02012 0.01826
V4 0.00304 0.00023 0.00577
V5 -0.00095 -0.00137 -0.00002
V6 -0.00219 0.00383 -0.00820
V7 0.00067 0.00209 -0.00587
V8 -0.00368 -0.00138 -0.00195
V9 -0.00365 -0.00433 -0.00592
V10 -0.00166 -0.00146 -0.00940
V11 0.00350 0.00550 -0.00309
V12 -0.00071 0.00463 -0.00212
Ag1 0.00028 0.00040 -0.00147
Ag2 -0.00038 0.00085 0.00049
Ag3 -0.00049 0.00033 -0.00061
Ag4 -0.00004 0.00024 0.00031
Au1 0.00028 0.00018 -0.00170
Au2 -0.00126 0.00021 0.00054
Au3 -0.00172 0.00014 -0.00027
Au4 -0.00075 0.00057 0.00045
Tl1 -0.00071 0.00038 0.00071
Tl2 -0.00146 -0.00022 -0.00121

O2 moved by 0.00370 0.00543 -0.01348
O1 0.00262 0.00212 0.00248
O2 -0.02163 -0.02990 0.06460
O3 -0.00022 0.00129 0.00089
O4 0.00226 0.00020 0.00103
O5 0.00510 -0.00930 -0.02002
O6 0.00251 0.00008 0.00490
O7 0.00076 -0.00271 0.00430
O8 -0.00213 -0.00211 -0.00004
O9 0.01929 0.00770 0.00030
O10 0.00010 0.00241 0.00134
O11 0.00062 0.00097 -0.00006
O12 -0.00021 -0.00068 0.00224
O13 -0.00034 0.00079 -0.00162
O14 -0.00002 0.00055 -0.00257
O15 -0.00022 0.00320 0.00064
O16 -0.00049 -0.00035 0.00061
O17 -0.00268 0.01864 -0.00749
O18 0.00186 -0.00040 0.00114
O19 -0.00097 -0.00157 -0.00021
O20 -0.00398 -0.00123 -0.00223
O21 -0.01636 -0.00066 -0.01270
O22 0.00098 0.00376 0.00123
O23 0.00108 -0.00031 0.00097
O24 0.00117 -0.00250 -0.00033
O25 -0.00165 0.00092 -0.00245
O26 0.00272 0.00396 -0.00194
O27 0.00067 0.00173 0.00066
O28 0.00037 0.00046 0.00013
O29 0.00198 -0.00004 -0.00437
O30 0.00318 -0.00241 0.00254
O31 0.00129 -0.00174 -0.00158
O32 0.00098 -0.00260 -0.00214
O33 0.00024 0.00194 -0.00316
O34 0.00071 0.00132 -0.00056
O35 0.00029 0.00077 0.00029
O36 0.00029 0.00015 -0.00057
K1 -0.00559 0.00206 -0.00891
K2 0.00125 0.00024 -0.00138
V1 -0.00013 0.00101 -0.00007
V2 0.00137 -0.00030 -0.01774
V3 0.01787 0.01506 -0.02176
V4 -0.00522 -0.00062 0.00046
V5 0.00637 -0.00310 -0.00083
V6 -0.00559 -0.00597 0.00356
V7 0.00213 0.00095 0.00764
V8 0.00349 0.00132 -0.00085
V9 -0.00308 -0.00473 -0.00174
V10 -0.00516 -0.00387 0.00729
V11 -0.00169 -0.00124 0.00699
V12 0.00014 0.00267 0.00254
Ag1 0.00048 0.00128 -0.00124
Ag2 -0.00023 -0.00027 -0.00064
Ag3 -0.00050 0.00063 -0.00033
Ag4 -0.00037 -0.00043 0.00213
Au1 0.00042 -0.00047 -0.00054
Au2 -0.00158 -0.00006 -0.00018
Au3 -0.00111 0.00119 0.00020
Au4 -0.00106 0.00012 0.00010
Tl1 -0.00111 -0.00026 -0.00010
Tl2 -0.00130 0.00041 -0.00077

O3 moved by 0.01500 -0.00003 -0.00002
O1 0.00132 0.00189 -0.00040
O2 0.00272 0.00188 0.00078
O3 -0.10044 0.09983 0.02838
O4 -0.00034 0.00006 -0.00038
O5 0.00381 -0.00350 0.00034
O6 0.00567 0.00058 0.00064
O7 0.00795 -0.00616 -0.01769
O8 -0.03568 0.02099 0.00218
O9 -0.00014 -0.00068 0.00034
O10 0.00426 0.00293 -0.00020
O11 0.00031 -0.00144 -0.00061
O12 0.00177 -0.00283 -0.00083
O13 -0.00039 0.00001 0.00008
O14 0.00117 0.00027 -0.00038
O15 -0.00065 0.00418 0.00063
O16 0.00014 -0.00075 0.00107
O17 0.00206 0.00066 -0.00217
O18 0.00283 -0.00041 0.00241
O19 0.00030 -0.00196 0.00045
O20 -0.00498 -0.00199 -0.00261
O21 -0.00010 0.00161 -0.00143
O22 0.00133 0.00264 0.00164
O23 0.00042 -0.00169 -0.00057
O24 0.00156 -0.00190 -0.00030
O25 -0.00340 -0.00140 -0.00102
O26 0.00149 0.00227 -0.00103
O27 -0.00085 0.00494 0.00065
O28 0.00124 -0.00049 0.00068
O29 0.00076 -0.00175 0.00039
O30 0.00667 -0.00204 0.00403
O31 0.00062 -0.01057 0.00706
O32 0.00217 -0.00271 -0.00071
O33 -0.00098 -0.00011 0.00050
O34 0.00217 0.00297 0.00409
O35 0.00089 -0.00419 -0.00095
O36 0.00076 -0.00113 -0.00054
K1 0.00020 -0.00031 -0.00100
K2 0.00029 -0.00065 0.00114
V1 0.11139 -0.11899 -0.03309
V2 -0.00992 -0.00456 -0.00012
V3 -0.00315 0.00294 0.00087
V4 -0.00086 0.00326 0.00471
V5 0.00362 -0.00674 0.00692
V6 -0.00510 -0.00225 -0.00274
V7 0.00150 0.00254 0.00160
V8 0.00020 0.00184 0.00045
V9 -0.00017 -0.00644 -0.00688
V10 -0.00699 -0.00084 -0.00742
V11 0.00111 0.00505 0.00254
V12 -0.00056 0.00691 0.00044
Ag1 0.00055 0.00086 -0.00124
Ag2 -0.00031 0.00001 0.00013
Ag3 0.01056 0.01617 0.00915
Ag4 -0.00036 0.00023 0.00117
Au1 0.00042 -0.00039 -0.00110
Au2 -0.00122 -0.00008 0.00050
Au3 -0.00155 -0.00011 -0.00062
Au4 -0.00147 -0.00063 -0.00015
Tl1 -0.00084 0.00168 -0.00260
Tl2 -0.00382 0.00058 0.00286

O3 moved by -0.01500 0.00003 0.00002
O1 0.00222 0.00368 0.00191
O2 0.00312 0.00375 0.00219
O3 0.09801 -0.09637 -0.02660
O4 0.00146 0.00190 0.00076
O5 -0.00972 0.00362 -0.00267
O6 0.00142 -0.00003 -0.00040
O7 -0.00653 0.00605 0.01722
O8 0.03068 -0.02441 -0.00358
O9 0.00186 0.00005 0.00065
O10 -0.00381 0.00054 0.00317
O11 0.00131 0.00233 0.00010
O12 0.00093 0.00041 0.00039
O13 0.00018 0.00057 0.00104
O14 0.00144 0.00061 -0.00001
O15 0.00152 0.00132 -0.00006
O16 0.00074 -0.00024 0.00146
O17 0.00017 -0.00103 0.00163
O18 0.00058 -0.00193 0.00017
O19 -0.00146 -0.00250 0.00233
O20 -0.00301 -0.00143 -0.00070
O21 -0.00007 0.00278 0.00199
O22 0.00063 0.00036 0.00086
O23 0.00105 0.00238 0.00282
O24 -0.00006 -0.00087 0.00126
O25 -0.00179 0.00145 -0.00192
O26 0.00152 0.00388 -0.00120
O27 0.00194 -0.00087 0.00116
O28 0.00037 -0.00011 0.00050
O29 0.00153 -0.00054 -0.00315
O30 0.00120 -0.00277 0.00251
O31 0.00043 0.00659 -0.00842
O32 0.00203 -0.00234 -0.00093
O33 0.00009 0.00154 -0.00046
O34 -0.00160 0.00332 -0.00158
O35 -0.00018 0.00530 0.00168
O36 0.00022 -0.00059 -0.00087
K1 -0.00010 -0.00088 -0.00022
K2 -0.00028 -0.00050 -0.00011
V1 -0.10639 0.11819 0.03451
V2 0.00271 -0.00352 -0.00633
V3 -0.00287 -0.00606 -0.00299
V4 -0.00132 -0.00358 0.00172
V5 0.00181 0.00223 -0.00771
V6 -0.00270 0.00002 -0.00189
V7 0.00134 0.00054 0.00020
V8 -0.00033 -0.00181 -0.00333
V9 -0.00649 -0.00263 -0.00092
V10 0.00007 -0.00457 0.00518
V11 0.00070 -0.00064 0.00129
V12 0.00002 0.00048 -0.00003
Ag1 0.00022 0.00080 -0.00149
Ag2 -0.00031 0.00055 -0.00028
Ag3 -0.01163 -0.01579 -0.01046
Ag4 -0.00005 -0.00040 0.00127
Au1 0.00028 0.00009 -0.00114
Au2 -0.00162 0.00024 -0.00014
Au3 -0.00130 0.00144 0.00055
Au4 -0.00032 0.00134 0.00072
Tl1 -0.00097 -0.00153 0.00317
Tl2 0.00110 -0.00040 -0.00478

O3 moved by -0.00061 0.01499 0.00003
O1 0.00065 0.00426 0.00675
O2 0.00187 0.00220 0.00146
O3 0.10643 -0.47782 -0.15725
O4 0.00390 0.00405 0.00198
O5 -0.00944 -0.00251 -0.00314
O6 0.00414 -0.00179 0.00001
O7 -0.01541 -0.01442 0.03100
O8 0.04278 0.03415 0.02502
O9 -0.00700 0.01428 0.00274
O10 0.00774 -0.00248 -0.00398
O11 0.00007 0.00620 0.00074
O12 -0.00029 0.00208 0.00164
O13 -0.00082 0.00005 0.00350
O14 0.00240 0.00109 0.00058
O15 0.00261 -0.00198 -0.00213
O16 0.00195 -0.00004 0.00253
O17 -0.00167 -0.00183 0.00021
O18 -0.00043 -0.00265 -0.00110
O19 -0.00278 -0.00131 0.00054
O20 -0.00313 -0.00173 -0.00020
O21 -0.00056 0.00182 0.00441
O22 0.00038 0.00025 0.00057
O23 0.00078 0.00202 0.00288
O24 0.00052 0.00258 0.00259
O25 -0.00076 0.00655 -0.00707
O26 0.00068 0.00439 -0.00175
O27 0.00242 -0.00382 0.00057
O28 -0.00074 0.00075 0.00032
O29 -0.00060 -0.00094 -0.00534
O30 0.00261 -0.00265 0.00218
O31 -0.00791 0.02336 -0.03332
O32 0.00225 -0.00065 -0.00142
O33 0.00111 0.00362 -0.00173
O34 0.00405 -0.00507 0.00305
O35 -0.01024 0.01818 0.00456
O36 0.00037 0.00835 0.00052
K1 -0.00244 -0.00195 0.00075
K2 -0.00192 0.00021 -0.00254
V1 -0.12893 0.41628 0.12895
V2 -0.00089 0.00671 0.00042
V3 0.00206 -0.00562 -0.01017
V4 -0.00040 -0.01873 -0.00258
V5 0.00188 0.00823 -0.01104
V6 -0.00192 -0.00019 -0.00036
V7 0.00182 -0.00251 -0.00151
V8 -0.00012 -0.00043 -0.00801
V9 -0.01016 -0.00403 0.00911
V10 0.00448 0.00553 0.00688
V11 0.00227 -0.01368 0.00615
V12 0.00180 -0.00966 -0.00024
Ag1 0.00095 0.00108 -0.00244
Ag2 -0.00028 -0.00110 0.00094
Ag3 0.00202 0.00480 0.00292
Ag4 -0.00019 -0.00093 0.00095
Au1 -0.00011 0.00009 -0.00085
Au2 -0.00238 -0.00019 -0.00076
Au3 -0.00280 0.00033 -0.00096
Au4 -0.00180 -0.00066 0.00017
Tl1 0.00389 -0.00423 0.00900
Tl2 0.00520 0.00211 -0.00666

O3 moved by 0.00061 -0.01499 -0.00003
O1 0.00284 0.00130 -0.00505
O2 0.00393 0.00341 0.00149
O3 -0.09575 0.45114 0.14662
O4 -0.00271 -0.00203 -0.00157
O5 0.00375 0.00234 0.00077
O6 0.00293 0.00233 0.00022
O7 0.01657 0.01344 -0.03100
O8 -0.04627 -0.03682 -0.02584
O9 0.00847 -0.01439 -0.00165
O10 -0.00715 0.00593 0.00685
O11 0.00152 -0.00514 -0.00123
O12 0.00296 -0.00446 -0.00204
O13 0.00061 0.00054 -0.00239
O14 0.00023 -0.00020 -0.00095
O15 -0.00173 0.00742 0.00270
O16 -0.00101 -0.00093 0.00004
O17 0.00384 0.00144 -0.00077
O18 0.00382 0.00031 0.00367
O19 0.00156 -0.00315 0.00226
O20 -0.00482 -0.00168 -0.00305
O21 0.00040 0.00256 -0.00379
O22 0.00159 0.00275 0.00194
O23 0.00070 -0.00124 -0.00055
O24 0.00093 -0.00527 -0.00163
O25 -0.00440 -0.00639 0.00401
O26 0.00227 0.00175 -0.00052
O27 -0.00128 0.00768 0.00127
O28 0.00240 -0.00133 0.00086
O29 0.00285 -0.00138 0.00255
O30 0.00522 -0.00218 0.00435
O31 0.00877 -0.02687 0.03099
O32 0.00195 -0.00439 -0.00023
O33 -0.00198 -0.00215 0.00170
O34 -0.00338 0.01118 -0.00045
O35 0.01104 -0.01717 -0.00390
O36 0.00056 -0.00998 -0.00188
K1 0.00249 0.00076 -0.00194
K2 0.00190 -0.00132 0.00350
V1 0.12040 -0.38648 -0.11464
V2 -0.00631 -0.01467 -0.00664
V3 -0.00795 0.00251 0.00783
V4 -0.00171 0.01795 0.00883
V5 0.00354 -0.01259 0.01007
V6 -0.00587 -0.00204 -0.00427
V7 0.00104 0.00549 0.00329
V8 -0.00004 0.00040 0.00496
V9 0.00332 -0.00488 -0.01672
V10 -0.01127 -0.01061 -0.00912
V11 -0.00041 0.01782 -0.00214
V12 -0.00241 0.01694 0.00073
Ag1 -0.00017 0.00057 -0.00033
Ag2 -0.00031 0.00164 -0.00108
Ag3 -0.00391 -0.00499 -0.00473
Ag4 -0.00022 0.00073 0.00149
Au1 0.00080 -0.00038 -0.00140
Au2 -0.00050 0.00035 0.00109
Au3 -0.00007 0.00096 0.00088
Au4 -0.00001 0.00133 0.00038
Tl1 -0.00575 0.00424 -0.00839
Tl2 -0.00784 -0.00203 0.00459

O3 moved by -0.00370 -0.00543 0.01348
O1 0.00203 0.00257 0.00176
O2 0.00251 0.00329 0.00139
O3 0.01269 0.01065 -0.04232
O4 -0.00015 0.00068 -0.00013
O5 -0.00249 0.00127 -0.00432
O6 0.00299 0.00068 -0.00049
O7 -0.00933 0.01509 0.01330
O8 -0.00030 -0.00228 -0.00419
O9 0.00087 0.00006 -0.00051
O10 -0.00207 0.00145 0.00159
O11 0.00059 -0.00074 -0.00051
O12 0.00166 -0.00053 0.00021
O13 -0.00010 0.00037 0.00059
O14 0.00173 0.00082 0.00031
O15 -0.00002 0.00385 0.00122
O16 0.00105 -0.00015 0.00163
O17 0.00052 -0.00030 -0.00001
O18 0.00294 -0.00062 0.00253
O19 -0.00140 -0.00358 0.00527
O20 -0.00287 -0.00135 -0.00027
O21 -0.00046 0.00261 0.00229
O22 0.00120 0.00212 0.00195
O23 0.00080 0.00172 0.00221
O24 -0.00010 0.00012 0.00216
O25 -0.00263 0.00070 -0.00326
O26 0.00163 0.00211 -0.00153
O27 0.00083 -0.00063 0.00215
O28 0.00041 -0.00049 0.00026
O29 0.00125 -0.00177 0.00067
O30 0.00381 -0.00323 0.00348
O31 0.00690 -0.02129 0.00098
O32 0.00115 -0.00336 -0.00089
O33 -0.00025 -0.00018 -0.00004
O34 0.00211 0.00138 0.00214
O35 0.00017 0.00188 -0.00054
O36 0.00058 -0.00379 -0.00075
K1 0.00025 -0.00029 -0.00006
K2 -0.00021 -0.00089 0.00017
V1 -0.01193 -0.00735 0.03834
V2 -0.00067 -0.00586 -0.00166
V3 -0.00289 -0.00494 -0.00224
V4 -0.00050 0.00088 0.00362
V5 0.00426 -0.00045 -0.00880
V6 -0.00464 -0.00133 -0.00509
V7 0.00176 0.00054 -0.00067
V8 -0.00053 -0.00144 -0.00327
V9 -0.00224 0.00025 -0.00928
V10 -0.00671 -0.00034 -0.00062
V11 0.00069 0.00603 0.00505
V12 -0.00002 0.00354 0.00146
Ag1 0.00018 0.00051 -0.00246
Ag2 -0.00011 0.00081 -0.00008
Ag3 -0.00045 0.00095 -0.00136
Ag4 -0.00025 -0.00019 0.00124
Au1 0.00040 0.00019 -0.00184
Au2 -0.00117 -0.00028 0.00054
Au3 -0.00180 0.00029 0.00002
Au4 -0.00067 0.00103 0.00041
Tl1 -0.00208 0.00075 0.00011
Tl2 0.00109 -0.00146 -0.00181

O3 moved by 0.00370 0.00543 -0.01348
O1 0.00152 0.00300 -0.00026
O2 0.00330 0.00235 0.00157
O3 -0.01459 -0.00414 0.04523
O4 0.00126 0.00127 0.00050
O5 -0.00322 -0.00132 0.00201
O6 0.00405 -0.00010 0.00073
O7 0.01043 -0.01508 -0.01349
O8 -0.00529 -0.00138 0.00250
O9 0.00090 -0.00076 0.00149
O10 0.00257 0.00203 0.00132
O11 0.00105 0.00163 -0.00001
O12 0.00104 -0.00189 -0.00065
O13 -0.00011 0.00022 0.00054
O14 0.00087 0.00006 -0.00070
O15 0.00089 0.00165 -0.00062
O16 -0.00016 -0.00084 0.00091
O17 0.00169 -0.00006 -0.00056
O18 0.00046 -0.00170 0.00004
O19 0.00021 -0.00087 -0.00250
O20 -0.00510 -0.00205 -0.00302
O21 0.00030 0.00180 -0.00172
O22 0.00075 0.00088 0.00055
O23 0.00068 -0.00100 0.00007
O24 0.00161 -0.00287 -0.00122
O25 -0.00256 -0.00064 0.00032
O26 0.00136 0.00404 -0.00069
O27 0.00029 0.00474 -0.00039
O28 0.00118 -0.00011 0.00091
O29 0.00102 -0.00053 -0.00343
O30 0.00405 -0.00158 0.00307
O31 -0.00605 0.01780 -0.00260
O32 0.00307 -0.00166 -0.00071
O33 -0.00064 0.00163 0.00009
O34 -0.00155 0.00486 0.00040
O35 0.00048 -0.00063 0.00132
O36 0.00041 0.00211 -0.00063
K1 -0.00014 -0.00088 -0.00118
K2 0.00023 -0.00025 0.00088
V1 0.01703 0.00233 -0.03830
V2 -0.00645 -0.00224 -0.00470
V3 -0.00314 0.00174 0.00014
V4 -0.00168 -0.00113 0.00284
V5 0.00119 -0.00404 0.00791
V6 -0.00315 -0.00090 0.00047
V7 0.00107 0.00253 0.00248
V8 0.00039 0.00143 0.00038
V9 -0.00449 -0.00938 0.00155
V10 -0.00013 -0.00502 -0.00166
V11 0.00113 -0.00169 -0.00130
V12 -0.00051 0.00378 -0.00108
Ag1 0.00059 0.00116 -0.00026
Ag2 -0.00050 -0.00023 -0.00007
Ag3 -0.00036 0.00027 0.00059
Ag4 -0.00015 0.00001 0.00120
Au1 0.00030 -0.00049 -0.00040
Au2 -0.00166 0.00044 -0.00018
Au3 -0.00104 0.00104 -0.00010
Au4 -0.00112 -0.00032 0.00015
Tl1 0.00025 -0.00064 0.00051
Tl2 -0.00386 0.00165 -0.00017

O4 moved by 0.01500 -0.00003 -0.00002
O1 0.02570 0.02258 -0.02714
O2 0.01235 0.00590 0.00345
O3 -0.00137 0.00502 0.00112
O4 -0.41490 -0.07907 -0.10549
O5 -0.00139 0.00112 -0.00033
O6 0.00396 -0.00035 -0.00031
O7 0.00216 0.00210 -0.00118
O8 -0.00010 0.00582 0.00335
O9 0.02398 0.01121 0.00992
O10 0.00079 0.00206 0.00121
O11 0.02227 -0.04460 -0.00818
O12 0.00810 -0.00458 -0.00209
O13 0.00137 0.00185 0.00027
O14 0.00335 0.00287 0.00229
O15 0.00048 0.00093 0.00020
O16 -0.00557 -0.00086 -0.00066
O17 0.00381 0.00268 -0.00352
O18 -0.00007 -0.00187 0.00092
O19 0.00107 -0.00122 0.00197
O20 -0.00454 -0.00041 -0.00187
O21 0.00223 0.00426 -0.00223
O22 -0.00176 0.02310 0.01075
O23 0.00143 -0.00112 -0.00076
O24 0.00149 -0.00221 0.00083
O25 -0.00194 -0.00797 0.03161
O26 0.00607 0.00603 0.00232
O27 0.00083 0.00276 0.00133
O28 -0.00481 0.00027 -0.00244
O29 0.00101 -0.00151 0.00446
O30 0.00369 -0.00223 0.00331
O31 0.00065 -0.00075 0.00190
O32 0.00194 -0.00096 0.00026
O33 -0.00117 -0.00002 0.00476
O34 0.00027 0.00420 0.00235
O35 0.00025 -0.00193 -0.00030
O36 0.00197 -0.00170 0.00126
K1 0.00082 0.00009 0.00198
K2 0.00245 0.00127 -0.00033
V1 -0.00026 -0.00773 -0.00248
V2 -0.00512 -0.00594 -0.00088
V3 -0.02180 -0.00801 0.00470
V4 0.28210 0.01418 0.06003
V5 0.00019 -0.00358 0.00069
V6 -0.00099 -0.01402 -0.00742
V7 -0.00267 0.00132 -0.00138
V8 0.00076 -0.00347 0.01646
V9 -0.00469 -0.00636 -0.00688
V10 -0.00266 -0.00461 -0.00559
V11 -0.00604 0.00296 -0.01229
V12 0.00955 0.01040 -0.00789
Ag1 -0.00162 0.00247 -0.00266
Ag2 -0.00536 0.00206 0.00136
Ag3 -0.00109 0.00123 -0.00089
Ag4 -0.00046 0.00015 0.00095
Au1 0.00107 -0.00021 -0.00111
Au2 0.06005 0.05846 0.03060
Au3 -0.00115 0.00094 0.00050
Au4 -0.00087 0.00075 -0.00091
Tl1 0.00461 0.00566 0.00045
Tl2 -0.00046 0.00069 -0.00030

O4 moved by -0.01500 0.00003 0.00002
O1 -0.02241 -0.01754 0.02956
O2 -0.00665 -0.00035 -0.00052
O3 0.00042 -0.00151 0.00055
O4 0.44271 0.07724 0.11069
O5 -0.00439 -0.00117 -0.00201
O6 0.00306 0.00094 0.00055
O7 -0.00087 -0.00244 0.00078
O8 -0.00470 -0.00904 -0.00472
O9 -0.02297 -0.01201 -0.00915
O10 -0.00026 0.00139 0.00171
O11 -0.02123 0.04765 0.00823
O12 -0.00554 0.00222 0.00172
O13 -0.00160 -0.00130 0.00085
O14 -0.00079 -0.00200 -0.00272
O15 0.00039 0.00462 0.00038
O16 0.00662 -0.00011 0.00322
O17 -0.00163 -0.00309 0.00298
O18 0.00344 -0.00045 0.00164
O19 -0.00228 -0.00325 0.00081
O20 -0.00340 -0.00300 -0.00141
O21 -0.00241 0.00010 0.00287
O22 0.00373 -0.01980 -0.00805
O23 0.00004 0.00190 0.00309
O24 0.00000 -0.00052 0.00011
O25 -0.00268 0.00827 -0.03517
O26 -0.00318 0.00009 -0.00462
O27 0.00029 0.00123 0.00048
O28 0.00653 -0.00088 0.00368
O29 0.00126 -0.00081 -0.00726
O30 0.00415 -0.00259 0.00323
O31 0.00032 -0.00310 -0.00356
O32 0.00227 -0.00409 -0.00189
O33 0.00031 0.00148 -0.00481
O34 0.00033 0.00197 0.00018
O35 0.00042 0.00319 0.00107
O36 -0.00103 0.00003 -0.00272
K1 -0.00061 -0.00137 -0.00341
K2 -0.00242 -0.00255 0.00140
V1 0.00365 0.00631 0.00386
V2 -0.00196 -0.00207 -0.00550
V3 0.01612 0.00498 -0.00709
V4 -0.31302 -0.01635 -0.06134
V5 0.00527 -0.00089 -0.00162
V6 -0.00682 0.01205 0.00288
V7 0.00558 0.00174 0.00321
V8 -0.00101 0.00347 -0.01971
V9 -0.00204 -0.00268 -0.00079
V10 -0.00415 -0.00067 0.00343
V11 0.00792 0.00130 0.01647
V12 -0.01030 -0.00318 0.00837
Ag1 0.00243 -0.00083 -0.00006
Ag2 0.00493 -0.00158 -0.00151
Ag3 0.00011 -0.00030 -0.00004
Ag4 0.00007 -0.00034 0.00150
Au1 -0.00038 -0.00008 -0.00114
Au2 -0.06017 -0.05431 -0.02803
Au3 -0.00168 0.00039 -0.00059
Au4 -0.00092 -0.00005 0.00149
Tl1 -0.00659 -0.00568 0.00019
Tl2 -0.00231 -0.00052 -0.00169

O4 moved by -0.00061 0.01499 0.00003
O1 0.01362 0.00211 0.00078
O2 -0.00166 0.00299 0.00124
O3 -0.00134 0.00461 0.00144
O4 -0.06482 -0.16513 -0.05083
O5 -0.00224 -0.00006 -0.00053
O6 0.00239 0.00128 0.00019
O7 0.00148 0.00039 -0.00178
O8 0.00836 0.00821 0.00658
O9 -0.00615 -0.00244 -0.00141
O10 0.00015 0.00286 0.00170
O11 -0.02147 -0.00778 -0.00626
O12 0.00303 -0.00324 -0.00036
O13 0.00015 0.00072 -0.00104
O14 0.00021 0.00091 -0.00117
O15 -0.00006 0.00375 0.00068
O16 0.00051 -0.00092 0.00042
O17 0.00157 0.00082 -0.00139
O18 0.00048 -0.00118 0.00065
O19 -0.00014 -0.00186 0.00152
O20 -0.00293 -0.00096 -0.00188
O21 0.00057 0.00251 -0.00030
O22 0.00427 0.00202 0.00588
O23 0.00077 0.00018 0.00086
O24 0.00084 -0.00152 0.00025
O25 -0.00400 -0.00242 -0.00779
O26 0.00040 0.00249 -0.00171
O27 0.00051 0.00234 0.00120
O28 0.00080 -0.00072 0.00034
O29 0.00092 -0.00129 0.00012
O30 0.00361 -0.00241 0.00355
O31 0.00087 -0.00292 0.00049
O32 0.00275 -0.00255 -0.00018
O33 -0.00033 0.00097 -0.00115
O34 0.00031 0.00337 0.00170
O35 0.00016 0.00038 -0.00006
O36 0.00047 -0.00059 -0.00066
K1 0.00056 0.00079 -0.00150
K2 0.00013 0.00565 -0.00085
V1 -0.00494 -0.00391 -0.00225
V2 -0.00211 -0.00603 -0.00279
V3 -0.00072 0.00144 -0.00388
V4 -0.00399 0.04805 0.00872
V5 0.00175 -0.00432 0.00009
V6 0.00017 -0.00698 -0.00327
V7 0.00216 0.00150 0.00234
V8 -0.00090 -0.00075 0.00213
V9 -0.00378 -0.00482 -0.00512
V10 -0.00296 -0.00226 -0.00258
V11 0.00190 0.00147 0.00504
V12 -0.00053 0.00348 0.00270
Ag1 0.00022 0.00152 -0.00153
Ag2 0.00025 0.00026 0.00032
Ag3 -0.00058 0.00023 -0.00048
Ag4 -0.00015 -0.00013 0.00167
Au1 0.00043 -0.00026 -0.00106
Au2 0.07389 0.11926 0.05263
Au3 -0.00122 0.00085 0.00048
Au4 -0.00065 0.00087 -0.00081
Tl1 -0.00183 -0.00055 0.00010
Tl2 -0.00117 -0.00020 -0.00112

O4 moved by 0.00061 -0.01499 -0.00003
O1 -0.01011 0.00353 0.00085
O2 0.00755 0.00268 0.00173
O3 0.00041 -0.00113 0.00021
O4 0.05789 0.16276 0.04696
O5 -0.00355 0.00004 -0.00181
O6 0.00470 -0.00072 0.00004
O7 -0.00023 -0.00071 0.00144
O8 -0.01361 -0.01178 -0.00822
O9 0.00811 0.00223 0.00265
O10 0.00039 0.00057 0.00120
O11 0.02261 0.00907 0.00603
O12 -0.00036 0.00085 -0.00005
O13 -0.00035 -0.00014 0.00219
O14 0.00243 -0.00002 0.00081
O15 0.00094 0.00172 -0.00011
O16 0.00038 -0.00005 0.00214
O17 0.00063 -0.00120 0.00085
O18 0.00292 -0.00123 0.00191
O19 -0.00105 -0.00259 0.00127
O20 -0.00507 -0.00246 -0.00139
O21 -0.00072 0.00189 0.00087
O22 -0.00198 0.00105 -0.00312
O23 0.00071 0.00057 0.00144
O24 0.00066 -0.00122 0.00070
O25 -0.00111 0.00242 0.00505
O26 0.00260 0.00368 -0.00050
O27 0.00061 0.00166 0.00061
O28 0.00082 0.00014 0.00084
O29 0.00135 -0.00101 -0.00289
O30 0.00423 -0.00241 0.00299
O31 0.00008 -0.00087 -0.00217
O32 0.00144 -0.00248 -0.00145
O33 -0.00055 0.00048 0.00119
O34 0.00028 0.00282 0.00084
O35 0.00052 0.00078 0.00080
O36 0.00050 -0.00109 -0.00074
K1 -0.00043 -0.00201 0.00021
K2 -0.00006 -0.00751 0.00216
V1 0.00860 0.00246 0.00367
V2 -0.00504 -0.00200 -0.00358
V3 -0.00534 -0.00465 0.00176
V4 0.00485 -0.04901 -0.00239
V5 0.00371 -0.00012 -0.00101
V6 -0.00790 0.00477 -0.00135
V7 0.00065 0.00154 -0.00056
V8 0.00076 0.00073 -0.00509
V9 -0.00296 -0.00425 -0.00257
V10 -0.00383 -0.00307 0.00037
V11 -0.00011 0.00288 -0.00128
V12 -0.00002 0.00389 -0.00236
Ag1 0.00057 0.00014 -0.00119
Ag2 -0.00082 0.00030 -0.00046
Ag3 -0.00041 0.00074 -0.00045
Ag4 -0.00026 -0.00005 0.00076
Au1 0.00026 -0.00003 -0.00119
Au2 -0.07189 -0.11396 -0.04900
Au3 -0.00161 0.00047 -0.00056
Au4 -0.00114 -0.00016 0.00136
Tl1 -0.00005 0.00073 0.00049
Tl2 -0.00159 0.00039 -0.00085

O4 moved by -0.00370 -0.00543 0.01348
O1 -0.01969 -0.00455 0.00508
O2 0.00192 0.00186 0.00013
O3 -0.00043 0.00144 0.00071
O4 0.03685 0.03366 -0.04501
O5 -0.00307 0.00010 -0.00143
O6 0.00373 0.00032 -0.00029
O7 0.00055 -0.00067 -0.00060
O8 -0.00225 -0.00130 -0.00237
O9 -0.00146 -0.00094 -0.00155
O10 0.00028 0.00092 0.00096
O11 0.00083 0.00541 -0.00522
O12 0.00066 -0.00045 -0.00029
O13 -0.00116 -0.00140 0.00498
O14 0.00201 0.00019 0.00054
O15 0.00062 0.00246 0.00007
O16 0.00069 -0.00060 0.00220
O17 0.00096 -0.00022 -0.00082
O18 0.00253 -0.00175 0.00133
O19 -0.00073 -0.00258 0.00193
O20 -0.00470 -0.00244 -0.00143
O21 -0.00153 0.00116 0.00183
O22 0.00359 0.00438 -0.00893
O23 0.00043 0.00087 0.00196
O24 0.00075 -0.00143 0.00074
O25 0.01542 -0.00023 0.01437
O26 0.00155 0.00415 -0.00039
O27 0.00051 0.00243 0.00107
O28 0.00130 -0.00101 0.00184
O29 0.00152 -0.00110 -0.00163
O30 0.00359 -0.00220 0.00359
O31 0.00061 -0.00148 -0.00096
O32 0.00290 -0.00214 0.00015
O33 0.00002 0.00014 0.00238
O34 0.00031 0.00393 0.00132
O35 0.00053 -0.00024 0.00057
O36 0.00066 -0.00116 -0.00104
K1 -0.00066 -0.00043 0.00170
K2 -0.00025 -0.00620 0.00329
V1 0.00168 -0.00046 0.00184
V2 -0.00387 -0.00303 -0.00192
V3 0.00123 -0.00043 0.00112
V4 -0.02288 -0.01278 0.02733
V5 0.00343 -0.00122 -0.00046
V6 -0.00524 0.00014 -0.00214
V7 0.00122 0.00214 -0.00139
V8 0.00248 0.00300 -0.01039
V9 -0.00391 -0.00513 -0.00477
V10 -0.00297 -0.00406 -0.00118
V11 -0.00291 -0.00048 0.00225
V12 0.00016 0.00677 -0.00761
Ag1 0.00081 0.00061 -0.00120
Ag2 -0.00011 0.00002 0.00001
Ag3 -0.00059 0.00062 -0.00066
Ag4 -0.00011 0.00026 0.00037
Au1 0.00034 0.00002 -0.00152
Au2 -0.01316 -0.01620 0.01787
Au3 -0.00212 -0.00003 0.00063
Au4 -0.00054 0.00045 0.00164
Tl1 -0.00096 0.00096 0.00087
Tl2 -0.00140 -0.00002 -0.00146

O4 moved by 0.00370 0.00543 -0.01348
O1 0.02299 0.01009 -0.00369
O2 0.00394 0.00381 0.00284
O3 -0.00052 0.00207 0.00096
O4 -0.03703 -0.03062 0.04568
O5 -0.00270 -0.00013 -0.00089
O6 0.00333 0.00023 0.00053
O7 0.00072 0.00036 0.00023
O8 -0.00279 -0.00199 0.00093
O9 0.00343 0.00066 0.00276
O10 0.00025 0.00253 0.00195
O11 0.00088 -0.00465 0.00471
O12 0.00201 -0.00193 -0.00014
O13 0.00096 0.00199 -0.00387
O14 0.00062 0.00070 -0.00091
O15 0.00026 0.00300 0.00049
O16 0.00016 -0.00038 0.00033
O17 0.00126 -0.00013 0.00024
O18 0.00084 -0.00061 0.00123
O19 -0.00044 -0.00187 0.00085
O20 -0.00329 -0.00097 -0.00186
O21 0.00138 0.00325 -0.00127
O22 -0.00142 -0.00112 0.01161
O23 0.00105 -0.00014 0.00032
O24 0.00076 -0.00131 0.00020
O25 -0.02086 0.00020 -0.01732
O26 0.00147 0.00202 -0.00182
O27 0.00062 0.00157 0.00074
O28 0.00026 0.00044 -0.00071
O29 0.00075 -0.00121 -0.00111
O30 0.00425 -0.00262 0.00294
O31 0.00035 -0.00232 -0.00068
O32 0.00129 -0.00289 -0.00178
O33 -0.00091 0.00130 -0.00233
O34 0.00028 0.00227 0.00122
O35 0.00015 0.00143 0.00019
O36 0.00032 -0.00052 -0.00034
K1 0.00084 -0.00086 -0.00307
K2 0.00033 0.00473 -0.00221
V1 0.00188 -0.00104 -0.00047
V2 -0.00327 -0.00503 -0.00444
V3 -0.00731 -0.00280 -0.00321
V4 0.02297 0.01266 -0.02076
V5 0.00200 -0.00323 -0.00043
V6 -0.00253 -0.00246 -0.00251
V7 0.00159 0.00092 0.00318
V8 -0.00260 -0.00302 0.00755
V9 -0.00284 -0.00395 -0.00293
V10 -0.00384 -0.00128 -0.00106
V11 0.00470 0.00483 0.00146
V12 -0.00063 0.00061 0.00796
Ag1 -0.00005 0.00106 -0.00154
Ag2 -0.00054 0.00055 -0.00015
Ag3 -0.00041 0.00034 -0.00028
Ag4 -0.00030 -0.00044 0.00206
Au1 0.00036 -0.00032 -0.00073
Au2 0.00914 0.01528 -0.01805
Au3 -0.00071 0.00135 -0.00070
Au4 -0.00126 0.00025 -0.00109
Tl1 -0.00083 -0.00083 -0.00025
Tl2 -0.00135 0.00020 -0.00051

O5 moved by 0.01500 -0.00003 -0.00002
O1 0.00070 0.00320 0.00181
O2 -0.00265 -0.00624 -0.01253
O3 0.00640 -0.00469 0.00053
O4 0.00208 0.00173 0.00070
O5 -0.10643 -0.04010 0.07482
O6 0.02257 0.01094 -0.01596
O7 0.00107 -0.00636 0.02724
O8 0.00938 0.01111 0.00691
O9 0.00081 0.00561 0.00515
O10 -0.00799 0.01669 0.00295
O11 0.00052 0.00201 0.00001
O12 0.00100 -0.00217 -0.00017
O13 -0.00020 0.00043 0.00081
O14 0.00087 -0.00004 -0.00128
O15 0.00027 0.00087 -0.00056
O16 -0.00008 -0.00083 0.00144
O17 -0.00476 0.00456 -0.02566
O18 0.00315 -0.00081 0.00027
O19 -0.00294 0.00000 -0.00383
O20 -0.00372 -0.00268 -0.00145
O21 -0.00078 0.00274 -0.00088
O22 0.00118 0.00290 0.00018
O23 0.00074 0.00088 0.00177
O24 0.00092 -0.00196 0.00005
O25 -0.00190 0.00194 -0.00219
O26 -0.00089 0.00280 -0.00051
O27 0.00188 -0.00082 0.00012
O28 0.00334 0.00015 0.00164
O29 0.00285 0.00012 -0.00354
O30 -0.00068 -0.00656 0.01713
O31 0.03378 0.02392 -0.03490
O32 0.00404 -0.00108 -0.00045
O33 -0.00034 0.00237 -0.00066
O34 -0.00315 -0.00436 -0.00733
O35 0.00086 0.00059 0.00039
O36 -0.00058 0.00188 0.00023
K1 -0.00342 0.00301 -0.00082
K2 -0.00156 0.00020 0.00077
V1 -0.03216 -0.01859 -0.02043
V2 0.05442 0.00954 -0.01033
V3 0.00767 0.00046 -0.00213
V4 -0.00108 -0.00453 0.00087
V5 0.00925 0.00382 -0.00437
V6 -0.00863 -0.00639 0.00792
V7 0.00177 0.00153 0.00271
V8 0.00094 -0.00029 -0.00193
V9 -0.00648 -0.00647 0.00721
V10 0.03124 -0.00303 -0.00763
V11 0.00297 -0.00416 0.00181
V12 -0.00326 0.00212 -0.00003
Ag1 0.00027 0.00119 -0.00051
Ag2 0.00040 -0.00015 0.00026
Ag3 0.00086 0.00264 -0.00052
Ag4 -0.00010 -0.00023 0.00094
Au1 -0.00158 0.00108 -0.00129
Au2 -0.00167 -0.00015 -0.00011
Au3 -0.00081 0.00187 -0.00107
Au4 -0.00208 -0.00153 -0.00011
Tl1 -0.00317 -0.00046 -0.00010
Tl2 -0.00517 -0.00013 -0.00336

O5 moved by -0.01500 0.00003 0.00002
O1 0.00282 0.00237 -0.00020
O2 0.00852 0.01186 0.01545
O3 -0.00711 0.00795 0.00110
O4 -0.00091 0.00029 -0.00029
O5 0.09989 0.04067 -0.07926
O6 -0.01615 -0.01076 0.01675
O7 -0.00001 0.00602 -0.02748
O8 -0.01404 -0.01397 -0.00813
O9 0.00081 -0.00594 -0.00408
O10 0.00868 -0.01318 -0.00017
O11 0.00110 -0.00106 -0.00050
O12 0.00168 -0.00022 -0.00023
O13 0.00000 0.00015 0.00030
O14 0.00173 0.00090 0.00090
O15 0.00061 0.00461 0.00113
O16 0.00101 -0.00015 0.00113
O17 0.00693 -0.00502 0.02539
O18 0.00028 -0.00155 0.00233
O19 0.00170 -0.00446 0.00663
O20 -0.00425 -0.00073 -0.00183
O21 0.00063 0.00165 0.00148
O22 0.00077 0.00009 0.00234
O23 0.00074 -0.00014 0.00052
O24 0.00057 -0.00078 0.00089
O25 -0.00329 -0.00181 -0.00082
O26 0.00379 0.00315 -0.00171
O27 -0.00076 0.00479 0.00167
O28 -0.00172 -0.00073 -0.00047
O29 -0.00090 -0.00270 0.00118
O30 0.00840 0.00181 -0.01069
O31 -0.03219 -0.02704 0.03243
O32 0.00016 -0.00396 -0.00119
O33 -0.00054 -0.00091 0.00067
O34 0.00358 0.01072 0.01015
O35 -0.00017 0.00061 0.00036
O36 0.00154 -0.00356 -0.00164
K1 0.00337 -0.00415 -0.00036
K2 0.00156 -0.00134 0.00020
V1 0.03628 0.01653 0.02173
V2 -0.06181 -0.01833 0.00525
V3 -0.01357 -0.00358 -0.00011
V4 -0.00107 0.00400 0.00545
V5 -0.00383 -0.00828 0.00341
V6 0.00086 0.00424 -0.01281
V7 0.00109 0.00153 -0.00092
V8 -0.00111 0.00029 -0.00104
V9 -0.00019 -0.00259 -0.01476
V10 -0.03754 -0.00200 0.00559
V11 -0.00102 0.00847 0.00217
V12 0.00269 0.00519 0.00049
Ag1 0.00052 0.00047 -0.00223
Ag2 -0.00101 0.00071 -0.00041
Ag3 -0.00181 -0.00168 -0.00039
Ag4 -0.00032 0.00006 0.00149
Au1 0.00228 -0.00139 -0.00095
Au2 -0.00118 0.00030 0.00046
Au3 -0.00203 -0.00055 0.00095
Au4 0.00030 0.00224 0.00065
Tl1 0.00135 0.00061 0.00068
Tl2 0.00239 0.00033 0.00144

O5 moved by -0.00061 0.01499 0.00003
O1 0.00193 0.00245 0.00095
O2 0.00005 0.00138 0.01066
O3 -0.00427 -0.00056 0.00027
O4 0.00167 0.00096 0.00062
O5 -0.03852 -0.14181 0.07901
O6 0.02135 -0.00327 0.00076
O7 -0.00512 -0.00460 -0.00710
O8 -0.00203 -0.00262 -0.00007
O9 0.00417 0.00413 0.00555
O10 0.00118 0.04674 -0.00739
O11 0.00113 0.00170 -0.00001
O12 0.00080 -0.00086 -0.00016
O13 0.00046 0.00036 0.00120
O14 0.00152 0.00043 -0.00154
O15 -0.00005 0.00170 -0.00100
O16 -0.00023 -0.00091 0.00118
O17 -0.00334 0.00611 -0.02783
O18 0.00279 -0.00055 -0.00081
O19 -0.00046 0.00004 -0.00556
O20 -0.00677 -0.00292 -0.00394
O21 0.00036 0.00117 0.00006
O22 0.00168 0.00217 -0.00080
O23 0.00085 0.00083 0.00177
O24 0.00093 -0.00166 0.00021
O25 -0.00030 0.00118 -0.00153
O26 0.00949 0.02602 -0.00705
O27 0.00178 -0.00014 0.00077
O28 0.00391 0.00119 0.00232
O29 0.00978 0.00615 -0.01450
O30 -0.00581 -0.00149 -0.00368
O31 0.02199 0.00272 -0.01397
O32 0.00251 -0.00148 -0.00102
O33 0.00165 0.00225 -0.00202
O34 -0.00119 -0.00279 0.01713
O35 0.00043 0.00090 0.00062
O36 -0.00102 0.00492 0.00200
K1 0.00289 -0.00063 -0.00227
K2 -0.00040 0.00027 0.00151
V1 -0.00436 0.01627 -0.00570
V2 0.02041 0.04345 -0.02912
V3 -0.00239 0.00043 -0.00434
V4 -0.00382 -0.00042 0.00156
V5 0.00871 -0.00015 0.00707
V6 -0.00995 -0.00692 0.01528
V7 0.00097 0.00105 0.00263
V8 0.00038 0.00019 -0.00130
V9 -0.00594 -0.00574 0.00207
V10 -0.01188 0.01816 -0.00022
V11 -0.00915 -0.00668 -0.00255
V12 -0.00409 0.00199 -0.00044
Ag1 0.00073 0.00070 -0.00117
Ag2 0.00095 -0.00185 0.00080
Ag3 0.00232 -0.00230 -0.00282
Ag4 0.00072 -0.00129 0.00173
Au1 0.00144 -0.00145 -0.00080
Au2 -0.00136 -0.00006 -0.00027
Au3 -0.00134 -0.00008 -0.00061
Au4 -0.00316 -0.00424 -0.00307
Tl1 -0.00228 -0.00137 0.00077
Tl2 -0.00270 0.00087 -0.00377

O5 moved by 0.00061 -0.01499 -0.00003
O1 0.00161 0.00310 0.00064
O2 0.00573 0.00416 -0.00776
O3 0.00339 0.00407 0.00140
O4 -0.00050 0.00102 -0.00022
O5 0.03400 0.14324 -0.08422
O6 -0.01462 0.00398 -0.00064
O7 0.00629 0.00439 0.00644
O8 -0.00312 -0.00081 -0.00145
O9 -0.00245 -0.00446 -0.00438
O10 -0.00074 -0.04483 0.01069
O11 0.00050 -0.00077 -0.00048
O12 0.00189 -0.00156 -0.00025
O13 -0.00065 0.00024 -0.00012
O14 0.00108 0.00044 0.00115
O15 0.00093 0.00381 0.00159
O16 0.00116 -0.00006 0.00138
O17 0.00556 -0.00660 0.02752
O18 0.00061 -0.00180 0.00339
O19 -0.00073 -0.00451 0.00836
O20 -0.00120 -0.00048 0.00065
O21 -0.00051 0.00321 0.00052
O22 0.00027 0.00081 0.00332
O23 0.00063 -0.00010 0.00052
O24 0.00057 -0.00107 0.00073
O25 -0.00486 -0.00109 -0.00144
O26 -0.00649 -0.01939 0.00456
O27 -0.00066 0.00415 0.00104
O28 -0.00235 -0.00179 -0.00118
O29 -0.00767 -0.00852 0.01197
O30 0.01365 -0.00332 0.01021
O31 -0.02098 -0.00675 0.01235
O32 0.00168 -0.00358 -0.00063
O33 -0.00251 -0.00081 0.00200
O34 0.00177 0.00907 -0.01457
O35 0.00025 0.00031 0.00014
O36 0.00200 -0.00659 -0.00339
K1 -0.00285 -0.00050 0.00106
K2 0.00042 -0.00142 -0.00051
V1 0.00828 -0.01753 0.00722
V2 -0.02878 -0.05206 0.02527
V3 -0.00350 -0.00349 0.00213
V4 0.00158 0.00003 0.00478
V5 -0.00330 -0.00437 -0.00794
V6 0.00218 0.00474 -0.02006
V7 0.00187 0.00200 -0.00081
V8 -0.00055 -0.00021 -0.00164
V9 -0.00074 -0.00330 -0.00976
V10 0.00522 -0.02366 -0.00213
V11 0.01095 0.01109 0.00645
V12 0.00356 0.00532 0.00090
Ag1 0.00004 0.00096 -0.00157
Ag2 -0.00159 0.00245 -0.00099
Ag3 -0.00331 0.00321 0.00194
Ag4 -0.00111 0.00111 0.00073
Au1 -0.00075 0.00114 -0.00145
Au2 -0.00147 0.00021 0.00062
Au3 -0.00150 0.00140 0.00053
Au4 0.00142 0.00501 0.00376
Tl1 0.00048 0.00148 -0.00016
Tl2 -0.00005 -0.00069 0.00183

O5 moved by -0.00370 -0.00543 0.01348
O1 0.00391 0.00298 0.00499
O2 0.01012 0.02502 0.02950
O3 0.00036 0.00264 -0.00236
O4 0.00051 0.00140 0.00008
O5 0.10824 0.14152 -0.33601
O6 -0.03931 -0.00089 -0.00128
O7 0.02458 -0.00314 0.03159
O8 -0.00477 -0.00096 -0.00318
O9 0.00279 0.00268 -0.00718
O10 0.00851 -0.05490 -0.00523
O11 0.00097 -0.00174 -0.00055
O12 0.00109 0.00497 0.00156
O13 -0.00005 0.00026 -0.00074
O14 0.00039 -0.00080 0.00286
O15 0.00132 0.00435 0.00299
O16 0.00633 0.00095 0.00377
O17 0.00810 -0.01476 0.06042
O18 -0.00056 -0.00315 0.00742
O19 -0.00433 -0.00887 0.01895
O20 0.00413 0.00088 0.00476
O21 0.00035 0.00131 0.00804
O22 -0.00117 0.00136 0.00732
O23 0.00077 -0.00023 0.00053
O24 -0.00099 0.00163 0.00196
O25 -0.00468 -0.00089 -0.00378
O26 -0.00838 -0.02061 -0.00276
O27 -0.00247 0.00489 0.00070
O28 -0.00473 -0.00228 -0.00309
O29 -0.03181 -0.02806 0.04641
O30 0.03765 -0.01014 0.01558
O31 -0.03992 -0.02084 0.01394
O32 0.00061 -0.00613 -0.00235
O33 -0.00192 -0.00216 0.00036
O34 -0.01187 0.04234 0.03320
O35 0.00033 0.00111 -0.00020
O36 0.00273 -0.00924 -0.00527
K1 -0.00009 -0.00327 0.00494
K2 0.00172 -0.00178 -0.00280
V1 -0.00443 -0.01120 0.02821
V2 -0.05933 -0.05383 0.05475
V3 -0.02163 -0.01503 -0.00803
V4 -0.00200 0.00040 0.00541
V5 -0.00932 -0.00162 -0.02452
V6 0.01038 0.01537 -0.05092
V7 0.00430 0.00158 -0.00467
V8 -0.00644 -0.00029 -0.00728
V9 0.00642 0.00113 -0.01218
V10 0.00452 -0.00782 0.06584
V11 0.01147 0.01313 0.01664
V12 0.00539 0.00605 0.00371
Ag1 0.00206 -0.00031 -0.00420
Ag2 -0.00162 0.00223 -0.00132
Ag3 -0.00163 -0.00074 0.00444
Ag4 -0.00096 0.00168 0.00186
Au1 -0.00343 0.00208 -0.00164
Au2 -0.00173 -0.00081 0.00062
Au3 -0.00415 -0.00401 -0.00183
Au4 0.00246 0.00609 0.00560
Tl1 0.00165 0.00277 -0.00089
Tl2 -0.00049 -0.00223 0.00536

O5 moved by 0.00370 0.00543 -0.01348
O1 -0.00038 0.00260 -0.00355
O2 -0.00442 -0.01910 -0.02653
O3 -0.00158 0.00105 0.00404
O4 0.00056 0.00055 0.00027
O5 -0.11044 -0.13683 0.33689
O6 0.04469 0.00169 0.00095
O7 -0.02285 0.00305 -0.03227
O8 -0.00069 -0.00283 0.00145
O9 -0.00130 -0.00341 0.00809
O10 -0.00745 0.05714 0.00739
O11 0.00065 0.00261 0.00004
O12 0.00163 -0.00742 -0.00201
O13 -0.00016 0.00032 0.00188
O14 0.00226 0.00173 -0.00321
O15 -0.00043 0.00116 -0.00242
O16 -0.00553 -0.00195 -0.00128
O17 -0.00579 0.01416 -0.06018
O18 0.00383 0.00083 -0.00489
O19 0.00321 0.00442 -0.01615
O20 -0.01216 -0.00426 -0.00807
O21 -0.00053 0.00311 -0.00758
O22 0.00318 0.00146 -0.00488
O23 0.00071 0.00095 0.00174
O24 0.00251 -0.00440 -0.00102
O25 -0.00054 0.00091 0.00088
O26 0.01125 0.02679 0.00068
O27 0.00360 -0.00084 0.00114
O28 0.00626 0.00165 0.00423
O29 0.03464 0.02619 -0.04999
O30 -0.03128 0.00555 -0.00909
O31 0.04148 0.01703 -0.01512
O32 0.00362 0.00113 0.00077
O33 0.00097 0.00355 -0.00024
O34 0.01275 -0.03754 -0.03083
O35 0.00032 0.00010 0.00096
O36 -0.00172 0.00748 0.00387
K1 -0.00002 0.00216 -0.00619
K2 -0.00169 0.00059 0.00382
V1 0.01037 0.01047 -0.02592
V2 0.04606 0.03777 -0.04829
V3 0.01571 0.01205 0.00626
V4 -0.00012 -0.00068 0.00106
V5 0.01468 -0.00300 0.02387
V6 -0.01812 -0.01752 0.04641
V7 -0.00152 0.00148 0.00643
V8 0.00638 0.00026 0.00445
V9 -0.01319 -0.01022 0.00423
V10 -0.00968 0.00662 -0.08378
V11 -0.00944 -0.00847 -0.01290
V12 -0.00586 0.00129 -0.00335
Ag1 -0.00135 0.00200 0.00149
Ag2 0.00095 -0.00159 0.00115
Ag3 0.00057 0.00161 -0.00543
Ag4 0.00053 -0.00185 0.00055
Au1 0.00430 -0.00250 -0.00059
Au2 -0.00108 0.00101 -0.00025
Au3 0.00138 0.00539 0.00179
Au4 -0.00416 -0.00530 -0.00493
Tl1 -0.00336 -0.00260 0.00154
Tl2 -0.00219 0.00245 -0.00731

O6 moved by 0.01500 -0.00003 -0.00002
O1 0.00309 0.00384 0.00071
O2 0.00226 0.01096 0.00576
O3 0.00166 0.00243 0.00110
O4 0.00103 -0.00016 0.00008
O5 0.01647 0.01903 -0.03533
O6 -0.60656 0.02722 -0.07958
O7 0.01834 0.00503 0.00502
O8 0.01379 -0.00044 0.00271
O9 0.00228 0.00045 0.00168
O10 0.01371 -0.04597 -0.01441
O11 0.00296 0.00582 -0.00019
O12 0.00148 -0.00086 0.00018
O13 0.00064 0.00123 0.00031
O14 0.00031 0.00134 -0.00033
O15 0.00354 0.00123 -0.00027
O16 -0.00036 -0.00058 -0.00001
O17 -0.00102 -0.00929 0.03016
O18 -0.00380 0.00088 -0.00411
O19 -0.00096 -0.00297 0.00452
O20 -0.00055 0.00063 0.00018
O21 0.00062 0.00326 0.00101
O22 -0.00002 -0.00034 0.00100
O23 0.00109 0.00529 0.00595
O24 0.00086 -0.00117 0.00032
O25 -0.00171 -0.00010 0.00018
O26 0.00139 0.00423 -0.00092
O27 0.00293 -0.00121 0.00166
O28 -0.00144 -0.00191 0.00018
O29 0.00367 0.00038 -0.00275
O30 -0.00005 -0.00235 0.00253
O31 0.00255 -0.00117 -0.00153
O32 0.00277 -0.00255 0.00069
O33 0.00026 0.00110 -0.00023
O34 0.00022 0.00064 -0.00087
O35 0.00059 0.00305 0.00122
O36 0.00138 -0.00257 -0.00108
K1 0.00174 0.00493 -0.00350
K2 -0.00128 0.00174 0.00608
V1 -0.01732 -0.00828 0.00202
V2 0.56392 -0.01056 0.08455
V3 -0.00320 -0.00411 -0.00255
V4 -0.00277 -0.00216 0.00135
V5 -0.00375 -0.00055 -0.00995
V6 0.00679 0.00291 -0.00607
V7 0.00106 0.00072 0.00088
V8 0.00031 -0.00461 -0.00181
V9 -0.00554 -0.00252 -0.00509
V10 -0.00420 -0.00619 0.01562
V11 -0.00115 0.00269 0.00142
V12 0.00169 0.00149 -0.00076
Ag1 -0.00017 0.00091 -0.00154
Ag2 -0.00125 0.00167 -0.00087
Ag3 -0.00260 0.00091 0.00055
Ag4 -0.00010 -0.00031 0.00161
Au1 0.00020 0.00012 -0.00105
Au2 -0.00057 0.00059 0.00086
Au3 -0.00046 0.00151 0.00009
Au4 0.00137 0.00548 0.00199
Tl1 -0.00938 -0.00857 0.00303
Tl2 -0.00678 -0.00215 -0.01235

O6 moved by -0.01500 0.00003 0.00002
O1 0.00040 0.00173 0.00086
O2 0.00302 -0.00561 -0.00301
O3 -0.00259 0.00104 0.00055
O4 0.00014 0.00213 0.00031
O5 -0.02224 -0.01867 0.03228
O6 0.56717 -0.02454 0.07149
O7 -0.01668 -0.00519 -0.00518
O8 -0.01885 -0.00281 -0.00417
O9 -0.00069 -0.00088 -0.00058
O10 -0.01334 0.04823 0.01686
O11 -0.00134 -0.00491 -0.00031
O12 0.00123 -0.00159 -0.00061
O13 -0.00084 -0.00064 0.00079
O14 0.00229 -0.00045 -0.00007
O15 -0.00264 0.00424 0.00083
O16 0.00126 -0.00040 0.00255
O17 0.00276 0.00874 -0.03019
O18 0.00713 -0.00320 0.00661
O19 -0.00023 -0.00149 -0.00171
O20 -0.00739 -0.00403 -0.00344
O21 -0.00078 0.00117 -0.00047
O22 0.00197 0.00330 0.00150
O23 0.00038 -0.00452 -0.00363
O24 0.00065 -0.00158 0.00062
O25 -0.00347 0.00020 -0.00316
O26 0.00157 0.00192 -0.00132
O27 -0.00178 0.00517 0.00016
O28 0.00299 0.00124 0.00097
O29 -0.00137 -0.00266 -0.00005
O30 0.00783 -0.00246 0.00400
O31 -0.00158 -0.00262 -0.00016
O32 0.00144 -0.00249 -0.00230
O33 -0.00114 0.00036 0.00024
O34 0.00037 0.00554 0.00339
O35 0.00011 -0.00182 -0.00047
O36 -0.00042 0.00090 -0.00031
K1 -0.00172 -0.00594 0.00220
K2 0.00116 -0.00279 -0.00491
V1 0.02079 0.00677 -0.00053
V2 -0.52381 0.00083 -0.08216
V3 -0.00248 0.00104 0.00042
V4 0.00057 0.00172 0.00499
V5 0.00918 -0.00384 0.00889
V6 -0.01444 -0.00511 0.00147
V7 0.00177 0.00232 0.00095
V8 -0.00043 0.00455 -0.00112
V9 -0.00123 -0.00653 -0.00258
V10 -0.00255 0.00083 -0.01772
V11 0.00299 0.00160 0.00246
V12 -0.00224 0.00580 0.00118
Ag1 0.00094 0.00076 -0.00119
Ag2 0.00063 -0.00108 0.00070
Ag3 0.00159 0.00007 -0.00145
Ag4 -0.00030 0.00013 0.00082
Au1 0.00049 -0.00041 -0.00120
Au2 -0.00228 -0.00043 -0.00050
Au3 -0.00239 -0.00017 -0.00016
Au4 -0.00309 -0.00459 -0.00136
Tl1 0.00759 0.00880 -0.00246
Tl2 0.00395 0.00235 0.01042

O6 moved by -0.00061 0.01499 0.00003
O1 0.00341 0.00298 0.00123
O2 0.02399 0.02052 0.01471
O3 -0.00026 -0.00033 0.00051
O4 -0.00008 0.00202 0.00047
O5 0.00710 -0.00407 0.00054
O6 0.05462 -0.07503 -0.00194
O7 -0.00581 -0.00246 -0.00093
O8 -0.00967 -0.00176 -0.00154
O9 0.00187 0.00055 -0.00141
O10 -0.02502 0.00663 0.00212
O11 0.00121 0.00382 -0.00017
O12 0.00037 0.00153 0.00067
O13 -0.00008 0.00014 0.00095
O14 0.00160 0.00006 0.00018
O15 0.00143 0.00190 -0.00054
O16 0.00062 -0.00058 0.00191
O17 -0.00151 -0.00181 -0.00655
O18 0.00132 -0.00166 0.00073
O19 -0.00058 -0.00213 0.00022
O20 -0.00520 -0.00252 -0.00237
O21 0.00028 0.00096 0.00225
O22 0.00075 0.00197 0.00113
O23 0.00082 0.00090 0.00166
O24 0.00062 -0.00127 0.00070
O25 -0.00264 0.00046 -0.00170
O26 0.00237 0.00351 -0.00146
O27 0.00132 0.00102 0.00103
O28 0.00039 -0.00034 -0.00002
O29 0.00113 -0.00102 -0.00295
O30 0.00384 -0.00276 0.00281
O31 0.00083 -0.00148 -0.00178
O32 0.00099 -0.00267 -0.00204
O33 -0.00033 0.00063 0.00006
O34 0.00015 0.00282 0.00112
O35 -0.00004 0.00085 0.00083
O36 -0.00018 0.00058 -0.00043
K1 0.00073 0.00146 -0.00021
K2 0.00047 0.00069 -0.00028
V1 0.00542 0.00305 -0.00064
V2 -0.04306 0.04911 -0.00970
V3 -0.01129 -0.00494 -0.00470
V4 -0.00010 -0.00293 0.00307
V5 0.00378 -0.00159 0.00244
V6 -0.00423 -0.00082 0.00023
V7 0.00155 0.00187 -0.00013
V8 -0.00039 0.00020 -0.00267
V9 -0.00253 -0.00390 -0.00206
V10 -0.00308 -0.00271 0.00233
V11 0.00054 0.00021 0.00249
V12 0.00050 0.00278 0.00034
Ag1 0.00050 0.00060 -0.00158
Ag2 -0.00001 -0.00083 0.00051
Ag3 0.00013 0.00056 -0.00109
Ag4 -0.00017 -0.00027 0.00100
Au1 0.00037 -0.00026 -0.00083
Au2 -0.00156 -0.00064 0.00005
Au3 -0.00135 0.00056 -0.00041
Au4 -0.00365 0.00318 0.00034
Tl1 -0.00133 0.00118 -0.00034
Tl2 -0.00086 0.00152 0.00187

O6 moved by 0.00061 -0.01499 -0.00003
O1 0.00014 0.00257 0.00036
O2 -0.01782 -0.01460 -0.01146
O3 -0.00069 0.00382 0.00115
O4 0.00124 -0.00002 -0.00006
O5 -0.01293 0.00383 -0.00267
O6 -0.04389 0.07404 0.00270
O7 0.00687 0.00202 0.00047
O8 0.00448 -0.00163 0.00006
O9 -0.00023 -0.00099 0.00243
O10 0.02612 -0.00325 0.00069
O11 0.00040 -0.00296 -0.00032
O12 0.00230 -0.00392 -0.00108
O13 -0.00013 0.00044 0.00017
O14 0.00101 0.00080 -0.00057
O15 -0.00061 0.00362 0.00113
O16 0.00029 -0.00040 0.00064
O17 0.00373 0.00156 0.00573
O18 0.00211 -0.00069 0.00187
O19 -0.00061 -0.00231 0.00251
O20 -0.00281 -0.00092 -0.00095
O21 -0.00043 0.00341 -0.00165
O22 0.00121 0.00104 0.00136
O23 0.00067 -0.00018 0.00063
O24 0.00088 -0.00148 0.00025
O25 -0.00253 -0.00035 -0.00131
O26 0.00062 0.00263 -0.00079
O27 -0.00023 0.00302 0.00077
O28 0.00124 -0.00020 0.00120
O29 0.00113 -0.00129 0.00015
O30 0.00404 -0.00207 0.00372
O31 0.00012 -0.00234 0.00014
O32 0.00319 -0.00237 0.00038
O33 -0.00055 0.00082 -0.00005
O34 0.00044 0.00340 0.00144
O35 0.00073 0.00035 -0.00008
O36 0.00114 -0.00223 -0.00096
K1 -0.00067 -0.00220 -0.00116
K2 -0.00049 -0.00178 0.00135
V1 -0.00171 -0.00442 0.00196
V2 0.03170 -0.05606 0.00283
V3 0.00530 0.00183 0.00246
V4 -0.00210 0.00254 0.00330
V5 0.00173 -0.00290 -0.00322
V6 -0.00363 -0.00146 -0.00478
V7 0.00130 0.00120 0.00193
V8 0.00024 -0.00018 -0.00029
V9 -0.00418 -0.00519 -0.00561
V10 -0.00373 -0.00259 -0.00466
V11 0.00129 0.00408 0.00142
V12 -0.00109 0.00453 0.00010
Ag1 0.00028 0.00106 -0.00115
Ag2 -0.00059 0.00139 -0.00066
Ag3 -0.00111 0.00039 0.00016
Ag4 -0.00024 0.00009 0.00144
Au1 0.00033 -0.00004 -0.00141
Au2 -0.00129 0.00079 0.00030
Au3 -0.00149 0.00076 0.00034
Au4 0.00192 -0.00255 0.00020
Tl1 -0.00054 -0.00112 0.00100
Tl2 -0.00187 -0.00128 -0.00381

O6 moved by -0.00370 -0.00543 0.01348
O1 0.00119 0.00228 0.00218
O2 0.00433 0.00429 -0.00268
O3 -0.00064 0.00224 0.00037
O4 0.00031 0.00098 -0.00037
O5 -0.02604 -0.00342 0.00194
O6 0.07298 0.01583 -0.03898
O7 -0.00182 -0.00018 -0.00330
O8 -0.00408 -0.00217 -0.00240
O9 0.00059 -0.00048 -0.00014
O10 -0.00038 0.00852 -0.00353
O11 0.00008 -0.00277 -0.00026
O12 0.00152 -0.00136 -0.00031
O13 0.00023 0.00050 0.00055
O14 0.00225 0.00089 0.00080
O15 -0.00041 0.00308 0.00064
O16 0.00023 -0.00004 0.00177
O17 0.01836 -0.00033 0.00640
O18 0.00439 -0.00281 0.00457
O19 -0.00012 -0.00262 0.00324
O20 -0.00376 -0.00105 -0.00078
O21 0.00026 0.00248 0.00044
O22 0.00131 0.00069 0.00117
O23 0.00072 0.00288 0.00379
O24 0.00059 -0.00084 0.00070
O25 -0.00246 0.00022 -0.00265
O26 0.00079 0.00251 -0.00113
O27 0.00135 0.00080 0.00145
O28 0.00140 -0.00047 0.00049
O29 0.00023 -0.00255 0.00288
O30 0.00464 -0.00259 0.00359
O31 -0.00072 -0.00277 0.00030
O32 0.00243 -0.00268 -0.00026
O33 -0.00036 0.00055 0.00036
O34 -0.00001 0.00335 0.00151
O35 0.00075 0.00112 -0.00064
O36 0.00043 -0.00104 -0.00083
K1 -0.00073 -0.00263 0.00096
K2 0.00018 -0.00119 0.00116
V1 0.00599 0.00035 0.00269
V2 -0.06655 -0.02248 0.03566
V3 -0.00353 -0.00147 -0.00050
V4 -0.00089 0.00170 0.00439
V5 0.00033 -0.00481 -0.00038
V6 -0.00633 0.00102 -0.00886
V7 0.00045 0.00062 -0.00018
V8 0.00061 -0.00198 -0.00307
V9 -0.00380 -0.00352 -0.00565
V10 -0.00241 0.00042 -0.00982
V11 0.00163 0.00292 0.00251
V12 -0.00123 0.00371 0.00042
Ag1 0.00012 0.00085 -0.00176
Ag2 -0.00033 0.00058 0.00012
Ag3 -0.00014 0.00009 -0.00052
Ag4 -0.00008 -0.00006 0.00096
Au1 0.00052 0.00024 -0.00187
Au2 -0.00149 0.00027 0.00037
Au3 -0.00138 0.00033 -0.00009
Au4 -0.00110 -0.00102 0.00183
Tl1 0.00220 0.00214 0.00092
Tl2 -0.00264 0.00092 -0.00016

O6 moved by 0.00370 0.00543 -0.01348
O1 0.00233 0.00328 -0.00062
O2 0.00136 0.00117 0.00554
O3 -0.00031 0.00125 0.00130
O4 0.00084 0.00102 0.00076
O5 0.02078 0.00349 -0.00431
O6 -0.06197 -0.01530 0.03885
O7 0.00277 -0.00025 0.00280
O8 -0.00100 -0.00121 0.00093
O9 0.00104 0.00004 0.00119
O10 0.00079 -0.00462 0.00664
O11 0.00153 0.00366 -0.00024
O12 0.00117 -0.00107 -0.00012
O13 -0.00044 0.00008 0.00057
O14 0.00038 -0.00001 -0.00118
O15 0.00127 0.00241 -0.00007
O16 0.00068 -0.00094 0.00079
O17 -0.01587 -0.00007 -0.00677
O18 -0.00096 0.00041 -0.00189
O19 -0.00105 -0.00182 -0.00048
O20 -0.00424 -0.00236 -0.00252
O21 -0.00042 0.00191 0.00012
O22 0.00065 0.00227 0.00131
O23 0.00076 -0.00219 -0.00155
O24 0.00091 -0.00191 0.00024
O25 -0.00272 -0.00012 -0.00033
O26 0.00219 0.00364 -0.00111
O27 -0.00023 0.00323 0.00036
O28 0.00023 -0.00011 0.00069
O29 0.00203 0.00025 -0.00566
O30 0.00320 -0.00224 0.00296
O31 0.00169 -0.00104 -0.00195
O32 0.00176 -0.00235 -0.00138
O33 -0.00052 0.00090 -0.00033
O34 0.00059 0.00285 0.00105
O35 -0.00007 0.00005 0.00139
O36 0.00053 -0.00059 -0.00055
K1 0.00079 0.00164 -0.00221
K2 -0.00022 0.00012 -0.00005
V1 -0.00238 -0.00176 -0.00145
V2 0.05531 0.01409 -0.04188
V3 -0.00241 -0.00161 -0.00169
V4 -0.00130 -0.00211 0.00198
V5 0.00510 0.00027 -0.00038
V6 -0.00153 -0.00321 0.00421
V7 0.00237 0.00243 0.00198
V8 -0.00076 0.00201 0.00015
V9 -0.00293 -0.00557 -0.00203
V10 -0.00437 -0.00575 0.00764
V11 0.00020 0.00135 0.00136
V12 0.00064 0.00362 0.00000
Ag1 0.00066 0.00081 -0.00097
Ag2 -0.00027 -0.00003 -0.00026
Ag3 -0.00083 0.00086 -0.00042
Ag4 -0.00032 -0.00012 0.00147
Au1 0.00018 -0.00054 -0.00038
Au2 -0.00135 -0.00012 -0.00002
Au3 -0.00146 0.00099 0.00001
Au4 -0.00072 0.00172 -0.00129
Tl1 -0.00397 -0.00200 -0.00030
Tl2 -0.00011 -0.00077 -0.00186

O7 moved by 0.01500 -0.00003 -0.00002
O1 0.00155 0.00799 0.00504
O2 0.02039 -0.01663 -0.00180
O3 0.00678 -0.01415 -0.01470
O4 0.00208 0.00192 0.00090
O5 -0.00226 -0.00571 0.02303
O6 0.02072 -0.00525 0.00011
O7 -0.15282 -0.01511 0.08045
O8 0.01950 0.01372 -0.01154
O9 -0.00531 0.00199 0.00400
O10 -0.00042 0.00830 0.00501
O11 -0.00040 0.00218 0.00013
O12 0.00163 -0.01149 -0.00391
O13 -0.00070 0.00073 -0.00047
O14 0.00143 0.00021 -0.00121
O15 -0.00287 0.00008 0.00510
O16 0.00023 -0.00027 0.00131
O17 0.03275 0.02555 -0.03324
O18 0.00366 -0.00084 0.00129
O19 -0.00315 -0.00138 0.00264
O20 -0.00147 -0.00637 0.00977
O21 0.00017 -0.00106 -0.01284
O22 0.00121 0.00317 0.00111
O23 -0.00005 0.00074 0.00121
O24 0.00119 -0.00187 -0.00074
O25 -0.00272 0.00190 -0.00223
O26 0.00034 0.00348 -0.00105
O27 0.00127 0.00066 -0.00050
O28 0.00232 0.00018 0.00111
O29 -0.00126 -0.00104 -0.00748
O30 0.00433 -0.00215 0.00325
O31 -0.00948 0.00959 -0.02047
O32 0.00265 -0.00185 -0.00162
O33 -0.00077 0.00251 -0.00160
O34 -0.00039 0.00383 0.00149
O35 0.00107 -0.00032 0.00002
O36 -0.00010 0.00033 0.00008
K1 -0.00218 -0.00039 -0.00123
K2 -0.00316 -0.00046 -0.00044
V1 0.06671 0.00115 -0.02954
V2 -0.03698 -0.00708 -0.01661
V3 0.01702 0.02153 0.00616
V4 0.00073 -0.00757 0.00146
V5 0.03443 -0.00678 -0.00245
V6 -0.00494 -0.00532 0.00980
V7 0.00050 -0.00047 0.00623
V8 0.00376 -0.00041 -0.00324
V9 -0.00769 -0.00543 0.00431
V10 0.00388 -0.00013 -0.00515
V11 0.00238 -0.00145 0.00034
V12 -0.00219 0.00316 0.00151
Ag1 0.00033 0.00140 -0.00011
Ag2 0.00036 0.00053 -0.00048
Ag3 0.00109 0.00189 0.00029
Ag4 -0.00042 -0.00027 0.00123
Au1 -0.00186 0.00096 -0.00144
Au2 -0.00210 -0.00030 0.00003
Au3 -0.00140 0.00068 -0.00005
Au4 -0.00147 -0.00102 -0.00031
Tl1 -0.00379 0.00159 -0.00122
Tl2 -0.00412 0.00068 -0.00073

O7 moved by -0.01500 0.00003 0.00002
O1 0.00190 -0.00249 -0.00348
O2 -0.01516 0.02289 0.00485
O3 -0.00767 0.01722 0.01605
O4 -0.00095 0.00009 -0.00049
O5 -0.00333 0.00572 -0.02537
O6 -0.01425 0.00601 0.00016
O7 0.15550 0.01328 -0.07732
O8 -0.02388 -0.01657 0.00972
O9 0.00689 -0.00262 -0.00283
O10 0.00098 -0.00494 -0.00212
O11 0.00201 -0.00123 -0.00062
O12 0.00104 0.00913 0.00353
O13 0.00050 -0.00014 0.00154
O14 0.00120 0.00066 0.00082
O15 0.00362 0.00555 -0.00461
O16 0.00065 -0.00071 0.00122
O17 -0.03108 -0.02652 0.03342
O18 -0.00026 -0.00150 0.00128
O19 0.00222 -0.00305 -0.00016
O20 -0.00651 0.00291 -0.01293
O21 -0.00020 0.00540 0.01334
O22 0.00075 -0.00019 0.00137
O23 0.00154 -0.00003 0.00106
O24 0.00032 -0.00090 0.00166
O25 -0.00247 -0.00177 -0.00075
O26 0.00264 0.00268 -0.00120
O27 -0.00015 0.00338 0.00229
O28 -0.00072 -0.00077 0.00005
O29 0.00355 -0.00124 0.00466
O30 0.00350 -0.00266 0.00329
O31 0.01038 -0.01319 0.01842
O32 0.00156 -0.00318 -0.00004
O33 -0.00011 -0.00105 0.00158
O34 0.00096 0.00238 0.00105
O35 -0.00037 0.00150 0.00073
O36 0.00107 -0.00200 -0.00146
K1 0.00225 -0.00082 0.00003
K2 0.00317 -0.00068 0.00140
V1 -0.06240 -0.00179 0.02834
V2 0.02939 -0.00157 0.00973
V3 -0.02343 -0.02413 -0.00834
V4 -0.00282 0.00708 0.00480
V5 -0.02958 0.00278 0.00142
V6 -0.00294 0.00305 -0.01446
V7 0.00231 0.00356 -0.00434
V8 -0.00388 0.00045 0.00040
V9 0.00091 -0.00376 -0.01176
V10 -0.01057 -0.00521 0.00295
V11 -0.00054 0.00571 0.00349
V12 0.00163 0.00416 -0.00103
Ag1 0.00044 0.00027 -0.00262
Ag2 -0.00099 0.00002 0.00032
Ag3 -0.00207 -0.00090 -0.00121
Ag4 0.00002 0.00009 0.00122
Au1 0.00255 -0.00124 -0.00080
Au2 -0.00075 0.00044 0.00032
Au3 -0.00143 0.00065 -0.00002
Au4 -0.00031 0.00174 0.00087
Tl1 0.00199 -0.00143 0.00179
Tl2 0.00135 -0.00048 -0.00118

O7 moved by -0.00061 0.01499 0.00003
O1 0.01030 0.01269 0.01055
O2 -0.01225 0.00764 0.00219
O3 -0.00691 -0.01177 0.01088
O4 0.00279 0.00159 0.00047
O5 -0.00900 -0.00460 -0.00900
O6 0.00795 -0.00156 0.00073
O7 -0.00677 -0.15456 0.08664
O8 0.00814 0.00234 -0.00461
O9 0.00386 0.03077 -0.01765
O10 0.00299 0.00428 0.00448
O11 0.00027 0.00399 0.00034
O12 -0.00065 0.01655 0.00681
O13 0.00016 -0.00173 0.00089
O14 0.00045 -0.00201 -0.00143
O15 -0.00498 0.02831 -0.01392
O16 0.00229 -0.00200 0.00243
O17 0.02719 0.00724 -0.01510
O18 0.00204 -0.00119 0.00165
O19 0.01358 0.00093 -0.01807
O20 -0.01446 -0.00888 -0.00989
O21 -0.00271 0.00028 0.01560
O22 0.00085 0.00548 0.00203
O23 0.00104 0.00048 0.00191
O24 0.00042 -0.00262 0.00073
O25 -0.00079 0.00174 -0.00477
O26 -0.00071 0.00243 -0.00354
O27 0.00046 0.00422 0.00009
O28 0.00179 0.00000 0.00061
O29 0.00333 0.00082 -0.00699
O30 0.00215 -0.00221 0.00247
O31 0.00101 0.00086 -0.00936
O32 0.00311 -0.00288 -0.00343
O33 0.00158 0.00048 -0.00270
O34 0.00005 0.00405 0.00100
O35 0.00075 0.00086 0.00057
O36 -0.00005 0.00181 -0.00174
K1 0.00010 -0.00073 0.00059
K2 0.00041 0.00126 -0.00072
V1 0.00959 0.03564 -0.00540
V2 -0.01082 0.01496 -0.00964
V3 0.00047 -0.02900 -0.02089
V4 -0.00674 -0.00764 0.00455
V5 -0.01236 0.05633 -0.01662
V6 -0.00766 -0.00516 0.00267
V7 0.00361 0.00788 0.00014
V8 -0.00313 0.00508 -0.00931
V9 -0.00549 -0.01072 0.00799
V10 -0.00184 -0.00482 0.00592
V11 0.00100 -0.00216 0.01410
V12 -0.00229 0.00325 0.00250
Ag1 0.00084 -0.00042 -0.00244
Ag2 -0.00095 -0.00406 -0.00059
Ag3 -0.00002 0.00016 -0.00107
Ag4 0.00026 0.00048 0.00182
Au1 0.00059 -0.00068 -0.00107
Au2 -0.00189 -0.00117 -0.00057
Au3 -0.00126 0.00056 -0.00008
Au4 -0.00111 -0.00090 -0.00010
Tl1 0.00116 -0.00158 -0.00190
Tl2 -0.00177 -0.00034 -0.00064

O7 moved by 0.00061 -0.01499 -0.00003
O1 -0.00654 -0.00690 -0.00883
O2 0.01777 -0.00209 0.00073
O3 0.00597 0.01523 -0.00918
O4 -0.00162 0.00039 -0.00009
O5 0.00336 0.00443 0.00693
O6 -0.00084 0.00206 -0.00050
O7 0.00924 0.15426 -0.09100
O8 -0.01326 -0.00582 0.00302
O9 -0.00210 -0.03042 0.01820
O10 -0.00250 -0.00084 -0.00161
O11 0.00139 -0.00307 -0.00085
O12 0.00328 -0.01843 -0.00707
O13 -0.00037 0.00232 0.00026
O14 0.00216 0.00289 0.00104
O15 0.00611 -0.02390 0.01504
O16 -0.00136 0.00103 0.00013
O17 -0.02518 -0.00746 0.01456
O18 0.00133 -0.00115 0.00092
O19 -0.01494 -0.00549 0.02115
O20 0.00671 0.00568 0.00664
O21 0.00258 0.00400 -0.01505
O22 0.00108 -0.00248 0.00048
O23 0.00043 0.00026 0.00040
O24 0.00108 -0.00011 0.00022
O25 -0.00437 -0.00165 0.00177
O26 0.00367 0.00368 0.00128
O27 0.00065 -0.00022 0.00174
O28 -0.00019 -0.00059 0.00057
O29 -0.00109 -0.00316 0.00430
O30 0.00574 -0.00263 0.00409
O31 0.00014 -0.00488 0.00804
O32 0.00109 -0.00216 0.00182
O33 -0.00243 0.00096 0.00271
O34 0.00054 0.00217 0.00157
O35 -0.00008 0.00036 0.00019
O36 0.00102 -0.00345 0.00033
K1 0.00001 -0.00043 -0.00181
K2 -0.00040 -0.00239 0.00176
V1 -0.00650 -0.03672 0.00682
V2 0.00317 -0.02301 0.00324
V3 -0.00702 0.02663 0.01886
V4 0.00445 0.00728 0.00187
V5 0.01775 -0.06196 0.01850
V6 -0.00008 0.00294 -0.00730
V7 -0.00078 -0.00486 0.00167
V8 0.00302 -0.00511 0.00633
V9 -0.00117 0.00173 -0.01588
V10 -0.00503 -0.00047 -0.00830
V11 0.00081 0.00649 -0.01004
V12 0.00173 0.00405 -0.00209
Ag1 -0.00005 0.00207 -0.00033
Ag2 0.00038 0.00463 0.00049
Ag3 -0.00098 0.00077 0.00013
Ag4 -0.00067 -0.00067 0.00061
Au1 0.00008 0.00042 -0.00120
Au2 -0.00093 0.00132 0.00093
Au3 -0.00158 0.00076 0.00000
Au4 -0.00069 0.00160 0.00066
Tl1 -0.00303 0.00166 0.00256
Tl2 -0.00098 0.00051 -0.00137

O7 moved by -0.00370 -0.00543 0.01348
O1 0.00402 0.00487 -0.00709
O2 0.00262 0.00443 -0.00343
O3 -0.01550 0.03724 0.02110
O4 -0.00151 -0.00093 -0.00133
O5 0.02358 -0.00214 0.03206
O6 0.00223 0.00189 -0.00207
O7 0.11158 0.14516 -0.32335
O8 -0.03477 -0.02344 -0.00855
O9 0.00388 -0.03033 0.00807
O10 0.00164 0.00318 -0.00162
O11 0.00331 -0.00417 -0.00201
O12 0.00204 -0.00261 -0.00175
O13 -0.00040 0.00135 0.00612
O14 0.00064 0.00237 0.00131
O15 0.01006 -0.03046 -0.00521
O16 0.00191 0.00170 0.00150
O17 -0.04651 -0.02379 0.01756
O18 0.00073 -0.00149 0.00016
O19 -0.02349 -0.01085 0.03714
O20 0.02177 0.00522 0.02087
O21 -0.00926 0.01874 0.02223
O22 -0.00010 -0.00322 0.00094
O23 0.00079 0.00266 0.00251
O24 -0.00078 0.00246 0.00338
O25 -0.00414 -0.00408 0.00118
O26 0.00442 0.00114 0.00187
O27 0.00013 -0.00098 0.00443
O28 0.00001 -0.00055 0.00127
O29 -0.00300 -0.00682 0.01536
O30 0.01018 -0.00441 0.00654
O31 0.00916 -0.02143 0.03737
O32 -0.00075 -0.00399 0.00450
O33 -0.00247 -0.00202 0.00769
O34 0.00089 0.00311 0.00371
O35 -0.00162 0.00302 0.00111
O36 0.00111 -0.00387 -0.00046
K1 0.00206 0.00112 -0.00179
K2 0.00071 -0.00269 0.00487
V1 -0.05966 -0.01561 0.07888
V2 -0.01266 -0.01742 0.02786
V3 -0.01003 -0.00733 0.02222
V4 -0.00154 0.01302 0.01179
V5 0.01210 -0.05353 0.06162
V6 0.00313 0.00604 -0.01524
V7 0.00498 -0.00200 -0.01123
V8 -0.00363 -0.00958 -0.00178
V9 0.00681 0.00960 -0.03472
V10 -0.01082 0.00418 -0.02561
V11 0.00078 0.01228 -0.00845
V12 0.00285 0.00376 -0.00760
Ag1 0.00071 0.00093 -0.00229
Ag2 0.00049 0.00330 0.00222
Ag3 -0.00231 -0.00310 -0.00292
Ag4 -0.00090 -0.00085 -0.00057
Au1 -0.00153 0.00198 -0.00246
Au2 -0.00002 0.00172 0.00101
Au3 -0.00250 -0.00040 -0.00067
Au4 -0.00097 0.00011 0.00016
Tl1 -0.00190 -0.00139 0.00668
Tl2 0.00144 -0.00103 -0.00503

O7 moved by 0.00370 0.00543 -0.01348
O1 -0.00081 0.00035 0.00845
O2 0.00362 0.00077 0.00629
O3 0.01484 -0.03524 -0.01982
O4 0.00266 0.00295 0.00175
O5 -0.02989 0.00192 -0.03433
O6 0.00540 -0.00149 0.00230
O7 -0.11659 -0.14106 0.32446
O8 0.03083 0.02078 0.00770
O9 -0.00243 0.03017 -0.00676
O10 -0.00107 0.00055 0.00465
O11 -0.00169 0.00508 0.00153
O12 0.00069 -0.00041 0.00110
O13 0.00019 -0.00070 -0.00505
O14 0.00198 -0.00146 -0.00172
O15 -0.00882 0.03477 0.00502
O16 -0.00104 -0.00264 0.00102
O17 0.04784 0.02312 -0.01838
O18 0.00267 -0.00084 0.00240
O19 0.02199 0.00626 -0.03383
O20 -0.02878 -0.00831 -0.02366
O21 0.00901 -0.01397 -0.02165
O22 0.00206 0.00615 0.00154
O23 0.00068 -0.00192 -0.00024
O24 0.00228 -0.00518 -0.00245
O25 -0.00107 0.00421 -0.00410
O26 -0.00145 0.00501 -0.00408
O27 0.00102 0.00489 -0.00266
O28 0.00165 -0.00001 -0.00007
O29 0.00522 0.00451 -0.01818
O30 -0.00231 -0.00040 -0.00001
O31 -0.00829 0.01784 -0.03943
O32 0.00500 -0.00099 -0.00609
O33 0.00156 0.00352 -0.00768
O34 -0.00032 0.00309 -0.00116
O35 0.00232 -0.00187 -0.00037
O36 -0.00016 0.00223 -0.00090
K1 -0.00206 -0.00229 0.00053
K2 -0.00076 0.00155 -0.00385
V1 0.07034 0.01722 -0.08960
V2 0.00336 0.00898 -0.03484
V3 0.00396 0.00624 -0.02366
V4 -0.00042 -0.01351 -0.00571
V5 -0.00652 0.04246 -0.05171
V6 -0.01091 -0.00833 0.01079
V7 -0.00215 0.00493 0.01315
V8 0.00358 0.00941 -0.00088
V9 -0.01361 -0.01859 0.02701
V10 0.00410 -0.00947 0.02320
V11 0.00111 -0.00801 0.01219
V12 -0.00346 0.00355 0.00803
Ag1 0.00005 0.00077 -0.00039
Ag2 -0.00102 -0.00263 -0.00233
Ag3 0.00142 0.00414 0.00203
Ag4 0.00047 0.00064 0.00299
Au1 0.00208 -0.00215 0.00016
Au2 -0.00283 -0.00155 -0.00065
Au3 -0.00034 0.00173 0.00061
Au4 -0.00084 0.00052 0.00038
Tl1 -0.00006 0.00153 -0.00607
Tl2 -0.00431 0.00125 0.00307

O8 moved by 0.01500 -0.00003 -0.00002
O1 -0.00273 0.00102 0.00408
O2 0.00756 0.00207 0.00200
O3 -0.03290 0.04434 0.01184
O4 0.00286 0.01205 0.00560
O5 0.00872 0.00101 0.00016
O6 0.01988 -0.00619 0.00030
O7 0.02219 0.01138 -0.02575
O8 -0.43043 -0.15915 -0.13756
O9 0.01240 -0.01172 -0.00173
O10 0.00269 0.00066 0.00017
O11 -0.00302 0.00672 0.00096
O12 0.00143 -0.00244 -0.00086
O13 -0.00102 -0.00025 -0.00008
O14 0.00346 0.00006 0.00153
O15 -0.00010 0.00433 -0.00006
O16 0.00081 -0.00009 0.00274
O17 0.00338 0.00070 -0.00158
O18 0.00286 -0.00263 0.00234
O19 0.00063 -0.00238 0.00042
O20 -0.00754 -0.00354 -0.00234
O21 -0.00024 0.00092 -0.00092
O22 0.00164 0.00318 0.00210
O23 0.00029 0.00098 0.00155
O24 0.00046 -0.00037 0.00111
O25 -0.00618 0.00658 -0.00873
O26 0.00328 0.00224 -0.00186
O27 0.00010 0.00162 0.00143
O28 0.00069 0.00128 -0.00014
O29 0.00072 -0.00221 0.00205
O30 0.00708 -0.00387 0.00400
O31 0.00343 -0.01219 0.02127
O32 -0.00215 -0.00344 -0.00625
O33 -0.00145 -0.00081 0.00009
O34 0.00128 0.00312 0.00266
O35 -0.00162 0.00443 0.00070
O36 0.00019 -0.00114 -0.00103
K1 -0.00095 -0.00095 0.00102
K2 0.00065 0.00085 -0.00014
V1 0.39646 0.13455 0.12927
V2 -0.02326 -0.00352 -0.00059
V3 -0.00567 0.00215 0.00282
V4 0.02150 -0.02426 -0.00418
V5 0.00497 -0.00769 0.01163
V6 -0.00543 -0.00127 -0.00440
V7 0.00072 0.00069 -0.00005
V8 0.00170 0.00129 -0.00549
V9 0.00513 -0.00106 -0.00650
V10 -0.00987 0.00018 -0.00771
V11 0.00374 0.00690 0.00211
V12 0.00029 -0.00147 0.00557
Ag1 0.00052 0.00069 -0.00200
Ag2 -0.00014 -0.00033 0.00026
Ag3 -0.00196 -0.00201 -0.00182
Ag4 -0.00051 0.00001 0.00112
Au1 0.00006 0.00008 -0.00130
Au2 -0.00451 -0.00174 -0.00109
Au3 -0.00218 -0.00021 -0.00074
Au4 -0.00165 -0.00043 -0.00004
Tl1 0.00114 -0.00026 0.00220
Tl2 0.00059 0.00161 -0.00011

O8 moved by -0.01500 0.00003 0.00002
O1 0.00639 0.00449 -0.00277
O2 -0.00170 0.00361 0.00099
O3 0.03336 -0.04185 -0.01025
O4 -0.00176 -0.01004 -0.00518
O5 -0.01463 -0.00103 -0.00254
O6 -0.01273 0.00665 -0.00006
O7 -0.02113 -0.01187 0.02584
O8 0.44891 0.16991 0.14788
O9 -0.01082 0.01144 0.00281
O10 -0.00216 0.00276 0.00272
O11 0.00470 -0.00588 -0.00147
O12 0.00127 0.00005 0.00044
O13 0.00084 0.00085 0.00119
O14 -0.00084 0.00083 -0.00191
O15 0.00098 0.00113 0.00063
O16 0.00006 -0.00089 -0.00021
O17 -0.00119 -0.00109 0.00108
O18 0.00053 0.00029 0.00023
O19 -0.00182 -0.00207 0.00236
O20 -0.00039 0.00016 -0.00094
O21 0.00010 0.00350 0.00150
O22 0.00032 -0.00020 0.00040
O23 0.00120 -0.00028 0.00071
O24 0.00105 -0.00238 -0.00017
O25 0.00100 -0.00676 0.00593
O26 -0.00025 0.00394 -0.00037
O27 0.00102 0.00240 0.00037
O28 0.00089 -0.00186 0.00131
O29 0.00156 -0.00008 -0.00486
O30 0.00075 -0.00095 0.00252
O31 -0.00228 0.00861 -0.02315
O32 0.00637 -0.00157 0.00466
O33 0.00057 0.00227 -0.00005
O34 -0.00070 0.00308 -0.00013
O35 0.00232 -0.00329 0.00005
O36 0.00079 -0.00053 -0.00035
K1 0.00153 -0.00002 -0.00244
K2 -0.00046 -0.00202 0.00149
V1 -0.41832 -0.15005 -0.14018
V2 0.01613 -0.00448 -0.00583
V3 -0.00046 -0.00538 -0.00499
V4 -0.02365 0.02466 0.01085
V5 0.00039 0.00326 -0.01262
V6 -0.00235 -0.00094 -0.00022
V7 0.00209 0.00236 0.00185
V8 -0.00186 -0.00133 0.00272
V9 -0.01194 -0.00805 -0.00119
V10 0.00307 -0.00555 0.00557
V11 -0.00202 -0.00257 0.00163
V12 -0.00080 0.00887 -0.00524
Ag1 0.00025 0.00098 -0.00073
Ag2 -0.00048 0.00090 -0.00041
Ag3 0.00101 0.00305 0.00093
Ag4 0.00010 -0.00019 0.00133
Au1 0.00065 -0.00038 -0.00093
Au2 0.00167 0.00191 0.00145
Au3 -0.00065 0.00154 0.00067
Au4 -0.00013 0.00113 0.00060
Tl1 -0.00298 0.00042 -0.00163
Tl2 -0.00338 -0.00141 -0.00180

O8 moved by -0.00061 0.01499 0.00003
O1 -0.00574 0.00207 0.01499
O2 0.00266 -0.00034 0.00064
O3 0.02325 0.03613 0.02049
O4 0.00805 0.01094 0.00663
O5 0.00920 -0.00047 0.00311
O6 0.00407 0.00052 -0.00011
O7 0.01492 0.00413 -0.01776
O8 -0.14761 -0.15350 -0.06174
O9 -0.01926 0.00635 -0.00061
O10 0.00146 0.00368 0.00130
O11 -0.00565 0.01237 0.00174
O12 0.00072 -0.00207 0.00036
O13 -0.00107 -0.00039 -0.00065
O14 0.00135 -0.00017 -0.00041
O15 -0.00001 0.00468 0.00038
O16 0.00217 -0.00059 0.00235
O17 0.00248 0.00087 -0.00312
O18 0.00158 -0.00136 0.00143
O19 0.00036 -0.00256 -0.00001
O20 -0.00515 -0.00298 -0.00275
O21 -0.00029 0.00010 0.00097
O22 0.00137 0.00385 0.00216
O23 0.00041 0.00167 0.00258
O24 0.00043 -0.00056 0.00086
O25 -0.00560 0.02244 -0.01848
O26 0.00068 0.00120 -0.00316
O27 0.00043 0.00173 0.00134
O28 0.00240 0.00055 0.00054
O29 0.00062 -0.00211 0.00063
O30 0.00573 -0.00323 0.00388
O31 -0.00555 -0.01287 0.00710
O32 0.00028 -0.00427 -0.00384
O33 -0.00028 -0.00002 -0.00262
O34 0.00096 0.00321 0.00274
O35 -0.00080 0.00547 0.00068
O36 -0.00037 0.00065 -0.00134
K1 -0.00073 0.00115 0.00034
K2 -0.00217 0.00168 -0.00300
V1 0.11628 0.11303 0.05550
V2 -0.00963 -0.00581 0.00140
V3 0.00139 0.00634 -0.00455
V4 0.01632 -0.03336 -0.01052
V5 0.00286 -0.00647 0.00864
V6 -0.00408 -0.00263 -0.00251
V7 0.00254 0.00146 0.00150
V8 0.00010 0.00213 -0.00762
V9 0.00075 -0.00175 -0.00482
V10 -0.00485 0.00081 -0.00829
V11 0.00542 0.00215 0.01122
V12 -0.00362 -0.00248 0.00876
Ag1 0.00060 0.00054 -0.00213
Ag2 0.00024 -0.00082 0.00011
Ag3 -0.00176 -0.00270 -0.00197
Ag4 -0.00029 0.00000 0.00148
Au1 0.00010 -0.00011 -0.00098
Au2 -0.00422 -0.00163 -0.00100
Au3 -0.00201 -0.00009 -0.00058
Au4 -0.00168 -0.00080 -0.00019
Tl1 -0.00014 -0.00480 0.00208
Tl2 0.00032 -0.00095 -0.00314

O8 moved by 0.00061 -0.01499 -0.00003
O1 0.00920 0.00341 -0.01327
O2 0.00313 0.00594 0.00231
O3 -0.02502 -0.03322 -0.01945
O4 -0.00668 -0.00876 -0.00609
O5 -0.01494 0.00042 -0.00542
O6 0.00302 0.00003 0.00034
O7 -0.01353 -0.00435 0.01723
O8 0.14650 0.14865 0.06225
O9 0.02057 -0.00677 0.00164
O10 -0.00093 -0.00019 0.00162
O11 0.00700 -0.01097 -0.00219
O12 0.00196 -0.00036 -0.00076
O13 0.00086 0.00097 0.00173
O14 0.00125 0.00104 0.00001
O15 0.00088 0.00084 0.00018
O16 -0.00125 -0.00039 0.00020
O17 -0.00026 -0.00124 0.00255
O18 0.00181 -0.00099 0.00113
O19 -0.00154 -0.00191 0.00278
O20 -0.00283 -0.00045 -0.00056
O21 0.00015 0.00427 -0.00039
O22 0.00059 -0.00083 0.00035
O23 0.00107 -0.00091 -0.00027
O24 0.00107 -0.00219 0.00008
O25 0.00033 -0.02169 0.01498
O26 0.00228 0.00492 0.00089
O27 0.00069 0.00227 0.00048
O28 -0.00075 -0.00114 0.00065
O29 0.00165 -0.00020 -0.00339
O30 0.00212 -0.00160 0.00266
O31 0.00664 0.00903 -0.00867
O32 0.00392 -0.00080 0.00220
O33 -0.00060 0.00146 0.00259
O34 -0.00038 0.00301 -0.00019
O35 0.00147 -0.00419 0.00008
O36 0.00133 -0.00230 -0.00007
K1 0.00087 -0.00230 -0.00157
K2 0.00216 -0.00277 0.00400
V1 -0.11597 -0.11347 -0.05529
V2 0.00246 -0.00225 -0.00774
V3 -0.00734 -0.00938 0.00231
V4 -0.01813 0.03270 0.01691
V5 0.00258 0.00196 -0.00944
V6 -0.00371 0.00039 -0.00212
V7 0.00031 0.00160 0.00033
V8 -0.00025 -0.00213 0.00464
V9 -0.00747 -0.00728 -0.00292
V10 -0.00199 -0.00614 0.00601
V11 -0.00355 0.00219 -0.00724
V12 0.00297 0.00972 -0.00820
Ag1 0.00017 0.00111 -0.00061
Ag2 -0.00083 0.00137 -0.00025
Ag3 0.00079 0.00368 0.00105
Ag4 -0.00012 -0.00018 0.00096
Au1 0.00060 -0.00018 -0.00127
Au2 0.00134 0.00176 0.00135
Au3 -0.00083 0.00141 0.00050
Au4 -0.00012 0.00149 0.00074
Tl1 -0.00170 0.00485 -0.00146
Tl2 -0.00306 0.00109 0.00113

O8 moved by -0.00370 -0.00543 0.01348
O1 -0.00432 0.00828 0.01129
O2 0.00223 0.00329 0.00073
O3 0.00198 0.00108 -0.00259
O4 0.00093 0.00131 -0.00144
O5 -0.00346 0.00077 -0.00313
O6 0.00217 0.00128 -0.00091
O7 -0.02001 -0.00863 0.00064
O8 0.03539 0.03412 -0.05348
O9 0.00088 0.00177 -0.00306
O10 0.00033 0.00122 0.00107
O11 0.00085 0.00017 -0.00046
O12 0.00118 -0.00068 -0.00025
O13 -0.00066 -0.00069 0.00305
O14 0.00240 0.00034 0.00096
O15 0.00055 0.00210 0.00041
O16 0.00099 -0.00026 0.00217
O17 -0.00023 -0.00117 0.00088
O18 0.00251 -0.00185 0.00188
O19 -0.00129 -0.00353 0.00479
O20 -0.00421 -0.00227 -0.00051
O21 -0.00076 0.00198 0.00099
O22 0.00101 0.00122 0.00145
O23 0.00037 0.00153 0.00241
O24 0.00065 -0.00119 0.00071
O25 0.00002 -0.01294 0.00291
O26 0.00110 0.00266 -0.00076
O27 0.00013 0.00308 0.00157
O28 0.00022 -0.00108 0.00073
O29 0.00140 -0.00166 0.00057
O30 0.00435 -0.00290 0.00399
O31 0.01576 0.00145 0.00815
O32 0.00405 -0.00283 0.00256
O33 -0.00004 0.00022 0.00130
O34 0.00001 0.00392 0.00128
O35 0.00053 -0.00079 0.00029
O36 0.00088 -0.00133 -0.00103
K1 -0.00242 -0.00207 0.00166
K2 0.00432 -0.00123 0.00828
V1 -0.03002 -0.02318 0.02780
V2 0.00022 -0.00380 -0.00064
V3 -0.00088 -0.00345 -0.00050
V4 -0.00380 -0.00399 0.01298
V5 0.00441 0.00131 -0.00735
V6 -0.00474 -0.00006 -0.00449
V7 0.00093 0.00162 -0.00099
V8 0.00132 0.00084 -0.00705
V9 -0.00494 -0.00418 -0.01003
V10 -0.00626 -0.00366 -0.00211
V11 -0.00146 0.00337 0.00252
V12 0.00096 0.00703 -0.00450
Ag1 0.00036 0.00056 -0.00165
Ag2 -0.00025 0.00038 0.00013
Ag3 -0.00051 0.00067 -0.00050
Ag4 -0.00014 0.00015 0.00064
Au1 0.00042 0.00027 -0.00219
Au2 -0.00126 0.00015 0.00006
Au3 -0.00165 0.00033 -0.00014
Au4 -0.00061 0.00072 0.00043
Tl1 -0.00131 0.00177 0.00063
Tl2 -0.00061 -0.00147 -0.00210

O8 moved by 0.00370 0.00543 -0.01348
O1 0.00771 -0.00257 -0.00951
O2 0.00359 0.00235 0.00223
O3 -0.00311 0.00281 0.00440
O4 0.00019 0.00063 0.00181
O5 -0.00211 -0.00081 0.00086
O6 0.00489 -0.00072 0.00114
O7 0.02081 0.00814 -0.00098
O8 -0.04417 -0.03988 0.05072
O9 0.00090 -0.00228 0.00409
O10 0.00023 0.00224 0.00182
O11 0.00080 0.00075 -0.00004
O12 0.00150 -0.00171 -0.00017
O13 0.00045 0.00128 -0.00192
O14 0.00023 0.00054 -0.00133
O15 0.00034 0.00336 0.00014
O16 -0.00007 -0.00071 0.00039
O17 0.00241 0.00079 -0.00142
O18 0.00089 -0.00050 0.00069
O19 0.00009 -0.00092 -0.00202
O20 -0.00378 -0.00115 -0.00278
O21 0.00060 0.00242 -0.00041
O22 0.00095 0.00175 0.00104
O23 0.00110 -0.00077 -0.00010
O24 0.00085 -0.00154 0.00024
O25 -0.00528 0.01331 -0.00595
O26 0.00190 0.00349 -0.00148
O27 0.00099 0.00091 0.00023
O28 0.00139 0.00051 0.00044
O29 0.00085 -0.00064 -0.00335
O30 0.00349 -0.00192 0.00255
O31 -0.01510 -0.00530 -0.00999
O32 0.00012 -0.00219 -0.00427
O33 -0.00085 0.00122 -0.00127
O34 0.00058 0.00227 0.00128
O35 0.00013 0.00204 0.00047
O36 0.00009 -0.00032 -0.00035
K1 0.00275 0.00098 -0.00295
K2 -0.00401 0.00008 -0.00694
V1 0.03760 0.02355 -0.02546
V2 -0.00735 -0.00427 -0.00563
V3 -0.00511 0.00028 -0.00169
V4 0.00158 0.00356 -0.00662
V5 0.00103 -0.00572 0.00642
V6 -0.00306 -0.00214 -0.00013
V7 0.00189 0.00142 0.00277
V8 -0.00145 -0.00085 0.00407
V9 -0.00176 -0.00486 0.00238
V10 -0.00050 -0.00163 -0.00018
V11 0.00329 0.00093 0.00133
V12 -0.00151 0.00023 0.00494
Ag1 0.00042 0.00110 -0.00108
Ag2 -0.00036 0.00018 -0.00028
Ag3 -0.00050 0.00027 -0.00045
Ag4 -0.00026 -0.00033 0.00179
Au1 0.00026 -0.00056 -0.00006
Au2 -0.00156 0.00001 0.00030
Au3 -0.00120 0.00099 0.00006
Au4 -0.00119 -0.00003 0.00013
Tl1 -0.00050 -0.00165 0.00001
Tl2 -0.00214 0.00168 0.00012

O9 moved by 0.01500 -0.00003 -0.00002
O1 -0.00261 -0.00526 0.02804
O2 0.02105 0.01786 -0.00741
O3 -0.00149 -0.00607 -0.00263
O4 0.02426 -0.00526 0.00140
O5 -0.00286 0.00330 0.00242
O6 0.00503 0.00138 0.00072
O7 -0.00543 0.00263 0.00271
O8 0.00925 -0.02140 -0.00545
O9 -0.17162 -0.02786 0.05478
O10 -0.00090 0.00434 0.00243
O11 -0.00107 0.00944 0.00320
O12 0.00988 -0.01648 -0.01629
O13 -0.00244 -0.00027 -0.00590
O14 0.00233 0.00148 -0.00038
O15 -0.00024 0.00409 0.00108
O16 -0.00025 -0.00017 0.00152
O17 0.00077 0.00214 -0.00135
O18 0.00258 -0.00099 0.00191
O19 -0.00087 -0.00055 0.00016
O20 -0.00482 -0.00162 -0.00164
O21 -0.00749 0.01328 -0.02110
O22 0.00204 0.00260 0.00189
O23 -0.00070 0.00133 0.00118
O24 0.00135 -0.00190 -0.00141
O25 0.02942 0.02678 -0.03805
O26 0.00159 -0.00325 0.01263
O27 0.00083 0.00136 0.00013
O28 0.00325 0.00028 0.00001
O29 0.00039 -0.00056 -0.00177
O30 0.00405 -0.00204 0.00313
O31 -0.00099 -0.00433 -0.01192
O32 0.00175 -0.00296 -0.00207
O33 -0.00563 0.00061 0.00282
O34 -0.00009 0.00392 0.00157
O35 -0.00006 0.00220 -0.00025
O36 -0.00109 -0.00583 0.00232
K1 -0.00350 -0.00010 -0.00123
K2 -0.00209 0.00013 -0.00021
V1 0.02265 0.01837 0.00758
V2 -0.00156 -0.01431 -0.00568
V3 0.05850 0.00063 -0.02045
V4 -0.00729 0.01184 0.00141
V5 0.00449 -0.00492 -0.00184
V6 -0.00482 -0.00335 -0.00177
V7 -0.00329 0.00028 0.00813
V8 0.00754 0.00230 -0.00522
V9 -0.00382 -0.00585 0.00050
V10 -0.00044 -0.00416 -0.00383
V11 0.03757 0.00382 0.00112
V12 -0.00160 -0.00096 0.01498
Ag1 -0.00007 0.00184 -0.00007
Ag2 0.00044 0.00269 -0.00014
Ag3 0.00033 0.00134 0.00012
Ag4 -0.00116 0.00080 0.00103
Au1 0.00011 -0.00023 -0.00104
Au2 -0.00390 -0.00145 -0.00074
Au3 -0.00162 0.00058 -0.00015
Au4 -0.00157 -0.00009 -0.00001
Tl1 -0.00195 -0.00131 -0.00045
Tl2 -0.00214 -0.00003 -0.00041

O9 moved by -0.01500 0.00003 0.00002
O1 0.00596 0.01078 -0.02653
O2 -0.01595 -0.01285 0.01065
O3 0.00055 0.00956 0.00427
O4 -0.02258 0.00711 -0.00105
O5 -0.00284 -0.00329 -0.00479
O6 0.00205 -0.00085 -0.00050
O7 0.00677 -0.00274 -0.00325
O8 -0.01394 0.01754 0.00389
O9 0.16981 0.02751 -0.05820
O10 0.00147 -0.00092 0.00046
O11 0.00257 -0.00825 -0.00365
O12 -0.00730 0.01453 0.01624
O13 0.00222 0.00082 0.00705
O14 0.00028 -0.00061 0.00002
O15 0.00111 0.00141 -0.00052
O16 0.00117 -0.00081 0.00103
O17 0.00145 -0.00256 0.00082
O18 0.00081 -0.00136 0.00067
O19 -0.00031 -0.00392 0.00265
O20 -0.00316 -0.00180 -0.00164
O21 0.00733 -0.00912 0.02215
O22 -0.00009 0.00043 0.00062
O23 0.00220 -0.00061 0.00112
O24 0.00014 -0.00086 0.00239
O25 -0.03405 -0.02613 0.03430
O26 0.00133 0.00941 -0.01508
O27 0.00028 0.00268 0.00169
O28 -0.00166 -0.00086 0.00117
O29 0.00189 -0.00175 -0.00096
O30 0.00380 -0.00277 0.00342
O31 0.00182 0.00060 0.01047
O32 0.00243 -0.00206 0.00043
O33 0.00446 0.00078 -0.00250
O34 0.00067 0.00231 0.00098
O35 0.00072 -0.00099 0.00100
O36 0.00217 0.00398 -0.00367
K1 0.00360 -0.00109 0.00006
K2 0.00212 -0.00124 0.00121
V1 -0.01869 -0.02037 -0.00624
V2 -0.00570 0.00646 -0.00057
V3 -0.06493 -0.00452 0.02047
V4 0.00773 -0.01063 0.00663
V5 0.00092 0.00048 0.00099
V6 -0.00297 0.00112 -0.00292
V7 0.00617 0.00290 -0.00661
V8 -0.00780 -0.00231 0.00231
V9 -0.00289 -0.00324 -0.00828
V10 -0.00640 -0.00124 0.00155
V11 -0.03484 0.00015 0.00312
V12 0.00115 0.00833 -0.01452
Ag1 0.00086 -0.00020 -0.00272
Ag2 -0.00106 -0.00218 0.00003
Ag3 -0.00132 -0.00038 -0.00106
Ag4 0.00076 -0.00099 0.00140
Au1 0.00059 -0.00006 -0.00121
Au2 0.00102 0.00157 0.00108
Au3 -0.00122 0.00074 0.00007
Au4 -0.00022 0.00079 0.00057
Tl1 0.00012 0.00139 0.00108
Tl2 -0.00061 0.00020 -0.00156

O9 moved by -0.00061 0.01499 0.00003
O1 -0.00564 -0.00348 -0.01094
O2 0.01300 0.00802 -0.00147
O3 -0.00076 0.01615 0.00702
O4 0.01121 -0.00059 0.00168
O5 0.00284 0.00432 0.00543
O6 0.00412 0.00103 0.00030
O7 0.00318 0.03002 -0.02063
O8 -0.01443 0.00523 0.00099
O9 -0.02064 -0.15217 0.09665
O10 -0.00052 0.00596 0.00282
O11 0.00808 0.00651 0.00501
O12 -0.00526 -0.00984 0.01004
O13 0.00205 0.00262 -0.00589
O14 0.00138 -0.00017 -0.00239
O15 -0.00035 0.00567 0.00012
O16 -0.00053 -0.00038 0.00025
O17 0.00253 0.00152 -0.00223
O18 0.00187 -0.00117 0.00151
O19 0.00157 -0.00240 -0.00123
O20 -0.00595 -0.00216 -0.00368
O21 -0.00017 0.00571 -0.00974
O22 0.00140 0.00246 0.00151
O23 0.00040 0.00072 0.00092
O24 0.00087 0.00024 -0.00118
O25 0.02356 0.00866 -0.01941
O26 -0.00779 -0.00626 -0.00837
O27 0.00002 0.00161 0.00115
O28 0.00287 -0.00007 0.00045
O29 0.00143 -0.00255 -0.00130
O30 0.00526 -0.00399 0.00367
O31 -0.00185 -0.00301 0.01726
O32 0.00160 -0.00487 -0.00232
O33 0.01240 0.00450 -0.01848
O34 0.00063 0.00302 0.00205
O35 0.00018 0.00340 0.00054
O36 -0.00565 0.02718 -0.01229
K1 0.00042 0.00122 -0.00141
K2 0.00012 -0.00024 0.00133
V1 0.00425 -0.03199 -0.01957
V2 -0.00612 -0.01258 -0.00410
V3 0.00931 0.03064 -0.00991
V4 -0.00964 0.03078 0.00035
V5 0.00223 -0.00737 0.01137
V6 -0.00495 -0.00164 -0.00055
V7 -0.00029 -0.00317 0.01354
V8 0.00013 -0.00182 0.00474
V9 -0.00120 0.00052 -0.00482
V10 -0.00725 0.00347 -0.00652
V11 -0.01064 0.05357 -0.02410
V12 -0.00537 -0.00023 0.00778
Ag1 0.00035 0.00029 -0.00169
Ag2 0.00196 -0.00454 -0.00316
Ag3 -0.00108 -0.00283 -0.00042
Ag4 0.00039 0.00006 0.00257
Au1 0.00024 -0.00037 -0.00088
Au2 -0.00175 -0.00140 -0.00069
Au3 -0.00145 0.00038 -0.00016
Au4 -0.00125 -0.00087 -0.00023
Tl1 -0.00075 -0.00244 0.00028
Tl2 -0.00061 -0.00084 -0.00152

O9 moved by 0.00061 -0.01499 -0.00003
O1 0.00907 0.00924 0.01219
O2 -0.00723 -0.00235 0.00455
O3 -0.00018 -0.01312 -0.00552
O4 -0.01011 0.00265 -0.00129
O5 -0.00875 -0.00447 -0.00783
O6 0.00291 -0.00046 -0.00007
O7 -0.00202 -0.03114 0.02082
O8 0.00962 -0.00852 -0.00244
O9 0.02102 0.15130 -0.09282
O10 0.00104 -0.00248 0.00010
O11 -0.00624 -0.00538 -0.00535
O12 0.00794 0.00748 -0.01041
O13 -0.00223 -0.00200 0.00694
O14 0.00124 0.00106 0.00198
O15 0.00124 -0.00022 0.00045
O16 0.00139 -0.00059 0.00227
O17 -0.00035 -0.00190 0.00172
O18 0.00153 -0.00117 0.00106
O19 -0.00279 -0.00205 0.00403
O20 -0.00200 -0.00123 0.00041
O21 -0.00007 -0.00120 0.01003
O22 0.00055 0.00049 0.00098
O23 0.00108 0.00000 0.00135
O24 0.00064 -0.00298 0.00209
O25 -0.02854 -0.00871 0.01640
O26 0.01058 0.01222 0.00611
O27 0.00110 0.00239 0.00066
O28 -0.00126 -0.00051 0.00073
O29 0.00085 0.00025 -0.00152
O30 0.00258 -0.00083 0.00286
O31 0.00281 -0.00068 -0.01892
O32 0.00260 -0.00016 0.00069
O33 -0.01319 -0.00299 0.01834
O34 -0.00003 0.00316 0.00049
O35 0.00053 -0.00223 0.00021
O36 0.00642 -0.02782 0.01034
K1 -0.00033 -0.00241 0.00017
K2 -0.00012 -0.00091 -0.00032
V1 -0.00031 0.03017 0.02095
V2 -0.00094 0.00450 -0.00233
V3 -0.01507 -0.03389 0.00778
V4 0.00822 -0.03111 0.00629
V5 0.00324 0.00292 -0.01243
V6 -0.00284 -0.00055 -0.00405
V7 0.00304 0.00618 -0.01160
V8 -0.00024 0.00179 -0.00753
V9 -0.00554 -0.00956 -0.00287
V10 0.00040 -0.00875 0.00436
V11 0.01251 -0.04865 0.02559
V12 0.00478 0.00756 -0.00735
Ag1 0.00042 0.00137 -0.00103
Ag2 -0.00254 0.00511 0.00294
Ag3 0.00010 0.00374 -0.00048
Ag4 -0.00078 -0.00026 -0.00011
Au1 0.00046 0.00008 -0.00136
Au2 -0.00108 0.00156 0.00105
Au3 -0.00138 0.00095 0.00009
Au4 -0.00053 0.00157 0.00079
Tl1 -0.00109 0.00257 0.00032
Tl2 -0.00216 0.00103 -0.00044

O9 moved by -0.00370 -0.00543 0.01348
O1 0.03028 -0.00122 0.04976
O2 -0.02454 -0.01957 -0.00663
O3 -0.00022 0.00070 -0.00067
O4 -0.00126 0.00183 -0.00108
O5 -0.00070 0.00225 -0.00910
O6 0.00390 -0.00199 -0.00119
O7 0.00443 -0.02808 0.00822
O8 -0.00338 0.00007 -0.00464
O9 0.10690 0.14829 -0.36016
O10 0.00325 -0.00498 -0.00161
O11 0.00163 0.00168 -0.00353
O12 -0.01340 0.02880 0.01936
O13 -0.00425 -0.00611 0.01817
O14 -0.00023 -0.00059 0.00421
O15 0.00124 0.00026 0.00017
O16 0.00586 -0.00124 0.00545
O17 0.00029 -0.00399 0.00122
O18 0.00123 -0.00144 0.00142
O19 -0.00230 -0.00483 0.00840
O20 -0.00143 -0.00336 0.00136
O21 0.00477 -0.01628 0.03866
O22 -0.00063 0.00446 0.00249
O23 0.00161 0.00114 0.00364
O24 -0.00051 -0.00386 0.00595
O25 -0.05096 -0.02692 0.02096
O26 0.02278 0.01273 0.02006
O27 -0.00057 0.00534 0.00307
O28 -0.00261 -0.00085 0.00073
O29 0.00093 -0.00094 0.00485
O30 0.00390 -0.00064 0.00386
O31 -0.00733 0.01436 0.02145
O32 0.00125 -0.00067 0.00080
O33 -0.02247 -0.00833 0.03419
O34 0.00001 0.00622 0.00206
O35 -0.00077 -0.00201 0.00065
O36 0.00821 -0.03297 -0.00325
K1 0.00079 -0.00261 0.00309
K2 0.00145 0.00053 -0.00024
V1 -0.00365 -0.00698 0.02078
V2 -0.00810 0.01336 0.00780
V3 -0.06780 -0.01893 0.08491
V4 -0.00764 -0.01358 0.03735
V5 0.00225 0.00616 -0.01055
V6 -0.00198 -0.00163 -0.00954
V7 0.01048 0.01390 -0.03036
V8 -0.00354 0.00627 -0.02481
V9 -0.00022 -0.00704 -0.01474
V10 -0.00466 -0.01513 -0.00332
V11 0.01509 -0.04519 0.07173
V12 0.00879 0.01012 -0.01625
Ag1 0.00140 -0.00051 -0.00453
Ag2 -0.00115 -0.00191 0.00437
Ag3 -0.00052 0.00284 -0.00150
Ag4 -0.00152 0.00071 -0.00202
Au1 0.00045 0.00052 -0.00231
Au2 -0.00061 -0.00056 0.00005
Au3 -0.00222 -0.00010 -0.00059
Au4 -0.00042 0.00170 0.00090
Tl1 -0.00044 0.00080 0.00227
Tl2 -0.00112 0.00000 -0.00174

O9 moved by 0.00370 0.00543 -0.01348
O1 -0.02587 0.00696 -0.04781
O2 0.02935 0.02450 0.00910
O3 -0.00070 0.00330 0.00256
O4 0.00159 0.00039 0.00144
O5 -0.00481 -0.00213 0.00686
O6 0.00310 0.00250 0.00140
O7 -0.00296 0.02754 -0.00887
O8 -0.00195 -0.00294 0.00332
O9 -0.09887 -0.15221 0.36080
O10 -0.00268 0.00845 0.00451
O11 -0.00012 -0.00107 0.00290
O12 0.01570 -0.02977 -0.01934
O13 0.00411 0.00671 -0.01703
O14 0.00281 0.00141 -0.00465
O15 -0.00035 0.00519 0.00037
O16 -0.00490 0.00024 -0.00288
O17 0.00195 0.00355 -0.00176
O18 0.00214 -0.00092 0.00112
O19 0.00115 0.00034 -0.00562
O20 -0.00655 -0.00004 -0.00468
O21 -0.00487 0.02043 -0.03757
O22 0.00257 -0.00154 -0.00003
O23 -0.00009 -0.00040 -0.00135
O24 0.00200 0.00120 -0.00498
O25 0.04686 0.02740 -0.02376
O26 -0.02076 -0.00697 -0.02292
O27 0.00168 -0.00134 -0.00125
O28 0.00421 0.00025 0.00046
O29 0.00137 -0.00142 -0.00763
O30 0.00396 -0.00424 0.00269
O31 0.00836 -0.01854 -0.02301
O32 0.00295 -0.00438 -0.00240
O33 0.02191 0.00992 -0.03465
O34 0.00060 -0.00005 0.00050
O35 0.00145 0.00324 0.00014
O36 -0.00756 0.03256 0.00241
K1 -0.00062 0.00142 -0.00433
K2 -0.00135 -0.00169 0.00129
V1 0.00715 0.00361 -0.02014
V2 0.00078 -0.02117 -0.01395
V3 0.05483 0.01221 -0.07597
V4 0.00781 0.01342 -0.03039
V5 0.00312 -0.01061 0.00981
V6 -0.00581 -0.00047 0.00496
V7 -0.00761 -0.01088 0.03216
V8 0.00325 -0.00632 0.02204
V9 -0.00652 -0.00194 0.00693
V10 -0.00230 0.01006 0.00099
V11 -0.01396 0.05563 -0.07912
V12 -0.00933 -0.00272 0.01650
Ag1 -0.00060 0.00210 0.00170
Ag2 0.00049 0.00242 -0.00455
Ag3 -0.00052 -0.00203 0.00057
Ag4 0.00118 -0.00097 0.00452
Au1 0.00025 -0.00080 0.00008
Au2 -0.00214 0.00076 0.00034
Au3 -0.00062 0.00141 0.00051
Au4 -0.00136 -0.00102 -0.00035
Tl1 -0.00134 -0.00067 -0.00165
Tl2 -0.00160 0.00016 -0.00027

O10 moved by 0.01500 -0.00003 -0.00002
O1 0.00086 0.00289 0.00091
O2 -0.00303 -0.00771 -0.00424
O3 0.00365 0.00944 0.00244
O4 0.00111 0.00090 0.00032
O5 -0.01130 0.00038 0.00578
O6 0.01673 -0.02441 -0.00686
O7 -0.00005 0.00259 0.00227
O8 -0.00009 -0.00038 0.00051
O9 -0.00039 -0.00106 0.00319
O10 -0.12824 -0.00767 -0.00833
O11 0.00132 0.00058 -0.00017
O12 0.00138 -0.00153 -0.00108
O13 0.00025 0.00043 0.00045
O14 0.00099 0.00021 -0.00094
O15 0.00178 0.00686 0.00464
O16 0.00006 -0.00059 0.00114
O17 -0.00360 0.00075 -0.01234
O18 0.00139 -0.00106 0.00093
O19 -0.00134 -0.00227 0.00117
O20 -0.00311 -0.00138 -0.00114
O21 -0.00040 0.00278 -0.00091
O22 0.00063 0.00256 0.00196
O23 0.00054 0.00093 0.00164
O24 0.00074 -0.00066 0.00159
O25 -0.00182 0.00026 -0.00119
O26 0.00023 0.00248 -0.00160
O27 0.00105 0.00148 0.00092
O28 -0.00289 0.00246 0.00340
O29 0.00101 -0.00098 -0.00267
O30 0.00324 -0.00267 0.00308
O31 0.00030 -0.00190 -0.00185
O32 0.00258 -0.00227 -0.00058
O33 0.00052 0.00114 -0.00135
O34 -0.00014 0.00553 0.00100
O35 -0.00021 0.00016 -0.00008
O36 0.00118 -0.00869 -0.00222
K1 -0.00026 0.00037 -0.00117
K2 -0.00083 -0.00024 0.00124
V1 0.00233 -0.00739 -0.00076
V2 0.05179 -0.04182 -0.01594
V3 0.00602 0.00096 0.00052
V4 -0.00158 -0.00045 0.00220
V5 0.00611 -0.00523 -0.00371
V6 -0.00518 -0.00343 0.00216
V7 0.00143 0.00117 0.00278
V8 0.00069 -0.00061 -0.00117
V9 -0.00410 -0.00426 -0.00305
V10 -0.00208 -0.00279 -0.00301
V11 0.00021 0.00642 0.00266
V12 -0.00521 0.00555 -0.00025
Ag1 0.00027 0.00092 -0.00101
Ag2 -0.00233 0.00184 -0.00187
Ag3 -0.00100 0.00091 -0.00269
Ag4 0.00008 0.00009 0.00152
Au1 0.00038 -0.00008 -0.00122
Au2 -0.00113 0.00044 -0.00041
Au3 -0.00174 0.00062 -0.00008
Au4 0.07626 0.06891 0.03558
Tl1 -0.00270 -0.00076 -0.00011
Tl2 -0.00237 -0.00065 -0.00197

O10 moved by -0.01500 0.00003 0.00002
O1 0.00265 0.00269 0.00067
O2 0.00870 0.01301 0.00703
O3 -0.00446 -0.00582 -0.00077
O4 0.00006 0.00110 0.00008
O5 0.00542 -0.00066 -0.00808
O6 -0.01045 0.02567 0.00717
O7 0.00136 -0.00283 -0.00254
O8 -0.00496 -0.00295 -0.00197
O9 0.00199 0.00063 -0.00210
O10 0.12962 0.01491 0.01351
O11 0.00032 0.00032 -0.00033
O12 0.00129 -0.00088 0.00064
O13 -0.00045 0.00016 0.00068
O14 0.00163 0.00067 0.00054
O15 -0.00087 -0.00133 -0.00398
O16 0.00085 -0.00039 0.00141
O17 0.00582 -0.00124 0.01155
O18 0.00202 -0.00129 0.00164
O19 0.00013 -0.00218 0.00159
O20 -0.00486 -0.00203 -0.00213
O21 0.00024 0.00163 0.00148
O22 0.00132 0.00042 0.00052
O23 0.00094 -0.00022 0.00064
O24 0.00075 -0.00204 -0.00059
O25 -0.00335 -0.00015 -0.00180
O26 0.00272 0.00366 -0.00065
O27 0.00006 0.00254 0.00088
O28 0.00455 -0.00331 -0.00238
O29 0.00126 -0.00132 -0.00014
O30 0.00460 -0.00215 0.00345
O31 0.00065 -0.00191 0.00017
O32 0.00161 -0.00276 -0.00105
O33 -0.00138 0.00034 0.00135
O34 0.00072 0.00070 0.00151
O35 0.00092 0.00105 0.00083
O36 -0.00018 0.00689 0.00082
K1 0.00034 -0.00158 -0.00004
K2 0.00084 -0.00090 -0.00025
V1 0.00127 0.00586 0.00216
V2 -0.05767 0.03347 0.00954
V3 -0.01174 -0.00407 -0.00270
V4 -0.00063 0.00002 0.00415
V5 -0.00060 0.00077 0.00273
V6 -0.00266 0.00118 -0.00669
V7 0.00142 0.00185 -0.00096
V8 -0.00084 0.00060 -0.00177
V9 -0.00264 -0.00483 -0.00462
V10 -0.00471 -0.00252 0.00075
V11 0.00162 -0.00212 0.00124
V12 0.00462 0.00168 0.00065
Ag1 0.00051 0.00075 -0.00172
Ag2 0.00171 -0.00126 0.00167
Ag3 0.00017 -0.00004 0.00147
Ag4 -0.00048 -0.00028 0.00090
Au1 0.00032 -0.00022 -0.00103
Au2 -0.00171 -0.00028 0.00077
Au3 -0.00109 0.00070 0.00003
Au4 -0.07975 -0.07144 -0.03663
Tl1 0.00084 0.00090 0.00074
Tl2 -0.00040 0.00088 -0.00001

O10 moved by -0.00061 0.01499 0.00003
O1 0.00454 0.00418 0.00208
O2 0.01646 0.02648 0.01401
O3 0.00052 -0.00284 -0.00093
O4 0.00090 0.00217 -0.00015
O5 0.01268 0.04695 -0.04157
O6 -0.04499 0.00413 -0.00421
O7 0.00734 0.00254 0.00415
O8 -0.00372 0.00016 -0.00089
O9 0.00351 0.00417 -0.00460
O10 -0.00089 -0.37008 -0.12434
O11 0.00063 0.00056 -0.00069
O12 0.00050 0.00327 0.00203
O13 0.00026 -0.00088 0.00729
O14 0.00279 0.00238 0.00294
O15 0.00047 -0.00404 -0.00418
O16 0.00243 -0.00035 0.00343
O17 0.00028 -0.00622 0.03939
O18 0.00113 -0.00231 0.00139
O19 0.00014 -0.00241 0.00486
O20 -0.00345 -0.00077 -0.00030
O21 0.00062 0.00212 0.00482
O22 0.00300 -0.00602 -0.00259
O23 0.00108 -0.00084 0.00078
O24 0.00046 -0.00087 0.00109
O25 -0.00041 0.00320 -0.00585
O26 0.00505 0.00876 -0.00020
O27 0.00200 0.00047 0.00153
O28 0.02119 0.00184 0.01043
O29 0.00378 0.00052 -0.00260
O30 0.00110 -0.00175 0.00221
O31 0.00207 0.00133 -0.00281
O32 0.00273 -0.00040 0.00033
O33 0.00071 0.00168 0.00376
O34 0.00175 -0.00503 -0.00261
O35 0.00038 -0.00230 -0.00023
O36 -0.00681 0.01417 0.00523
K1 0.00144 -0.00525 0.00109
K2 0.00167 -0.00207 -0.00199
V1 -0.00612 -0.00113 0.00343
V2 -0.04392 0.20822 0.06499
V3 -0.02086 -0.01317 -0.00828
V4 -0.00245 -0.00371 0.00688
V5 -0.00684 0.00276 -0.00602
V6 0.00125 0.01063 -0.01364
V7 -0.00063 -0.00038 -0.00595
V8 -0.00198 0.00146 -0.00677
V9 -0.00505 -0.00478 -0.00475
V10 -0.00729 -0.00884 0.02850
V11 -0.00057 -0.01144 -0.00038
V12 -0.01505 0.00340 -0.00533
Ag1 0.00046 0.00080 -0.00166
Ag2 0.00044 0.00078 -0.00063
Ag3 0.00170 0.00184 -0.00200
Ag4 0.00095 -0.00110 -0.00116
Au1 0.00063 -0.00027 -0.00123
Au2 -0.00014 0.00114 -0.00096
Au3 -0.00130 0.00070 0.00132
Au4 0.06294 0.09004 0.03842
Tl1 0.00082 0.00384 0.00125
Tl2 -0.00035 0.00261 0.00191

O10 moved by 0.00061 -0.01499 -0.00003
O1 -0.00097 0.00141 -0.00050
O2 -0.01046 -0.02035 -0.01085
O3 -0.00151 0.00611 0.00255
O4 0.00027 -0.00016 0.00054
O5 -0.01795 -0.04588 0.03792
O6 0.05028 -0.00397 0.00405
O7 -0.00598 -0.00289 -0.00448
O8 -0.00143 -0.00352 -0.00061
O9 -0.00185 -0.00456 0.00561
O10 0.01295 0.36033 0.12302
O11 0.00097 0.00040 0.00021
O12 0.00217 -0.00550 -0.00240
O13 -0.00046 0.00147 -0.00618
O14 -0.00017 -0.00150 -0.00331
O15 0.00042 0.00940 0.00462
O16 -0.00150 -0.00064 -0.00088
O17 0.00202 0.00527 -0.03950
O18 0.00225 -0.00005 0.00118
O19 -0.00131 -0.00203 -0.00205
O20 -0.00454 -0.00265 -0.00298
O21 -0.00076 0.00226 -0.00419
O22 -0.00101 0.00887 0.00503
O23 0.00041 0.00156 0.00150
O24 0.00104 -0.00185 -0.00015
O25 -0.00476 -0.00310 0.00289
O26 -0.00202 -0.00253 -0.00203
O27 -0.00087 0.00352 0.00028
O28 -0.02005 -0.00260 -0.00952
O29 -0.00144 -0.00279 -0.00025
O30 0.00666 -0.00307 0.00430
O31 -0.00107 -0.00512 0.00114
O32 0.00147 -0.00461 -0.00196
O33 -0.00159 -0.00023 -0.00373
O34 -0.00110 0.01099 0.00507
O35 0.00029 0.00356 0.00099
O36 0.00778 -0.01583 -0.00664
K1 -0.00133 0.00398 -0.00228
K2 -0.00163 0.00091 0.00294
V1 0.00963 -0.00009 -0.00200
V2 0.03166 -0.19680 -0.06255
V3 0.01467 0.00981 0.00592
V4 0.00024 0.00322 -0.00052
V5 0.01219 -0.00703 0.00519
V6 -0.00901 -0.01267 0.00898
V7 0.00347 0.00341 0.00771
V8 0.00180 -0.00147 0.00381
V9 -0.00171 -0.00427 -0.00292
V10 0.00039 0.00358 -0.03010
V11 0.00241 0.01555 0.00424
V12 0.01437 0.00386 0.00571
Ag1 0.00032 0.00086 -0.00107
Ag2 -0.00087 -0.00066 0.00079
Ag3 -0.00250 -0.00101 0.00091
Ag4 -0.00135 0.00090 0.00359
Au1 0.00008 -0.00002 -0.00102
Au2 -0.00270 -0.00098 0.00131
Au3 -0.00153 0.00063 -0.00135
Au4 -0.06981 -0.09526 -0.04147
Tl1 -0.00259 -0.00365 -0.00064
Tl2 -0.00238 -0.00238 -0.00380

O10 moved by -0.00370 -0.00543 0.01348
O1 0.00186 0.00273 0.00090
O2 0.00313 0.00318 0.00204
O3 -0.00339 -0.00350 -0.00120
O4 0.00011 0.00081 -0.00018
O5 -0.00492 -0.02497 0.00244
O6 0.00330 0.00542 -0.00548
O7 0.00159 0.00101 -0.00348
O8 -0.00389 -0.00287 -0.00177
O9 0.00103 -0.00033 -0.00058
O10 0.02554 0.02596 -0.05498
O11 0.00075 -0.00003 -0.00039
O12 0.00192 -0.00004 -0.00071
O13 0.00002 0.00061 0.00068
O14 0.00175 0.00141 0.00125
O15 0.00286 0.00615 0.00327
O16 0.00122 -0.00010 0.00130
O17 0.00041 0.01373 0.02325
O18 0.00097 -0.00119 0.00108
O19 -0.00055 -0.00269 0.00359
O20 -0.00240 -0.00060 -0.00044
O21 0.00003 0.00288 0.00084
O22 -0.00024 0.00095 0.00285
O23 0.00090 0.00049 0.00130
O24 0.00041 -0.00096 -0.00016
O25 -0.00261 0.00004 -0.00222
O26 0.00093 0.00178 -0.00094
O27 0.00050 0.00183 0.00124
O28 0.00254 0.00304 -0.00909
O29 -0.00043 -0.00308 0.00411
O30 0.00533 -0.00276 0.00395
O31 -0.00027 -0.00262 0.00039
O32 0.00208 -0.00259 -0.00049
O33 -0.00060 0.00047 0.00049
O34 0.00074 0.00133 0.00254
O35 0.00055 0.00105 0.00011
O36 0.00157 0.00079 -0.00442
K1 -0.00011 -0.00039 -0.00040
K2 0.00029 -0.00092 0.00054
V1 0.00255 0.00323 0.00416
V2 -0.01529 -0.01105 0.03148
V3 -0.00369 -0.00210 -0.00024
V4 -0.00075 0.00066 0.00410
V5 -0.00183 -0.00627 -0.00225
V6 0.00022 0.00202 -0.01216
V7 0.00088 0.00052 -0.00063
V8 -0.00115 -0.00071 -0.00210
V9 -0.00289 -0.00376 -0.00602
V10 -0.00211 0.00269 -0.01135
V11 0.00180 0.00251 0.00276
V12 0.00007 0.00299 0.00061
Ag1 0.00049 0.00106 -0.00196
Ag2 0.00034 -0.00206 0.00553
Ag3 -0.00327 -0.00073 0.00396
Ag4 -0.00023 -0.00007 0.00114
Au1 0.00024 0.00012 -0.00153
Au2 -0.00206 -0.00006 0.00168
Au3 -0.00112 -0.00019 0.00227
Au4 -0.01299 -0.01500 0.00981
Tl1 -0.00033 0.00025 0.00107
Tl2 -0.00183 0.00000 -0.00148

O10 moved by 0.00370 0.00543 -0.01348
O1 0.00164 0.00283 0.00067
O2 0.00248 0.00211 0.00074
O3 0.00252 0.00710 0.00291
O4 0.00106 0.00117 0.00057
O5 -0.00093 0.02512 -0.00444
O6 0.00397 -0.00490 0.00567
O7 -0.00036 -0.00134 0.00311
O8 -0.00115 -0.00048 0.00031
O9 0.00057 -0.00013 0.00171
O10 -0.02660 -0.02202 0.05812
O11 0.00086 0.00097 -0.00010
O12 0.00078 -0.00241 0.00027
O13 -0.00021 -0.00001 0.00039
O14 0.00085 -0.00054 -0.00167
O15 -0.00192 -0.00057 -0.00262
O16 -0.00032 -0.00088 0.00124
O17 0.00182 -0.01370 -0.02381
O18 0.00243 -0.00113 0.00148
O19 -0.00065 -0.00177 -0.00085
O20 -0.00557 -0.00281 -0.00285
O21 -0.00019 0.00153 -0.00030
O22 0.00212 0.00210 -0.00027
O23 0.00057 0.00025 0.00100
O24 0.00110 -0.00178 0.00111
O25 -0.00257 0.00005 -0.00072
O26 0.00202 0.00434 -0.00131
O27 0.00061 0.00219 0.00057
O28 -0.00114 -0.00385 0.01010
O29 0.00270 0.00079 -0.00691
O30 0.00251 -0.00206 0.00259
O31 0.00122 -0.00121 -0.00204
O32 0.00212 -0.00246 -0.00114
O33 -0.00027 0.00099 -0.00050
O34 -0.00021 0.00505 -0.00001
O35 0.00010 0.00021 0.00065
O36 -0.00059 -0.00254 0.00300
K1 0.00019 -0.00076 -0.00083
K2 -0.00030 -0.00021 0.00049
V1 0.00109 -0.00472 -0.00279
V2 0.00857 0.00146 -0.03847
V3 -0.00200 -0.00094 -0.00190
V4 -0.00144 -0.00109 0.00222
V5 0.00740 0.00178 0.00138
V6 -0.00807 -0.00439 0.00767
V7 0.00197 0.00255 0.00249
V8 0.00101 0.00069 -0.00079
V9 -0.00385 -0.00531 -0.00165
V10 -0.00464 -0.00804 0.00891
V11 0.00004 0.00185 0.00113
V12 -0.00056 0.00430 -0.00017
Ag1 0.00028 0.00060 -0.00076
Ag2 -0.00088 0.00241 -0.00554
Ag3 0.00253 0.00156 -0.00515
Ag4 -0.00018 -0.00010 0.00131
Au1 0.00045 -0.00041 -0.00072
Au2 -0.00080 0.00021 -0.00130
Au3 -0.00173 0.00151 -0.00238
Au4 0.01199 0.01690 -0.00880
Tl1 -0.00151 -0.00016 -0.00046
Tl2 -0.00092 0.00016 -0.00051

O11 moved by 0.01500 -0.00003 -0.00002
O1 -0.00805 0.00342 0.01050
O2 0.00513 0.00378 0.00269
O3 -0.00098 0.00101 0.00013
O4 0.02271 -0.02052 -0.00240
O5 -0.00318 0.00028 -0.00095
O6 0.00568 0.00077 0.00010
O7 -0.00056 -0.00079 0.00203
O8 -0.00638 -0.00812 -0.00436
O9 -0.00100 0.00679 0.00381
O10 0.00077 0.00156 0.00148
O11 -0.13815 0.17027 0.06113
O12 0.00715 0.00838 -0.00259
O13 -0.00085 -0.00010 -0.00089
O14 0.00155 0.00043 -0.00009
O15 0.00120 -0.00846 -0.00356
O16 0.00013 -0.00070 0.00126
O17 0.00190 0.00004 0.00002
O18 0.00255 -0.00145 0.00222
O19 0.00012 -0.00187 0.00002
O20 -0.00565 -0.00255 -0.00255
O21 -0.00068 0.00211 -0.00123
O22 0.00064 0.00153 0.00136
O23 0.00019 0.00147 0.00144
O24 0.00080 -0.00160 0.00035
O25 -0.00559 0.00101 -0.01834
O26 0.00281 0.00389 -0.00073
O27 0.00060 0.00187 0.00052
O28 0.00134 -0.00022 0.00038
O29 0.00116 -0.00093 -0.00145
O30 0.00381 -0.00221 0.00315
O31 -0.00016 -0.00109 -0.00144
O32 0.00173 -0.00284 -0.00163
O33 -0.00204 0.00046 0.00022
O34 0.00024 0.00371 0.00151
O35 -0.00035 0.00131 0.00051
O36 0.00122 0.00392 0.00884
K1 -0.00098 -0.00021 0.00026
K2 -0.00044 0.00045 -0.00030
V1 0.00798 0.00031 0.00147
V2 -0.00504 -0.00420 -0.00411
V3 -0.00216 -0.00876 -0.00107
V4 0.11084 -0.15966 -0.04852
V5 0.00192 0.00311 0.00132
V6 -0.00507 -0.00137 -0.00223
V7 0.00122 0.00170 0.00162
V8 0.00156 0.00073 -0.00314
V9 -0.00318 -0.00448 -0.00237
V10 -0.00290 -0.00380 -0.00136
V11 0.00539 -0.00255 -0.00208
V12 -0.00123 0.00128 0.00549
Ag1 -0.00046 0.00102 -0.00067
Ag2 -0.00064 0.00108 -0.00033
Ag3 -0.00034 0.00126 -0.00094
Ag4 -0.00040 0.00005 0.00113
Au1 0.00037 -0.00019 -0.00094
Au2 0.00073 -0.00265 -0.00053
Au3 -0.00151 0.00059 -0.00018
Au4 -0.00174 0.00026 -0.00014
Tl1 0.00767 0.01148 -0.00340
Tl2 -0.00143 -0.00001 -0.00041

O11 moved by -0.01500 0.00003 0.00002
O1 0.01167 0.00241 -0.00900
O2 0.00066 0.00184 0.00026
O3 0.00002 0.00252 0.00153
O4 -0.02091 0.02178 0.00274
O5 -0.00259 -0.00032 -0.00140
O6 0.00141 -0.00020 0.00013
O7 0.00185 0.00046 -0.00240
O8 0.00141 0.00489 0.00295
O9 0.00265 -0.00734 -0.00284
O10 -0.00023 0.00187 0.00144
O11 0.14201 -0.16644 -0.06037
O12 -0.00467 -0.01105 0.00229
O13 0.00066 0.00069 0.00203
O14 0.00105 0.00044 -0.00030
O15 -0.00026 0.01404 0.00418
O16 0.00078 -0.00028 0.00128
O17 0.00029 -0.00043 -0.00055
O18 0.00087 -0.00092 0.00037
O19 -0.00131 -0.00259 0.00277
O20 -0.00231 -0.00085 -0.00072
O21 0.00055 0.00228 0.00185
O22 0.00129 0.00141 0.00109
O23 0.00130 -0.00076 0.00085
O24 0.00070 -0.00115 0.00059
O25 0.00033 -0.00085 0.01564
O26 0.00016 0.00226 -0.00152
O27 0.00052 0.00215 0.00129
O28 0.00026 -0.00037 0.00080
O29 0.00111 -0.00137 -0.00135
O30 0.00403 -0.00261 0.00339
O31 0.00113 -0.00273 -0.00023
O32 0.00248 -0.00218 0.00002
O33 0.00119 0.00100 -0.00020
O34 0.00034 0.00249 0.00103
O35 0.00103 -0.00016 0.00023
O36 -0.00026 -0.00565 -0.01047
K1 0.00108 -0.00098 -0.00147
K2 0.00046 -0.00159 0.00131
V1 -0.00453 -0.00180 -0.00010
V2 -0.00212 -0.00381 -0.00227
V3 -0.00389 0.00567 -0.00117
V4 -0.11528 0.15642 0.05377
V5 0.00353 -0.00758 -0.00225
V6 -0.00273 -0.00078 -0.00238
V7 0.00161 0.00136 0.00017
V8 -0.00175 -0.00077 0.00031
V9 -0.00357 -0.00460 -0.00532
V10 -0.00391 -0.00153 -0.00083
V11 -0.00366 0.00687 0.00597
V12 0.00072 0.00612 -0.00520
Ag1 0.00124 0.00064 -0.00207
Ag2 -0.00046 -0.00032 0.00013
Ag3 -0.00066 -0.00031 0.00001
Ag4 0.00000 -0.00024 0.00131
Au1 0.00033 -0.00010 -0.00130
Au2 -0.00350 0.00271 0.00087
Au3 -0.00133 0.00073 0.00011
Au4 -0.00005 0.00044 0.00071
Tl1 -0.00942 -0.01096 0.00388
Tl2 -0.00133 0.00019 -0.00156

O11 moved by -0.00061 0.01499 0.00003
O1 0.01272 0.03592 -0.03116
O2 0.00291 0.00482 0.00172
O3 -0.00231 0.00734 0.00128
O4 -0.04600 -0.00809 -0.01072
O5 -0.00135 0.00128 -0.00266
O6 0.00883 0.00388 -0.00053
O7 0.00239 0.00348 -0.00349
O8 0.00393 0.01041 0.00559
O9 0.00969 0.00585 0.00688
O10 0.00038 0.00182 0.00097
O11 0.16583 -0.47809 -0.13835
O12 0.00089 -0.00712 0.00006
O13 0.00190 0.00228 0.00005
O14 0.00164 0.00148 0.00031
O15 -0.00478 0.02170 0.00643
O16 -0.00170 -0.00007 -0.00056
O17 0.00066 0.00009 0.00011
O18 0.00525 -0.00028 0.00544
O19 -0.00123 -0.00221 0.00432
O20 -0.00139 0.00166 0.00004
O21 0.00167 0.00456 -0.00033
O22 0.00073 -0.00153 0.00067
O23 0.00197 -0.00479 -0.00094
O24 0.00097 -0.00126 0.00040
O25 -0.00627 -0.01104 0.03099
O26 0.00128 0.00302 -0.00035
O27 0.00004 0.00279 0.00144
O28 -0.00161 -0.00129 0.00027
O29 0.00120 -0.00155 0.00037
O30 0.00435 -0.00233 0.00376
O31 0.00105 -0.00178 0.00102
O32 0.00286 -0.00129 0.00138
O33 0.00060 0.00094 0.00140
O34 0.00045 0.00202 0.00086
O35 0.00068 -0.00457 -0.00051
O36 0.00055 -0.00757 -0.00858
K1 0.00131 -0.00169 -0.00207
K2 0.00087 -0.00413 0.00080
V1 -0.00693 -0.01039 -0.00300
V2 -0.00762 -0.00681 -0.00285
V3 -0.01121 -0.00034 0.00048
V4 -0.13623 0.44692 0.13317
V5 0.00383 -0.01457 -0.00458
V6 -0.00712 0.00071 -0.00489
V7 0.00019 0.00039 0.00051
V8 -0.00299 -0.00193 0.01783
V9 -0.00426 -0.00559 -0.00747
V10 -0.00459 -0.00204 -0.00135
V11 -0.00578 0.00986 -0.00049
V12 0.00512 0.01179 -0.00774
Ag1 0.00089 0.00112 -0.00185
Ag2 0.01039 -0.00234 0.00133
Ag3 -0.00060 -0.00013 0.00058
Ag4 -0.00017 -0.00039 0.00145
Au1 0.00085 -0.00028 -0.00194
Au2 0.00289 0.00436 0.00109
Au3 -0.00103 0.00129 0.00005
Au4 -0.00035 0.00112 0.00116
Tl1 -0.00535 -0.00775 0.00182
Tl2 -0.00091 0.00037 0.00043

O11 moved by 0.00061 -0.01499 -0.00003
O1 -0.00937 -0.03088 0.03338
O2 0.00295 0.00086 0.00127
O3 0.00139 -0.00390 0.00038
O4 0.04801 0.01078 0.01151
O5 -0.00443 -0.00130 0.00031
O6 -0.00173 -0.00329 0.00076
O7 -0.00113 -0.00378 0.00314
O8 -0.00904 -0.01395 -0.00714
O9 -0.00818 -0.00618 -0.00584
O10 0.00016 0.00163 0.00194
O11 -0.18019 0.51223 0.15088
O12 0.00187 0.00491 -0.00048
O13 -0.00211 -0.00170 0.00106
O14 0.00097 -0.00059 -0.00069
O15 0.00550 -0.01591 -0.00574
O16 0.00261 -0.00091 0.00311
O17 0.00153 -0.00046 -0.00065
O18 -0.00188 -0.00208 -0.00289
O19 0.00004 -0.00224 -0.00153
O20 -0.00657 -0.00507 -0.00330
O21 -0.00184 -0.00014 0.00090
O22 0.00128 0.00458 0.00185
O23 -0.00052 0.00563 0.00324
O24 0.00053 -0.00147 0.00054
O25 0.00096 0.01169 -0.03401
O26 0.00172 0.00315 -0.00188
O27 0.00108 0.00122 0.00037
O28 0.00323 0.00070 0.00089
O29 0.00107 -0.00075 -0.00314
O30 0.00349 -0.00248 0.00278
O31 -0.00009 -0.00201 -0.00269
O32 0.00134 -0.00373 -0.00299
O33 -0.00149 0.00050 -0.00138
O34 0.00014 0.00418 0.00168
O35 0.00001 0.00577 0.00126
O36 0.00046 0.00593 0.00728
K1 -0.00123 0.00050 0.00086
K2 -0.00088 0.00299 0.00019
V1 0.01057 0.00897 0.00443
V2 0.00048 -0.00125 -0.00353
V3 0.00517 -0.00314 -0.00273
V4 0.14972 -0.48177 -0.14059
V5 0.00163 0.01009 0.00364
V6 -0.00065 -0.00294 0.00026
V7 0.00264 0.00265 0.00128
V8 0.00288 0.00178 -0.02086
V9 -0.00250 -0.00348 -0.00023
V10 -0.00221 -0.00330 -0.00085
V11 0.00755 -0.00568 0.00421
V12 -0.00566 -0.00443 0.00810
Ag1 -0.00013 0.00055 -0.00087
Ag2 -0.01108 0.00306 -0.00147
Ag3 -0.00039 0.00110 -0.00151
Ag4 -0.00024 0.00020 0.00099
Au1 -0.00015 -0.00002 -0.00031
Au2 -0.00591 -0.00432 -0.00077
Au3 -0.00181 0.00003 -0.00012
Au4 -0.00147 -0.00041 -0.00059
Tl1 0.00371 0.00812 -0.00130
Tl2 -0.00185 -0.00019 -0.00237

O11 moved by -0.00370 -0.00543 0.01348
O1 0.00291 -0.02262 0.00515
O2 0.00154 0.00133 0.00047
O3 0.00002 0.00081 0.00088
O4 0.00430 0.00408 -0.00448
O5 -0.00313 -0.00034 -0.00083
O6 0.00112 -0.00106 0.00039
O7 0.00066 -0.00076 -0.00103
O8 -0.00271 -0.00245 -0.00120
O9 0.00118 0.00057 -0.00307
O10 0.00017 0.00134 0.00134
O11 0.02976 0.00663 -0.06107
O12 -0.00145 -0.00506 -0.00003
O13 -0.00144 -0.00150 0.00475
O14 0.00114 0.00010 -0.00017
O15 0.00041 0.00359 -0.00071
O16 0.00200 -0.00062 0.00239
O17 0.00069 -0.00040 -0.00060
O18 -0.00017 -0.00166 -0.00099
O19 -0.00105 -0.00255 0.00175
O20 -0.00407 -0.00264 -0.00150
O21 -0.00101 0.00126 0.00149
O22 0.00037 0.00230 0.00099
O23 0.00070 0.00052 0.00147
O24 0.00072 -0.00161 0.00079
O25 -0.00876 0.01639 0.01789
O26 0.00247 0.00382 -0.00065
O27 0.00038 0.00272 0.00131
O28 0.00023 -0.00040 0.00073
O29 0.00129 -0.00098 -0.00171
O30 0.00409 -0.00238 0.00338
O31 0.00054 -0.00160 -0.00079
O32 0.00233 -0.00181 0.00027
O33 -0.00031 0.00040 0.00140
O34 0.00027 0.00363 0.00152
O35 0.00060 -0.00008 -0.00050
O36 0.00181 0.00101 0.00263
K1 0.00032 -0.00070 -0.00029
K2 -0.00031 0.00037 0.00079
V1 0.00168 0.00034 0.00187
V2 -0.00185 -0.00262 -0.00241
V3 -0.00006 0.00239 0.00185
V4 -0.02521 0.00445 0.05163
V5 0.00360 -0.00173 -0.00032
V6 -0.00221 -0.00151 -0.00173
V7 0.00221 0.00253 -0.00087
V8 0.00154 0.00293 -0.01186
V9 -0.00361 -0.00545 -0.00476
V10 -0.00358 -0.00345 -0.00152
V11 -0.00237 -0.00087 0.00174
V12 0.00220 0.00846 -0.00757
Ag1 0.00107 0.00061 -0.00194
Ag2 0.00071 -0.00064 0.00118
Ag3 -0.00068 0.00087 -0.00092
Ag4 -0.00028 0.00002 0.00078
Au1 0.00020 -0.00024 -0.00125
Au2 -0.00167 -0.00099 0.00180
Au3 -0.00184 0.00040 -0.00026
Au4 -0.00071 0.00027 0.00057
Tl1 -0.00541 -0.00551 0.00408
Tl2 -0.00136 0.00014 -0.00223

O11 moved by 0.00370 0.00543 -0.01348
O1 0.00066 0.02765 -0.00354
O2 0.00426 0.00431 0.00248
O3 -0.00096 0.00275 0.00081
O4 -0.00362 -0.00219 0.00479
O5 -0.00263 0.00031 -0.00151
O6 0.00597 0.00165 -0.00016
O7 0.00063 0.00045 0.00063
O8 -0.00224 -0.00064 -0.00014
O9 0.00053 -0.00094 0.00416
O10 0.00037 0.00213 0.00157
O11 -0.02657 -0.00930 0.05922
O12 0.00405 0.00261 -0.00038
O13 0.00122 0.00209 -0.00364
O14 0.00147 0.00077 -0.00022
O15 0.00048 0.00183 0.00125
O16 -0.00107 -0.00035 0.00016
O17 0.00151 0.00003 0.00006
O18 0.00361 -0.00068 0.00361
O19 -0.00013 -0.00191 0.00103
O20 -0.00392 -0.00078 -0.00179
O21 0.00086 0.00313 -0.00092
O22 0.00159 0.00065 0.00150
O23 0.00079 0.00020 0.00081
O24 0.00078 -0.00114 0.00015
O25 0.00372 -0.01670 -0.02132
O26 0.00049 0.00232 -0.00159
O27 0.00074 0.00129 0.00050
O28 0.00139 -0.00019 0.00046
O29 0.00098 -0.00132 -0.00107
O30 0.00376 -0.00244 0.00316
O31 0.00043 -0.00223 -0.00084
O32 0.00186 -0.00323 -0.00191
O33 -0.00057 0.00104 -0.00137
O34 0.00032 0.00257 0.00102
O35 0.00009 0.00129 0.00128
O36 -0.00089 -0.00270 -0.00410
K1 -0.00022 -0.00049 -0.00095
K2 0.00031 -0.00154 0.00023
V1 0.00170 -0.00190 -0.00055
V2 -0.00531 -0.00543 -0.00397
V3 -0.00593 -0.00553 -0.00401
V4 0.02157 -0.00049 -0.04348
V5 0.00186 -0.00272 -0.00056
V6 -0.00561 -0.00068 -0.00290
V7 0.00064 0.00054 0.00268
V8 -0.00170 -0.00295 0.00891
V9 -0.00312 -0.00362 -0.00294
V10 -0.00324 -0.00188 -0.00070
V11 0.00420 0.00520 0.00209
V12 -0.00279 -0.00120 0.00800
Ag1 -0.00028 0.00105 -0.00079
Ag2 -0.00118 0.00116 -0.00131
Ag3 -0.00031 0.00007 -0.00001
Ag4 -0.00013 -0.00020 0.00166
Au1 0.00050 -0.00005 -0.00100
Au2 -0.00119 0.00117 -0.00145
Au3 -0.00100 0.00093 0.00019
Au4 -0.00109 0.00043 -0.00001
Tl1 0.00373 0.00583 -0.00350
Tl2 -0.00139 0.00004 0.00025

O12 moved by 0.01500 -0.00003 -0.00002
O1 0.01259 -0.00123 0.00208
O2 -0.02503 0.02504 0.00453
O3 -0.00006 0.00014 0.00065
O4 0.00734 0.00295 0.00209
O5 -0.00323 -0.00058 -0.00179
O6 0.00365 -0.00069 -0.00004
O7 0.00090 -0.00205 -0.00012
O8 -0.00246 -0.00230 -0.00115
O9 0.00940 -0.00655 -0.01592
O10 0.00031 0.00090 0.00176
O11 0.00676 0.00025 -0.00181
O12 -0.10371 0.11949 0.04269
O13 -0.00064 -0.00038 0.00210
O14 0.00102 -0.00026 -0.00036
O15 0.00096 0.00263 0.00018
O16 0.00207 -0.00053 0.00210
O17 -0.00003 -0.00195 0.00121
O18 0.00241 -0.00206 0.00137
O19 -0.00128 -0.00280 0.00143
O20 -0.00398 -0.00238 -0.00152
O21 -0.00107 -0.00564 0.00761
O22 0.00116 -0.00589 -0.00016
O23 0.00150 0.00015 0.00298
O24 0.00002 0.00142 -0.00025
O25 -0.00172 0.00071 -0.00243
O26 0.00095 0.00291 -0.00179
O27 0.00124 0.00269 0.00081
O28 0.00140 -0.00013 0.00093
O29 0.00120 -0.00084 -0.00339
O30 0.00408 -0.00245 0.00309
O31 0.00071 -0.00238 -0.00260
O32 0.00187 -0.00274 -0.00111
O33 0.00012 0.00101 -0.00137
O34 0.00018 0.00291 0.00100
O35 0.00032 0.00109 0.00073
O36 -0.00017 0.00086 -0.00098
K1 0.00007 -0.00109 -0.00065
K2 -0.00032 -0.00058 0.00017
V1 0.00137 0.00305 0.00238
V2 -0.00383 -0.00097 -0.00287
V3 0.10035 -0.12540 -0.03699
V4 -0.01067 -0.00208 0.00525
V5 0.00307 0.00057 -0.00057
V6 -0.00391 0.00380 -0.00104
V7 0.00456 0.00122 -0.00119
V8 -0.00126 0.00100 -0.00680
V9 -0.00289 -0.00436 -0.00281
V10 -0.00366 -0.00248 0.00079
V11 0.00135 -0.00122 0.00877
V12 -0.00083 0.00321 -0.00020
Ag1 -0.00089 -0.00030 -0.00315
Ag2 -0.00002 0.00489 -0.00410
Ag3 -0.00045 0.00048 -0.00034
Ag4 -0.00025 -0.00009 0.00123
Au1 0.00006 -0.00008 -0.00106
Au2 0.00574 -0.00238 0.00265
Au3 -0.00156 0.00042 -0.00015
Au4 -0.00089 0.00022 0.00037
Tl1 -0.00246 0.00087 -0.00095
Tl2 -0.00151 0.00002 -0.00125

O12 moved by -0.01500 0.00003 0.00002
O1 -0.00884 0.00655 -0.00048
O2 0.03076 -0.01938 -0.00167
O3 -0.00089 0.00337 0.00103
O4 -0.00633 -0.00101 -0.00175
O5 -0.00255 0.00054 -0.00052
O6 0.00341 0.00125 0.00028
O7 0.00026 0.00195 -0.00019
O8 -0.00263 -0.00106 -0.00033
O9 -0.00782 0.00590 0.01693
O10 0.00022 0.00259 0.00115
O11 -0.00502 0.00072 0.00126
O12 0.10787 -0.12076 -0.04264
O13 0.00043 0.00096 -0.00101
O14 0.00160 0.00115 -0.00002
O15 -0.00009 0.00290 0.00040
O16 -0.00118 -0.00044 0.00045
O17 0.00225 0.00161 -0.00178
O18 0.00097 -0.00026 0.00120
O19 0.00011 -0.00164 0.00133
O20 -0.00402 -0.00103 -0.00178
O21 0.00088 0.01018 -0.00724
O22 0.00082 0.00904 0.00271
O23 -0.00001 0.00058 -0.00065
O24 0.00149 -0.00419 0.00121
O25 -0.00347 -0.00061 -0.00058
O26 0.00203 0.00324 -0.00046
O27 -0.00013 0.00130 0.00098
O28 0.00021 -0.00046 0.00023
O29 0.00108 -0.00146 0.00063
O30 0.00376 -0.00236 0.00345
O31 0.00027 -0.00144 0.00095
O32 0.00233 -0.00230 -0.00052
O33 -0.00101 0.00045 0.00138
O34 0.00039 0.00330 0.00156
O35 0.00036 0.00011 0.00002
O36 0.00114 -0.00253 -0.00045
K1 0.00001 -0.00008 -0.00057
K2 0.00033 -0.00054 0.00085
V1 0.00225 -0.00447 -0.00109
V2 -0.00331 -0.00716 -0.00355
V3 -0.10780 0.12132 0.03464
V4 0.00866 0.00168 0.00113
V5 0.00238 -0.00512 -0.00025
V6 -0.00389 -0.00611 -0.00359
V7 -0.00180 0.00182 0.00307
V8 0.00124 -0.00101 0.00388
V9 -0.00386 -0.00471 -0.00487
V10 -0.00314 -0.00287 -0.00303
V11 0.00048 0.00555 -0.00492
V12 0.00027 0.00410 0.00066
Ag1 0.00176 0.00194 0.00030
Ag2 -0.00070 -0.00454 0.00408
Ag3 -0.00054 0.00047 -0.00060
Ag4 -0.00016 -0.00009 0.00121
Au1 0.00064 -0.00022 -0.00118
Au2 -0.00873 0.00257 -0.00238
Au3 -0.00128 0.00090 0.00008
Au4 -0.00090 0.00047 0.00019
Tl1 0.00067 -0.00080 0.00161
Tl2 -0.00124 0.00016 -0.00073

O12 moved by -0.00061 0.01499 0.00003
O1 -0.00711 -0.00142 0.00005
O2 0.04371 0.03721 0.02573
O3 -0.00209 0.00498 0.00243
O4 -0.00310 -0.00126 -0.00086
O5 -0.00383 0.00030 0.00555
O6 0.00388 0.00303 0.00115
O7 -0.00955 0.01680 0.00263
O8 -0.00378 -0.00254 -0.00085
O9 -0.01500 -0.00892 0.02560
O10 0.00002 0.00603 0.00444
O11 0.01023 -0.00512 -0.00403
O12 0.11880 -0.44689 -0.12046
O13 -0.00084 0.00040 -0.00245
O14 0.00189 0.00264 -0.00042
O15 -0.00054 0.00979 0.00017
O16 -0.00067 -0.00023 0.00054
O17 0.00353 0.00588 -0.00663
O18 -0.00044 0.00048 0.00081
O19 0.00103 0.00043 -0.00062
O20 -0.00517 -0.00063 -0.00258
O21 -0.00701 0.02949 -0.02946
O22 -0.00611 0.01779 0.00724
O23 0.00484 -0.00533 0.00204
O24 0.00235 -0.00590 -0.00008
O25 -0.00379 -0.00079 -0.00279
O26 0.00055 0.00245 -0.00054
O27 0.00002 0.00473 0.00337
O28 0.00027 -0.00052 0.00012
O29 0.00042 -0.00190 0.00290
O30 0.00394 -0.00249 0.00375
O31 0.00063 -0.00297 0.00285
O32 0.00317 -0.00184 -0.00008
O33 -0.00097 0.00178 -0.00176
O34 0.00077 0.00379 0.00217
O35 0.00015 0.00044 -0.00015
O36 0.00258 -0.00469 -0.00482
K1 -0.00126 0.00104 -0.00242
K2 -0.00173 -0.00094 0.00180
V1 0.00649 -0.00241 -0.00889
V2 -0.00040 -0.02511 -0.00895
V3 -0.12930 0.37694 0.10728
V4 0.00325 0.01241 0.00595
V5 0.00381 -0.01551 0.00559
V6 -0.00369 -0.01468 -0.00397
V7 -0.00610 -0.00128 0.01409
V8 0.00469 0.00738 0.00453
V9 -0.00353 -0.00786 -0.00564
V10 -0.00221 -0.00142 -0.00817
V11 0.00114 0.00926 -0.00474
V12 -0.00034 0.00345 0.00211
Ag1 0.00214 -0.00080 -0.00631
Ag2 0.00189 0.00794 -0.00571
Ag3 -0.00041 -0.00014 -0.00080
Ag4 -0.00029 -0.00004 0.00147
Au1 0.00077 -0.00035 -0.00107
Au2 -0.00402 -0.00055 -0.00075
Au3 -0.00123 0.00069 -0.00008
Au4 -0.00152 -0.00020 -0.00047
Tl1 0.00042 -0.00247 0.00203
Tl2 -0.00137 -0.00029 -0.00181

O12 moved by 0.00061 -0.01499 -0.00003
O1 0.01060 0.00717 0.00157
O2 -0.03932 -0.03218 -0.02335
O3 0.00117 -0.00155 -0.00079
O4 0.00426 0.00326 0.00126
O5 -0.00193 -0.00035 -0.00799
O6 0.00315 -0.00253 -0.00094
O7 0.01101 -0.01752 -0.00304
O8 -0.00128 -0.00079 -0.00062
O9 0.01671 0.00921 -0.02486
O10 0.00065 -0.00278 -0.00152
O11 -0.00866 0.00610 0.00358
O12 -0.12808 0.47394 0.13360
O13 0.00067 0.00020 0.00360
O14 0.00071 -0.00177 0.00003
O15 0.00147 -0.00438 0.00033
O16 0.00156 -0.00076 0.00201
O17 -0.00133 -0.00630 0.00611
O18 0.00382 -0.00283 0.00174
O19 -0.00223 -0.00489 0.00343
O20 -0.00279 -0.00279 -0.00070
O21 0.00694 -0.02552 0.03092
O22 0.00797 -0.01466 -0.00466
O23 -0.00349 0.00619 0.00018
O24 -0.00087 0.00333 0.00100
O25 -0.00135 0.00091 -0.00018
O26 0.00241 0.00371 -0.00172
O27 0.00113 -0.00075 -0.00155
O28 0.00134 -0.00007 0.00106
O29 0.00186 -0.00042 -0.00567
O30 0.00389 -0.00233 0.00278
O31 0.00034 -0.00083 -0.00453
O32 0.00102 -0.00319 -0.00156
O33 0.00012 -0.00033 0.00177
O34 -0.00015 0.00235 0.00034
O35 0.00053 0.00078 0.00091
O36 -0.00163 0.00314 0.00352
K1 0.00136 -0.00226 0.00121
K2 0.00176 -0.00022 -0.00082
V1 -0.00300 0.00098 0.01040
V2 -0.00681 0.01755 0.00272
V3 0.13629 -0.41133 -0.12226
V4 -0.00540 -0.01298 0.00025
V5 0.00160 0.01128 -0.00656
V6 -0.00410 0.01255 -0.00066
V7 0.00909 0.00420 -0.01243
V8 -0.00481 -0.00765 -0.00743
V9 -0.00322 -0.00116 -0.00203
V10 -0.00460 -0.00388 0.00606
V11 0.00075 -0.00517 0.00864
V12 -0.00023 0.00384 -0.00169
Ag1 -0.00153 0.00267 0.00383
Ag2 -0.00230 -0.00545 0.00451
Ag3 -0.00058 0.00110 -0.00013
Ag4 -0.00011 -0.00015 0.00097
Au1 -0.00008 0.00005 -0.00118
Au2 0.00123 0.00066 0.00112
Au3 -0.00161 0.00064 0.00001
Au4 -0.00029 0.00090 0.00101
Tl1 -0.00224 0.00261 -0.00142
Tl2 -0.00138 0.00049 -0.00014

O12 moved by -0.00370 -0.00543 0.01348
O1 0.00277 0.00465 -0.00382
O2 0.00471 0.00284 -0.00071
O3 -0.00054 0.00262 0.00125
O4 -0.00158 0.00108 -0.00055
O5 -0.00244 0.00004 -0.00161
O6 0.00372 0.00034 0.00011
O7 0.00086 0.00039 -0.00106
O8 -0.00269 -0.00072 -0.00059
O9 -0.01012 0.01304 0.01433
O10 -0.00040 0.00233 0.00041
O11 -0.00626 0.00271 0.00116
O12 0.02261 0.01937 -0.06935
O13 0.00011 -0.00028 0.00270
O14 0.00009 -0.00064 -0.00057
O15 0.00105 0.00164 0.00086
O16 0.00213 -0.00043 0.00173
O17 0.00113 0.00059 -0.00147
O18 0.00162 -0.00130 0.00119
O19 -0.00029 -0.00366 0.00151
O20 -0.00381 -0.00245 -0.00190
O21 0.00673 -0.01788 0.00329
O22 0.00215 0.00325 -0.00309
O23 0.00641 -0.00330 0.00340
O24 0.00005 -0.00547 0.00388
O25 -0.00366 -0.00081 0.00013
O26 0.00244 0.00369 0.00005
O27 -0.00074 0.00176 0.00165
O28 0.00121 -0.00046 0.00095
O29 0.00100 -0.00136 -0.00110
O30 0.00394 -0.00233 0.00341
O31 -0.00017 -0.00115 0.00133
O32 0.00237 -0.00245 -0.00047
O33 -0.00198 -0.00155 0.00592
O34 0.00090 0.00345 0.00095
O35 0.00035 0.00035 0.00075
O36 -0.00038 -0.00067 0.00311
K1 -0.00047 -0.00101 -0.00101
K2 0.00054 -0.00040 0.00102
V1 0.00152 -0.00435 -0.00002
V2 -0.00346 -0.00411 -0.00356
V3 -0.01743 -0.00607 0.03821
V4 0.00449 -0.00389 0.00489
V5 0.00213 0.00028 0.00230
V6 -0.00429 -0.00034 -0.00132
V7 0.00395 0.00714 -0.00628
V8 -0.00607 0.00222 -0.00022
V9 -0.00297 -0.00441 -0.00533
V10 -0.00358 -0.00356 -0.00197
V11 0.00241 0.00426 -0.00832
V12 -0.00011 0.00464 -0.00278
Ag1 0.00008 0.00396 0.01248
Ag2 -0.00466 -0.01461 0.00914
Ag3 -0.00036 0.00061 -0.00112
Ag4 -0.00009 0.00013 0.00053
Au1 0.00028 -0.00008 -0.00129
Au2 -0.00086 0.00146 -0.00235
Au3 -0.00156 0.00026 -0.00011
Au4 -0.00074 0.00039 0.00070
Tl1 -0.00051 0.00042 0.00043
Tl2 -0.00153 -0.00013 -0.00171

O12 moved by 0.00370 0.00543 -0.01348
O1 0.00067 0.00092 0.00536
O2 0.00159 0.00306 0.00387
O3 -0.00041 0.00087 0.00044
O4 0.00275 0.00089 0.00094
O5 -0.00336 -0.00010 -0.00065
O6 0.00333 0.00025 0.00014
O7 0.00023 -0.00042 0.00077
O8 -0.00239 -0.00264 -0.00088
O9 0.01205 -0.01395 -0.01356
O10 0.00094 0.00117 0.00256
O11 0.00806 -0.00180 -0.00167
O12 -0.01927 -0.02688 0.06703
O13 -0.00030 0.00087 -0.00160
O14 0.00250 0.00150 0.00016
O15 -0.00020 0.00381 -0.00037
O16 -0.00121 -0.00055 0.00081
O17 0.00110 -0.00092 0.00085
O18 0.00176 -0.00104 0.00137
O19 -0.00087 -0.00081 0.00124
O20 -0.00419 -0.00097 -0.00142
O21 -0.00664 0.02172 -0.00271
O22 -0.00028 -0.00013 0.00560
O23 -0.00479 0.00398 -0.00105
O24 0.00141 0.00255 -0.00277
O25 -0.00151 0.00091 -0.00309
O26 0.00051 0.00243 -0.00230
O27 0.00182 0.00219 0.00014
O28 0.00041 -0.00013 0.00023
O29 0.00127 -0.00096 -0.00166
O30 0.00390 -0.00250 0.00313
O31 0.00115 -0.00270 -0.00298
O32 0.00183 -0.00260 -0.00116
O33 0.00114 0.00298 -0.00590
O34 -0.00029 0.00276 0.00159
O35 0.00033 0.00085 0.00001
O36 0.00140 -0.00098 -0.00469
K1 0.00055 -0.00016 -0.00023
K2 -0.00054 -0.00073 0.00002
V1 0.00211 0.00302 0.00128
V2 -0.00364 -0.00414 -0.00290
V3 0.00986 0.00692 -0.03900
V4 -0.00668 0.00355 0.00143
V5 0.00328 -0.00472 -0.00299
V6 -0.00352 -0.00194 -0.00328
V7 -0.00114 -0.00394 0.00810
V8 0.00591 -0.00219 -0.00262
V9 -0.00379 -0.00463 -0.00234
V10 -0.00321 -0.00173 -0.00029
V11 -0.00060 0.00012 0.01228
V12 -0.00049 0.00268 0.00320
Ag1 0.00053 -0.00185 -0.01432
Ag2 0.00422 0.01635 -0.00972
Ag3 -0.00063 0.00032 0.00017
Ag4 -0.00031 -0.00031 0.00191
Au1 0.00041 -0.00022 -0.00095
Au2 -0.00192 -0.00133 0.00271
Au3 -0.00128 0.00106 0.00005
Au4 -0.00107 0.00030 -0.00016
Tl1 -0.00131 -0.00032 0.00018
Tl2 -0.00122 0.00030 -0.00027

O13 moved by 0.01500 -0.00003 -0.00002
O1 0.00376 0.00676 -0.02581
O2 0.00265 0.00231 0.00148
O3 -0.00075 0.00101 0.00047
O4 0.00204 0.00131 -0.00047
O5 -0.00299 0.00053 -0.00089
O6 0.00426 0.00033 0.00071
O7 0.00004 0.00009 -0.00058
O8 -0.00346 -0.00266 -0.00202
O9 -0.00148 0.00185 -0.00394
O10 0.00061 0.00208 0.00182
O11 0.00007 0.00243 -0.00115
O12 0.00081 -0.00198 -0.00045
O13 -0.14743 -0.03172 0.05053
O14 0.02020 0.02526 0.01418
O15 -0.00007 0.00179 0.00019
O16 0.03089 0.01020 -0.00717
O17 -0.00051 -0.00006 0.00157
O18 0.00239 0.00067 0.00238
O19 -0.00164 0.00414 0.00586
O20 -0.00582 -0.01013 -0.01198
O21 -0.00745 -0.00454 0.02855
O22 0.00023 0.00422 0.00221
O23 -0.00905 0.01241 0.00430
O24 0.01208 -0.01267 0.00002
O25 -0.00217 0.00058 -0.00364
O26 0.00333 0.00487 -0.00175
O27 -0.00041 0.00393 0.00100
O28 0.00104 -0.00179 0.01928
O29 0.00185 0.00149 -0.00313
O30 0.00500 -0.00237 0.00348
O31 0.00076 -0.00015 -0.00187
O32 -0.00036 -0.00370 -0.00073
O33 0.03320 0.02614 -0.03745
O34 0.00100 0.00561 0.00230
O35 -0.00237 -0.00445 -0.00941
O36 0.00131 -0.00221 -0.00200
K1 -0.00024 -0.00048 -0.00063
K2 -0.00207 0.00069 0.00027
V1 0.00284 -0.00031 0.00252
V2 -0.00379 -0.00413 -0.00452
V3 0.00186 0.00176 -0.00240
V4 -0.00414 -0.00738 0.01369
V5 0.01202 0.00000 -0.00095
V6 -0.00030 -0.01024 -0.00570
V7 0.00793 -0.02716 -0.01747
V8 0.03573 0.01542 0.00209
V9 -0.00101 -0.00940 -0.00245
V10 -0.00499 -0.00659 -0.00079
V11 -0.00198 -0.00131 0.01486
V12 0.03501 0.00532 -0.01739
Ag1 0.00147 0.00177 -0.00198
Ag2 -0.00004 0.00020 0.00022
Ag3 -0.00161 0.00165 0.00067
Ag4 -0.00668 0.00261 0.00125
Au1 -0.00066 0.00054 -0.00151
Au2 -0.00205 -0.00041 -0.00028
Au3 -0.00459 -0.00215 -0.00270
Au4 -0.00259 -0.00058 -0.00033
Tl1 -0.00111 -0.00006 0.00095
Tl2 -0.00060 -0.00132 -0.00325

O13 moved by -0.01500 0.00003 0.00002
O1 -0.00008 -0.00111 0.02719
O2 0.00317 0.00333 0.00149
O3 -0.00018 0.00247 0.00120
O4 -0.00093 0.00069 0.00083
O5 -0.00280 -0.00057 -0.00141
O6 0.00278 0.00022 -0.00048
O7 0.00124 -0.00041 0.00022
O8 -0.00159 -0.00066 0.00054
O9 0.00316 -0.00227 0.00499
O10 -0.00008 0.00135 0.00108
O11 0.00157 -0.00151 0.00063
O12 0.00188 -0.00043 0.00001
O13 0.15240 0.03220 -0.04680
O14 -0.01827 -0.02520 -0.01495
O15 0.00096 0.00368 0.00037
O16 -0.02898 -0.01077 0.00947
O17 0.00272 -0.00031 -0.00214
O18 0.00099 -0.00307 0.00015
O19 0.00051 -0.00863 -0.00306
O20 -0.00221 0.00669 0.00863
O21 0.00755 0.00882 -0.02781
O22 0.00175 -0.00130 0.00026
O23 0.01030 -0.01177 -0.00177
O24 -0.01102 0.01037 0.00098
O25 -0.00267 -0.00008 0.00021
O26 -0.00033 0.00131 -0.00048
O27 0.00154 0.00012 0.00083
O28 0.00066 0.00116 -0.01785
O29 0.00046 -0.00381 0.00036
O30 0.00282 -0.00245 0.00307
O31 0.00022 -0.00366 0.00021
O32 0.00463 -0.00114 -0.00089
O33 -0.03467 -0.02540 0.03836
O34 -0.00042 0.00066 0.00029
O35 0.00321 0.00538 0.00994
O36 -0.00034 0.00057 0.00063
K1 0.00035 -0.00072 -0.00058
K2 0.00210 -0.00183 0.00079
V1 0.00071 -0.00115 -0.00113
V2 -0.00332 -0.00389 -0.00184
V3 -0.00781 -0.00486 0.00017
V4 0.00195 0.00687 -0.00702
V5 -0.00658 -0.00445 0.00001
V6 -0.00762 0.00823 0.00114
V7 -0.00957 0.03105 0.01794
V8 -0.03606 -0.01499 -0.00606
V9 -0.00586 0.00023 -0.00530
V10 -0.00179 0.00121 -0.00146
V11 0.00366 0.00556 -0.01108
V12 -0.03597 0.00146 0.01757
Ag1 -0.00071 -0.00015 -0.00074
Ag2 -0.00057 0.00036 -0.00036
Ag3 0.00060 -0.00069 -0.00165
Ag4 0.00631 -0.00276 0.00110
Au1 0.00139 -0.00086 -0.00074
Au2 -0.00078 0.00057 0.00063
Au3 0.00173 0.00341 0.00252
Au4 0.00080 0.00128 0.00090
Tl1 -0.00070 0.00020 -0.00029
Tl2 -0.00213 0.00154 0.00125

O13 moved by -0.00061 0.01499 0.00003
O1 0.00330 0.00718 -0.02989
O2 0.00158 0.00120 -0.00009
O3 -0.00074 0.00151 0.00075
O4 0.00210 0.00148 -0.00103
O5 -0.00275 0.00002 -0.00114
O6 0.00443 0.00016 0.00054
O7 0.00108 -0.00218 0.00029
O8 -0.00305 -0.00233 -0.00221
O9 0.00036 0.00201 -0.00564
O10 0.00039 0.00055 0.00135
O11 0.00045 0.00237 -0.00152
O12 0.00069 -0.00111 -0.00100
O13 -0.02682 -0.14493 0.08238
O14 0.00218 0.00122 0.00049
O15 0.00003 0.00375 0.00073
O16 0.01895 -0.00125 0.00125
O17 0.00157 -0.00111 0.00091
O18 0.00211 -0.00169 0.00146
O19 0.00266 0.00467 0.00801
O20 -0.00639 -0.00047 0.00557
O21 -0.00806 -0.00571 -0.01226
O22 0.00109 0.00285 0.00188
O23 0.00490 0.03274 -0.01342
O24 -0.00446 -0.00531 -0.00095
O25 0.00103 0.00422 -0.00944
O26 0.00222 0.00426 -0.00150
O27 -0.00084 0.00769 0.00251
O28 -0.00740 -0.00296 -0.00362
O29 0.00322 -0.00014 -0.00176
O30 0.00330 -0.00187 0.00304
O31 0.00179 -0.00083 -0.00294
O32 0.00802 0.01491 -0.00386
O33 0.02315 0.00658 -0.01708
O34 0.00031 0.00638 0.00243
O35 0.00040 -0.00822 0.01721
O36 0.00111 -0.00165 -0.00152
K1 0.00047 -0.00129 0.00027
K2 -0.00050 0.00053 0.00100
V1 0.00235 -0.00074 0.00248
V2 -0.00485 -0.00201 -0.00312
V3 0.00087 -0.00102 0.00454
V4 -0.00581 -0.00897 0.01832
V5 0.00248 0.00043 -0.00661
V6 -0.00597 -0.00162 -0.00415
V7 -0.01116 0.02205 -0.00827
V8 0.01549 0.06310 -0.01838
V9 -0.01118 -0.01353 -0.00664
V10 -0.00341 -0.00658 -0.00114
V11 -0.00144 -0.00074 0.01004
V12 -0.00512 0.02887 0.00142
Ag1 0.00173 -0.00047 -0.00151
Ag2 -0.00016 -0.00029 0.00037
Ag3 -0.00089 0.00098 -0.00096
Ag4 -0.00028 0.00144 -0.00030
Au1 0.00197 -0.00077 -0.00190
Au2 -0.00169 -0.00034 -0.00020
Au3 -0.00277 -0.00124 -0.00112
Au4 -0.00013 0.00149 -0.00007
Tl1 -0.00079 -0.00027 0.00073
Tl2 -0.00115 -0.00294 -0.00465

O13 moved by 0.00061 -0.01499 -0.00003
O1 0.00031 -0.00147 0.03088
O2 0.00421 0.00442 0.00305
O3 -0.00020 0.00196 0.00091
O4 -0.00093 0.00052 0.00140
O5 -0.00304 -0.00006 -0.00117
O6 0.00262 0.00039 -0.00030
O7 0.00019 0.00186 -0.00066
O8 -0.00202 -0.00101 0.00073
O9 0.00128 -0.00241 0.00663
O10 0.00015 0.00290 0.00155
O11 0.00118 -0.00142 0.00100
O12 0.00198 -0.00131 0.00056
O13 0.02518 0.14415 -0.07731
O14 0.00058 -0.00014 -0.00076
O15 0.00086 0.00173 -0.00017
O16 -0.01763 0.00017 0.00136
O17 0.00061 0.00074 -0.00146
O18 0.00127 -0.00063 0.00110
O19 -0.00394 -0.00929 -0.00538
O20 -0.00157 -0.00292 -0.00892
O21 0.00795 0.00985 0.01330
O22 0.00085 0.00014 0.00061
O23 -0.00325 -0.03065 0.01505
O24 0.00588 0.00255 0.00189
O25 -0.00595 -0.00386 0.00614
O26 0.00078 0.00192 -0.00074
O27 0.00196 -0.00368 -0.00070
O28 0.00891 0.00243 0.00465
O29 -0.00095 -0.00213 -0.00104
O30 0.00455 -0.00295 0.00350
O31 -0.00083 -0.00296 0.00129
O32 -0.00385 -0.02035 0.00243
O33 -0.02406 -0.00489 0.01710
O34 0.00027 -0.00014 0.00013
O35 0.00020 0.00941 -0.01637
O36 -0.00013 -0.00001 0.00013
K1 -0.00038 0.00009 -0.00149
K2 0.00049 -0.00165 0.00002
V1 0.00122 -0.00069 -0.00108
V2 -0.00227 -0.00600 -0.00327
V3 -0.00674 -0.00206 -0.00677
V4 0.00355 0.00840 -0.01162
V5 0.00294 -0.00492 0.00569
V6 -0.00176 -0.00068 -0.00047
V7 0.01388 -0.01940 0.00984
V8 -0.01443 -0.06195 0.01321
V9 0.00446 0.00434 -0.00103
V10 -0.00339 0.00120 -0.00108
V11 0.00316 0.00499 -0.00608
V12 0.00427 -0.02198 -0.00164
Ag1 -0.00091 0.00213 -0.00122
Ag2 -0.00044 0.00084 -0.00050
Ag3 -0.00011 -0.00001 0.00002
Ag4 -0.00014 -0.00160 0.00271
Au1 -0.00126 0.00045 -0.00033
Au2 -0.00115 0.00049 0.00056
Au3 -0.00010 0.00253 0.00103
Au4 -0.00166 -0.00078 0.00065
Tl1 -0.00103 0.00038 -0.00010
Tl2 -0.00162 0.00310 0.00258

O13 moved by -0.00370 -0.00543 0.01348
O1 -0.00199 -0.00765 0.05899
O2 0.00662 0.00612 0.00614
O3 -0.00074 0.00467 0.00193
O4 -0.00056 -0.00074 0.00459
O5 -0.00268 0.00043 -0.00227
O6 0.00281 0.00065 -0.00011
O7 -0.00027 0.00071 0.00527
O8 -0.00269 -0.00229 0.00201
O9 -0.00425 -0.00759 0.01748
O10 0.00005 0.00816 0.00398
O11 -0.00019 -0.00120 0.00408
O12 0.00310 -0.00370 0.00160
O13 0.09115 0.13223 -0.36480
O14 0.00055 0.00185 -0.00017
O15 -0.00058 0.00703 0.00227
O16 -0.03761 -0.00403 -0.00298
O17 0.00299 0.00097 0.00202
O18 0.00302 0.00001 0.00280
O19 0.00118 0.00065 -0.00413
O20 -0.00402 0.01279 0.01095
O21 0.02999 -0.00415 0.06236
O22 0.00150 0.00114 0.00106
O23 0.00734 -0.04101 -0.00089
O24 0.00137 0.00065 -0.00351
O25 -0.02895 -0.03053 0.04206
O26 -0.00140 -0.00177 -0.00205
O27 0.00154 -0.00483 -0.00227
O28 0.03730 -0.00255 0.01924
O29 -0.00094 -0.00246 -0.00234
O30 0.00428 -0.00274 0.00275
O31 -0.00062 -0.00482 0.00027
O32 -0.00529 -0.02261 -0.00265
O33 -0.05128 -0.02327 0.02240
O34 0.00034 -0.00243 -0.00128
O35 -0.01455 0.03945 0.02457
O36 -0.00115 -0.00080 0.00042
K1 -0.00117 0.00238 -0.00212
K2 0.00121 -0.00204 -0.00139
V1 0.00357 -0.00096 -0.00484
V2 -0.00199 -0.01130 -0.00803
V3 -0.00580 0.00332 -0.02173
V4 0.01046 0.01981 -0.04372
V5 -0.00613 -0.01290 -0.00524
V6 -0.00481 -0.00231 -0.00088
V7 -0.00830 -0.01306 0.03288
V8 -0.02758 -0.05551 0.03166
V9 0.00468 0.00587 0.00750
V10 -0.00344 0.00465 0.00160
V11 0.01268 0.01145 -0.00995
V12 0.00089 0.00877 0.10439
Ag1 -0.00214 0.00291 -0.00082
Ag2 -0.00059 0.00092 -0.00209
Ag3 0.00245 -0.00179 0.00092
Ag4 -0.00110 -0.00174 0.00659
Au1 0.00074 -0.00169 0.00158
Au2 -0.00180 -0.00004 0.00053
Au3 0.00136 0.00414 0.00328
Au4 -0.00465 -0.00438 -0.00119
Tl1 -0.00119 -0.00244 -0.00559
Tl2 -0.00273 -0.00039 0.00692

O13 moved by 0.00370 0.00543 -0.01348
O1 0.00560 0.01336 -0.05821
O2 -0.00084 -0.00053 -0.00320
O3 -0.00023 -0.00113 -0.00025
O4 0.00183 0.00272 -0.00416
O5 -0.00309 -0.00046 -0.00011
O6 0.00428 -0.00010 0.00037
O7 0.00154 -0.00110 -0.00547
O8 -0.00241 -0.00110 -0.00350
O9 0.00584 0.00714 -0.01648
O10 0.00050 -0.00460 -0.00102
O11 0.00177 0.00224 -0.00456
O12 -0.00044 0.00130 -0.00200
O13 -0.09336 -0.13792 0.36153
O14 0.00268 -0.00014 0.00026
O15 0.00140 -0.00146 -0.00165
O16 0.03980 0.00300 0.00590
O17 -0.00079 -0.00137 -0.00240
O18 0.00044 -0.00228 -0.00016
O19 -0.00228 -0.00478 0.00709
O20 -0.00389 -0.01633 -0.01414
O21 -0.03120 0.00835 -0.06260
O22 0.00044 0.00199 0.00149
O23 -0.00648 0.04306 0.00382
O24 0.00054 -0.00379 0.00440
O25 0.02345 0.03027 -0.04453
O26 0.00434 0.00789 -0.00027
O27 -0.00048 0.00898 0.00409
O28 -0.03443 0.00199 -0.01776
O29 0.00327 0.00025 -0.00054
O30 0.00354 -0.00206 0.00376
O31 0.00162 0.00104 -0.00203
O32 0.00955 0.01750 0.00096
O33 0.04937 0.02443 -0.02262
O34 0.00026 0.00873 0.00385
O35 0.01472 -0.03675 -0.02370
O36 0.00213 -0.00090 -0.00184
K1 0.00125 -0.00352 0.00092
K2 -0.00125 0.00096 0.00237
V1 0.00006 -0.00049 0.00622
V2 -0.00517 0.00324 0.00154
V3 -0.00011 -0.00633 0.01940
V4 -0.01267 -0.02033 0.05010
V5 0.01156 0.00836 0.00387
V6 -0.00293 -0.00028 -0.00390
V7 0.00861 0.01506 -0.03217
V8 0.03298 0.06274 -0.04442
V9 -0.01156 -0.01531 -0.01502
V10 -0.00337 -0.01008 -0.00370
V11 -0.01086 -0.00713 0.01411
V12 -0.00250 -0.00346 -0.08902
Ag1 0.00300 -0.00123 -0.00194
Ag2 -0.00001 -0.00039 0.00193
Ag3 -0.00339 0.00274 -0.00180
Ag4 0.00060 0.00164 -0.00408
Au1 0.00005 0.00133 -0.00385
Au2 -0.00108 0.00015 -0.00020
Au3 -0.00426 -0.00291 -0.00345
Au4 0.00276 0.00494 0.00172
Tl1 -0.00066 0.00246 0.00607
Tl2 -0.00006 0.00045 -0.00896

O14 moved by 0.01500 -0.00003 -0.00002
O1 0.00430 0.00346 -0.00129
O2 -0.00125 0.00075 0.00102
O3 -0.00060 0.00282 0.00172
O4 0.00266 -0.00003 0.00112
O5 -0.00334 0.00018 -0.00223
O6 0.00255 0.00053 0.00099
O7 0.00074 -0.00102 -0.00123
O8 -0.00038 -0.00155 0.00111
O9 0.00184 -0.00010 -0.00084
O10 -0.00005 0.00321 0.00247
O11 0.00107 0.00082 -0.00023
O12 0.00105 -0.00062 -0.00140
O13 0.01919 0.00185 0.00531
O14 -0.37101 -0.14942 -0.16008
O15 0.00058 0.00196 -0.00012
O16 0.01400 -0.00765 0.00457
O17 -0.00105 -0.00277 0.00027
O18 0.00198 0.01677 0.00997
O19 0.01442 -0.01675 -0.00088
O20 -0.00004 -0.00213 -0.00072
O21 0.02134 0.01271 -0.01840
O22 -0.00295 0.01115 0.00345
O23 0.00311 -0.00035 0.00019
O24 -0.02837 0.03988 0.00959
O25 -0.00335 -0.00140 0.00200
O26 -0.00472 0.00302 -0.00822
O27 0.00033 0.00205 0.00085
O28 0.00378 -0.00050 0.00284
O29 -0.00168 0.00660 -0.00938
O30 0.00277 -0.00105 0.00166
O31 -0.00115 -0.00320 -0.00058
O32 0.00253 -0.00387 -0.00100
O33 -0.00028 -0.00876 0.02486
O34 -0.00083 0.00772 0.00209
O35 0.00151 0.00070 0.00236
O36 0.00048 -0.00244 -0.00064
K1 -0.00012 -0.00024 -0.00091
K2 0.00413 -0.00111 0.00483
V1 0.00090 -0.00201 -0.00028
V2 -0.00178 -0.00424 -0.00585
V3 -0.00015 -0.00363 0.00872
V4 -0.00364 0.00004 0.00146
V5 -0.00102 0.00011 0.00366
V6 0.02629 -0.03455 -0.00956
V7 0.32851 0.13103 0.13279
V8 -0.01893 -0.00327 0.00182
V9 0.00028 -0.00037 -0.00515
V10 -0.00276 -0.00895 0.00476
V11 0.00951 0.00751 -0.00189
V12 -0.00525 0.00679 -0.00975
Ag1 0.00045 -0.00235 0.00021
Ag2 0.00008 -0.00004 -0.00030
Ag3 0.00078 -0.00064 -0.00330
Ag4 -0.00789 0.00303 0.00974
Au1 -0.00041 0.00118 0.00033
Au2 -0.00185 -0.00042 -0.00016
Au3 -0.00052 0.00154 0.00059
Au4 -0.00143 0.00002 0.00038
Tl1 -0.00217 -0.00108 -0.00165
Tl2 -0.00221 -0.00088 -0.00166

O14 moved by -0.01500 0.00003 0.00002
O1 -0.00075 0.00213 0.00280
O2 0.00698 0.00482 0.00195
O3 -0.00034 0.00067 -0.00004
O4 -0.00147 0.00203 -0.00073
O5 -0.00247 -0.00023 -0.00007
O6 0.00452 0.00002 -0.00074
O7 0.00051 0.00066 0.00089
O8 -0.00469 -0.00181 -0.00259
O9 -0.00021 -0.00034 0.00190
O10 0.00058 0.00029 0.00047
O11 0.00056 0.00013 -0.00027
O12 0.00162 -0.00177 0.00097
O13 -0.01915 -0.00128 -0.00411
O14 0.35565 0.13829 0.14914
O15 0.00028 0.00351 0.00067
O16 -0.01319 0.00674 -0.00207
O17 0.00312 0.00245 -0.00058
O18 0.00146 -0.01918 -0.00750
O19 -0.01547 0.01207 0.00364
O20 -0.00800 -0.00132 -0.00261
O21 -0.02123 -0.00816 0.01865
O22 0.00487 -0.00801 -0.00089
O23 -0.00163 0.00111 0.00212
O24 0.02864 -0.04160 -0.00866
O25 -0.00182 0.00149 -0.00497
O26 0.00767 0.00312 0.00598
O27 0.00078 0.00198 0.00095
O28 -0.00206 -0.00009 -0.00169
O29 0.00400 -0.00860 0.00638
O30 0.00509 -0.00379 0.00489
O31 0.00212 -0.00061 -0.00111
O32 0.00166 -0.00117 -0.00065
O33 -0.00087 0.00998 -0.02474
O34 0.00141 -0.00142 0.00047
O35 -0.00081 0.00049 -0.00159
O36 0.00047 0.00079 -0.00073
K1 0.00020 -0.00095 -0.00031
K2 -0.00449 0.00016 -0.00433
V1 0.00269 0.00057 0.00167
V2 -0.00532 -0.00376 -0.00071
V3 -0.00568 0.00052 -0.01088
V4 0.00141 -0.00050 0.00491
V5 0.00665 -0.00449 -0.00459
V6 -0.03420 0.03126 0.00456
V7 -0.30619 -0.11617 -0.11950
V8 0.01876 0.00327 -0.00468
V9 -0.00694 -0.00877 -0.00240
V10 -0.00412 0.00351 -0.00688
V11 -0.00760 -0.00320 0.00581
V12 0.00462 0.00057 0.01008
Ag1 0.00032 0.00394 -0.00289
Ag2 -0.00067 0.00058 0.00014
Ag3 -0.00175 0.00157 0.00230
Ag4 0.00727 -0.00321 -0.00712
Au1 0.00111 -0.00147 -0.00257
Au2 -0.00100 0.00055 0.00050
Au3 -0.00231 -0.00023 -0.00066
Au4 -0.00037 0.00067 0.00018
Tl1 0.00034 0.00118 0.00225
Tl2 -0.00055 0.00105 -0.00034

O14 moved by -0.00061 0.01499 0.00003
O1 0.00325 0.00400 -0.00326
O2 0.00190 0.00058 0.00014
O3 -0.00063 0.00234 0.00143
O4 0.00291 0.00159 0.00077
O5 -0.00334 -0.00005 -0.00264
O6 0.00445 -0.00006 0.00070
O7 0.00040 -0.00258 0.00095
O8 -0.00300 -0.00230 -0.00127
O9 0.00181 -0.00079 -0.00047
O10 0.00006 0.00359 0.00321
O11 0.00080 0.00149 -0.00020
O12 0.00066 0.00094 -0.00067
O13 0.02435 0.00196 0.00907
O14 -0.13034 -0.16035 -0.07209
O15 -0.00053 0.00264 0.00074
O16 0.00365 -0.00018 0.00174
O17 -0.00607 -0.00026 0.01328
O18 0.00929 0.01496 0.01320
O19 -0.02024 0.00552 0.00029
O20 -0.00450 -0.00443 -0.00206
O21 0.01205 0.00532 -0.01452
O22 -0.00549 0.02081 0.00654
O23 0.00153 0.00153 0.00109
O24 0.02334 0.03122 0.02126
O25 -0.00339 -0.00153 0.00087
O26 -0.00076 0.00156 -0.00410
O27 -0.00065 0.00400 0.00017
O28 0.00414 -0.00049 0.00272
O29 -0.00010 0.02399 -0.02129
O30 0.00475 -0.00196 0.00238
O31 0.00044 -0.00263 -0.00361
O32 0.00093 -0.00489 -0.00267
O33 -0.00799 -0.01066 0.00796
O34 -0.00002 0.00898 0.00189
O35 0.00109 0.00122 0.00227
O36 0.00020 -0.00125 -0.00036
K1 0.00006 -0.00022 -0.00033
K2 -0.00447 0.00254 -0.00447
V1 0.00312 -0.00069 0.00131
V2 -0.00418 -0.00192 -0.00897
V3 -0.00240 -0.00360 0.00708
V4 -0.00321 -0.00140 0.00324
V5 0.00744 0.00424 -0.00457
V6 0.01838 -0.04044 -0.01605
V7 0.09256 0.11200 0.05687
V8 -0.00839 -0.00428 0.00682
V9 0.00079 -0.00472 0.00485
V10 -0.00766 -0.00988 0.00888
V11 0.00530 0.00556 0.00024
V12 -0.00071 0.00750 -0.01247
Ag1 0.00081 -0.00395 -0.00002
Ag2 0.00059 -0.00059 -0.00077
Ag3 0.00067 -0.00123 -0.00344
Ag4 -0.00308 0.00264 0.00434
Au1 -0.00077 0.00022 -0.00041
Au2 -0.00364 -0.00143 -0.00093
Au3 -0.00102 -0.00118 -0.00116
Au4 -0.00146 -0.00041 0.00005
Tl1 -0.00208 -0.00105 -0.00178
Tl2 -0.00163 -0.00150 -0.00172

O14 moved by 0.00061 -0.01499 -0.00003
O1 0.00027 0.00156 0.00488
O2 0.00391 0.00506 0.00284
O3 -0.00030 0.00115 0.00023
O4 -0.00180 0.00039 -0.00039
O5 -0.00244 0.00000 0.00035
O6 0.00258 0.00062 -0.00046
O7 0.00087 0.00228 -0.00129
O8 -0.00206 -0.00104 -0.00019
O9 -0.00019 0.00037 0.00151
O10 0.00049 -0.00016 -0.00032
O11 0.00083 -0.00056 -0.00029
O12 0.00204 -0.00337 0.00026
O13 -0.02458 -0.00129 -0.00798
O14 0.12882 0.16367 0.06994
O15 0.00141 0.00285 -0.00017
O16 -0.00278 -0.00082 0.00081
O17 0.00836 -0.00002 -0.01398
O18 -0.00623 -0.01752 -0.01098
O19 0.01932 -0.00997 0.00250
O20 -0.00347 0.00104 -0.00122
O21 -0.01233 -0.00102 0.01521
O22 0.00764 -0.01849 -0.00419
O23 -0.00004 -0.00082 0.00119
O24 -0.02112 -0.03328 -0.01964
O25 -0.00178 0.00165 -0.00390
O26 0.00374 0.00463 0.00184
O27 0.00179 0.00001 0.00165
O28 -0.00257 -0.00009 -0.00156
O29 0.00244 -0.02709 0.01919
O30 0.00304 -0.00286 0.00416
O31 0.00053 -0.00116 0.00198
O32 0.00328 -0.00011 0.00106
O33 0.00696 0.01217 -0.00819
O34 0.00060 -0.00287 0.00065
O35 -0.00040 -0.00006 -0.00153
O36 0.00077 -0.00041 -0.00104
K1 0.00002 -0.00097 -0.00088
K2 0.00440 -0.00375 0.00539
V1 0.00043 -0.00075 0.00006
V2 -0.00291 -0.00612 0.00263
V3 -0.00356 0.00050 -0.00940
V4 0.00104 0.00097 0.00312
V5 -0.00200 -0.00875 0.00363
V6 -0.02634 0.03752 0.01104
V7 -0.08618 -0.10975 -0.05344
V8 0.00833 0.00431 -0.00982
V9 -0.00758 -0.00443 -0.01256
V10 0.00098 0.00465 -0.01127
V11 -0.00352 -0.00133 0.00377
V12 0.00021 -0.00019 0.01302
Ag1 -0.00006 0.00561 -0.00272
Ag2 -0.00122 0.00115 0.00064
Ag3 -0.00166 0.00219 0.00248
Ag4 0.00262 -0.00286 -0.00187
Au1 0.00149 -0.00051 -0.00184
Au2 0.00086 0.00160 0.00132
Au3 -0.00181 0.00254 0.00111
Au4 -0.00033 0.00111 0.00051
Tl1 0.00027 0.00117 0.00242
Tl2 -0.00112 0.00170 -0.00025

O14 moved by -0.00370 -0.00543 0.01348
O1 0.00106 0.00194 0.00101
O2 0.00062 0.00187 0.00253
O3 -0.00054 0.00191 0.00111
O4 0.00144 0.00025 0.00077
O5 -0.00359 -0.00132 0.00192
O6 0.00332 0.00066 0.00077
O7 -0.00022 -0.00021 0.00050
O8 -0.00139 -0.00161 0.00049
O9 0.00001 -0.00202 0.00483
O10 -0.00022 0.00343 0.00294
O11 0.00085 0.00046 -0.00003
O12 0.00151 -0.00233 -0.00022
O13 -0.00110 0.00038 0.00000
O14 0.00565 0.02854 -0.06364
O15 -0.00010 0.00317 0.00008
O16 -0.00360 0.00227 -0.00152
O17 -0.00582 0.00678 0.01108
O18 0.00289 0.00281 -0.00135
O19 -0.00102 0.00002 -0.00258
O20 -0.00488 -0.00123 -0.00308
O21 -0.01920 -0.00544 0.00139
O22 0.00039 0.00237 0.00125
O23 0.00071 0.00010 0.00104
O24 0.00107 -0.00198 -0.00288
O25 -0.00195 -0.00066 0.00133
O26 0.00406 0.00179 0.00384
O27 0.00089 0.00148 0.00074
O28 0.00299 -0.00086 0.00028
O29 0.00309 -0.01802 0.00482
O30 0.00398 -0.00298 0.00369
O31 0.00123 -0.00262 0.00053
O32 0.00239 -0.00286 -0.00087
O33 0.01703 0.00416 0.01736
O34 0.00030 0.00085 0.00123
O35 0.00008 0.00140 0.00050
O36 -0.00020 0.00074 0.00019
K1 0.00017 -0.00022 -0.00142
K2 0.00603 -0.00285 0.00824
V1 0.00120 -0.00043 -0.00136
V2 -0.00202 -0.00387 -0.01020
V3 0.00079 0.00216 -0.00636
V4 -0.00193 0.00075 0.00059
V5 0.00655 -0.00390 0.00104
V6 -0.00458 -0.00983 0.01072
V7 -0.00239 -0.00864 0.02142
V8 0.00522 0.00072 0.00268
V9 -0.00564 -0.00354 -0.00271
V10 -0.00195 0.00180 -0.00666
V11 0.00096 0.00219 -0.00628
V12 -0.00525 0.00243 -0.00006
Ag1 0.00039 0.00145 -0.00069
Ag2 -0.00020 0.00016 -0.00034
Ag3 -0.00058 0.00012 -0.00048
Ag4 -0.00151 -0.00108 0.00358
Au1 -0.00052 -0.00133 -0.00089
Au2 -0.00144 0.00020 0.00032
Au3 -0.00151 0.00076 0.00012
Au4 -0.00104 -0.00020 0.00000
Tl1 -0.00111 -0.00027 -0.00007
Tl2 -0.00140 0.00021 -0.00119

O14 moved by 0.00370 0.00543 -0.01348
O1 0.00248 0.00364 0.00058
O2 0.00523 0.00379 0.00042
O3 -0.00039 0.00155 0.00055
O4 -0.00028 0.00175 -0.00037
O5 -0.00219 0.00127 -0.00426
O6 0.00372 -0.00012 -0.00054
O7 0.00149 -0.00012 -0.00084
O8 -0.00370 -0.00174 -0.00198
O9 0.00163 0.00158 -0.00377
O10 0.00077 -0.00001 -0.00006
O11 0.00078 0.00048 -0.00046
O12 0.00117 -0.00004 -0.00018
O13 0.00048 0.00020 0.00101
O14 0.00012 -0.02557 0.06463
O15 0.00097 0.00230 0.00049
O16 0.00443 -0.00321 0.00405
O17 0.00818 -0.00736 -0.01185
O18 0.00053 -0.00498 0.00406
O19 -0.00036 -0.00435 0.00537
O20 -0.00312 -0.00219 -0.00021
O21 0.01945 0.00995 -0.00073
O22 0.00151 0.00072 0.00126
O23 0.00075 0.00064 0.00127
O24 0.00058 -0.00111 0.00371
O25 -0.00320 0.00078 -0.00432
O26 -0.00100 0.00431 -0.00594
O27 0.00023 0.00252 0.00106
O28 -0.00134 0.00026 0.00084
O29 -0.00073 0.01531 -0.00751
O30 0.00386 -0.00184 0.00285
O31 -0.00025 -0.00119 -0.00221
O32 0.00181 -0.00218 -0.00077
O33 -0.01743 -0.00261 -0.01701
O34 0.00030 0.00529 0.00130
O35 0.00060 -0.00019 0.00024
O36 0.00117 -0.00238 -0.00157
K1 -0.00008 -0.00097 0.00021
K2 -0.00639 0.00181 -0.00750
V1 0.00238 -0.00098 0.00277
V2 -0.00510 -0.00414 0.00388
V3 -0.00679 -0.00534 0.00411
V4 -0.00029 -0.00121 0.00577
V5 -0.00109 -0.00051 -0.00202
V6 -0.00302 0.00757 -0.01532
V7 0.00186 0.00984 -0.02122
V8 -0.00528 -0.00065 -0.00579
V9 -0.00113 -0.00555 -0.00490
V10 -0.00484 -0.00705 0.00442
V11 0.00081 0.00204 0.01014
V12 0.00458 0.00484 0.00066
Ag1 0.00039 0.00023 -0.00205
Ag2 -0.00040 0.00040 0.00018
Ag3 -0.00043 0.00084 -0.00043
Ag4 0.00088 0.00097 -0.00093
Au1 0.00119 0.00102 -0.00136
Au2 -0.00141 -0.00006 0.00002
Au3 -0.00133 0.00057 -0.00019
Au4 -0.00075 0.00091 0.00056
Tl1 -0.00072 0.00038 0.00068
Tl2 -0.00135 -0.00002 -0.00078

O15 moved by 0.01500 -0.00003 -0.00002
O1 0.00071 0.00148 0.00173
O2 0.00240 0.00162 0.00160
O3 -0.00156 0.00391 0.00088
O4 0.00061 0.00048 0.00021
O5 -0.00304 -0.00050 -0.00046
O6 0.00663 0.00144 0.00050
O7 -0.00261 -0.00602 0.00734
O8 -0.00308 -0.00216 -0.00096
O9 0.00013 -0.00106 0.00090
O10 0.00157 0.00187 0.00447
O11 0.00157 -0.00472 -0.00217
O12 0.00188 -0.00223 0.00022
O13 -0.00062 -0.00014 -0.00091
O14 0.00147 -0.00053 -0.00114
O15 -0.10997 0.12159 0.03818
O16 0.00034 -0.00073 0.00116
O17 0.01631 -0.00973 0.00087
O18 0.00263 -0.00098 0.00325
O19 0.00606 -0.00826 -0.01128
O20 -0.02334 0.01761 0.00245
O21 -0.00031 0.00012 -0.00009
O22 0.00428 0.00346 -0.00002
O23 0.00060 0.00016 0.00117
O24 0.00089 -0.00236 0.00002
O25 -0.00289 -0.00024 -0.00243
O26 0.00138 0.00264 -0.00139
O27 -0.00026 0.00362 0.00096
O28 0.00042 -0.00048 0.00037
O29 0.00186 -0.00067 -0.00288
O30 0.00452 -0.00275 0.00338
O31 0.00087 -0.00179 -0.00182
O32 0.00275 -0.00276 -0.00186
O33 -0.00038 0.00032 -0.00163
O34 0.00032 0.00378 0.00144
O35 0.00007 -0.00111 -0.00143
O36 0.00112 -0.00107 -0.00109
K1 -0.00001 -0.00033 -0.00047
K2 -0.00030 -0.00040 0.00020
V1 0.00513 -0.00175 -0.00152
V2 -0.00622 -0.00238 -0.01036
V3 -0.00252 0.00145 -0.00130
V4 -0.00124 0.00332 0.00365
V5 0.10237 -0.13083 -0.04605
V6 -0.00977 -0.00364 0.00105
V7 0.00142 0.00458 0.00307
V8 0.00083 0.00055 -0.00146
V9 -0.00348 -0.00772 0.00059
V10 -0.00375 -0.00316 -0.00084
V11 0.00121 0.00313 0.00301
V12 -0.00011 0.00572 0.00252
Ag1 0.00043 0.00065 -0.00144
Ag2 0.01152 0.01689 0.00828
Ag3 -0.00020 0.00039 -0.00008
Ag4 -0.00054 -0.00004 0.00152
Au1 -0.00072 0.00118 -0.00078
Au2 -0.00179 -0.00086 0.00027
Au3 -0.00146 0.00055 -0.00007
Au4 -0.00100 -0.00026 -0.00051
Tl1 -0.00194 -0.00027 0.00147
Tl2 -0.00121 -0.00051 -0.00027

O15 moved by -0.01500 0.00003 0.00002
O1 0.00280 0.00405 -0.00012
O2 0.00343 0.00402 0.00138
O3 0.00061 -0.00037 0.00078
O4 0.00052 0.00148 0.00018
O5 -0.00272 0.00049 -0.00189
O6 0.00044 -0.00086 -0.00026
O7 0.00388 0.00545 -0.00742
O8 -0.00200 -0.00121 -0.00052
O9 0.00149 0.00060 0.00016
O10 -0.00106 0.00169 -0.00162
O11 0.00008 0.00558 0.00165
O12 0.00082 -0.00023 -0.00066
O13 0.00042 0.00073 0.00195
O14 0.00116 0.00141 0.00075
O15 0.10914 -0.11623 -0.03743
O16 0.00054 -0.00027 0.00138
O17 -0.01447 0.00974 -0.00137
O18 0.00078 -0.00137 -0.00067
O19 -0.00713 0.00398 0.01397
O20 0.01531 -0.02103 -0.00559
O21 0.00022 0.00406 0.00062
O22 -0.00243 -0.00043 0.00262
O23 0.00088 0.00055 0.00111
O24 0.00063 -0.00041 0.00090
O25 -0.00230 0.00033 -0.00056
O26 0.00159 0.00350 -0.00087
O27 0.00137 0.00042 0.00084
O28 0.00117 -0.00012 0.00079
O29 0.00044 -0.00162 0.00010
O30 0.00331 -0.00207 0.00316
O31 0.00012 -0.00203 0.00015
O32 0.00145 -0.00229 0.00022
O33 -0.00050 0.00114 0.00162
O34 0.00027 0.00244 0.00110
O35 0.00060 0.00227 0.00214
O36 -0.00015 -0.00063 -0.00030
K1 0.00010 -0.00085 -0.00075
K2 0.00032 -0.00074 0.00080
V1 -0.00148 0.00032 0.00281
V2 -0.00100 -0.00571 0.00395
V3 -0.00347 -0.00447 -0.00100
V4 -0.00093 -0.00368 0.00269
V5 -0.09479 0.12702 0.04516
V6 0.00188 0.00137 -0.00573
V7 0.00137 -0.00151 -0.00115
V8 -0.00093 -0.00048 -0.00144
V9 -0.00328 -0.00139 -0.00818
V10 -0.00304 -0.00219 -0.00135
V11 0.00062 0.00119 0.00090
V12 -0.00044 0.00164 -0.00202
Ag1 0.00033 0.00102 -0.00130
Ag2 -0.01226 -0.01699 -0.00880
Ag3 -0.00080 0.00056 -0.00084
Ag4 0.00013 -0.00014 0.00094
Au1 0.00139 -0.00148 -0.00153
Au2 -0.00105 0.00103 0.00009
Au3 -0.00138 0.00078 0.00000
Au4 -0.00079 0.00097 0.00107
Tl1 0.00029 0.00036 -0.00090
Tl2 -0.00154 0.00068 -0.00167

O15 moved by -0.00061 0.01499 0.00003
O1 0.00378 0.00758 -0.00396
O2 0.00261 0.00388 0.00128
O3 0.00101 -0.00305 0.00057
O4 -0.00124 0.00196 -0.00022
O5 -0.00477 -0.00115 -0.00038
O6 0.00189 -0.00070 -0.00031
O7 -0.00193 0.02630 -0.02734
O8 -0.00090 0.00033 -0.00018
O9 0.00219 0.00283 -0.00067
O10 0.00435 -0.00487 0.00357
O11 -0.01034 0.01890 0.00509
O12 0.00118 0.00594 0.00140
O13 -0.00103 0.00128 0.00551
O14 0.00052 0.00033 0.00005
O15 0.12915 -0.51278 -0.17674
O16 0.00151 0.00105 0.00198
O17 -0.01221 -0.00196 -0.00454
O18 0.00348 -0.00248 -0.00035
O19 -0.01239 -0.01529 0.02237
O20 0.02791 0.01857 0.02432
O21 -0.00471 0.01339 0.00219
O22 0.00808 -0.00393 -0.00406
O23 0.00002 0.00335 0.00182
O24 0.00004 0.00045 0.00147
O25 -0.00326 -0.00024 0.00212
O26 0.00290 0.00418 0.00020
O27 0.00208 -0.00190 -0.00013
O28 0.00191 0.00020 0.00156
O29 -0.00058 -0.00164 -0.00228
O30 0.00470 -0.00241 0.00358
O31 -0.00112 -0.00100 -0.00071
O32 0.00096 -0.00231 0.00059
O33 -0.00096 0.00042 0.00331
O34 0.00049 0.00218 0.00105
O35 0.00031 0.00205 0.00226
O36 0.00028 0.00353 0.00250
K1 -0.00013 -0.00099 -0.00110
K2 -0.00131 -0.00150 0.00154
V1 -0.00506 -0.00113 0.01094
V2 0.00029 0.00296 0.00293
V3 -0.00175 -0.01442 0.00127
V4 0.00203 -0.01312 0.00122
V5 -0.14064 0.46218 0.15603
V6 -0.00198 0.00899 0.00097
V7 0.00482 -0.00108 -0.00558
V8 -0.00028 -0.01107 -0.00310
V9 -0.00305 0.00145 -0.00965
V10 -0.00484 -0.00196 -0.00184
V11 0.00066 -0.00244 -0.00143
V12 0.00012 0.00265 -0.00589
Ag1 0.00002 -0.00045 -0.00001
Ag2 0.00058 0.00251 -0.00006
Ag3 -0.00023 0.00082 -0.00203
Ag4 -0.00037 -0.00038 0.00009
Au1 0.00179 0.00244 -0.00280
Au2 -0.00217 -0.00052 -0.00014
Au3 -0.00180 0.00041 -0.00021
Au4 -0.00201 -0.00021 -0.00021
Tl1 0.01125 0.00123 -0.00602
Tl2 -0.00188 0.00070 -0.00183

O15 moved by 0.00061 -0.01499 -0.00003
O1 -0.00023 -0.00198 0.00551
O2 0.00318 0.00175 0.00168
O3 -0.00192 0.00642 0.00110
O4 0.00245 0.00004 0.00063
O5 -0.00104 0.00108 -0.00194
O6 0.00515 0.00125 0.00055
O7 0.00320 -0.02618 0.02629
O8 -0.00415 -0.00368 -0.00128
O9 -0.00055 -0.00324 0.00169
O10 -0.00372 0.00827 -0.00062
O11 0.01212 -0.01822 -0.00566
O12 0.00145 -0.00830 -0.00180
O13 0.00080 -0.00069 -0.00431
O14 0.00207 0.00053 -0.00044
O15 -0.11533 0.48709 0.16263
O16 -0.00056 -0.00202 0.00059
O17 0.01443 0.00129 0.00386
O18 -0.00008 0.00014 0.00290
O19 0.01107 0.01024 -0.01921
O20 -0.03475 -0.02182 -0.02693
O21 0.00446 -0.00869 -0.00154
O22 -0.00610 0.00686 0.00651
O23 0.00145 -0.00258 0.00048
O24 0.00145 -0.00316 -0.00052
O25 -0.00192 0.00035 -0.00511
O26 0.00007 0.00199 -0.00244
O27 -0.00095 0.00587 0.00194
O28 -0.00026 -0.00078 -0.00037
O29 0.00282 -0.00068 -0.00051
O30 0.00315 -0.00242 0.00299
O31 0.00206 -0.00281 -0.00094
O32 0.00325 -0.00271 -0.00220
O33 0.00007 0.00103 -0.00325
O34 0.00010 0.00401 0.00149
O35 0.00038 -0.00083 -0.00147
O36 0.00065 -0.00514 -0.00388
K1 0.00021 -0.00019 -0.00012
K2 0.00130 0.00037 -0.00051
V1 0.00853 -0.00021 -0.00945
V2 -0.00746 -0.01080 -0.00933
V3 -0.00418 0.01111 -0.00344
V4 -0.00427 0.01267 0.00516
V5 0.13304 -0.43393 -0.14171
V6 -0.00584 -0.01112 -0.00546
V7 -0.00191 0.00413 0.00728
V8 0.00011 0.01092 0.00011
V9 -0.00371 -0.01047 0.00188
V10 -0.00196 -0.00337 -0.00038
V11 0.00120 0.00664 0.00529
V12 -0.00070 0.00464 0.00624
Ag1 0.00077 0.00210 -0.00272
Ag2 -0.00208 -0.00307 -0.00078
Ag3 -0.00076 0.00013 0.00106
Ag4 -0.00004 0.00020 0.00233
Au1 -0.00112 -0.00267 0.00039
Au2 -0.00070 0.00067 0.00048
Au3 -0.00105 0.00092 0.00013
Au4 0.00018 0.00089 0.00077
Tl1 -0.01299 -0.00125 0.00657
Tl2 -0.00089 -0.00051 -0.00016

O15 moved by -0.00370 -0.00543 0.01348
O1 0.00184 0.00321 -0.00078
O2 0.00298 0.00245 0.00100
O3 -0.00040 0.00077 0.00104
O4 0.00115 0.00112 0.00026
O5 -0.00294 -0.00068 0.00037
O6 0.00282 -0.00044 0.00008
O7 0.00669 -0.02082 -0.00149
O8 -0.00328 -0.00220 -0.00079
O9 0.00121 -0.00122 0.00091
O10 0.00231 0.00030 0.00237
O11 0.00121 0.00043 -0.00148
O12 0.00116 -0.00362 -0.00033
O13 0.00030 0.00045 0.00122
O14 0.00119 0.00112 -0.00019
O15 0.01770 0.00362 -0.04755
O16 0.00041 0.00001 0.00109
O17 0.00040 0.00162 -0.00450
O18 0.00118 -0.00135 -0.00009
O19 -0.01056 0.01114 0.01395
O20 0.00001 0.00144 -0.00265
O21 -0.00034 0.00409 -0.00026
O22 -0.00141 0.00063 0.00136
O23 0.00086 0.00033 0.00141
O24 0.00066 -0.00040 0.00089
O25 -0.00251 0.00007 -0.00099
O26 0.00236 0.00322 -0.00011
O27 0.00079 0.00129 0.00139
O28 0.00122 0.00012 0.00111
O29 0.00038 -0.00151 -0.00091
O30 0.00414 -0.00223 0.00314
O31 0.00004 -0.00280 0.00210
O32 0.00213 -0.00244 0.00022
O33 -0.00084 0.00105 0.00173
O34 0.00036 0.00258 0.00141
O35 0.00030 0.00150 0.00116
O36 -0.00042 0.00063 0.00116
K1 0.00008 -0.00052 -0.00100
K2 0.00016 -0.00051 0.00109
V1 0.00315 0.00228 -0.00455
V2 -0.00509 -0.00200 -0.00141
V3 -0.00380 0.00140 0.00202
V4 -0.00170 -0.00001 0.00382
V5 -0.01601 -0.00261 0.04232
V6 -0.00027 -0.00150 -0.00066
V7 0.00151 -0.00176 -0.00067
V8 -0.00017 -0.00054 -0.00132
V9 -0.00178 -0.00155 -0.01005
V10 -0.00399 -0.00152 -0.00324
V11 0.00080 0.00109 -0.00029
V12 -0.00047 0.00228 -0.00144
Ag1 0.00080 0.00138 -0.00138
Ag2 -0.00072 -0.00064 -0.00204
Ag3 -0.00048 0.00017 -0.00140
Ag4 -0.00035 -0.00061 0.00064
Au1 0.00215 0.00053 0.00192
Au2 -0.00139 0.00090 0.00015
Au3 -0.00151 0.00055 -0.00007
Au4 -0.00121 -0.00026 0.00043
Tl1 -0.00123 -0.00056 0.00207
Tl2 -0.00159 0.00058 -0.00215

O15 moved by 0.00370 0.00543 -0.01348
O1 0.00169 0.00233 0.00240
O2 0.00282 0.00318 0.00197
O3 -0.00053 0.00277 0.00061
O4 -0.00001 0.00085 0.00013
O5 -0.00285 0.00065 -0.00271
O6 0.00424 0.00101 0.00016
O7 -0.00553 0.02091 0.00110
O8 -0.00176 -0.00114 -0.00067
O9 0.00041 0.00080 0.00015
O10 -0.00182 0.00319 0.00053
O11 0.00039 0.00055 0.00099
O12 0.00154 0.00119 -0.00006
O13 -0.00048 0.00014 -0.00016
O14 0.00142 -0.00024 -0.00021
O15 -0.01810 0.00509 0.04983
O16 0.00048 -0.00101 0.00144
O17 0.00196 -0.00202 0.00399
O18 0.00219 -0.00098 0.00268
O19 0.00916 -0.01529 -0.01090
O20 -0.00832 -0.00505 -0.00088
O21 0.00028 0.00004 0.00079
O22 0.00332 0.00239 0.00116
O23 0.00064 0.00037 0.00087
O24 0.00085 -0.00236 0.00003
O25 -0.00266 0.00004 -0.00200
O26 0.00060 0.00292 -0.00215
O27 0.00033 0.00273 0.00042
O28 0.00037 -0.00071 0.00006
O29 0.00189 -0.00078 -0.00189
O30 0.00368 -0.00259 0.00338
O31 0.00091 -0.00100 -0.00379
O32 0.00210 -0.00258 -0.00186
O33 -0.00004 0.00042 -0.00174
O34 0.00022 0.00364 0.00113
O35 0.00038 -0.00031 -0.00042
O36 0.00139 -0.00229 -0.00255
K1 0.00001 -0.00067 -0.00022
K2 -0.00014 -0.00061 -0.00010
V1 0.00041 -0.00375 0.00595
V2 -0.00202 -0.00606 -0.00507
V3 -0.00216 -0.00450 -0.00439
V4 -0.00047 -0.00041 0.00252
V5 0.02305 -0.00577 -0.04501
V6 -0.00753 -0.00080 -0.00392
V7 0.00128 0.00476 0.00258
V8 0.00005 0.00066 -0.00158
V9 -0.00497 -0.00753 0.00236
V10 -0.00277 -0.00383 0.00106
V11 0.00103 0.00320 0.00420
V12 -0.00009 0.00503 0.00191
Ag1 -0.00002 0.00030 -0.00136
Ag2 0.00033 0.00150 0.00200
Ag3 -0.00051 0.00080 0.00048
Ag4 -0.00006 0.00042 0.00181
Au1 -0.00146 -0.00082 -0.00412
Au2 -0.00145 -0.00074 0.00021
Au3 -0.00132 0.00078 0.00001
Au4 -0.00059 0.00096 0.00013
Tl1 -0.00059 0.00067 -0.00147
Tl2 -0.00117 -0.00040 0.00019

O16 moved by 0.01500 -0.00003 -0.00002
O1 0.00194 -0.00529 0.03590
O2 0.00732 0.00666 0.00528
O3 -0.00077 0.00320 0.00201
O4 -0.00545 0.00082 -0.00123
O5 -0.00343 -0.00076 0.00496
O6 0.00273 0.00041 -0.00028
O7 0.00044 0.00163 0.00213
O8 -0.00216 0.00003 0.00064
O9 0.00012 -0.00120 0.00586
O10 -0.00011 0.00366 0.00298
O11 0.00048 -0.00167 0.00049
O12 0.00295 -0.00225 0.00164
O13 0.02960 0.01959 -0.02596
O14 0.01485 0.00415 0.00057
O15 0.00034 0.00377 0.00063
O16 -0.33668 -0.05586 -0.10756
O17 0.00280 0.00115 0.00074
O18 0.00194 -0.00141 0.00125
O19 0.00056 -0.00035 0.00111
O20 -0.00324 0.00631 -0.00044
O21 0.02427 0.01566 0.00949
O22 0.00165 0.00142 0.00101
O23 0.02268 -0.03746 -0.01079
O24 0.00687 -0.00433 -0.00187
O25 -0.00161 0.00075 0.00034
O26 -0.00053 0.00885 -0.00342
O27 0.00063 0.00120 -0.00059
O28 -0.00719 -0.00105 -0.00031
O29 0.00392 0.00164 -0.00494
O30 0.00277 -0.00298 0.00350
O31 0.00211 -0.00099 0.00003
O32 0.00249 -0.00088 -0.00072
O33 0.00171 0.00253 -0.00266
O34 -0.00548 0.02316 0.00987
O35 0.00093 -0.00152 -0.00128
O36 0.00147 -0.00214 -0.00011
K1 0.00022 -0.00076 -0.00113
K2 0.00172 -0.00070 0.00172
V1 0.00053 -0.00345 -0.00295
V2 -0.00170 -0.00688 -0.00830
V3 -0.01025 -0.00142 -0.01563
V4 0.00847 0.00769 -0.00842
V5 0.00191 -0.00802 -0.00183
V6 -0.00569 -0.00252 0.00034
V7 -0.01934 -0.00658 0.00573
V8 0.20821 -0.00752 0.05561
V9 -0.00610 -0.00595 -0.00370
V10 -0.00177 -0.01555 -0.00656
V11 -0.00224 0.00353 -0.00045
V12 0.00089 0.00143 0.01768
Ag1 -0.00353 0.00228 0.00010
Ag2 -0.00113 0.00123 -0.00081
Ag3 -0.00190 0.00178 -0.00128
Ag4 0.00498 -0.01044 0.00938
Au1 0.00146 -0.00135 -0.00023
Au2 -0.00137 0.00081 -0.00050
Au3 0.05476 0.06084 0.02428
Au4 -0.00121 0.00073 0.00255
Tl1 0.00027 0.00084 0.00061
Tl2 0.00184 0.00356 0.00558

O16 moved by -0.01500 0.00003 0.00002
O1 0.00213 0.01104 -0.03499
O2 -0.00160 -0.00109 -0.00238
O3 -0.00018 0.00027 -0.00035
O4 0.00673 0.00117 0.00167
O5 -0.00235 0.00070 -0.00733
O6 0.00435 0.00014 0.00055
O7 0.00085 -0.00200 -0.00249
O8 -0.00291 -0.00341 -0.00213
O9 0.00153 0.00079 -0.00490
O10 0.00067 -0.00023 -0.00009
O11 0.00114 0.00267 -0.00099
O12 -0.00030 -0.00014 -0.00212
O13 -0.03026 -0.01954 0.02792
O14 -0.01238 -0.00338 -0.00100
O15 0.00053 0.00171 -0.00007
O16 0.35798 0.05115 0.11530
O17 -0.00059 -0.00156 -0.00128
O18 0.00144 -0.00093 0.00131
O19 -0.00174 -0.00412 0.00163
O20 -0.00454 -0.00969 -0.00276
O21 -0.02509 -0.01166 -0.00915
O22 0.00030 0.00156 0.00149
O23 -0.02187 0.04007 0.01377
O24 -0.00549 0.00160 0.00285
O25 -0.00359 -0.00067 -0.00334
O26 0.00343 -0.00275 0.00116
O27 0.00048 0.00287 0.00243
O28 0.00902 0.00046 0.00147
O29 -0.00167 -0.00397 0.00216
O30 0.00504 -0.00181 0.00302
O31 -0.00118 -0.00284 -0.00171
O32 0.00172 -0.00417 -0.00091
O33 -0.00264 -0.00112 0.00276
O34 0.00603 -0.01662 -0.00722
O35 -0.00025 0.00277 0.00207
O36 -0.00051 0.00048 -0.00129
K1 -0.00014 -0.00044 -0.00008
K2 -0.00163 -0.00052 -0.00089
V1 0.00305 0.00204 0.00438
V2 -0.00545 -0.00109 0.00197
V3 0.00435 -0.00174 0.01371
V4 -0.01084 -0.00827 0.01492
V5 0.00340 0.00365 0.00090
V6 -0.00207 0.00033 -0.00497
V7 0.02253 0.00979 -0.00408
V8 -0.23008 0.00723 -0.06652
V9 -0.00061 -0.00314 -0.00398
V10 -0.00504 0.01044 0.00445
V11 0.00417 0.00075 0.00441
V12 -0.00164 0.00590 -0.01761
Ag1 0.00446 -0.00069 -0.00285
Ag2 0.00053 -0.00070 0.00067
Ag3 0.00094 -0.00084 0.00034
Ag4 -0.00492 0.00976 -0.00639
Au1 -0.00076 0.00111 -0.00200
Au2 -0.00147 -0.00067 0.00087
Au3 -0.05565 -0.05642 -0.02245
Au4 -0.00057 -0.00002 -0.00203
Tl1 -0.00212 -0.00075 -0.00001
Tl2 -0.00469 -0.00345 -0.00775

O16 moved by -0.00061 0.01499 0.00003
O1 0.00038 0.00107 -0.00657
O2 0.00180 0.00209 0.00069
O3 -0.00071 0.00212 0.00128
O4 0.00045 0.00055 -0.00015
O5 -0.00321 -0.00043 -0.00007
O6 0.00347 0.00018 0.00058
O7 0.00086 -0.00173 0.00158
O8 -0.00214 -0.00182 -0.00046
O9 0.00116 -0.00005 -0.00037
O10 0.00019 0.00179 0.00186
O11 0.00062 0.00096 -0.00032
O12 0.00124 -0.00090 -0.00012
O13 0.00913 -0.00076 0.00051
O14 -0.00639 0.00032 0.00085
O15 0.00022 0.00421 0.00138
O16 -0.04365 -0.17124 -0.03673
O17 0.00266 -0.00047 0.00069
O18 0.00121 -0.00069 0.00097
O19 0.00045 -0.00180 0.00000
O20 0.00577 0.00659 0.00549
O21 -0.00919 -0.00133 -0.00260
O22 0.00099 0.00283 0.00152
O23 -0.01906 -0.00736 -0.00685
O24 0.00290 -0.00378 0.00036
O25 -0.00172 0.00099 -0.00386
O26 0.00483 -0.00058 0.00318
O27 0.00036 0.00337 0.00061
O28 0.00308 -0.00010 -0.00167
O29 0.00183 -0.00010 -0.00260
O30 0.00072 -0.00152 0.00125
O31 0.00098 -0.00174 -0.00102
O32 0.00250 -0.00219 -0.00074
O33 0.00058 0.00140 -0.00085
O34 0.00309 0.00725 0.00756
O35 0.00043 -0.00046 -0.00002
O36 0.00045 -0.00049 -0.00086
K1 0.00019 -0.00071 -0.00040
K2 0.00019 0.00096 0.00063
V1 0.00176 -0.00085 -0.00054
V2 -0.00349 -0.00297 -0.00468
V3 -0.00202 -0.00231 0.00244
V4 -0.00145 -0.00155 0.00663
V5 -0.00458 -0.00293 -0.00445
V6 -0.00336 -0.00329 -0.00175
V7 0.00464 0.00570 -0.00179
V8 -0.00737 0.04458 0.00725
V9 -0.00432 -0.00632 -0.00300
V10 0.00241 -0.01026 -0.00186
V11 -0.00101 0.00028 0.00250
V12 -0.00260 0.00265 0.00412
Ag1 0.00090 0.00058 -0.00113
Ag2 -0.00042 -0.00002 -0.00010
Ag3 -0.00058 0.00106 -0.00052
Ag4 -0.00843 0.01869 -0.01503
Au1 0.00149 0.00150 -0.00001
Au2 -0.00130 0.00039 -0.00067
Au3 0.06578 0.11914 0.04810
Au4 -0.00075 -0.00005 0.00088
Tl1 -0.00062 -0.00036 0.00004
Tl2 -0.00133 -0.00003 -0.00114

O16 moved by 0.00061 -0.01499 -0.00003
O1 0.00327 0.00443 0.00830
O2 0.00403 0.00356 0.00230
O3 -0.00023 0.00136 0.00039
O4 0.00071 0.00144 0.00055
O5 -0.00258 0.00039 -0.00225
O6 0.00359 0.00038 -0.00033
O7 0.00041 0.00143 -0.00195
O8 -0.00292 -0.00152 -0.00100
O9 0.00047 -0.00037 0.00143
O10 0.00035 0.00166 0.00105
O11 0.00101 -0.00004 -0.00018
O12 0.00145 -0.00151 -0.00029
O13 -0.00936 0.00139 0.00064
O14 0.00908 0.00057 -0.00125
O15 0.00066 0.00124 -0.00083
O16 0.03647 0.16576 0.03382
O17 -0.00048 0.00010 -0.00123
O18 0.00219 -0.00165 0.00159
O19 -0.00166 -0.00264 0.00279
O20 -0.01396 -0.01023 -0.00898
O21 0.00924 0.00596 0.00333
O22 0.00097 0.00014 0.00097
O23 0.02016 0.00836 0.00928
O24 -0.00141 0.00105 0.00060
O25 -0.00346 -0.00090 0.00090
O26 -0.00186 0.00679 -0.00544
O27 0.00077 0.00062 0.00120
O28 -0.00150 -0.00049 0.00288
O29 0.00044 -0.00219 -0.00021
O30 0.00711 -0.00334 0.00528
O31 0.00000 -0.00206 -0.00063
O32 0.00170 -0.00284 -0.00090
O33 -0.00147 0.00005 0.00087
O34 -0.00217 -0.00085 -0.00475
O35 0.00025 0.00167 0.00078
O36 0.00052 -0.00117 -0.00054
K1 -0.00011 -0.00048 -0.00083
K2 -0.00014 -0.00213 0.00029
V1 0.00180 -0.00060 0.00192
V2 -0.00363 -0.00505 -0.00170
V3 -0.00399 -0.00081 -0.00476
V4 -0.00074 0.00115 -0.00033
V5 0.01014 -0.00152 0.00358
V6 -0.00443 0.00107 -0.00286
V7 -0.00185 -0.00268 0.00363
V8 0.00969 -0.04545 -0.00973
V9 -0.00241 -0.00276 -0.00468
V10 -0.00915 0.00491 -0.00033
V11 0.00286 0.00400 0.00140
V12 0.00204 0.00466 -0.00372
Ag1 -0.00009 0.00109 -0.00160
Ag2 -0.00019 0.00058 -0.00005
Ag3 -0.00039 -0.00010 -0.00040
Ag4 0.00875 -0.01979 0.01857
Au1 -0.00079 -0.00180 -0.00223
Au2 -0.00153 -0.00022 0.00102
Au3 -0.06391 -0.11204 -0.04475
Au4 -0.00105 0.00075 -0.00032
Tl1 -0.00121 0.00048 0.00057
Tl2 -0.00146 0.00024 -0.00081

O16 moved by -0.00370 -0.00543 0.01348
O1 0.01758 0.00079 0.01905
O2 0.00319 0.00423 0.00259
O3 -0.00047 0.00233 0.00112
O4 0.00044 0.00036 0.00082
O5 -0.00250 0.00023 -0.00062
O6 0.00261 0.00080 0.00045
O7 0.00065 0.00098 -0.00075
O8 -0.00145 -0.00105 0.00047
O9 0.00109 -0.00092 0.00332
O10 0.00028 0.00313 0.00168
O11 0.00096 -0.00080 0.00004
O12 0.00170 -0.00167 -0.00032
O13 -0.01888 -0.00478 0.00086
O14 0.00358 0.00005 -0.00253
O15 0.00045 0.00255 -0.00016
O16 0.00441 0.04015 -0.05826
O17 0.00088 0.00014 -0.00052
O18 0.00131 -0.00075 0.00101
O19 -0.00089 -0.00238 0.00118
O20 -0.00458 -0.00021 -0.00431
O21 0.00305 0.00407 0.00047
O22 0.00099 0.00062 0.00077
O23 0.00263 0.00164 -0.00357
O24 0.00007 -0.00017 0.00023
O25 -0.00433 -0.00206 0.00363
O26 -0.00143 0.00633 -0.00582
O27 0.00043 0.00160 0.00085
O28 -0.00317 -0.00079 0.00391
O29 0.00114 -0.00084 -0.00225
O30 0.00604 -0.00328 0.00428
O31 0.00051 -0.00206 -0.00006
O32 0.00185 -0.00291 -0.00092
O33 -0.00216 -0.00032 0.00115
O34 0.00227 0.00428 -0.00885
O35 -0.00019 0.00143 0.00082
O36 0.00072 -0.00148 -0.00048
K1 0.00005 -0.00023 -0.00138
K2 -0.00064 -0.00065 0.00334
V1 0.00078 -0.00178 -0.00043
V2 -0.00236 -0.00634 -0.00387
V3 -0.00687 -0.00336 -0.00290
V4 0.00060 0.00442 -0.00619
V5 0.00350 -0.00315 0.00153
V6 -0.00355 -0.00023 -0.00092
V7 0.00345 0.00056 0.00450
V8 -0.00617 -0.01058 0.02137
V9 -0.00285 -0.00384 -0.00409
V10 -0.00602 -0.00205 -0.00195
V11 0.00294 0.00463 0.00043
V12 0.00599 0.00657 -0.00625
Ag1 0.00018 0.00093 -0.00114
Ag2 -0.00045 0.00063 -0.00032
Ag3 -0.00019 0.00036 -0.00027
Ag4 0.00989 -0.02339 0.02167
Au1 -0.00022 -0.00245 -0.00103
Au2 -0.00109 0.00021 0.00137
Au3 -0.01156 -0.00926 0.01579
Au4 -0.00211 0.00022 0.00260
Tl1 -0.00086 0.00020 -0.00001
Tl2 -0.00125 -0.00060 -0.00110

O16 moved by 0.00370 0.00543 -0.01348
O1 -0.01433 0.00466 -0.01748
O2 0.00266 0.00142 0.00041
O3 -0.00046 0.00115 0.00054
O4 0.00066 0.00163 -0.00043
O5 -0.00329 -0.00028 -0.00167
O6 0.00444 -0.00025 -0.00022
O7 0.00062 -0.00129 0.00040
O8 -0.00362 -0.00229 -0.00194
O9 0.00052 0.00049 -0.00224
O10 0.00026 0.00033 0.00123
O11 0.00067 0.00173 -0.00052
O12 0.00099 -0.00074 -0.00008
O13 0.01845 0.00535 0.00000
O14 -0.00089 0.00085 0.00214
O15 0.00043 0.00293 0.00073
O16 -0.00549 -0.03890 0.05990
O17 0.00132 -0.00050 -0.00001
O18 0.00210 -0.00160 0.00156
O19 -0.00031 -0.00205 0.00160
O20 -0.00341 -0.00315 0.00100
O21 -0.00287 0.00050 0.00027
O22 0.00097 0.00234 0.00172
O23 -0.00105 -0.00106 0.00583
O24 0.00142 -0.00255 0.00070
O25 -0.00086 0.00216 -0.00660
O26 0.00442 -0.00014 0.00349
O27 0.00070 0.00239 0.00094
O28 0.00459 0.00020 -0.00262
O29 0.00114 -0.00144 -0.00057
O30 0.00179 -0.00156 0.00226
O31 0.00047 -0.00175 -0.00160
O32 0.00234 -0.00212 -0.00071
O33 0.00128 0.00179 -0.00117
O34 -0.00152 0.00215 0.01154
O35 0.00086 -0.00023 -0.00008
O36 0.00026 -0.00018 -0.00091
K1 0.00004 -0.00095 0.00015
K2 0.00076 -0.00063 -0.00252
V1 0.00279 0.00034 0.00181
V2 -0.00475 -0.00171 -0.00255
V3 0.00087 0.00027 0.00049
V4 -0.00273 -0.00480 0.01246
V5 0.00198 -0.00135 -0.00245
V6 -0.00426 -0.00200 -0.00369
V7 -0.00073 0.00242 -0.00257
V8 0.00803 0.01047 -0.02363
V9 -0.00389 -0.00523 -0.00358
V10 -0.00078 -0.00333 -0.00027
V11 -0.00111 -0.00033 0.00347
V12 -0.00641 0.00073 0.00681
Ag1 0.00057 0.00074 -0.00159
Ag2 -0.00017 -0.00006 0.00017
Ag3 -0.00082 0.00060 -0.00068
Ag4 -0.00947 0.02218 -0.01842
Au1 0.00093 0.00214 -0.00120
Au2 -0.00176 -0.00006 -0.00102
Au3 0.00777 0.00940 -0.01637
Au4 0.00031 0.00049 -0.00200
Tl1 -0.00096 -0.00008 0.00063
Tl2 -0.00149 0.00080 -0.00083

O17 moved by 0.01500 -0.00003 -0.00002
O1 0.00219 0.00487 -0.00015
O2 -0.00153 -0.00207 0.00271
O3 0.00047 -0.00101 -0.00067
O4 0.00330 0.00158 0.00101
O5 -0.00892 -0.00487 0.00324
O6 0.00152 -0.00240 0.01735
O7 0.03289 0.02783 -0.03323
O8 -0.00024 -0.00021 -0.00099
O9 0.00046 0.00122 0.00010
O10 -0.00451 0.00081 -0.00089
O11 0.00162 0.00005 -0.00066
O12 0.00021 0.00116 0.00045
O13 -0.00173 0.00071 0.00240
O14 -0.00079 -0.00685 -0.01154
O15 0.01617 -0.01030 -0.00155
O16 0.00216 0.00117 0.00216
O17 -0.18843 -0.03754 0.02803
O18 0.02465 0.00992 -0.01267
O19 -0.00713 -0.00897 0.03208
O20 0.01893 0.01645 0.01837
O21 -0.00040 0.00890 0.00415
O22 -0.00494 0.01904 0.00168
O23 0.00022 0.00155 0.00176
O24 0.00023 -0.00187 0.00055
O25 -0.00265 0.00025 -0.00135
O26 0.00108 0.00220 -0.00160
O27 0.00011 -0.00008 0.00030
O28 0.00106 -0.00029 0.00118
O29 -0.00187 0.00316 -0.02856
O30 0.00707 -0.00241 0.00230
O31 -0.00284 -0.00014 -0.00527
O32 0.00089 -0.00352 -0.00066
O33 -0.00108 0.00118 -0.00068
O34 0.00033 0.00454 0.00086
O35 0.00030 0.00096 0.00078
O36 0.00041 -0.00102 -0.00105
K1 -0.00041 -0.00047 -0.00088
K2 -0.00414 0.00165 0.00091
V1 -0.00074 -0.00373 0.01519
V2 0.04370 -0.00083 -0.00259
V3 0.00161 -0.00704 -0.00024
V4 -0.00406 -0.00162 0.00356
V5 0.02043 -0.02601 -0.02262
V6 0.06123 0.01255 -0.00508
V7 0.01040 0.00265 0.00035
V8 0.00053 -0.00539 -0.00375
V9 0.00319 0.00085 -0.00666
V10 -0.00991 -0.00637 0.00544
V11 0.00147 0.00212 0.00313
V12 0.00002 0.00338 -0.00120
Ag1 0.00156 0.00038 -0.00092
Ag2 0.00210 0.00245 0.00034
Ag3 -0.00022 0.00064 0.00010
Ag4 -0.00115 -0.00030 0.00107
Au1 -0.00199 0.00194 -0.00222
Au2 -0.00235 -0.00157 -0.00058
Au3 -0.00197 0.00013 -0.00045
Au4 -0.00081 0.00084 -0.00084
Tl1 -0.00560 -0.00034 -0.00063
Tl2 -0.00217 0.00016 -0.00133

O17 moved by -0.01500 0.00003 0.00002
O1 0.00131 0.00073 0.00172
O2 0.00721 0.00736 0.00029
O3 -0.00141 0.00442 0.00230
O4 -0.00214 0.00042 -0.00061
O5 0.00275 0.00449 -0.00514
O6 0.00530 0.00304 -0.01750
O7 -0.03096 -0.02730 0.03195
O8 -0.00480 -0.00314 -0.00049
O9 0.00114 -0.00164 0.00096
O10 0.00490 0.00299 0.00425
O11 0.00002 0.00086 0.00015
O12 0.00247 -0.00360 -0.00088
O13 0.00151 -0.00012 -0.00124
O14 0.00343 0.00775 0.01113
O15 -0.01461 0.01511 0.00197
O16 -0.00123 -0.00211 0.00041
O17 0.18450 0.03801 -0.03285
O18 -0.02238 -0.01265 0.01574
O19 0.00572 0.00457 -0.02916
O20 -0.02619 -0.01930 -0.02113
O21 0.00020 -0.00444 -0.00357
O22 0.00709 -0.01602 0.00066
O23 0.00125 -0.00079 0.00055
O24 0.00127 -0.00087 0.00039
O25 -0.00252 -0.00014 -0.00164
O26 0.00190 0.00394 -0.00063
O27 0.00102 0.00407 0.00151
O28 0.00061 -0.00028 0.00002
O29 0.00401 -0.00558 0.02615
O30 0.00082 -0.00244 0.00430
O31 0.00375 -0.00366 0.00363
O32 0.00330 -0.00151 -0.00097
O33 0.00019 0.00028 0.00071
O34 0.00025 0.00163 0.00172
O35 0.00038 0.00023 -0.00003
O36 0.00054 -0.00061 -0.00034
K1 0.00048 -0.00071 -0.00035
K2 0.00409 -0.00281 0.00012
V1 0.00437 0.00231 -0.01360
V2 -0.04960 -0.00678 -0.00351
V3 -0.00733 0.00397 -0.00191
V4 0.00185 0.00119 0.00282
V5 -0.00989 0.02107 0.02309
V6 -0.06940 -0.01580 0.00231
V7 -0.00751 0.00040 0.00148
V8 -0.00061 0.00526 0.00078
V9 -0.00994 -0.00992 -0.00102
V10 0.00310 0.00120 -0.00807
V11 0.00037 0.00215 0.00074
V12 -0.00063 0.00394 0.00160
Ag1 -0.00077 0.00129 -0.00181
Ag2 -0.00263 -0.00187 -0.00045
Ag3 -0.00074 0.00031 -0.00105
Ag4 0.00074 0.00011 0.00135
Au1 0.00270 -0.00219 -0.00015
Au2 -0.00048 0.00172 0.00091
Au3 -0.00088 0.00118 0.00037
Au4 -0.00102 -0.00020 0.00139
Tl1 0.00373 0.00050 0.00135
Tl2 -0.00060 0.00004 -0.00066

O17 moved by -0.00061 0.01499 0.00003
O1 0.00413 0.00398 0.00054
O2 0.01121 0.03171 -0.00623
O3 0.00033 0.00025 0.00035
O4 0.00333 0.00209 0.00134
O5 0.00200 0.00662 -0.01325
O6 -0.00537 -0.00167 -0.00400
O7 0.02537 0.00704 -0.01442
O8 -0.00174 -0.00066 -0.00113
O9 0.00318 0.00153 -0.00230
O10 0.00144 -0.00383 0.01480
O11 0.00102 0.00078 -0.00029
O12 -0.00037 0.00470 0.00255
O13 0.00010 -0.00065 0.00146
O14 -0.00122 0.00051 0.00735
O15 -0.00981 0.00126 -0.00111
O16 0.00175 -0.00080 0.00187
O17 -0.02871 -0.14372 0.08775
O18 0.01373 -0.00427 0.00218
O19 -0.00687 -0.00820 -0.01391
O20 -0.00330 -0.00172 -0.00184
O21 0.00381 0.00836 0.00697
O22 0.00517 0.03866 -0.00751
O23 0.00092 0.00037 0.00111
O24 0.00026 -0.00078 0.00075
O25 -0.00200 0.00009 -0.00128
O26 0.00123 0.00284 -0.00238
O27 -0.00059 0.00316 0.00009
O28 0.00030 -0.00055 0.00053
O29 0.00045 0.00349 -0.02582
O30 0.00372 -0.00160 0.00128
O31 0.00039 -0.00006 -0.00726
O32 0.00126 -0.00357 -0.00288
O33 0.00024 -0.00055 0.00013
O34 0.00062 0.00470 -0.00030
O35 0.00055 0.00071 0.00091
O36 0.00073 -0.00138 -0.00116
K1 0.00065 -0.00143 0.00036
K2 0.00208 -0.00065 -0.00059
V1 -0.00024 -0.00250 0.00866
V2 -0.01046 0.01785 -0.01249
V3 -0.01446 -0.01108 -0.00604
V4 -0.00483 -0.00201 0.00331
V5 -0.00502 0.02204 -0.00512
V6 0.02029 0.04012 -0.01848
V7 0.00144 0.00369 -0.00351
V8 -0.00364 0.00094 -0.00351
V9 -0.00163 -0.00542 0.00178
V10 -0.00800 -0.00895 0.01515
V11 0.00068 0.00184 0.00427
V12 -0.00030 0.00459 0.00022
Ag1 0.00178 -0.00128 -0.00078
Ag2 0.00206 -0.00336 -0.00255
Ag3 -0.00024 0.00035 -0.00037
Ag4 0.00015 0.00033 0.00132
Au1 0.00019 -0.00086 -0.00122
Au2 -0.00286 -0.00346 -0.00277
Au3 -0.00145 0.00038 -0.00034
Au4 -0.00076 0.00014 -0.00041
Tl1 -0.00197 0.00013 -0.00197
Tl2 -0.00074 -0.00020 0.00022

O17 moved by 0.00061 -0.01499 -0.00003
O1 -0.00058 0.00158 0.00105
O2 -0.00543 -0.02536 0.00887
O3 -0.00127 0.00323 0.00131
O4 -0.00221 -0.00011 -0.00097
O5 -0.00796 -0.00681 0.01115
O6 0.01239 0.00222 0.00425
O7 -0.02395 -0.00753 0.01399
O8 -0.00334 -0.00271 -0.00035
O9 -0.00153 -0.00197 0.00330
O10 -0.00089 0.00740 -0.01196
O11 0.00062 0.00017 -0.00020
O12 0.00306 -0.00711 -0.00294
O13 -0.00029 0.00122 -0.00033
O14 0.00381 0.00035 -0.00772
O15 0.01089 0.00428 0.00169
O16 -0.00083 -0.00020 0.00068
O17 0.03198 0.14366 -0.09000
O18 -0.01059 0.00206 0.00032
O19 0.00562 0.00397 0.01632
O20 -0.00487 -0.00183 -0.00159
O21 -0.00385 -0.00381 -0.00622
O22 -0.00346 -0.03698 0.01041
O23 0.00057 0.00036 0.00119
O24 0.00124 -0.00197 0.00020
O25 -0.00317 0.00002 -0.00173
O26 0.00174 0.00330 0.00013
O27 0.00172 0.00087 0.00173
O28 0.00132 -0.00003 0.00065
O29 0.00182 -0.00588 0.02324
O30 0.00411 -0.00322 0.00528
O31 0.00057 -0.00377 0.00561
O32 0.00295 -0.00146 0.00125
O33 -0.00111 0.00199 -0.00012
O34 -0.00004 0.00152 0.00287
O35 0.00013 0.00049 -0.00016
O36 0.00023 -0.00027 -0.00024
K1 -0.00056 0.00025 -0.00157
K2 -0.00207 -0.00048 0.00160
V1 0.00388 0.00109 -0.00730
V2 0.00369 -0.02610 0.00618
V3 0.00845 0.00810 0.00377
V4 0.00266 0.00158 0.00306
V5 0.01052 -0.02629 0.00437
V6 -0.02907 -0.04244 0.01533
V7 0.00143 -0.00056 0.00532
V8 0.00343 -0.00089 0.00055
V9 -0.00516 -0.00370 -0.00942
V10 0.00123 0.00366 -0.01753
V11 0.00115 0.00244 -0.00034
V12 -0.00029 0.00272 0.00021
Ag1 -0.00104 0.00298 -0.00200
Ag2 -0.00268 0.00386 0.00245
Ag3 -0.00076 0.00060 -0.00057
Ag4 -0.00055 -0.00051 0.00112
Au1 0.00053 0.00054 -0.00103
Au2 0.00006 0.00367 0.00323
Au3 -0.00138 0.00094 0.00027
Au4 -0.00104 0.00056 0.00098
Tl1 0.00017 -0.00002 0.00261
Tl2 -0.00202 0.00038 -0.00220

O17 moved by -0.00370 -0.00543 0.01348
O1 -0.00053 0.00127 -0.00034
O2 -0.00733 -0.02579 0.00108
O3 -0.00272 0.00338 0.00137
O4 -0.00411 -0.00069 -0.00223
O5 -0.02597 -0.02700 0.04548
O6 0.03370 -0.00274 0.00929
O7 -0.04617 -0.02442 0.01748
O8 -0.00463 -0.00502 -0.00075
O9 -0.00096 -0.00307 0.00219
O10 -0.00939 0.03843 0.03181
O11 0.00076 0.00082 -0.00024
O12 0.00361 -0.00967 -0.00446
O13 0.00193 0.00165 0.00281
O14 0.00317 0.01465 0.01654
O15 0.00092 0.00303 -0.00419
O16 0.00041 0.00006 0.00116
O17 0.09128 0.14521 -0.34163
O18 -0.03025 -0.00231 -0.00308
O19 0.02691 -0.00900 0.06010
O20 -0.00757 -0.00230 -0.00380
O21 0.00128 0.00481 -0.00551
O22 0.00480 -0.04466 -0.00318
O23 0.00127 0.00122 0.00227
O24 0.00039 0.00309 0.00159
O25 -0.00273 0.00022 -0.00198
O26 0.00135 0.00245 0.00168
O27 0.00360 -0.00210 0.00291
O28 0.00610 0.00138 0.00238
O29 0.00076 -0.01178 0.05062
O30 0.00611 -0.00489 0.00831
O31 -0.00295 -0.00709 0.01463
O32 0.00509 -0.00036 0.00438
O33 -0.00105 0.00087 0.00593
O34 -0.00123 0.00050 0.00613
O35 0.00018 0.00077 -0.00028
O36 -0.00120 0.00263 0.00094
K1 -0.00111 0.00194 -0.00208
K2 0.00012 -0.00196 0.00395
V1 0.00908 0.00568 -0.01343
V2 0.01492 -0.01115 0.06983
V3 0.00930 0.01082 0.01212
V4 0.00412 0.00245 0.00448
V5 -0.00347 -0.01256 0.03290
V6 -0.06043 -0.04580 0.05141
V7 -0.00936 -0.00913 -0.00367
V8 -0.00066 -0.00169 0.00060
V9 -0.00427 0.00131 -0.02179
V10 0.00713 0.01462 -0.04765
V11 0.00329 0.00154 -0.00400
V12 -0.00497 0.00170 -0.00420
Ag1 -0.00127 0.00285 -0.00219
Ag2 -0.00123 -0.00113 0.00438
Ag3 0.00159 -0.00060 -0.00306
Ag4 0.00084 -0.00109 -0.00078
Au1 0.00077 0.00048 -0.00084
Au2 0.00051 0.00413 0.00466
Au3 -0.00146 0.00032 0.00028
Au4 -0.00416 -0.00577 0.00002
Tl1 0.00020 -0.00086 0.00551
Tl2 -0.00434 0.00039 -0.00580

O17 moved by 0.00370 0.00543 -0.01348
O1 0.00402 0.00423 0.00199
O2 0.01305 0.03163 0.00203
O3 0.00178 0.00014 0.00033
O4 0.00518 0.00266 0.00260
O5 0.02052 0.02725 -0.04835
O6 -0.02803 0.00332 -0.00908
O7 0.04842 0.02442 -0.01760
O8 -0.00045 0.00170 -0.00071
O9 0.00253 0.00259 -0.00105
O10 0.01026 -0.03624 -0.02926
O11 0.00082 0.00013 -0.00024
O12 -0.00089 0.00720 0.00404
O13 -0.00212 -0.00107 -0.00184
O14 -0.00061 -0.01363 -0.01697
O15 -0.00054 0.00275 0.00483
O16 0.00041 -0.00110 0.00134
O17 -0.08273 -0.14226 0.34322
O18 0.03226 0.00013 0.00531
O19 -0.02710 0.00466 -0.05652
O20 -0.00111 -0.00167 -0.00009
O21 -0.00155 -0.00075 0.00594
O22 -0.00247 0.04653 0.00517
O23 0.00022 -0.00056 -0.00003
O24 0.00115 -0.00590 -0.00069
O25 -0.00246 -0.00013 -0.00099
O26 0.00164 0.00373 -0.00393
O27 -0.00247 0.00615 -0.00112
O28 -0.00458 -0.00199 -0.00124
O29 0.00158 0.00931 -0.05271
O30 0.00160 0.00008 -0.00175
O31 0.00392 0.00330 -0.01628
O32 -0.00083 -0.00463 -0.00601
O33 0.00016 0.00060 -0.00602
O34 0.00183 0.00562 -0.00362
O35 0.00050 0.00041 0.00102
O36 0.00220 -0.00433 -0.00234
K1 0.00120 -0.00317 0.00086
K2 -0.00017 0.00084 -0.00299
V1 -0.00545 -0.00710 0.01463
V2 -0.02326 0.00644 -0.08905
V3 -0.01517 -0.01360 -0.01452
V4 -0.00620 -0.00287 0.00182
V5 0.01137 0.00900 -0.03254
V6 0.04597 0.03744 -0.04617
V7 0.01218 0.01234 0.00585
V8 0.00060 0.00188 -0.00343
V9 -0.00257 -0.01051 0.01421
V10 -0.01386 -0.01998 0.04548
V11 -0.00149 0.00275 0.00789
V12 0.00448 0.00561 0.00475
Ag1 0.00199 -0.00113 -0.00057
Ag2 0.00055 0.00160 -0.00459
Ag3 -0.00264 0.00158 0.00216
Ag4 -0.00124 0.00092 0.00326
Au1 0.00004 -0.00085 -0.00140
Au2 -0.00332 -0.00392 -0.00422
Au3 -0.00135 0.00104 -0.00033
Au4 0.00244 0.00659 0.00053
Tl1 -0.00185 0.00104 -0.00489
Tl2 0.00165 -0.00018 0.00394

O18 moved by 0.01500 -0.00003 -0.00002
O1 0.00280 0.00282 0.00028
O2 0.00180 0.00318 0.00116
O3 0.00066 -0.00036 0.00167
O4 -0.00121 -0.00033 0.00013
O5 -0.00146 0.00113 -0.00271
O6 -0.00202 -0.00035 0.00138
O7 0.00260 0.00029 -0.00058
O8 -0.00134 -0.00173 0.00047
O9 0.00170 -0.00001 0.00034
O10 -0.00005 0.00115 0.00032
O11 0.00167 0.00409 -0.00067
O12 0.00205 -0.00330 -0.00093
O13 0.00057 0.00074 0.00235
O14 0.00133 0.00803 0.00416
O15 0.00139 0.00453 0.00068
O16 0.00070 -0.00098 0.00070
O17 0.02471 0.01315 -0.02358
O18 -0.52438 0.06517 -0.15080
O19 0.02580 0.00634 0.00840
O20 0.01566 -0.00455 0.00592
O21 0.00128 0.00271 0.00028
O22 0.01249 -0.04614 -0.01114
O23 0.00146 -0.00041 0.00104
O24 0.00100 -0.00109 0.00083
O25 -0.00194 0.00085 -0.00123
O26 0.00132 0.00363 -0.00041
O27 0.00193 0.00194 0.00206
O28 0.00020 -0.00014 0.00046
O29 -0.00323 -0.01016 0.03097
O30 -0.00323 0.00088 -0.00494
O31 -0.00108 -0.00322 0.00206
O32 0.00205 -0.00083 0.00334
O33 -0.00023 0.00161 0.00139
O34 -0.00068 0.00297 0.00232
O35 0.00003 0.00524 0.00576
O36 0.00058 -0.00027 -0.00058
K1 0.00006 -0.00048 -0.00084
K2 0.00013 0.00251 -0.00008
V1 -0.00025 0.00084 -0.00065
V2 0.00124 -0.00684 0.00809
V3 -0.00401 -0.00011 -0.00029
V4 0.00019 -0.00245 0.00265
V5 -0.01823 -0.01172 0.00126
V6 0.47757 -0.04538 0.14017
V7 0.00100 -0.00123 -0.00028
V8 -0.00196 0.00142 -0.00075
V9 -0.00469 -0.00247 -0.01497
V10 0.00606 0.00208 -0.00673
V11 0.00023 0.00117 0.00087
V12 0.00076 -0.00181 -0.00227
Ag1 -0.00016 0.00178 -0.00178
Ag2 -0.00209 0.00069 0.00108
Ag3 -0.00108 0.00056 -0.00108
Ag4 0.00028 -0.00003 0.00146
Au1 -0.00903 0.00290 0.00338
Au2 0.00093 0.00478 0.00154
Au3 -0.00094 0.00090 0.00024
Au4 -0.00033 0.00066 0.00024
Tl1 -0.00889 -0.00511 -0.00995
Tl2 -0.00173 0.00076 -0.00216

O18 moved by -0.01500 0.00003 0.00002
O1 0.00074 0.00275 0.00132
O2 0.00399 0.00247 0.00183
O3 -0.00158 0.00380 -0.00002
O4 0.00231 0.00224 0.00025
O5 -0.00433 -0.00117 0.00046
O6 0.00890 0.00089 -0.00108
O7 -0.00132 -0.00058 0.00015
O8 -0.00368 -0.00160 -0.00192
O9 -0.00007 -0.00041 0.00070
O10 0.00059 0.00229 0.00257
O11 -0.00002 -0.00310 0.00017
O12 0.00062 0.00090 0.00052
O13 -0.00082 -0.00015 -0.00126
O14 0.00086 -0.00741 -0.00481
O15 -0.00046 0.00088 -0.00017
O16 0.00021 -0.00002 0.00184
O17 -0.02229 -0.01318 0.02242
O18 0.48877 -0.06159 0.13897
O19 -0.02644 -0.01056 -0.00540
O20 -0.02383 0.00135 -0.00923
O21 -0.00148 0.00169 0.00037
O22 -0.01078 0.04804 0.01324
O23 0.00003 0.00113 0.00125
O24 0.00051 -0.00171 0.00009
O25 -0.00323 -0.00074 -0.00177
O26 0.00166 0.00254 -0.00183
O27 -0.00079 0.00206 -0.00025
O28 0.00140 -0.00046 0.00070
O29 0.00486 0.00772 -0.03322
O30 0.01091 -0.00568 0.01155
O31 0.00206 -0.00058 -0.00371
O32 0.00249 -0.00411 -0.00502
O33 -0.00064 -0.00013 -0.00143
O34 0.00126 0.00317 0.00021
O35 0.00064 -0.00403 -0.00500
O36 0.00040 -0.00141 -0.00082
K1 0.00001 -0.00071 -0.00038
K2 -0.00022 -0.00350 0.00103
V1 0.00377 -0.00227 0.00207
V2 -0.00810 -0.00118 -0.01442
V3 -0.00194 -0.00306 -0.00196
V4 -0.00237 0.00198 0.00368
V5 0.02356 0.00728 -0.00204
V6 -0.44609 0.03771 -0.12968
V7 0.00211 0.00434 0.00218
V8 0.00181 -0.00143 -0.00223
V9 -0.00226 -0.00664 0.00705
V10 -0.01260 -0.00740 0.00445
V11 0.00159 0.00310 0.00307
V12 -0.00134 0.00910 0.00274
Ag1 0.00092 -0.00008 -0.00098
Ag2 0.00147 -0.00012 -0.00120
Ag3 0.00009 0.00041 0.00015
Ag4 -0.00069 -0.00012 0.00102
Au1 0.00996 -0.00335 -0.00593
Au2 -0.00370 -0.00443 -0.00114
Au3 -0.00189 0.00043 -0.00030
Au4 -0.00147 0.00005 0.00033
Tl1 0.00692 0.00522 0.01065
Tl2 -0.00104 -0.00058 0.00020

O18 moved by -0.00061 0.01499 0.00003
O1 0.00157 0.00346 0.00025
O2 0.00457 0.00346 0.00134
O3 0.00023 0.00040 0.00101
O4 -0.00005 0.00107 -0.00063
O5 -0.00259 0.00057 -0.00296
O6 0.00581 -0.00010 -0.00132
O7 0.00088 -0.00020 -0.00043
O8 -0.00405 -0.00191 -0.00204
O9 0.00096 -0.00021 0.00030
O10 0.00039 0.00063 0.00105
O11 0.00052 0.00121 -0.00048
O12 0.00041 0.00051 0.00009
O13 0.00175 -0.00019 0.00209
O14 0.01949 0.01723 0.01590
O15 0.00058 0.00137 -0.00041
O16 0.00020 0.00000 0.00190
O17 0.01136 -0.00352 0.00139
O18 0.08617 -0.09192 0.01623
O19 -0.01391 -0.00625 -0.00225
O20 -0.01018 -0.00152 -0.00192
O21 0.00076 0.00248 -0.00095
O22 -0.02510 0.01286 -0.00114
O23 0.00059 0.00091 0.00132
O24 0.00004 0.00097 0.00129
O25 -0.00241 0.00011 -0.00155
O26 0.00153 0.00298 -0.00102
O27 0.00032 0.00237 0.00055
O28 0.00084 -0.00049 0.00077
O29 -0.00251 -0.00123 -0.00946
O30 0.00422 -0.00263 0.00322
O31 0.00099 -0.00173 -0.00210
O32 0.00171 -0.00291 -0.00225
O33 -0.00015 -0.00056 0.00197
O34 0.00008 0.00340 0.00094
O35 0.00032 0.00215 0.00221
O36 0.00042 -0.00066 -0.00052
K1 0.00006 -0.00089 -0.00011
K2 -0.00096 0.01024 -0.00132
V1 0.00275 0.00024 0.00242
V2 -0.00649 -0.00348 -0.00042
V3 -0.00379 -0.00377 -0.00083
V4 -0.00026 -0.00169 0.00405
V5 0.00668 0.00056 -0.00503
V6 -0.06934 0.05471 -0.02089
V7 -0.00703 -0.00045 -0.00347
V8 0.00038 -0.00081 -0.00174
V9 -0.00328 -0.00600 0.00070
V10 -0.00378 -0.00366 0.00259
V11 0.00106 0.00231 0.00124
V12 -0.00042 0.00314 -0.00129
Ag1 0.00085 -0.00035 -0.00068
Ag2 0.00039 0.00019 -0.00080
Ag3 -0.00060 0.00037 -0.00076
Ag4 0.00060 0.00002 0.00029
Au1 0.00188 -0.00146 -0.00291
Au2 -0.00405 0.00354 0.00004
Au3 -0.00169 0.00016 -0.00013
Au4 -0.00062 0.00052 -0.00004
Tl1 0.00302 0.00454 0.00773
Tl2 -0.00115 -0.00004 -0.00099

O18 moved by 0.00061 -0.01499 -0.00003
O1 0.00195 0.00211 0.00132
O2 0.00126 0.00216 0.00162
O3 -0.00119 0.00314 0.00063
O4 0.00123 0.00098 0.00103
O5 -0.00321 -0.00061 0.00060
O6 0.00131 0.00065 0.00154
O7 0.00037 -0.00015 0.00010
O8 -0.00104 -0.00144 0.00055
O9 0.00067 -0.00022 0.00075
O10 0.00015 0.00283 0.00187
O11 0.00111 -0.00029 0.00000
O12 0.00226 -0.00289 -0.00049
O13 -0.00193 0.00076 -0.00098
O14 -0.01655 -0.01608 -0.01595
O15 0.00027 0.00413 0.00099
O16 0.00070 -0.00097 0.00067
O17 -0.00923 0.00297 -0.00173
O18 -0.08042 0.08640 -0.01235
O19 0.01256 0.00159 0.00496
O20 0.00212 -0.00192 -0.00135
O21 -0.00090 0.00190 0.00153
O22 0.02769 -0.01015 0.00361
O23 0.00089 -0.00017 0.00098
O24 0.00146 -0.00370 -0.00035
O25 -0.00277 -0.00002 -0.00142
O26 0.00145 0.00316 -0.00124
O27 0.00078 0.00166 0.00125
O28 0.00079 -0.00010 0.00041
O29 0.00483 -0.00093 0.00639
O30 0.00366 -0.00219 0.00332
O31 -0.00002 -0.00207 0.00038
O32 0.00247 -0.00216 0.00058
O33 -0.00073 0.00199 -0.00195
O34 0.00051 0.00283 0.00161
O35 0.00037 -0.00100 -0.00150
O36 0.00055 -0.00101 -0.00087
K1 0.00003 -0.00030 -0.00109
K2 0.00078 -0.01038 0.00208
V1 0.00086 -0.00172 -0.00101
V2 -0.00068 -0.00452 -0.00605
V3 -0.00218 0.00061 -0.00140
V4 -0.00197 0.00126 0.00231
V5 -0.00109 -0.00497 0.00401
V6 0.05848 -0.05462 0.01537
V7 0.00982 0.00354 0.00524
V8 -0.00051 0.00080 -0.00121
V9 -0.00341 -0.00310 -0.00824
V10 -0.00308 -0.00175 -0.00466
V11 0.00078 0.00199 0.00266
V12 -0.00017 0.00424 0.00172
Ag1 -0.00007 0.00202 -0.00206
Ag2 -0.00099 0.00037 0.00065
Ag3 -0.00039 0.00058 -0.00017
Ag4 -0.00101 -0.00020 0.00214
Au1 -0.00106 0.00123 0.00047
Au2 0.00129 -0.00349 0.00031
Au3 -0.00115 0.00116 0.00005
Au4 -0.00119 0.00017 0.00060
Tl1 -0.00490 -0.00431 -0.00720
Tl2 -0.00161 0.00021 -0.00097

O18 moved by -0.00370 -0.00543 0.01348
O1 0.00237 0.00325 -0.00009
O2 0.00181 0.00247 0.00154
O3 -0.00001 0.00067 0.00121
O4 0.00096 0.00074 0.00024
O5 -0.00430 -0.00248 0.00504
O6 -0.00064 -0.00012 0.00189
O7 0.00003 0.00007 -0.00097
O8 -0.00134 -0.00140 0.00035
O9 0.00109 -0.00004 0.00105
O10 -0.00001 0.00235 0.00165
O11 0.00154 0.00302 -0.00060
O12 0.00155 -0.00166 -0.00036
O13 0.00005 0.00054 0.00136
O14 0.00254 0.00350 -0.00324
O15 0.00190 0.00135 -0.00105
O16 0.00045 -0.00083 0.00081
O17 -0.02134 -0.00210 -0.00234
O18 -0.02460 0.02182 -0.06072
O19 0.00481 0.00035 0.00279
O20 -0.00886 0.00123 -0.00783
O21 -0.00032 0.00255 -0.00006
O22 0.00355 -0.00155 -0.00676
O23 0.00088 0.00023 0.00111
O24 0.00085 -0.00138 0.00051
O25 -0.00219 0.00035 -0.00084
O26 0.00179 0.00378 -0.00052
O27 0.00116 0.00067 0.00094
O28 0.00068 0.00000 0.00078
O29 0.01636 -0.00397 0.01011
O30 0.00485 -0.00503 0.00973
O31 0.00132 -0.00196 0.00262
O32 0.00472 -0.00096 -0.00009
O33 -0.00023 0.00139 0.00028
O34 0.00059 0.00121 0.00100
O35 0.00013 0.00234 0.00279
O36 0.00048 -0.00026 -0.00047
K1 0.00018 -0.00053 -0.00129
K2 0.00040 -0.00568 0.00177
V1 0.00031 0.00020 -0.00119
V2 0.00201 -0.00153 -0.00829
V3 -0.00250 -0.00113 -0.00077
V4 -0.00145 -0.00155 0.00238
V5 0.00562 0.00004 0.00774
V6 0.02135 -0.02021 0.04950
V7 0.00155 0.00070 0.00136
V8 -0.00037 -0.00043 -0.00096
V9 -0.00767 -0.00539 -0.00723
V10 -0.00323 0.00159 -0.01283
V11 0.00018 0.00097 0.00073
V12 0.00016 0.00134 -0.00133
Ag1 0.00004 0.00156 -0.00130
Ag2 -0.00032 0.00005 -0.00001
Ag3 -0.00075 0.00064 -0.00079
Ag4 -0.00008 -0.00018 0.00147
Au1 -0.00126 -0.00224 0.00610
Au2 -0.00106 -0.00095 0.00148
Au3 -0.00126 0.00117 0.00022
Au4 -0.00080 0.00013 0.00043
Tl1 -0.00225 0.00063 0.00272
Tl2 -0.00145 0.00069 -0.00171

O18 moved by 0.00370 0.00543 -0.01348
O1 0.00117 0.00233 0.00167
O2 0.00402 0.00317 0.00144
O3 -0.00092 0.00280 0.00045
O4 0.00022 0.00126 0.00015
O5 -0.00148 0.00243 -0.00733
O6 0.00779 0.00071 -0.00175
O7 0.00123 -0.00038 0.00062
O8 -0.00373 -0.00195 -0.00182
O9 0.00054 -0.00038 0.00000
O10 0.00055 0.00108 0.00126
O11 0.00009 -0.00212 0.00010
O12 0.00111 -0.00070 -0.00005
O13 -0.00027 0.00003 -0.00025
O14 -0.00003 -0.00276 0.00273
O15 -0.00102 0.00408 0.00159
O16 0.00045 -0.00016 0.00175
O17 0.02397 0.00176 0.00190
O18 0.03161 -0.02532 0.06471
O19 -0.00640 -0.00495 -0.00017
O20 0.00073 -0.00454 0.00442
O21 0.00015 0.00184 0.00067
O22 -0.00171 0.00494 0.00938
O23 0.00060 0.00051 0.00118
O24 0.00065 -0.00139 0.00043
O25 -0.00299 -0.00025 -0.00214
O26 0.00119 0.00238 -0.00173
O27 -0.00004 0.00333 0.00086
O28 0.00093 -0.00059 0.00040
O29 -0.01354 0.00165 -0.01268
O30 0.00301 0.00005 -0.00289
O31 -0.00032 -0.00183 -0.00427
O32 -0.00047 -0.00405 -0.00159
O33 -0.00064 0.00006 -0.00029
O34 0.00001 0.00495 0.00152
O35 0.00056 -0.00115 -0.00204
O36 0.00049 -0.00140 -0.00092
K1 -0.00009 -0.00066 0.00007
K2 -0.00046 0.00478 -0.00076
V1 0.00325 -0.00164 0.00259
V2 -0.00919 -0.00647 0.00185
V3 -0.00347 -0.00205 -0.00149
V4 -0.00078 0.00111 0.00397
V5 -0.00005 -0.00439 -0.00878
V6 -0.03291 0.01876 -0.05585
V7 0.00132 0.00242 0.00047
V8 0.00024 0.00042 -0.00200
V9 0.00081 -0.00380 -0.00030
V10 -0.00368 -0.00685 0.01050
V11 0.00163 0.00330 0.00318
V12 -0.00073 0.00599 0.00178
Ag1 0.00073 0.00010 -0.00142
Ag2 -0.00028 0.00051 -0.00015
Ag3 -0.00024 0.00032 -0.00014
Ag4 -0.00033 0.00001 0.00099
Au1 0.00190 0.00193 -0.00811
Au2 -0.00180 0.00108 -0.00112
Au3 -0.00158 0.00017 -0.00029
Au4 -0.00099 0.00058 0.00014
Tl1 0.00043 -0.00051 -0.00209
Tl2 -0.00130 -0.00051 -0.00025

O19 moved by 0.01500 -0.00003 -0.00002
O1 0.00180 0.00444 0.00046
O2 0.00178 0.00292 0.00163
O3 0.00041 -0.00039 -0.00071
O4 0.00224 0.00152 0.00070
O5 -0.00521 0.00004 -0.00597
O6 0.00316 0.00028 0.00053
O7 -0.00201 0.01418 -0.02071
O8 -0.00130 -0.00067 -0.00078
O9 0.00054 0.00197 -0.00062
O10 -0.00047 0.00243 0.00158
O11 0.00153 -0.00015 -0.00081
O12 0.00065 0.00039 0.00058
O13 -0.00123 0.00349 0.00349
O14 0.01606 -0.01852 -0.00415
O15 0.00703 -0.00888 -0.01368
O16 0.00159 0.00063 0.00171
O17 -0.00526 -0.00674 0.02545
O18 0.02741 -0.01323 0.00970
O19 -0.16227 -0.03127 0.04847
O20 0.02633 0.01035 -0.01066
O21 -0.00452 0.00482 0.00262
O22 0.00014 0.00947 0.00522
O23 -0.00009 0.00161 0.00173
O24 0.00043 -0.00772 -0.00184
O25 -0.00281 0.00046 -0.00242
O26 0.00209 0.00279 -0.00151
O27 -0.00197 0.00081 0.00590
O28 0.00038 0.00003 0.00086
O29 0.03398 0.02107 -0.03346
O30 0.00683 -0.00209 0.00218
O31 -0.00393 -0.00105 0.00040
O32 0.00332 -0.01030 0.01192
O33 0.00074 -0.00167 -0.00967
O34 0.00076 0.00423 0.00081
O35 -0.00020 0.00123 0.00070
O36 0.00079 -0.00103 -0.00148
K1 -0.00030 -0.00062 -0.00086
K2 -0.00201 -0.00019 0.00013
V1 -0.00294 -0.00141 0.00925
V2 0.00124 -0.00228 -0.00510
V3 -0.00106 -0.00553 -0.00306
V4 -0.00327 -0.00112 0.00408
V5 0.04969 -0.00674 -0.01172
V6 -0.02015 0.01421 -0.01917
V7 0.01749 0.02027 0.00727
V8 0.00120 -0.00545 -0.00319
V9 0.02896 0.00058 -0.01286
V10 -0.00686 -0.00653 0.01261
V11 -0.00038 -0.00009 0.00634
V12 0.00261 0.00318 -0.00107
Ag1 0.00130 0.00079 -0.00154
Ag2 0.00110 0.00130 0.00044
Ag3 -0.00046 0.00094 0.00053
Ag4 -0.00206 -0.00049 0.00157
Au1 -0.00185 0.00469 0.00008
Au2 -0.00168 -0.00165 -0.00045
Au3 -0.00200 0.00030 -0.00034
Au4 -0.00085 0.00032 0.00028
Tl1 -0.00468 -0.00012 -0.00040
Tl2 -0.00182 0.00028 -0.00097

O19 moved by -0.01500 0.00003 0.00002
O1 0.00171 0.00116 0.00113
O2 0.00404 0.00271 0.00133
O3 -0.00134 0.00388 0.00233
O4 -0.00110 0.00047 -0.00032
O5 -0.00056 -0.00007 0.00366
O6 0.00389 0.00028 -0.00030
O7 0.00336 -0.01424 0.01995
O8 -0.00376 -0.00267 -0.00072
O9 0.00109 -0.00238 0.00162
O10 0.00099 0.00105 0.00133
O11 0.00010 0.00106 0.00031
O12 0.00204 -0.00281 -0.00098
O13 0.00094 -0.00297 -0.00237
O14 -0.01381 0.01989 0.00385
O15 -0.00613 0.01401 0.01396
O16 -0.00071 -0.00158 0.00084
O17 0.00760 0.00631 -0.02573
O18 -0.02474 0.01116 -0.00724
O19 0.16420 0.02648 -0.04213
O20 -0.03313 -0.01318 0.00711
O21 0.00430 -0.00062 -0.00189
O22 0.00189 -0.00665 -0.00276
O23 0.00155 -0.00084 0.00058
O24 0.00109 0.00496 0.00279
O25 -0.00236 -0.00035 -0.00063
O26 0.00092 0.00335 -0.00072
O27 0.00296 0.00346 -0.00417
O28 0.00121 -0.00062 0.00030
O29 -0.03226 -0.02386 0.03144
O30 0.00104 -0.00274 0.00436
O31 0.00519 -0.00275 -0.00238
O32 0.00087 0.00530 -0.01341
O33 -0.00152 0.00307 0.00959
O34 -0.00016 0.00197 0.00173
O35 0.00089 -0.00005 0.00003
O36 0.00019 -0.00065 0.00007
K1 0.00039 -0.00056 -0.00034
K2 0.00198 -0.00098 0.00089
V1 0.00648 -0.00013 -0.00758
V2 -0.00827 -0.00574 -0.00132
V3 -0.00489 0.00236 0.00076
V4 0.00108 0.00069 0.00233
V5 -0.04391 0.00280 0.00886
V6 0.00998 -0.01793 0.01309
V7 -0.01499 -0.01670 -0.00540
V8 -0.00121 0.00537 0.00015
V9 -0.03650 -0.00945 0.00501
V10 -0.00009 0.00116 -0.01487
V11 0.00216 0.00442 -0.00234
V12 -0.00316 0.00422 0.00159
Ag1 -0.00055 0.00085 -0.00122
Ag2 -0.00169 -0.00072 -0.00057
Ag3 -0.00054 0.00002 -0.00146
Ag4 0.00165 0.00030 0.00085
Au1 0.00258 -0.00486 -0.00242
Au2 -0.00117 0.00184 0.00082
Au3 -0.00084 0.00102 0.00026
Au4 -0.00094 0.00038 0.00028
Tl1 0.00285 0.00027 0.00109
Tl2 -0.00089 -0.00013 -0.00098

O19 moved by -0.00061 0.01499 0.00003
O1 0.00340 0.00404 -0.00149
O2 0.00163 0.00199 0.00007
O3 -0.00024 0.00276 -0.00014
O4 0.00152 0.00138 0.00022
O5 -0.00059 0.00233 -0.00673
O6 0.00281 0.00033 -0.00051
O7 0.00163 0.00238 -0.00711
O8 -0.00274 -0.00206 -0.00235
O9 0.00252 -0.00042 -0.00187
O10 0.00025 0.00153 0.00087
O11 0.00114 0.00054 -0.00046
O12 0.00079 0.00138 -0.00093
O13 0.00643 0.00749 0.00818
O14 -0.01384 0.00836 0.00131
O15 -0.00600 -0.00982 0.00866
O16 0.00230 -0.00005 0.00179
O17 -0.00531 -0.00640 -0.01301
O18 0.00913 -0.00433 0.00477
O19 -0.02242 -0.13250 0.08864
O20 0.01017 0.00130 -0.00473
O21 0.00374 0.02788 -0.01320
O22 0.00530 0.00613 0.00544
O23 0.00033 0.00328 0.00223
O24 -0.00098 0.01118 0.00539
O25 -0.00207 -0.00153 -0.00172
O26 0.00091 0.00121 -0.00191
O27 -0.00374 0.02518 -0.01373
O28 0.00180 -0.00119 0.00108
O29 0.02478 0.00325 -0.01435
O30 0.00474 -0.00213 0.00264
O31 0.01121 -0.00030 -0.01570
O32 -0.00766 -0.01352 -0.00578
O33 -0.00261 -0.00008 0.01305
O34 0.00039 0.00589 0.00152
O35 0.00084 0.00121 0.00120
O36 0.00014 -0.00173 -0.00051
K1 0.00103 -0.00042 0.00058
K2 0.00019 -0.00041 0.00115
V1 0.00143 -0.00477 0.01099
V2 -0.00451 -0.00594 0.00177
V3 -0.00292 -0.00502 0.00800
V4 -0.00282 -0.00081 0.00519
V5 0.00705 0.03274 -0.00225
V6 -0.00563 0.02501 -0.00957
V7 0.00741 -0.02999 -0.01803
V8 -0.00611 -0.00563 -0.00135
V9 -0.00949 0.04859 -0.03083
V10 -0.00761 -0.00663 0.00540
V11 0.00253 0.00747 0.00091
V12 -0.00282 0.00871 -0.00559
Ag1 -0.00064 -0.00389 -0.00197
Ag2 0.00009 -0.00032 -0.00117
Ag3 -0.00024 -0.00057 -0.00123
Ag4 0.00070 0.00046 0.00033
Au1 -0.00237 0.00121 -0.00304
Au2 -0.00170 -0.00156 -0.00051
Au3 -0.00182 -0.00033 -0.00046
Au4 -0.00072 0.00041 0.00022
Tl1 -0.00170 -0.00029 0.00021
Tl2 0.00094 -0.00296 0.00048

O19 moved by 0.00061 -0.01499 -0.00003
O1 0.00016 0.00153 0.00302
O2 0.00415 0.00359 0.00288
O3 -0.00071 0.00073 0.00183
O4 -0.00037 0.00061 0.00017
O5 -0.00521 -0.00240 0.00446
O6 0.00426 0.00021 0.00076
O7 -0.00027 -0.00291 0.00707
O8 -0.00233 -0.00131 0.00089
O9 -0.00087 -0.00002 0.00292
O10 0.00029 0.00196 0.00207
O11 0.00048 0.00042 -0.00003
O12 0.00189 -0.00375 0.00049
O13 -0.00648 -0.00672 -0.00694
O14 0.01613 -0.00750 -0.00172
O15 0.00684 0.01523 -0.00804
O16 -0.00138 -0.00095 0.00076
O17 0.00765 0.00579 0.01285
O18 -0.00566 0.00186 -0.00218
O19 0.02220 0.12771 -0.08866
O20 -0.01815 -0.00481 0.00141
O21 -0.00376 -0.02278 0.01337
O22 -0.00345 -0.00325 -0.00303
O23 0.00117 -0.00256 0.00006
O24 0.00242 -0.01354 -0.00433
O25 -0.00312 0.00164 -0.00123
O26 0.00207 0.00493 -0.00034
O27 0.00502 -0.02190 0.01606
O28 -0.00017 0.00061 0.00010
O29 -0.02262 -0.00537 0.01155
O30 0.00308 -0.00268 0.00390
O31 -0.01034 -0.00357 0.01420
O32 0.01202 0.00871 0.00414
O33 0.00171 0.00147 -0.01300
O34 0.00018 0.00035 0.00104
O35 -0.00017 0.00000 -0.00043
O36 0.00083 0.00007 -0.00087
K1 -0.00096 -0.00075 -0.00181
K2 -0.00018 -0.00070 -0.00014
V1 0.00222 0.00338 -0.00978
V2 -0.00263 -0.00206 -0.00829
V3 -0.00303 0.00192 -0.01007
V4 0.00062 0.00036 0.00116
V5 -0.00189 -0.03679 0.00117
V6 -0.00269 -0.02700 0.00486
V7 -0.00468 0.03317 0.01977
V8 0.00587 0.00564 -0.00155
V9 0.00253 -0.05816 0.02527
V10 0.00086 0.00127 -0.00760
V11 -0.00069 -0.00321 0.00299
V12 0.00228 -0.00143 0.00596
Ag1 0.00144 0.00556 -0.00073
Ag2 -0.00071 0.00086 0.00102
Ag3 -0.00074 0.00152 0.00026
Ag4 -0.00110 -0.00063 0.00211
Au1 0.00307 -0.00152 0.00079
Au2 -0.00114 0.00173 0.00087
Au3 -0.00101 0.00165 0.00039
Au4 -0.00108 0.00028 0.00033
Tl1 -0.00012 0.00038 0.00038
Tl2 -0.00375 0.00317 -0.00249

O19 moved by -0.00370 -0.00543 0.01348
O1 0.00060 0.00024 0.00076
O2 0.00372 0.00029 0.00246
O3 -0.00161 0.00106 0.00490
O4 0.00035 0.00086 0.00080
O5 -0.00785 -0.00737 0.01576
O6 0.00667 -0.00066 0.00250
O7 0.00225 -0.02231 0.03616
O8 -0.00362 -0.00307 0.00253
O9 -0.00087 -0.00311 0.00743
O10 0.00028 0.00472 0.00505
O11 -0.00071 0.00317 0.00103
O12 0.00175 -0.00435 -0.00072
O13 0.00172 0.00293 -0.00507
O14 0.00099 0.00126 -0.00474
O15 -0.01013 0.02786 0.01733
O16 -0.00075 -0.00220 0.00020
O17 0.03221 -0.00890 0.05816
O18 -0.00120 -0.00003 -0.00008
O19 0.08853 0.13662 -0.33523
O20 -0.03534 -0.01804 -0.00745
O21 0.00081 -0.01949 0.00314
O22 0.00155 0.00285 -0.00208
O23 0.00263 -0.00380 -0.00104
O24 0.00131 -0.00254 -0.00098
O25 -0.00364 0.00086 0.00464
O26 0.00002 0.00480 -0.00051
O27 0.00985 -0.03847 -0.00096
O28 0.00334 0.00125 0.00142
O29 -0.04907 -0.02271 0.01714
O30 0.00157 -0.00344 0.00444
O31 -0.02004 -0.00809 0.03012
O32 0.02888 0.01129 0.02384
O33 -0.00854 0.01332 0.01492
O34 -0.00101 0.00032 0.00197
O35 -0.00034 0.00233 0.00150
O36 -0.00078 0.00263 0.00197
K1 -0.00210 -0.00025 -0.00342
K2 0.00124 0.00063 0.00023
V1 0.00927 0.01059 -0.03055
V2 -0.00287 0.00276 -0.02391
V3 -0.00189 0.00780 -0.00531
V4 0.00092 -0.00018 -0.00333
V5 -0.04018 -0.00774 0.05425
V6 -0.01130 -0.01457 0.03222
V7 -0.00276 -0.00465 0.02033
V8 0.00012 0.00825 0.00688
V9 0.00410 -0.05348 0.08459
V10 0.00733 0.00465 -0.01802
V11 0.00521 -0.00130 -0.00959
V12 -0.00207 -0.00769 -0.00248
Ag1 0.00177 0.00447 0.00165
Ag2 -0.00140 -0.00229 -0.00171
Ag3 0.00005 0.00057 -0.00169
Ag4 0.00040 -0.00026 0.00220
Au1 -0.00158 -0.00176 0.00330
Au2 -0.00152 0.00023 0.00022
Au3 -0.00037 0.00182 0.00048
Au4 -0.00222 -0.00108 -0.00024
Tl1 0.00245 -0.00139 -0.00238
Tl2 -0.00618 0.00485 -0.00502

O19 moved by 0.00370 0.00543 -0.01348
O1 0.00291 0.00535 0.00088
O2 0.00208 0.00537 0.00055
O3 0.00070 0.00231 -0.00327
O4 0.00086 0.00116 -0.00038
O5 0.00202 0.00734 -0.01813
O6 0.00035 0.00122 -0.00225
O7 -0.00098 0.02234 -0.03709
O8 -0.00139 -0.00022 -0.00395
O9 0.00245 0.00273 -0.00637
O10 0.00024 -0.00127 -0.00215
O11 0.00237 -0.00226 -0.00154
O12 0.00091 0.00199 0.00035
O13 -0.00220 -0.00260 0.00598
O14 0.00200 -0.00087 0.00421
O15 0.01124 -0.02368 -0.01717
O16 0.00166 0.00123 0.00237
O17 -0.03101 0.00845 -0.05950
O18 0.00539 -0.00266 0.00293
O19 -0.09429 -0.13695 0.33693
O20 0.02854 0.01505 0.00459
O21 -0.00110 0.02401 -0.00231
O22 0.00046 0.00049 0.00473
O23 -0.00115 0.00448 0.00332
O24 0.00023 -0.00066 0.00175
O25 -0.00155 -0.00069 -0.00764
O26 0.00296 0.00138 -0.00177
O27 -0.00843 0.04109 0.00226
O28 -0.00177 -0.00179 -0.00026
O29 0.05037 0.02013 -0.02012
O30 0.00630 -0.00137 0.00206
O31 0.02073 0.00422 -0.03140
O32 -0.02362 -0.01573 -0.02482
O33 0.00762 -0.01163 -0.01507
O34 0.00160 0.00585 0.00056
O35 0.00100 -0.00112 -0.00076
O36 0.00176 -0.00427 -0.00337
K1 0.00213 -0.00094 0.00215
K2 -0.00131 -0.00174 0.00074
V1 -0.00580 -0.01199 0.03201
V2 -0.00419 -0.01079 0.01738
V3 -0.00401 -0.01100 0.00289
V4 -0.00316 -0.00028 0.00965
V5 0.05168 0.00607 -0.06500
V6 0.00115 0.01225 -0.03775
V7 0.00556 0.00946 -0.01782
V8 -0.00009 -0.00823 -0.01000
V9 -0.01098 0.03834 -0.08020
V10 -0.01413 -0.01007 0.01601
V11 -0.00339 0.00546 0.01359
V12 0.00163 0.01475 0.00311
Ag1 -0.00090 -0.00272 -0.00432
Ag2 0.00088 0.00290 0.00157
Ag3 -0.00105 0.00043 0.00081
Ag4 -0.00087 0.00008 0.00028
Au1 0.00206 0.00161 -0.00555
Au2 -0.00133 -0.00017 0.00010
Au3 -0.00247 -0.00048 -0.00055
Au4 0.00043 0.00178 0.00081
Tl1 -0.00444 0.00151 0.00296
Tl2 0.00331 -0.00455 0.00300

O20 moved by 0.01500 -0.00003 -0.00002
O1 -0.00103 0.00503 -0.00374
O2 0.00463 0.00157 0.00143
O3 -0.00144 0.00253 0.00211
O4 0.00000 0.00205 -0.00032
O5 -0.00263 -0.00280 0.00684
O6 0.00692 -0.00078 0.00089
O7 0.00326 -0.01053 0.02415
O8 -0.00608 -0.00295 -0.00247
O9 -0.00001 -0.00220 0.00233
O10 0.00114 0.00229 0.00367
O11 -0.00083 0.00294 0.00022
O12 0.00136 -0.00239 -0.00046
O13 -0.00182 -0.00221 -0.00114
O14 0.00528 0.00010 -0.00021
O15 -0.01833 0.03276 0.01178
O16 0.00109 0.00937 0.00478
O17 0.02342 0.00150 0.00300
O18 0.02136 -0.00654 -0.00077
O19 0.02882 0.01303 -0.01944
O20 -0.28604 -0.04920 -0.13154
O21 0.01176 -0.00968 -0.00173
O22 0.00317 0.00064 -0.00017
O23 -0.00141 0.00367 0.00238
O24 0.00131 -0.00266 -0.00043
O25 -0.00304 -0.00049 -0.00109
O26 0.00437 0.00340 0.00142
O27 0.00008 0.00292 0.00107
O28 0.00050 0.00013 0.00148
O29 0.00442 0.00060 -0.00442
O30 0.00856 -0.00687 0.00921
O31 0.00267 -0.00277 0.00065
O32 -0.00241 -0.00414 -0.00187
O33 -0.00017 0.00020 -0.00120
O34 0.00176 0.00217 0.00157
O35 -0.00002 0.00096 0.00064
O36 0.00024 0.00049 0.00060
K1 0.00015 -0.00044 -0.00109
K2 0.00017 -0.00016 0.00160
V1 0.00824 0.00255 -0.00871
V2 -0.00893 -0.00025 -0.01420
V3 -0.00181 0.00398 -0.00237
V4 0.00041 -0.00271 0.00551
V5 0.20111 0.05250 0.09243
V6 -0.02584 -0.00207 0.00143
V7 -0.00227 0.00396 0.00585
V8 0.01763 -0.01133 -0.00177
V9 -0.00336 -0.01005 0.00679
V10 -0.01624 -0.00079 -0.00625
V11 -0.00108 0.00106 -0.00093
V12 0.00123 0.00400 -0.00164
Ag1 0.00038 0.00051 -0.00075
Ag2 -0.00121 -0.00104 -0.00076
Ag3 -0.00052 0.00028 -0.00127
Ag4 -0.00208 -0.00138 -0.00121
Au1 0.02955 -0.02060 0.02038
Au2 -0.00205 -0.00041 -0.00016
Au3 -0.00372 -0.00056 -0.00085
Au4 -0.00170 -0.00060 -0.00029
Tl1 0.00177 0.00151 0.00114
Tl2 -0.00069 -0.00005 -0.00205

O20 moved by -0.01500 0.00003 0.00002
O1 0.00461 0.00029 0.00554
O2 0.00120 0.00410 0.00155
O3 0.00052 0.00093 -0.00047
O4 0.00113 -0.00005 0.00071
O5 -0.00317 0.00277 -0.00916
O6 0.00010 0.00134 -0.00067
O7 -0.00178 0.01049 -0.02490
O8 0.00106 -0.00036 0.00102
O9 0.00165 0.00182 -0.00129
O10 -0.00062 0.00115 -0.00079
O11 0.00249 -0.00208 -0.00073
O12 0.00133 0.00000 0.00006
O13 0.00175 0.00277 0.00208
O14 -0.00267 0.00080 -0.00015
O15 0.02027 -0.02821 -0.01144
O16 -0.00022 -0.01035 -0.00222
O17 -0.02158 -0.00188 -0.00353
O18 -0.01811 0.00417 0.00337
O19 -0.03063 -0.01780 0.02280
O20 0.29185 0.05388 0.13594
O21 -0.01211 0.01432 0.00237
O22 -0.00124 0.00233 0.00267
O23 0.00295 -0.00306 -0.00015
O24 0.00020 -0.00008 0.00138
O25 -0.00211 0.00062 -0.00192
O26 -0.00143 0.00277 -0.00371
O27 0.00105 0.00108 0.00073
O28 0.00109 -0.00073 -0.00033
O29 -0.00215 -0.00289 0.00164
O30 -0.00071 0.00171 -0.00238
O31 -0.00169 -0.00101 -0.00234
O32 0.00681 -0.00079 0.00021
O33 -0.00068 0.00128 0.00122
O34 -0.00117 0.00400 0.00096
O35 0.00072 0.00020 0.00008
O36 0.00074 -0.00217 -0.00201
K1 -0.00005 -0.00076 -0.00011
K2 0.00025 -0.00076 -0.00080
V1 -0.00478 -0.00404 0.01023
V2 0.00189 -0.00781 0.00789
V3 -0.00423 -0.00719 0.00005
V4 -0.00256 0.00236 0.00076
V5 -0.21064 -0.06357 -0.10263
V6 0.01829 -0.00014 -0.00608
V7 0.00501 -0.00095 -0.00408
V8 -0.01793 0.01207 -0.00096
V9 -0.00358 0.00095 -0.01468
V10 0.00944 -0.00455 0.00407
V11 0.00292 0.00323 0.00488
V12 -0.00184 0.00330 0.00223
Ag1 0.00038 0.00116 -0.00199
Ag2 0.00065 0.00168 0.00066
Ag3 -0.00048 0.00068 0.00036
Ag4 0.00167 0.00120 0.00363
Au1 -0.02819 0.01919 -0.02129
Au2 -0.00078 0.00057 0.00052
Au3 0.00090 0.00191 0.00080
Au4 -0.00007 0.00133 0.00086
Tl1 -0.00367 -0.00138 -0.00049
Tl2 -0.00206 0.00024 0.00011

O20 moved by -0.00061 0.01499 0.00003
O1 -0.00037 0.01731 -0.01119
O2 0.00231 0.00084 0.00000
O3 -0.00071 0.00167 0.00108
O4 0.00191 0.00176 0.00008
O5 -0.00388 -0.00118 0.00061
O6 0.00572 -0.00039 0.00118
O7 -0.00410 -0.00724 0.00210
O8 -0.00424 -0.00297 -0.00234
O9 0.00094 -0.00059 -0.00156
O10 0.00056 0.00268 0.00308
O11 0.00004 0.00372 -0.00019
O12 0.00066 -0.00009 -0.00078
O13 -0.00849 0.00125 0.01498
O14 0.00073 -0.00231 -0.00089
O15 0.02038 0.02226 0.01690
O16 0.00855 0.00795 0.00855
O17 0.01827 0.00047 0.00453
O18 -0.00197 -0.00089 0.00376
O19 0.01001 0.00074 -0.01152
O20 -0.04482 -0.15209 -0.00166
O21 -0.01619 0.00890 -0.00138
O22 0.00135 0.00395 0.00141
O23 -0.00387 0.00970 0.00512
O24 0.00014 -0.00167 0.00097
O25 -0.00346 -0.00064 -0.00227
O26 0.00073 0.00278 -0.00199
O27 -0.00015 0.00410 0.00099
O28 0.00235 -0.00028 0.00135
O29 0.00182 -0.00030 -0.00499
O30 0.00356 -0.00995 0.00240
O31 0.00172 -0.00193 -0.00228
O32 0.00266 -0.00318 -0.00293
O33 -0.00103 -0.00114 0.00115
O34 0.00041 0.00584 0.00199
O35 0.00007 0.00189 0.00178
O36 0.00026 -0.00043 -0.00051
K1 -0.00001 -0.00033 -0.00023
K2 -0.00087 0.00128 0.00122
V1 0.00461 0.00086 0.00074
V2 -0.00423 0.00017 -0.01157
V3 -0.00012 -0.00160 0.00619
V4 -0.00320 -0.00467 0.00939
V5 0.05330 0.06046 0.05265
V6 -0.00680 -0.00399 0.00381
V7 0.00641 0.00713 -0.00206
V8 0.01330 -0.03245 -0.01479
V9 -0.00249 -0.00772 0.00205
V10 -0.00315 -0.00471 -0.00171
V11 0.00243 0.00255 0.00261
V12 -0.00035 0.00583 -0.00590
Ag1 0.00083 -0.00021 -0.00133
Ag2 -0.00113 -0.00221 -0.00103
Ag3 -0.00027 0.00022 -0.00110
Ag4 -0.00121 0.00073 -0.00027
Au1 -0.04106 0.07290 -0.06070
Au2 -0.00204 -0.00089 -0.00037
Au3 -0.00364 -0.00116 -0.00103
Au4 -0.00146 -0.00035 -0.00001
Tl1 0.00071 -0.00104 -0.00178
Tl2 -0.00145 -0.00127 -0.00227

O20 moved by 0.00061 -0.01499 -0.00003
O1 0.00387 -0.01137 0.01245
O2 0.00347 0.00476 0.00295
O3 -0.00023 0.00181 0.00059
O4 -0.00072 0.00023 0.00032
O5 -0.00191 0.00113 -0.00293
O6 0.00133 0.00094 -0.00092
O7 0.00537 0.00688 -0.00246
O8 -0.00083 -0.00040 0.00086
O9 0.00070 0.00016 0.00258
O10 -0.00003 0.00082 -0.00015
O11 0.00159 -0.00274 -0.00031
O12 0.00201 -0.00230 0.00036
O13 0.00817 -0.00070 -0.01366
O14 0.00187 0.00316 0.00048
O15 -0.01994 -0.01727 -0.01693
O16 -0.00745 -0.00873 -0.00586
O17 -0.01569 -0.00094 -0.00493
O18 0.00549 -0.00147 -0.00125
O19 -0.01104 -0.00511 0.01426
O20 0.03565 0.14872 -0.00399
O21 0.01571 -0.00443 0.00195
O22 0.00059 -0.00092 0.00109
O23 0.00515 -0.00860 -0.00270
O24 0.00135 -0.00109 -0.00002
O25 -0.00172 0.00074 -0.00073
O26 0.00223 0.00336 -0.00027
O27 0.00127 -0.00005 0.00082
O28 -0.00072 -0.00031 -0.00017
O29 0.00048 -0.00198 0.00216
O30 0.00431 0.00515 0.00432
O31 -0.00077 -0.00189 0.00060
O32 0.00152 -0.00188 0.00131
O33 0.00015 0.00257 -0.00112
O34 0.00017 0.00043 0.00058
O35 0.00061 -0.00067 -0.00101
O36 0.00071 -0.00123 -0.00088
K1 0.00010 -0.00085 -0.00097
K2 0.00096 -0.00236 -0.00024
V1 -0.00103 -0.00227 0.00065
V2 -0.00284 -0.00819 0.00502
V3 -0.00582 -0.00152 -0.00835
V4 0.00095 0.00419 -0.00295
V5 -0.04895 -0.06320 -0.05420
V6 -0.00109 0.00169 -0.00833
V7 -0.00353 -0.00400 0.00383
V8 -0.01319 0.03225 0.01174
V9 -0.00424 -0.00138 -0.00963
V10 -0.00356 -0.00069 -0.00046
V11 -0.00059 0.00175 0.00131
V12 -0.00023 0.00151 0.00627
Ag1 -0.00004 0.00186 -0.00141
Ag2 0.00055 0.00279 0.00089
Ag3 -0.00072 0.00073 0.00016
Ag4 0.00080 -0.00087 0.00270
Au1 0.04393 -0.07523 0.06173
Au2 -0.00080 0.00103 0.00072
Au3 0.00077 0.00246 0.00095
Au4 -0.00034 0.00104 0.00057
Tl1 -0.00253 0.00111 0.00236
Tl2 -0.00132 0.00142 0.00027

O20 moved by -0.00370 -0.00543 0.01348
O1 0.00362 -0.00746 0.00406
O2 0.00260 0.00216 0.00192
O3 -0.00097 0.00278 0.00204
O4 0.00004 0.00022 0.00044
O5 -0.00245 -0.00095 0.00172
O6 0.00346 0.00022 0.00063
O7 0.01177 -0.00186 0.01460
O8 -0.00161 -0.00188 0.00085
O9 0.00098 -0.00139 0.00309
O10 0.00038 0.00247 0.00212
O11 0.00070 0.00013 0.00012
O12 0.00169 -0.00212 -0.00047
O13 -0.00590 0.00679 0.00832
O14 0.00133 0.00119 -0.00128
O15 0.00181 0.01091 0.00063
O16 -0.00160 0.00043 -0.00201
O17 0.00703 -0.00029 0.00045
O18 0.00472 0.00015 -0.00335
O19 -0.02045 -0.01047 0.00212
O20 -0.03681 0.06405 -0.12747
O21 0.00441 0.00084 -0.00341
O22 0.00161 0.00029 0.00022
O23 0.00131 -0.00053 0.00044
O24 0.00074 -0.00093 0.00007
O25 -0.00306 -0.00090 0.00155
O26 0.00385 0.00298 0.00135
O27 0.00112 -0.00013 0.00095
O28 0.00109 0.00011 0.00142
O29 -0.00019 -0.00185 -0.00041
O30 0.00896 -0.00009 -0.00353
O31 0.00005 -0.00363 0.00335
O32 -0.00376 -0.00507 0.00249
O33 -0.00101 0.00098 0.00030
O34 0.00076 0.00156 0.00138
O35 -0.00007 0.00180 0.00152
O36 0.00031 0.00002 0.00026
K1 0.00010 -0.00020 -0.00189
K2 -0.00151 -0.00213 0.00263
V1 0.00235 0.00132 -0.00860
V2 -0.00536 -0.00488 -0.00560
V3 -0.00425 0.00130 -0.00154
V4 0.00006 0.00228 -0.00184
V5 -0.00195 -0.00102 0.01680
V6 -0.00252 -0.00233 0.00330
V7 0.00227 -0.00095 0.00375
V8 -0.00294 0.00288 0.01168
V9 0.00019 0.00088 -0.00656
V10 -0.00700 -0.00060 -0.00316
V11 -0.00070 0.00162 -0.00168
V12 0.00106 0.00364 -0.00483
Ag1 0.00039 0.00112 -0.00084
Ag2 -0.00061 0.00024 -0.00029
Ag3 -0.00050 0.00014 -0.00088
Ag4 -0.00012 -0.00116 0.00168
Au1 0.03936 -0.06288 0.08385
Au2 -0.00125 0.00056 0.00036
Au3 -0.00131 0.00100 -0.00024
Au4 -0.00132 -0.00020 -0.00002
Tl1 0.00058 -0.00167 -0.00081
Tl2 -0.00148 0.00055 -0.00171

O20 moved by 0.00370 0.00543 -0.01348
O1 -0.00014 0.01323 -0.00253
O2 0.00321 0.00348 0.00105
O3 0.00005 0.00066 -0.00040
O4 0.00112 0.00178 -0.00005
O5 -0.00337 0.00090 -0.00407
O6 0.00359 0.00033 -0.00037
O7 -0.01079 0.00165 -0.01539
O8 -0.00346 -0.00147 -0.00233
O9 0.00064 0.00097 -0.00203
O10 0.00016 0.00100 0.00082
O11 0.00091 0.00085 -0.00061
O12 0.00099 -0.00027 0.00007
O13 0.00560 -0.00606 -0.00709
O14 0.00130 -0.00030 0.00089
O15 -0.00100 -0.00520 0.00004
O16 0.00244 -0.00147 0.00451
O17 -0.00440 -0.00009 -0.00093
O18 -0.00129 -0.00248 0.00588
O19 0.01874 0.00585 0.00062
O20 0.02371 -0.06496 0.11863
O21 -0.00440 0.00342 0.00405
O22 0.00035 0.00269 0.00226
O23 0.00020 0.00123 0.00184
O24 0.00076 -0.00181 0.00087
O25 -0.00212 0.00101 -0.00453
O26 -0.00085 0.00317 -0.00358
O27 0.00001 0.00413 0.00084
O28 0.00053 -0.00069 -0.00024
O29 0.00245 -0.00045 -0.00241
O30 -0.00080 -0.00492 0.01006
O31 0.00092 -0.00016 -0.00504
O32 0.00782 0.00001 -0.00404
O33 0.00013 0.00048 -0.00030
O34 -0.00017 0.00461 0.00115
O35 0.00075 -0.00058 -0.00076
O36 0.00066 -0.00166 -0.00164
K1 -0.00001 -0.00098 0.00067
K2 0.00177 0.00112 -0.00172
V1 0.00121 -0.00275 0.01012
V2 -0.00166 -0.00309 -0.00092
V3 -0.00168 -0.00447 -0.00078
V4 -0.00225 -0.00277 0.00820
V5 0.00955 -0.00260 -0.01586
V6 -0.00524 0.00002 -0.00775
V7 0.00053 0.00398 -0.00189
V8 0.00274 -0.00267 -0.01462
V9 -0.00687 -0.00991 -0.00103
V10 0.00018 -0.00472 0.00100
V11 0.00252 0.00264 0.00557
V12 -0.00163 0.00366 0.00525
Ag1 0.00038 0.00054 -0.00189
Ag2 0.00000 0.00031 0.00014
Ag3 -0.00049 0.00081 -0.00005
Ag4 -0.00029 0.00097 0.00076
Au1 -0.03578 0.05883 -0.08228
Au2 -0.00159 -0.00041 -0.00001
Au3 -0.00150 0.00033 0.00017
Au4 -0.00048 0.00089 0.00057
Tl1 -0.00240 0.00181 0.00142
Tl2 -0.00128 -0.00036 -0.00025

O21 moved by 0.01500 -0.00003 -0.00002
O1 0.03563 0.02975 -0.03477
O2 0.00315 -0.00311 0.01733
O3 -0.00049 0.00128 0.00023
O4 0.00290 0.00174 -0.00048
O5 -0.00360 0.00038 -0.00068
O6 0.00423 0.00067 0.00085
O7 0.00074 -0.00277 -0.01133
O8 -0.00271 -0.00190 -0.00163
O9 -0.00676 -0.00060 0.00383
O10 -0.00005 0.00242 0.00177
O11 0.00019 0.00221 -0.00076
O12 0.00044 -0.00836 0.00418
O13 -0.00768 -0.00806 0.02907
O14 0.02216 0.01323 -0.01040
O15 0.00016 -0.00186 -0.00200
O16 0.02529 -0.00877 0.00802
O17 0.00084 0.00364 0.00275
O18 0.00309 -0.00030 0.00175
O19 -0.00497 0.00141 0.00263
O20 0.00809 -0.01740 0.00030
O21 -0.19253 -0.02994 0.03536
O22 0.00042 0.00347 0.00187
O23 -0.00246 0.01075 0.00630
O24 0.00900 -0.01708 -0.01337
O25 -0.00514 -0.00059 -0.00716
O26 0.00247 0.00456 -0.00157
O27 -0.00002 0.00323 0.00113
O28 -0.00049 -0.00005 0.00112
O29 0.00133 0.00104 -0.00263
O30 0.00525 -0.00231 0.00385
O31 0.00017 -0.00002 -0.00189
O32 0.00083 -0.00226 -0.00078
O33 -0.00543 0.01244 -0.02315
O34 0.00109 0.00423 0.00180
O35 -0.00126 0.00143 0.00056
O36 0.00099 -0.00170 -0.00211
K1 -0.00057 -0.00060 -0.00083
K2 -0.00320 0.00002 0.00000
V1 0.00146 -0.00274 0.00460
V2 -0.00172 -0.00596 -0.00643
V3 0.03897 0.00099 -0.00049
V4 -0.00207 -0.00635 0.01788
V5 0.01620 0.01161 0.00441
V6 -0.00291 -0.00947 -0.00386
V7 0.06346 0.00144 -0.01608
V8 0.01217 0.01995 -0.00532
V9 -0.00200 -0.00755 -0.00408
V10 -0.00503 -0.00485 -0.00089
V11 -0.00411 0.00126 0.00890
V12 0.00738 0.00579 -0.00246
Ag1 0.00125 0.00351 -0.00115
Ag2 0.00033 0.00105 0.00022
Ag3 -0.00085 0.00144 0.00082
Ag4 -0.00334 0.00090 0.00113
Au1 -0.00034 0.00035 -0.00374
Au2 -0.00208 -0.00030 -0.00004
Au3 -0.00374 -0.00064 -0.00109
Au4 -0.00122 0.00025 0.00032
Tl1 -0.00169 -0.00016 0.00052
Tl2 -0.00126 -0.00070 -0.00231

O21 moved by -0.01500 0.00003 0.00002
O1 -0.03142 -0.02356 0.03542
O2 0.00262 0.00877 -0.01464
O3 -0.00046 0.00225 0.00148
O4 -0.00175 0.00026 0.00088
O5 -0.00219 -0.00044 -0.00159
O6 0.00284 -0.00010 -0.00060
O7 0.00037 0.00249 0.01115
O8 -0.00238 -0.00145 0.00016
O9 0.00806 0.00010 -0.00252
O10 0.00058 0.00107 0.00116
O11 0.00141 -0.00124 0.00027
O12 0.00238 0.00574 -0.00456
O13 0.00734 0.00862 -0.02802
O14 -0.02045 -0.01296 0.01032
O15 0.00071 0.00739 0.00258
O16 -0.02396 0.00768 -0.00545
O17 0.00145 -0.00395 -0.00328
O18 0.00033 -0.00207 0.00080
O19 0.00385 -0.00566 -0.00002
O20 -0.01577 0.01359 -0.00358
O21 0.18796 0.03343 -0.03980
O22 0.00157 -0.00053 0.00060
O23 0.00375 -0.00968 -0.00389
O24 -0.00762 0.01479 0.01464
O25 -0.00004 0.00066 0.00420
O26 0.00051 0.00158 -0.00063
O27 0.00113 0.00082 0.00067
O28 0.00213 -0.00054 0.00004
O29 0.00096 -0.00337 -0.00017
O30 0.00260 -0.00251 0.00270
O31 0.00081 -0.00381 0.00027
O32 0.00337 -0.00278 -0.00086
O33 0.00450 -0.01126 0.02368
O34 -0.00051 0.00201 0.00076
O35 0.00196 -0.00025 0.00020
O36 -0.00004 0.00004 0.00077
K1 0.00065 -0.00058 -0.00041
K2 0.00321 -0.00117 0.00106
V1 0.00215 0.00128 -0.00334
V2 -0.00541 -0.00214 -0.00006
V3 -0.04381 -0.00440 -0.00136
V4 -0.00003 0.00594 -0.01146
V5 -0.01046 -0.01662 -0.00540
V6 -0.00503 0.00739 -0.00063
V7 -0.06117 0.00109 0.02025
V8 -0.00851 -0.01781 0.00460
V9 -0.00476 -0.00153 -0.00353
V10 -0.00177 -0.00050 -0.00138
V11 0.00598 0.00313 -0.00533
V12 -0.00807 0.00153 0.00291
Ag1 -0.00049 -0.00190 -0.00155
Ag2 -0.00093 -0.00048 -0.00038
Ag3 -0.00013 -0.00051 -0.00181
Ag4 0.00299 -0.00107 0.00124
Au1 0.00104 -0.00066 0.00147
Au2 -0.00076 0.00046 0.00040
Au3 0.00087 0.00194 0.00100
Au4 -0.00058 0.00044 0.00023
Tl1 -0.00012 0.00026 0.00009
Tl2 -0.00150 0.00086 0.00030

O21 moved by -0.00061 0.01499 0.00003
O1 0.02668 0.00947 -0.01492
O2 -0.00586 -0.00842 -0.00288
O3 -0.00105 0.00137 0.00099
O4 0.00256 0.00135 -0.00021
O5 -0.00232 -0.00103 -0.00244
O6 0.00453 -0.00091 0.00022
O7 -0.00260 -0.00199 0.01679
O8 -0.00382 -0.00380 -0.00216
O9 0.01227 0.00374 -0.01533
O10 0.00086 0.00165 0.00233
O11 0.00077 0.00273 -0.00035
O12 -0.00659 0.02671 -0.01390
O13 -0.00651 -0.00731 -0.01268
O14 0.01082 0.00351 -0.00399
O15 -0.00146 0.01367 0.00640
O16 0.01311 -0.00323 0.00547
O17 0.00772 0.00591 0.00702
O18 0.00215 -0.00089 0.00192
O19 0.00229 0.02272 -0.01163
O20 -0.01632 0.00509 -0.00394
O21 -0.02480 -0.14759 0.09129
O22 0.00054 0.00555 0.00236
O23 0.00852 0.00687 0.00748
O24 -0.00564 -0.00801 0.01006
O25 -0.00051 0.00230 -0.00686
O26 0.00059 0.00285 -0.00336
O27 -0.00020 0.00476 0.00051
O28 -0.00015 -0.00011 -0.00004
O29 0.00260 0.00009 -0.00320
O30 0.00343 -0.00231 0.00252
O31 0.00208 -0.00222 -0.00310
O32 0.00095 -0.00315 -0.00223
O33 0.00001 0.00287 -0.00654
O34 0.00041 0.00457 0.00153
O35 0.00019 0.00071 0.00019
O36 0.00067 0.00014 -0.00219
K1 0.00093 -0.00058 0.00068
K2 0.00036 0.00105 -0.00016
V1 0.00433 0.00436 -0.00043
V2 -0.00716 0.00275 -0.00697
V3 -0.01518 0.05226 -0.03454
V4 -0.00562 -0.00435 0.01029
V5 0.01041 -0.02948 -0.02047
V6 -0.00767 -0.00764 -0.00270
V7 0.00963 0.03065 -0.00534
V8 -0.00431 0.03627 -0.00344
V9 -0.00402 -0.00817 0.00474
V10 -0.00362 -0.00404 0.00132
V11 0.00063 -0.00152 0.01292
V12 -0.00120 0.00190 0.00485
Ag1 0.00316 -0.00483 -0.00464
Ag2 -0.00069 -0.00273 0.00016
Ag3 -0.00053 0.00002 -0.00084
Ag4 -0.00103 0.00092 0.00152
Au1 0.00082 -0.00083 0.00075
Au2 -0.00160 -0.00106 -0.00054
Au3 -0.00154 -0.00090 -0.00064
Au4 -0.00101 0.00016 0.00030
Tl1 -0.00012 -0.00105 -0.00024
Tl2 -0.00091 -0.00077 -0.00170

O21 moved by 0.00061 -0.01499 -0.00003
O1 -0.02297 -0.00406 0.01645
O2 0.01154 0.01388 0.00588
O3 0.00012 0.00211 0.00067
O4 -0.00140 0.00064 0.00060
O5 -0.00345 0.00100 0.00008
O6 0.00250 0.00147 0.00001
O7 0.00388 0.00178 -0.01717
O8 -0.00125 0.00045 0.00069
O9 -0.01062 -0.00412 0.01630
O10 -0.00031 0.00179 0.00057
O11 0.00088 -0.00182 -0.00016
O12 0.00902 -0.02818 0.01289
O13 0.00619 0.00812 0.01342
O14 -0.00824 -0.00257 0.00369
O15 0.00239 -0.00862 -0.00605
O16 -0.01222 0.00232 -0.00294
O17 -0.00569 -0.00649 -0.00768
O18 0.00123 -0.00144 0.00064
O19 -0.00359 -0.02787 0.01482
O20 0.00861 -0.00853 0.00070
O21 0.02333 0.15174 -0.08781
O22 0.00139 -0.00257 0.00013
O23 -0.00679 -0.00589 -0.00498
O24 0.00708 0.00528 -0.00900
O25 -0.00466 -0.00217 0.00382
O26 0.00240 0.00331 0.00111
O27 0.00133 -0.00079 0.00131
O28 0.00173 -0.00047 0.00119
O29 -0.00034 -0.00238 0.00043
O30 0.00441 -0.00250 0.00402
O31 -0.00113 -0.00158 0.00145
O32 0.00326 -0.00184 0.00061
O33 -0.00096 -0.00129 0.00625
O34 0.00018 0.00161 0.00101
O35 0.00049 0.00047 0.00054
O36 0.00031 -0.00181 0.00077
K1 -0.00083 -0.00061 -0.00189
K2 -0.00035 -0.00219 0.00116
V1 -0.00077 -0.00579 0.00181
V2 0.00001 -0.01075 0.00065
V3 0.00925 -0.05506 0.03011
V4 0.00341 0.00392 -0.00392
V5 -0.00480 0.02481 0.01966
V6 -0.00005 0.00540 -0.00196
V7 -0.00633 -0.02762 0.00686
V8 0.00499 -0.03621 0.00086
V9 -0.00273 -0.00091 -0.01255
V10 -0.00318 -0.00129 -0.00351
V11 0.00110 0.00577 -0.00891
V12 0.00066 0.00540 -0.00430
Ag1 -0.00236 0.00650 0.00185
Ag2 0.00009 0.00326 -0.00027
Ag3 -0.00047 0.00093 -0.00009
Ag4 0.00063 -0.00111 0.00092
Au1 -0.00012 0.00054 -0.00301
Au2 -0.00122 0.00121 0.00090
Au3 -0.00128 0.00222 0.00056
Au4 -0.00078 0.00055 0.00026
Tl1 -0.00172 0.00117 0.00088
Tl2 -0.00185 0.00096 -0.00028

O21 moved by -0.00370 -0.00543 0.01348
O1 -0.04776 -0.02325 0.02077
O2 0.02452 0.01750 0.02073
O3 -0.00177 0.00562 0.00398
O4 -0.00304 0.00005 0.00120
O5 -0.00395 -0.00004 0.00655
O6 0.00364 0.00236 0.00094
O7 -0.00990 0.01431 0.02067
O8 -0.00311 -0.00028 0.00065
O9 -0.02071 -0.01121 0.03408
O10 -0.00091 0.00557 0.00296
O11 -0.00039 -0.00141 0.00051
O12 0.01087 -0.03557 -0.00226
O13 0.03011 -0.00524 0.06351
O14 -0.02492 -0.01843 -0.00542
O15 0.00088 0.00174 -0.00123
O16 -0.00263 0.00047 -0.00067
O17 0.00235 0.00273 -0.00596
O18 0.00111 -0.00263 0.00009
O19 0.00157 -0.02428 0.00425
O20 -0.00459 -0.00150 -0.00620
O21 0.09535 0.14528 -0.37239
O22 0.00309 -0.00445 -0.00126
O23 0.00163 0.00122 -0.00205
O24 -0.01137 0.02736 0.01503
O25 -0.00732 -0.00725 0.01593
O26 0.00193 0.00154 0.00337
O27 0.00112 0.00017 0.00116
O28 0.00582 -0.00123 0.00426
O29 -0.00023 -0.00430 -0.00073
O30 0.00435 -0.00273 0.00400
O31 -0.00033 -0.00433 0.00607
O32 0.00376 -0.00439 0.00009
O33 0.00213 -0.01709 0.03651
O34 -0.00085 0.00530 0.00257
O35 0.00072 0.00232 0.00300
O36 -0.00101 -0.00190 0.00471
K1 -0.00153 0.00032 -0.00354
K2 0.00068 -0.00243 0.00394
V1 0.00481 -0.00336 -0.01130
V2 -0.00093 -0.01878 -0.00818
V3 0.01561 -0.05140 0.08230
V4 0.00764 0.00786 -0.01383
V5 -0.00035 -0.01020 0.02040
V6 -0.00589 0.01213 0.00749
V7 -0.06130 -0.01054 0.08236
V8 -0.00681 -0.01271 0.03629
V9 -0.00187 0.00238 -0.00988
V10 -0.00240 -0.00196 -0.00918
V11 0.00788 0.01377 -0.03036
V12 -0.00040 0.01051 -0.02120
Ag1 -0.00121 -0.00028 0.00330
Ag2 -0.00036 0.00285 -0.00131
Ag3 0.00042 -0.00099 -0.00341
Ag4 0.00238 0.00008 -0.00067
Au1 0.00011 -0.00009 -0.00065
Au2 -0.00120 0.00154 0.00100
Au3 -0.00103 0.00037 0.00014
Au4 -0.00191 -0.00081 -0.00040
Tl1 -0.00057 0.00051 -0.00047
Tl2 -0.00192 -0.00073 -0.00220

O21 moved by 0.00370 0.00543 -0.01348
O1 0.05243 0.02917 -0.01906
O2 -0.01960 -0.01248 -0.01832
O3 0.00085 -0.00215 -0.00233
O4 0.00420 0.00194 -0.00080
O5 -0.00180 -0.00004 -0.00896
O6 0.00340 -0.00186 -0.00073
O7 0.01129 -0.01499 -0.02104
O8 -0.00196 -0.00308 -0.00210
O9 0.02261 0.01093 -0.03348
O10 0.00148 -0.00215 -0.00003
O11 0.00202 0.00237 -0.00098
O12 -0.00854 0.03445 0.00234
O13 -0.02923 0.00597 -0.06146
O14 0.02654 0.01871 0.00474
O15 -0.00003 0.00407 0.00197
O16 0.00268 -0.00118 0.00300
O17 0.00010 -0.00295 0.00559
O18 0.00226 0.00026 0.00246
O19 -0.00261 0.01966 -0.00165
O20 -0.00369 -0.00153 0.00287
O21 -0.08888 -0.14511 0.37361
O22 -0.00112 0.00746 0.00375
O23 -0.00025 -0.00082 0.00414
O24 0.01259 -0.02882 -0.01378
O25 0.00219 0.00735 -0.01889
O26 0.00101 0.00455 -0.00564
O27 0.00002 0.00383 0.00065
O28 -0.00414 0.00065 -0.00309
O29 0.00253 0.00194 -0.00205
O30 0.00343 -0.00209 0.00251
O31 0.00133 0.00048 -0.00776
O32 0.00045 -0.00064 -0.00176
O33 -0.00299 0.01831 -0.03602
O34 0.00142 0.00085 -0.00005
O35 0.00000 -0.00111 -0.00225
O36 0.00197 0.00032 -0.00608
K1 0.00167 -0.00151 0.00237
K2 -0.00058 0.00130 -0.00295
V1 -0.00126 0.00201 0.01262
V2 -0.00633 0.01112 0.00177
V3 -0.02296 0.05402 -0.09610
V4 -0.00983 -0.00822 0.02005
V5 0.00590 0.00425 -0.02203
V6 -0.00207 -0.01420 -0.01196
V7 0.05725 0.01111 -0.07053
V8 0.00888 0.01293 -0.03847
V9 -0.00495 -0.01144 0.00230
V10 -0.00436 -0.00329 0.00705
V11 -0.00601 -0.00952 0.03428
V12 -0.00027 -0.00321 0.02176
Ag1 0.00194 0.00189 -0.00607
Ag2 -0.00028 -0.00243 0.00117
Ag3 -0.00139 0.00188 0.00240
Ag4 -0.00266 -0.00030 0.00311
Au1 0.00062 -0.00023 -0.00150
Au2 -0.00163 -0.00141 -0.00066
Au3 -0.00172 0.00100 -0.00018
Au4 0.00013 0.00149 0.00095
Tl1 -0.00121 -0.00042 0.00106
Tl2 -0.00084 0.00094 0.00029

O22 moved by 0.01500 -0.00003 -0.00002
O1 0.00272 0.00307 0.00073
O2 0.00173 0.00223 0.00094
O3 -0.00013 0.00116 0.00093
O4 -0.00218 0.00386 0.00335
O5 -0.00269 0.00070 -0.00326
O6 0.00253 0.00001 0.00010
O7 0.00085 -0.00027 -0.00136
O8 -0.00188 -0.00127 -0.00036
O9 0.00189 0.00027 -0.00079
O10 -0.00008 0.00375 0.00084
O11 0.00051 0.00019 -0.00113
O12 0.00151 -0.00833 -0.00166
O13 -0.00088 0.00038 0.00097
O14 -0.00269 -0.00648 -0.00470
O15 0.00386 0.01007 0.00151
O16 0.00113 -0.00045 0.00149
O17 -0.00500 0.00371 0.00383
O18 0.01311 -0.02680 -0.00305
O19 -0.00144 0.00216 0.00354
O20 -0.00177 -0.00123 -0.00014
O21 -0.00067 0.00173 0.00233
O22 -0.12798 -0.00769 -0.01808
O23 0.00128 -0.00035 0.00126
O24 0.00108 -0.00025 -0.00024
O25 -0.00231 0.00016 -0.00128
O26 0.00112 0.00284 -0.00178
O27 0.00179 0.00600 0.00529
O28 0.00032 -0.00038 0.00052
O29 -0.00148 -0.00206 -0.01568
O30 0.00413 -0.00245 0.00263
O31 -0.00025 -0.00199 -0.00100
O32 0.00291 -0.00192 -0.00035
O33 -0.00073 0.00119 -0.00072
O34 -0.00003 0.00424 0.00167
O35 0.00009 0.00125 0.00110
O36 0.00017 0.00051 0.00161
K1 0.00022 -0.00057 -0.00061
K2 -0.00023 0.00027 0.00022
V1 0.00091 -0.00046 0.00142
V2 -0.00289 -0.00465 -0.00303
V3 -0.00394 0.00213 -0.00028
V4 -0.00661 0.00145 0.00295
V5 0.00262 -0.00740 -0.00198
V6 0.04884 -0.03754 -0.00953
V7 0.00756 0.00279 0.00177
V8 -0.00114 0.00037 -0.00205
V9 -0.00031 -0.00776 -0.00622
V10 -0.00517 -0.00516 0.00466
V11 0.00109 0.00130 0.00344
V12 0.00055 0.00278 -0.00008
Ag1 -0.00178 -0.00135 -0.00075
Ag2 0.00104 0.00087 -0.00511
Ag3 -0.00058 0.00056 -0.00026
Ag4 -0.00058 0.00004 0.00158
Au1 -0.00106 0.00028 -0.00042
Au2 0.07672 0.06421 0.03737
Au3 -0.00118 0.00090 -0.00066
Au4 -0.00107 0.00042 0.00030
Tl1 -0.00188 -0.00133 -0.00047
Tl2 -0.00173 0.00033 -0.00131

O22 moved by -0.01500 0.00003 0.00002
O1 0.00083 0.00251 0.00084
O2 0.00406 0.00340 0.00202
O3 -0.00082 0.00234 0.00072
O4 0.00340 -0.00215 -0.00312
O5 -0.00309 -0.00073 0.00091
O6 0.00451 0.00055 0.00013
O7 0.00041 -0.00004 0.00099
O8 -0.00319 -0.00208 -0.00112
O9 -0.00024 -0.00067 0.00183
O10 0.00061 -0.00028 0.00203
O11 0.00116 0.00075 0.00064
O12 0.00117 0.00582 0.00125
O13 0.00065 0.00021 0.00014
O14 0.00521 0.00705 0.00416
O15 -0.00287 -0.00444 -0.00093
O16 -0.00022 -0.00052 0.00106
O17 0.00708 -0.00428 -0.00437
O18 -0.01029 0.02512 0.00556
O19 0.00033 -0.00649 -0.00067
O20 -0.00619 -0.00216 -0.00313
O21 0.00049 0.00265 -0.00170
O22 0.13092 0.01496 0.02342
O23 0.00021 0.00107 0.00104
O24 0.00041 -0.00249 0.00116
O25 -0.00286 -0.00006 -0.00169
O26 0.00186 0.00331 -0.00048
O27 -0.00063 -0.00198 -0.00341
O28 0.00130 -0.00020 0.00066
O29 0.00382 -0.00031 0.01268
O30 0.00372 -0.00237 0.00391
O31 0.00120 -0.00182 -0.00068
O32 0.00130 -0.00311 -0.00128
O33 -0.00015 0.00028 0.00072
O34 0.00062 0.00196 0.00086
O35 0.00059 -0.00008 -0.00038
O36 0.00078 -0.00212 -0.00292
K1 -0.00014 -0.00062 -0.00062
K2 0.00023 -0.00143 0.00079
V1 0.00265 -0.00100 -0.00002
V2 -0.00422 -0.00337 -0.00339
V3 -0.00202 -0.00528 -0.00197
V4 0.00439 -0.00196 0.00337
V5 0.00288 0.00287 0.00109
V6 -0.05556 0.03440 0.00474
V7 -0.00449 0.00030 0.00009
V8 0.00099 -0.00038 -0.00090
V9 -0.00638 -0.00131 -0.00151
V10 -0.00169 -0.00020 -0.00677
V11 0.00074 0.00294 0.00047
V12 -0.00113 0.00455 0.00051
Ag1 0.00251 0.00300 -0.00202
Ag2 -0.00142 -0.00042 0.00456
Ag3 -0.00041 0.00041 -0.00066
Ag4 0.00016 -0.00023 0.00087
Au1 0.00178 -0.00057 -0.00184
Au2 -0.08154 -0.06729 -0.03884
Au3 -0.00166 0.00042 0.00060
Au4 -0.00072 0.00028 0.00028
Tl1 0.00000 0.00151 0.00104
Tl2 -0.00104 -0.00014 -0.00066

O22 moved by -0.00061 0.01499 0.00003
O1 0.00428 0.00660 -0.00437
O2 0.00792 0.00939 0.00293
O3 0.00066 0.00055 0.00134
O4 0.02197 0.00216 0.00941
O5 -0.00148 0.00069 -0.00045
O6 0.00172 0.00068 -0.00112
O7 0.00233 0.00392 -0.00326
O8 -0.00086 0.00073 0.00039
O9 0.00187 0.00080 0.00464
O10 0.00136 -0.00586 -0.00188
O11 0.00087 -0.00255 -0.00050
O12 -0.00609 0.01503 0.00609
O13 0.00272 0.00177 0.00142
O14 0.01117 0.02097 0.01171
O15 0.00222 -0.00300 -0.00239
O16 0.00036 0.00086 0.00083
O17 0.01918 0.03865 -0.03130
O18 -0.04678 0.00943 -0.01156
O19 0.00759 0.00261 0.00689
O20 -0.00496 0.00069 -0.00232
O21 0.00196 0.00638 -0.00420
O22 -0.00081 -0.38286 -0.11752
O23 0.00073 0.00104 0.00043
O24 -0.00080 0.00212 0.00234
O25 -0.00234 -0.00146 0.00587
O26 0.00318 0.00495 0.00196
O27 -0.00028 -0.00650 -0.00371
O28 0.00209 -0.00022 0.00213
O29 -0.00356 -0.00606 0.03867
O30 0.00368 -0.00341 0.00542
O31 0.00131 -0.00195 0.00320
O32 0.00188 -0.00206 0.00075
O33 -0.00002 0.00080 0.00415
O34 0.00184 -0.00511 -0.00203
O35 0.00064 -0.00070 0.00013
O36 0.00033 -0.00064 -0.00053
K1 0.00029 -0.00178 -0.00210
K2 0.00121 -0.00512 0.00205
V1 -0.00091 -0.00159 0.00014
V2 -0.00339 -0.00882 0.01884
V3 -0.00518 -0.01641 -0.00428
V4 -0.01630 -0.00135 -0.00131
V5 -0.00883 -0.00240 0.00335
V6 -0.04055 0.22703 0.06540
V7 -0.01329 -0.00955 -0.00592
V8 -0.00101 -0.00389 0.00290
V9 -0.01110 0.00191 -0.01110
V10 0.00195 0.00938 -0.01482
V11 -0.00149 0.00038 -0.00532
V12 -0.00148 0.00531 -0.00496
Ag1 0.00081 0.00713 -0.00611
Ag2 0.00088 0.00167 -0.00032
Ag3 -0.00058 0.00054 -0.00061
Ag4 0.00082 -0.00135 -0.00012
Au1 0.00275 -0.00027 -0.00259
Au2 0.06047 0.08258 0.03853
Au3 -0.00083 0.00141 -0.00048
Au4 -0.00046 0.00121 0.00140
Tl1 0.00163 0.00462 0.00455
Tl2 -0.00129 0.00102 -0.00061

O22 moved by 0.00061 -0.01499 -0.00003
O1 -0.00073 -0.00101 0.00595
O2 -0.00205 -0.00367 0.00005
O3 -0.00158 0.00291 0.00031
O4 -0.02117 -0.00028 -0.00927
O5 -0.00427 -0.00071 -0.00189
O6 0.00528 -0.00013 0.00132
O7 -0.00102 -0.00420 0.00287
O8 -0.00419 -0.00405 -0.00185
O9 -0.00022 -0.00121 -0.00357
O10 -0.00077 0.00911 0.00473
O11 0.00074 0.00353 0.00002
O12 0.00876 -0.01739 -0.00653
O13 -0.00288 -0.00116 -0.00030
O14 -0.00842 -0.01964 -0.01190
O15 -0.00136 0.00823 0.00289
O16 0.00055 -0.00183 0.00172
O17 -0.01644 -0.03815 0.02970
O18 0.04831 -0.01190 0.01344
O19 -0.00863 -0.00707 -0.00403
O20 -0.00309 -0.00408 -0.00100
O21 -0.00209 -0.00195 0.00477
O22 0.01310 0.37051 0.11559
O23 0.00072 -0.00026 0.00188
O24 0.00230 -0.00470 -0.00135
O25 -0.00282 0.00156 -0.00883
O26 -0.00018 0.00122 -0.00418
O27 0.00140 0.01032 0.00539
O28 -0.00046 -0.00038 -0.00094
O29 0.00584 0.00319 -0.04087
O30 0.00414 -0.00143 0.00116
O31 -0.00032 -0.00185 -0.00483
O32 0.00230 -0.00299 -0.00238
O33 -0.00085 0.00065 -0.00410
O34 -0.00122 0.01114 0.00451
O35 0.00004 0.00188 0.00060
O36 0.00064 -0.00100 -0.00088
K1 -0.00019 0.00058 0.00087
K2 -0.00119 0.00389 -0.00101
V1 0.00444 0.00016 0.00127
V2 -0.00372 0.00086 -0.02477
V3 -0.00079 0.01305 0.00199
V4 0.01389 0.00085 0.00761
V5 0.01416 -0.00182 -0.00421
V6 0.02813 -0.20829 -0.06147
V7 0.01594 0.01238 0.00759
V8 0.00087 0.00379 -0.00584
V9 0.00425 -0.01076 0.00346
V10 -0.00871 -0.01450 0.01252
V11 0.00331 0.00387 0.00916
V12 0.00089 0.00202 0.00536
Ag1 0.00033 -0.00624 0.00399
Ag2 -0.00128 -0.00126 0.00000
Ag3 -0.00041 0.00042 -0.00032
Ag4 -0.00121 0.00115 0.00254
Au1 -0.00197 -0.00002 0.00029
Au2 -0.06793 -0.08749 -0.04167
Au3 -0.00201 -0.00007 0.00040
Au4 -0.00133 -0.00051 -0.00080
Tl1 -0.00339 -0.00441 -0.00380
Tl2 -0.00145 -0.00083 -0.00133

O22 moved by -0.00370 -0.00543 0.01348
O1 0.00174 0.00273 0.00018
O2 0.00211 0.00124 0.00157
O3 -0.00062 0.00172 0.00117
O4 0.00184 0.00406 -0.01028
O5 -0.00442 -0.00236 0.00418
O6 0.00420 0.00009 0.00039
O7 -0.00015 -0.00093 0.00120
O8 -0.00254 -0.00181 -0.00049
O9 0.00074 -0.00044 0.00088
O10 0.00059 0.00058 0.00316
O11 0.00098 0.00115 -0.00035
O12 0.00271 0.00003 -0.00468
O13 -0.00005 0.00034 0.00040
O14 0.00068 -0.00038 -0.00089
O15 -0.00226 -0.00186 -0.00122
O16 0.00010 -0.00075 0.00094
O17 -0.00338 -0.02306 0.00257
O18 0.00502 -0.00087 -0.00513
O19 0.00026 -0.00116 -0.00198
O20 -0.00549 -0.00260 -0.00312
O21 -0.00010 0.00182 -0.00050
O22 0.01744 0.03624 -0.05710
O23 0.00053 0.00007 0.00106
O24 0.00176 0.00014 -0.00024
O25 -0.00253 0.00036 -0.00147
O26 0.00180 0.00389 -0.00004
O27 0.00319 0.00652 0.00508
O28 0.00150 0.00003 0.00068
O29 -0.00159 0.01299 0.01785
O30 0.00309 -0.00230 0.00308
O31 0.00053 -0.00219 0.00098
O32 0.00384 -0.00093 0.00009
O33 -0.00050 0.00135 0.00022
O34 -0.00069 0.00272 0.00251
O35 0.00039 0.00062 0.00053
O36 0.00044 -0.00095 -0.00223
K1 -0.00011 -0.00054 -0.00088
K2 -0.00011 -0.00023 0.00059
V1 0.00226 -0.00004 -0.00149
V2 -0.00313 0.00101 -0.01197
V3 -0.00210 -0.00070 -0.00010
V4 -0.00033 -0.00097 0.00370
V5 0.00583 0.00071 0.00394
V6 -0.01147 -0.01509 0.03166
V7 0.00164 0.00140 0.00205
V8 0.00030 0.00066 -0.00069
V9 -0.00586 -0.00938 -0.00447
V10 0.00102 0.00034 -0.01076
V11 0.00041 0.00171 0.00082
V12 -0.00104 0.00288 -0.00011
Ag1 0.00199 -0.00713 0.00778
Ag2 -0.00540 -0.00125 0.00675
Ag3 -0.00036 0.00064 -0.00097
Ag4 -0.00007 -0.00021 0.00114
Au1 0.00035 -0.00045 -0.00076
Au2 -0.00920 -0.00958 0.01305
Au3 -0.00194 0.00062 0.00132
Au4 -0.00078 -0.00055 0.00217
Tl1 -0.00124 -0.00047 -0.00008
Tl2 -0.00182 0.00055 -0.00163

O22 moved by 0.00370 0.00543 -0.01348
O1 0.00179 0.00282 0.00144
O2 0.00367 0.00436 0.00139
O3 -0.00032 0.00177 0.00049
O4 -0.00087 -0.00229 0.01054
O5 -0.00137 0.00233 -0.00653
O6 0.00284 0.00046 -0.00014
O7 0.00141 0.00058 -0.00154
O8 -0.00252 -0.00155 -0.00098
O9 0.00090 0.00002 0.00013
O10 -0.00009 0.00301 -0.00028
O11 0.00062 -0.00015 -0.00014
O12 -0.00002 -0.00252 0.00425
O13 -0.00018 0.00024 0.00071
O14 0.00180 0.00100 0.00035
O15 0.00320 0.00746 0.00183
O16 0.00081 -0.00024 0.00160
O17 0.00553 0.02295 -0.00285
O18 -0.00141 -0.00157 0.00779
O19 -0.00150 -0.00331 0.00473
O20 -0.00246 -0.00082 -0.00015
O21 -0.00008 0.00254 0.00116
O22 -0.01735 -0.03218 0.05947
O23 0.00092 0.00068 0.00124
O24 -0.00023 -0.00292 0.00116
O25 -0.00263 -0.00024 -0.00155
O26 0.00117 0.00225 -0.00223
O27 -0.00200 -0.00241 -0.00318
O28 0.00010 -0.00062 0.00049
O29 0.00389 -0.01490 -0.02068
O30 0.00474 -0.00250 0.00343
O31 0.00043 -0.00163 -0.00268
O32 0.00037 -0.00410 -0.00173
O33 -0.00038 0.00011 -0.00025
O34 0.00122 0.00356 0.00010
O35 0.00029 0.00059 0.00023
O36 0.00054 -0.00071 0.00086
K1 0.00020 -0.00064 -0.00033
K2 0.00010 -0.00088 0.00041
V1 0.00131 -0.00140 0.00288
V2 -0.00396 -0.00908 0.00543
V3 -0.00386 -0.00239 -0.00214
V4 -0.00180 0.00050 0.00266
V5 -0.00029 -0.00519 -0.00489
V6 0.00404 0.01098 -0.03682
V7 0.00140 0.00175 -0.00017
V8 -0.00044 -0.00067 -0.00230
V9 -0.00078 0.00026 -0.00316
V10 -0.00787 -0.00580 0.00868
V11 0.00143 0.00257 0.00313
V12 0.00049 0.00441 0.00058
Ag1 -0.00101 0.00830 -0.01021
Ag2 0.00512 0.00167 -0.00725
Ag3 -0.00064 0.00032 0.00004
Ag4 -0.00035 0.00004 0.00132
Au1 0.00034 0.00015 -0.00147
Au2 0.00719 0.01091 -0.01213
Au3 -0.00090 0.00071 -0.00138
Au4 -0.00102 0.00125 -0.00164
Tl1 -0.00060 0.00055 0.00067
Tl2 -0.00094 -0.00037 -0.00034

O23 moved by 0.01500 -0.00003 -0.00002
O1 0.00062 0.00367 -0.01683
O2 0.00413 0.00367 0.00177
O3 -0.00079 0.00177 0.00082
O4 0.00127 0.00106 0.00007
O5 -0.00289 0.00009 -0.00110
O6 0.00387 0.00036 0.00022
O7 -0.00015 0.00010 -0.00023
O8 -0.00298 -0.00202 -0.00140
O9 -0.00062 -0.00061 0.00090
O10 0.00007 0.00206 0.00172
O11 0.00026 0.00170 0.00004
O12 0.00210 0.00297 0.00783
O13 -0.00973 0.00403 0.00712
O14 0.00367 0.00131 0.00078
O15 0.00030 0.00202 0.00008
O16 0.02309 -0.01949 0.00194
O17 0.00058 -0.00004 0.00023
O18 0.00241 -0.00129 0.00159
O19 -0.00141 -0.00269 0.00308
O20 -0.00616 -0.00627 -0.00347
O21 -0.00321 0.00964 0.00347
O22 0.00151 0.00151 0.00119
O23 -0.12294 0.16666 0.04456
O24 0.00697 0.00820 -0.00212
O25 -0.00308 -0.00004 -0.00341
O26 0.00163 0.00323 -0.00120
O27 0.00139 -0.00758 -0.00341
O28 0.00029 -0.00059 0.00069
O29 0.00189 -0.00081 -0.00157
O30 0.00410 -0.00271 0.00345
O31 0.00111 -0.00164 -0.00209
O32 0.00059 -0.00342 -0.00180
O33 -0.00076 0.00070 -0.00157
O34 -0.00049 0.00319 0.00124
O35 -0.00037 0.00143 0.00028
O36 0.00052 -0.00102 -0.00068
K1 -0.00003 -0.00047 -0.00056
K2 -0.00100 -0.00002 0.00126
V1 0.00233 -0.00086 0.00172
V2 -0.00340 -0.00481 -0.00374
V3 0.00079 -0.00566 -0.00474
V4 -0.00205 -0.00350 0.00882
V5 0.00700 -0.00142 0.00005
V6 -0.00450 -0.00099 -0.00296
V7 0.00221 -0.00530 0.00058
V8 0.10133 -0.15774 -0.04979
V9 -0.00427 0.00037 -0.00258
V10 -0.00428 -0.00329 -0.00090
V11 0.00057 0.00233 0.00241
V12 0.00104 0.00437 0.00056
Ag1 -0.00059 0.00153 -0.00007
Ag2 -0.00024 0.00089 -0.00067
Ag3 -0.00122 0.00069 0.00012
Ag4 -0.00130 0.00077 0.00038
Au1 0.00028 0.00000 -0.00180
Au2 -0.00218 -0.00010 -0.00030
Au3 0.00295 -0.00111 0.00034
Au4 -0.00105 0.00042 0.00002
Tl1 -0.00107 -0.00003 0.00041
Tl2 0.00185 0.00484 0.00931

O23 moved by -0.01500 0.00003 0.00002
O1 0.00282 0.00193 0.01862
O2 0.00167 0.00195 0.00118
O3 -0.00017 0.00173 0.00086
O4 -0.00013 0.00093 0.00033
O5 -0.00289 -0.00013 -0.00125
O6 0.00319 0.00019 0.00003
O7 0.00143 -0.00044 -0.00012
O8 -0.00207 -0.00131 -0.00005
O9 0.00229 0.00019 0.00014
O10 0.00047 0.00140 0.00119
O11 0.00137 -0.00078 -0.00054
O12 0.00056 -0.00542 -0.00845
O13 0.00964 -0.00320 -0.00605
O14 -0.00108 -0.00044 -0.00119
O15 0.00058 0.00347 0.00049
O16 -0.02157 0.01790 0.00064
O17 0.00162 -0.00035 -0.00077
O18 0.00098 -0.00105 0.00098
O19 0.00023 -0.00176 -0.00033
O20 -0.00175 0.00297 0.00023
O21 0.00303 -0.00537 -0.00297
O22 0.00044 0.00145 0.00131
O23 0.12710 -0.16330 -0.04147
O24 -0.00571 -0.01124 0.00318
O25 -0.00208 0.00014 0.00045
O26 0.00134 0.00292 -0.00105
O27 -0.00025 0.01174 0.00527
O28 0.00133 0.00000 0.00048
O29 0.00037 -0.00150 -0.00122
O30 0.00375 -0.00211 0.00308
O31 -0.00016 -0.00217 0.00043
O32 0.00363 -0.00158 0.00018
O33 -0.00010 0.00074 0.00162
O34 0.00107 0.00300 0.00128
O35 0.00105 -0.00028 0.00049
O36 0.00045 -0.00064 -0.00071
K1 0.00012 -0.00071 -0.00066
K2 0.00102 -0.00111 -0.00024
V1 0.00123 -0.00060 -0.00034
V2 -0.00373 -0.00321 -0.00264
V3 -0.00684 0.00253 0.00253
V4 -0.00010 0.00311 -0.00258
V5 -0.00166 -0.00302 -0.00099
V6 -0.00329 -0.00121 -0.00164
V7 0.00054 0.00844 0.00121
V8 -0.10399 0.15550 0.04603
V9 -0.00247 -0.00949 -0.00509
V10 -0.00253 -0.00201 -0.00129
V11 0.00126 0.00195 0.00148
V12 -0.00164 0.00295 -0.00004
Ag1 0.00101 0.00030 -0.00275
Ag2 -0.00037 -0.00034 0.00053
Ag3 0.00024 0.00026 -0.00107
Ag4 0.00088 -0.00094 0.00203
Au1 0.00042 -0.00030 -0.00043
Au2 -0.00065 0.00025 0.00067
Au3 -0.00569 0.00236 -0.00042
Au4 -0.00074 0.00028 0.00054
Tl1 -0.00075 0.00014 0.00019
Tl2 -0.00474 -0.00466 -0.01128

O23 moved by -0.00061 0.01499 0.00003
O1 -0.00334 -0.00780 0.03380
O2 0.00288 0.00318 0.00239
O3 -0.00249 0.00329 0.00241
O4 -0.00094 0.00074 0.00025
O5 -0.00238 0.00046 -0.00150
O6 0.00841 0.00101 0.00458
O7 0.00105 -0.00004 0.00252
O8 -0.00188 -0.00034 0.00128
O9 0.00184 0.00020 0.00179
O10 0.00085 0.00054 0.00126
O11 0.00194 -0.00473 -0.00186
O12 0.00109 -0.00710 -0.00691
O13 0.01228 0.03209 -0.02980
O14 0.00050 0.00156 -0.00026
O15 0.00026 0.00572 0.00140
O16 -0.03887 -0.00888 -0.01149
O17 0.00228 -0.00014 0.00104
O18 0.00091 -0.00066 0.00111
O19 0.00066 0.00078 -0.00175
O20 -0.00052 0.00767 0.00210
O21 0.01018 0.00871 0.00682
O22 0.00024 0.00210 0.00096
O23 0.16193 -0.49486 -0.12624
O24 0.00006 -0.00902 0.00047
O25 -0.00098 0.00165 -0.00146
O26 0.00188 0.00371 -0.00087
O27 -0.00461 0.01868 0.00797
O28 -0.00077 -0.00049 -0.00099
O29 0.00058 -0.00076 -0.00193
O30 0.00515 -0.00121 0.00275
O31 -0.00042 -0.00154 0.00096
O32 0.00517 0.00166 0.00048
O33 0.00085 0.00278 -0.00077
O34 0.00019 0.00173 0.00096
O35 0.00113 -0.00564 -0.00136
O36 0.00089 -0.00111 -0.00095
K1 -0.00022 -0.00202 -0.00118
K2 0.00126 -0.00149 -0.00080
V1 0.00163 -0.00319 -0.00313
V2 -0.00813 -0.00359 -0.00480
V3 -0.00869 0.00544 -0.00386
V4 0.00266 0.00840 -0.00466
V5 -0.00393 -0.00823 -0.00451
V6 -0.00309 -0.00322 -0.00195
V7 -0.00686 0.00532 0.00361
V8 -0.14068 0.46515 0.13067
V9 -0.00247 -0.01681 -0.00615
V10 -0.00442 -0.00264 -0.00101
V11 0.00008 0.00128 0.00208
V12 -0.00230 0.00290 0.01813
Ag1 0.01205 -0.00201 -0.00093
Ag2 -0.00015 -0.00035 0.00098
Ag3 -0.00021 0.00090 -0.00096
Ag4 0.00057 -0.00094 0.00214
Au1 0.00104 -0.00151 0.00022
Au2 -0.00082 0.00034 0.00101
Au3 0.00110 0.00438 0.00101
Au4 -0.00064 0.00131 0.00004
Tl1 -0.00029 0.00083 -0.00009
Tl2 -0.00352 -0.00415 -0.01495

O23 moved by 0.00061 -0.01499 -0.00003
O1 0.00680 0.01399 -0.03255
O2 0.00294 0.00247 0.00058
O3 0.00156 0.00018 -0.00075
O4 0.00213 0.00126 0.00015
O5 -0.00340 -0.00050 -0.00084
O6 -0.00138 -0.00045 -0.00436
O7 0.00021 -0.00027 -0.00288
O8 -0.00318 -0.00300 -0.00274
O9 -0.00022 -0.00063 -0.00075
O10 -0.00031 0.00292 0.00165
O11 -0.00032 0.00570 0.00136
O12 0.00162 0.00475 0.00660
O13 -0.01274 -0.03203 0.03159
O14 0.00214 -0.00066 -0.00011
O15 0.00062 -0.00025 -0.00085
O16 0.04049 0.00845 0.01446
O17 -0.00010 -0.00023 -0.00158
O18 0.00250 -0.00168 0.00146
O19 -0.00186 -0.00521 0.00452
O20 -0.00747 -0.01127 -0.00542
O21 -0.01053 -0.00426 -0.00626
O22 0.00171 0.00087 0.00153
O23 -0.17602 0.53036 0.14150
O24 0.00152 0.00643 0.00046
O25 -0.00421 -0.00155 -0.00152
O26 0.00110 0.00245 -0.00138
O27 0.00561 -0.01444 -0.00604
O28 0.00239 -0.00009 0.00217
O29 0.00169 -0.00153 -0.00087
O30 0.00268 -0.00362 0.00379
O31 0.00138 -0.00228 -0.00262
O32 -0.00096 -0.00669 -0.00210
O33 -0.00174 -0.00132 0.00077
O34 0.00044 0.00453 0.00160
O35 -0.00048 0.00693 0.00213
O36 0.00008 -0.00054 -0.00043
K1 0.00031 0.00084 -0.00004
K2 -0.00127 0.00036 0.00182
V1 0.00193 0.00176 0.00452
V2 0.00105 -0.00446 -0.00158
V3 0.00272 -0.00872 0.00150
V4 -0.00489 -0.00887 0.01100
V5 0.00945 0.00380 0.00364
V6 -0.00470 0.00100 -0.00266
V7 0.00965 -0.00256 -0.00183
V8 0.15616 -0.50077 -0.14729
V9 -0.00425 0.00771 -0.00154
V10 -0.00237 -0.00270 -0.00118
V11 0.00174 0.00300 0.00182
V12 0.00175 0.00430 -0.01780
Ag1 -0.01128 0.00381 -0.00178
Ag2 -0.00046 0.00093 -0.00113
Ag3 -0.00079 0.00006 0.00005
Ag4 -0.00099 0.00077 0.00027
Au1 -0.00036 0.00123 -0.00248
Au2 -0.00203 -0.00019 -0.00065
Au3 -0.00410 -0.00316 -0.00110
Au4 -0.00116 -0.00060 0.00053
Tl1 -0.00154 -0.00071 0.00070
Tl2 0.00076 0.00445 0.01299

O23 moved by -0.00370 -0.00543 0.01348
O1 -0.00543 0.01893 0.01886
O2 0.00427 0.00423 0.00242
O3 -0.00118 0.00266 0.00152
O4 -0.00077 0.00074 0.00043
O5 -0.00251 0.00036 -0.00130
O6 0.00599 0.00062 0.00260
O7 0.00076 0.00040 0.00055
O8 -0.00227 -0.00078 0.00059
O9 0.00085 -0.00046 0.00240
O10 0.00056 0.00177 0.00161
O11 0.00081 0.00016 -0.00009
O12 0.00285 0.00074 0.00312
O13 0.00058 -0.02528 0.00329
O14 0.00010 -0.00027 -0.00081
O15 0.00057 0.00247 0.00046
O16 -0.00224 -0.00019 -0.00511
O17 0.00136 -0.00026 0.00043
O18 0.00170 -0.00117 0.00127
O19 -0.00031 -0.00218 0.00043
O20 -0.00350 -0.00026 -0.00143
O21 0.00162 0.00370 -0.00239
O22 0.00120 0.00062 0.00104
O23 0.01127 0.02267 -0.05805
O24 -0.00190 -0.00458 0.00077
O25 -0.00373 -0.00158 0.00296
O26 0.00171 0.00315 -0.00085
O27 0.00081 0.00237 -0.00005
O28 0.00177 -0.00028 0.00087
O29 0.00113 -0.00103 -0.00194
O30 0.00483 -0.00164 0.00279
O31 0.00042 -0.00189 -0.00042
O32 0.00144 -0.00328 -0.00103
O33 -0.00124 0.00032 0.00070
O34 0.00073 0.00346 0.00107
O35 0.00066 0.00086 0.00020
O36 0.00055 -0.00103 -0.00042
K1 -0.00016 -0.00117 -0.00117
K2 0.00051 -0.00108 0.00045
V1 0.00153 -0.00216 -0.00095
V2 -0.00575 -0.00493 -0.00453
V3 -0.00615 -0.00515 -0.00315
V4 0.00200 0.00438 -0.00576
V5 0.00123 -0.00268 -0.00025
V6 -0.00396 -0.00019 -0.00173
V7 0.00341 0.00344 0.00420
V8 -0.00587 -0.02185 0.04341
V9 -0.00256 -0.00422 -0.00307
V10 -0.00413 -0.00295 -0.00095
V11 0.00118 0.00272 0.00009
V12 0.00145 0.00547 -0.00867
Ag1 -0.00061 0.00076 -0.00049
Ag2 -0.00076 0.00089 -0.00074
Ag3 -0.00005 0.00038 -0.00069
Ag4 -0.00042 0.00024 0.00120
Au1 0.00032 -0.00016 -0.00058
Au2 -0.00113 0.00032 0.00045
Au3 -0.00246 0.00033 0.00102
Au4 -0.00124 0.00042 0.00029
Tl1 -0.00050 0.00070 -0.00061
Tl2 0.00064 0.00252 0.00578

O23 moved by 0.00370 0.00543 -0.01348
O1 0.00912 -0.01377 -0.01769
O2 0.00154 0.00140 0.00055
O3 0.00023 0.00083 0.00015
O4 0.00194 0.00125 -0.00003
O5 -0.00327 -0.00039 -0.00105
O6 0.00110 -0.00006 -0.00232
O7 0.00051 -0.00074 -0.00086
O8 -0.00280 -0.00258 -0.00206
O9 0.00077 0.00002 -0.00134
O10 -0.00002 0.00168 0.00130
O11 0.00082 0.00076 -0.00041
O12 -0.00021 -0.00317 -0.00360
O13 -0.00079 0.02526 -0.00211
O14 0.00248 0.00115 0.00042
O15 0.00031 0.00305 0.00013
O16 0.00276 -0.00086 0.00748
O17 0.00086 -0.00012 -0.00095
O18 0.00169 -0.00117 0.00130
O19 -0.00086 -0.00225 0.00231
O20 -0.00442 -0.00294 -0.00177
O21 -0.00167 0.00075 0.00304
O22 0.00075 0.00238 0.00145
O23 -0.00826 -0.02572 0.05923
O24 0.00331 0.00178 0.00017
O25 -0.00146 0.00168 -0.00594
O26 0.00127 0.00300 -0.00140
O27 0.00031 0.00162 0.00184
O28 -0.00013 -0.00030 0.00030
O29 0.00114 -0.00127 -0.00086
O30 0.00303 -0.00316 0.00373
O31 0.00054 -0.00192 -0.00125
O32 0.00275 -0.00176 -0.00061
O33 0.00036 0.00113 -0.00071
O34 -0.00014 0.00273 0.00147
O35 0.00004 0.00032 0.00057
O36 0.00042 -0.00063 -0.00097
K1 0.00025 -0.00002 -0.00005
K2 -0.00049 -0.00006 0.00054
V1 0.00206 0.00072 0.00232
V2 -0.00141 -0.00309 -0.00187
V3 0.00017 0.00206 0.00086
V4 -0.00422 -0.00485 0.01212
V5 0.00408 -0.00183 -0.00075
V6 -0.00382 -0.00204 -0.00289
V7 -0.00060 -0.00038 -0.00233
V8 0.00436 0.02654 -0.04490
V9 -0.00416 -0.00487 -0.00458
V10 -0.00268 -0.00237 -0.00123
V11 0.00066 0.00157 0.00382
V12 -0.00203 0.00184 0.00905
Ag1 0.00152 0.00086 -0.00223
Ag2 0.00016 -0.00034 0.00059
Ag3 -0.00093 0.00057 -0.00025
Ag4 0.00001 -0.00043 0.00125
Au1 0.00039 -0.00014 -0.00163
Au2 -0.00171 -0.00017 -0.00010
Au3 -0.00042 0.00102 -0.00109
Au4 -0.00056 0.00029 0.00027
Tl1 -0.00132 -0.00059 0.00121
Tl2 -0.00333 -0.00222 -0.00763

O24 moved by 0.01500 -0.00003 -0.00002
O1 0.00261 0.00344 -0.00023
O2 0.00246 0.00242 0.00073
O3 0.00033 0.00155 0.00003
O4 0.00132 0.00112 0.00044
O5 -0.00272 0.00017 -0.00298
O6 0.00363 0.00015 -0.00008
O7 0.00107 -0.00048 -0.00189
O8 -0.00283 -0.00201 -0.00106
O9 0.00142 -0.00007 -0.00065
O10 0.00025 0.00145 0.00096
O11 0.00087 0.00069 -0.00018
O12 0.00061 0.00039 -0.00054
O13 0.01156 -0.00455 0.00231
O14 -0.02725 0.02147 0.00066
O15 0.00057 0.00204 -0.00007
O16 0.00658 0.00189 0.00317
O17 0.00058 -0.00070 -0.00103
O18 0.00194 -0.00187 0.00118
O19 -0.00094 -0.00389 0.00122
O20 -0.00344 -0.00229 -0.00174
O21 0.00823 -0.00392 -0.01325
O22 0.00131 -0.00004 0.00181
O23 0.00712 -0.00008 -0.00022
O24 -0.10365 0.11695 0.03721
O25 -0.00303 -0.00058 -0.00003
O26 0.00093 0.00211 -0.00110
O27 0.00099 0.00158 0.00154
O28 0.00252 -0.00030 0.00122
O29 -0.00004 -0.00282 0.00008
O30 0.00491 -0.00305 0.00357
O31 -0.00015 -0.00256 -0.00068
O32 0.00201 -0.00326 -0.00085
O33 -0.00220 -0.00596 0.00806
O34 0.00054 -0.00373 -0.00017
O35 0.00098 0.00098 0.00224
O36 -0.00011 0.00132 -0.00068
K1 -0.00003 -0.00043 -0.00045
K2 0.00004 -0.00106 0.00042
V1 0.00191 0.00014 0.00197
V2 -0.00394 -0.00352 -0.00126
V3 -0.00240 -0.00438 0.00519
V4 -0.00188 -0.00044 0.00293
V5 0.00204 0.00052 0.00117
V6 -0.00414 0.00178 -0.00197
V7 0.10535 -0.12008 -0.02920
V8 -0.00963 -0.00189 0.00024
V9 -0.00294 -0.00165 -0.00400
V10 -0.00371 0.00265 -0.00009
V11 0.00377 0.00272 -0.00053
V12 -0.00150 0.00417 -0.00549
Ag1 0.00046 0.00713 -0.00627
Ag2 -0.00017 0.00025 0.00002
Ag3 -0.00135 -0.00040 -0.00112
Ag4 0.00000 -0.00050 0.00115
Au1 -0.00005 -0.00004 -0.00150
Au2 -0.00140 -0.00015 0.00027
Au3 0.00591 -0.00211 0.00002
Au4 -0.00105 0.00007 0.00009
Tl1 -0.00112 -0.00006 0.00025
Tl2 -0.00315 -0.00022 -0.00082

O24 moved by -0.01500 0.00003 0.00002
O1 0.00090 0.00213 0.00177
O2 0.00335 0.00322 0.00223
O3 -0.00128 0.00192 0.00164
O4 -0.00017 0.00087 -0.00005
O5 -0.00307 -0.00021 0.00068
O6 0.00342 0.00040 0.00032
O7 0.00020 0.00014 0.00156
O8 -0.00223 -0.00134 -0.00041
O9 0.00020 -0.00036 0.00169
O10 0.00027 0.00203 0.00197
O11 0.00076 0.00025 -0.00032
O12 0.00208 -0.00280 0.00008
O13 -0.01157 0.00486 -0.00117
O14 0.02985 -0.02052 -0.00113
O15 0.00030 0.00345 0.00065
O16 -0.00582 -0.00293 -0.00067
O17 0.00162 0.00032 0.00053
O18 0.00146 -0.00046 0.00139
O19 -0.00031 -0.00041 0.00159
O20 -0.00456 -0.00113 -0.00155
O21 -0.00843 0.00808 0.01384
O22 0.00064 0.00306 0.00068
O23 -0.00552 0.00083 0.00246
O24 0.10645 -0.11834 -0.03584
O25 -0.00215 0.00069 -0.00297
O26 0.00207 0.00406 -0.00113
O27 0.00012 0.00250 0.00028
O28 -0.00092 -0.00028 -0.00005
O29 0.00234 0.00057 -0.00292
O30 0.00291 -0.00174 0.00296
O31 0.00113 -0.00123 -0.00100
O32 0.00217 -0.00176 -0.00079
O33 0.00131 0.00761 -0.00832
O34 0.00006 0.01012 0.00277
O35 -0.00029 0.00020 -0.00145
O36 0.00110 -0.00302 -0.00070
K1 0.00012 -0.00075 -0.00077
K2 -0.00004 -0.00007 0.00059
V1 0.00166 -0.00159 -0.00059
V2 -0.00317 -0.00452 -0.00517
V3 -0.00357 0.00129 -0.00747
V4 -0.00031 0.00000 0.00346
V5 0.00346 -0.00495 -0.00216
V6 -0.00367 -0.00412 -0.00269
V7 -0.10392 0.12199 0.03086
V8 0.00971 0.00192 -0.00317
V9 -0.00380 -0.00754 -0.00362
V10 -0.00309 -0.00810 -0.00212
V11 -0.00203 0.00153 0.00455
V12 0.00107 0.00312 0.00595
Ag1 0.00019 -0.00569 0.00367
Ag2 -0.00044 0.00031 -0.00017
Ag3 0.00044 0.00136 0.00009
Ag4 -0.00039 0.00035 0.00128
Au1 0.00075 -0.00025 -0.00073
Au2 -0.00144 0.00030 0.00008
Au3 -0.00890 0.00352 -0.00009
Au4 -0.00075 0.00063 0.00048
Tl1 -0.00070 0.00017 0.00036
Tl2 0.00043 0.00039 -0.00118

O24 moved by -0.00061 0.01499 0.00003
O1 0.00042 0.00181 0.00018
O2 0.00180 0.00237 0.00228
O3 -0.00099 0.00563 0.00395
O4 -0.00030 0.00081 -0.00019
O5 -0.00349 -0.00036 0.00198
O6 0.00373 0.00039 0.00082
O7 0.00013 -0.00143 0.00348
O8 -0.00150 -0.00081 0.00010
O9 0.00029 0.00137 -0.00173
O10 0.00098 0.00224 0.00232
O11 0.00059 0.00056 -0.00053
O12 0.00413 -0.00568 -0.00563
O13 -0.01206 -0.00380 -0.00194
O14 0.04253 0.03319 0.02383
O15 -0.00054 0.00451 0.00183
O16 -0.00278 -0.00312 0.00067
O17 0.00063 0.00039 0.00481
O18 0.00200 0.00118 0.00231
O19 -0.00684 0.00980 0.00347
O20 -0.00530 -0.00203 -0.00165
O21 -0.01627 -0.00455 0.02455
O22 0.00217 0.00490 0.00464
O23 0.01013 -0.00690 -0.00261
O24 0.11562 -0.44950 -0.09774
O25 -0.00355 0.00027 -0.00434
O26 0.00187 0.00518 -0.00192
O27 0.00092 0.01292 0.00126
O28 -0.00039 0.00008 -0.00013
O29 0.00357 0.00430 -0.00723
O30 0.00180 -0.00080 0.00223
O31 0.00143 0.00087 -0.00247
O32 0.00182 -0.00048 -0.00058
O33 -0.00467 0.02887 -0.03194
O34 -0.00506 0.01720 0.00598
O35 0.00503 -0.00629 0.00137
O36 0.00219 -0.00547 -0.00188
K1 0.00000 -0.00087 -0.00065
K2 -0.00148 0.00092 -0.00127
V1 0.00236 -0.00469 -0.00174
V2 -0.00305 -0.00334 -0.00879
V3 -0.00353 0.00551 -0.00718
V4 -0.00052 -0.00048 0.00459
V5 0.00680 -0.00384 -0.00853
V6 -0.00156 -0.02043 -0.00705
V7 -0.12739 0.38070 0.09657
V8 0.00505 0.01311 0.00042
V9 -0.00239 -0.01911 -0.00052
V10 -0.00271 -0.01614 -0.00175
V11 -0.00640 -0.00153 0.01661
V12 0.00427 0.01061 0.00780
Ag1 -0.00043 0.01389 -0.01105
Ag2 -0.00029 -0.00032 -0.00026
Ag3 0.00013 -0.00139 -0.00668
Ag4 -0.00135 0.00205 0.00307
Au1 0.00061 -0.00050 -0.00042
Au2 -0.00204 -0.00022 -0.00071
Au3 -0.00324 -0.00022 0.00071
Au4 -0.00075 0.00044 0.00042
Tl1 -0.00067 -0.00035 -0.00056
Tl2 -0.00142 -0.00143 -0.00256

O24 moved by 0.00061 -0.01499 -0.00003
O1 0.00316 0.00378 0.00140
O2 0.00399 0.00327 0.00068
O3 0.00008 -0.00219 -0.00230
O4 0.00146 0.00119 0.00058
O5 -0.00230 0.00030 -0.00430
O6 0.00332 0.00015 -0.00059
O7 0.00114 0.00111 -0.00386
O8 -0.00355 -0.00254 -0.00157
O9 0.00138 -0.00180 0.00279
O10 -0.00041 0.00118 0.00057
O11 0.00104 0.00039 0.00004
O12 -0.00150 0.00343 0.00534
O13 0.01191 0.00461 0.00314
O14 -0.04142 -0.03290 -0.02482
O15 0.00142 0.00092 -0.00128
O16 0.00367 0.00215 0.00187
O17 0.00158 -0.00079 -0.00543
O18 0.00139 -0.00358 0.00022
O19 0.00576 -0.01455 -0.00074
O20 -0.00267 -0.00138 -0.00164
O21 0.01626 0.00959 -0.02439
O22 -0.00007 -0.00213 -0.00212
O23 -0.00873 0.00772 0.00495
O24 -0.12626 0.47616 0.11118
O25 -0.00159 -0.00015 0.00139
O26 0.00108 0.00095 -0.00032
O27 0.00027 -0.00900 0.00053
O28 0.00201 -0.00068 0.00131
O29 -0.00130 -0.00664 0.00444
O30 0.00602 -0.00402 0.00430
O31 -0.00047 -0.00472 0.00083
O32 0.00240 -0.00456 -0.00105
O33 0.00383 -0.02791 0.03293
O34 0.00560 -0.01091 -0.00339
O35 -0.00448 0.00762 -0.00069
O36 -0.00124 0.00394 0.00049
K1 0.00008 -0.00032 -0.00056
K2 0.00149 -0.00209 0.00228
V1 0.00119 0.00331 0.00315
V2 -0.00406 -0.00466 0.00248
V3 -0.00233 -0.00890 0.00496
V4 -0.00170 0.00002 0.00175
V5 -0.00142 -0.00056 0.00772
V6 -0.00632 0.01869 0.00257
V7 0.14337 -0.40928 -0.10610
V8 -0.00518 -0.01330 -0.00350
V9 -0.00439 0.01029 -0.00719
V10 -0.00409 0.01088 -0.00046
V11 0.00838 0.00575 -0.01291
V12 -0.00484 -0.00354 -0.00738
Ag1 0.00144 -0.00982 0.00692
Ag2 -0.00031 0.00088 0.00010
Ag3 -0.00127 0.00254 0.00599
Ag4 0.00093 -0.00230 -0.00067
Au1 0.00009 0.00021 -0.00183
Au2 -0.00082 0.00035 0.00105
Au3 0.00048 0.00149 -0.00076
Au4 -0.00105 0.00026 0.00014
Tl1 -0.00115 0.00047 0.00119
Tl2 -0.00133 0.00164 0.00061

O24 moved by -0.00370 -0.00543 0.01348
O1 0.00087 0.00216 0.00185
O2 0.00381 0.00378 0.00259
O3 -0.00119 0.00222 0.00216
O4 0.00103 0.00084 0.00056
O5 -0.00310 -0.00021 -0.00053
O6 0.00329 0.00046 0.00019
O7 -0.00037 0.00054 0.00164
O8 -0.00224 -0.00153 -0.00041
O9 -0.00083 -0.00239 0.00602
O10 0.00102 0.00222 0.00114
O11 0.00078 0.00031 0.00010
O12 -0.00011 -0.00048 0.00470
O13 0.00072 0.00176 -0.00359
O14 0.00202 0.00180 -0.00264
O15 0.00036 0.00315 0.00050
O16 -0.00211 -0.00037 0.00009
O17 0.00147 -0.00003 -0.00064
O18 0.00187 -0.00109 0.00137
O19 -0.00035 -0.00181 0.00049
O20 -0.00447 -0.00103 -0.00207
O21 -0.00878 0.01417 0.00906
O22 -0.00013 0.00228 -0.00031
O23 -0.00664 0.00303 0.00247
O24 0.01721 0.04065 -0.06208
O25 -0.00254 -0.00061 0.00059
O26 0.00116 0.00250 -0.00118
O27 0.00037 -0.00096 0.00119
O28 0.00245 -0.00027 0.00094
O29 0.00128 -0.00045 -0.00251
O30 0.00403 -0.00261 0.00328
O31 0.00077 -0.00331 -0.00056
O32 0.00207 -0.00362 -0.00154
O33 0.00545 -0.01892 0.00211
O34 0.00101 0.00460 -0.00140
O35 0.00629 -0.00335 0.00279
O36 -0.00017 -0.00310 0.00133
K1 0.00000 -0.00037 -0.00101
K2 -0.00058 -0.00105 0.00025
V1 0.00217 -0.00102 -0.00096
V2 -0.00303 -0.00527 -0.00418
V3 -0.00115 -0.00085 -0.01038
V4 -0.00097 0.00061 0.00059
V5 0.00317 -0.00484 -0.00078
V6 -0.00385 -0.00111 -0.00259
V7 -0.00695 -0.01878 0.03881
V8 0.00603 -0.00349 0.00068
V9 -0.00375 -0.00123 -0.00155
V10 -0.00371 -0.00212 -0.00052
V11 0.00361 0.00607 -0.00553
V12 -0.00540 0.00660 0.00153
Ag1 -0.00232 -0.01834 0.00938
Ag2 -0.00022 0.00060 -0.00061
Ag3 -0.00153 0.00245 0.01038
Ag4 -0.00062 -0.00047 0.00193
Au1 0.00037 -0.00017 -0.00084
Au2 -0.00125 0.00012 0.00082
Au3 -0.00281 0.00240 -0.00244
Au4 -0.00113 -0.00006 0.00009
Tl1 -0.00113 0.00002 -0.00032
Tl2 -0.00128 0.00003 -0.00044

O24 moved by 0.00370 0.00543 -0.01348
O1 0.00267 0.00340 -0.00026
O2 0.00197 0.00182 0.00037
O3 0.00023 0.00123 -0.00049
O4 0.00013 0.00115 -0.00016
O5 -0.00269 0.00016 -0.00179
O6 0.00375 0.00009 0.00005
O7 0.00165 -0.00090 -0.00199
O8 -0.00282 -0.00183 -0.00106
O9 0.00250 0.00194 -0.00498
O10 -0.00045 0.00125 0.00176
O11 0.00086 0.00063 -0.00059
O12 0.00285 -0.00192 -0.00532
O13 -0.00105 -0.00117 0.00467
O14 0.00105 -0.00069 0.00246
O15 0.00050 0.00233 0.00008
O16 0.00304 -0.00064 0.00246
O17 0.00071 -0.00036 0.00015
O18 0.00154 -0.00123 0.00121
O19 -0.00094 -0.00246 0.00234
O20 -0.00351 -0.00239 -0.00121
O21 0.00889 -0.01019 -0.00867
O22 0.00211 0.00074 0.00286
O23 0.00827 -0.00232 -0.00018
O24 -0.01516 -0.04874 0.06174
O25 -0.00263 0.00073 -0.00359
O26 0.00179 0.00364 -0.00111
O27 0.00073 0.00497 0.00056
O28 -0.00083 -0.00031 0.00023
O29 0.00102 -0.00181 -0.00036
O30 0.00379 -0.00221 0.00325
O31 0.00021 -0.00052 -0.00112
O32 0.00211 -0.00143 -0.00012
O33 -0.00613 0.01980 -0.00206
O34 -0.00049 0.00171 0.00396
O35 -0.00546 0.00448 -0.00198
O36 0.00110 0.00132 -0.00260
K1 0.00009 -0.00081 -0.00021
K2 0.00058 -0.00007 0.00075
V1 0.00139 -0.00038 0.00236
V2 -0.00408 -0.00272 -0.00224
V3 -0.00485 -0.00220 0.00824
V4 -0.00126 -0.00104 0.00576
V5 0.00232 0.00049 -0.00023
V6 -0.00394 -0.00127 -0.00210
V7 0.00825 0.02588 -0.03603
V8 -0.00617 0.00355 -0.00368
V9 -0.00301 -0.00782 -0.00599
V10 -0.00309 -0.00327 -0.00165
V11 -0.00177 -0.00167 0.00942
V12 0.00482 0.00074 -0.00100
Ag1 0.00326 0.02149 -0.01261
Ag2 -0.00039 -0.00006 0.00044
Ag3 0.00039 -0.00116 -0.01055
Ag4 0.00020 0.00030 0.00054
Au1 0.00033 -0.00012 -0.00140
Au2 -0.00161 0.00002 -0.00049
Au3 0.00002 -0.00107 0.00234
Au4 -0.00067 0.00075 0.00047
Tl1 -0.00070 0.00008 0.00092
Tl2 -0.00148 0.00015 -0.00154

O25 moved by 0.01500 -0.00003 -0.00002
O1 0.00229 0.00372 -0.00299
O2 0.00517 0.00449 0.00174
O3 -0.00126 0.00355 0.00131
O4 0.00101 -0.00048 0.01997
O5 -0.00219 0.00228 -0.00233
O6 0.00439 0.00026 0.00050
O7 0.00052 0.00163 -0.00119
O8 -0.00609 -0.00471 -0.00001
O9 0.03231 0.02685 -0.03369
O10 0.00103 0.00397 0.00256
O11 -0.00206 -0.00338 -0.00968
O12 0.00221 -0.00236 -0.00163
O13 0.00020 0.00388 -0.02717
O14 0.00054 -0.00039 -0.00005
O15 0.00015 0.00205 0.00001
O16 0.00141 0.00043 -0.00004
O17 0.00104 0.00039 -0.00018
O18 0.00234 -0.00097 0.00198
O19 -0.00082 -0.00170 0.00037
O20 -0.00446 -0.00258 -0.00266
O21 -0.00260 0.00418 -0.00490
O22 0.00125 0.00172 0.00147
O23 0.00025 0.00195 0.00037
O24 0.00031 -0.00238 -0.00001
O25 -0.15436 -0.03255 0.04650
O26 0.02319 0.02501 0.01593
O27 -0.00005 0.00095 0.00085
O28 0.02924 0.01176 -0.01065
O29 -0.00065 -0.00090 0.00016
O30 0.00526 -0.00035 0.00452
O31 0.00051 0.00431 0.00303
O32 -0.00077 -0.01160 -0.01366
O33 -0.00661 -0.00654 0.02904
O34 -0.00016 0.00588 0.00221
O35 -0.00890 0.01466 0.00258
O36 0.01559 -0.01237 0.00010
K1 -0.00511 0.00308 -0.00070
K2 -0.00026 -0.00034 0.00040
V1 0.00521 -0.00562 0.00158
V2 -0.00424 -0.00764 -0.00311
V3 -0.00612 -0.00562 0.01125
V4 0.03316 -0.00020 -0.00483
V5 0.00312 -0.00203 0.00168
V6 -0.00384 -0.00128 -0.00324
V7 0.00785 0.00596 -0.00090
V8 -0.00378 -0.00670 0.01025
V9 0.00550 -0.00241 -0.00330
V10 -0.00120 -0.01125 -0.00453
V11 0.00411 -0.02621 -0.02130
V12 0.04201 0.02044 0.00020
Ag1 0.00060 0.00082 -0.00099
Ag2 -0.00137 0.00142 0.00108
Ag3 0.00049 0.00141 -0.00111
Ag4 -0.00309 0.00145 0.00074
Au1 -0.00049 0.00005 -0.00107
Au2 -0.00335 -0.00123 -0.00074
Au3 -0.00195 0.00031 -0.00048
Au4 -0.00434 -0.00253 -0.00228
Tl1 -0.00012 -0.00079 -0.00199
Tl2 -0.00198 -0.00168 -0.00088

O25 moved by -0.01500 0.00003 0.00002
O1 0.00153 0.00224 0.00411
O2 0.00065 0.00117 0.00123
O3 0.00033 -0.00002 0.00039
O4 0.00026 0.00243 -0.01938
O5 -0.00357 -0.00234 0.00002
O6 0.00262 0.00030 -0.00026
O7 0.00077 -0.00195 0.00083
O8 0.00111 0.00159 -0.00145
O9 -0.03118 -0.02800 0.03555
O10 -0.00050 -0.00044 0.00040
O11 0.00386 0.00409 0.00896
O12 0.00047 0.00000 0.00123
O13 -0.00026 -0.00322 0.02809
O14 0.00207 0.00127 -0.00033
O15 0.00074 0.00342 0.00056
O16 -0.00056 -0.00140 0.00254
O17 0.00116 -0.00077 -0.00032
O18 0.00105 -0.00138 0.00057
O19 -0.00037 -0.00275 0.00241
O20 -0.00352 -0.00081 -0.00065
O21 0.00249 0.00021 0.00548
O22 0.00070 0.00122 0.00101
O23 0.00125 -0.00123 0.00189
O24 0.00120 -0.00038 0.00094
O25 0.15462 0.03247 -0.04662
O26 -0.02096 -0.01955 -0.01863
O27 0.00117 0.00307 0.00096
O28 -0.02665 -0.01199 0.01152
O29 0.00295 -0.00140 -0.00299
O30 0.00257 -0.00452 0.00199
O31 0.00051 -0.00819 -0.00469
O32 0.00494 0.00657 0.01206
O33 0.00598 0.00792 -0.02899
O34 0.00076 0.00027 0.00032
O35 0.00936 -0.01357 -0.00158
O36 -0.01523 0.01126 -0.00145
K1 0.00533 -0.00427 -0.00056
K2 0.00029 -0.00081 0.00062
V1 -0.00180 0.00408 -0.00027
V2 -0.00284 -0.00044 -0.00333
V3 0.00004 0.00244 -0.01358
V4 -0.03589 -0.00079 0.01096
V5 0.00232 -0.00242 -0.00258
V6 -0.00394 -0.00091 -0.00135
V7 -0.00500 -0.00287 0.00269
V8 0.00363 0.00664 -0.01285
V9 -0.01230 -0.00670 -0.00442
V10 -0.00572 0.00611 0.00240
V11 -0.00668 0.03108 0.02399
V12 -0.04279 -0.01258 -0.00101
Ag1 0.00017 0.00083 -0.00174
Ag2 0.00074 -0.00085 -0.00128
Ag3 -0.00150 -0.00049 0.00019
Ag4 0.00266 -0.00166 0.00180
Au1 0.00120 -0.00035 -0.00116
Au2 0.00052 0.00139 0.00112
Au3 -0.00088 0.00102 0.00042
Au4 0.00251 0.00317 0.00274
Tl1 -0.00167 0.00097 0.00259
Tl2 -0.00076 0.00186 -0.00109

O25 moved by -0.00061 0.01499 0.00003
O1 0.00587 0.00794 -0.00955
O2 0.00385 0.00415 0.00135
O3 -0.00184 0.00807 0.00374
O4 -0.00753 -0.00167 -0.00422
O5 -0.00105 0.00111 -0.00112
O6 0.00334 0.00068 0.00042
O7 0.00246 0.00154 -0.00351
O8 0.00432 0.02050 -0.00441
O9 0.02584 0.00853 -0.01702
O10 0.00045 0.00481 0.00274
O11 0.00180 -0.01069 0.01425
O12 0.00196 -0.00197 -0.00126
O13 0.00021 0.00431 -0.03055
O14 -0.00011 -0.00117 -0.00205
O15 0.00016 0.00246 0.00011
O16 0.00113 0.00045 -0.00044
O17 0.00129 -0.00017 0.00000
O18 0.00247 -0.00108 0.00185
O19 -0.00019 -0.00381 0.00177
O20 -0.00453 -0.00238 -0.00310
O21 -0.00062 0.00434 -0.00688
O22 0.00108 -0.00002 0.00100
O23 0.00067 0.00191 -0.00002
O24 0.00014 -0.00117 -0.00036
O25 -0.02963 -0.14523 0.08673
O26 0.00364 0.00466 0.00065
O27 -0.00059 0.00399 0.00099
O28 0.01926 -0.00072 -0.00058
O29 0.00163 -0.00181 -0.00044
O30 0.00523 -0.00258 0.00372
O31 0.00465 0.00336 0.00549
O32 -0.00018 -0.00083 0.00858
O33 -0.00793 -0.00694 -0.01031
O34 0.00043 0.00442 0.00187
O35 0.00356 0.03495 -0.01470
O36 -0.00745 -0.00405 -0.00179
K1 0.00248 -0.00015 -0.00184
K2 0.00046 -0.00128 0.00162
V1 -0.00790 -0.01066 -0.00344
V2 -0.00377 -0.00804 -0.00386
V3 -0.00534 -0.00467 0.00769
V4 -0.00706 0.02313 0.00296
V5 0.00316 -0.00280 0.00248
V6 -0.00489 0.00113 -0.00220
V7 0.00562 0.00250 0.00633
V8 -0.00529 -0.00809 0.01540
V9 -0.00360 -0.00344 -0.00951
V10 -0.00657 -0.00324 -0.00358
V11 -0.01321 0.02235 -0.00823
V12 0.01922 0.06279 -0.01973
Ag1 0.00046 0.00027 -0.00085
Ag2 -0.00078 0.00090 -0.00074
Ag3 0.00085 -0.00109 -0.00062
Ag4 -0.00104 0.00020 0.00208
Au1 0.00048 -0.00002 -0.00135
Au2 -0.00062 0.00123 -0.00016
Au3 -0.00163 0.00026 -0.00036
Au4 -0.00257 -0.00182 -0.00090
Tl1 -0.00077 -0.00197 -0.00335
Tl2 -0.00152 -0.00334 -0.00073

O25 moved by 0.00061 -0.01499 -0.00003
O1 -0.00213 -0.00213 0.01080
O2 0.00198 0.00151 0.00162
O3 0.00091 -0.00458 -0.00208
O4 0.00863 0.00372 0.00445
O5 -0.00474 -0.00113 -0.00122
O6 0.00371 -0.00012 -0.00017
O7 -0.00120 -0.00185 0.00318
O8 -0.00936 -0.02438 0.00315
O9 -0.02432 -0.00876 0.01813
O10 0.00009 -0.00132 0.00018
O11 -0.00022 0.01159 -0.01475
O12 0.00073 -0.00041 0.00084
O13 -0.00037 -0.00360 0.03114
O14 0.00271 0.00204 0.00166
O15 0.00071 0.00300 0.00045
O16 -0.00022 -0.00142 0.00296
O17 0.00090 -0.00021 -0.00052
O18 0.00093 -0.00126 0.00072
O19 -0.00100 -0.00063 0.00100
O20 -0.00345 -0.00104 -0.00020
O21 0.00046 0.00007 0.00742
O22 0.00088 0.00298 0.00149
O23 0.00082 -0.00117 0.00229
O24 0.00136 -0.00161 0.00128
O25 0.02310 0.14431 -0.08620
O26 -0.00048 0.00167 -0.00275
O27 0.00170 0.00005 0.00081
O28 -0.01724 0.00003 0.00181
O29 0.00065 -0.00048 -0.00236
O30 0.00262 -0.00220 0.00282
O31 -0.00379 -0.00730 -0.00728
O32 0.00443 -0.00415 -0.01023
O33 0.00712 0.00817 0.01077
O34 0.00016 0.00180 0.00067
O35 -0.00272 -0.03243 0.01478
O36 0.00831 0.00239 0.00040
K1 -0.00235 -0.00106 0.00061
K2 -0.00045 0.00014 -0.00061
V1 0.01149 0.00907 0.00485
V2 -0.00334 -0.00004 -0.00254
V3 -0.00072 0.00148 -0.00987
V4 0.00453 -0.02394 0.00315
V5 0.00229 -0.00163 -0.00339
V6 -0.00290 -0.00333 -0.00241
V7 -0.00268 0.00064 -0.00455
V8 0.00508 0.00799 -0.01801
V9 -0.00320 -0.00572 0.00180
V10 -0.00019 -0.00219 0.00138
V11 0.01488 -0.01844 0.01188
V12 -0.01860 -0.05451 0.01788
Ag1 0.00032 0.00139 -0.00187
Ag2 0.00016 -0.00033 0.00059
Ag3 -0.00180 0.00203 -0.00030
Ag4 0.00061 -0.00036 0.00037
Au1 0.00021 -0.00028 -0.00089
Au2 -0.00221 -0.00108 0.00054
Au3 -0.00121 0.00106 0.00029
Au4 0.00073 0.00247 0.00145
Tl1 -0.00106 0.00209 0.00389
Tl2 -0.00127 0.00345 -0.00122

O25 moved by -0.00370 -0.00543 0.01348
O1 -0.02194 -0.02943 0.04834
O2 -0.00042 -0.00203 0.00018
O3 0.00061 -0.00591 -0.00402
O4 0.03409 -0.00224 0.01901
O5 -0.00434 -0.00105 -0.00345
O6 0.00488 0.00003 -0.00088
O7 -0.00063 -0.00420 0.00251
O8 -0.01063 -0.02433 -0.00317
O9 -0.04968 -0.02817 0.02229
O10 0.00028 -0.00385 -0.00154
O11 -0.01425 0.03482 0.02402
O12 0.00006 -0.00184 0.00143
O13 -0.00196 -0.00916 0.05856
O14 0.00514 0.00349 0.00505
O15 -0.00023 0.00627 0.00200
O16 0.00166 -0.00315 0.00697
O17 0.00118 -0.00014 -0.00076
O18 0.00150 -0.00131 0.00161
O19 -0.00148 -0.00207 0.00740
O20 -0.00330 -0.00193 0.00202
O21 -0.00434 -0.00416 0.01823
O22 0.00108 0.00864 0.00406
O23 -0.00086 -0.00061 0.00573
O24 0.00240 -0.00373 0.00233
O25 0.08751 0.13826 -0.35914
O26 -0.00217 0.00267 -0.00346
O27 0.00105 0.00591 0.00190
O28 -0.03722 -0.00423 -0.00069
O29 0.00312 -0.00040 0.00195
O30 0.00217 -0.00240 0.00284
O31 0.00115 0.00043 -0.00767
O32 0.00367 0.01350 0.01649
O33 0.02757 -0.00409 0.05399
O34 0.00042 0.00269 0.00092
O35 0.00792 -0.04430 -0.00049
O36 0.00072 0.00141 -0.00567
K1 0.00005 -0.00257 0.00430
K2 -0.00124 0.00241 -0.00152
V1 0.01168 0.01107 0.01320
V2 -0.00523 0.00352 0.00034
V3 0.00730 0.00883 -0.01502
V4 0.00422 0.01074 0.08773
V5 0.00418 -0.00239 -0.00885
V6 -0.00320 -0.00849 -0.00821
V7 -0.00203 0.00540 -0.01927
V8 0.01222 0.01739 -0.05182
V9 -0.01404 -0.01444 -0.00842
V10 -0.00203 -0.00330 0.00202
V11 -0.00259 -0.00917 0.03757
V12 -0.03864 -0.05337 0.04642
Ag1 0.00012 0.00129 -0.00388
Ag2 0.00284 -0.00222 0.00158
Ag3 -0.00289 0.00262 0.00030
Ag4 0.00104 -0.00016 -0.00061
Au1 0.00151 -0.00016 -0.00252
Au2 -0.00508 -0.00459 -0.00137
Au3 -0.00170 0.00059 0.00012
Au4 0.00237 0.00396 0.00388
Tl1 -0.00349 -0.00433 0.00673
Tl2 -0.00014 0.00401 -0.00155

O25 moved by 0.00370 0.00543 -0.01348
O1 0.02519 0.03462 -0.04623
O2 0.00620 0.00763 0.00274
O3 -0.00159 0.00953 0.00570
O4 -0.03169 0.00425 -0.01834
O5 -0.00139 0.00110 0.00102
O6 0.00220 0.00053 0.00112
O7 0.00197 0.00391 -0.00297
O8 0.00570 0.02094 0.00158
O9 0.05024 0.02732 -0.02138
O10 0.00028 0.00737 0.00447
O11 0.01531 -0.03240 -0.02423
O12 0.00263 -0.00059 -0.00186
O13 0.00178 0.00986 -0.05821
O14 -0.00257 -0.00265 -0.00543
O15 0.00108 -0.00072 -0.00141
O16 -0.00064 0.00217 -0.00440
O17 0.00103 -0.00024 0.00022
O18 0.00191 -0.00104 0.00099
O19 0.00029 -0.00242 -0.00448
O20 -0.00468 -0.00152 -0.00530
O21 0.00415 0.00851 -0.01765
O22 0.00089 -0.00555 -0.00152
O23 0.00229 0.00144 -0.00341
O24 -0.00091 0.00096 -0.00139
O25 -0.09592 -0.14411 0.35380
O26 0.00580 0.00420 0.00177
O27 0.00001 -0.00177 -0.00006
O28 0.04014 0.00360 0.00220
O29 -0.00084 -0.00191 -0.00458
O30 0.00571 -0.00235 0.00375
O31 -0.00005 -0.00395 0.00615
O32 0.00062 -0.01864 -0.01797
O33 -0.02938 0.00532 -0.05450
O34 0.00015 0.00365 0.00167
O35 -0.00785 0.04686 0.00181
O36 0.00075 -0.00342 0.00427
K1 0.00017 0.00135 -0.00547
K2 0.00124 -0.00350 0.00254
V1 -0.00829 -0.01289 -0.01166
V2 -0.00195 -0.01161 -0.00665
V3 -0.01330 -0.01193 0.01296
V4 -0.00708 -0.01354 -0.06791
V5 0.00130 -0.00208 0.00792
V6 -0.00461 0.00623 0.00346
V7 0.00498 -0.00217 0.02094
V8 -0.01238 -0.01747 0.04885
V9 0.00724 0.00519 0.00032
V10 -0.00476 -0.00238 -0.00436
V11 0.00184 0.01235 -0.03478
V12 0.04422 0.06833 -0.05700
Ag1 0.00066 0.00034 0.00112
Ag2 -0.00340 0.00276 -0.00165
Ag3 0.00196 -0.00164 -0.00126
Ag4 -0.00155 0.00004 0.00302
Au1 -0.00081 -0.00013 0.00024
Au2 0.00214 0.00459 0.00168
Au3 -0.00117 0.00071 -0.00022
Au4 -0.00426 -0.00338 -0.00341
Tl1 0.00161 0.00433 -0.00612
Tl2 -0.00264 -0.00397 -0.00042

O26 moved by 0.01500 -0.00003 -0.00002
O1 0.00146 0.00104 0.00459
O2 -0.00118 0.00128 -0.00162
O3 -0.00048 0.00095 0.00066
O4 0.00521 0.00009 0.00115
O5 -0.00521 0.00802 -0.00961
O6 0.00344 0.00115 -0.00033
O7 -0.00051 -0.00241 0.00187
O8 -0.00078 -0.00241 -0.00099
O9 0.00083 -0.00955 0.02115
O10 -0.00097 0.00526 0.00192
O11 0.00215 0.00029 0.00115
O12 0.00080 -0.00215 0.00035
O13 0.00174 0.00110 -0.00184
O14 -0.00496 -0.00209 -0.00008
O15 0.00034 0.00415 0.00181
O16 -0.00152 0.00282 -0.00123
O17 0.00068 -0.00047 -0.00064
O18 0.00153 -0.00114 0.00159
O19 -0.00002 -0.00279 -0.00031
O20 -0.00108 -0.00235 0.00151
O21 0.00090 0.00133 0.00074
O22 0.00061 0.00317 0.00218
O23 0.00088 0.00076 0.00159
O24 0.00018 -0.00100 0.00011
O25 0.01959 0.00300 0.00133
O26 -0.35886 -0.11083 -0.13772
O27 0.00090 0.00112 0.00003
O28 0.01634 -0.00457 -0.00115
O29 -0.00169 -0.00361 0.00037
O30 0.00326 0.01714 0.01316
O31 0.01711 -0.01994 -0.00236
O32 0.00471 -0.00347 -0.00047
O33 0.02392 0.01425 -0.02116
O34 -0.00258 0.01353 0.00366
O35 0.00268 0.00068 -0.00045
O36 -0.02085 0.03910 0.00960
K1 0.00015 0.00009 -0.00009
K2 -0.00011 -0.00018 0.00046
V1 0.00413 0.00381 -0.00169
V2 -0.00399 -0.00874 0.00202
V3 0.00434 0.00292 -0.00535
V4 -0.00742 0.00345 -0.00624
V5 0.00004 -0.00236 -0.00382
V6 -0.00253 -0.00151 -0.00548
V7 0.00399 -0.00098 0.01141
V8 -0.00172 0.00052 -0.00312
V9 -0.00531 -0.00233 0.00150
V10 0.02766 -0.03679 -0.00711
V11 0.29567 0.09502 0.12673
V12 -0.02032 -0.00036 0.00529
Ag1 0.00079 0.00060 -0.00175
Ag2 0.00094 -0.00073 -0.00256
Ag3 -0.00010 -0.00248 0.00116
Ag4 0.00424 -0.00053 0.00287
Au1 -0.00011 0.00134 -0.00269
Au2 -0.00163 -0.00036 0.00009
Au3 -0.00236 -0.00030 -0.00047
Au4 -0.00011 0.00081 -0.00008
Tl1 -0.00192 -0.00113 -0.00068
Tl2 -0.00287 -0.00119 -0.00092

O26 moved by -0.01500 0.00003 0.00002
O1 0.00207 0.00450 -0.00297
O2 0.00696 0.00432 0.00455
O3 -0.00046 0.00254 0.00100
O4 -0.00402 0.00191 -0.00073
O5 -0.00054 -0.00773 0.00705
O6 0.00363 -0.00060 0.00057
O7 0.00178 0.00206 -0.00223
O8 -0.00432 -0.00097 -0.00049
O9 0.00057 0.00885 -0.01982
O10 0.00150 -0.00169 0.00101
O11 -0.00050 0.00064 -0.00163
O12 0.00188 -0.00025 -0.00073
O13 -0.00191 -0.00049 0.00288
O14 0.00743 0.00290 -0.00029
O15 0.00054 0.00134 -0.00122
O16 0.00245 -0.00372 0.00373
O17 0.00149 0.00007 0.00012
O18 0.00188 -0.00120 0.00099
O19 -0.00119 -0.00169 0.00310
O20 -0.00687 -0.00107 -0.00478
O21 -0.00105 0.00305 -0.00013
O22 0.00133 -0.00015 0.00035
O23 0.00060 -0.00003 0.00070
O24 0.00131 -0.00173 0.00082
O25 -0.02443 -0.00289 -0.00426
O26 0.34404 0.10739 0.12498
O27 0.00020 0.00289 0.00177
O28 -0.01472 0.00401 0.00233
O29 0.00385 0.00136 -0.00295
O30 0.00458 -0.02216 -0.00677
O31 -0.01591 0.01580 0.00066
O32 -0.00054 -0.00160 -0.00119
O33 -0.02439 -0.01259 0.02069
O34 0.00314 -0.00713 -0.00104
O35 -0.00199 0.00055 0.00121
O36 0.02072 -0.03966 -0.01088
K1 -0.00061 -0.00144 -0.00083
K2 0.00012 -0.00094 0.00053
V1 -0.00049 -0.00525 0.00319
V2 -0.00319 0.00060 -0.00828
V3 -0.01023 -0.00601 0.00306
V4 0.00517 -0.00382 0.01248
V5 0.00540 -0.00210 0.00287
V6 -0.00523 -0.00070 0.00069
V7 -0.00099 0.00407 -0.00945
V8 0.00154 -0.00054 0.00016
V9 -0.00130 -0.00668 -0.00918
V10 -0.03458 0.03040 0.00448
V11 -0.27470 -0.08135 -0.11182
V12 0.01964 0.00766 -0.00477
Ag1 -0.00001 0.00105 -0.00100
Ag2 -0.00152 0.00127 0.00233
Ag3 -0.00090 0.00336 -0.00204
Ag4 -0.00489 0.00065 -0.00074
Au1 0.00083 -0.00155 0.00050
Au2 -0.00122 0.00049 0.00026
Au3 -0.00050 0.00162 0.00039
Au4 -0.00166 -0.00014 0.00062
Tl1 0.00009 0.00122 0.00127
Tl2 0.00011 0.00135 -0.00104

O26 moved by -0.00061 0.01499 0.00003
O1 0.00114 0.00113 0.00329
O2 0.00101 0.00089 -0.00073
O3 -0.00126 0.00307 0.00007
O4 0.00335 0.00056 0.00195
O5 -0.00293 0.02204 -0.01779
O6 0.00466 0.00073 0.00001
O7 0.00108 -0.00067 -0.00253
O8 -0.00345 -0.00352 -0.00218
O9 -0.00554 -0.00932 0.00504
O10 -0.00025 0.00718 0.00212
O11 0.00158 0.00043 0.00074
O12 0.00119 -0.00179 0.00017
O13 0.00160 0.00151 -0.00371
O14 0.00149 -0.00098 -0.00223
O15 0.00001 0.00375 0.00071
O16 0.00632 -0.00412 0.00517
O17 0.00025 -0.00045 -0.00129
O18 0.00224 -0.00124 0.00217
O19 -0.00090 -0.00407 0.00253
O20 -0.00379 -0.00195 -0.00190
O21 0.00137 0.00207 -0.00105
O22 0.00076 0.00326 0.00280
O23 0.00090 0.00098 0.00151
O24 -0.00019 0.00067 0.00042
O25 0.01868 0.00234 0.00459
O26 -0.09452 -0.14880 -0.04437
O27 -0.00050 0.00214 0.00132
O28 0.00101 0.00044 0.00188
O29 -0.00629 -0.00037 0.01204
O30 0.01360 0.01176 0.01696
O31 -0.02143 0.00816 -0.00284
O32 0.00204 -0.00524 -0.00184
O33 0.01180 0.00416 -0.01434
O34 -0.00310 0.02217 0.00660
O35 0.00086 0.00285 0.00029
O36 0.02491 0.02557 0.01820
K1 -0.00055 0.00161 -0.00011
K2 0.00010 -0.00023 0.00069
V1 0.00437 -0.00094 0.00879
V2 -0.00680 -0.01091 0.00532
V3 0.00045 0.00169 -0.00184
V4 -0.00137 0.00444 -0.00706
V5 0.00346 -0.00292 -0.00012
V6 -0.00341 0.00077 -0.00831
V7 0.00222 -0.00143 0.00834
V8 -0.00415 -0.00136 -0.00220
V9 0.00113 0.00109 -0.00721
V10 0.01189 -0.04359 -0.01655
V11 0.06881 0.08554 0.05302
V12 -0.00649 -0.00024 0.00825
Ag1 0.00098 0.00017 -0.00197
Ag2 0.00072 -0.00112 -0.00277
Ag3 0.00001 -0.00369 0.00091
Ag4 -0.01726 0.02999 -0.02424
Au1 -0.00170 0.00037 -0.00406
Au2 -0.00186 -0.00064 -0.00013
Au3 -0.00380 0.00022 -0.00111
Au4 -0.00099 -0.00102 -0.00004
Tl1 -0.00149 -0.00145 -0.00050
Tl2 -0.00202 -0.00160 -0.00082

O26 moved by 0.00061 -0.01499 -0.00003
O1 0.00241 0.00446 -0.00174
O2 0.00481 0.00479 0.00372
O3 0.00034 0.00042 0.00160
O4 -0.00223 0.00144 -0.00158
O5 -0.00283 -0.02275 0.01601
O6 0.00234 -0.00017 0.00021
O7 0.00019 0.00036 0.00219
O8 -0.00159 0.00021 0.00072
O9 0.00710 0.00897 -0.00414
O10 0.00080 -0.00378 0.00080
O11 0.00006 0.00047 -0.00125
O12 0.00149 -0.00059 -0.00059
O13 -0.00181 -0.00093 0.00486
O14 0.00112 0.00189 0.00184
O15 0.00087 0.00171 -0.00014
O16 -0.00542 0.00305 -0.00261
O17 0.00196 0.00007 0.00078
O18 0.00114 -0.00110 0.00039
O19 -0.00029 -0.00037 0.00025
O20 -0.00419 -0.00145 -0.00139
O21 -0.00152 0.00234 0.00163
O22 0.00120 -0.00031 -0.00033
O23 0.00059 -0.00026 0.00077
O24 0.00171 -0.00345 0.00052
O25 -0.02412 -0.00219 -0.00764
O26 0.09599 0.15677 0.04256
O27 0.00163 0.00188 0.00049
O28 0.00046 -0.00104 -0.00068
O29 0.00866 -0.00186 -0.01502
O30 -0.00607 -0.01675 -0.01073
O31 0.02274 -0.01203 0.00119
O32 0.00217 0.00023 0.00024
O33 -0.01283 -0.00281 0.01447
O34 0.00379 -0.01668 -0.00422
O35 -0.00018 -0.00169 0.00046
O36 -0.02330 -0.02670 -0.01900
K1 0.00062 -0.00281 -0.00110
K2 -0.00009 -0.00091 0.00032
V1 -0.00084 -0.00056 -0.00745
V2 -0.00023 0.00297 -0.01186
V3 -0.00647 -0.00491 -0.00032
V4 -0.00082 -0.00490 0.01356
V5 0.00198 -0.00152 -0.00080
V6 -0.00438 -0.00299 0.00374
V7 0.00063 0.00452 -0.00663
V8 0.00398 0.00135 -0.00075
V9 -0.00788 -0.01023 -0.00048
V10 -0.01873 0.03768 0.01407
V11 -0.06506 -0.08271 -0.04823
V12 0.00608 0.00764 -0.00794
Ag1 -0.00023 0.00150 -0.00074
Ag2 -0.00132 0.00168 0.00260
Ag3 -0.00103 0.00465 -0.00184
Ag4 0.01597 -0.02897 0.02523
Au1 0.00239 -0.00068 0.00183
Au2 -0.00097 0.00080 0.00049
Au3 0.00106 0.00113 0.00107
Au4 -0.00081 0.00177 0.00064
Tl1 -0.00033 0.00158 0.00112
Tl2 -0.00072 0.00180 -0.00114

O26 moved by -0.00370 -0.00543 0.01348
O1 0.00193 0.00208 0.00332
O2 0.00410 0.00248 0.00319
O3 -0.00010 0.00092 0.00053
O4 0.00147 0.00097 0.00070
O5 -0.00171 -0.01558 0.00353
O6 0.00330 -0.00041 0.00019
O7 0.00085 -0.00155 0.00225
O8 -0.00334 -0.00266 -0.00072
O9 0.01574 -0.00052 0.01611
O10 0.00036 -0.00039 0.00148
O11 0.00055 0.00122 -0.00013
O12 0.00094 -0.00022 0.00073
O13 -0.00176 -0.00071 0.00155
O14 -0.00346 -0.00130 0.00243
O15 0.00039 0.00317 0.00116
O16 -0.00318 0.00372 -0.00312
O17 0.00108 -0.00118 0.00243
O18 0.00217 -0.00103 0.00171
O19 -0.00099 -0.00214 0.00167
O20 -0.00253 -0.00213 0.00043
O21 -0.00127 0.00044 0.00424
O22 0.00058 0.00313 0.00247
O23 0.00058 0.00026 0.00124
O24 0.00125 -0.00293 0.00027
O25 -0.00081 0.00060 -0.00197
O26 0.01153 0.04355 -0.07183
O27 0.00045 0.00245 0.00048
O28 0.00148 0.00052 -0.00185
O29 -0.00423 0.00559 0.00789
O30 0.00305 0.00117 -0.00199
O31 0.00357 -0.00202 -0.00587
O32 0.00100 -0.00223 -0.00179
O33 -0.02002 -0.00731 0.00041
O34 0.00013 0.00311 0.00109
O35 0.00066 -0.00002 0.00002
O36 0.00159 0.00301 -0.00402
K1 -0.00323 -0.00223 0.00238
K2 0.00001 -0.00010 -0.00040
V1 0.00094 0.00197 0.00098
V2 -0.00267 0.00066 -0.00853
V3 -0.00293 0.00036 -0.00934
V4 -0.00479 -0.00155 0.00227
V5 0.00125 -0.00165 -0.00404
V6 -0.00275 -0.00157 -0.00817
V7 0.00470 0.00654 -0.00313
V8 0.00200 0.00147 -0.00332
V9 -0.00143 -0.00630 -0.00155
V10 -0.00536 -0.00396 0.01539
V11 -0.01446 -0.00723 0.01812
V12 0.00288 0.00309 0.00447
Ag1 0.00044 0.00077 -0.00165
Ag2 -0.00026 -0.00041 -0.00052
Ag3 -0.00061 0.00079 0.00020
Ag4 0.01478 -0.02511 0.02784
Au1 0.00220 0.00064 0.00102
Au2 -0.00173 -0.00054 -0.00010
Au3 -0.00162 0.00015 0.00003
Au4 -0.00054 0.00015 0.00026
Tl1 -0.00093 -0.00007 -0.00002
Tl2 -0.00128 0.00015 -0.00038

O26 moved by 0.00370 0.00543 -0.01348
O1 0.00163 0.00351 -0.00174
O2 0.00174 0.00316 -0.00021
O3 -0.00083 0.00256 0.00113
O4 -0.00034 0.00102 -0.00033
O5 -0.00402 0.01518 -0.00576
O6 0.00374 0.00096 0.00004
O7 0.00044 0.00124 -0.00264
O8 -0.00174 -0.00069 -0.00076
O9 -0.01373 0.00012 -0.01481
O10 0.00019 0.00379 0.00142
O11 0.00108 -0.00028 -0.00038
O12 0.00174 -0.00216 -0.00114
O13 0.00158 0.00131 -0.00041
O14 0.00621 0.00222 -0.00290
O15 0.00049 0.00229 -0.00061
O16 0.00416 -0.00478 0.00579
O17 0.00112 0.00080 -0.00297
O18 0.00121 -0.00132 0.00085
O19 -0.00020 -0.00233 0.00113
O20 -0.00548 -0.00127 -0.00376
O21 0.00114 0.00396 -0.00365
O22 0.00138 -0.00018 0.00001
O23 0.00090 0.00047 0.00105
O24 0.00024 0.00021 0.00069
O25 -0.00485 -0.00052 -0.00111
O26 -0.00482 -0.03696 0.07195
O27 0.00067 0.00156 0.00134
O28 0.00006 -0.00112 0.00305
O29 0.00663 -0.00808 -0.01088
O30 0.00488 -0.00583 0.00869
O31 -0.00282 -0.00161 0.00417
O32 0.00319 -0.00281 0.00016
O33 0.01959 0.00891 -0.00031
O34 0.00041 0.00318 0.00147
O35 0.00001 0.00121 0.00075
O36 -0.00055 -0.00497 0.00255
K1 0.00301 0.00095 -0.00348
K2 0.00000 -0.00104 0.00141
V1 0.00260 -0.00342 0.00049
V2 -0.00444 -0.00861 0.00212
V3 -0.00308 -0.00352 0.00709
V4 0.00253 0.00104 0.00427
V5 0.00422 -0.00280 0.00317
V6 -0.00504 -0.00063 0.00361
V7 -0.00194 -0.00355 0.00488
V8 -0.00221 -0.00150 0.00035
V9 -0.00529 -0.00275 -0.00622
V10 -0.00133 -0.00148 -0.01756
V11 0.01335 0.01005 -0.01569
V12 -0.00339 0.00433 -0.00426
Ag1 0.00034 0.00089 -0.00109
Ag2 -0.00036 0.00098 0.00040
Ag3 -0.00037 0.00018 -0.00114
Ag4 -0.01622 0.02642 -0.02659
Au1 -0.00154 -0.00092 -0.00329
Au2 -0.00110 0.00070 0.00046
Au3 -0.00122 0.00118 -0.00011
Au4 -0.00125 0.00056 0.00032
Tl1 -0.00089 0.00020 0.00065
Tl2 -0.00148 0.00003 -0.00159

O27 moved by 0.01500 -0.00003 -0.00002
O1 0.00186 0.00287 -0.00063
O2 0.00291 0.00280 0.00136
O3 -0.00188 0.00357 0.00149
O4 0.00084 0.00095 0.00019
O5 -0.00155 0.00127 -0.00367
O6 0.00590 0.00115 0.00200
O7 0.00136 -0.00024 -0.00049
O8 -0.00300 -0.00183 -0.00141
O9 0.00109 -0.00074 -0.00088
O10 0.00077 0.00320 0.00212
O11 0.00086 -0.00006 -0.00066
O12 0.00202 -0.00173 -0.00164
O13 -0.00109 -0.00118 0.00086
O14 0.00108 -0.00080 -0.00039
O15 -0.00038 0.00424 0.00092
O16 0.00053 -0.00070 0.00106
O17 0.00066 -0.00137 0.00255
O18 0.00306 -0.00135 0.00226
O19 -0.00305 -0.00687 0.00931
O20 -0.00449 -0.00245 -0.00145
O21 -0.00066 0.00139 0.00044
O22 0.00216 0.00074 0.00411
O23 0.00159 -0.00480 -0.00043
O24 0.00119 -0.00109 0.00052
O25 -0.00320 -0.00113 -0.00158
O26 0.00185 0.00202 -0.00157
O27 -0.10724 0.11133 0.01071
O28 -0.00035 -0.00122 0.00006
O29 0.01185 -0.00772 -0.00011
O30 0.00578 -0.00210 0.00359
O31 0.00877 -0.00978 -0.01564
O32 -0.02721 0.01880 -0.00516
O33 -0.00148 -0.00004 -0.00050
O34 0.00387 0.00480 0.00008
O35 -0.00050 -0.00227 0.00024
O36 0.00101 -0.00245 -0.00122
K1 0.00040 -0.00080 -0.00026
K2 -0.00001 -0.00038 0.00060
V1 0.00303 -0.00474 0.00568
V2 -0.00608 -0.00570 -0.00419
V3 -0.00321 -0.00061 -0.00011
V4 -0.00144 0.00041 0.00441
V5 0.00542 -0.00219 -0.00354
V6 -0.00521 0.00146 -0.00871
V7 0.00203 0.00406 0.00134
V8 -0.00021 0.00365 -0.00010
V9 0.10143 -0.12600 -0.01928
V10 -0.01110 -0.00463 0.00307
V11 0.00068 0.00651 0.00361
V12 0.00065 0.00836 0.00146
Ag1 0.01102 0.01602 0.01021
Ag2 -0.00018 0.00026 -0.00018
Ag3 -0.00046 0.00019 -0.00034
Ag4 -0.00059 0.00029 0.00119
Au1 0.00011 -0.00054 -0.00046
Au2 -0.00174 -0.00046 -0.00014
Au3 -0.00186 -0.00008 -0.00052
Au4 -0.00092 -0.00001 0.00055
Tl1 -0.00060 0.00004 -0.00061
Tl2 0.00390 -0.00227 -0.00008

O27 moved by -0.01500 0.00003 0.00002
O1 0.00167 0.00270 0.00218
O2 0.00290 0.00284 0.00161
O3 0.00092 -0.00005 0.00020
O4 0.00031 0.00103 0.00020
O5 -0.00421 -0.00129 0.00133
O6 0.00117 -0.00058 -0.00176
O7 -0.00007 -0.00010 0.00016
O8 -0.00207 -0.00153 -0.00007
O9 0.00054 0.00031 0.00191
O10 -0.00022 0.00029 0.00080
O11 0.00077 0.00099 0.00015
O12 0.00065 -0.00066 0.00126
O13 0.00087 0.00173 0.00028
O14 0.00154 0.00167 0.00000
O15 0.00124 0.00126 -0.00034
O16 0.00037 -0.00029 0.00148
O17 0.00155 0.00099 -0.00303
O18 0.00035 -0.00100 0.00032
O19 0.00188 0.00219 -0.00621
O20 -0.00351 -0.00098 -0.00183
O21 0.00049 0.00298 0.00016
O22 -0.00023 0.00229 -0.00166
O23 -0.00008 0.00544 0.00269
O24 0.00032 -0.00173 0.00041
O25 -0.00197 0.00122 -0.00143
O26 0.00115 0.00412 -0.00068
O27 0.10685 -0.10719 -0.00897
O28 0.00192 0.00061 0.00110
O29 -0.00978 0.00572 -0.00269
O30 0.00209 -0.00271 0.00296
O31 -0.00773 0.00619 0.01396
O32 0.03141 -0.02391 0.00360
O33 0.00066 0.00133 0.00047
O34 -0.00338 0.00144 0.00252
O35 0.00117 0.00339 0.00050
O36 -0.00002 0.00076 -0.00019
K1 -0.00030 -0.00039 -0.00095
K2 0.00002 -0.00075 0.00041
V1 0.00055 0.00325 -0.00422
V2 -0.00105 -0.00236 -0.00222
V3 -0.00276 -0.00253 -0.00213
V4 -0.00076 -0.00084 0.00198
V5 0.00011 -0.00221 0.00248
V6 -0.00267 -0.00369 0.00405
V7 0.00080 -0.00089 0.00043
V8 0.00008 -0.00360 -0.00283
V9 -0.10657 0.11744 0.01151
V10 0.00419 -0.00075 -0.00530
V11 0.00110 -0.00221 0.00037
V12 -0.00118 -0.00090 -0.00098
Ag1 -0.01025 -0.01485 -0.01332
Ag2 -0.00043 0.00030 0.00003
Ag3 -0.00054 0.00077 -0.00059
Ag4 0.00018 -0.00047 0.00125
Au1 0.00057 0.00020 -0.00176
Au2 -0.00110 0.00061 0.00049
Au3 -0.00099 0.00142 0.00046
Au4 -0.00089 0.00072 0.00001
Tl1 -0.00121 0.00008 0.00121
Tl2 -0.00644 0.00225 -0.00172

O27 moved by -0.00061 0.01499 0.00003
O1 0.00094 0.00232 0.00433
O2 0.00376 0.00332 0.00222
O3 0.00249 -0.00397 -0.00366
O4 0.00135 0.00137 0.00104
O5 -0.00576 -0.00234 0.00042
O6 0.00023 -0.00088 -0.00264
O7 -0.00076 0.00202 -0.00293
O8 -0.00290 -0.00196 0.00028
O9 0.00014 -0.00063 0.00396
O10 -0.00028 0.00013 0.00046
O11 0.00067 0.00128 0.00085
O12 0.00199 0.00163 0.00095
O13 0.00186 0.00615 -0.00432
O14 0.00134 0.00248 0.00004
O15 0.00207 -0.00119 -0.00165
O16 -0.00037 0.00085 0.00115
O17 -0.00097 0.00092 -0.00511
O18 0.00158 -0.00081 -0.00010
O19 -0.00178 0.02159 -0.03439
O20 -0.00302 0.00044 -0.00292
O21 0.00116 0.00506 -0.00029
O22 0.00496 -0.00680 0.00391
O23 -0.00886 0.01668 0.00545
O24 0.00028 0.00957 0.00148
O25 -0.00364 0.00202 0.00333
O26 0.00058 0.00320 -0.00083
O27 0.11915 -0.49833 -0.12168
O28 0.00403 0.00234 0.00198
O29 -0.01287 -0.00379 -0.00520
O30 0.00493 -0.00477 0.00430
O31 -0.01337 -0.01101 0.02282
O32 0.04852 0.03179 0.02950
O33 -0.00658 0.01347 0.00146
O34 0.00669 -0.00451 -0.00349
O35 -0.00040 0.00706 0.00114
O36 -0.00092 0.00222 0.00075
K1 -0.00215 0.00025 -0.00323
K2 -0.00028 -0.00105 0.00033
V1 -0.00050 0.00912 -0.00438
V2 0.00003 -0.00227 -0.00112
V3 -0.00257 -0.00480 -0.00407
V4 -0.00067 0.00007 -0.00250
V5 -0.00424 -0.00523 0.01516
V6 0.00163 0.00476 0.00746
V7 0.00292 -0.01440 0.00381
V8 0.00174 -0.01282 -0.00338
V9 -0.14430 0.43576 0.08710
V10 0.00032 0.01104 -0.00061
V11 0.00514 -0.00197 -0.00589
V12 -0.00069 -0.01644 -0.00417
Ag1 0.00218 0.00562 0.00320
Ag2 0.00020 0.00057 -0.00105
Ag3 -0.00067 -0.00104 0.00083
Ag4 -0.00016 -0.00148 0.00146
Au1 -0.00140 0.00127 0.00077
Au2 -0.00252 -0.00037 -0.00068
Au3 -0.00226 0.00008 0.00009
Au4 -0.00139 0.00018 -0.00034
Tl1 -0.00203 0.00000 0.00131
Tl2 0.00541 -0.00372 0.00734

O27 moved by 0.00061 -0.01499 -0.00003
O1 0.00259 0.00326 -0.00276
O2 0.00207 0.00233 0.00076
O3 -0.00340 0.00742 0.00531
O4 -0.00016 0.00063 -0.00063
O5 -0.00004 0.00229 -0.00278
O6 0.00680 0.00143 0.00287
O7 0.00202 -0.00233 0.00256
O8 -0.00216 -0.00139 -0.00174
O9 0.00148 0.00018 -0.00288
O10 0.00083 0.00334 0.00246
O11 0.00095 -0.00032 -0.00133
O12 0.00064 -0.00396 -0.00132
O13 -0.00205 -0.00552 0.00537
O14 0.00124 -0.00161 -0.00045
O15 -0.00118 0.00657 0.00220
O16 0.00131 -0.00185 0.00139
O17 0.00314 -0.00132 0.00456
O18 0.00180 -0.00153 0.00268
O19 0.00063 -0.02580 0.03642
O20 -0.00491 -0.00385 -0.00038
O21 -0.00131 -0.00065 0.00085
O22 -0.00290 0.00966 -0.00132
O23 0.01045 -0.01608 -0.00325
O24 0.00118 -0.01228 -0.00050
O25 -0.00158 -0.00192 -0.00620
O26 0.00238 0.00293 -0.00144
O27 -0.10593 0.46902 0.11445
O28 -0.00238 -0.00290 -0.00079
O29 0.01515 0.00124 0.00231
O30 0.00294 -0.00007 0.00223
O31 0.01428 0.00666 -0.02424
O32 -0.04263 -0.03615 -0.03029
O33 0.00558 -0.01174 -0.00139
O34 -0.00605 0.01070 0.00600
O35 0.00106 -0.00572 -0.00037
O36 0.00188 -0.00387 -0.00213
K1 0.00221 -0.00142 0.00197
K2 0.00028 -0.00009 0.00067
V1 0.00402 -0.01049 0.00581
V2 -0.00712 -0.00577 -0.00526
V3 -0.00337 0.00156 0.00180
V4 -0.00154 -0.00051 0.00877
V5 0.00958 0.00085 -0.01593
V6 -0.00942 -0.00673 -0.01210
V7 -0.00003 0.01730 -0.00190
V8 -0.00190 0.01276 0.00048
V9 0.12459 -0.41021 -0.08525
V10 -0.00720 -0.01630 -0.00145
V11 -0.00322 0.00629 0.00969
V12 0.00018 0.02338 0.00451
Ag1 -0.00226 -0.00508 -0.00699
Ag2 -0.00080 -0.00001 0.00086
Ag3 -0.00030 0.00199 -0.00176
Ag4 -0.00025 0.00130 0.00100
Au1 0.00204 -0.00153 -0.00297
Au2 -0.00035 0.00048 0.00101
Au3 -0.00062 0.00124 -0.00015
Au4 -0.00045 0.00055 0.00088
Tl1 0.00019 0.00011 -0.00071
Tl2 -0.00797 0.00356 -0.00912

O27 moved by -0.00370 -0.00543 0.01348
O1 0.00166 0.00277 0.00088
O2 0.00321 0.00310 0.00184
O3 -0.00142 0.00303 0.00342
O4 0.00061 0.00115 0.00027
O5 -0.00290 0.00034 -0.00157
O6 0.00477 0.00061 0.00141
O7 -0.00031 -0.00173 0.00380
O8 -0.00178 -0.00112 0.00004
O9 0.00029 0.00027 0.00168
O10 0.00036 0.00250 0.00222
O11 0.00051 0.00078 -0.00005
O12 0.00085 0.00013 0.00138
O13 -0.00049 -0.00001 -0.00031
O14 0.00130 -0.00065 -0.00067
O15 0.00011 0.00284 0.00095
O16 -0.00063 -0.00125 0.00082
O17 0.00142 -0.00105 0.00233
O18 0.00243 -0.00153 0.00175
O19 0.00491 -0.02265 0.00650
O20 -0.00404 -0.00221 -0.00109
O21 -0.00018 0.00101 0.00065
O22 0.00312 0.00075 0.00315
O23 0.00013 0.00191 0.00044
O24 0.00138 -0.00507 0.00071
O25 -0.00209 -0.00028 -0.00222
O26 0.00095 0.00364 -0.00162
O27 -0.00413 0.04487 -0.03915
O28 -0.00009 -0.00081 0.00011
O29 0.00407 0.00010 -0.00426
O30 0.00252 -0.00123 0.00210
O31 -0.00833 0.01259 0.00689
O32 -0.00472 -0.00289 -0.00712
O33 0.00038 -0.00114 -0.00127
O34 -0.00186 0.00503 0.00209
O35 0.00042 -0.00091 0.00023
O36 0.00092 -0.00077 -0.00069
K1 0.00016 -0.00099 -0.00028
K2 0.00001 -0.00033 0.00020
V1 0.00327 -0.00131 -0.00530
V2 -0.00457 -0.00447 -0.00578
V3 -0.00267 -0.00218 -0.00237
V4 -0.00096 -0.00127 0.00289
V5 0.00488 0.00069 -0.00842
V6 -0.00773 0.00072 -0.00370
V7 0.00100 0.00672 0.00259
V8 0.00118 0.00037 -0.00084
V9 0.00262 -0.04376 0.02851
V10 0.00015 -0.00686 0.00184
V11 0.00034 -0.00033 0.00253
V12 0.00034 0.00701 0.00137
Ag1 0.00151 0.00426 -0.00104
Ag2 -0.00043 0.00004 -0.00108
Ag3 -0.00036 0.00140 -0.00058
Ag4 -0.00013 0.00054 0.00166
Au1 0.00035 -0.00039 -0.00108
Au2 -0.00174 -0.00067 -0.00005
Au3 -0.00105 0.00109 0.00005
Au4 -0.00077 0.00017 0.00056
Tl1 -0.00064 0.00033 -0.00083
Tl2 0.00183 -0.00284 0.00360

O27 moved by 0.00370 0.00543 -0.01348
O1 0.00188 0.00280 0.00069
O2 0.00259 0.00253 0.00112
O3 0.00045 0.00049 -0.00165
O4 0.00054 0.00084 0.00012
O5 -0.00288 -0.00037 -0.00078
O6 0.00227 -0.00005 -0.00118
O7 0.00157 0.00140 -0.00413
O8 -0.00325 -0.00221 -0.00151
O9 0.00134 -0.00068 -0.00065
O10 0.00017 0.00098 0.00070
O11 0.00113 0.00015 -0.00046
O12 0.00184 -0.00254 -0.00181
O13 0.00027 0.00056 0.00148
O14 0.00131 0.00152 0.00029
O15 0.00076 0.00266 -0.00037
O16 0.00152 0.00026 0.00172
O17 0.00077 0.00067 -0.00284
O18 0.00098 -0.00082 0.00082
O19 -0.00623 0.01861 -0.00375
O20 -0.00392 -0.00121 -0.00217
O21 0.00001 0.00338 -0.00003
O22 -0.00121 0.00226 -0.00068
O23 0.00133 -0.00117 0.00186
O24 0.00014 0.00233 0.00023
O25 -0.00307 0.00038 -0.00081
O26 0.00204 0.00251 -0.00063
O27 0.00438 -0.03752 0.04109
O28 0.00166 0.00020 0.00105
O29 -0.00168 -0.00240 0.00150
O30 0.00530 -0.00357 0.00442
O31 0.00913 -0.01615 -0.00842
O32 0.00849 -0.00236 0.00519
O33 -0.00117 0.00240 0.00124
O34 0.00240 0.00121 0.00047
O35 0.00027 0.00207 0.00052
O36 0.00007 -0.00090 -0.00071
K1 -0.00006 -0.00020 -0.00091
K2 -0.00001 -0.00081 0.00081
V1 0.00029 -0.00019 0.00668
V2 -0.00253 -0.00358 -0.00061
V3 -0.00331 -0.00095 0.00014
V4 -0.00125 0.00083 0.00350
V5 0.00056 -0.00514 0.00749
V6 -0.00006 -0.00295 -0.00100
V7 0.00185 -0.00362 -0.00091
V8 -0.00130 -0.00035 -0.00212
V9 -0.00810 0.03081 -0.03648
V10 -0.00697 0.00145 -0.00398
V11 0.00143 0.00457 0.00146
V12 -0.00088 0.00047 -0.00088
Ag1 -0.00056 -0.00236 -0.00143
Ag2 -0.00018 0.00052 0.00094
Ag3 -0.00063 -0.00042 -0.00036
Ag4 -0.00027 -0.00072 0.00078
Au1 0.00035 0.00007 -0.00118
Au2 -0.00110 0.00083 0.00041
Au3 -0.00179 0.00024 -0.00012
Au4 -0.00103 0.00054 0.00000
Tl1 -0.00119 -0.00021 0.00145
Tl2 -0.00449 0.00297 -0.00557

O28 moved by 0.01500 -0.00003 -0.00002
O1 0.00296 0.00451 -0.00020
O2 0.00548 0.00551 0.00375
O3 -0.00004 0.00022 -0.00009
O4 -0.00500 0.00076 -0.00088
O5 -0.00037 0.00321 -0.00527
O6 0.00131 -0.00022 -0.00005
O7 0.00215 0.00088 -0.00024
O8 -0.00261 -0.00010 -0.00077
O9 0.00326 0.00194 -0.00169
O10 -0.00342 0.02237 0.01082
O11 0.00134 -0.00190 -0.00169
O12 0.00193 -0.00170 0.00020
O13 0.00038 -0.00782 0.03687
O14 0.00415 0.00388 0.00440
O15 0.00006 0.00380 0.00108
O16 -0.00756 0.00147 -0.00444
O17 0.00132 -0.00071 0.00551
O18 0.00111 -0.00117 0.00099
O19 -0.00100 -0.00127 0.00450
O20 -0.00428 -0.00019 -0.00080
O21 -0.00138 0.00119 0.00504
O22 0.00049 0.00273 0.00239
O23 0.00022 -0.00121 0.00142
O24 0.00245 -0.00252 0.00228
O25 0.02517 0.01925 -0.02859
O26 0.01699 0.00391 0.00428
O27 -0.00057 0.00517 0.00090
O28 -0.38198 -0.06969 -0.11274
O29 0.00331 0.00033 -0.00081
O30 0.00425 -0.00293 0.00339
O31 0.00276 -0.00042 -0.00136
O32 0.00585 0.00551 0.00334
O33 0.02481 0.01246 0.00893
O34 0.00091 0.00354 0.00110
O35 0.02279 -0.04523 -0.00894
O36 0.00586 -0.00231 -0.00251
K1 0.00222 -0.00041 -0.00039
K2 0.00009 -0.00071 0.00016
V1 -0.00086 -0.00175 0.00128
V2 -0.00023 -0.01706 -0.00873
V3 -0.00694 -0.00215 -0.00329
V4 -0.00036 -0.00389 0.02046
V5 0.00182 -0.00464 -0.00355
V6 -0.00208 -0.00344 -0.00662
V7 -0.00469 0.00244 -0.01379
V8 0.01155 0.00725 -0.01015
V9 -0.00655 -0.01144 -0.00751
V10 -0.00613 -0.00456 0.00217
V11 -0.02232 -0.00753 0.00619
V12 0.25223 0.00961 0.05861
Ag1 -0.00022 0.00165 -0.00197
Ag2 -0.00180 0.00175 -0.00104
Ag3 -0.00504 0.00244 0.00109
Ag4 -0.00507 -0.00082 0.00280
Au1 0.00089 -0.00096 -0.00165
Au2 -0.00144 -0.00003 0.00126
Au3 -0.00129 0.00218 -0.00155
Au4 0.05852 0.06257 0.03181
Tl1 0.00175 0.00266 0.00478
Tl2 0.00283 0.00366 -0.00045

O28 moved by -0.01500 0.00003 0.00002
O1 0.00057 0.00103 0.00176
O2 0.00027 0.00011 -0.00083
O3 -0.00090 0.00333 0.00178
O4 0.00633 0.00123 0.00126
O5 -0.00543 -0.00327 0.00294
O6 0.00573 0.00081 0.00028
O7 -0.00089 -0.00123 -0.00011
O8 -0.00241 -0.00325 -0.00069
O9 -0.00166 -0.00240 0.00279
O10 0.00394 -0.01855 -0.00774
O11 0.00028 0.00289 0.00123
O12 0.00074 -0.00068 -0.00061
O13 0.00000 0.00859 -0.03637
O14 -0.00171 -0.00305 -0.00481
O15 0.00081 0.00167 -0.00052
O16 0.00865 -0.00248 0.00706
O17 0.00087 0.00031 -0.00606
O18 0.00231 -0.00117 0.00159
O19 -0.00018 -0.00320 -0.00172
O20 -0.00368 -0.00324 -0.00249
O21 0.00124 0.00320 -0.00450
O22 0.00147 0.00023 0.00009
O23 0.00127 0.00199 0.00088
O24 -0.00098 -0.00024 -0.00140
O25 -0.03071 -0.01965 0.02643
O26 -0.01411 0.00213 -0.00656
O27 0.00168 -0.00114 0.00091
O28 0.40778 0.06450 0.11983
O29 -0.00103 -0.00264 -0.00199
O30 0.00357 -0.00188 0.00314
O31 -0.00180 -0.00341 -0.00034
O32 -0.00148 -0.01047 -0.00490
O33 -0.02635 -0.01136 -0.00917
O34 -0.00032 0.00266 0.00145
O35 -0.02265 0.04852 0.01025
O36 -0.00500 0.00067 0.00114
K1 -0.00212 -0.00089 -0.00078
K2 -0.00008 -0.00043 0.00085
V1 0.00444 0.00028 0.00010
V2 -0.00694 0.00923 0.00244
V3 0.00104 -0.00098 0.00108
V4 -0.00199 0.00347 -0.01438
V5 0.00363 0.00023 0.00264
V6 -0.00573 0.00126 0.00202
V7 0.00764 0.00063 0.01587
V8 -0.01196 -0.00737 0.00729
V9 -0.00030 0.00239 -0.00018
V10 -0.00063 -0.00075 -0.00438
V11 0.02453 0.01192 -0.00240
V12 -0.27903 -0.00326 -0.06665
Ag1 0.00101 -0.00001 -0.00075
Ag2 0.00122 -0.00121 0.00090
Ag3 0.00421 -0.00156 -0.00203
Ag4 0.00499 0.00060 -0.00065
Au1 -0.00019 0.00067 -0.00062
Au2 -0.00138 0.00020 -0.00092
Au3 -0.00155 -0.00086 0.00149
Au4 -0.05766 -0.05793 -0.02911
Tl1 -0.00364 -0.00257 -0.00429
Tl2 -0.00568 -0.00356 -0.00150

O28 moved by -0.00061 0.01499 0.00003
O1 0.00202 0.00324 -0.00075
O2 0.00177 0.00345 0.00059
O3 -0.00067 0.00284 0.00102
O4 0.00137 0.00061 -0.00056
O5 -0.00255 0.00137 -0.00247
O6 0.00204 0.00013 -0.00056
O7 0.00105 0.00011 -0.00021
O8 -0.00097 -0.00083 -0.00082
O9 0.00129 -0.00005 0.00025
O10 0.00348 0.00332 0.00676
O11 0.00087 -0.00043 -0.00069
O12 0.00148 -0.00139 -0.00044
O13 -0.00153 -0.00218 -0.00481
O14 0.00100 0.00011 -0.00112
O15 0.00027 0.00318 0.00086
O16 0.00003 -0.00041 0.00083
O17 0.00108 -0.00044 0.00127
O18 0.00189 -0.00136 0.00160
O19 -0.00026 -0.00315 0.00268
O20 -0.00354 -0.00173 -0.00110
O21 0.00022 0.00243 -0.00077
O22 0.00091 0.00151 0.00156
O23 0.00047 0.00020 0.00097
O24 0.00068 -0.00097 0.00056
O25 0.00813 -0.00060 -0.00143
O26 -0.00339 0.00362 -0.00139
O27 -0.00031 0.00445 0.00113
O28 -0.05483 -0.16478 -0.04021
O29 0.00230 -0.00136 -0.00060
O30 0.00279 -0.00173 0.00322
O31 0.00088 -0.00172 -0.00149
O32 0.01108 0.00556 0.00554
O33 -0.00839 -0.00120 -0.00181
O34 0.00015 0.00431 0.00155
O35 -0.02262 -0.00510 -0.00593
O36 0.00197 -0.00246 -0.00085
K1 -0.00078 0.01011 -0.00334
K2 0.00002 -0.00077 0.00098
V1 0.00058 -0.00264 0.00082
V2 0.00092 -0.01066 -0.00475
V3 -0.00235 -0.00155 0.00027
V4 -0.00268 -0.00071 0.00633
V5 0.00204 -0.00258 -0.00171
V6 -0.00397 -0.00011 -0.00368
V7 0.00157 0.00037 0.00395
V8 0.00075 -0.00040 0.00093
V9 -0.00901 -0.00678 -0.00716
V10 -0.00206 -0.00466 -0.00057
V11 0.00297 0.00464 -0.00147
V12 -0.00890 0.04698 0.00406
Ag1 0.00028 0.00062 -0.00138
Ag2 -0.00039 0.00086 -0.00015
Ag3 0.00004 0.00036 -0.00014
Ag4 0.00266 -0.00061 -0.00139
Au1 0.00116 0.00019 -0.00159
Au2 -0.00128 0.00028 0.00116
Au3 -0.00111 0.00149 -0.00122
Au4 0.07160 0.11773 0.04852
Tl1 -0.00101 0.00027 0.00002
Tl2 -0.00125 -0.00096 -0.00083

O28 moved by 0.00061 -0.01499 -0.00003
O1 0.00151 0.00232 0.00235
O2 0.00407 0.00219 0.00240
O3 -0.00026 0.00064 0.00064
O4 -0.00023 0.00140 0.00097
O5 -0.00323 -0.00141 0.00013
O6 0.00500 0.00036 0.00079
O7 0.00022 -0.00043 -0.00013
O8 -0.00411 -0.00252 -0.00064
O9 0.00035 -0.00036 0.00078
O10 -0.00261 0.00028 -0.00359
O11 0.00076 0.00136 0.00020
O12 0.00120 -0.00100 0.00003
O13 0.00139 0.00267 0.00615
O14 0.00164 0.00079 0.00077
O15 0.00059 0.00230 -0.00029
O16 0.00088 -0.00057 0.00173
O17 0.00111 0.00005 -0.00179
O18 0.00152 -0.00098 0.00098
O19 -0.00094 -0.00129 0.00009
O20 -0.00443 -0.00167 -0.00219
O21 -0.00038 0.00196 0.00140
O22 0.00104 0.00146 0.00092
O23 0.00102 0.00050 0.00131
O24 0.00083 -0.00181 0.00037
O25 -0.01329 0.00077 -0.00153
O26 0.00645 0.00256 -0.00086
O27 0.00142 -0.00045 0.00067
O28 0.04856 0.16021 0.03690
O29 -0.00005 -0.00093 -0.00220
O30 0.00508 -0.00309 0.00331
O31 0.00007 -0.00207 -0.00017
O32 -0.00707 -0.01079 -0.00730
O33 0.00786 0.00290 0.00201
O34 0.00043 0.00187 0.00099
O35 0.02279 0.00672 0.00690
O36 -0.00102 0.00080 -0.00053
K1 0.00102 -0.01228 0.00248
K2 -0.00001 -0.00036 0.00001
V1 0.00300 0.00120 0.00058
V2 -0.00796 0.00264 -0.00165
V3 -0.00364 -0.00162 -0.00254
V4 0.00048 0.00026 0.00003
V5 0.00340 -0.00187 0.00078
V6 -0.00382 -0.00210 -0.00095
V7 0.00124 0.00276 -0.00229
V8 -0.00089 0.00045 -0.00395
V9 0.00236 -0.00231 -0.00048
V10 -0.00477 -0.00067 -0.00162
V11 -0.00125 -0.00042 0.00549
V12 0.01125 -0.04053 -0.00344
Ag1 0.00049 0.00105 -0.00135
Ag2 -0.00021 -0.00031 0.00001
Ag3 -0.00099 0.00060 -0.00079
Ag4 -0.00312 0.00040 0.00391
Au1 -0.00047 -0.00049 -0.00064
Au2 -0.00156 -0.00013 -0.00081
Au3 -0.00172 -0.00015 0.00113
Au4 -0.06866 -0.11183 -0.04487
Tl1 -0.00085 -0.00014 0.00060
Tl2 -0.00152 0.00118 -0.00115

O28 moved by -0.00370 -0.00543 0.01348
O1 0.00066 0.00075 0.00606
O2 0.00387 0.00265 0.00232
O3 -0.00042 0.00151 0.00061
O4 -0.00103 0.00086 0.00115
O5 -0.00272 0.00026 -0.00239
O6 0.00427 -0.00011 -0.00002
O7 0.00057 -0.00050 0.00067
O8 -0.00373 -0.00247 -0.00076
O9 -0.00051 -0.00097 0.00113
O10 0.00283 0.00504 -0.00798
O11 0.00046 0.00113 0.00025
O12 0.00145 -0.00140 0.00005
O13 0.01692 0.00016 0.01486
O14 0.00269 0.00167 0.00006
O15 0.00040 0.00316 0.00069
O16 0.00188 -0.00306 0.00506
O17 0.00156 -0.00001 -0.00038
O18 0.00168 -0.00095 0.00147
O19 -0.00036 -0.00169 0.00121
O20 -0.00326 -0.00138 -0.00072
O21 0.00063 0.00183 0.00306
O22 0.00107 0.00253 0.00147
O23 0.00106 -0.00058 0.00089
O24 0.00090 -0.00186 0.00022
O25 -0.02384 -0.00625 0.00080
O26 -0.00229 0.00373 -0.00486
O27 0.00070 0.00153 0.00072
O28 0.01732 0.03803 -0.04500
O29 0.00094 -0.00109 -0.00141
O30 0.00364 -0.00219 0.00258
O31 -0.00007 -0.00197 -0.00129
O32 0.00099 -0.00308 -0.00271
O33 -0.00065 0.00106 -0.00127
O34 0.00025 0.00245 0.00076
O35 0.00169 0.00421 -0.00429
O36 0.00050 -0.00118 -0.00114
K1 0.00069 -0.00820 0.00220
K2 0.00012 -0.00034 -0.00023
V1 0.00276 0.00010 0.00089
V2 -0.00466 -0.00378 -0.00288
V3 -0.00365 -0.00088 -0.00338
V4 0.00306 0.00295 -0.00418
V5 0.00187 -0.00273 -0.00178
V6 -0.00380 -0.00269 -0.00271
V7 -0.00271 -0.00074 0.00032
V8 -0.00101 0.00319 -0.01066
V9 -0.00269 -0.00413 -0.00258
V10 -0.00319 -0.00219 0.00041
V11 0.00607 0.00478 0.00661
V12 -0.00178 -0.00807 0.02940
Ag1 0.00027 0.00105 -0.00158
Ag2 -0.00007 0.00016 0.00005
Ag3 -0.00048 0.00037 -0.00028
Ag4 -0.00086 0.00084 0.00587
Au1 0.00063 0.00046 -0.00036
Au2 -0.00226 -0.00070 0.00099
Au3 -0.00109 0.00038 0.00149
Au4 -0.01517 -0.02139 0.01159
Tl1 -0.00074 -0.00112 -0.00064
Tl2 -0.00140 0.00094 -0.00037

O28 moved by 0.00370 0.00543 -0.01348
O1 0.00287 0.00483 -0.00450
O2 0.00196 0.00299 0.00066
O3 -0.00051 0.00196 0.00105
O4 0.00210 0.00112 -0.00074
O5 -0.00305 -0.00028 0.00002
O6 0.00275 0.00066 0.00026
O7 0.00071 0.00018 -0.00103
O8 -0.00134 -0.00088 -0.00072
O9 0.00216 0.00056 -0.00011
O10 -0.00211 -0.00134 0.01107
O11 0.00117 -0.00020 -0.00076
O12 0.00123 -0.00099 -0.00047
O13 -0.01747 0.00027 -0.01368
O14 -0.00009 -0.00078 -0.00039
O15 0.00047 0.00232 -0.00012
O16 -0.00107 0.00220 -0.00268
O17 0.00063 -0.00038 -0.00011
O18 0.00172 -0.00139 0.00110
O19 -0.00084 -0.00276 0.00160
O20 -0.00472 -0.00203 -0.00257
O21 -0.00081 0.00255 -0.00243
O22 0.00088 0.00045 0.00102
O23 0.00041 0.00131 0.00142
O24 0.00061 -0.00090 0.00073
O25 0.01849 0.00637 -0.00400
O26 0.00540 0.00241 0.00267
O27 0.00041 0.00251 0.00109
O28 -0.01716 -0.03744 0.04612
O29 0.00135 -0.00119 -0.00138
O30 0.00421 -0.00264 0.00396
O31 0.00105 -0.00182 -0.00039
O32 0.00323 -0.00189 0.00110
O33 0.00013 0.00054 0.00143
O34 0.00034 0.00375 0.00178
O35 -0.00091 -0.00320 0.00503
O36 0.00045 -0.00045 -0.00025
K1 -0.00051 0.00666 -0.00337
K2 -0.00012 -0.00079 0.00124
V1 0.00080 -0.00154 0.00052
V2 -0.00243 -0.00432 -0.00353
V3 -0.00234 -0.00227 0.00113
V4 -0.00522 -0.00342 0.01066
V5 0.00358 -0.00172 0.00085
V6 -0.00398 0.00046 -0.00195
V7 0.00555 0.00388 0.00129
V8 0.00103 -0.00313 0.00767
V9 -0.00406 -0.00501 -0.00512
V10 -0.00364 -0.00316 -0.00258
V11 -0.00440 -0.00062 -0.00258
V12 0.00341 0.01548 -0.02847
Ag1 0.00050 0.00062 -0.00116
Ag2 -0.00055 0.00041 -0.00021
Ag3 -0.00054 0.00059 -0.00065
Ag4 0.00060 -0.00107 -0.00357
Au1 0.00007 -0.00078 -0.00189
Au2 -0.00058 0.00085 -0.00062
Au3 -0.00176 0.00095 -0.00158
Au4 0.01231 0.02107 -0.01148
Tl1 -0.00106 0.00124 0.00127
Tl2 -0.00133 -0.00074 -0.00160

O29 moved by 0.01500 -0.00003 -0.00002
O1 0.00156 0.00266 0.00130
O2 0.00183 0.00149 -0.00026
O3 -0.00086 0.00001 0.00016
O4 0.00047 0.00078 0.00051
O5 -0.00110 0.00876 -0.03380
O6 0.00605 0.00038 -0.00014
O7 -0.00179 0.00196 -0.00456
O8 -0.00296 -0.00221 -0.00076
O9 0.00007 0.00005 0.00018
O10 0.00015 0.00434 0.00075
O11 0.00084 0.00054 -0.00005
O12 0.00139 -0.00190 -0.00063
O13 0.00058 0.00242 -0.00076
O14 -0.00160 -0.00113 0.00062
O15 0.00114 0.00104 -0.00105
O16 0.00325 0.00031 0.00236
O17 -0.00202 -0.00115 -0.00166
O18 -0.00245 -0.00497 0.01508
O19 0.03284 0.02326 -0.03511
O20 -0.00072 -0.00091 -0.00191
O21 0.00010 0.00367 -0.00059
O22 -0.00175 -0.00320 -0.00437
O23 0.00150 -0.00017 0.00113
O24 -0.00043 0.00098 0.00123
O25 -0.00440 0.00046 0.00040
O26 -0.00128 -0.00451 -0.01102
O27 0.01155 -0.01183 0.00160
O28 0.00299 0.00099 0.00147
O29 -0.16494 -0.03516 0.05089
O30 0.03674 0.00261 -0.01095
O31 -0.00658 -0.00721 0.02455
O32 0.02305 0.02209 0.01716
O33 -0.00142 0.00676 0.00397
O34 -0.00515 0.02271 0.00018
O35 -0.00027 0.00231 0.00062
O36 -0.00020 -0.00132 -0.00056
K1 -0.00204 0.00040 -0.00104
K2 -0.00021 -0.00057 0.00045
V1 0.00551 0.00281 -0.00050
V2 -0.00907 -0.01095 0.00809
V3 -0.00150 -0.00093 0.00059
V4 -0.00055 0.00020 0.00186
V5 -0.00099 -0.00621 0.01340
V6 0.03767 0.00253 -0.01510
V7 0.00371 -0.00404 0.00184
V8 -0.00362 -0.00097 -0.00127
V9 0.00514 -0.03248 -0.02407
V10 0.04673 0.00500 0.00485
V11 0.01042 0.00394 0.00109
V12 0.00031 -0.00371 -0.00229
Ag1 0.00242 0.00291 -0.00093
Ag2 -0.00028 0.00047 0.00071
Ag3 0.00066 -0.00021 -0.00009
Ag4 -0.00085 0.00074 0.00110
Au1 -0.00859 0.00561 -0.00011
Au2 -0.00081 0.00106 -0.00064
Au3 -0.00231 -0.00108 -0.00133
Au4 -0.00145 -0.00029 -0.00031
Tl1 -0.00152 -0.00004 0.00026
Tl2 -0.00506 0.00092 -0.00250

O29 moved by -0.01500 0.00003 0.00002
O1 0.00198 0.00292 0.00025
O2 0.00398 0.00413 0.00325
O3 -0.00008 0.00349 0.00153
O4 0.00073 0.00122 -0.00010
O5 -0.00482 -0.00896 0.03195
O6 0.00101 0.00017 0.00040
O7 0.00301 -0.00229 0.00420
O8 -0.00212 -0.00114 -0.00071
O9 0.00157 -0.00048 0.00089
O10 0.00038 -0.00088 0.00220
O11 0.00079 0.00040 -0.00045
O12 0.00127 -0.00047 0.00022
O13 -0.00081 -0.00181 0.00184
O14 0.00411 0.00171 -0.00099
O15 -0.00027 0.00438 0.00159
O16 -0.00235 -0.00129 0.00018
O17 0.00383 0.00042 0.00156
O18 0.00566 0.00273 -0.01283
O19 -0.03341 -0.02701 0.03704
O20 -0.00729 -0.00252 -0.00141
O21 -0.00028 0.00072 0.00118
O22 0.00354 0.00647 0.00719
O23 -0.00001 0.00088 0.00115
O24 0.00193 -0.00378 -0.00032
O25 -0.00080 -0.00037 -0.00333
O26 0.00430 0.01068 0.00877
O27 -0.01005 0.01532 0.00020
O28 -0.00136 -0.00154 -0.00028
O29 0.16288 0.03365 -0.05756
O30 -0.03031 -0.00773 0.01810
O31 0.00737 0.00351 -0.02640
O32 -0.01816 -0.02636 -0.01833
O33 0.00049 -0.00526 -0.00397
O34 0.00599 -0.01655 0.00223
O35 0.00092 -0.00109 0.00015
O36 0.00117 -0.00033 -0.00082
K1 0.00211 -0.00159 -0.00023
K2 0.00020 -0.00056 0.00055
V1 -0.00197 -0.00429 0.00189
V2 0.00194 0.00303 -0.01482
V3 -0.00446 -0.00222 -0.00284
V4 -0.00169 -0.00064 0.00446
V5 0.00656 0.00180 -0.01416
V6 -0.04465 -0.00434 0.01073
V7 -0.00069 0.00720 0.00006
V8 0.00347 0.00097 -0.00162
V9 -0.00759 0.02261 0.01765
V10 -0.05404 -0.01111 -0.00544
V11 -0.00857 0.00036 0.00284
V12 -0.00079 0.01087 0.00268
Ag1 -0.00158 -0.00125 -0.00176
Ag2 -0.00030 0.00008 -0.00088
Ag3 -0.00165 0.00117 -0.00085
Ag4 0.00041 -0.00091 0.00135
Au1 0.00940 -0.00602 -0.00203
Au2 -0.00206 -0.00094 0.00097
Au3 -0.00051 0.00242 0.00124
Au4 -0.00036 0.00097 0.00087
Tl1 -0.00032 0.00016 0.00034
Tl2 0.00229 -0.00066 0.00049

O29 moved by -0.00061 0.01499 0.00003
O1 0.00218 0.00261 0.00142
O2 0.00244 0.00223 -0.00007
O3 -0.00106 0.00202 0.00010
O4 0.00025 0.00086 0.00009
O5 -0.00158 0.00699 -0.02642
O6 0.00493 0.00047 -0.00092
O7 0.00082 0.00173 -0.00543
O8 -0.00357 -0.00264 -0.00199
O9 0.00144 -0.00161 0.00043
O10 0.00044 0.00329 0.00007
O11 0.00103 0.00009 -0.00017
O12 0.00164 -0.00188 -0.00062
O13 0.00252 0.00130 0.00028
O14 0.00906 0.02664 -0.00640
O15 0.00088 0.00234 -0.00013
O16 0.00312 0.00062 0.00278
O17 0.00545 0.00461 -0.00858
O18 -0.00701 -0.00154 -0.00504
O19 0.02046 0.00188 -0.01267
O20 -0.00239 -0.00085 -0.00157
O21 0.00213 0.00345 -0.00203
O22 0.00020 -0.00289 0.01485
O23 0.00106 0.00079 0.00154
O24 -0.00088 0.00392 0.00291
O25 -0.00226 -0.00063 -0.00091
O26 -0.00088 0.00403 0.00650
O27 -0.00651 -0.00022 -0.00069
O28 0.00221 -0.00050 0.00096
O29 -0.02618 -0.13243 0.07894
O30 0.01638 -0.00641 0.00245
O31 -0.00560 -0.00879 -0.01433
O32 0.00233 -0.00343 -0.00139
O33 0.00264 0.00633 0.00589
O34 0.00724 0.04038 -0.01022
O35 0.00070 0.00121 0.00029
O36 0.00001 -0.00008 -0.00049
K1 -0.00013 0.00018 -0.00003
K2 0.00064 -0.00125 0.00116
V1 0.00384 -0.00136 0.00599
V2 -0.00804 -0.01015 0.01067
V3 -0.00291 -0.00130 0.00087
V4 -0.00120 0.00092 0.00315
V5 -0.00034 -0.00499 0.00572
V6 -0.00783 0.02022 -0.00915
V7 -0.00908 -0.00716 -0.00281
V8 -0.00400 -0.00137 -0.00190
V9 -0.01335 0.01787 -0.00966
V10 0.01406 0.03523 -0.01129
V11 0.00041 0.00445 -0.00285
V12 -0.00370 0.00405 -0.00147
Ag1 0.00250 -0.00253 -0.00331
Ag2 0.00012 -0.00004 -0.00017
Ag3 0.00075 -0.00143 0.00000
Ag4 0.00174 -0.00141 0.00065
Au1 0.00047 0.00032 -0.00186
Au2 -0.00149 -0.00054 -0.00008
Au3 -0.00238 -0.00273 -0.00330
Au4 -0.00094 -0.00002 -0.00019
Tl1 -0.00041 0.00023 0.00146
Tl2 -0.00241 -0.00097 -0.00100

O29 moved by 0.00061 -0.01499 -0.00003
O1 0.00137 0.00297 0.00012
O2 0.00336 0.00339 0.00302
O3 0.00012 0.00150 0.00158
O4 0.00092 0.00114 0.00031
O5 -0.00422 -0.00713 0.02428
O6 0.00211 0.00009 0.00117
O7 0.00045 -0.00208 0.00509
O8 -0.00149 -0.00071 0.00052
O9 0.00020 0.00116 0.00062
O10 0.00009 0.00018 0.00287
O11 0.00060 0.00086 -0.00033
O12 0.00104 -0.00051 0.00020
O13 -0.00271 -0.00073 0.00085
O14 -0.00643 -0.02512 0.00571
O15 -0.00001 0.00313 0.00069
O16 -0.00226 -0.00162 -0.00027
O17 -0.00344 -0.00513 0.00827
O18 0.01044 -0.00083 0.00758
O19 -0.02162 -0.00654 0.01546
O20 -0.00561 -0.00259 -0.00172
O21 -0.00226 0.00093 0.00257
O22 0.00177 0.00594 -0.01248
O23 0.00043 -0.00005 0.00076
O24 0.00238 -0.00666 -0.00195
O25 -0.00291 0.00072 -0.00206
O26 0.00384 0.00210 -0.00870
O27 0.00780 0.00426 0.00254
O28 -0.00059 -0.00009 0.00022
O29 0.02948 0.13049 -0.08342
O30 -0.00876 0.00171 0.00406
O31 0.00648 0.00518 0.01226
O32 0.00172 -0.00179 -0.00037
O33 -0.00342 -0.00473 -0.00573
O34 -0.00698 -0.03549 0.01323
O35 -0.00001 -0.00001 0.00048
O36 0.00096 -0.00159 -0.00090
K1 0.00023 -0.00137 -0.00119
K2 -0.00064 0.00012 -0.00014
V1 -0.00031 -0.00012 -0.00457
V2 0.00093 0.00215 -0.01722
V3 -0.00305 -0.00183 -0.00308
V4 -0.00103 -0.00137 0.00321
V5 0.00586 0.00058 -0.00666
V6 0.00026 -0.02263 0.00490
V7 0.01188 0.01034 0.00460
V8 0.00387 0.00137 -0.00100
V9 0.00666 -0.02662 0.00213
V10 -0.02161 -0.04047 0.01019
V11 0.00145 -0.00011 0.00674
V12 0.00309 0.00334 0.00188
Ag1 -0.00172 0.00414 0.00061
Ag2 -0.00074 0.00060 0.00002
Ag3 -0.00177 0.00241 -0.00097
Ag4 -0.00214 0.00124 0.00178
Au1 0.00027 -0.00062 -0.00038
Au2 -0.00135 0.00070 0.00044
Au3 -0.00043 0.00412 0.00335
Au4 -0.00085 0.00072 0.00075
Tl1 -0.00142 -0.00012 -0.00086
Tl2 -0.00032 0.00115 -0.00098

O29 moved by -0.00370 -0.00543 0.01348
O1 0.00212 0.00375 -0.00145
O2 0.00331 0.00291 0.00527
O3 0.00144 -0.00137 0.00235
O4 0.00597 0.00267 0.00197
O5 -0.00597 -0.01710 0.05987
O6 0.00109 -0.00126 0.00391
O7 -0.00424 -0.00673 0.01604
O8 0.00109 0.00076 0.00332
O9 0.00042 0.00032 0.00676
O10 -0.00088 -0.00070 0.00688
O11 0.00068 0.00216 -0.00003
O12 -0.00057 0.00301 0.00136
O13 -0.00283 -0.00106 -0.00045
O14 -0.00794 -0.02702 -0.00138
O15 -0.00124 0.00249 0.00058
O16 -0.00450 -0.00232 -0.00179
O17 -0.02416 -0.02474 0.03856
O18 0.03404 -0.00597 0.01666
O19 -0.04568 -0.02311 0.02155
O20 -0.00818 -0.00554 -0.00266
O21 -0.00206 -0.00035 0.00110
O22 -0.01052 0.03894 0.02769
O23 0.00025 -0.00012 0.00023
O24 0.00301 -0.00915 -0.00342
O25 -0.00080 0.00110 0.00176
O26 0.00460 0.01698 0.01339
O27 0.00127 0.00326 -0.00262
O28 0.00021 0.00017 0.00063
O29 0.10481 0.13268 -0.34323
O30 -0.03278 -0.00061 0.00340
O31 0.02832 -0.00741 0.06139
O32 -0.00032 -0.00302 -0.00175
O33 0.00097 0.00315 -0.00600
O34 0.00122 -0.04537 -0.00022
O35 0.00050 0.00012 0.00171
O36 0.00050 0.00349 0.00066
K1 0.00111 -0.00203 -0.00264
K2 -0.00140 0.00194 -0.00040
V1 -0.00067 0.00523 -0.01791
V2 0.00724 0.01533 -0.04831
V3 -0.00138 -0.00343 -0.00678
V4 -0.00592 -0.00367 -0.00113
V5 0.01476 0.00673 -0.01127
V6 0.00156 -0.00996 0.07751
V7 0.01291 0.01294 0.01335
V8 0.00613 0.00238 0.00169
V9 -0.00744 -0.01535 0.02647
V10 -0.04950 -0.03903 0.03657
V11 -0.01014 -0.00911 -0.00329
V12 -0.00015 0.00303 0.00201
Ag1 0.00019 -0.00038 0.00305
Ag2 0.00157 -0.00066 -0.00262
Ag3 -0.00192 0.00273 -0.00139
Ag4 -0.00080 -0.00059 0.00295
Au1 -0.00013 -0.00151 0.00067
Au2 -0.00445 -0.00498 -0.00074
Au3 -0.00023 0.00439 0.00505
Au4 -0.00102 0.00012 0.00111
Tl1 -0.00430 -0.00123 -0.00503
Tl2 0.00084 0.00220 -0.00092

O29 moved by 0.00370 0.00543 -0.01348
O1 0.00141 0.00182 0.00305
O2 0.00255 0.00279 -0.00228
O3 -0.00236 0.00488 -0.00071
O4 -0.00489 -0.00068 -0.00160
O5 0.00016 0.01681 -0.06128
O6 0.00587 0.00183 -0.00371
O7 0.00555 0.00641 -0.01634
O8 -0.00613 -0.00408 -0.00478
O9 0.00120 -0.00070 -0.00584
O10 0.00145 0.00401 -0.00402
O11 0.00093 -0.00124 -0.00047
O12 0.00328 -0.00543 -0.00177
O13 0.00257 0.00156 0.00164
O14 0.01045 0.02801 0.00113
O15 0.00212 0.00302 0.00004
O16 0.00532 0.00132 0.00430
O17 0.02675 0.02466 -0.03961
O18 -0.03217 0.00374 -0.01443
O19 0.04530 0.01878 -0.01841
O20 0.00017 0.00217 -0.00056
O21 0.00184 0.00469 -0.00039
O22 0.01281 -0.03726 -0.02540
O23 0.00120 0.00088 0.00207
O24 -0.00146 0.00632 0.00435
O25 -0.00435 -0.00100 -0.00491
O26 -0.00163 -0.01072 -0.01572
O27 -0.00058 0.00118 0.00439
O28 0.00130 -0.00080 0.00050
O29 -0.09840 -0.13203 0.34431
O30 0.03916 -0.00389 0.00287
O31 -0.02637 0.00378 -0.06218
O32 0.00386 -0.00279 -0.00045
O33 -0.00193 -0.00202 0.00584
O34 -0.00027 0.05037 0.00219
O35 0.00020 0.00097 -0.00100
O36 0.00051 -0.00523 -0.00209
K1 -0.00097 0.00080 0.00146
K2 0.00141 -0.00313 0.00140
V1 0.00421 -0.00676 0.01943
V2 -0.01431 -0.02328 0.04188
V3 -0.00466 0.00027 0.00451
V4 0.00380 0.00322 0.00760
V5 -0.00928 -0.01114 0.01002
V6 -0.00838 0.01109 -0.09691
V7 -0.00991 -0.00950 -0.01173
V8 -0.00614 -0.00238 -0.00471
V9 0.00328 0.00729 -0.03294
V10 0.03595 0.02810 -0.02880
V11 0.01195 0.01352 0.00763
V12 -0.00035 0.00457 -0.00145
Ag1 0.00052 0.00193 -0.00587
Ag2 -0.00226 0.00125 0.00250
Ag3 0.00088 -0.00172 0.00045
Ag4 0.00031 0.00050 -0.00049
Au1 0.00107 0.00108 -0.00297
Au2 0.00168 0.00521 0.00110
Au3 -0.00257 -0.00300 -0.00501
Au4 -0.00075 0.00063 -0.00052
Tl1 0.00258 0.00142 0.00575
Tl2 -0.00345 -0.00205 -0.00097

O30 moved by 0.01500 -0.00003 -0.00002
O1 0.00193 0.00208 0.00250
O2 0.00280 0.00410 0.00278
O3 0.00228 0.00053 0.00097
O4 0.00035 0.00068 -0.00037
O5 -0.00774 -0.01007 0.03213
O6 -0.00043 0.00002 -0.00027
O7 0.00104 -0.00195 0.00616
O8 0.00067 0.00027 0.00141
O9 0.00094 0.00115 0.00105
O10 -0.00042 -0.00110 0.00171
O11 0.00070 0.00090 0.00007
O12 0.00150 -0.00116 -0.00012
O13 0.00099 -0.00029 0.00105
O14 0.00014 0.00125 -0.00012
O15 0.00105 0.00354 0.00104
O16 -0.00071 -0.00377 0.00201
O17 0.00423 -0.00027 0.00309
O18 -0.00549 -0.00118 0.00039
O19 0.00231 -0.00128 -0.00008
O20 0.00061 -0.00174 0.00480
O21 0.00124 0.00176 0.00100
O22 0.00118 0.00127 0.00029
O23 0.00093 0.00161 0.00270
O24 0.00174 -0.00346 0.00004
O25 -0.00127 0.00142 -0.00255
O26 0.00060 0.01275 0.00153
O27 0.00241 0.00307 0.00029
O28 0.00114 -0.00143 -0.00009
O29 0.03493 0.01302 -0.02690
O30 -0.39853 0.09097 -0.14233
O31 0.02369 0.00635 0.00685
O32 0.02169 0.00121 0.00045
O33 0.00066 0.00162 0.00024
O34 0.01405 -0.03690 -0.00662
O35 0.00198 0.00407 0.00000
O36 0.00095 -0.00086 -0.00091
K1 -0.00020 0.00024 0.00403
K2 0.00051 -0.00018 -0.00016
V1 -0.00326 0.00161 -0.01083
V2 0.00199 0.00355 -0.01578
V3 -0.00418 -0.00179 -0.00258
V4 -0.00088 -0.00146 0.00246
V5 -0.00972 -0.00525 -0.00731
V6 -0.00464 -0.00415 0.01219
V7 0.00017 0.00305 0.00120
V8 0.00062 0.00067 -0.00257
V9 -0.02418 -0.01465 -0.00286
V10 0.31651 -0.05844 0.10242
V11 0.00131 -0.00118 0.00248
V12 -0.00239 0.00196 0.00081
Ag1 -0.00131 0.00114 -0.00081
Ag2 -0.00070 0.00023 -0.00027
Ag3 -0.00158 0.00167 -0.00083
Ag4 0.00194 0.00340 0.00241
Au1 0.02497 -0.02039 0.01975
Au2 -0.00108 0.00048 0.00015
Au3 -0.00035 0.00603 -0.00033
Au4 0.00002 0.00142 0.00107
Tl1 -0.00059 0.00017 -0.00022
Tl2 -0.00710 -0.00627 0.00143

O30 moved by -0.01500 0.00003 0.00002
O1 0.00162 0.00350 -0.00093
O2 0.00301 0.00157 0.00020
O3 -0.00318 0.00292 0.00070
O4 0.00081 0.00131 0.00076
O5 0.00133 0.00988 -0.03402
O6 0.00744 0.00053 0.00050
O7 0.00021 0.00163 -0.00652
O8 -0.00568 -0.00359 -0.00284
O9 0.00069 -0.00154 -0.00003
O10 0.00095 0.00452 0.00120
O11 0.00092 0.00004 -0.00057
O12 0.00118 -0.00123 -0.00029
O13 -0.00120 0.00087 0.00009
O14 0.00245 -0.00037 -0.00027
O15 -0.00016 0.00194 -0.00045
O16 0.00157 0.00272 0.00053
O17 -0.00203 -0.00012 -0.00359
O18 0.00865 -0.00118 0.00223
O19 -0.00349 -0.00317 0.00283
O20 -0.00868 -0.00138 -0.00846
O21 -0.00140 0.00264 -0.00040
O22 0.00077 0.00171 0.00219
O23 0.00057 -0.00087 -0.00039
O24 -0.00024 0.00069 0.00090
O25 -0.00395 -0.00131 -0.00044
O26 0.00198 -0.00678 -0.00393
O27 -0.00128 0.00093 0.00151
O28 0.00047 0.00083 0.00126
O29 -0.03211 -0.01497 0.02345
O30 0.37977 -0.09177 0.13990
O31 -0.02206 -0.00985 -0.00829
O32 -0.01732 -0.00610 -0.00207
O33 -0.00156 -0.00017 -0.00018
O34 -0.01357 0.04187 0.00882
O35 -0.00130 -0.00288 0.00075
O36 0.00003 -0.00084 -0.00050
K1 0.00017 -0.00137 -0.00512
K2 -0.00051 -0.00094 0.00115
V1 0.00683 -0.00297 0.01204
V2 -0.00905 -0.01151 0.00932
V3 -0.00179 -0.00139 0.00037
V4 -0.00133 0.00099 0.00391
V5 0.01514 0.00090 0.00632
V6 -0.00289 0.00192 -0.01667
V7 0.00270 0.00003 0.00058
V8 -0.00077 -0.00070 -0.00038
V9 0.01723 0.00541 -0.00472
V10 -0.29566 0.04764 -0.09338
V11 0.00079 0.00548 0.00150
V12 0.00181 0.00536 -0.00040
Ag1 0.00206 0.00052 -0.00190
Ag2 0.00008 0.00033 0.00013
Ag3 0.00057 -0.00067 -0.00013
Ag4 -0.00237 -0.00355 0.00000
Au1 -0.02531 0.02166 -0.02356
Au2 -0.00175 -0.00033 0.00020
Au3 -0.00243 -0.00452 0.00027
Au4 -0.00181 -0.00071 -0.00050
Tl1 -0.00124 -0.00005 0.00081
Tl2 0.00431 0.00652 -0.00344

O30 moved by -0.00061 0.01499 0.00003
O1 0.00174 0.00277 0.00084
O2 0.00293 0.00226 0.00123
O3 -0.00023 0.00157 -0.00008
O4 0.00077 0.00101 0.00051
O5 -0.00689 0.00117 -0.01206
O6 0.00374 -0.00005 -0.00019
O7 0.00087 0.00014 -0.00251
O8 -0.00412 -0.00263 -0.00212
O9 0.00117 -0.00184 0.00197
O10 0.00004 0.00249 0.00125
O11 0.00102 0.00054 -0.00014
O12 0.00129 -0.00128 -0.00016
O13 -0.00010 0.00086 0.00039
O14 0.00272 0.00091 -0.00025
O15 0.00008 0.00268 0.00035
O16 -0.00008 0.00054 0.00049
O17 0.00096 0.00062 -0.00282
O18 0.00522 -0.00126 -0.00062
O19 -0.00041 -0.00199 0.00052
O20 -0.00866 -0.00939 -0.00376
O21 -0.00003 0.00231 -0.00002
O22 0.00092 0.00052 0.00099
O23 0.00044 0.00150 0.00232
O24 0.00006 0.00029 0.00073
O25 -0.00054 -0.00011 -0.00094
O26 0.02138 0.01788 0.01430
O27 0.00078 -0.00036 0.00136
O28 0.00028 0.00041 0.00099
O29 0.00488 -0.00561 0.00132
O30 0.11178 -0.14258 0.07031
O31 -0.01111 -0.00888 -0.00573
O32 -0.00847 -0.00435 0.00075
O33 0.00064 0.00106 -0.00144
O34 -0.02192 0.01275 -0.00360
O35 0.00049 0.00335 0.00030
O36 0.00001 0.00125 0.00017
K1 0.00051 0.00053 -0.00117
K2 -0.00003 -0.00079 0.00095
V1 0.00337 -0.00141 0.00635
V2 -0.00434 -0.00573 0.00226
V3 -0.00262 -0.00094 -0.00129
V4 -0.00156 0.00056 0.00255
V5 0.00604 -0.00187 0.00189
V6 -0.00574 -0.00084 -0.00128
V7 0.00066 -0.00049 0.00109
V8 0.00083 -0.00174 -0.00143
V9 0.00222 0.00001 -0.00577
V10 -0.05573 0.06242 -0.01235
V11 -0.00822 0.00122 -0.00192
V12 0.00038 0.00145 0.00006
Ag1 0.00095 0.00072 -0.00197
Ag2 -0.00019 0.00011 -0.00020
Ag3 -0.00022 -0.00080 -0.00001
Ag4 -0.00012 -0.00100 0.00178
Au1 -0.02894 0.06849 -0.05260
Au2 -0.00139 0.00005 0.00006
Au3 -0.00308 0.00115 -0.00084
Au4 -0.00105 -0.00031 0.00008
Tl1 -0.00089 -0.00023 0.00091
Tl2 -0.00250 0.00095 -0.00173

O30 moved by 0.00061 -0.01499 -0.00003
O1 0.00180 0.00280 0.00074
O2 0.00287 0.00337 0.00172
O3 -0.00073 0.00191 0.00175
O4 0.00040 0.00098 -0.00011
O5 0.00108 -0.00113 0.00969
O6 0.00332 0.00061 0.00042
O7 0.00039 -0.00046 0.00213
O8 -0.00094 -0.00073 0.00065
O9 0.00046 0.00140 -0.00091
O10 0.00050 0.00097 0.00166
O11 0.00061 0.00040 -0.00036
O12 0.00139 -0.00111 -0.00025
O13 -0.00010 -0.00027 0.00073
O14 -0.00011 -0.00004 -0.00014
O15 0.00080 0.00276 0.00020
O16 0.00099 -0.00149 0.00207
O17 0.00119 -0.00101 0.00230
O18 -0.00187 -0.00109 0.00320
O19 -0.00082 -0.00249 0.00228
O20 0.00031 0.00603 0.00001
O21 -0.00013 0.00208 0.00062
O22 0.00103 0.00247 0.00152
O23 0.00105 -0.00077 -0.00003
O24 0.00144 -0.00304 0.00022
O25 -0.00460 0.00021 -0.00203
O26 -0.01807 -0.01143 -0.01618
O27 0.00033 0.00440 0.00044
O28 0.00135 -0.00100 0.00019
O29 -0.00267 0.00324 -0.00406
O30 -0.10122 0.13344 -0.05987
O31 0.01231 0.00501 0.00411
O32 0.01277 -0.00066 -0.00239
O33 -0.00150 0.00039 0.00144
O34 0.02302 -0.00671 0.00621
O35 0.00018 -0.00219 0.00046
O36 0.00096 -0.00288 -0.00155
K1 -0.00044 -0.00170 0.00000
K2 0.00004 -0.00035 0.00006
V1 0.00024 0.00000 -0.00496
V2 -0.00278 -0.00232 -0.00863
V3 -0.00333 -0.00220 -0.00095
V4 -0.00065 -0.00100 0.00379
V5 -0.00049 -0.00253 -0.00275
V6 -0.00198 -0.00135 -0.00341
V7 0.00219 0.00356 0.00072
V8 -0.00101 0.00173 -0.00152
V9 -0.00900 -0.00915 -0.00186
V10 0.04751 -0.06633 0.00936
V11 0.00999 0.00306 0.00581
V12 -0.00096 0.00590 0.00038
Ag1 -0.00017 0.00093 -0.00076
Ag2 -0.00042 0.00045 0.00005
Ag3 -0.00078 0.00177 -0.00093
Ag4 -0.00029 0.00084 0.00065
Au1 0.02760 -0.06599 0.04707
Au2 -0.00146 0.00010 0.00029
Au3 0.00036 0.00011 0.00077
Au4 -0.00075 0.00101 0.00048
Tl1 -0.00094 0.00034 -0.00031
Tl2 -0.00028 -0.00081 -0.00021

O30 moved by -0.00370 -0.00543 0.01348
O1 0.00184 0.00250 0.00122
O2 0.00355 0.00304 0.00228
O3 -0.00059 0.00117 0.00114
O4 0.00060 0.00132 0.00067
O5 0.01240 -0.00369 0.00787
O6 0.00381 0.00002 0.00027
O7 0.00044 -0.00055 0.00200
O8 -0.00213 -0.00126 0.00034
O9 0.00053 0.00038 0.00054
O10 0.00037 0.00122 0.00171
O11 0.00066 0.00077 -0.00011
O12 0.00116 -0.00074 0.00002
O13 -0.00020 0.00004 -0.00004
O14 -0.00035 -0.00080 -0.00051
O15 0.00052 0.00281 0.00008
O16 0.00116 -0.00182 0.00170
O17 -0.00057 -0.00232 0.00387
O18 -0.00508 -0.00150 0.00628
O19 -0.00239 -0.00317 0.00277
O20 0.00144 0.00058 -0.00834
O21 0.00007 0.00161 0.00086
O22 0.00037 0.00379 0.00202
O23 0.00097 -0.00084 -0.00030
O24 0.00101 -0.00235 0.00021
O25 -0.00255 0.00020 -0.00138
O26 0.00345 0.00796 -0.00513
O27 0.00028 0.00354 0.00019
O28 0.00102 -0.00029 -0.00006
O29 -0.02169 -0.00440 0.00044
O30 -0.05751 0.07501 -0.10730
O31 0.01008 0.00309 0.00233
O32 0.00664 -0.00192 -0.00490
O33 -0.00068 0.00078 -0.00086
O34 0.00377 0.00060 -0.00473
O35 0.00001 -0.00164 0.00066
O36 0.00063 -0.00068 -0.00080
K1 0.00043 -0.00159 -0.00008
K2 0.00005 -0.00002 -0.00024
V1 0.00034 0.00002 -0.00266
V2 -0.00180 -0.00095 -0.01003
V3 -0.00335 -0.00219 -0.00242
V4 -0.00077 -0.00090 0.00227
V5 0.00155 -0.00269 -0.00254
V6 0.00508 0.00025 -0.00896
V7 0.00292 0.00310 0.00196
V8 -0.00102 0.00164 -0.00122
V9 -0.00183 -0.00534 0.00148
V10 0.01411 -0.02787 0.04202
V11 0.00104 0.00084 0.00321
V12 -0.00062 0.00504 0.00148
Ag1 0.00060 0.00050 -0.00122
Ag2 -0.00025 0.00024 -0.00030
Ag3 -0.00056 0.00107 -0.00037
Ag4 -0.00017 -0.00035 0.00191
Au1 0.02569 -0.05509 0.06971
Au2 -0.00166 -0.00050 -0.00004
Au3 -0.00158 0.00091 0.00132
Au4 -0.00098 0.00053 0.00051
Tl1 -0.00121 0.00007 -0.00094
Tl2 0.00096 0.00086 0.00017

O30 moved by 0.00370 0.00543 -0.01348
O1 0.00171 0.00307 0.00035
O2 0.00228 0.00261 0.00070
O3 -0.00035 0.00233 0.00053
O4 0.00055 0.00067 -0.00027
O5 -0.01789 0.00347 -0.00965
O6 0.00323 0.00053 -0.00005
O7 0.00086 0.00021 -0.00231
O8 -0.00296 -0.00209 -0.00182
O9 0.00111 -0.00080 0.00049
O10 0.00018 0.00220 0.00119
O11 0.00097 0.00017 -0.00038
O12 0.00153 -0.00165 -0.00043
O13 0.00000 0.00054 0.00115
O14 0.00297 0.00168 0.00013
O15 0.00037 0.00266 0.00050
O16 -0.00025 0.00084 0.00084
O17 0.00277 0.00192 -0.00432
O18 0.00862 -0.00086 -0.00386
O19 0.00123 -0.00128 0.00001
O20 -0.00980 -0.00381 0.00502
O21 -0.00023 0.00278 -0.00025
O22 0.00158 -0.00082 0.00047
O23 0.00051 0.00156 0.00258
O24 0.00049 -0.00039 0.00073
O25 -0.00265 -0.00011 -0.00161
O26 -0.00058 -0.00194 0.00278
O27 0.00084 0.00049 0.00162
O28 0.00058 -0.00029 0.00122
O29 0.02472 0.00220 -0.00312
O30 0.07010 -0.08479 0.11928
O31 -0.00935 -0.00704 -0.00407
O32 -0.00236 -0.00304 0.00327
O33 -0.00020 0.00066 0.00089
O34 -0.00325 0.00581 0.00726
O35 0.00066 0.00280 0.00010
O36 0.00035 -0.00100 -0.00059
K1 -0.00038 0.00046 -0.00102
K2 -0.00004 -0.00112 0.00124
V1 0.00318 -0.00153 0.00413
V2 -0.00528 -0.00699 0.00348
V3 -0.00264 -0.00097 0.00018
V4 -0.00142 0.00046 0.00409
V5 0.00383 -0.00170 0.00158
V6 -0.01301 -0.00242 0.00432
V7 -0.00009 -0.00004 -0.00018
V8 0.00086 -0.00163 -0.00173
V9 -0.00504 -0.00384 -0.00928
V10 -0.02329 0.02371 -0.04656
V11 0.00081 0.00348 0.00073
V12 0.00007 0.00230 -0.00103
Ag1 0.00018 0.00116 -0.00152
Ag2 -0.00037 0.00032 0.00016
Ag3 -0.00044 -0.00010 -0.00057
Ag4 -0.00023 0.00018 0.00053
Au1 -0.02754 0.05841 -0.07534
Au2 -0.00117 0.00065 0.00040
Au3 -0.00125 0.00042 -0.00136
Au4 -0.00082 0.00017 0.00006
Tl1 -0.00060 0.00005 0.00155
Tl2 -0.00367 -0.00066 -0.00212

O31 moved by 0.01500 -0.00003 -0.00002
O1 0.00132 0.00314 0.00106
O2 0.00240 0.00271 0.00040
O3 -0.00044 -0.00650 0.00474
O4 0.00072 0.00140 0.00054
O5 0.02975 0.02258 -0.02774
O6 0.00558 0.00072 -0.00048
O7 -0.00915 -0.00012 0.00669
O8 0.00035 -0.00772 0.01493
O9 -0.00051 -0.00264 -0.00973
O10 0.00011 0.00328 0.00120
O11 0.00017 0.00100 -0.00015
O12 0.00157 -0.00106 -0.00084
O13 0.00016 0.00163 -0.00007
O14 -0.00033 0.00033 0.00014
O15 0.00081 0.00115 -0.00076
O16 0.00209 0.00006 0.00196
O17 -0.00219 -0.00039 -0.00510
O18 0.00011 -0.00073 0.00194
O19 -0.00514 0.00853 -0.01847
O20 -0.00182 -0.00036 -0.00104
O21 -0.00041 0.00381 -0.00010
O22 0.00025 0.00227 0.00141
O23 0.00138 -0.00052 0.00089
O24 0.00012 -0.00046 0.00099
O25 -0.00263 0.00423 0.00088
O26 0.01778 -0.01809 -0.00167
O27 0.00884 -0.01168 -0.01215
O28 0.00307 0.00021 0.00080
O29 -0.00580 -0.00750 0.02451
O30 0.02650 -0.01313 0.01587
O31 -0.19606 -0.01002 0.03613
O32 0.02664 0.01008 -0.01373
O33 -0.00450 0.00455 0.00117
O34 -0.00132 0.01194 0.00466
O35 -0.00007 0.00152 0.00055
O36 0.00000 -0.00717 -0.00318
K1 -0.00263 -0.00046 -0.00069
K2 -0.00054 -0.00052 0.00000
V1 0.04637 -0.00114 0.00179
V2 -0.00379 -0.00945 0.01053
V3 -0.00297 -0.00473 0.00202
V4 0.00161 -0.00193 0.00068
V5 -0.00327 -0.00141 0.00329
V6 0.00340 0.00043 -0.00475
V7 0.00310 -0.00096 0.00030
V8 -0.00265 -0.00015 -0.00160
V9 0.06018 -0.00773 -0.01849
V10 -0.00447 0.01213 -0.02058
V11 0.02014 0.01513 0.00788
V12 -0.00097 -0.00233 -0.00025
Ag1 0.00169 0.00195 -0.00067
Ag2 -0.00019 0.00067 0.00083
Ag3 0.00061 0.00089 -0.00039
Ag4 -0.00062 0.00103 -0.00025
Au1 -0.00267 0.00008 -0.00346
Au2 -0.00150 0.00002 0.00024
Au3 -0.00114 -0.00117 -0.00048
Au4 -0.00131 0.00006 0.00006
Tl1 -0.00187 0.00051 -0.00009
Tl2 -0.00588 0.00208 -0.00213

O31 moved by -0.01500 0.00003 0.00002
O1 0.00222 0.00245 0.00044
O2 0.00344 0.00293 0.00257
O3 -0.00063 0.01024 -0.00306
O4 0.00040 0.00059 -0.00016
O5 -0.03624 -0.02322 0.02621
O6 0.00145 -0.00016 0.00072
O7 0.01070 -0.00017 -0.00729
O8 -0.00536 0.00427 -0.01610
O9 0.00230 0.00214 0.01056
O10 0.00045 0.00016 0.00170
O11 0.00147 -0.00008 -0.00036
O12 0.00113 -0.00136 0.00040
O13 -0.00038 -0.00102 0.00120
O14 0.00294 0.00055 -0.00052
O15 0.00008 0.00430 0.00128
O16 -0.00121 -0.00105 0.00057
O17 0.00441 0.00004 0.00456
O18 0.00325 -0.00161 0.00064
O19 0.00399 -0.01277 0.02085
O20 -0.00619 -0.00303 -0.00234
O21 0.00024 0.00061 0.00065
O22 0.00169 0.00071 0.00107
O23 0.00011 0.00124 0.00139
O24 0.00139 -0.00230 -0.00003
O25 -0.00262 -0.00418 -0.00384
O26 -0.01523 0.02482 -0.00055
O27 -0.00764 0.01530 0.01370
O28 -0.00149 -0.00079 0.00039
O29 0.00816 0.00520 -0.02725
O30 -0.01918 0.00847 -0.00955
O31 0.20111 0.00643 -0.03324
O32 -0.02145 -0.01455 0.01173
O33 0.00355 -0.00326 -0.00102
O34 0.00202 -0.00598 -0.00217
O35 0.00072 -0.00030 0.00022
O36 0.00099 0.00542 0.00179
K1 0.00272 -0.00073 -0.00057
K2 0.00056 -0.00062 0.00103
V1 -0.04377 -0.00013 -0.00065
V2 -0.00341 0.00141 -0.01703
V3 -0.00306 0.00159 -0.00411
V4 -0.00377 0.00155 0.00577
V5 0.00868 -0.00312 -0.00387
V6 -0.01109 -0.00264 0.00013
V7 -0.00026 0.00401 0.00144
V8 0.00254 0.00013 -0.00127
V9 -0.06610 -0.00088 0.00842
V10 -0.00582 -0.01909 0.01663
V11 -0.01860 -0.01020 -0.00392
V12 0.00053 0.00958 0.00059
Ag1 -0.00091 -0.00026 -0.00205
Ag2 -0.00043 -0.00010 -0.00096
Ag3 -0.00163 0.00004 -0.00057
Ag4 0.00020 -0.00122 0.00269
Au1 0.00331 -0.00038 0.00135
Au2 -0.00133 0.00015 0.00012
Au3 -0.00171 0.00255 0.00042
Au4 -0.00049 0.00064 0.00050
Tl1 0.00007 -0.00042 0.00073
Tl2 0.00314 -0.00185 0.00010

O31 moved by -0.00061 0.01499 0.00003
O1 0.00231 0.00127 0.00045
O2 0.00201 0.00068 0.00022
O3 -0.00884 0.02641 -0.01317
O4 0.00175 0.00000 0.00058
O5 0.02110 0.00489 -0.01180
O6 0.00416 0.00072 -0.00043
O7 0.01234 0.00314 -0.01768
O8 -0.01294 -0.01269 -0.00502
O9 -0.00160 -0.00144 0.01809
O10 0.00027 0.00491 0.00199
O11 0.00166 0.00060 0.00039
O12 0.00086 -0.00229 0.00012
O13 0.00165 0.00137 -0.00175
O14 0.00006 -0.00037 -0.00168
O15 0.00054 0.00372 -0.00026
O16 0.00131 -0.00032 0.00141
O17 0.00297 0.00173 -0.00453
O18 0.00046 -0.00108 0.00089
O19 0.00048 -0.00109 -0.00355
O20 -0.00496 -0.00182 -0.00385
O21 0.00183 0.00188 -0.00194
O22 0.00092 0.00143 0.00090
O23 0.00098 0.00080 0.00140
O24 0.00011 0.00137 -0.00018
O25 0.00376 0.00554 0.00485
O26 -0.01723 0.01333 -0.00249
O27 -0.00777 -0.00658 0.01153
O28 0.00221 -0.00008 0.00099
O29 -0.00386 -0.00821 -0.01273
O30 0.01112 -0.00865 0.00796
O31 0.00063 -0.14743 0.07795
O32 0.01174 -0.00081 -0.00460
O33 0.00416 0.02686 -0.01484
O34 0.00479 0.00643 0.00434
O35 0.00009 0.00361 0.00104
O36 -0.00128 0.01604 0.00591
K1 0.00082 0.00092 -0.00137
K2 0.00095 -0.00045 0.00183
V1 -0.01477 0.05635 -0.02781
V2 -0.00658 -0.00833 0.00283
V3 -0.00084 0.00492 -0.00226
V4 -0.00475 0.00523 -0.00142
V5 0.00236 -0.00747 0.01060
V6 -0.00449 -0.00240 0.00190
V7 0.00082 -0.00194 0.01083
V8 -0.00165 -0.00083 0.00028
V9 -0.00024 0.02714 -0.00587
V10 -0.00358 0.03122 -0.00858
V11 0.00412 -0.02790 -0.01780
V12 -0.00603 -0.00112 0.00077
Ag1 0.00060 0.00028 -0.00193
Ag2 0.00006 -0.00071 -0.00120
Ag3 -0.00136 -0.00449 -0.00082
Ag4 0.00063 -0.00090 0.00271
Au1 0.00012 0.00106 -0.00117
Au2 -0.00130 0.00011 0.00006
Au3 -0.00141 -0.00073 -0.00041
Au4 -0.00126 -0.00065 -0.00012
Tl1 0.00001 -0.00219 0.00127
Tl2 -0.00006 -0.00091 -0.00281

O31 moved by 0.00061 -0.01499 -0.00003
O1 0.00121 0.00429 0.00116
O2 0.00380 0.00495 0.00274
O3 0.00823 -0.02376 0.01535
O4 -0.00058 0.00199 -0.00018
O5 -0.02702 -0.00478 0.00948
O6 0.00288 -0.00017 0.00067
O7 -0.01113 -0.00355 0.01746
O8 0.00805 0.00953 0.00354
O9 0.00322 0.00089 -0.01702
O10 0.00024 -0.00141 0.00094
O11 -0.00004 0.00034 -0.00088
O12 0.00182 -0.00011 -0.00053
O13 -0.00184 -0.00079 0.00284
O14 0.00252 0.00120 0.00128
O15 0.00033 0.00177 0.00085
O16 -0.00041 -0.00067 0.00113
O17 -0.00079 -0.00214 0.00405
O18 0.00295 -0.00128 0.00171
O19 -0.00159 -0.00353 0.00662
O20 -0.00302 -0.00160 0.00058
O21 -0.00197 0.00250 0.00252
O22 0.00104 0.00159 0.00162
O23 0.00049 -0.00004 0.00089
O24 0.00138 -0.00409 0.00110
O25 -0.00879 -0.00528 -0.00774
O26 0.01978 -0.00714 0.00019
O27 0.00891 0.01060 -0.00973
O28 -0.00059 -0.00051 0.00018
O29 0.00625 0.00569 0.01030
O30 -0.00323 0.00374 -0.00138
O31 0.00121 0.14279 -0.08296
O32 -0.00756 -0.00432 0.00289
O33 -0.00488 -0.02472 0.01443
O34 -0.00432 -0.00036 -0.00189
O35 0.00062 -0.00242 -0.00029
O36 0.00217 -0.01714 -0.00713
K1 -0.00074 -0.00210 0.00018
K2 -0.00095 -0.00068 -0.00084
V1 0.01851 -0.05828 0.03154
V2 -0.00052 0.00028 -0.00923
V3 -0.00513 -0.00807 0.00005
V4 0.00259 -0.00569 0.00773
V5 0.00316 0.00308 -0.01167
V6 -0.00331 0.00020 -0.00664
V7 0.00203 0.00502 -0.00888
V8 0.00151 0.00082 -0.00323
V9 -0.00691 -0.03591 -0.00172
V10 -0.00377 -0.03627 0.00623
V11 -0.00262 0.03284 0.02181
V12 0.00538 0.00847 -0.00029
Ag1 0.00017 0.00136 -0.00081
Ag2 -0.00065 0.00127 0.00101
Ag3 0.00040 0.00545 -0.00009
Ag4 -0.00103 0.00072 -0.00025
Au1 0.00057 -0.00135 -0.00109
Au2 -0.00155 0.00003 0.00029
Au3 -0.00143 0.00208 0.00034
Au4 -0.00053 0.00135 0.00067
Tl1 -0.00186 0.00232 -0.00070
Tl2 -0.00269 0.00105 0.00087

O31 moved by -0.00370 -0.00543 0.01348
O1 0.00113 0.00311 0.00680
O2 0.00199 0.00389 0.00269
O3 0.00963 -0.03442 -0.00313
O4 0.00256 0.00257 0.00102
O5 -0.05104 -0.02097 0.01062
O6 0.00215 -0.00089 0.00108
O7 -0.01861 -0.01004 0.03473
O8 0.02099 0.01210 0.01471
O9 -0.00800 0.01687 0.02270
O10 -0.00061 -0.00166 0.00155
O11 0.00012 0.00194 0.00003
O12 -0.00013 0.00243 0.00287
O13 -0.00176 -0.00238 0.00168
O14 0.00240 -0.00176 0.00070
O15 -0.00058 0.00283 0.00347
O16 0.00052 -0.00083 0.00198
O17 -0.00272 -0.00680 0.01450
O18 0.00513 -0.00233 0.00501
O19 0.00147 -0.01883 0.03391
O20 -0.00282 -0.00324 0.00309
O21 -0.00166 -0.00020 0.00702
O22 0.00105 0.00492 0.00458
O23 -0.00063 0.00199 0.00185
O24 0.00128 -0.00408 0.00030
O25 -0.00149 0.00281 -0.00805
O26 0.00270 0.00289 -0.00664
O27 -0.01172 0.02873 0.01265
O28 -0.00074 -0.00111 -0.00044
O29 0.02729 -0.00816 0.05909
O30 0.00248 -0.00165 0.00181
O31 0.08001 0.12920 -0.33577
O32 -0.02154 -0.01854 -0.00647
O33 0.00001 -0.02264 0.00452
O34 0.00062 0.00561 -0.00105
O35 0.00212 -0.00262 -0.00102
O36 0.00082 -0.00269 -0.00261
K1 -0.00005 -0.00231 0.00248
K2 -0.00158 0.00011 -0.00254
V1 0.02526 -0.05552 0.08970
V2 0.00135 0.00478 -0.01837
V3 0.00106 -0.00401 -0.01329
V4 -0.00286 -0.01002 0.00097
V5 0.00899 0.00971 -0.03254
V6 -0.00205 0.00391 -0.02248
V7 0.00319 0.00923 -0.00590
V8 0.00160 0.00078 -0.00808
V9 -0.05181 -0.00804 0.05456
V10 -0.01798 -0.01840 0.03296
V11 -0.00275 -0.00198 0.02521
V12 0.00056 0.01186 0.00777
Ag1 -0.00058 -0.00177 -0.00350
Ag2 0.00023 -0.00002 -0.00084
Ag3 0.00072 0.00405 0.00200
Ag4 -0.00041 0.00068 0.00170
Au1 0.00158 0.00065 -0.00240
Au2 -0.00250 -0.00151 -0.00048
Au3 -0.00140 0.00044 0.00001
Au4 0.00008 0.00155 0.00075
Tl1 -0.00308 0.00240 -0.00263
Tl2 0.00001 -0.00255 0.00520

O31 moved by 0.00370 0.00543 -0.01348
O1 0.00238 0.00250 -0.00520
O2 0.00383 0.00177 0.00025
O3 -0.01029 0.03671 0.00428
O4 -0.00142 -0.00054 -0.00063
O5 0.04427 0.02065 -0.01312
O6 0.00492 0.00144 -0.00083
O7 0.01966 0.00959 -0.03469
O8 -0.02517 -0.01486 -0.01577
O9 0.00953 -0.01688 -0.02160
O10 0.00115 0.00508 0.00134
O11 0.00148 -0.00098 -0.00054
O12 0.00281 -0.00479 -0.00327
O13 0.00153 0.00298 -0.00053
O14 0.00018 0.00263 -0.00105
O15 0.00146 0.00259 -0.00293
O16 0.00044 -0.00013 0.00060
O17 0.00492 0.00643 -0.01505
O18 -0.00179 0.00000 -0.00244
O19 -0.00266 0.01453 -0.03146
O20 -0.00508 -0.00012 -0.00632
O21 0.00148 0.00461 -0.00640
O22 0.00089 -0.00194 -0.00209
O23 0.00213 -0.00129 0.00043
O24 0.00021 0.00134 0.00066
O25 -0.00391 -0.00286 0.00492
O26 0.00064 0.00281 0.00439
O27 0.01304 -0.02581 -0.01104
O28 0.00239 0.00053 0.00161
O29 -0.02595 0.00578 -0.06298
O30 0.00602 -0.00348 0.00506
O31 -0.08610 -0.12888 0.33397
O32 0.02666 0.01403 0.00510
O33 -0.00099 0.02437 -0.00436
O34 0.00000 0.00089 0.00370
O35 -0.00144 0.00378 0.00178
O36 0.00017 0.00058 0.00103
K1 0.00005 0.00111 -0.00367
K2 0.00155 -0.00125 0.00349
V1 -0.01950 0.04866 -0.07820
V2 -0.00849 -0.01287 0.01209
V3 -0.00700 0.00077 0.01111
V4 0.00079 0.00935 0.00548
V5 -0.00364 -0.01409 0.03153
V6 -0.00570 -0.00617 0.01778
V7 -0.00029 -0.00617 0.00761
V8 -0.00181 -0.00077 0.00508
V9 0.05113 0.00065 -0.07079
V10 0.00929 0.01297 -0.03618
V11 0.00466 0.00782 -0.02064
V12 -0.00102 -0.00460 -0.00747
Ag1 0.00142 0.00350 0.00080
Ag2 -0.00084 0.00061 0.00074
Ag3 -0.00162 -0.00299 -0.00289
Ag4 -0.00002 -0.00082 0.00069
Au1 -0.00100 -0.00093 0.00011
Au2 -0.00034 0.00166 0.00084
Au3 -0.00143 0.00082 -0.00010
Au4 -0.00187 -0.00084 -0.00018
Tl1 0.00120 -0.00221 0.00320
Tl2 -0.00292 0.00279 -0.00719

O32 moved by 0.01500 -0.00003 -0.00002
O1 0.00110 0.00253 0.00082
O2 0.00526 0.00275 0.00334
O3 -0.00040 0.00188 -0.00016
O4 0.00039 0.00164 0.00130
O5 -0.00097 0.00047 -0.00208
O6 0.00418 -0.00080 0.00024
O7 0.00118 0.00090 -0.00285
O8 -0.00674 -0.00363 -0.00053
O9 0.00049 -0.00070 -0.00074
O10 0.00076 0.00238 0.00183
O11 0.00045 0.00119 0.00019
O12 0.00111 -0.00014 0.00046
O13 -0.00260 0.00600 -0.00591
O14 0.00173 -0.00071 -0.00020
O15 0.00112 0.00159 0.00001
O16 0.00083 -0.00009 0.00128
O17 -0.00012 -0.00108 0.00233
O18 0.00131 -0.00155 0.00400
O19 0.00081 -0.01191 0.02687
O20 -0.00855 -0.00129 -0.00920
O21 -0.00135 0.00099 0.00133
O22 0.00177 0.00131 0.00332
O23 -0.00076 0.00334 0.00120
O24 0.00068 -0.00169 0.00031
O25 -0.00536 -0.00241 -0.00171
O26 0.00413 0.00314 -0.00161
O27 -0.02809 0.04583 0.00352
O28 0.00445 0.00893 0.00407
O29 0.02157 0.00000 0.00235
O30 0.02351 -0.01237 0.00970
O31 0.02434 0.00866 -0.01650
O32 -0.35047 -0.13321 -0.16585
O33 0.01278 -0.01317 -0.00156
O34 0.00246 0.00173 -0.00019
O35 -0.00274 0.00640 0.00174
O36 0.00067 -0.00208 -0.00148
K1 0.00418 -0.00002 0.00451
K2 -0.00021 -0.00031 0.00002
V1 0.00553 -0.00220 0.00988
V2 -0.00429 -0.00358 -0.00444
V3 -0.00386 -0.00316 -0.00280
V4 0.00054 0.00000 0.00046
V5 0.00924 0.00101 -0.00461
V6 -0.00546 0.00159 -0.01051
V7 0.00468 0.00552 -0.00048
V8 -0.00021 -0.00381 0.00142
V9 0.30584 0.10694 0.14023
V10 -0.02401 -0.00356 0.00065
V11 -0.00082 0.00461 0.00702
V12 0.01767 -0.01960 -0.00439
Ag1 -0.00087 -0.00111 -0.00306
Ag2 -0.00005 0.00029 -0.00060
Ag3 -0.00040 0.00006 0.00005
Ag4 -0.00158 -0.00028 0.00221
Au1 -0.00883 0.00450 0.00334
Au2 -0.00224 -0.00085 -0.00051
Au3 -0.00187 0.00033 -0.00024
Au4 -0.00325 -0.00089 -0.00061
Tl1 -0.00135 -0.00038 -0.00015
Tl2 0.00264 0.00004 0.00300

O32 moved by -0.01500 0.00003 0.00002
O1 0.00246 0.00306 0.00075
O2 0.00056 0.00290 -0.00036
O3 -0.00053 0.00158 0.00182
O4 0.00073 0.00035 -0.00092
O5 -0.00484 -0.00052 -0.00022
O6 0.00285 0.00136 0.00000
O7 0.00010 -0.00118 0.00243
O8 0.00177 0.00035 -0.00096
O9 0.00117 0.00031 0.00176
O10 -0.00021 0.00108 0.00108
O11 0.00119 -0.00028 -0.00071
O12 0.00157 -0.00226 -0.00087
O13 0.00236 -0.00563 0.00718
O14 0.00086 0.00159 -0.00017
O15 -0.00019 0.00384 0.00052
O16 0.00006 -0.00091 0.00127
O17 0.00228 0.00070 -0.00285
O18 0.00177 -0.00077 -0.00133
O19 -0.00166 0.00772 -0.02416
O20 0.00067 -0.00209 0.00589
O21 0.00119 0.00341 -0.00069
O22 0.00016 0.00168 -0.00083
O23 0.00226 -0.00266 0.00108
O24 0.00083 -0.00108 0.00063
O25 0.00030 0.00246 -0.00147
O26 -0.00111 0.00305 -0.00064
O27 0.03043 -0.04280 -0.00144
O28 -0.00289 -0.00946 -0.00287
O29 -0.01949 -0.00226 -0.00518
O30 -0.01543 0.00732 -0.00308
O31 -0.02373 -0.01266 0.01523
O32 0.37317 0.13975 0.17650
O33 -0.01374 0.01485 0.00158
O34 -0.00187 0.00443 0.00272
O35 0.00347 -0.00532 -0.00101
O36 0.00032 0.00041 0.00008
K1 -0.00374 -0.00121 -0.00521
K2 0.00022 -0.00082 0.00097
V1 -0.00213 0.00072 -0.00853
V2 -0.00280 -0.00444 -0.00197
V3 -0.00213 -0.00002 0.00056
V4 -0.00276 -0.00048 0.00604
V5 -0.00400 -0.00550 0.00368
V6 -0.00210 -0.00386 0.00598
V7 -0.00187 -0.00240 0.00214
V8 0.00009 0.00386 -0.00444
V9 -0.33213 -0.12741 -0.16173
V10 0.01723 -0.00179 -0.00289
V11 0.00247 -0.00039 -0.00303
V12 -0.01815 0.02771 0.00506
Ag1 0.00169 0.00285 0.00037
Ag2 -0.00056 0.00027 0.00046
Ag3 -0.00060 0.00091 -0.00099
Ag4 0.00118 0.00013 0.00026
Au1 0.00925 -0.00469 -0.00542
Au2 -0.00060 0.00101 0.00086
Au3 -0.00095 0.00101 0.00017
Au4 0.00145 0.00160 0.00118
Tl1 -0.00048 0.00051 0.00076
Tl2 -0.00544 0.00021 -0.00504

O32 moved by -0.00061 0.01499 0.00003
O1 0.00093 0.00200 0.00008
O2 0.00280 0.00218 0.00124
O3 -0.00065 0.00362 0.00062
O4 0.00216 0.00100 0.00102
O5 -0.00152 0.00108 -0.00435
O6 0.00347 0.00017 -0.00014
O7 0.00128 -0.00055 -0.00168
O8 -0.00331 -0.00338 -0.00208
O9 0.00038 -0.00258 0.00156
O10 0.00050 0.00384 0.00230
O11 0.00050 0.00166 0.00093
O12 0.00113 -0.00057 0.00006
O13 -0.00128 0.01791 -0.01498
O14 -0.00008 -0.00198 -0.00194
O15 0.00017 0.00298 0.00039
O16 0.00210 -0.00011 0.00145
O17 0.00015 -0.00126 0.00132
O18 0.00337 -0.00148 0.00323
O19 -0.00838 -0.01332 0.00878
O20 -0.00550 -0.00246 -0.00491
O21 0.00023 0.00159 -0.00204
O22 0.00154 0.00200 0.00329
O23 -0.00011 0.00442 0.00172
O24 0.00000 0.00066 -0.00015
O25 -0.01161 0.00138 0.01454
O26 0.00043 0.00028 -0.00217
O27 0.02276 0.03480 0.02007
O28 0.00878 0.00792 0.00547
O29 0.02458 -0.00108 0.00505
O30 0.00680 -0.00371 0.00394
O31 0.01186 -0.00002 -0.01408
O32 -0.11827 -0.14303 -0.08131
O33 -0.02293 0.01100 -0.00196
O34 0.00125 0.00490 0.00091
O35 -0.00586 0.01348 0.00316
O36 -0.00033 -0.00106 -0.00003
K1 -0.00259 0.00113 -0.00381
K2 0.00001 -0.00015 0.00068
V1 0.00232 -0.00267 0.00749
V2 -0.00381 -0.00555 -0.00307
V3 -0.00173 -0.00132 -0.00073
V4 -0.00127 0.00246 -0.00304
V5 0.00635 -0.00064 -0.00139
V6 -0.00343 0.00281 -0.01251
V7 0.00518 0.00080 0.01033
V8 -0.00345 -0.00493 0.00542
V9 0.08833 0.10809 0.05920
V10 -0.01182 -0.00617 0.00670
V11 0.00675 0.00914 -0.00217
V12 0.01440 -0.03320 -0.01174
Ag1 -0.00082 -0.00212 -0.00317
Ag2 0.00003 -0.00002 -0.00084
Ag3 -0.00005 -0.00076 -0.00033
Ag4 -0.00091 0.00028 0.00212
Au1 -0.00415 0.00051 0.00228
Au2 -0.00213 -0.00079 -0.00040
Au3 -0.00192 -0.00024 -0.00046
Au4 -0.00323 -0.00122 -0.00073
Tl1 -0.00138 -0.00122 -0.00095
Tl2 0.00193 -0.00646 0.00181

O32 moved by 0.00061 -0.01499 -0.00003
O1 0.00260 0.00356 0.00145
O2 0.00300 0.00344 0.00171
O3 -0.00029 -0.00009 0.00104
O4 -0.00098 0.00099 -0.00062
O5 -0.00424 -0.00111 0.00198
O6 0.00358 0.00038 0.00037
O7 0.00000 0.00021 0.00133
O8 -0.00176 0.00001 0.00060
O9 0.00126 0.00212 -0.00051
O10 0.00004 -0.00034 0.00063
O11 0.00112 -0.00070 -0.00142
O12 0.00155 -0.00182 -0.00047
O13 0.00104 -0.01681 0.01561
O14 0.00267 0.00281 0.00152
O15 0.00070 0.00250 0.00019
O16 -0.00116 -0.00086 0.00111
O17 0.00205 0.00087 -0.00181
O18 0.00005 -0.00088 -0.00064
O19 0.00730 0.00879 -0.00577
O20 -0.00251 -0.00099 0.00162
O21 -0.00038 0.00278 0.00259
O22 0.00041 0.00101 -0.00079
O23 0.00159 -0.00361 0.00058
O24 0.00149 -0.00339 0.00107
O25 0.00632 -0.00137 -0.01730
O26 0.00253 0.00583 -0.00009
O27 -0.02246 -0.03132 -0.01896
O28 -0.00696 -0.00834 -0.00417
O29 -0.02222 -0.00129 -0.00780
O30 0.00107 -0.00112 0.00258
O31 -0.01074 -0.00370 0.01228
O32 0.12627 0.13651 0.08202
O33 0.02160 -0.00947 0.00193
O34 -0.00067 0.00134 0.00164
O35 0.00624 -0.01177 -0.00232
O36 0.00130 -0.00062 -0.00135
K1 0.00265 -0.00225 0.00255
K2 0.00000 -0.00098 0.00034
V1 0.00125 0.00118 -0.00599
V2 -0.00330 -0.00250 -0.00332
V3 -0.00422 -0.00181 -0.00148
V4 -0.00094 -0.00288 0.00936
V5 -0.00085 -0.00375 0.00035
V6 -0.00441 -0.00501 0.00776
V7 -0.00229 0.00232 -0.00843
V8 0.00322 0.00485 -0.00823
V9 -0.09800 -0.11611 -0.06853
V10 0.00491 0.00079 -0.00885
V11 -0.00491 -0.00474 0.00604
V12 -0.01452 0.04028 0.01209
Ag1 0.00162 0.00380 0.00045
Ag2 -0.00064 0.00057 0.00068
Ag3 -0.00093 0.00170 -0.00061
Ag4 0.00050 -0.00045 0.00033
Au1 0.00482 -0.00077 -0.00448
Au2 -0.00072 0.00094 0.00075
Au3 -0.00093 0.00155 0.00038
Au4 0.00140 0.00190 0.00128
Tl1 -0.00045 0.00131 0.00154
Tl2 -0.00468 0.00655 -0.00377

O32 moved by -0.00370 -0.00543 0.01348
O1 0.00106 0.00170 0.00314
O2 0.00407 0.00241 0.00262
O3 -0.00032 0.00048 0.00088
O4 0.00103 0.00144 0.00109
O5 -0.00356 -0.00071 -0.00132
O6 0.00471 -0.00044 0.00069
O7 -0.00045 -0.00269 0.00517
O8 -0.00608 -0.00347 0.00061
O9 -0.00006 -0.00063 0.00119
O10 0.00027 0.00183 0.00185
O11 0.00029 0.00180 0.00089
O12 0.00121 -0.00104 0.00006
O13 0.00100 -0.01020 0.00484
O14 0.00152 -0.00007 -0.00033
O15 -0.00056 0.00415 0.00158
O16 -0.00015 -0.00066 0.00117
O17 0.00188 -0.00143 0.00297
O18 0.00485 -0.00208 0.00124
O19 0.01310 0.00025 0.01775
O20 -0.00319 -0.00346 0.00364
O21 0.00017 0.00145 0.00130
O22 0.00099 0.00278 0.00157
O23 0.00055 -0.00073 0.00092
O24 0.00101 -0.00182 0.00011
O25 -0.01020 0.00827 0.01014
O26 0.00150 0.00315 -0.00188
O27 -0.00394 0.00535 -0.00326
O28 0.00069 0.00025 -0.00058
O29 0.00343 -0.00130 -0.00086
O30 -0.00103 0.00205 -0.00179
O31 -0.02157 -0.00923 -0.00240
O32 -0.01451 0.00340 -0.08376
O33 0.00126 0.00163 -0.00396
O34 0.00041 0.00335 0.00114
O35 0.00048 0.00064 0.00021
O36 0.00006 -0.00009 -0.00075
K1 0.00582 -0.00099 0.00648
K2 0.00008 -0.00009 -0.00019
V1 0.00660 0.00321 -0.00378
V2 -0.00476 -0.00276 -0.00560
V3 -0.00337 -0.00110 -0.00286
V4 0.00037 0.00071 -0.00298
V5 0.00463 -0.00053 -0.01016
V6 -0.00917 -0.00128 -0.00445
V7 -0.00034 0.00315 0.00178
V8 0.00148 0.00242 -0.00498
V9 0.02664 -0.00531 0.03871
V10 0.00113 -0.00336 0.00531
V11 0.00356 0.00031 0.00317
V12 -0.00234 -0.00142 0.01014
Ag1 0.00037 0.00073 -0.00150
Ag2 -0.00023 -0.00006 -0.00035
Ag3 -0.00036 0.00057 -0.00022
Ag4 -0.00044 -0.00038 0.00171
Au1 -0.00256 -0.00254 0.00431
Au2 -0.00181 -0.00047 -0.00011
Au3 -0.00135 0.00069 -0.00003
Au4 -0.00097 0.00017 0.00002
Tl1 -0.00092 -0.00033 -0.00037
Tl2 -0.00201 0.00240 0.00013

O32 moved by 0.00370 0.00543 -0.01348
O1 0.00247 0.00387 -0.00155
O2 0.00175 0.00323 0.00036
O3 -0.00061 0.00297 0.00077
O4 0.00014 0.00056 -0.00069
O5 -0.00223 0.00067 -0.00103
O6 0.00233 0.00099 -0.00046
O7 0.00171 0.00239 -0.00557
O8 0.00095 0.00009 -0.00203
O9 0.00169 0.00021 -0.00017
O10 0.00026 0.00161 0.00105
O11 0.00134 -0.00083 -0.00137
O12 0.00147 -0.00134 -0.00047
O13 -0.00127 0.01109 -0.00383
O14 0.00108 0.00095 -0.00005
O15 0.00145 0.00130 -0.00104
O16 0.00107 -0.00033 0.00139
O17 0.00028 0.00105 -0.00352
O18 -0.00158 -0.00024 0.00139
O19 -0.01477 -0.00481 -0.01531
O20 -0.00482 0.00012 -0.00711
O21 -0.00034 0.00294 -0.00069
O22 0.00097 0.00020 0.00094
O23 0.00092 0.00150 0.00137
O24 0.00049 -0.00093 0.00085
O25 0.00488 -0.00794 -0.01293
O26 0.00147 0.00301 -0.00038
O27 0.00492 -0.00097 0.00509
O28 0.00087 -0.00090 0.00172
O29 -0.00077 -0.00100 -0.00183
O30 0.00897 -0.00696 0.00841
O31 0.02213 0.00531 0.00067
O32 0.01590 -0.01042 0.07998
O33 -0.00196 -0.00030 0.00398
O34 0.00020 0.00284 0.00138
O35 0.00023 0.00051 0.00054
O36 0.00091 -0.00157 -0.00066
K1 -0.00545 -0.00020 -0.00748
K2 -0.00008 -0.00104 0.00119
V1 -0.00299 -0.00462 0.00523
V2 -0.00235 -0.00525 -0.00078
V3 -0.00260 -0.00207 0.00061
V4 -0.00256 -0.00116 0.00928
V5 0.00083 -0.00389 0.00930
V6 0.00156 -0.00092 -0.00029
V7 0.00321 -0.00007 -0.00004
V8 -0.00164 -0.00247 0.00205
V9 -0.03023 -0.00228 -0.04416
V10 -0.00801 -0.00205 -0.00735
V11 -0.00174 0.00395 0.00081
V12 0.00169 0.00884 -0.00969
Ag1 0.00040 0.00092 -0.00125
Ag2 -0.00037 0.00062 0.00020
Ag3 -0.00064 0.00039 -0.00070
Ag4 0.00005 0.00022 0.00073
Au1 0.00334 0.00223 -0.00674
Au2 -0.00104 0.00061 0.00046
Au3 -0.00149 0.00063 -0.00004
Au4 -0.00081 0.00054 0.00055
Tl1 -0.00091 0.00044 0.00099
Tl2 -0.00073 -0.00221 -0.00205

O33 moved by 0.01500 -0.00003 -0.00002
O1 -0.00018 0.00227 -0.00496
O2 0.00395 0.00398 0.00150
O3 -0.00100 0.00328 0.00152
O4 -0.00016 0.00107 0.00054
O5 -0.00278 0.00205 -0.00190
O6 0.00422 0.00041 0.00046
O7 0.00031 0.00183 -0.00169
O8 -0.00354 -0.00156 -0.00051
O9 -0.00425 0.01231 -0.02026
O10 0.00122 0.00294 0.00202
O11 -0.00079 0.00144 -0.00015
O12 0.00190 -0.00172 -0.00198
O13 0.03415 0.02564 -0.03643
O14 0.00158 -0.00706 0.01589
O15 0.00049 0.00224 -0.00034
O16 0.00262 0.00062 0.00041
O17 0.00046 0.00046 -0.00083
O18 0.00191 -0.00087 0.00169
O19 0.00049 -0.00431 -0.00812
O20 -0.00374 -0.00228 -0.00244
O21 -0.00520 0.00246 0.00204
O22 0.00069 0.00190 0.00126
O23 0.00041 0.00165 0.00069
O24 -0.00093 -0.00585 0.00474
O25 -0.00897 -0.00776 0.02516
O26 0.02515 0.01609 -0.01099
O27 -0.00054 -0.00413 -0.00102
O28 0.02662 -0.00747 0.00429
O29 0.00022 0.00185 0.00114
O30 0.00504 -0.00130 0.00375
O31 -0.00350 0.00251 0.00033
O32 0.01552 -0.02454 -0.00417
O33 -0.17922 -0.03021 0.04525
O34 -0.00029 0.00554 0.00215
O35 -0.00107 0.01043 0.00490
O36 0.00763 -0.01573 -0.01453
K1 -0.00199 -0.00005 -0.00121
K2 -0.00050 -0.00053 0.00041
V1 0.00331 -0.00408 -0.00013
V2 -0.00413 -0.00634 -0.00263
V3 -0.00736 -0.00348 0.00632
V4 0.00548 0.00172 0.00064
V5 0.00195 -0.00382 0.00425
V6 -0.00168 -0.00243 -0.00396
V7 0.03674 0.00685 -0.00164
V8 -0.00172 -0.00434 0.01278
V9 0.01422 0.01161 0.00291
V10 -0.00235 -0.01126 -0.00370
V11 0.05661 0.00265 -0.01510
V12 -0.00301 0.02009 -0.00513
Ag1 0.00102 0.00155 -0.00084
Ag2 -0.00070 0.00107 0.00116
Ag3 0.00034 0.00244 -0.00069
Ag4 -0.00347 0.00209 0.00107
Au1 -0.00118 0.00013 -0.00061
Au2 -0.00163 0.00009 0.00019
Au3 -0.00194 0.00033 -0.00033
Au4 -0.00330 -0.00144 -0.00075
Tl1 -0.00088 -0.00040 -0.00077
Tl2 -0.00230 -0.00057 -0.00160

O33 moved by -0.01500 0.00003 0.00002
O1 0.00370 0.00328 0.00654
O2 0.00187 0.00165 0.00149
O3 0.00006 0.00023 0.00014
O4 0.00132 0.00091 -0.00015
O5 -0.00298 -0.00212 -0.00044
O6 0.00282 0.00014 -0.00022
O7 0.00096 -0.00217 0.00138
O8 -0.00153 -0.00180 -0.00096
O9 0.00584 -0.01299 0.02172
O10 -0.00069 0.00057 0.00091
O11 0.00244 -0.00052 -0.00035
O12 0.00077 -0.00068 0.00161
O13 -0.03373 -0.02451 0.03666
O14 0.00100 0.00791 -0.01650
O15 0.00037 0.00327 0.00093
O16 -0.00173 -0.00161 0.00215
O17 0.00173 -0.00085 0.00035
O18 0.00151 -0.00146 0.00090
O19 -0.00177 -0.00009 0.01103
O20 -0.00425 -0.00113 -0.00085
O21 0.00472 0.00189 -0.00115
O22 0.00126 0.00111 0.00124
O23 0.00105 -0.00091 0.00161
O24 0.00257 0.00287 -0.00376
O25 0.00363 0.00785 -0.02832
O26 -0.02320 -0.01058 0.00904
O27 0.00163 0.00817 0.00280
O28 -0.02445 0.00674 -0.00314
O29 0.00214 -0.00409 -0.00395
O30 0.00282 -0.00354 0.00277
O31 0.00455 -0.00613 -0.00215
O32 -0.01097 0.01898 0.00250
O33 0.17450 0.03147 -0.04961
O34 0.00090 0.00062 0.00038
O35 0.00165 -0.00893 -0.00406
O36 -0.00672 0.01449 0.01345
K1 0.00211 -0.00111 -0.00002
K2 0.00050 -0.00060 0.00059
V1 0.00025 0.00265 0.00158
V2 -0.00298 -0.00171 -0.00382
V3 0.00143 0.00045 -0.00883
V4 -0.00779 -0.00217 0.00576
V5 0.00354 -0.00065 -0.00527
V6 -0.00612 0.00014 -0.00075
V7 -0.03292 -0.00404 0.00384
V8 0.00169 0.00439 -0.01568
V9 -0.02067 -0.02123 -0.01062
V10 -0.00461 0.00607 0.00163
V11 -0.05512 0.00109 0.02114
V12 0.00548 -0.01095 0.00743
Ag1 -0.00024 0.00013 -0.00190
Ag2 0.00010 -0.00053 -0.00136
Ag3 -0.00134 -0.00153 -0.00021
Ag4 0.00304 -0.00232 0.00144
Au1 0.00188 -0.00043 -0.00162
Au2 -0.00121 0.00005 0.00016
Au3 -0.00090 0.00100 0.00026
Au4 0.00146 0.00211 0.00129
Tl1 -0.00095 0.00050 0.00135
Tl2 -0.00045 0.00073 -0.00035

O33 moved by -0.00061 0.01499 0.00003
O1 0.00382 0.00511 -0.00499
O2 0.00248 0.00210 -0.00024
O3 -0.00126 0.00451 0.00073
O4 -0.00015 0.00121 -0.00058
O5 -0.00127 0.00149 -0.00320
O6 0.00386 0.00020 -0.00002
O7 0.00242 -0.00041 -0.00275
O8 -0.00402 -0.00246 -0.00204
O9 0.00090 0.00306 -0.00737
O10 0.00063 0.00265 0.00164
O11 0.00061 0.00063 -0.00060
O12 0.00160 -0.00011 -0.00215
O13 0.02426 0.00596 -0.01465
O14 -0.00812 -0.01113 -0.00434
O15 0.00003 0.00244 0.00042
O16 0.00218 0.00022 0.00094
O17 0.00157 -0.00146 -0.00048
O18 0.00255 -0.00242 0.00174
O19 -0.00300 -0.00298 0.01465
O20 -0.00455 -0.00356 -0.00224
O21 0.01194 0.00478 -0.01515
O22 0.00145 0.00156 0.00209
O23 0.00075 0.00235 0.00153
O24 -0.00600 0.02736 -0.01206
O25 -0.00958 -0.00737 -0.01301
O26 0.01386 0.00657 -0.00441
O27 -0.00005 0.01463 0.00386
O28 0.01166 -0.00154 0.00335
O29 0.00714 0.00442 0.00529
O30 0.00476 -0.00208 0.00370
O31 0.00451 0.02351 -0.01525
O32 -0.01223 0.00801 0.00046
O33 -0.02477 -0.14476 0.09805
O34 -0.00012 0.00717 0.00233
O35 0.00777 0.00671 0.00619
O36 -0.00647 -0.00824 0.00958
K1 0.00021 -0.00024 0.00003
K2 0.00095 -0.00048 0.00171
V1 0.00271 -0.00429 0.00924
V2 -0.00461 -0.00464 -0.00125
V3 -0.00363 -0.00518 0.01014
V4 -0.00174 -0.00223 0.00806
V5 0.00426 0.00213 -0.00158
V6 -0.00700 0.00495 -0.00690
V7 -0.00655 0.05505 -0.03500
V8 -0.00495 -0.00371 0.00507
V9 -0.00070 -0.03661 -0.02128
V10 -0.00827 -0.00989 -0.00190
V11 0.01033 0.03203 -0.00243
V12 -0.00578 0.03508 -0.00494
Ag1 -0.00027 -0.00237 -0.00126
Ag2 -0.00032 -0.00029 -0.00045
Ag3 0.00173 -0.00451 -0.00366
Ag4 -0.00125 0.00168 -0.00041
Au1 0.00093 0.00017 -0.00217
Au2 -0.00145 -0.00013 0.00006
Au3 -0.00159 -0.00049 -0.00057
Au4 -0.00113 -0.00131 -0.00044
Tl1 -0.00059 -0.00040 -0.00023
Tl2 -0.00049 -0.00238 -0.00080

O33 moved by 0.00061 -0.01499 -0.00003
O1 -0.00027 0.00049 0.00651
O2 0.00334 0.00354 0.00320
O3 0.00034 -0.00106 0.00095
O4 0.00127 0.00079 0.00096
O5 -0.00453 -0.00153 0.00091
O6 0.00319 0.00036 0.00026
O7 -0.00116 0.00009 0.00241
O8 -0.00101 -0.00084 0.00058
O9 0.00065 -0.00336 0.00813
O10 -0.00009 0.00079 0.00126
O11 0.00102 0.00029 0.00009
O12 0.00109 -0.00229 0.00171
O13 -0.02435 -0.00556 0.01577
O14 0.01060 0.01181 0.00399
O15 0.00086 0.00302 0.00014
O16 -0.00128 -0.00119 0.00161
O17 0.00064 0.00109 -0.00009
O18 0.00084 0.00007 0.00081
O19 0.00183 -0.00141 -0.01192
O20 -0.00343 0.00015 -0.00105
O21 -0.01204 -0.00035 0.01563
O22 0.00051 0.00140 0.00039
O23 0.00076 -0.00164 0.00075
O24 0.00730 -0.02917 0.01238
O25 0.00430 0.00769 0.00968
O26 -0.01094 -0.00037 0.00223
O27 0.00118 -0.01102 -0.00213
O28 -0.01009 0.00104 -0.00219
O29 -0.00501 -0.00688 -0.00819
O30 0.00306 -0.00272 0.00283
O31 -0.00370 -0.02804 0.01402
O32 0.01679 -0.01308 -0.00206
O33 0.02269 0.14584 -0.09522
O34 0.00069 -0.00096 0.00022
O35 -0.00686 -0.00530 -0.00527
O36 0.00741 0.00661 -0.01086
K1 -0.00012 -0.00095 -0.00125
K2 -0.00094 -0.00066 -0.00069
V1 0.00083 0.00283 -0.00798
V2 -0.00250 -0.00337 -0.00513
V3 -0.00242 0.00199 -0.01225
V4 -0.00043 0.00176 -0.00159
V5 0.00118 -0.00655 0.00066
V6 -0.00082 -0.00712 0.00234
V7 0.00953 -0.05158 0.03461
V8 0.00478 0.00371 -0.00801
V9 -0.00588 0.02751 0.01364
V10 0.00154 0.00454 -0.00033
V11 -0.00813 -0.02779 0.00619
V12 0.00592 -0.02774 0.00562
Ag1 0.00105 0.00399 -0.00143
Ag2 -0.00030 0.00084 0.00030
Ag3 -0.00270 0.00547 0.00266
Ag4 0.00084 -0.00186 0.00283
Au1 -0.00023 -0.00047 -0.00006
Au2 -0.00138 0.00029 0.00030
Au3 -0.00123 0.00182 0.00051
Au4 -0.00065 0.00201 0.00100
Tl1 -0.00123 0.00052 0.00084
Tl2 -0.00230 0.00258 -0.00119

O33 moved by -0.00370 -0.00543 0.01348
O1 -0.00277 -0.00434 0.01827
O2 0.00245 0.00194 0.00485
O3 0.00040 -0.00120 0.00012
O4 0.00536 0.00001 0.00357
O5 -0.00410 -0.00297 -0.00084
O6 0.00300 0.00030 0.00037
O7 -0.00133 -0.00312 0.00744
O8 -0.00167 -0.00376 0.00002
O9 0.00450 -0.02137 0.03753
O10 -0.00133 0.00438 0.00273
O11 0.00152 0.00141 0.00179
O12 -0.00014 -0.00306 0.00589
O13 -0.05134 -0.02496 0.02211
O14 0.02648 0.01439 0.02338
O15 -0.00088 0.00587 0.00290
O16 -0.00317 -0.00193 0.00178
O17 0.00049 0.00015 0.00580
O18 0.00261 0.00098 0.00237
O19 -0.00861 0.00984 0.01637
O20 -0.00495 0.00008 -0.00081
O21 -0.02401 -0.00541 0.03305
O22 0.00026 0.00503 0.00249
O23 -0.00061 -0.00143 0.00115
O24 0.01072 -0.03867 -0.00346
O25 0.02823 -0.00360 0.05399
O26 -0.02876 -0.01564 -0.00788
O27 0.00064 0.00045 -0.00049
O28 -0.00213 0.00077 -0.00114
O29 0.00290 0.00150 -0.00719
O30 0.00349 -0.00412 0.00163
O31 0.00106 -0.02561 0.00346
O32 0.00231 -0.00217 -0.00543
O33 0.09987 0.14863 -0.37413
O34 0.00203 -0.00278 -0.00115
O35 0.00062 0.00177 -0.00331
O36 -0.01154 0.02844 0.01634
K1 0.00138 0.00040 -0.00092
K2 -0.00197 0.00020 -0.00233
V1 0.00236 0.00780 -0.00491
V2 -0.00199 -0.00425 -0.00994
V3 0.00479 0.01066 -0.03292
V4 -0.00228 0.00760 -0.01697
V5 0.00667 -0.00518 -0.01243
V6 -0.00247 -0.01544 -0.00650
V7 0.01692 -0.04989 0.08858
V8 0.01053 0.00694 -0.01795
V9 -0.00729 -0.00966 0.01400
V10 -0.00440 0.01080 0.00977
V11 -0.06028 -0.00960 0.08242
V12 -0.00593 -0.01073 0.03944
Ag1 0.00077 0.00344 -0.00272
Ag2 0.00076 -0.00073 -0.00301
Ag3 -0.00176 -0.00064 0.00457
Ag4 -0.00155 -0.00163 0.00740
Au1 0.00069 -0.00074 -0.00013
Au2 -0.00240 -0.00097 -0.00040
Au3 -0.00121 0.00196 0.00061
Au4 -0.00028 0.00014 0.00055
Tl1 -0.00177 -0.00125 -0.00085
Tl2 -0.00095 0.00107 0.00116

O33 moved by 0.00370 0.00543 -0.01348
O1 0.00636 0.00992 -0.01668
O2 0.00331 0.00363 -0.00194
O3 -0.00132 0.00467 0.00152
O4 -0.00415 0.00198 -0.00317
O5 -0.00166 0.00288 -0.00151
O6 0.00403 0.00024 -0.00016
O7 0.00265 0.00275 -0.00781
O8 -0.00339 0.00041 -0.00153
O9 -0.00282 0.02063 -0.03593
O10 0.00185 -0.00097 0.00015
O11 0.00015 -0.00047 -0.00229
O12 0.00281 0.00075 -0.00627
O13 0.05228 0.02589 -0.02083
O14 -0.02488 -0.01411 -0.02438
O15 0.00176 -0.00039 -0.00233
O16 0.00411 0.00092 0.00081
O17 0.00174 -0.00059 -0.00634
O18 0.00079 -0.00339 0.00018
O19 0.00746 -0.01452 -0.01340
O20 -0.00304 -0.00351 -0.00244
O21 0.02419 0.00991 -0.03293
O22 0.00173 -0.00208 0.00003
O23 0.00209 0.00219 0.00118
O24 -0.00961 0.03733 0.00501
O25 -0.03240 0.00390 -0.05629
O26 0.03060 0.02127 0.00516
O27 0.00049 0.00401 0.00241
O28 0.00285 -0.00111 0.00218
O29 -0.00035 -0.00361 0.00457
O30 0.00432 -0.00074 0.00488
O31 0.00002 0.02161 -0.00534
O32 0.00155 -0.00229 0.00392
O33 -0.09489 -0.15166 0.37517
O34 -0.00143 0.00901 0.00368
O35 -0.00008 -0.00092 0.00389
O36 0.01221 -0.02869 -0.01736
K1 -0.00121 -0.00160 -0.00026
K2 0.00203 -0.00134 0.00338
V1 0.00114 -0.00920 0.00645
V2 -0.00514 -0.00367 0.00361
V3 -0.01070 -0.01382 0.03068
V4 -0.00004 -0.00806 0.02348
V5 -0.00122 0.00084 0.01140
V6 -0.00547 0.01355 0.00176
V7 -0.01453 0.05926 -0.09960
V8 -0.01070 -0.00688 0.01483
V9 0.00047 -0.00116 -0.02236
V10 -0.00258 -0.01600 -0.01176
V11 0.05535 0.01083 -0.06767
V12 0.00790 0.01826 -0.03826
Ag1 -0.00004 -0.00194 -0.00002
Ag2 -0.00134 0.00122 0.00276
Ag3 0.00072 0.00155 -0.00554
Ag4 0.00123 0.00138 -0.00500
Au1 0.00006 0.00044 -0.00215
Au2 -0.00043 0.00111 0.00075
Au3 -0.00161 -0.00066 -0.00068
Au4 -0.00142 0.00062 0.00005
Tl1 -0.00006 0.00136 0.00151
Tl2 -0.00175 -0.00090 -0.00313

O34 moved by 0.01500 -0.00003 -0.00002
O1 0.00203 0.00276 0.00087
O2 0.00236 0.00233 0.00066
O3 0.00145 0.00556 0.00496
O4 0.00054 0.00101 0.00020
O5 -0.00619 -0.00165 -0.01667
O6 0.00346 0.00013 -0.00029
O7 -0.00005 -0.00043 0.00020
O8 -0.00153 -0.00096 -0.00049
O9 0.00043 0.00011 0.00019
O10 -0.00016 0.00316 0.00244
O11 0.00076 0.00062 -0.00023
O12 0.00124 -0.00073 0.00062
O13 0.00061 0.00034 0.00083
O14 0.00016 0.00006 -0.00065
O15 0.00047 0.00293 0.00044
O16 -0.00530 0.00176 0.00269
O17 0.00113 0.00015 -0.00183
O18 0.00072 -0.00143 0.00124
O19 -0.00015 -0.00210 0.00011
O20 -0.00254 -0.00154 -0.00067
O21 0.00072 0.00235 -0.00071
O22 0.00064 0.00305 0.00070
O23 -0.00002 0.00022 0.00135
O24 0.00100 -0.00679 -0.00079
O25 -0.00307 0.00017 -0.00142
O26 -0.00147 -0.00073 -0.00361
O27 0.00427 0.00863 0.00217
O28 0.00143 -0.00041 0.00066
O29 -0.00454 0.00557 0.00079
O30 0.01747 -0.02409 0.00206
O31 -0.00113 0.00261 0.00090
O32 0.00428 -0.00146 0.00032
O33 -0.00106 0.00028 0.00163
O34 -0.11066 -0.02097 -0.01651
O35 0.00083 0.00073 0.00041
O36 0.00067 0.00014 -0.00111
K1 -0.00064 -0.00021 0.00004
K2 0.00018 -0.00043 0.00045
V1 0.00390 -0.00421 -0.00179
V2 -0.00433 -0.00687 0.00194
V3 -0.00245 -0.00140 0.00026
V4 -0.00092 -0.00059 0.00317
V5 0.00105 -0.00235 -0.00078
V6 -0.00316 -0.00166 -0.00114
V7 0.00072 0.00489 0.00163
V8 -0.00344 0.00167 -0.00220
V9 -0.00348 -0.01026 -0.00476
V10 0.04202 -0.03921 -0.00991
V11 0.00495 0.00282 0.00226
V12 -0.00114 0.00346 -0.00042
Ag1 -0.00176 0.00227 -0.00150
Ag2 -0.00033 0.00025 0.00016
Ag3 -0.00259 0.00030 -0.00065
Ag4 0.00047 0.00079 0.00127
Au1 -0.00147 0.00074 -0.00275
Au2 -0.00161 0.00021 0.00011
Au3 0.06929 0.06865 0.03570
Au4 -0.00056 0.00069 -0.00048
Tl1 -0.00104 0.00007 0.00006
Tl2 -0.00250 -0.00094 -0.00207

O34 moved by -0.01500 0.00003 0.00002
O1 0.00151 0.00282 0.00071
O2 0.00344 0.00330 0.00228
O3 -0.00234 -0.00204 -0.00322
O4 0.00061 0.00099 0.00019
O5 0.00053 0.00154 0.01411
O6 0.00360 0.00043 0.00053
O7 0.00130 0.00011 -0.00055
O8 -0.00351 -0.00237 -0.00097
O9 0.00120 -0.00052 0.00082
O10 0.00069 0.00030 0.00046
O11 0.00086 0.00031 -0.00027
O12 0.00144 -0.00163 -0.00100
O13 -0.00081 0.00026 0.00028
O14 0.00243 0.00080 0.00026
O15 0.00041 0.00254 0.00011
O16 0.00630 -0.00300 -0.00028
O17 0.00105 -0.00052 0.00128
O18 0.00266 -0.00091 0.00133
O19 -0.00106 -0.00234 0.00265
O20 -0.00548 -0.00188 -0.00266
O21 -0.00087 0.00206 0.00128
O22 0.00130 -0.00004 0.00176
O23 0.00153 0.00052 0.00094
O24 0.00051 0.00393 0.00172
O25 -0.00214 -0.00006 -0.00156
O26 0.00432 0.00649 0.00119
O27 -0.00301 -0.00446 -0.00035
O28 0.00020 -0.00017 0.00052
O29 0.00665 -0.00806 -0.00351
O30 -0.01025 0.01980 0.00429
O31 0.00223 -0.00633 -0.00247
O32 -0.00006 -0.00355 -0.00195
O33 0.00015 0.00116 -0.00156
O34 0.11175 0.03163 0.02127
O35 -0.00014 0.00044 0.00034
O36 0.00029 -0.00181 -0.00032
K1 0.00072 -0.00098 -0.00127
K2 -0.00018 -0.00072 0.00056
V1 -0.00031 0.00275 0.00311
V2 -0.00283 -0.00120 -0.00822
V3 -0.00351 -0.00177 -0.00247
V4 -0.00127 0.00014 0.00319
V5 0.00442 -0.00208 -0.00010
V6 -0.00460 -0.00056 -0.00356
V7 0.00213 -0.00180 0.00016
V8 0.00328 -0.00175 -0.00075
V9 -0.00319 0.00108 -0.00287
V10 -0.04782 0.03264 0.00745
V11 -0.00285 0.00148 0.00172
V12 0.00057 0.00386 0.00083
Ag1 0.00255 -0.00062 -0.00132
Ag2 -0.00027 0.00032 -0.00029
Ag3 0.00155 0.00065 -0.00031
Ag4 -0.00090 -0.00100 0.00115
Au1 0.00224 -0.00100 0.00059
Au2 -0.00122 -0.00006 0.00027
Au3 -0.07346 -0.07026 -0.03720
Au4 -0.00124 0.00001 0.00105
Tl1 -0.00079 0.00005 0.00056
Tl2 -0.00032 0.00116 0.00012

O34 moved by -0.00061 0.01499 0.00003
O1 0.00235 0.00170 0.00747
O2 0.00469 0.00504 0.00485
O3 -0.00074 -0.00661 -0.00465
O4 0.00171 0.00131 0.00156
O5 -0.01027 -0.00660 0.03959
O6 0.00105 -0.00011 -0.00043
O7 0.00140 0.00082 0.00039
O8 -0.00255 -0.00161 0.00022
O9 0.00165 -0.00028 0.00424
O10 0.00270 -0.00632 -0.00321
O11 0.00142 -0.00059 0.00008
O12 0.00115 -0.00049 0.00038
O13 0.00235 0.00366 -0.00360
O14 0.00596 0.00661 0.00109
O15 0.00111 0.00183 -0.00050
O16 0.02034 0.00414 0.00963
O17 0.00256 0.00145 -0.00200
O18 0.00162 -0.00089 -0.00073
O19 0.00053 0.00059 -0.00019
O20 -0.00498 0.00097 -0.00257
O21 0.00100 0.00371 0.00374
O22 0.00213 -0.00677 -0.00217
O23 0.00086 -0.00099 0.00102
O24 -0.00617 0.01266 0.00579
O25 0.00026 0.00148 -0.00068
O26 0.01207 0.02331 0.00988
O27 0.00205 -0.00594 0.00039
O28 0.00123 0.00095 0.00048
O29 0.02133 0.03775 -0.03428
O30 -0.03674 0.00662 -0.00745
O31 0.00962 0.00163 0.00574
O32 0.00064 -0.00083 -0.00026
O33 0.00207 0.00493 -0.00427
O34 -0.01696 -0.41751 -0.12533
O35 0.00018 0.00158 -0.00043
O36 -0.00026 0.00343 0.00161
K1 0.00173 -0.00171 -0.00274
K2 0.00020 -0.00217 -0.00048
V1 -0.00498 0.00730 -0.00368
V2 0.00262 0.00849 -0.01456
V3 -0.00583 -0.00417 -0.00750
V4 -0.00281 0.00137 -0.00143
V5 0.00409 -0.00305 0.00174
V6 -0.00764 -0.00395 0.02110
V7 -0.00103 -0.01264 -0.00155
V8 -0.01466 -0.00238 -0.00799
V9 -0.01310 -0.00202 -0.00223
V10 -0.03667 0.25570 0.07594
V11 -0.01431 -0.00825 -0.00547
V12 -0.00153 -0.00054 0.00352
Ag1 0.00334 0.00182 -0.00331
Ag2 -0.00012 0.00043 -0.00019
Ag3 -0.00003 0.00155 -0.00187
Ag4 0.00069 -0.00565 0.00344
Au1 0.00182 -0.00144 0.00109
Au2 -0.00092 0.00057 0.00144
Au3 0.06334 0.09396 0.04010
Au4 0.00032 0.00125 -0.00121
Tl1 -0.00100 0.00111 0.00166
Tl2 -0.00093 0.00377 -0.00115

O34 moved by 0.00061 -0.01499 -0.00003
O1 0.00121 0.00389 -0.00591
O2 0.00114 0.00061 -0.00187
O3 -0.00020 0.00994 0.00619
O4 -0.00053 0.00068 -0.00116
O5 0.00449 0.00583 -0.04136
O6 0.00595 0.00066 0.00064
O7 -0.00011 -0.00113 -0.00078
O8 -0.00252 -0.00176 -0.00168
O9 0.00000 -0.00016 -0.00316
O10 -0.00211 0.00962 0.00606
O11 0.00021 0.00153 -0.00058
O12 0.00153 -0.00188 -0.00079
O13 -0.00255 -0.00308 0.00475
O14 -0.00329 -0.00565 -0.00146
O15 -0.00022 0.00362 0.00104
O16 -0.01993 -0.00536 -0.00741
O17 -0.00034 -0.00181 0.00142
O18 0.00174 -0.00147 0.00325
O19 -0.00170 -0.00503 0.00296
O20 -0.00304 -0.00436 -0.00075
O21 -0.00116 0.00068 -0.00313
O22 -0.00013 0.00952 0.00460
O23 0.00061 0.00179 0.00130
O24 0.00762 -0.01532 -0.00483
O25 -0.00539 -0.00136 -0.00230
O26 -0.00893 -0.01665 -0.01192
O27 -0.00097 0.00968 0.00141
O28 0.00039 -0.00153 0.00070
O29 -0.01843 -0.03921 0.03029
O30 0.04311 -0.01144 0.01333
O31 -0.00846 -0.00551 -0.00731
O32 0.00350 -0.00420 -0.00139
O33 -0.00291 -0.00345 0.00426
O34 0.02857 0.40728 0.12344
O35 0.00046 -0.00034 0.00119
O36 0.00123 -0.00494 -0.00295
K1 -0.00163 0.00051 0.00147
K2 -0.00020 0.00101 0.00148
V1 0.00848 -0.00849 0.00515
V2 -0.00968 -0.01632 0.00815
V3 -0.00012 0.00099 0.00524
V4 0.00056 -0.00182 0.00777
V5 0.00141 -0.00136 -0.00258
V6 -0.00020 0.00185 -0.02527
V7 0.00388 0.01550 0.00329
V8 0.01440 0.00227 0.00498
V9 0.00626 -0.00677 -0.00542
V10 0.02524 -0.23723 -0.06875
V11 0.01592 0.01232 0.00922
V12 0.00096 0.00777 -0.00311
Ag1 -0.00238 -0.00030 0.00042
Ag2 -0.00048 0.00013 0.00005
Ag3 -0.00069 -0.00111 0.00130
Ag4 -0.00110 0.00538 -0.00099
Au1 -0.00108 0.00107 -0.00322
Au2 -0.00192 -0.00041 -0.00104
Au3 -0.07171 -0.09957 -0.04408
Au4 -0.00211 -0.00054 0.00176
Tl1 -0.00082 -0.00098 -0.00101
Tl2 -0.00182 -0.00353 -0.00085

O34 moved by -0.00370 -0.00543 0.01348
O1 0.00184 0.00308 0.00066
O2 0.00369 0.00410 0.00342
O3 0.00171 0.00547 0.00401
O4 0.00115 0.00130 0.00019
O5 -0.00710 0.01677 0.02367
O6 0.00252 0.00024 0.00003
O7 0.00073 -0.00070 0.00189
O8 -0.00152 -0.00052 -0.00025
O9 0.00089 0.00044 0.00038
O10 -0.00076 0.00083 0.00273
O11 0.00082 0.00046 -0.00021
O12 0.00119 -0.00076 -0.00069
O13 -0.00028 0.00012 0.00015
O14 0.00063 -0.00112 -0.00014
O15 0.00034 0.00282 0.00063
O16 0.00224 0.00289 -0.00803
O17 0.00017 -0.00232 0.00495
O18 0.00291 -0.00147 0.00191
O19 -0.00154 -0.00309 0.00297
O20 -0.00374 -0.00208 -0.00112
O21 -0.00021 0.00185 0.00084
O22 0.00100 0.00118 0.00273
O23 0.00086 0.00064 0.00083
O24 0.00188 -0.00094 -0.00251
O25 -0.00265 0.00008 -0.00172
O26 0.00050 0.00161 -0.00212
O27 -0.00202 -0.00112 -0.00045
O28 0.00034 -0.00047 0.00015
O29 -0.00559 -0.02732 0.00417
O30 0.00790 -0.00466 -0.00244
O31 0.00069 -0.00146 -0.00401
O32 0.00075 -0.00378 -0.00196
O33 -0.00040 0.00029 -0.00064
O34 0.01971 0.04747 -0.05208
O35 0.00016 0.00034 0.00036
O36 0.00112 -0.00031 -0.00137
K1 0.00030 -0.00096 -0.00023
K2 -0.00007 -0.00046 0.00023
V1 0.00027 -0.00485 0.00014
V2 -0.00003 0.00081 -0.01397
V3 -0.00415 -0.00259 -0.00236
V4 -0.00181 -0.00092 0.00306
V5 0.00267 -0.00156 -0.00302
V6 -0.00222 0.00329 -0.01300
V7 0.00230 0.00263 0.00141
V8 0.00070 -0.00014 -0.00105
V9 -0.00057 -0.00173 -0.00104
V10 -0.01089 -0.02008 0.03226
V11 0.00154 0.00231 0.00354
V12 0.00024 0.00442 0.00095
Ag1 -0.00002 -0.00132 0.00029
Ag2 -0.00021 0.00043 -0.00056
Ag3 0.00139 -0.00311 0.00510
Ag4 -0.00035 0.00028 0.00132
Au1 0.00032 0.00093 -0.00121
Au2 -0.00148 -0.00080 0.00173
Au3 -0.01440 -0.01695 0.00786
Au4 -0.00150 0.00027 0.00208
Tl1 -0.00112 0.00030 -0.00033
Tl2 -0.00088 -0.00002 -0.00009

O34 moved by 0.00370 0.00543 -0.01348
O1 0.00171 0.00251 0.00086
O2 0.00210 0.00152 -0.00049
O3 -0.00260 -0.00190 -0.00228
O4 0.00000 0.00069 0.00020
O5 0.00138 -0.01635 -0.02598
O6 0.00454 0.00033 0.00020
O7 0.00053 0.00037 -0.00226
O8 -0.00354 -0.00283 -0.00123
O9 0.00074 -0.00086 0.00062
O10 0.00123 0.00272 0.00025
O11 0.00080 0.00049 -0.00029
O12 0.00150 -0.00164 0.00028
O13 0.00006 0.00044 0.00102
O14 0.00194 0.00196 -0.00026
O15 0.00053 0.00266 -0.00006
O16 -0.00156 -0.00413 0.01038
O17 0.00202 0.00194 -0.00549
O18 0.00046 -0.00087 0.00067
O19 0.00034 -0.00138 -0.00019
O20 -0.00423 -0.00135 -0.00216
O21 0.00006 0.00253 -0.00027
O22 0.00092 0.00193 -0.00025
O23 0.00059 0.00013 0.00148
O24 -0.00036 -0.00191 0.00343
O25 -0.00255 0.00002 -0.00128
O26 0.00235 0.00432 -0.00025
O27 0.00320 0.00526 0.00230
O28 0.00128 -0.00012 0.00102
O29 0.00782 0.02533 -0.00670
O30 0.00010 -0.00021 0.00902
O31 0.00022 -0.00238 0.00231
O32 0.00347 -0.00125 0.00033
O33 -0.00050 0.00113 0.00071
O34 -0.02031 -0.04073 0.05441
O35 0.00050 0.00087 0.00040
O36 -0.00014 -0.00139 -0.00004
K1 -0.00023 -0.00021 -0.00098
K2 0.00008 -0.00066 0.00079
V1 0.00338 0.00337 0.00129
V2 -0.00715 -0.00896 0.00774
V3 -0.00179 -0.00054 0.00019
V4 -0.00038 0.00046 0.00334
V5 0.00275 -0.00287 0.00210
V6 -0.00553 -0.00553 0.00819
V7 0.00056 0.00051 0.00039
V8 -0.00074 0.00012 -0.00186
V9 -0.00607 -0.00739 -0.00664
V10 0.00427 0.01280 -0.03493
V11 0.00047 0.00205 0.00043
V12 -0.00081 0.00290 -0.00056
Ag1 0.00083 0.00294 -0.00310
Ag2 -0.00040 0.00013 0.00042
Ag3 -0.00227 0.00386 -0.00593
Ag4 -0.00006 -0.00041 0.00110
Au1 0.00037 -0.00122 -0.00104
Au2 -0.00136 0.00096 -0.00140
Au3 0.01231 0.01953 -0.00746
Au4 -0.00030 0.00043 -0.00150
Tl1 -0.00070 -0.00020 0.00094
Tl2 -0.00187 0.00018 -0.00190

O35 moved by 0.01500 -0.00003 -0.00002
O1 0.00121 0.00252 -0.00098
O2 0.00318 0.00281 0.00160
O3 0.00008 -0.00885 -0.00347
O4 0.00050 0.00081 0.00032
O5 -0.00238 0.00008 -0.00097
O6 0.00376 -0.00011 0.00049
O7 0.00135 0.00028 -0.00199
O8 -0.00450 -0.00289 -0.00154
O9 0.00043 -0.00041 -0.00088
O10 -0.00030 0.00175 0.00155
O11 0.00013 0.00076 -0.00002
O12 0.00132 -0.00139 -0.00028
O13 -0.00294 0.00033 -0.01646
O14 0.00246 0.00122 0.00015
O15 0.00017 0.00269 0.00015
O16 0.00104 -0.00037 0.00090
O17 0.00105 0.00002 -0.00038
O18 0.00138 -0.00121 0.00093
O19 -0.00114 -0.00175 0.00069
O20 -0.00436 -0.00199 -0.00231
O21 -0.00167 0.00198 0.00016
O22 0.00072 0.00178 0.00135
O23 0.00004 0.00114 0.00161
O24 0.00139 0.00337 0.00901
O25 -0.01168 0.00288 0.00593
O26 0.00382 0.00368 0.00012
O27 -0.00029 0.00126 0.00045
O28 0.02390 -0.02243 -0.00049
O29 0.00055 -0.00083 -0.00127
O30 0.00557 -0.00219 0.00345
O31 0.00009 -0.00219 0.00092
O32 -0.00098 -0.00865 -0.00400
O33 -0.00180 0.00790 0.00291
O34 0.00078 0.00297 0.00117
O35 -0.11902 0.14875 0.03818
O36 0.00566 0.00871 -0.00310
K1 -0.00032 0.00041 -0.00131
K2 -0.00010 -0.00044 0.00060
V1 0.00102 0.00470 0.00251
V2 -0.00421 -0.00425 -0.00312
V3 -0.00320 -0.00150 -0.00037
V4 -0.00019 0.00120 0.00290
V5 0.00309 -0.00253 0.00128
V6 -0.00318 -0.00195 -0.00232
V7 0.00601 -0.00300 -0.00251
V8 -0.00083 -0.00274 0.00418
V9 0.00195 -0.00362 -0.00260
V10 -0.00498 -0.00244 -0.00213
V11 0.00153 -0.00419 0.00179
V12 0.09351 -0.13074 -0.03608
Ag1 0.00057 0.00163 -0.00188
Ag2 -0.00094 0.00046 0.00051
Ag3 -0.00041 0.00136 0.00025
Ag4 -0.00194 0.00015 0.00212
Au1 -0.00008 -0.00013 -0.00077
Au2 -0.00163 0.00008 -0.00009
Au3 -0.00226 0.00059 -0.00040
Au4 0.00211 -0.00266 -0.00010
Tl1 0.00113 0.00183 0.00658
Tl2 0.00379 0.00539 -0.00288

O35 moved by -0.01500 0.00003 0.00002
O1 0.00234 0.00305 0.00258
O2 0.00263 0.00282 0.00136
O3 -0.00096 0.01246 0.00519
O4 0.00066 0.00118 0.00007
O5 -0.00341 -0.00014 -0.00136
O6 0.00329 0.00065 -0.00025
O7 -0.00009 -0.00061 0.00165
O8 -0.00054 -0.00043 0.00008
O9 0.00122 -0.00002 0.00195
O10 0.00083 0.00169 0.00133
O11 0.00151 0.00013 -0.00047
O12 0.00136 -0.00100 -0.00013
O13 0.00264 0.00030 0.01786
O14 0.00014 -0.00035 -0.00054
O15 0.00069 0.00279 0.00043
O16 -0.00015 -0.00061 0.00165
O17 0.00114 -0.00040 -0.00016
O18 0.00202 -0.00113 0.00163
O19 -0.00005 -0.00271 0.00209
O20 -0.00361 -0.00141 -0.00096
O21 0.00155 0.00241 0.00043
O22 0.00123 0.00119 0.00114
O23 0.00145 -0.00044 0.00067
O24 0.00009 -0.00619 -0.00829
O25 0.00663 -0.00252 -0.00898
O26 -0.00086 0.00247 -0.00238
O27 0.00138 0.00281 0.00135
O28 -0.02167 0.02112 0.00166
O29 0.00174 -0.00148 -0.00153
O30 0.00230 -0.00262 0.00308
O31 0.00088 -0.00161 -0.00260
O32 0.00528 0.00376 0.00244
O33 0.00094 -0.00658 -0.00296
O34 -0.00019 0.00321 0.00139
O35 0.12208 -0.14572 -0.03682
O36 -0.00487 -0.01065 0.00182
K1 0.00042 -0.00159 0.00009
K2 0.00011 -0.00070 0.00041
V1 0.00255 -0.00618 -0.00113
V2 -0.00291 -0.00373 -0.00326
V3 -0.00277 -0.00164 -0.00188
V4 -0.00205 -0.00165 0.00357
V5 0.00235 -0.00192 -0.00221
V6 -0.00462 -0.00025 -0.00230
V7 -0.00327 0.00610 0.00431
V8 0.00074 0.00280 -0.00725
V9 -0.00881 -0.00550 -0.00513
V10 -0.00184 -0.00287 -0.00007
V11 0.00019 0.00853 0.00211
V12 -0.09640 0.13652 0.03592
Ag1 0.00020 0.00003 -0.00085
Ag2 0.00034 0.00010 -0.00067
Ag3 -0.00105 -0.00021 -0.00125
Ag4 0.00154 -0.00033 0.00033
Au1 0.00079 -0.00017 -0.00147
Au2 -0.00121 0.00007 0.00044
Au3 -0.00058 0.00073 0.00034
Au4 -0.00383 0.00326 0.00065
Tl1 -0.00302 -0.00172 -0.00597
Tl2 -0.00649 -0.00502 0.00085

O35 moved by -0.00061 0.01499 0.00003
O1 0.00344 0.00481 0.00058
O2 0.00329 0.00382 0.00181
O3 -0.00527 0.01980 0.00821
O4 -0.00197 0.00071 -0.00155
O5 -0.00292 0.00027 -0.00050
O6 0.00594 0.00063 0.00150
O7 -0.00030 0.00003 0.00247
O8 0.00143 0.00336 0.00080
O9 0.00242 0.00269 -0.00075
O10 -0.00013 -0.00119 0.00061
O11 0.00155 -0.00464 -0.00288
O12 0.00183 -0.00134 -0.00040
O13 -0.00493 -0.00847 0.03855
O14 0.00138 0.00107 0.00098
O15 -0.00123 0.00411 0.00138
O16 -0.00172 -0.00165 0.00115
O17 0.00146 -0.00008 0.00009
O18 0.00633 0.00059 0.00520
O19 0.00007 -0.00160 0.00375
O20 -0.00359 -0.00040 0.00034
O21 0.00082 0.00235 0.00251
O22 0.00165 0.00022 0.00093
O23 0.00161 -0.00591 -0.00088
O24 0.00111 -0.00847 -0.00686
O25 0.01179 0.03400 -0.03443
O26 0.00149 0.00534 -0.00091
O27 -0.00222 0.00830 0.00103
O28 -0.04656 -0.00688 -0.01108
O29 0.00286 -0.00048 -0.00114
O30 0.00735 0.00051 0.00292
O31 0.00141 0.00118 -0.00298
O32 0.00809 0.01049 0.00614
O33 0.00926 0.00687 0.00661
O34 0.00043 0.00407 0.00141
O35 0.14444 -0.46115 -0.10648
O36 0.00009 -0.00803 -0.00044
K1 0.00081 -0.00398 -0.00042
K2 -0.00007 -0.00148 0.00009
V1 0.00183 -0.01325 -0.00351
V2 -0.00628 -0.00264 -0.00389
V3 -0.00429 -0.00262 -0.00131
V4 -0.00207 -0.00407 0.02268
V5 0.00238 -0.00403 -0.00446
V6 -0.00770 -0.00092 -0.00383
V7 -0.00619 0.00922 -0.00305
V8 0.00577 0.00992 -0.01057
V9 -0.01171 -0.01457 -0.00949
V10 -0.00583 -0.00540 -0.00225
V11 -0.00983 0.00364 0.00383
V12 -0.11491 0.43132 0.10483
Ag1 0.00035 0.00029 -0.00038
Ag2 -0.00012 0.00065 -0.00026
Ag3 0.00999 -0.00219 -0.00006
Ag4 0.00140 -0.00003 -0.00024
Au1 0.00165 -0.00099 -0.00134
Au2 -0.00109 0.00130 0.00023
Au3 -0.00110 0.00112 0.00112
Au4 0.00387 0.00446 0.00134
Tl1 -0.00332 -0.00189 -0.01062
Tl2 -0.00429 -0.00871 0.00392

O35 moved by 0.00061 -0.01499 -0.00003
O1 0.00009 0.00076 0.00099
O2 0.00253 0.00181 0.00116
O3 0.00418 -0.01603 -0.00642
O4 0.00314 0.00129 0.00196
O5 -0.00286 -0.00031 -0.00183
O6 0.00109 -0.00010 -0.00127
O7 0.00156 -0.00036 -0.00280
O8 -0.00647 -0.00669 -0.00225
O9 -0.00081 -0.00309 0.00178
O10 0.00072 0.00471 0.00231
O11 0.00005 0.00566 0.00241
O12 0.00085 -0.00105 -0.00001
O13 0.00465 0.00964 -0.03763
O14 0.00125 -0.00017 -0.00135
O15 0.00212 0.00136 -0.00083
O16 0.00263 0.00067 0.00139
O17 0.00073 -0.00031 -0.00062
O18 -0.00299 -0.00293 -0.00268
O19 -0.00126 -0.00283 -0.00099
O20 -0.00439 -0.00301 -0.00362
O21 -0.00099 0.00203 -0.00191
O22 0.00030 0.00276 0.00156
O23 -0.00012 0.00666 0.00314
O24 0.00043 0.00576 0.00791
O25 -0.01723 -0.03435 0.03212
O26 0.00154 0.00084 -0.00131
O27 0.00335 -0.00432 0.00079
O28 0.04903 0.00697 0.01263
O29 -0.00059 -0.00181 -0.00167
O30 0.00054 -0.00529 0.00362
O31 -0.00046 -0.00496 0.00132
O32 -0.00395 -0.01572 -0.00785
O33 -0.01025 -0.00533 -0.00661
O34 0.00017 0.00213 0.00113
O35 -0.15781 0.49666 0.11824
O36 0.00094 0.00656 -0.00096
K1 -0.00074 0.00279 -0.00082
K2 0.00007 0.00035 0.00092
V1 0.00174 0.01176 0.00487
V2 -0.00081 -0.00539 -0.00251
V3 -0.00168 -0.00054 -0.00093
V4 -0.00012 0.00353 -0.01642
V5 0.00306 -0.00039 0.00355
V6 -0.00005 -0.00132 -0.00077
V7 0.00900 -0.00628 0.00467
V8 -0.00590 -0.00991 0.00757
V9 0.00504 0.00551 0.00186
V10 -0.00101 0.00005 0.00004
V11 0.01159 0.00033 0.00007
V12 0.12831 -0.45948 -0.11616
Ag1 0.00043 0.00139 -0.00235
Ag2 -0.00050 -0.00009 0.00013
Ag3 -0.01106 0.00332 -0.00085
Ag4 -0.00184 -0.00016 0.00269
Au1 -0.00096 0.00068 -0.00088
Au2 -0.00175 -0.00114 0.00012
Au3 -0.00176 0.00022 -0.00118
Au4 -0.00583 -0.00387 -0.00082
Tl1 0.00151 0.00211 0.01130
Tl2 0.00154 0.00893 -0.00590

O35 moved by -0.00370 -0.00543 0.01348
O1 0.00056 0.00093 0.00559
O2 0.00287 0.00274 0.00159
O3 -0.00006 0.00176 -0.00044
O4 0.00091 0.00074 0.00065
O5 -0.00300 0.00006 -0.00195
O6 0.00336 0.00069 -0.00111
O7 0.00047 -0.00019 0.00006
O8 -0.00316 -0.00290 -0.00098
O9 -0.00022 -0.00108 0.00149
O10 0.00016 0.00222 0.00112
O11 0.00086 0.00147 -0.00053
O12 0.00148 -0.00156 0.00015
O13 -0.00622 0.01808 0.01876
O14 0.00276 0.00179 0.00063
O15 -0.00049 0.00387 0.00092
O16 -0.00042 -0.00053 0.00129
O17 0.00134 0.00021 -0.00072
O18 0.00497 0.00007 0.00448
O19 -0.00039 -0.00183 0.00224
O20 -0.00378 -0.00084 -0.00046
O21 0.00018 0.00203 0.00215
O22 0.00147 0.00168 0.00159
O23 0.00053 0.00085 0.00090
O24 0.00209 0.00093 0.00410
O25 -0.00363 -0.02652 0.00270
O26 0.00013 0.00200 -0.00214
O27 0.00167 0.00064 0.00108
O28 0.00329 0.00177 -0.00440
O29 0.00089 -0.00155 -0.00013
O30 0.00194 -0.00359 0.00350
O31 0.00040 -0.00233 -0.00164
O32 0.00203 -0.00299 -0.00125
O33 0.00046 0.00197 -0.00348
O34 0.00015 0.00206 0.00094
O35 0.01108 0.03465 -0.05377
O36 -0.00177 -0.00415 -0.00048
K1 -0.00018 0.00019 -0.00020
K2 -0.00013 -0.00084 0.00009
V1 0.00265 0.00021 0.00168
V2 -0.00316 -0.00450 -0.00244
V3 -0.00259 -0.00067 -0.00321
V4 0.00110 0.00256 -0.00650
V5 0.00260 -0.00375 -0.00210
V6 -0.00621 -0.00197 -0.00420
V7 -0.00196 -0.00248 -0.00036
V8 0.00319 0.00375 -0.01039
V9 -0.00394 -0.00325 -0.00319
V10 -0.00178 -0.00120 -0.00020
V11 0.00454 0.00459 0.00564
V12 -0.00836 -0.02810 0.04073
Ag1 -0.00002 0.00146 -0.00209
Ag2 0.00013 0.00017 -0.00036
Ag3 -0.00132 0.00034 0.00054
Ag4 -0.00005 -0.00033 0.00161
Au1 0.00063 -0.00007 -0.00173
Au2 -0.00182 0.00015 0.00015
Au3 -0.00115 0.00078 0.00019
Au4 -0.00157 -0.00021 0.00171
Tl1 -0.00094 -0.00074 0.00228
Tl2 -0.00265 0.00085 -0.00008

O35 moved by 0.00370 0.00543 -0.01348
O1 0.00297 0.00465 -0.00402
O2 0.00294 0.00289 0.00137
O3 -0.00086 0.00167 0.00208
O4 0.00025 0.00126 -0.00027
O5 -0.00278 -0.00010 -0.00039
O6 0.00372 -0.00013 0.00136
O7 0.00080 -0.00013 -0.00042
O8 -0.00192 -0.00045 -0.00050
O9 0.00186 0.00066 -0.00047
O10 0.00038 0.00122 0.00178
O11 0.00079 -0.00052 0.00002
O12 0.00120 -0.00084 -0.00057
O13 0.00613 -0.01791 -0.01796
O14 -0.00015 -0.00091 -0.00101
O15 0.00136 0.00162 -0.00035
O16 0.00134 -0.00046 0.00128
O17 0.00086 -0.00059 0.00017
O18 -0.00151 -0.00239 -0.00184
O19 -0.00080 -0.00263 0.00058
O20 -0.00420 -0.00258 -0.00282
O21 -0.00034 0.00235 -0.00154
O22 0.00050 0.00129 0.00090
O23 0.00098 -0.00014 0.00138
O24 -0.00064 -0.00372 -0.00323
O25 -0.00155 0.02605 -0.00567
O26 0.00283 0.00416 -0.00012
O27 -0.00056 0.00346 0.00074
O28 -0.00219 -0.00242 0.00543
O29 0.00141 -0.00074 -0.00264
O30 0.00594 -0.00120 0.00303
O31 0.00058 -0.00147 -0.00005
O32 0.00228 -0.00175 -0.00023
O33 -0.00125 -0.00045 0.00356
O34 0.00044 0.00415 0.00160
O35 -0.00924 -0.03678 0.05393
O36 0.00267 0.00244 -0.00091
K1 0.00027 -0.00140 -0.00101
K2 0.00013 -0.00030 0.00091
V1 0.00092 -0.00165 -0.00026
V2 -0.00399 -0.00351 -0.00392
V3 -0.00338 -0.00247 0.00099
V4 -0.00332 -0.00302 0.01284
V5 0.00286 -0.00069 0.00117
V6 -0.00164 -0.00025 -0.00046
V7 0.00477 0.00558 0.00208
V8 -0.00337 -0.00375 0.00743
V9 -0.00299 -0.00595 -0.00460
V10 -0.00506 -0.00415 -0.00201
V11 -0.00275 -0.00034 -0.00167
V12 0.00687 0.03954 -0.03937
Ag1 0.00080 0.00019 -0.00064
Ag2 -0.00073 0.00039 0.00022
Ag3 0.00046 0.00058 -0.00148
Ag4 -0.00034 0.00015 0.00081
Au1 0.00009 -0.00023 -0.00052
Au2 -0.00102 0.00002 0.00021
Au3 -0.00170 0.00054 -0.00027
Au4 -0.00025 0.00095 -0.00114
Tl1 -0.00087 0.00089 -0.00157
Tl2 -0.00005 -0.00064 -0.00191

O36 moved by 0.01500 -0.00003 -0.00002
O1 0.00124 0.00206 0.00220
O2 0.00239 0.00193 0.00120
O3 -0.00020 0.00166 0.00097
O4 0.00207 0.00104 0.00082
O5 -0.00395 -0.00157 0.00038
O6 0.00442 -0.00034 0.00006
O7 0.00005 -0.00072 0.00013
O8 -0.00284 -0.00254 -0.00073
O9 -0.00082 -0.00629 0.00633
O10 0.00096 -0.00548 -0.00007
O11 0.00154 0.00055 0.00150
O12 0.00069 0.00088 -0.00054
O13 0.00072 0.00095 -0.00079
O14 0.00131 0.00016 -0.00107
O15 0.00107 0.00256 -0.00062
O16 0.00144 -0.00048 0.00180
O17 0.00104 0.00006 -0.00207
O18 0.00179 -0.00123 0.00127
O19 -0.00030 -0.00256 -0.00008
O20 -0.00424 -0.00195 -0.00200
O21 0.00043 0.00240 -0.00114
O22 0.00066 0.00134 0.00106
O23 0.00078 0.00078 0.00139
O24 0.00015 0.00032 0.00027
O25 0.01301 -0.00737 -0.00018
O26 -0.01932 0.02624 0.00362
O27 0.00107 0.00063 0.00097
O28 0.00619 0.00140 0.00278
O29 0.00045 -0.00165 -0.00179
O30 0.00438 -0.00286 0.00337
O31 -0.00003 -0.00357 -0.00129
O32 0.00227 -0.00332 -0.00156
O33 0.00672 -0.00600 -0.01399
O34 0.00048 0.00237 0.00172
O35 0.00564 0.00041 -0.00075
O36 -0.09882 0.10569 0.03760
K1 -0.00047 -0.00054 -0.00082
K2 -0.00007 -0.00041 0.00061
V1 0.00235 0.00164 0.00078
V2 -0.00407 0.00065 -0.00183
V3 -0.00032 -0.00129 -0.00250
V4 -0.00124 0.00072 -0.00258
V5 0.00315 -0.00153 0.00077
V6 -0.00427 -0.00067 -0.00078
V7 0.00118 -0.00129 0.00695
V8 -0.00096 -0.00043 -0.00171
V9 -0.00340 -0.00131 -0.00227
V10 -0.00292 -0.00193 -0.00180
V11 0.08790 -0.10210 -0.02884
V12 -0.00842 0.00114 0.00292
Ag1 0.00043 0.00078 -0.00123
Ag2 -0.00007 -0.00121 -0.00354
Ag3 -0.00040 0.00431 -0.00454
Ag4 -0.00015 0.00006 0.00097
Au1 -0.00004 -0.00034 -0.00126
Au2 -0.00147 -0.00008 -0.00008
Au3 -0.00138 0.00031 0.00006
Au4 0.00692 -0.00168 0.00160
Tl1 -0.00224 -0.00072 0.00037
Tl2 -0.00246 0.00050 -0.00198

O36 moved by -0.01500 0.00003 0.00002
O1 0.00228 0.00351 -0.00064
O2 0.00343 0.00372 0.00178
O3 -0.00074 0.00188 0.00071
O4 -0.00093 0.00095 -0.00042
O5 -0.00181 0.00158 -0.00276
O6 0.00261 0.00092 0.00018
O7 0.00123 0.00041 -0.00051
O8 -0.00224 -0.00081 -0.00075
O9 0.00244 0.00604 -0.00551
O10 -0.00040 0.00914 0.00304
O11 0.00010 0.00037 -0.00195
O12 0.00200 -0.00331 0.00013
O13 -0.00094 -0.00037 0.00188
O14 0.00130 0.00072 0.00068
O15 -0.00021 0.00290 0.00119
O16 -0.00055 -0.00050 0.00073
O17 0.00116 -0.00044 0.00156
O18 0.00161 -0.00111 0.00130
O19 -0.00089 -0.00190 0.00287
O20 -0.00373 -0.00147 -0.00128
O21 -0.00060 0.00199 0.00173
O22 0.00128 0.00167 0.00146
O23 0.00071 -0.00004 0.00089
O24 0.00136 -0.00308 0.00064
O25 -0.01783 0.00714 -0.00277
O26 0.02231 -0.02015 -0.00601
O27 0.00003 0.00341 0.00085
O28 -0.00470 -0.00204 -0.00166
O29 0.00182 -0.00064 -0.00097
O30 0.00346 -0.00194 0.00318
O31 0.00093 -0.00001 -0.00032
O32 0.00191 -0.00171 -0.00007
O33 -0.00766 0.00725 0.01400
O34 0.00010 0.00386 0.00082
O35 -0.00486 0.00080 0.00145
O36 0.10117 -0.10701 -0.03892
K1 0.00056 -0.00064 -0.00039
K2 0.00008 -0.00073 0.00040
V1 0.00123 -0.00319 0.00069
V2 -0.00304 -0.00879 -0.00457
V3 -0.00572 -0.00188 0.00036
V4 -0.00084 -0.00117 0.00895
V5 0.00229 -0.00292 -0.00169
V6 -0.00352 -0.00156 -0.00387
V7 0.00166 0.00440 -0.00520
V8 0.00082 0.00042 -0.00121
V9 -0.00330 -0.00775 -0.00550
V10 -0.00393 -0.00348 -0.00043
V11 -0.08774 0.10635 0.03290
V12 0.00807 0.00620 -0.00247
Ag1 0.00035 0.00088 -0.00151
Ag2 -0.00040 0.00177 0.00332
Ag3 -0.00068 -0.00354 0.00372
Ag4 -0.00024 -0.00024 0.00152
Au1 0.00074 0.00005 -0.00098
Au2 -0.00137 0.00023 0.00044
Au3 -0.00146 0.00102 -0.00013
Au4 -0.00890 0.00242 -0.00108
Tl1 0.00044 0.00083 0.00022
Tl2 -0.00027 -0.00034 0.00003

O36 moved by -0.00061 0.01499 0.00003
O1 0.00085 0.00268 -0.00114
O2 0.00399 0.00537 0.00173
O3 -0.00070 0.01087 0.00115
O4 -0.00035 0.00121 -0.00033
O5 -0.00013 0.00591 -0.00742
O6 0.00174 0.00164 -0.00008
O7 0.00183 0.00253 -0.00217
O8 -0.00281 -0.00018 -0.00078
O9 -0.00396 0.02711 -0.02605
O10 -0.00757 0.01681 0.00719
O11 0.00550 -0.00604 0.00039
O12 0.00304 -0.00506 -0.00111
O13 -0.00150 -0.00060 -0.00007
O14 -0.00032 -0.00004 0.00093
O15 0.00022 0.00705 0.00362
O16 -0.00089 -0.00021 0.00030
O17 0.00090 -0.00078 0.00340
O18 0.00226 -0.00098 0.00215
O19 -0.00079 -0.00312 0.00486
O20 -0.00265 -0.00125 -0.00014
O21 -0.00095 0.00313 -0.00073
O22 0.00232 0.00170 0.00157
O23 0.00055 0.00007 0.00075
O24 0.00292 -0.00599 -0.00320
O25 -0.01504 -0.00323 -0.00355
O26 0.04110 0.02972 0.02476
O27 -0.00105 0.00502 0.00173
O28 -0.00092 -0.00205 -0.00099
O29 0.00069 -0.00041 0.00359
O30 0.00389 -0.00034 0.00426
O31 -0.00571 0.01432 0.00220
O32 0.00085 -0.00275 -0.00042
O33 -0.01577 -0.00674 0.02476
O34 0.00132 0.00727 0.00384
O35 0.00975 -0.00627 -0.00335
O36 0.10461 -0.44081 -0.12244
K1 -0.00149 -0.00118 0.00054
K2 0.00003 -0.00074 0.00035
V1 0.00344 -0.01445 0.00447
V2 -0.00299 -0.01730 -0.00501
V3 -0.01004 -0.00541 0.01084
V4 0.00217 0.00659 0.00983
V5 0.00200 -0.00625 -0.00363
V6 -0.00319 -0.00056 -0.00806
V7 0.00237 0.00820 -0.00635
V8 0.00047 0.00029 -0.00029
V9 0.00064 -0.00705 -0.01182
V10 -0.00363 -0.02080 -0.00518
V11 -0.11254 0.38106 0.10766
V12 0.00360 0.01624 0.00198
Ag1 0.00033 0.00027 -0.00156
Ag2 -0.00075 -0.00152 -0.00642
Ag3 -0.00020 0.00641 -0.00463
Ag4 -0.00015 0.00292 0.00104
Au1 0.00052 0.00032 -0.00185
Au2 -0.00141 -0.00005 0.00027
Au3 -0.00208 0.00067 -0.00072
Au4 -0.00234 -0.00038 0.00055
Tl1 -0.00173 -0.00111 -0.00170
Tl2 -0.00027 -0.00167 0.00055

O36 moved by 0.00061 -0.01499 -0.00003
O1 0.00272 0.00291 0.00273
O2 0.00180 0.00025 0.00124
O3 -0.00018 -0.00745 0.00047
O4 0.00149 0.00078 0.00072
O5 -0.00566 -0.00597 0.00508
O6 0.00528 -0.00109 0.00030
O7 -0.00056 -0.00288 0.00184
O8 -0.00223 -0.00317 -0.00068
O9 0.00565 -0.02803 0.02793
O10 0.00799 -0.01316 -0.00419
O11 -0.00402 0.00711 -0.00095
O12 -0.00038 0.00281 0.00068
O13 0.00135 0.00120 0.00118
O14 0.00291 0.00091 -0.00134
O15 0.00069 -0.00161 -0.00307
O16 0.00181 -0.00079 0.00226
O17 0.00130 0.00038 -0.00392
O18 0.00113 -0.00137 0.00041
O19 -0.00039 -0.00133 -0.00210
O20 -0.00533 -0.00217 -0.00314
O21 0.00084 0.00127 0.00132
O22 -0.00034 0.00123 0.00091
O23 0.00093 0.00068 0.00155
O24 -0.00144 0.00336 0.00421
O25 0.00982 0.00358 0.00067
O26 -0.03948 -0.02382 -0.02769
O27 0.00219 -0.00106 0.00006
O28 0.00251 0.00147 0.00218
O29 0.00160 -0.00190 -0.00645
O30 0.00393 -0.00451 0.00225
O31 0.00676 -0.01850 -0.00393
O32 0.00335 -0.00227 -0.00121
O33 0.01503 0.00885 -0.02513
O34 -0.00063 -0.00124 -0.00127
O35 -0.00911 0.00752 0.00414
O36 -0.11425 0.46901 0.13473
K1 0.00160 -0.00002 -0.00178
K2 -0.00001 -0.00040 0.00066
V1 0.00007 0.01322 -0.00312
V2 -0.00412 0.00932 -0.00139
V3 0.00421 0.00217 -0.01322
V4 -0.00433 -0.00728 -0.00346
V5 0.00343 0.00186 0.00273
V6 -0.00460 -0.00161 0.00350
V7 0.00052 -0.00531 0.00819
V8 -0.00064 -0.00032 -0.00266
V9 -0.00745 -0.00198 0.00424
V10 -0.00321 0.01583 0.00309
V11 0.12601 -0.40859 -0.11647
V12 -0.00413 -0.00904 -0.00171
Ag1 0.00045 0.00140 -0.00117
Ag2 0.00000 0.00230 0.00649
Ag3 -0.00065 -0.00369 0.00268
Ag4 -0.00025 -0.00320 0.00147
Au1 0.00018 -0.00061 -0.00038
Au2 -0.00143 0.00021 0.00009
Au3 -0.00077 0.00064 0.00063
Au4 0.00062 0.00104 0.00003
Tl1 -0.00009 0.00125 0.00232
Tl2 -0.00249 0.00187 -0.00253

O36 moved by -0.00370 -0.00543 0.01348
O1 0.00173 0.00193 0.00334
O2 0.00184 0.00182 0.00101
O3 -0.00031 -0.00046 0.00106
O4 0.00231 0.00102 0.00040
O5 -0.00276 0.00073 -0.00270
O6 0.00358 0.00018 0.00006
O7 0.00106 -0.00191 0.00050
O8 -0.00267 -0.00258 -0.00139
O9 0.00574 -0.01894 0.00262
O10 0.00152 0.00355 -0.00215
O11 0.00766 -0.00400 0.00210
O12 0.00063 -0.00415 0.00259
O13 -0.00099 -0.00035 0.00163
O14 0.00191 0.00098 0.00064
O15 0.00000 0.00406 0.00223
O16 0.00121 -0.00072 0.00180
O17 0.00087 -0.00049 0.00027
O18 0.00158 -0.00107 0.00129
O19 -0.00129 -0.00170 0.00305
O20 -0.00322 -0.00160 -0.00073
O21 -0.00117 0.00040 0.00553
O22 0.00264 0.00169 0.00027
O23 0.00082 0.00014 0.00141
O24 0.00015 -0.00119 0.00332
O25 -0.00149 0.00225 -0.00625
O26 0.00177 0.00449 -0.00565
O27 0.00055 0.00254 0.00099
O28 -0.00163 -0.00032 -0.00040
O29 0.00159 -0.00111 -0.00160
O30 0.00363 -0.00227 0.00304
O31 0.00059 -0.00148 -0.00189
O32 0.00180 -0.00166 -0.00077
O33 -0.00913 0.01372 0.01136
O34 -0.00045 0.00381 0.00031
O35 -0.00658 0.00328 0.00168
O36 0.02136 0.01980 -0.07220
K1 0.00051 -0.00040 -0.00006
K2 0.00000 -0.00035 0.00008
V1 0.00137 0.00260 0.00343
V2 -0.00386 -0.00339 -0.00227
V3 -0.00020 0.00363 -0.00864
V4 -0.00653 0.00302 0.00475
V5 0.00285 -0.00265 -0.00293
V6 -0.00365 -0.00177 -0.00324
V7 0.00283 0.00368 -0.00747
V8 -0.00041 0.00086 -0.00461
V9 -0.00370 -0.00725 -0.00419
V10 -0.00322 -0.00260 -0.00101
V11 -0.01205 -0.00665 0.04261
V12 0.00480 -0.00021 0.00256
Ag1 0.00055 0.00098 -0.00194
Ag2 -0.00530 0.00326 0.01728
Ag3 -0.00394 -0.01374 0.00830
Ag4 0.00072 -0.00088 0.00364
Au1 0.00047 -0.00012 -0.00130
Au2 -0.00180 -0.00047 0.00004
Au3 -0.00112 0.00074 0.00045
Au4 -0.00102 0.00146 -0.00233
Tl1 -0.00107 -0.00032 0.00079
Tl2 -0.00108 0.00023 -0.00067

O36 moved by 0.00370 0.00543 -0.01348
O1 0.00182 0.00364 -0.00178
O2 0.00395 0.00379 0.00193
O3 -0.00065 0.00395 0.00054
O4 -0.00115 0.00097 -0.00002
O5 -0.00299 -0.00072 0.00028
O6 0.00346 0.00038 0.00017
O7 0.00023 0.00156 -0.00088
O8 -0.00241 -0.00078 -0.00010
O9 -0.00393 0.01798 -0.00158
O10 -0.00105 0.00002 0.00508
O11 -0.00586 0.00486 -0.00253
O12 0.00202 0.00163 -0.00287
O13 0.00078 0.00093 -0.00049
O14 0.00065 -0.00013 -0.00103
O15 0.00085 0.00140 -0.00164
O16 -0.00031 -0.00026 0.00074
O17 0.00133 0.00009 -0.00078
O18 0.00182 -0.00128 0.00127
O19 0.00011 -0.00279 -0.00026
O20 -0.00474 -0.00182 -0.00255
O21 0.00104 0.00397 -0.00492
O22 -0.00063 0.00129 0.00219
O23 0.00067 0.00060 0.00089
O24 0.00139 -0.00156 -0.00254
O25 -0.00384 -0.00212 0.00324
O26 0.00162 0.00185 0.00363
O27 0.00056 0.00147 0.00083
O28 0.00326 -0.00029 0.00157
O29 0.00067 -0.00120 -0.00114
O30 0.00422 -0.00253 0.00351
O31 0.00026 -0.00206 0.00029
O32 0.00239 -0.00339 -0.00085
O33 0.00853 -0.01271 -0.01165
O34 0.00106 0.00243 0.00228
O35 0.00744 -0.00212 -0.00094
O36 -0.01972 -0.02654 0.06873
K1 -0.00042 -0.00079 -0.00114
K2 0.00002 -0.00078 0.00094
V1 0.00218 -0.00402 -0.00186
V2 -0.00327 -0.00470 -0.00409
V3 -0.00576 -0.00665 0.00639
V4 0.00429 -0.00342 0.00171
V5 0.00259 -0.00176 0.00202
V6 -0.00414 -0.00040 -0.00141
V7 0.00000 -0.00054 0.00936
V8 0.00023 -0.00087 0.00166
V9 -0.00298 -0.00174 -0.00359
V10 -0.00362 -0.00290 -0.00124
V11 0.01253 0.01484 -0.03739
V12 -0.00536 0.00762 -0.00220
Ag1 0.00023 0.00066 -0.00080
Ag2 0.00434 -0.00224 -0.01624
Ag3 0.00310 0.01585 -0.00968
Ag4 -0.00113 0.00072 -0.00122
Au1 0.00023 -0.00016 -0.00095
Au2 -0.00105 0.00061 0.00031
Au3 -0.00173 0.00058 -0.00054
Au4 -0.00072 -0.00077 0.00288
Tl1 -0.00075 0.00043 -0.00017
Tl2 -0.00167 -0.00006 -0.00130

K1 moved by 0.01500 -0.00003 -0.00002
O1 -0.00003 0.00219 0.00161
O2 0.00505 -0.00064 0.00692
O3 -0.00032 -0.00070 0.00010
O4 0.00124 0.00154 -0.00020
O5 -0.00625 0.00271 -0.00105
O6 0.00528 0.00106 0.00006
O7 -0.00157 -0.00021 0.00147
O8 -0.00400 -0.00262 -0.00419
O9 -0.00274 0.00001 0.00041
O10 -0.00003 0.00312 0.00176
O11 -0.00021 0.00170 0.00026
O12 0.00136 -0.00251 -0.00130
O13 -0.00040 0.00071 -0.00071
O14 0.00115 0.00045 -0.00009
O15 0.00039 0.00257 0.00024
O16 0.00063 -0.00033 0.00139
O17 0.00065 0.00040 -0.00144
O18 0.00173 -0.00116 0.00145
O19 -0.00094 -0.00124 -0.00066
O20 -0.00389 -0.00176 -0.00158
O21 -0.00068 0.00305 -0.00130
O22 0.00116 0.00174 0.00123
O23 0.00067 0.00010 0.00079
O24 0.00068 -0.00141 0.00039
O25 -0.00783 0.00224 -0.00210
O26 0.00211 0.00259 -0.00486
O27 0.00091 -0.00016 0.00025
O28 0.00295 -0.00114 0.00152
O29 -0.00094 -0.00141 -0.00091
O30 0.00377 -0.00195 0.00385
O31 -0.00219 -0.00123 -0.00134
O32 0.00590 -0.00497 0.00528
O33 -0.00249 0.00080 0.00092
O34 -0.00039 0.00477 0.00205
O35 -0.00003 0.00136 0.00033
O36 -0.00003 -0.00241 -0.00095
K1 -0.04141 0.00785 -0.01105
K2 -0.00091 0.00009 -0.00128
V1 0.01296 0.00422 0.00256
V2 -0.00122 -0.01283 0.00130
V3 0.00503 -0.00042 0.00452
V4 0.00794 -0.00270 -0.00249
V5 0.00279 -0.00213 -0.00022
V6 -0.00358 -0.00152 -0.00189
V7 0.00178 0.00131 0.00142
V8 0.00009 0.00007 -0.00126
V9 0.00389 -0.00179 0.00181
V10 0.00550 -0.00706 -0.00829
V11 0.01389 0.00626 0.00348
V12 0.00267 -0.00447 0.00544
Ag1 0.00054 0.00117 -0.00097
Ag2 -0.00012 0.00075 0.00020
Ag3 -0.00001 0.00084 -0.00042
Ag4 -0.00040 0.00124 -0.00042
Au1 -0.00081 0.00019 -0.00119
Au2 -0.00245 -0.00056 -0.00011
Au3 -0.00152 0.00047 -0.00015
Au4 -0.00158 0.00022 -0.00009
Tl1 -0.00130 0.00006 -0.00004
Tl2 -0.00247 0.00150 -0.00041

K1 moved by -0.01500 0.00003 0.00002
O1 0.00357 0.00339 -0.00005
O2 0.00098 0.00615 -0.00358
O3 -0.00061 0.00421 0.00157
O4 -0.00018 0.00049 0.00066
O5 0.00054 -0.00276 -0.00130
O6 0.00183 -0.00048 0.00018
O7 0.00286 -0.00011 -0.00185
O8 -0.00151 -0.00092 0.00294
O9 0.00435 -0.00044 0.00061
O10 0.00057 0.00035 0.00115
O11 0.00184 -0.00076 -0.00077
O12 0.00131 0.00011 0.00088
O13 0.00019 -0.00012 0.00182
O14 0.00146 0.00043 -0.00029
O15 0.00049 0.00291 0.00032
O16 0.00027 -0.00065 0.00115
O17 0.00154 -0.00078 0.00090
O18 0.00167 -0.00119 0.00112
O19 -0.00025 -0.00321 0.00344
O20 -0.00409 -0.00166 -0.00171
O21 0.00053 0.00134 0.00190
O22 0.00080 0.00124 0.00127
O23 0.00082 0.00063 0.00150
O24 0.00082 -0.00134 0.00056
O25 0.00262 -0.00217 -0.00087
O26 0.00137 0.00373 0.00234
O27 0.00022 0.00417 0.00156
O28 -0.00137 0.00052 -0.00035
O29 0.00321 -0.00088 -0.00188
O30 0.00414 -0.00288 0.00267
O31 0.00316 -0.00258 -0.00030
O32 -0.00201 -0.00002 -0.00743
O33 0.00160 0.00064 -0.00089
O34 0.00097 0.00144 0.00050
O35 0.00070 -0.00017 0.00043
O36 0.00100 0.00073 -0.00044
K1 0.04153 -0.00889 0.01003
K2 0.00094 -0.00122 0.00227
V1 -0.00947 -0.00571 -0.00117
V2 -0.00598 0.00472 -0.00764
V3 -0.01099 -0.00276 -0.00669
V4 -0.01016 0.00232 0.00898
V5 0.00266 -0.00231 -0.00068
V6 -0.00422 -0.00070 -0.00273
V7 0.00105 0.00175 0.00037
V8 -0.00024 -0.00008 -0.00168
V9 -0.01064 -0.00728 -0.00952
V10 -0.01227 0.00165 0.00595
V11 -0.01199 -0.00194 0.00039
V12 -0.00315 0.01189 -0.00506
Ag1 0.00023 0.00049 -0.00177
Ag2 -0.00049 -0.00019 -0.00035
Ag3 -0.00099 0.00011 -0.00052
Ag4 -0.00002 -0.00142 0.00286
Au1 0.00151 -0.00049 -0.00103
Au2 -0.00040 0.00070 0.00046
Au3 -0.00132 0.00085 0.00008
Au4 -0.00023 0.00046 0.00065
Tl1 -0.00051 0.00005 0.00066
Tl2 -0.00027 -0.00131 -0.00155

K1 moved by -0.00061 0.01499 0.00003
O1 0.00294 0.00402 -0.00018
O2 0.00333 0.00629 -0.00012
O3 -0.00018 0.00048 0.00072
O4 0.00125 0.00242 0.00128
O5 0.00080 -0.00008 -0.00315
O6 0.00891 0.00207 0.00015
O7 0.00094 -0.00031 0.00166
O8 -0.00299 0.00006 -0.00171
O9 0.00146 0.00161 -0.00084
O10 0.00124 -0.00289 0.00007
O11 0.00124 -0.00066 -0.00072
O12 0.00084 0.00049 -0.00012
O13 0.00004 -0.00041 0.00365
O14 0.00167 0.00083 0.00047
O15 0.00070 0.00235 0.00028
O16 0.00029 -0.00062 0.00157
O17 0.00123 -0.00105 0.00230
O18 0.00181 -0.00146 0.00126
O19 -0.00061 -0.00210 0.00190
O20 -0.00383 -0.00144 -0.00106
O21 -0.00006 0.00217 0.00138
O22 0.00099 0.00030 0.00083
O23 0.00086 -0.00104 -0.00001
O24 0.00091 -0.00164 0.00066
O25 0.00132 0.00059 -0.00240
O26 0.00227 0.00534 -0.00162
O27 0.00035 0.00289 0.00077
O28 0.00088 0.01147 -0.00334
O29 0.00221 -0.00032 -0.00240
O30 0.00477 -0.00130 0.00277
O31 0.00072 -0.00041 -0.00205
O32 0.00256 -0.00072 -0.00062
O33 0.00018 0.00111 0.00138
O34 0.00070 0.00193 0.00049
O35 0.00135 -0.00278 0.00019
O36 0.00055 -0.00133 -0.00068
K1 0.01006 -0.04104 0.01409
K2 0.00070 -0.00094 -0.00209
V1 0.00377 -0.00029 0.00113
V2 -0.01722 0.00659 -0.00942
V3 -0.00621 -0.00558 -0.00239
V4 -0.00688 -0.00224 0.00697
V5 0.00205 -0.00164 -0.00209
V6 -0.00386 0.00000 -0.00284
V7 0.00083 0.00156 -0.00093
V8 -0.00012 0.00134 -0.00227
V9 -0.00458 -0.00652 -0.00389
V10 -0.00916 -0.00365 0.00457
V11 0.00168 0.00061 0.00188
V12 -0.01268 0.01079 -0.00732
Ag1 0.00046 0.00092 -0.00116
Ag2 -0.00037 0.00068 0.00016
Ag3 -0.00065 0.00122 -0.00039
Ag4 0.00120 0.00078 -0.00119
Au1 0.00090 -0.00074 -0.00071
Au2 -0.00081 0.00147 0.00135
Au3 -0.00129 0.00105 0.00011
Au4 0.00103 0.00404 0.00150
Tl1 -0.00070 0.00159 0.00041
Tl2 0.00020 0.00418 0.00183

K1 moved by 0.00061 -0.01499 -0.00003
O1 0.00060 0.00155 0.00177
O2 0.00251 -0.00064 0.00310
O3 -0.00074 0.00297 0.00094
O4 -0.00017 -0.00038 -0.00079
O5 -0.00662 -0.00002 0.00085
O6 -0.00181 -0.00198 0.00026
O7 0.00032 -0.00003 -0.00201
O8 -0.00217 -0.00343 0.00025
O9 0.00018 -0.00204 0.00188
O10 -0.00071 0.00635 0.00284
O11 0.00039 0.00161 0.00022
O12 0.00184 -0.00287 -0.00029
O13 -0.00023 0.00100 -0.00252
O14 0.00094 0.00005 -0.00086
O15 0.00018 0.00312 0.00028
O16 0.00062 -0.00036 0.00098
O17 0.00096 0.00067 -0.00286
O18 0.00158 -0.00088 0.00130
O19 -0.00058 -0.00235 0.00086
O20 -0.00414 -0.00198 -0.00223
O21 -0.00009 0.00222 -0.00077
O22 0.00096 0.00268 0.00166
O23 0.00062 0.00178 0.00232
O24 0.00059 -0.00111 0.00029
O25 -0.00645 -0.00044 -0.00061
O26 0.00077 0.00082 -0.00063
O27 0.00079 0.00108 0.00104
O28 0.00054 -0.01101 0.00409
O29 0.00005 -0.00198 -0.00040
O30 0.00312 -0.00355 0.00372
O31 0.00023 -0.00340 0.00039
O32 0.00167 -0.00433 -0.00096
O33 -0.00104 0.00036 -0.00137
O34 -0.00011 0.00425 0.00205
O35 -0.00066 0.00398 0.00057
O36 0.00041 -0.00031 -0.00070
K1 -0.00987 0.03930 -0.01518
K2 -0.00069 -0.00017 0.00309
V1 -0.00016 -0.00109 0.00028
V2 0.01031 -0.01476 0.00317
V3 0.00020 0.00241 0.00011
V4 0.00470 0.00177 -0.00060
V5 0.00340 -0.00279 0.00119
V6 -0.00393 -0.00222 -0.00176
V7 0.00200 0.00149 0.00272
V8 -0.00003 -0.00135 -0.00070
V9 -0.00210 -0.00251 -0.00373
V10 0.00234 -0.00163 -0.00681
V11 0.00009 0.00361 0.00201
V12 0.01192 -0.00339 0.00766
Ag1 0.00031 0.00074 -0.00157
Ag2 -0.00023 -0.00012 -0.00030
Ag3 -0.00034 -0.00027 -0.00055
Ag4 -0.00158 -0.00096 0.00361
Au1 -0.00021 0.00045 -0.00150
Au2 -0.00204 -0.00132 -0.00098
Au3 -0.00154 0.00028 -0.00019
Au4 -0.00281 -0.00329 -0.00094
Tl1 -0.00114 -0.00148 0.00022
Tl2 -0.00300 -0.00405 -0.00386

K1 moved by -0.00370 -0.00543 0.01348
O1 0.00204 0.00326 -0.00151
O2 0.00390 -0.00153 0.00785
O3 -0.00095 0.00403 0.00201
O4 0.00250 -0.00027 0.00281
O5 -0.00354 -0.00225 0.00442
O6 -0.00142 -0.00043 0.00120
O7 0.00054 0.00096 -0.00216
O8 -0.00063 -0.00122 0.00371
O9 0.00094 -0.00168 0.00430
O10 -0.00051 0.00455 0.00256
O11 0.00171 -0.00072 -0.00019
O12 0.00147 -0.00310 -0.00101
O13 -0.00009 0.00123 -0.00144
O14 0.00093 0.00053 -0.00126
O15 0.00048 0.00249 -0.00023
O16 0.00000 -0.00031 0.00031
O17 0.00093 0.00083 -0.00208
O18 0.00144 -0.00063 0.00069
O19 -0.00073 -0.00146 -0.00069
O20 -0.00450 -0.00147 -0.00314
O21 -0.00011 0.00313 -0.00222
O22 0.00092 0.00053 0.00059
O23 0.00076 0.00044 0.00091
O24 0.00085 -0.00130 0.00005
O25 -0.00271 -0.00182 0.00342
O26 0.00163 0.00290 0.00312
O27 0.00085 -0.00009 0.00058
O28 0.00030 -0.00657 0.00343
O29 0.00092 -0.00087 -0.00311
O30 0.00781 -0.00333 0.00467
O31 0.00103 -0.00333 0.00252
O32 0.00511 -0.00522 0.00443
O33 -0.00066 0.00113 -0.00099
O34 0.00090 0.00122 0.00114
O35 -0.00056 0.00178 0.00076
O36 0.00040 0.00080 0.00027
K1 -0.00224 0.02458 -0.04444
K2 -0.00172 -0.00320 0.00673
V1 -0.00493 -0.00409 -0.00378
V2 0.00757 -0.01076 -0.00383
V3 0.00424 0.00161 0.00204
V4 -0.00993 0.00288 0.00145
V5 0.00355 -0.00312 0.00296
V6 -0.00381 -0.00133 0.00075
V7 0.00147 0.00080 0.00346
V8 0.00016 -0.00106 0.00210
V9 0.00230 -0.00135 -0.00128
V10 -0.01295 0.00309 -0.00316
V11 -0.00587 0.00024 -0.00301
V12 0.00880 -0.00033 0.00099
Ag1 0.00043 0.00110 -0.00074
Ag2 -0.00028 0.00055 -0.00048
Ag3 -0.00058 0.00003 -0.00069
Ag4 -0.00186 -0.00245 0.00415
Au1 -0.00025 -0.00079 0.00232
Au2 -0.00039 0.00190 0.00120
Au3 -0.00130 0.00089 0.00009
Au4 -0.00211 -0.00167 -0.00051
Tl1 -0.00107 -0.00024 0.00017
Tl2 -0.00122 0.00056 -0.00218

K1 moved by 0.00370 0.00543 -0.01348
O1 0.00151 0.00230 0.00310
O2 0.00225 0.00702 -0.00455
O3 0.00002 -0.00055 -0.00034
O4 -0.00146 0.00236 -0.00223
O5 -0.00222 0.00220 -0.00677
O6 0.00849 0.00080 -0.00090
O7 0.00074 -0.00129 0.00182
O8 -0.00470 -0.00223 -0.00507
O9 0.00070 0.00124 -0.00325
O10 0.00105 -0.00108 0.00036
O11 -0.00008 0.00167 -0.00031
O12 0.00121 0.00070 0.00060
O13 -0.00011 -0.00065 0.00255
O14 0.00166 0.00035 0.00086
O15 0.00040 0.00299 0.00080
O16 0.00091 -0.00068 0.00223
O17 0.00126 -0.00121 0.00155
O18 0.00195 -0.00170 0.00188
O19 -0.00046 -0.00299 0.00345
O20 -0.00346 -0.00194 -0.00014
O21 -0.00004 0.00125 0.00282
O22 0.00103 0.00246 0.00191
O23 0.00072 0.00029 0.00138
O24 0.00065 -0.00145 0.00089
O25 -0.00249 0.00194 -0.00639
O26 0.00169 0.00334 -0.00553
O27 0.00027 0.00409 0.00122
O28 0.00121 0.00637 -0.00234
O29 0.00135 -0.00142 0.00030
O30 0.00008 -0.00154 0.00172
O31 -0.00008 -0.00048 -0.00419
O32 -0.00124 0.00019 -0.00632
O33 -0.00022 0.00033 0.00099
O34 -0.00032 0.00499 0.00141
O35 0.00124 -0.00058 0.00000
O36 0.00057 -0.00246 -0.00167
K1 0.00231 -0.02590 0.04312
K2 0.00170 0.00202 -0.00561
V1 0.00848 0.00265 0.00515
V2 -0.01463 0.00272 -0.00260
V3 -0.01019 -0.00474 -0.00430
V4 0.00770 -0.00328 0.00487
V5 0.00187 -0.00132 -0.00389
V6 -0.00397 -0.00090 -0.00536
V7 0.00138 0.00226 -0.00164
V8 -0.00033 0.00106 -0.00504
V9 -0.00903 -0.00772 -0.00636
V10 0.00620 -0.00847 0.00100
V11 0.00771 0.00404 0.00694
V12 -0.00939 0.00765 -0.00050
Ag1 0.00035 0.00056 -0.00199
Ag2 -0.00033 0.00000 0.00033
Ag3 -0.00041 0.00092 -0.00024
Ag4 0.00150 0.00232 -0.00176
Au1 0.00096 0.00049 -0.00463
Au2 -0.00245 -0.00175 -0.00085
Au3 -0.00153 0.00044 -0.00016
Au4 0.00030 0.00237 0.00107
Tl1 -0.00076 0.00034 0.00043
Tl2 -0.00153 -0.00036 0.00022

K2 moved by 0.01500 -0.00003 -0.00002
O1 -0.00186 0.00477 0.00063
O2 0.00068 0.00131 -0.00142
O3 -0.00019 -0.00016 -0.00010
O4 0.00299 0.00116 0.00063
O5 -0.00446 -0.00050 0.00012
O6 0.00233 0.00070 0.00016
O7 -0.00252 0.00011 -0.00010
O8 -0.00206 -0.00381 0.00303
O9 -0.00129 -0.00019 0.00152
O10 -0.00056 0.00336 0.00221
O11 0.00036 0.00133 -0.00037
O12 0.00101 -0.00297 -0.00041
O13 -0.00219 -0.00029 0.00112
O14 0.00577 -0.00392 0.00641
O15 0.00013 0.00143 -0.00016
O16 0.00209 -0.00025 0.00107
O17 -0.00303 0.00174 -0.00047
O18 0.00188 -0.00204 0.00147
O19 -0.00259 -0.00212 0.00229
O20 -0.00422 -0.00272 -0.00376
O21 -0.00329 0.00242 0.00019
O22 0.00075 0.00269 0.00154
O23 -0.00026 0.00159 0.00192
O24 0.00078 -0.00285 -0.00077
O25 -0.00286 0.00050 -0.00277
O26 0.00137 0.00317 -0.00112
O27 0.00054 0.00173 0.00080
O28 0.00089 -0.00027 0.00075
O29 0.00093 -0.00051 -0.00276
O30 0.00443 -0.00242 0.00345
O31 -0.00007 -0.00097 -0.00235
O32 0.00188 -0.00252 -0.00079
O33 -0.00094 0.00166 -0.00198
O34 0.00047 0.00332 0.00133
O35 0.00023 0.00053 0.00017
O36 0.00041 -0.00081 -0.00072
K1 -0.00089 0.00007 -0.00249
K2 -0.03841 0.01117 -0.00890
V1 0.00845 0.00149 0.00561
V2 0.00501 -0.00784 -0.00856
V3 0.00965 0.00293 0.00028
V4 0.00142 -0.00869 0.00883
V5 0.01332 0.00155 0.00068
V6 -0.00014 -0.00849 0.00133
V7 0.00989 0.00316 0.00692
V8 0.00987 -0.00306 -0.00911
V9 -0.00307 -0.00457 -0.00325
V10 -0.00351 -0.00287 -0.00119
V11 0.00114 0.00186 0.00246
V12 -0.00001 0.00348 0.00060
Ag1 0.00060 0.00136 -0.00109
Ag2 0.00009 0.00057 -0.00011
Ag3 -0.00034 0.00082 -0.00010
Ag4 -0.00148 0.00005 0.00115
Au1 -0.00006 0.00149 -0.00296
Au2 -0.00203 0.00011 -0.00003
Au3 -0.00233 0.00004 -0.00033
Au4 -0.00104 0.00011 0.00021
Tl1 -0.00193 0.00106 0.00052
Tl2 -0.00178 0.00008 -0.00121

K2 moved by -0.01500 0.00003 0.00002
O1 0.00520 0.00086 0.00096
O2 0.00553 0.00442 0.00416
O3 -0.00075 0.00364 0.00176
O4 -0.00188 0.00080 -0.00022
O5 -0.00133 0.00046 -0.00244
O6 0.00479 -0.00016 0.00004
O7 0.00381 -0.00044 -0.00022
O8 -0.00316 0.00049 -0.00479
O9 0.00292 -0.00025 -0.00045
O10 0.00110 0.00011 0.00070
O11 0.00126 -0.00040 -0.00012
O12 0.00167 0.00055 0.00000
O13 0.00199 0.00088 -0.00001
O14 -0.00284 0.00464 -0.00631
O15 0.00075 0.00406 0.00073
O16 -0.00126 -0.00070 0.00153
O17 0.00520 -0.00208 -0.00006
O18 0.00155 -0.00027 0.00111
O19 0.00140 -0.00232 0.00047
O20 -0.00412 -0.00089 0.00065
O21 0.00312 0.00197 0.00038
O22 0.00121 0.00029 0.00094
O23 0.00175 -0.00086 0.00037
O24 0.00071 0.00011 0.00170
O25 -0.00231 -0.00039 -0.00021
O26 0.00161 0.00299 -0.00113
O27 0.00058 0.00228 0.00101
O28 0.00072 -0.00031 0.00042
O29 0.00134 -0.00178 -0.00003
O30 0.00340 -0.00239 0.00309
O31 0.00103 -0.00284 0.00068
O32 0.00232 -0.00251 -0.00084
O33 0.00006 -0.00020 0.00199
O34 0.00011 0.00289 0.00122
O35 0.00045 0.00067 0.00058
O36 0.00056 -0.00085 -0.00067
K1 0.00096 -0.00126 0.00129
K2 0.03847 -0.01223 0.00965
V1 -0.00488 -0.00290 -0.00426
V2 -0.01212 -0.00024 0.00207
V3 -0.01553 -0.00603 -0.00253
V4 -0.00354 0.00835 -0.00253
V5 -0.00792 -0.00603 -0.00157
V6 -0.00772 0.00619 -0.00592
V7 -0.00703 -0.00014 -0.00506
V8 -0.01008 0.00314 0.00632
V9 -0.00367 -0.00450 -0.00442
V10 -0.00329 -0.00246 -0.00101
V11 0.00068 0.00243 0.00143
V12 -0.00056 0.00383 -0.00016
Ag1 0.00017 0.00030 -0.00164
Ag2 -0.00070 -0.00001 -0.00004
Ag3 -0.00065 0.00013 -0.00084
Ag4 0.00108 -0.00022 0.00126
Au1 0.00077 -0.00180 0.00073
Au2 -0.00082 0.00003 0.00038
Au3 -0.00051 0.00128 0.00025
Au4 -0.00076 0.00059 0.00035
Tl1 0.00012 -0.00094 0.00010
Tl2 -0.00097 0.00010 -0.00076

K2 moved by -0.00061 0.01499 0.00003
O1 0.00566 0.00399 -0.00073
O2 0.00276 0.00533 0.00158
O3 -0.00055 0.00256 0.00080
O4 0.00234 0.00803 -0.00286
O5 -0.00206 0.00088 -0.00198
O6 0.00589 0.00156 0.00051
O7 0.00087 0.00165 -0.00176
O8 -0.00112 0.00068 -0.00028
O9 0.00160 0.00016 0.00205
O10 0.00063 0.00018 0.00052
O11 0.00185 -0.00308 -0.00032
O12 0.00133 -0.00147 -0.00016
O13 0.00124 0.00145 -0.00033
O14 0.00052 0.00374 -0.00194
O15 0.00062 0.00186 0.00002
O16 0.00026 0.00106 0.00192
O17 0.00347 -0.00028 -0.00119
O18 0.00482 0.00878 0.00064
O19 -0.00012 -0.00208 0.00284
O20 -0.00373 0.00014 -0.00251
O21 0.00066 0.00383 -0.00094
O22 0.00182 -0.00303 0.00002
O23 0.00132 -0.00058 0.00033
O24 0.00025 0.00018 0.00045
O25 -0.00234 -0.00067 0.00164
O26 0.00187 0.00343 -0.00036
O27 0.00075 0.00154 0.00103
O28 0.00067 -0.00050 0.00071
O29 0.00114 -0.00186 0.00118
O30 0.00428 -0.00261 0.00389
O31 0.00055 -0.00182 0.00003
O32 0.00236 -0.00210 -0.00005
O33 -0.00038 0.00077 0.00099
O34 0.00043 0.00151 0.00078
O35 0.00047 -0.00030 -0.00024
O36 0.00065 -0.00099 -0.00048
K1 0.00073 -0.00099 -0.00338
K2 0.01321 -0.04373 0.01419
V1 -0.00014 -0.00320 0.00071
V2 -0.00973 -0.00489 0.00045
V3 -0.00297 -0.00348 -0.00160
V4 -0.01424 0.00738 -0.00459
V5 0.00497 -0.00240 0.00056
V6 -0.01658 0.00761 -0.00841
V7 -0.00142 -0.00209 -0.00025
V8 -0.00644 -0.00190 0.00371
V9 -0.00387 -0.00418 -0.00551
V10 -0.00396 -0.00130 -0.00195
V11 0.00013 0.00208 0.00005
V12 -0.00024 0.00463 -0.00073
Ag1 0.00028 0.00130 -0.00109
Ag2 -0.00045 0.00098 -0.00009
Ag3 -0.00052 0.00058 -0.00027
Ag4 0.00014 -0.00112 0.00092
Au1 0.00191 0.00108 -0.00358
Au2 0.00060 0.00353 0.00171
Au3 -0.00086 0.00212 0.00103
Au4 -0.00062 0.00082 0.00039
Tl1 0.00067 0.00472 0.00229
Tl2 -0.00139 0.00059 -0.00034

K2 moved by 0.00061 -0.01499 -0.00003
O1 -0.00211 0.00166 0.00227
O2 0.00310 0.00033 0.00138
O3 -0.00038 0.00089 0.00086
O4 -0.00129 -0.00527 0.00291
O5 -0.00373 -0.00092 -0.00037
O6 0.00123 -0.00106 -0.00036
O7 0.00039 -0.00199 0.00141
O8 -0.00395 -0.00405 -0.00115
O9 0.00005 -0.00057 -0.00101
O10 -0.00009 0.00327 0.00239
O11 -0.00021 0.00403 -0.00017
O12 0.00134 -0.00090 -0.00025
O13 -0.00144 -0.00087 0.00146
O14 0.00211 -0.00284 0.00156
O15 0.00026 0.00360 0.00053
O16 0.00057 -0.00200 0.00072
O17 -0.00132 -0.00012 0.00067
O18 -0.00120 -0.01214 0.00222
O19 -0.00107 -0.00239 -0.00006
O20 -0.00434 -0.00360 -0.00074
O21 -0.00080 0.00056 0.00153
O22 0.00012 0.00601 0.00246
O23 0.00016 0.00132 0.00196
O24 0.00124 -0.00291 0.00050
O25 -0.00283 0.00077 -0.00460
O26 0.00110 0.00273 -0.00189
O27 0.00038 0.00247 0.00077
O28 0.00095 -0.00008 0.00046
O29 0.00112 -0.00043 -0.00400
O30 0.00356 -0.00221 0.00264
O31 0.00041 -0.00198 -0.00172
O32 0.00183 -0.00294 -0.00159
O33 -0.00049 0.00067 -0.00096
O34 0.00016 0.00470 0.00176
O35 0.00021 0.00151 0.00101
O36 0.00032 -0.00067 -0.00091
K1 -0.00064 -0.00022 0.00217
K2 -0.01312 0.04284 -0.01316
V1 0.00377 0.00181 0.00073
V2 0.00260 -0.00309 -0.00685
V3 -0.00306 0.00027 -0.00065
V4 0.01183 -0.00773 0.01084
V5 0.00051 -0.00199 -0.00146
V6 0.00894 -0.00990 0.00388
V7 0.00420 0.00512 0.00200
V8 0.00631 0.00185 -0.00663
V9 -0.00287 -0.00488 -0.00216
V10 -0.00283 -0.00404 -0.00022
V11 0.00169 0.00220 0.00384
V12 -0.00033 0.00268 0.00113
Ag1 0.00050 0.00036 -0.00164
Ag2 -0.00016 -0.00042 -0.00006
Ag3 -0.00047 0.00038 -0.00066
Ag4 -0.00054 0.00094 0.00149
Au1 -0.00125 -0.00138 0.00137
Au2 -0.00343 -0.00333 -0.00135
Au3 -0.00198 -0.00080 -0.00109
Au4 -0.00118 -0.00012 0.00017
Tl1 -0.00253 -0.00466 -0.00172
Tl2 -0.00137 -0.00041 -0.00164

K2 moved by -0.00370 -0.00543 0.01348
O1 0.00092 0.00063 0.00661
O2 0.00569 0.00340 0.00501
O3 0.00005 -0.00076 -0.00020
O4 -0.00153 -0.00268 0.00306
O5 -0.00253 0.00071 -0.00408
O6 0.00798 -0.00088 0.00163
O7 0.00055 -0.00205 0.00405
O8 -0.00406 -0.00514 0.00403
O9 0.00045 0.00037 -0.00095
O10 0.00102 -0.00032 0.00092
O11 -0.00017 0.00178 -0.00001
O12 0.00112 0.00053 0.00071
O13 -0.00027 0.00045 -0.00103
O14 0.00477 -0.00397 0.00620
O15 0.00019 0.00431 0.00138
O16 0.00118 -0.00085 0.00457
O17 0.00167 -0.00164 0.00329
O18 0.00011 -0.00640 0.00205
O19 -0.00058 -0.00175 0.00051
O20 -0.00314 -0.00152 0.00207
O21 0.00003 0.00092 0.00383
O22 0.00048 0.00418 0.00218
O23 0.00146 -0.00075 0.00092
O24 0.00084 -0.00314 -0.00010
O25 -0.00270 0.00120 -0.00394
O26 0.00134 0.00309 -0.00225
O27 0.00058 0.00210 0.00054
O28 0.00053 0.00020 -0.00015
O29 0.00114 -0.00047 -0.00264
O30 0.00306 -0.00195 0.00224
O31 0.00013 -0.00099 -0.00343
O32 0.00164 -0.00253 -0.00185
O33 -0.00041 0.00155 -0.00226
O34 0.00015 0.00275 0.00079
O35 0.00041 0.00057 0.00012
O36 0.00054 -0.00091 -0.00123
K1 -0.00154 -0.00300 0.00560
K2 -0.00305 0.02409 -0.04439
V1 0.00927 0.00349 0.00392
V2 -0.01308 0.00051 -0.00306
V3 -0.00941 -0.00414 -0.00543
V4 0.00919 -0.00470 0.00425
V5 -0.00386 -0.00390 -0.00609
V6 0.00392 -0.00631 -0.00244
V7 0.00775 0.00448 0.00349
V8 -0.00901 0.00396 -0.00378
V9 -0.00342 -0.00518 -0.00148
V10 -0.00239 -0.00331 0.00263
V11 0.00132 0.00131 0.00497
V12 -0.00021 0.00265 0.00347
Ag1 0.00044 0.00097 -0.00182
Ag2 -0.00032 -0.00012 -0.00013
Ag3 -0.00041 0.00083 0.00013
Ag4 -0.00051 -0.00042 0.00597
Au1 -0.00109 -0.00231 0.00185
Au2 -0.00273 -0.00207 -0.00081
Au3 -0.00051 0.00222 0.00075
Au4 -0.00077 0.00066 0.00044
Tl1 -0.00079 -0.00013 -0.00083
Tl2 -0.00148 0.00046 0.00023

K2 moved by 0.00370 0.00543 -0.01348
O1 0.00260 0.00495 -0.00502
O2 0.00035 0.00227 -0.00217
O3 -0.00098 0.00425 0.00186
O4 0.00262 0.00501 -0.00277
O5 -0.00326 -0.00074 0.00174
O6 -0.00086 0.00137 -0.00152
O7 0.00072 0.00172 -0.00440
O8 -0.00128 0.00183 -0.00586
O9 0.00119 -0.00079 0.00198
O10 -0.00048 0.00378 0.00199
O11 0.00179 -0.00084 -0.00049
O12 0.00156 -0.00293 -0.00113
O13 0.00007 0.00013 0.00216
O14 -0.00179 0.00474 -0.00629
O15 0.00069 0.00117 -0.00081
O16 -0.00041 -0.00001 -0.00178
O17 0.00055 0.00125 -0.00384
O18 0.00339 0.00381 0.00055
O19 -0.00060 -0.00271 0.00228
O20 -0.00510 -0.00203 -0.00523
O21 -0.00017 0.00346 -0.00324
O22 0.00148 -0.00120 0.00031
O23 0.00002 0.00150 0.00138
O24 0.00066 0.00040 0.00106
O25 -0.00247 -0.00110 0.00095
O26 0.00162 0.00306 0.00000
O27 0.00054 0.00191 0.00127
O28 0.00109 -0.00079 0.00133
O29 0.00113 -0.00183 -0.00013
O30 0.00476 -0.00286 0.00429
O31 0.00083 -0.00282 0.00176
O32 0.00257 -0.00250 0.00023
O33 -0.00047 -0.00010 0.00229
O34 0.00044 0.00347 0.00176
O35 0.00028 0.00062 0.00063
O36 0.00043 -0.00075 -0.00016
K1 0.00166 0.00187 -0.00694
K2 0.00314 -0.02528 0.04539
V1 -0.00572 -0.00495 -0.00251
V2 0.00599 -0.00857 -0.00329
V3 0.00346 0.00100 0.00324
V4 -0.01144 0.00428 0.00217
V5 0.00928 -0.00053 0.00514
V6 -0.01173 0.00411 -0.00223
V7 -0.00492 -0.00143 -0.00174
V8 0.00882 -0.00392 0.00079
V9 -0.00333 -0.00389 -0.00621
V10 -0.00437 -0.00204 -0.00483
V11 0.00052 0.00298 -0.00106
V12 -0.00037 0.00467 -0.00305
Ag1 0.00033 0.00069 -0.00092
Ag2 -0.00029 0.00068 -0.00002
Ag3 -0.00059 0.00013 -0.00107
Ag4 0.00010 0.00024 -0.00344
Au1 0.00174 0.00196 -0.00405
Au2 -0.00011 0.00223 0.00117
Au3 -0.00233 -0.00090 -0.00082
Au4 -0.00103 0.00004 0.00012
Tl1 -0.00102 0.00027 0.00145
Tl2 -0.00128 -0.00029 -0.00221

V1 moved by 0.01500 -0.00003 -0.00002
O1 0.01178 0.00402 -0.00993
O2 0.00056 0.00687 0.00458
O3 0.10857 -0.12074 -0.03433
O4 -0.00137 -0.00587 -0.00321
O5 -0.03725 -0.00765 -0.02170
O6 -0.01555 0.00310 0.00066
O7 0.06479 0.01026 -0.04885
O8 0.41890 0.13844 0.13348
O9 0.02149 0.00284 0.00150
O10 0.00076 -0.00603 -0.00075
O11 0.00697 -0.00794 -0.00196
O12 0.00091 0.00352 0.00125
O13 0.00097 0.00090 0.00304
O14 0.00040 0.00174 -0.00058
O15 0.00373 -0.00395 0.00000
O16 -0.00079 -0.00056 -0.00021
O17 -0.00144 -0.00232 0.00613
O18 -0.00031 -0.00030 -0.00056
O19 -0.00530 -0.00280 0.00819
O20 0.00256 0.00140 0.00199
O21 -0.00042 0.00474 0.00459
O22 0.00011 -0.00121 0.00044
O23 0.00129 0.00025 0.00096
O24 0.00087 -0.00077 0.00117
O25 0.00091 -0.00955 0.00671
O26 0.00376 0.00574 -0.00032
O27 0.00183 -0.00026 0.00198
O28 -0.00181 -0.00161 0.00043
O29 0.00481 0.00107 -0.00226
O30 -0.00115 -0.00103 0.00086
O31 0.04583 -0.01659 0.03016
O32 0.00602 -0.00182 0.00593
O33 0.00109 0.00178 0.00149
O34 0.00235 -0.00352 -0.00252
O35 -0.00041 0.00061 0.00113
O36 0.00104 0.00091 -0.00029
K1 0.01128 0.00188 -0.00403
K2 0.00670 -0.00226 0.01004
V1 -0.66522 -0.02246 -0.06230
V2 0.04117 0.01862 -0.02878
V3 -0.00137 -0.02243 -0.01434
V4 -0.02526 0.04292 0.01904
V5 0.00285 0.01085 -0.02949
V6 0.00071 0.00138 -0.00259
V7 0.00154 0.00055 -0.00185
V8 -0.00194 -0.00379 0.00337
V9 -0.01028 -0.00153 -0.01483
V10 -0.00628 -0.01451 0.04466
V11 -0.00608 -0.00664 0.00287
V12 0.00318 0.00654 -0.00783
Ag1 0.00000 0.00093 -0.00167
Ag2 -0.00076 0.00101 0.00007
Ag3 -0.00581 -0.00209 -0.00263
Ag4 0.00001 -0.00065 0.00113
Au1 0.00132 -0.00062 -0.00143
Au2 0.00107 0.00201 0.00118
Au3 -0.00080 0.00198 0.00082
Au4 0.00023 0.00232 0.00141
Tl1 0.00176 -0.00457 0.00426
Tl2 0.00539 -0.00303 -0.00627

V1 moved by -0.01500 0.00003 0.00002
O1 -0.00827 0.00144 0.01141
O2 0.00521 -0.00133 -0.00173
O3 -0.10921 0.12156 0.03576
O4 0.00254 0.00781 0.00359
O5 0.03112 0.00775 0.01975
O6 0.02251 -0.00248 -0.00045
O7 -0.06429 -0.01113 0.05166
O8 -0.39585 -0.12634 -0.12165
O9 -0.01976 -0.00359 -0.00038
O10 -0.00029 0.00969 0.00370
O11 -0.00548 0.00901 0.00148
O12 0.00179 -0.00598 -0.00170
O13 -0.00116 -0.00030 -0.00195
O14 0.00218 -0.00087 0.00016
O15 -0.00286 0.00940 0.00053
O16 0.00171 -0.00043 0.00275
O17 0.00369 0.00205 -0.00688
O18 0.00371 -0.00202 0.00312
O19 0.00412 -0.00160 -0.00553
O20 -0.01048 -0.00476 -0.00535
O21 0.00025 -0.00031 -0.00405
O22 0.00186 0.00420 0.00204
O23 0.00020 0.00048 0.00133
O24 0.00062 -0.00198 -0.00025
O25 -0.00609 0.00955 -0.00965
O26 -0.00086 0.00037 -0.00188
O27 -0.00065 0.00420 -0.00024
O28 0.00348 0.00102 0.00077
O29 -0.00266 -0.00338 -0.00070
O30 0.00892 -0.00375 0.00568
O31 -0.04430 0.01334 -0.03226
O32 -0.00164 -0.00318 -0.00739
O33 -0.00199 -0.00022 -0.00150
O34 -0.00184 0.00979 0.00514
O35 0.00114 0.00052 -0.00039
O36 -0.00008 -0.00255 -0.00106
K1 -0.01113 -0.00297 0.00277
K2 -0.00663 0.00113 -0.00891
V1 0.64149 0.00844 0.04723
V2 -0.04887 -0.02729 0.02289
V3 -0.00455 0.01953 0.01250
V4 0.02332 -0.04340 -0.01267
V5 0.00241 -0.01537 0.02892
V6 -0.00853 -0.00367 -0.00189
V7 0.00131 0.00250 0.00374
V8 0.00178 0.00377 -0.00623
V9 0.00299 -0.00770 0.00759
V10 0.00000 0.00933 -0.04770
V11 0.00810 0.01081 0.00070
V12 -0.00383 0.00081 0.00823
Ag1 0.00078 0.00075 -0.00104
Ag2 0.00017 -0.00043 -0.00022
Ag3 0.00505 0.00332 0.00185
Ag4 -0.00042 0.00047 0.00131
Au1 -0.00063 0.00032 -0.00081
Au2 -0.00390 -0.00184 -0.00081
Au3 -0.00204 -0.00065 -0.00090
Au4 -0.00204 -0.00165 -0.00087
Tl1 -0.00370 0.00472 -0.00375
Tl2 -0.00825 0.00318 0.00428

V1 moved by -0.00061 0.01499 0.00003
O1 0.00469 0.00518 -0.01078
O2 0.00494 0.01010 0.00295
O3 -0.11656 0.38677 0.11780
O4 -0.00642 -0.00219 -0.00268
O5 -0.01906 0.01635 -0.01071
O6 -0.00321 0.00358 0.00060
O7 -0.00054 0.03516 -0.00084
O8 0.12571 0.11126 0.05569
O9 0.01931 -0.03057 -0.01239
O10 -0.00632 0.00122 0.00381
O11 0.00157 -0.00880 -0.00254
O12 0.00512 -0.00290 -0.00397
O13 0.00027 0.00027 0.00034
O14 0.00006 0.00038 -0.00022
O15 -0.00068 0.00240 0.00310
O16 -0.00225 -0.00071 -0.00070
O17 -0.00187 -0.00206 0.00500
O18 0.00332 -0.00017 0.00320
O19 -0.00107 -0.00632 0.01187
O20 -0.00091 -0.00012 0.00209
O21 -0.00208 0.00712 -0.00142
O22 0.00129 0.00071 0.00176
O23 0.00058 -0.00209 -0.00148
O24 0.00159 -0.00535 -0.00126
O25 -0.00763 -0.00968 0.00613
O26 0.00597 0.00297 0.00312
O27 -0.00346 0.01166 0.00306
O28 -0.00013 -0.00220 0.00044
O29 0.00454 -0.00171 0.00603
O30 0.00637 -0.00306 0.00459
O31 -0.00179 0.05623 -0.03814
O32 0.00050 -0.00448 0.00208
O33 -0.00389 -0.00304 0.00705
O34 -0.00322 0.01109 -0.00097
O35 0.00575 -0.01163 -0.00206
O36 0.00285 -0.01462 -0.00188
K1 0.00453 -0.00011 -0.00262
K2 0.00191 -0.00294 0.00442
V1 0.00347 -0.65159 -0.10779
V2 0.01888 -0.01061 -0.01132
V3 -0.02352 -0.02125 0.03066
V4 0.01114 0.03333 0.02356
V5 0.00672 0.00689 -0.02863
V6 -0.00350 0.00071 -0.00888
V7 0.00105 0.00670 -0.00046
V8 0.00004 -0.00139 0.00702
V9 0.00668 -0.00138 -0.03408
V10 -0.02437 -0.02140 -0.00051
V11 -0.00691 0.04479 -0.02732
V12 0.00165 0.01912 -0.00488
Ag1 -0.00038 0.00080 0.00023
Ag2 -0.00070 0.00406 -0.00049
Ag3 0.01154 0.02386 0.01259
Ag4 -0.00058 0.00092 0.00068
Au1 0.00095 -0.00005 -0.00249
Au2 0.00013 0.00138 0.00159
Au3 0.00002 0.00160 0.00092
Au4 0.00065 0.00307 0.00131
Tl1 -0.01053 0.01260 -0.01098
Tl2 -0.01219 0.00019 0.00887

V1 moved by 0.00061 -0.01499 -0.00003
O1 -0.00117 0.00047 0.01227
O2 0.00092 -0.00436 0.00001
O3 0.12773 -0.41619 -0.12949
O4 0.00748 0.00420 0.00305
O5 0.01326 -0.01666 0.00817
O6 0.01026 -0.00304 -0.00035
O7 0.00169 -0.03643 0.00123
O8 -0.12641 -0.11602 -0.05629
O9 -0.01759 0.03030 0.01321
O10 0.00696 0.00215 -0.00095
O11 0.00000 0.00980 0.00203
O12 -0.00241 0.00059 0.00352
O13 -0.00050 0.00032 0.00086
O14 0.00257 0.00053 -0.00013
O15 0.00166 0.00284 -0.00264
O16 0.00315 -0.00025 0.00324
O17 0.00391 0.00159 -0.00543
O18 0.00004 -0.00219 -0.00067
O19 -0.00022 0.00184 -0.00892
O20 -0.00696 -0.00325 -0.00526
O21 0.00187 -0.00265 0.00202
O22 0.00067 0.00222 0.00073
O23 0.00090 0.00285 0.00379
O24 -0.00011 0.00263 0.00224
O25 0.00237 0.00971 -0.00911
O26 -0.00289 0.00319 -0.00528
O27 0.00455 -0.00779 -0.00117
O28 0.00170 0.00162 0.00074
O29 -0.00227 -0.00057 -0.00886
O30 0.00143 -0.00173 0.00193
O31 0.00271 -0.05958 0.03381
O32 0.00370 -0.00048 -0.00367
O33 0.00295 0.00443 -0.00688
O34 0.00388 -0.00495 0.00352
O35 -0.00515 0.01295 0.00286
O36 -0.00188 0.01298 0.00053
K1 -0.00449 -0.00113 0.00140
K2 -0.00195 0.00178 -0.00346
V1 -0.01592 0.68463 0.12440
V2 -0.02586 0.00279 0.00507
V3 0.01733 0.01755 -0.03245
V4 -0.01288 -0.03377 -0.01687
V5 -0.00139 -0.01076 0.02708
V6 -0.00424 -0.00287 0.00422
V7 0.00180 -0.00370 0.00213
V8 -0.00015 0.00131 -0.00998
V9 -0.01343 -0.00750 0.02612
V10 0.01745 0.01602 -0.00163
V11 0.00857 -0.03994 0.03069
V12 -0.00209 -0.01187 0.00515
Ag1 0.00115 0.00087 -0.00297
Ag2 0.00009 -0.00347 0.00037
Ag3 -0.01271 -0.02323 -0.01376
Ag4 0.00016 -0.00111 0.00174
Au1 -0.00027 -0.00024 0.00024
Au2 -0.00298 -0.00119 -0.00124
Au3 -0.00289 -0.00028 -0.00099
Au4 -0.00245 -0.00238 -0.00075
Tl1 0.00879 -0.01252 0.01172
Tl2 0.00949 0.00004 -0.01086

V1 moved by -0.00370 -0.00543 0.01348
O1 -0.00316 -0.00273 0.00074
O2 0.00776 -0.00345 0.00118
O3 -0.01566 -0.00298 0.03928
O4 0.00075 0.00121 0.00140
O5 -0.00667 -0.01055 0.02706
O6 0.01219 -0.00279 0.00172
O7 -0.04551 -0.02419 0.09429
O8 -0.03503 -0.02323 0.02749
O9 -0.00510 -0.00838 0.01974
O10 0.00121 0.00639 0.00529
O11 -0.00045 0.00278 0.00110
O12 0.00164 -0.01046 -0.00296
O13 0.00111 0.00181 -0.00443
O14 0.00112 0.00064 -0.00217
O15 -0.00193 0.01365 -0.00285
O16 -0.00155 -0.00163 -0.00015
O17 0.01586 0.00881 -0.01129
O18 0.00043 -0.00027 -0.00053
O19 0.00840 0.00908 -0.02945
O20 -0.01529 -0.00335 -0.01576
O21 0.00429 -0.00111 -0.01162
O22 0.00175 0.00203 -0.00092
O23 0.00156 -0.00211 -0.00061
O24 0.00157 -0.00226 -0.00131
O25 -0.00091 0.00241 0.00471
O26 -0.00286 0.00956 -0.00031
O27 0.00610 -0.00532 -0.00670
O28 0.00237 0.00087 0.00106
O29 -0.00213 0.00320 -0.02092
O30 -0.00591 0.00213 -0.00089
O31 -0.01011 -0.04286 0.07222
O32 0.01000 0.00444 -0.00326
O33 -0.00038 0.00949 -0.00568
O34 -0.00119 -0.00205 0.00027
O35 0.00023 0.00130 0.00098
O36 -0.00047 0.00707 0.00368
K1 -0.00292 -0.00097 -0.00278
K2 0.00196 0.00091 0.00104
V1 0.12661 0.13805 -0.35583
V2 -0.04643 -0.00835 -0.02416
V3 -0.00963 0.04199 0.01014
V4 0.00364 -0.00070 -0.00880
V5 -0.00952 -0.04345 0.09512
V6 -0.00763 -0.00746 0.01640
V7 -0.00160 -0.00087 0.01218
V8 0.00129 0.00443 0.00775
V9 -0.02838 -0.03017 0.06731
V10 0.05042 0.00416 0.01396
V11 0.00807 -0.03367 -0.01650
V12 -0.00308 -0.00292 0.00242
Ag1 0.00045 0.00270 0.00136
Ag2 -0.00084 -0.00129 -0.00127
Ag3 0.00027 0.00100 -0.00159
Ag4 0.00039 -0.00074 0.00247
Au1 0.00078 -0.00196 0.00263
Au2 -0.00180 0.00021 0.00007
Au3 -0.00077 0.00276 0.00048
Au4 -0.00176 -0.00160 -0.00042
Tl1 0.00249 -0.00369 -0.00126
Tl2 -0.00603 0.00457 -0.00109

V1 moved by 0.00370 0.00543 -0.01348
O1 0.00648 0.00826 0.00098
O2 -0.00180 0.00896 0.00176
O3 0.01290 0.00870 -0.03669
O4 0.00040 0.00088 -0.00097
O5 0.00162 0.01063 -0.02908
O6 -0.00494 0.00333 -0.00151
O7 0.03955 0.02081 -0.08172
O8 0.02687 0.01915 -0.02911
O9 0.00670 0.00723 -0.01890
O10 -0.00072 -0.00283 -0.00229
O11 0.00198 -0.00177 -0.00159
O12 0.00107 0.00798 0.00249
O13 -0.00134 -0.00125 0.00550
O14 0.00150 0.00021 0.00179
O15 0.00280 -0.00820 0.00332
O16 0.00244 0.00065 0.00270
O17 -0.01347 -0.00909 0.01064
O18 0.00301 -0.00208 0.00316
O19 -0.00950 -0.01359 0.03229
O20 0.00738 -0.00003 0.01247
O21 -0.00443 0.00544 0.01205
O22 0.00023 0.00102 0.00344
O23 -0.00010 0.00284 0.00289
O24 -0.00005 -0.00054 0.00221
O25 -0.00438 -0.00220 -0.00783
O26 0.00592 -0.00355 -0.00196
O27 -0.00502 0.00936 0.00851
O28 -0.00074 -0.00145 0.00010
O29 0.00446 -0.00552 0.01821
O30 0.01380 -0.00698 0.00748
O31 0.00948 0.04510 -0.08465
O32 -0.00574 -0.00946 0.00161
O33 -0.00054 -0.00815 0.00572
O34 0.00176 0.00841 0.00228
O35 0.00052 -0.00018 -0.00025
O36 0.00143 -0.00886 -0.00506
K1 0.00286 -0.00025 0.00162
K2 -0.00204 -0.00201 -0.00015
V1 -0.10848 -0.14368 0.35444
V2 0.03846 -0.00004 0.01759
V3 0.00347 -0.04446 -0.01202
V4 -0.00539 -0.00033 0.01498
V5 0.01454 0.03856 -0.09488
V6 -0.00023 0.00519 -0.02105
V7 0.00443 0.00400 -0.01032
V8 -0.00135 -0.00436 -0.01070
V9 0.02173 0.02145 -0.07590
V10 -0.05792 -0.00973 -0.01673
V11 -0.00626 0.03860 0.02047
V12 0.00249 0.01033 -0.00186
Ag1 0.00033 -0.00104 -0.00408
Ag2 0.00025 0.00187 0.00111
Ag3 -0.00111 0.00021 0.00080
Ag4 -0.00080 0.00059 -0.00004
Au1 -0.00013 0.00170 -0.00490
Au2 -0.00107 -0.00009 0.00027
Au3 -0.00205 -0.00145 -0.00055
Au4 -0.00002 0.00229 0.00097
Tl1 -0.00439 0.00391 0.00172
Tl2 0.00316 -0.00439 -0.00074

V2 moved by 0.01500 -0.00003 -0.00002
O1 0.00454 0.00044 0.00109
O2 0.03982 0.03200 0.01800
O3 -0.00680 0.00419 0.00334
O4 -0.00101 0.00238 -0.00001
O5 0.05509 0.02760 -0.03399
O6 0.52279 -0.01443 0.07096
O7 -0.03226 -0.00840 -0.02161
O8 -0.02217 -0.00855 -0.00467
O9 0.00290 -0.00275 -0.00487
O10 0.05417 -0.03448 -0.01155
O11 -0.00065 -0.00363 -0.00038
O12 0.00108 0.00201 0.00111
O13 -0.00033 -0.00101 0.00176
O14 0.00308 -0.00009 0.00181
O15 -0.00213 0.00649 -0.00066
O16 0.00233 -0.00035 0.00317
O17 0.04702 -0.00562 0.03183
O18 0.00623 -0.00387 0.00759
O19 0.00422 -0.00299 0.00320
O20 -0.00936 -0.00257 -0.00555
O21 0.00179 -0.00132 0.00237
O22 0.00165 0.00156 0.00194
O23 0.00089 -0.00419 -0.00305
O24 0.00037 -0.00087 0.00115
O25 -0.00329 -0.00020 -0.00360
O26 0.00110 -0.00020 -0.00157
O27 -0.00193 0.00548 0.00050
O28 0.00415 0.00428 0.00212
O29 -0.00431 -0.00585 0.00726
O30 0.00939 -0.00298 0.00653
O31 0.00026 -0.00501 0.00349
O32 0.00136 -0.00279 -0.00245
O33 -0.00101 -0.00036 0.00120
O34 -0.00042 0.00915 0.00748
O35 -0.00031 -0.00214 -0.00045
O36 -0.00003 -0.00026 -0.00093
K1 0.00242 -0.01420 0.00684
K2 0.00851 -0.00633 -0.01001
V1 0.04704 0.02373 -0.02460
V2 -0.72358 0.00636 -0.05208
V3 -0.03362 0.00571 -0.00231
V4 0.00055 0.00324 0.00708
V5 -0.00008 -0.02146 0.04546
V6 -0.00673 0.00537 -0.01951
V7 0.00088 0.00181 -0.00240
V8 -0.00218 0.00550 -0.00245
V9 0.00136 -0.00525 -0.00580
V10 0.00479 0.00673 -0.03453
V11 0.00354 0.00345 0.00417
V12 -0.00321 0.00629 0.00058
Ag1 0.00118 0.00039 -0.00225
Ag2 0.00060 -0.00483 0.00208
Ag3 0.00309 -0.00356 -0.00431
Ag4 -0.00013 0.00037 0.00080
Au1 0.00083 -0.00052 -0.00122
Au2 -0.00193 -0.00023 -0.00053
Au3 -0.00276 -0.00094 -0.00011
Au4 -0.00172 -0.00696 -0.00199
Tl1 0.01400 0.01132 -0.00249
Tl2 0.00891 0.00340 0.01707

V2 moved by -0.01500 0.00003 0.00002
O1 -0.00103 0.00509 0.00041
O2 -0.03486 -0.02732 -0.01561
O3 0.00582 -0.00067 -0.00159
O4 0.00214 -0.00043 0.00039
O5 -0.06110 -0.02629 0.02933
O6 -0.56488 0.01693 -0.07927
O7 0.03413 0.00828 0.02117
O8 0.01726 0.00515 0.00325
O9 -0.00126 0.00221 0.00597
O10 -0.05530 0.03749 0.01400
O11 0.00228 0.00458 -0.00011
O12 0.00160 -0.00448 -0.00156
O13 0.00014 0.00161 -0.00065
O14 -0.00047 0.00104 -0.00214
O15 0.00308 -0.00102 0.00116
O16 -0.00146 -0.00064 -0.00066
O17 -0.04630 0.00492 -0.03174
O18 -0.00309 0.00160 -0.00523
O19 -0.00529 -0.00148 -0.00030
O20 0.00145 -0.00075 0.00226
O21 -0.00190 0.00572 -0.00188
O22 0.00032 0.00121 0.00052
O23 0.00059 0.00497 0.00538
O24 0.00114 -0.00186 -0.00021
O25 -0.00189 0.00027 0.00066
O26 0.00191 0.00639 -0.00065
O27 0.00307 -0.00147 0.00133
O28 -0.00266 -0.00492 -0.00097
O29 0.00670 0.00361 -0.00991
O30 -0.00166 -0.00185 0.00008
O31 0.00065 0.00108 -0.00490
O32 0.00286 -0.00224 0.00087
O33 0.00014 0.00180 -0.00114
O34 0.00104 -0.00306 -0.00497
O35 0.00100 0.00339 0.00122
O36 0.00102 -0.00141 -0.00044
K1 -0.00233 0.01322 -0.00815
K2 -0.00859 0.00528 0.01122
V1 -0.04301 -0.02484 0.02550
V2 0.76832 -0.01713 0.05694
V3 0.02778 -0.00863 0.00026
V4 -0.00272 -0.00360 -0.00074
V5 0.00512 0.01664 -0.04576
V6 -0.00042 -0.00717 0.01438
V7 0.00188 0.00120 0.00419
V8 0.00207 -0.00556 -0.00040
V9 -0.00813 -0.00382 -0.00205
V10 -0.01163 -0.01198 0.03222
V11 -0.00175 0.00088 -0.00037
V12 0.00268 0.00098 -0.00020
Ag1 -0.00043 0.00128 -0.00049
Ag2 -0.00126 0.00544 -0.00225
Ag3 -0.00413 0.00448 0.00335
Ag4 -0.00027 -0.00055 0.00163
Au1 -0.00014 0.00022 -0.00102
Au2 -0.00089 0.00042 0.00092
Au3 -0.00006 0.00229 0.00005
Au4 0.00022 0.00804 0.00270
Tl1 -0.01586 -0.01129 0.00317
Tl2 -0.01164 -0.00322 -0.01914

V2 moved by -0.00061 0.01499 0.00003
O1 -0.00686 0.00165 -0.00297
O2 -0.04234 -0.02999 -0.02802
O3 -0.00073 0.01232 0.00290
O4 -0.00130 -0.00117 -0.00006
O5 0.00932 0.04732 -0.02844
O6 -0.02232 0.05235 -0.00381
O7 -0.00082 0.01900 -0.00722
O8 -0.00127 -0.00313 -0.00088
O9 -0.00977 -0.00917 0.01358
O10 -0.03576 0.19329 0.06136
O11 0.00065 -0.00221 0.00014
O12 0.00440 -0.02258 -0.00798
O13 -0.00022 0.00236 -0.00684
O14 0.00102 0.00257 0.00065
O15 0.00223 0.00953 0.00583
O16 -0.00254 0.00044 -0.00183
O17 0.00228 0.02180 -0.00149
O18 -0.00132 -0.00067 0.00317
O19 0.00096 -0.00405 0.00858
O20 0.00001 0.00269 0.00030
O21 -0.00211 0.00908 -0.01440
O22 0.00031 -0.00348 0.00468
O23 -0.00007 0.00092 0.00019
O24 0.00128 -0.00070 -0.00057
O25 -0.00619 -0.00412 0.00439
O26 -0.00321 -0.00397 -0.00007
O27 -0.00102 0.00357 0.00064
O28 -0.01254 -0.00772 -0.00570
O29 -0.00557 -0.00739 0.01519
O30 0.01116 -0.00378 0.00799
O31 -0.00496 -0.00631 0.00555
O32 0.00256 -0.00401 0.00016
O33 -0.00276 0.00005 -0.00128
O34 -0.00247 0.01505 0.01063
O35 0.00011 0.00207 0.00034
O36 0.00517 -0.01395 -0.00394
K1 -0.00891 0.01035 -0.00672
K2 -0.00415 -0.00144 0.00450
V1 0.02299 -0.00752 0.00098
V2 0.03194 -0.40038 0.00884
V3 0.06854 0.04402 0.03672
V4 0.00504 0.00576 -0.00117
V5 -0.01375 -0.02354 -0.00490
V6 0.00713 0.01070 -0.03453
V7 -0.00110 -0.00147 0.00902
V8 0.00466 -0.00356 0.00833
V9 -0.00107 -0.00294 -0.01037
V10 0.00742 0.01444 -0.06564
V11 0.00542 0.01996 -0.00265
V12 0.01301 0.00523 0.00403
Ag1 -0.00042 0.00214 -0.00018
Ag2 -0.00829 0.01718 -0.00881
Ag3 -0.01287 0.00280 0.01031
Ag4 -0.00132 0.00140 0.00324
Au1 -0.00031 0.00064 -0.00181
Au2 -0.00087 0.00248 0.00184
Au3 -0.00206 -0.00020 0.00028
Au4 0.01338 0.04038 0.01910
Tl1 0.00086 -0.00089 -0.00008
Tl2 -0.00059 -0.00313 -0.00105

V2 moved by 0.00061 -0.01499 -0.00003
O1 0.01028 0.00390 0.00447
O2 0.04718 0.03673 0.03106
O3 -0.00026 -0.00884 -0.00122
O4 0.00244 0.00314 0.00044
O5 -0.01395 -0.04714 0.02376
O6 0.03244 -0.05360 0.00354
O7 0.00202 -0.01942 0.00658
O8 -0.00383 -0.00019 -0.00059
O9 0.01117 0.00861 -0.01234
O10 0.04318 -0.21164 -0.06751
O11 0.00094 0.00304 -0.00064
O12 -0.00171 0.02009 0.00751
O13 0.00001 -0.00175 0.00789
O14 0.00163 -0.00163 -0.00100
O15 -0.00133 -0.00406 -0.00529
O16 0.00341 -0.00140 0.00433
O17 0.00002 -0.02279 0.00085
O18 0.00467 -0.00171 -0.00057
O19 -0.00211 -0.00036 -0.00570
O20 -0.00796 -0.00602 -0.00356
O21 0.00187 -0.00459 0.01468
O22 0.00165 0.00620 -0.00220
O23 0.00154 -0.00025 0.00202
O24 0.00023 -0.00201 0.00151
O25 0.00095 0.00418 -0.00730
O26 0.00611 0.00999 -0.00209
O27 0.00211 0.00047 0.00116
O28 0.01407 0.00699 0.00683
O29 0.00791 0.00510 -0.01784
O30 -0.00340 -0.00103 -0.00141
O31 0.00584 0.00249 -0.00706
O32 0.00165 -0.00101 -0.00175
O33 0.00183 0.00141 0.00134
O34 0.00304 -0.00897 -0.00803
O35 0.00057 -0.00088 0.00041
O36 -0.00424 0.01233 0.00257
K1 0.00877 -0.01140 0.00536
K2 0.00415 0.00020 -0.00352
V1 -0.01912 0.00601 0.00039
V2 -0.05010 0.41535 -0.00275
V3 -0.07312 -0.04643 -0.03819
V4 -0.00712 -0.00610 0.00750
V5 0.01897 0.01888 0.00405
V6 -0.01480 -0.01266 0.02955
V7 0.00386 0.00443 -0.00714
V8 -0.00472 0.00354 -0.01111
V9 -0.00567 -0.00615 0.00257
V10 -0.01408 -0.01962 0.06266
V11 -0.00342 -0.01561 0.00639
V12 -0.01358 0.00206 -0.00364
Ag1 0.00118 -0.00044 -0.00255
Ag2 0.00777 -0.01681 0.00875
Ag3 0.01192 -0.00188 -0.01130
Ag4 0.00091 -0.00158 -0.00082
Au1 0.00101 -0.00093 -0.00045
Au2 -0.00195 -0.00228 -0.00145
Au3 -0.00077 0.00152 -0.00028
Au4 -0.01544 -0.03991 -0.01876
Tl1 -0.00260 0.00114 0.00070
Tl2 -0.00206 0.00337 -0.00074

V2 moved by -0.00370 -0.00543 0.01348
O1 0.00106 0.00254 0.00083
O2 -0.00314 -0.00582 0.01371
O3 0.00402 0.00063 0.00308
O4 0.00374 0.00184 0.00235
O5 -0.02635 -0.04472 0.04966
O6 -0.05236 -0.01715 0.03987
O7 -0.00252 -0.01145 0.03324
O8 0.00443 0.00482 0.00520
O9 0.00173 0.00268 0.00715
O10 -0.01077 -0.00448 0.03662
O11 0.00041 0.00272 0.00031
O12 0.00059 0.00039 -0.00013
O13 -0.00122 -0.00008 -0.00225
O14 -0.00139 -0.00552 -0.01091
O15 -0.00601 0.00461 0.00072
O16 -0.00361 -0.00239 -0.00066
O17 -0.01078 -0.01709 0.07477
O18 0.01160 0.00233 -0.00219
O19 -0.00411 0.00315 -0.02107
O20 -0.01402 -0.01092 -0.00961
O21 -0.00274 -0.00294 -0.00225
O22 0.00129 0.02284 -0.00096
O23 0.00049 -0.00016 0.00047
O24 0.00242 -0.00677 -0.00185
O25 -0.00104 0.00099 0.00026
O26 0.00789 0.01429 -0.00222
O27 0.00086 0.00243 -0.00100
O28 -0.00038 -0.00048 0.00070
O29 0.01530 0.01539 -0.04671
O30 -0.01157 0.00271 -0.00732
O31 0.01478 0.00635 -0.01354
O32 0.00102 -0.00184 -0.00343
O33 0.00106 0.00302 -0.00577
O34 0.00602 -0.01292 -0.01736
O35 0.00065 0.00015 0.00112
O36 0.00017 0.00212 0.00114
K1 0.00657 -0.00646 -0.00209
K2 -0.00552 0.00434 0.00183
V1 -0.04037 -0.01281 -0.02349
V2 0.12217 0.14126 -0.36322
V3 0.00376 0.00209 -0.01092
V4 -0.00401 -0.00352 -0.00174
V5 0.06508 0.01996 0.01672
V6 -0.03795 -0.05209 0.10011
V7 0.00636 0.00907 0.01267
V8 0.00483 0.00304 0.00205
V9 -0.00762 -0.01101 0.01415
V10 -0.02763 -0.04405 0.13559
V11 -0.00844 -0.00719 -0.00063
V12 0.00027 0.00286 0.00301
Ag1 0.00010 0.00032 0.00123
Ag2 0.00157 -0.00393 -0.00375
Ag3 -0.00254 0.00557 0.00041
Ag4 -0.00037 -0.00055 0.00279
Au1 0.00221 -0.00243 0.00131
Au2 -0.00292 -0.00267 -0.00288
Au3 0.00073 0.00483 0.00098
Au4 -0.00070 0.00309 -0.00325
Tl1 -0.00561 -0.00295 -0.00327
Tl2 0.00251 0.00200 0.00049

V2 moved by 0.00370 0.00543 -0.01348
O1 0.00241 0.00297 0.00070
O2 0.00888 0.01037 -0.01129
O3 -0.00505 0.00302 -0.00137
O4 -0.00261 0.00014 -0.00195
O5 0.02672 0.05356 -0.06514
O6 0.06193 0.01855 -0.04013
O7 0.00277 0.01078 -0.03411
O8 -0.00968 -0.00823 -0.00666
O9 -0.00020 -0.00325 -0.00604
O10 0.01183 0.01005 -0.03290
O11 0.00120 -0.00187 -0.00080
O12 0.00208 -0.00293 -0.00034
O13 0.00100 0.00067 0.00324
O14 0.00397 0.00630 0.01035
O15 0.00676 0.00100 -0.00009
O16 0.00447 0.00140 0.00319
O17 0.01341 0.01344 -0.06189
O18 -0.00838 -0.00462 0.00473
O19 0.00291 -0.00756 0.02367
O20 0.00595 0.00747 0.00622
O21 0.00254 0.00725 0.00269
O22 0.00075 -0.01984 0.00339
O23 0.00098 0.00080 0.00171
O24 -0.00090 0.00396 0.00276
O25 -0.00420 -0.00096 -0.00318
O26 -0.00500 -0.00834 0.00000
O27 0.00018 0.00171 0.00278
O28 0.00180 -0.00022 0.00036
O29 -0.01305 -0.01768 0.04383
O30 0.01917 -0.00749 0.01389
O31 -0.01402 -0.01033 0.01210
O32 0.00318 -0.00322 0.00176
O33 -0.00197 -0.00159 0.00573
O34 -0.00542 0.01901 0.01997
O35 0.00002 0.00101 -0.00037
O36 0.00084 -0.00395 -0.00257
K1 -0.00662 0.00527 0.00091
K2 0.00548 -0.00548 -0.00091
V1 0.04502 0.01150 0.02484
V2 -0.13931 -0.15686 0.35685
V3 -0.00929 -0.00494 0.00887
V4 0.00188 0.00319 0.00806
V5 -0.05860 -0.02452 -0.01694
V6 0.02996 0.04949 -0.10340
V7 -0.00344 -0.00587 -0.01062
V8 -0.00491 -0.00296 -0.00483
V9 0.00096 0.00185 -0.02183
V10 0.02126 0.03944 -0.13932
V11 0.01040 0.01179 0.00454
V12 -0.00063 0.00453 -0.00247
Ag1 0.00065 0.00136 -0.00394
Ag2 -0.00218 0.00448 0.00348
Ag3 0.00150 -0.00470 -0.00129
Ag4 -0.00006 0.00040 -0.00032
Au1 -0.00146 0.00207 -0.00355
Au2 0.00007 0.00281 0.00324
Au3 -0.00356 -0.00351 -0.00106
Au4 -0.00116 -0.00202 0.00396
Tl1 0.00391 0.00316 0.00381
Tl2 -0.00514 -0.00182 -0.00226

V3 moved by 0.01500 -0.00003 -0.00002
O1 -0.00990 -0.00941 -0.01845
O2 0.33872 0.09653 0.10621
O3 -0.00062 0.00682 0.00299
O4 -0.01841 0.00250 0.00037
O5 0.00776 0.00107 -0.01859
O6 0.00308 -0.00799 -0.00395
O7 0.02070 0.00476 -0.00059
O8 -0.00512 0.00264 0.00269
O9 0.06275 0.01486 -0.04630
O10 0.00920 -0.01578 -0.00410
O11 0.00172 -0.00779 -0.00004
O12 0.10526 -0.12909 -0.03884
O13 0.00481 0.00431 0.00042
O14 0.00398 0.00109 0.00499
O15 0.00091 0.00401 -0.00002
O16 -0.00679 0.00020 -0.00476
O17 0.00560 -0.01143 0.01000
O18 0.00062 -0.00200 0.00117
O19 0.00137 -0.00215 0.00314
O20 -0.00276 0.00123 -0.00161
O21 0.04088 -0.00861 0.02887
O22 -0.00001 -0.00067 0.00108
O23 0.00461 -0.00523 -0.00359
O24 0.00131 -0.00194 0.00251
O25 -0.00570 -0.00246 0.00825
O26 0.00875 0.00679 0.00253
O27 0.00033 0.00242 0.00137
O28 -0.00319 0.00018 -0.00104
O29 0.00262 -0.00104 0.00092
O30 0.00270 -0.00210 0.00267
O31 0.00055 0.00020 0.00461
O32 0.00126 -0.00130 -0.00097
O33 -0.00483 -0.00011 0.00718
O34 0.00081 0.00027 -0.00104
O35 0.00013 -0.00072 0.00024
O36 0.00318 -0.00786 0.00032
K1 0.00801 -0.00348 0.00838
K2 0.01256 -0.00005 -0.00294
V1 0.00334 -0.02121 -0.01473
V2 -0.03428 0.06552 0.02370
V3 -0.60238 0.00427 -0.04063
V4 0.05204 0.03217 -0.03075
V5 -0.00671 -0.01130 0.00436
V6 -0.00128 0.00441 -0.01079
V7 -0.00068 0.00465 -0.01439
V8 -0.00694 -0.01394 0.05855
V9 -0.00331 -0.00523 -0.00719
V10 -0.00650 -0.00600 0.00783
V11 0.00061 0.01325 -0.02769
V12 0.00618 0.00674 -0.00119
Ag1 0.00132 -0.00353 -0.00795
Ag2 -0.00368 -0.00446 0.00273
Ag3 -0.00158 0.00094 -0.00061
Ag4 0.00023 -0.00069 0.00126
Au1 0.00123 -0.00035 -0.00087
Au2 0.00292 -0.00166 0.00049
Au3 -0.00026 0.00215 0.00061
Au4 0.00078 0.00188 0.00098
Tl1 0.00179 0.00236 0.00101
Tl2 0.00017 0.00141 0.00119

V3 moved by -0.01500 0.00003 0.00002
O1 0.01575 0.01495 0.02028
O2 -0.35718 -0.10490 -0.11556
O3 -0.00035 -0.00322 -0.00126
O4 0.01948 -0.00059 0.00003
O5 -0.01344 -0.00097 0.01623
O6 0.00383 0.00861 0.00419
O7 -0.01965 -0.00457 0.00017
O8 0.00009 -0.00586 -0.00401
O9 -0.06065 -0.01461 0.04434
O10 -0.00847 0.01898 0.00693
O11 0.00000 0.00854 -0.00044
O12 -0.10288 0.12976 0.03871
O13 -0.00487 -0.00369 0.00084
O14 -0.00155 -0.00026 -0.00550
O15 -0.00003 0.00149 0.00055
O16 0.00779 -0.00120 0.00727
O17 -0.00334 0.01112 -0.01050
O18 0.00271 -0.00032 0.00136
O19 -0.00250 -0.00240 -0.00035
O20 -0.00517 -0.00456 -0.00173
O21 -0.04188 0.01273 -0.02810
O22 0.00193 0.00375 0.00144
O23 -0.00301 0.00588 0.00581
O24 0.00014 -0.00076 -0.00146
O25 0.00046 0.00245 -0.01098
O26 -0.00584 -0.00071 -0.00468
O27 0.00078 0.00161 0.00046
O28 0.00478 -0.00079 0.00222
O29 -0.00034 -0.00128 -0.00366
O30 0.00510 -0.00272 0.00387
O31 0.00044 -0.00405 -0.00615
O32 0.00298 -0.00372 -0.00062
O33 0.00396 0.00148 -0.00701
O34 -0.00023 0.00592 0.00357
O35 0.00056 0.00190 0.00053
O36 -0.00220 0.00620 -0.00167
K1 -0.00800 0.00230 -0.00972
K2 -0.01260 -0.00118 0.00400
V1 0.00017 0.01948 0.01560
V2 0.02682 -0.07341 -0.03003
V3 0.61847 0.00238 0.05318
V4 -0.05334 -0.03175 0.03651
V5 0.01186 0.00682 -0.00484
V6 -0.00644 -0.00666 0.00615
V7 0.00404 -0.00142 0.01572
V8 0.00617 0.01376 -0.06053
V9 -0.00344 -0.00384 -0.00060
V10 -0.00030 0.00067 -0.01006
V11 0.00145 -0.00881 0.03115
V12 -0.00672 0.00066 0.00146
Ag1 -0.00046 0.00510 0.00501
Ag2 0.00303 0.00477 -0.00277
Ag3 0.00056 0.00000 -0.00033
Ag4 -0.00062 0.00051 0.00117
Au1 -0.00052 0.00005 -0.00136
Au2 -0.00576 0.00187 -0.00013
Au3 -0.00256 -0.00082 -0.00068
Au4 -0.00255 -0.00117 -0.00041
Tl1 -0.00357 -0.00225 -0.00038
Tl2 -0.00291 -0.00123 -0.00317

V3 moved by -0.00061 0.01499 0.00003
O1 -0.02404 0.02234 -0.01499
O2 0.11759 0.11174 0.05813
O3 0.00401 -0.00239 -0.00330
O4 -0.00509 0.00371 0.00084
O5 -0.00129 0.00197 -0.01412
O6 0.00097 -0.00289 -0.00175
O7 0.02261 -0.02754 -0.01222
O8 0.00132 0.00611 0.00133
O9 0.00098 0.03190 -0.00140
O10 0.00243 -0.00897 -0.00286
O11 -0.00651 0.00199 0.00268
O12 -0.13188 0.40970 0.12406
O13 0.00302 0.00077 0.00708
O14 -0.00089 -0.00175 0.00230
O15 0.00334 -0.00998 -0.00074
O16 0.00091 -0.00127 -0.00074
O17 -0.00454 -0.00956 0.00745
O18 0.00322 -0.00328 0.00134
O19 -0.00459 -0.00583 0.00915
O20 0.00150 -0.00163 0.00313
O21 0.00087 0.05628 -0.03565
O22 0.00471 -0.01302 -0.00267
O23 -0.00357 0.00759 -0.00102
O24 -0.00208 0.00584 0.00318
O25 -0.00640 -0.00305 0.00718
O26 0.00562 0.00636 0.00344
O27 0.00152 -0.00118 -0.00082
O28 0.00039 -0.00030 0.00127
O29 0.00174 -0.00086 -0.00328
O30 0.00377 -0.00181 0.00281
O31 -0.00263 0.00434 -0.00203
O32 0.00055 -0.00240 -0.00065
O33 -0.00216 -0.00291 0.01119
O34 0.00046 0.00063 -0.00077
O35 0.00042 -0.00037 0.00099
O36 0.00065 -0.00418 0.00351
K1 0.00091 -0.00442 0.00130
K2 0.00399 -0.00225 -0.00167
V1 -0.01916 -0.01990 0.03523
V2 0.00479 0.03871 0.01980
V3 0.03001 -0.68823 -0.11859
V4 0.02984 -0.00426 -0.00825
V5 -0.00427 0.03978 -0.03250
V6 -0.00220 0.01633 -0.00539
V7 0.01177 0.00713 -0.03036
V8 -0.01800 -0.02206 0.00963
V9 -0.00308 0.00031 -0.00555
V10 -0.00531 -0.00580 0.00818
V11 0.00346 0.01115 -0.03119
V12 0.00238 0.00596 -0.00760
Ag1 -0.00788 0.01243 0.02243
Ag2 -0.00056 0.03261 -0.00870
Ag3 -0.00049 0.00221 -0.00008
Ag4 -0.00008 -0.00051 -0.00006
Au1 -0.00024 0.00056 -0.00180
Au2 -0.00749 0.00436 0.00185
Au3 -0.00141 0.00113 0.00020
Au4 -0.00020 0.00189 0.00092
Tl1 -0.00227 0.00531 -0.00077
Tl2 -0.00143 0.00154 0.00099

V3 moved by 0.00061 -0.01499 -0.00003
O1 0.02764 -0.01614 0.01686
O2 -0.11641 -0.10482 -0.05638
O3 -0.00498 0.00581 0.00498
O4 0.00632 -0.00173 -0.00047
O5 -0.00444 -0.00207 0.01184
O6 0.00610 0.00342 0.00199
O7 -0.02124 0.02663 0.01193
O8 -0.00646 -0.00955 -0.00279
O9 0.00077 -0.03163 0.00170
O10 -0.00184 0.01241 0.00579
O11 0.00797 -0.00089 -0.00306
O12 0.12163 -0.37904 -0.11122
O13 -0.00322 -0.00022 -0.00594
O14 0.00346 0.00255 -0.00275
O15 -0.00248 0.01540 0.00125
O16 0.00006 0.00026 0.00334
O17 0.00685 0.00920 -0.00797
O18 0.00018 0.00092 0.00122
O19 0.00346 0.00144 -0.00650
O20 -0.00957 -0.00178 -0.00651
O21 -0.00132 -0.05213 0.03851
O22 -0.00271 0.01596 0.00517
O23 0.00491 -0.00669 0.00329
O24 0.00357 -0.00837 -0.00228
O25 0.00135 0.00323 -0.01026
O26 -0.00272 -0.00028 -0.00579
O27 -0.00040 0.00514 0.00260
O28 0.00125 -0.00028 -0.00009
O29 0.00056 -0.00145 0.00045
O30 0.00407 -0.00303 0.00372
O31 0.00366 -0.00822 0.00037
O32 0.00363 -0.00267 -0.00102
O33 0.00138 0.00436 -0.01129
O34 0.00015 0.00556 0.00330
O35 0.00026 0.00161 -0.00022
O36 0.00028 0.00278 -0.00493
K1 -0.00079 0.00325 -0.00249
K2 -0.00393 0.00117 0.00268
V1 0.02293 0.01896 -0.03428
V2 -0.01226 -0.04673 -0.02648
V3 -0.01869 0.65048 0.10250
V4 -0.03208 0.00345 0.01457
V5 0.00987 -0.04479 0.03213
V6 -0.00568 -0.01846 0.00089
V7 -0.00886 -0.00422 0.03242
V8 0.01806 0.02205 -0.01287
V9 -0.00366 -0.00931 -0.00201
V10 -0.00152 0.00057 -0.01034
V11 -0.00156 -0.00718 0.03559
V12 -0.00301 0.00131 0.00807
Ag1 0.00858 -0.01078 -0.02502
Ag2 -0.00005 -0.03168 0.00837
Ag3 -0.00050 -0.00128 -0.00085
Ag4 -0.00031 0.00033 0.00251
Au1 0.00094 -0.00086 -0.00043
Au2 0.00467 -0.00425 -0.00151
Au3 -0.00144 0.00018 -0.00028
Au4 -0.00161 -0.00122 -0.00036
Tl1 0.00047 -0.00522 0.00137
Tl2 -0.00131 -0.00137 -0.00297

V3 moved by -0.00370 -0.00543 0.01348
O1 -0.00546 -0.01063 0.03514
O2 -0.01632 -0.01243 0.02310
O3 -0.00036 -0.00607 -0.00213
O4 0.01276 -0.00271 0.00261
O5 -0.00702 -0.00396 -0.00065
O6 0.00320 0.00030 0.00076
O7 -0.00615 -0.00875 0.02206
O8 0.00018 -0.00850 -0.00197
O9 -0.03038 -0.02274 0.07882
O10 -0.00132 0.00374 0.00311
O11 0.00330 0.00346 0.00215
O12 -0.01099 -0.01007 0.03767
O13 -0.00368 0.00417 -0.02069
O14 0.01019 0.00882 -0.00217
O15 -0.00087 0.00918 0.00473
O16 -0.01105 0.00234 -0.00068
O17 0.00283 0.00167 0.00610
O18 0.00215 0.00009 0.00197
O19 -0.00131 0.00720 -0.00325
O20 -0.00742 0.00407 -0.00146
O21 -0.01054 -0.04719 0.08988
O22 0.00060 0.00460 0.00284
O23 -0.00197 -0.00338 -0.00078
O24 0.00731 -0.00907 -0.01086
O25 0.01072 0.01016 -0.01466
O26 -0.00575 0.00005 -0.01331
O27 0.00116 0.00048 -0.00063
O28 0.00000 0.00077 -0.00157
O29 0.00210 0.00056 -0.00576
O30 0.00294 -0.00291 0.00183
O31 0.00435 -0.00562 -0.01351
O32 0.00136 -0.00258 -0.00287
O33 0.00812 0.01266 -0.03169
O34 0.00132 -0.00097 -0.00063
O35 0.00104 0.00115 -0.00178
O36 -0.00151 0.01304 -0.00604
K1 0.00274 0.00060 0.00057
K2 -0.00339 -0.00046 -0.00197
V1 -0.00290 0.03923 0.01087
V2 0.00006 -0.00354 -0.01507
V3 0.09872 0.14265 -0.35376
V4 -0.05649 -0.00578 -0.02067
V5 0.01283 -0.03546 -0.02032
V6 -0.00440 -0.01120 -0.00209
V7 -0.02867 -0.02883 0.08152
V8 0.06115 0.01172 0.01190
V9 -0.00619 -0.00656 0.00687
V10 -0.00294 0.00473 0.00887
V11 -0.01282 -0.03502 0.09110
V12 -0.00479 -0.00365 0.02182
Ag1 -0.00148 0.00765 -0.00093
Ag2 0.00255 -0.00559 -0.00376
Ag3 -0.00073 0.00004 0.00240
Ag4 -0.00058 -0.00130 0.00511
Au1 0.00088 -0.00086 0.00055
Au2 -0.00281 -0.00115 -0.00061
Au3 -0.00058 0.00205 0.00073
Au4 -0.00051 0.00010 0.00035
Tl1 -0.00177 -0.00139 -0.00068
Tl2 -0.00144 0.00115 0.00159

V3 moved by 0.00370 0.00543 -0.01348
O1 0.00789 0.01610 -0.03396
O2 0.02482 0.01881 -0.01970
O3 -0.00060 0.00963 0.00387
O4 -0.01187 0.00472 -0.00219
O5 0.00151 0.00390 -0.00201
O6 0.00383 0.00022 -0.00054
O7 0.00732 0.00934 -0.02216
O8 -0.00537 0.00529 0.00053
O9 0.03885 0.02576 -0.08983
O10 0.00197 -0.00045 -0.00025
O11 -0.00160 -0.00265 -0.00272
O12 0.01538 0.00490 -0.03903
O13 0.00344 -0.00354 0.02162
O14 -0.00760 -0.00794 0.00177
O15 0.00174 -0.00359 -0.00418
O16 0.01182 -0.00327 0.00314
O17 -0.00047 -0.00223 -0.00647
O18 0.00120 -0.00244 0.00059
O19 0.00018 -0.01150 0.00598
O20 -0.00063 -0.00735 -0.00182
O21 0.01100 0.04518 -0.07739
O22 0.00127 -0.00149 -0.00031
O23 0.00350 0.00397 0.00306
O24 -0.00577 0.00621 0.01187
O25 -0.01605 -0.01015 0.01180
O26 0.00867 0.00606 0.01109
O27 -0.00006 0.00359 0.00247
O28 0.00153 -0.00135 0.00270
O29 0.00021 -0.00286 0.00305
O30 0.00486 -0.00190 0.00468
O31 -0.00339 0.00187 0.01207
O32 0.00283 -0.00241 0.00124
O33 -0.00907 -0.01118 0.03168
O34 -0.00072 0.00712 0.00314
O35 -0.00036 0.00002 0.00252
O36 0.00256 -0.01472 0.00459
K1 -0.00255 -0.00183 -0.00168
K2 0.00354 -0.00066 0.00293
V1 0.00663 -0.04127 -0.00988
V2 -0.00755 -0.00352 0.00905
V3 -0.11750 -0.14201 0.35161
V4 0.05551 0.00590 0.02731
V5 -0.00741 0.03033 0.01937
V6 -0.00338 0.00886 -0.00271
V7 0.03123 0.03146 -0.07861
V8 -0.06024 -0.01136 -0.01414
V9 -0.00055 -0.00261 -0.01462
V10 -0.00394 -0.01012 -0.01097
V11 0.01501 0.03981 -0.08837
V12 0.00429 0.01099 -0.02135
Ag1 0.00225 -0.00591 -0.00196
Ag2 -0.00326 0.00607 0.00376
Ag3 -0.00028 0.00089 -0.00335
Ag4 0.00019 0.00110 -0.00266
Au1 -0.00016 0.00056 -0.00277
Au2 0.00008 0.00128 0.00098
Au3 -0.00223 -0.00071 -0.00079
Au4 -0.00125 0.00061 0.00022
Tl1 -0.00001 0.00149 0.00132
Tl2 -0.00129 -0.00095 -0.00355

V4 moved by 0.01500 -0.00003 -0.00002
O1 0.04338 0.02203 -0.02056
O2 -0.01330 -0.00543 -0.00168
O3 -0.00025 0.00255 0.00185
O4 0.31341 0.00872 0.06304
O5 -0.00286 -0.00270 -0.00328
O6 0.00189 0.00125 0.00027
O7 0.00243 -0.00558 -0.00264
O8 0.02044 0.01691 0.01005
O9 -0.00829 -0.00996 -0.01440
O10 -0.00020 0.00039 0.00116
O11 0.11513 -0.13683 -0.05051
O12 -0.00833 0.00274 0.00492
O13 -0.00318 -0.00456 0.01059
O14 -0.00125 -0.00179 -0.00272
O15 0.00026 0.00594 0.00084
O16 0.01018 -0.00045 0.00576
O17 -0.00185 -0.00404 0.00307
O18 0.00299 -0.00027 0.00165
O19 -0.00277 -0.00403 0.00233
O20 -0.00250 -0.00374 -0.00077
O21 -0.00106 -0.00234 0.00778
O22 -0.00449 -0.01380 -0.00560
O23 -0.00025 0.00416 0.00587
O24 -0.00004 -0.00081 0.00064
O25 0.03254 -0.00437 0.01267
O26 -0.00488 0.00252 -0.00716
O27 0.00021 0.00243 0.00115
O28 0.00172 -0.00188 0.00483
O29 0.00169 -0.00121 -0.00664
O30 0.00416 -0.00286 0.00352
O31 0.00316 -0.00547 -0.00346
O32 0.00375 -0.00265 0.00121
O33 0.00617 0.00032 0.00043
O34 0.00047 0.00143 -0.00014
O35 0.00124 -0.00029 0.00270
O36 0.00026 0.00240 -0.00547
K1 0.00916 -0.00605 -0.01024
K2 0.00249 -0.01366 0.00751
V1 -0.02277 0.01003 0.00333
V2 -0.00194 0.00207 -0.00353
V3 0.04947 0.03138 -0.03542
V4 -0.58774 0.08783 -0.00406
V5 0.00562 -0.00125 -0.00240
V6 -0.00566 0.01277 0.00211
V7 0.00764 0.00318 -0.00101
V8 0.00271 0.00872 -0.03457
V9 -0.00405 -0.00452 -0.00426
V10 -0.00476 0.00095 0.00464
V11 -0.00542 -0.01731 0.05917
V12 0.00267 0.01171 -0.02127
Ag1 0.00383 -0.00120 -0.00104
Ag2 0.01137 -0.00698 -0.00123
Ag3 -0.00051 -0.00109 0.00003
Ag4 0.00061 -0.00042 0.00136
Au1 -0.00041 -0.00006 -0.00154
Au2 0.04145 0.02983 0.02061
Au3 -0.00185 0.00017 0.00038
Au4 0.00079 0.00162 0.00120
Tl1 -0.01086 -0.00570 0.00198
Tl2 -0.00182 -0.00074 -0.00300

V4 moved by -0.01500 0.00003 0.00002
O1 -0.03892 -0.01705 0.02360
O2 0.01894 0.01108 0.00463
O3 -0.00071 0.00113 -0.00015
O4 -0.28170 -0.00609 -0.05524
O5 -0.00286 0.00269 0.00099
O6 0.00522 -0.00063 -0.00002
O7 -0.00112 0.00544 0.00215
O8 -0.02495 -0.01954 -0.01110
O9 0.00683 0.00857 0.01441
O10 0.00075 0.00311 0.00176
O11 -0.11106 0.14184 0.05181
O12 0.01097 -0.00506 -0.00536
O13 0.00290 0.00509 -0.00960
O14 0.00382 0.00265 0.00228
O15 0.00057 -0.00040 -0.00026
O16 -0.00913 -0.00050 -0.00328
O17 0.00406 0.00370 -0.00366
O18 0.00042 -0.00209 0.00094
O19 0.00159 -0.00042 0.00043
O20 -0.00548 0.00030 -0.00253
O21 0.00100 0.00681 -0.00741
O22 0.00659 0.01683 0.00815
O23 0.00167 -0.00329 -0.00352
O24 0.00152 -0.00193 0.00029
O25 -0.03653 0.00457 -0.01495
O26 0.00773 0.00355 0.00485
O27 0.00090 0.00158 0.00067
O28 0.00010 0.00124 -0.00356
O29 0.00057 -0.00110 0.00389
O30 0.00370 -0.00196 0.00303
O31 -0.00221 0.00165 0.00195
O32 0.00044 -0.00245 -0.00289
O33 -0.00710 0.00110 -0.00042
O34 0.00013 0.00477 0.00270
O35 -0.00060 0.00163 -0.00196
O36 0.00065 -0.00406 0.00409
K1 -0.00893 0.00478 0.00879
K2 -0.00246 0.01227 -0.00638
V1 0.02596 -0.01183 -0.00218
V2 -0.00522 -0.01022 -0.00285
V3 -0.05590 -0.03504 0.03342
V4 0.55350 -0.09185 -0.00048
V5 -0.00014 -0.00331 0.00160
V6 -0.00214 -0.01488 -0.00668
V7 -0.00471 -0.00011 0.00296
V8 -0.00287 -0.00887 0.03175
V9 -0.00262 -0.00450 -0.00345
V10 -0.00208 -0.00623 -0.00692
V11 0.00754 0.02177 -0.05561
V12 -0.00352 -0.00463 0.02200
Ag1 -0.00304 0.00284 -0.00168
Ag2 -0.01194 0.00762 0.00107
Ag3 -0.00047 0.00201 -0.00096
Ag4 -0.00103 0.00023 0.00109
Au1 0.00110 -0.00024 -0.00071
Au2 -0.04410 -0.02918 -0.02001
Au3 -0.00099 0.00115 -0.00051
Au4 -0.00260 -0.00094 -0.00062
Tl1 0.00887 0.00556 -0.00134
Tl2 -0.00094 0.00087 0.00100

V4 moved by -0.00061 0.01499 0.00003
O1 0.01249 0.06876 -0.03259
O2 0.00127 -0.00101 -0.00021
O3 0.00288 -0.01636 -0.00445
O4 0.00342 0.05041 0.00804
O5 -0.00711 -0.00032 -0.00178
O6 0.00163 -0.00257 0.00056
O7 -0.00668 -0.00764 0.00947
O8 -0.02774 -0.03621 -0.02551
O9 0.01218 0.03166 0.00200
O10 0.00005 -0.00165 0.00099
O11 -0.16935 0.48218 0.15327
O12 -0.00007 0.01127 0.00004
O13 -0.00707 -0.00845 0.01661
O14 0.00166 -0.00066 0.00057
O15 0.00394 -0.01019 -0.00372
O16 0.00803 -0.00153 0.00793
O17 -0.00016 -0.00187 0.00140
O18 -0.00060 -0.00278 -0.00147
O19 -0.00139 -0.00277 0.00086
O20 -0.00659 -0.00610 -0.00144
O21 -0.00609 -0.00199 0.00537
O22 0.00290 0.00117 0.00078
O23 -0.00248 0.00875 0.00851
O24 0.00056 -0.00164 0.00121
O25 -0.00360 0.02440 0.02069
O26 0.00534 0.00784 0.00057
O27 0.00119 0.00229 0.00003
O28 -0.00276 -0.00084 0.00268
O29 0.00153 0.00001 -0.00442
O30 0.00269 -0.00167 0.00246
O31 -0.00135 0.00357 -0.00969
O32 0.00227 0.00012 0.00125
O33 0.00120 -0.00118 0.00828
O34 -0.00007 0.00476 0.00111
O35 0.00168 -0.00290 0.00230
O36 0.00146 0.00606 0.00622
K1 -0.00285 -0.00243 0.00166
K2 -0.00848 0.00712 -0.00413
V1 0.04552 0.03380 0.02613
V2 -0.00022 0.00176 -0.00353
V3 0.02649 -0.00548 0.00137
V4 0.12078 -0.70017 -0.09624
V5 0.00397 0.01438 -0.00307
V6 -0.00174 0.00059 -0.00044
V7 0.00446 0.00408 -0.00590
V8 0.01090 0.01537 -0.05376
V9 -0.00599 -0.00696 -0.00027
V10 0.00010 -0.00665 0.00221
V11 -0.01581 -0.02110 -0.00268
V12 0.01012 0.02038 -0.03392
Ag1 0.00042 0.00032 -0.00004
Ag2 -0.01968 0.00885 -0.00102
Ag3 -0.00040 0.00346 -0.00121
Ag4 -0.00034 0.00053 -0.00049
Au1 -0.00028 0.00027 -0.00097
Au2 0.00045 0.00249 0.00474
Au3 -0.00240 -0.00054 0.00011
Au4 -0.00024 0.00141 0.00044
Tl1 0.01256 0.03473 -0.00530
Tl2 -0.00264 0.00091 -0.00157

V4 moved by 0.00061 -0.01499 -0.00003
O1 -0.01040 -0.06447 0.03744
O2 0.00458 0.00665 0.00320
O3 -0.00385 0.02011 0.00621
O4 -0.00345 -0.04725 -0.00706
O5 0.00142 0.00027 -0.00049
O6 0.00540 0.00314 -0.00033
O7 0.00812 0.00745 -0.00997
O8 0.02321 0.03327 0.02457
O9 -0.01095 -0.03187 -0.00075
O10 0.00050 0.00518 0.00195
O11 0.15398 -0.44495 -0.13947
O12 0.00285 -0.01367 -0.00044
O13 0.00688 0.00911 -0.01588
O14 0.00093 0.00152 -0.00100
O15 -0.00300 0.01557 0.00425
O16 -0.00710 0.00054 -0.00545
O17 0.00241 0.00152 -0.00199
O18 0.00394 0.00041 0.00400
O19 0.00025 -0.00168 0.00185
O20 -0.00138 0.00277 -0.00193
O21 0.00606 0.00639 -0.00493
O22 -0.00096 0.00200 0.00176
O23 0.00398 -0.00790 -0.00636
O24 0.00094 -0.00109 -0.00028
O25 -0.00151 -0.02297 -0.02460
O26 -0.00242 -0.00179 -0.00288
O27 -0.00008 0.00171 0.00179
O28 0.00459 0.00029 -0.00152
O29 0.00074 -0.00233 0.00167
O30 0.00516 -0.00317 0.00408
O31 0.00235 -0.00750 0.00824
O32 0.00191 -0.00522 -0.00292
O33 -0.00216 0.00263 -0.00853
O34 0.00066 0.00146 0.00145
O35 -0.00107 0.00445 -0.00147
O36 -0.00047 -0.00762 -0.00748
K1 0.00292 0.00135 -0.00286
K2 0.00871 -0.00834 0.00527
V1 -0.04297 -0.03590 -0.02537
V2 -0.00696 -0.00986 -0.00285
V3 -0.03298 0.00237 -0.00375
V4 -0.10232 0.66252 0.08444
V5 0.00134 -0.01889 0.00237
V6 -0.00599 -0.00287 -0.00415
V7 -0.00163 -0.00104 0.00789
V8 -0.01127 -0.01574 0.05181
V9 -0.00069 -0.00204 -0.00744
V10 -0.00697 0.00137 -0.00452
V11 0.01810 0.02549 0.00659
V12 -0.01108 -0.01371 0.03510
Ag1 0.00034 0.00135 -0.00269
Ag2 0.01894 -0.00826 0.00087
Ag3 -0.00059 -0.00254 0.00026
Ag4 -0.00008 -0.00071 0.00296
Au1 0.00098 -0.00058 -0.00125
Au2 -0.00359 -0.00296 -0.00460
Au3 -0.00044 0.00185 -0.00019
Au4 -0.00159 -0.00074 0.00007
Tl1 -0.01420 -0.03426 0.00578
Tl2 -0.00009 -0.00078 -0.00040

V4 moved by -0.00370 -0.00543 0.01348
O1 -0.01514 -0.05191 0.06064
O2 0.01110 0.01329 0.00926
O3 -0.00044 0.00321 0.00123
O4 -0.02486 -0.01219 0.02376
O5 -0.00336 -0.00071 0.00061
O6 0.00305 0.00092 0.00060
O7 0.00142 0.00523 0.00570
O8 -0.00593 -0.00610 0.00860
O9 -0.00307 -0.01194 0.03621
O10 -0.00039 0.00663 0.00373
O11 -0.01560 -0.01179 0.04322
O12 0.00629 -0.00420 0.00167
O13 0.01254 0.01867 -0.04668
O14 0.00030 0.00143 -0.00281
O15 -0.00038 0.00494 0.00168
O16 -0.01527 0.00260 -0.01348
O17 0.00270 0.00161 -0.00033
O18 0.00174 -0.00006 0.00160
O19 0.00107 0.00031 -0.00417
O20 -0.00127 0.00614 -0.00412
O21 0.01568 0.01191 -0.01416
O22 0.00159 0.00178 0.00214
O23 0.00721 -0.01035 -0.01307
O24 0.00079 -0.00017 -0.00198
O25 -0.01758 -0.00663 0.05561
O26 -0.00668 -0.00811 -0.00731
O27 0.00149 -0.00320 -0.00085
O28 0.01761 0.00377 -0.00297
O29 -0.00032 -0.00163 -0.00354
O30 0.00366 -0.00314 0.00218
O31 -0.00181 -0.00714 -0.00139
O32 -0.00091 -0.00906 -0.01111
O33 -0.00506 0.00577 -0.02216
O34 0.00036 -0.00118 -0.00010
O35 -0.00073 0.01981 -0.00353
O36 -0.00494 0.00154 0.00043
K1 -0.00639 0.00470 -0.00073
K2 0.00764 -0.00671 0.00010
V1 0.00622 0.00239 -0.00986
V2 -0.00176 -0.01153 -0.00840
V3 -0.05845 -0.02034 -0.03000
V4 0.10863 0.14809 -0.33002
V5 -0.00339 -0.01155 0.00101
V6 -0.00380 -0.00316 0.00036
V7 -0.00292 -0.00605 0.02135
V8 -0.02536 -0.03685 0.12198
V9 0.00160 0.00263 0.00675
V10 -0.00324 0.00492 0.00091
V11 0.06326 0.02648 0.01923
V12 -0.03686 -0.04677 0.10571
Ag1 -0.00178 0.00249 -0.00011
Ag2 -0.00048 0.00163 -0.00320
Ag3 0.00114 -0.00173 0.00092
Ag4 0.00010 -0.00182 0.00549
Au1 0.00064 -0.00075 0.00099
Au2 -0.00440 0.00029 -0.00522
Au3 0.00165 0.00361 0.00122
Au4 -0.00329 -0.00237 -0.00227
Tl1 -0.00142 -0.00773 -0.00471
Tl2 -0.00221 0.00013 0.00348

V4 moved by 0.00370 0.00543 -0.01348
O1 0.01358 0.04862 -0.04745
O2 -0.00518 -0.00758 -0.00632
O3 -0.00054 0.00050 0.00046
O4 0.02393 0.01286 -0.02373
O5 -0.00234 0.00073 -0.00295
O6 0.00408 -0.00032 -0.00038
O7 -0.00004 -0.00539 -0.00609
O8 0.00101 0.00346 -0.00976
O9 0.00605 0.01193 -0.03456
O10 0.00093 -0.00314 -0.00084
O11 0.01766 0.00957 -0.04504
O12 -0.00354 0.00161 -0.00207
O13 -0.01271 -0.01806 0.04791
O14 0.00235 -0.00051 0.00249
O15 0.00120 0.00075 -0.00104
O16 0.01627 -0.00359 0.01596
O17 -0.00044 -0.00190 -0.00029
O18 0.00168 -0.00227 0.00103
O19 -0.00223 -0.00474 0.00703
O20 -0.00667 -0.00942 0.00083
O21 -0.01566 -0.00741 0.01460
O22 0.00048 0.00151 0.00050
O23 -0.00583 0.01128 0.01536
O24 0.00072 -0.00262 0.00292
O25 0.01375 0.00928 -0.07226
O26 0.00973 0.01433 0.00518
O27 -0.00039 0.00729 0.00270
O28 -0.01599 -0.00441 0.00419
O29 0.00260 -0.00068 0.00094
O30 0.00419 -0.00166 0.00437
O31 0.00285 0.00341 -0.00015
O32 0.00515 0.00416 0.00969
O33 0.00425 -0.00439 0.02245
O34 0.00023 0.00741 0.00267
O35 0.00129 -0.01854 0.00437
O36 0.00599 -0.00333 -0.00195
K1 0.00655 -0.00589 -0.00039
K2 -0.00750 0.00559 0.00087
V1 -0.00301 -0.00414 0.01109
V2 -0.00547 0.00339 0.00209
V3 0.05129 0.01704 0.02771
V4 -0.10472 -0.13842 0.33968
V5 0.00875 0.00677 -0.00195
V6 -0.00400 0.00064 -0.00516
V7 0.00567 0.00916 -0.01962
V8 0.02493 0.03616 -0.12369
V9 -0.00846 -0.01186 -0.01469
V10 -0.00359 -0.01030 -0.00324
V11 -0.06267 -0.02220 -0.01590
V12 0.03675 0.05446 -0.10678
Ag1 0.00254 -0.00081 -0.00268
Ag2 0.00009 -0.00117 0.00310
Ag3 -0.00214 0.00268 -0.00185
Ag4 -0.00054 0.00166 -0.00306
Au1 0.00010 0.00045 -0.00325
Au2 0.00098 -0.00023 0.00547
Au3 -0.00448 -0.00230 -0.00129
Au4 0.00150 0.00307 0.00284
Tl1 -0.00052 0.00758 0.00544
Tl2 -0.00053 0.00001 -0.00546

V5 moved by 0.01500 -0.00003 -0.00002
O1 0.00540 -0.00339 0.00584
O2 0.00673 0.00866 0.00089
O3 0.00048 0.00086 0.00242
O4 -0.00193 -0.00008 -0.00013
O5 0.00357 0.00623 -0.01016
O6 -0.00296 0.00106 -0.00398
O7 0.03305 -0.01393 0.01329
O8 -0.00015 -0.00140 0.00191
O9 0.00257 -0.00058 0.00034
O10 0.00355 -0.00758 -0.00644
O11 0.00002 0.00153 0.00092
O12 0.00168 -0.00006 -0.00028
O13 0.00916 0.00043 -0.00667
O14 -0.00250 0.00492 0.00475
O15 0.09861 -0.13218 -0.04841
O16 -0.00031 -0.00786 -0.00108
O17 0.01398 -0.00750 -0.00787
O18 -0.01918 0.00188 -0.00008
O19 0.04615 0.00392 -0.03300
O20 0.21088 0.06142 0.07771
O21 0.01327 0.01015 0.00376
O22 0.00081 -0.00989 -0.00004
O23 0.00500 -0.00609 -0.00186
O24 0.00006 0.00268 0.00238
O25 -0.00218 0.00051 0.00040
O26 -0.00119 0.00371 -0.00325
O27 0.00321 -0.00483 0.00126
O28 -0.00008 -0.00100 -0.00089
O29 -0.00259 -0.00436 0.00949
O30 -0.00846 0.00032 -0.00028
O31 -0.00550 -0.00252 0.00422
O32 0.00878 0.00136 0.00465
O33 -0.00123 0.00224 0.00474
O34 -0.00138 0.00436 0.00127
O35 0.00071 0.00028 0.00021
O36 0.00090 -0.00151 -0.00071
K1 0.00010 -0.00126 0.00007
K2 0.01062 0.00213 -0.00281
V1 0.00178 0.00335 -0.01071
V2 -0.00595 -0.02043 0.05758
V3 -0.01208 -0.00912 0.00449
V4 0.00174 0.00120 -0.00221
V5 -0.49258 0.07849 -0.01852
V6 0.05304 0.02771 -0.03824
V7 0.00274 -0.01565 -0.01419
V8 -0.02238 0.03385 0.00838
V9 0.00217 0.00774 -0.03202
V10 0.01247 -0.00364 0.00198
V11 0.00301 0.00249 0.00082
V12 -0.00144 0.00031 0.00373
Ag1 -0.00020 0.00167 -0.00150
Ag2 -0.00722 -0.00283 -0.00240
Ag3 -0.00123 0.00062 -0.00062
Ag4 0.00344 0.00210 0.00416
Au1 0.02452 -0.02433 0.02861
Au2 -0.00025 0.00231 0.00150
Au3 0.00069 0.00214 0.00083
Au4 0.00044 0.00269 0.00123
Tl1 0.00939 -0.00437 -0.00559
Tl2 -0.00182 0.00115 0.00015

V5 moved by -0.01500 0.00003 0.00002
O1 -0.00188 0.00891 -0.00419
O2 -0.00104 -0.00320 0.00213
O3 -0.00134 0.00247 -0.00086
O4 0.00315 0.00207 0.00055
O5 -0.00950 -0.00632 0.00784
O6 0.00995 -0.00047 0.00424
O7 -0.03094 0.01386 -0.01383
O8 -0.00472 -0.00186 -0.00328
O9 -0.00101 0.00029 0.00070
O10 -0.00313 0.01117 0.00952
O11 0.00165 -0.00066 -0.00145
O12 0.00100 -0.00234 -0.00009
O13 -0.00942 0.00011 0.00772
O14 0.00515 -0.00418 -0.00532
O15 -0.09854 0.13548 0.04884
O16 0.00119 0.00690 0.00360
O17 -0.01643 0.00688 0.00611
O18 0.02257 -0.00421 0.00264
O19 -0.04741 -0.00882 0.03832
O20 -0.20086 -0.05715 -0.07035
O21 -0.01336 -0.00632 -0.00320
O22 0.00109 0.01313 0.00253
O23 -0.00362 0.00690 0.00418
O24 0.00147 -0.00552 -0.00149
O25 -0.00299 -0.00038 -0.00341
O26 0.00417 0.00243 0.00100
O27 -0.00209 0.00881 0.00048
O28 0.00171 0.00042 0.00207
O29 0.00497 0.00220 -0.01253
O30 0.01637 -0.00521 0.00683
O31 0.00645 -0.00121 -0.00605
O32 -0.00449 -0.00636 -0.00634
O33 0.00035 -0.00075 -0.00485
O34 0.00198 0.00181 0.00126
O35 -0.00002 0.00091 0.00054
O36 0.00006 -0.00014 -0.00069
K1 -0.00003 0.00008 -0.00130
K2 -0.01061 -0.00320 0.00381
V1 0.00135 -0.00485 0.01268
V2 -0.00079 0.01265 -0.06514
V3 0.00648 0.00591 -0.00708
V4 -0.00402 -0.00163 0.00854
V5 0.48527 -0.08728 0.00525
V6 -0.06181 -0.03067 0.03427
V7 0.00017 0.01898 0.01645
V8 0.02252 -0.03388 -0.01131
V9 -0.00914 -0.01698 0.02497
V10 -0.01931 -0.00171 -0.00403
V11 -0.00121 0.00174 0.00316
V12 0.00086 0.00700 -0.00325
Ag1 0.00100 0.00001 -0.00122
Ag2 0.00686 0.00363 0.00237
Ag3 0.00025 0.00036 -0.00027
Ag4 -0.00388 -0.00230 -0.00172
Au1 -0.02381 0.02404 -0.03066
Au2 -0.00261 -0.00219 -0.00116
Au3 -0.00353 -0.00081 -0.00090
Au4 -0.00224 -0.00201 -0.00067
Tl1 -0.01135 0.00443 0.00620
Tl2 -0.00097 -0.00095 -0.00212

V5 moved by -0.00061 0.01499 0.00003
O1 -0.00345 -0.00597 0.00602
O2 0.00766 0.00339 0.00416
O3 -0.00496 0.01192 0.00568
O4 -0.00069 -0.00111 0.00010
O5 0.00290 0.00210 0.00254
O6 0.00537 0.00099 -0.00180
O7 -0.00525 0.05994 -0.03309
O8 -0.00806 -0.00606 -0.00018
O9 -0.00199 -0.00548 0.00705
O10 -0.00283 0.00687 -0.00161
O11 0.00612 -0.01165 -0.00314
O12 0.00414 -0.01453 -0.00198
O13 0.00175 0.00312 -0.00932
O14 0.00380 0.00689 0.00101
O15 -0.12482 0.43368 0.13948
O16 -0.00541 -0.00115 -0.00164
O17 -0.02268 0.02302 -0.00913
O18 -0.00698 0.00109 0.00214
O19 -0.00740 0.03148 0.00856
O20 0.04673 0.05925 0.03826
O21 0.01346 -0.02471 -0.01484
O22 -0.00412 0.00139 0.00297
O23 0.00134 -0.00537 -0.00142
O24 0.00353 -0.00306 -0.00246
O25 -0.00242 -0.00053 -0.00190
O26 0.00145 0.00236 -0.00072
O27 0.00050 -0.00089 0.00286
O28 -0.00160 -0.00071 -0.00078
O29 -0.00278 -0.00401 0.00587
O30 0.00133 -0.00234 0.00212
O31 0.00153 -0.00713 0.01034
O32 0.00513 -0.00093 0.00245
O33 -0.00200 0.00499 -0.00226
O34 0.00023 0.00217 0.00161
O35 0.00001 -0.00122 -0.00214
O36 0.00115 -0.00483 -0.00262
K1 0.00012 0.00000 -0.00138
K2 0.00335 -0.00075 -0.00023
V1 0.01480 0.00862 -0.03708
V2 -0.02247 -0.02544 0.00507
V3 -0.01169 0.04095 -0.02379
V4 -0.00009 0.01638 0.00015
V5 0.09653 -0.64792 -0.13623
V6 0.02236 -0.00552 -0.01011
V7 -0.01710 -0.01359 0.02908
V8 0.01568 0.02267 0.01632
V9 0.00151 0.00763 -0.03024
V10 -0.00070 -0.00003 -0.00760
V11 -0.00007 0.00810 0.00065
V12 0.00040 0.00263 0.00717
Ag1 0.00032 0.00473 -0.00198
Ag2 0.01298 0.02598 0.01362
Ag3 -0.00132 -0.00006 0.00134
Ag4 -0.00005 -0.00046 0.00266
Au1 0.00507 -0.00499 0.00682
Au2 -0.00008 0.00237 0.00163
Au3 -0.00068 0.00163 0.00045
Au4 0.00033 0.00148 0.00068
Tl1 -0.01890 0.00190 0.01153
Tl2 -0.00101 0.00080 -0.00066

V5 moved by 0.00061 -0.01499 -0.00003
O1 0.00689 0.01147 -0.00441
O2 -0.00177 0.00229 -0.00112
O3 0.00400 -0.00856 -0.00394
O4 0.00180 0.00310 0.00031
O5 -0.00866 -0.00211 -0.00486
O6 0.00159 -0.00041 0.00202
O7 0.00671 -0.05913 0.02939
O8 0.00304 0.00279 -0.00121
O9 0.00356 0.00498 -0.00584
O10 0.00343 -0.00345 0.00449
O11 -0.00457 0.01268 0.00270
O12 -0.00145 0.01210 0.00159
O13 -0.00193 -0.00242 0.01030
O14 -0.00116 -0.00590 -0.00139
O15 0.13912 -0.46284 -0.15494
O16 0.00621 0.00015 0.00414
O17 0.02554 -0.02400 0.00833
O18 0.01030 -0.00340 0.00037
O19 0.00579 -0.03711 -0.00447
O20 -0.05309 -0.06434 -0.04128
O21 -0.01353 0.02912 0.01513
O22 0.00615 0.00145 -0.00050
O23 0.00012 0.00608 0.00367
O24 -0.00199 0.00037 0.00337
O25 -0.00278 0.00065 -0.00101
O26 0.00152 0.00382 -0.00152
O27 0.00071 0.00459 -0.00113
O28 0.00321 0.00013 0.00194
O29 0.00486 0.00162 -0.00849
O30 0.00651 -0.00253 0.00447
O31 -0.00068 0.00330 -0.01181
O32 -0.00084 -0.00398 -0.00393
O33 0.00107 -0.00344 0.00227
O34 0.00036 0.00398 0.00092
O35 0.00066 0.00243 0.00290
O36 -0.00019 0.00318 0.00126
K1 -0.00006 -0.00120 0.00014
K2 -0.00337 -0.00044 0.00123
V1 -0.01123 -0.00980 0.03804
V2 0.01530 0.01722 -0.01131
V3 0.00552 -0.04346 0.02105
V4 -0.00197 -0.01686 0.00605
V5 -0.10602 0.67954 0.15449
V6 -0.02984 0.00350 0.00567
V7 0.01970 0.01616 -0.02683
V8 -0.01547 -0.02250 -0.01889
V9 -0.00834 -0.01620 0.02188
V10 -0.00601 -0.00526 0.00533
V11 0.00192 -0.00386 0.00312
V12 -0.00094 0.00458 -0.00673
Ag1 0.00045 -0.00303 -0.00072
Ag2 -0.01376 -0.02573 -0.01399
Ag3 0.00033 0.00103 -0.00227
Ag4 -0.00035 0.00026 -0.00021
Au1 -0.00473 0.00497 -0.00959
Au2 -0.00277 -0.00220 -0.00128
Au3 -0.00214 -0.00028 -0.00050
Au4 -0.00214 -0.00077 -0.00011
Tl1 0.01714 -0.00172 -0.01092
Tl2 -0.00176 -0.00057 -0.00131

V5 moved by -0.00370 -0.00543 0.01348
O1 0.00396 0.00703 0.01049
O2 -0.00156 0.00918 0.00387
O3 0.00745 -0.01104 -0.01162
O4 0.00274 0.00257 0.00081
O5 -0.01016 0.00421 -0.02256
O6 -0.00393 0.00203 0.00048
O7 -0.00723 -0.03054 0.05155
O8 0.00982 0.00846 -0.00199
O9 0.00008 0.01240 -0.00798
O10 -0.00239 -0.00276 -0.00005
O11 0.00071 0.00090 -0.00042
O12 0.00011 0.00873 0.00529
O13 -0.00373 -0.00629 -0.00090
O14 0.00518 -0.00668 -0.00085
O15 -0.01895 0.00839 0.04586
O16 0.00151 -0.00197 0.00311
O17 -0.01372 -0.01185 0.02995
O18 0.01188 -0.00681 0.00835
O19 -0.02274 -0.01977 0.06999
O20 0.01122 0.01199 0.02484
O21 -0.00405 -0.00846 0.01991
O22 0.00149 0.00789 0.00639
O23 -0.00017 0.00051 0.00178
O24 0.00142 -0.00909 -0.00179
O25 -0.00086 0.00287 -0.00861
O26 -0.00081 0.00334 -0.00507
O27 -0.00278 0.01862 -0.00307
O28 -0.00089 -0.00118 -0.00111
O29 0.01599 0.00686 -0.01172
O30 0.00203 -0.00126 0.00156
O31 0.00491 0.01033 -0.03325
O32 -0.00460 -0.00498 -0.01452
O33 0.00460 -0.00203 -0.01158
O34 0.00045 0.00505 -0.00071
O35 0.00191 -0.00220 -0.00131
O36 0.00123 -0.00203 -0.00331
K1 0.00020 -0.00210 0.00237
K2 -0.00303 -0.00027 -0.00330
V1 -0.02914 -0.03110 0.09411
V2 0.04479 0.00551 0.00471
V3 0.00655 -0.04345 -0.02484
V4 -0.00399 -0.00907 0.00565
V5 0.08717 0.08297 -0.31098
V6 -0.05733 -0.00246 -0.03643
V7 -0.00364 0.03936 0.01029
V8 0.00265 0.00554 -0.01596
V9 -0.02375 -0.04595 0.07945
V10 -0.00334 -0.01158 0.02257
V11 -0.00053 -0.00139 0.01722
V12 -0.00115 0.00885 0.01122
Ag1 -0.00013 -0.00144 -0.00307
Ag2 0.00139 0.00136 -0.00113
Ag3 -0.00014 0.00306 0.00282
Ag4 -0.00039 0.00119 0.00269
Au1 0.00433 -0.00498 -0.00316
Au2 -0.00215 -0.00255 -0.00089
Au3 -0.00130 0.00079 0.00016
Au4 0.00037 0.00270 0.00123
Tl1 -0.00720 0.00429 -0.00066
Tl2 -0.00037 -0.00166 0.00419

V5 moved by 0.00370 0.00543 -0.01348
O1 -0.00055 -0.00148 -0.00898
O2 0.00746 -0.00365 -0.00094
O3 -0.00841 0.01440 0.01327
O4 -0.00158 -0.00059 -0.00041
O5 0.00447 -0.00427 0.02039
O6 0.01099 -0.00147 -0.00018
O7 0.00856 0.03754 -0.06370
O8 -0.01486 -0.01179 0.00061
O9 0.00151 -0.01296 0.00907
O10 0.00290 0.00639 0.00295
O11 0.00098 -0.00008 -0.00012
O12 0.00258 -0.01124 -0.00567
O13 0.00337 0.00689 0.00205
O14 -0.00243 0.00742 0.00043
O15 0.01821 -0.00040 -0.04429
O16 -0.00063 0.00103 -0.00056
O17 0.01779 0.01177 -0.03013
O18 -0.00826 0.00445 -0.00581
O19 0.01553 0.01253 -0.05663
O20 -0.02052 -0.01522 -0.03005
O21 0.00394 0.01212 -0.01958
O22 0.00042 -0.00482 -0.00379
O23 0.00161 0.00026 0.00054
O24 0.00010 0.00630 0.00268
O25 -0.00434 -0.00278 0.00559
O26 0.00380 0.00277 0.00282
O27 0.00389 -0.01471 0.00479
O28 0.00248 0.00060 0.00228
O29 -0.01356 -0.00907 0.00884
O30 0.00592 -0.00344 0.00485
O31 -0.00384 -0.01420 0.03158
O32 0.00853 -0.00003 0.01291
O33 -0.00546 0.00345 0.01143
O34 0.00014 0.00118 0.00327
O35 -0.00125 0.00339 0.00204
O36 -0.00025 0.00032 0.00189
K1 -0.00012 0.00093 -0.00360
K2 0.00294 -0.00091 0.00435
V1 0.03287 0.03026 -0.09378
V2 -0.05236 -0.01380 -0.01152
V3 -0.01263 0.04099 0.02264
V4 0.00181 0.00878 0.00076
V5 -0.07269 -0.09464 0.31246
V6 0.04862 -0.00015 0.03152
V7 0.00633 -0.03580 -0.00812
V8 -0.00248 -0.00588 0.01296
V9 0.01670 0.03655 -0.08581
V10 -0.00352 0.00620 -0.02478
V11 0.00235 0.00577 -0.01327
V12 0.00066 -0.00151 -0.01076
Ag1 0.00092 0.00312 0.00032
Ag2 -0.00184 -0.00052 0.00113
Ag3 -0.00084 -0.00210 -0.00372
Ag4 -0.00006 -0.00138 -0.00025
Au1 -0.00427 0.00465 0.00051
Au2 -0.00068 0.00269 0.00124
Au3 -0.00155 0.00052 -0.00024
Au4 -0.00216 -0.00201 -0.00067
Tl1 0.00516 -0.00415 0.00142
Tl2 -0.00240 0.00184 -0.00616

V6 moved by 0.01500 -0.00003 -0.00002
O1 0.00058 0.00256 0.00035
O2 0.00290 -0.00134 0.00172
O3 -0.00166 0.00368 0.00045
O4 0.00349 0.00513 0.00118
O5 -0.00763 -0.00634 0.01105
O6 0.01404 0.00039 0.00049
O7 -0.00039 -0.00403 0.00587
O8 -0.00406 -0.00191 -0.00217
O9 -0.00011 -0.00131 0.00198
O10 -0.00097 0.00675 0.00777
O11 -0.00036 -0.00280 0.00001
O12 0.00132 -0.00099 -0.00054
O13 0.00355 -0.00168 -0.00030
O14 0.03142 0.02363 0.01650
O15 -0.00536 0.00438 0.00342
O16 -0.00138 -0.00004 0.00134
O17 0.06637 0.02787 -0.03168
O18 0.44309 -0.04413 0.13224
O19 -0.01442 -0.00394 -0.01024
O20 -0.02603 -0.00544 -0.00772
O21 0.00096 -0.00162 -0.00305
O22 0.05256 -0.03109 -0.00641
O23 0.00013 0.00114 0.00121
O24 0.00052 0.00098 0.00141
O25 -0.00253 -0.00094 -0.00108
O26 0.00286 0.00366 0.00078
O27 -0.00067 0.00748 -0.00154
O28 0.00263 -0.00030 0.00118
O29 0.04168 -0.00381 0.01482
O30 0.00284 -0.00436 0.01233
O31 0.00779 -0.00221 0.00311
O32 0.00051 -0.00202 -0.00706
O33 0.00180 -0.00227 0.00103
O34 0.00102 -0.00074 0.00181
O35 0.00105 -0.00320 -0.00349
O36 0.00012 -0.00014 -0.00025
K1 0.00037 -0.00055 -0.00042
K2 0.00375 -0.01311 0.00513
V1 0.00639 -0.00017 -0.00199
V2 -0.00655 0.00700 -0.03763
V3 -0.00040 0.00027 -0.00028
V4 -0.00286 0.00182 0.00360
V5 0.06050 0.02651 -0.03223
V6 -0.68461 0.02279 -0.09527
V7 -0.02580 0.01079 -0.00068
V8 0.00296 0.00052 0.00037
V9 -0.01380 -0.02579 0.04627
V10 0.00271 0.01043 -0.03225
V11 -0.00012 0.00171 -0.00079
V12 -0.00303 0.00969 0.00126
Ag1 0.00051 -0.00399 0.00041
Ag2 0.00303 -0.00464 -0.00434
Ag3 0.00021 0.00022 -0.00113
Ag4 0.00154 -0.00146 -0.00134
Au1 0.02850 -0.00707 -0.01723
Au2 -0.00380 -0.00544 -0.00116
Au3 -0.00153 0.00099 0.00011
Au4 -0.00207 -0.00111 0.00063
Tl1 0.01656 0.01064 0.02266
Tl2 -0.00014 -0.00102 -0.00018

V6 moved by -0.01500 0.00003 0.00002
O1 0.00294 0.00297 0.00127
O2 0.00291 0.00698 0.00130
O3 0.00073 -0.00017 0.00122
O4 -0.00242 -0.00321 -0.00079
O5 0.00185 0.00624 -0.01304
O6 -0.00719 0.00014 -0.00011
O7 0.00162 0.00365 -0.00610
O8 -0.00098 -0.00143 0.00073
O9 0.00173 0.00088 -0.00090
O10 0.00152 -0.00336 -0.00486
O11 0.00199 0.00378 -0.00048
O12 0.00136 -0.00144 0.00015
O13 -0.00381 0.00222 0.00134
O14 -0.02937 -0.02371 -0.01753
O15 0.00627 0.00105 -0.00281
O16 0.00224 -0.00098 0.00118
O17 -0.06423 -0.02678 0.02855
O18 -0.48056 0.04729 -0.14504
O19 0.01577 0.00025 0.01361
O20 0.01814 0.00205 0.00440
O21 -0.00116 0.00588 0.00372
O22 -0.05185 0.03427 0.00854
O23 0.00134 -0.00042 0.00107
O24 0.00098 -0.00385 -0.00052
O25 -0.00263 0.00106 -0.00193
O26 0.00014 0.00258 -0.00296
O27 0.00184 -0.00343 0.00329
O28 -0.00105 -0.00029 -0.00003
O29 -0.04066 0.00106 -0.01665
O30 0.00461 -0.00049 -0.00576
O31 -0.00670 -0.00160 -0.00470
O32 0.00387 -0.00289 0.00544
O33 -0.00264 0.00375 -0.00117
O34 -0.00041 0.00669 0.00071
O35 -0.00037 0.00439 0.00425
O36 0.00087 -0.00152 -0.00115
K1 -0.00027 -0.00064 -0.00080
K2 -0.00381 0.01217 -0.00420
V1 -0.00285 -0.00130 0.00327
V2 -0.00022 -0.01484 0.03089
V3 -0.00556 -0.00336 -0.00207
V4 0.00071 -0.00228 0.00271
V5 -0.05436 -0.03055 0.03104
V6 0.71700 -0.03271 0.10827
V7 0.02896 -0.00739 0.00276
V8 -0.00303 -0.00046 -0.00334
V9 0.00658 0.01634 -0.05347
V10 -0.00887 -0.01522 0.02924
V11 0.00184 0.00251 0.00471
V12 0.00249 -0.00240 -0.00071
Ag1 0.00020 0.00573 -0.00318
Ag2 -0.00369 0.00517 0.00416
Ag3 -0.00122 0.00076 0.00021
Ag4 -0.00196 0.00129 0.00383
Au1 -0.02774 0.00675 0.01503
Au2 0.00115 0.00601 0.00164
Au3 -0.00129 0.00037 -0.00014
Au4 0.00028 0.00183 -0.00006
Tl1 -0.01848 -0.01055 -0.02223
Tl2 -0.00258 0.00121 -0.00177

V6 moved by -0.00061 0.01499 0.00003
O1 -0.00191 -0.00173 0.00723
O2 -0.00384 -0.00495 0.00193
O3 -0.00157 0.00257 0.00064
O4 -0.01261 -0.00564 -0.00457
O5 -0.00799 -0.00583 0.01276
O6 0.00707 0.00077 0.00372
O7 -0.00353 -0.00421 0.00475
O8 -0.00263 -0.00317 -0.00017
O9 -0.00141 -0.00079 -0.00104
O10 -0.00193 0.01300 0.00878
O11 0.00056 0.00239 -0.00005
O12 0.00624 -0.01459 -0.00334
O13 -0.00955 -0.00047 -0.00346
O14 -0.03334 -0.04057 -0.03598
O15 -0.00182 0.01261 0.00312
O16 -0.00091 -0.00275 0.00096
O17 0.01305 0.04047 -0.02512
O18 -0.05707 0.05216 -0.01584
O19 0.01625 0.02421 0.00209
O20 -0.00407 -0.00440 -0.00412
O21 -0.00864 -0.00458 0.01006
O22 -0.03351 0.20727 0.06009
O23 0.00086 -0.00177 0.00135
O24 0.00366 -0.02095 -0.00654
O25 -0.00278 0.00234 -0.00887
O26 0.00105 0.00493 -0.00109
O27 0.00322 0.00761 0.00609
O28 -0.00164 0.00061 -0.00149
O29 0.00294 0.02020 -0.00396
O30 0.00089 -0.00221 0.00363
O31 0.00175 -0.00311 0.00456
O32 0.00490 0.00150 0.00160
O33 -0.00184 0.00690 -0.01424
O34 -0.00028 0.00022 0.00481
O35 -0.00054 0.00087 -0.00065
O36 0.00095 -0.00032 -0.00114
K1 -0.00038 0.00049 -0.00053
K2 -0.00755 0.00843 -0.00412
V1 0.00411 0.00113 -0.00479
V2 0.00283 0.00757 -0.05182
V3 0.00254 0.01598 -0.00376
V4 0.01278 0.00199 0.00574
V5 0.02967 -0.00678 0.00617
V6 0.04634 -0.39916 0.00851
V7 0.06436 0.04211 0.03740
V8 0.00555 0.00532 -0.00623
V9 -0.01558 -0.02284 -0.00879
V10 0.00780 0.00740 -0.02954
V11 -0.00114 -0.00053 0.01025
V12 0.00373 -0.00048 0.00944
Ag1 -0.00910 0.01913 -0.01104
Ag2 -0.01331 0.00411 0.01199
Ag3 -0.00090 0.00159 0.00052
Ag4 -0.00483 0.00067 0.00582
Au1 -0.00310 -0.00024 0.00297
Au2 0.01214 0.03834 0.01870
Au3 -0.00054 0.00296 0.00074
Au4 -0.00173 -0.00124 0.00092
Tl1 -0.00174 -0.00548 -0.00302
Tl2 -0.00192 0.00097 -0.00199

V6 moved by 0.00061 -0.01499 -0.00003
O1 0.00540 0.00727 -0.00558
O2 0.00960 0.01049 0.00112
O3 0.00060 0.00096 0.00100
O4 0.01373 0.00749 0.00494
O5 0.00221 0.00575 -0.01487
O6 -0.00008 -0.00019 -0.00351
O7 0.00472 0.00392 -0.00501
O8 -0.00241 -0.00015 -0.00127
O9 0.00299 0.00038 0.00213
O10 0.00249 -0.00965 -0.00584
O11 0.00105 -0.00150 -0.00042
O12 -0.00361 0.01227 0.00296
O13 0.00922 0.00105 0.00447
O14 0.03516 0.04191 0.03526
O15 0.00265 -0.00718 -0.00253
O16 0.00179 0.00175 0.00157
O17 -0.01009 -0.04106 0.02307
O18 0.06242 -0.05748 0.01832
O19 -0.01708 -0.02924 0.00053
O20 -0.00393 0.00103 0.00082
O21 0.00830 0.00887 -0.00934
O22 0.04179 -0.22782 -0.06644
O23 0.00060 0.00250 0.00093
O24 -0.00215 0.01812 0.00743
O25 -0.00240 -0.00221 0.00584
O26 0.00196 0.00127 -0.00114
O27 -0.00204 -0.00367 -0.00432
O28 0.00322 -0.00119 0.00264
O29 -0.00064 -0.02311 0.00108
O30 0.00684 -0.00264 0.00297
O31 -0.00074 -0.00066 -0.00610
O32 -0.00068 -0.00646 -0.00320
O33 0.00092 -0.00534 0.01396
O34 0.00087 0.00569 -0.00229
O35 0.00122 0.00023 0.00129
O36 0.00003 -0.00132 -0.00025
K1 0.00046 -0.00169 -0.00071
K2 0.00739 -0.00951 0.00504
V1 -0.00056 -0.00261 0.00608
V2 -0.00984 -0.01547 0.04488
V3 -0.00835 -0.01911 0.00137
V4 -0.01502 -0.00243 0.00055
V5 -0.02387 0.00224 -0.00697
V6 -0.06377 0.42441 -0.00177
V7 -0.06035 -0.03847 -0.03489
V8 -0.00555 -0.00532 0.00324
V9 0.00859 0.01366 0.00102
V10 -0.01438 -0.01242 0.02682
V11 0.00290 0.00471 -0.00628
V12 -0.00423 0.00782 -0.00884
Ag1 0.00998 -0.01770 0.00844
Ag2 0.01277 -0.00359 -0.01223
Ag3 -0.00010 -0.00060 -0.00143
Ag4 0.00434 -0.00086 -0.00331
Au1 0.00400 -0.00002 -0.00537
Au2 -0.01526 -0.03843 -0.01857
Au3 -0.00228 -0.00159 -0.00078
Au4 -0.00007 0.00194 -0.00030
Tl1 0.00007 0.00573 0.00379
Tl2 -0.00083 -0.00076 0.00006

V6 moved by -0.00370 -0.00543 0.01348
O1 0.00311 0.00342 0.00274
O2 0.01038 0.01502 0.00021
O3 -0.00017 0.00273 -0.00119
O4 -0.00014 0.00119 0.00010
O5 0.00947 0.02002 -0.04880
O6 -0.00398 0.00221 -0.00787
O7 0.01322 0.00721 -0.01150
O8 -0.00400 -0.00132 -0.00337
O9 0.00235 0.00188 -0.00577
O10 0.00536 -0.01370 -0.01566
O11 0.00126 -0.00171 -0.00071
O12 0.00073 0.00208 0.00171
O13 -0.00077 -0.00073 0.00214
O14 -0.00058 -0.00364 0.01440
O15 0.00577 0.00177 0.00213
O16 0.00380 0.00079 0.00364
O17 -0.02068 -0.03447 0.05295
O18 0.02524 -0.02101 0.05354
O19 -0.01791 -0.01885 0.03223
O20 0.00503 0.00580 0.00946
O21 0.00122 0.00514 0.00684
O22 -0.00506 -0.01125 0.03606
O23 0.00026 0.00123 0.00159
O24 0.00008 0.00072 0.00083
O25 -0.00339 -0.00044 -0.00505
O26 -0.00150 -0.00329 -0.01058
O27 -0.00583 0.00717 0.00020
O28 -0.00270 -0.00200 -0.00084
O29 -0.02264 -0.01689 0.08447
O30 0.01823 -0.00052 -0.00166
O31 -0.00409 0.00244 -0.02316
O32 -0.00600 -0.01354 -0.00804
O33 -0.00199 -0.00496 -0.00145
O34 0.00150 0.02594 -0.00209
O35 0.00046 0.00008 -0.00072
O36 0.00180 -0.00636 -0.00327
K1 0.00049 -0.00147 0.00228
K2 0.00494 -0.00594 -0.00043
V1 -0.00053 -0.00751 0.01963
V2 -0.02003 -0.04026 0.10826
V3 -0.01318 -0.01137 -0.00345
V4 -0.00162 0.00031 0.00674
V5 -0.05387 -0.01622 -0.04075
V6 0.06380 0.14105 -0.37311
V7 0.00408 0.00485 -0.01024
V8 -0.00360 -0.00215 -0.00690
V9 0.05410 0.01434 0.01709
V10 -0.04559 -0.05720 0.11436
V11 0.00594 0.00986 0.01437
V12 0.00325 0.00818 0.00267
Ag1 0.00253 -0.00482 -0.00509
Ag2 -0.00202 0.00599 0.00091
Ag3 -0.00105 -0.00020 0.00204
Ag4 -0.00176 0.00250 0.00184
Au1 -0.00553 0.00322 -0.00461
Au2 -0.00092 0.00116 -0.00286
Au3 -0.00264 -0.00239 -0.00321
Au4 0.00155 0.00489 0.00052
Tl1 0.00387 0.00332 0.00384
Tl2 -0.00007 -0.00219 0.00261

V6 moved by 0.00370 0.00543 -0.01348
O1 0.00036 0.00208 -0.00107
O2 -0.00469 -0.00961 0.00279
O3 -0.00081 0.00083 0.00284
O4 0.00112 0.00070 0.00019
O5 -0.01534 -0.02016 0.04660
O6 0.01095 -0.00164 0.00812
O7 -0.01213 -0.00763 0.01123
O8 -0.00112 -0.00206 0.00186
O9 -0.00075 -0.00233 0.00676
O10 -0.00478 0.01715 0.01867
O11 0.00035 0.00261 0.00022
O12 0.00200 -0.00466 -0.00217
O13 0.00050 0.00127 -0.00106
O14 0.00320 0.00374 -0.01508
O15 -0.00500 0.00380 -0.00156
O16 -0.00292 -0.00178 -0.00110
O17 0.02869 0.04045 -0.06373
O18 -0.01931 0.01806 -0.04914
O19 0.01529 0.01371 -0.02977
O20 -0.01335 -0.00930 -0.01292
O21 -0.00148 -0.00089 -0.00622
O22 0.00745 0.01612 -0.03273
O23 0.00122 -0.00050 0.00071
O24 0.00144 -0.00357 0.00006
O25 -0.00179 0.00055 0.00193
O26 0.00447 0.00936 0.00818
O27 0.00685 -0.00302 0.00165
O28 0.00428 0.00141 0.00200
O29 0.02326 0.01149 -0.07175
O30 -0.01035 -0.00435 0.00826
O31 0.00502 -0.00618 0.02119
O32 0.01004 0.00839 0.00626
O33 0.00108 0.00632 0.00134
O34 -0.00081 -0.01981 0.00449
O35 0.00022 0.00107 0.00140
O36 -0.00082 0.00465 0.00186
K1 -0.00040 0.00030 -0.00349
K2 -0.00500 0.00476 0.00146
V1 0.00420 0.00601 -0.01821
V2 0.01333 0.03302 -0.11614
V3 0.00737 0.00856 0.00124
V4 -0.00038 -0.00066 -0.00030
V5 0.06092 0.01211 0.04011
V6 -0.07917 -0.14693 0.36023
V7 -0.00095 -0.00153 0.01219
V8 0.00355 0.00220 0.00389
V9 -0.05961 -0.02338 -0.02398
V10 0.03816 0.05149 -0.11515
V11 -0.00405 -0.00545 -0.01023
V12 -0.00377 -0.00079 -0.00212
Ag1 -0.00179 0.00646 0.00222
Ag2 0.00138 -0.00553 -0.00100
Ag3 0.00004 0.00117 -0.00296
Ag4 0.00128 -0.00265 0.00061
Au1 0.00623 -0.00341 0.00232
Au2 -0.00195 -0.00070 0.00342
Au3 -0.00020 0.00371 0.00316
Au4 -0.00334 -0.00420 0.00002
Tl1 -0.00554 -0.00312 -0.00300
Tl2 -0.00266 0.00236 -0.00456

V7 moved by 0.01500 -0.00003 -0.00002
O1 -0.00173 0.00058 0.01137
O2 0.01097 0.00769 0.00493
O3 -0.00039 0.00214 0.00141
O4 -0.00356 0.00157 -0.00090
O5 -0.00255 -0.00048 0.00203
O6 0.00317 0.00039 -0.00100
O7 -0.00026 0.00195 0.00449
O8 -0.00318 -0.00058 -0.00100
O9 -0.00391 -0.00214 0.00863
O10 0.00027 -0.00031 0.00003
O11 0.00062 -0.00077 0.00008
O12 0.00452 -0.00869 0.00049
O13 0.01073 -0.01184 -0.01089
O14 0.30743 0.09577 0.11927
O15 0.00045 0.00616 0.00182
O16 -0.02053 0.00187 -0.00120
O17 0.01008 0.00023 -0.00960
O18 0.00108 -0.00960 -0.00215
O19 0.01560 0.00482 0.00394
O20 -0.00764 0.00318 0.00032
O21 0.06252 0.01299 -0.04594
O22 0.00704 -0.01297 -0.00278
O23 0.00161 -0.00798 0.00028
O24 0.10531 -0.13159 -0.03231
O25 0.00394 0.00449 -0.00179
O26 0.00386 0.00394 0.00356
O27 0.00117 0.00357 0.00119
O28 -0.00528 -0.00039 -0.00575
O29 0.00335 -0.01153 0.00770
O30 0.00260 -0.00321 0.00425
O31 0.00219 -0.00252 0.00135
O32 0.00543 0.00140 -0.00034
O33 0.03399 -0.00614 0.02441
O34 -0.00044 0.00070 0.00107
O35 0.00505 -0.00688 -0.00512
O36 0.00023 0.00010 0.00125
K1 0.00040 -0.00116 -0.00069
K2 0.00842 -0.00304 0.00882
V1 0.00190 -0.00108 -0.00284
V2 -0.00404 -0.00653 0.00105
V3 -0.00521 0.00882 -0.03119
V4 0.00508 0.00312 0.00134
V5 0.00399 -0.02067 -0.01337
V6 -0.03131 0.06013 0.01765
V7 -0.60075 0.01077 -0.04739
V8 0.06085 0.03261 -0.03825
V9 -0.01168 -0.01139 -0.00184
V10 -0.00057 0.00281 -0.00993
V11 0.00454 0.00486 -0.01634
V12 -0.00997 -0.01064 0.06574
Ag1 -0.00352 -0.00447 0.00157
Ag2 -0.00111 0.00090 -0.00031
Ag3 0.00017 -0.00349 -0.00697
Ag4 0.02198 -0.00296 -0.01376
Au1 0.00371 -0.00132 -0.00147
Au2 -0.00007 0.00100 0.00078
Au3 0.00237 -0.00025 0.00053
Au4 0.00058 0.00176 0.00074
Tl1 0.00089 0.00154 0.00246
Tl2 -0.00039 0.00277 0.00060

V7 moved by -0.01500 0.00003 0.00002
O1 0.00523 0.00489 -0.00956
O2 -0.00525 -0.00212 -0.00187
O3 -0.00054 0.00135 0.00028
O4 0.00469 0.00040 0.00130
O5 -0.00324 0.00042 -0.00430
O6 0.00386 0.00016 0.00123
O7 0.00153 -0.00232 -0.00472
O8 -0.00183 -0.00276 -0.00044
O9 0.00556 0.00161 -0.00741
O10 0.00027 0.00377 0.00288
O11 0.00102 0.00169 -0.00057
O12 -0.00182 0.00628 -0.00087
O13 -0.00685 0.01254 0.01294
O14 -0.32719 -0.10810 -0.13238
O15 0.00041 -0.00061 -0.00120
O16 0.02132 -0.00293 0.00371
O17 -0.00781 -0.00053 0.00908
O18 0.00223 0.00729 0.00470
O19 -0.01682 -0.00877 -0.00116
O20 -0.00036 -0.00645 -0.00350
O21 -0.06206 -0.00810 0.04322
O22 -0.00494 0.01572 0.00523
O23 -0.00004 0.00850 0.00201
O24 -0.10393 0.13239 0.03346
O25 -0.00893 -0.00432 -0.00111
O26 -0.00113 0.00216 -0.00590
O27 -0.00005 0.00051 0.00059
O28 0.00704 -0.00023 0.00687
O29 -0.00104 0.00925 -0.01045
O30 0.00515 -0.00159 0.00227
O31 -0.00119 -0.00142 -0.00298
O32 -0.00113 -0.00633 -0.00130
O33 -0.03565 0.00736 -0.02423
O34 0.00099 0.00560 0.00150
O35 -0.00421 0.00794 0.00577
O36 0.00070 -0.00171 -0.00251
K1 -0.00031 -0.00003 -0.00052
K2 -0.00848 0.00191 -0.00791
V1 0.00166 -0.00034 0.00412
V2 -0.00305 -0.00150 -0.00749
V3 -0.00050 -0.01178 0.02850
V4 -0.00727 -0.00348 0.00488
V5 0.00142 0.01601 0.01200
V6 0.02321 -0.06215 -0.02225
V7 0.62138 0.00076 0.06411
V8 -0.05997 -0.03179 0.03464
V9 0.00466 0.00232 -0.00555
V10 -0.00613 -0.00817 0.00769
V11 -0.00222 -0.00039 0.01962
V12 0.00869 0.01777 -0.06421
Ag1 0.00423 0.00585 -0.00418
Ag2 0.00048 -0.00036 0.00015
Ag3 -0.00108 0.00434 0.00581
Ag4 -0.02237 0.00278 0.01637
Au1 -0.00295 0.00101 -0.00076
Au2 -0.00275 -0.00085 -0.00042
Au3 -0.00519 0.00165 -0.00056
Au4 -0.00236 -0.00105 -0.00017
Tl1 -0.00269 -0.00143 -0.00185
Tl2 -0.00235 -0.00256 -0.00254

V7 moved by -0.00061 0.01499 0.00003
O1 -0.00113 0.00023 0.00820
O2 0.00642 0.00665 0.00462
O3 0.00052 -0.00226 -0.00164
O4 0.00055 0.00095 0.00085
O5 -0.00289 -0.00048 -0.00147
O6 0.00274 0.00056 -0.00095
O7 -0.00130 0.00599 -0.00224
O8 -0.00336 -0.00184 -0.00090
O9 -0.00023 -0.00487 0.01160
O10 -0.00006 -0.00010 -0.00049
O11 0.00099 -0.00058 0.00044
O12 0.00087 -0.00349 0.00473
O13 -0.02948 0.02077 -0.01443
O14 0.11000 0.11291 0.06450
O15 0.00346 0.00010 -0.00356
O16 -0.00682 0.00326 -0.00036
O17 0.00186 0.00194 -0.01059
O18 -0.00104 -0.00294 -0.00112
O19 0.01702 -0.03326 -0.01372
O20 -0.00140 0.00371 -0.00150
O21 -0.00241 0.03123 0.00170
O22 0.00197 -0.00883 -0.00283
O23 -0.00626 0.00448 0.00297
O24 -0.13033 0.41081 0.10728
O25 0.00156 0.00096 0.00436
O26 -0.00113 -0.00008 0.00233
O27 0.00296 -0.01381 0.00093
O28 0.00197 -0.00146 -0.00192
O29 -0.00453 -0.00971 0.00555
O30 0.00548 -0.00435 0.00459
O31 -0.00204 -0.00543 0.00542
O32 0.00588 -0.00326 0.00177
O33 0.00345 0.05439 -0.03709
O34 0.00366 -0.01073 -0.00224
O35 -0.00445 0.00856 -0.00209
O36 -0.00232 0.00585 0.00344
K1 -0.00017 -0.00054 -0.00145
K2 0.00132 -0.00400 0.00249
V1 0.00082 0.00451 0.00003
V2 -0.00326 -0.00679 0.00386
V3 0.00015 0.00364 -0.02985
V4 0.00024 0.00224 -0.00363
V5 -0.01453 -0.01682 0.03058
V6 0.00627 0.03700 0.01914
V7 0.03900 -0.67740 -0.10425
V8 0.03081 -0.00364 -0.01221
V9 -0.00832 0.03617 -0.02813
V10 -0.00214 0.01501 -0.00529
V11 0.01033 0.01132 -0.03254
V12 -0.01959 -0.01830 0.01146
Ag1 0.00195 0.03402 -0.00937
Ag2 -0.00015 0.00182 -0.00016
Ag3 -0.00730 0.01097 0.02243
Ag4 0.00590 -0.00646 -0.00306
Au1 -0.00032 -0.00012 -0.00141
Au2 -0.00100 0.00120 0.00101
Au3 -0.00715 0.00392 0.00045
Au4 -0.00052 0.00059 0.00025
Tl1 -0.00115 0.00150 0.00229
Tl2 -0.00135 0.00435 0.00125

V7 moved by 0.00061 -0.01499 -0.00003
O1 0.00482 0.00544 -0.00678
O2 -0.00069 -0.00113 -0.00177
O3 -0.00145 0.00570 0.00327
O4 0.00065 0.00105 -0.00045
O5 -0.00287 0.00043 -0.00092
O6 0.00431 -0.00003 0.00118
O7 0.00262 -0.00642 0.00191
O8 -0.00174 -0.00155 -0.00061
O9 0.00197 0.00443 -0.01065
O10 0.00063 0.00357 0.00340
O11 0.00064 0.00157 -0.00093
O12 0.00173 0.00138 -0.00513
O13 0.02935 -0.01933 0.01592
O14 -0.11209 -0.11054 -0.06623
O15 -0.00261 0.00534 0.00415
O16 0.00780 -0.00425 0.00287
O17 0.00035 -0.00240 0.01017
O18 0.00449 0.00061 0.00374
O19 -0.01845 0.02896 0.01684
O20 -0.00664 -0.00721 -0.00178
O21 0.00222 -0.02618 -0.00170
O22 0.00002 0.01184 0.00536
O23 0.00752 -0.00352 -0.00054
O24 0.11859 -0.38006 -0.09431
O25 -0.00675 -0.00090 -0.00732
O26 0.00408 0.00614 -0.00463
O27 -0.00187 0.01781 0.00081
O28 -0.00027 0.00084 0.00315
O29 0.00690 0.00744 -0.00837
O30 0.00237 -0.00048 0.00193
O31 0.00307 0.00168 -0.00724
O32 -0.00177 -0.00178 -0.00347
O33 -0.00475 -0.05321 0.03952
O34 -0.00302 0.01693 0.00478
O35 0.00500 -0.00717 0.00282
O36 0.00328 -0.00731 -0.00486
K1 0.00029 -0.00063 0.00026
K2 -0.00130 0.00288 -0.00146
V1 0.00277 -0.00585 0.00149
V2 -0.00390 -0.00112 -0.01024
V3 -0.00602 -0.00711 0.02812
V4 -0.00253 -0.00275 0.01005
V5 0.02022 0.01286 -0.03196
V6 -0.01432 -0.03939 -0.02410
V7 -0.01786 0.64432 0.09294
V8 -0.03107 0.00312 0.00926
V9 0.00167 -0.04579 0.02098
V10 -0.00478 -0.02029 0.00324
V11 -0.00846 -0.00716 0.03678
V12 0.01924 0.02566 -0.01144
Ag1 -0.00116 -0.03195 0.00645
Ag2 -0.00045 -0.00130 0.00000
Ag3 0.00623 -0.01003 -0.02321
Ag4 -0.00620 0.00635 0.00540
Au1 0.00103 -0.00017 -0.00085
Au2 -0.00185 -0.00109 -0.00067
Au3 0.00433 -0.00264 -0.00053
Au4 -0.00130 0.00010 0.00031
Tl1 -0.00067 -0.00141 -0.00169
Tl2 -0.00137 -0.00420 -0.00320

V7 moved by -0.00370 -0.00543 0.01348
O1 0.01391 0.01206 -0.01015
O2 -0.00294 -0.00230 -0.00894
O3 -0.00023 0.00099 -0.00067
O4 -0.00043 0.00209 -0.00213
O5 -0.00134 0.00188 -0.00631
O6 0.00386 -0.00078 -0.00067
O7 0.00631 -0.00343 -0.01164
O8 -0.00292 -0.00139 -0.00253
O9 0.00904 0.01360 -0.03036
O10 0.00207 -0.00316 -0.00103
O11 0.00145 0.00085 -0.00231
O12 -0.00118 0.01349 -0.00515
O13 -0.00845 -0.01267 0.03360
O14 -0.00700 -0.01218 0.01809
O15 0.00121 -0.00289 -0.00210
O16 0.01281 -0.00472 0.00631
O17 -0.00194 -0.00508 -0.00064
O18 0.00172 -0.00229 0.00161
O19 -0.00557 -0.00925 0.02027
O20 0.00042 -0.00736 0.00085
O21 -0.02860 -0.01611 0.07534
O22 -0.00016 0.00289 0.00264
O23 0.00277 0.00344 0.00488
O24 -0.00750 -0.02168 0.03868
O25 -0.00743 0.00345 -0.02226
O26 0.01122 0.01106 -0.00215
O27 -0.00006 0.01000 0.00371
O28 -0.01138 0.00243 -0.00013
O29 0.00351 0.00127 0.00521
O30 0.00394 -0.00131 0.00375
O31 0.00050 0.00845 -0.00705
O32 -0.00134 0.00524 0.00212
O33 -0.01352 -0.05221 0.09485
O34 -0.00010 0.00667 0.00244
O35 -0.00221 -0.00400 -0.00083
O36 0.00702 -0.00977 -0.01211
K1 0.00051 -0.00210 0.00175
K2 0.00276 0.00051 0.00142
V1 -0.00039 -0.00384 0.01189
V2 -0.00649 0.00478 0.00686
V3 -0.01683 -0.03492 0.08138
V4 -0.00498 -0.00829 0.02362
V5 -0.00495 0.03232 0.00670
V6 -0.00212 0.00189 -0.01380
V7 0.09461 0.15293 -0.34742
V8 -0.05816 -0.00622 -0.03111
V9 0.00203 -0.04035 -0.02034
V10 -0.00490 -0.01336 -0.00045
V11 -0.03014 -0.02972 0.08914
V12 0.06251 0.01491 0.01246
Ag1 0.00299 -0.00624 -0.00486
Ag2 -0.00070 -0.00065 0.00266
Ag3 -0.00251 0.00689 -0.00019
Ag4 -0.00632 0.00153 -0.00171
Au1 0.00045 0.00043 -0.00358
Au2 -0.00085 -0.00020 0.00008
Au3 -0.00250 -0.00002 -0.00081
Au4 0.00003 0.00202 0.00113
Tl1 -0.00078 0.00083 0.00246
Tl2 -0.00074 -0.00037 -0.00243

V7 moved by 0.00370 0.00543 -0.01348
O1 -0.01052 -0.00656 0.01179
O2 0.00873 0.00789 0.01194
O3 -0.00072 0.00257 0.00237
O4 0.00151 -0.00009 0.00249
O5 -0.00443 -0.00192 0.00405
O6 0.00318 0.00134 0.00089
O7 -0.00506 0.00315 0.01144
O8 -0.00214 -0.00192 0.00106
O9 -0.00748 -0.01400 0.03144
O10 -0.00152 0.00658 0.00392
O11 0.00018 0.00006 0.00181
O12 0.00395 -0.01592 0.00465
O13 0.00663 0.01320 -0.03290
O14 0.01239 0.01395 -0.01736
O15 -0.00034 0.00838 0.00270
O16 -0.01225 0.00379 -0.00381
O17 0.00434 0.00467 -0.00004
O18 0.00164 -0.00007 0.00097
O19 0.00443 0.00533 -0.01725
O20 -0.00852 0.00407 -0.00415
O21 0.03502 0.02282 -0.08576
O22 0.00219 -0.00002 -0.00018
O23 -0.00125 -0.00282 -0.00263
O24 0.01048 0.01640 -0.03806
O25 0.00220 -0.00330 0.01901
O26 -0.00817 -0.00495 -0.00004
O27 0.00118 -0.00583 -0.00190
O28 0.01287 -0.00298 0.00119
O29 -0.00110 -0.00374 -0.00785
O30 0.00384 -0.00350 0.00279
O31 0.00052 -0.01211 0.00534
O32 0.00546 -0.01005 -0.00368
O33 0.01251 0.04665 -0.08180
O34 0.00063 -0.00035 0.00014
O35 0.00295 0.00502 0.00156
O36 -0.00602 0.00810 0.01081
K1 -0.00041 0.00089 -0.00296
K2 -0.00264 -0.00168 -0.00031
V1 0.00397 0.00229 -0.01056
V2 -0.00065 -0.01284 -0.01321
V3 0.01123 0.03219 -0.08473
V4 0.00282 0.00786 -0.01719
V5 0.01052 -0.03720 -0.00793
V6 -0.00593 -0.00335 0.00943
V7 -0.10320 -0.14425 0.34605
V8 0.05936 0.00673 0.02846
V9 -0.00881 0.03052 0.01251
V10 -0.00187 0.00793 -0.00193
V11 0.03151 0.03341 -0.08408
V12 -0.06193 -0.00723 -0.01132
Ag1 -0.00234 0.00780 0.00229
Ag2 0.00008 0.00117 -0.00283
Ag3 0.00152 -0.00590 -0.00092
Ag4 0.00620 -0.00165 0.00393
Au1 0.00029 -0.00075 0.00135
Au2 -0.00196 0.00036 0.00028
Au3 -0.00025 0.00134 0.00075
Au4 -0.00180 -0.00130 -0.00057
Tl1 -0.00101 -0.00070 -0.00184
Tl2 -0.00200 0.00054 0.00045

V8 moved by 0.01500 -0.00003 -0.00002
O1 0.03463 -0.00316 0.00666
O2 -0.00368 0.00068 -0.00518
O3 -0.00024 0.00173 0.00040
O4 0.00157 0.00019 0.00299
O5 -0.00187 0.00050 -0.00781
O6 0.00395 -0.00002 0.00091
O7 0.00442 -0.00309 -0.00420
O8 -0.00076 -0.00146 0.00137
O9 0.00846 0.00027 -0.00093
O10 0.00104 -0.00013 -0.00027
O11 0.00244 -0.00234 0.00084
O12 0.00007 0.00350 -0.00532
O13 0.03618 0.01626 -0.01561
O14 -0.01767 -0.00868 -0.00321
O15 0.00132 0.00265 0.00037
O16 0.23147 -0.00055 0.05749
O17 0.00171 -0.00369 -0.00218
O18 -0.00018 -0.00079 0.00058
O19 0.00063 -0.00808 -0.00063
O20 0.01402 0.01263 0.00586
O21 0.00805 -0.00280 -0.00810
O22 -0.00008 0.00053 0.00097
O23 0.10462 -0.14316 -0.03393
O24 -0.00894 0.00333 0.00650
O25 -0.00633 -0.00533 0.00897
O26 -0.00015 -0.00107 -0.00091
O27 0.00039 0.00388 0.00297
O28 0.01266 0.00100 0.00318
O29 -0.00241 -0.00522 0.00277
O30 0.00461 -0.00145 0.00277
O31 -0.00212 -0.00359 -0.00034
O32 0.00193 -0.00587 -0.00049
O33 -0.00211 -0.00419 0.00925
O34 -0.00305 -0.01150 -0.00476
O35 -0.00047 0.00644 0.00619
O36 -0.00041 -0.00032 -0.00110
K1 0.00020 -0.00064 -0.00031
K2 0.01005 -0.00658 -0.00921
V1 -0.00001 -0.00069 0.00161
V2 -0.00573 0.00060 0.00345
V3 -0.00942 -0.01988 0.05701
V4 0.00163 0.01090 -0.01939
V5 -0.01991 0.01229 0.00199
V6 -0.00090 0.00451 -0.00316
V7 0.06157 0.03480 -0.03427
V8 -0.51700 0.10704 -0.00318
V9 0.00068 -0.00252 -0.00504
V10 -0.00344 0.01082 0.00388
V11 0.00834 0.00330 0.00117
V12 0.00172 0.01235 -0.03805
Ag1 0.01025 -0.00621 -0.00280
Ag2 -0.00008 -0.00130 0.00095
Ag3 0.00260 -0.00127 -0.00053
Ag4 0.01436 -0.01388 0.01389
Au1 0.00011 -0.00224 0.00078
Au2 0.00042 0.00080 0.00104
Au3 0.03144 0.02722 0.01795
Au4 -0.00112 -0.00045 -0.00021
Tl1 -0.00139 -0.00042 -0.00137
Tl2 -0.00806 -0.00556 -0.01224

V8 moved by -0.01500 0.00003 0.00002
O1 -0.03001 0.00890 -0.00442
O2 0.00938 0.00487 0.00807
O3 -0.00076 0.00177 0.00130
O4 -0.00019 0.00179 -0.00252
O5 -0.00391 -0.00053 0.00547
O6 0.00320 0.00058 -0.00059
O7 -0.00320 0.00275 0.00404
O8 -0.00433 -0.00196 -0.00290
O9 -0.00687 -0.00073 0.00198
O10 -0.00047 0.00358 0.00320
O11 -0.00086 0.00343 -0.00135
O12 0.00255 -0.00589 0.00493
O13 -0.03555 -0.01639 0.01855
O14 0.02006 0.00957 0.00283
O15 -0.00044 0.00292 0.00023
O16 -0.20686 -0.00078 -0.04718
O17 0.00056 0.00333 0.00173
O18 0.00358 -0.00153 0.00200
O19 -0.00179 0.00379 0.00332
O20 -0.02168 -0.01547 -0.00889
O21 -0.01254 0.00576 0.00717
O22 0.00205 0.00249 0.00152
O23 -0.10078 0.14737 0.03809
O24 0.01037 -0.00605 -0.00557
O25 0.00107 0.00539 -0.01209
O26 0.00312 0.00719 -0.00136
O27 0.00069 0.00020 -0.00117
O28 -0.01086 -0.00158 -0.00206
O29 0.00469 0.00295 -0.00562
O30 0.00321 -0.00336 0.00372
O31 0.00307 -0.00021 -0.00135
O32 0.00224 0.00081 -0.00117
O33 0.00132 0.00572 -0.00945
O34 0.00374 0.01781 0.00732
O35 0.00107 -0.00514 -0.00536
O36 0.00137 -0.00135 -0.00032
K1 -0.00013 -0.00056 -0.00091
K2 -0.00989 0.00534 0.00997
V1 0.00370 -0.00072 -0.00027
V2 -0.00150 -0.00858 -0.00991
V3 0.00371 0.01688 -0.05953
V4 -0.00398 -0.01163 0.02607
V5 0.02507 -0.01691 -0.00314
V6 -0.00691 -0.00683 -0.00145
V7 -0.05927 -0.03221 0.03622
V8 0.49305 -0.10836 -0.01080
V9 -0.00737 -0.00667 -0.00252
V10 -0.00335 -0.01610 -0.00599
V11 -0.00639 0.00100 0.00291
V12 -0.00231 -0.00515 0.03864
Ag1 -0.00944 0.00796 0.00007
Ag2 -0.00051 0.00183 -0.00109
Ag3 -0.00358 0.00221 -0.00039
Ag4 -0.01463 0.01355 -0.01126
Au1 0.00061 0.00198 -0.00294
Au2 -0.00327 -0.00067 -0.00068
Au3 -0.03405 -0.02556 -0.01770
Au4 -0.00067 0.00116 0.00071
Tl1 -0.00045 0.00049 0.00193
Tl2 0.00527 0.00558 0.01000

V8 moved by -0.00061 0.01499 0.00003
O1 0.00042 0.03081 0.01488
O2 0.00600 0.00668 0.00254
O3 0.00135 0.00139 -0.00039
O4 -0.00279 0.00016 0.00210
O5 -0.00322 0.00015 -0.00122
O6 -0.00107 0.00029 -0.00339
O7 0.00006 0.00497 -0.00854
O8 -0.00132 0.00045 0.00132
O9 0.00276 -0.00194 0.00735
O10 -0.00036 0.00325 0.00117
O11 0.00143 -0.00103 0.00249
O12 0.00243 0.00623 0.00587
O13 0.01310 0.06243 -0.03327
O14 -0.00118 -0.00360 -0.00195
O15 0.00089 -0.00815 -0.00463
O16 -0.01591 0.04493 0.00379
O17 -0.00419 0.00065 -0.00330
O18 0.00319 -0.00194 0.00094
O19 -0.00600 -0.00780 0.00677
O20 -0.01637 -0.03487 -0.01513
O21 0.01797 0.03949 0.00650
O22 0.00140 -0.00226 0.00058
O23 -0.16742 0.50177 0.13225
O24 -0.00069 0.01159 0.00110
O25 -0.00908 -0.00801 0.01201
O26 0.00206 0.00190 0.00009
O27 0.00418 -0.01073 -0.00291
O28 0.00762 -0.00047 0.00591
O29 0.00034 -0.00238 0.00023
O30 0.00453 -0.00416 0.00458
O31 0.00047 -0.00267 -0.00042
O32 -0.00171 -0.00737 -0.00123
O33 -0.00467 -0.00297 0.00447
O34 0.00213 0.00155 0.00096
O35 -0.00235 0.01018 0.00741
O36 0.00010 -0.00056 0.00027
K1 0.00011 0.00077 -0.00122
K2 -0.00352 -0.00227 0.00361
V1 -0.00188 -0.00217 0.00392
V2 0.00203 -0.00749 0.00001
V3 -0.01630 -0.02343 -0.00346
V4 0.00737 0.01483 -0.02710
V5 0.03718 0.02094 0.02443
V6 -0.00355 0.00397 -0.00242
V7 0.03084 -0.00190 0.00290
V8 0.13688 -0.69810 -0.11518
V9 -0.00173 0.01041 -0.00519
V10 -0.00405 0.00047 -0.00153
V11 0.00346 0.00429 -0.00451
V12 0.00995 0.01622 -0.04518
Ag1 -0.01831 0.00926 -0.00134
Ag2 -0.00074 0.00270 -0.00128
Ag3 -0.00025 -0.00011 0.00067
Ag4 -0.00387 -0.00082 0.00044
Au1 -0.00465 0.00703 -0.00740
Au2 -0.00067 0.00121 0.00038
Au3 -0.00015 0.00180 0.00167
Au4 -0.00179 -0.00103 0.00058
Tl1 -0.00196 0.00137 0.00066
Tl2 0.00146 0.01412 0.02736

V8 moved by 0.00061 -0.01499 -0.00003
O1 0.00320 -0.02385 -0.01418
O2 -0.00023 -0.00115 0.00035
O3 -0.00228 0.00208 0.00205
O4 0.00415 0.00185 -0.00173
O5 -0.00256 -0.00019 -0.00112
O6 0.00812 0.00025 0.00361
O7 0.00123 -0.00542 0.00838
O8 -0.00379 -0.00386 -0.00283
O9 -0.00121 0.00153 -0.00656
O10 0.00090 0.00024 0.00177
O11 0.00007 0.00232 -0.00288
O12 0.00030 -0.00851 -0.00611
O13 -0.01460 -0.06259 0.03715
O14 0.00384 0.00448 0.00161
O15 -0.00001 0.01378 0.00527
O16 0.01610 -0.04448 -0.00078
O17 0.00651 -0.00105 0.00285
O18 0.00019 -0.00041 0.00165
O19 0.00494 0.00345 -0.00405
O20 0.00863 0.03191 0.01217
O21 -0.01902 -0.03483 -0.00594
O22 0.00058 0.00530 0.00195
O23 0.15220 -0.46328 -0.11581
O24 0.00228 -0.01430 -0.00015
O25 0.00391 0.00816 -0.01535
O26 0.00088 0.00425 -0.00240
O27 -0.00302 0.01469 0.00466
O28 -0.00602 -0.00010 -0.00477
O29 0.00199 0.00011 -0.00307
O30 0.00323 -0.00066 0.00191
O31 0.00053 -0.00115 -0.00133
O32 0.00595 0.00243 -0.00047
O33 0.00388 0.00440 -0.00456
O34 -0.00155 0.00490 0.00165
O35 0.00305 -0.00890 -0.00680
O36 0.00087 -0.00109 -0.00167
K1 -0.00002 -0.00193 0.00003
K2 0.00352 0.00125 -0.00260
V1 0.00551 0.00082 -0.00254
V2 -0.00918 -0.00049 -0.00648
V3 0.01074 0.02027 0.00132
V4 -0.00986 -0.01599 0.03416
V5 -0.03250 -0.02578 -0.02592
V6 -0.00431 -0.00624 -0.00220
V7 -0.02847 0.00500 -0.00139
V8 -0.11658 0.65849 0.09502
V9 -0.00514 -0.01952 -0.00236
V10 -0.00267 -0.00591 -0.00062
V11 -0.00162 -0.00002 0.00859
V12 -0.01073 -0.00921 0.04647
Ag1 0.01896 -0.00757 -0.00138
Ag2 0.00014 -0.00215 0.00112
Ag3 -0.00075 0.00107 -0.00159
Ag4 0.00340 0.00081 0.00189
Au1 0.00547 -0.00747 0.00530
Au2 -0.00221 -0.00110 -0.00007
Au3 -0.00290 -0.00106 -0.00199
Au4 -0.00002 0.00171 0.00000
Tl1 0.00015 -0.00131 -0.00007
Tl2 -0.00419 -0.01392 -0.02910

V8 moved by -0.00370 -0.00543 0.01348
O1 -0.02005 -0.00224 0.07591
O2 -0.00464 -0.00931 -0.00446
O3 0.00046 -0.00384 -0.00226
O4 0.01790 0.00540 -0.00410
O5 -0.00344 -0.00007 -0.00526
O6 0.00481 -0.00072 -0.00091
O7 -0.00177 -0.00833 0.00027
O8 -0.00714 -0.00813 -0.01082
O9 -0.00527 0.00567 -0.02366
O10 0.00056 -0.00307 -0.00047
O11 -0.00145 0.01926 -0.00528
O12 -0.00347 0.00003 0.00089
O13 -0.01352 -0.04471 0.05648
O14 0.01017 0.01194 0.00934
O15 0.00003 0.00536 0.00163
O16 0.00312 -0.00731 0.02778
O17 0.00089 -0.00147 0.00207
O18 0.00231 -0.00120 0.00222
O19 -0.00038 0.00146 0.00797
O20 -0.00451 -0.00493 0.00969
O21 -0.01314 -0.01204 0.03565
O22 0.00060 0.00704 0.00381
O23 -0.01069 -0.01521 0.04697
O24 0.00538 -0.00556 0.00200
O25 0.01115 0.01995 -0.05043
O26 0.00024 0.00391 -0.00415
O27 0.00048 0.00456 0.00206
O28 -0.01262 0.00134 -0.01262
O29 0.00256 0.00001 -0.00006
O30 0.00251 -0.00202 0.00289
O31 0.00104 0.00041 -0.00709
O32 0.00623 0.00648 -0.00103
O33 0.01445 0.00983 -0.01445
O34 -0.00011 0.00182 0.00091
O35 0.00659 -0.01224 -0.01444
O36 0.00064 -0.00001 -0.00371
K1 0.00017 -0.00178 0.00287
K2 -0.00820 0.00599 -0.00050
V1 0.00792 0.00754 0.01271
V2 -0.00597 0.00473 0.00051
V3 0.05672 0.02341 0.01693
V4 -0.03457 -0.05745 0.11456
V5 0.00473 0.00159 -0.01582
V6 -0.00319 -0.00868 -0.00865
V7 -0.05866 -0.01698 -0.03396
V8 0.09128 0.12847 -0.35380
V9 -0.01073 -0.01328 -0.00450
V10 -0.00228 -0.00333 0.00312
V11 -0.00271 -0.00640 0.02460
V12 -0.02856 -0.03154 0.11999
Ag1 0.00082 0.00184 -0.00483
Ag2 0.00160 -0.00225 0.00163
Ag3 -0.00233 0.00224 0.00106
Ag4 0.00519 -0.00148 0.00180
Au1 0.00259 -0.00221 -0.00316
Au2 -0.00436 -0.00287 -0.00254
Au3 0.00106 0.00219 -0.00226
Au4 0.00249 0.00354 0.00127
Tl1 -0.00224 -0.00227 0.00393
Tl2 -0.00073 0.00695 0.00175

V8 moved by 0.00370 0.00543 -0.01348
O1 0.02583 0.01017 -0.09048
O2 0.01048 0.01498 0.00751
O3 -0.00145 0.00741 0.00399
O4 -0.01670 -0.00346 0.00459
O5 -0.00233 0.00003 0.00307
O6 0.00231 0.00129 0.00121
O7 0.00310 0.00812 -0.00050
O8 0.00212 0.00487 0.00951
O9 0.00699 -0.00617 0.02499
O10 -0.00002 0.00655 0.00340
O11 0.00294 -0.01817 0.00487
O12 0.00624 -0.00253 -0.00139
O13 0.00813 0.03768 -0.04483
O14 -0.00741 -0.01094 -0.00974
O15 0.00084 0.00022 -0.00102
O16 -0.00381 0.00565 -0.02632
O17 0.00138 0.00113 -0.00256
O18 0.00108 -0.00113 0.00036
O19 -0.00073 -0.00575 -0.00521
O20 -0.00350 0.00212 -0.01284
O21 0.01456 0.01705 -0.03447
O22 0.00135 -0.00403 -0.00132
O23 0.01265 0.01278 -0.04598
O24 -0.00382 0.00264 -0.00106
O25 -0.01625 -0.01978 0.04749
O26 0.00278 0.00231 0.00192
O27 0.00057 -0.00032 -0.00019
O28 0.01418 -0.00191 0.01375
O29 -0.00022 -0.00222 -0.00283
O30 0.00532 -0.00280 0.00364
O31 -0.00004 -0.00419 0.00548
O32 -0.00194 -0.01133 -0.00058
O33 -0.01514 -0.00828 0.01431
O34 0.00078 0.00466 0.00178
O35 -0.00599 0.01358 0.01515
O36 0.00035 -0.00167 0.00233
K1 -0.00007 0.00058 -0.00411
K2 0.00832 -0.00716 0.00159
V1 -0.00443 -0.00914 -0.01158
V2 -0.00122 -0.01280 -0.00704
V3 -0.06372 -0.02654 -0.01967
V4 0.03278 0.05738 -0.10957
V5 0.00049 -0.00625 0.01478
V6 -0.00465 0.00636 0.00408
V7 0.06013 0.01988 0.03558
V8 -0.08683 -0.12039 0.35896
V9 0.00388 0.00386 -0.00320
V10 -0.00452 -0.00229 -0.00543
V11 0.00438 0.01070 -0.02075
V12 0.02765 0.03809 -0.11812
Ag1 0.00017 -0.00027 0.00213
Ag2 -0.00221 0.00280 -0.00177
Ag3 0.00131 -0.00127 -0.00203
Ag4 -0.00558 0.00136 0.00050
Au1 -0.00182 0.00186 0.00097
Au2 0.00153 0.00302 0.00288
Au3 -0.00437 -0.00088 0.00191
Au4 -0.00428 -0.00284 -0.00070
Tl1 0.00044 0.00235 -0.00335
Tl2 -0.00203 -0.00688 -0.00402

V9 moved by 0.01500 -0.00003 -0.00002
O1 0.00227 0.00292 0.00314
O2 0.00200 0.00384 0.00132
O3 0.00266 -0.00488 0.00027
O4 -0.00073 0.00053 -0.00095
O5 -0.00602 -0.00272 0.00766
O6 0.00137 0.00102 -0.00066
O7 -0.00365 -0.00246 0.00894
O8 0.00605 0.00281 0.00159
O9 0.00036 0.00194 0.00474
O10 -0.00046 0.00004 0.00110
O11 0.00101 -0.00040 -0.00082
O12 0.00182 -0.00132 0.00033
O13 0.00231 -0.00744 0.00712
O14 0.00485 0.00470 0.00004
O15 0.00036 0.00300 0.00211
O16 -0.00226 -0.00156 0.00068
O17 0.00757 0.00183 0.00136
O18 0.00037 -0.00112 -0.00373
O19 0.03234 -0.00686 0.01660
O20 -0.00368 -0.00078 0.00271
O21 0.00130 0.00166 0.00213
O22 0.00395 -0.00601 -0.00372
O23 -0.00014 0.00121 0.00213
O24 0.00117 -0.00035 0.00059
O25 0.00627 0.00018 -0.01081
O26 -0.00052 0.00743 0.00218
O27 0.10436 -0.13066 -0.01716
O28 -0.00231 -0.00611 -0.00185
O29 0.00561 -0.01098 -0.00997
O30 -0.01680 0.00236 0.00128
O31 0.06310 0.00379 -0.03692
O32 0.33195 0.10951 0.16865
O33 0.01696 0.00392 0.00183
O34 0.00011 -0.00647 0.00037
O35 0.00563 -0.00747 -0.00195
O36 0.00045 0.00318 0.00051
K1 0.00732 -0.00155 0.00733
K2 0.00030 -0.00105 0.00034
V1 -0.00497 0.00904 -0.02485
V2 0.00117 -0.00155 -0.00560
V3 -0.00291 -0.00131 -0.00408
V4 -0.00183 -0.00291 0.00749
V5 0.00805 0.00287 -0.01896
V6 -0.01372 -0.01359 0.05253
V7 -0.00661 -0.00389 0.00250
V8 0.00389 0.00186 -0.00773
V9 -0.61987 0.00732 -0.11379
V10 0.05445 0.02320 -0.03600
V11 -0.00036 -0.01707 -0.00967
V12 -0.01922 0.04556 0.01284
Ag1 -0.00541 -0.00125 -0.00414
Ag2 -0.00104 0.00026 -0.00041
Ag3 -0.00114 0.00140 -0.00027
Ag4 0.00237 -0.00028 0.00110
Au1 0.02476 -0.00307 -0.01756
Au2 -0.00048 0.00145 0.00078
Au3 -0.00060 0.00256 0.00135
Au4 0.00117 0.00187 0.00122
Tl1 -0.00004 0.00134 0.00117
Tl2 0.00497 -0.00944 0.00357

V9 moved by -0.01500 0.00003 0.00002
O1 0.00128 0.00266 -0.00160
O2 0.00378 0.00179 0.00162
O3 -0.00363 0.00838 0.00139
O4 0.00191 0.00146 0.00134
O5 0.00028 0.00277 -0.01020
O6 0.00570 -0.00044 0.00091
O7 0.00496 0.00225 -0.00954
O8 -0.01104 -0.00609 -0.00315
O9 0.00127 -0.00233 -0.00379
O10 0.00101 0.00344 0.00180
O11 0.00063 0.00133 0.00031
O12 0.00086 -0.00107 -0.00075
O13 -0.00254 0.00799 -0.00599
O14 -0.00238 -0.00395 -0.00039
O15 0.00055 0.00236 -0.00165
O16 0.00324 0.00057 0.00189
O17 -0.00555 -0.00222 -0.00200
O18 0.00279 -0.00116 0.00635
O19 -0.03310 0.00273 -0.01425
O20 -0.00390 -0.00253 -0.00590
O21 -0.00148 0.00285 -0.00156
O22 -0.00210 0.00910 0.00633
O23 0.00168 -0.00055 0.00014
O24 0.00032 -0.00243 0.00037
O25 -0.01150 -0.00017 0.00779
O26 0.00348 -0.00140 -0.00457
O27 -0.10359 0.13163 0.01936
O28 0.00393 0.00550 0.00302
O29 -0.00721 0.00858 0.00632
O30 0.02455 -0.00719 0.00522
O31 -0.06314 -0.00801 0.03820
O32 -0.30600 -0.10192 -0.15495
O33 -0.01785 -0.00286 -0.00179
O34 0.00042 0.01293 0.00217
O35 -0.00508 0.00879 0.00273
O36 0.00055 -0.00493 -0.00194
K1 -0.00719 0.00037 -0.00848
K2 -0.00030 -0.00008 0.00066
V1 0.00831 -0.01069 0.02667
V2 -0.00833 -0.00656 -0.00066
V3 -0.00305 -0.00189 0.00193
V4 -0.00040 0.00247 -0.00108
V5 -0.00325 -0.00751 0.01878
V6 0.00662 0.01152 -0.05814
V7 0.00973 0.00690 -0.00094
V8 -0.00414 -0.00184 0.00479
V9 0.59734 -0.02518 0.08833
V10 -0.06213 -0.02924 0.03447
V11 0.00225 0.02165 0.01394
V12 0.01895 -0.03836 -0.01244
Ag1 0.00642 0.00316 0.00159
Ag2 0.00044 0.00031 0.00029
Ag3 0.00017 -0.00043 -0.00067
Ag4 -0.00280 0.00017 0.00136
Au1 -0.02442 0.00269 0.01519
Au2 -0.00236 -0.00130 -0.00043
Au3 -0.00224 -0.00126 -0.00144
Au4 -0.00296 -0.00116 -0.00065
Tl1 -0.00181 -0.00122 -0.00058
Tl2 -0.00793 0.00967 -0.00567

V9 moved by -0.00061 0.01499 0.00003
O1 0.00222 0.00291 -0.00035
O2 0.00204 0.00275 0.00146
O3 -0.00244 0.00224 0.00575
O4 -0.00122 0.00066 -0.00106
O5 -0.00477 -0.00126 0.00380
O6 0.00558 0.00097 0.00211
O7 -0.00005 -0.00632 0.01236
O8 0.00065 0.00108 0.00171
O9 -0.00048 0.00474 -0.00085
O10 0.00059 0.00153 0.00230
O11 0.00086 -0.00055 -0.00166
O12 0.00148 -0.00451 -0.00138
O13 -0.00506 -0.00857 0.00709
O14 0.00540 0.00031 0.00211
O15 -0.00270 0.00847 0.00503
O16 -0.00087 -0.00229 0.00094
O17 0.00623 -0.00090 0.00741
O18 0.00378 -0.00251 0.00060
O19 0.00342 0.05177 -0.02834
O20 -0.00948 -0.00509 0.00132
O21 -0.00317 -0.00157 0.00563
O22 -0.00232 0.00795 -0.00229
O23 0.00564 -0.01165 -0.00202
O24 0.00365 -0.01599 -0.00092
O25 -0.00080 0.00131 -0.01101
O26 0.00380 0.00869 -0.00031
O27 -0.11806 0.40716 0.09052
O28 -0.00605 -0.00257 -0.00176
O29 -0.02660 0.01999 -0.01277
O30 -0.00527 0.00157 0.00147
O31 -0.00540 0.02880 0.00792
O32 0.10881 0.10915 0.07109
O33 0.01530 -0.03094 -0.01308
O34 -0.00530 0.00555 0.00375
O35 0.00102 -0.00908 -0.00182
O36 0.00372 -0.00338 -0.00392
K1 0.00250 -0.00247 0.00260
K2 -0.00005 -0.00021 -0.00008
V1 0.00501 0.00227 -0.02489
V2 -0.00442 -0.00250 -0.00981
V3 -0.00368 0.00315 -0.00151
V4 -0.00106 -0.00262 0.01009
V5 0.01477 0.01010 -0.03721
V6 -0.02455 -0.01978 0.00311
V7 -0.00511 0.04273 -0.02433
V8 0.00194 0.01493 -0.00418
V9 0.02722 -0.67232 -0.09818
V10 0.02235 -0.00879 -0.01084
V11 -0.01857 -0.01161 0.03220
V12 0.01295 0.03549 0.01757
Ag1 0.01310 0.02484 0.01409
Ag2 -0.00111 0.00008 0.00159
Ag3 -0.00052 0.00457 -0.00119
Ag4 -0.00112 0.00053 0.00086
Au1 0.00959 -0.00495 -0.00497
Au2 -0.00004 0.00139 0.00114
Au3 -0.00024 0.00298 0.00078
Au4 0.00000 0.00146 0.00115
Tl1 0.00037 0.00089 -0.00028
Tl2 -0.02346 0.01950 -0.01849

V9 moved by 0.00061 -0.01499 -0.00003
O1 0.00130 0.00267 0.00201
O2 0.00380 0.00293 0.00155
O3 0.00161 0.00098 -0.00423
O4 0.00236 0.00134 0.00146
O5 -0.00118 0.00111 -0.00596
O6 0.00140 -0.00043 -0.00191
O7 0.00124 0.00601 -0.01260
O8 -0.00564 -0.00435 -0.00308
O9 0.00207 -0.00507 0.00189
O10 -0.00004 0.00188 0.00060
O11 0.00076 0.00149 0.00116
O12 0.00118 0.00216 0.00102
O13 0.00478 0.00910 -0.00596
O14 -0.00270 0.00060 -0.00243
O15 0.00357 -0.00314 -0.00441
O16 0.00172 0.00130 0.00160
O17 -0.00400 0.00056 -0.00796
O18 -0.00045 0.00021 0.00194
O19 -0.00408 -0.05576 0.02855
O20 0.00149 0.00176 -0.00458
O21 0.00295 0.00589 -0.00488
O22 0.00436 -0.00507 0.00478
O23 -0.00424 0.01254 0.00435
O24 -0.00213 0.01325 0.00190
O25 -0.00436 -0.00114 0.00790
O26 -0.00076 -0.00243 -0.00193
O27 0.13203 -0.43954 -0.09870
O28 0.00754 0.00199 0.00289
O29 0.02893 -0.02308 0.00969
O30 0.01308 -0.00640 0.00510
O31 0.00645 -0.03346 -0.00910
O32 -0.10041 -0.11593 -0.07126
O33 -0.01596 0.03213 0.01278
O34 0.00601 0.00048 -0.00125
O35 -0.00038 0.01028 0.00254
O36 -0.00271 0.00177 0.00248
K1 -0.00243 0.00126 -0.00384
K2 0.00004 -0.00094 0.00107
V1 -0.00162 -0.00327 0.02589
V2 -0.00260 -0.00545 0.00334
V3 -0.00230 -0.00639 -0.00088
V4 -0.00111 0.00210 -0.00372
V5 -0.00934 -0.01434 0.03590
V6 0.01662 0.01744 -0.00746
V7 0.00781 -0.03912 0.02558
V8 -0.00193 -0.01503 0.00109
V9 -0.05163 0.70268 0.10185
V10 -0.02894 0.00379 0.00865
V11 0.02010 0.01540 -0.02782
V12 -0.01311 -0.02807 -0.01683
Ag1 -0.01252 -0.02354 -0.01711
Ag2 0.00050 0.00049 -0.00175
Ag3 -0.00048 -0.00358 0.00029
Ag4 0.00068 -0.00074 0.00158
Au1 -0.00897 0.00457 0.00282
Au2 -0.00281 -0.00125 -0.00079
Au3 -0.00261 -0.00164 -0.00084
Au4 -0.00181 -0.00071 -0.00060
Tl1 -0.00219 -0.00074 0.00091
Tl2 0.02100 -0.01951 0.01678

V9 moved by -0.00370 -0.00543 0.01348
O1 0.00304 0.00440 -0.00340
O2 0.00273 0.00355 -0.00036
O3 -0.00324 0.01478 -0.00234
O4 -0.00117 -0.00001 -0.00122
O5 0.00854 0.00687 -0.00846
O6 0.00222 0.00139 -0.00188
O7 0.00927 0.01375 -0.03162
O8 -0.00833 -0.00476 -0.00948
O9 0.00534 -0.00328 -0.01020
O10 0.00105 0.00147 -0.00106
O11 0.00206 -0.00213 -0.00143
O12 0.00209 -0.00157 -0.00181
O13 0.00229 0.00307 0.00703
O14 -0.00229 0.00706 0.00279
O15 0.00551 -0.00455 -0.00909
O16 0.00178 0.00120 0.00164
O17 -0.00497 0.00449 -0.02007
O18 -0.00862 0.00292 -0.00183
O19 -0.01824 -0.04291 0.07138
O20 0.00760 0.00500 -0.00173
O21 0.00041 0.01141 -0.00510
O22 -0.00075 -0.00545 -0.00007
O23 0.00034 0.00243 0.00226
O24 -0.00057 0.00658 0.00433
O25 -0.00515 -0.00548 -0.00183
O26 0.00605 -0.00300 0.00021
O27 0.00446 -0.03924 0.03083
O28 0.00079 -0.00107 0.00117
O29 -0.00851 -0.01246 0.02706
O30 0.01365 -0.00689 0.00940
O31 -0.02869 -0.01810 0.06885
O32 0.01519 -0.00848 0.03410
O33 -0.00464 -0.00442 0.01772
O34 0.00153 0.00615 0.00376
O35 -0.00023 0.00120 0.00077
O36 0.00077 -0.00815 -0.00267
K1 0.00229 0.00046 0.00009
K2 0.00046 -0.00206 0.00267
V1 -0.00792 -0.03210 0.07495
V2 -0.00617 -0.01113 0.01495
V3 -0.00571 -0.00507 0.00905
V4 -0.00124 0.00456 0.01145
V5 -0.02852 -0.03232 0.08297
V6 0.05064 0.00614 0.01280
V7 0.00747 -0.03354 -0.01525
V8 -0.00297 -0.00718 -0.00032
V9 0.05493 0.14436 -0.32108
V10 -0.05419 -0.00271 -0.03386
V11 -0.00441 0.03921 0.00946
V12 0.00121 0.00859 -0.01051
Ag1 -0.00013 0.00025 -0.00365
Ag2 -0.00032 0.00223 0.00222
Ag3 -0.00114 -0.00186 -0.00145
Ag4 -0.00031 -0.00027 -0.00099
Au1 -0.00499 0.00043 -0.00396
Au2 -0.00054 0.00233 0.00100
Au3 -0.00205 -0.00133 -0.00071
Au4 -0.00076 0.00056 0.00033
Tl1 -0.00092 0.00014 0.00426
Tl2 0.00393 -0.00544 -0.00205

V9 moved by 0.00370 0.00543 -0.01348
O1 0.00048 0.00116 0.00491
O2 0.00308 0.00206 0.00332
O3 0.00225 -0.01127 0.00400
O4 0.00232 0.00200 0.00162
O5 -0.01419 -0.00688 0.00612
O6 0.00487 -0.00083 0.00215
O7 -0.00790 -0.01411 0.03114
O8 0.00322 0.00142 0.00799
O9 -0.00370 0.00280 0.01112
O10 -0.00050 0.00203 0.00400
O11 -0.00044 0.00308 0.00094
O12 0.00060 -0.00088 0.00136
O13 -0.00260 -0.00239 -0.00605
O14 0.00498 -0.00635 -0.00324
O15 -0.00467 0.00987 0.00962
O16 -0.00085 -0.00218 0.00091
O17 0.00726 -0.00492 0.01980
O18 0.01208 -0.00532 0.00449
O19 0.01760 0.04519 -0.08103
O20 -0.01566 -0.00833 -0.00167
O21 -0.00062 -0.00716 0.00573
O22 0.00268 0.00859 0.00255
O23 0.00120 -0.00182 -0.00001
O24 0.00208 -0.00946 -0.00340
O25 -0.00019 0.00562 -0.00100
O26 -0.00295 0.00902 -0.00246
O27 -0.00456 0.04566 -0.02955
O28 0.00083 0.00052 0.00001
O29 0.01220 0.01028 -0.02961
O30 -0.00549 0.00196 -0.00277
O31 0.02426 0.01253 -0.06147
O32 -0.01390 0.00285 -0.03784
O33 0.00368 0.00545 -0.01795
O34 -0.00096 0.00012 -0.00115
O35 0.00083 0.00005 0.00001
O36 0.00021 0.00643 0.00124
K1 -0.00232 -0.00164 -0.00142
K2 -0.00047 0.00093 -0.00165
V1 0.01116 0.03028 -0.07244
V2 -0.00098 0.00308 -0.02141
V3 -0.00026 0.00200 -0.01123
V4 -0.00091 -0.00494 -0.00513
V5 0.03439 0.02848 -0.08488
V6 -0.05937 -0.00863 -0.01802
V7 -0.00467 0.03732 0.01724
V8 0.00281 0.00728 -0.00251
V9 -0.05221 -0.16024 0.32003
V10 0.04629 -0.00291 0.03123
V11 0.00618 -0.03439 -0.00530
V12 -0.00153 -0.00179 0.01081
Ag1 0.00107 0.00167 0.00111
Ag2 -0.00028 -0.00168 -0.00235
Ag3 0.00016 0.00283 0.00050
Ag4 -0.00013 0.00010 0.00342
Au1 0.00542 -0.00086 0.00182
Au2 -0.00229 -0.00219 -0.00064
Au3 -0.00078 0.00265 0.00063
Au4 -0.00105 0.00012 0.00022
Tl1 -0.00092 -0.00004 -0.00366
Tl2 -0.00689 0.00583 -0.00014

V10 moved by 0.01500 -0.00003 -0.00002
O1 0.00230 0.00317 -0.00101
O2 0.00562 0.00403 0.00471
O3 -0.00397 0.00949 -0.00072
O4 0.00131 0.00146 0.00107
O5 0.03073 -0.00746 0.01338
O6 0.00258 0.00057 0.00106
O7 0.00788 0.00175 -0.00575
O8 -0.00898 -0.00333 -0.00637
O9 0.00381 -0.00393 -0.00154
O10 0.00160 -0.00221 0.00166
O11 0.00132 -0.00071 -0.00078
O12 0.00109 0.00000 0.00000
O13 -0.00171 0.00021 0.00006
O14 0.00199 -0.00387 -0.00012
O15 0.00009 0.00128 -0.00107
O16 0.00210 0.00534 0.00119
O17 -0.00536 -0.00510 0.00780
O18 0.01090 -0.00115 0.00414
O19 -0.00404 -0.00667 0.01077
O20 -0.01694 -0.00193 -0.00938
O21 -0.00171 0.00190 0.00086
O22 -0.00074 0.00670 0.00785
O23 -0.00014 -0.00067 -0.00032
O24 0.00044 -0.00070 0.00033
O25 -0.00035 -0.00307 -0.00063
O26 0.03250 0.01922 0.01164
O27 -0.00710 0.00545 0.00418
O28 -0.00197 0.00094 0.00057
O29 0.05137 0.01932 -0.02823
O30 0.29492 -0.03948 0.08655
O31 0.00302 -0.00129 -0.01525
O32 -0.01842 -0.01173 -0.00515
O33 0.00068 -0.00420 -0.00264
O34 0.04471 -0.02630 -0.00681
O35 -0.00124 -0.00187 0.00077
O36 0.00098 -0.00106 -0.00042
K1 0.00887 -0.00594 -0.01090
K2 -0.00010 -0.00115 0.00134
V1 -0.00143 -0.02193 0.05176
V2 0.00476 0.00739 -0.02399
V3 -0.00617 -0.00363 -0.00224
V4 -0.00242 0.00326 0.00445
V5 0.01860 0.00109 0.00526
V6 0.00198 0.01041 -0.04298
V7 0.00421 0.00299 0.00050
V8 -0.00011 -0.00071 -0.00054
V9 0.05529 0.02374 -0.03241
V10 -0.53490 0.03868 -0.05190
V11 -0.02462 0.01894 0.00309
V12 0.00430 0.00772 0.00159
Ag1 0.00330 -0.00329 -0.00491
Ag2 0.00027 0.00039 -0.00082
Ag3 0.00011 -0.00408 0.00110
Ag4 -0.00246 -0.00693 0.00196
Au1 0.03446 -0.02314 0.02827
Au2 -0.00239 -0.00134 0.00037
Au3 -0.00265 -0.00552 0.00015
Au4 -0.00122 0.00026 0.00021
Tl1 -0.00077 -0.00044 0.00126
Tl2 0.01375 0.00917 -0.00295

V10 moved by -0.01500 0.00003 0.00002
O1 0.00125 0.00242 0.00255
O2 0.00025 0.00173 -0.00160
O3 0.00306 -0.00595 0.00232
O4 -0.00020 0.00052 -0.00070
O5 -0.03805 0.00699 -0.01530
O6 0.00425 0.00000 -0.00091
O7 -0.00656 -0.00204 0.00533
O8 0.00399 0.00003 0.00495
O9 -0.00214 0.00349 0.00237
O10 -0.00102 0.00541 0.00119
O11 0.00030 0.00163 0.00026
O12 0.00161 -0.00238 -0.00042
O13 0.00148 0.00034 0.00112
O14 0.00063 0.00473 -0.00023
O15 0.00080 0.00419 0.00166
O16 -0.00128 -0.00639 0.00136
O17 0.00764 0.00470 -0.00807
O18 -0.00777 -0.00119 -0.00151
O19 0.00274 0.00210 -0.00772
O20 0.00875 -0.00134 0.00589
O21 0.00154 0.00247 -0.00022
O22 0.00271 -0.00378 -0.00533
O23 0.00162 0.00144 0.00263
O24 0.00108 -0.00210 0.00063
O25 -0.00490 0.00313 -0.00242
O26 -0.03000 -0.01413 -0.01441
O27 0.00817 -0.00139 -0.00231
O28 0.00352 -0.00156 0.00058
O29 -0.04935 -0.02042 0.02289
O30 -0.31730 0.03982 -0.09140
O31 0.00173 -0.00150 0.01465
O32 0.02288 0.00667 0.00345
O33 -0.00160 0.00548 0.00274
O34 -0.04516 0.03302 0.00928
O35 0.00191 0.00307 -0.00002
O36 -0.00002 -0.00077 -0.00103
K1 -0.00890 0.00482 0.00988
K2 0.00011 0.00001 -0.00034
V1 0.00488 0.02029 -0.04996
V2 -0.01169 -0.01494 0.01703
V3 0.00005 0.00040 0.00005
V4 0.00026 -0.00372 0.00202
V5 -0.01320 -0.00549 -0.00630
V6 -0.00958 -0.01241 0.03786
V7 -0.00134 0.00019 0.00117
V8 0.00005 0.00068 -0.00242
V9 -0.06130 -0.03248 0.02466
V10 0.55698 -0.05223 0.06328
V11 0.02688 -0.01429 0.00114
V12 -0.00478 -0.00032 -0.00119
Ag1 -0.00257 0.00490 0.00214
Ag2 -0.00090 0.00019 0.00068
Ag3 -0.00116 0.00509 -0.00206
Ag4 0.00200 0.00678 0.00040
Au1 -0.03367 0.02320 -0.03078
Au2 -0.00044 0.00151 -0.00001
Au3 -0.00013 0.00740 -0.00023
Au4 -0.00055 0.00049 0.00039
Tl1 -0.00102 0.00057 -0.00063
Tl2 -0.01654 -0.00906 0.00106

V10 moved by -0.00061 0.01499 0.00003
O1 0.00166 0.00466 -0.00585
O2 0.00389 0.00593 0.00423
O3 0.00156 0.00953 0.00725
O4 -0.00144 0.00131 -0.00181
O5 -0.00478 0.02087 -0.00138
O6 0.00001 0.00007 0.00245
O7 0.00289 -0.00230 0.00749
O8 0.00061 0.00199 0.00063
O9 -0.00079 0.00606 -0.01147
O10 0.00008 -0.00444 0.00484
O11 -0.00035 0.00110 -0.00118
O12 0.00155 0.00000 -0.00068
O13 -0.00396 -0.00377 0.00610
O14 -0.00498 -0.00693 0.00001
O15 -0.00002 0.00346 0.00175
O16 -0.01267 -0.00887 -0.00489
O17 -0.00239 -0.00646 0.01502
O18 0.00603 -0.00196 0.00682
O19 -0.00434 -0.00615 0.00652
O20 -0.00165 -0.00357 0.00067
O21 -0.00221 0.00076 -0.00016
O22 -0.00138 0.01302 0.00847
O23 0.00014 0.00042 0.00071
O24 0.00609 -0.01467 -0.00275
O25 -0.01143 -0.00070 -0.00480
O26 -0.03384 -0.03933 -0.02923
O27 -0.00105 0.01543 0.00112
O28 -0.00099 -0.00242 -0.00024
O29 0.00744 0.03598 -0.02045
O30 -0.06106 0.06049 -0.01834
O31 0.01646 0.03226 0.00058
O32 0.00208 -0.00560 -0.00304
O33 -0.00924 -0.00672 0.00966
O34 -0.03387 0.23623 0.06758
O35 0.00059 -0.00206 0.00096
O36 0.00118 -0.01912 -0.00771
K1 -0.00469 -0.00161 0.00455
K2 -0.00020 0.00080 0.00025
V1 -0.01002 -0.01899 -0.00469
V2 0.00546 0.01299 -0.03915
V3 -0.00620 -0.00486 0.00498
V4 0.00258 -0.00426 0.01107
V5 0.00113 0.00026 -0.00978
V6 0.00866 0.00899 -0.05342
V7 0.00688 0.01936 -0.00228
V8 0.01337 0.00373 0.00310
V9 0.02050 -0.01099 0.00257
V10 0.05927 -0.44713 0.00301
V11 0.06507 0.03690 0.03802
V12 0.00527 0.00934 -0.00376
Ag1 -0.01070 0.00336 0.00797
Ag2 -0.00105 0.00116 0.00070
Ag3 -0.01011 0.01763 -0.00928
Ag4 -0.00465 0.01198 -0.00497
Au1 -0.01061 0.00409 -0.00738
Au2 -0.00228 -0.00086 0.00014
Au3 0.01081 0.04263 0.01893
Au4 0.00012 0.00332 0.00183
Tl1 -0.00063 0.00041 -0.00156
Tl2 0.00218 -0.00271 0.00034

V10 moved by 0.00061 -0.01499 -0.00003
O1 0.00189 0.00095 0.00737
O2 0.00198 -0.00023 -0.00126
O3 -0.00248 -0.00615 -0.00566
O4 0.00257 0.00069 0.00218
O5 -0.00103 -0.02151 -0.00107
O6 0.00690 0.00049 -0.00222
O7 -0.00160 0.00199 -0.00776
O8 -0.00563 -0.00529 -0.00201
O9 0.00238 -0.00637 0.01230
O10 0.00048 0.00759 -0.00197
O11 0.00197 -0.00018 0.00067
O12 0.00113 -0.00236 0.00028
O13 0.00371 0.00433 -0.00492
O14 0.00754 0.00773 -0.00033
O15 0.00091 0.00198 -0.00120
O16 0.01350 0.00781 0.00737
O17 0.00462 0.00606 -0.01535
O18 -0.00267 -0.00042 -0.00427
O19 0.00303 0.00170 -0.00363
O20 -0.00642 0.00028 -0.00399
O21 0.00200 0.00365 0.00080
O22 0.00335 -0.01017 -0.00597
O23 0.00135 0.00031 0.00157
O24 -0.00463 0.01196 0.00372
O25 0.00613 0.00080 0.00177
O26 0.03609 0.04597 0.02684
O27 0.00214 -0.01148 0.00069
O28 0.00260 0.00181 0.00139
O29 -0.00470 -0.03879 0.01656
O30 0.06893 -0.06719 0.02473
O31 -0.01471 -0.03644 -0.00213
O32 0.00219 0.00065 0.00135
O33 0.00819 0.00806 -0.00951
O34 0.04061 -0.25624 -0.07470
O35 0.00006 0.00319 -0.00021
O36 -0.00023 0.01742 0.00631
K1 0.00474 0.00032 -0.00578
K2 0.00019 -0.00196 0.00073
V1 0.01348 0.01768 0.00590
V2 -0.01244 -0.02082 0.03239
V3 0.00018 0.00160 -0.00717
V4 -0.00473 0.00376 -0.00462
V5 0.00434 -0.00463 0.00880
V6 -0.01632 -0.01102 0.04826
V7 -0.00389 -0.01627 0.00394
V8 -0.01358 -0.00379 -0.00610
V9 -0.02703 0.00179 -0.00995
V10 -0.07364 0.47146 0.00632
V11 -0.06211 -0.03222 -0.03351
V12 -0.00572 -0.00200 0.00415
Ag1 0.01151 -0.00173 -0.01076
Ag2 0.00042 -0.00057 -0.00085
Ag3 0.00924 -0.01686 0.00845
Ag4 0.00415 -0.01203 0.00729
Au1 0.01144 -0.00475 0.00511
Au2 -0.00056 0.00102 0.00027
Au3 -0.01386 -0.04173 -0.01922
Au4 -0.00189 -0.00257 -0.00124
Tl1 -0.00117 -0.00025 0.00219
Tl2 -0.00486 0.00300 -0.00230

V10 moved by -0.00370 -0.00543 0.01348
O1 0.00028 0.00230 -0.00222
O2 -0.00396 -0.00685 -0.01370
O3 -0.00599 0.00392 0.00069
O4 -0.00296 -0.00073 -0.00109
O5 -0.01814 -0.00733 0.07704
O6 0.01988 0.00408 -0.00418
O7 -0.00578 0.00644 -0.02452
O8 -0.00798 -0.00923 -0.00504
O9 -0.00184 -0.00652 0.00047
O10 -0.00158 0.03114 0.00010
O11 0.00086 0.00031 -0.00036
O12 0.00304 -0.00828 -0.00302
O13 0.00198 0.00173 0.00145
O14 0.00860 0.01337 -0.00062
O15 0.00093 0.00220 -0.00225
O16 -0.00030 0.00007 0.00089
O17 0.01006 0.01833 -0.04666
O18 -0.00738 0.00216 -0.01325
O19 0.01387 0.00666 -0.01383
O20 -0.00628 -0.00170 -0.00417
O21 0.00130 0.00498 -0.00687
O22 0.00740 -0.01622 -0.01624
O23 0.00136 0.00071 0.00189
O24 -0.00017 0.00265 0.00225
O25 -0.00315 -0.00125 0.00084
O26 0.00078 -0.00021 0.01493
O27 0.00684 -0.00317 0.00413
O28 0.00510 0.00073 0.00342
O29 -0.00675 -0.02662 0.03698
O30 0.03574 -0.02210 0.05517
O31 -0.02264 -0.02215 0.02955
O32 0.00908 0.00801 0.01066
O33 -0.00001 0.00377 0.00703
O34 -0.00542 -0.01265 0.03564
O35 -0.00028 0.00108 0.00028
O36 -0.00053 0.00204 0.00018
K1 -0.00702 0.00605 -0.00168
K2 0.00002 -0.00171 0.00378
V1 0.04885 0.01356 0.01710
V2 -0.03914 -0.07243 0.12133
V3 0.00713 0.00883 0.01272
V4 0.00316 0.00356 0.00487
V5 0.00198 -0.00970 0.02356
V6 -0.03717 -0.03395 0.12235
V7 -0.00911 -0.00929 -0.00099
V8 -0.00039 -0.00141 0.00207
V9 -0.05833 -0.01947 -0.04372
V10 0.06056 0.14836 -0.36222
V11 0.00189 0.00641 -0.01173
V12 -0.00400 0.00057 -0.00516
Ag1 -0.00102 0.00581 -0.00041
Ag2 -0.00083 -0.00022 0.00258
Ag3 0.00206 -0.00480 -0.00397
Ag4 0.00173 -0.00389 -0.00081
Au1 0.01298 -0.00729 0.00257
Au2 0.00101 0.00464 0.00096
Au3 -0.00072 -0.00045 -0.00280
Au4 -0.00318 -0.00402 -0.00376
Tl1 -0.00003 -0.00103 0.00466
Tl2 -0.00638 0.00026 -0.00690

V10 moved by 0.00370 0.00543 -0.01348
O1 0.00325 0.00329 0.00366
O2 0.00975 0.01239 0.01644
O3 0.00494 -0.00030 0.00104
O4 0.00409 0.00272 0.00147
O5 0.01023 0.00338 -0.06248
O6 -0.01304 -0.00344 0.00424
O7 0.00693 -0.00671 0.02388
O8 0.00288 0.00587 0.00354
O9 0.00343 0.00603 0.00049
O10 0.00224 -0.02781 0.00267
O11 0.00076 0.00063 -0.00016
O12 -0.00035 0.00586 0.00258
O13 -0.00225 -0.00121 -0.00027
O14 -0.00609 -0.01274 0.00026
O15 -0.00005 0.00326 0.00281
O16 0.00099 -0.00114 0.00152
O17 -0.00800 -0.01881 0.04624
O18 0.01074 -0.00454 0.01587
O19 -0.01529 -0.01123 0.01682
O20 -0.00197 -0.00177 0.00084
O21 -0.00152 -0.00061 0.00741
O22 -0.00541 0.01908 0.01882
O23 0.00011 0.00003 0.00037
O24 0.00173 -0.00556 -0.00137
O25 -0.00209 0.00129 -0.00384
O26 0.00220 0.00557 -0.01742
O27 -0.00584 0.00733 -0.00233
O28 -0.00353 -0.00133 -0.00226
O29 0.01494 0.03017 -0.05014
O30 -0.02746 0.01623 -0.04586
O31 0.02244 0.01761 -0.03136
O32 -0.00499 -0.01316 -0.01239
O33 -0.00096 -0.00249 -0.00699
O34 0.00633 0.02122 -0.03212
O35 0.00095 0.00003 0.00048
O36 0.00150 -0.00381 -0.00162
K1 0.00700 -0.00719 0.00039
K2 -0.00002 0.00057 -0.00275
V1 -0.04446 -0.01506 -0.01538
V2 0.03169 0.06395 -0.12626
V3 -0.01297 -0.01184 -0.01470
V4 -0.00531 -0.00400 0.00158
V5 0.00370 0.00530 -0.02439
V6 0.03012 0.03258 -0.12866
V7 0.01212 0.01268 0.00279
V8 0.00047 0.00143 -0.00490
V9 0.05291 0.01055 0.03648
V10 -0.07268 -0.15576 0.34981
V11 0.00021 -0.00189 0.01580
V12 0.00354 0.00688 0.00555
Ag1 0.00176 -0.00424 -0.00228
Ag2 0.00018 0.00081 -0.00272
Ag3 -0.00308 0.00576 0.00292
Ag4 -0.00222 0.00375 0.00321
Au1 -0.01195 0.00707 -0.00483
Au2 -0.00384 -0.00449 -0.00062
Au3 -0.00212 0.00200 0.00293
Au4 0.00140 0.00472 0.00436
Tl1 -0.00177 0.00116 -0.00404
Tl2 0.00375 0.00000 0.00490

V11 moved by 0.01500 -0.00003 -0.00002
O1 0.00734 0.00814 -0.00197
O2 0.00590 0.00363 0.00550
O3 -0.00027 0.00315 0.00117
O4 -0.00635 0.00172 -0.00567
O5 -0.00088 -0.00996 0.00696
O6 0.00142 -0.00017 0.00015
O7 0.00214 -0.00007 0.00009
O8 0.00040 0.00299 -0.00076
O9 0.03656 -0.01059 0.02257
O10 -0.00047 0.00029 0.00165
O11 0.00541 -0.00608 -0.00532
O12 0.00175 -0.00096 0.00173
O13 -0.00295 -0.00221 0.01202
O14 0.00980 0.00516 0.00422
O15 0.00073 0.00249 0.00015
O16 -0.00277 -0.00256 0.00182
O17 0.00165 -0.00042 0.00249
O18 0.00101 -0.00106 0.00034
O19 -0.00185 -0.00071 0.00654
O20 -0.00597 -0.00027 -0.00339
O21 -0.00510 0.00170 0.00654
O22 0.00114 -0.00090 -0.00023
O23 0.00040 -0.00048 0.00101
O24 0.00364 -0.00867 0.00134
O25 0.00483 -0.01373 -0.00755
O26 0.27549 0.07610 0.08717
O27 0.00033 0.00626 0.00196
O28 -0.02267 0.00082 0.00045
O29 0.01067 -0.00124 -0.01109
O30 0.00414 -0.01150 -0.00018
O31 0.01973 0.00269 0.00206
O32 0.00046 0.00332 0.00410
O33 0.05549 0.01250 -0.04579
O34 0.00421 -0.01195 -0.00312
O35 0.00105 -0.01022 0.00031
O36 0.08836 -0.11643 -0.03734
K1 0.01296 0.00070 -0.00405
K2 0.00024 -0.00134 0.00071
V1 -0.00546 -0.00882 0.00375
V2 -0.00090 0.00048 -0.01110
V3 -0.00319 0.00104 -0.01596
V4 -0.00789 -0.01763 0.06495
V5 0.00484 -0.00314 -0.00191
V6 -0.00487 -0.00318 0.00209
V7 0.00494 0.01124 -0.02887
V8 0.00729 0.00288 -0.00232
V9 -0.00473 -0.02406 -0.01824
V10 -0.02919 0.05986 0.01795
V11 -0.54708 0.03904 -0.03767
V12 0.06099 0.03916 -0.04224
Ag1 -0.00022 0.00132 -0.00162
Ag2 0.00017 -0.00334 -0.00665
Ag3 -0.00427 -0.00360 0.00256
Ag4 0.01329 -0.01909 0.02315
Au1 0.00304 -0.00026 0.00132
Au2 0.00001 0.00159 0.00085
Au3 0.00025 0.00159 0.00064
Au4 0.00340 -0.00047 0.00108
Tl1 0.00048 0.00339 0.00223
Tl2 0.00116 0.00189 -0.00048

V11 moved by -0.01500 0.00003 0.00002
O1 -0.00364 -0.00250 0.00359
O2 -0.00025 0.00194 -0.00264
O3 -0.00067 0.00039 0.00046
O4 0.00759 0.00025 0.00602
O5 -0.00487 0.00998 -0.00930
O6 0.00556 0.00074 0.00006
O7 -0.00080 -0.00037 -0.00044
O8 -0.00536 -0.00619 -0.00075
O9 -0.03583 0.00987 -0.02136
O10 0.00097 0.00328 0.00130
O11 -0.00363 0.00690 0.00472
O12 0.00088 -0.00137 -0.00203
O13 0.00269 0.00267 -0.01064
O14 -0.00733 -0.00434 -0.00450
O15 0.00015 0.00299 0.00043
O16 0.00365 0.00156 0.00074
O17 0.00055 0.00002 -0.00297
O18 0.00237 -0.00129 0.00222
O19 0.00066 -0.00379 -0.00363
O20 -0.00199 -0.00313 0.00011
O21 0.00499 0.00261 -0.00580
O22 0.00081 0.00387 0.00272
O23 0.00110 0.00120 0.00129
O24 -0.00213 0.00591 -0.00035
O25 -0.00604 0.01399 0.00558
O26 -0.29481 -0.08046 -0.10158
O27 0.00076 -0.00213 -0.00010
O28 0.02415 -0.00150 0.00073
O29 -0.00830 -0.00100 0.00831
O30 0.00366 0.00668 0.00675
O31 -0.01897 -0.00582 -0.00371
O32 0.00374 -0.00818 -0.00553
O33 -0.05621 -0.01056 0.04286
O34 -0.00352 0.01793 0.00560
O35 -0.00028 0.01118 0.00047
O36 -0.08723 0.11671 0.03575
K1 -0.01290 -0.00196 0.00287
K2 -0.00022 0.00020 0.00031
V1 0.00872 0.00737 -0.00199
V2 -0.00618 -0.00855 0.00471
V3 -0.00234 -0.00403 0.01323
V4 0.00506 0.01695 -0.05752
V5 0.00062 -0.00130 0.00090
V6 -0.00292 0.00096 -0.00676
V7 -0.00182 -0.00798 0.03018
V8 -0.00744 -0.00282 -0.00076
V9 -0.00211 0.01471 0.01007
V10 0.02208 -0.06506 -0.02017
V11 0.56731 -0.02762 0.05616
V12 -0.06052 -0.03094 0.04190
Ag1 0.00097 0.00033 -0.00113
Ag2 -0.00069 0.00381 0.00625
Ag3 0.00323 0.00431 -0.00338
Ag4 -0.01375 0.01905 -0.02089
Au1 -0.00231 -0.00001 -0.00357
Au2 -0.00283 -0.00143 -0.00050
Au3 -0.00306 -0.00026 -0.00071
Au4 -0.00519 0.00124 -0.00050
Tl1 -0.00229 -0.00324 -0.00159
Tl2 -0.00387 -0.00173 -0.00147

V11 moved by -0.00061 0.01499 0.00003
O1 0.00585 0.00401 0.00709
O2 -0.00039 -0.00079 0.00273
O3 0.00232 -0.01393 -0.00043
O4 0.00168 0.00029 -0.00254
O5 -0.00923 -0.00876 0.00510
O6 0.00415 -0.00162 0.00036
O7 -0.00296 -0.00459 0.00819
O8 0.00204 -0.00168 0.00197
O9 0.00111 0.05112 -0.03375
O10 0.00456 -0.01151 -0.00237
O11 -0.00413 0.00838 -0.00167
O12 -0.00202 0.00596 0.00389
O13 -0.00331 -0.00256 0.00819
O14 0.00628 0.00385 0.00257
O15 0.00139 -0.00177 -0.00245
O16 0.00200 -0.00222 0.00367
O17 0.00107 -0.00049 -0.00120
O18 0.00076 -0.00107 -0.00019
O19 -0.00275 0.00292 -0.00108
O20 -0.00500 -0.00142 -0.00231
O21 -0.00072 -0.00146 0.01111
O22 0.00017 -0.00020 -0.00012
O23 0.00095 -0.00043 0.00150
O24 0.00119 -0.00453 0.00342
O25 -0.03167 0.02023 -0.01309
O26 0.07710 0.08861 0.04483
O27 0.00490 -0.00214 -0.00225
O28 -0.00794 0.00176 0.00180
O29 0.00254 0.00117 -0.01210
O30 0.00061 -0.00309 0.00063
O31 0.01232 -0.03217 -0.01485
O32 0.00467 0.00424 0.00050
O33 -0.00179 0.03055 0.00251
O34 0.00079 -0.00655 -0.00235
O35 -0.00612 0.00253 0.00200
O36 -0.11231 0.41142 0.12472
K1 0.00364 -0.00195 -0.00200
K2 -0.00028 -0.00060 -0.00052
V1 -0.00652 0.04131 -0.02483
V2 -0.00239 0.01365 -0.00581
V3 0.00800 0.00784 -0.03487
V4 -0.02020 -0.02359 0.01261
V5 0.00301 0.00384 -0.00176
V6 -0.00427 -0.00359 0.00488
V7 0.00388 0.01032 -0.02805
V8 0.00071 0.00205 -0.00967
V9 -0.02257 -0.01782 0.02635
V10 0.01417 0.03000 0.02132
V11 0.06269 -0.64605 -0.10972
V12 0.03044 0.00124 -0.01117
Ag1 0.00069 0.00223 -0.00126
Ag2 -0.00742 0.01049 0.02486
Ag3 0.00033 0.03185 -0.00944
Ag4 -0.00114 -0.00914 0.00152
Au1 0.00061 -0.00079 0.00022
Au2 -0.00107 0.00045 0.00034
Au3 -0.00085 0.00180 0.00066
Au4 -0.00703 0.00469 0.00127
Tl1 0.00043 0.00374 0.00308
Tl2 -0.00299 0.00406 -0.00195

V11 moved by 0.00061 -0.01499 -0.00003
O1 -0.00231 0.00153 -0.00553
O2 0.00615 0.00634 0.00016
O3 -0.00329 0.01743 0.00206
O4 -0.00048 0.00168 0.00297
O5 0.00358 0.00876 -0.00745
O6 0.00291 0.00217 -0.00014
O7 0.00431 0.00435 -0.00873
O8 -0.00719 -0.00168 -0.00350
O9 0.00024 -0.05211 0.03737
O10 -0.00397 0.01501 0.00531
O11 0.00564 -0.00731 0.00115
O12 0.00471 -0.00815 -0.00437
O13 0.00327 0.00324 -0.00721
O14 -0.00374 -0.00308 -0.00310
O15 -0.00051 0.00721 0.00299
O16 -0.00103 0.00122 -0.00110
O17 0.00115 0.00009 0.00064
O18 0.00263 -0.00130 0.00276
O19 0.00162 -0.00746 0.00389
O20 -0.00298 -0.00203 -0.00100
O21 0.00070 0.00586 -0.01068
O22 0.00182 0.00318 0.00260
O23 0.00054 0.00120 0.00080
O24 0.00026 0.00207 -0.00251
O25 0.02599 -0.01937 0.01036
O26 -0.07666 -0.08045 -0.04760
O27 -0.00382 0.00612 0.00409
O28 0.00956 -0.00240 -0.00062
O29 -0.00026 -0.00356 0.00941
O30 0.00730 -0.00172 0.00596
O31 -0.01128 0.02791 0.01334
O32 -0.00051 -0.00936 -0.00212
O33 0.00109 -0.02838 -0.00324
O34 -0.00019 0.01277 0.00492
O35 0.00664 -0.00114 -0.00114
O36 0.10159 -0.37922 -0.11261
K1 -0.00350 0.00082 0.00079
K2 0.00031 -0.00052 0.00155
V1 0.01022 -0.04336 0.02671
V2 -0.00482 -0.02166 -0.00044
V3 -0.01394 -0.01117 0.03302
V4 0.01820 0.02322 -0.00648
V5 0.00241 -0.00823 0.00099
V6 -0.00354 0.00151 -0.00949
V7 -0.00101 -0.00757 0.03044
V8 -0.00097 -0.00213 0.00679
V9 0.01604 0.00920 -0.03448
V10 -0.02130 -0.03544 -0.02388
V11 -0.04652 0.61448 0.09811
V12 -0.03110 0.00577 0.01146
Ag1 0.00008 -0.00061 -0.00147
Ag2 0.00673 -0.00996 -0.02485
Ag3 -0.00132 -0.03056 0.00832
Ag4 0.00096 0.00877 0.00125
Au1 0.00007 0.00052 -0.00248
Au2 -0.00178 -0.00031 0.00001
Au3 -0.00199 -0.00051 -0.00074
Au4 0.00524 -0.00403 -0.00070
Tl1 -0.00222 -0.00364 -0.00245
Tl2 0.00025 -0.00392 -0.00004

V11 moved by -0.00370 -0.00543 0.01348
O1 -0.00270 0.00689 -0.02203
O2 0.01224 0.01296 0.00098
O3 -0.00097 0.01089 0.00603
O4 -0.01098 0.00340 0.00047
O5 -0.00117 0.00163 0.00758
O6 0.00334 0.00155 0.00065
O7 0.00020 0.01233 -0.00973
O8 -0.00476 0.00552 0.00231
O9 -0.00955 -0.04228 0.07974
O10 -0.00050 0.00495 0.00299
O11 -0.00219 -0.00303 -0.00052
O12 0.00860 -0.00959 -0.01310
O13 0.01342 0.00967 -0.01084
O14 -0.00616 -0.00380 -0.01223
O15 0.00095 0.00148 -0.00187
O16 -0.00147 0.00105 -0.00169
O17 0.00205 0.00209 -0.00541
O18 0.00122 -0.00192 0.00030
O19 0.00440 -0.00526 -0.00977
O20 -0.00573 -0.00169 -0.00511
O21 0.00785 0.01380 -0.03178
O22 0.00256 -0.00375 -0.00127
O23 0.00117 0.00101 -0.00064
O24 -0.00240 0.01494 -0.00363
O25 -0.01480 -0.01355 0.03090
O26 0.00755 0.00201 0.02444
O27 0.00045 -0.00450 -0.00006
O28 0.01379 -0.00434 0.00466
O29 -0.00256 -0.00633 -0.00243
O30 0.00552 -0.00326 0.00512
O31 -0.00358 -0.00932 0.02100
O32 0.00603 -0.00991 -0.00153
O33 -0.02753 -0.01624 0.07347
O34 -0.00065 0.00386 0.00268
O35 0.00238 0.00435 0.00409
O36 -0.01050 -0.01560 0.03799
K1 -0.00319 -0.00043 -0.00382
K2 0.00052 -0.00205 0.00330
V1 0.00758 -0.04038 -0.01946
V2 -0.00265 -0.01566 -0.00385
V3 -0.03345 -0.03723 0.08556
V4 0.05969 0.01083 0.01494
V5 0.00105 -0.00541 0.01490
V6 -0.00597 0.00768 0.00851
V7 -0.01637 -0.03599 0.08791
V8 -0.00305 -0.00745 0.02182
V9 -0.00651 0.03173 0.00380
V10 -0.00238 0.00169 -0.01471
V11 0.07873 0.13045 -0.33642
V12 -0.05816 -0.00086 -0.02951
Ag1 -0.00019 0.00015 0.00175
Ag2 -0.00303 0.00801 0.00116
Ag3 0.00206 -0.00571 -0.00454
Ag4 0.00639 -0.00008 0.00055
Au1 -0.00053 -0.00024 -0.00060
Au2 -0.00066 0.00186 0.00115
Au3 -0.00113 0.00014 -0.00005
Au4 -0.00216 -0.00126 -0.00093
Tl1 -0.00019 0.00082 -0.00070
Tl2 -0.00197 -0.00058 -0.00245

V11 moved by 0.00370 0.00543 -0.01348
O1 0.00617 -0.00127 0.02335
O2 -0.00642 -0.00730 0.00192
O3 0.00002 -0.00725 -0.00437
O4 0.01202 -0.00137 -0.00016
O5 -0.00447 -0.00179 -0.00981
O6 0.00364 -0.00098 -0.00042
O7 0.00112 -0.01247 0.00926
O8 -0.00037 -0.00870 -0.00372
O9 0.01139 0.03505 -0.06696
O10 0.00095 -0.00135 -0.00002
O11 0.00388 0.00379 0.00000
O12 -0.00588 0.00715 0.01275
O13 -0.01379 -0.00919 0.01209
O14 0.00891 0.00463 0.01182
O15 -0.00009 0.00405 0.00245
O16 0.00232 -0.00210 0.00424
O17 0.00017 -0.00248 0.00494
O18 0.00217 -0.00043 0.00227
O19 -0.00562 0.00084 0.01275
O20 -0.00227 -0.00169 0.00179
O21 -0.00808 -0.00935 0.03234
O22 -0.00058 0.00669 0.00375
O23 0.00030 -0.00030 0.00292
O24 0.00397 -0.01767 0.00452
O25 0.00783 0.01343 -0.03430
O26 -0.00226 0.00468 -0.02562
O27 0.00063 0.00858 0.00192
O28 -0.01252 0.00374 -0.00344
O29 0.00502 0.00400 -0.00045
O30 0.00235 -0.00159 0.00145
O31 0.00453 0.00639 -0.02229
O32 -0.00196 0.00506 -0.00006
O33 0.03329 0.02056 -0.08518
O34 0.00128 0.00224 -0.00016
O35 -0.00164 -0.00328 -0.00340
O36 0.01284 0.01127 -0.04020
K1 0.00340 -0.00075 0.00255
K2 -0.00050 0.00089 -0.00228
V1 -0.00396 0.03816 0.02079
V2 -0.00444 0.00747 -0.00267
V3 0.02718 0.03349 -0.08656
V4 -0.06091 -0.01093 -0.00788
V5 0.00444 0.00085 -0.01582
V6 -0.00187 -0.00988 -0.01313
V7 0.01949 0.03947 -0.08742
V8 0.00296 0.00747 -0.02469
V9 -0.00013 -0.04131 -0.01189
V10 -0.00479 -0.00635 0.01272
V11 -0.08780 -0.12080 0.33937
V12 0.05895 0.00877 0.03011
Ag1 0.00096 0.00146 -0.00451
Ag2 0.00242 -0.00736 -0.00148
Ag3 -0.00315 0.00657 0.00375
Ag4 -0.00663 -0.00021 0.00224
Au1 0.00123 -0.00007 -0.00164
Au2 -0.00216 -0.00168 -0.00079
Au3 -0.00167 0.00119 -0.00001
Au4 0.00046 0.00196 0.00152
Tl1 -0.00163 -0.00071 0.00130
Tl2 -0.00073 0.00074 0.00050

V12 moved by 0.01500 -0.00003 -0.00002
O1 -0.00162 -0.00323 0.01284
O2 -0.00045 0.00022 -0.00097
O3 -0.00078 0.00389 0.00187
O4 0.01058 0.00114 0.00336
O5 -0.00586 -0.00394 0.00264
O6 0.00550 0.00115 -0.00003
O7 -0.00128 -0.00226 0.00196
O8 -0.00199 -0.00495 -0.00054
O9 -0.00053 -0.00532 0.00805
O10 -0.00462 -0.01313 -0.00553
O11 -0.00018 0.00586 0.00443
O12 0.00079 -0.00128 -0.00019
O13 0.03596 -0.00294 0.01099
O14 -0.00369 -0.00025 -0.00731
O15 0.00058 0.00317 0.00030
O16 0.00181 -0.00277 0.00763
O17 0.00142 -0.00018 -0.00541
O18 0.00281 -0.00125 0.00208
O19 0.00227 -0.00467 -0.00074
O20 -0.00245 -0.00174 0.00026
O21 0.00761 0.00156 0.00210
O22 0.00183 0.00033 0.00018
O23 0.00205 -0.00156 0.00265
O24 -0.00055 0.00311 -0.00376
O25 0.04025 0.02020 -0.02647
O26 -0.01859 -0.00400 -0.00599
O27 0.00144 0.00175 0.00169
O28 0.28053 0.00008 0.07508
O29 0.00174 -0.00451 -0.00245
O30 0.00184 -0.00180 0.00255
O31 -0.00026 -0.00756 -0.00254
O32 0.02032 0.01311 0.00825
O33 -0.00643 -0.00585 -0.01184
O34 -0.00055 0.00186 0.00111
O35 0.09657 -0.11672 -0.02906
O36 -0.00779 0.00270 0.00411
K1 0.00297 -0.01292 0.00545
K2 0.00027 -0.00051 0.00069
V1 0.00531 0.00121 -0.00058
V2 -0.00648 0.00919 0.00184
V3 0.00351 0.00140 -0.00314
V4 0.00193 0.01051 -0.03248
V5 0.00163 -0.00158 -0.00158
V6 -0.00670 0.00278 0.00232
V7 -0.00775 -0.01823 0.05931
V8 0.00184 0.01036 -0.02784
V9 -0.02269 0.00747 -0.00282
V10 0.00111 0.00295 -0.00175
V11 0.06139 0.03522 -0.03294
V12 -0.55262 0.07282 -0.01690
Ag1 0.00037 -0.00066 -0.00071
Ag2 0.00263 -0.00162 0.00012
Ag3 0.00935 -0.00643 -0.00192
Ag4 0.01999 -0.00328 -0.01000
Au1 0.00204 -0.00061 -0.00264
Au2 -0.00159 -0.00016 0.00039
Au3 0.00005 0.00100 0.00088
Au4 0.03919 0.02835 0.01931
Tl1 -0.00644 -0.00364 -0.00650
Tl2 -0.00760 -0.00376 0.00022

V12 moved by -0.01500 0.00003 0.00002
O1 0.00510 0.00876 -0.01143
O2 0.00622 0.00541 0.00389
O3 -0.00019 -0.00035 -0.00021
O4 -0.00927 0.00086 -0.00308
O5 0.00010 0.00395 -0.00503
O6 0.00156 -0.00061 0.00026
O7 0.00255 0.00194 -0.00234
O8 -0.00308 0.00159 -0.00095
O9 0.00225 0.00498 -0.00721
O10 0.00529 0.01668 0.00849
O11 0.00174 -0.00483 -0.00490
O12 0.00189 -0.00112 -0.00024
O13 -0.03505 0.00372 -0.00927
O14 0.00618 0.00103 0.00685
O15 0.00025 0.00233 0.00029
O16 -0.00069 0.00181 -0.00501
O17 0.00077 -0.00021 0.00489
O18 0.00067 -0.00109 0.00056
O19 -0.00349 0.00021 0.00369
O20 -0.00553 -0.00174 -0.00359
O21 -0.00783 0.00280 -0.00151
O22 0.00015 0.00263 0.00234
O23 -0.00062 0.00243 -0.00037
O24 0.00200 -0.00588 0.00471
O25 -0.04448 -0.02095 0.02552
O26 0.02140 0.01019 0.00374
O27 -0.00036 0.00245 0.00015
O28 -0.25074 -0.00079 -0.06537
O29 0.00062 0.00224 -0.00026
O30 0.00603 -0.00298 0.00399
O31 0.00125 0.00390 0.00079
O32 -0.01570 -0.01744 -0.00946
O33 0.00216 0.00625 0.01080
O34 0.00115 0.00439 0.00144
O35 -0.09341 0.12060 0.03125
O36 0.00868 -0.00429 -0.00550
K1 -0.00283 0.01150 -0.00656
K2 -0.00028 -0.00063 0.00032
V1 -0.00171 -0.00276 0.00207
V2 -0.00064 -0.01715 -0.00816
V3 -0.00940 -0.00453 0.00105
V4 -0.00424 -0.01109 0.03904
V5 0.00391 -0.00283 0.00062
V6 -0.00117 -0.00494 -0.00705
V7 0.01094 0.02153 -0.05790
V8 -0.00223 -0.01063 0.02525
V9 0.01562 -0.01688 -0.00517
V10 -0.00796 -0.00839 -0.00045
V11 -0.06012 -0.03147 0.03703
V12 0.52274 -0.06673 0.00546
Ag1 0.00043 0.00230 -0.00203
Ag2 -0.00323 0.00216 -0.00025
Ag3 -0.01029 0.00747 0.00099
Ag4 -0.02020 0.00305 0.01230
Au1 -0.00131 0.00033 0.00037
Au2 -0.00124 0.00033 -0.00009
Au3 -0.00291 0.00030 -0.00094
Au4 -0.04079 -0.02720 -0.01856
Tl1 0.00457 0.00367 0.00692
Tl2 0.00479 0.00375 -0.00215

V12 moved by -0.00061 0.01499 0.00003
O1 -0.00440 -0.00552 0.01515
O2 0.00318 0.00192 0.00229
O3 0.00274 -0.01152 -0.00379
O4 0.00697 0.00105 0.00534
O5 -0.00428 -0.00158 0.00017
O6 0.00127 -0.00073 -0.00082
O7 0.00024 -0.00050 -0.00050
O8 -0.00769 -0.00777 -0.00096
O9 -0.00371 -0.00409 0.00437
O10 0.00239 0.00227 0.00150
O11 -0.00152 0.00829 0.00742
O12 0.00092 -0.00140 0.00066
O13 0.00046 0.02655 0.01770
O14 0.00458 0.00435 0.00117
O15 0.00247 0.00180 -0.00106
O16 -0.00172 -0.00146 0.00321
O17 0.00081 0.00072 -0.00193
O18 -0.00381 -0.00194 -0.00315
O19 -0.00123 0.00287 -0.00897
O20 -0.00371 0.00043 -0.00078
O21 0.00170 0.00055 0.00758
O22 0.00007 0.00315 0.00086
O23 0.00137 -0.00004 0.00306
O24 0.00135 0.00560 0.00697
O25 0.01165 0.05828 -0.03801
O26 -0.00169 -0.00073 -0.00433
O27 0.00509 -0.01756 -0.00215
O28 -0.00391 0.04447 0.00442
O29 -0.00610 -0.00095 -0.00414
O30 0.00230 -0.00473 0.00343
O31 -0.00536 -0.00667 0.00468
O32 -0.02210 -0.04056 -0.02823
O33 0.01502 0.03319 0.00169
O34 0.00013 -0.00097 0.00041
O35 -0.14380 0.46427 0.11103
O36 -0.00163 0.01158 -0.00086
K1 -0.00813 0.00662 -0.00474
K2 -0.00018 0.00041 -0.00026
V1 0.00444 0.01476 0.00053
V2 -0.00077 -0.00288 -0.00290
V3 -0.00020 0.00074 -0.00723
V4 0.00679 0.01661 -0.04181
V5 -0.00053 -0.00331 0.00398
V6 0.00224 -0.00514 0.00252
V7 -0.01210 -0.02014 -0.00207
V8 0.00832 0.01232 -0.03090
V9 0.03895 0.02813 0.02651
V10 0.00039 0.00290 -0.00112
V11 0.03314 -0.00005 0.00711
V12 0.09937 -0.65996 -0.07375
Ag1 0.00048 0.00366 -0.00199
Ag2 -0.00004 -0.00022 0.00092
Ag3 -0.01915 0.00944 -0.00032
Ag4 -0.00023 -0.00174 0.00209
Au1 -0.00305 0.00014 0.00208
Au2 -0.00234 -0.00148 0.00019
Au3 -0.00077 0.00184 -0.00015
Au4 -0.00038 0.00337 0.00362
Tl1 0.00129 0.00671 0.02197
Tl2 0.00440 0.02475 -0.00767

V12 moved by 0.00061 -0.01499 -0.00003
O1 0.00794 0.01113 -0.01392
O2 0.00260 0.00369 0.00064
O3 -0.00364 0.01498 0.00542
O4 -0.00578 0.00094 -0.00500
O5 -0.00145 0.00157 -0.00257
O6 0.00575 0.00127 0.00103
O7 0.00108 0.00016 0.00007
O8 0.00269 0.00455 -0.00058
O9 0.00542 0.00364 -0.00342
O10 -0.00187 0.00138 0.00146
O11 0.00317 -0.00725 -0.00803
O12 0.00176 -0.00098 -0.00108
O13 -0.00061 -0.02467 -0.01703
O14 -0.00202 -0.00359 -0.00161
O15 -0.00159 0.00368 0.00163
O16 0.00279 0.00053 -0.00066
O17 0.00139 -0.00113 0.00143
O18 0.00719 -0.00042 0.00570
O19 0.00005 -0.00745 0.01201
O20 -0.00429 -0.00390 -0.00252
O21 -0.00193 0.00384 -0.00726
O22 0.00190 -0.00014 0.00167
O23 0.00006 0.00109 -0.00069
O24 0.00017 -0.00824 -0.00591
O25 -0.01809 -0.05875 0.03782
O26 0.00472 0.00687 0.00213
O27 -0.00401 0.02187 0.00402
O28 0.00427 -0.04350 -0.00294
O29 0.00852 -0.00135 0.00143
O30 0.00553 -0.00009 0.00311
O31 0.00649 0.00296 -0.00645
O32 0.02686 0.03602 0.02724
O33 -0.01638 -0.03134 -0.00147
O34 0.00048 0.00724 0.00216
O35 0.12938 -0.42533 -0.09812
O36 0.00270 -0.01322 -0.00052
K1 0.00842 -0.00787 0.00364
K2 0.00019 -0.00152 0.00130
V1 -0.00103 -0.01628 0.00099
V2 -0.00632 -0.00521 -0.00347
V3 -0.00575 -0.00390 0.00515
V4 -0.00919 -0.01731 0.04894
V5 0.00605 -0.00105 -0.00495
V6 -0.01007 0.00297 -0.00726
V7 0.01539 0.02331 0.00392
V8 -0.00886 -0.01291 0.02862
V9 -0.04670 -0.03781 -0.03493
V10 -0.00730 -0.00829 -0.00105
V11 -0.03183 0.00438 -0.00338
V12 -0.08109 0.62736 0.05846
Ag1 0.00030 -0.00202 -0.00077
Ag2 -0.00057 0.00078 -0.00106
Ag3 0.01803 -0.00845 -0.00061
Ag4 -0.00029 0.00157 0.00041
Au1 0.00381 -0.00043 -0.00439
Au2 -0.00051 0.00162 0.00017
Au3 -0.00209 -0.00055 0.00003
Au4 -0.00168 -0.00327 -0.00327
Tl1 -0.00310 -0.00664 -0.02128
Tl2 -0.00705 -0.02444 0.00561

V12 moved by -0.00370 -0.00543 0.01348
O1 0.01439 0.02260 -0.04810
O2 0.00209 0.00367 -0.00100
O3 -0.00135 0.00567 0.00342
O4 -0.01163 0.00294 -0.01155
O5 -0.00180 0.00101 0.00050
O6 0.00295 0.00049 0.00050
O7 0.00244 0.00264 -0.00727
O8 0.00414 0.00935 -0.00095
O9 0.01620 0.00996 -0.01272
O10 0.00042 0.00062 0.00162
O11 0.00666 -0.01059 -0.01356
O12 0.00126 0.00059 -0.00294
O13 -0.02426 -0.00653 0.07653
O14 -0.00751 -0.01261 -0.00635
O15 0.00165 -0.00236 -0.00248
O16 0.01679 0.00465 -0.00158
O17 -0.00013 -0.00057 -0.00307
O18 0.00121 -0.00230 -0.00001
O19 -0.00231 -0.00865 0.00062
O20 -0.00625 -0.00798 -0.01016
O21 -0.00516 0.00697 -0.02325
O22 0.00082 -0.00346 -0.00061
O23 0.00039 0.01734 -0.00215
O24 -0.00422 0.00150 0.00171
O25 -0.02149 -0.04770 0.07000
O26 0.01252 0.01381 0.00995
O27 -0.00028 0.00551 0.00170
O28 -0.01175 -0.01130 0.02722
O29 0.00146 -0.00191 0.00039
O30 0.00562 -0.00183 0.00475
O31 0.00251 0.00185 0.00528
O32 0.00207 -0.00312 0.01152
O33 -0.00988 -0.01420 0.03798
O34 0.00003 0.00790 0.00343
O35 -0.00703 -0.03329 0.04069
O36 0.00589 -0.00457 0.00189
K1 0.00705 -0.00656 -0.00128
K2 0.00034 -0.00176 0.00376
V1 -0.00743 -0.01185 -0.00067
V2 -0.00344 -0.00456 -0.00044
V3 -0.00692 -0.01032 0.02005
V4 -0.02439 -0.04158 0.11770
V5 0.00736 0.00431 0.01251
V6 -0.00453 0.00759 0.00058
V7 0.06673 0.02724 0.01936
V8 -0.03794 -0.04996 0.10802
V9 -0.00271 -0.00392 -0.01654
V10 -0.00480 -0.00974 -0.00732
V11 -0.06537 -0.01754 -0.03579
V12 0.10038 0.16445 -0.35913
Ag1 0.00194 -0.00175 0.00015
Ag2 -0.00236 0.00177 0.00111
Ag3 0.00027 0.00106 -0.00383
Ag4 -0.00456 0.00193 -0.00216
Au1 -0.00187 0.00212 -0.00123
Au2 0.00180 0.00339 0.00141
Au3 -0.00368 -0.00212 -0.00230
Au4 -0.00092 0.00082 -0.00397
Tl1 0.00057 0.00808 0.00379
Tl2 -0.00200 -0.00713 -0.00568

V12 moved by 0.00370 0.00543 -0.01348
O1 -0.01080 -0.01694 0.04967
O2 0.00377 0.00201 0.00400
O3 0.00038 -0.00197 -0.00169
O4 0.01282 -0.00094 0.01187
O5 -0.00392 -0.00096 -0.00293
O6 0.00410 0.00007 -0.00025
O7 -0.00114 -0.00293 0.00695
O8 -0.00910 -0.01249 -0.00052
O9 -0.01438 -0.01028 0.01364
O10 0.00021 0.00311 0.00144
O11 -0.00511 0.01167 0.01300
O12 0.00144 -0.00301 0.00253
O13 0.02594 0.00917 -0.09102
O14 0.01020 0.01357 0.00610
O15 -0.00084 0.00792 0.00311
O16 -0.01595 -0.00562 0.00411
O17 0.00235 0.00019 0.00268
O18 0.00229 -0.00001 0.00268
O19 0.00116 0.00429 0.00232
O20 -0.00172 0.00466 0.00699
O21 0.00505 -0.00266 0.02412
O22 0.00115 0.00644 0.00312
O23 0.00096 -0.01647 0.00452
O24 0.00580 -0.00437 -0.00087
O25 0.01055 0.03974 -0.06128
O26 -0.00935 -0.00756 -0.01217
O27 0.00133 -0.00125 0.00012
O28 0.01143 0.00973 -0.02676
O29 0.00092 -0.00034 -0.00315
O30 0.00226 -0.00295 0.00178
O31 -0.00145 -0.00554 -0.00696
O32 0.00226 -0.00112 -0.01270
O33 0.01055 0.01615 -0.03739
O34 0.00057 -0.00165 -0.00088
O35 0.00784 0.03152 -0.04067
O36 -0.00485 0.00276 -0.00324
K1 -0.00684 0.00541 0.00002
K2 -0.00033 0.00062 -0.00276
V1 0.01087 0.01006 0.00202
V2 -0.00367 -0.00375 -0.00608
V3 0.00084 0.00719 -0.02233
V4 0.02187 0.04037 -0.11005
V5 -0.00196 -0.00890 -0.01367
V6 -0.00333 -0.00984 -0.00536
V7 -0.06511 -0.02416 -0.01824
V8 0.03829 0.05028 -0.11227
V9 -0.00444 -0.00551 0.00859
V10 -0.00211 0.00429 0.00517
V11 0.06576 0.02157 0.03956
V12 -0.09445 -0.14811 0.36473
Ag1 -0.00117 0.00341 -0.00288
Ag2 0.00174 -0.00118 -0.00128
Ag3 -0.00107 -0.00021 0.00292
Ag4 0.00410 -0.00213 0.00476
Au1 0.00264 -0.00245 -0.00103
Au2 -0.00463 -0.00324 -0.00105
Au3 0.00084 0.00344 0.00223
Au4 -0.00141 -0.00018 0.00432
Tl1 -0.00240 -0.00800 -0.00337
Tl2 -0.00077 0.00714 0.00382

Ag1 moved by 0.01500 -0.00003 -0.00002
O1 0.00059 0.00228 0.00361
O2 0.00431 0.00420 0.00231
O3 -0.00029 0.00230 0.00088
O4 -0.00145 0.00073 0.00001
O5 -0.00302 0.00031 0.00084
O6 0.00296 0.00037 -0.00031
O7 0.00058 0.00028 0.00035
O8 -0.00239 -0.00145 -0.00064
O9 0.00035 -0.00026 0.00149
O10 0.00015 0.00179 0.00156
O11 -0.00004 0.00095 0.00047
O12 -0.00002 0.00059 -0.00008
O13 0.00099 0.00168 -0.00146
O14 0.00138 0.00089 0.00000
O15 0.00049 0.00237 0.00060
O16 -0.00353 -0.00014 0.00011
O17 0.00227 0.00128 -0.00118
O18 0.00115 -0.00073 0.00093
O19 0.00034 -0.00321 0.00269
O20 -0.00398 -0.00127 -0.00146
O21 0.00080 0.00500 -0.00009
O22 -0.00116 0.00166 0.00238
O23 0.00022 0.01201 0.00451
O24 0.00090 -0.00231 -0.00297
O25 -0.00237 0.00013 -0.00169
O26 0.00189 0.00370 -0.00070
O27 0.01123 0.00488 0.00621
O28 0.00019 -0.00042 0.00024
O29 0.00312 0.00104 -0.00014
O30 0.00223 -0.00192 0.00323
O31 0.00177 -0.00164 -0.00146
O32 0.00083 -0.00377 -0.00168
O33 0.00019 0.00010 0.00037
O34 -0.00192 0.00591 0.00142
O35 0.00053 0.00057 -0.00004
O36 0.00053 -0.00088 -0.00052
K1 0.00020 -0.00051 -0.00050
K2 0.00022 -0.00067 0.00058
V1 0.00139 -0.00150 0.00033
V2 -0.00275 -0.00478 -0.00357
V3 -0.00212 -0.00981 -0.00629
V4 0.00234 -0.00004 0.00177
V5 0.00212 -0.00232 -0.00122
V6 -0.00374 -0.01067 -0.00371
V7 -0.00248 0.00294 0.00337
V8 0.00979 -0.01846 -0.00583
V9 -0.00925 0.00794 -0.00109
V10 -0.00048 -0.01359 -0.00625
V11 0.00032 0.00242 0.00126
V12 -0.00031 0.00373 0.00197
Ag1 -0.02138 -0.00122 -0.00863
Ag2 -0.00137 0.00149 -0.00026
Ag3 -0.00125 0.00142 -0.00252
Ag4 0.00002 0.00008 0.00120
Au1 0.00090 -0.00020 -0.00121
Au2 0.00353 0.00237 0.00484
Au3 0.00319 0.00399 0.00160
Au4 -0.00076 0.00055 0.00025
Tl1 -0.00024 -0.00004 0.00073
Tl2 0.00226 -0.00005 0.00343

Ag1 moved by -0.01500 0.00003 0.00002
O1 0.00294 0.00331 -0.00201
O2 0.00150 0.00143 0.00065
O3 -0.00063 0.00117 0.00078
O4 0.00260 0.00125 0.00037
O5 -0.00277 -0.00036 -0.00318
O6 0.00407 0.00019 0.00053
O7 0.00069 -0.00061 -0.00071
O8 -0.00267 -0.00190 -0.00082
O9 0.00129 -0.00016 -0.00045
O10 0.00039 0.00166 0.00134
O11 0.00167 0.00000 -0.00096
O12 0.00260 -0.00300 -0.00026
O13 -0.00119 -0.00107 0.00257
O14 0.00123 -0.00001 -0.00039
O15 0.00040 0.00310 -0.00004
O16 0.00446 -0.00081 0.00247
O17 -0.00007 -0.00165 0.00062
O18 0.00223 -0.00162 0.00164
O19 -0.00152 -0.00122 0.00004
O20 -0.00398 -0.00215 -0.00182
O21 -0.00094 -0.00062 0.00068
O22 0.00312 0.00137 0.00009
O23 0.00177 -0.01127 -0.00208
O24 0.00067 -0.00042 0.00386
O25 -0.00280 -0.00002 -0.00128
O26 0.00109 0.00245 -0.00154
O27 -0.00997 -0.00035 -0.00400
O28 0.00143 -0.00016 0.00094
O29 -0.00089 -0.00337 -0.00264
O30 0.00560 -0.00291 0.00329
O31 -0.00082 -0.00218 -0.00018
O32 0.00339 -0.00124 0.00007
O33 -0.00107 0.00135 -0.00036
O34 0.00239 0.00035 0.00130
O35 0.00016 0.00063 0.00079
O36 0.00044 -0.00077 -0.00086
K1 -0.00011 -0.00067 -0.00072
K2 -0.00021 -0.00047 0.00043
V1 0.00217 0.00007 0.00106
V2 -0.00436 -0.00324 -0.00278
V3 -0.00389 0.00668 0.00406
V4 -0.00454 -0.00041 0.00456
V5 0.00332 -0.00212 0.00033
V6 -0.00402 0.00846 -0.00092
V7 0.00525 0.00026 -0.00155
V8 -0.00985 0.01806 0.00276
V9 0.00250 -0.01708 -0.00661
V10 -0.00632 0.00841 0.00412
V11 0.00151 0.00185 0.00264
V12 -0.00026 0.00356 -0.00154
Ag1 0.02194 0.00245 0.00537
Ag2 0.00074 -0.00094 0.00014
Ag3 0.00027 -0.00049 0.00159
Ag4 -0.00042 -0.00027 0.00124
Au1 -0.00021 -0.00009 -0.00103
Au2 -0.00654 -0.00216 -0.00476
Au3 -0.00621 -0.00277 -0.00164
Au4 -0.00104 0.00015 0.00031
Tl1 -0.00158 0.00016 -0.00011
Tl2 -0.00499 0.00025 -0.00532

Ag1 moved by -0.00061 0.01499 0.00003
O1 0.00294 0.00347 -0.00140
O2 0.00181 0.00078 -0.00012
O3 -0.00044 0.00197 0.00058
O4 0.00232 0.00177 0.00072
O5 -0.00253 -0.00015 -0.00248
O6 0.00361 0.00005 0.00009
O7 0.00120 -0.00140 -0.00044
O8 -0.00269 -0.00198 -0.00120
O9 0.00185 -0.00071 -0.00088
O10 0.00036 0.00170 0.00172
O11 0.00104 0.00074 -0.00035
O12 0.00031 -0.00307 0.00190
O13 0.00081 -0.00102 0.00269
O14 -0.00187 -0.00448 -0.00236
O15 0.00025 0.00146 0.00030
O16 0.00211 -0.00070 0.00176
O17 0.00059 -0.00240 0.00098
O18 0.00263 -0.00234 0.00190
O19 -0.00067 -0.00693 0.00340
O20 -0.00431 -0.00277 -0.00184
O21 0.00261 -0.00343 -0.00241
O22 -0.00130 0.00833 -0.00559
O23 0.00146 -0.00300 -0.00002
O24 0.00696 0.00967 -0.01419
O25 -0.00260 -0.00051 -0.00118
O26 0.00125 0.00237 -0.00155
O27 0.01608 0.00830 0.01152
O28 0.00166 -0.00047 0.00099
O29 0.00311 -0.00451 -0.00347
O30 0.00430 -0.00252 0.00295
O31 0.00153 -0.00242 -0.00363
O32 0.00019 -0.00549 -0.00265
O33 0.00024 -0.00240 0.00193
O34 0.00179 0.00414 -0.00022
O35 0.00113 0.00009 0.00111
O36 0.00043 -0.00139 -0.00076
K1 0.00038 -0.00049 -0.00018
K2 0.00052 -0.00008 0.00100
V1 0.00189 -0.00072 0.00280
V2 -0.00403 -0.00271 -0.00336
V3 -0.00728 0.01020 0.00998
V4 -0.00327 -0.00083 0.00427
V5 0.00359 0.00171 -0.00116
V6 -0.00874 0.01764 -0.00256
V7 -0.00349 0.03400 0.00483
V8 -0.00750 0.00884 0.00120
V9 -0.00524 0.01915 0.00446
V10 -0.00763 0.00015 0.00456
V11 0.00144 0.00357 0.00196
V12 -0.00175 0.00642 -0.00201
Ag1 -0.00093 -0.07802 -0.00183
Ag2 0.00132 -0.00120 -0.00183
Ag3 0.00050 -0.00089 -0.00391
Ag4 0.00033 0.00041 0.00082
Au1 0.00044 0.00008 -0.00137
Au2 -0.00589 -0.00404 -0.00452
Au3 -0.00070 -0.00135 -0.00038
Au4 -0.00098 0.00018 0.00016
Tl1 -0.00113 -0.00021 -0.00018
Tl2 0.00001 -0.00251 -0.00050

Ag1 moved by 0.00061 -0.01499 -0.00003
O1 0.00060 0.00211 0.00296
O2 0.00399 0.00486 0.00309
O3 -0.00049 0.00151 0.00109
O4 -0.00113 0.00024 -0.00031
O5 -0.00326 0.00010 0.00016
O6 0.00343 0.00050 0.00015
O7 0.00006 0.00108 0.00010
O8 -0.00238 -0.00137 -0.00027
O9 -0.00021 0.00028 0.00194
O10 0.00017 0.00175 0.00119
O11 0.00059 0.00020 -0.00014
O12 0.00245 0.00066 -0.00253
O13 -0.00102 0.00162 -0.00158
O14 0.00444 0.00536 0.00196
O15 0.00062 0.00399 0.00026
O16 -0.00119 -0.00028 0.00080
O17 0.00160 0.00201 -0.00153
O18 0.00074 -0.00001 0.00067
O19 -0.00052 0.00245 -0.00067
O20 -0.00367 -0.00065 -0.00145
O21 -0.00270 0.00790 0.00295
O22 0.00286 -0.00485 0.00750
O23 0.00017 0.00371 0.00233
O24 -0.00586 -0.01466 0.01650
O25 -0.00257 0.00062 -0.00179
O26 0.00173 0.00378 -0.00070
O27 -0.01402 -0.00341 -0.00874
O28 -0.00004 -0.00011 0.00018
O29 -0.00087 0.00216 0.00066
O30 0.00354 -0.00230 0.00358
O31 -0.00057 -0.00141 0.00197
O32 0.00407 0.00050 0.00104
O33 -0.00113 0.00385 -0.00186
O34 -0.00128 0.00213 0.00281
O35 -0.00045 0.00112 -0.00036
O36 0.00053 -0.00025 -0.00062
K1 -0.00029 -0.00069 -0.00104
K2 -0.00052 -0.00106 0.00001
V1 0.00167 -0.00071 -0.00142
V2 -0.00308 -0.00531 -0.00303
V3 0.00136 -0.01337 -0.01238
V4 0.00104 0.00038 0.00207
V5 0.00187 -0.00612 0.00025
V6 0.00089 -0.01954 -0.00214
V7 0.00634 -0.03141 -0.00295
V8 0.00742 -0.00889 -0.00416
V9 -0.00143 -0.02806 -0.01197
V10 0.00079 -0.00551 -0.00670
V11 0.00039 0.00071 0.00191
V12 0.00119 0.00086 0.00243
Ag1 0.00137 0.08060 -0.00247
Ag2 -0.00191 0.00174 0.00165
Ag3 -0.00151 0.00186 0.00302
Ag4 -0.00074 -0.00059 0.00162
Au1 0.00025 -0.00037 -0.00087
Au2 0.00303 0.00413 0.00483
Au3 -0.00216 0.00270 0.00032
Au4 -0.00082 0.00052 0.00040
Tl1 -0.00070 0.00032 0.00079
Tl2 -0.00276 0.00269 -0.00148

Ag1 moved by -0.00370 -0.00543 0.01348
O1 0.00236 0.00200 0.00256
O2 0.00056 0.00029 -0.00010
O3 -0.00041 0.00056 -0.00054
O4 -0.00068 0.00058 -0.00018
O5 -0.00222 0.00015 -0.00376
O6 0.00348 0.00014 -0.00028
O7 0.00157 -0.00074 -0.00123
O8 -0.00309 -0.00233 -0.00132
O9 0.00176 -0.00025 -0.00212
O10 0.00059 0.00146 0.00071
O11 0.00158 -0.00016 -0.00096
O12 0.00066 -0.00592 0.00952
O13 -0.00127 0.00026 0.00067
O14 0.00381 0.00337 0.00211
O15 0.00043 0.00450 0.00065
O16 0.00225 -0.00024 0.00211
O17 0.00138 0.00079 -0.00097
O18 0.00113 -0.00026 0.00135
O19 -0.00094 -0.00085 0.00303
O20 -0.00332 -0.00138 -0.00092
O21 -0.00107 0.00060 0.00493
O22 0.00263 -0.00508 0.01044
O23 0.00191 -0.00104 0.00208
O24 -0.00619 -0.01472 0.01363
O25 -0.00230 0.00071 -0.00376
O26 0.00113 0.00260 -0.00168
O27 0.00281 0.00407 0.00086
O28 0.00011 -0.00023 0.00016
O29 0.00027 -0.00227 0.00290
O30 0.00471 -0.00303 0.00346
O31 0.00038 -0.00228 -0.00183
O32 0.00158 -0.00280 -0.00115
O33 -0.00037 0.00211 -0.00193
O34 0.00009 0.00040 0.00289
O35 -0.00046 0.00167 -0.00028
O36 0.00062 -0.00076 -0.00131
K1 0.00025 -0.00045 0.00001
K2 0.00001 -0.00046 0.00003
V1 0.00157 0.00092 0.00325
V2 -0.00438 -0.00324 -0.00023
V3 -0.00741 0.01735 0.00364
V4 -0.00093 0.00115 0.00500
V5 0.00244 -0.00416 -0.00195
V6 -0.00060 -0.01402 -0.00858
V7 0.00680 -0.01771 -0.00689
V8 -0.00126 0.00154 -0.00517
V9 -0.00369 -0.00243 -0.00501
V10 -0.00580 0.00753 0.00163
V11 0.00066 0.00162 0.00522
V12 0.00085 0.00210 0.00202
Ag1 0.00078 0.03110 -0.04937
Ag2 -0.00295 -0.00277 0.00514
Ag3 -0.00079 -0.00011 0.00483
Ag4 -0.00060 -0.00043 0.00154
Au1 0.00042 -0.00003 -0.00152
Au2 0.00757 0.00193 0.00621
Au3 -0.00671 -0.00159 -0.00099
Au4 -0.00080 0.00041 0.00040
Tl1 -0.00061 -0.00043 0.00116
Tl2 -0.00028 0.00035 -0.00004

Ag1 moved by 0.00370 0.00543 -0.01348
O1 0.00119 0.00359 -0.00100
O2 0.00523 0.00534 0.00304
O3 -0.00052 0.00291 0.00220
O4 0.00185 0.00141 0.00057
O5 -0.00357 -0.00019 0.00143
O6 0.00357 0.00041 0.00052
O7 -0.00029 0.00040 0.00086
O8 -0.00198 -0.00102 -0.00015
O9 -0.00011 -0.00016 0.00313
O10 -0.00004 0.00198 0.00219
O11 0.00004 0.00111 0.00047
O12 0.00230 0.00295 -0.01104
O13 0.00107 0.00033 0.00047
O14 -0.00124 -0.00250 -0.00250
O15 0.00045 0.00095 -0.00010
O16 -0.00129 -0.00074 0.00046
O17 0.00082 -0.00117 0.00041
O18 0.00225 -0.00209 0.00120
O19 -0.00024 -0.00364 -0.00025
O20 -0.00466 -0.00204 -0.00238
O21 0.00095 0.00378 -0.00434
O22 -0.00115 0.00885 -0.00837
O23 -0.00044 0.00175 0.00019
O24 0.00748 0.01015 -0.01217
O25 -0.00287 -0.00061 0.00079
O26 0.00184 0.00355 -0.00057
O27 -0.00191 -0.00031 0.00064
O28 0.00150 -0.00036 0.00102
O29 0.00201 -0.00003 -0.00566
O30 0.00313 -0.00180 0.00307
O31 0.00059 -0.00155 0.00015
O32 0.00260 -0.00225 -0.00049
O33 -0.00050 -0.00068 0.00200
O34 0.00023 0.00595 -0.00016
O35 0.00114 -0.00046 0.00104
O36 0.00035 -0.00087 -0.00007
K1 -0.00015 -0.00073 -0.00123
K2 0.00000 -0.00068 0.00098
V1 0.00200 -0.00234 -0.00184
V2 -0.00274 -0.00476 -0.00613
V3 0.00146 -0.02062 -0.00581
V4 -0.00128 -0.00161 0.00136
V5 0.00301 -0.00023 0.00106
V6 -0.00719 0.01185 0.00398
V7 -0.00392 0.02073 0.00862
V8 0.00104 -0.00152 0.00222
V9 -0.00305 -0.00662 -0.00267
V10 -0.00102 -0.01277 -0.00381
V11 0.00117 0.00265 -0.00133
V12 -0.00142 0.00521 -0.00161
Ag1 0.00132 -0.02765 0.04798
Ag2 0.00242 0.00341 -0.00542
Ag3 -0.00020 0.00104 -0.00564
Ag4 0.00020 0.00025 0.00090
Au1 0.00028 -0.00026 -0.00073
Au2 -0.01071 -0.00176 -0.00606
Au3 0.00370 0.00286 0.00093
Au4 -0.00100 0.00028 0.00016
Tl1 -0.00121 0.00055 -0.00054
Tl2 -0.00249 -0.00017 -0.00195

Ag2 moved by 0.01500 -0.00003 -0.00002
O1 0.00257 0.00437 -0.00154
O2 0.00335 0.00346 0.00177
O3 -0.00046 0.00175 0.00106
O4 -0.00456 0.00133 -0.00083
O5 -0.00218 0.00129 -0.00190
O6 0.00257 0.00052 -0.00007
O7 0.00131 -0.00078 0.00056
O8 -0.00236 -0.00113 -0.00041
O9 0.00158 0.00207 0.00073
O10 -0.00175 0.00233 0.00179
O11 0.00108 0.01116 0.00521
O12 0.00172 0.00089 -0.00420
O13 0.00017 0.00045 0.00038
O14 0.00168 0.00136 0.00039
O15 0.01242 0.00486 0.00388
O16 -0.00037 -0.00064 0.00083
O17 0.00345 0.00228 0.00037
O18 -0.00009 -0.00056 0.00101
O19 0.00079 -0.00177 0.00071
O20 -0.00490 -0.00257 -0.00258
O21 0.00055 0.00184 0.00027
O22 0.00204 0.00272 -0.00355
O23 0.00081 0.00053 0.00072
O24 0.00089 -0.00135 0.00061
O25 -0.00365 -0.00046 0.00150
O26 0.00273 0.00415 -0.00029
O27 0.00069 0.00250 0.00100
O28 -0.00071 -0.00045 0.00037
O29 0.00115 -0.00073 0.00091
O30 0.00353 -0.00231 0.00327
O31 0.00060 -0.00154 -0.00006
O32 0.00236 -0.00217 -0.00053
O33 -0.00083 0.00070 0.00107
O34 0.00026 0.00327 0.00144
O35 -0.00030 0.00077 0.00075
O36 0.00057 -0.00121 -0.00619
K1 0.00023 -0.00066 -0.00056
K2 0.00040 -0.00070 0.00054
V1 0.00131 -0.00114 -0.00019
V2 -0.00262 -0.01203 -0.00406
V3 -0.00636 -0.00196 0.00105
V4 0.01057 -0.01928 -0.00161
V5 -0.00429 0.01078 0.00465
V6 -0.00055 -0.01398 -0.00847
V7 0.00062 0.00164 0.00029
V8 0.00014 -0.00045 0.00053
V9 -0.00411 -0.00537 -0.00442
V10 -0.00282 -0.00338 -0.00178
V11 0.00131 -0.00494 -0.00386
V12 0.00265 0.00404 -0.00112
Ag1 -0.00066 0.00241 -0.00400
Ag2 -0.03462 -0.00378 0.01002
Ag3 -0.00125 0.00151 -0.00084
Ag4 -0.00032 0.00010 0.00133
Au1 0.00060 -0.00022 -0.00088
Au2 0.00722 0.00543 0.00087
Au3 -0.00125 0.00091 -0.00003
Au4 0.00354 0.00201 0.00485
Tl1 0.00445 0.00216 -0.00009
Tl2 -0.00090 0.00002 -0.00064

Ag2 moved by -0.01500 0.00003 0.00002
O1 0.00098 0.00123 0.00310
O2 0.00246 0.00217 0.00119
O3 -0.00046 0.00172 0.00060
O4 0.00574 0.00067 0.00125
O5 -0.00359 -0.00132 -0.00047
O6 0.00445 0.00002 0.00031
O7 -0.00003 0.00047 -0.00095
O8 -0.00270 -0.00222 -0.00106
O9 0.00008 -0.00252 0.00030
O10 0.00228 0.00118 0.00108
O11 0.00121 -0.01030 -0.00551
O12 0.00104 -0.00332 0.00375
O13 -0.00036 0.00014 0.00075
O14 0.00093 -0.00048 -0.00078
O15 -0.01129 0.00127 -0.00292
O16 0.00128 -0.00034 0.00172
O17 -0.00128 -0.00267 -0.00094
O18 0.00347 -0.00180 0.00153
O19 -0.00199 -0.00269 0.00210
O20 -0.00304 -0.00083 -0.00069
O21 -0.00070 0.00256 0.00033
O22 -0.00042 0.00045 0.00657
O23 0.00068 0.00021 0.00158
O24 0.00061 -0.00139 0.00034
O25 -0.00153 0.00057 -0.00445
O26 0.00025 0.00200 -0.00196
O27 0.00044 0.00150 0.00081
O28 0.00232 -0.00015 0.00079
O29 0.00112 -0.00158 -0.00371
O30 0.00431 -0.00251 0.00327
O31 0.00036 -0.00227 -0.00161
O32 0.00184 -0.00286 -0.00110
O33 -0.00004 0.00075 -0.00104
O34 0.00032 0.00292 0.00110
O35 0.00098 0.00044 0.00002
O36 0.00024 -0.00052 0.00477
K1 -0.00014 -0.00053 -0.00066
K2 -0.00039 -0.00044 0.00047
V1 0.00224 -0.00030 0.00161
V2 -0.00446 0.00402 -0.00231
V3 0.00033 -0.00105 -0.00325
V4 -0.01268 0.01845 0.00784
V5 0.00971 -0.01526 -0.00560
V6 -0.00724 0.01186 0.00393
V7 0.00221 0.00141 0.00150
V8 -0.00030 0.00042 -0.00347
V9 -0.00263 -0.00369 -0.00327
V10 -0.00398 -0.00195 -0.00040
V11 0.00047 0.00927 0.00775
V12 -0.00322 0.00326 0.00152
Ag1 0.00145 -0.00076 0.00127
Ag2 0.03402 0.00388 -0.01096
Ag3 0.00025 -0.00056 -0.00007
Ag4 -0.00008 -0.00029 0.00111
Au1 0.00009 -0.00008 -0.00137
Au2 -0.01047 -0.00547 -0.00040
Au3 -0.00158 0.00042 -0.00004
Au4 -0.00550 -0.00125 -0.00456
Tl1 -0.00621 -0.00198 0.00068
Tl2 -0.00186 0.00016 -0.00134

Ag2 moved by -0.00061 0.01499 0.00003
O1 0.00249 0.00142 0.00276
O2 -0.00053 -0.00234 -0.00091
O3 -0.00074 0.00035 0.00077
O4 0.00262 0.00104 0.00047
O5 -0.00335 -0.00225 -0.00001
O6 0.00493 -0.00079 0.00042
O7 0.00085 -0.00448 0.00139
O8 -0.00316 -0.00282 -0.00126
O9 0.00324 -0.00502 -0.00314
O10 0.00180 0.00260 -0.00043
O11 0.00160 -0.00266 -0.00235
O12 0.00589 0.00472 -0.01262
O13 -0.00019 -0.00028 0.00105
O14 0.00098 -0.00048 -0.00079
O15 0.01743 0.00661 0.00536
O16 0.00145 -0.00074 0.00184
O17 0.00314 -0.00383 -0.00267
O18 0.00218 -0.00127 0.00112
O19 0.00035 -0.00280 -0.00140
O20 -0.00528 -0.00422 -0.00303
O21 0.00066 -0.00075 0.00226
O22 0.00149 0.00297 0.00066
O23 0.00134 -0.00025 0.00177
O24 0.00071 -0.00197 0.00058
O25 -0.00141 0.00074 -0.00381
O26 0.00042 0.00159 -0.00279
O27 0.00054 0.00227 0.00074
O28 0.00236 0.00036 0.00113
O29 0.00133 -0.00148 -0.00262
O30 0.00389 -0.00259 0.00314
O31 0.00086 -0.00289 -0.00150
O32 0.00209 -0.00283 -0.00132
O33 0.00038 0.00020 -0.00111
O34 0.00026 0.00324 0.00148
O35 0.00055 0.00097 0.00044
O36 -0.00099 -0.00282 0.00130
K1 0.00051 -0.00017 -0.00001
K2 0.00028 0.00015 0.00043
V1 0.00254 0.00311 0.00071
V2 -0.00874 0.01324 -0.00250
V3 -0.00737 0.03013 0.00395
V4 -0.00882 0.00880 0.00625
V5 -0.00014 0.02311 0.00995
V6 -0.00895 0.00303 0.00452
V7 0.00209 0.00310 0.00072
V8 -0.00164 0.00236 -0.00384
V9 -0.00336 -0.00470 -0.00174
V10 -0.00332 -0.00176 -0.00127
V11 -0.00264 0.01256 0.01375
V12 -0.00231 0.00306 0.00115
Ag1 0.00162 -0.00064 -0.00491
Ag2 -0.00321 -0.06717 -0.00626
Ag3 0.00086 -0.00057 -0.00193
Ag4 0.00008 -0.00007 0.00138
Au1 0.00035 -0.00019 -0.00081
Au2 -0.00023 -0.00243 -0.00073
Au3 -0.00147 0.00044 -0.00018
Au4 -0.00516 -0.00329 -0.00378
Tl1 0.00043 -0.00146 -0.00024
Tl2 -0.00158 -0.00012 -0.00148

Ag2 moved by 0.00061 -0.01499 -0.00003
O1 0.00103 0.00416 -0.00118
O2 0.00631 0.00799 0.00387
O3 -0.00020 0.00310 0.00089
O4 -0.00144 0.00095 -0.00007
O5 -0.00243 0.00219 -0.00232
O6 0.00211 0.00133 -0.00017
O7 0.00041 0.00414 -0.00179
O8 -0.00191 -0.00054 -0.00022
O9 -0.00153 0.00462 0.00414
O10 -0.00145 0.00109 0.00307
O11 0.00020 0.00355 0.00185
O12 -0.00350 -0.00890 0.01331
O13 -0.00001 0.00087 0.00009
O14 0.00163 0.00136 0.00040
O15 -0.01552 -0.00018 -0.00408
O16 -0.00054 -0.00023 0.00071
O17 -0.00096 0.00341 0.00205
O18 0.00122 -0.00107 0.00144
O19 -0.00155 -0.00168 0.00420
O20 -0.00263 0.00082 -0.00021
O21 -0.00082 0.00515 -0.00163
O22 0.00031 0.00009 0.00193
O23 0.00013 0.00099 0.00052
O24 0.00079 -0.00076 0.00036
O25 -0.00376 -0.00063 0.00081
O26 0.00254 0.00456 0.00055
O27 0.00059 0.00173 0.00107
O28 -0.00072 -0.00094 0.00006
O29 0.00094 -0.00083 -0.00016
O30 0.00396 -0.00223 0.00340
O31 0.00010 -0.00091 -0.00015
O32 0.00210 -0.00221 -0.00031
O33 -0.00125 0.00125 0.00114
O34 0.00032 0.00296 0.00107
O35 0.00014 0.00023 0.00032
O36 0.00202 0.00112 -0.00287
K1 -0.00042 -0.00101 -0.00121
K2 -0.00027 -0.00128 0.00059
V1 0.00105 -0.00450 0.00070
V2 0.00152 -0.02096 -0.00393
V3 0.00142 -0.03378 -0.00613
V4 0.00667 -0.00923 0.00010
V5 0.00563 -0.02729 -0.01071
V6 0.00110 -0.00533 -0.00905
V7 0.00075 -0.00006 0.00106
V8 0.00150 -0.00240 0.00089
V9 -0.00338 -0.00436 -0.00595
V10 -0.00348 -0.00356 -0.00095
V11 0.00449 -0.00822 -0.01001
V12 0.00171 0.00425 -0.00073
Ag1 -0.00087 0.00233 0.00221
Ag2 0.00195 0.06830 0.00463
Ag3 -0.00184 0.00150 0.00098
Ag4 -0.00048 -0.00012 0.00105
Au1 0.00035 -0.00010 -0.00144
Au2 -0.00261 0.00263 0.00110
Au3 -0.00136 0.00089 0.00011
Au4 0.00334 0.00393 0.00430
Tl1 -0.00225 0.00156 0.00085
Tl2 -0.00118 0.00031 -0.00050

Ag2 moved by -0.00370 -0.00543 0.01348
O1 0.00091 0.00307 0.00056
O2 0.00568 0.00608 0.00392
O3 -0.00018 0.00314 0.00120
O4 0.00250 0.00130 0.00097
O5 -0.00261 0.00126 -0.00223
O6 0.00255 0.00109 0.00026
O7 0.00002 0.00105 0.00102
O8 -0.00205 -0.00124 -0.00027
O9 -0.00031 -0.00183 0.00511
O10 -0.00151 0.00081 0.00668
O11 0.00036 0.00003 0.00080
O12 -0.00421 -0.00973 0.01230
O13 0.00013 0.00087 -0.00134
O14 0.00112 -0.00010 -0.00070
O15 -0.00109 0.00153 -0.00202
O16 -0.00035 -0.00041 0.00074
O17 0.00010 -0.00176 0.00409
O18 0.00300 -0.00191 0.00151
O19 -0.00085 -0.00312 0.00068
O20 -0.00391 -0.00146 -0.00164
O21 -0.00023 0.00355 -0.00146
O22 -0.00422 0.00051 0.00872
O23 -0.00004 0.00149 0.00060
O24 0.00081 -0.00130 -0.00016
O25 -0.00168 -0.00061 0.00024
O26 -0.00067 0.00084 -0.00282
O27 0.00044 0.00091 -0.00045
O28 -0.00023 -0.00060 0.00030
O29 0.00177 -0.00120 -0.00394
O30 0.00385 -0.00249 0.00299
O31 0.00112 -0.00261 -0.00176
O32 0.00155 -0.00320 -0.00140
O33 0.00051 0.00064 -0.00257
O34 0.00052 0.00290 0.00067
O35 0.00096 0.00028 0.00006
O36 -0.00191 -0.00629 0.01278
K1 0.00007 -0.00051 -0.00109
K2 -0.00023 -0.00081 0.00045
V1 0.00176 -0.00234 -0.00036
V2 -0.00002 -0.01589 -0.00943
V3 0.00196 -0.02064 -0.00969
V4 -0.00241 0.00058 -0.00050
V5 0.00349 -0.00244 -0.00229
V6 -0.00674 0.01152 0.00109
V7 0.00118 0.00083 0.00377
V8 0.00135 -0.00181 0.00039
V9 -0.00349 -0.00275 -0.00164
V10 -0.00425 -0.00213 0.00188
V11 -0.00363 0.02227 0.00782
V12 -0.00016 0.00466 0.00182
Ag1 0.00004 -0.00065 0.00530
Ag2 0.01968 0.02233 -0.04969
Ag3 -0.00271 -0.00243 0.00379
Ag4 -0.00008 -0.00004 0.00209
Au1 0.00030 -0.00013 -0.00096
Au2 -0.01030 -0.00365 -0.00043
Au3 -0.00137 0.00075 0.00010
Au4 0.00709 0.00210 0.00545
Tl1 -0.00251 0.00003 -0.00115
Tl2 -0.00094 -0.00025 -0.00011

Ag2 moved by 0.00370 0.00543 -0.01348
O1 0.00263 0.00250 0.00104
O2 0.00010 -0.00045 -0.00096
O3 -0.00075 0.00031 0.00045
O4 -0.00130 0.00070 -0.00057
O5 -0.00317 -0.00131 -0.00012
O6 0.00449 -0.00055 -0.00002
O7 0.00126 -0.00141 -0.00138
O8 -0.00302 -0.00213 -0.00120
O9 0.00198 0.00139 -0.00407
O10 0.00179 0.00309 -0.00403
O11 0.00124 0.00089 -0.00131
O12 0.00674 0.00582 -0.01221
O13 -0.00032 -0.00028 0.00247
O14 0.00148 0.00099 0.00032
O15 0.00170 0.00367 0.00250
O16 0.00127 -0.00057 0.00181
O17 0.00212 0.00139 -0.00464
O18 0.00038 -0.00044 0.00105
O19 -0.00033 -0.00136 0.00209
O20 -0.00408 -0.00196 -0.00165
O21 0.00008 0.00081 0.00210
O22 0.00554 0.00281 -0.00574
O23 0.00151 -0.00074 0.00170
O24 0.00068 -0.00142 0.00111
O25 -0.00349 0.00073 -0.00324
O26 0.00362 0.00532 0.00055
O27 0.00068 0.00308 0.00225
O28 0.00184 0.00001 0.00088
O29 0.00050 -0.00111 0.00115
O30 0.00399 -0.00233 0.00355
O31 -0.00015 -0.00122 0.00008
O32 0.00265 -0.00184 -0.00024
O33 -0.00136 0.00083 0.00254
O34 0.00008 0.00329 0.00186
O35 -0.00029 0.00094 0.00070
O36 0.00326 0.00399 -0.01561
K1 0.00002 -0.00067 -0.00013
K2 0.00024 -0.00033 0.00056
V1 0.00181 0.00095 0.00178
V2 -0.00711 0.00795 0.00310
V3 -0.00788 0.01746 0.00737
V4 0.00013 -0.00098 0.00685
V5 0.00197 -0.00200 0.00137
V6 -0.00106 -0.01367 -0.00569
V7 0.00166 0.00221 -0.00198
V8 -0.00151 0.00178 -0.00335
V9 -0.00325 -0.00629 -0.00602
V10 -0.00255 -0.00318 -0.00407
V11 0.00549 -0.01814 -0.00389
V12 -0.00042 0.00264 -0.00139
Ag1 0.00074 0.00227 -0.00787
Ag2 -0.01886 -0.01995 0.05051
Ag3 0.00178 0.00345 -0.00483
Ag4 -0.00033 -0.00014 0.00035
Au1 0.00040 -0.00017 -0.00129
Au2 0.00718 0.00373 0.00080
Au3 -0.00147 0.00057 -0.00017
Au4 -0.00917 -0.00139 -0.00508
Tl1 0.00067 0.00008 0.00177
Tl2 -0.00181 0.00043 -0.00187

Ag3 moved by 0.01500 -0.00003 -0.00002
O1 0.00199 0.00292 0.00043
O2 0.00363 0.00399 0.00216
O3 0.01070 0.00544 0.00540
O4 -0.00002 0.00089 -0.00011
O5 -0.00157 0.00284 -0.00087
O6 0.00142 0.00081 0.00014
O7 0.00220 0.00038 -0.00157
O8 -0.00400 -0.00299 -0.00167
O9 0.00164 -0.00076 0.00052
O10 -0.00045 0.00388 -0.00090
O11 0.00098 0.00037 -0.00045
O12 0.00139 -0.00111 -0.00001
O13 -0.00121 -0.00014 0.00334
O14 0.00258 0.00166 0.00057
O15 0.00074 0.00301 0.00049
O16 -0.00097 -0.00065 0.00117
O17 0.00136 0.00007 0.00227
O18 0.00111 -0.00130 0.00078
O19 -0.00056 -0.00198 0.00211
O20 -0.00400 -0.00148 -0.00156
O21 -0.00044 0.00215 0.00120
O22 0.00089 0.00140 0.00134
O23 0.00001 0.00064 0.00155
O24 -0.00020 -0.00070 -0.00056
O25 -0.00159 0.00144 -0.00337
O26 0.00189 0.00361 -0.00093
O27 0.00061 0.00182 0.00099
O28 -0.00381 0.00005 -0.00050
O29 0.00230 0.00016 -0.00213
O30 0.00283 -0.00217 0.00300
O31 0.00160 -0.00273 0.00041
O32 0.00220 -0.00207 -0.00045
O33 0.00041 0.00298 -0.00024
O34 -0.00177 0.00339 0.00281
O35 0.00101 0.01110 0.00379
O36 0.00065 -0.00061 -0.00448
K1 0.00053 -0.00073 -0.00062
K2 0.00016 -0.00058 0.00064
V1 -0.00361 0.01110 0.00474
V2 0.00003 -0.01621 -0.00937
V3 -0.00405 -0.00162 -0.00169
V4 -0.00112 -0.00014 0.00503
V5 0.00198 -0.00307 -0.00063
V6 -0.00318 -0.00148 -0.00286
V7 0.00201 -0.00525 -0.00392
V8 0.00302 0.00037 -0.00252
V9 -0.00403 -0.00459 -0.00475
V10 -0.00276 -0.01233 -0.00195
V11 -0.00285 0.00281 0.00409
V12 0.00954 -0.01474 -0.00374
Ag1 -0.00037 0.00181 -0.00151
Ag2 -0.00105 0.00160 -0.00223
Ag3 -0.03091 -0.00240 -0.00276
Ag4 -0.00053 0.00010 0.00136
Au1 0.00056 -0.00024 -0.00111
Au2 -0.00132 0.00027 0.00016
Au3 0.00465 0.00225 0.00642
Au4 0.00588 0.00516 0.00107
Tl1 0.00122 0.00012 0.00326
Tl2 0.00264 0.00151 -0.00173

Ag3 moved by -0.01500 0.00003 0.00002
O1 0.00155 0.00266 0.00116
O2 0.00217 0.00164 0.00080
O3 -0.01144 -0.00134 -0.00332
O4 0.00118 0.00110 0.00051
O5 -0.00424 -0.00292 -0.00147
O6 0.00561 -0.00026 0.00009
O7 -0.00095 -0.00072 0.00125
O8 -0.00103 -0.00034 0.00022
O9 0.00000 0.00034 0.00053
O10 0.00072 -0.00029 0.00420
O11 0.00066 0.00057 -0.00004
O12 0.00129 -0.00129 -0.00040
O13 0.00100 0.00074 -0.00220
O14 0.00003 -0.00079 -0.00096
O15 0.00014 0.00246 0.00007
O16 0.00187 -0.00034 0.00137
O17 0.00083 -0.00046 -0.00281
O18 0.00228 -0.00105 0.00177
O19 -0.00064 -0.00248 0.00066
O20 -0.00397 -0.00193 -0.00172
O21 0.00029 0.00224 -0.00060
O22 0.00106 0.00158 0.00114
O23 0.00147 0.00011 0.00075
O24 0.00158 -0.00206 0.00154
O25 -0.00358 -0.00131 0.00038
O26 0.00108 0.00253 -0.00132
O27 0.00053 0.00218 0.00081
O28 0.00545 -0.00061 0.00170
O29 -0.00002 -0.00246 -0.00070
O30 0.00499 -0.00265 0.00353
O31 -0.00064 -0.00107 -0.00211
O32 0.00200 -0.00297 -0.00118
O33 -0.00127 -0.00154 0.00025
O34 0.00237 0.00290 -0.00032
O35 0.00032 -0.00999 -0.00291
O36 0.00038 -0.00107 0.00305
K1 -0.00045 -0.00045 -0.00060
K2 -0.00015 -0.00055 0.00037
V1 0.00717 -0.01259 -0.00338
V2 -0.00715 0.00832 0.00307
V3 -0.00191 -0.00154 -0.00056
V4 -0.00109 -0.00032 0.00132
V5 0.00347 -0.00136 -0.00030
V6 -0.00460 -0.00074 -0.00173
V7 0.00078 0.00832 0.00572
V8 -0.00317 -0.00039 -0.00045
V9 -0.00272 -0.00448 -0.00290
V10 -0.00401 0.00703 -0.00024
V11 0.00462 0.00159 -0.00017
V12 -0.01004 0.02170 0.00406
Ag1 0.00114 -0.00015 -0.00121
Ag2 0.00046 -0.00106 0.00209
Ag3 0.02987 0.00282 0.00127
Ag4 0.00013 -0.00030 0.00107
Au1 0.00014 -0.00006 -0.00113
Au2 -0.00152 -0.00012 0.00019
Au3 -0.00777 -0.00085 -0.00688
Au4 -0.00793 -0.00461 -0.00044
Tl1 -0.00303 0.00000 -0.00258
Tl2 -0.00537 -0.00128 -0.00027

Ag3 moved by -0.00061 0.01499 0.00003
O1 0.00179 0.00225 0.00077
O2 0.00247 0.00193 0.00083
O3 0.01560 0.00761 0.00807
O4 0.00136 0.00078 0.00048
O5 -0.00079 -0.00283 -0.00298
O6 0.00403 0.00036 -0.00015
O7 0.00195 -0.00044 -0.00385
O8 -0.00498 -0.00489 -0.00248
O9 0.00163 -0.00344 0.00217
O10 0.00071 0.00312 0.00104
O11 0.00159 -0.00011 0.00018
O12 0.00134 -0.00182 -0.00030
O13 0.00112 0.00086 -0.00153
O14 0.00014 -0.00136 -0.00164
O15 0.00034 0.00306 0.00004
O16 0.00184 0.00015 0.00177
O17 0.00125 -0.00032 -0.00158
O18 0.00179 -0.00127 0.00146
O19 -0.00014 -0.00326 0.00116
O20 -0.00419 -0.00198 -0.00218
O21 0.00091 0.00178 -0.00123
O22 0.00106 0.00155 0.00147
O23 0.00099 0.00079 0.00126
O24 -0.00007 -0.00344 0.00138
O25 -0.00169 -0.00152 0.00059
O26 -0.00146 -0.00122 -0.00332
O27 0.00027 0.00047 0.00122
O28 0.00300 -0.00035 0.00105
O29 0.00039 -0.00316 0.00013
O30 0.00512 -0.00366 0.00375
O31 0.00085 -0.00685 0.00113
O32 0.00166 -0.00379 -0.00136
O33 0.00153 -0.00426 -0.00265
O34 0.00007 0.00455 -0.00233
O35 0.00119 -0.00258 -0.00077
O36 0.00426 0.00357 -0.01326
K1 0.00039 0.00017 -0.00069
K2 0.00034 -0.00045 0.00103
V1 -0.00063 0.02232 0.00975
V2 -0.00773 -0.00137 0.00258
V3 -0.00247 0.00019 -0.00073
V4 -0.00264 0.00270 0.00141
V5 0.00288 -0.00272 0.00223
V6 -0.00420 0.00000 -0.00269
V7 -0.00248 0.01217 0.01123
V8 -0.00195 -0.00068 -0.00023
V9 -0.00241 -0.00040 -0.00449
V10 -0.00800 0.01492 -0.00135
V11 -0.00281 0.03290 0.00649
V12 -0.00757 0.01304 0.00265
Ag1 0.00137 -0.00056 -0.00228
Ag2 0.00075 -0.00076 -0.00334
Ag3 -0.00234 -0.06315 -0.00445
Ag4 0.00046 -0.00018 0.00186
Au1 0.00022 0.00001 -0.00119
Au2 -0.00149 -0.00009 0.00003
Au3 -0.00557 -0.00348 -0.00404
Au4 -0.00013 -0.00192 -0.00044
Tl1 -0.00068 -0.00178 0.00019
Tl2 -0.00028 -0.00111 -0.00181

Ag3 moved by 0.00061 -0.01499 -0.00003
O1 0.00176 0.00332 0.00082
O2 0.00334 0.00372 0.00213
O3 -0.01552 -0.00319 -0.00559
O4 -0.00021 0.00122 -0.00009
O5 -0.00499 0.00275 0.00060
O6 0.00302 0.00020 0.00039
O7 -0.00069 0.00009 0.00352
O8 -0.00002 0.00159 0.00104
O9 -0.00001 0.00303 -0.00109
O10 -0.00029 0.00040 0.00194
O11 0.00003 0.00106 -0.00068
O12 0.00134 -0.00057 -0.00011
O13 -0.00132 -0.00027 0.00264
O14 0.00247 0.00224 0.00124
O15 0.00053 0.00241 0.00053
O16 -0.00090 -0.00112 0.00080
O17 0.00094 -0.00006 0.00106
O18 0.00160 -0.00107 0.00111
O19 -0.00106 -0.00119 0.00163
O20 -0.00378 -0.00144 -0.00110
O21 -0.00106 0.00261 0.00184
O22 0.00090 0.00142 0.00103
O23 0.00049 -0.00005 0.00103
O24 0.00163 0.00065 -0.00064
O25 -0.00350 0.00164 -0.00358
O26 0.00442 0.00738 0.00107
O27 0.00085 0.00351 0.00059
O28 -0.00138 -0.00024 0.00014
O29 0.00187 0.00085 -0.00293
O30 0.00270 -0.00116 0.00278
O31 0.00011 0.00300 -0.00283
O32 0.00253 -0.00126 -0.00028
O33 -0.00234 0.00574 0.00262
O34 0.00025 0.00192 0.00456
O35 -0.00034 0.00373 0.00153
O36 -0.00356 -0.00685 0.01296
K1 -0.00031 -0.00136 -0.00052
K2 -0.00034 -0.00068 -0.00002
V1 0.00423 -0.02361 -0.00823
V2 0.00058 -0.00674 -0.00890
V3 -0.00350 -0.00334 -0.00152
V4 0.00045 -0.00317 0.00494
V5 0.00256 -0.00171 -0.00316
V6 -0.00359 -0.00221 -0.00194
V7 0.00535 -0.00910 -0.00959
V8 0.00178 0.00067 -0.00273
V9 -0.00431 -0.00863 -0.00318
V10 0.00114 -0.01996 -0.00091
V11 0.00464 -0.02909 -0.00253
V12 0.00707 -0.00575 -0.00224
Ag1 -0.00058 0.00220 -0.00047
Ag2 -0.00137 0.00134 0.00324
Ag3 0.00072 0.06469 0.00206
Ag4 -0.00087 -0.00001 0.00058
Au1 0.00047 -0.00030 -0.00105
Au2 -0.00135 0.00024 0.00033
Au3 0.00272 0.00474 0.00394
Au4 -0.00168 0.00266 0.00101
Tl1 -0.00115 0.00190 0.00042
Tl2 -0.00247 0.00128 -0.00017

Ag3 moved by -0.00370 -0.00543 0.01348
O1 0.00207 0.00343 -0.00121
O2 0.00238 0.00192 0.00090
O3 -0.00030 0.00256 0.00010
O4 0.00007 0.00108 -0.00012
O5 -0.00406 -0.00192 0.00346
O6 0.00478 -0.00042 0.00019
O7 0.00042 -0.00073 -0.00097
O8 -0.00249 -0.00156 -0.00078
O9 0.00083 0.00114 -0.00091
O10 -0.00187 -0.00059 0.00595
O11 0.00006 0.00164 -0.00055
O12 0.00144 -0.00128 -0.00095
O13 0.00079 -0.00019 0.00207
O14 -0.00114 -0.00199 -0.00171
O15 0.00073 0.00116 -0.00109
O16 -0.00040 -0.00077 0.00110
O17 0.00149 -0.00010 -0.00287
O18 0.00127 -0.00139 0.00075
O19 0.00012 -0.00255 0.00002
O20 -0.00465 -0.00227 -0.00233
O21 0.00085 0.00208 -0.00209
O22 0.00115 0.00136 0.00063
O23 0.00137 -0.00028 0.00076
O24 0.00085 -0.00678 0.00792
O25 -0.00376 0.00010 -0.00119
O26 0.00388 0.00579 0.00120
O27 0.00077 0.00376 0.00116
O28 0.00265 -0.00001 0.00143
O29 0.00144 -0.00031 -0.00242
O30 0.00344 -0.00162 0.00333
O31 0.00014 -0.00025 0.00046
O32 0.00269 -0.00204 -0.00030
O33 -0.00156 -0.00091 0.00486
O34 0.00057 0.00133 0.00691
O35 0.00065 -0.00065 0.00126
O36 -0.00477 -0.00694 0.01189
K1 -0.00016 -0.00076 -0.00076
K2 0.00017 -0.00042 0.00105
V1 0.00210 -0.00038 -0.00063
V2 -0.00641 0.00783 0.00013
V3 -0.00301 -0.00187 0.00186
V4 -0.00009 -0.00196 0.00457
V5 0.00271 -0.00019 0.00250
V6 -0.00457 -0.00055 0.00066
V7 -0.00300 0.01966 0.00537
V8 -0.00027 0.00115 0.00028
V9 -0.00336 -0.00665 -0.00454
V10 -0.00051 -0.01434 -0.00703
V11 0.00592 -0.01717 -0.00688
V12 -0.00154 0.00512 -0.00336
Ag1 -0.00159 -0.00209 0.00240
Ag2 -0.00084 -0.00103 0.00543
Ag3 0.00685 0.02226 -0.04103
Ag4 0.00007 0.00030 -0.00004
Au1 0.00036 -0.00025 -0.00096
Au2 -0.00135 0.00021 0.00024
Au3 0.00698 0.00232 0.00539
Au4 -0.00786 -0.00305 -0.00056
Tl1 0.00001 0.00027 0.00126
Tl2 -0.00254 -0.00018 -0.00215

Ag3 moved by 0.00370 0.00543 -0.01348
O1 0.00148 0.00214 0.00279
O2 0.00343 0.00371 0.00207
O3 -0.00088 0.00067 0.00138
O4 0.00109 0.00091 0.00052
O5 -0.00173 0.00187 -0.00579
O6 0.00226 0.00097 0.00004
O7 0.00086 0.00038 0.00061
O8 -0.00258 -0.00179 -0.00069
O9 0.00080 -0.00159 0.00201
O10 0.00193 0.00426 -0.00268
O11 0.00156 -0.00069 0.00005
O12 0.00123 -0.00109 0.00055
O13 -0.00099 0.00079 -0.00097
O14 0.00373 0.00287 0.00131
O15 0.00015 0.00430 0.00165
O16 0.00131 -0.00022 0.00145
O17 0.00071 -0.00029 0.00233
O18 0.00214 -0.00096 0.00181
O19 -0.00131 -0.00191 0.00275
O20 -0.00333 -0.00115 -0.00096
O21 -0.00098 0.00232 0.00265
O22 0.00081 0.00160 0.00186
O23 0.00011 0.00103 0.00154
O24 0.00086 0.00356 -0.00793
O25 -0.00141 0.00001 -0.00176
O26 -0.00093 0.00036 -0.00346
O27 0.00035 0.00023 0.00064
O28 -0.00099 -0.00057 -0.00024
O29 0.00083 -0.00199 -0.00039
O30 0.00438 -0.00320 0.00319
O31 0.00083 -0.00360 -0.00212
O32 0.00150 -0.00301 -0.00135
O33 0.00072 0.00237 -0.00486
O34 -0.00028 0.00529 -0.00456
O35 0.00003 0.00181 -0.00052
O36 0.00558 0.00385 -0.01276
K1 0.00025 -0.00042 -0.00046
K2 -0.00017 -0.00072 -0.00004
V1 0.00148 -0.00106 0.00202
V2 -0.00071 -0.01579 -0.00649
V3 -0.00295 -0.00129 -0.00411
V4 -0.00211 0.00151 0.00177
V5 0.00274 -0.00423 -0.00339
V6 -0.00323 -0.00165 -0.00526
V7 0.00587 -0.01674 -0.00354
V8 0.00011 -0.00117 -0.00322
V9 -0.00337 -0.00238 -0.00312
V10 -0.00630 0.00908 0.00486
V11 -0.00404 0.02139 0.01069
V12 0.00089 0.00224 0.00378
Ag1 0.00242 0.00382 -0.00522
Ag2 0.00023 0.00156 -0.00545
Ag3 -0.00642 -0.01962 0.04075
Ag4 -0.00048 -0.00050 0.00247
Au1 0.00033 -0.00005 -0.00128
Au2 -0.00149 -0.00006 0.00011
Au3 -0.01010 -0.00100 -0.00564
Au4 0.00585 0.00368 0.00113
Tl1 -0.00184 -0.00016 -0.00066
Tl2 -0.00023 0.00036 0.00018

Ag4 moved by 0.01500 -0.00003 -0.00002
O1 0.00052 0.00294 -0.00077
O2 0.00301 0.00297 0.00176
O3 -0.00062 0.00175 0.00074
O4 0.00032 0.00104 0.00025
O5 -0.00278 0.00090 -0.00159
O6 0.00362 0.00032 0.00030
O7 0.00041 0.00029 -0.00081
O8 -0.00284 -0.00177 -0.00079
O9 -0.00013 0.00032 -0.00099
O10 0.00055 0.00289 0.00197
O11 0.00061 0.00050 -0.00037
O12 0.00130 -0.00129 -0.00013
O13 -0.00661 -0.00006 -0.00226
O14 -0.00622 -0.00276 -0.00507
O15 0.00010 0.00256 -0.00004
O16 0.00521 -0.00858 0.00971
O17 0.00015 0.00012 0.00077
O18 0.00218 -0.00035 0.00189
O19 -0.00245 -0.00140 0.00192
O20 -0.00586 -0.00279 -0.00249
O21 -0.00326 0.00122 0.00186
O22 0.00061 0.00250 0.00171
O23 -0.00036 0.00112 0.00092
O24 0.00095 -0.00249 -0.00040
O25 -0.00544 -0.00088 -0.00124
O26 0.00611 -0.01371 0.01106
O27 0.00018 0.00204 0.00089
O28 -0.00429 0.00241 -0.00044
O29 0.00052 0.00078 -0.00141
O30 0.00606 -0.00222 0.00395
O31 0.00008 -0.00109 -0.00084
O32 0.00072 -0.00327 -0.00177
O33 -0.00363 -0.00046 -0.00295
O34 0.00099 0.00403 0.00167
O35 -0.00139 0.00215 0.00068
O36 0.00053 -0.00075 0.00039
K1 -0.00013 0.00079 -0.00196
K2 -0.00128 -0.00027 -0.00006
V1 0.00200 -0.00107 0.00127
V2 -0.00349 -0.00513 -0.00380
V3 -0.00255 -0.00143 -0.00139
V4 -0.00030 -0.00033 0.00373
V5 0.00637 -0.00192 0.00046
V6 -0.00214 -0.00566 -0.00536
V7 0.02377 0.00853 0.00282
V8 0.01451 -0.00300 0.00721
V9 -0.00079 -0.00535 -0.00355
V10 -0.00564 -0.00716 -0.00129
V11 0.01434 0.00155 0.01273
V12 0.01968 0.00449 0.00130
Ag1 0.00061 0.00138 -0.00153
Ag2 -0.00042 0.00055 0.00014
Ag3 -0.00083 0.00113 0.00002
Ag4 -0.04661 0.02047 -0.02903
Au1 0.00558 0.01275 0.00600
Au2 -0.00163 -0.00006 0.00008
Au3 -0.00487 -0.00437 -0.00100
Au4 -0.00303 -0.00442 -0.00401
Tl1 -0.00090 -0.00005 0.00022
Tl2 -0.00115 -0.00033 -0.00103

Ag4 moved by -0.01500 0.00003 0.00002
O1 0.00302 0.00264 0.00229
O2 0.00279 0.00266 0.00120
O3 -0.00031 0.00173 0.00092
O4 0.00085 0.00095 0.00015
O5 -0.00300 -0.00095 -0.00073
O6 0.00342 0.00024 -0.00006
O7 0.00085 -0.00062 0.00046
O8 -0.00223 -0.00158 -0.00068
O9 0.00178 -0.00077 0.00209
O10 -0.00002 0.00056 0.00093
O11 0.00102 0.00044 -0.00012
O12 0.00138 -0.00111 -0.00028
O13 0.00640 0.00060 0.00347
O14 0.00900 0.00356 0.00431
O15 0.00077 0.00292 0.00061
O16 -0.00470 0.00828 -0.00779
O17 0.00204 -0.00050 -0.00129
O18 0.00121 -0.00199 0.00068
O19 0.00125 -0.00304 0.00086
O20 -0.00211 -0.00063 -0.00078
O21 0.00307 0.00314 -0.00123
O22 0.00134 0.00050 0.00079
O23 0.00183 -0.00036 0.00140
O24 0.00057 -0.00021 0.00132
O25 0.00031 0.00101 -0.00178
O26 -0.00296 0.01928 -0.01265
O27 0.00094 0.00198 0.00092
O28 0.00577 -0.00298 0.00180
O29 0.00177 -0.00306 -0.00139
O30 0.00177 -0.00258 0.00256
O31 0.00090 -0.00273 -0.00084
O32 0.00349 -0.00174 0.00015
O33 0.00290 0.00190 0.00289
O34 -0.00039 0.00217 0.00087
O35 0.00208 -0.00095 0.00007
O36 0.00044 -0.00084 -0.00172
K1 0.00024 -0.00199 0.00076
K2 0.00128 -0.00086 0.00109
V1 0.00156 -0.00035 0.00012
V2 -0.00363 -0.00289 -0.00260
V3 -0.00339 -0.00169 -0.00087
V4 -0.00194 -0.00013 0.00265
V5 -0.00093 -0.00252 -0.00141
V6 -0.00563 0.00339 0.00072
V7 -0.02066 -0.00541 -0.00105
V8 -0.01452 0.00313 -0.01028
V9 -0.00596 -0.00376 -0.00413
V10 -0.00119 0.00187 -0.00086
V11 -0.01275 0.00256 -0.00878
V12 -0.02055 0.00279 -0.00079
Ag1 0.00017 0.00029 -0.00120
Ag2 -0.00019 0.00000 -0.00029
Ag3 -0.00017 -0.00017 -0.00094
Ag4 0.04639 -0.02025 0.03173
Au1 -0.00495 -0.01353 -0.00851
Au2 -0.00121 0.00021 0.00027
Au3 0.00201 0.00559 0.00092
Au4 0.00128 0.00519 0.00463
Tl1 -0.00093 0.00016 0.00040
Tl2 -0.00160 0.00051 -0.00095

Ag4 moved by -0.00061 0.01499 0.00003
O1 0.00262 0.00242 0.00329
O2 0.00323 0.00306 0.00203
O3 -0.00015 0.00092 0.00048
O4 0.00084 0.00096 0.00064
O5 -0.00304 -0.00127 0.00027
O6 0.00330 0.00008 0.00000
O7 0.00047 0.00038 -0.00080
O8 -0.00242 -0.00158 -0.00040
O9 0.00175 -0.00006 0.00188
O10 0.00044 0.00070 0.00110
O11 0.00097 0.00018 -0.00019
O12 0.00134 -0.00114 0.00005
O13 0.00284 0.00192 0.00021
O14 0.00476 0.00344 0.00089
O15 0.00050 0.00246 -0.00038
O16 -0.01039 0.01917 -0.02027
O17 0.00093 0.00020 -0.00132
O18 0.00172 -0.00110 0.00121
O19 -0.00091 -0.00174 0.00128
O20 -0.00518 -0.00092 -0.00282
O21 0.00104 0.00328 0.00113
O22 0.00113 0.00021 0.00063
O23 0.00163 -0.00046 0.00144
O24 0.00032 0.00085 0.00084
O25 -0.00091 0.00044 -0.00104
O26 0.00123 0.03252 -0.01766
O27 0.00096 0.00063 0.00116
O28 0.00027 -0.00094 0.00130
O29 0.00196 -0.00252 -0.00228
O30 0.00727 -0.00320 0.00359
O31 0.00162 -0.00271 -0.00001
O32 0.00196 -0.00214 -0.00102
O33 0.00191 0.00263 -0.00022
O34 0.00115 -0.00238 -0.00032
O35 0.00065 0.00062 0.00020
O36 0.00062 0.00227 -0.00033
K1 0.00137 0.00028 -0.00245
K2 0.00019 -0.00160 -0.00020
V1 0.00122 0.00030 0.00019
V2 -0.00310 -0.00246 -0.00295
V3 -0.00359 -0.00201 -0.00279
V4 -0.00148 0.00039 0.00138
V5 0.00476 -0.00251 0.00142
V6 -0.00532 -0.00021 0.00056
V7 -0.00241 -0.00530 -0.00084
V8 -0.01432 -0.00125 -0.00771
V9 -0.00369 -0.00387 -0.00386
V10 -0.01006 0.00918 -0.00244
V11 -0.01868 -0.00752 -0.00760
V12 -0.00426 0.00183 0.00084
Ag1 0.00056 0.00131 -0.00149
Ag2 -0.00010 0.00030 0.00004
Ag3 -0.00028 0.00037 -0.00001
Ag4 0.02235 -0.07897 0.03898
Au1 0.01368 0.01657 0.01163
Au2 -0.00123 0.00034 0.00029
Au3 0.00216 0.01417 -0.00017
Au4 -0.00075 0.00178 0.00247
Tl1 -0.00128 0.00035 0.00097
Tl2 -0.00218 0.00141 -0.00078

Ag4 moved by 0.00061 -0.01499 -0.00003
O1 0.00093 0.00316 -0.00175
O2 0.00256 0.00256 0.00092
O3 -0.00078 0.00256 0.00118
O4 0.00034 0.00103 -0.00024
O5 -0.00274 0.00123 -0.00264
O6 0.00374 0.00047 0.00023
O7 0.00081 -0.00072 0.00045
O8 -0.00265 -0.00178 -0.00107
O9 -0.00012 -0.00042 -0.00075
O10 0.00010 0.00278 0.00182
O11 0.00066 0.00076 -0.00030
O12 0.00134 -0.00125 -0.00046
O13 -0.00305 -0.00135 0.00093
O14 -0.00213 -0.00257 -0.00126
O15 0.00038 0.00303 0.00095
O16 0.01016 -0.01918 0.02137
O17 0.00127 -0.00060 0.00078
O18 0.00167 -0.00125 0.00136
O19 -0.00027 -0.00273 0.00149
O20 -0.00274 -0.00250 -0.00041
O21 -0.00119 0.00109 -0.00055
O22 0.00083 0.00278 0.00187
O23 -0.00016 0.00124 0.00088
O24 0.00118 -0.00356 0.00011
O25 -0.00425 -0.00033 -0.00193
O26 0.00270 -0.02771 0.01705
O27 0.00017 0.00338 0.00065
O28 0.00128 0.00035 -0.00011
O29 0.00028 0.00022 -0.00048
O30 0.00049 -0.00162 0.00295
O31 -0.00065 -0.00112 -0.00168
O32 0.00224 -0.00291 -0.00062
O33 -0.00276 -0.00118 0.00016
O34 -0.00056 0.00864 0.00287
O35 0.00003 0.00060 0.00056
O36 0.00031 -0.00385 -0.00103
K1 -0.00130 -0.00146 0.00126
K2 -0.00018 0.00047 0.00122
V1 0.00236 -0.00171 0.00122
V2 -0.00402 -0.00557 -0.00342
V3 -0.00235 -0.00111 0.00054
V4 -0.00076 -0.00084 0.00496
V5 0.00065 -0.00194 -0.00236
V6 -0.00243 -0.00199 -0.00523
V7 0.00520 0.00831 0.00265
V8 0.01423 0.00123 0.00476
V9 -0.00303 -0.00518 -0.00379
V10 0.00341 -0.01463 0.00034
V11 0.02050 0.01186 0.01140
V12 0.00374 0.00546 -0.00039
Ag1 0.00022 0.00034 -0.00125
Ag2 -0.00050 0.00025 -0.00019
Ag3 -0.00070 0.00057 -0.00091
Ag4 -0.02177 0.07948 -0.03602
Au1 -0.01387 -0.01785 -0.01469
Au2 -0.00161 -0.00019 0.00006
Au3 -0.00496 -0.01215 -0.00006
Au4 -0.00110 -0.00106 -0.00179
Tl1 -0.00055 -0.00025 -0.00036
Tl2 -0.00060 -0.00123 -0.00119

Ag4 moved by -0.00370 -0.00543 0.01348
O1 0.00165 0.00410 -0.00277
O2 0.00259 0.00261 0.00023
O3 -0.00059 0.00179 0.00089
O4 0.00032 0.00139 -0.00072
O5 -0.00312 0.00063 -0.00081
O6 0.00393 0.00016 -0.00012
O7 0.00076 0.00006 -0.00135
O8 -0.00258 -0.00145 -0.00135
O9 0.00056 0.00077 -0.00235
O10 0.00040 -0.00033 0.00058
O11 0.00074 0.00077 -0.00061
O12 0.00135 -0.00097 -0.00091
O13 0.00058 -0.00158 0.00626
O14 0.00977 0.00320 0.00605
O15 0.00076 0.00189 -0.00031
O16 0.00932 -0.01945 0.02208
O17 0.00127 -0.00033 -0.00218
O18 0.00175 -0.00223 0.00111
O19 0.00032 -0.00341 0.00202
O20 -0.00524 -0.00313 -0.00170
O21 0.00028 0.00231 -0.00221
O22 0.00133 0.00051 0.00087
O23 -0.00005 0.00131 0.00122
O24 0.00081 -0.00019 0.00191
O25 -0.00290 0.00092 -0.00337
O26 0.00285 -0.02667 0.02150
O27 0.00050 0.00270 0.00133
O28 0.00371 -0.00306 0.00496
O29 0.00089 -0.00166 0.00041
O30 0.00322 -0.00162 0.00419
O31 -0.00114 -0.00055 -0.00048
O32 0.00340 -0.00162 0.00058
O33 -0.00058 -0.00112 0.00638
O34 -0.00013 0.00685 0.00267
O35 0.00149 -0.00110 0.00046
O36 0.00017 -0.00210 0.00124
K1 -0.00189 -0.00352 0.00210
K2 0.00022 -0.00053 0.00545
V1 0.00185 -0.00147 0.00177
V2 -0.00410 -0.00247 -0.00093
V3 -0.00281 -0.00260 0.00298
V4 -0.00109 -0.00197 0.00737
V5 0.00368 -0.00080 0.00138
V6 -0.00612 0.00374 -0.00097
V7 -0.01646 -0.00217 -0.00722
V8 0.01268 0.00105 0.00219
V9 -0.00405 -0.00490 -0.00627
V10 0.00031 -0.01129 -0.00457
V11 0.02432 0.00664 0.00747
V12 -0.01420 0.00445 -0.00638
Ag1 0.00025 0.00015 -0.00111
Ag2 -0.00024 0.00035 0.00078
Ag3 -0.00036 0.00093 -0.00174
Ag4 -0.02354 0.05613 -0.06633
Au1 0.00065 0.00176 -0.00435
Au2 -0.00130 0.00018 0.00025
Au3 -0.00428 -0.00951 -0.00124
Au4 0.00045 0.00609 0.00478
Tl1 -0.00111 0.00038 0.00107
Tl2 -0.00128 0.00004 -0.00214

Ag4 moved by 0.00370 0.00543 -0.01348
O1 0.00189 0.00147 0.00432
O2 0.00319 0.00302 0.00273
O3 -0.00034 0.00169 0.00078
O4 0.00086 0.00059 0.00112
O5 -0.00268 -0.00068 -0.00151
O6 0.00311 0.00040 0.00035
O7 0.00051 -0.00039 0.00099
O8 -0.00247 -0.00189 -0.00012
O9 0.00107 -0.00122 0.00346
O10 0.00013 0.00377 0.00232
O11 0.00090 0.00017 0.00012
O12 0.00132 -0.00143 0.00050
O13 -0.00083 0.00215 -0.00511
O14 -0.00688 -0.00246 -0.00680
O15 0.00011 0.00358 0.00087
O16 -0.00971 0.01978 -0.02047
O17 0.00091 -0.00005 0.00164
O18 0.00164 -0.00010 0.00146
O19 -0.00152 -0.00104 0.00076
O20 -0.00274 -0.00028 -0.00161
O21 -0.00047 0.00206 0.00280
O22 0.00062 0.00247 0.00162
O23 0.00151 -0.00054 0.00110
O24 0.00070 -0.00253 -0.00099
O25 -0.00224 -0.00080 0.00038
O26 0.00147 0.03102 -0.02231
O27 0.00063 0.00131 0.00048
O28 -0.00239 0.00253 -0.00353
O29 0.00139 -0.00062 -0.00322
O30 0.00463 -0.00320 0.00237
O31 0.00211 -0.00326 -0.00119
O32 0.00082 -0.00341 -0.00220
O33 -0.00027 0.00259 -0.00641
O34 0.00072 -0.00065 -0.00013
O35 -0.00080 0.00229 0.00029
O36 0.00080 0.00055 -0.00252
K1 0.00194 0.00227 -0.00326
K2 -0.00022 -0.00060 -0.00454
V1 0.00171 0.00004 -0.00038
V2 -0.00300 -0.00554 -0.00545
V3 -0.00312 -0.00053 -0.00522
V4 -0.00116 0.00153 -0.00101
V5 0.00178 -0.00364 -0.00228
V6 -0.00164 -0.00600 -0.00365
V7 0.01952 0.00522 0.00912
V8 -0.01272 -0.00105 -0.00511
V9 -0.00270 -0.00418 -0.00140
V10 -0.00711 0.00595 0.00237
V11 -0.02243 -0.00248 -0.00371
V12 0.01348 0.00286 0.00676
Ag1 0.00053 0.00151 -0.00162
Ag2 -0.00036 0.00021 -0.00093
Ag3 -0.00063 0.00003 0.00081
Ag4 0.02283 -0.05622 0.06810
Au1 0.00014 -0.00191 0.00219
Au2 -0.00153 -0.00003 0.00011
Au3 0.00143 0.01107 0.00119
Au4 -0.00227 -0.00521 -0.00405
Tl1 -0.00072 -0.00027 -0.00045
Tl2 -0.00148 0.00014 0.00016

Au1 moved by 0.01500 -0.00003 -0.00002
O1 0.00169 0.00424 -0.00040
O2 0.00254 0.00257 0.00121
O3 -0.00039 0.00128 0.00071
O4 0.00131 0.00111 0.00043
O5 -0.00485 0.00099 -0.00552
O6 0.00336 0.00029 0.00028
O7 -0.00158 0.00007 -0.00285
O8 -0.00281 -0.00193 -0.00083
O9 0.00058 -0.00031 0.00050
O10 0.00030 0.00199 0.00145
O11 0.00085 0.00097 -0.00021
O12 0.00105 -0.00077 -0.00019
O13 -0.00113 0.00186 0.00131
O14 0.00050 -0.00073 -0.00184
O15 -0.00059 0.00407 0.00248
O16 0.00159 0.00065 0.00144
O17 -0.00131 -0.00047 -0.00058
O18 -0.00800 -0.00005 -0.00270
O19 -0.00306 -0.00502 -0.00225
O20 0.02451 -0.04228 0.03019
O21 -0.00079 0.00265 0.00003
O22 -0.00046 0.00383 0.00180
O23 0.00067 0.00107 0.00137
O24 0.00036 -0.00114 0.00048
O25 -0.00342 0.00016 -0.00041
O26 0.00100 0.00103 -0.00001
O27 0.00032 0.00027 0.00015
O28 0.00136 0.00053 0.00137
O29 -0.00778 -0.00137 -0.00475
O30 0.02954 -0.03089 0.02998
O31 -0.00245 -0.00221 -0.00038
O32 -0.00681 -0.00728 -0.00841
O33 -0.00196 0.00125 0.00015
O34 -0.00156 0.00443 0.00126
O35 -0.00008 0.00188 0.00108
O36 0.00010 -0.00068 -0.00062
K1 -0.00111 -0.00009 -0.00139
K2 -0.00041 0.00102 -0.00058
V1 0.00272 -0.00009 0.00180
V2 -0.00302 -0.00464 -0.00131
V3 -0.00211 -0.00217 -0.00054
V4 -0.00187 -0.00089 0.00302
V5 0.02718 0.00373 0.01342
V6 0.02466 -0.00355 -0.00212
V7 0.00478 0.00101 0.00168
V8 -0.00034 -0.00512 -0.00119
V9 0.02102 0.00562 0.00118
V10 0.03053 -0.01244 0.01828
V11 0.00360 0.00252 0.00189
V12 0.00136 0.00033 -0.00317
Ag1 0.00094 0.00095 -0.00109
Ag2 -0.00004 0.00030 -0.00005
Ag3 -0.00029 0.00037 -0.00044
Ag4 0.00512 0.01410 0.00871
Au1 -0.12580 0.05787 -0.08080
Au2 -0.00165 -0.00044 0.00009
Au3 -0.00163 -0.00015 -0.00021
Au4 -0.00116 -0.00005 0.00009
Tl1 -0.00203 -0.00044 -0.00141
Tl2 -0.00306 0.00029 -0.00153

Au1 moved by -0.01500 0.00003 0.00002
O1 0.00186 0.00136 0.00200
O2 0.00327 0.00308 0.00176
O3 -0.00052 0.00218 0.00093
O4 -0.00015 0.00088 -0.00003
O5 -0.00098 -0.00107 0.00332
O6 0.00364 0.00027 -0.00004
O7 0.00284 -0.00027 0.00224
O8 -0.00222 -0.00140 -0.00063
O9 0.00106 -0.00008 0.00051
O10 0.00023 0.00144 0.00145
O11 0.00080 -0.00004 -0.00030
O12 0.00163 -0.00160 -0.00022
O13 0.00091 -0.00130 -0.00017
O14 0.00204 0.00159 0.00142
O15 0.00152 0.00126 -0.00208
O16 -0.00065 -0.00171 0.00115
O17 0.00339 0.00005 0.00011
O18 0.01103 -0.00224 0.00516
O19 0.00142 0.00059 0.00530
O20 -0.03314 0.04071 -0.03581
O21 0.00059 0.00177 0.00062
O22 0.00237 -0.00078 0.00071
O23 0.00080 -0.00033 0.00093
O24 0.00115 -0.00163 0.00046
O25 -0.00174 -0.00004 -0.00261
O26 0.00196 0.00516 -0.00224
O27 0.00078 0.00374 0.00168
O28 0.00026 -0.00114 -0.00022
O29 0.01024 -0.00085 0.00174
O30 -0.02071 0.02389 -0.02100
O31 0.00354 -0.00152 -0.00133
O32 0.01134 0.00242 0.00705
O33 0.00110 0.00020 -0.00014
O34 0.00215 0.00168 0.00123
O35 0.00078 -0.00070 -0.00033
O36 0.00088 -0.00099 -0.00079
K1 0.00121 -0.00111 0.00019
K2 0.00041 -0.00211 0.00154
V1 0.00075 -0.00139 -0.00028
V2 -0.00399 -0.00335 -0.00513
V3 -0.00386 -0.00105 -0.00172
V4 -0.00035 0.00043 0.00336
V5 -0.02123 -0.00799 -0.01418
V6 -0.03165 0.00128 -0.00253
V7 -0.00188 0.00210 0.00010
V8 0.00018 0.00505 -0.00187
V9 -0.02828 -0.01496 -0.00905
V10 -0.03762 0.00695 -0.02039
V11 -0.00175 0.00176 0.00208
V12 -0.00198 0.00705 0.00365
Ag1 -0.00017 0.00071 -0.00165
Ag2 -0.00055 0.00028 -0.00009
Ag3 -0.00071 0.00060 -0.00049
Ag4 -0.00542 -0.01376 -0.00597
Au1 0.12593 -0.05832 0.07816
Au2 -0.00119 0.00058 0.00026
Au3 -0.00119 0.00150 0.00016
Au4 -0.00062 0.00077 0.00048
Tl1 0.00016 0.00056 0.00200
Tl2 0.00031 -0.00011 -0.00043

Au1 moved by -0.00061 0.01499 0.00003
O1 0.00195 0.00226 0.00094
O2 0.00294 0.00273 0.00182
O3 -0.00070 0.00198 0.00124
O4 0.00048 0.00087 0.00031
O5 -0.00159 -0.00133 0.00147
O6 0.00378 0.00018 0.00058
O7 0.00182 -0.00064 0.00224
O8 -0.00227 -0.00161 -0.00018
O9 0.00074 -0.00042 0.00112
O10 0.00034 0.00158 0.00171
O11 0.00077 0.00031 -0.00042
O12 0.00142 -0.00141 -0.00019
O13 0.00063 -0.00033 -0.00120
O14 0.00265 0.00091 -0.00089
O15 0.00186 0.00520 0.00233
O16 -0.00081 0.00108 -0.00099
O17 0.00325 -0.00081 0.00083
O18 0.00520 -0.00245 -0.00047
O19 0.00426 -0.00058 0.00169
O20 -0.02629 0.07448 -0.04847
O21 0.00044 0.00153 0.00028
O22 0.00146 0.00129 0.00097
O23 0.00089 -0.00104 0.00061
O24 0.00087 -0.00174 0.00033
O25 -0.00236 0.00020 -0.00146
O26 0.00290 0.00375 0.00028
O27 0.00019 0.00347 0.00113
O28 -0.00003 -0.00003 0.00114
O29 0.00736 -0.00039 -0.00090
O30 -0.01653 0.06367 -0.03761
O31 0.00088 -0.00066 0.00058
O32 0.00709 -0.00145 -0.00158
O33 -0.00010 0.00104 -0.00044
O34 0.00123 0.00177 0.00218
O35 0.00039 -0.00030 0.00010
O36 0.00032 -0.00039 -0.00055
K1 0.00043 -0.00120 -0.00141
K2 0.00168 0.00068 -0.00087
V1 0.00124 -0.00068 -0.00145
V2 -0.00391 -0.00319 -0.00559
V3 -0.00322 -0.00087 -0.00170
V4 -0.00098 0.00024 0.00272
V5 -0.02230 -0.00828 -0.01530
V6 -0.01198 -0.00138 -0.00070
V7 0.00013 0.00153 0.00117
V8 -0.00222 0.00743 -0.00147
V9 -0.00728 -0.00984 -0.00608
V10 -0.02799 0.00122 -0.01480
V11 0.00071 0.00147 0.00159
V12 -0.00085 0.00406 0.00289
Ag1 0.00031 0.00105 -0.00118
Ag2 -0.00038 0.00024 -0.00009
Ag3 -0.00060 0.00064 -0.00054
Ag4 0.01323 0.01763 0.01414
Au1 0.06260 -0.16667 0.10124
Au2 -0.00126 0.00009 0.00011
Au3 -0.00129 0.00102 0.00030
Au4 -0.00092 0.00032 0.00017
Tl1 -0.00043 -0.00023 0.00009
Tl2 -0.00018 0.00205 -0.00172

Au1 moved by 0.00061 -0.01499 -0.00003
O1 0.00161 0.00332 0.00066
O2 0.00287 0.00292 0.00115
O3 -0.00022 0.00148 0.00041
O4 0.00067 0.00112 0.00009
O5 -0.00422 0.00125 -0.00366
O6 0.00324 0.00038 -0.00034
O7 -0.00055 0.00040 -0.00274
O8 -0.00276 -0.00172 -0.00127
O9 0.00089 0.00003 -0.00011
O10 0.00019 0.00185 0.00119
O11 0.00087 0.00062 -0.00008
O12 0.00126 -0.00098 -0.00022
O13 -0.00084 0.00095 0.00230
O14 -0.00007 -0.00003 0.00051
O15 -0.00090 0.00010 -0.00183
O16 0.00173 -0.00204 0.00350
O17 -0.00106 0.00041 -0.00132
O18 -0.00181 0.00008 0.00309
O19 -0.00548 -0.00392 0.00123
O20 0.01555 -0.07534 0.04098
O21 -0.00062 0.00288 0.00035
O22 0.00049 0.00169 0.00152
O23 0.00060 0.00174 0.00167
O24 0.00063 -0.00102 0.00062
O25 -0.00282 -0.00007 -0.00154
O26 -0.00003 0.00243 -0.00263
O27 0.00091 0.00056 0.00066
O28 0.00165 -0.00057 0.00002
O29 -0.00500 -0.00182 -0.00205
O30 0.02730 -0.07129 0.04830
O31 0.00018 -0.00311 -0.00224
O32 -0.00283 -0.00351 -0.00011
O33 -0.00079 0.00042 0.00047
O34 -0.00065 0.00433 0.00031
O35 0.00031 0.00148 0.00064
O36 0.00066 -0.00129 -0.00086
K1 -0.00034 0.00000 0.00022
K2 -0.00164 -0.00179 0.00183
V1 0.00227 -0.00078 0.00288
V2 -0.00313 -0.00479 -0.00086
V3 -0.00276 -0.00232 -0.00054
V4 -0.00122 -0.00068 0.00364
V5 0.02795 0.00403 0.01455
V6 0.00416 -0.00081 -0.00393
V7 0.00273 0.00154 0.00060
V8 0.00195 -0.00729 -0.00152
V9 0.00055 0.00076 -0.00156
V10 0.02098 -0.00655 0.01258
V11 0.00118 0.00282 0.00237
V12 0.00023 0.00325 -0.00242
Ag1 0.00046 0.00062 -0.00156
Ag2 -0.00022 0.00033 -0.00005
Ag3 -0.00040 0.00033 -0.00039
Ag4 -0.01273 -0.01673 -0.01087
Au1 -0.06299 0.16513 -0.10419
Au2 -0.00158 0.00007 0.00025
Au3 -0.00152 0.00033 -0.00035
Au4 -0.00086 0.00040 0.00041
Tl1 -0.00141 0.00034 0.00052
Tl2 -0.00258 -0.00188 -0.00024

Au1 moved by -0.00370 -0.00543 0.01348
O1 0.00163 0.00403 0.00050
O2 0.00277 0.00298 0.00082
O3 -0.00037 0.00201 0.00009
O4 0.00044 0.00106 -0.00027
O5 -0.00303 0.00045 -0.00132
O6 0.00350 0.00058 -0.00071
O7 0.00049 0.00007 -0.00187
O8 -0.00269 -0.00149 -0.00196
O9 0.00098 0.00013 -0.00079
O10 0.00014 0.00160 0.00088
O11 0.00099 -0.00034 -0.00057
O12 0.00144 -0.00117 -0.00034
O13 -0.00043 -0.00063 0.00333
O14 0.00230 0.00127 0.00135
O15 0.00058 -0.00007 0.00138
O16 0.00142 -0.00035 0.00277
O17 -0.00003 -0.00003 -0.00059
O18 0.00718 -0.00240 0.01047
O19 -0.00069 -0.00381 0.00642
O20 0.01273 -0.07026 0.07004
O21 -0.00243 0.00393 0.00083
O22 0.00179 -0.00031 0.00122
O23 0.00010 0.00188 0.00212
O24 0.00047 -0.00069 0.00096
O25 -0.00240 -0.00022 -0.00326
O26 -0.00037 0.00067 -0.00128
O27 0.00136 0.00364 0.00192
O28 0.00051 -0.00107 0.00063
O29 0.00220 -0.00195 0.00100
O30 0.02688 -0.06613 0.07419
O31 -0.00097 -0.00235 -0.00336
O32 0.00653 0.00167 0.00956
O33 0.00030 -0.00045 0.00089
O34 -0.00105 0.00501 0.00116
O35 0.00076 0.00039 -0.00031
O36 0.00053 -0.00170 -0.00125
K1 0.00015 -0.00016 0.00354
K2 -0.00213 -0.00368 0.00280
V1 0.00139 -0.00216 0.00442
V2 -0.00358 -0.00474 -0.00069
V3 -0.00291 -0.00232 0.00041
V4 -0.00133 -0.00012 0.00545
V5 0.03222 0.00708 0.01033
V6 -0.02266 0.00278 -0.00904
V7 0.00070 0.00142 -0.00208
V8 0.00239 -0.00696 -0.00548
V9 -0.02338 -0.00944 -0.01303
V10 0.02299 -0.00609 0.00792
V11 0.00251 0.00358 0.00378
V12 -0.00190 0.00726 0.00085
Ag1 0.00019 0.00050 -0.00202
Ag2 -0.00012 0.00059 0.00027
Ag3 -0.00051 0.00040 -0.00030
Ag4 0.00024 0.00209 -0.00186
Au1 -0.06099 0.13466 -0.18385
Au2 -0.00125 0.00034 0.00025
Au3 -0.00177 0.00004 -0.00019
Au4 -0.00053 0.00066 0.00040
Tl1 -0.00094 0.00145 0.00320
Tl2 -0.00236 -0.00305 0.00029

Au1 moved by 0.00370 0.00543 -0.01348
O1 0.00192 0.00155 0.00110
O2 0.00303 0.00267 0.00215
O3 -0.00054 0.00146 0.00157
O4 0.00072 0.00092 0.00067
O5 -0.00278 -0.00053 -0.00087
O6 0.00349 -0.00001 0.00095
O7 0.00078 -0.00031 0.00135
O8 -0.00233 -0.00184 0.00051
O9 0.00066 -0.00053 0.00183
O10 0.00039 0.00184 0.00202
O11 0.00065 0.00127 0.00007
O12 0.00124 -0.00122 -0.00007
O13 0.00026 0.00117 -0.00221
O14 0.00027 -0.00039 -0.00175
O15 0.00035 0.00536 -0.00099
O16 -0.00052 -0.00066 -0.00022
O17 0.00216 -0.00036 0.00006
O18 -0.00363 -0.00002 -0.00830
O19 -0.00057 -0.00069 -0.00350
O20 -0.02484 0.07135 -0.07774
O21 0.00227 0.00047 -0.00020
O22 0.00014 0.00330 0.00127
O23 0.00139 -0.00114 0.00018
O24 0.00104 -0.00207 -0.00001
O25 -0.00275 0.00033 0.00025
O26 0.00332 0.00550 -0.00098
O27 -0.00020 0.00038 -0.00009
O28 0.00111 0.00046 0.00053
O29 0.00025 -0.00029 -0.00388
O30 -0.01484 0.05688 -0.06385
O31 0.00205 -0.00141 0.00170
O32 -0.00251 -0.00649 -0.01081
O33 -0.00116 0.00191 -0.00088
O34 0.00166 0.00104 0.00132
O35 -0.00007 0.00080 0.00106
O36 0.00045 0.00003 -0.00015
K1 -0.00005 -0.00102 -0.00466
K2 0.00219 0.00263 -0.00187
V1 0.00209 0.00070 -0.00299
V2 -0.00343 -0.00326 -0.00573
V3 -0.00306 -0.00086 -0.00266
V4 -0.00089 -0.00033 0.00091
V5 -0.02672 -0.01123 -0.01106
V6 0.01522 -0.00505 0.00459
V7 0.00214 0.00165 0.00386
V8 -0.00257 0.00700 0.00247
V9 0.01615 0.00027 0.00518
V10 -0.03007 0.00079 -0.01020
V11 -0.00067 0.00069 0.00015
V12 0.00128 0.00009 -0.00036
Ag1 0.00058 0.00117 -0.00072
Ag2 -0.00048 -0.00002 -0.00042
Ag3 -0.00049 0.00057 -0.00063
Ag4 -0.00069 -0.00236 0.00424
Au1 0.06182 -0.13509 0.18231
Au2 -0.00158 -0.00019 0.00010
Au3 -0.00105 0.00132 0.00013
Au4 -0.00125 0.00006 0.00017
Tl1 -0.00091 -0.00136 -0.00263
Tl2 -0.00041 0.00318 -0.00223

Au2 moved by 0.01500 -0.00003 -0.00002
O1 -0.00184 0.00075 0.00317
O2 0.00331 0.00331 0.00197
O3 -0.00027 0.00081 0.00078
O4 0.05957 0.07356 0.03324
O5 -0.00314 0.00003 -0.00158
O6 0.00437 0.00018 0.00023
O7 -0.00004 -0.00066 0.00099
O8 -0.00562 -0.00458 -0.00259
O9 -0.00164 -0.00064 0.00054
O10 0.00056 0.00302 0.00133
O11 0.00275 0.00508 0.00187
O12 0.00874 -0.00366 0.00145
O13 -0.00073 0.00000 -0.00013
O14 0.00088 -0.00182 -0.00124
O15 0.00008 0.00198 -0.00009
O16 0.00051 -0.00037 0.00171
O17 0.00018 -0.00165 0.00094
O18 0.00384 -0.00371 0.00123
O19 -0.00083 -0.00249 0.00111
O20 -0.00462 -0.00235 -0.00189
O21 -0.00074 0.00199 0.00026
O22 0.08126 0.07119 0.04237
O23 -0.00002 0.00095 0.00149
O24 0.00077 -0.00198 0.00043
O25 -0.00451 0.00078 -0.00576
O26 0.00128 0.00262 -0.00171
O27 0.00024 0.00089 0.00003
O28 0.00079 -0.00015 -0.00029
O29 0.00175 -0.00120 -0.00458
O30 0.00425 -0.00236 0.00311
O31 0.00039 -0.00178 -0.00200
O32 0.00128 -0.00325 -0.00176
O33 -0.00065 0.00069 -0.00116
O34 0.00010 0.00357 0.00134
O35 0.00013 0.00092 0.00000
O36 0.00044 -0.00082 -0.00113
K1 -0.00098 -0.00003 0.00047
K2 -0.00060 0.00140 -0.00031
V1 0.00427 0.00093 0.00164
V2 -0.00407 -0.00351 -0.00474
V3 0.00142 -0.00759 -0.00394
V4 0.04162 0.00333 0.01334
V5 0.00389 -0.00084 -0.00037
V6 -0.00618 0.01215 0.00301
V7 0.00276 0.00198 0.00208
V8 0.00176 0.00083 -0.00391
V9 -0.00244 -0.00311 -0.00206
V10 -0.00436 -0.00354 0.00094
V11 0.00234 0.00256 0.00333
V12 -0.00048 0.00273 0.00337
Ag1 0.00551 -0.00345 0.00864
Ag2 0.00873 0.00193 -0.00684
Ag3 -0.00040 0.00041 -0.00039
Ag4 -0.00041 0.00008 0.00136
Au1 0.00013 0.00001 -0.00094
Au2 -0.20085 -0.14032 -0.08960
Au3 -0.00174 -0.00045 0.00095
Au4 -0.00159 -0.00076 0.00083
Tl1 0.00002 -0.00336 0.00027
Tl2 -0.00118 -0.00018 -0.00080

Au2 moved by -0.01500 0.00003 0.00002
O1 0.00537 0.00480 -0.00153
O2 0.00248 0.00235 0.00099
O3 -0.00067 0.00267 0.00087
O4 -0.06073 -0.07645 -0.03543
O5 -0.00265 -0.00006 -0.00075
O6 0.00267 0.00038 0.00000
O7 0.00131 0.00035 -0.00135
O8 0.00056 0.00122 0.00111
O9 0.00328 0.00021 0.00053
O10 -0.00003 0.00043 0.00153
O11 -0.00152 -0.00387 -0.00237
O12 -0.00573 0.00101 -0.00182
O13 0.00053 0.00059 0.00125
O14 0.00174 0.00271 0.00085
O15 0.00082 0.00348 0.00064
O16 0.00042 -0.00060 0.00085
O17 0.00205 0.00133 -0.00158
O18 -0.00076 0.00146 0.00123
O19 -0.00032 -0.00192 0.00169
O20 -0.00336 -0.00106 -0.00140
O21 0.00058 0.00242 0.00032
O22 -0.07699 -0.06312 -0.03697
O23 0.00150 -0.00020 0.00080
O24 0.00073 -0.00076 0.00051
O25 -0.00063 -0.00066 0.00272
O26 0.00170 0.00353 -0.00053
O27 0.00089 0.00309 0.00179
O28 0.00086 -0.00043 0.00149
O29 0.00050 -0.00112 0.00190
O30 0.00359 -0.00246 0.00343
O31 0.00057 -0.00203 0.00035
O32 0.00292 -0.00178 0.00013
O33 -0.00023 0.00077 0.00118
O34 0.00048 0.00259 0.00118
O35 0.00055 0.00028 0.00075
O36 0.00054 -0.00085 -0.00029
K1 0.00106 -0.00117 -0.00171
K2 0.00060 -0.00257 0.00132
V1 -0.00070 -0.00237 -0.00024
V2 -0.00304 -0.00454 -0.00157
V3 -0.00725 0.00425 0.00166
V4 -0.04380 -0.00412 -0.00713
V5 0.00153 -0.00362 -0.00051
V6 -0.00133 -0.01485 -0.00769
V7 0.00007 0.00103 -0.00028
V8 -0.00193 -0.00086 0.00093
V9 -0.00432 -0.00595 -0.00566
V10 -0.00242 -0.00174 -0.00318
V11 -0.00050 0.00174 0.00055
V12 -0.00013 0.00457 -0.00293
Ag1 -0.00454 0.00507 -0.01100
Ag2 -0.00893 -0.00120 0.00648
Ag3 -0.00059 0.00054 -0.00054
Ag4 0.00000 -0.00027 0.00107
Au1 0.00058 -0.00030 -0.00131
Au2 0.19745 0.14090 0.08987
Au3 -0.00110 0.00178 -0.00101
Au4 -0.00020 0.00147 -0.00029
Tl1 -0.00195 0.00361 0.00029
Tl2 -0.00158 0.00037 -0.00117

Au2 moved by -0.00061 0.01499 0.00003
O1 -0.00085 0.00062 0.00321
O2 0.00456 0.00042 0.00111
O3 -0.00063 0.00149 0.00027
O4 0.05175 0.11407 0.04281
O5 -0.00311 -0.00017 -0.00228
O6 0.00399 -0.00042 0.00018
O7 0.00028 -0.00140 0.00098
O8 -0.00425 -0.00335 -0.00181
O9 -0.00063 -0.00175 -0.00124
O10 0.00062 0.00275 0.00184
O11 -0.00201 0.00470 -0.00050
O12 -0.00146 -0.00174 0.00033
O13 -0.00058 -0.00013 0.00017
O14 0.00084 -0.00100 -0.00075
O15 -0.00049 0.00213 0.00069
O16 0.00120 -0.00016 0.00176
O17 -0.00051 -0.00377 0.00221
O18 0.00606 0.00278 0.00290
O19 -0.00232 -0.00393 0.00046
O20 -0.00445 -0.00266 -0.00163
O21 -0.00044 0.00105 0.00137
O22 0.06637 0.08880 0.04354
O23 0.00059 0.00062 0.00147
O24 0.00052 -0.00162 0.00035
O25 -0.00381 0.00116 -0.00642
O26 0.00106 0.00235 -0.00221
O27 0.00004 0.00158 -0.00023
O28 0.00071 -0.00009 -0.00017
O29 0.00210 -0.00174 -0.00687
O30 0.00431 -0.00242 0.00274
O31 0.00042 -0.00187 -0.00256
O32 0.00120 -0.00339 -0.00200
O33 -0.00041 0.00052 -0.00119
O34 0.00044 0.00356 0.00052
O35 0.00036 0.00182 0.00096
O36 0.00032 -0.00096 -0.00138
K1 -0.00054 0.00074 0.00174
K2 0.00006 0.00277 -0.00045
V1 0.00363 0.00060 0.00192
V2 -0.00385 -0.00166 -0.00529
V3 -0.00485 0.00286 -0.00115
V4 0.02689 0.00343 0.01268
V5 0.00493 0.00011 -0.00179
V6 -0.00925 0.03658 0.01245
V7 0.00229 0.00267 0.00127
V8 0.00059 0.00115 -0.00403
V9 -0.00202 -0.00320 -0.00047
V10 -0.00478 -0.00361 0.00310
V11 0.00239 0.00256 0.00448
V12 -0.00055 0.00210 0.00310
Ag1 0.00246 -0.00300 -0.00068
Ag2 0.00482 -0.00209 -0.00337
Ag3 -0.00030 0.00032 -0.00033
Ag4 -0.00033 0.00016 0.00140
Au1 -0.00015 -0.00016 -0.00098
Au2 -0.13422 -0.23936 -0.10199
Au3 -0.00230 0.00001 0.00099
Au4 -0.00159 -0.00049 0.00044
Tl1 -0.00371 -0.00001 -0.00079
Tl2 -0.00141 -0.00026 -0.00082

Au2 moved by 0.00061 -0.01499 -0.00003
O1 0.00434 0.00486 -0.00146
O2 0.00124 0.00523 0.00186
O3 -0.00029 0.00196 0.00139
O4 -0.05683 -0.11765 -0.04643
O5 -0.00268 0.00013 -0.00006
O6 0.00304 0.00096 0.00005
O7 0.00098 0.00108 -0.00134
O8 -0.00084 -0.00005 0.00031
O9 0.00220 0.00130 0.00229
O10 -0.00008 0.00071 0.00106
O11 0.00350 -0.00341 0.00012
O12 0.00406 -0.00051 -0.00070
O13 0.00037 0.00071 0.00095
O14 0.00179 0.00190 0.00038
O15 0.00138 0.00334 -0.00013
O16 -0.00028 -0.00082 0.00081
O17 0.00271 0.00339 -0.00282
O18 -0.00297 -0.00484 -0.00036
O19 0.00115 -0.00051 0.00233
O20 -0.00353 -0.00075 -0.00166
O21 0.00027 0.00334 -0.00078
O22 -0.05924 -0.08114 -0.03742
O23 0.00088 0.00015 0.00084
O24 0.00097 -0.00108 0.00059
O25 -0.00133 -0.00101 0.00327
O26 0.00190 0.00379 -0.00005
O27 0.00108 0.00239 0.00203
O28 0.00094 -0.00049 0.00137
O29 0.00016 -0.00060 0.00412
O30 0.00353 -0.00240 0.00380
O31 0.00054 -0.00194 0.00088
O32 0.00299 -0.00165 0.00036
O33 -0.00046 0.00094 0.00118
O34 0.00016 0.00261 0.00200
O35 0.00032 -0.00059 -0.00020
O36 0.00064 -0.00069 -0.00002
K1 0.00062 -0.00194 -0.00299
K2 -0.00007 -0.00395 0.00147
V1 -0.00003 -0.00199 -0.00050
V2 -0.00325 -0.00637 -0.00105
V3 -0.00099 -0.00610 -0.00113
V4 -0.02871 -0.00410 -0.00641
V5 0.00052 -0.00454 0.00090
V6 0.00181 -0.03864 -0.01683
V7 0.00054 0.00034 0.00053
V8 -0.00073 -0.00116 0.00098
V9 -0.00472 -0.00582 -0.00721
V10 -0.00202 -0.00167 -0.00529
V11 -0.00053 0.00173 -0.00053
V12 -0.00008 0.00516 -0.00263
Ag1 -0.00166 0.00466 -0.00203
Ag2 -0.00533 0.00264 0.00318
Ag3 -0.00069 0.00063 -0.00060
Ag4 -0.00008 -0.00034 0.00104
Au1 0.00085 -0.00013 -0.00127
Au2 0.13228 0.23982 0.10267
Au3 -0.00053 0.00130 -0.00105
Au4 -0.00020 0.00120 0.00009
Tl1 0.00168 0.00027 0.00132
Tl2 -0.00135 0.00044 -0.00116

Au2 moved by -0.00370 -0.00543 0.01348
O1 0.00128 0.00277 0.00219
O2 0.00246 0.00227 0.00140
O3 -0.00016 0.00123 0.00115
O4 -0.00830 -0.01383 0.01910
O5 -0.00301 -0.00039 -0.00046
O6 0.00373 0.00046 0.00038
O7 0.00080 -0.00026 -0.00039
O8 -0.00227 -0.00145 -0.00076
O9 0.00114 -0.00037 0.00046
O10 -0.00046 -0.00001 0.00224
O11 0.00060 -0.00122 0.00113
O12 0.00265 -0.00109 -0.00303
O13 -0.00017 0.00016 0.00100
O14 0.00130 0.00055 -0.00005
O15 0.00096 0.00288 0.00011
O16 -0.00044 -0.00143 0.00171
O17 0.00124 -0.00125 0.00164
O18 0.00053 -0.00195 0.00224
O19 -0.00045 -0.00216 0.00146
O20 -0.00397 -0.00169 -0.00168
O21 0.00003 0.00201 0.00043
O22 -0.00818 -0.00949 0.01338
O23 0.00056 0.00086 0.00140
O24 0.00091 -0.00190 0.00089
O25 -0.00244 -0.00087 -0.00052
O26 0.00162 0.00318 -0.00100
O27 0.00056 0.00166 0.00093
O28 0.00185 0.00052 0.00253
O29 -0.00011 -0.00121 0.00022
O30 0.00367 -0.00253 0.00323
O31 0.00058 -0.00205 -0.00058
O32 0.00202 -0.00255 -0.00081
O33 -0.00038 0.00071 0.00013
O34 0.00022 0.00390 0.00354
O35 0.00015 0.00012 0.00019
O36 0.00032 -0.00071 -0.00051
K1 0.00026 -0.00019 -0.00037
K2 -0.00005 -0.00093 0.00057
V1 0.00138 -0.00028 0.00070
V2 -0.00397 -0.00353 -0.00465
V3 -0.00314 -0.00013 -0.00049
V4 -0.00395 0.00229 -0.00132
V5 0.00282 -0.00207 -0.00016
V6 -0.00236 -0.00171 -0.00577
V7 0.00128 0.00174 0.00081
V8 -0.00003 -0.00041 -0.00235
V9 -0.00355 -0.00448 -0.00422
V10 -0.00247 -0.00211 -0.00235
V11 0.00062 0.00205 0.00189
V12 0.00004 0.00445 -0.00036
Ag1 0.00271 -0.00070 0.00154
Ag2 -0.00383 -0.00007 0.00208
Ag3 -0.00060 0.00042 -0.00053
Ag4 -0.00019 -0.00013 0.00119
Au1 0.00052 -0.00025 -0.00120
Au2 0.01789 0.02852 -0.03091
Au3 -0.00060 0.00198 -0.00428
Au4 -0.00053 0.00170 -0.00245
Tl1 0.00013 -0.00109 0.00051
Tl2 -0.00122 0.00013 -0.00116

Au2 moved by 0.00370 0.00543 -0.01348
O1 0.00230 0.00281 -0.00058
O2 0.00337 0.00335 0.00156
O3 -0.00076 0.00221 0.00051
O4 0.00951 0.01605 -0.01869
O5 -0.00278 0.00035 -0.00187
O6 0.00331 0.00009 -0.00015
O7 0.00046 -0.00006 0.00003
O8 -0.00283 -0.00195 -0.00074
O9 0.00047 -0.00007 0.00057
O10 0.00101 0.00349 0.00062
O11 0.00096 0.00244 -0.00155
O12 -0.00009 -0.00126 0.00262
O13 -0.00002 0.00042 0.00014
O14 0.00133 0.00036 -0.00032
O15 -0.00007 0.00260 0.00045
O16 0.00135 0.00044 0.00086
O17 0.00093 0.00083 -0.00220
O18 0.00260 -0.00039 0.00023
O19 -0.00070 -0.00226 0.00134
O20 -0.00402 -0.00172 -0.00160
O21 -0.00018 0.00238 0.00017
O22 0.01000 0.01249 -0.01069
O23 0.00092 -0.00012 0.00091
O24 0.00059 -0.00083 0.00006
O25 -0.00268 0.00099 -0.00247
O26 0.00136 0.00298 -0.00125
O27 0.00058 0.00233 0.00089
O28 -0.00022 -0.00111 -0.00139
O29 0.00237 -0.00112 -0.00302
O30 0.00418 -0.00230 0.00331
O31 0.00038 -0.00176 -0.00108
O32 0.00218 -0.00249 -0.00082
O33 -0.00049 0.00074 -0.00011
O34 0.00036 0.00229 -0.00095
O35 0.00054 0.00109 0.00057
O36 0.00065 -0.00095 -0.00089
K1 -0.00018 -0.00099 -0.00083
K2 0.00005 -0.00020 0.00043
V1 0.00221 -0.00110 0.00072
V2 -0.00315 -0.00447 -0.00170
V3 -0.00284 -0.00301 -0.00176
V4 0.00202 -0.00290 0.00766
V5 0.00263 -0.00238 -0.00071
V6 -0.00520 -0.00079 0.00114
V7 0.00153 0.00129 0.00097
V8 -0.00014 0.00039 -0.00063
V9 -0.00318 -0.00457 -0.00349
V10 -0.00432 -0.00318 0.00014
V11 0.00120 0.00222 0.00202
V12 -0.00066 0.00283 0.00077
Ag1 -0.00180 0.00238 -0.00422
Ag2 0.00333 0.00063 -0.00221
Ag3 -0.00039 0.00054 -0.00041
Ag4 -0.00021 -0.00005 0.00124
Au1 0.00019 -0.00005 -0.00105
Au2 -0.02094 -0.02852 0.03106
Au3 -0.00221 -0.00063 0.00412
Au4 -0.00127 -0.00102 0.00306
Tl1 -0.00201 0.00123 0.00011
Tl2 -0.00154 0.00006 -0.00083

Au3 moved by 0.01500 -0.00003 -0.00002
O1 0.00033 0.00358 -0.00318
O2 0.00278 0.00242 0.00095
O3 -0.00059 0.00036 -0.00017
O4 0.00085 0.00121 -0.00042
O5 -0.00230 0.00008 -0.00396
O6 0.00448 0.00039 0.00047
O7 0.00065 0.00000 -0.00131
O8 -0.00330 -0.00229 -0.00144
O9 0.00062 -0.00025 -0.00043
O10 -0.00006 0.00180 0.00173
O11 0.00073 0.00085 -0.00059
O12 0.00120 -0.00102 -0.00033
O13 -0.00326 -0.00118 0.00224
O14 0.00219 0.00089 0.00012
O15 0.00040 0.00235 0.00001
O16 0.05494 0.06424 0.03156
O17 0.00055 -0.00024 -0.00050
O18 0.00217 -0.00142 0.00148
O19 -0.00118 -0.00264 0.00222
O20 -0.00631 -0.00401 -0.00311
O21 -0.00237 0.00198 -0.00002
O22 0.00122 0.00208 0.00095
O23 0.00486 0.00325 0.00231
O24 0.00830 -0.00303 0.00029
O25 -0.00312 -0.00017 -0.00202
O26 0.00056 0.00062 -0.00259
O27 0.00013 0.00115 0.00086
O28 0.00095 0.00002 0.00112
O29 0.00026 -0.00212 -0.00081
O30 0.00481 -0.00405 0.00262
O31 0.00080 -0.00187 -0.00071
O32 0.00163 -0.00302 -0.00107
O33 -0.00095 0.00054 0.00000
O34 0.07246 0.07567 0.03542
O35 -0.00050 0.00091 0.00057
O36 0.00052 -0.00148 -0.00061
K1 -0.00005 -0.00048 -0.00047
K2 -0.00091 -0.00006 0.00146
V1 0.00240 0.00076 0.00215
V2 -0.00489 -0.00469 -0.00149
V3 -0.00184 -0.00151 0.00013
V4 -0.00154 -0.00123 0.00606
V5 0.00484 -0.00141 0.00059
V6 -0.00402 -0.00026 -0.00331
V7 0.00525 -0.00418 -0.00158
V8 0.03269 0.00251 0.01152
V9 -0.00256 -0.00332 -0.00381
V10 -0.00450 0.00926 0.00423
V11 0.00256 0.00275 0.00296
V12 0.00118 0.00437 -0.00161
Ag1 0.00517 0.00181 -0.00555
Ag2 -0.00014 0.00023 0.00000
Ag3 0.00584 -0.00344 0.00936
Ag4 -0.00366 0.00331 -0.00151
Au1 0.00014 -0.00003 -0.00152
Au2 -0.00173 -0.00082 0.00062
Au3 -0.17612 -0.13704 -0.07794
Au4 -0.00147 -0.00028 -0.00006
Tl1 -0.00096 -0.00014 0.00047
Tl2 -0.00015 -0.00170 -0.00232

Au3 moved by -0.01500 0.00003 0.00002
O1 0.00323 0.00200 0.00473
O2 0.00303 0.00323 0.00202
O3 -0.00034 0.00310 0.00184
O4 0.00033 0.00079 0.00083
O5 -0.00351 -0.00015 0.00175
O6 0.00255 0.00017 -0.00024
O7 0.00062 -0.00033 0.00096
O8 -0.00176 -0.00106 -0.00002
O9 0.00102 -0.00017 0.00148
O10 0.00059 0.00161 0.00116
O11 0.00091 0.00008 0.00009
O12 0.00148 -0.00138 -0.00009
O13 0.00305 0.00175 -0.00107
O14 0.00040 0.00002 -0.00051
O15 0.00048 0.00311 0.00055
O16 -0.05551 -0.06926 -0.03103
O17 0.00164 -0.00013 -0.00004
O18 0.00122 -0.00092 0.00107
O19 -0.00002 -0.00179 0.00055
O20 -0.00169 0.00058 -0.00020
O21 0.00223 0.00242 0.00065
O22 0.00073 0.00088 0.00150
O23 -0.00380 -0.00228 -0.00002
O24 -0.00652 0.00009 0.00063
O25 -0.00205 0.00029 -0.00096
O26 0.00243 0.00555 0.00035
O27 0.00101 0.00282 0.00095
O28 0.00069 -0.00060 0.00006
O29 0.00205 -0.00012 -0.00209
O30 0.00275 -0.00069 0.00379
O31 0.00022 -0.00192 -0.00093
O32 0.00255 -0.00200 -0.00056
O33 0.00008 0.00093 0.00000
O34 -0.07027 -0.06458 -0.03061
O35 0.00118 0.00031 0.00019
O36 0.00045 -0.00017 -0.00078
K1 0.00014 -0.00072 -0.00076
K2 0.00091 -0.00109 -0.00047
V1 0.00115 -0.00219 -0.00080
V2 -0.00220 -0.00329 -0.00494
V3 -0.00413 -0.00163 -0.00238
V4 -0.00069 0.00078 0.00030
V5 0.00063 -0.00302 -0.00149
V6 -0.00378 -0.00198 -0.00124
V7 -0.00229 0.00702 0.00335
V8 -0.03270 -0.00284 -0.01461
V9 -0.00420 -0.00575 -0.00383
V10 -0.00208 -0.01508 -0.00648
V11 -0.00075 0.00148 0.00094
V12 -0.00177 0.00292 0.00201
Ag1 -0.00421 -0.00005 0.00269
Ag2 -0.00047 0.00033 -0.00015
Ag3 -0.00657 0.00436 -0.00988
Ag4 0.00320 -0.00349 0.00394
Au1 0.00058 -0.00025 -0.00069
Au2 -0.00110 0.00098 -0.00027
Au3 0.17273 0.13819 0.07763
Au4 -0.00031 0.00098 0.00064
Tl1 -0.00087 0.00026 0.00015
Tl2 -0.00274 0.00196 0.00040

Au3 moved by -0.00061 0.01499 0.00003
O1 0.00048 0.00385 -0.00358
O2 0.00249 0.00194 0.00044
O3 -0.00124 0.00143 0.00009
O4 0.00086 0.00119 -0.00038
O5 -0.00172 -0.00074 -0.00618
O6 0.00432 0.00020 -0.00006
O7 0.00065 -0.00027 -0.00136
O8 -0.00338 -0.00244 -0.00163
O9 0.00075 -0.00050 -0.00042
O10 0.00025 0.00174 0.00048
O11 0.00075 0.00109 -0.00030
O12 0.00110 -0.00119 -0.00071
O13 -0.00278 -0.00168 0.00291
O14 0.00217 -0.00140 -0.00059
O15 0.00032 0.00249 0.00003
O16 0.05404 0.11162 0.05115
O17 0.00059 -0.00049 -0.00093
O18 0.00192 -0.00166 0.00169
O19 -0.00093 -0.00321 0.00213
O20 -0.00515 -0.00349 -0.00231
O21 -0.00130 0.00059 -0.00104
O22 0.00121 0.00220 0.00157
O23 -0.00121 0.00411 0.00180
O24 -0.00241 -0.00220 0.00127
O25 -0.00292 -0.00035 -0.00180
O26 0.00059 0.00269 -0.00208
O27 -0.00017 0.00141 0.00093
O28 0.00231 0.00057 0.00103
O29 -0.00057 -0.00461 0.00074
O30 0.00903 -0.00152 0.00527
O31 -0.00137 -0.00339 -0.00214
O32 0.00177 -0.00341 -0.00123
O33 -0.00075 -0.00044 0.00089
O34 0.07005 0.10305 0.04088
O35 0.00030 0.00105 0.00067
O36 0.00012 -0.00078 -0.00071
K1 -0.00014 -0.00022 -0.00026
K2 -0.00058 0.00084 0.00260
V1 0.00307 0.00024 0.00374
V2 -0.00511 -0.00488 0.00056
V3 -0.00153 -0.00104 0.00101
V4 -0.00160 -0.00142 0.00574
V5 0.00414 -0.00123 0.00048
V6 -0.00358 0.00116 -0.00462
V7 0.00037 0.00494 0.00126
V8 0.02522 0.00225 0.00793
V9 -0.00149 -0.00218 -0.00455
V10 -0.00957 0.03889 0.01258
V11 0.00174 0.00328 0.00204
V12 0.00001 0.00483 -0.00226
Ag1 0.00361 -0.00109 -0.00354
Ag2 -0.00006 0.00006 0.00001
Ag3 0.00082 -0.00342 -0.00019
Ag4 -0.00496 0.01241 -0.00613
Au1 -0.00046 0.00017 -0.00190
Au2 -0.00252 -0.00057 0.00101
Au3 -0.13273 -0.25826 -0.10013
Au4 -0.00152 -0.00075 -0.00022
Tl1 -0.00115 -0.00024 0.00024
Tl2 -0.00216 -0.00118 -0.00187

Au3 moved by 0.00061 -0.01499 -0.00003
O1 0.00309 0.00176 0.00502
O2 0.00331 0.00368 0.00251
O3 0.00031 0.00201 0.00155
O4 0.00033 0.00080 0.00079
O5 -0.00408 0.00063 0.00394
O6 0.00272 0.00035 0.00029
O7 0.00062 -0.00006 0.00099
O8 -0.00169 -0.00093 0.00016
O9 0.00089 0.00008 0.00145
O10 0.00031 0.00167 0.00237
O11 0.00088 -0.00014 -0.00020
O12 0.00157 -0.00121 0.00029
O13 0.00253 0.00221 -0.00166
O14 0.00049 0.00229 0.00021
O15 0.00056 0.00298 0.00053
O16 -0.05943 -0.11886 -0.05304
O17 0.00160 0.00011 0.00037
O18 0.00148 -0.00069 0.00087
O19 -0.00026 -0.00124 0.00065
O20 -0.00285 0.00004 -0.00099
O21 0.00110 0.00379 0.00164
O22 0.00075 0.00076 0.00091
O23 0.00258 -0.00306 0.00062
O24 0.00382 -0.00038 -0.00026
O25 -0.00225 0.00046 -0.00118
O26 0.00244 0.00348 -0.00012
O27 0.00131 0.00256 0.00089
O28 -0.00072 -0.00116 0.00017
O29 0.00287 0.00232 -0.00365
O30 -0.00144 -0.00311 0.00119
O31 0.00237 -0.00043 0.00050
O32 0.00241 -0.00163 -0.00040
O33 -0.00012 0.00189 -0.00088
O34 -0.06366 -0.09044 -0.03444
O35 0.00037 0.00018 0.00010
O36 0.00084 -0.00083 -0.00068
K1 0.00023 -0.00096 -0.00096
K2 0.00058 -0.00199 -0.00161
V1 0.00048 -0.00162 -0.00234
V2 -0.00200 -0.00307 -0.00694
V3 -0.00442 -0.00210 -0.00321
V4 -0.00066 0.00094 0.00065
V5 0.00134 -0.00319 -0.00137
V6 -0.00421 -0.00336 0.00006
V7 0.00255 -0.00200 0.00047
V8 -0.02495 -0.00250 -0.01091
V9 -0.00525 -0.00686 -0.00311
V10 0.00304 -0.04398 -0.01454
V11 0.00003 0.00094 0.00182
V12 -0.00056 0.00246 0.00261
Ag1 -0.00275 0.00275 0.00075
Ag2 -0.00054 0.00049 -0.00015
Ag3 -0.00178 0.00437 -0.00071
Ag4 0.00467 -0.01325 0.00882
Au1 0.00117 -0.00044 -0.00032
Au2 -0.00032 0.00074 -0.00067
Au3 0.12989 0.25964 0.10006
Au4 -0.00027 0.00145 0.00085
Tl1 -0.00068 0.00035 0.00038
Tl2 -0.00069 0.00138 -0.00009

Au3 moved by -0.00370 -0.00543 0.01348
O1 0.00208 0.00175 0.00197
O2 0.00295 0.00286 0.00157
O3 -0.00067 0.00135 0.00093
O4 0.00092 0.00136 0.00156
O5 -0.00439 -0.00037 -0.00086
O6 0.00309 -0.00006 -0.00007
O7 0.00061 -0.00021 -0.00012
O8 -0.00266 -0.00175 -0.00070
O9 0.00080 -0.00022 0.00049
O10 0.00033 0.00287 0.00454
O11 0.00074 0.00023 -0.00037
O12 0.00136 -0.00130 -0.00013
O13 -0.00064 0.00031 0.00162
O14 0.00134 -0.00001 -0.00022
O15 0.00046 0.00276 0.00033
O16 -0.01346 -0.01709 0.01308
O17 0.00105 -0.00035 0.00010
O18 0.00174 -0.00101 0.00137
O19 -0.00060 -0.00215 0.00118
O20 -0.00374 -0.00141 -0.00182
O21 0.00000 0.00225 0.00053
O22 0.00027 0.00066 0.00221
O23 0.00062 -0.00057 0.00222
O24 -0.00007 0.00004 -0.00184
O25 -0.00272 -0.00004 -0.00130
O26 0.00170 0.00289 -0.00081
O27 0.00052 0.00251 0.00091
O28 -0.00115 -0.00181 0.00103
O29 0.00083 -0.00269 0.00110
O30 0.00137 -0.00299 0.00360
O31 0.00071 -0.00172 -0.00056
O32 0.00215 -0.00245 -0.00080
O33 -0.00045 0.00070 0.00006
O34 -0.00977 -0.01119 0.01150
O35 0.00024 0.00140 0.00078
O36 0.00069 -0.00125 -0.00043
K1 0.00004 -0.00063 -0.00063
K2 0.00019 -0.00027 0.00060
V1 0.00193 -0.00053 0.00029
V2 -0.00270 -0.00322 -0.00389
V3 -0.00323 -0.00155 -0.00117
V4 -0.00044 0.00060 0.00293
V5 0.00247 -0.00231 -0.00044
V6 -0.00388 -0.00145 -0.00404
V7 0.00131 0.00219 0.00093
V8 -0.00150 0.00064 -0.00508
V9 -0.00301 -0.00492 -0.00357
V10 -0.00052 -0.00383 -0.00329
V11 0.00076 0.00218 0.00203
V12 0.00002 0.00298 -0.00052
Ag1 -0.00052 0.00103 -0.00017
Ag2 -0.00043 0.00023 -0.00004
Ag3 0.00346 -0.00043 0.00275
Ag4 0.00158 -0.00578 0.00313
Au1 0.00054 0.00000 -0.00081
Au2 -0.00007 0.00150 -0.00378
Au3 0.02154 0.03788 -0.02621
Au4 -0.00035 0.00129 -0.00146
Tl1 -0.00079 0.00009 0.00028
Tl2 -0.00265 0.00110 -0.00043

Au3 moved by 0.00370 0.00543 -0.01348
O1 0.00150 0.00384 -0.00041
O2 0.00285 0.00277 0.00138
O3 -0.00024 0.00211 0.00072
O4 0.00026 0.00063 -0.00119
O5 -0.00139 0.00028 -0.00147
O6 0.00395 0.00061 0.00029
O7 0.00065 -0.00012 -0.00025
O8 -0.00240 -0.00160 -0.00076
O9 0.00084 -0.00021 0.00056
O10 0.00022 0.00055 -0.00159
O11 0.00090 0.00072 -0.00013
O12 0.00132 -0.00110 -0.00030
O13 0.00047 0.00027 -0.00045
O14 0.00130 0.00088 -0.00017
O15 0.00042 0.00270 0.00022
O16 0.01428 0.01634 -0.01082
O17 0.00114 -0.00003 -0.00067
O18 0.00166 -0.00135 0.00119
O19 -0.00060 -0.00230 0.00159
O20 -0.00429 -0.00205 -0.00150
O21 -0.00019 0.00213 0.00005
O22 0.00170 0.00234 0.00024
O23 0.00081 0.00156 0.00019
O24 0.00144 -0.00276 0.00284
O25 -0.00244 0.00015 -0.00168
O26 0.00132 0.00331 -0.00141
O27 0.00063 0.00148 0.00091
O28 0.00276 0.00121 0.00019
O29 0.00143 0.00036 -0.00395
O30 0.00625 -0.00181 0.00284
O31 0.00031 -0.00208 -0.00107
O32 0.00204 -0.00258 -0.00083
O33 -0.00041 0.00075 -0.00003
O34 0.01024 0.01740 -0.00882
O35 0.00044 -0.00017 -0.00001
O36 0.00027 -0.00036 -0.00094
K1 0.00006 -0.00056 -0.00060
K2 -0.00019 -0.00086 0.00043
V1 0.00163 -0.00086 0.00108
V2 -0.00440 -0.00473 -0.00247
V3 -0.00274 -0.00161 -0.00103
V4 -0.00181 -0.00107 0.00344
V5 0.00303 -0.00209 -0.00042
V6 -0.00392 -0.00075 -0.00053
V7 0.00151 0.00086 0.00084
V8 0.00173 -0.00082 0.00213
V9 -0.00373 -0.00415 -0.00407
V10 -0.00615 -0.00172 0.00113
V11 0.00103 0.00205 0.00182
V12 -0.00062 0.00430 0.00089
Ag1 0.00133 0.00063 -0.00255
Ag2 -0.00018 0.00032 -0.00011
Ag3 -0.00431 0.00142 -0.00365
Ag4 -0.00198 0.00547 -0.00074
Au1 0.00017 -0.00029 -0.00142
Au2 -0.00280 -0.00137 0.00422
Au3 -0.02444 -0.03652 0.02610
Au4 -0.00143 -0.00058 0.00202
Tl1 -0.00105 0.00003 0.00035
Tl2 -0.00018 -0.00089 -0.00159

Au4 moved by 0.01500 -0.00003 -0.00002
O1 0.00123 0.00256 -0.00006
O2 0.00184 0.00019 0.00030
O3 -0.00104 0.00082 0.00055
O4 0.00061 0.00124 0.00070
O5 -0.00406 -0.00231 0.00116
O6 0.00557 -0.00238 -0.00059
O7 0.00007 -0.00038 -0.00049
O8 -0.00330 -0.00248 -0.00095
O9 0.00014 -0.00059 0.00069
O10 0.07925 0.07353 0.03818
O11 -0.00003 0.00100 -0.00005
O12 0.00134 -0.00180 -0.00027
O13 -0.00178 0.00101 -0.00376
O14 0.00077 -0.00014 -0.00073
O15 0.00033 0.00164 -0.00053
O16 0.00016 -0.00035 -0.00008
O17 0.00119 -0.00005 -0.00377
O18 0.00227 -0.00087 0.00167
O19 -0.00055 -0.00204 0.00001
O20 -0.00480 -0.00229 -0.00256
O21 -0.00039 0.00207 -0.00097
O22 0.00080 0.00189 0.00150
O23 0.00059 0.00062 0.00083
O24 0.00060 -0.00123 0.00023
O25 -0.00602 -0.00174 0.00056
O26 0.00223 0.00304 -0.00054
O27 0.00055 0.00153 0.00086
O28 0.05782 0.06956 0.02918
O29 0.00059 -0.00121 -0.00172
O30 0.00482 -0.00252 0.00338
O31 0.00007 -0.00228 -0.00002
O32 -0.00026 -0.00493 -0.00252
O33 -0.00281 0.00039 -0.00013
O34 0.00063 0.00432 0.00117
O35 0.00313 0.00569 0.00246
O36 0.00857 -0.00211 0.00086
K1 -0.00063 0.00128 -0.00137
K2 -0.00013 -0.00030 0.00071
V1 0.00291 0.00087 0.00070
V2 -0.00432 0.01002 0.00251
V3 -0.00133 -0.00083 0.00006
V4 0.00058 0.00052 0.00127
V5 0.00405 -0.00094 0.00181
V6 -0.00506 -0.00196 -0.00030
V7 0.00289 0.00198 0.00248
V8 -0.00033 -0.00091 0.00186
V9 -0.00130 -0.00355 -0.00272
V10 -0.00374 -0.00169 -0.00328
V11 0.00529 -0.00392 -0.00074
V12 0.03968 0.00573 0.01229
Ag1 0.00053 0.00076 -0.00125
Ag2 0.00430 -0.00382 0.00873
Ag3 0.00651 0.00161 -0.00584
Ag4 -0.00234 -0.00002 0.00213
Au1 0.00008 -0.00019 -0.00081
Au2 -0.00211 -0.00064 0.00012
Au3 -0.00200 0.00001 0.00014
Au4 -0.19148 -0.14068 -0.08104
Tl1 -0.00070 -0.00156 -0.00056
Tl2 -0.00152 -0.00111 -0.00138

Au4 moved by -0.01500 0.00003 0.00002
O1 0.00231 0.00301 0.00164
O2 0.00398 0.00545 0.00267
O3 0.00011 0.00265 0.00110
O4 0.00057 0.00076 -0.00031
O5 -0.00168 0.00235 -0.00364
O6 0.00114 0.00303 0.00079
O7 0.00123 0.00008 0.00015
O8 -0.00178 -0.00087 -0.00052
O9 0.00149 0.00018 0.00034
O10 -0.07672 -0.06500 -0.03270
O11 0.00166 -0.00005 -0.00044
O12 0.00134 -0.00058 -0.00014
O13 0.00161 -0.00040 0.00483
O14 0.00183 0.00102 0.00035
O15 0.00054 0.00383 0.00110
O16 0.00081 -0.00063 0.00267
O17 0.00099 -0.00036 0.00336
O18 0.00113 -0.00148 0.00090
O19 -0.00064 -0.00241 0.00278
O20 -0.00317 -0.00112 -0.00071
O21 0.00024 0.00233 0.00157
O22 0.00115 0.00104 0.00098
O23 0.00090 0.00011 0.00146
O24 0.00090 -0.00152 0.00070
O25 0.00082 0.00183 -0.00348
O26 0.00068 0.00314 -0.00172
O27 0.00058 0.00247 0.00095
O28 -0.05839 -0.07480 -0.03037
O29 0.00168 -0.00108 -0.00107
O30 0.00301 -0.00229 0.00315
O31 0.00088 -0.00151 -0.00165
O32 0.00445 -0.00012 0.00088
O33 0.00194 0.00106 0.00018
O34 -0.00005 0.00186 0.00133
O35 -0.00286 -0.00423 -0.00171
O36 -0.00725 0.00022 -0.00221
K1 0.00071 -0.00249 0.00015
K2 0.00015 -0.00085 0.00028
V1 0.00064 -0.00232 0.00072
V2 -0.00250 -0.01851 -0.00900
V3 -0.00466 -0.00236 -0.00229
V4 -0.00280 -0.00097 0.00506
V5 0.00137 -0.00350 -0.00277
V6 -0.00271 -0.00020 -0.00437
V7 -0.00004 0.00109 -0.00070
V8 0.00011 0.00089 -0.00481
V9 -0.00543 -0.00552 -0.00496
V10 -0.00307 -0.00366 0.00118
V11 -0.00328 0.00802 0.00461
V12 -0.04019 0.00125 -0.01200
Ag1 0.00025 0.00091 -0.00148
Ag2 -0.00473 0.00433 -0.00853
Ag3 -0.00726 -0.00054 0.00476
Ag4 0.00193 -0.00019 0.00024
Au1 0.00061 -0.00011 -0.00144
Au2 -0.00072 0.00079 0.00027
Au3 -0.00084 0.00130 -0.00022
Au4 0.18944 0.14167 0.08152
Tl1 -0.00116 0.00171 0.00119
Tl2 -0.00126 0.00133 -0.00059

Au4 moved by -0.00061 0.01499 0.00003
O1 0.00128 0.00232 0.00041
O2 0.00190 0.00069 0.00059
O3 -0.00143 0.00074 0.00091
O4 0.00099 0.00152 0.00062
O5 -0.00473 -0.00464 0.00260
O6 0.00831 0.00357 0.00126
O7 -0.00072 -0.00146 -0.00129
O8 -0.00329 -0.00282 -0.00100
O9 0.00040 -0.00144 0.00141
O10 0.07037 0.09721 0.04198
O11 0.00075 0.00122 -0.00005
O12 0.00121 -0.00172 -0.00042
O13 -0.00095 0.00139 -0.00433
O14 0.00099 -0.00032 -0.00119
O15 -0.00017 0.00219 -0.00077
O16 0.00086 -0.00087 0.00113
O17 0.00160 -0.00040 -0.00690
O18 0.00198 -0.00100 0.00118
O19 -0.00063 -0.00217 -0.00014
O20 -0.00492 -0.00242 -0.00277
O21 -0.00016 0.00201 -0.00105
O22 0.00106 0.00231 0.00058
O23 0.00082 0.00132 0.00164
O24 0.00047 -0.00130 -0.00002
O25 -0.00533 -0.00217 0.00088
O26 0.00195 0.00169 -0.00178
O27 0.00020 0.00182 0.00052
O28 0.05594 0.11118 0.03773
O29 0.00053 -0.00154 -0.00201
O30 0.00494 -0.00303 0.00350
O31 0.00021 -0.00290 -0.00002
O32 0.00093 -0.00405 -0.00196
O33 -0.00214 -0.00100 -0.00143
O34 0.00062 0.00395 0.00164
O35 -0.00279 0.00461 0.00053
O36 -0.00194 -0.00150 -0.00038
K1 -0.00005 0.00297 -0.00138
K2 -0.00023 -0.00012 0.00096
V1 0.00373 0.00203 0.00021
V2 -0.01075 0.03537 0.01353
V3 -0.00153 -0.00001 -0.00038
V4 0.00011 0.00087 0.00100
V5 0.00502 -0.00103 0.00321
V6 -0.00532 -0.00270 0.00159
V7 0.00278 0.00182 0.00321
V8 -0.00090 -0.00140 0.00118
V9 -0.00192 -0.00341 -0.00275
V10 -0.00350 0.00025 -0.00468
V11 -0.00005 0.00664 0.00174
V12 0.02607 0.00787 0.00966
Ag1 0.00058 0.00067 -0.00131
Ag2 0.00115 -0.00311 0.00056
Ag3 0.00414 -0.00165 -0.00352
Ag4 -0.00488 0.00109 0.00656
Au1 -0.00006 -0.00020 -0.00094
Au2 -0.00250 -0.00079 0.00103
Au3 -0.00203 -0.00044 0.00035
Au4 -0.13493 -0.24578 -0.09917
Tl1 -0.00111 -0.00140 -0.00062
Tl2 -0.00300 -0.00045 -0.00162

Au4 moved by 0.00061 -0.01499 -0.00003
O1 0.00226 0.00326 0.00114
O2 0.00394 0.00496 0.00238
O3 0.00050 0.00274 0.00076
O4 0.00019 0.00048 -0.00021
O5 -0.00104 0.00460 -0.00505
O6 -0.00159 -0.00278 -0.00099
O7 0.00201 0.00114 0.00095
O8 -0.00179 -0.00053 -0.00047
O9 0.00123 0.00101 -0.00036
O10 -0.06422 -0.08817 -0.03534
O11 0.00087 -0.00026 -0.00043
O12 0.00146 -0.00065 0.00000
O13 0.00078 -0.00077 0.00531
O14 0.00160 0.00118 0.00079
O15 0.00105 0.00325 0.00131
O16 0.00007 -0.00009 0.00142
O17 0.00059 -0.00003 0.00641
O18 0.00142 -0.00135 0.00139
O19 -0.00056 -0.00228 0.00290
O20 -0.00305 -0.00100 -0.00052
O21 0.00000 0.00239 0.00162
O22 0.00091 0.00062 0.00187
O23 0.00066 -0.00057 0.00066
O24 0.00102 -0.00144 0.00095
O25 0.00011 0.00221 -0.00373
O26 0.00107 0.00444 -0.00043
O27 0.00093 0.00217 0.00129
O28 -0.06049 -0.11742 -0.04040
O29 0.00175 -0.00076 -0.00080
O30 0.00289 -0.00179 0.00303
O31 0.00075 -0.00091 -0.00164
O32 0.00324 -0.00102 0.00030
O33 0.00122 0.00244 0.00146
O34 -0.00003 0.00223 0.00089
O35 0.00336 -0.00308 0.00035
O36 0.00279 -0.00001 -0.00095
K1 0.00013 -0.00421 0.00016
K2 0.00024 -0.00102 0.00004
V1 -0.00016 -0.00346 0.00119
V2 0.00396 -0.04317 -0.01972
V3 -0.00445 -0.00318 -0.00186
V4 -0.00232 -0.00133 0.00529
V5 0.00041 -0.00336 -0.00411
V6 -0.00248 0.00054 -0.00620
V7 0.00008 0.00126 -0.00137
V8 0.00070 0.00135 -0.00407
V9 -0.00479 -0.00563 -0.00490
V10 -0.00330 -0.00557 0.00255
V11 0.00198 -0.00249 0.00209
V12 -0.02629 -0.00082 -0.00929
Ag1 0.00020 0.00098 -0.00142
Ag2 -0.00174 0.00366 -0.00068
Ag3 -0.00505 0.00261 0.00255
Ag4 0.00455 -0.00134 -0.00429
Au1 0.00075 -0.00009 -0.00130
Au2 -0.00033 0.00093 -0.00066
Au3 -0.00081 0.00177 -0.00045
Au4 0.13341 0.24616 0.09981
Tl1 -0.00075 0.00153 0.00124
Tl2 0.00016 0.00070 -0.00040

Au4 moved by -0.00370 -0.00543 0.01348
O1 0.00176 0.00267 0.00138
O2 0.00310 0.00326 0.00175
O3 -0.00035 0.00224 0.00086
O4 -0.00065 -0.00029 0.00058
O5 -0.00226 -0.00084 0.00071
O6 0.00251 -0.00005 0.00188
O7 0.00076 0.00002 -0.00007
O8 -0.00236 -0.00147 -0.00068
O9 0.00089 -0.00014 0.00052
O10 -0.01202 -0.01279 0.01153
O11 0.00068 0.00084 0.00014
O12 0.00146 -0.00150 0.00008
O13 0.00012 -0.00062 0.00168
O14 0.00164 0.00066 -0.00003
O15 -0.00002 0.00274 0.00064
O16 0.00247 0.00023 0.00478
O17 -0.00012 -0.00085 0.00228
O18 0.00141 -0.00161 0.00124
O19 -0.00060 -0.00235 0.00176
O20 -0.00395 -0.00158 -0.00154
O21 0.00008 0.00232 0.00046
O22 0.00101 0.00204 0.00374
O23 0.00052 -0.00027 0.00091
O24 0.00071 -0.00131 0.00051
O25 -0.00295 0.00016 -0.00027
O26 0.00081 0.00327 -0.00128
O27 0.00095 0.00164 0.00119
O28 -0.00800 -0.01749 0.01499
O29 0.00096 -0.00143 -0.00061
O30 0.00402 -0.00231 0.00351
O31 0.00048 -0.00181 -0.00108
O32 0.00231 -0.00230 -0.00084
O33 -0.00014 0.00074 0.00029
O34 -0.00059 0.00111 0.00219
O35 0.00031 -0.00100 0.00157
O36 0.00042 0.00004 -0.00335
K1 -0.00008 -0.00130 -0.00058
K2 0.00006 -0.00071 0.00045
V1 0.00181 -0.00118 0.00087
V2 -0.00260 -0.00516 -0.00810
V3 -0.00334 -0.00177 -0.00123
V4 -0.00119 -0.00062 0.00217
V5 0.00239 -0.00258 -0.00106
V6 -0.00276 0.00030 -0.00370
V7 0.00096 0.00130 0.00062
V8 -0.00017 0.00095 -0.00233
V9 -0.00357 -0.00435 -0.00389
V10 -0.00336 -0.00259 -0.00270
V11 0.00088 0.00297 0.00204
V12 -0.00303 0.00520 -0.00436
Ag1 0.00026 0.00080 -0.00135
Ag2 0.00229 -0.00089 0.00250
Ag3 -0.00326 0.00035 0.00112
Ag4 -0.00180 0.00115 0.00302
Au1 0.00038 -0.00023 -0.00125
Au2 -0.00033 0.00076 -0.00267
Au3 -0.00136 0.00074 -0.00226
Au4 0.02413 0.03418 -0.02760
Tl1 -0.00103 0.00106 0.00007
Tl2 -0.00067 -0.00030 -0.00117

Au4 moved by 0.00370 0.00543 -0.01348
O1 0.00179 0.00290 0.00021
O2 0.00274 0.00241 0.00124
O3 -0.00057 0.00125 0.00080
O4 0.00181 0.00226 -0.00016
O5 -0.00353 0.00077 -0.00311
O6 0.00425 0.00060 -0.00171
O7 0.00054 -0.00032 -0.00025
O8 -0.00272 -0.00187 -0.00079
O9 0.00076 -0.00029 0.00053
O10 0.01241 0.01629 -0.00835
O11 0.00095 0.00011 -0.00062
O12 0.00121 -0.00088 -0.00048
O13 -0.00028 0.00122 -0.00058
O14 0.00096 0.00022 -0.00036
O15 0.00091 0.00273 -0.00007
O16 -0.00154 -0.00122 -0.00228
O17 0.00230 0.00042 -0.00282
O18 0.00199 -0.00074 0.00133
O19 -0.00060 -0.00211 0.00102
O20 -0.00402 -0.00183 -0.00174
O21 -0.00022 0.00207 0.00014
O22 0.00095 0.00091 -0.00120
O23 0.00097 0.00101 0.00139
O24 0.00078 -0.00143 0.00042
O25 -0.00219 -0.00006 -0.00267
O26 0.00217 0.00288 -0.00097
O27 0.00019 0.00234 0.00062
O28 0.00957 0.01708 -0.01396
O29 0.00130 -0.00087 -0.00219
O30 0.00382 -0.00251 0.00302
O31 0.00047 -0.00200 -0.00059
O32 0.00185 -0.00278 -0.00082
O33 -0.00076 0.00069 -0.00028
O34 0.00120 0.00511 0.00031
O35 0.00031 0.00248 -0.00072
O36 0.00042 -0.00168 0.00198
K1 0.00017 0.00012 -0.00065
K2 -0.00005 -0.00044 0.00054
V1 0.00175 -0.00028 0.00055
V2 -0.00427 -0.00310 0.00168
V3 -0.00266 -0.00142 -0.00103
V4 -0.00105 0.00016 0.00413
V5 0.00305 -0.00185 0.00011
V6 -0.00503 -0.00246 -0.00093
V7 0.00188 0.00176 0.00120
V8 -0.00004 -0.00099 -0.00062
V9 -0.00314 -0.00468 -0.00376
V10 -0.00344 -0.00272 0.00056
V11 0.00096 0.00133 0.00183
V12 0.00279 0.00195 0.00477
Ag1 0.00052 0.00086 -0.00138
Ag2 -0.00276 0.00147 -0.00259
Ag3 0.00232 0.00060 -0.00203
Ag4 0.00141 -0.00143 -0.00066
Au1 0.00031 -0.00006 -0.00099
Au2 -0.00248 -0.00060 0.00299
Au3 -0.00147 0.00059 0.00218
Au4 -0.02604 -0.03349 0.02811
Tl1 -0.00082 -0.00092 0.00052
Tl2 -0.00213 0.00049 -0.00078

Tl1 moved by 0.01500 -0.00003 -0.00002
O1 0.00091 0.00160 0.00307
O2 0.00150 0.00188 0.00094
O3 -0.00045 0.00662 0.00145
O4 0.00617 0.00032 0.00139
O5 -0.00516 -0.00150 0.00042
O6 -0.00495 -0.00045 0.00092
O7 -0.00226 0.00180 -0.00117
O8 -0.00048 -0.00080 -0.00028
O9 -0.00022 -0.00009 0.00079
O10 -0.00148 0.00337 0.00230
O11 0.00927 -0.00385 -0.00463
O12 -0.00022 0.00007 0.00032
O13 -0.00031 0.00041 0.00023
O14 0.00005 -0.00079 -0.00125
O15 -0.00085 0.01476 0.00458
O16 0.00165 -0.00015 0.00180
O17 -0.00358 -0.00146 -0.00094
O18 -0.00618 0.00248 -0.00087
O19 -0.00435 -0.00317 0.00379
O20 -0.00129 0.00000 0.00145
O21 -0.00086 0.00296 0.00074
O22 0.00005 0.00398 0.00162
O23 0.00058 0.00098 0.00181
O24 0.00054 -0.00115 0.00027
O25 -0.00183 0.00022 -0.00403
O26 0.00049 0.00245 -0.00167
O27 0.00086 0.00091 0.00085
O28 0.00352 -0.00027 0.00152
O29 0.00053 -0.00066 -0.00519
O30 0.00425 -0.00237 0.00304
O31 -0.00049 -0.00100 -0.00312
O32 0.00166 -0.00300 -0.00114
O33 -0.00041 0.00104 -0.00080
O34 0.00017 0.00300 0.00097
O35 0.00241 -0.00179 -0.00008
O36 -0.00086 -0.00168 -0.00158
K1 -0.00035 -0.00039 -0.00081
K2 -0.00103 0.00097 0.00097
V1 0.00453 -0.01029 0.00141
V2 0.01143 -0.00164 -0.00346
V3 -0.00030 -0.00283 -0.00187
V4 -0.01091 0.01274 0.00519
V5 0.01301 -0.01966 -0.01150
V6 0.01363 -0.00130 0.00771
V7 0.00321 0.00136 0.00146
V8 -0.00055 -0.00107 -0.00352
V9 -0.00248 -0.00322 -0.00305
V10 -0.00327 -0.00239 0.00001
V11 0.00231 0.00350 0.00368
V12 -0.00581 0.00568 0.00116
Ag1 0.00106 0.00064 -0.00092
Ag2 0.00499 0.00181 0.00024
Ag3 0.00163 0.00080 0.00126
Ag4 -0.00019 -0.00046 0.00086
Au1 -0.00074 0.00030 -0.00127
Au2 -0.00040 -0.00266 0.00061
Au3 -0.00146 0.00042 0.00000
Au4 -0.00066 0.00017 0.00013
Tl1 -0.02283 -0.00764 -0.00289
Tl2 -0.00322 0.00053 -0.00285

Tl1 moved by -0.01500 0.00003 0.00002
O1 0.00261 0.00395 -0.00147
O2 0.00430 0.00374 0.00202
O3 -0.00061 -0.00303 0.00012
O4 -0.00500 0.00165 -0.00099
O5 -0.00064 0.00144 -0.00272
O6 0.01199 0.00103 -0.00068
O7 0.00352 -0.00218 0.00087
O8 -0.00460 -0.00255 -0.00120
O9 0.00184 -0.00035 0.00026
O10 0.00204 0.00012 0.00064
O11 -0.00776 0.00449 0.00421
O12 0.00291 -0.00247 -0.00074
O13 0.00011 0.00018 0.00082
O14 0.00256 0.00165 0.00085
O15 0.00132 -0.00941 -0.00385
O16 -0.00074 -0.00083 0.00075
O17 0.00576 0.00106 0.00037
O18 0.00958 -0.00478 0.00352
O19 0.00318 -0.00127 -0.00106
O20 -0.00674 -0.00346 -0.00477
O21 0.00070 0.00142 -0.00016
O22 0.00192 -0.00095 0.00087
O23 0.00090 -0.00025 0.00048
O24 0.00096 -0.00160 0.00067
O25 -0.00338 -0.00015 0.00106
O26 0.00249 0.00369 -0.00058
O27 0.00025 0.00311 0.00095
O28 -0.00185 -0.00033 -0.00035
O29 0.00174 -0.00163 0.00237
O30 0.00360 -0.00245 0.00350
O31 0.00145 -0.00281 0.00144
O32 0.00253 -0.00205 -0.00051
O33 -0.00048 0.00040 0.00081
O34 0.00042 0.00321 0.00158
O35 -0.00171 0.00284 0.00074
O36 0.00182 0.00006 0.00021
K1 0.00044 -0.00079 -0.00041
K2 0.00102 -0.00212 0.00003
V1 -0.00091 0.00887 -0.00005
V2 -0.01839 -0.00631 -0.00296
V3 -0.00564 -0.00029 -0.00036
V4 0.00874 -0.01310 0.00113
V5 -0.00766 0.01556 0.01078
V6 -0.02133 -0.00089 -0.01217
V7 -0.00036 0.00171 0.00037
V8 0.00039 0.00107 0.00059
V9 -0.00425 -0.00585 -0.00459
V10 -0.00353 -0.00294 -0.00222
V11 -0.00045 0.00076 0.00021
V12 0.00517 0.00181 -0.00064
Ag1 -0.00028 0.00102 -0.00181
Ag2 -0.00566 -0.00131 -0.00040
Ag3 -0.00261 0.00015 -0.00221
Ag4 -0.00022 0.00028 0.00158
Au1 0.00144 -0.00060 -0.00098
Au2 -0.00238 0.00265 -0.00018
Au3 -0.00138 0.00090 -0.00008
Au4 -0.00112 0.00050 0.00038
Tl1 0.02155 0.00785 0.00307
Tl2 0.00044 -0.00037 0.00091

Tl1 moved by -0.00061 0.01499 0.00003
O1 -0.00051 -0.00183 0.00544
O2 0.00125 0.00046 0.00042
O3 0.00106 -0.00254 0.00029
O4 0.00596 0.00059 0.00251
O5 -0.00333 -0.00141 0.00103
O6 -0.00480 0.00117 0.00031
O7 0.00226 -0.00179 -0.00199
O8 -0.00293 -0.00654 -0.00087
O9 -0.00048 -0.00277 -0.00006
O10 -0.00048 0.00539 0.00292
O11 0.01141 -0.00700 -0.00619
O12 0.00223 -0.00375 -0.00060
O13 -0.00022 -0.00003 -0.00233
O14 0.00022 -0.00066 -0.00129
O15 0.00013 0.00352 -0.00013
O16 0.00119 -0.00089 0.00146
O17 0.00087 -0.00008 -0.00140
O18 -0.00308 0.00290 0.00237
O19 -0.00064 -0.00253 -0.00051
O20 -0.00263 -0.00278 -0.00371
O21 -0.00025 0.00105 0.00028
O22 -0.00037 0.00584 0.00208
O23 0.00067 0.00111 0.00211
O24 0.00065 -0.00180 0.00024
O25 -0.00351 -0.00201 -0.00720
O26 0.00035 0.00154 -0.00220
O27 0.00052 0.00199 0.00118
O28 0.00331 0.00001 0.00008
O29 0.00105 -0.00100 -0.00267
O30 0.00402 -0.00269 0.00321
O31 0.00098 -0.00418 0.00105
O32 0.00167 -0.00378 -0.00187
O33 -0.00089 0.00023 -0.00172
O34 0.00031 0.00415 0.00199
O35 0.00204 -0.00127 -0.00081
O36 -0.00023 -0.00201 -0.00177
K1 0.00007 0.00093 -0.00031
K2 0.00107 0.00413 0.00247
V1 -0.00301 0.01203 0.00011
V2 0.00718 -0.00469 -0.00370
V3 -0.00078 0.00382 0.00011
V4 -0.00624 0.03318 0.00682
V5 -0.00210 0.00005 0.00413
V6 0.00596 -0.00628 0.00167
V7 0.00283 0.00305 0.00275
V8 -0.00051 0.00135 -0.00351
V9 -0.00212 -0.00373 -0.00308
V10 -0.00391 -0.00236 -0.00238
V11 0.00416 0.00591 0.00515
V12 -0.00370 0.01014 0.01069
Ag1 0.00026 0.00057 -0.00206
Ag2 0.00154 -0.00119 -0.00012
Ag3 -0.00052 -0.00137 -0.00102
Ag4 -0.00031 0.00022 0.00169
Au1 -0.00010 -0.00047 0.00019
Au2 -0.00485 -0.00014 -0.00213
Au3 -0.00162 0.00038 -0.00018
Au4 -0.00253 -0.00117 0.00031
Tl1 -0.00766 -0.02991 -0.00483
Tl2 -0.00094 -0.00102 -0.00439

Tl1 moved by 0.00061 -0.01499 -0.00003
O1 0.00409 0.00745 -0.00393
O2 0.00455 0.00518 0.00254
O3 -0.00210 0.00617 0.00128
O4 -0.00491 0.00137 -0.00216
O5 -0.00245 0.00137 -0.00335
O6 0.01185 -0.00049 -0.00011
O7 -0.00097 0.00148 0.00159
O8 -0.00206 0.00319 -0.00055
O9 0.00214 0.00235 0.00112
O10 0.00101 -0.00190 -0.00001
O11 -0.01027 0.00760 0.00593
O12 0.00046 0.00136 0.00019
O13 0.00002 0.00062 0.00345
O14 0.00240 0.00155 0.00091
O15 0.00066 0.00206 0.00076
O16 -0.00030 -0.00009 0.00107
O17 0.00133 -0.00028 0.00083
O18 0.00662 -0.00525 0.00035
O19 -0.00055 -0.00192 0.00331
O20 -0.00530 -0.00060 0.00043
O21 0.00011 0.00335 0.00030
O22 0.00236 -0.00288 0.00043
O23 0.00082 -0.00038 0.00017
O24 0.00086 -0.00094 0.00070
O25 -0.00166 0.00213 0.00434
O26 0.00264 0.00462 -0.00003
O27 0.00059 0.00202 0.00064
O28 -0.00172 -0.00061 0.00110
O29 0.00121 -0.00131 -0.00009
O30 0.00383 -0.00213 0.00334
O31 -0.00002 0.00037 -0.00269
O32 0.00253 -0.00125 0.00025
O33 0.00002 0.00121 0.00176
O34 0.00028 0.00205 0.00056
O35 -0.00135 0.00243 0.00155
O36 0.00122 0.00034 0.00039
K1 0.00003 -0.00211 -0.00092
K2 -0.00104 -0.00522 -0.00141
V1 0.00643 -0.01345 0.00120
V2 -0.01420 -0.00339 -0.00266
V3 -0.00520 -0.00699 -0.00234
V4 0.00405 -0.03428 -0.00052
V5 0.00753 -0.00467 -0.00507
V6 -0.01385 0.00408 -0.00634
V7 0.00000 0.00000 -0.00096
V8 0.00036 -0.00139 0.00063
V9 -0.00462 -0.00535 -0.00463
V10 -0.00290 -0.00296 0.00015
V11 -0.00239 -0.00163 -0.00130
V12 0.00314 -0.00278 -0.01040
Ag1 0.00051 0.00109 -0.00067
Ag2 -0.00216 0.00179 -0.00002
Ag3 -0.00047 0.00233 0.00009
Ag4 -0.00009 -0.00040 0.00075
Au1 0.00081 0.00017 -0.00244
Au2 0.00220 0.00021 0.00262
Au3 -0.00122 0.00095 0.00011
Au4 0.00076 0.00188 0.00024
Tl1 0.00618 0.03076 0.00519
Tl2 -0.00182 0.00118 0.00242

Tl1 moved by -0.00370 -0.00543 0.01348
O1 0.00294 0.00489 -0.00215
O2 0.00410 0.00411 0.00255
O3 -0.00364 0.00976 0.00299
O4 -0.00278 0.00112 -0.00045
O5 -0.00249 0.00127 -0.00352
O6 0.01122 -0.00029 0.00090
O7 -0.00055 -0.00216 0.00589
O8 -0.00120 0.00151 0.00064
O9 0.00087 0.00063 0.00242
O10 0.00062 0.00083 0.00170
O11 -0.00876 0.00530 0.00656
O12 0.00029 0.00089 0.00021
O13 0.00055 0.00078 -0.00382
O14 0.00028 -0.00079 -0.00116
O15 0.00179 -0.00632 -0.00082
O16 0.00015 -0.00066 0.00073
O17 0.00152 -0.00199 0.00439
O18 -0.00362 0.00281 0.00404
O19 -0.00026 -0.00197 -0.00143
O20 -0.00446 -0.00360 -0.00335
O21 0.00038 0.00191 -0.00073
O22 0.00107 0.00300 0.00180
O23 0.00091 -0.00040 -0.00039
O24 0.00079 -0.00206 -0.00034
O25 -0.00451 -0.00259 0.00576
O26 0.00129 0.00303 -0.00147
O27 -0.00031 0.00316 -0.00019
O28 0.00324 -0.00051 0.00065
O29 0.00127 -0.00029 -0.00488
O30 0.00333 -0.00179 0.00219
O31 0.00018 -0.00045 -0.00357
O32 0.00196 -0.00307 -0.00160
O33 -0.00123 0.00031 -0.00080
O34 0.00009 0.00394 0.00087
O35 0.00476 -0.00774 0.00041
O36 0.00116 -0.00198 -0.00030
K1 -0.00018 -0.00112 -0.00085
K2 0.00008 -0.00087 -0.00068
V1 0.00634 -0.01285 -0.00382
V2 -0.01384 -0.00485 -0.00732
V3 -0.00386 -0.00413 -0.00257
V4 0.00487 -0.02081 -0.00536
V5 -0.00352 0.01144 0.00229
V6 0.00808 -0.00145 0.00165
V7 0.00237 0.00288 0.00351
V8 -0.00127 0.00003 0.00314
V9 -0.00327 -0.00567 -0.00036
V10 -0.00238 -0.00450 0.00298
V11 0.00108 0.00298 0.00084
V12 -0.00356 0.01990 0.00581
Ag1 0.00063 0.00055 -0.00045
Ag2 -0.00273 -0.00009 -0.00190
Ag3 0.00157 0.00106 0.00096
Ag4 -0.00024 0.00048 0.00212
Au1 -0.00073 -0.00041 0.00083
Au2 -0.00039 -0.00013 0.00077
Au3 -0.00119 0.00077 -0.00001
Au4 -0.00114 0.00008 -0.00049
Tl1 0.00485 0.00867 -0.02054
Tl2 -0.00252 -0.00256 0.00581

Tl1 moved by 0.00370 0.00543 -0.01348
O1 0.00059 0.00067 0.00376
O2 0.00171 0.00152 0.00040
O3 0.00269 -0.00630 -0.00142
O4 0.00385 0.00085 0.00082
O5 -0.00329 -0.00132 0.00119
O6 -0.00419 0.00093 -0.00070
O7 0.00182 0.00184 -0.00628
O8 -0.00389 -0.00488 -0.00214
O9 0.00076 -0.00106 -0.00139
O10 -0.00008 0.00265 0.00121
O11 0.01009 -0.00471 -0.00696
O12 0.00241 -0.00330 -0.00063
O13 -0.00075 -0.00020 0.00497
O14 0.00234 0.00169 0.00079
O15 -0.00109 0.01178 0.00147
O16 0.00076 -0.00032 0.00182
O17 0.00070 0.00163 -0.00498
O18 0.00723 -0.00502 -0.00123
O19 -0.00091 -0.00248 0.00423
O20 -0.00352 0.00018 0.00008
O21 -0.00053 0.00248 0.00133
O22 0.00092 0.00000 0.00071
O23 0.00057 0.00116 0.00271
O24 0.00071 -0.00068 0.00129
O25 -0.00066 0.00271 -0.00878
O26 0.00169 0.00312 -0.00078
O27 0.00146 0.00082 0.00201
O28 -0.00168 -0.00008 0.00051
O29 0.00099 -0.00203 0.00216
O30 0.00449 -0.00303 0.00434
O31 0.00078 -0.00337 0.00192
O32 0.00225 -0.00196 -0.00003
O33 0.00037 0.00115 0.00082
O34 0.00049 0.00226 0.00167
O35 -0.00418 0.00897 0.00017
O36 -0.00019 0.00032 -0.00109
K1 0.00027 -0.00006 -0.00036
K2 -0.00008 -0.00030 0.00168
V1 -0.00281 0.01152 0.00529
V2 0.00681 -0.00321 0.00101
V3 -0.00211 0.00100 0.00034
V4 -0.00696 0.02025 0.01167
V5 0.00894 -0.01582 -0.00319
V6 -0.01596 -0.00079 -0.00635
V7 0.00044 0.00016 -0.00173
V8 0.00113 -0.00006 -0.00612
V9 -0.00348 -0.00338 -0.00734
V10 -0.00439 -0.00082 -0.00520
V11 0.00074 0.00131 0.00308
V12 0.00306 -0.01280 -0.00542
Ag1 0.00014 0.00111 -0.00230
Ag2 0.00210 0.00065 0.00175
Ag3 -0.00259 -0.00012 -0.00190
Ag4 -0.00015 -0.00066 0.00032
Au1 0.00143 0.00011 -0.00308
Au2 -0.00241 0.00025 -0.00038
Au3 -0.00165 0.00056 -0.00006
Au4 -0.00063 0.00062 0.00105
Tl1 -0.00634 -0.00824 0.02125
Tl2 -0.00020 0.00281 -0.00794

Tl2 moved by 0.01500 -0.00003 -0.00002
O1 0.00180 0.00290 0.00095
O2 0.00160 0.00177 0.00061
O3 -0.00301 0.00813 0.00554
O4 0.00151 0.00124 0.00052
O5 -0.00668 -0.00150 -0.00188
O6 -0.00181 0.00056 -0.00264
O7 -0.00210 -0.00068 0.00205
O8 -0.00057 0.00008 0.00137
O9 0.00005 0.00052 0.00088
O10 -0.00070 0.00270 0.00107
O11 0.00076 0.00093 -0.00006
O12 0.00120 -0.00119 -0.00042
O13 0.00065 0.00056 -0.00061
O14 0.00048 0.00015 -0.00057
O15 0.00060 0.00225 -0.00010
O16 0.00375 -0.00030 0.00238
O17 0.00031 0.00043 -0.00357
O18 0.00136 -0.00095 0.00120
O19 -0.00106 0.00011 -0.00308
O20 -0.00330 -0.00175 -0.00158
O21 0.00004 0.00267 -0.00008
O22 0.00063 0.00155 0.00069
O23 0.00406 -0.00171 0.00339
O24 -0.00105 -0.00147 0.00005
O25 -0.00320 -0.00011 -0.00032
O26 0.00000 0.00236 -0.00171
O27 0.00553 0.00909 0.00840
O28 0.00508 0.00002 0.00185
O29 -0.00255 -0.00235 -0.00049
O30 -0.00177 -0.00375 0.00374
O31 -0.00403 -0.00079 0.00002
O32 0.00614 0.00096 0.00097
O33 -0.00137 0.00159 0.00054
O34 -0.00077 0.00351 0.00169
O35 0.00541 -0.00223 -0.00073
O36 -0.00061 0.00024 -0.00024
K1 -0.00106 0.00095 -0.00012
K2 -0.00040 -0.00060 0.00027
V1 0.00856 -0.01121 -0.00676
V2 0.00670 -0.00286 0.00440
V3 -0.00144 -0.00157 -0.00077
V4 -0.00155 -0.00151 0.00160
V5 0.00231 -0.00187 0.00070
V6 -0.00267 -0.00161 -0.00074
V7 0.00241 0.00155 0.00188
V8 -0.00677 0.00260 -0.00153
V9 0.00304 -0.02646 -0.00492
V10 0.01181 0.00153 -0.00091
V11 0.00343 0.00062 0.00134
V12 -0.00647 0.00915 0.00004
Ag1 0.00401 0.00236 0.00145
Ag2 0.00018 0.00009 0.00047
Ag3 0.00350 0.00172 -0.00014
Ag4 0.00002 -0.00088 0.00108
Au1 -0.00135 0.00099 -0.00221
Au2 -0.00122 0.00005 0.00040
Au3 -0.00008 -0.00006 -0.00138
Au4 -0.00104 -0.00126 0.00043
Tl1 -0.00273 0.00043 -0.00135
Tl2 -0.02557 0.00233 -0.01300

Tl2 moved by -0.01500 0.00003 0.00002
O1 0.00175 0.00268 0.00056
O2 0.00420 0.00385 0.00234
O3 0.00187 -0.00471 -0.00381
O4 -0.00034 0.00075 -0.00012
O5 0.00088 0.00145 -0.00050
O6 0.00889 -0.00002 0.00287
O7 0.00337 0.00035 -0.00244
O8 -0.00454 -0.00347 -0.00286
O9 0.00158 -0.00096 0.00016
O10 0.00126 0.00077 0.00183
O11 0.00086 0.00000 -0.00044
O12 0.00148 -0.00120 0.00000
O13 -0.00089 0.00000 0.00173
O14 0.00213 0.00072 0.00018
O15 0.00027 0.00323 0.00066
O16 -0.00276 -0.00069 0.00018
O17 0.00188 -0.00081 0.00302
O18 0.00205 -0.00139 0.00138
O19 -0.00013 -0.00457 0.00585
O20 -0.00468 -0.00168 -0.00171
O21 -0.00021 0.00171 0.00066
O22 0.00132 0.00143 0.00181
O23 -0.00249 0.00227 -0.00120
O24 0.00253 -0.00124 0.00091
O25 -0.00199 0.00018 -0.00263
O26 0.00297 0.00377 -0.00055
O27 -0.00486 -0.00469 -0.00704
O28 -0.00342 -0.00060 -0.00066
O29 0.00480 0.00004 -0.00227
O30 0.00962 -0.00106 0.00281
O31 0.00499 -0.00306 -0.00167
O32 -0.00195 -0.00600 -0.00262
O33 0.00047 -0.00015 -0.00053
O34 0.00140 0.00272 0.00087
O35 -0.00483 0.00316 0.00153
O36 0.00158 -0.00190 -0.00115
K1 0.00113 -0.00214 -0.00111
K2 0.00041 -0.00054 0.00074
V1 -0.00504 0.00994 0.00827
V2 -0.01381 -0.00515 -0.01066
V3 -0.00451 -0.00156 -0.00143
V4 -0.00067 0.00108 0.00477
V5 0.00316 -0.00257 -0.00159
V6 -0.00512 -0.00061 -0.00389
V7 0.00047 0.00148 -0.00009
V8 0.00649 -0.00239 -0.00131
V9 -0.00980 0.01755 -0.00278
V10 -0.01847 -0.00675 -0.00130
V11 -0.00158 0.00368 0.00256
V12 0.00588 -0.00171 0.00038
Ag1 -0.00324 -0.00071 -0.00422
Ag2 -0.00078 0.00046 -0.00061
Ag3 -0.00451 -0.00080 -0.00079
Ag4 -0.00043 0.00069 0.00136
Au1 0.00202 -0.00128 -0.00004
Au2 -0.00162 0.00010 -0.00005
Au3 -0.00267 0.00129 0.00121
Au4 -0.00078 0.00191 0.00015
Tl1 0.00093 -0.00032 0.00193
Tl2 0.02344 -0.00249 0.01142

Tl2 moved by -0.00061 0.01499 0.00003
O1 0.00202 0.00280 -0.00322
O2 0.00206 0.00202 0.00058
O3 0.00010 0.00360 -0.00008
O4 0.00114 0.00071 0.00012
O5 -0.00297 0.00083 -0.00350
O6 0.00154 0.00157 0.00112
O7 0.00132 -0.00055 -0.00153
O8 -0.00109 -0.00269 -0.00254
O9 0.00073 -0.00118 0.00000
O10 -0.00044 0.00415 0.00217
O11 0.00072 0.00073 -0.00012
O12 0.00128 -0.00159 -0.00062
O13 -0.00157 -0.00279 -0.00144
O14 0.00037 -0.00118 -0.00097
O15 -0.00016 0.00333 0.00091
O16 0.00382 -0.00050 0.00142
O17 0.00119 -0.00050 0.00009
O18 0.00238 -0.00128 0.00210
O19 -0.00037 -0.00539 0.00562
O20 -0.00416 -0.00306 -0.00172
O21 -0.00086 0.00128 -0.00119
O22 0.00123 0.00242 0.00222
O23 0.00535 -0.00371 0.00326
O24 0.00053 -0.00292 -0.00028
O25 -0.00432 -0.00339 0.00098
O26 0.00028 0.00136 -0.00208
O27 -0.00210 -0.00186 -0.00488
O28 0.00421 -0.00123 0.00208
O29 0.00208 -0.00213 0.00073
O30 -0.00221 -0.00167 0.00257
O31 0.00263 -0.00284 -0.00366
O32 0.00190 -0.00917 -0.00093
O33 -0.00105 -0.00181 -0.00010
O34 -0.00071 0.00671 0.00232
O35 0.00520 -0.00795 -0.00074
O36 0.00095 -0.00262 -0.00114
K1 0.00152 0.00354 0.00197
K2 0.00001 -0.00007 0.00113
V1 -0.00161 -0.00040 0.00510
V2 -0.00071 -0.00718 -0.00174
V3 -0.00172 -0.00007 0.00101
V4 -0.00189 0.00063 0.00344
V5 0.00379 -0.00150 -0.00187
V6 -0.00506 -0.00027 -0.00488
V7 0.00403 0.00591 0.00283
V8 -0.00534 0.01370 0.01018
V9 -0.01325 0.01546 -0.00505
V10 0.00512 -0.00535 0.00054
V11 0.00262 0.00625 0.00338
V12 -0.00372 0.02766 0.00111
Ag1 0.00010 -0.00183 -0.00227
Ag2 -0.00039 0.00007 -0.00058
Ag3 0.00073 -0.00070 -0.00086
Ag4 -0.00063 0.00124 0.00157
Au1 0.00063 0.00179 -0.00370
Au2 -0.00170 -0.00028 -0.00002
Au3 -0.00328 -0.00066 0.00006
Au4 -0.00208 -0.00021 -0.00073
Tl1 -0.00039 -0.00102 -0.00290
Tl2 0.00221 -0.02615 -0.00519

Tl2 moved by 0.00061 -0.01499 -0.00003
O1 0.00153 0.00278 0.00481
O2 0.00375 0.00363 0.00239
O3 -0.00110 -0.00004 0.00180
O4 0.00001 0.00128 0.00027
O5 -0.00280 -0.00084 0.00113
O6 0.00563 -0.00102 -0.00079
O7 -0.00005 0.00022 0.00121
O8 -0.00394 -0.00063 0.00108
O9 0.00091 0.00076 0.00104
O10 0.00100 -0.00071 0.00075
O11 0.00091 0.00020 -0.00038
O12 0.00141 -0.00080 0.00020
O13 0.00138 0.00340 0.00265
O14 0.00225 0.00207 0.00059
O15 0.00104 0.00215 -0.00034
O16 -0.00294 -0.00050 0.00113
O17 0.00101 0.00011 -0.00059
O18 0.00101 -0.00106 0.00047
O19 -0.00081 0.00093 -0.00282
O20 -0.00381 -0.00035 -0.00155
O21 0.00071 0.00311 0.00180
O22 0.00073 0.00056 0.00028
O23 -0.00390 0.00440 -0.00114
O24 0.00099 0.00017 0.00123
O25 -0.00083 0.00354 -0.00402
O26 0.00270 0.00480 -0.00016
O27 0.00285 0.00612 0.00643
O28 -0.00267 0.00064 -0.00094
O29 0.00020 -0.00017 -0.00352
O30 0.01009 -0.00303 0.00392
O31 -0.00165 -0.00095 0.00197
O32 0.00240 0.00412 -0.00063
O33 0.00020 0.00327 0.00012
O34 0.00129 -0.00048 0.00023
O35 -0.00474 0.00904 0.00160
O36 0.00003 0.00097 -0.00025
K1 -0.00140 -0.00468 -0.00314
K2 0.00000 -0.00107 -0.00012
V1 0.00515 -0.00117 -0.00373
V2 -0.00654 -0.00085 -0.00469
V3 -0.00426 -0.00309 -0.00325
V4 -0.00032 -0.00109 0.00296
V5 0.00165 -0.00294 0.00092
V6 -0.00273 -0.00195 0.00024
V7 -0.00124 -0.00286 -0.00107
V8 0.00521 -0.01374 -0.01330
V9 0.00627 -0.02450 -0.00277
V10 -0.01186 -0.00004 -0.00270
V11 -0.00082 -0.00199 0.00053
V12 0.00317 -0.02076 -0.00068
Ag1 0.00069 0.00350 -0.00045
Ag2 -0.00022 0.00049 0.00043
Ag3 -0.00173 0.00168 -0.00007
Ag4 0.00023 -0.00142 0.00086
Au1 0.00009 -0.00207 0.00143
Au2 -0.00113 0.00044 0.00037
Au3 0.00049 0.00200 -0.00015
Au4 0.00035 0.00091 0.00134
Tl1 -0.00142 0.00117 0.00353
Tl2 -0.00443 0.02643 0.00361

Tl2 moved by -0.00370 -0.00543 0.01348
O1 0.00267 0.00376 -0.00460
O2 0.00169 0.00151 0.00055
O3 0.00335 -0.00556 -0.00189
O4 0.00075 0.00094 -0.00020
O5 -0.00403 -0.00256 0.00457
O6 -0.00459 0.00190 -0.00055
O7 0.00130 0.00045 -0.00413
O8 -0.00282 -0.00367 -0.00229
O9 0.00157 -0.00052 -0.00016
O10 -0.00009 0.00314 0.00160
O11 0.00138 0.00155 -0.00093
O12 0.00117 -0.00181 -0.00110
O13 -0.00180 -0.00201 0.00766
O14 0.00126 0.00042 -0.00046
O15 0.00125 0.00191 -0.00114
O16 0.00434 -0.00046 0.00247
O17 0.00097 0.00084 -0.00405
O18 0.00046 -0.00124 -0.00004
O19 -0.00055 -0.00034 -0.00246
O20 -0.00508 -0.00239 -0.00311
O21 -0.00100 0.00172 -0.00091
O22 0.00069 0.00145 0.00044
O23 0.00738 -0.00993 0.00391
O24 0.00147 -0.00222 0.00088
O25 -0.00170 0.00157 -0.00315
O26 0.00238 0.00403 0.00005
O27 0.00073 0.00917 0.00864
O28 -0.00109 0.00013 0.00052
O29 0.00041 -0.00054 -0.00278
O30 0.00986 -0.00286 0.00487
O31 -0.00012 -0.00357 0.00522
O32 0.00476 0.00165 0.00192
O33 -0.00053 0.00157 0.00196
O34 -0.00004 0.00155 0.00136
O35 -0.00455 0.00867 0.00335
O36 -0.00030 0.00089 -0.00004
K1 0.00031 0.00008 -0.00170
K2 -0.00009 -0.00016 0.00174
V1 -0.00351 0.01065 0.00309
V2 0.00905 -0.00265 0.00035
V3 -0.00188 -0.00027 0.00189
V4 -0.00250 -0.00081 0.00725
V5 0.00347 -0.00224 0.00536
V6 -0.00307 -0.00218 0.00165
V7 0.00162 0.00200 -0.00028
V8 -0.00632 0.01930 0.00453
V9 0.00260 -0.02173 -0.00927
V10 -0.01222 -0.00169 -0.00769
V11 0.00007 0.00020 -0.00011
V12 0.00366 -0.01254 -0.00695
Ag1 0.00347 0.00199 0.00050
Ag2 -0.00008 -0.00003 0.00076
Ag3 -0.00266 -0.00018 -0.00208
Ag4 -0.00014 -0.00018 0.00004
Au1 0.00019 -0.00182 0.00094
Au2 -0.00120 0.00037 0.00014
Au3 -0.00229 0.00046 0.00015
Au4 -0.00077 0.00040 0.00010
Tl1 -0.00233 -0.00282 0.00713
Tl2 -0.00696 0.00476 -0.02348

Tl2 moved by 0.00370 0.00543 -0.01348
O1 0.00088 0.00182 0.00614
O2 0.00412 0.00412 0.00242
O3 -0.00434 0.00897 0.00360
O4 0.00040 0.00105 0.00060
O5 -0.00175 0.00251 -0.00686
O6 0.01160 -0.00130 0.00089
O7 -0.00003 -0.00078 0.00376
O8 -0.00226 0.00029 0.00082
O9 0.00008 0.00009 0.00121
O10 0.00063 0.00034 0.00132
O11 0.00025 -0.00058 0.00044
O12 0.00152 -0.00058 0.00068
O13 0.00159 0.00259 -0.00651
O14 0.00134 0.00046 0.00007
O15 -0.00035 0.00354 0.00169
O16 -0.00349 -0.00054 0.00005
O17 0.00123 -0.00122 0.00351
O18 0.00291 -0.00111 0.00258
O19 -0.00064 -0.00410 0.00520
O20 -0.00290 -0.00103 -0.00019
O21 0.00084 0.00267 0.00149
O22 0.00127 0.00153 0.00205
O23 -0.00603 0.01051 -0.00195
O24 0.00004 -0.00055 0.00006
O25 -0.00347 -0.00146 0.00017
O26 0.00061 0.00213 -0.00230
O27 0.00013 -0.00497 -0.00700
O28 0.00267 -0.00071 0.00065
O29 0.00186 -0.00175 -0.00004
O30 -0.00197 -0.00186 0.00162
O31 0.00108 -0.00025 -0.00685
O32 -0.00056 -0.00666 -0.00357
O33 -0.00034 -0.00011 -0.00193
O34 0.00065 0.00472 0.00121
O35 0.00508 -0.00759 -0.00251
O36 0.00126 -0.00254 -0.00134
K1 -0.00023 -0.00130 0.00045
K2 0.00010 -0.00096 -0.00072
V1 0.00704 -0.01196 -0.00169
V2 -0.01605 -0.00537 -0.00675
V3 -0.00409 -0.00288 -0.00411
V4 0.00030 0.00035 -0.00089
V5 0.00196 -0.00218 -0.00624
V6 -0.00470 -0.00004 -0.00623
V7 0.00122 0.00108 0.00209
V8 0.00626 -0.01940 -0.00745
V9 -0.00936 0.01265 0.00164
V10 0.00547 -0.00371 0.00548
V11 0.00174 0.00407 0.00399
V12 -0.00417 0.01971 0.00730
Ag1 -0.00272 -0.00034 -0.00323
Ag2 -0.00053 0.00059 -0.00091
Ag3 0.00164 0.00113 0.00112
Ag4 -0.00026 0.00001 0.00239
Au1 0.00050 0.00154 -0.00319
Au2 -0.00164 -0.00022 0.00022
Au3 -0.00052 0.00085 -0.00025
Au4 -0.00101 0.00029 0.00046
Tl1 0.00047 0.00286 -0.00636
Tl2 0.00468 -0.00435 0.02174
```

### The modes' shifts

Each relaxed mode's eigenvector was applied to the two cells' dynamical matrices, which gives its frequency in each to first order and keeps the modes paired. The bulk modulus from the two cells is 1.6803/0.02400 = 70.0 GPa. For the highest mode the slope is (974.14 − 972.18)/1.6803 = 1.16 cm⁻¹ per GPa, and its Grüneisen parameter, the modulus times the slope over the frequency, is 70.0 × 1.16/973.1 = 0.08. An error bar is half the difference between the slopes from squeezing and from stretching, so it holds both the noise and the curvature.

| cm⁻¹ | Symmetry | Squeezed | Stretched | Slope (cm⁻¹ per GPa) | Grüneisen parameter | Kinetic energy and motion |
| --- | --- | --- | --- | --- | --- | --- |
| 28.77 | A | 30.71 | 26.99 | 2.22 ± 0.03 | 5.39 | Tl 84% |
| 33.43 | A | 34.63 | 32.43 | 1.31 ± 0.08 | 2.74 | Tl 47%, Au 27%, Ag 20% |
| 35.69 | A | 36.52 | 34.96 | 0.93 ± 0.03 | 1.83 | Tl 55%, Au 34% |
| 37.23 | A | 37.64 | 36.94 | 0.41 ± 0.07 | 0.78 | Au 47%, Ag 27%, Tl 19% |
| 39.77 | A | 41.86 | 37.98 | 2.31 ± 0.11 | 4.06 | Tl 57%, Ag 15% |
| 42.08 | A | 43.40 | 40.91 | 1.49 ± 0.04 | 2.47 | Tl 69%, Au 18% |
| 46.34 | A | 47.49 | 45.35 | 1.28 ± 0.06 | 1.93 | Au 42%, Tl 27%, Ag 24% |
| 47.31 | A | 48.66 | 46.09 | 1.53 ± 0.04 | 2.27 | Tl 55%, Au 25% |
| 52.75 | A | 54.44 | 51.34 | 1.85 ± 0.11 | 2.45 | Tl 33%, Ag 31%, Au 21% |
| 54.44 | A | 55.81 | 53.23 | 1.53 ± 0.05 | 1.97 | Tl 39%, Au 35%, Ag 16% |
| 55.62 | A | 57.36 | 54.14 | 1.92 ± 0.10 | 2.41 | Au 50%, Ag 24% |
| 57.58 | A | 58.94 | 56.43 | 1.49 ± 0.08 | 1.82 | Au 57%, Ag 19% |
| 59.16 | A | 60.61 | 57.85 | 1.64 ± 0.03 | 1.94 | Ag 49%, Au 36% |
| 59.89 | A | 62.50 | 57.55 | 2.95 ± 0.08 | 3.45 | Ag 52%, Au 20% |
| 63.48 | A | 65.29 | 61.90 | 2.02 ± 0.08 | 2.23 | Ag 38%, Au 37% |
| 64.08 | A | 65.96 | 62.39 | 2.12 ± 0.05 | 2.32 | Ag 43%, Au 37% |
| 66.26 | A | 68.72 | 64.08 | 2.76 ± 0.09 | 2.92 | Ag 46%, Au 33% |
| 67.62 | A | 69.23 | 66.22 | 1.79 ± 0.07 | 1.86 | Au 37%, Ag 37% |
| 71.34 | A | 73.55 | 69.37 | 2.49 ± 0.07 | 2.44 | Ag 46%, Au 27% |
| 73.82 | A | 75.74 | 72.10 | 2.17 ± 0.06 | 2.06 | Au 42%, Ag 30%, O 17% |
| 75.30 | A | 77.56 | 73.29 | 2.54 ± 0.07 | 2.36 | Ag 39%, Au 37% |
| 79.17 | A | 81.30 | 77.28 | 2.39 ± 0.07 | 2.12 | Ag 40%, Au 39% |
| 79.77 | A | 81.87 | 77.85 | 2.39 ± 0.04 | 2.10 | Au 36%, Ag 33%, O 17% |
| 80.76 | A | 82.61 | 79.09 | 2.10 ± 0.04 | 1.82 | Ag 40%, Au 30% |
| 85.47 | A | 87.79 | 83.31 | 2.67 ± 0.01 | 2.19 | Ag 71% |
| 87.30 | A | 89.13 | 85.61 | 2.09 ± 0.02 | 1.68 | Ag 46%, Au 32% |
| 91.82 | A | 93.41 | 90.37 | 1.81 ± 0.03 | 1.38 | Ag 31%, Au 31%, O 21% |
| 95.10 | A | 96.76 | 93.61 | 1.87 ± 0.04 | 1.38 | O 43%, Ag 22%, V 19% |
| 100.26 | A | 102.96 | 97.79 | 3.08 ± 0.04 | 2.15 | O 27%, V 22%, K 17% |
| 102.81 | A | 104.83 | 101.06 | 2.24 ± 0.09 | 1.53 | Ag 33%, O 25%, Au 19% |
| 106.28 | A | 107.54 | 105.09 | 1.46 ± 0.01 | 0.96 | Ag 31%, Au 26%, K 18% |
| 108.34 | A | 111.54 | 105.45 | 3.63 ± 0.07 | 2.34 | K 47%, O 26%, V 17% |
| 112.70 | A | 115.64 | 110.01 | 3.35 ± 0.05 | 2.08 | O 32%, V 25%, K 23% |
| 113.18 | A | 114.93 | 111.65 | 1.95 ± 0.07 | 1.21 | O 40%, K 27%, V 19% |
| 115.73 | A | 118.25 | 113.46 | 2.85 ± 0.07 | 1.72 | O 41%, V 28% |
| 117.53 | A | 120.24 | 115.13 | 3.04 ± 0.09 | 1.81 | O 43%, K 24%, V 19% |
| 120.52 | A | 125.40 | 116.11 | 5.53 ± 0.10 | 3.21 | K 49%, O 25%, V 15% |
| 123.24 | A | 126.43 | 120.28 | 3.66 ± 0.03 | 2.08 | O 39%, V 24%, Ag 19% |
| 125.22 | A | 129.75 | 121.08 | 5.16 ± 0.06 | 2.88 | K 43%, O 27%, V 22% |
| 128.49 | A | 131.10 | 126.14 | 2.95 ± 0.06 | 1.61 | O 42%, V 28% |
| 129.35 | A | 132.27 | 126.64 | 3.35 ± 0.02 | 1.81 | O 39%, K 29%, V 18% |
| 137.48 | A | 142.48 | 133.10 | 5.58 ± 0.19 | 2.84 | O 44%, V 27%, K 19% |
| 141.52 | A | 144.66 | 138.72 | 3.53 ± 0.09 | 1.75 | O 53%, V 29% |
| 144.23 | A | 149.01 | 139.86 | 5.45 ± 0.07 | 2.64 | O 40%, V 35%, K 18% |
| 148.91 | A | 151.69 | 146.46 | 3.11 ± 0.10 | 1.46 | O 60%, V 30% |
| 153.74 | A | 157.36 | 150.49 | 4.09 ± 0.09 | 1.86 | O 58%, V 30% |
| 154.99 | A | 158.39 | 151.93 | 3.85 ± 0.08 | 1.74 | O 56%, V 32% |
| 155.92 | A | 159.73 | 152.49 | 4.31 ± 0.09 | 1.94 | O 55%, V 34% |
| 156.87 | A | 160.19 | 153.83 | 3.79 ± 0.05 | 1.69 | O 50%, V 36% |
| 161.39 | A | 164.19 | 158.83 | 3.19 ± 0.04 | 1.38 | O 46%, V 36% |
| 163.30 | A | 167.12 | 159.85 | 4.32 ± 0.08 | 1.85 | O 55%, V 25% |
| 166.74 | A | 170.22 | 163.50 | 4.00 ± 0.02 | 1.68 | O 52%, V 38% |
| 169.94 | A | 172.37 | 167.70 | 2.78 ± 0.03 | 1.15 | O 60%, V 27% |
| 172.56 | A | 176.29 | 169.07 | 4.30 ± 0.01 | 1.74 | O 40%, V 29%, K 27% |
| 176.60 | A | 179.51 | 173.94 | 3.31 ± 0.05 | 1.31 | O 63%, V 21% |
| 178.91 | A | 182.40 | 175.68 | 4.00 ± 0.03 | 1.57 | O 53%, V 26%, K 18% |
| 182.27 | A | 185.85 | 179.19 | 3.96 ± 0.18 | 1.52 | O 51%, V 39% |
| 187.74 | A | 190.75 | 184.95 | 3.45 ± 0.02 | 1.29 | O 48%, V 43% |
| 189.64 | A | 192.94 | 186.69 | 3.72 ± 0.10 | 1.37 | O 58%, V 34% |
| 192.13 | A | 194.78 | 189.61 | 3.08 ± 0.03 | 1.12 | V 55%, O 39% |
| 194.42 | A | 197.47 | 191.66 | 3.46 ± 0.06 | 1.25 | O 62%, V 31% |
| 200.05 | A | 203.28 | 197.10 | 3.68 ± 0.05 | 1.29 | O 65%, V 21% |
| 203.32 | A | 206.61 | 200.29 | 3.77 ± 0.04 | 1.30 | O 66%, V 26% |
| 209.05 | A | 211.59 | 206.72 | 2.89 ± 0.03 | 0.97 | O 70%, V 25% |
| 211.58 | A | 213.79 | 209.61 | 2.49 ± 0.07 | 0.82 | O 68%, V 27% |
| 212.39 | A | 215.23 | 209.83 | 3.21 ± 0.07 | 1.06 | O 76%, V 17% |
| 216.40 | A | 218.99 | 214.06 | 2.94 ± 0.06 | 0.95 | O 70%, V 25% |
| 217.63 | A | 221.02 | 214.46 | 3.91 ± 0.02 | 1.26 | O 69%, V 26% |
| 222.31 | A | 224.94 | 219.92 | 2.98 ± 0.05 | 0.94 | O 79%, V 17% |
| 225.38 | A | 228.51 | 222.51 | 3.57 ± 0.04 | 1.11 | O 71%, V 25% |
| 227.27 | A | 229.43 | 225.29 | 2.47 ± 0.03 | 0.76 | O 61%, V 37% |
| 230.46 | A | 232.64 | 228.48 | 2.48 ± 0.05 | 0.75 | O 66%, V 31% |
| 233.33 | A | 235.26 | 231.50 | 2.24 ± 0.01 | 0.67 | O 85% |
| 235.81 | A | 237.92 | 233.90 | 2.39 ± 0.05 | 0.71 | O 67%, V 31% |
| 237.12 | A | 241.00 | 233.57 | 4.42 ± 0.05 | 1.31 | O 70%, V 26% |
| 243.36 | A | 246.39 | 240.59 | 3.45 ± 0.05 | 0.99 | O 76%, V 21% |
| 244.19 | A | 247.21 | 241.42 | 3.44 ± 0.04 | 0.99 | O 77%, V 20% |
| 245.75 | A | 248.10 | 243.60 | 2.68 ± 0.03 | 0.76 | O 77%, V 21% |
| 246.85 | A | 249.86 | 244.10 | 3.43 ± 0.04 | 0.97 | O 80%, V 15% |
| 249.26 | A | 252.85 | 245.88 | 4.15 ± 0.02 | 1.16 | O 76%, V 19% |
| 252.57 | A | 255.59 | 249.79 | 3.45 ± 0.03 | 0.96 | O 82%, V 16% |
| 259.77 | A | 263.29 | 256.40 | 4.10 ± 0.05 | 1.11 | O 76%, V 20% |
| 264.15 | A | 266.66 | 261.79 | 2.90 ± 0.01 | 0.77 | O 76%, V 19% |
| 266.15 | A | 268.32 | 264.11 | 2.50 ± 0.01 | 0.66 | O 82%, V 15% |
| 271.26 | A | 273.25 | 269.36 | 2.31 ± 0.02 | 0.60 | O 76%, V 23% |
| 273.91 | A | 275.32 | 272.58 | 1.63 ± 0.02 | 0.42 | O 77%, V 21% |
| 285.45 | A | 287.90 | 283.14 | 2.83 ± 0.02 | 0.69 | O 86% |
| 290.44 | A | 291.78 | 289.19 | 1.55 ± 0.01 | 0.37 | O 82%, V 16% |
| 296.09 | A | 297.34 | 294.98 | 1.40 ± 0.04 | 0.33 | O 80%, V 19% |
| 301.31 | A | 301.77 | 300.92 | 0.51 ± 0.04 | 0.12 | O 83%, V 16% |
| 305.17 | A | 307.88 | 302.56 | 3.16 ± 0.04 | 0.73 | O 84% |
| 308.56 | A | 310.44 | 306.87 | 2.13 ± 0.04 | 0.48 | O 84% |
| 316.20 | A | 317.82 | 314.65 | 1.88 ± 0.02 | 0.42 | O 66%, V 33% |
| 317.17 | A | 318.82 | 315.59 | 1.92 ± 0.03 | 0.42 | O 77%, V 21% |
| 322.99 | A | 324.43 | 321.60 | 1.68 ± 0.03 | 0.37 | O 64%, V 34% |
| 325.08 | A | 327.07 | 323.33 | 2.22 ± 0.08 | 0.48 | O 83%, V 15% |
| 334.56 | A | 336.59 | 332.74 | 2.29 ± 0.06 | 0.48 | O 71%, V 26% |
| 341.29 | A | 343.15 | 339.54 | 2.15 ± 0.01 | 0.44 | O 86% |
| 347.12 | A | 349.05 | 345.36 | 2.20 ± 0.04 | 0.44 | O 91% |
| 352.20 | A | 353.52 | 351.00 | 1.50 ± 0.03 | 0.30 | O 89% |
| 364.13 | A | 365.67 | 362.67 | 1.79 ± 0.01 | 0.34 | O 81%, V 18% |
| 365.97 | A | 367.78 | 364.27 | 2.08 ± 0.01 | 0.40 | O 91% |
| 368.81 | A | 371.66 | 366.08 | 3.32 ± 0.04 | 0.63 | O 86% |
| 371.03 | A | 373.39 | 368.77 | 2.75 ± 0.04 | 0.52 | O 80%, V 18% |
| 373.88 | A | 376.52 | 371.37 | 3.07 ± 0.03 | 0.57 | O 82%, V 17% |
| 376.78 | A | 379.18 | 374.47 | 2.80 ± 0.04 | 0.52 | O 86% |
| 379.48 | A | 381.55 | 377.50 | 2.41 ± 0.03 | 0.44 | O 92% |
| 384.47 | A | 386.13 | 382.91 | 1.92 ± 0.01 | 0.35 | O 81%, V 18% |
| 386.29 | A | 388.02 | 384.63 | 2.02 ± 0.03 | 0.37 | O 78%, V 21% |
| 393.54 | A | 395.33 | 391.81 | 2.10 ± 0.04 | 0.37 | O 76%, V 24% |
| 396.00 | A | 398.26 | 393.87 | 2.61 ± 0.01 | 0.46 | O 84%, V 15% |
| 397.16 | A | 399.24 | 395.15 | 2.43 ± 0.04 | 0.43 | O 67%, V 33% |
| 399.79 | A | 402.19 | 397.47 | 2.81 ± 0.05 | 0.49 | O 75%, V 24% |
| 404.06 | A | 406.31 | 401.92 | 2.61 ± 0.03 | 0.45 | O 78%, V 20% |
| 405.12 | A | 406.99 | 403.40 | 2.14 ± 0.02 | 0.37 | O 62%, V 38% |
| 410.36 | A | 411.74 | 409.04 | 1.61 ± 0.02 | 0.27 | O 70%, V 29% |
| 412.36 | A | 414.43 | 410.41 | 2.39 ± 0.02 | 0.41 | O 82%, V 17% |
| 417.67 | A | 419.40 | 416.04 | 2.00 ± 0.02 | 0.34 | O 81%, V 18% |
| 419.05 | A | 420.70 | 417.43 | 1.95 ± 0.04 | 0.33 | O 61%, V 39% |
| 420.16 | A | 422.20 | 418.19 | 2.38 ± 0.04 | 0.40 | O 55%, V 43% |
| 423.46 | A | 425.23 | 421.76 | 2.07 ± 0.03 | 0.34 | V 52%, O 48% |
| 428.98 | A | 430.63 | 427.34 | 1.96 ± 0.06 | 0.32 | O 58%, V 41% |
| 432.75 | A | 435.26 | 430.35 | 2.92 ± 0.03 | 0.47 | O 77%, V 22% |
| 436.10 | A | 437.69 | 434.56 | 1.86 ± 0.04 | 0.30 | O 78%, V 18% |
| 439.86 | A | 442.14 | 437.67 | 2.66 ± 0.04 | 0.42 | O 69%, V 31% |
| 442.21 | A | 443.88 | 440.58 | 1.96 ± 0.04 | 0.31 | O 60%, V 39% |
| 444.06 | A | 446.14 | 442.09 | 2.41 ± 0.02 | 0.38 | O 74%, V 25% |
| 447.53 | A | 449.35 | 445.76 | 2.13 ± 0.05 | 0.33 | O 70%, V 28% |
| 452.48 | A | 454.36 | 450.64 | 2.22 ± 0.05 | 0.34 | O 75%, V 24% |
| 453.44 | A | 455.70 | 451.19 | 2.69 ± 0.09 | 0.41 | O 69%, V 28% |
| 464.30 | A | 467.12 | 461.58 | 3.30 ± 0.06 | 0.50 | O 74%, V 23% |
| 466.41 | A | 468.44 | 464.38 | 2.41 ± 0.08 | 0.36 | O 64%, V 35% |
| 470.64 | A | 473.28 | 468.06 | 3.11 ± 0.07 | 0.46 | O 66%, V 32% |
| 473.92 | A | 476.01 | 471.89 | 2.45 ± 0.06 | 0.36 | O 70%, V 30% |
| 474.84 | A | 477.41 | 472.29 | 3.05 ± 0.09 | 0.45 | O 67%, V 29% |
| 480.04 | A | 483.65 | 476.50 | 4.25 ± 0.11 | 0.62 | O 70%, V 26% |
| 481.50 | A | 484.00 | 479.05 | 2.94 ± 0.07 | 0.43 | O 75%, V 23% |
| 484.90 | A | 487.85 | 481.98 | 3.50 ± 0.11 | 0.50 | O 78%, V 20% |
| 493.98 | A | 495.78 | 492.20 | 2.13 ± 0.06 | 0.30 | O 86% |
| 499.41 | A | 504.61 | 494.25 | 6.17 ± 0.18 | 0.86 | O 85%; stretches V–O |
| 512.82 | A | 515.78 | 509.90 | 3.50 ± 0.09 | 0.48 | O 85% |
| 520.33 | A | 523.74 | 516.98 | 4.02 ± 0.10 | 0.54 | O 87% |
| 524.07 | A | 530.59 | 517.62 | 7.72 ± 0.22 | 1.03 | O 89%; stretches V–O |
| 652.00 | A | 656.18 | 647.78 | 5.00 ± 0.19 | 0.54 | O 88%; stretches V–O |
| 666.01 | A | 669.93 | 662.00 | 4.72 ± 0.21 | 0.50 | O 88%; stretches V–O |
| 671.13 | A | 675.76 | 666.42 | 5.56 ± 0.24 | 0.58 | O 88%; stretches V–O |
| 685.04 | A | 689.83 | 680.19 | 5.74 ± 0.23 | 0.59 | O 84%, V 15%; stretches V–O |
| 702.42 | A | 707.22 | 697.58 | 5.74 ± 0.21 | 0.57 | O 86%; stretches V–O |
| 708.77 | A | 713.10 | 704.33 | 5.22 ± 0.24 | 0.52 | O 86%; stretches V–O |
| 713.23 | A | 719.02 | 707.48 | 6.87 ± 0.21 | 0.67 | O 94%; stretches V–O |
| 726.38 | A | 730.29 | 722.40 | 4.70 ± 0.19 | 0.45 | O 86%; stretches V–O |
| 730.88 | A | 734.46 | 727.26 | 4.28 ± 0.17 | 0.41 | O 85%; stretches V–O |
| 745.61 | A | 748.29 | 742.79 | 3.27 ± 0.20 | 0.31 | O 85%; stretches V–O |
| 752.07 | A | 755.76 | 748.31 | 4.43 ± 0.19 | 0.41 | O 87%; stretches V–O |
| 760.94 | A | 762.93 | 758.79 | 2.46 ± 0.19 | 0.23 | O 85%, V 15%; stretches V–O |
| 777.78 | A | 780.46 | 774.89 | 3.31 ± 0.24 | 0.30 | O 83%, V 16%; stretches V–O |
| 783.44 | A | 787.89 | 778.92 | 5.34 ± 0.22 | 0.48 | O 89%; stretches V–O |
| 788.06 | A | 792.24 | 783.84 | 5.00 ± 0.20 | 0.44 | O 87%; stretches V–O |
| 795.46 | A | 798.18 | 792.67 | 3.28 ± 0.16 | 0.29 | O 84%, V 16%; stretches V–O |
| 812.15 | A | 814.79 | 809.39 | 3.21 ± 0.19 | 0.28 | O 82%, V 18%; stretches V–O |
| 827.45 | A | 829.13 | 825.55 | 2.13 ± 0.21 | 0.18 | O 80%, V 20%; stretches V–O |
| 846.72 | A | 846.72 | 846.58 | 0.08 ± 0.09 | 0.01 | O 82%, V 18%; stretches V–O |
| 859.63 | A | 859.40 | 859.74 | -0.20 ± 0.07 | -0.02 | O 76%, V 24%; stretches V–O |
| 862.18 | A | 862.77 | 861.59 | 0.70 ± 0.03 | 0.06 | O 72%, V 28%; stretches V–O |
| 876.02 | A | 878.50 | 873.46 | 3.00 ± 0.15 | 0.24 | O 73%, V 27%; stretches V–O |
| 882.30 | A | 884.13 | 880.50 | 2.16 ± 0.07 | 0.17 | O 80%, V 19%; stretches V–O |
| 883.73 | A | 885.83 | 881.62 | 2.51 ± 0.09 | 0.20 | O 74%, V 26%; stretches V–O |
| 894.49 | A | 894.78 | 894.15 | 0.38 ± 0.04 | 0.03 | O 84%, V 16%; stretches V–O |
| 904.04 | A | 904.94 | 903.05 | 1.13 ± 0.09 | 0.09 | O 82%, V 18%; stretches V–O |
| 909.00 | A | 910.21 | 907.62 | 1.54 ± 0.16 | 0.12 | O 82%, V 18%; stretches V–O |
| 921.73 | A | 922.13 | 921.12 | 0.60 ± 0.15 | 0.05 | O 81%, V 19%; stretches V–O |
| 922.60 | A | 921.93 | 923.07 | -0.67 ± 0.10 | -0.05 | O 80%, V 20%; stretches V–O |
| 931.55 | A | 932.58 | 930.53 | 1.22 ± 0.04 | 0.09 | O 78%, V 22%; stretches V–O |
| 933.97 | A | 934.66 | 933.16 | 0.89 ± 0.10 | 0.07 | O 78%, V 22%; stretches V–O |
| 950.23 | A | 950.01 | 950.41 | -0.24 ± 0.02 | -0.02 | O 78%, V 22%; stretches V–O |
| 962.33 | A | 962.79 | 961.79 | 0.60 ± 0.07 | 0.04 | O 77%, V 23%; stretches V–O |
| 973.15 | A | 974.14 | 972.18 | 1.16 ± 0.03 | 0.08 | O 76%, V 24%; stretches V–O |

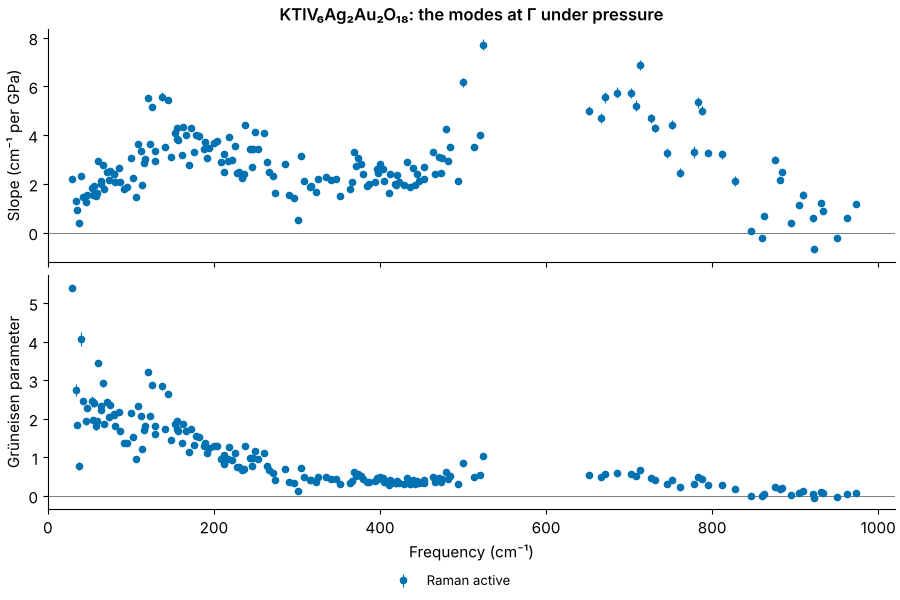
The slope with pressure (top) and the Grüneisen parameter (bottom) of each mode at Γ of ordering F1-3 (P1). An error bar is half the difference between the slopes from squeezing and from stretching.

The error bars are numerical, and rounded up. They leave out the functional's own error, which is usually the larger, and all effects of temperature.

```
Our DFT code, r²SCAN+rVV10, the forces in the squeezed cell: 60 atoms (P1 at rest), 4×3×3 k-points, 500 eV, 8 s (median of 361 runs) on one NVIDIA GB200 GPU
Our DFT code, r²SCAN+rVV10, the forces in the stretched cell: 60 atoms (P1 at rest), 4×3×3 k-points, 500 eV, 8 s (median of 361 runs) on one NVIDIA GB200 GPU
```

## Photoelasticity: polymorph F1 of KTlV6Ag2Au2O18

### Ordering F1-3 (P1)

It stands for 68% of the polymorph at 300 K. Its modes are its own, so what follows isn't averaged with other orderings.

The modes are from r²SCAN+rVV10, and the response to a field from r²SCAN, in our DFT code.

A strain changes the refractive indices. The photoelastic tensor p is the slope of the inverse of ε∞ against the strain.

The relaxed cell was strained in each of the six ways, in both senses, with the atoms held at their fractional places. The stress in GPa, positive in tension, and the forces in eV/Å are from r²SCAN+rVV10 on a mesh of 4×4×4 k-points. ε∞ is from r²SCAN on a mesh of 3×3×3. That was only the starting mesh: at a gap of 1.64 eV our DFT code was left to choose the final one, which needn't settle ε∞ itself, and a finer start needn't end on a finer mesh. Shears are engineering strains, and tensors are listed as xx, yy, zz, yz, xz and xy. Our DFT code returned:

```
strain xx +1%
stress 2.6813 1.0646 1.0429 0.0713 0.2893 0.2440
ε∞ 5.599996 5.822970 6.135588 -0.116392 0.114788 0.205618
O1 -0.04378 0.01886 0.03629
O2 0.38340 0.14090 0.11120
O3 -0.08278 0.06856 0.02319
O4 -0.36787 0.08772 -0.02439
O5 -0.00038 -0.01058 -0.02997
O6 0.62485 -0.03535 0.05822
O7 -0.00693 -0.00264 -0.00532
O8 -0.41236 -0.14693 -0.11350
O9 0.03412 0.02637 0.01697
O10 -0.05773 -0.01943 -0.02347
O11 0.06478 -0.11412 -0.03959
O12 0.06194 -0.05504 -0.03002
O13 -0.06566 0.02218 0.01867
O14 0.36456 0.15086 0.12948
O15 -0.08439 0.08482 0.03051
O16 -0.29591 0.07361 -0.02775
O17 0.06513 -0.01643 -0.01311
O18 0.55964 -0.08236 0.15454
O19 -0.02368 -0.02187 -0.00070
O20 -0.26932 -0.12194 -0.07818
O21 0.04341 0.04152 0.00974
O22 -0.05372 -0.02764 -0.03156
O23 0.06117 -0.10890 -0.03253
O24 0.06253 -0.05957 -0.02150
O25 -0.07757 0.02483 0.01031
O26 0.34480 0.13197 0.10675
O27 -0.07609 0.07152 0.01477
O28 -0.34678 0.09373 -0.04832
O29 0.04433 -0.02159 -0.01042
O30 0.38657 -0.04229 0.08848
O31 -0.02682 -0.02978 0.01000
O32 -0.34421 -0.13732 -0.15343
O33 0.03940 0.02668 0.00761
O34 -0.05324 -0.02328 -0.02364
O35 0.05651 -0.09617 -0.02415
O36 0.05373 -0.05376 -0.02689
K1 -0.00153 -0.00237 -0.00505
K2 0.00163 -0.00613 0.00498
V1 0.37925 0.10403 0.12649
V2 -0.55831 0.02124 -0.06260
V3 -0.29538 -0.11287 -0.13025
V4 0.29657 0.04697 0.07684
V5 0.16405 0.01984 0.09715
V6 -0.47431 0.09855 -0.14477
V7 -0.26066 -0.11050 -0.12743
V8 0.20319 0.00440 0.08778
V9 0.24963 0.09114 0.14380
V10 -0.29906 0.10910 -0.11723
V11 -0.21774 -0.08740 -0.13411
V12 0.27784 0.01124 0.08591
Ag1 0.00186 0.01249 0.00762
Ag2 -0.00279 0.01426 0.01299
Ag3 -0.00207 0.01377 0.00943
Ag4 -0.00706 -0.01158 -0.00223
Au1 0.02020 0.00532 0.00719
Au2 -0.01889 -0.02849 -0.01591
Au3 -0.01213 -0.03247 0.00029
Au4 -0.01784 -0.02987 -0.01820
Tl1 0.01006 0.01460 0.02697
Tl2 0.00184 0.01767 0.00208

strain xx -1%
stress -2.8825 -1.1302 -1.0984 -0.0791 -0.3312 -0.2684
ε∞ 5.576591 5.837642 6.108328 -0.095988 0.098604 0.181510
O1 0.05645 -0.01562 -0.03342
O2 -0.40306 -0.15163 -0.11949
O3 0.08355 -0.06915 -0.02249
O4 0.40979 -0.09191 0.03069
O5 -0.00990 0.01406 0.02697
O6 -0.67733 0.04067 -0.06602
O7 0.01203 0.00521 0.00728
O8 0.43541 0.16091 0.12463
O9 -0.03838 -0.03098 -0.01964
O10 0.05961 0.02139 0.02564
O11 -0.06501 0.11855 0.03973
O12 -0.06295 0.05505 0.03035
O13 0.07746 -0.02555 -0.01541
O14 -0.38305 -0.16680 -0.14140
O15 0.08610 -0.08438 -0.03022
O16 0.33098 -0.08048 0.03823
O17 -0.07596 0.01876 0.00950
O18 -0.60462 0.08960 -0.16950
O19 0.02996 0.02398 0.00674
O20 0.28310 0.13455 0.08526
O21 -0.04872 -0.04398 -0.01343
O22 0.05705 0.02943 0.03399
O23 -0.06142 0.11267 0.03408
O24 -0.06392 0.05902 0.02258
O25 0.08557 -0.02724 -0.01069
O26 -0.36538 -0.14168 -0.12093
O27 0.07756 -0.07197 -0.01448
O28 0.38578 -0.10068 0.05793
O29 -0.05278 0.02263 0.00520
O30 -0.42084 0.04730 -0.09719
O31 0.03298 0.03200 -0.00596
O32 0.36281 0.14869 0.16556
O33 -0.04480 -0.03109 -0.01333
O34 0.05498 0.02563 0.02379
O35 -0.05535 0.09776 0.02407
O36 -0.05599 0.05396 0.02600
K1 0.00206 0.00149 0.00549
K2 -0.00073 0.00572 -0.00566
V1 -0.39482 -0.11439 -0.13814
V2 0.60271 -0.03250 0.06895
V3 0.30059 0.11996 0.13930
V4 -0.33215 -0.04582 -0.08142
V5 -0.16431 -0.02865 -0.10619
V6 0.50453 -0.10842 0.16040
V7 0.26679 0.12105 0.14008
V8 -0.22775 0.00123 -0.10202
V9 -0.25441 -0.10138 -0.15971
V10 0.32371 -0.12404 0.13397
V11 0.22616 0.09888 0.14894
V12 -0.30943 -0.00057 -0.09735
Ag1 -0.00302 -0.01205 -0.00936
Ag2 0.00220 -0.01419 -0.01406
Ag3 0.00080 -0.01380 -0.01091
Ag4 0.00783 0.01128 0.00361
Au1 -0.01984 -0.00569 -0.00710
Au2 0.01894 0.03007 0.01683
Au3 0.01154 0.03365 0.00036
Au4 0.01889 0.03173 0.01925
Tl1 -0.00984 -0.01447 -0.02787
Tl2 -0.00215 -0.01770 -0.00192

strain yy +1%
stress 1.0675 2.9914 0.9572 0.3914 0.0330 -0.1151
ε∞ 5.579897 5.855269 6.118439 -0.103960 0.097661 0.188982
O1 -0.01035 0.02475 -0.00423
O2 0.11861 0.01482 0.05076
O3 -0.11211 0.45513 0.13216
O4 0.00836 0.05916 0.04476
O5 -0.01074 -0.02216 0.00858
O6 0.07966 0.02040 0.02046
O7 0.00499 -0.00430 0.01197
O8 -0.12987 -0.06722 -0.06939
O9 0.00856 0.01766 -0.00974
O10 -0.15878 0.22116 0.01831
O11 0.17526 -0.49187 -0.13637
O12 0.10163 -0.46193 -0.14382
O13 -0.00932 0.01651 -0.00648
O14 0.10579 0.02851 0.06302
O15 -0.13476 0.47092 0.14001
O16 0.02232 0.06355 0.05864
O17 -0.01503 0.00716 -0.00462
O18 0.06028 0.02255 0.03104
O19 -0.00529 -0.01010 0.00284
O20 -0.05624 -0.08914 -0.01363
O21 0.00703 0.02418 -0.00357
O22 -0.13782 0.25096 0.02033
O23 0.15283 -0.51793 -0.10561
O24 0.10392 -0.45874 -0.13285
O25 -0.00316 0.00321 -0.01492
O26 0.09854 0.03855 0.03323
O27 -0.11995 0.48952 0.09925
O28 0.02552 0.05945 0.03330
O29 -0.00202 0.00166 -0.01178
O30 0.05321 0.04434 -0.00660
O31 -0.00692 -0.01163 0.01282
O32 -0.12093 -0.06357 -0.08794
O33 0.01304 0.02272 -0.00976
O34 -0.13616 0.26324 0.02385
O35 0.14828 -0.50574 -0.09152
O36 0.08508 -0.45791 -0.14806
K1 -0.00084 0.01462 -0.00520
K2 -0.00287 -0.00389 -0.00016
V1 0.20432 -0.35442 -0.10926
V2 0.07697 -0.27047 -0.12090
V3 -0.20931 0.37242 0.10923
V4 -0.15100 0.48731 0.16234
V5 0.18960 -0.39457 -0.13417
V6 0.07841 -0.31416 -0.11223
V7 -0.21239 0.38867 0.10687
V8 -0.14706 0.47399 0.14962
V9 0.22139 -0.41271 -0.07178
V10 0.04409 -0.35235 -0.11346
V11 -0.19014 0.38809 0.12119
V12 -0.13912 0.48982 0.14270
Ag1 0.01981 -0.01216 0.02152
Ag2 0.02299 -0.01013 0.02173
Ag3 0.01883 -0.00785 0.01749
Ag4 -0.01513 -0.01399 -0.01144
Au1 0.00929 0.03923 0.01569
Au2 0.01355 0.02926 0.00826
Au3 0.02017 0.02611 0.02442
Au4 0.02262 0.03655 0.01271
Tl1 -0.03829 -0.04146 -0.00890
Tl2 -0.03936 -0.01580 -0.03069

strain yy -1%
stress -1.1272 -3.2129 -1.0173 -0.4346 -0.0341 0.1482
ε∞ 5.595994 5.805203 6.124909 -0.108397 0.115681 0.198110
O1 0.01278 -0.02243 0.00819
O2 -0.11968 -0.00272 -0.04767
O3 0.12408 -0.48847 -0.14525
O4 -0.01339 -0.06241 -0.05093
O5 0.00603 0.02552 -0.01297
O6 -0.07861 -0.02069 -0.01975
O7 -0.00467 0.00116 -0.01536
O8 0.13281 0.06336 0.07113
O9 -0.00644 -0.01574 0.01195
O10 0.17534 -0.24283 -0.02400
O11 -0.19308 0.52589 0.14816
O12 -0.11379 0.49386 0.16035
O13 0.00742 -0.01975 0.00993
O14 -0.10751 -0.02278 -0.06373
O15 0.14922 -0.50066 -0.15387
O16 -0.02866 -0.07240 -0.06306
O17 0.01915 -0.00676 0.00330
O18 -0.06249 -0.02583 -0.02902
O19 0.00539 0.00537 -0.00168
O20 0.05246 0.09003 0.00878
O21 -0.00545 -0.01903 0.00524
O22 0.15356 -0.27737 -0.02716
O23 -0.16826 0.55533 0.11763
O24 -0.11760 0.49012 0.14979
O25 -0.00360 -0.00468 0.01362
O26 -0.09955 -0.02985 -0.03374
O27 0.13382 -0.52801 -0.10861
O28 -0.03058 -0.06493 -0.03905
O29 0.00503 -0.00219 0.00856
O30 -0.05211 -0.04842 0.01268
O31 0.00564 0.00537 -0.01458
O32 0.12569 0.05840 0.08970
O33 -0.01181 -0.02047 0.00906
O34 0.15150 -0.28909 -0.03175
O35 -0.16317 0.54227 0.10189
O36 -0.09803 0.49132 0.16373
K1 0.00145 -0.01720 0.00597
K2 0.00363 0.00419 0.00004
V1 -0.21419 0.38492 0.12553
V2 -0.09094 0.28446 0.12801
V3 0.21675 -0.40545 -0.12608
V4 0.16489 -0.51905 -0.17080
V5 -0.20074 0.41926 0.15240
V6 -0.09114 0.34109 0.12196
V7 0.22728 -0.42028 -0.11931
V8 0.16312 -0.50389 -0.16685
V9 -0.23860 0.44742 0.07971
V10 -0.05035 0.37792 0.12826
V11 0.20395 -0.41565 -0.13403
V12 0.15306 -0.51682 -0.15551
Ag1 -0.02115 0.01476 -0.02603
Ag2 -0.02462 0.01153 -0.02476
Ag3 -0.02075 0.00927 -0.02115
Ag4 0.01832 0.01343 0.01445
Au1 -0.01078 -0.04299 -0.01727
Au2 -0.01072 -0.02983 -0.00834
Au3 -0.02006 -0.02488 -0.02486
Au4 -0.02070 -0.03707 -0.01226
Tl1 0.04014 0.04603 0.00860
Tl2 0.04070 0.01836 0.03086

strain zz +1%
stress 1.0404 0.9563 2.4875 -0.2094 0.0469 0.1065
ε∞ 5.556083 5.795768 6.115501 -0.104972 0.109597 0.206212
O1 0.01419 0.09553 0.02689
O2 0.06302 0.02270 0.01773
O3 -0.02580 0.06976 0.04250
O4 -0.01067 0.03636 -0.02868
O5 -0.05048 -0.06312 -0.03200
O6 0.05696 -0.00668 0.02918
O7 0.05932 -0.04565 -0.02257
O8 -0.07132 -0.03742 -0.03257
O9 -0.04654 0.03552 0.02632
O10 -0.04086 -0.00060 0.05328
O11 0.02769 -0.05992 -0.07541
O12 0.01476 -0.05141 -0.02442
O13 0.00108 0.08549 0.03579
O14 0.06338 0.03068 0.04503
O15 -0.02167 0.08023 0.05564
O16 -0.00504 0.02120 -0.01140
O17 -0.05007 -0.05710 -0.00552
O18 0.07108 -0.01377 0.04674
O19 0.02609 -0.05066 -0.03092
O20 -0.04705 -0.09186 0.01379
O21 -0.04508 0.04628 0.03324
O22 -0.03732 -0.01270 0.04018
O23 0.03770 -0.07028 -0.04875
O24 0.01195 -0.04107 -0.01982
O25 0.02137 0.07970 0.00370
O26 0.06061 0.04679 0.01630
O27 -0.01897 0.03984 0.03331
O28 -0.00113 0.03654 -0.03201
O29 -0.02308 -0.05596 -0.00744
O30 0.04830 0.04337 -0.00046
O31 0.04829 -0.04485 -0.03106
O32 -0.07244 -0.04516 -0.06632
O33 -0.04699 0.05214 0.03275
O34 -0.03789 -0.00268 0.05602
O35 0.02897 -0.06214 -0.05328
O36 0.00632 -0.05818 -0.02466
K1 -0.00260 -0.00174 0.00157
K2 -0.00103 0.00131 0.00487
V1 -0.09258 0.04545 0.01798
V2 0.11813 0.04062 0.00875
V3 0.10070 -0.03505 0.02857
V4 -0.12697 -0.05928 -0.04275
V5 -0.05007 0.04221 -0.01557
V6 0.05828 0.03158 0.06178
V7 0.08979 -0.05555 0.04289
V8 -0.10991 -0.02096 -0.06167
V9 -0.04867 0.09107 -0.01909
V10 0.06661 0.04040 0.04774
V11 0.08028 -0.02559 0.01874
V12 -0.12543 -0.03633 -0.07965
Ag1 0.00225 0.00123 -0.03081
Ag2 -0.00408 -0.00592 -0.02720
Ag3 -0.00703 -0.00410 -0.01851
Ag4 0.00280 -0.01677 0.00449
Au1 -0.00140 0.02230 -0.00352
Au2 0.02331 0.00863 0.00651
Au3 0.00954 -0.01197 0.01198
Au4 0.01719 0.00093 0.00013
Tl1 0.00332 0.00482 -0.00246
Tl2 -0.01115 -0.00817 -0.01585

strain zz -1%
stress -1.1009 -1.0180 -2.6552 0.2520 -0.0334 -0.1095
ε∞ 5.621117 5.865976 6.129990 -0.108012 0.103146 0.181191
O1 -0.01177 -0.09761 -0.04474
O2 -0.06288 -0.01982 -0.01378
O3 0.02593 -0.07114 -0.04253
O4 0.01221 -0.03728 0.02947
O5 0.04892 0.06833 0.04709
O6 -0.05463 0.00916 -0.02800
O7 -0.06891 0.05271 0.02185
O8 0.07209 0.03760 0.03113
O9 0.05834 -0.04175 -0.02324
O10 0.04193 0.00046 -0.05539
O11 -0.02958 0.06359 0.07669
O12 -0.01422 0.04980 0.02057
O13 -0.00309 -0.09400 -0.05406
O14 -0.06284 -0.03307 -0.04553
O15 0.02242 -0.07982 -0.05689
O16 0.00623 -0.02351 0.01432
O17 0.06042 0.06053 0.02115
O18 -0.07108 0.01511 -0.04397
O19 -0.03332 0.05566 0.03213
O20 0.04373 0.09883 -0.01985
O21 0.05610 -0.05018 -0.03041
O22 0.03983 0.01276 -0.04172
O23 -0.04035 0.07190 0.04899
O24 -0.01202 0.03881 0.01745
O25 -0.02983 -0.08640 -0.02399
O26 -0.06190 -0.04599 -0.01767
O27 0.01999 -0.04007 -0.03328
O28 0.00270 -0.03980 0.03310
O29 0.02940 0.05830 0.02213
O30 -0.04654 -0.04866 0.00602
O31 -0.05880 0.04926 0.03058
O32 0.07461 0.04463 0.06622
O33 0.05737 -0.05903 -0.03206
O34 0.03960 0.00290 -0.05960
O35 -0.02985 0.06297 0.05299
O36 -0.00644 0.05691 0.01929
K1 0.00317 0.00075 -0.00143
K2 0.00235 -0.00181 -0.00547
V1 0.10848 -0.04871 -0.01582
V2 -0.13289 -0.04819 -0.02750
V3 -0.11853 0.03653 -0.03597
V4 0.13032 0.06167 0.06727
V5 0.05954 -0.05127 0.01824
V6 -0.06925 -0.02995 -0.08355
V7 -0.10082 0.06254 -0.04849
V8 0.11401 0.02374 0.07910
V9 0.05572 -0.09926 0.02093
V10 -0.07165 -0.04257 -0.06411
V11 -0.08919 0.03423 -0.01926
V12 0.12932 0.04606 0.10018
Ag1 -0.00244 -0.00045 0.03514
Ag2 0.00432 0.00684 0.03302
Ag3 0.00691 0.00496 0.02226
Ag4 -0.00188 0.01635 -0.00439
Au1 0.00180 -0.02348 0.00455
Au2 -0.02301 -0.00837 -0.00734
Au3 -0.01033 0.01241 -0.01218
Au4 -0.01647 0.00028 0.00052
Tl1 -0.00440 -0.00448 0.00398
Tl2 0.01117 0.01016 0.01594

strain yz +2%
stress 0.1239 0.7657 -0.4997 1.6858 0.1941 -0.0109
ε∞ 5.614003 5.873161 6.158590 -0.090449 0.108460 0.173453
O1 -0.02889 -0.09415 -0.01875
O2 0.15650 0.09314 0.02649
O3 -0.08203 0.26701 0.17617
O4 0.02501 0.09256 0.01817
O5 0.05581 0.06761 0.00723
O6 0.03416 0.03271 0.00529
O7 -0.02981 0.08067 0.00004
O8 -0.16193 -0.12525 -0.05256
O9 0.04710 -0.04159 0.01648
O10 -0.13319 0.08276 0.11068
O11 0.09231 -0.25267 -0.19050
O12 0.06097 -0.29664 -0.17027
O13 -0.03270 -0.08511 0.00500
O14 0.16853 0.10934 0.04258
O15 -0.10534 0.32651 0.20362
O16 0.03895 0.09755 0.00055
O17 0.07013 0.04156 0.00885
O18 0.03156 0.01805 0.01109
O19 -0.01673 0.05280 -0.00735
O20 -0.15564 0.01734 -0.13775
O21 0.05312 -0.05779 0.03906
O22 -0.12386 0.08212 0.09301
O23 0.11232 -0.27094 -0.17305
O24 0.05149 -0.27586 -0.13919
O25 -0.04661 -0.08654 0.00195
O26 0.10761 0.04932 0.03811
O27 -0.07656 0.20883 0.11097
O28 0.02486 0.09519 0.01254
O29 0.05009 0.04048 0.02285
O30 0.05663 -0.04418 0.11526
O31 -0.04739 0.06360 -0.01657
O32 -0.17874 -0.14598 -0.07485
O33 0.03605 -0.05282 0.05563
O34 -0.12374 0.08402 0.11503
O35 0.07753 -0.21745 -0.15990
O36 0.04901 -0.30995 -0.16439
K1 -0.00809 -0.01177 -0.00398
K2 -0.00141 -0.00452 0.00658
V1 0.38265 -0.27575 -0.01719
V2 -0.10187 -0.30133 -0.08494
V3 -0.38706 0.25149 -0.00742
V4 0.05740 0.37520 0.14656
V5 0.30642 -0.40123 -0.06181
V6 -0.08066 -0.26957 -0.13054
V7 -0.36194 0.23488 -0.06575
V8 0.00219 0.40673 0.20408
V9 0.31697 -0.19067 0.10143
V10 -0.01994 -0.27768 -0.13505
V11 -0.28914 0.30303 0.00031
V12 0.07012 0.35396 0.14373
Ag1 0.03760 0.03535 0.00533
Ag2 0.03977 0.04725 -0.00532
Ag3 0.03626 0.04228 0.00053
Ag4 -0.02537 -0.02059 -0.02175
Au1 0.00109 0.02734 0.01015
Au2 -0.00588 0.00892 0.00096
Au3 -0.00436 0.02857 0.00049
Au4 -0.00828 0.01893 0.00663
Tl1 -0.01057 0.00191 0.00103
Tl2 -0.00244 -0.02896 -0.02554

strain yz -2%
stress -0.1766 -0.8844 0.4219 -1.6827 -0.1858 0.0074
ε∞ 5.565308 5.792311 6.088655 -0.121651 0.105330 0.213404
O1 0.02864 0.08497 0.02847
O2 -0.16035 -0.08682 -0.01937
O3 0.08918 -0.28468 -0.17552
O4 -0.03141 -0.09969 -0.02110
O5 -0.05546 -0.05659 -0.01252
O6 -0.03271 -0.03277 -0.00562
O7 0.02544 -0.06920 -0.01522
O8 0.16704 0.12550 0.05015
O9 -0.04084 0.02932 -0.00230
O10 0.14552 -0.09022 -0.11272
O11 -0.09822 0.26963 0.19196
O12 -0.06586 0.31330 0.16940
O13 0.02770 0.07184 0.00233
O14 -0.17324 -0.10928 -0.03911
O15 0.11399 -0.34632 -0.20568
O16 -0.04605 -0.10628 -0.00233
O17 -0.06115 -0.03627 -0.00914
O18 -0.03411 -0.01914 -0.00920
O19 0.01364 -0.04548 -0.00180
O20 0.14767 -0.00276 0.12150
O21 -0.04754 0.04931 -0.02469
O22 0.13657 -0.08634 -0.09418
O23 -0.11818 0.28695 0.17327
O24 -0.05568 0.28781 0.13895
O25 0.03664 0.07575 0.00035
O26 -0.10920 -0.04966 -0.03394
O27 0.08145 -0.21690 -0.10665
O28 -0.03048 -0.10467 -0.01496
O29 -0.04261 -0.03509 -0.02673
O30 -0.04769 0.03047 -0.10193
O31 0.04129 -0.05670 0.00344
O32 0.18766 0.14595 0.07310
O33 -0.03099 0.04133 -0.04462
O34 0.13454 -0.09081 -0.11877
O35 -0.07998 0.22850 0.15973
O36 -0.05420 0.32706 0.16342
K1 0.00828 0.00980 0.00312
K2 0.00262 0.00403 -0.00742
V1 -0.38200 0.28240 0.02398
V2 0.08565 0.29327 0.08617
V3 0.38413 -0.25784 -0.00049
V4 -0.04854 -0.36965 -0.14649
V5 -0.31015 0.40369 0.07164
V6 0.06897 0.26971 0.13264
V7 0.36761 -0.23325 0.05981
V8 0.00764 -0.40491 -0.21487
V9 -0.32404 0.18617 -0.10159
V10 0.01208 0.27918 0.13650
V11 0.29387 -0.30072 -0.00493
V12 -0.06352 -0.33976 -0.15012
Ag1 -0.04094 -0.03679 -0.00668
Ag2 -0.04231 -0.04837 0.00614
Ag3 -0.03983 -0.04337 -0.00143
Ag4 0.02883 0.02483 0.02120
Au1 -0.00323 -0.03303 -0.00971
Au2 0.00728 -0.00949 -0.00120
Au3 0.00496 -0.02772 0.00158
Au4 0.00991 -0.01903 -0.00556
Tl1 0.00896 -0.00151 0.00111
Tl2 0.00269 0.03038 0.02865

strain xz +2%
stress 0.5685 0.0364 0.0398 0.1937 1.5738 0.1728
ε∞ 5.643671 5.837080 6.155463 -0.109177 0.095245 0.198423
O1 -0.00370 0.00113 -0.11323
O2 0.22802 0.12441 0.18295
O3 0.02771 -0.07109 -0.07357
O4 -0.11060 0.11891 -0.05836
O5 0.00871 -0.01141 0.09548
O6 0.18338 -0.01407 0.10635
O7 -0.02032 0.04390 0.00245
O8 -0.23885 -0.11708 -0.17214
O9 0.04303 -0.02159 0.02601
O10 -0.01024 -0.14832 -0.04270
O11 -0.08592 0.10481 0.05177
O12 -0.05000 0.05257 0.09582
O13 -0.02987 -0.00456 -0.10594
O14 0.19330 0.12380 0.19549
O15 0.04241 -0.10149 -0.07999
O16 -0.14279 0.10934 -0.07046
O17 0.07573 0.00400 0.04862
O18 0.28937 -0.06553 0.16899
O19 -0.02194 0.04373 -0.04275
O20 -0.20210 -0.16202 -0.17674
O21 0.04802 -0.01217 0.02977
O22 -0.03313 -0.14989 -0.03434
O23 -0.06205 0.09032 0.04929
O24 -0.04289 0.04327 0.08763
O25 -0.03369 0.00124 -0.08205
O26 0.25275 0.13253 0.19837
O27 0.01404 -0.02668 -0.05170
O28 -0.11258 0.10395 -0.07689
O29 0.05785 -0.00141 0.09468
O30 0.23409 -0.01936 0.14733
O31 -0.05108 0.00844 0.01685
O32 -0.21729 -0.12327 -0.22872
O33 0.03989 -0.01844 0.02623
O34 -0.01420 -0.13426 -0.04063
O35 -0.05758 0.07409 0.03962
O36 -0.04758 0.04886 0.08182
K1 -0.00827 -0.01094 -0.00870
K2 0.01333 -0.00777 -0.00290
V1 0.35694 0.23477 0.04296
V2 -0.30483 0.06766 -0.01779
V3 -0.32135 -0.26899 -0.06967
V4 0.29886 -0.10098 -0.02028
V5 0.25867 0.22692 0.17177
V6 -0.39095 0.10029 -0.12715
V7 -0.26445 -0.24145 -0.07116
V8 0.30179 -0.07099 0.03208
V9 0.31601 0.11919 0.11585
V10 -0.34526 0.11931 -0.14999
V11 -0.33424 -0.25427 -0.10690
V12 0.27898 -0.06309 -0.00963
Ag1 0.01312 0.06442 -0.00069
Ag2 0.01004 0.04217 -0.02101
Ag3 0.00961 0.04785 -0.01834
Ag4 -0.00238 -0.03278 -0.00936
Au1 0.00069 0.03003 0.00158
Au2 -0.03032 -0.02753 -0.01087
Au3 -0.02685 -0.03729 -0.01692
Au4 -0.02400 -0.01681 -0.00806
Tl1 0.04544 0.02277 0.02178
Tl2 -0.00049 0.03091 -0.01186

strain xz -2%
stress -0.6707 -0.0981 -0.1218 -0.1859 -1.6094 -0.1909
ε∞ 5.540738 5.825653 6.091499 -0.103966 0.117825 0.188422
O1 0.00525 -0.00008 0.12104
O2 -0.24039 -0.13267 -0.18158
O3 -0.02701 0.06841 0.07303
O4 0.11754 -0.12474 0.05751
O5 -0.00829 0.01607 -0.10585
O6 -0.18638 0.01573 -0.10395
O7 0.01106 -0.04208 0.01153
O8 0.25401 0.12667 0.17224
O9 -0.03408 0.01870 -0.04257
O10 0.01187 0.15295 0.04452
O11 0.08544 -0.10062 -0.05068
O12 0.04842 -0.04968 -0.09503
O13 0.02699 -0.00179 0.11588
O14 -0.20994 -0.13835 -0.19959
O15 -0.04076 0.09817 0.07782
O16 0.15505 -0.11557 0.07287
O17 -0.06872 0.00040 -0.05955
O18 -0.31708 0.06969 -0.16621
O19 0.01603 -0.04411 0.06375
O20 0.21664 0.18421 0.17153
O21 -0.04005 0.01110 -0.04670
O22 0.03608 0.15674 0.03715
O23 0.06194 -0.08674 -0.04651
O24 0.04093 -0.04183 -0.08670
O25 0.02636 -0.00643 0.08736
O26 -0.27195 -0.14364 -0.20433
O27 -0.01234 0.02792 0.05066
O28 0.12509 -0.11306 0.07755
O29 -0.05042 0.00563 -0.11032
O30 -0.24803 0.01108 -0.13869
O31 0.04385 -0.00585 -0.00033
O32 0.24611 0.13789 0.23334
O33 -0.03236 0.01584 -0.04582
O34 0.01633 0.13839 0.03910
O35 0.05934 -0.07323 -0.03811
O36 0.04515 -0.04583 -0.08257
K1 0.00913 0.00985 0.00993
K2 -0.01329 0.00844 0.00179
V1 -0.35754 -0.23694 -0.04964
V2 0.29311 -0.07461 0.01168
V3 0.31578 0.27096 0.07323
V4 -0.29680 0.10319 0.03408
V5 -0.26252 -0.23578 -0.18254
V6 0.39623 -0.10600 0.12851
V7 0.26580 0.25044 0.08359
V8 -0.30207 0.07804 -0.03024
V9 -0.32722 -0.13322 -0.13668
V10 0.34631 -0.13148 0.15561
V11 0.34003 0.26433 0.11946
V12 -0.27915 0.07729 0.01404
Ag1 -0.01173 -0.06820 0.00096
Ag2 -0.00588 -0.04522 0.02138
Ag3 -0.00635 -0.05160 0.01836
Ag4 0.00361 0.03470 0.01021
Au1 -0.00306 -0.03224 -0.00124
Au2 0.02877 0.02700 0.00809
Au3 0.02442 0.03863 0.01453
Au4 0.02454 0.01819 0.00733
Tl1 -0.04610 -0.02343 -0.02497
Tl2 0.00234 -0.03157 0.01082

strain xy +2%
stress 0.4754 -0.3125 0.1942 -0.0286 0.1731 1.6938
ε∞ 5.598601 5.819120 6.128517 -0.118321 0.116051 0.207026
O1 -0.01633 0.00278 0.04483
O2 0.22336 0.23292 0.11617
O3 0.12523 -0.27105 -0.08498
O4 0.10256 0.11282 0.10659
O5 0.01087 -0.00122 -0.03157
O6 -0.01577 0.08928 -0.00932
O7 0.05636 -0.00827 0.02888
O8 -0.26285 -0.24518 -0.11836
O9 -0.01599 0.03971 -0.01330
O10 0.01938 -0.32524 -0.16033
O11 -0.22037 0.35099 0.10949
O12 -0.14032 0.29565 0.06968
O13 -0.01626 0.01519 0.02895
O14 0.20178 0.21802 0.11168
O15 0.14129 -0.28003 -0.09722
O16 0.09973 0.12489 0.08798
O17 -0.00692 -0.00832 -0.02492
O18 -0.08055 0.09711 -0.04215
O19 0.03794 -0.01960 0.03897
O20 -0.14139 -0.07555 -0.13144
O21 0.01514 0.04049 -0.01023
O22 0.01657 -0.30407 -0.15006
O23 -0.22278 0.34790 0.11313
O24 -0.14134 0.29321 0.04925
O25 -0.01600 0.00626 0.02716
O26 0.13631 0.17125 0.08901
O27 0.12574 -0.28910 -0.06901
O28 0.10352 0.11550 0.09959
O29 0.00213 -0.01823 -0.02778
O30 -0.04082 0.03271 0.04063
O31 0.02346 -0.01889 0.01419
O32 -0.20529 -0.24334 -0.13669
O33 -0.02169 0.03567 -0.02170
O34 0.01130 -0.31958 -0.15492
O35 -0.20794 0.31407 0.08708
O36 -0.13727 0.25811 0.05652
K1 -0.00574 -0.00899 -0.00104
K2 0.00217 -0.00892 -0.01270
V1 0.17497 0.46879 0.24720
V2 -0.03646 0.19622 0.08141
V3 -0.12053 -0.50354 -0.26491
V4 0.16697 -0.39949 -0.13025
V5 -0.04014 0.34330 0.20427
V6 0.08383 0.21747 0.09199
V7 -0.06710 -0.48823 -0.22850
V8 0.09784 -0.45597 -0.13759
V9 0.08772 0.48421 0.19387
V10 0.10278 0.17964 0.12743
V11 -0.02159 -0.38971 -0.20358
V12 0.11291 -0.37760 -0.09101
Ag1 -0.00636 0.01969 0.04503
Ag2 -0.00271 0.03238 0.03195
Ag3 0.00031 0.02720 0.03872
Ag4 -0.00366 -0.05679 -0.02647
Au1 -0.02867 0.05316 0.00249
Au2 -0.04210 -0.04943 -0.02628
Au3 -0.02101 -0.01088 -0.00875
Au4 -0.03373 -0.03075 -0.01703
Tl1 0.02134 -0.00203 0.01714
Tl2 0.03618 -0.00659 0.03086

strain xy -2%
stress -0.5489 0.2118 -0.2380 -0.0104 -0.1906 -1.7048
ε∞ 5.582092 5.846557 6.119747 -0.093737 0.097966 0.180914
O1 0.02160 0.00059 -0.04256
O2 -0.24376 -0.23493 -0.12240
O3 -0.12341 0.26053 0.08158
O4 -0.11318 -0.13536 -0.12086
O5 -0.01775 0.00434 0.02743
O6 0.02117 -0.08567 0.01109
O7 -0.04827 0.00902 -0.03103
O8 0.28620 0.24988 0.12769
O9 0.00913 -0.04257 0.01275
O10 -0.00287 0.33507 0.16705
O11 0.21343 -0.32892 -0.10102
O12 0.13833 -0.28003 -0.06426
O13 0.01727 -0.02006 -0.02686
O14 -0.22116 -0.22412 -0.12049
O15 -0.13735 0.27183 0.09261
O16 -0.10635 -0.14665 -0.09865
O17 0.00682 0.01053 0.02360
O18 0.07783 -0.09599 0.04552
O19 -0.02948 0.01865 -0.03605
O20 0.14703 0.08249 0.12894
O21 -0.02359 -0.04151 0.00894
O22 0.00034 0.31114 0.15866
O23 0.21892 -0.32500 -0.10447
O24 0.13699 -0.27804 -0.04271
O25 0.01379 -0.00939 -0.02924
O26 -0.15162 -0.17057 -0.09647
O27 -0.12307 0.27755 0.06572
O28 -0.11323 -0.14094 -0.11224
O29 -0.00161 0.02049 0.02393
O30 0.03994 -0.03762 -0.03184
O31 -0.01535 0.01797 -0.01420
O32 0.22679 0.24467 0.14580
O33 0.01296 -0.03852 0.01868
O34 0.00159 0.33083 0.16171
O35 0.20501 -0.29595 -0.08151
O36 0.13522 -0.24636 -0.05283
K1 0.00617 0.00800 0.00093
K2 0.00088 0.00883 0.01141
V1 -0.18936 -0.46309 -0.25399
V2 0.02368 -0.19867 -0.08093
V3 0.12759 0.49459 0.27164
V4 -0.15568 0.38573 0.12831
V5 0.03599 -0.33918 -0.20496
V6 -0.09430 -0.21297 -0.09066
V7 0.08046 0.48167 0.23756
V8 -0.08620 0.44348 0.12861
V9 -0.10317 -0.47647 -0.20741
V10 -0.10376 -0.18003 -0.12280
V11 0.02998 0.38849 0.21265
V12 -0.10331 0.37622 0.08570
Ag1 0.00382 -0.02278 -0.04664
Ag2 0.00008 -0.03625 -0.03242
Ag3 -0.00351 -0.03106 -0.03995
Ag4 0.00724 0.06152 0.03008
Au1 0.02657 -0.05949 -0.00616
Au2 0.04340 0.05120 0.02740
Au3 0.01902 0.01056 0.00920
Au4 0.03442 0.03225 0.01797
Tl1 -0.02256 0.00448 -0.01782
Tl2 -0.03574 0.00566 -0.02967
```

For the strain xx, ε∞ xx has the slope (5.599996 − 5.576591)/0.02 = 1.1703. The slope of the inverse is −ε∞⁻¹ (slope) ε∞⁻¹. Here and for the indices, ε∞ is the unstrained one of the permittivity's run, from a mesh of 3×3×3, whose xx, yy, zz, yz, xz and xy are 5.5875, 5.8296, 6.1212, -0.1063, 0.1066, 0.1935. With the light's pairs xx, yy, zz, yz, xz and xy as rows and the strains as columns, and averaged over the symmetry, p with the atoms held is:

```
-0.034   0.024   0.108  -0.041  -0.083  -0.011
 0.025  -0.075   0.106  -0.063  -0.008   0.022
-0.035   0.007   0.020  -0.047  -0.043  -0.005
 0.030  -0.009  -0.001  -0.024   0.002   0.018
-0.024   0.026  -0.012   0.001   0.019  -0.014
-0.038   0.016  -0.046   0.035  -0.004  -0.021
```

The strain's forces shift the atoms by the inverse of the force constants times those forces, and the Raman tensors turn the shifts into a further change of ε∞, 4π/V times their product. That adds:

```
 0.307   0.166   0.035   0.077   0.044  -0.038
 0.170   0.353   0.043   0.101   0.043  -0.065
 0.209   0.223   0.058   0.095   0.022  -0.003
-0.008   0.027   0.011   0.033   0.006  -0.022
-0.011  -0.040  -0.041  -0.024   0.021   0.012
-0.023  -0.065  -0.009  -0.021   0.013   0.023
```

So the whole tensor is:

```
 0.273   0.190   0.143   0.035  -0.039  -0.049
 0.195   0.278   0.149   0.038   0.035  -0.043
 0.174   0.230   0.078   0.048  -0.021  -0.008
 0.022   0.019   0.010   0.009   0.008  -0.004
-0.035  -0.014  -0.053  -0.023   0.039  -0.002
-0.061  -0.049  -0.055   0.014   0.008   0.002
```

The strain zz was repeated from a mesh of 5×4×4, which returned these values of ε∞ for its two senses:

```
5.555761 5.795807 6.115103 -0.104997 0.109513 0.206265
5.620432 5.865792 6.129723 -0.107946 0.103148 0.181320
```

Its largest entry is p₂₂ = 0.278. The tests of the frequencies move the ions' part by up to 0.0014, and the Raman tensors' error by up to 0.0097. That repeat moves its column by up to 0.0006. In quadrature, and rounded up, that is ±0.010. The cutoff and the size of the strains weren't tested.

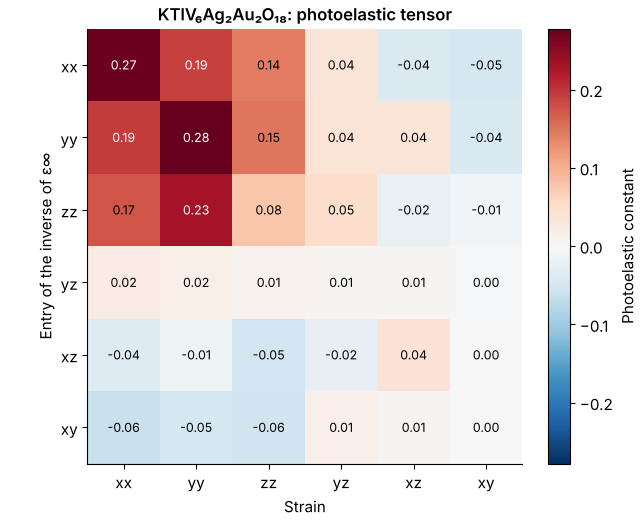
The photoelastic constants of ordering F1-3 (P1), with the atoms free: the change of each entry of the inverse of ε∞ for each strain.

The same stresses and forces give the elastic constants in GPa, with the atoms free:

```
 83.2   57.8   71.3   -5.1    2.3    7.2
 57.8  106.8   85.4   -0.8    6.3   11.6
 71.3   85.4  171.4  -26.7    1.9   17.8
 -5.1   -0.8  -26.7   24.7    3.5    2.1
  2.3    6.3    1.9    3.5   28.1   -2.5
  7.2   11.6   17.8    2.1   -2.5   31.0
```

Their inverse gives the strains for a pressure of 1 GPa as -0.8666, -0.4458, -0.1160, -0.3987, 0.2708, 0.4819%. Through p, ε∞ then changes by 0.11825, 0.11232 and 0.10797 along x, y and z, and over 2n that is 0.02501, 0.02326 and 0.02182 in the index for each GPa.

Sound bends light in proportion to n⁶p²/ρv³. The density ρ is 5950 kg/m³, and the speed v of a compression along each axis, taken as √(C/ρ) with that axis's own constant, is 3738, 4236 and 5367 m/s. With the light's polarisation as rows and the sound's direction as columns, the figures in 10⁻¹⁵ s³/kg are:

```
41.67  13.95   3.88
24.16  33.84   4.78
22.33  26.94   1.52
```

That leaves out the coupling to shear waves along an axis of low symmetry.

The error bars are numerical, and rounded up. They leave out the functional's own error, which is usually the larger, and all effects of temperature.

These are this log's own runs. The modes and the unstrained crystal's tensors are from those of the earlier logs, whose wall times name their builds.

```
Our DFT code, r²SCAN+rVV10, the stress and forces of a strained cell: 60 atoms (P1 at rest), 4×4×4 k-points, 500 eV, 38 s (median of 12 runs) on one NVIDIA GB200 GPU
Our DFT code, r²SCAN, ε∞ of a strained cell: 60 atoms (P1 at rest), 3×3×3 k-points, 500 eV, 3.4 min (median of 12 runs) on one NVIDIA GB200 GPU
Our DFT code, r²SCAN, ε∞ of a strained cell, from a finer mesh: 60 atoms (P1 at rest), 5×4×4 k-points, 500 eV, 8.4 min (median of 2 runs) on one NVIDIA GB200 GPU
```
